# Simulated properties of AlCrGaAgBr8O, polymorph F1 (part 2 of 5)

The nominal charges in AlCrGaAgBr8O are Al +3, Cr +3, Ga +3, Ag +1, Br -1 and O -2. A structure search gave the polymorphs and their orderings their names. “The learned potential” is the interatomic potential of that search. PET-MAD and PET-OMat are open learned potentials, and are named wherever they're used. Our DFT code, like VASP, is a plane-wave DFT code. These logs supplement a report on the compound, whose other calculations supply the inputs that aren't derived here.

F1-7, an ordering of polymorph F1, as relaxed in r²SCAN+rVV10 with no U, in fractional coordinates:
P1; a 9.284, b 13.245, c 13.277, α 70.3, β 88.1, γ 84.3
Al 0.346 0.540 0.821
Al 0.655 0.461 0.179
Al 0.454 0.251 0.251
Al 0.546 0.750 0.749
Cr 0.896 0.177 0.591
Cr 0.104 0.823 0.409
Cr 0.395 0.678 0.592
Cr 0.605 0.323 0.408
Ga 0.949 0.748 0.250
Ga 0.052 0.253 0.750
Ga 0.842 0.034 0.826
Ga 0.158 0.967 0.174
Ag 0.276 0.516 0.234
Ag 0.724 0.485 0.766
Ag 0.778 0.016 0.235
Ag 0.222 0.984 0.765
Br 0.728 0.496 0.334
Br 0.014 0.896 0.915
Br 0.158 0.577 0.917
Br 0.156 0.783 0.603
Br 0.986 0.104 0.085
Br 0.272 0.504 0.666
Br 0.844 0.217 0.398
Br 0.843 0.423 0.083
Br 0.961 0.358 0.850
Br 0.022 0.348 0.561
Br 0.375 0.424 0.429
Br 0.040 0.642 0.149
Br 0.776 0.679 0.803
Br 0.626 0.577 0.571
Br 0.978 0.652 0.439
Br 0.224 0.321 0.197
Br 0.227 0.998 0.336
Br 0.511 0.399 0.912
Br 0.652 0.079 0.919
Br 0.655 0.282 0.601
Br 0.490 0.601 0.088
Br 0.773 0.003 0.665
Br 0.345 0.719 0.399
Br 0.348 0.921 0.081
Br 0.460 0.856 0.847
Br 0.523 0.847 0.564
Br 0.873 0.922 0.430
Br 0.539 0.144 0.153
Br 0.283 0.178 0.803
Br 0.127 0.077 0.570
Br 0.477 0.153 0.437
Br 0.717 0.823 0.197
O 0.069 0.847 0.259
O 0.932 0.153 0.741
O 0.568 0.347 0.255
O 0.433 0.653 0.745
Al has 4 Br/O at 1.75–2.39 Å; Cr has 6 Br/O at 1.95–2.56 Å; Ga has 4 Br/O at 1.84–2.43 Å; Ag has 4 Br at 2.61–2.89 Å.
By those neighbours, the Al polyhedra share corners with one another and form isolated groups; the Cr polyhedra share edges with one another and form isolated groups; the Ga polyhedra share corners with one another and form isolated groups; no two Ag share an anion. All the bonds between cations and anions together form chains.

F1-3, an ordering of polymorph F1, as relaxed in r²SCAN+rVV10 with no U, in fractional coordinates:
P1; a 9.293, b 13.234, c 13.268, α 70.3, β 88.2, γ 84.3
Al 0.046 0.250 0.749
Al 0.845 0.040 0.822
Al 0.454 0.248 0.252
Al 0.546 0.749 0.750
Cr 0.895 0.177 0.592
Cr 0.104 0.822 0.409
Cr 0.396 0.677 0.592
Cr 0.604 0.323 0.409
Ga 0.343 0.533 0.826
Ga 0.657 0.464 0.174
Ga 0.948 0.748 0.250
Ga 0.157 0.967 0.175
Ag 0.274 0.513 0.234
Ag 0.725 0.486 0.766
Ag 0.778 0.016 0.236
Ag 0.222 0.982 0.767
Br 0.727 0.496 0.335
Br 0.009 0.900 0.914
Br 0.153 0.578 0.919
Br 0.156 0.781 0.603
Br 0.985 0.105 0.086
Br 0.275 0.502 0.664
Br 0.844 0.217 0.399
Br 0.847 0.418 0.082
Br 0.963 0.358 0.846
Br 0.023 0.347 0.563
Br 0.374 0.424 0.429
Br 0.039 0.642 0.149
Br 0.776 0.679 0.805
Br 0.627 0.577 0.570
Br 0.978 0.651 0.439
Br 0.223 0.319 0.197
Br 0.226 0.997 0.337
Br 0.515 0.395 0.915
Br 0.656 0.079 0.917
Br 0.656 0.283 0.602
Br 0.485 0.602 0.085
Br 0.772 0.004 0.667
Br 0.345 0.718 0.399
Br 0.346 0.922 0.081
Br 0.461 0.856 0.848
Br 0.523 0.847 0.564
Br 0.873 0.921 0.431
Br 0.538 0.141 0.154
Br 0.276 0.178 0.803
Br 0.125 0.076 0.572
Br 0.476 0.152 0.439
Br 0.716 0.822 0.197
O 0.067 0.847 0.259
O 0.932 0.154 0.746
O 0.566 0.344 0.258
O 0.434 0.653 0.744
Al has 4 Br/O at 1.74–2.39 Å; Cr has 6 Br/O at 1.95–2.56 Å; Ga has 4 Br/O at 1.84–2.43 Å; Ag has 4 Br at 2.61–2.89 Å.
By those neighbours, the Al polyhedra share corners with one another and form isolated groups; the Cr polyhedra share edges with one another and form isolated groups; the Ga polyhedra share corners with one another and form isolated groups; no two Ag share an anion. All the bonds between cations and anions together form chains.

F1-20, an ordering of polymorph F1, as relaxed in r²SCAN+rVV10 with no U, in fractional coordinates:
P1; a 9.273, b 13.252, c 13.277, α 70.3, β 88.1, γ 84.3
Al 0.346 0.538 0.821
Al 0.655 0.460 0.179
Al 0.844 0.040 0.822
Al 0.454 0.250 0.251
Cr 0.895 0.177 0.592
Cr 0.104 0.823 0.409
Cr 0.396 0.678 0.592
Cr 0.605 0.322 0.409
Ga 0.949 0.748 0.249
Ga 0.052 0.253 0.750
Ga 0.158 0.967 0.175
Ga 0.552 0.752 0.751
Ag 0.275 0.516 0.234
Ag 0.722 0.483 0.765
Ag 0.777 0.015 0.235
Ag 0.221 0.982 0.766
Br 0.729 0.495 0.333
Br 0.009 0.900 0.914
Br 0.157 0.575 0.918
Br 0.155 0.782 0.603
Br 0.986 0.106 0.086
Br 0.273 0.503 0.666
Br 0.844 0.216 0.399
Br 0.844 0.421 0.083
Br 0.960 0.358 0.850
Br 0.023 0.347 0.561
Br 0.375 0.424 0.429
Br 0.040 0.643 0.148
Br 0.783 0.677 0.804
Br 0.627 0.578 0.570
Br 0.979 0.652 0.438
Br 0.223 0.321 0.198
Br 0.226 0.997 0.337
Br 0.510 0.398 0.912
Br 0.656 0.079 0.918
Br 0.655 0.283 0.601
Br 0.491 0.600 0.088
Br 0.771 0.004 0.667
Br 0.345 0.719 0.398
Br 0.348 0.923 0.081
Br 0.459 0.856 0.852
Br 0.522 0.848 0.563
Br 0.872 0.922 0.431
Br 0.539 0.143 0.153
Br 0.283 0.176 0.803
Br 0.125 0.076 0.571
Br 0.476 0.154 0.437
Br 0.716 0.822 0.197
O 0.068 0.848 0.258
O 0.930 0.152 0.744
O 0.568 0.346 0.255
O 0.431 0.651 0.744
Al has 4 Br/O at 1.75–2.39 Å; Cr has 6 Br/O at 1.95–2.56 Å; Ga has 4 Br/O at 1.84–2.43 Å; Ag has 4 Br at 2.61–2.90 Å.
By those neighbours, the Al polyhedra share corners with one another and form isolated groups; the Cr polyhedra share edges with one another and form isolated groups; the Ga polyhedra share corners with one another and form isolated groups; no two Ag share an anion. All the bonds between cations and anions together form chains.

A calculation below may use another cell or other axes, or relax the structure again.

## Vibrations at the zone centre, in DFT: polymorph F1 of AlCrGaAgBr8O

Polymorph F1 of AlCrGaAgBr8O has several orderings, and each that is calculated stands for those nearest to it. At 300 K, ordering F1-7 (P-1) stands for 50%, ordering F1-3 (P1) stands for 33% and ordering F1-20 (P1) stands for 14% of the polymorph. Orderings that stand for the other 3% weren't taken further.

### Ordering F1-7 (P-1)

#### The relaxed cell

A calculation with spin can converge on a state that isn't the lowest. With a U, here 3.67 eV on Cr, several fillings of a partly filled shell can each be self-consistent too. So a single point in r²SCAN+rVV10+U came before the relaxation, on a coarse k-mesh and with scf.lower_state_search set to standard. At that setting our DFT code can try other magnetic orders of the same cell and keep a lower one. It doesn't always try any, and no setting proves that a state is the lowest.

That run ended at an energy of -152894.9389 eV, with a net moment of 12.00 μB in its cell. The magnetic atoms kept the relative signs that they started with. The relaxed cell has a net moment of 12.00 μB, with parallel moments on 4 Cr. The table has each atom that was given a starting moment or ended either run with at least 0.3 μB. These moments needn't add up to the cell's.

| Atom | Start (μB) | After the single point (μB) | Relaxed (μB) |
|---|---:|---:|---:|
| Cr1 | 2.73 | 2.59 | 2.63 |
| Cr2 | 2.73 | 2.59 | 2.63 |
| Cr3 | 2.73 | 2.65 | 2.69 |
| Cr4 | 2.73 | 2.65 | 2.69 |

Frequencies are curvatures of the energy at its minimum, and a low one moves a lot with a small error in the structure. So the cell and the atoms were relaxed again with the settings that give the forces: r²SCAN+rVV10 with a Hubbard U of 3.67 eV on Cr in our DFT code, with projector-augmented waves up to 500 eV and a mesh of 3×3×3 k-points through Γ. All the runs here are without spin–orbit coupling. Our DFT code's steps follow, between which the energy can also shift slightly as the basis follows the cell. The aim was forces under 0.004 eV/Å and stresses under 0.01 GPa.

| Step | Energy above the lowest (meV/atom) | Largest force component (eV/Å) | Pressure (GPa) |
| --- | --- | --- | --- |
| 1 | 1.107 | 0.2939 | 0.346 |
| 2 | 0.225 | 0.1021 | -0.034 |
| 3 | 0.174 | 0.0513 | -0.042 |
| 4 | 0.124 | 0.0387 | -0.036 |
| 5 | 0.027 | 0.0059 | 0.001 |
| 6 | 0.023 | 0.0026 | 0.000 |
| 7 | 0.000 | 0.0025 | 0.000 |

The volume went from 29.408 to 29.529 Å³ per atom. The total energy at rest is -2940.2884 eV per atom, which compares only with runs of the same build and settings and the same U. The space group is P-1 and the point group -1. The gap on this mesh is 1.46 eV. The primitive cell that it returned, averaged over that symmetry, has these vectors, as rows in Å. They fix the Cartesian axes x, y and z of every tensor below:

```
 9.3027   0.0159   0.0133
 1.3484  13.1661  -0.0007
 0.4631   4.4493  12.5386
```

| Atom | Fractional coordinates in the primitive cell | Moment (μB) |
| --- | --- | --- |
| O1 | 0.06797 0.84711 0.25719 | -0.02 |
| O2 | 0.93219 0.15328 0.74283 | -0.02 |
| O3 | 0.56773 0.34752 0.25370 | -0.02 |
| O4 | 0.43243 0.65287 0.74632 | -0.02 |
| Al1 | 0.34671 0.53914 0.82206 | 0.00 |
| Al2 | 0.65345 0.46125 0.17796 | 0.00 |
| Al3 | 0.45483 0.25135 0.24948 | 0.00 |
| Al4 | 0.54533 0.74904 0.75053 | 0.00 |
| Cr1 | 0.89702 0.17705 0.59170 | 2.63 |
| Cr2 | 0.10314 0.82334 0.40832 | 2.63 |
| Cr3 | 0.39496 0.67782 0.59201 | 2.69 |
| Cr4 | 0.60520 0.32257 0.40801 | 2.69 |
| Ga1 | 0.94893 0.74779 0.24859 | 0.00 |
| Ga2 | 0.05123 0.25260 0.75143 | 0.00 |
| Ga3 | 0.84351 0.03406 0.82611 | 0.00 |
| Ga4 | 0.15664 0.96632 0.17391 | 0.00 |
| Br1 | 0.72704 0.49817 0.33178 | -0.05 |
| Br2 | 0.01598 0.89627 0.91530 | 0.00 |
| Br3 | 0.15764 0.57637 0.91834 | 0.00 |
| Br4 | 0.15311 0.78295 0.60377 | -0.08 |
| Br5 | 0.98418 0.10412 0.08472 | 0.00 |
| Br6 | 0.27311 0.50222 0.66824 | -0.05 |
| Br7 | 0.84705 0.21743 0.39625 | -0.08 |
| Br8 | 0.84252 0.42402 0.08168 | 0.00 |
| Br9 | 0.96029 0.35862 0.85121 | 0.00 |
| Br10 | 0.02365 0.34919 0.56305 | -0.05 |
| Br11 | 0.37188 0.42437 0.42942 | -0.07 |
| Br12 | 0.03987 0.64177 0.14881 | 0.00 |
| Br13 | 0.77581 0.67839 0.80335 | 0.00 |
| Br14 | 0.62828 0.57602 0.57060 | -0.07 |
| Br15 | 0.97651 0.65120 0.43697 | -0.05 |
| Br16 | 0.22434 0.32199 0.19667 | 0.00 |
| Br17 | 0.22446 0.99992 0.33351 | -0.05 |
| Br18 | 0.51252 0.39901 0.91196 | 0.00 |
| Br19 | 0.65254 0.07699 0.91978 | 0.00 |
| Br20 | 0.65409 0.28194 0.60240 | -0.08 |
| Br21 | 0.48764 0.60138 0.08805 | 0.00 |
| Br22 | 0.77570 0.00047 0.66651 | -0.05 |
| Br23 | 0.34607 0.71845 0.39762 | -0.08 |
| Br24 | 0.34762 0.92340 0.08024 | 0.00 |
| Br25 | 0.46019 0.85632 0.84869 | 0.00 |
| Br26 | 0.52313 0.84820 0.56538 | -0.05 |
| Br27 | 0.86879 0.92375 0.42962 | -0.06 |
| Br28 | 0.53997 0.14407 0.15133 | 0.00 |
| Br29 | 0.28250 0.17745 0.80402 | 0.00 |
| Br30 | 0.13137 0.07664 0.57040 | -0.06 |
| Br31 | 0.47703 0.15218 0.43464 | -0.05 |
| Br32 | 0.71766 0.82294 0.19600 | 0.00 |
| Ag1 | 0.27558 0.51624 0.23512 | -0.01 |
| Ag2 | 0.72458 0.48415 0.76490 | -0.01 |
| Ag3 | 0.77708 0.01652 0.23463 | -0.01 |
| Ag4 | 0.22308 0.98387 0.76539 | -0.01 |

The spins are collinear and parallel, with 12.0 μB in the cell: parallel moments on 4 Cr; the magnetic calculations found this polymorph's lowest order in another arrangement of its atoms, so it isn't used here.

The U is the same as in the magnetic calculations, where it is calculated by linear response. A U belongs to its program's projectors, so this one is our DFT code's alone.

#### Displaced cells and force constants

Each atom that symmetry doesn't relate to an earlier one was moved by 0.015 Å, in as many directions as its site's symmetry needs, and in both senses unless symmetry turns one into the other. That takes 156 cells, where there would be 312 without symmetry. Our DFT code returned these energies in eV (at zero smearing) and forces along x, y and z in eV/Å, with the shifts in Å:

```
at rest; energy -152894.996919
O1 -0.00005 -0.00157 -0.00226
O2 0.00005 0.00159 0.00225
O3 0.00011 0.00011 0.00054
O4 -0.00012 -0.00013 -0.00053
Al1 -0.00024 0.00205 0.00150
Al2 0.00024 -0.00205 -0.00150
Al3 0.00132 -0.00125 -0.00034
Al4 -0.00133 0.00125 0.00034
Cr1 0.00050 -0.00021 -0.00167
Cr2 -0.00052 0.00019 0.00168
Cr3 0.00034 0.00142 0.00032
Cr4 -0.00032 -0.00140 -0.00034
Ga1 -0.00028 0.00024 0.00177
Ga2 0.00028 -0.00023 -0.00177
Ga3 -0.00021 -0.00249 -0.00009
Ga4 0.00021 0.00250 0.00009
Br1 0.00026 0.00118 0.00082
Br2 -0.00008 0.00071 -0.00008
Br3 0.00016 -0.00044 -0.00079
Br4 0.00012 -0.00057 -0.00016
Br5 0.00008 -0.00071 0.00008
Br6 -0.00026 -0.00120 -0.00083
Br7 -0.00013 0.00055 0.00017
Br8 -0.00016 0.00044 0.00079
Br9 -0.00077 0.00074 0.00081
Br10 0.00013 0.00023 0.00013
Br11 -0.00009 -0.00032 0.00018
Br12 0.00077 -0.00074 -0.00081
Br13 0.00119 -0.00030 0.00030
Br14 0.00010 0.00033 -0.00018
Br15 -0.00011 -0.00023 -0.00014
Br16 -0.00119 0.00030 -0.00030
Br17 0.00015 0.00006 -0.00026
Br18 0.00053 -0.00007 -0.00071
Br19 -0.00105 0.00059 0.00025
Br20 -0.00049 0.00027 0.00039
Br21 -0.00053 0.00007 0.00071
Br22 -0.00015 -0.00004 0.00027
Br23 0.00050 -0.00025 -0.00039
Br24 0.00105 -0.00059 -0.00025
Br25 0.00000 -0.00036 0.00005
Br26 -0.00049 -0.00131 0.00021
Br27 0.00006 -0.00065 -0.00025
Br28 0.00000 0.00036 -0.00005
Br29 0.00079 0.00030 0.00011
Br30 -0.00007 0.00064 0.00025
Br31 0.00048 0.00131 -0.00020
Br32 -0.00079 -0.00030 -0.00011
Ag1 -0.00024 0.00102 -0.00058
Ag2 0.00024 -0.00102 0.00058
Ag3 -0.00013 0.00033 -0.00022
Ag4 0.00013 -0.00033 0.00022

O1 moved by 0.01500 0.00003 0.00002; energy -152894.995297
O1 -0.21535 -0.18994 0.02863
O2 -0.00003 0.00167 0.00202
O3 0.00045 0.00071 0.00029
O4 -0.00004 -0.00034 0.00075
Al1 0.00027 0.00240 0.00079
Al2 -0.00018 -0.00287 -0.00160
Al3 0.00086 -0.00212 0.00039
Al4 -0.00203 0.00169 0.00005
Cr1 0.00092 -0.00071 -0.00135
Cr2 0.03281 0.01350 0.01569
Cr3 -0.00017 0.00139 -0.00278
Cr4 -0.00093 -0.00273 0.00033
Ga1 0.09302 0.08876 0.01267
Ga2 0.00086 -0.00060 -0.00115
Ga3 -0.00030 -0.00200 0.00001
Ga4 0.05758 0.06176 -0.04895
Br1 0.00064 0.00173 0.00065
Br2 -0.00020 0.00066 0.00015
Br3 -0.00021 -0.00030 -0.00033
Br4 -0.00137 -0.00098 0.00308
Br5 -0.00314 -0.00132 0.00051
Br6 -0.00041 -0.00153 -0.00061
Br7 -0.00017 0.00067 0.00000
Br8 -0.00002 0.00075 0.00089
Br9 -0.00083 0.00084 0.00074
Br10 0.00022 0.00048 -0.00019
Br11 -0.00018 -0.00018 0.00014
Br12 0.00003 0.00387 0.00020
Br13 0.00153 -0.00044 0.00042
Br14 0.00078 -0.00017 0.00013
Br15 -0.00042 0.00596 -0.01499
Br16 -0.00119 0.00090 -0.00046
Br17 0.00822 0.01420 0.01009
Br18 0.00047 -0.00008 -0.00062
Br19 -0.00079 0.00021 0.00017
Br20 -0.00065 0.00036 0.00027
Br21 -0.00054 0.00034 0.00083
Br22 -0.00023 -0.00006 0.00010
Br23 0.00426 -0.00073 0.00845
Br24 0.01037 0.00138 -0.01026
Br25 0.00013 -0.00063 0.00004
Br26 -0.00061 -0.00126 0.00039
Br27 -0.00009 -0.00435 -0.00812
Br28 0.00011 0.00022 -0.00018
Br29 0.00039 0.00048 0.00001
Br30 -0.00057 0.00099 0.00054
Br31 0.00088 0.00205 -0.00040
Br32 0.01343 0.00319 0.00267
Ag1 0.00065 0.00033 -0.00036
Ag2 0.00022 -0.00103 0.00055
Ag3 0.00112 0.00315 -0.00040
Ag4 0.00041 -0.00028 0.00014

O1 moved by -0.01500 -0.00003 -0.00002; energy -152894.995279
O1 0.21908 0.19099 -0.02988
O2 0.00014 0.00150 0.00248
O3 -0.00022 -0.00049 0.00079
O4 -0.00021 0.00008 -0.00182
Al1 -0.00075 0.00169 0.00220
Al2 0.00065 -0.00122 -0.00139
Al3 0.00179 -0.00039 -0.00106
Al4 -0.00062 0.00082 0.00063
Cr1 0.00008 0.00030 -0.00199
Cr2 -0.03411 -0.01313 -0.01264
Cr3 0.00086 0.00141 0.00341
Cr4 0.00028 -0.00008 -0.00101
Ga1 -0.09798 -0.09560 -0.00976
Ga2 -0.00029 0.00014 -0.00238
Ga3 -0.00013 -0.00300 -0.00018
Ga4 -0.05627 -0.05361 0.04645
Br1 -0.00013 0.00064 0.00100
Br2 0.00005 0.00076 -0.00032
Br3 0.00053 -0.00058 -0.00124
Br4 0.00158 -0.00015 -0.00343
Br5 0.00334 -0.00015 -0.00029
Br6 -0.00010 -0.00086 -0.00104
Br7 -0.00010 0.00044 0.00034
Br8 -0.00030 0.00014 0.00069
Br9 -0.00070 0.00064 0.00089
Br10 0.00003 -0.00002 0.00046
Br11 0.00000 -0.00046 0.00022
Br12 0.00153 -0.00538 -0.00182
Br13 0.00085 -0.00017 0.00018
Br14 -0.00058 0.00083 -0.00050
Br15 0.00025 -0.00656 0.01491
Br16 -0.00120 -0.00030 -0.00013
Br17 -0.00784 -0.01376 -0.01043
Br18 0.00058 -0.00006 -0.00080
Br19 -0.00131 0.00098 0.00033
Br20 -0.00032 0.00017 0.00050
Br21 -0.00051 -0.00021 0.00059
Br22 -0.00007 -0.00003 0.00043
Br23 -0.00316 0.00017 -0.00903
Br24 -0.00814 -0.00258 0.00958
Br25 -0.00013 -0.00009 0.00006
Br26 -0.00038 -0.00136 0.00002
Br27 0.00021 0.00312 0.00771
Br28 -0.00011 0.00049 0.00009
Br29 0.00118 0.00011 0.00021
Br30 0.00043 0.00030 -0.00004
Br31 0.00009 0.00057 0.00000
Br32 -0.01546 -0.00385 -0.00302
Ag1 -0.00113 0.00171 -0.00081
Ag2 0.00026 -0.00100 0.00061
Ag3 -0.00139 -0.00252 -0.00004
Ag4 -0.00015 -0.00039 0.00030

O1 moved by 0.00153 0.01492 0.00000; energy -152894.994598
O1 -0.20905 -0.28742 0.04915
O2 0.00013 0.00174 0.00183
O3 0.00066 0.00165 0.00018
O4 -0.00034 -0.00081 -0.00040
Al1 0.00079 0.00185 0.00112
Al2 -0.00013 -0.00371 -0.00119
Al3 0.00120 -0.00404 -0.00009
Al4 -0.00159 0.00216 -0.00027
Cr1 0.00084 -0.00133 -0.00136
Cr2 0.01485 0.04011 0.01757
Cr3 -0.00074 0.00333 0.00123
Cr4 -0.00041 -0.00400 0.00048
Ga1 0.09429 0.11286 0.01331
Ga2 0.00048 -0.00064 -0.00004
Ga3 -0.00091 -0.00145 0.00011
Ga4 0.06817 0.09464 -0.07033
Br1 0.00068 0.00213 0.00048
Br2 0.00016 0.00025 0.00003
Br3 -0.00053 -0.00004 -0.00020
Br4 0.00039 -0.00354 0.00221
Br5 -0.00207 0.00729 -0.00831
Br6 -0.00040 -0.00150 -0.00070
Br7 -0.00050 0.00083 0.00017
Br8 0.00007 0.00132 0.00098
Br9 -0.00095 0.00119 0.00005
Br10 0.00032 0.00062 -0.00042
Br11 -0.00073 0.00029 0.00010
Br12 0.00412 0.01217 0.00351
Br13 0.00143 -0.00049 0.00042
Br14 0.00071 -0.00019 -0.00039
Br15 0.00426 0.00682 -0.02314
Br16 -0.00153 0.00170 -0.00045
Br17 0.01527 0.01686 0.01441
Br18 0.00024 0.00018 -0.00083
Br19 -0.00098 0.00017 0.00006
Br20 -0.00077 0.00048 0.00024
Br21 -0.00097 0.00057 0.00076
Br22 0.00010 0.00009 0.00032
Br23 -0.00026 -0.00155 -0.00390
Br24 0.00483 -0.00225 -0.00403
Br25 0.00013 -0.00074 0.00005
Br26 -0.00078 -0.00172 0.00045
Br27 -0.00241 0.00045 0.00547
Br28 -0.00020 0.00097 0.00010
Br29 0.00061 0.00044 -0.00015
Br30 -0.00062 0.00103 0.00060
Br31 0.00111 0.00260 -0.00036
Br32 0.00671 -0.00178 0.00135
Ag1 0.00179 -0.00140 -0.00012
Ag2 0.00054 -0.00130 0.00092
Ag3 0.00178 0.00323 -0.00093
Ag4 0.00024 -0.00010 -0.00008

O1 moved by -0.00153 -0.01492 0.00000; energy -152894.994625
O1 0.21345 0.28798 -0.04742
O2 -0.00003 0.00143 0.00267
O3 -0.00042 -0.00142 0.00091
O4 0.00010 0.00056 -0.00070
Al1 -0.00128 0.00224 0.00189
Al2 0.00061 -0.00038 -0.00181
Al3 0.00143 0.00154 -0.00057
Al4 -0.00104 0.00035 0.00095
Cr1 0.00017 0.00093 -0.00199
Cr2 -0.01587 -0.04001 -0.01445
Cr3 0.00144 -0.00050 -0.00054
Cr4 -0.00024 0.00120 -0.00115
Ga1 -0.10435 -0.12022 -0.01070
Ga2 0.00009 0.00018 -0.00349
Ga3 0.00049 -0.00354 -0.00028
Ga4 -0.06276 -0.08537 0.06488
Br1 -0.00016 0.00024 0.00117
Br2 -0.00032 0.00116 -0.00020
Br3 0.00086 -0.00085 -0.00138
Br4 -0.00017 0.00239 -0.00261
Br5 0.00216 -0.00859 0.00828
Br6 -0.00011 -0.00089 -0.00096
Br7 0.00024 0.00028 0.00016
Br8 -0.00039 -0.00044 0.00060
Br9 -0.00059 0.00028 0.00158
Br10 -0.00008 -0.00015 0.00068
Br11 0.00054 -0.00093 0.00026
Br12 -0.00262 -0.01401 -0.00532
Br13 0.00095 -0.00011 0.00017
Br14 -0.00052 0.00086 0.00002
Br15 -0.00463 -0.00746 0.02342
Br16 -0.00085 -0.00111 -0.00014
Br17 -0.01448 -0.01622 -0.01451
Br18 0.00082 -0.00032 -0.00060
Br19 -0.00113 0.00102 0.00044
Br20 -0.00020 0.00005 0.00054
Br21 -0.00008 -0.00043 0.00066
Br22 -0.00041 -0.00019 0.00021
Br23 0.00122 0.00107 0.00306
Br24 -0.00277 0.00104 0.00357
Br25 -0.00013 0.00002 0.00004
Br26 -0.00021 -0.00090 -0.00003
Br27 0.00249 -0.00177 -0.00590
Br28 0.00021 -0.00025 -0.00020
Br29 0.00097 0.00015 0.00036
Br30 0.00048 0.00026 -0.00010
Br31 -0.00014 0.00002 -0.00004
Br32 -0.00836 0.00123 -0.00158
Ag1 -0.00230 0.00345 -0.00106
Ag2 -0.00005 -0.00074 0.00026
Ag3 -0.00203 -0.00257 0.00048
Ag4 0.00001 -0.00057 0.00051

O1 moved by 0.00052 0.00501 0.01413; energy -152894.995138
O1 -0.04443 -0.05673 -0.23003
O2 -0.00014 0.00126 0.00416
O3 0.00010 0.00033 -0.00070
O4 0.00095 -0.00032 0.00231
Al1 0.00014 0.00280 -0.00166
Al2 -0.00007 -0.00262 0.00028
Al3 0.00126 -0.00174 0.00145
Al4 -0.00224 -0.00057 -0.00250
Cr1 0.00101 -0.00056 -0.00250
Cr2 0.01903 0.02809 0.12649
Cr3 -0.00320 0.00379 -0.00150
Cr4 -0.00054 -0.00235 0.00041
Ga1 0.03308 0.03697 0.03023
Ga2 0.00007 0.00032 -0.00331
Ga3 -0.00100 -0.00246 -0.00377
Ga4 -0.01512 -0.01206 0.04603
Br1 0.00041 0.00156 0.00019
Br2 0.00020 0.00017 0.00118
Br3 -0.00048 -0.00027 0.00043
Br4 0.00500 -0.00074 0.01087
Br5 0.00147 -0.00931 0.00194
Br6 -0.00052 -0.00164 0.00022
Br7 -0.00029 0.00080 0.00025
Br8 0.00037 0.00075 0.00058
Br9 -0.00062 0.00039 0.00135
Br10 0.00006 0.00004 0.00090
Br11 -0.00030 -0.00027 -0.00006
Br12 0.00288 0.01089 -0.00025
Br13 0.00136 -0.00005 0.00074
Br14 0.00138 -0.00046 0.00042
Br15 -0.00474 -0.00831 0.00332
Br16 -0.00147 0.00106 -0.00068
Br17 0.00783 0.00913 -0.00090
Br18 0.00063 -0.00032 0.00002
Br19 -0.00133 0.00100 0.00118
Br20 -0.00063 0.00038 0.00026
Br21 -0.00088 0.00042 0.00040
Br22 0.00034 0.00017 0.00155
Br23 0.00494 -0.00260 0.00131
Br24 -0.00864 -0.00422 0.00417
Br25 -0.00019 0.00056 0.00082
Br26 -0.00010 -0.00112 0.00122
Br27 -0.00495 0.00409 0.00348
Br28 0.00036 0.00016 -0.00087
Br29 0.00108 0.00010 0.00048
Br30 -0.00040 0.00089 0.00056
Br31 0.00077 0.00185 -0.00083
Br32 0.00673 0.00041 -0.00225
Ag1 0.00139 -0.00036 0.00043
Ag2 -0.00007 -0.00069 -0.00034
Ag3 -0.00092 0.00202 0.00357
Ag4 0.00041 -0.00063 -0.00109

O1 moved by -0.00052 -0.00501 -0.01413; energy -152894.995287
O1 0.04211 0.05115 0.21179
O2 0.00025 0.00192 0.00036
O3 0.00013 -0.00011 0.00177
O4 -0.00118 0.00006 -0.00335
Al1 -0.00062 0.00131 0.00461
Al2 0.00054 -0.00149 -0.00326
Al3 0.00139 -0.00076 -0.00210
Al4 -0.00042 0.00306 0.00315
Cr1 -0.00001 0.00014 -0.00085
Cr2 -0.01772 -0.02570 -0.11168
Cr3 0.00381 -0.00090 0.00214
Cr4 -0.00011 -0.00046 -0.00108
Ga1 -0.03442 -0.03699 -0.02553
Ga2 0.00049 -0.00079 -0.00024
Ga3 0.00059 -0.00256 0.00356
Ga4 0.01601 0.01796 -0.04522
Br1 0.00011 0.00081 0.00145
Br2 -0.00035 0.00126 -0.00135
Br3 0.00080 -0.00061 -0.00199
Br4 -0.00464 -0.00039 -0.01088
Br5 -0.00133 0.00786 -0.00170
Br6 0.00000 -0.00077 -0.00186
Br7 0.00003 0.00030 0.00008
Br8 -0.00069 0.00014 0.00099
Br9 -0.00092 0.00109 0.00028
Br10 0.00019 0.00043 -0.00063
Br11 0.00011 -0.00037 0.00041
Br12 -0.00131 -0.01246 -0.00138
Br13 0.00103 -0.00055 -0.00014
Br14 -0.00115 0.00111 -0.00078
Br15 0.00444 0.00768 -0.00359
Br16 -0.00092 -0.00045 0.00008
Br17 -0.00737 -0.00883 0.00032
Br18 0.00042 0.00018 -0.00143
Br19 -0.00078 0.00019 -0.00067
Br20 -0.00035 0.00016 0.00051
Br21 -0.00017 -0.00028 0.00101
Br22 -0.00065 -0.00025 -0.00101
Br23 -0.00385 0.00201 -0.00217
Br24 0.01079 0.00301 -0.00463
Br25 0.00019 -0.00127 -0.00071
Br26 -0.00088 -0.00149 -0.00079
Br27 0.00491 -0.00526 -0.00389
Br28 -0.00036 0.00055 0.00076
Br29 0.00050 0.00049 -0.00026
Br30 0.00026 0.00040 -0.00006
Br31 0.00019 0.00077 0.00042
Br32 -0.00827 -0.00096 0.00207
Ag1 -0.00188 0.00239 -0.00159
Ag2 0.00055 -0.00134 0.00149
Ag3 0.00067 -0.00134 -0.00395
Ag4 -0.00017 -0.00005 0.00151

O3 moved by 0.01500 0.00003 0.00002; energy -152894.994964
O1 0.00029 -0.00106 -0.00246
O2 0.00013 0.00135 0.00347
O3 -0.25982 -0.21880 0.05155
O4 -0.00023 -0.00007 -0.00070
Al1 -0.00027 0.00239 0.00145
Al2 0.07993 0.07376 -0.06002
Al3 0.11904 0.10390 0.00443
Al4 -0.00071 0.00092 0.00079
Cr1 -0.00019 -0.00030 -0.00481
Cr2 -0.00109 -0.00091 0.00224
Cr3 0.00068 0.00101 0.00057
Cr4 0.03341 0.00982 0.00849
Ga1 -0.00081 -0.00050 0.00253
Ga2 -0.00038 0.00020 -0.00198
Ga3 0.00021 -0.00210 -0.00076
Ga4 -0.00021 0.00175 -0.00004
Br1 0.00739 0.01473 0.00962
Br2 -0.00010 0.00066 0.00003
Br3 0.00037 -0.00073 -0.00078
Br4 -0.00001 -0.00048 -0.00026
Br5 0.00009 -0.00044 0.00021
Br6 -0.00032 -0.00123 -0.00095
Br7 0.00338 0.00015 0.00869
Br8 0.00929 0.00309 -0.01024
Br9 -0.00067 0.00057 0.00094
Br10 0.00001 0.00030 0.00030
Br11 -0.00045 -0.00386 -0.00708
Br12 0.00090 -0.00096 -0.00096
Br13 0.00079 -0.00012 0.00019
Br14 -0.00032 0.00059 0.00002
Br15 0.00023 0.00043 -0.00040
Br16 0.01402 0.00443 0.00259
Br17 0.00050 0.00051 -0.00037
Br18 0.00033 -0.00013 -0.00043
Br19 -0.00133 0.00066 0.00056
Br20 -0.00191 0.00007 0.00355
Br21 -0.00438 -0.00128 0.00157
Br22 -0.00026 -0.00032 0.00050
Br23 0.00049 -0.00016 -0.00055
Br24 0.00116 -0.00040 -0.00018
Br25 -0.00005 -0.00031 0.00007
Br26 -0.00042 -0.00110 -0.00005
Br27 -0.00001 -0.00057 -0.00027
Br28 -0.00191 0.00487 0.00106
Br29 0.00113 0.00014 0.00022
Br30 0.00060 0.00018 0.00056
Br31 -0.00035 0.00716 -0.01271
Br32 -0.00070 0.00014 -0.00025
Ag1 0.00112 0.00352 -0.00070
Ag2 0.00054 -0.00096 0.00054
Ag3 0.00077 -0.00023 0.00003
Ag4 0.00008 -0.00029 0.00017

O3 moved by -0.01500 -0.00003 -0.00002; energy -152894.994939
O1 -0.00038 -0.00209 -0.00205
O2 -0.00003 0.00182 0.00104
O3 0.26434 0.22362 -0.04688
O4 -0.00001 -0.00018 -0.00038
Al1 -0.00021 0.00170 0.00155
Al2 -0.07826 -0.07386 0.05382
Al3 -0.12165 -0.11499 -0.00543
Al4 -0.00194 0.00158 -0.00012
Cr1 0.00121 -0.00013 0.00144
Cr2 0.00006 0.00129 0.00112
Cr3 -0.00001 0.00183 0.00008
Cr4 -0.03422 -0.01265 -0.00937
Ga1 0.00024 0.00096 0.00100
Ga2 0.00095 -0.00066 -0.00155
Ga3 -0.00063 -0.00289 0.00058
Ga4 0.00063 0.00325 0.00022
Br1 -0.00683 -0.01209 -0.00785
Br2 -0.00006 0.00076 -0.00020
Br3 -0.00004 -0.00016 -0.00079
Br4 0.00026 -0.00065 -0.00007
Br5 0.00006 -0.00098 -0.00003
Br6 -0.00019 -0.00116 -0.00070
Br7 -0.00354 0.00091 -0.00818
Br8 -0.00953 -0.00219 0.01164
Br9 -0.00087 0.00090 0.00068
Br10 0.00023 0.00017 -0.00003
Br11 0.00027 0.00328 0.00750
Br12 0.00064 -0.00051 -0.00066
Br13 0.00159 -0.00048 0.00041
Br14 0.00052 0.00007 -0.00039
Br15 -0.00046 -0.00090 0.00011
Br16 -0.01681 -0.00394 -0.00330
Br17 -0.00020 -0.00040 -0.00015
Br18 0.00073 -0.00001 -0.00099
Br19 -0.00077 0.00053 -0.00007
Br20 0.00090 0.00046 -0.00280
Br21 0.00334 0.00135 -0.00010
Br22 -0.00005 0.00023 0.00003
Br23 0.00050 -0.00035 -0.00023
Br24 0.00095 -0.00079 -0.00032
Br25 0.00006 -0.00042 0.00003
Br26 -0.00057 -0.00151 0.00046
Br27 0.00012 -0.00073 -0.00022
Br28 0.00196 -0.00413 -0.00114
Br29 0.00045 0.00045 0.00000
Br30 -0.00073 0.00111 -0.00005
Br31 0.00138 -0.00462 0.01237
Br32 -0.00088 -0.00074 0.00003
Ag1 -0.00162 -0.00153 -0.00047
Ag2 -0.00005 -0.00108 0.00063
Ag3 -0.00102 0.00089 -0.00046
Ag4 0.00017 -0.00037 0.00026

O3 moved by 0.00153 0.01492 0.00000; energy -152894.994154
O1 0.00058 -0.00005 -0.00259
O2 -0.00015 0.00089 0.00241
O3 -0.24378 -0.34511 0.07751
O4 -0.00008 -0.00008 -0.00098
Al1 -0.00083 0.00306 0.00175
Al2 0.08593 0.12245 -0.08404
Al3 0.11449 0.14165 0.00423
Al4 -0.00115 0.00094 0.00199
Cr1 -0.00063 0.00162 -0.00070
Cr2 -0.00049 -0.00219 0.00235
Cr3 0.00056 0.00039 0.00055
Cr4 0.01379 0.03820 0.00918
Ga1 -0.00053 -0.00253 0.00196
Ga2 0.00006 0.00057 -0.00243
Ga3 0.00080 -0.00267 -0.00046
Ga4 -0.00018 0.00085 0.00046
Br1 0.01507 0.01661 0.01367
Br2 -0.00037 0.00091 -0.00018
Br3 0.00013 -0.00082 -0.00097
Br4 -0.00013 -0.00036 -0.00029
Br5 -0.00041 -0.00020 0.00009
Br6 -0.00002 -0.00105 -0.00076
Br7 -0.00090 -0.00069 -0.00323
Br8 0.00306 -0.00245 -0.00258
Br9 -0.00067 0.00046 0.00090
Br10 -0.00014 -0.00012 0.00042
Br11 -0.00237 0.00061 0.00546
Br12 0.00050 -0.00009 -0.00067
Br13 0.00108 -0.00020 0.00003
Br14 -0.00034 0.00063 0.00006
Br15 0.00047 0.00098 -0.00036
Br16 0.00619 -0.00209 0.00113
Br17 0.00051 0.00091 -0.00051
Br18 0.00070 -0.00061 -0.00054
Br19 -0.00164 0.00087 0.00055
Br20 -0.00008 -0.00252 0.00264
Br21 -0.00246 0.00865 -0.00847
Br22 -0.00026 -0.00030 0.00041
Br23 0.00015 -0.00001 -0.00036
Br24 0.00121 0.00017 -0.00007
Br25 -0.00019 0.00008 -0.00060
Br26 -0.00030 -0.00099 -0.00023
Br27 -0.00059 -0.00007 -0.00032
Br28 0.00343 0.01435 0.00472
Br29 0.00101 0.00010 0.00023
Br30 0.00056 0.00015 0.00000
Br31 0.00528 0.00758 -0.02100
Br32 -0.00107 0.00097 -0.00023
Ag1 0.00128 0.00404 -0.00125
Ag2 0.00036 -0.00079 0.00030
Ag3 0.00212 -0.00213 0.00032
Ag4 0.00042 -0.00059 0.00054

O3 moved by -0.00153 -0.01492 0.00000; energy -152894.994128
O1 -0.00067 -0.00310 -0.00192
O2 0.00025 0.00227 0.00207
O3 0.24894 0.34929 -0.06937
O4 -0.00017 -0.00017 -0.00010
Al1 0.00036 0.00103 0.00125
Al2 -0.07916 -0.12092 0.07432
Al3 -0.12311 -0.15367 -0.00540
Al4 -0.00150 0.00157 -0.00131
Cr1 0.00166 -0.00203 -0.00262
Cr2 -0.00054 0.00257 0.00101
Cr3 0.00011 0.00244 0.00011
Cr4 -0.01444 -0.04118 -0.01002
Ga1 -0.00006 0.00300 0.00158
Ga2 0.00052 -0.00103 -0.00110
Ga3 -0.00123 -0.00233 0.00031
Ga4 0.00061 0.00414 -0.00029
Br1 -0.01410 -0.01382 -0.01172
Br2 0.00022 0.00050 0.00001
Br3 0.00019 -0.00007 -0.00061
Br4 0.00038 -0.00077 -0.00004
Br5 0.00057 -0.00122 0.00008
Br6 -0.00050 -0.00135 -0.00089
Br7 0.00061 0.00181 0.00351
Br8 -0.00346 0.00327 0.00422
Br9 -0.00087 0.00102 0.00072
Br10 0.00038 0.00059 -0.00015
Br11 0.00216 -0.00128 -0.00504
Br12 0.00104 -0.00139 -0.00095
Br13 0.00131 -0.00040 0.00057
Br14 0.00054 0.00003 -0.00043
Br15 -0.00069 -0.00145 0.00008
Br16 -0.00856 0.00277 -0.00172
Br17 -0.00021 -0.00080 -0.00001
Br18 0.00035 0.00047 -0.00088
Br19 -0.00046 0.00032 -0.00006
Br20 -0.00093 0.00303 -0.00193
Br21 0.00137 -0.00843 0.00971
Br22 -0.00004 0.00022 0.00012
Br23 0.00084 -0.00049 -0.00042
Br24 0.00089 -0.00135 -0.00042
Br25 0.00020 -0.00080 0.00070
Br26 -0.00069 -0.00163 0.00064
Br27 0.00071 -0.00124 -0.00017
Br28 -0.00350 -0.01390 -0.00495
Br29 0.00056 0.00049 -0.00001
Br30 -0.00070 0.00114 0.00049
Br31 -0.00445 -0.00506 0.02096
Br32 -0.00050 -0.00157 0.00001
Ag1 -0.00176 -0.00200 0.00006
Ag2 0.00012 -0.00125 0.00087
Ag3 -0.00241 0.00281 -0.00076
Ag4 -0.00016 -0.00008 -0.00010

O3 moved by 0.00052 0.00501 0.01413; energy -152894.995381
O1 -0.00007 -0.00138 -0.00349
O2 0.00120 0.00137 0.00510
O3 -0.03721 -0.05296 -0.20030
O4 -0.00026 -0.00051 0.00142
Al1 -0.00118 0.00235 -0.00213
Al2 -0.01734 -0.01622 0.04829
Al3 0.03559 0.03995 0.03027
Al4 -0.00159 0.00188 -0.00124
Cr1 -0.00326 0.00222 -0.00344
Cr2 -0.00067 -0.00071 0.00247
Cr3 0.00090 0.00113 -0.00041
Cr4 0.01419 0.02039 0.09394
Ga1 -0.00041 -0.00027 0.00358
Ga2 -0.00055 -0.00221 -0.00460
Ga3 0.00023 -0.00172 -0.00320
Ga4 -0.00007 0.00188 0.00191
Br1 0.00851 0.01072 0.00011
Br2 0.00006 0.00046 0.00062
Br3 -0.00001 -0.00017 0.00012
Br4 -0.00004 -0.00045 -0.00029
Br5 -0.00035 -0.00037 -0.00027
Br6 0.00022 -0.00103 0.00038
Br7 0.00388 -0.00162 0.00164
Br8 -0.01068 -0.00394 0.00535
Br9 -0.00101 0.00162 0.00144
Br10 0.00053 0.00042 0.00130
Br11 -0.00485 0.00432 0.00369
Br12 0.00119 -0.00094 -0.00164
Br13 0.00150 -0.00052 0.00073
Br14 -0.00023 0.00054 0.00018
Br15 0.00015 0.00032 -0.00086
Br16 0.00644 0.00082 -0.00308
Br17 0.00030 0.00041 -0.00093
Br18 0.00076 -0.00068 0.00078
Br19 -0.00161 0.00068 0.00120
Br20 0.00425 0.00010 0.01115
Br21 0.00054 -0.00879 0.00183
Br22 -0.00036 -0.00040 0.00139
Br23 0.00032 -0.00001 -0.00032
Br24 0.00152 -0.00027 -0.00045
Br25 0.00018 -0.00073 0.00053
Br26 -0.00057 -0.00147 0.00087
Br27 -0.00018 -0.00061 -0.00048
Br28 0.00240 0.01274 0.00005
Br29 0.00091 0.00058 0.00051
Br30 0.00116 -0.00013 0.00077
Br31 -0.00441 -0.00754 0.00341
Br32 -0.00101 0.00037 -0.00046
Ag1 -0.00121 0.00287 0.00320
Ag2 0.00062 -0.00131 -0.00081
Ag3 0.00175 -0.00114 0.00085
Ag4 -0.00019 -0.00001 -0.00066

O3 moved by -0.00052 -0.00501 -0.01413; energy -152894.995424
O1 -0.00003 -0.00177 -0.00104
O2 -0.00108 0.00179 -0.00057
O3 0.03547 0.05116 0.18942
O4 0.00002 0.00026 -0.00248
Al1 0.00071 0.00173 0.00510
Al2 0.01809 0.01271 -0.05050
Al3 -0.03346 -0.04272 -0.02982
Al4 -0.00107 0.00062 0.00190
Cr1 0.00420 -0.00259 0.00009
Cr2 -0.00036 0.00108 0.00091
Cr3 -0.00023 0.00170 0.00106
Cr4 -0.01284 -0.02149 -0.08501
Ga1 -0.00015 0.00075 -0.00003
Ga2 0.00110 0.00173 0.00105
Ga3 -0.00065 -0.00326 0.00299
Ga4 0.00049 0.00311 -0.00172
Br1 -0.00786 -0.00822 0.00148
Br2 -0.00021 0.00096 -0.00079
Br3 0.00033 -0.00071 -0.00168
Br4 0.00028 -0.00068 -0.00003
Br5 0.00050 -0.00104 0.00043
Br6 -0.00073 -0.00136 -0.00203
Br7 -0.00407 0.00265 -0.00138
Br8 0.01041 0.00483 -0.00375
Br9 -0.00053 -0.00013 0.00019
Br10 -0.00027 0.00005 -0.00102
Br11 0.00453 -0.00484 -0.00325
Br12 0.00035 -0.00054 0.00000
Br13 0.00089 -0.00008 -0.00013
Br14 0.00043 0.00012 -0.00055
Br15 -0.00037 -0.00078 0.00057
Br16 -0.00876 -0.00018 0.00253
Br17 0.00000 -0.00030 0.00040
Br18 0.00029 0.00055 -0.00219
Br19 -0.00049 0.00051 -0.00070
Br20 -0.00512 0.00045 -0.01006
Br21 -0.00159 0.00888 -0.00033
Br22 0.00005 0.00031 -0.00085
Br23 0.00067 -0.00049 -0.00046
Br24 0.00058 -0.00091 -0.00005
Br25 -0.00017 0.00001 -0.00042
Br26 -0.00041 -0.00114 -0.00045
Br27 0.00029 -0.00069 -0.00001
Br28 -0.00240 -0.01210 -0.00013
Br29 0.00066 0.00001 -0.00029
Br30 -0.00127 0.00139 -0.00026
Br31 0.00532 0.01003 -0.00384
Br32 -0.00056 -0.00097 0.00024
Ag1 0.00074 -0.00082 -0.00433
Ag2 -0.00014 -0.00073 0.00197
Ag3 -0.00201 0.00180 -0.00127
Ag4 0.00044 -0.00066 0.00109

Al1 moved by 0.01500 0.00003 0.00002; energy -152894.995014
O1 0.00046 -0.00058 -0.00223
O2 -0.00036 0.00126 0.00207
O3 0.00009 -0.00048 -0.00026
O4 0.07960 0.07670 -0.05036
Al1 -0.25363 0.00041 0.07725
Al2 0.00176 -0.00136 -0.00009
Al3 -0.00094 0.00038 0.00178
Al4 0.01121 0.01829 -0.00462
Cr1 0.00104 0.00023 -0.00178
Cr2 -0.00039 0.00030 0.00263
Cr3 -0.01365 -0.00631 -0.01527
Cr4 -0.00106 -0.00079 -0.00056
Ga1 0.00066 -0.00266 0.00060
Ga2 -0.00006 0.00122 -0.00189
Ga3 0.00200 -0.00336 0.00000
Ga4 -0.00030 0.00205 0.00044
Br1 0.00028 0.00113 0.00085
Br2 -0.00076 0.00103 -0.00067
Br3 0.09508 -0.04805 -0.06211
Br4 0.00124 -0.00168 -0.00066
Br5 0.00003 -0.00057 0.00008
Br6 0.01847 0.01510 0.01653
Br7 0.00007 0.00044 0.00017
Br8 -0.00128 0.00061 0.00047
Br9 -0.00140 0.00105 0.00053
Br10 0.00014 -0.00006 0.00021
Br11 0.00056 -0.00079 -0.00050
Br12 0.00060 0.00035 -0.00092
Br13 -0.00157 -0.00191 0.00050
Br14 0.00123 0.00002 0.00168
Br15 0.00019 0.00017 0.00055
Br16 0.00032 -0.00054 -0.00037
Br17 0.00022 0.00025 -0.00040
Br18 0.05348 -0.04850 0.03818
Br19 -0.00200 0.00100 0.00063
Br20 -0.00059 0.00031 0.00068
Br21 0.00003 -0.00060 -0.00039
Br22 -0.00045 -0.00016 0.00033
Br23 0.00137 0.00017 0.00129
Br24 0.00126 -0.00053 -0.00027
Br25 0.00014 -0.00304 -0.00090
Br26 -0.00029 -0.00101 0.00238
Br27 -0.00006 -0.00050 -0.00016
Br28 0.00002 0.00045 -0.00123
Br29 0.00093 -0.00002 0.00025
Br30 -0.00005 0.00065 0.00025
Br31 0.00057 0.00098 -0.00026
Br32 -0.00156 0.00054 -0.00013
Ag1 -0.00134 0.00100 -0.00098
Ag2 0.00898 -0.00200 -0.00353
Ag3 0.00044 -0.00020 -0.00018
Ag4 -0.00071 -0.00034 0.00037

Al1 moved by -0.01500 -0.00003 -0.00002; energy -152894.995016
O1 -0.00055 -0.00256 -0.00229
O2 0.00047 0.00192 0.00244
O3 0.00014 0.00070 0.00133
O4 -0.07855 -0.07317 0.04621
Al1 0.25427 -0.00076 -0.07646
Al2 -0.00129 -0.00275 -0.00290
Al3 0.00360 -0.00289 -0.00245
Al4 -0.01394 -0.01562 0.00516
Cr1 -0.00004 -0.00064 -0.00158
Cr2 -0.00064 0.00007 0.00073
Cr3 0.01427 0.00917 0.01613
Cr4 0.00041 -0.00201 -0.00012
Ga1 -0.00122 0.00313 0.00294
Ga2 0.00064 -0.00173 -0.00168
Ga3 -0.00243 -0.00164 -0.00017
Ga4 0.00073 0.00294 -0.00025
Br1 0.00024 0.00124 0.00079
Br2 0.00061 0.00039 0.00050
Br3 -0.09851 0.05008 0.06437
Br4 -0.00099 0.00055 0.00036
Br5 0.00012 -0.00085 0.00009
Br6 -0.01888 -0.01770 -0.01850
Br7 -0.00033 0.00066 0.00016
Br8 0.00096 0.00028 0.00109
Br9 -0.00013 0.00046 0.00111
Br10 0.00011 0.00052 0.00006
Br11 -0.00074 0.00015 0.00085
Br12 0.00094 -0.00183 -0.00071
Br13 0.00398 0.00128 0.00012
Br14 -0.00100 0.00061 -0.00202
Br15 -0.00041 -0.00063 -0.00083
Br16 -0.00271 0.00115 -0.00023
Br17 0.00008 -0.00013 -0.00013
Br18 -0.05114 0.04615 -0.03786
Br19 -0.00010 0.00019 -0.00014
Br20 -0.00038 0.00023 0.00010
Br21 -0.00109 0.00073 0.00179
Br22 0.00014 0.00008 0.00020
Br23 -0.00039 -0.00068 -0.00210
Br24 0.00085 -0.00065 -0.00022
Br25 -0.00013 0.00233 0.00101
Br26 -0.00066 -0.00156 -0.00200
Br27 0.00017 -0.00080 -0.00033
Br28 -0.00002 0.00028 0.00114
Br29 0.00063 0.00062 -0.00003
Br30 -0.00008 0.00063 0.00025
Br31 0.00039 0.00164 -0.00014
Br32 -0.00002 -0.00113 -0.00009
Ag1 0.00085 0.00104 -0.00018
Ag2 -0.00848 -0.00005 0.00468
Ag3 -0.00069 0.00087 -0.00025
Ag4 0.00096 -0.00033 0.00006

Al1 moved by 0.00153 0.01492 0.00000; energy -152894.995120
O1 0.00036 -0.00170 -0.00140
O2 -0.00080 -0.00003 0.00223
O3 0.00046 0.00103 0.00042
O4 0.08438 0.12459 -0.06731
Al1 -0.02900 -0.24092 0.07438
Al2 0.00109 -0.00525 -0.00153
Al3 0.00207 -0.00174 -0.00236
Al4 0.01859 0.02074 -0.00713
Cr1 0.00052 0.00173 -0.00175
Cr2 -0.00125 -0.00082 -0.00053
Cr3 -0.00944 -0.01715 -0.02392
Cr4 -0.00074 -0.00134 0.00013
Ga1 -0.00095 0.00066 0.00311
Ga2 0.00216 0.00259 -0.00061
Ga3 -0.00086 -0.00037 -0.00050
Ga4 -0.00027 0.00349 -0.00066
Br1 0.00011 0.00151 0.00032
Br2 0.00048 0.00002 0.00029
Br3 -0.03786 0.03017 0.02693
Br4 -0.00018 0.00136 0.00146
Br5 0.00036 -0.00111 0.00041
Br6 0.01706 0.03203 0.02637
Br7 -0.00003 0.00040 0.00005
Br8 0.00086 0.00117 0.00131
Br9 -0.00039 -0.00026 0.00031
Br10 -0.00028 -0.00050 -0.00004
Br11 0.00020 -0.00033 -0.00017
Br12 0.00089 -0.00074 -0.00069
Br13 -0.00273 0.00075 -0.00043
Br14 -0.00034 0.00263 -0.00002
Br15 0.00030 -0.00005 -0.00084
Br16 -0.00177 0.00074 -0.00005
Br17 0.00013 -0.00003 0.00000
Br18 -0.03814 0.05391 -0.03766
Br19 -0.00067 -0.00010 -0.00002
Br20 -0.00029 0.00014 0.00011
Br21 -0.00136 0.00204 -0.00029
Br22 -0.00050 -0.00078 0.00039
Br23 0.00143 0.00062 0.00172
Br24 0.00127 -0.00091 -0.00015
Br25 -0.00051 -0.00438 -0.00045
Br26 0.00050 -0.00064 0.00345
Br27 0.00033 -0.00081 0.00002
Br28 0.00009 0.00008 0.00058
Br29 0.00032 -0.00119 -0.00016
Br30 0.00034 0.00002 0.00015
Br31 0.00038 0.00134 -0.00001
Br32 -0.00065 -0.00052 -0.00026
Ag1 -0.00036 0.00046 0.00059
Ag2 -0.00424 -0.00539 0.00491
Ag3 -0.00052 0.00089 -0.00065
Ag4 -0.00055 0.00193 -0.00005

Al1 moved by -0.00153 -0.01492 0.00000; energy -152894.995084
O1 -0.00045 -0.00144 -0.00312
O2 0.00092 0.00320 0.00228
O3 -0.00022 -0.00081 0.00065
O4 -0.07845 -0.11901 0.05968
Al1 0.02111 0.24102 -0.06486
Al2 -0.00060 0.00113 -0.00146
Al3 0.00058 -0.00076 0.00168
Al4 -0.02098 -0.01815 0.00754
Cr1 0.00048 -0.00213 -0.00161
Cr2 0.00022 0.00119 0.00388
Cr3 0.01018 0.01995 0.02468
Cr4 0.00008 -0.00146 -0.00081
Ga1 0.00039 -0.00019 0.00043
Ga2 -0.00162 -0.00306 -0.00294
Ga3 0.00044 -0.00462 0.00032
Ga4 0.00069 0.00150 0.00085
Br1 0.00041 0.00086 0.00132
Br2 -0.00063 0.00139 -0.00046
Br3 0.03784 -0.03151 -0.02832
Br4 0.00042 -0.00249 -0.00175
Br5 -0.00020 -0.00031 -0.00024
Br6 -0.01816 -0.03492 -0.02943
Br7 -0.00024 0.00070 0.00029
Br8 -0.00119 -0.00028 0.00026
Br9 -0.00113 0.00174 0.00132
Br10 0.00053 0.00096 0.00031
Br11 -0.00038 -0.00032 0.00052
Br12 0.00064 -0.00073 -0.00093
Br13 0.00511 -0.00134 0.00104
Br14 0.00054 -0.00198 -0.00033
Br15 -0.00052 -0.00041 0.00056
Br16 -0.00062 -0.00014 -0.00055
Br17 0.00017 0.00015 -0.00053
Br18 0.04109 -0.05502 0.03767
Br19 -0.00144 0.00128 0.00051
Br20 -0.00068 0.00040 0.00066
Br21 0.00030 -0.00190 0.00169
Br22 0.00019 0.00069 0.00014
Br23 -0.00046 -0.00113 -0.00251
Br24 0.00084 -0.00028 -0.00035
Br25 0.00050 0.00363 0.00056
Br26 -0.00146 -0.00191 -0.00307
Br27 -0.00022 -0.00049 -0.00051
Br28 -0.00010 0.00064 -0.00067
Br29 0.00127 0.00179 0.00038
Br30 -0.00046 0.00125 0.00036
Br31 0.00058 0.00128 -0.00039
Br32 -0.00093 -0.00007 0.00004
Ag1 -0.00013 0.00157 -0.00175
Ag2 0.00470 0.00337 -0.00374
Ag3 0.00027 -0.00022 0.00022
Ag4 0.00079 -0.00260 0.00048

Al1 moved by 0.00052 0.00501 0.01413; energy -152894.995392
O1 -0.00057 -0.00192 -0.00497
O2 -0.00034 0.00135 0.00390
O3 0.00018 0.00067 -0.00320
O4 -0.02636 -0.02848 0.05454
Al1 0.06667 -0.01991 -0.21317
Al2 0.00187 -0.00332 0.00439
Al3 0.00302 -0.00257 0.00256
Al4 -0.00503 -0.00048 -0.00809
Cr1 0.00116 0.00124 -0.00232
Cr2 0.00092 -0.00117 0.00489
Cr3 -0.01325 -0.02013 0.02662
Cr4 -0.00127 -0.00101 0.00156
Ga1 -0.00034 0.00288 0.00635
Ga2 0.00296 0.00062 -0.00503
Ga3 -0.00043 -0.00205 -0.00266
Ga4 0.00028 0.00209 0.00222
Br1 -0.00020 0.00129 -0.00115
Br2 0.00018 0.00042 0.00079
Br3 -0.07326 0.04330 0.05999
Br4 -0.00078 0.00040 -0.00161
Br5 -0.00012 -0.00048 -0.00047
Br6 0.02457 0.03902 0.05559
Br7 -0.00006 0.00030 -0.00018
Br8 -0.00004 0.00008 -0.00027
Br9 -0.00291 0.00160 0.00224
Br10 -0.00047 -0.00083 0.00133
Br11 0.00045 -0.00067 -0.00099
Br12 0.00125 -0.00202 -0.00140
Br13 0.00334 -0.00056 0.00190
Br14 0.00235 -0.00039 0.00047
Br15 0.00005 -0.00021 -0.00232
Br16 -0.00224 0.00075 -0.00141
Br17 0.00033 0.00042 -0.00116
Br18 0.01778 -0.01801 0.02595
Br19 -0.00126 0.00077 0.00071
Br20 -0.00059 0.00014 -0.00004
Br21 -0.00143 0.00126 -0.00215
Br22 -0.00026 -0.00029 0.00119
Br23 -0.00037 0.00048 -0.00261
Br24 0.00124 -0.00069 -0.00073
Br25 0.00017 0.00066 0.00191
Br26 0.00232 0.00223 0.00124
Br27 -0.00059 -0.00025 -0.00084
Br28 -0.00041 0.00072 -0.00034
Br29 0.00021 -0.00033 0.00056
Br30 -0.00003 0.00062 0.00039
Br31 0.00027 0.00148 -0.00129
Br32 -0.00082 -0.00072 -0.00077
Ag1 -0.00059 0.00134 0.00238
Ag2 0.00181 0.00004 -0.00462
Ag3 0.00032 0.00004 0.00064
Ag4 0.00031 0.00029 -0.00052

Al1 moved by -0.00052 -0.00501 -0.01413; energy -152894.995310
O1 0.00047 -0.00123 0.00045
O2 0.00045 0.00182 0.00059
O3 0.00004 -0.00043 0.00427
O4 0.02604 0.02842 -0.05479
Al1 -0.06142 0.02528 0.21956
Al2 -0.00133 -0.00084 -0.00736
Al3 -0.00036 0.00004 -0.00324
Al4 0.00229 0.00286 0.00876
Cr1 -0.00017 -0.00166 -0.00102
Cr2 -0.00195 0.00156 -0.00152
Cr3 0.01411 0.02333 -0.02631
Cr4 0.00062 -0.00180 -0.00222
Ga1 -0.00022 -0.00241 -0.00282
Ga2 -0.00241 -0.00110 0.00151
Ga3 0.00001 -0.00294 0.00249
Ga4 0.00014 0.00290 -0.00204
Br1 0.00072 0.00109 0.00279
Br2 -0.00033 0.00099 -0.00096
Br3 0.07012 -0.04276 -0.06033
Br4 0.00102 -0.00156 0.00130
Br5 0.00028 -0.00093 0.00064
Br6 -0.02728 -0.04438 -0.06187
Br7 -0.00021 0.00080 0.00051
Br8 -0.00030 0.00082 0.00185
Br9 0.00139 -0.00011 -0.00063
Br10 0.00072 0.00130 -0.00107
Br11 -0.00064 0.00003 0.00135
Br12 0.00029 0.00053 -0.00023
Br13 -0.00092 -0.00003 -0.00129
Br14 -0.00215 0.00103 -0.00084
Br15 -0.00027 -0.00026 0.00205
Br16 -0.00015 -0.00014 0.00080
Br17 -0.00003 -0.00031 0.00063
Br18 -0.01678 0.01773 -0.02780
Br19 -0.00084 0.00042 -0.00022
Br20 -0.00038 0.00041 0.00082
Br21 0.00034 -0.00110 0.00350
Br22 -0.00005 0.00020 -0.00066
Br23 0.00136 -0.00099 0.00181
Br24 0.00087 -0.00050 0.00024
Br25 -0.00016 -0.00136 -0.00180
Br26 -0.00331 -0.00483 -0.00087
Br27 0.00070 -0.00105 0.00034
Br28 0.00040 0.00000 0.00025
Br29 0.00136 0.00093 -0.00034
Br30 -0.00010 0.00066 0.00011
Br31 0.00069 0.00114 0.00089
Br32 -0.00075 0.00013 0.00055
Ag1 0.00009 0.00070 -0.00353
Ag2 -0.00137 -0.00206 0.00582
Ag3 -0.00058 0.00063 -0.00107
Ag4 -0.00006 -0.00096 0.00096

Al3 moved by 0.01500 0.00003 0.00002; energy -152894.994813
O1 -0.00051 -0.00164 -0.00229
O2 -0.00065 0.00139 0.00137
O3 0.12315 0.11165 -0.00502
O4 0.00049 -0.00001 -0.00088
Al1 -0.00250 0.00302 0.00303
Al2 0.01282 0.01667 -0.01245
Al3 -0.28158 -0.07220 -0.03400
Al4 -0.00143 0.00075 0.00039
Cr1 0.00159 -0.00032 0.00029
Cr2 0.00156 0.00136 0.00034
Cr3 -0.00015 0.00131 0.00024
Cr4 0.00492 0.01026 0.02785
Ga1 0.00142 -0.00145 0.00035
Ga2 0.00045 0.00068 -0.00139
Ga3 0.00075 -0.00326 0.00015
Ga4 -0.00019 0.00426 0.00223
Br1 -0.00155 -0.00087 -0.00002
Br2 -0.00040 0.00094 -0.00028
Br3 0.00098 -0.00041 -0.00209
Br4 0.00022 -0.00062 0.00000
Br5 -0.00028 -0.00106 -0.00006
Br6 -0.00008 -0.00129 -0.00107
Br7 0.00021 0.00075 -0.00167
Br8 -0.00405 -0.00016 0.00388
Br9 -0.00066 0.00051 0.00065
Br10 0.00012 -0.00015 -0.00009
Br11 0.00357 -0.00101 0.00128
Br12 -0.00044 0.00134 0.00001
Br13 0.00120 -0.00020 0.00028
Br14 0.00029 0.00029 -0.00021
Br15 -0.00052 -0.00061 0.00017
Br16 0.11861 -0.03016 0.03588
Br17 -0.00095 -0.00071 -0.00060
Br18 0.00139 -0.00045 -0.00097
Br19 -0.00146 0.00067 -0.00011
Br20 -0.00135 0.00037 -0.00229
Br21 0.00199 -0.00262 0.00292
Br22 -0.00012 0.00020 0.00037
Br23 0.00043 -0.00043 -0.00016
Br24 0.00194 -0.00043 -0.00066
Br25 -0.00001 -0.00023 0.00014
Br26 -0.00044 -0.00114 0.00016
Br27 -0.00088 0.00002 -0.00049
Br28 0.01654 -0.02502 -0.01674
Br29 0.00079 0.00015 0.00000
Br30 -0.00013 0.00075 0.00015
Br31 0.00902 0.00127 0.00326
Br32 -0.00178 0.00035 -0.00005
Ag1 -0.00481 -0.00911 -0.00247
Ag2 0.00024 -0.00104 0.00071
Ag3 0.00222 -0.00193 -0.00035
Ag4 0.00000 -0.00043 0.00029

Al3 moved by -0.01500 -0.00003 -0.00002; energy -152894.994760
O1 0.00042 -0.00150 -0.00223
O2 0.00076 0.00179 0.00312
O3 -0.11759 -0.10296 0.00639
O4 -0.00074 -0.00025 -0.00019
Al1 0.00204 0.00107 -0.00004
Al2 -0.01234 -0.02057 0.00949
Al3 0.28692 0.05754 0.03644
Al4 -0.00122 0.00175 0.00028
Cr1 -0.00061 -0.00009 -0.00360
Cr2 -0.00261 -0.00100 0.00304
Cr3 0.00083 0.00153 0.00041
Cr4 -0.00567 -0.01294 -0.02846
Ga1 -0.00200 0.00192 0.00318
Ga2 0.00012 -0.00115 -0.00214
Ga3 -0.00119 -0.00173 -0.00033
Ga4 0.00061 0.00071 -0.00207
Br1 0.00212 0.00328 0.00168
Br2 0.00025 0.00048 0.00011
Br3 -0.00066 -0.00048 0.00053
Br4 0.00003 -0.00051 -0.00033
Br5 0.00044 -0.00035 0.00022
Br6 -0.00043 -0.00110 -0.00058
Br7 -0.00045 0.00033 0.00196
Br8 0.00370 0.00103 -0.00230
Br9 -0.00087 0.00097 0.00097
Br10 0.00013 0.00062 0.00036
Br11 -0.00378 0.00036 -0.00095
Br12 0.00198 -0.00283 -0.00163
Br13 0.00119 -0.00040 0.00032
Br14 -0.00008 0.00036 -0.00016
Br15 0.00030 0.00015 -0.00045
Br16 -0.12849 0.03377 -0.03938
Br17 0.00128 0.00086 0.00007
Br18 -0.00034 0.00032 -0.00045
Br19 -0.00063 0.00051 0.00060
Br20 0.00038 0.00017 0.00307
Br21 -0.00305 0.00276 -0.00151
Br22 -0.00018 -0.00028 0.00016
Br23 0.00056 -0.00007 -0.00063
Br24 0.00016 -0.00075 0.00017
Br25 0.00001 -0.00049 -0.00004
Br26 -0.00055 -0.00148 0.00026
Br27 0.00099 -0.00132 0.00000
Br28 -0.01694 0.02589 0.01671
Br29 0.00079 0.00044 0.00021
Br30 0.00001 0.00053 0.00035
Br31 -0.00814 0.00153 -0.00432
Br32 0.00022 -0.00095 -0.00017
Ag1 0.00436 0.01117 0.00132
Ag2 0.00024 -0.00099 0.00046
Ag3 -0.00251 0.00259 -0.00009
Ag4 0.00025 -0.00024 0.00014

Al3 moved by 0.00153 0.01492 0.00000; energy -152894.994645
O1 -0.00095 -0.00428 -0.00179
O2 0.00042 0.00243 -0.00008
O3 0.12667 0.15238 -0.00861
O4 -0.00039 -0.00040 0.00020
Al1 0.00115 0.00149 0.00045
Al2 0.01852 0.01761 -0.01127
Al3 -0.09867 -0.29473 -0.03924
Al4 -0.00183 0.00201 -0.00093
Cr1 0.00180 -0.00162 0.00092
Cr2 -0.00069 0.00447 -0.00005
Cr3 -0.00026 0.00270 -0.00040
Cr4 0.01125 0.00002 0.03522
Ga1 -0.00171 0.00484 0.00243
Ga2 0.00114 -0.00132 -0.00029
Ga3 -0.00294 -0.00197 0.00244
Ga4 0.00164 0.00527 0.00000
Br1 -0.00109 -0.00022 -0.00135
Br2 0.00049 0.00045 -0.00037
Br3 -0.00012 -0.00019 -0.00023
Br4 0.00067 -0.00083 0.00047
Br5 0.00163 -0.00135 -0.00046
Br6 -0.00065 -0.00148 -0.00068
Br7 -0.00149 0.00110 -0.00128
Br8 -0.00393 0.00060 0.00388
Br9 -0.00098 0.00101 0.00044
Br10 -0.00001 0.00070 -0.00051
Br11 -0.00022 -0.00093 -0.00171
Br12 0.00156 -0.00241 -0.00148
Br13 0.00145 -0.00051 0.00059
Br14 0.00052 -0.00005 -0.00022
Br15 -0.00067 -0.00174 0.00010
Br16 -0.02503 0.01815 -0.00875
Br17 -0.00021 -0.00210 -0.00001
Br18 0.00000 0.00018 -0.00026
Br19 0.00051 -0.00004 -0.00062
Br20 -0.00149 0.00079 -0.00309
Br21 -0.00024 -0.00345 0.00327
Br22 0.00021 0.00013 -0.00090
Br23 0.00137 -0.00079 -0.00026
Br24 0.00087 -0.00169 -0.00052
Br25 0.00022 -0.00077 0.00031
Br26 -0.00041 -0.00144 0.00040
Br27 0.00120 -0.00167 -0.00001
Br28 -0.02142 0.08275 0.05416
Br29 0.00035 0.00058 -0.00018
Br30 -0.00095 0.00124 -0.00004
Br31 0.00286 0.01732 -0.01771
Br32 0.00040 -0.00272 0.00013
Ag1 -0.00336 0.00583 -0.00109
Ag2 0.00021 -0.00106 0.00058
Ag3 -0.00737 0.00590 -0.00212
Ag4 -0.00003 -0.00019 0.00052

Al3 moved by -0.00153 -0.01492 0.00000; energy -152894.994713
O1 0.00086 0.00114 -0.00273
O2 -0.00031 0.00075 0.00458
O3 -0.11523 -0.14251 0.01009
O4 0.00014 0.00014 -0.00127
Al1 -0.00163 0.00260 0.00255
Al2 -0.01774 -0.02161 0.00831
Al3 0.08732 0.28677 0.04173
Al4 -0.00082 0.00050 0.00160
Cr1 -0.00081 0.00120 -0.00428
Cr2 -0.00036 -0.00413 0.00345
Cr3 0.00094 0.00014 0.00106
Cr4 -0.01170 -0.00289 -0.03579
Ga1 0.00114 -0.00438 0.00110
Ga2 -0.00057 0.00085 -0.00324
Ga3 0.00250 -0.00302 -0.00263
Ga4 -0.00123 -0.00030 0.00014
Br1 0.00165 0.00265 0.00301
Br2 -0.00064 0.00096 0.00020
Br3 0.00045 -0.00069 -0.00135
Br4 -0.00042 -0.00030 -0.00080
Br5 -0.00147 -0.00007 0.00064
Br6 0.00013 -0.00092 -0.00097
Br7 0.00121 0.00001 0.00161
Br8 0.00359 0.00029 -0.00232
Br9 -0.00055 0.00047 0.00118
Br10 0.00026 -0.00023 0.00077
Br11 0.00000 0.00027 0.00204
Br12 -0.00002 0.00093 -0.00014
Br13 0.00093 -0.00009 0.00001
Br14 -0.00032 0.00071 -0.00015
Br15 0.00046 0.00128 -0.00038
Br16 0.02307 -0.01802 0.00826
Br17 0.00055 0.00228 -0.00052
Br18 0.00105 -0.00032 -0.00115
Br19 -0.00261 0.00122 0.00111
Br20 0.00051 -0.00026 0.00388
Br21 -0.00083 0.00358 -0.00185
Br22 -0.00051 -0.00021 0.00144
Br23 -0.00038 0.00028 -0.00052
Br24 0.00123 0.00052 0.00003
Br25 -0.00022 0.00005 -0.00022
Br26 -0.00057 -0.00117 0.00002
Br27 -0.00109 0.00038 -0.00049
Br28 0.02328 -0.08606 -0.05773
Br29 0.00123 0.00001 0.00039
Br30 0.00082 0.00004 0.00054
Br31 -0.00186 -0.01447 0.01705
Br32 -0.00197 0.00212 -0.00035
Ag1 0.00285 -0.00380 -0.00009
Ag2 0.00028 -0.00098 0.00058
Ag3 0.00713 -0.00525 0.00168
Ag4 0.00028 -0.00047 -0.00010

Al3 moved by 0.00052 0.00501 0.01413; energy -152894.995259
O1 0.00032 -0.00232 -0.00041
O2 -0.00009 0.00132 -0.00115
O3 0.04549 0.05369 0.02537
O4 0.00022 0.00129 -0.00241
Al1 0.00220 -0.00023 0.00472
Al2 0.00171 -0.00198 -0.01072
Al3 -0.06445 -0.13080 -0.18559
Al4 -0.00145 0.00031 0.00196
Cr1 0.00203 0.00019 0.00106
Cr2 -0.00094 0.00169 0.00062
Cr3 -0.00104 0.00074 0.00065
Cr4 0.02462 0.02536 0.01250
Ga1 -0.00197 0.00247 0.00017
Ga2 0.00094 0.00083 0.00127
Ga3 -0.00220 -0.00111 0.00477
Ga4 0.00062 0.00449 -0.00358
Br1 -0.00213 -0.00197 0.00354
Br2 0.00011 0.00064 -0.00116
Br3 -0.00020 -0.00010 -0.00111
Br4 0.00048 -0.00069 0.00035
Br5 0.00216 -0.00181 0.00031
Br6 -0.00068 -0.00102 -0.00204
Br7 -0.00229 0.00077 -0.00046
Br8 -0.00185 0.00152 0.00318
Br9 -0.00053 0.00013 -0.00001
Br10 -0.00042 0.00011 -0.00108
Br11 0.00141 -0.00253 0.00113
Br12 0.00089 -0.00102 -0.00052
Br13 0.00105 0.00013 -0.00003
Br14 0.00028 0.00036 -0.00068
Br15 -0.00023 -0.00094 0.00063
Br16 0.02419 -0.00279 0.01688
Br17 -0.00020 -0.00091 0.00081
Br18 -0.00008 0.00126 -0.00248
Br19 0.00032 -0.00013 -0.00089
Br20 -0.00192 -0.00015 -0.00156
Br21 0.00020 -0.00085 0.00288
Br22 0.00001 -0.00076 -0.00182
Br23 0.00107 -0.00059 -0.00029
Br24 0.00051 -0.00153 -0.00004
Br25 0.00002 -0.00027 -0.00022
Br26 0.00018 -0.00091 -0.00059
Br27 0.00092 -0.00128 -0.00003
Br28 -0.01941 0.07538 0.06243
Br29 0.00058 0.00002 -0.00044
Br30 -0.00001 0.00041 -0.00055
Br31 0.00073 -0.01689 0.07793
Br32 0.00046 -0.00281 0.00047
Ag1 -0.00273 -0.00055 -0.00394
Ag2 -0.00077 -0.00133 0.00193
Ag3 -0.00827 0.00552 -0.00349
Ag4 0.00015 -0.00038 0.00172

Al3 moved by -0.00052 -0.00501 -0.01413; energy -152894.995282
O1 -0.00042 -0.00082 -0.00411
O2 0.00021 0.00186 0.00565
O3 -0.04499 -0.05359 -0.02520
O4 -0.00046 -0.00156 0.00135
Al1 -0.00271 0.00438 -0.00173
Al2 -0.00131 -0.00223 0.00779
Al3 0.06390 0.13446 0.18233
Al4 -0.00120 0.00221 -0.00128
Cr1 -0.00104 -0.00060 -0.00441
Cr2 -0.00008 -0.00130 0.00274
Cr3 0.00171 0.00210 -0.00001
Cr4 -0.02482 -0.02784 -0.01304
Ga1 0.00141 -0.00201 0.00335
Ga2 -0.00038 -0.00130 -0.00480
Ga3 0.00177 -0.00388 -0.00494
Ga4 -0.00020 0.00049 0.00376
Br1 0.00266 0.00436 -0.00187
Br2 -0.00026 0.00078 0.00099
Br3 0.00054 -0.00079 -0.00047
Br4 -0.00023 -0.00044 -0.00067
Br5 -0.00202 0.00039 -0.00014
Br6 0.00017 -0.00138 0.00040
Br7 0.00201 0.00032 0.00080
Br8 0.00153 -0.00064 -0.00163
Br9 -0.00101 0.00135 0.00164
Br10 0.00068 0.00036 0.00134
Br11 -0.00162 0.00184 -0.00078
Br12 0.00064 -0.00045 -0.00110
Br13 0.00133 -0.00073 0.00062
Br14 -0.00008 0.00030 0.00031
Br15 0.00001 0.00047 -0.00091
Br16 -0.02611 0.00333 -0.01700
Br17 0.00051 0.00103 -0.00133
Br18 0.00114 -0.00143 0.00111
Br19 -0.00242 0.00131 0.00139
Br20 0.00095 0.00069 0.00235
Br21 -0.00125 0.00101 -0.00148
Br22 -0.00031 0.00067 0.00234
Br23 -0.00007 0.00008 -0.00049
Br24 0.00160 0.00035 -0.00046
Br25 -0.00001 -0.00045 0.00032
Br26 -0.00117 -0.00170 0.00100
Br27 -0.00082 -0.00002 -0.00047
Br28 0.02108 -0.07932 -0.06470
Br29 0.00100 0.00058 0.00066
Br30 -0.00010 0.00087 0.00104
Br31 0.00064 0.01803 -0.07331
Br32 -0.00204 0.00222 -0.00069
Ag1 0.00225 0.00254 0.00274
Ag2 0.00127 -0.00070 -0.00078
Ag3 0.00805 -0.00488 0.00306
Ag4 0.00010 -0.00029 -0.00128

Cr1 moved by 0.01500 0.00003 0.00002; energy -152894.995552
O1 0.00037 -0.00128 -0.00183
O2 0.03336 0.01366 0.01617
O3 -0.00059 -0.00096 -0.00302
O4 -0.00070 -0.00004 -0.00071
Al1 0.00030 0.00202 0.00219
Al2 0.00036 -0.00281 0.00029
Al3 0.00243 -0.00005 0.00083
Al4 0.00077 0.00088 -0.00007
Cr1 -0.18277 0.00764 -0.02264
Cr2 -0.00082 -0.00005 0.00097
Cr3 0.00273 0.00129 -0.00015
Cr4 0.00705 -0.00137 0.01627
Ga1 -0.00078 -0.00044 0.00052
Ga2 0.00524 0.00938 0.01894
Ga3 -0.01331 -0.01183 -0.01068
Ga4 -0.00065 0.00207 -0.00082
Br1 0.00022 0.00179 -0.00017
Br2 0.00229 0.00130 -0.00025
Br3 0.00005 -0.00049 -0.00094
Br4 -0.00076 0.00057 0.00043
Br5 0.00047 -0.00085 0.00016
Br6 -0.00037 -0.00146 -0.00089
Br7 0.01207 0.00167 0.00704
Br8 0.00015 0.00043 -0.00003
Br9 -0.00005 -0.00090 -0.00100
Br10 0.01981 0.01483 -0.00567
Br11 -0.00164 0.00051 -0.00119
Br12 0.00065 -0.00033 -0.00071
Br13 0.00055 -0.00098 0.00052
Br14 -0.00088 0.00154 -0.00018
Br15 -0.00035 -0.00036 0.00048
Br16 -0.00175 0.00006 -0.00052
Br17 0.00076 0.00019 0.00010
Br18 0.00026 0.00002 -0.00084
Br19 0.00083 0.00156 0.00087
Br20 0.03827 -0.02137 -0.00838
Br21 -0.00075 0.00034 0.00027
Br22 0.02075 0.01709 -0.00131
Br23 0.00040 -0.00016 -0.00032
Br24 0.00104 -0.00034 -0.00001
Br25 -0.00092 0.00034 -0.00004
Br26 -0.00082 -0.00136 0.00014
Br27 0.00069 -0.00090 -0.00011
Br28 0.00004 -0.00011 -0.00036
Br29 0.00017 -0.00054 -0.00207
Br30 0.05376 -0.02959 -0.00718
Br31 0.00063 0.00036 -0.00135
Br32 -0.00051 -0.00023 0.00005
Ag1 0.00010 0.00095 0.00000
Ag2 -0.00070 -0.00077 0.00024
Ag3 -0.00032 0.00063 -0.00007
Ag4 0.00285 -0.00155 0.00705

Cr1 moved by -0.01500 -0.00003 -0.00002; energy -152894.995538
O1 -0.00047 -0.00186 -0.00267
O2 -0.03356 -0.01056 -0.01216
O3 0.00081 0.00118 0.00408
O4 0.00046 -0.00021 -0.00036
Al1 -0.00078 0.00208 0.00079
Al2 0.00011 -0.00130 -0.00328
Al3 0.00023 -0.00244 -0.00151
Al4 -0.00340 0.00164 0.00073
Cr1 0.18366 -0.00784 0.01963
Cr2 -0.00021 0.00043 0.00239
Cr3 -0.00206 0.00154 0.00081
Cr4 -0.00779 -0.00133 -0.01701
Ga1 0.00021 0.00090 0.00301
Ga2 -0.00477 -0.00970 -0.02233
Ga3 0.01296 0.00685 0.01042
Ga4 0.00106 0.00293 0.00099
Br1 0.00031 0.00058 0.00182
Br2 -0.00242 0.00010 0.00007
Br3 0.00027 -0.00039 -0.00063
Br4 0.00100 -0.00169 -0.00075
Br5 -0.00031 -0.00057 0.00001
Br6 -0.00014 -0.00092 -0.00076
Br7 -0.01222 -0.00057 -0.00657
Br8 -0.00047 0.00046 0.00160
Br9 -0.00149 0.00240 0.00263
Br10 -0.01897 -0.01339 0.00585
Br11 0.00144 -0.00116 0.00154
Br12 0.00089 -0.00114 -0.00092
Br13 0.00184 0.00038 0.00008
Br14 0.00108 -0.00090 -0.00018
Br15 0.00013 -0.00011 -0.00076
Br16 -0.00064 0.00053 -0.00007
Br17 -0.00045 -0.00007 -0.00062
Br18 0.00079 -0.00016 -0.00057
Br19 -0.00294 -0.00036 -0.00038
Br20 -0.04195 0.02387 0.00929
Br21 -0.00031 -0.00021 0.00115
Br22 -0.02156 -0.01805 0.00232
Br23 0.00058 -0.00035 -0.00046
Br24 0.00107 -0.00085 -0.00049
Br25 0.00091 -0.00106 0.00015
Br26 -0.00017 -0.00126 0.00027
Br27 -0.00056 -0.00040 -0.00038
Br28 -0.00005 0.00083 0.00027
Br29 0.00140 0.00111 0.00227
Br30 -0.05087 0.02845 0.00719
Br31 0.00033 0.00225 0.00097
Br32 -0.00106 -0.00036 -0.00027
Ag1 -0.00059 0.00109 -0.00116
Ag2 0.00119 -0.00127 0.00093
Ag3 0.00007 0.00004 -0.00037
Ag4 -0.00258 0.00087 -0.00658

Cr1 moved by 0.00153 0.01492 0.00000; energy -152894.995669
O1 -0.00050 -0.00262 -0.00218
O2 0.01657 0.04136 0.01763
O3 -0.00005 0.00184 0.00208
O4 -0.00127 -0.00239 -0.00066
Al1 0.00025 0.00393 0.00241
Al2 0.00037 -0.00314 -0.00241
Al3 0.00133 -0.00253 0.00069
Al4 0.00007 0.00540 0.00034
Cr1 -0.01055 -0.16656 -0.02407
Cr2 -0.00079 0.00254 0.00184
Cr3 0.00051 0.00512 -0.00053
Cr4 0.00041 -0.00793 -0.00972
Ga1 -0.00038 0.00148 0.00045
Ga2 0.01055 0.00057 0.02675
Ga3 -0.00991 -0.02124 -0.01672
Ga4 0.00083 0.00255 0.00050
Br1 0.00030 0.00253 0.00145
Br2 0.00087 0.00311 0.00119
Br3 0.00027 -0.00093 -0.00101
Br4 0.00068 -0.00059 -0.00051
Br5 -0.00008 -0.00051 -0.00015
Br6 -0.00102 -0.00257 -0.00077
Br7 0.00077 0.01472 0.01128
Br8 -0.00017 0.00061 0.00052
Br9 -0.00040 0.00039 -0.00164
Br10 0.01767 0.03634 -0.01206
Br11 -0.00125 0.00074 0.00178
Br12 0.00088 -0.00107 -0.00058
Br13 0.00117 -0.00198 0.00045
Br14 0.00094 -0.00026 -0.00023
Br15 -0.00064 -0.00093 0.00051
Br16 -0.00133 0.00080 -0.00037
Br17 -0.00032 -0.00024 -0.00025
Br18 0.00054 -0.00040 -0.00089
Br19 -0.00084 0.00324 0.00167
Br20 -0.01824 0.02407 0.00682
Br21 -0.00038 -0.00009 0.00129
Br22 0.01774 0.03680 -0.00322
Br23 0.00088 -0.00064 -0.00045
Br24 0.00110 -0.00052 -0.00036
Br25 -0.00077 -0.00145 0.00059
Br26 -0.00134 -0.00293 0.00034
Br27 0.00069 -0.00104 -0.00086
Br28 -0.00006 0.00068 -0.00009
Br29 -0.00085 0.00308 -0.00170
Br30 -0.02381 0.02862 0.00540
Br31 0.00163 0.00273 -0.00080
Br32 -0.00061 -0.00076 0.00005
Ag1 -0.00042 0.00098 -0.00173
Ag2 -0.00016 0.00070 0.00097
Ag3 -0.00001 0.00023 0.00045
Ag4 -0.00088 -0.00182 -0.00348

Cr1 moved by -0.00153 -0.01492 0.00000; energy -152894.995676
O1 0.00041 -0.00053 -0.00232
O2 -0.01653 -0.03848 -0.01353
O3 0.00027 -0.00161 -0.00099
O4 0.00103 0.00214 -0.00042
Al1 -0.00073 0.00016 0.00058
Al2 0.00011 -0.00097 -0.00060
Al3 0.00132 0.00003 -0.00138
Al4 -0.00269 -0.00288 0.00032
Cr1 0.01085 0.16566 0.01984
Cr2 -0.00023 -0.00216 0.00151
Cr3 0.00016 -0.00230 0.00119
Cr4 -0.00109 0.00513 0.00908
Ga1 -0.00019 -0.00102 0.00309
Ga2 -0.00985 -0.00106 -0.03010
Ga3 0.00949 0.01638 0.01652
Ga4 -0.00040 0.00245 -0.00033
Br1 0.00023 -0.00017 0.00020
Br2 -0.00101 -0.00170 -0.00137
Br3 0.00005 0.00005 -0.00056
Br4 -0.00044 -0.00054 0.00018
Br5 0.00023 -0.00090 0.00032
Br6 0.00050 0.00019 -0.00088
Br7 -0.00093 -0.01350 -0.01071
Br8 -0.00015 0.00027 0.00105
Br9 -0.00115 0.00110 0.00326
Br10 -0.01544 -0.03292 0.01200
Br11 0.00105 -0.00139 -0.00142
Br12 0.00066 -0.00041 -0.00105
Br13 0.00121 0.00136 0.00015
Br14 -0.00074 0.00091 -0.00013
Br15 0.00042 0.00047 -0.00079
Br16 -0.00105 -0.00020 -0.00022
Br17 0.00062 0.00035 -0.00028
Br18 0.00051 0.00026 -0.00052
Br19 -0.00129 -0.00205 -0.00116
Br20 0.01653 -0.02320 -0.00599
Br21 -0.00068 0.00023 0.00013
Br22 -0.01970 -0.03924 0.00502
Br23 0.00010 0.00014 -0.00032
Br24 0.00101 -0.00067 -0.00013
Br25 0.00076 0.00074 -0.00049
Br26 0.00036 0.00031 0.00008
Br27 -0.00057 -0.00025 0.00038
Br28 0.00005 0.00004 -0.00001
Br29 0.00245 -0.00250 0.00191
Br30 0.02463 -0.02771 -0.00505
Br31 -0.00067 -0.00012 0.00042
Br32 -0.00097 0.00017 -0.00026
Ag1 -0.00006 0.00106 0.00056
Ag2 0.00065 -0.00273 0.00020
Ag3 -0.00025 0.00044 -0.00089
Ag4 0.00113 0.00117 0.00392

Cr1 moved by 0.00052 0.00501 0.01413; energy -152894.994813
O1 0.00010 -0.00165 -0.00317
O2 0.02005 0.02991 0.12710
O3 -0.00290 0.00191 -0.00104
O4 0.00002 -0.00031 -0.00001
Al1 -0.00017 0.00263 0.00117
Al2 0.00117 -0.00460 0.00215
Al3 0.00316 0.00061 0.00188
Al4 -0.00212 0.00111 -0.00014
Cr1 -0.02366 -0.07569 -0.27012
Cr2 -0.00127 0.00120 0.00204
Cr3 0.00000 0.00193 -0.00019
Cr4 0.01574 -0.01428 -0.00610
Ga1 -0.00040 -0.00009 0.00200
Ga2 0.02928 0.03027 0.00656
Ga3 -0.01817 -0.02973 0.02529
Ga4 0.00016 0.00302 0.00221
Br1 0.00023 0.00264 -0.00003
Br2 -0.00102 0.00494 -0.00232
Br3 -0.00001 -0.00070 -0.00086
Br4 0.00047 -0.00090 -0.00020
Br5 0.00021 -0.00068 -0.00075
Br6 -0.00026 -0.00131 -0.00057
Br7 0.00152 0.01661 0.05984
Br8 0.00015 0.00073 -0.00080
Br9 -0.00138 -0.00358 0.00003
Br10 0.00171 0.00320 0.01420
Br11 -0.00263 0.00182 0.00167
Br12 0.00064 -0.00031 -0.00104
Br13 0.00145 -0.00041 0.00032
Br14 0.00050 0.00015 0.00001
Br15 -0.00031 -0.00062 -0.00016
Br16 -0.00122 0.00028 -0.00052
Br17 -0.00012 -0.00014 -0.00063
Br18 0.00077 -0.00027 -0.00076
Br19 0.00215 0.00181 -0.00228
Br20 -0.01140 0.01313 0.01782
Br21 -0.00089 0.00055 0.00007
Br22 0.00356 0.00759 0.01350
Br23 0.00089 -0.00039 -0.00011
Br24 0.00124 -0.00094 -0.00086
Br25 0.00041 -0.00064 0.00092
Br26 -0.00029 -0.00119 0.00050
Br27 0.00096 -0.00144 -0.00020
Br28 -0.00007 -0.00055 -0.00080
Br29 -0.00382 0.00026 -0.00023
Br30 -0.01437 0.01538 0.01863
Br31 -0.00065 0.00082 -0.00069
Br32 -0.00085 -0.00026 -0.00028
Ag1 -0.00004 0.00039 -0.00053
Ag2 -0.00081 -0.00008 0.00026
Ag3 -0.00019 0.00137 0.00091
Ag4 0.00247 -0.00346 -0.00371

Cr1 moved by -0.00052 -0.00501 -0.01413; energy -152894.994901
O1 -0.00020 -0.00149 -0.00136
O2 -0.01751 -0.02463 -0.11079
O3 0.00310 -0.00167 0.00210
O4 -0.00026 0.00006 -0.00105
Al1 -0.00031 0.00147 0.00180
Al2 -0.00070 0.00048 -0.00513
Al3 -0.00049 -0.00309 -0.00254
Al4 -0.00052 0.00139 0.00079
Cr1 0.02287 0.07358 0.25915
Cr2 0.00025 -0.00083 0.00134
Cr3 0.00068 0.00090 0.00084
Cr4 -0.01638 0.01147 0.00542
Ga1 -0.00016 0.00056 0.00154
Ga2 -0.02817 -0.03022 -0.00990
Ga3 0.01747 0.02430 -0.02498
Ga4 0.00026 0.00198 -0.00201
Br1 0.00031 -0.00028 0.00168
Br2 0.00086 -0.00350 0.00213
Br3 0.00033 -0.00019 -0.00071
Br4 -0.00023 -0.00024 -0.00012
Br5 -0.00006 -0.00073 0.00091
Br6 -0.00025 -0.00108 -0.00107
Br7 -0.00285 -0.01617 -0.06468
Br8 -0.00047 0.00016 0.00236
Br9 -0.00017 0.00503 0.00159
Br10 -0.00150 -0.00280 -0.01378
Br11 0.00240 -0.00244 -0.00131
Br12 0.00089 -0.00117 -0.00058
Br13 0.00094 -0.00019 0.00027
Br14 -0.00029 0.00051 -0.00038
Br15 0.00009 0.00016 -0.00013
Br16 -0.00118 0.00032 -0.00008
Br17 0.00042 0.00026 0.00010
Br18 0.00029 0.00013 -0.00065
Br19 -0.00424 -0.00061 0.00275
Br20 0.01044 -0.01259 -0.01697
Br21 -0.00017 -0.00041 0.00135
Br22 -0.00373 -0.00749 -0.01293
Br23 0.00010 -0.00011 -0.00067
Br24 0.00087 -0.00024 0.00035
Br25 -0.00041 -0.00008 -0.00082
Br26 -0.00070 -0.00142 -0.00008
Br27 -0.00085 0.00015 -0.00029
Br28 0.00007 0.00126 0.00069
Br29 0.00536 0.00031 0.00043
Br30 0.01432 -0.01408 -0.01800
Br31 0.00162 0.00179 0.00028
Br32 -0.00073 -0.00033 0.00006
Ag1 -0.00044 0.00165 -0.00063
Ag2 0.00128 -0.00195 0.00090
Ag3 -0.00006 -0.00069 -0.00134
Ag4 -0.00221 0.00278 0.00414

Cr3 moved by 0.01500 0.00003 0.00002; energy -152894.995530
O1 -0.00056 -0.00262 -0.00560
O2 -0.00055 0.00156 0.00205
O3 0.00046 0.00030 0.00106
O4 0.03361 0.01068 0.00876
Al1 -0.01416 -0.00643 -0.00957
Al2 -0.00049 -0.00238 -0.00236
Al3 0.00084 -0.00181 -0.00158
Al4 0.00391 0.01237 0.02261
Cr1 0.00290 -0.00027 -0.00210
Cr2 0.00686 0.00022 0.01840
Cr3 -0.18554 0.00728 -0.01776
Cr4 -0.00063 -0.00164 -0.00108
Ga1 0.00069 0.00123 0.00282
Ga2 0.00240 -0.00039 -0.00214
Ga3 0.00033 -0.00245 0.00067
Ga4 0.00034 0.00178 0.00159
Br1 0.00079 0.00141 0.00119
Br2 -0.00036 0.00081 -0.00023
Br3 0.00169 0.00058 0.00031
Br4 0.04020 -0.02292 -0.00851
Br5 -0.00016 -0.00044 -0.00030
Br6 0.02151 0.01684 -0.00368
Br7 -0.00022 0.00064 0.00023
Br8 -0.00018 0.00066 0.00100
Br9 -0.00154 0.00129 0.00070
Br10 -0.00022 0.00013 0.00014
Br11 0.00054 -0.00056 0.00032
Br12 0.00083 -0.00118 -0.00113
Br13 -0.00010 -0.00115 -0.00217
Br14 0.05335 -0.03014 -0.00800
Br15 0.00011 -0.00104 -0.00134
Br16 -0.00092 0.00036 -0.00013
Br17 0.00005 0.00057 -0.00121
Br18 0.00308 0.00043 -0.00082
Br19 -0.00117 0.00053 0.00010
Br20 -0.00136 0.00139 0.00098
Br21 -0.00016 -0.00006 0.00076
Br22 -0.00028 -0.00036 0.00011
Br23 0.01346 0.00085 0.00745
Br24 0.00130 -0.00056 -0.00089
Br25 0.00076 -0.00230 -0.00201
Br26 0.02036 0.01429 -0.00466
Br27 -0.00142 0.00013 -0.00148
Br28 -0.00011 0.00075 0.00006
Br29 0.00009 -0.00028 0.00028
Br30 -0.00098 0.00189 0.00022
Br31 0.00023 0.00119 0.00038
Br32 -0.00135 -0.00047 -0.00031
Ag1 -0.00043 0.00129 -0.00049
Ag2 0.00284 -0.00213 0.00728
Ag3 0.00020 0.00024 0.00024
Ag4 -0.00083 -0.00012 -0.00014

Cr3 moved by -0.01500 -0.00003 -0.00002; energy -152894.995521
O1 0.00046 -0.00054 0.00107
O2 0.00066 0.00161 0.00245
O3 -0.00023 -0.00007 0.00003
O4 -0.03401 -0.01094 -0.01004
Al1 0.01377 0.01056 0.01242
Al2 0.00097 -0.00171 -0.00065
Al3 0.00181 -0.00070 0.00091
Al4 -0.00669 -0.00973 -0.02178
Cr1 -0.00189 -0.00014 -0.00124
Cr2 -0.00798 0.00028 -0.01511
Cr3 0.18601 -0.00440 0.01843
Cr4 -0.00002 -0.00117 0.00040
Ga1 -0.00124 -0.00075 0.00070
Ga2 -0.00182 -0.00006 -0.00140
Ga3 -0.00076 -0.00255 -0.00085
Ga4 0.00008 0.00320 -0.00141
Br1 -0.00026 0.00096 0.00046
Br2 0.00021 0.00061 0.00006
Br3 -0.00137 -0.00146 -0.00188
Br4 -0.04265 0.02377 0.00834
Br5 0.00031 -0.00098 0.00047
Br6 -0.02253 -0.02014 0.00252
Br7 -0.00004 0.00047 0.00011
Br8 -0.00014 0.00023 0.00058
Br9 -0.00001 0.00019 0.00093
Br10 0.00046 0.00033 0.00013
Br11 -0.00073 -0.00008 0.00004
Br12 0.00070 -0.00030 -0.00049
Br13 0.00249 0.00053 0.00275
Br14 -0.05022 0.02839 0.00717
Br15 -0.00034 0.00057 0.00107
Br16 -0.00147 0.00024 -0.00046
Br17 0.00026 -0.00045 0.00070
Br18 -0.00201 -0.00059 -0.00061
Br19 -0.00094 0.00065 0.00039
Br20 0.00038 -0.00084 -0.00020
Br21 -0.00089 0.00019 0.00067
Br22 -0.00002 0.00028 0.00042
Br23 -0.01234 -0.00136 -0.00806
Br24 0.00081 -0.00063 0.00040
Br25 -0.00075 0.00160 0.00210
Br26 -0.02072 -0.01587 0.00498
Br27 0.00152 -0.00144 0.00098
Br28 0.00011 -0.00003 -0.00016
Br29 0.00148 0.00086 -0.00006
Br30 0.00085 -0.00062 0.00028
Br31 0.00073 0.00143 -0.00078
Br32 -0.00023 -0.00012 0.00010
Ag1 -0.00006 0.00075 -0.00068
Ag2 -0.00234 0.00008 -0.00607
Ag3 -0.00045 0.00043 -0.00067
Ag4 0.00108 -0.00055 0.00057

Cr3 moved by 0.00153 0.01492 0.00000; energy -152894.995655
O1 -0.00012 0.00023 -0.00080
O2 -0.00132 -0.00088 0.00215
O3 -0.00025 -0.00084 0.00066
O4 0.01441 0.03944 0.00831
Al1 -0.00928 -0.01649 -0.01602
Al2 0.00077 -0.00208 -0.00119
Al3 0.00117 -0.00002 -0.00163
Al4 0.01077 0.00262 0.03027
Cr1 0.00062 0.00351 -0.00249
Cr2 0.00023 -0.00633 -0.00788
Cr3 -0.01293 -0.16974 -0.01648
Cr4 -0.00059 0.00095 -0.00024
Ga1 -0.00036 -0.00107 0.00294
Ga2 0.00177 0.00410 -0.00171
Ga3 0.00036 -0.00049 0.00087
Ga4 0.00018 0.00137 -0.00084
Br1 -0.00017 0.00088 0.00089
Br2 -0.00006 0.00036 -0.00026
Br3 0.00017 0.00230 0.00088
Br4 -0.01827 0.02420 0.00608
Br5 0.00028 -0.00085 0.00065
Br6 0.01873 0.03667 -0.00624
Br7 0.00027 0.00014 0.00010
Br8 -0.00013 0.00055 0.00075
Br9 -0.00148 -0.00044 0.00126
Br10 -0.00069 -0.00141 0.00038
Br11 0.00057 -0.00075 -0.00045
Br12 0.00073 -0.00042 -0.00089
Br13 -0.00084 0.00258 -0.00164
Br14 -0.02376 0.02903 0.00531
Br15 0.00106 0.00110 -0.00086
Br16 -0.00102 -0.00016 -0.00015
Br17 0.00021 0.00145 0.00049
Br18 0.00180 0.00188 0.00103
Br19 -0.00093 0.00010 0.00000
Br20 0.00004 0.00028 0.00007
Br21 -0.00064 0.00032 0.00046
Br22 -0.00091 -0.00150 0.00012
Br23 0.00164 0.01442 0.01162
Br24 0.00101 -0.00038 -0.00035
Br25 0.00036 -0.00139 -0.00285
Br26 0.01872 0.03657 -0.01069
Br27 -0.00120 0.00040 0.00139
Br28 0.00013 -0.00001 0.00021
Br29 0.00070 -0.00122 0.00020
Br30 0.00081 0.00009 0.00021
Br31 -0.00006 0.00061 0.00034
Br32 -0.00094 0.00022 -0.00020
Ag1 -0.00012 0.00089 0.00008
Ag2 -0.00076 -0.00253 -0.00305
Ag3 -0.00033 0.00030 -0.00137
Ag4 -0.00031 0.00139 0.00059

Cr3 moved by -0.00153 -0.01492 0.00000; energy -152894.995616
O1 0.00001 -0.00339 -0.00371
O2 0.00143 0.00405 0.00234
O3 0.00049 0.00108 0.00043
O4 -0.01465 -0.03982 -0.00959
Al1 0.00884 0.02076 0.01895
Al2 -0.00029 -0.00201 -0.00181
Al3 0.00148 -0.00249 0.00097
Al4 -0.01330 -0.00017 -0.02939
Cr1 0.00039 -0.00393 -0.00085
Cr2 -0.00129 0.00673 0.01126
Cr3 0.01277 0.17183 0.01600
Cr4 -0.00005 -0.00378 -0.00043
Ga1 -0.00020 0.00154 0.00057
Ga2 -0.00118 -0.00455 -0.00183
Ga3 -0.00079 -0.00452 -0.00105
Ga4 0.00025 0.00361 0.00100
Br1 0.00069 0.00149 0.00076
Br2 -0.00009 0.00106 0.00010
Br3 0.00013 -0.00319 -0.00245
Br4 0.01774 -0.02496 -0.00636
Br5 -0.00013 -0.00057 -0.00048
Br6 -0.02093 -0.04140 0.00591
Br7 -0.00054 0.00097 0.00023
Br8 -0.00020 0.00033 0.00083
Br9 -0.00006 0.00192 0.00037
Br10 0.00093 0.00187 -0.00012
Br11 -0.00076 0.00012 0.00083
Br12 0.00080 -0.00105 -0.00073
Br13 0.00326 -0.00319 0.00223
Br14 0.02495 -0.02879 -0.00582
Br15 -0.00129 -0.00157 0.00061
Br16 -0.00137 0.00076 -0.00045
Br17 0.00010 -0.00135 -0.00100
Br18 -0.00073 -0.00202 -0.00246
Br19 -0.00118 0.00109 0.00049
Br20 -0.00103 0.00025 0.00070
Br21 -0.00041 -0.00018 0.00096
Br22 0.00061 0.00142 0.00042
Br23 -0.00054 -0.01481 -0.01212
Br24 0.00110 -0.00081 -0.00015
Br25 -0.00036 0.00068 0.00295
Br26 -0.01762 -0.03618 0.01080
Br27 0.00131 -0.00171 -0.00189
Br28 -0.00014 0.00073 -0.00031
Br29 0.00087 0.00181 0.00002
Br30 -0.00093 0.00119 0.00029
Br31 0.00104 0.00201 -0.00075
Br32 -0.00063 -0.00082 -0.00002
Ag1 -0.00036 0.00115 -0.00126
Ag2 0.00124 0.00051 0.00423
Ag3 0.00008 0.00037 0.00094
Ag4 0.00057 -0.00206 -0.00015

Cr3 moved by 0.00052 0.00501 0.01413; energy -152894.994977
O1 -0.00299 0.00017 -0.00390
O2 0.00022 0.00146 0.00269
O3 0.00022 -0.00002 -0.00024
O4 0.01414 0.02235 0.09371
Al1 -0.01821 -0.02591 0.03052
Al2 0.00020 -0.00160 0.00035
Al3 0.00119 -0.00152 -0.00019
Al4 0.02946 0.03288 0.01132
Cr1 0.00009 0.00027 -0.00217
Cr2 0.01544 -0.01251 -0.00414
Cr3 -0.02153 -0.07034 -0.25110
Cr4 -0.00110 -0.00045 -0.00010
Ga1 0.00135 0.00216 0.00374
Ga2 -0.00058 -0.00046 -0.00213
Ga3 -0.00015 -0.00193 -0.00023
Ga4 0.00093 0.00007 0.00348
Br1 0.00002 0.00108 0.00060
Br2 0.00015 0.00056 -0.00013
Br3 0.00368 0.00069 -0.00374
Br4 -0.01079 0.01253 0.01746
Br5 -0.00031 -0.00025 -0.00048
Br6 0.00430 0.00751 0.01265
Br7 0.00028 0.00040 0.00044
Br8 -0.00001 0.00016 0.00023
Br9 -0.00040 0.00051 0.00168
Br10 0.00038 0.00038 0.00037
Br11 0.00083 -0.00108 0.00017
Br12 0.00073 -0.00146 -0.00132
Br13 -0.00348 -0.00035 -0.00007
Br14 -0.01407 0.01534 0.01845
Br15 -0.00128 -0.00075 -0.00068
Br16 -0.00123 0.00033 -0.00049
Br17 0.00007 0.00144 -0.00116
Br18 -0.00025 0.00413 -0.00290
Br19 -0.00118 0.00033 0.00016
Br20 -0.00013 -0.00003 0.00037
Br21 -0.00037 0.00006 -0.00013
Br22 -0.00015 -0.00015 0.00043
Br23 0.00355 0.01630 0.06534
Br24 0.00122 -0.00024 -0.00141
Br25 -0.00065 -0.00485 -0.00092
Br26 0.00086 0.00104 0.01522
Br27 -0.00248 0.00146 0.00144
Br28 -0.00011 0.00078 -0.00022
Br29 0.00103 0.00027 0.00013
Br30 0.00034 0.00043 0.00044
Br31 0.00028 0.00090 -0.00012
Br32 -0.00078 -0.00032 -0.00024
Ag1 -0.00031 0.00201 0.00048
Ag2 0.00239 -0.00401 -0.00334
Ag3 0.00007 -0.00028 -0.00028
Ag4 -0.00089 0.00055 -0.00004

Cr3 moved by -0.00052 -0.00501 -0.01413; energy -152894.994982
O1 0.00288 -0.00331 -0.00064
O2 -0.00011 0.00171 0.00182
O3 0.00001 0.00025 0.00131
O4 -0.01229 -0.02083 -0.08481
Al1 0.01750 0.02961 -0.02700
Al2 0.00027 -0.00250 -0.00333
Al3 0.00146 -0.00099 -0.00047
Al4 -0.03158 -0.02989 -0.01040
Cr1 0.00091 -0.00069 -0.00117
Cr2 -0.01647 0.01289 0.00749
Cr3 0.02078 0.07182 0.24619
Cr4 0.00047 -0.00236 -0.00057
Ga1 -0.00189 -0.00168 -0.00019
Ga2 0.00115 -0.00001 -0.00141
Ga3 -0.00027 -0.00306 0.00004
Ga4 -0.00051 0.00490 -0.00329
Br1 0.00050 0.00129 0.00104
Br2 -0.00030 0.00086 -0.00003
Br3 -0.00333 -0.00157 0.00213
Br4 0.01104 -0.01366 -0.01772
Br5 0.00046 -0.00116 0.00065
Br6 -0.00466 -0.00968 -0.01427
Br7 -0.00055 0.00071 -0.00011
Br8 -0.00031 0.00072 0.00134
Br9 -0.00114 0.00097 -0.00006
Br10 -0.00013 0.00009 -0.00010
Br11 -0.00103 0.00046 0.00019
Br12 0.00081 -0.00003 -0.00031
Br13 0.00583 -0.00028 0.00065
Br14 0.01433 -0.01464 -0.01869
Br15 0.00106 0.00028 0.00039
Br16 -0.00115 0.00028 -0.00011
Br17 0.00024 -0.00133 0.00063
Br18 0.00130 -0.00425 0.00145
Br19 -0.00093 0.00086 0.00034
Br20 -0.00084 0.00056 0.00040
Br21 -0.00068 0.00007 0.00154
Br22 -0.00016 0.00007 0.00011
Br23 -0.00367 -0.01747 -0.07157
Br24 0.00089 -0.00094 0.00091
Br25 0.00065 0.00410 0.00100
Br26 -0.00191 -0.00375 -0.01464
Br27 0.00256 -0.00274 -0.00192
Br28 0.00011 -0.00005 0.00012
Br29 0.00054 0.00032 0.00009
Br30 -0.00047 0.00085 0.00006
Br31 0.00068 0.00172 -0.00028
Br32 -0.00080 -0.00027 0.00002
Ag1 -0.00018 0.00004 -0.00164
Ag2 -0.00190 0.00197 0.00452
Ag3 -0.00031 0.00095 -0.00015
Ag4 0.00114 -0.00121 0.00046

Ga1 moved by 0.01500 0.00003 0.00002; energy -152894.995041
O1 0.09767 0.09215 -0.00158
O2 0.00063 0.00172 0.00196
O3 -0.00040 -0.00007 0.00049
O4 -0.00078 -0.00030 -0.00134
Al1 0.00069 0.00129 0.00168
Al2 -0.00012 -0.00012 0.00067
Al3 0.00303 -0.00286 -0.00162
Al4 -0.00116 0.00209 0.00074
Cr1 0.00001 -0.00025 -0.00177
Cr2 0.00445 0.01005 0.02863
Cr3 0.00130 0.00124 0.00210
Cr4 0.00178 -0.00014 -0.00178
Ga1 -0.24950 -0.04235 -0.03680
Ga2 0.00025 -0.00077 -0.00181
Ga3 -0.00252 -0.00160 0.00149
Ga4 0.01317 0.01931 -0.01259
Br1 -0.00087 0.00051 0.00053
Br2 0.00084 0.00037 -0.00041
Br3 -0.00031 -0.00029 -0.00098
Br4 -0.00066 -0.00033 -0.00262
Br5 0.00255 -0.00327 0.00234
Br6 -0.00018 -0.00092 -0.00069
Br7 -0.00019 0.00036 0.00041
Br8 0.00084 0.00053 0.00029
Br9 -0.00080 0.00085 0.00096
Br10 0.00014 0.00039 0.00009
Br11 -0.00104 0.00034 -0.00005
Br12 0.01563 -0.02950 -0.02035
Br13 0.00121 -0.00044 0.00020
Br14 -0.00001 0.00045 -0.00023
Br15 0.00633 -0.00165 0.00900
Br16 -0.00213 0.00083 -0.00022
Br17 -0.00208 -0.00240 -0.00171
Br18 0.00025 0.00015 -0.00087
Br19 -0.00025 0.00065 -0.00100
Br20 -0.00039 0.00021 0.00056
Br21 -0.00094 -0.00035 0.00060
Br22 0.00003 -0.00014 0.00003
Br23 0.00057 0.00006 -0.00203
Br24 -0.00271 -0.00089 0.00277
Br25 0.00006 -0.00057 -0.00009
Br26 -0.00051 -0.00167 -0.00003
Br27 0.00364 -0.00135 0.00080
Br28 -0.00122 0.00246 0.00066
Br29 0.00080 0.00040 0.00009
Br30 0.00013 0.00058 0.00019
Br31 0.00003 0.00089 0.00004
Br32 0.11507 -0.03350 0.03500
Ag1 0.00238 -0.00132 -0.00066
Ag2 0.00009 -0.00109 0.00062
Ag3 -0.00493 -0.00937 -0.00207
Ag4 0.00014 -0.00037 0.00036

Ga1 moved by -0.01500 -0.00003 -0.00002; energy -152894.995032
O1 -0.09336 -0.08831 -0.00245
O2 -0.00052 0.00145 0.00254
O3 0.00064 0.00030 0.00059
O4 0.00054 0.00004 0.00026
Al1 -0.00118 0.00281 0.00132
Al2 0.00059 -0.00400 -0.00368
Al3 -0.00039 0.00035 0.00095
Al4 -0.00149 0.00041 -0.00007
Cr1 0.00100 -0.00016 -0.00158
Cr2 -0.00554 -0.00952 -0.02517
Cr3 -0.00064 0.00160 -0.00141
Cr4 -0.00244 -0.00269 0.00112
Ga1 0.25239 0.03211 0.04300
Ga2 0.00032 0.00030 -0.00173
Ga3 0.00211 -0.00339 -0.00167
Ga4 -0.01269 -0.01417 0.01280
Br1 0.00142 0.00189 0.00111
Br2 -0.00100 0.00105 0.00024
Br3 0.00064 -0.00060 -0.00060
Br4 0.00092 -0.00080 0.00231
Br5 -0.00241 0.00185 -0.00217
Br6 -0.00033 -0.00147 -0.00097
Br7 -0.00008 0.00075 -0.00008
Br8 -0.00117 0.00037 0.00128
Br9 -0.00073 0.00063 0.00067
Br10 0.00010 0.00008 0.00017
Br11 0.00085 -0.00097 0.00040
Br12 -0.01457 0.02811 0.01882
Br13 0.00117 -0.00016 0.00040
Br14 0.00022 0.00021 -0.00014
Br15 -0.00669 0.00130 -0.00985
Br16 -0.00025 -0.00023 -0.00038
Br17 0.00242 0.00257 0.00121
Br18 0.00080 -0.00029 -0.00054
Br19 -0.00186 0.00053 0.00151
Br20 -0.00059 0.00033 0.00021
Br21 -0.00011 0.00049 0.00082
Br22 -0.00033 0.00006 0.00050
Br23 0.00044 -0.00058 0.00121
Br24 0.00479 -0.00031 -0.00325
Br25 -0.00005 -0.00015 0.00019
Br26 -0.00048 -0.00094 0.00045
Br27 -0.00354 0.00005 -0.00131
Br28 0.00122 -0.00175 -0.00076
Br29 0.00077 0.00020 0.00012
Br30 -0.00027 0.00070 0.00031
Br31 0.00093 0.00173 -0.00045
Br32 -0.12392 0.03610 -0.03802
Ag1 -0.00289 0.00335 -0.00051
Ag2 0.00040 -0.00095 0.00054
Ag3 0.00470 0.01004 0.00165
Ag4 0.00010 -0.00030 0.00007

Ga1 moved by 0.00153 0.01492 0.00000; energy -152894.995006
O1 0.10585 0.11868 -0.00418
O2 -0.00026 0.00122 0.00295
O3 -0.00066 -0.00259 0.00097
O4 0.00025 0.00062 -0.00298
Al1 -0.00304 0.00270 0.00415
Al2 0.00166 0.00081 -0.00139
Al3 -0.00019 0.00337 0.00027
Al4 -0.00040 0.00016 0.00189
Cr1 -0.00021 0.00111 -0.00246
Cr2 0.00954 0.00102 0.03613
Cr3 0.00141 -0.00001 0.00299
Cr4 -0.00029 0.00306 -0.00224
Ga1 -0.06841 -0.25046 -0.04614
Ga2 -0.00025 0.00062 -0.00311
Ga3 0.00139 -0.00310 -0.00110
Ga4 0.01624 0.02168 -0.01103
Br1 -0.00005 -0.00091 0.00113
Br2 -0.00074 0.00079 0.00051
Br3 0.00194 -0.00147 -0.00234
Br4 -0.00075 0.00003 -0.00351
Br5 0.00040 -0.00398 0.00255
Br6 0.00017 -0.00094 -0.00194
Br7 0.00076 -0.00002 0.00031
Br8 -0.00038 -0.00080 0.00046
Br9 -0.00053 0.00035 0.00117
Br10 0.00023 0.00012 0.00042
Br11 0.00097 -0.00133 0.00039
Br12 -0.02287 0.07787 0.05333
Br13 0.00071 -0.00004 -0.00003
Br14 -0.00078 0.00096 -0.00051
Br15 0.00188 0.01139 -0.01064
Br16 0.00001 -0.00219 -0.00005
Br17 -0.00149 -0.00190 -0.00304
Br18 0.00110 -0.00040 -0.00099
Br19 -0.00141 0.00092 0.00078
Br20 0.00008 0.00000 0.00105
Br21 0.00092 -0.00049 0.00007
Br22 -0.00057 -0.00028 0.00040
Br23 -0.00077 0.00026 -0.00185
Br24 -0.00257 -0.00049 0.00268
Br25 -0.00022 0.00002 -0.00022
Br26 -0.00060 -0.00084 -0.00034
Br27 -0.00001 -0.00118 -0.00232
Br28 0.00077 -0.00136 -0.00071
Br29 0.00109 0.00005 0.00038
Br30 0.00040 0.00023 0.00017
Br31 -0.00014 -0.00027 -0.00003
Br32 -0.02971 0.01624 -0.01002
Ag1 -0.00737 0.00636 -0.00257
Ag2 0.00009 -0.00085 0.00090
Ag3 -0.00327 0.00564 -0.00054
Ag4 0.00008 -0.00037 0.00022

Ga1 moved by -0.00153 -0.01492 0.00000; energy -152894.995025
O1 -0.09668 -0.11399 0.00035
O2 0.00036 0.00195 0.00155
O3 0.00090 0.00283 0.00011
O4 -0.00048 -0.00087 0.00192
Al1 0.00254 0.00141 -0.00117
Al2 -0.00120 -0.00494 -0.00165
Al3 0.00282 -0.00587 -0.00094
Al4 -0.00225 0.00234 -0.00121
Cr1 0.00122 -0.00152 -0.00087
Cr2 -0.01036 -0.00066 -0.03263
Cr3 -0.00074 0.00284 -0.00235
Cr4 -0.00038 -0.00590 0.00160
Ga1 0.05591 0.24714 0.05238
Ga2 0.00081 -0.00109 -0.00042
Ga3 -0.00181 -0.00189 0.00092
Ga4 -0.01557 -0.01658 0.01127
Br1 0.00060 0.00333 0.00051
Br2 0.00058 0.00063 -0.00067
Br3 -0.00160 0.00058 0.00076
Br4 0.00098 -0.00117 0.00319
Br5 -0.00028 0.00255 -0.00238
Br6 -0.00068 -0.00145 0.00029
Br7 -0.00102 0.00112 0.00002
Br8 0.00006 0.00170 0.00112
Br9 -0.00100 0.00113 0.00046
Br10 0.00002 0.00035 -0.00016
Br11 -0.00116 0.00070 -0.00003
Br12 0.02634 -0.08314 -0.05833
Br13 0.00167 -0.00056 0.00063
Br14 0.00099 -0.00030 0.00015
Br15 -0.00211 -0.01168 0.01006
Br16 -0.00239 0.00279 -0.00055
Br17 0.00184 0.00210 0.00254
Br18 -0.00004 0.00026 -0.00042
Br19 -0.00070 0.00027 -0.00028
Br20 -0.00105 0.00054 -0.00028
Br21 -0.00197 0.00062 0.00135
Br22 0.00026 0.00019 0.00013
Br23 0.00175 -0.00076 0.00106
Br24 0.00466 -0.00069 -0.00319
Br25 0.00023 -0.00074 0.00032
Br26 -0.00039 -0.00177 0.00076
Br27 0.00010 -0.00012 0.00180
Br28 -0.00077 0.00208 0.00061
Br29 0.00048 0.00054 -0.00017
Br30 -0.00053 0.00105 0.00033
Br31 0.00110 0.00289 -0.00037
Br32 0.02848 -0.01745 0.00993
Ag1 0.00689 -0.00433 0.00140
Ag2 0.00040 -0.00119 0.00026
Ag3 0.00299 -0.00494 0.00010
Ag4 0.00017 -0.00030 0.00022

Ga1 moved by 0.00052 0.00501 0.01413; energy -152894.995407
O1 0.04476 0.04794 0.02033
O2 0.00053 0.00303 0.00038
O3 0.00057 -0.00069 0.00243
O4 -0.00019 -0.00049 -0.00396
Al1 -0.00229 0.00365 0.00653
Al2 0.00062 0.00002 -0.00511
Al3 -0.00051 0.00106 -0.00195
Al4 -0.00067 0.00224 0.00340
Cr1 -0.00091 -0.00090 -0.00127
Cr2 0.02241 0.02554 0.01198
Cr3 0.00169 0.00196 0.00278
Cr4 -0.00065 0.00020 -0.00137
Ga1 -0.06040 -0.12341 -0.16993
Ga2 0.00007 -0.00121 -0.00022
Ga3 0.00225 -0.00483 0.00323
Ga4 0.00273 0.00474 -0.00962
Br1 -0.00001 0.00019 0.00183
Br2 -0.00087 0.00194 -0.00168
Br3 0.00170 -0.00145 -0.00249
Br4 -0.00119 -0.00100 -0.00175
Br5 0.00094 -0.00183 0.00220
Br6 -0.00015 -0.00193 -0.00280
Br7 0.00044 0.00023 0.00027
Br8 -0.00078 -0.00064 0.00097
Br9 -0.00074 0.00083 0.00064
Br10 0.00082 0.00072 -0.00079
Br11 0.00067 -0.00092 0.00032
Br12 -0.02109 0.07345 0.06036
Br13 0.00096 -0.00059 -0.00032
Br14 0.00011 0.00006 -0.00099
Br15 0.00088 -0.01808 0.07482
Br16 0.00016 -0.00242 0.00032
Br17 -0.00230 -0.00316 0.00198
Br18 0.00076 -0.00020 -0.00184
Br19 -0.00144 0.00095 -0.00003
Br20 -0.00014 0.00015 0.00091
Br21 0.00143 -0.00100 0.00087
Br22 -0.00057 0.00017 -0.00099
Br23 -0.00164 -0.00005 -0.00102
Br24 -0.00106 0.00038 0.00216
Br25 0.00022 -0.00089 -0.00076
Br26 -0.00103 -0.00147 -0.00084
Br27 0.00160 -0.00275 0.00054
Br28 0.00018 0.00002 0.00020
Br29 0.00069 0.00071 -0.00019
Br30 0.00013 0.00065 -0.00020
Br31 0.00033 0.00058 0.00049
Br32 0.02242 -0.00484 0.01386
Ag1 -0.00806 0.00590 -0.00401
Ag2 0.00021 -0.00103 0.00211
Ag3 -0.00274 -0.00087 -0.00328
Ag4 -0.00085 -0.00066 0.00150

Ga1 moved by -0.00052 -0.00501 -0.01413; energy -152894.995358
O1 -0.04432 -0.05084 -0.02583
O2 -0.00042 0.00013 0.00413
O3 -0.00034 0.00092 -0.00135
O4 -0.00004 0.00024 0.00289
Al1 0.00180 0.00045 -0.00353
Al2 -0.00015 -0.00413 0.00212
Al3 0.00316 -0.00357 0.00127
Al4 -0.00198 0.00026 -0.00272
Cr1 0.00191 0.00049 -0.00208
Cr2 -0.02307 -0.02488 -0.00849
Cr3 -0.00103 0.00088 -0.00214
Cr4 0.00001 -0.00300 0.00069
Ga1 0.05605 0.12936 0.17104
Ga2 0.00050 0.00075 -0.00330
Ga3 -0.00271 -0.00013 -0.00342
Ga4 -0.00238 0.00016 0.00988
Br1 0.00054 0.00218 -0.00019
Br2 0.00072 -0.00055 0.00155
Br3 -0.00136 0.00056 0.00091
Br4 0.00144 -0.00013 0.00144
Br5 -0.00079 0.00043 -0.00205
Br6 -0.00036 -0.00047 0.00115
Br7 -0.00070 0.00087 0.00006
Br8 0.00046 0.00153 0.00061
Br9 -0.00080 0.00064 0.00098
Br10 -0.00057 -0.00024 0.00104
Br11 -0.00087 0.00029 0.00003
Br12 0.02443 -0.07943 -0.06415
Br13 0.00143 0.00000 0.00091
Br14 0.00011 0.00060 0.00061
Br15 -0.00061 0.01629 -0.07024
Br16 -0.00255 0.00303 -0.00091
Br17 0.00262 0.00332 -0.00247
Br18 0.00030 0.00006 0.00042
Br19 -0.00065 0.00023 0.00053
Br20 -0.00083 0.00039 -0.00013
Br21 -0.00249 0.00114 0.00054
Br22 0.00026 -0.00026 0.00152
Br23 0.00262 -0.00046 0.00024
Br24 0.00317 -0.00157 -0.00267
Br25 -0.00022 0.00017 0.00086
Br26 0.00005 -0.00114 0.00126
Br27 -0.00151 0.00143 -0.00102
Br28 -0.00019 0.00070 -0.00029
Br29 0.00088 -0.00012 0.00040
Br30 -0.00026 0.00063 0.00071
Br31 0.00063 0.00203 -0.00089
Br32 -0.02336 0.00416 -0.01358
Ag1 0.00760 -0.00388 0.00284
Ag2 0.00028 -0.00101 -0.00095
Ag3 0.00249 0.00151 0.00282
Ag4 0.00112 0.00000 -0.00107

Ga3 moved by 0.01500 0.00003 0.00002; energy -152894.995206
O1 -0.00013 -0.00227 -0.00286
O2 0.05739 0.06302 -0.03886
O3 0.00054 0.00109 0.00064
O4 -0.00054 -0.00048 -0.00068
Al1 0.00198 0.00117 0.00149
Al2 -0.00027 -0.00248 -0.00125
Al3 0.00230 -0.00408 -0.00147
Al4 -0.00171 0.00272 0.00024
Cr1 -0.01265 -0.00866 -0.01705
Cr2 -0.00138 0.00090 0.00141
Cr3 0.00088 0.00195 0.00018
Cr4 -0.00019 -0.00145 0.00044
Ga1 -0.00260 0.00208 0.00383
Ga2 0.01318 0.01451 -0.00482
Ga3 -0.22805 0.02287 0.06484
Ga4 0.00182 0.00312 0.00123
Br1 0.00032 0.00137 0.00069
Br2 0.05507 -0.05033 0.04165
Br3 -0.00081 0.00005 -0.00039
Br4 0.00003 -0.00052 0.00014
Br5 0.00044 -0.00139 -0.00107
Br6 -0.00056 -0.00134 -0.00074
Br7 0.00073 0.00104 0.00178
Br8 0.00010 0.00050 0.00073
Br9 -0.00075 -0.00172 -0.00015
Br10 0.00015 0.00032 0.00279
Br11 -0.00019 -0.00017 0.00028
Br12 0.00087 -0.00078 -0.00209
Br13 0.00142 -0.00070 0.00046
Br14 0.00013 0.00031 -0.00020
Br15 -0.00004 -0.00061 -0.00020
Br16 -0.00192 0.00108 -0.00031
Br17 0.00017 -0.00002 -0.00020
Br18 -0.00010 0.00036 -0.00126
Br19 0.09215 -0.05042 -0.06015
Br20 0.00049 -0.00067 0.00002
Br21 -0.00056 0.00018 0.00074
Br22 0.01355 0.01318 0.01338
Br23 0.00072 -0.00038 -0.00037
Br24 0.00016 -0.00025 -0.00057
Br25 -0.00094 -0.00027 -0.00025
Br26 -0.00050 -0.00163 0.00025
Br27 0.00082 -0.00126 -0.00110
Br28 -0.00032 0.00174 0.00050
Br29 -0.00134 -0.00122 0.00036
Br30 0.00082 0.00042 0.00227
Br31 0.00078 0.00173 0.00039
Br32 0.00069 -0.00117 -0.00019
Ag1 0.00033 0.00052 -0.00057
Ag2 -0.00059 -0.00097 0.00077
Ag3 -0.00128 0.00037 -0.00056
Ag4 0.00939 -0.00138 -0.00415

Ga3 moved by -0.01500 -0.00003 -0.00002; energy -152894.995207
O1 0.00003 -0.00088 -0.00166
O2 -0.05642 -0.05699 0.04093
O3 -0.00031 -0.00086 0.00044
O4 0.00030 0.00023 -0.00037
Al1 -0.00246 0.00293 0.00151
Al2 0.00075 -0.00162 -0.00174
Al3 0.00035 0.00157 0.00080
Al4 -0.00092 -0.00026 0.00040
Cr1 0.01360 0.00827 0.01383
Cr2 0.00034 -0.00052 0.00195
Cr3 -0.00021 0.00089 0.00047
Cr4 -0.00045 -0.00135 -0.00112
Ga1 0.00204 -0.00161 -0.00030
Ga2 -0.01266 -0.01485 0.00115
Ga3 0.22889 -0.03151 -0.06802
Ga4 -0.00140 0.00187 -0.00105
Br1 0.00021 0.00099 0.00096
Br2 -0.05381 0.04937 -0.03993
Br3 0.00114 -0.00094 -0.00119
Br4 0.00022 -0.00061 -0.00046
Br5 -0.00029 -0.00003 0.00122
Br6 0.00005 -0.00106 -0.00091
Br7 -0.00100 0.00006 -0.00147
Br8 -0.00043 0.00039 0.00085
Br9 -0.00077 0.00321 0.00179
Br10 0.00012 0.00018 -0.00257
Br11 0.00000 -0.00047 0.00007
Br12 0.00066 -0.00070 0.00047
Br13 0.00096 0.00011 0.00014
Br14 0.00007 0.00035 -0.00017
Br15 -0.00018 0.00015 -0.00008
Br16 -0.00047 -0.00047 -0.00029
Br17 0.00013 0.00014 -0.00032
Br18 0.00115 -0.00050 -0.00016
Br19 -0.09799 0.05472 0.06436
Br20 -0.00146 0.00121 0.00078
Br21 -0.00049 -0.00005 0.00067
Br22 -0.01369 -0.01334 -0.01297
Br23 0.00027 -0.00013 -0.00041
Br24 0.00195 -0.00094 0.00007
Br25 0.00095 -0.00042 0.00036
Br26 -0.00049 -0.00099 0.00018
Br27 -0.00071 -0.00004 0.00062
Br28 0.00031 -0.00102 -0.00060
Br29 0.00294 0.00178 -0.00011
Br30 -0.00093 0.00084 -0.00175
Br31 0.00019 0.00089 -0.00079
Br32 -0.00227 0.00058 -0.00003
Ag1 -0.00081 0.00152 -0.00060
Ag2 0.00108 -0.00107 0.00040
Ag3 0.00102 0.00030 0.00013
Ag4 -0.00909 0.00069 0.00455

Ga3 moved by 0.00153 0.01492 0.00000; energy -152894.995396
O1 0.00044 -0.00065 -0.00264
O2 0.06555 0.09398 -0.05229
O3 0.00055 0.00000 0.00142
O4 -0.00090 -0.00173 -0.00061
Al1 -0.00088 0.00418 0.00121
Al2 -0.00026 -0.00106 -0.00225
Al3 0.00066 -0.00094 0.00083
Al4 0.00038 0.00401 0.00144
Cr1 -0.01004 -0.01895 -0.02508
Cr2 -0.00104 0.00036 0.00218
Cr3 0.00044 0.00349 0.00019
Cr4 -0.00101 -0.00246 -0.00242
Ga1 0.00038 -0.00027 -0.00030
Ga2 0.01833 0.01874 -0.00657
Ga3 0.00087 -0.20220 0.05568
Ga4 0.00101 -0.00064 0.00032
Br1 0.00025 0.00110 0.00109
Br2 -0.03932 0.04979 -0.03520
Br3 0.00051 -0.00122 -0.00105
Br4 0.00033 -0.00072 -0.00043
Br5 -0.00075 0.00120 -0.00083
Br6 -0.00062 -0.00196 -0.00064
Br7 0.00086 0.00149 0.00218
Br8 0.00006 0.00005 0.00080
Br9 -0.00121 -0.00274 0.00039
Br10 0.00115 0.00051 0.00422
Br11 0.00016 -0.00045 0.00045
Br12 0.00082 -0.00090 -0.00018
Br13 0.00073 -0.00196 0.00003
Br14 0.00050 -0.00031 -0.00029
Br15 -0.00021 -0.00022 0.00009
Br16 -0.00107 0.00009 -0.00043
Br17 0.00002 0.00037 -0.00079
Br18 0.00101 -0.00079 -0.00038
Br19 -0.04438 0.03173 0.03124
Br20 -0.00076 0.00204 0.00175
Br21 -0.00028 -0.00036 0.00106
Br22 0.01399 0.02796 0.02358
Br23 0.00064 -0.00042 -0.00050
Br24 0.00208 0.00002 0.00021
Br25 0.00035 -0.00127 -0.00041
Br26 -0.00091 -0.00209 0.00000
Br27 0.00050 -0.00078 -0.00072
Br28 0.00012 0.00033 -0.00002
Br29 -0.00303 0.00133 -0.00079
Br30 -0.00041 0.00284 0.00040
Br31 0.00091 0.00157 -0.00082
Br32 -0.00127 0.00009 0.00021
Ag1 -0.00062 0.00157 -0.00105
Ag2 -0.00037 0.00128 0.00033
Ag3 -0.00019 -0.00026 0.00098
Ag4 -0.00408 -0.00480 0.00444

Ga3 moved by -0.00153 -0.01492 0.00000; energy -152894.995488
O1 -0.00053 -0.00249 -0.00188
O2 -0.06073 -0.08651 0.05160
O3 -0.00032 0.00023 -0.00034
O4 0.00067 0.00148 -0.00045
Al1 0.00039 -0.00007 0.00178
Al2 0.00073 -0.00304 -0.00074
Al3 0.00199 -0.00157 -0.00149
Al4 -0.00306 -0.00150 -0.00079
Cr1 0.01109 0.01850 0.02177
Cr2 -0.00001 0.00002 0.00118
Cr3 0.00023 -0.00064 0.00045
Cr4 0.00037 -0.00035 0.00173
Ga1 -0.00094 0.00074 0.00382
Ga2 -0.01756 -0.01911 0.00280
Ga3 -0.00706 0.19453 -0.05082
Ga4 -0.00058 0.00561 -0.00013
Br1 0.00028 0.00127 0.00056
Br2 0.04097 -0.04917 0.03636
Br3 -0.00019 0.00033 -0.00052
Br4 -0.00008 -0.00041 0.00011
Br5 0.00090 -0.00260 0.00098
Br6 0.00010 -0.00044 -0.00101
Br7 -0.00114 -0.00040 -0.00186
Br8 -0.00038 0.00083 0.00077
Br9 -0.00035 0.00420 0.00125
Br10 -0.00087 0.00001 -0.00401
Br11 -0.00035 -0.00019 -0.00009
Br12 0.00072 -0.00058 -0.00144
Br13 0.00168 0.00137 0.00058
Br14 -0.00029 0.00096 -0.00007
Br15 -0.00001 -0.00025 -0.00037
Br16 -0.00131 0.00051 -0.00017
Br17 0.00027 -0.00025 0.00026
Br18 0.00005 0.00065 -0.00104
Br19 0.04178 -0.03110 -0.03043
Br20 -0.00023 -0.00150 -0.00095
Br21 -0.00077 0.00049 0.00035
Br22 -0.01475 -0.02842 -0.02430
Br23 0.00036 -0.00009 -0.00028
Br24 0.00002 -0.00120 -0.00071
Br25 -0.00034 0.00055 0.00051
Br26 -0.00007 -0.00053 0.00043
Br27 -0.00038 -0.00053 0.00022
Br28 -0.00012 0.00039 -0.00008
Br29 0.00460 -0.00073 0.00102
Br30 0.00028 -0.00157 0.00011
Br31 0.00005 0.00105 0.00042
Br32 -0.00031 -0.00068 -0.00043
Ag1 0.00013 0.00047 -0.00011
Ag2 0.00084 -0.00332 0.00083
Ag3 -0.00007 0.00092 -0.00140
Ag4 0.00430 0.00414 -0.00400

Ga3 moved by 0.00052 0.00501 0.01413; energy -152894.995472
O1 0.00020 -0.00108 -0.00612
O2 -0.02350 -0.02713 0.05346
O3 -0.00037 -0.00023 -0.00213
O4 -0.00051 -0.00030 0.00113
Al1 -0.00037 0.00237 -0.00103
Al2 0.00040 -0.00246 0.00063
Al3 0.00132 0.00124 0.00405
Al4 0.00128 0.00190 -0.00293
Cr1 -0.01294 -0.02106 0.02102
Cr2 -0.00155 0.00072 0.00382
Cr3 0.00109 0.00295 -0.00017
Cr4 0.00085 -0.00277 0.00266
Ga1 0.00143 -0.00105 0.00474
Ga2 -0.00566 -0.00327 -0.00935
Ga3 0.06629 -0.02493 -0.19675
Ga4 0.00157 0.00153 0.00618
Br1 0.00047 0.00160 -0.00001
Br2 0.01701 -0.01620 0.02252
Br3 -0.00010 -0.00012 -0.00027
Br4 -0.00002 -0.00068 -0.00062
Br5 -0.00085 0.00048 -0.00259
Br6 -0.00039 -0.00147 0.00006
Br7 -0.00086 0.00129 -0.00166
Br8 -0.00003 0.00036 0.00032
Br9 -0.00054 0.00204 0.00257
Br10 0.00293 0.00371 0.00074
Br11 -0.00073 0.00008 -0.00041
Br12 0.00038 -0.00048 -0.00116
Br13 0.00067 -0.00102 0.00080
Br14 0.00014 0.00027 -0.00004
Br15 -0.00036 -0.00004 -0.00147
Br16 -0.00127 -0.00006 -0.00097
Br17 -0.00031 0.00010 -0.00242
Br18 0.00067 -0.00043 0.00014
Br19 -0.07339 0.04547 0.05580
Br20 -0.00137 0.00126 -0.00108
Br21 -0.00071 0.00032 0.00015
Br22 0.02329 0.03960 0.05557
Br23 0.00058 -0.00051 -0.00077
Br24 0.00126 -0.00122 -0.00135
Br25 -0.00218 0.00066 0.00159
Br26 -0.00111 -0.00234 0.00123
Br27 0.00079 -0.00118 -0.00159
Br28 0.00046 -0.00097 -0.00089
Br29 0.00298 -0.00015 0.00139
Br30 0.00233 -0.00015 0.00054
Br31 0.00067 0.00140 -0.00213
Br32 -0.00185 0.00015 -0.00123
Ag1 0.00021 0.00070 0.00030
Ag2 0.00055 -0.00044 -0.00014
Ag3 -0.00032 0.00063 0.00274
Ag4 0.00144 0.00089 -0.00486

Ga3 moved by -0.00052 -0.00501 -0.01413; energy -152894.995480
O1 -0.00030 -0.00206 0.00159
O2 0.02385 0.03087 -0.04832
O3 0.00059 0.00045 0.00321
O4 0.00027 0.00005 -0.00220
Al1 -0.00011 0.00173 0.00403
Al2 0.00008 -0.00164 -0.00362
Al3 0.00133 -0.00374 -0.00473
Al4 -0.00394 0.00060 0.00361
Cr1 0.01409 0.02096 -0.02466
Cr2 0.00051 -0.00035 -0.00045
Cr3 -0.00042 -0.00011 0.00083
Cr4 -0.00150 -0.00003 -0.00333
Ga1 -0.00198 0.00150 -0.00120
Ga2 0.00613 0.00268 0.00580
Ga3 -0.06169 0.02057 0.20036
Ga4 -0.00110 0.00341 -0.00597
Br1 0.00005 0.00076 0.00166
Br2 -0.01727 0.01760 -0.02317
Br3 0.00042 -0.00077 -0.00130
Br4 0.00027 -0.00045 0.00030
Br5 0.00097 -0.00188 0.00271
Br6 -0.00013 -0.00093 -0.00171
Br7 0.00059 -0.00019 0.00198
Br8 -0.00030 0.00053 0.00126
Br9 -0.00100 -0.00055 -0.00093
Br10 -0.00268 -0.00323 -0.00053
Br11 0.00054 -0.00072 0.00077
Br12 0.00115 -0.00100 -0.00046
Br13 0.00172 0.00043 -0.00021
Br14 0.00007 0.00038 -0.00033
Br15 0.00014 -0.00043 0.00118
Br16 -0.00111 0.00066 0.00037
Br17 0.00061 0.00003 0.00188
Br18 0.00038 0.00029 -0.00156
Br19 0.06804 -0.04283 -0.05431
Br20 0.00040 -0.00074 0.00186
Br21 -0.00034 -0.00018 0.00126
Br22 -0.02558 -0.04252 -0.05963
Br23 0.00041 0.00001 -0.00001
Br24 0.00084 0.00004 0.00086
Br25 0.00219 -0.00138 -0.00150
Br26 0.00013 -0.00026 -0.00082
Br27 -0.00067 -0.00013 0.00109
Br28 -0.00046 0.00168 0.00080
Br29 -0.00136 0.00074 -0.00116
Br30 -0.00247 0.00141 -0.00004
Br31 0.00029 0.00122 0.00173
Br32 0.00027 -0.00073 0.00100
Ag1 -0.00070 0.00134 -0.00146
Ag2 -0.00007 -0.00160 0.00131
Ag3 0.00005 0.00004 -0.00315
Ag4 -0.00123 -0.00154 0.00532

Br1 moved by 0.01500 0.00003 0.00002; energy -152894.996476
O1 0.00034 -0.00119 -0.00225
O2 -0.00010 0.00145 0.00203
O3 0.00724 0.01401 0.00399
O4 -0.00019 0.00012 -0.00011
Al1 -0.00022 0.00190 0.00105
Al2 0.01901 0.01369 0.01962
Al3 -0.00052 -0.00247 -0.00239
Al4 -0.00115 0.00084 0.00002
Cr1 0.00046 -0.00015 -0.00173
Cr2 -0.00064 -0.00057 0.00195
Cr3 0.00087 0.00093 0.00022
Cr4 0.02151 0.01591 -0.00243
Ga1 -0.00144 0.00001 0.00160
Ga2 0.00036 0.00018 -0.00182
Ga3 -0.00016 -0.00251 0.00014
Ga4 -0.00009 0.00216 0.00009
Br1 -0.05919 -0.04658 -0.01928
Br2 -0.00009 0.00074 -0.00017
Br3 0.00029 -0.00038 -0.00063
Br4 -0.00002 -0.00043 -0.00010
Br5 0.00016 -0.00062 0.00008
Br6 -0.00033 -0.00121 -0.00073
Br7 -0.00131 -0.00359 0.00171
Br8 -0.00084 -0.00184 -0.00240
Br9 -0.00076 0.00059 0.00080
Br10 0.00035 0.00007 0.00066
Br11 0.00875 0.00249 -0.00371
Br12 0.00293 -0.00011 -0.00222
Br13 0.00110 -0.00010 0.00038
Br14 -0.00038 0.00027 -0.00035
Br15 0.00135 0.00150 0.00043
Br16 -0.00073 0.00033 0.00003
Br17 0.00035 0.00040 -0.00030
Br18 0.00043 0.00000 -0.00053
Br19 -0.00108 0.00061 0.00018
Br20 -0.00098 -0.00019 -0.00042
Br21 0.00267 -0.00033 0.00721
Br22 -0.00009 -0.00008 0.00019
Br23 0.00047 -0.00019 -0.00035
Br24 0.00112 -0.00053 -0.00026
Br25 -0.00002 -0.00036 0.00022
Br26 -0.00036 -0.00111 0.00017
Br27 0.00002 -0.00056 -0.00020
Br28 -0.00009 0.00117 0.00048
Br29 0.00093 0.00014 0.00017
Br30 0.00000 0.00058 0.00007
Br31 0.00154 0.00444 -0.00043
Br32 -0.00027 0.00070 -0.00030
Ag1 -0.00140 0.00136 -0.00064
Ag2 0.00022 -0.00097 0.00021
Ag3 -0.00004 -0.00024 -0.00026
Ag4 0.00005 -0.00030 0.00036

Br1 moved by -0.01500 -0.00003 -0.00002; energy -152894.996466
O1 -0.00043 -0.00196 -0.00227
O2 0.00021 0.00172 0.00247
O3 -0.00699 -0.01393 -0.00299
O4 -0.00005 -0.00038 -0.00095
Al1 -0.00026 0.00220 0.00193
Al2 -0.01833 -0.01808 -0.02305
Al3 0.00315 -0.00008 0.00172
Al4 -0.00150 0.00166 0.00065
Cr1 0.00055 -0.00025 -0.00162
Cr2 -0.00041 0.00094 0.00142
Cr3 -0.00019 0.00190 0.00044
Cr4 -0.02254 -0.01956 0.00220
Ga1 0.00084 0.00044 0.00195
Ga2 0.00021 -0.00065 -0.00173
Ga3 -0.00027 -0.00247 -0.00031
Ga4 0.00051 0.00283 0.00010
Br1 0.06016 0.05023 0.02092
Br2 -0.00006 0.00068 0.00000
Br3 0.00004 -0.00051 -0.00093
Br4 0.00027 -0.00071 -0.00023
Br5 -0.00001 -0.00080 0.00009
Br6 -0.00018 -0.00119 -0.00092
Br7 0.00104 0.00473 -0.00140
Br8 0.00049 0.00275 0.00401
Br9 -0.00078 0.00089 0.00083
Br10 -0.00009 0.00039 -0.00036
Br11 -0.00925 -0.00322 0.00422
Br12 -0.00131 -0.00134 0.00054
Br13 0.00129 -0.00050 0.00022
Br14 0.00058 0.00038 -0.00003
Br15 -0.00152 -0.00190 -0.00070
Br16 -0.00166 0.00028 -0.00062
Br17 -0.00005 -0.00028 -0.00023
Br18 0.00062 -0.00013 -0.00088
Br19 -0.00103 0.00058 0.00032
Br20 0.00001 0.00074 0.00119
Br21 -0.00371 0.00048 -0.00585
Br22 -0.00021 -0.00001 0.00034
Br23 0.00053 -0.00031 -0.00043
Br24 0.00099 -0.00066 -0.00023
Br25 0.00003 -0.00036 -0.00012
Br26 -0.00062 -0.00151 0.00025
Br27 0.00010 -0.00074 -0.00029
Br28 0.00009 -0.00045 -0.00057
Br29 0.00064 0.00045 0.00005
Br30 -0.00013 0.00070 0.00043
Br31 -0.00059 -0.00187 0.00002
Br32 -0.00131 -0.00129 0.00008
Ag1 0.00088 0.00068 -0.00053
Ag2 0.00027 -0.00107 0.00095
Ag3 -0.00021 0.00090 -0.00017
Ag4 0.00020 -0.00037 0.00007

Br1 moved by 0.00153 0.01492 0.00000; energy -152894.996135
O1 0.00054 -0.00064 -0.00220
O2 -0.00029 0.00130 0.00187
O3 0.01402 0.01527 0.00541
O4 -0.00016 0.00005 -0.00036
Al1 -0.00029 0.00236 0.00143
Al2 0.01802 0.03118 0.03201
Al3 -0.00093 -0.00262 -0.00337
Al4 -0.00140 0.00093 0.00059
Cr1 0.00110 0.00108 -0.00060
Cr2 -0.00080 -0.00126 0.00208
Cr3 0.00062 0.00103 0.00031
Cr4 0.01944 0.03648 -0.00482
Ga1 -0.00110 -0.00186 0.00146
Ga2 0.00057 0.00003 -0.00263
Ga3 -0.00002 -0.00261 0.00041
Ga4 0.00004 0.00172 0.00008
Br1 -0.05258 -0.10035 -0.03024
Br2 -0.00018 0.00082 -0.00027
Br3 0.00011 -0.00055 -0.00083
Br4 0.00005 -0.00041 -0.00003
Br5 0.00006 -0.00053 0.00003
Br6 -0.00028 -0.00124 -0.00082
Br7 -0.00159 0.01012 -0.00382
Br8 -0.00105 0.00133 0.00525
Br9 -0.00083 0.00083 0.00093
Br10 -0.00035 0.00004 0.00068
Br11 0.00115 -0.00185 -0.00003
Br12 0.00286 0.00007 -0.00179
Br13 0.00124 -0.00019 0.00031
Br14 -0.00066 0.00173 0.00235
Br15 0.00186 0.00212 0.00035
Br16 -0.00024 0.00000 0.00020
Br17 0.00050 0.00063 -0.00032
Br18 0.00059 -0.00025 -0.00058
Br19 -0.00109 0.00063 0.00014
Br20 -0.00106 -0.00024 -0.00099
Br21 -0.00224 -0.00154 -0.00058
Br22 -0.00018 -0.00021 0.00006
Br23 0.00054 -0.00039 -0.00042
Br24 0.00104 -0.00043 -0.00020
Br25 -0.00001 -0.00028 0.00002
Br26 -0.00032 -0.00112 0.00005
Br27 -0.00022 -0.00025 -0.00018
Br28 -0.00008 0.00131 0.00060
Br29 0.00087 0.00018 0.00024
Br30 0.00002 0.00047 0.00000
Br31 0.00342 0.00494 -0.00039
Br32 -0.00038 0.00205 -0.00072
Ag1 -0.00054 0.00193 -0.00101
Ag2 0.00014 -0.00090 0.00017
Ag3 -0.00007 -0.00054 -0.00035
Ag4 0.00014 -0.00039 0.00050

Br1 moved by -0.00153 -0.01492 0.00000; energy -152894.996083
O1 -0.00062 -0.00249 -0.00233
O2 0.00040 0.00187 0.00262
O3 -0.01405 -0.01527 -0.00449
O4 -0.00008 -0.00030 -0.00069
Al1 -0.00019 0.00174 0.00154
Al2 -0.01821 -0.03567 -0.03656
Al3 0.00355 0.00007 0.00272
Al4 -0.00125 0.00156 0.00007
Cr1 -0.00009 -0.00150 -0.00272
Cr2 -0.00024 0.00161 0.00130
Cr3 0.00006 0.00180 0.00034
Cr4 -0.02175 -0.04146 0.00526
Ga1 0.00050 0.00229 0.00209
Ga2 0.00000 -0.00051 -0.00090
Ga3 -0.00041 -0.00239 -0.00058
Ga4 0.00038 0.00327 0.00012
Br1 0.05548 0.10570 0.03227
Br2 0.00003 0.00060 0.00010
Br3 0.00021 -0.00034 -0.00074
Br4 0.00020 -0.00072 -0.00029
Br5 0.00009 -0.00088 0.00013
Br6 -0.00024 -0.00116 -0.00082
Br7 0.00139 -0.00934 0.00426
Br8 0.00073 -0.00040 -0.00367
Br9 -0.00071 0.00065 0.00069
Br10 0.00060 0.00043 -0.00042
Br11 -0.00126 0.00125 0.00036
Br12 -0.00128 -0.00155 0.00014
Br13 0.00115 -0.00041 0.00029
Br14 0.00084 -0.00105 -0.00266
Br15 -0.00201 -0.00251 -0.00062
Br16 -0.00215 0.00061 -0.00080
Br17 -0.00020 -0.00050 -0.00022
Br18 0.00046 0.00011 -0.00083
Br19 -0.00102 0.00056 0.00035
Br20 0.00011 0.00080 0.00173
Br21 0.00125 0.00166 0.00207
Br22 -0.00012 0.00012 0.00047
Br23 0.00045 -0.00011 -0.00036
Br24 0.00106 -0.00076 -0.00030
Br25 0.00002 -0.00044 0.00009
Br26 -0.00066 -0.00150 0.00037
Br27 0.00033 -0.00105 -0.00031
Br28 0.00008 -0.00058 -0.00069
Br29 0.00070 0.00041 -0.00003
Br30 -0.00015 0.00081 0.00050
Br31 -0.00253 -0.00240 -0.00001
Br32 -0.00118 -0.00255 0.00047
Ag1 0.00003 0.00012 -0.00015
Ag2 0.00034 -0.00114 0.00098
Ag3 -0.00018 0.00119 -0.00008
Ag4 0.00011 -0.00028 -0.00007

Br1 moved by 0.00052 0.00501 0.01413; energy -152894.996102
O1 -0.00002 -0.00157 -0.00275
O2 0.00014 0.00159 0.00312
O3 0.01299 0.01637 -0.00276
O4 -0.00025 0.00001 0.00070
Al1 -0.00022 0.00168 -0.00032
Al2 0.02161 0.03244 0.05715
Al3 -0.00024 -0.00369 0.00206
Al4 -0.00158 0.00130 -0.00084
Cr1 -0.00023 0.00092 -0.00237
Cr2 -0.00067 -0.00024 0.00205
Cr3 0.00078 0.00132 0.00009
Cr4 0.00371 0.00633 0.01349
Ga1 -0.00084 -0.00014 0.00256
Ga2 0.00052 -0.00121 -0.00366
Ga3 -0.00027 -0.00227 -0.00084
Ga4 0.00023 0.00240 0.00091
Br1 -0.03552 -0.05970 -0.09346
Br2 0.00000 0.00062 0.00010
Br3 0.00027 -0.00012 -0.00027
Br4 0.00001 -0.00045 -0.00008
Br5 -0.00001 -0.00064 -0.00015
Br6 -0.00018 -0.00122 -0.00035
Br7 0.00018 0.00074 -0.00113
Br8 -0.00229 0.00694 0.00995
Br9 -0.00101 0.00146 0.00125
Br10 0.00030 0.00005 0.00175
Br11 -0.00376 -0.00118 -0.00003
Br12 0.00047 -0.00123 -0.00059
Br13 0.00142 -0.00030 0.00062
Br14 -0.00104 0.00292 0.00401
Br15 0.00120 0.00121 -0.00008
Br16 -0.00079 0.00055 -0.00057
Br17 0.00019 0.00013 -0.00060
Br18 0.00056 -0.00008 -0.00020
Br19 -0.00112 0.00060 0.00044
Br20 -0.00135 -0.00235 0.00335
Br21 0.00725 -0.00069 0.00843
Br22 -0.00020 -0.00024 0.00052
Br23 0.00055 -0.00027 -0.00037
Br24 0.00115 -0.00061 -0.00039
Br25 0.00009 -0.00058 0.00039
Br26 -0.00042 -0.00131 0.00053
Br27 -0.00001 -0.00065 -0.00030
Br28 0.00007 0.00093 -0.00025
Br29 0.00082 0.00039 0.00041
Br30 0.00018 0.00046 0.00040
Br31 -0.00057 -0.00017 -0.00267
Br32 -0.00071 -0.00036 -0.00012
Ag1 -0.00138 0.00101 0.00118
Ag2 0.00013 -0.00108 -0.00027
Ag3 -0.00006 0.00015 0.00004
Ag4 -0.00008 -0.00016 -0.00006

Br1 moved by -0.00052 -0.00501 -0.01413; energy -152894.996040
O1 -0.00008 -0.00158 -0.00176
O2 -0.00004 0.00157 0.00138
O3 -0.01287 -0.01625 0.00382
O4 0.00001 -0.00026 -0.00177
Al1 -0.00025 0.00242 0.00332
Al2 -0.02340 -0.03957 -0.06460
Al3 0.00287 0.00118 -0.00276
Al4 -0.00107 0.00119 0.00152
Cr1 0.00124 -0.00132 -0.00095
Cr2 -0.00036 0.00061 0.00132
Cr3 -0.00010 0.00152 0.00058
Cr4 -0.00429 -0.00900 -0.01412
Ga1 0.00025 0.00060 0.00097
Ga2 0.00006 0.00075 0.00012
Ga3 -0.00015 -0.00272 0.00067
Ga4 0.00019 0.00259 -0.00073
Br1 0.03842 0.06500 0.09961
Br2 -0.00016 0.00080 -0.00027
Br3 0.00005 -0.00076 -0.00131
Br4 0.00023 -0.00068 -0.00025
Br5 0.00017 -0.00077 0.00032
Br6 -0.00034 -0.00117 -0.00130
Br7 -0.00045 0.00043 0.00144
Br8 0.00202 -0.00619 -0.00856
Br9 -0.00052 0.00002 0.00037
Br10 -0.00003 0.00041 -0.00145
Br11 0.00359 0.00053 0.00036
Br12 0.00110 -0.00024 -0.00105
Br13 0.00096 -0.00030 -0.00002
Br14 0.00119 -0.00214 -0.00420
Br15 -0.00140 -0.00165 -0.00020
Br16 -0.00159 0.00006 -0.00002
Br17 0.00011 -0.00001 0.00008
Br18 0.00049 -0.00006 -0.00121
Br19 -0.00099 0.00059 0.00005
Br20 0.00035 0.00282 -0.00251
Br21 -0.00842 0.00085 -0.00712
Br22 -0.00010 0.00015 0.00001
Br23 0.00044 -0.00024 -0.00041
Br24 0.00095 -0.00057 -0.00010
Br25 -0.00009 -0.00014 -0.00029
Br26 -0.00056 -0.00130 -0.00012
Br27 0.00013 -0.00065 -0.00019
Br28 -0.00007 -0.00020 0.00016
Br29 0.00075 0.00020 -0.00019
Br30 -0.00031 0.00081 0.00010
Br31 0.00156 0.00282 0.00228
Br32 -0.00086 -0.00022 -0.00009
Ag1 0.00089 0.00103 -0.00235
Ag2 0.00035 -0.00096 0.00143
Ag3 -0.00019 0.00051 -0.00047
Ag4 0.00033 -0.00051 0.00049

Br2 moved by 0.01500 0.00003 0.00002; energy -152894.996314
O1 -0.00017 -0.00132 -0.00205
O2 -0.00320 -0.00025 0.00452
O3 0.00009 -0.00018 0.00079
O4 -0.00011 -0.00062 -0.00082
Al1 -0.00093 0.00268 0.00158
Al2 0.00019 -0.00176 -0.00181
Al3 0.00100 -0.00065 -0.00034
Al4 -0.00169 0.00285 0.00202
Cr1 0.00284 0.00049 -0.00303
Cr2 -0.00012 0.00000 0.00188
Cr3 0.00005 0.00146 0.00056
Cr4 -0.00056 -0.00117 -0.00082
Ga1 0.00064 -0.00052 0.00116
Ga2 0.00278 -0.00013 -0.00096
Ga3 0.05348 -0.04718 0.03144
Ga4 0.00059 0.00163 -0.00059
Br1 0.00025 0.00108 0.00094
Br2 -0.08054 0.05245 -0.03251
Br3 0.00059 -0.00088 -0.00093
Br4 0.00021 -0.00058 -0.00038
Br5 -0.00036 -0.00034 0.00020
Br6 -0.00017 -0.00122 -0.00092
Br7 -0.00011 0.00046 0.00050
Br8 -0.00019 0.00037 0.00085
Br9 -0.00097 0.00060 0.00076
Br10 -0.00024 -0.00021 0.00032
Br11 0.00001 -0.00041 0.00022
Br12 0.00038 -0.00094 0.00001
Br13 0.00189 -0.00066 0.00022
Br14 0.00019 0.00024 -0.00018
Br15 -0.00015 -0.00014 -0.00002
Br16 -0.00099 0.00010 -0.00024
Br17 0.00007 0.00013 -0.00025
Br18 0.00083 -0.00029 -0.00055
Br19 0.00655 -0.00688 0.00137
Br20 -0.00066 0.00041 0.00059
Br21 -0.00047 -0.00004 0.00079
Br22 0.00322 -0.00201 0.00895
Br23 0.00042 -0.00022 -0.00043
Br24 0.00348 0.00019 0.00166
Br25 0.00564 -0.00362 -0.00095
Br26 -0.00046 -0.00127 -0.00014
Br27 -0.00023 -0.00047 -0.00013
Br28 0.00007 0.00008 -0.00013
Br29 0.00140 0.00321 -0.00079
Br30 0.00027 0.00176 -0.00227
Br31 0.00039 0.00119 -0.00012
Br32 -0.00096 -0.00008 -0.00040
Ag1 -0.00045 0.00124 -0.00072
Ag2 0.00031 -0.00080 0.00054
Ag3 0.00006 0.00033 -0.00009
Ag4 0.00584 0.00191 -0.00928

Br2 moved by -0.01500 -0.00003 -0.00002; energy -152894.996311
O1 0.00008 -0.00182 -0.00247
O2 0.00329 0.00333 0.00007
O3 0.00014 0.00040 0.00029
O4 -0.00014 0.00036 -0.00026
Al1 0.00045 0.00143 0.00142
Al2 0.00028 -0.00234 -0.00119
Al3 0.00165 -0.00186 -0.00034
Al4 -0.00096 -0.00033 -0.00132
Cr1 -0.00187 -0.00092 -0.00036
Cr2 -0.00091 0.00038 0.00149
Cr3 0.00062 0.00138 0.00009
Cr4 -0.00009 -0.00163 0.00014
Ga1 -0.00120 0.00099 0.00238
Ga2 -0.00217 -0.00031 -0.00256
Ga3 -0.05541 0.04463 -0.03354
Ga4 -0.00015 0.00335 0.00076
Br1 0.00027 0.00128 0.00070
Br2 0.08127 -0.05376 0.03504
Br3 -0.00026 -0.00002 -0.00064
Br4 0.00003 -0.00055 0.00006
Br5 0.00051 -0.00109 -0.00004
Br6 -0.00034 -0.00117 -0.00074
Br7 -0.00016 0.00064 -0.00016
Br8 -0.00014 0.00052 0.00073
Br9 -0.00057 0.00087 0.00086
Br10 0.00049 0.00068 -0.00005
Br11 -0.00019 -0.00023 0.00014
Br12 0.00114 -0.00051 -0.00165
Br13 0.00051 0.00005 0.00037
Br14 0.00002 0.00042 -0.00018
Br15 -0.00007 -0.00033 -0.00026
Br16 -0.00140 0.00050 -0.00035
Br17 0.00022 -0.00001 -0.00028
Br18 0.00023 0.00015 -0.00087
Br19 -0.00881 0.00824 -0.00085
Br20 -0.00031 0.00013 0.00018
Br21 -0.00059 0.00017 0.00063
Br22 -0.00355 0.00193 -0.00854
Br23 0.00057 -0.00029 -0.00035
Br24 -0.00130 -0.00135 -0.00210
Br25 -0.00549 0.00283 0.00103
Br26 -0.00052 -0.00135 0.00055
Br27 0.00035 -0.00083 -0.00036
Br28 -0.00007 0.00064 0.00004
Br29 0.00019 -0.00256 0.00100
Br30 -0.00038 -0.00049 0.00278
Br31 0.00057 0.00143 -0.00027
Br32 -0.00062 -0.00051 0.00020
Ag1 -0.00003 0.00080 -0.00045
Ag2 0.00018 -0.00123 0.00063
Ag3 -0.00032 0.00034 -0.00034
Ag4 -0.00506 -0.00238 0.00892

Br2 moved by 0.00153 0.01492 0.00000; energy -152894.996464
O1 -0.00011 -0.00199 -0.00265
O2 -0.00087 0.00946 -0.00950
O3 0.00006 0.00029 0.00023
O4 0.00015 0.00030 -0.00039
Al1 0.00001 0.00140 0.00145
Al2 0.00037 -0.00243 -0.00115
Al3 0.00152 -0.00147 -0.00032
Al4 -0.00171 0.00080 -0.00042
Cr1 0.00133 0.00223 0.00179
Cr2 -0.00061 0.00038 0.00166
Cr3 0.00040 0.00106 0.00032
Cr4 -0.00008 -0.00154 0.00014
Ga1 -0.00052 0.00026 0.00298
Ga2 -0.00201 -0.00322 -0.00172
Ga3 -0.04522 0.04775 -0.03285
Ga4 -0.00043 0.00438 0.00061
Br1 0.00029 0.00128 0.00070
Br2 0.04552 -0.06637 0.04929
Br3 -0.00002 0.00009 -0.00075
Br4 0.00009 -0.00056 -0.00016
Br5 0.00040 0.00085 0.00206
Br6 -0.00016 -0.00103 -0.00083
Br7 -0.00038 0.00044 -0.00039
Br8 -0.00022 0.00056 0.00077
Br9 -0.00085 0.00137 0.00101
Br10 0.00026 0.00052 -0.00067
Br11 -0.00021 -0.00023 0.00009
Br12 0.00042 0.00150 -0.00366
Br13 0.00147 0.00016 0.00054
Br14 0.00006 0.00047 -0.00011
Br15 -0.00012 -0.00026 -0.00030
Br16 -0.00128 0.00044 -0.00032
Br17 0.00018 -0.00011 -0.00030
Br18 0.00039 0.00016 -0.00081
Br19 -0.00634 0.00260 -0.00073
Br20 -0.00054 0.00010 0.00011
Br21 -0.00061 0.00020 0.00059
Br22 -0.00022 -0.00128 0.00128
Br23 0.00051 -0.00026 -0.00039
Br24 0.00139 -0.00113 -0.00024
Br25 -0.00099 0.00015 -0.00008
Br26 -0.00043 -0.00125 0.00041
Br27 0.00013 -0.00077 -0.00024
Br28 -0.00005 0.00042 -0.00006
Br29 0.00187 0.00181 -0.00009
Br30 0.00056 -0.00004 -0.00011
Br31 0.00045 0.00136 -0.00020
Br32 -0.00069 -0.00043 -0.00030
Ag1 0.00004 0.00074 -0.00040
Ag2 0.00029 -0.00161 0.00061
Ag3 0.00003 0.00064 -0.00045
Ag4 0.00648 0.00184 -0.00603

Br2 moved by -0.00153 -0.01492 0.00000; energy -152894.996446
O1 0.00002 -0.00115 -0.00187
O2 0.00095 -0.00617 0.01380
O3 0.00017 -0.00007 0.00085
O4 -0.00039 -0.00056 -0.00068
Al1 -0.00049 0.00271 0.00155
Al2 0.00010 -0.00166 -0.00185
Al3 0.00113 -0.00103 -0.00036
Al4 -0.00093 0.00169 0.00110
Cr1 -0.00032 -0.00261 -0.00514
Cr2 -0.00042 0.00000 0.00171
Cr3 0.00027 0.00177 0.00033
Cr4 -0.00057 -0.00125 -0.00082
Ga1 -0.00003 0.00019 0.00053
Ga2 0.00257 0.00277 -0.00181
Ga3 0.04294 -0.05201 0.03131
Ga4 0.00086 0.00062 -0.00039
Br1 0.00023 0.00109 0.00094
Br2 -0.04374 0.06703 -0.04810
Br3 0.00035 -0.00101 -0.00083
Br4 0.00015 -0.00057 -0.00017
Br5 -0.00024 -0.00220 -0.00184
Br6 -0.00035 -0.00136 -0.00082
Br7 0.00011 0.00066 0.00072
Br8 -0.00011 0.00033 0.00081
Br9 -0.00068 0.00010 0.00062
Br10 -0.00001 -0.00005 0.00094
Br11 0.00003 -0.00041 0.00027
Br12 0.00112 -0.00303 0.00213
Br13 0.00090 -0.00077 0.00005
Br14 0.00015 0.00018 -0.00026
Br15 -0.00011 -0.00020 0.00002
Br16 -0.00111 0.00016 -0.00027
Br17 0.00012 0.00023 -0.00023
Br18 0.00067 -0.00030 -0.00061
Br19 0.00417 -0.00141 0.00123
Br20 -0.00043 0.00044 0.00066
Br21 -0.00044 -0.00006 0.00083
Br22 -0.00006 0.00119 -0.00068
Br23 0.00048 -0.00024 -0.00040
Br24 0.00070 -0.00006 -0.00027
Br25 0.00097 -0.00085 0.00018
Br26 -0.00056 -0.00137 0.00000
Br27 -0.00002 -0.00053 -0.00025
Br28 0.00005 0.00030 -0.00004
Br29 -0.00028 -0.00121 0.00031
Br30 -0.00070 0.00131 0.00063
Br31 0.00051 0.00126 -0.00020
Br32 -0.00088 -0.00016 0.00008
Ag1 -0.00053 0.00130 -0.00076
Ag2 0.00020 -0.00042 0.00056
Ag3 -0.00028 0.00002 0.00003
Ag4 -0.00621 -0.00262 0.00644

Br2 moved by 0.00052 0.00501 0.01413; energy -152894.996634
O1 0.00015 -0.00162 -0.00115
O2 0.00013 -0.00369 0.00297
O3 0.00020 0.00007 0.00118
O4 0.00008 0.00001 -0.00083
Al1 -0.00071 0.00225 0.00223
Al2 0.00028 -0.00187 -0.00205
Al3 0.00121 -0.00158 -0.00131
Al4 -0.00159 0.00059 0.00049
Cr1 0.00063 0.00182 -0.00318
Cr2 -0.00047 0.00002 0.00092
Cr3 0.00023 0.00114 0.00033
Cr4 -0.00061 -0.00088 -0.00093
Ga1 -0.00067 0.00084 0.00035
Ga2 0.00164 0.00089 -0.00046
Ga3 0.02340 -0.02342 0.02420
Ga4 -0.00108 0.00238 -0.00210
Br1 0.00019 0.00105 0.00103
Br2 -0.01710 0.02742 -0.04958
Br3 0.00044 -0.00062 -0.00104
Br4 0.00018 -0.00061 0.00001
Br5 0.00029 0.00168 0.00225
Br6 -0.00023 -0.00119 -0.00104
Br7 0.00013 0.00035 0.00062
Br8 -0.00023 0.00045 0.00091
Br9 -0.00079 0.00045 0.00052
Br10 -0.00028 -0.00026 0.00010
Br11 0.00011 -0.00047 0.00031
Br12 0.00126 -0.00288 0.00131
Br13 0.00114 0.00007 0.00032
Br14 0.00010 0.00033 -0.00019
Br15 -0.00005 -0.00026 0.00021
Br16 -0.00110 0.00028 -0.00013
Br17 0.00033 0.00009 0.00021
Br18 0.00064 -0.00011 -0.00082
Br19 -0.00479 0.00251 -0.00052
Br20 -0.00019 0.00001 0.00061
Br21 -0.00049 -0.00001 0.00084
Br22 0.00557 -0.00207 0.00864
Br23 0.00051 -0.00020 -0.00027
Br24 0.00306 -0.00016 0.00106
Br25 -0.00156 0.00023 0.00023
Br26 -0.00040 -0.00114 0.00008
Br27 -0.00006 -0.00055 0.00003
Br28 -0.00012 0.00062 0.00017
Br29 0.00027 -0.00001 0.00008
Br30 -0.00025 -0.00056 0.00437
Br31 0.00049 0.00121 0.00021
Br32 -0.00096 -0.00032 0.00057
Ag1 -0.00055 0.00119 -0.00081
Ag2 0.00018 -0.00105 0.00068
Ag3 0.00019 0.00011 -0.00094
Ag4 -0.00879 -0.00253 0.00930

Br2 moved by -0.00052 -0.00501 -0.01413; energy -152894.996631
O1 -0.00024 -0.00152 -0.00334
O2 -0.00002 0.00685 0.00159
O3 0.00003 0.00015 -0.00009
O4 -0.00032 -0.00026 -0.00023
Al1 0.00022 0.00185 0.00077
Al2 0.00020 -0.00223 -0.00095
Al3 0.00144 -0.00093 0.00063
Al4 -0.00106 0.00190 0.00017
Cr1 0.00037 -0.00225 -0.00020
Cr2 -0.00056 0.00036 0.00243
Cr3 0.00045 0.00169 0.00031
Cr4 -0.00004 -0.00192 0.00025
Ga1 0.00010 -0.00037 0.00315
Ga2 -0.00107 -0.00133 -0.00307
Ga3 -0.02389 0.01872 -0.02396
Ga4 0.00149 0.00260 0.00226
Br1 0.00033 0.00131 0.00061
Br2 0.01660 -0.02653 0.04930
Br3 -0.00012 -0.00026 -0.00053
Br4 0.00007 -0.00052 -0.00033
Br5 -0.00014 -0.00301 -0.00204
Br6 -0.00028 -0.00121 -0.00061
Br7 -0.00039 0.00076 -0.00028
Br8 -0.00010 0.00043 0.00066
Br9 -0.00075 0.00102 0.00110
Br10 0.00052 0.00072 0.00017
Br11 -0.00030 -0.00017 0.00005
Br12 0.00028 0.00136 -0.00289
Br13 0.00124 -0.00067 0.00027
Br14 0.00011 0.00033 -0.00017
Br15 -0.00018 -0.00021 -0.00049
Br16 -0.00129 0.00032 -0.00047
Br17 -0.00003 0.00003 -0.00073
Br18 0.00041 -0.00002 -0.00059
Br19 0.00272 -0.00136 0.00101
Br20 -0.00077 0.00053 0.00016
Br21 -0.00056 0.00014 0.00058
Br22 -0.00601 0.00200 -0.00826
Br23 0.00049 -0.00030 -0.00051
Br24 -0.00090 -0.00101 -0.00152
Br25 0.00155 -0.00093 -0.00013
Br26 -0.00058 -0.00148 0.00033
Br27 0.00017 -0.00075 -0.00052
Br28 0.00011 0.00010 -0.00026
Br29 0.00131 0.00058 0.00014
Br30 0.00011 0.00186 -0.00394
Br31 0.00047 0.00141 -0.00061
Br32 -0.00063 -0.00027 -0.00077
Ag1 0.00005 0.00086 -0.00036
Ag2 0.00030 -0.00099 0.00048
Ag3 -0.00044 0.00055 0.00050
Ag4 0.00953 0.00203 -0.00910

Br3 moved by 0.01500 0.00003 0.00002; energy -152894.996025
O1 -0.00041 -0.00223 -0.00268
O2 0.00019 0.00180 0.00273
O3 0.00032 0.00006 0.00037
O4 0.00932 0.00216 -0.01298
Al1 0.09842 -0.04729 -0.06298
Al2 -0.00087 -0.00092 -0.00173
Al3 0.00215 -0.00163 -0.00063
Al4 -0.00517 -0.00214 -0.00011
Cr1 0.00039 -0.00009 -0.00189
Cr2 -0.00021 0.00015 0.00201
Cr3 0.00188 0.00130 0.00403
Cr4 -0.00034 -0.00137 -0.00019
Ga1 -0.00076 0.00205 0.00275
Ga2 0.00128 -0.00056 -0.00234
Ga3 -0.00118 -0.00205 -0.00048
Ga4 0.00047 0.00269 0.00015
Br1 0.00038 0.00112 0.00096
Br2 0.00034 0.00048 0.00028
Br3 -0.12024 0.05607 0.07542
Br4 -0.00013 -0.00027 -0.00019
Br5 0.00005 -0.00076 0.00003
Br6 -0.00095 -0.00200 -0.00275
Br7 -0.00011 0.00052 0.00017
Br8 0.00187 0.00042 -0.00026
Br9 -0.00015 0.00212 0.00168
Br10 0.00005 0.00019 0.00031
Br11 -0.00009 -0.00037 0.00013
Br12 0.00102 -0.00247 -0.00204
Br13 0.00413 -0.00057 0.00133
Br14 0.00028 0.00028 -0.00056
Br15 -0.00019 -0.00050 -0.00096
Br16 -0.00181 0.00041 -0.00012
Br17 0.00011 0.00001 -0.00033
Br18 0.00865 -0.00680 -0.00235
Br19 -0.00067 0.00038 0.00015
Br20 -0.00045 0.00023 0.00031
Br21 0.00176 0.00020 0.00283
Br22 -0.00008 -0.00004 0.00038
Br23 0.00013 -0.00020 -0.00101
Br24 0.00099 -0.00065 -0.00028
Br25 0.00026 0.00004 0.00019
Br26 -0.00012 -0.00079 -0.00006
Br27 0.00001 -0.00066 -0.00034
Br28 -0.00007 0.00043 0.00015
Br29 0.00057 0.00025 0.00011
Br30 -0.00007 0.00063 0.00028
Br31 0.00040 0.00138 -0.00031
Br32 -0.00036 -0.00076 -0.00015
Ag1 0.00060 0.00102 -0.00022
Ag2 -0.00184 -0.00155 0.00129
Ag3 -0.00023 0.00049 -0.00014
Ag4 0.00048 -0.00023 0.00005

Br3 moved by -0.01500 -0.00003 -0.00002; energy -152894.996039
O1 0.00032 -0.00091 -0.00183
O2 -0.00008 0.00136 0.00177
O3 -0.00010 0.00017 0.00071
O4 -0.00950 -0.00244 0.01174
Al1 -0.09516 0.04849 0.06210
Al2 0.00137 -0.00321 -0.00127
Al3 0.00051 -0.00088 -0.00005
Al4 0.00255 0.00463 0.00078
Cr1 0.00061 -0.00033 -0.00145
Cr2 -0.00082 0.00023 0.00135
Cr3 -0.00118 0.00156 -0.00339
Cr4 -0.00030 -0.00144 -0.00048
Ga1 0.00021 -0.00159 0.00077
Ga2 -0.00073 0.00009 -0.00118
Ga3 0.00077 -0.00294 0.00031
Ga4 -0.00006 0.00230 0.00003
Br1 0.00014 0.00125 0.00069
Br2 -0.00050 0.00094 -0.00045
Br3 0.11679 -0.05397 -0.07304
Br4 0.00037 -0.00087 -0.00012
Br5 0.00010 -0.00066 0.00013
Br6 0.00040 -0.00037 0.00115
Br7 -0.00015 0.00059 0.00016
Br8 -0.00227 0.00046 0.00188
Br9 -0.00138 -0.00068 -0.00007
Br10 0.00020 0.00028 -0.00005
Br11 -0.00010 -0.00027 0.00023
Br12 0.00051 0.00099 0.00040
Br13 -0.00185 0.00000 -0.00078
Br14 -0.00008 0.00038 0.00019
Br15 -0.00003 0.00003 0.00070
Br16 -0.00058 0.00020 -0.00049
Br17 0.00019 0.00011 -0.00019
Br18 -0.00749 0.00654 0.00092
Br19 -0.00143 0.00080 0.00034
Br20 -0.00052 0.00031 0.00046
Br21 -0.00277 -0.00003 -0.00136
Br22 -0.00022 -0.00004 0.00015
Br23 0.00086 -0.00031 0.00023
Br24 0.00111 -0.00054 -0.00021
Br25 -0.00027 -0.00076 -0.00009
Br26 -0.00088 -0.00183 0.00047
Br27 0.00011 -0.00065 -0.00015
Br28 0.00006 0.00030 -0.00025
Br29 0.00100 0.00034 0.00010
Br30 -0.00006 0.00065 0.00022
Br31 0.00056 0.00124 -0.00009
Br32 -0.00122 0.00017 -0.00006
Ag1 -0.00109 0.00103 -0.00093
Ag2 0.00233 -0.00049 -0.00012
Ag3 -0.00002 0.00017 -0.00029
Ag4 -0.00023 -0.00043 0.00038

Br3 moved by 0.00153 0.01492 0.00000; energy -152894.996659
O1 0.00006 -0.00124 -0.00227
O2 0.00037 0.00246 0.00231
O3 -0.00015 -0.00024 0.00094
O4 0.00344 -0.00304 -0.00538
Al1 -0.03899 0.03324 0.02947
Al2 0.00029 -0.00122 -0.00216
Al3 0.00144 -0.00105 -0.00009
Al4 -0.00230 0.00114 0.00138
Cr1 0.00044 -0.00068 -0.00179
Cr2 -0.00050 0.00036 0.00196
Cr3 0.00150 0.00405 0.00090
Cr4 -0.00011 -0.00131 -0.00065
Ga1 -0.00017 -0.00063 0.00116
Ga2 0.00046 -0.00153 -0.00253
Ga3 0.00019 -0.00328 0.00049
Ga4 0.00029 0.00212 0.00015
Br1 0.00034 0.00106 0.00121
Br2 -0.00047 0.00129 -0.00044
Br3 0.04269 -0.03891 -0.03490
Br4 0.00025 -0.00083 -0.00073
Br5 0.00000 -0.00059 0.00005
Br6 -0.00261 -0.00018 0.00558
Br7 -0.00015 0.00059 0.00024
Br8 0.00002 0.00059 0.00052
Br9 0.00037 0.00353 0.00209
Br10 0.00021 0.00046 0.00026
Br11 -0.00024 -0.00024 0.00039
Br12 -0.00032 0.00121 0.00197
Br13 0.00098 -0.00058 0.00020
Br14 0.00004 0.00001 -0.00012
Br15 -0.00011 -0.00013 0.00035
Br16 -0.00134 0.00060 -0.00112
Br17 0.00018 0.00011 -0.00027
Br18 -0.00661 0.00206 0.00049
Br19 -0.00126 0.00086 0.00029
Br20 -0.00052 0.00030 0.00051
Br21 0.00056 -0.00049 0.00163
Br22 -0.00008 0.00013 0.00018
Br23 0.00055 -0.00041 -0.00030
Br24 0.00098 -0.00052 -0.00023
Br25 0.00028 -0.00010 -0.00023
Br26 -0.00080 -0.00167 -0.00016
Br27 0.00006 -0.00062 -0.00021
Br28 -0.00003 0.00037 -0.00015
Br29 0.00075 0.00066 0.00015
Br30 -0.00015 0.00077 0.00025
Br31 0.00043 0.00126 -0.00023
Br32 -0.00099 0.00000 -0.00007
Ag1 -0.00025 0.00131 -0.00121
Ag2 0.00096 -0.00011 -0.00021
Ag3 -0.00008 0.00015 -0.00018
Ag4 0.00010 -0.00110 0.00048

Br3 moved by -0.00153 -0.01492 0.00000; energy -152894.996674
O1 -0.00015 -0.00189 -0.00224
O2 -0.00026 0.00071 0.00219
O3 0.00038 0.00046 0.00014
O4 -0.00376 0.00274 0.00438
Al1 0.03903 -0.02869 -0.02681
Al2 0.00019 -0.00287 -0.00083
Al3 0.00121 -0.00146 -0.00058
Al4 -0.00032 0.00140 -0.00070
Cr1 0.00056 0.00027 -0.00155
Cr2 -0.00053 0.00002 0.00141
Cr3 -0.00083 -0.00121 -0.00029
Cr4 -0.00054 -0.00149 -0.00002
Ga1 -0.00038 0.00108 0.00236
Ga2 0.00010 0.00105 -0.00101
Ga3 -0.00060 -0.00172 -0.00066
Ga4 0.00013 0.00287 0.00003
Br1 0.00019 0.00130 0.00043
Br2 0.00030 0.00016 0.00026
Br3 -0.04280 0.03762 0.03361
Br4 -0.00001 -0.00031 0.00041
Br5 0.00015 -0.00082 0.00012
Br6 0.00211 -0.00221 -0.00728
Br7 -0.00012 0.00051 0.00009
Br8 -0.00035 0.00029 0.00106
Br9 -0.00197 -0.00214 -0.00050
Br10 0.00004 0.00001 0.00000
Br11 0.00005 -0.00040 -0.00003
Br12 0.00183 -0.00267 -0.00354
Br13 0.00141 -0.00002 0.00039
Br14 0.00016 0.00064 -0.00025
Br15 -0.00011 -0.00034 -0.00062
Br16 -0.00105 0.00000 0.00054
Br17 0.00012 0.00001 -0.00026
Br18 0.00772 -0.00219 -0.00191
Br19 -0.00084 0.00032 0.00021
Br20 -0.00046 0.00023 0.00026
Br21 -0.00161 0.00061 -0.00021
Br22 -0.00023 -0.00022 0.00035
Br23 0.00045 -0.00010 -0.00048
Br24 0.00113 -0.00066 -0.00026
Br25 -0.00027 -0.00062 0.00032
Br26 -0.00018 -0.00095 0.00058
Br27 0.00006 -0.00068 -0.00028
Br28 0.00002 0.00035 0.00006
Br29 0.00082 -0.00006 0.00007
Br30 0.00002 0.00051 0.00025
Br31 0.00053 0.00136 -0.00018
Br32 -0.00059 -0.00059 -0.00015
Ag1 -0.00024 0.00073 0.00004
Ag2 -0.00047 -0.00193 0.00138
Ag3 -0.00017 0.00051 -0.00025
Ag4 0.00015 0.00043 -0.00004

Br3 moved by 0.00052 0.00501 0.01413; energy -152894.996229
O1 0.00042 -0.00094 -0.00125
O2 0.00026 0.00205 0.00201
O3 0.00003 -0.00018 0.00164
O4 -0.00919 -0.00326 0.00355
Al1 -0.07121 0.04398 0.06120
Al2 -0.00003 -0.00124 -0.00297
Al3 0.00013 -0.00052 -0.00076
Al4 0.00125 0.00386 0.00204
Cr1 0.00033 -0.00056 -0.00172
Cr2 -0.00128 0.00007 0.00027
Cr3 0.00176 0.00376 -0.00298
Cr4 -0.00005 -0.00143 -0.00099
Ga1 -0.00042 -0.00152 0.00038
Ga2 -0.00012 -0.00094 -0.00174
Ga3 0.00030 -0.00305 0.00071
Ga4 0.00018 0.00238 -0.00036
Br1 0.00043 0.00108 0.00149
Br2 -0.00035 0.00095 -0.00047
Br3 0.08276 -0.05218 -0.08097
Br4 0.00046 -0.00067 0.00151
Br5 0.00011 -0.00069 0.00020
Br6 -0.00404 0.00360 0.00899
Br7 -0.00012 0.00062 0.00029
Br8 -0.00112 0.00034 0.00144
Br9 0.00021 0.00235 0.00127
Br10 0.00024 0.00045 0.00001
Br11 -0.00030 -0.00010 0.00065
Br12 -0.00105 0.00357 0.00402
Br13 0.00106 -0.00066 0.00038
Br14 -0.00046 0.00045 -0.00011
Br15 -0.00002 0.00000 0.00086
Br16 -0.00020 -0.00078 0.00104
Br17 0.00011 0.00002 0.00001
Br18 -0.00148 0.00038 -0.00204
Br19 -0.00122 0.00074 0.00022
Br20 -0.00044 0.00030 0.00059
Br21 0.00171 -0.00023 0.00238
Br22 -0.00016 0.00006 0.00006
Br23 0.00080 -0.00039 0.00027
Br24 0.00098 -0.00054 -0.00012
Br25 0.00003 -0.00069 -0.00038
Br26 -0.00109 -0.00216 0.00014
Br27 0.00024 -0.00073 -0.00008
Br28 0.00016 0.00015 -0.00013
Br29 0.00089 0.00054 0.00008
Br30 -0.00004 0.00066 0.00024
Br31 0.00063 0.00119 0.00016
Br32 -0.00109 0.00023 0.00005
Ag1 -0.00033 0.00080 -0.00188
Ag2 0.00062 -0.00076 0.00075
Ag3 -0.00022 0.00025 -0.00043
Ag4 -0.00004 -0.00060 0.00049

Br3 moved by -0.00052 -0.00501 -0.01413; energy -152894.996249
O1 -0.00050 -0.00219 -0.00326
O2 -0.00014 0.00113 0.00250
O3 0.00020 0.00040 -0.00055
O4 0.00900 0.00301 -0.00455
Al1 0.07426 -0.04133 -0.05947
Al2 0.00052 -0.00285 -0.00004
Al3 0.00251 -0.00197 0.00009
Al4 -0.00389 -0.00133 -0.00138
Cr1 0.00066 0.00015 -0.00163
Cr2 0.00024 0.00030 0.00308
Cr3 -0.00110 -0.00095 0.00361
Cr4 -0.00060 -0.00137 0.00031
Ga1 -0.00015 0.00195 0.00314
Ga2 0.00069 0.00046 -0.00181
Ga3 -0.00072 -0.00195 -0.00088
Ga4 0.00024 0.00260 0.00055
Br1 0.00010 0.00128 0.00016
Br2 0.00019 0.00047 0.00030
Br3 -0.08598 0.05271 0.08057
Br4 -0.00021 -0.00045 -0.00186
Br5 0.00005 -0.00072 -0.00003
Br6 0.00361 -0.00614 -0.01086
Br7 -0.00014 0.00048 0.00004
Br8 0.00077 0.00054 0.00014
Br9 -0.00177 -0.00089 0.00037
Br10 0.00001 0.00002 0.00026
Br11 0.00011 -0.00054 -0.00029
Br12 0.00250 -0.00488 -0.00544
Br13 0.00133 0.00006 0.00023
Br14 0.00066 0.00021 -0.00026
Br15 -0.00020 -0.00047 -0.00111
Br16 -0.00217 0.00135 -0.00161
Br17 0.00018 0.00010 -0.00053
Br18 0.00248 -0.00047 0.00065
Br19 -0.00088 0.00045 0.00028
Br20 -0.00053 0.00024 0.00018
Br21 -0.00270 0.00037 -0.00094
Br22 -0.00015 -0.00014 0.00047
Br23 0.00019 -0.00011 -0.00105
Br24 0.00113 -0.00065 -0.00037
Br25 -0.00002 -0.00004 0.00048
Br26 0.00011 -0.00046 0.00028
Br27 -0.00012 -0.00057 -0.00041
Br28 -0.00017 0.00057 0.00003
Br29 0.00068 0.00006 0.00014
Br30 -0.00008 0.00062 0.00026
Br31 0.00034 0.00142 -0.00056
Br32 -0.00049 -0.00081 -0.00026
Ag1 -0.00015 0.00123 0.00072
Ag2 -0.00013 -0.00127 0.00041
Ag3 -0.00004 0.00042 -0.00001
Ag4 0.00029 -0.00006 -0.00006

Br4 moved by 0.01500 0.00003 0.00002; energy -152894.996341
O1 -0.00151 -0.00113 0.00278
O2 0.00002 0.00121 0.00221
O3 -0.00002 -0.00013 0.00046
O4 0.00339 -0.00126 0.00400
Al1 0.00086 0.00164 0.00064
Al2 0.00044 -0.00197 -0.00146
Al3 0.00142 -0.00071 -0.00016
Al4 -0.00097 -0.00015 -0.00145
Cr1 -0.00039 0.00044 -0.00150
Cr2 0.01162 -0.00016 0.00383
Cr3 0.04301 -0.02184 -0.00493
Cr4 -0.00042 -0.00098 -0.00004
Ga1 -0.00108 -0.00057 0.00068
Ga2 0.00023 0.00067 -0.00148
Ga3 -0.00031 -0.00228 -0.00032
Ga4 0.00108 0.00342 -0.00105
Br1 0.00011 0.00112 0.00073
Br2 0.00001 0.00067 -0.00002
Br3 -0.00009 -0.00029 -0.00047
Br4 -0.07769 0.03172 -0.00857
Br5 0.00010 -0.00096 0.00045
Br6 -0.00147 -0.00253 0.00004
Br7 -0.00004 0.00045 0.00006
Br8 -0.00014 0.00043 0.00080
Br9 -0.00055 0.00026 0.00090
Br10 0.00013 -0.00004 0.00009
Br11 -0.00005 -0.00038 0.00009
Br12 0.00061 -0.00020 -0.00039
Br13 0.00185 0.00002 0.00057
Br14 0.00332 -0.00280 -0.00016
Br15 0.00127 0.00161 0.00313
Br16 -0.00122 0.00015 -0.00030
Br17 -0.00026 -0.00036 -0.00088
Br18 0.00034 -0.00014 -0.00033
Br19 -0.00102 0.00056 0.00030
Br20 -0.00024 -0.00012 0.00019
Br21 -0.00060 0.00010 0.00072
Br22 -0.00017 -0.00002 0.00032
Br23 0.00115 -0.00305 -0.00547
Br24 0.00067 -0.00052 0.00005
Br25 -0.00020 0.00003 0.00032
Br26 0.01026 0.00013 -0.00006
Br27 0.00567 -0.00305 0.00682
Br28 0.00014 0.00006 0.00004
Br29 0.00085 -0.00002 0.00009
Br30 -0.00009 -0.00025 0.00017
Br31 0.00046 0.00114 -0.00026
Br32 -0.00048 -0.00012 0.00014
Ag1 -0.00001 0.00097 -0.00050
Ag2 -0.00016 -0.00105 -0.00026
Ag3 -0.00035 0.00041 -0.00113
Ag4 0.00050 -0.00011 0.00055

Br4 moved by -0.01500 -0.00003 -0.00002; energy -152894.996352
O1 0.00144 -0.00200 -0.00729
O2 0.00009 0.00195 0.00229
O3 0.00025 0.00035 0.00062
O4 -0.00354 0.00098 -0.00498
Al1 -0.00136 0.00246 0.00235
Al2 0.00004 -0.00213 -0.00154
Al3 0.00123 -0.00179 -0.00052
Al4 -0.00164 0.00264 0.00215
Cr1 0.00137 -0.00086 -0.00184
Cr2 -0.01268 0.00056 -0.00038
Cr3 -0.03984 0.02278 0.00538
Cr4 -0.00023 -0.00181 -0.00063
Ga1 0.00050 0.00101 0.00286
Ga2 0.00034 -0.00113 -0.00205
Ga3 -0.00011 -0.00271 0.00014
Ga4 -0.00066 0.00157 0.00121
Br1 0.00041 0.00124 0.00091
Br2 -0.00017 0.00075 -0.00015
Br3 0.00041 -0.00060 -0.00110
Br4 0.07503 -0.03092 0.00853
Br5 0.00005 -0.00046 -0.00028
Br6 0.00089 0.00020 -0.00169
Br7 -0.00023 0.00066 0.00028
Br8 -0.00018 0.00046 0.00078
Br9 -0.00099 0.00122 0.00073
Br10 0.00012 0.00051 0.00017
Br11 -0.00014 -0.00026 0.00027
Br12 0.00093 -0.00127 -0.00123
Br13 0.00052 -0.00062 0.00004
Br14 -0.00300 0.00335 -0.00022
Br15 -0.00150 -0.00210 -0.00346
Br16 -0.00116 0.00045 -0.00030
Br17 0.00056 0.00049 0.00037
Br18 0.00072 0.00001 -0.00108
Br19 -0.00109 0.00062 0.00020
Br20 -0.00072 0.00065 0.00058
Br21 -0.00045 0.00003 0.00070
Br22 -0.00014 -0.00006 0.00021
Br23 -0.00018 0.00252 0.00468
Br24 0.00143 -0.00066 -0.00054
Br25 0.00021 -0.00074 -0.00022
Br26 -0.01083 -0.00269 0.00043
Br27 -0.00569 0.00182 -0.00751
Br28 -0.00015 0.00066 -0.00014
Br29 0.00072 0.00061 0.00013
Br30 -0.00002 0.00149 0.00033
Br31 0.00050 0.00147 -0.00014
Br32 -0.00109 -0.00047 -0.00036
Ag1 -0.00048 0.00107 -0.00066
Ag2 0.00064 -0.00098 0.00141
Ag3 0.00010 0.00026 0.00071
Ag4 -0.00025 -0.00055 -0.00012

Br4 moved by 0.00153 0.01492 0.00000; energy -152894.996521
O1 -0.00060 -0.00444 -0.00085
O2 0.00017 0.00181 0.00242
O3 0.00019 0.00028 0.00058
O4 -0.00016 -0.00146 -0.00189
Al1 -0.00122 0.00405 0.00178
Al2 0.00015 -0.00218 -0.00170
Al3 0.00128 -0.00146 -0.00035
Al4 -0.00109 0.00163 0.00019
Cr1 0.00154 -0.00027 -0.00200
Cr2 0.00181 0.01423 0.01426
Cr3 -0.01830 0.02594 0.00490
Cr4 -0.00025 -0.00178 -0.00032
Ga1 -0.00014 0.00072 0.00098
Ga2 0.00008 -0.00069 -0.00187
Ga3 -0.00017 -0.00264 -0.00018
Ga4 0.00080 0.00350 0.00041
Br1 0.00038 0.00131 0.00089
Br2 -0.00008 0.00071 -0.00013
Br3 0.00043 -0.00072 -0.00078
Br4 0.02311 -0.05515 -0.01535
Br5 -0.00001 -0.00084 -0.00005
Br6 -0.00446 0.00863 -0.00397
Br7 -0.00023 0.00061 0.00014
Br8 -0.00020 0.00048 0.00085
Br9 -0.00087 0.00088 0.00078
Br10 0.00013 0.00047 0.00015
Br11 -0.00017 -0.00028 0.00021
Br12 0.00069 -0.00072 -0.00061
Br13 0.00097 -0.00055 0.00019
Br14 -0.00219 0.00030 -0.00038
Br15 0.00122 0.00092 0.00376
Br16 -0.00117 0.00036 -0.00028
Br17 -0.00028 -0.00042 -0.00288
Br18 0.00062 -0.00025 -0.00095
Br19 -0.00110 0.00064 0.00028
Br20 -0.00084 0.00047 0.00044
Br21 -0.00050 0.00005 0.00078
Br22 -0.00010 -0.00016 0.00030
Br23 -0.00228 0.00154 0.00416
Br24 0.00106 -0.00075 -0.00031
Br25 0.00004 -0.00036 0.00007
Br26 0.00458 -0.00247 -0.00017
Br27 -0.00232 -0.00040 -0.00372
Br28 -0.00005 0.00044 -0.00010
Br29 0.00083 0.00047 0.00009
Br30 -0.00125 0.00673 -0.00038
Br31 0.00050 0.00136 -0.00016
Br32 -0.00072 -0.00054 -0.00004
Ag1 -0.00025 0.00094 -0.00068
Ag2 0.00039 -0.00080 0.00107
Ag3 -0.00005 0.00043 0.00032
Ag4 0.00009 -0.00061 0.00014

Br4 moved by -0.00153 -0.01492 0.00000; energy -152894.996536
O1 0.00051 0.00130 -0.00361
O2 -0.00006 0.00136 0.00209
O3 0.00004 -0.00006 0.00050
O4 -0.00011 0.00119 0.00082
Al1 0.00077 0.00005 0.00125
Al2 0.00033 -0.00193 -0.00129
Al3 0.00137 -0.00105 -0.00032
Al4 -0.00158 0.00087 0.00047
Cr1 -0.00053 -0.00013 -0.00135
Cr2 -0.00280 -0.01366 -0.01075
Cr3 0.01977 -0.02344 -0.00429
Cr4 -0.00040 -0.00102 -0.00035
Ga1 -0.00045 -0.00027 0.00254
Ga2 0.00048 0.00022 -0.00166
Ga3 -0.00025 -0.00236 0.00000
Ga4 -0.00036 0.00152 -0.00025
Br1 0.00014 0.00105 0.00076
Br2 -0.00007 0.00071 -0.00004
Br3 -0.00011 -0.00017 -0.00079
Br4 -0.02386 0.05437 0.01497
Br5 0.00016 -0.00058 0.00022
Br6 0.00409 -0.01140 0.00243
Br7 -0.00004 0.00050 0.00019
Br8 -0.00013 0.00040 0.00073
Br9 -0.00067 0.00060 0.00085
Br10 0.00012 0.00000 0.00012
Br11 -0.00002 -0.00036 0.00015
Br12 0.00085 -0.00076 -0.00101
Br13 0.00142 -0.00006 0.00041
Br14 0.00246 0.00033 0.00001
Br15 -0.00150 -0.00143 -0.00413
Br16 -0.00122 0.00024 -0.00032
Br17 0.00058 0.00052 0.00233
Br18 0.00044 0.00011 -0.00047
Br19 -0.00101 0.00055 0.00022
Br20 -0.00014 0.00007 0.00033
Br21 -0.00055 0.00008 0.00065
Br22 -0.00021 0.00008 0.00023
Br23 0.00331 -0.00204 -0.00499
Br24 0.00105 -0.00044 -0.00019
Br25 -0.00003 -0.00036 0.00003
Br26 -0.00555 -0.00014 0.00058
Br27 0.00243 -0.00092 0.00321
Br28 0.00004 0.00028 0.00001
Br29 0.00074 0.00012 0.00012
Br30 0.00109 -0.00520 0.00085
Br31 0.00047 0.00125 -0.00024
Br32 -0.00085 -0.00005 -0.00017
Ag1 -0.00023 0.00109 -0.00048
Ag2 0.00010 -0.00123 0.00009
Ag3 -0.00020 0.00024 -0.00075
Ag4 0.00017 -0.00005 0.00031

Br4 moved by 0.00052 0.00501 0.01413; energy -152894.996145
O1 0.00278 -0.00058 0.00816
O2 -0.00007 0.00169 0.00239
O3 0.00005 0.00006 0.00047
O4 0.00788 -0.00462 0.00166
Al1 -0.00106 0.00432 -0.00040
Al2 0.00021 -0.00220 -0.00188
Al3 0.00146 -0.00073 -0.00005
Al4 -0.00296 0.00019 0.00017
Cr1 0.00141 -0.00062 -0.00171
Cr2 0.00611 0.01433 0.06202
Cr3 -0.01396 0.01641 0.01742
Cr4 -0.00024 -0.00160 -0.00004
Ga1 -0.00253 -0.00251 0.00101
Ga2 0.00044 -0.00028 -0.00175
Ga3 0.00009 -0.00284 -0.00048
Ga4 0.00192 0.00457 -0.00230
Br1 0.00036 0.00135 0.00088
Br2 -0.00029 0.00074 0.00007
Br3 0.00022 -0.00109 0.00113
Br4 0.00048 -0.03207 -0.09688
Br5 0.00036 -0.00131 0.00067
Br6 -0.00024 -0.00178 -0.00185
Br7 -0.00027 0.00055 -0.00004
Br8 -0.00017 0.00053 0.00091
Br9 -0.00081 0.00070 0.00076
Br10 0.00015 0.00043 0.00008
Br11 -0.00021 -0.00020 0.00006
Br12 0.00067 0.00011 -0.00040
Br13 0.00128 -0.00033 0.00030
Br14 -0.00017 -0.00019 -0.00227
Br15 0.00197 0.00252 0.00287
Br16 -0.00118 0.00011 -0.00027
Br17 -0.00068 -0.00118 0.00233
Br18 0.00077 -0.00047 -0.00044
Br19 -0.00114 0.00074 0.00041
Br20 -0.00079 0.00041 0.00027
Br21 -0.00056 0.00008 0.00086
Br22 -0.00010 -0.00008 0.00033
Br23 -0.00541 0.00530 0.00623
Br24 0.00048 -0.00052 0.00032
Br25 0.00032 -0.00014 0.00033
Br26 0.00067 -0.00146 -0.00093
Br27 0.00298 -0.00239 0.00030
Br28 0.00003 0.00007 -0.00010
Br29 0.00074 0.00038 0.00013
Br30 -0.00104 0.00309 -0.00056
Br31 0.00044 0.00127 -0.00026
Br32 -0.00020 -0.00026 0.00006
Ag1 -0.00003 0.00080 -0.00066
Ag2 0.00016 -0.00058 0.00086
Ag3 -0.00035 0.00069 -0.00008
Ag4 0.00002 -0.00140 -0.00015

Br4 moved by -0.00052 -0.00501 -0.01413; energy -152894.996130
O1 -0.00294 -0.00259 -0.01290
O2 0.00018 0.00149 0.00211
O3 0.00018 0.00017 0.00062
O4 -0.00800 0.00428 -0.00271
Al1 0.00057 -0.00016 0.00341
Al2 0.00026 -0.00190 -0.00113
Al3 0.00119 -0.00177 -0.00063
Al4 0.00028 0.00232 0.00055
Cr1 -0.00040 0.00019 -0.00164
Cr2 -0.00810 -0.01459 -0.06351
Cr3 0.01471 -0.01356 -0.01667
Cr4 -0.00040 -0.00121 -0.00064
Ga1 0.00200 0.00302 0.00248
Ga2 0.00012 -0.00020 -0.00178
Ga3 -0.00050 -0.00217 0.00031
Ga4 -0.00153 0.00039 0.00248
Br1 0.00016 0.00102 0.00076
Br2 0.00013 0.00069 -0.00024
Br3 0.00011 0.00017 -0.00264
Br4 0.00060 0.03180 0.10171
Br5 -0.00020 -0.00010 -0.00050
Br6 -0.00031 -0.00055 0.00016
Br7 0.00000 0.00055 0.00037
Br8 -0.00016 0.00036 0.00067
Br9 -0.00072 0.00078 0.00086
Br10 0.00010 0.00005 0.00018
Br11 0.00001 -0.00043 0.00030
Br12 0.00086 -0.00159 -0.00122
Br13 0.00110 -0.00027 0.00029
Br14 0.00038 0.00085 0.00191
Br15 -0.00225 -0.00305 -0.00319
Br16 -0.00120 0.00049 -0.00032
Br17 0.00099 0.00133 -0.00287
Br18 0.00028 0.00033 -0.00098
Br19 -0.00096 0.00044 0.00008
Br20 -0.00019 0.00013 0.00051
Br21 -0.00049 0.00005 0.00056
Br22 -0.00020 0.00000 0.00020
Br23 0.00655 -0.00595 -0.00723
Br24 0.00163 -0.00066 -0.00081
Br25 -0.00030 -0.00059 -0.00023
Br26 -0.00172 -0.00117 0.00132
Br27 -0.00286 0.00110 -0.00075
Br28 -0.00004 0.00065 0.00000
Br29 0.00083 0.00022 0.00009
Br30 0.00090 -0.00180 0.00104
Br31 0.00052 0.00135 -0.00014
Br32 -0.00138 -0.00033 -0.00028
Ag1 -0.00046 0.00124 -0.00051
Ag2 0.00032 -0.00145 0.00031
Ag3 0.00010 -0.00002 -0.00037
Ag4 0.00022 0.00070 0.00058

Br9 moved by 0.01500 0.00003 0.00002; energy -152894.996536
O1 -0.00011 -0.00175 -0.00203
O2 -0.00068 0.00511 0.00330
O3 0.00021 0.00020 0.00026
O4 0.00002 -0.00042 0.00001
Al1 -0.00087 0.00248 -0.00091
Al2 0.00009 -0.00191 -0.00104
Al3 0.00143 -0.00148 -0.00001
Al4 -0.00254 0.00217 0.00019
Cr1 0.00121 0.00009 -0.00246
Cr2 -0.00063 0.00032 0.00151
Cr3 -0.00044 0.00078 0.00096
Cr4 -0.00026 -0.00144 -0.00037
Ga1 -0.00032 0.00048 0.00171
Ga2 0.01518 -0.02633 -0.01703
Ga3 -0.00021 -0.00294 0.00033
Ga4 0.00032 0.00253 -0.00034
Br1 0.00027 0.00112 0.00059
Br2 -0.00028 0.00065 -0.00008
Br3 0.00077 0.00069 -0.00015
Br4 0.00034 -0.00069 -0.00017
Br5 -0.00031 -0.00101 0.00072
Br6 0.00189 0.00069 -0.00193
Br7 -0.00029 0.00049 0.00010
Br8 0.00008 -0.00065 -0.00069
Br9 -0.05012 0.04799 0.00647
Br10 -0.00127 -0.00086 -0.00136
Br11 -0.00013 -0.00031 0.00013
Br12 0.00081 -0.00081 -0.00081
Br13 0.00254 -0.00250 0.00066
Br14 0.00200 -0.00117 -0.00088
Br15 -0.00004 -0.00029 -0.00013
Br16 -0.00127 0.00033 -0.00046
Br17 0.00011 0.00005 -0.00019
Br18 0.00580 -0.00158 -0.00184
Br19 -0.00067 0.00075 0.00017
Br20 -0.00068 0.00028 0.00065
Br21 -0.00048 0.00001 0.00059
Br22 -0.00021 -0.00009 0.00038
Br23 0.00063 -0.00031 -0.00033
Br24 0.00096 -0.00058 -0.00007
Br25 0.00054 -0.00117 -0.00013
Br26 -0.00033 -0.00121 0.00033
Br27 0.00010 -0.00071 -0.00018
Br28 -0.00011 0.00045 -0.00008
Br29 0.00750 -0.00963 -0.00225
Br30 -0.00041 0.00064 0.00001
Br31 0.00044 0.00139 -0.00026
Br32 -0.00078 -0.00037 -0.00008
Ag1 -0.00027 0.00104 -0.00043
Ag2 0.01974 -0.01209 0.01757
Ag3 0.00006 0.00034 -0.00033
Ag4 0.00067 0.00121 0.00041

Br9 moved by -0.01500 -0.00003 -0.00002; energy -152894.996552
O1 0.00002 -0.00140 -0.00248
O2 0.00082 -0.00188 0.00123
O3 0.00001 0.00002 0.00083
O4 -0.00025 0.00015 -0.00107
Al1 0.00039 0.00161 0.00391
Al2 0.00042 -0.00220 -0.00197
Al3 0.00122 -0.00103 -0.00067
Al4 -0.00012 0.00035 0.00048
Cr1 -0.00022 -0.00051 -0.00090
Cr2 -0.00040 0.00007 0.00186
Cr3 0.00109 0.00205 -0.00033
Cr4 -0.00039 -0.00136 -0.00030
Ga1 -0.00025 0.00000 0.00181
Ga2 -0.01500 0.02575 0.01343
Ga3 -0.00022 -0.00206 -0.00048
Ga4 0.00011 0.00246 0.00051
Br1 0.00025 0.00125 0.00106
Br2 0.00012 0.00077 -0.00010
Br3 -0.00045 -0.00155 -0.00142
Br4 -0.00010 -0.00044 -0.00015
Br5 0.00045 -0.00039 -0.00057
Br6 -0.00234 -0.00304 0.00022
Br7 0.00003 0.00061 0.00024
Br8 -0.00043 0.00155 0.00229
Br9 0.05010 -0.04741 -0.00388
Br10 0.00150 0.00135 0.00165
Br11 -0.00007 -0.00033 0.00023
Br12 0.00073 -0.00067 -0.00082
Br13 -0.00016 0.00191 -0.00007
Br14 -0.00180 0.00185 0.00052
Br15 -0.00018 -0.00017 -0.00015
Br16 -0.00112 0.00028 -0.00014
Br17 0.00019 0.00006 -0.00033
Br18 -0.00486 0.00147 0.00047
Br19 -0.00144 0.00043 0.00032
Br20 -0.00029 0.00025 0.00012
Br21 -0.00058 0.00013 0.00083
Br22 -0.00009 0.00001 0.00016
Br23 0.00036 -0.00020 -0.00045
Br24 0.00114 -0.00060 -0.00043
Br25 -0.00053 0.00044 0.00022
Br26 -0.00065 -0.00140 0.00009
Br27 0.00002 -0.00060 -0.00031
Br28 0.00010 0.00027 -0.00001
Br29 -0.00578 0.01002 0.00244
Br30 0.00028 0.00065 0.00049
Br31 0.00052 0.00122 -0.00014
Br32 -0.00079 -0.00022 -0.00013
Ag1 -0.00021 0.00100 -0.00074
Ag2 -0.02044 0.01105 -0.01733
Ag3 -0.00031 0.00033 -0.00011
Ag4 -0.00041 -0.00187 0.00003

Br9 moved by 0.00153 0.01492 0.00000; energy -152894.996124
O1 0.00004 -0.00114 -0.00277
O2 0.00450 0.01442 0.00995
O3 -0.00005 -0.00014 0.00154
O4 -0.00033 0.00051 -0.00092
Al1 -0.00001 0.00107 0.00251
Al2 0.00132 -0.00215 -0.00280
Al3 0.00111 -0.00098 -0.00104
Al4 0.00064 -0.00054 0.00062
Cr1 -0.00107 -0.00038 -0.00615
Cr2 -0.00012 -0.00017 0.00224
Cr3 0.00081 0.00012 0.00057
Cr4 -0.00075 -0.00105 -0.00121
Ga1 -0.00018 -0.00015 0.00200
Ga2 -0.02608 0.07872 0.04718
Ga3 -0.00265 -0.00576 0.00254
Ga4 0.00019 0.00234 0.00038
Br1 0.00011 0.00128 0.00154
Br2 -0.00023 0.00135 -0.00061
Br3 0.00165 0.00241 0.00000
Br4 -0.00033 -0.00039 -0.00026
Br5 -0.00017 0.00153 -0.00286
Br6 0.00057 -0.00026 -0.00175
Br7 0.00038 0.00051 0.00104
Br8 -0.00189 0.00246 0.00445
Br9 0.04099 -0.11078 -0.05556
Br10 -0.00048 0.00123 0.00371
Br11 0.00002 -0.00041 0.00035
Br12 0.00071 -0.00062 -0.00086
Br13 -0.00057 0.00457 -0.00008
Br14 -0.00111 0.00087 0.00064
Br15 -0.00022 -0.00013 -0.00016
Br16 -0.00112 0.00024 -0.00018
Br17 0.00015 0.00011 -0.00050
Br18 -0.00206 0.00058 -0.00043
Br19 -0.00081 0.00081 -0.00016
Br20 -0.00013 0.00021 0.00056
Br21 -0.00075 0.00016 0.00095
Br22 0.00070 0.00086 0.00062
Br23 0.00022 -0.00015 -0.00072
Br24 0.00115 -0.00064 -0.00045
Br25 -0.00074 0.00076 0.00032
Br26 -0.00039 -0.00079 0.00000
Br27 -0.00011 -0.00050 -0.00033
Br28 0.00007 0.00027 0.00010
Br29 -0.00503 0.00604 0.00283
Br30 -0.00009 0.00088 0.00060
Br31 0.00058 0.00118 0.00002
Br32 -0.00085 -0.00020 -0.00017
Ag1 -0.00017 0.00104 -0.00091
Ag2 -0.00723 0.00226 -0.00646
Ag3 -0.00031 0.00031 -0.00009
Ag4 0.00015 -0.00179 0.00019

Br9 moved by -0.00153 -0.01492 0.00000; energy -152894.996087
O1 -0.00014 -0.00200 -0.00175
O2 -0.00448 -0.01153 -0.00563
O3 0.00027 0.00036 -0.00045
O4 0.00009 -0.00078 -0.00015
Al1 -0.00047 0.00305 0.00048
Al2 -0.00082 -0.00195 -0.00020
Al3 0.00155 -0.00152 0.00037
Al4 -0.00327 0.00304 0.00006
Cr1 0.00205 -0.00006 0.00284
Cr2 -0.00091 0.00055 0.00113
Cr3 -0.00014 0.00272 0.00008
Cr4 0.00011 -0.00175 0.00053
Ga1 -0.00039 0.00061 0.00153
Ga2 0.02861 -0.08284 -0.05405
Ga3 0.00225 0.00076 -0.00274
Ga4 0.00025 0.00265 -0.00019
Br1 0.00041 0.00109 0.00012
Br2 0.00008 0.00007 0.00045
Br3 -0.00125 -0.00321 -0.00154
Br4 0.00058 -0.00075 -0.00007
Br5 0.00033 -0.00298 0.00310
Br6 -0.00108 -0.00213 0.00009
Br7 -0.00065 0.00059 -0.00072
Br8 0.00152 -0.00155 -0.00279
Br9 -0.04428 0.11605 0.06065
Br10 0.00074 -0.00074 -0.00344
Br11 -0.00021 -0.00023 0.00001
Br12 0.00083 -0.00086 -0.00076
Br13 0.00294 -0.00508 0.00067
Br14 0.00132 -0.00023 -0.00101
Br15 0.00000 -0.00034 -0.00012
Br16 -0.00126 0.00036 -0.00041
Br17 0.00015 0.00001 -0.00002
Br18 0.00312 -0.00073 -0.00099
Br19 -0.00130 0.00037 0.00066
Br20 -0.00084 0.00033 0.00022
Br21 -0.00030 -0.00003 0.00047
Br22 -0.00101 -0.00095 -0.00009
Br23 0.00077 -0.00036 -0.00006
Br24 0.00095 -0.00054 -0.00005
Br25 0.00074 -0.00148 -0.00022
Br26 -0.00059 -0.00182 0.00042
Br27 0.00022 -0.00080 -0.00016
Br28 -0.00007 0.00045 -0.00019
Br29 0.00675 -0.00552 -0.00265
Br30 -0.00004 0.00040 -0.00009
Br31 0.00038 0.00143 -0.00042
Br32 -0.00072 -0.00039 -0.00005
Ag1 -0.00031 0.00100 -0.00025
Ag2 0.00739 -0.00424 0.00749
Ag3 0.00005 0.00036 -0.00034
Ag4 0.00011 0.00112 0.00024

Br9 moved by 0.00052 0.00501 0.01413; energy -152894.996074
O1 -0.00009 -0.00215 -0.00163
O2 0.00250 0.00996 0.00395
O3 0.00018 0.00010 0.00147
O4 -0.00033 0.00023 -0.00153
Al1 -0.00045 0.00128 0.00345
Al2 0.00050 -0.00196 -0.00256
Al3 0.00110 -0.00149 -0.00127
Al4 0.00010 -0.00006 0.00095
Cr1 -0.00172 -0.00239 -0.00315
Cr2 -0.00029 0.00028 0.00155
Cr3 0.00038 0.00142 0.00113
Cr4 -0.00077 -0.00132 -0.00111
Ga1 -0.00011 0.00043 0.00155
Ga2 -0.02658 0.07936 0.05769
Ga3 -0.00195 -0.00391 0.00269
Ga4 -0.00102 0.00317 -0.00038
Br1 0.00020 0.00133 0.00146
Br2 -0.00018 0.00111 -0.00061
Br3 0.00149 0.00166 -0.00052
Br4 0.00005 -0.00055 -0.00023
Br5 0.00078 -0.00280 0.00217
Br6 -0.00127 -0.00166 -0.00059
Br7 0.00044 0.00069 0.00081
Br8 -0.00193 0.00392 0.00591
Br9 0.01772 -0.09056 -0.08864
Br10 -0.00056 0.00610 0.01057
Br11 -0.00008 -0.00031 0.00037
Br12 0.00075 -0.00075 -0.00082
Br13 0.00043 0.00203 -0.00005
Br14 0.00137 -0.00058 0.00123
Br15 -0.00025 -0.00026 0.00000
Br16 -0.00121 0.00033 -0.00022
Br17 0.00034 0.00003 0.00006
Br18 -0.00126 0.00009 -0.00034
Br19 -0.00085 0.00044 -0.00020
Br20 -0.00012 0.00023 0.00062
Br21 -0.00056 0.00004 0.00103
Br22 0.00063 0.00080 0.00001
Br23 0.00049 -0.00027 -0.00053
Br24 0.00129 -0.00074 -0.00034
Br25 -0.00044 0.00032 0.00012
Br26 -0.00057 -0.00115 -0.00009
Br27 -0.00002 -0.00062 -0.00013
Br28 -0.00001 0.00049 0.00019
Br29 -0.00062 0.00287 0.00007
Br30 -0.00032 0.00101 0.00025
Br31 0.00064 0.00132 0.00009
Br32 -0.00082 -0.00037 -0.00007
Ag1 -0.00023 0.00104 -0.00103
Ag2 0.01277 -0.00756 0.00673
Ag3 0.00014 0.00038 -0.00055
Ag4 0.00030 -0.00100 0.00049

Br9 moved by -0.00052 -0.00501 -0.01413; energy -152894.996027
O1 -0.00001 -0.00101 -0.00287
O2 -0.00241 -0.00692 0.00055
O3 0.00004 0.00012 -0.00038
O4 0.00010 -0.00050 0.00046
Al1 -0.00006 0.00285 -0.00044
Al2 -0.00002 -0.00214 -0.00043
Al3 0.00154 -0.00101 0.00060
Al4 -0.00276 0.00257 -0.00027
Cr1 0.00274 0.00200 -0.00022
Cr2 -0.00075 0.00010 0.00180
Cr3 0.00029 0.00143 -0.00048
Cr4 0.00013 -0.00147 0.00043
Ga1 -0.00045 0.00004 0.00197
Ga2 0.02901 -0.08443 -0.06331
Ga3 0.00153 -0.00109 -0.00287
Ga4 0.00142 0.00183 0.00055
Br1 0.00032 0.00104 0.00019
Br2 0.00002 0.00030 0.00045
Br3 -0.00113 -0.00251 -0.00106
Br4 0.00020 -0.00059 -0.00009
Br5 -0.00061 0.00134 -0.00197
Br6 0.00077 -0.00074 -0.00107
Br7 -0.00070 0.00041 -0.00047
Br8 0.00153 -0.00288 -0.00413
Br9 -0.02105 0.09667 0.09232
Br10 0.00084 -0.00577 -0.01066
Br11 -0.00011 -0.00033 -0.00001
Br12 0.00078 -0.00073 -0.00080
Br13 0.00197 -0.00266 0.00065
Br14 -0.00115 0.00123 -0.00163
Br15 0.00003 -0.00022 -0.00027
Br16 -0.00117 0.00027 -0.00038
Br17 -0.00004 0.00008 -0.00058
Br18 0.00236 -0.00024 -0.00109
Br19 -0.00125 0.00075 0.00069
Br20 -0.00085 0.00031 0.00016
Br21 -0.00049 0.00009 0.00039
Br22 -0.00095 -0.00089 0.00052
Br23 0.00050 -0.00023 -0.00024
Br24 0.00082 -0.00045 -0.00015
Br25 0.00044 -0.00104 -0.00003
Br26 -0.00042 -0.00147 0.00050
Br27 0.00014 -0.00069 -0.00036
Br28 0.00001 0.00023 -0.00028
Br29 0.00219 -0.00228 0.00016
Br30 0.00019 0.00027 0.00026
Br31 0.00032 0.00130 -0.00049
Br32 -0.00075 -0.00022 -0.00014
Ag1 -0.00026 0.00100 -0.00013
Ag2 -0.01240 0.00565 -0.00537
Ag3 -0.00039 0.00029 0.00011
Ag4 -0.00005 0.00032 -0.00007

Br10 moved by 0.01500 0.00003 0.00002; energy -152894.996581
O1 0.00005 -0.00138 -0.00240
O2 -0.00023 0.00610 -0.00423
O3 0.00001 -0.00014 0.00106
O4 0.00023 0.00042 -0.00046
Al1 -0.00022 0.00164 0.00100
Al2 0.00054 -0.00167 -0.00147
Al3 0.00132 -0.00139 -0.00087
Al4 -0.00174 0.00072 0.00041
Cr1 0.01963 0.01401 -0.00582
Cr2 -0.00076 -0.00032 0.00166
Cr3 -0.00001 0.00064 0.00089
Cr4 -0.00011 -0.00025 -0.00201
Ga1 -0.00026 0.00033 0.00248
Ga2 0.00676 0.00115 -0.00183
Ga3 -0.00021 -0.00150 0.00254
Ga4 0.00028 0.00238 -0.00014
Br1 0.00048 0.00069 0.00116
Br2 -0.00044 0.00088 -0.00056
Br3 0.00009 -0.00035 -0.00069
Br4 0.00013 -0.00056 -0.00014
Br5 0.00003 -0.00071 0.00015
Br6 0.00120 0.00064 -0.00012
Br7 0.00125 0.00177 0.00192
Br8 -0.00024 0.00045 0.00088
Br9 -0.00216 0.00027 0.00029
Br10 -0.04502 -0.02473 0.00659
Br11 0.00453 0.00008 -0.00232
Br12 0.00083 -0.00086 -0.00092
Br13 0.00129 0.00006 0.00023
Br14 0.00013 0.00040 -0.00022
Br15 -0.00003 -0.00007 -0.00049
Br16 -0.00120 0.00037 -0.00015
Br17 0.00029 0.00022 -0.00022
Br18 0.00054 0.00000 -0.00063
Br19 -0.00060 0.00021 -0.00028
Br20 0.00984 0.00419 -0.00017
Br21 -0.00063 0.00005 0.00073
Br22 0.00100 0.00288 -0.00198
Br23 0.00047 -0.00024 -0.00044
Br24 0.00098 -0.00064 -0.00006
Br25 0.00017 -0.00031 -0.00007
Br26 -0.00027 -0.00095 0.00015
Br27 -0.00008 -0.00053 -0.00023
Br28 -0.00004 0.00047 0.00008
Br29 0.00405 -0.00314 0.00640
Br30 -0.00182 -0.00328 0.00040
Br31 0.00022 0.00119 0.00015
Br32 -0.00085 -0.00025 -0.00021
Ag1 -0.00022 0.00113 -0.00071
Ag2 0.00036 -0.00115 0.00061
Ag3 -0.00008 0.00027 -0.00031
Ag4 0.00051 0.00078 0.00037

Br10 moved by -0.01500 -0.00003 -0.00002; energy -152894.996574
O1 -0.00014 -0.00176 -0.00212
O2 0.00045 -0.00285 0.00868
O3 0.00023 0.00036 0.00002
O4 -0.00046 -0.00067 -0.00060
Al1 -0.00025 0.00246 0.00197
Al2 -0.00007 -0.00243 -0.00152
Al3 0.00133 -0.00112 0.00020
Al4 -0.00092 0.00178 0.00026
Cr1 -0.01915 -0.01537 0.00257
Cr2 -0.00028 0.00069 0.00171
Cr3 0.00067 0.00220 -0.00023
Cr4 -0.00055 -0.00256 0.00132
Ga1 -0.00030 0.00013 0.00107
Ga2 -0.00627 -0.00153 -0.00212
Ga3 -0.00023 -0.00353 -0.00271
Ga4 0.00014 0.00260 0.00032
Br1 0.00003 0.00168 0.00047
Br2 0.00029 0.00054 0.00039
Br3 0.00023 -0.00054 -0.00088
Br4 0.00012 -0.00058 -0.00019
Br5 0.00012 -0.00071 0.00001
Br6 -0.00167 -0.00297 -0.00150
Br7 -0.00153 -0.00069 -0.00160
Br8 -0.00008 0.00043 0.00069
Br9 0.00062 0.00120 0.00128
Br10 0.04595 0.02612 -0.00595
Br11 -0.00456 -0.00069 0.00257
Br12 0.00070 -0.00062 -0.00071
Br13 0.00110 -0.00066 0.00036
Br14 0.00007 0.00025 -0.00014
Br15 -0.00019 -0.00041 0.00020
Br16 -0.00119 0.00023 -0.00044
Br17 0.00001 -0.00010 -0.00031
Br18 0.00052 -0.00014 -0.00078
Br19 -0.00150 0.00097 0.00077
Br20 -0.01121 -0.00380 0.00100
Br21 -0.00042 0.00008 0.00069
Br22 -0.00131 -0.00300 0.00254
Br23 0.00052 -0.00026 -0.00034
Br24 0.00113 -0.00054 -0.00044
Br25 -0.00017 -0.00041 0.00017
Br26 -0.00072 -0.00166 0.00027
Br27 0.00020 -0.00077 -0.00026
Br28 0.00004 0.00025 -0.00018
Br29 -0.00245 0.00370 -0.00611
Br30 0.00170 0.00460 0.00010
Br31 0.00074 0.00142 -0.00055
Br32 -0.00072 -0.00034 -0.00001
Ag1 -0.00027 0.00091 -0.00045
Ag2 0.00012 -0.00088 0.00056
Ag3 -0.00017 0.00040 -0.00012
Ag4 -0.00026 -0.00144 0.00005

Br10 moved by 0.00153 0.01492 0.00000; energy -152894.996367
O1 0.00021 -0.00119 -0.00262
O2 0.00624 0.00856 -0.00934
O3 0.00017 -0.00028 0.00092
O4 0.00058 0.00108 -0.00037
Al1 -0.00052 0.00130 0.00057
Al2 0.00067 -0.00187 -0.00152
Al3 0.00094 -0.00076 -0.00069
Al4 -0.00174 -0.00028 0.00013
Cr1 0.01557 0.03315 -0.01097
Cr2 -0.00066 -0.00056 0.00152
Cr3 0.00020 -0.00030 0.00113
Cr4 -0.00111 0.00015 -0.00153
Ga1 -0.00012 0.00012 0.00239
Ga2 -0.00051 0.01173 -0.02404
Ga3 -0.00017 -0.00217 0.00375
Ga4 -0.00016 0.00253 0.00028
Br1 0.00012 0.00095 0.00073
Br2 -0.00055 0.00106 -0.00075
Br3 0.00011 -0.00020 -0.00063
Br4 -0.00015 -0.00030 -0.00004
Br5 0.00017 -0.00075 0.00007
Br6 0.00161 0.00116 -0.00005
Br7 0.00186 0.00166 0.00286
Br8 -0.00043 0.00057 0.00100
Br9 -0.00202 0.00177 0.00668
Br10 -0.02882 -0.07088 0.03859
Br11 0.00174 -0.00148 -0.00032
Br12 0.00072 -0.00064 -0.00088
Br13 0.00120 0.00039 0.00021
Br14 -0.00010 0.00049 -0.00016
Br15 0.00007 0.00287 -0.00181
Br16 -0.00096 0.00016 -0.00028
Br17 0.00039 0.00025 -0.00035
Br18 0.00057 -0.00002 -0.00053
Br19 -0.00045 0.00019 -0.00056
Br20 0.00218 -0.00055 0.00060
Br21 -0.00064 0.00014 0.00059
Br22 0.00322 0.00379 -0.00280
Br23 0.00033 -0.00019 -0.00046
Br24 0.00113 -0.00067 -0.00033
Br25 0.00012 0.00013 0.00001
Br26 -0.00010 -0.00062 0.00017
Br27 -0.00015 -0.00050 -0.00017
Br28 0.00009 0.00022 -0.00001
Br29 -0.00008 -0.00106 -0.00113
Br30 -0.00134 0.01079 -0.00019
Br31 0.00033 0.00099 -0.00004
Br32 -0.00092 -0.00016 -0.00022
Ag1 -0.00021 0.00094 -0.00024
Ag2 0.00101 -0.00179 0.00046
Ag3 -0.00013 0.00031 -0.00030
Ag4 0.00053 -0.00025 0.00072

Br10 moved by -0.00153 -0.01492 0.00000; energy -152894.996346
O1 -0.00030 -0.00195 -0.00191
O2 -0.00616 -0.00536 0.01394
O3 0.00006 0.00049 0.00017
O4 -0.00081 -0.00132 -0.00069
Al1 0.00005 0.00279 0.00240
Al2 -0.00019 -0.00222 -0.00146
Al3 0.00171 -0.00174 0.00001
Al4 -0.00091 0.00277 0.00053
Cr1 -0.01640 -0.03623 0.00814
Cr2 -0.00037 0.00093 0.00185
Cr3 0.00047 0.00312 -0.00046
Cr4 0.00045 -0.00291 0.00085
Ga1 -0.00044 0.00035 0.00116
Ga2 0.00108 -0.01191 0.02040
Ga3 -0.00030 -0.00286 -0.00393
Ga4 0.00058 0.00245 -0.00009
Br1 0.00039 0.00140 0.00090
Br2 0.00040 0.00037 0.00058
Br3 0.00022 -0.00068 -0.00094
Br4 0.00039 -0.00084 -0.00028
Br5 -0.00001 -0.00067 0.00009
Br6 -0.00206 -0.00349 -0.00157
Br7 -0.00211 -0.00056 -0.00254
Br8 0.00011 0.00031 0.00056
Br9 0.00048 -0.00032 -0.00506
Br10 0.03092 0.07389 -0.03880
Br11 -0.00194 0.00082 0.00070
Br12 0.00082 -0.00084 -0.00074
Br13 0.00119 -0.00099 0.00039
Br14 0.00030 0.00017 -0.00021
Br15 -0.00029 -0.00321 0.00146
Br16 -0.00142 0.00044 -0.00031
Br17 -0.00008 -0.00013 -0.00018
Br18 0.00049 -0.00012 -0.00088
Br19 -0.00166 0.00100 0.00105
Br20 -0.00310 0.00114 0.00017
Br21 -0.00042 -0.00001 0.00083
Br22 -0.00359 -0.00394 0.00340
Br23 0.00066 -0.00032 -0.00032
Br24 0.00097 -0.00052 -0.00017
Br25 -0.00012 -0.00084 0.00008
Br26 -0.00088 -0.00199 0.00025
Br27 0.00026 -0.00080 -0.00032
Br28 -0.00009 0.00050 -0.00008
Br29 0.00164 0.00168 0.00131
Br30 0.00124 -0.00985 0.00071
Br31 0.00063 0.00162 -0.00036
Br32 -0.00066 -0.00043 0.00000
Ag1 -0.00028 0.00110 -0.00092
Ag2 -0.00053 -0.00024 0.00070
Ag3 -0.00012 0.00035 -0.00013
Ag4 -0.00028 -0.00044 -0.00029

Br10 moved by 0.00052 0.00501 0.01413; energy -152894.996184
O1 -0.00027 -0.00193 -0.00143
O2 -0.01193 -0.01671 0.00965
O3 0.00028 0.00024 0.00173
O4 -0.00012 0.00009 -0.00113
Al1 -0.00026 0.00162 0.00245
Al2 0.00104 -0.00271 -0.00345
Al3 0.00098 -0.00167 -0.00146
Al4 -0.00118 0.00093 0.00096
Cr1 0.00043 0.00058 0.01307
Cr2 0.00002 0.00049 0.00140
Cr3 0.00029 0.00108 0.00075
Cr4 -0.00172 -0.00146 -0.00104
Ga1 -0.00027 0.00047 0.00096
Ga2 0.00907 -0.00766 0.06920
Ga3 0.00232 0.00125 0.00047
Ga4 0.00003 0.00273 -0.00125
Br1 0.00068 0.00158 0.00220
Br2 -0.00007 0.00005 -0.00008
Br3 0.00032 -0.00026 -0.00091
Br4 0.00000 -0.00046 -0.00018
Br5 0.00022 -0.00089 0.00048
Br6 0.00091 0.00001 -0.00067
Br7 0.00358 0.00428 0.00275
Br8 -0.00104 0.00103 0.00168
Br9 -0.00265 0.00469 0.01235
Br10 -0.00415 0.01267 -0.10941
Br11 -0.00201 -0.00069 0.00111
Br12 0.00076 -0.00072 -0.00069
Br13 0.00105 0.00013 0.00012
Br14 -0.00004 0.00044 -0.00027
Br15 -0.00037 -0.00073 0.00014
Br16 -0.00102 0.00033 -0.00022
Br17 0.00019 -0.00004 0.00018
Br18 0.00021 0.00020 -0.00086
Br19 -0.00105 0.00005 0.00005
Br20 0.00021 -0.00034 -0.00046
Br21 -0.00052 0.00009 0.00114
Br22 0.00055 0.00079 -0.00363
Br23 0.00039 -0.00019 -0.00049
Br24 0.00096 -0.00062 0.00016
Br25 0.00015 -0.00043 -0.00021
Br26 -0.00044 -0.00116 -0.00003
Br27 0.00001 -0.00066 -0.00018
Br28 -0.00004 0.00058 0.00024
Br29 0.00383 -0.00330 0.00542
Br30 -0.00134 0.00499 -0.00160
Br31 0.00079 0.00137 0.00013
Br32 -0.00072 -0.00040 0.00003
Ag1 -0.00022 0.00106 -0.00111
Ag2 0.00165 -0.00213 0.00122
Ag3 0.00002 0.00032 -0.00065
Ag4 0.00050 0.00102 0.00136

Br10 moved by -0.00052 -0.00501 -0.01413; energy -152894.996199
O1 0.00017 -0.00121 -0.00309
O2 0.01202 0.01979 -0.00508
O3 -0.00006 -0.00002 -0.00064
O4 -0.00011 -0.00034 0.00006
Al1 -0.00022 0.00247 0.00054
Al2 -0.00056 -0.00138 0.00047
Al3 0.00166 -0.00083 0.00078
Al4 -0.00148 0.00156 -0.00029
Cr1 0.00056 -0.00104 -0.01659
Cr2 -0.00105 -0.00012 0.00197
Cr3 0.00038 0.00176 -0.00009
Cr4 0.00108 -0.00133 0.00034
Ga1 -0.00030 -0.00001 0.00257
Ga2 -0.00799 0.00583 -0.06789
Ga3 -0.00275 -0.00626 -0.00062
Ga4 0.00039 0.00226 0.00143
Br1 -0.00019 0.00078 -0.00058
Br2 -0.00009 0.00137 -0.00010
Br3 0.00001 -0.00063 -0.00067
Br4 0.00025 -0.00068 -0.00015
Br5 -0.00006 -0.00053 -0.00032
Br6 -0.00139 -0.00237 -0.00097
Br7 -0.00395 -0.00330 -0.00248
Br8 0.00071 -0.00014 -0.00011
Br9 0.00107 -0.00308 -0.01042
Br10 0.00394 -0.01074 0.10458
Br11 0.00184 0.00006 -0.00074
Br12 0.00078 -0.00076 -0.00093
Br13 0.00134 -0.00073 0.00047
Br14 0.00025 0.00022 -0.00010
Br15 0.00015 0.00025 -0.00042
Br16 -0.00137 0.00027 -0.00038
Br17 0.00011 0.00016 -0.00070
Br18 0.00084 -0.00033 -0.00055
Br19 -0.00105 0.00113 0.00044
Br20 -0.00111 0.00091 0.00123
Br21 -0.00054 0.00004 0.00028
Br22 -0.00085 -0.00085 0.00416
Br23 0.00060 -0.00031 -0.00029
Br24 0.00115 -0.00056 -0.00066
Br25 -0.00015 -0.00029 0.00030
Br26 -0.00054 -0.00145 0.00044
Br27 0.00010 -0.00064 -0.00031
Br28 0.00004 0.00014 -0.00034
Br29 -0.00222 0.00384 -0.00514
Br30 0.00121 -0.00369 0.00213
Br31 0.00016 0.00125 -0.00053
Br32 -0.00085 -0.00019 -0.00025
Ag1 -0.00026 0.00097 -0.00005
Ag2 -0.00116 0.00009 -0.00004
Ag3 -0.00027 0.00035 0.00022
Ag4 -0.00025 -0.00169 -0.00093

Br11 moved by 0.01500 0.00003 0.00002; energy -152894.996299
O1 -0.00014 -0.00220 -0.00225
O2 0.00074 0.00213 0.00339
O3 -0.00029 -0.00211 -0.00365
O4 -0.00054 -0.00053 -0.00073
Al1 0.00041 0.00227 0.00197
Al2 0.00137 -0.00262 0.00106
Al3 0.00502 -0.00175 0.00132
Al4 -0.00114 0.00166 0.00038
Cr1 -0.00105 -0.00120 -0.00394
Cr2 -0.00151 0.00113 0.00180
Cr3 0.00097 0.00203 0.00108
Cr4 0.05290 -0.03230 -0.00692
Ga1 -0.00123 0.00140 0.00220
Ga2 0.00016 -0.00112 -0.00146
Ga3 -0.00031 -0.00223 -0.00086
Ga4 0.00024 0.00289 -0.00002
Br1 0.00944 0.00148 -0.00359
Br2 0.00002 0.00058 0.00018
Br3 0.00017 -0.00059 -0.00095
Br4 0.00017 -0.00065 -0.00025
Br5 0.00016 -0.00076 0.00010
Br6 -0.00073 -0.00190 -0.00174
Br7 0.00310 -0.00217 0.00070
Br8 0.00001 0.00037 0.00021
Br9 -0.00080 0.00086 0.00079
Br10 0.00459 0.00160 -0.00251
Br11 -0.08317 0.04179 -0.00296
Br12 0.00265 -0.00213 0.00095
Br13 0.00116 -0.00036 0.00031
Br14 0.00048 0.00082 0.00014
Br15 -0.00009 -0.00044 -0.00022
Br16 -0.00140 0.00452 0.00180
Br17 0.00011 -0.00022 -0.00026
Br18 0.00029 0.00004 -0.00082
Br19 -0.00110 0.00060 0.00042
Br20 0.00542 -0.00294 0.00442
Br21 -0.00033 0.00062 0.00056
Br22 -0.00008 0.00006 0.00054
Br23 0.00052 -0.00146 -0.00102
Br24 0.00106 -0.00068 -0.00021
Br25 0.00005 -0.00054 0.00004
Br26 -0.00064 -0.00150 0.00020
Br27 0.00045 -0.00123 -0.00025
Br28 -0.00039 0.00038 -0.00032
Br29 0.00087 0.00049 0.00021
Br30 0.00042 0.00026 0.00086
Br31 -0.00128 0.00047 -0.00105
Br32 -0.00048 -0.00049 -0.00014
Ag1 0.00347 -0.00353 0.01016
Ag2 0.00030 -0.00104 0.00056
Ag3 -0.00005 0.00057 -0.00006
Ag4 0.00005 -0.00032 -0.00016

Br11 moved by -0.01500 -0.00003 -0.00002; energy -152894.996318
O1 0.00004 -0.00095 -0.00227
O2 -0.00062 0.00103 0.00114
O3 0.00044 0.00235 0.00466
O4 0.00030 0.00027 -0.00035
Al1 -0.00088 0.00182 0.00103
Al2 -0.00085 -0.00152 -0.00403
Al3 -0.00234 -0.00077 -0.00198
Al4 -0.00151 0.00085 0.00030
Cr1 0.00202 0.00080 0.00057
Cr2 0.00045 -0.00075 0.00156
Cr3 -0.00030 0.00082 -0.00042
Cr4 -0.05067 0.02719 0.00586
Ga1 0.00067 -0.00094 0.00133
Ga2 0.00039 0.00064 -0.00208
Ga3 -0.00012 -0.00275 0.00067
Ga4 0.00018 0.00211 0.00019
Br1 -0.00858 0.00092 0.00508
Br2 -0.00018 0.00084 -0.00034
Br3 0.00016 -0.00030 -0.00062
Br4 0.00008 -0.00049 -0.00007
Br5 -0.00001 -0.00066 0.00007
Br6 0.00022 -0.00051 0.00007
Br7 -0.00322 0.00315 -0.00036
Br8 -0.00034 0.00052 0.00136
Br9 -0.00074 0.00062 0.00084
Br10 -0.00450 -0.00116 0.00289
Br11 0.07972 -0.04000 0.00390
Br12 -0.00115 0.00069 -0.00260
Br13 0.00123 -0.00024 0.00029
Br14 -0.00026 -0.00015 -0.00049
Br15 -0.00014 -0.00002 -0.00006
Br16 -0.00098 -0.00391 -0.00240
Br17 0.00019 0.00033 -0.00027
Br18 0.00077 -0.00017 -0.00060
Br19 -0.00100 0.00058 0.00007
Br20 -0.00625 0.00340 -0.00350
Br21 -0.00078 -0.00048 0.00090
Br22 -0.00023 -0.00015 0.00000
Br23 0.00049 0.00092 0.00023
Br24 0.00104 -0.00051 -0.00028
Br25 -0.00004 -0.00019 0.00005
Br26 -0.00035 -0.00112 0.00022
Br27 -0.00033 -0.00008 -0.00024
Br28 0.00039 0.00034 0.00022
Br29 0.00070 0.00011 0.00001
Br30 -0.00054 0.00101 -0.00036
Br31 0.00216 0.00220 0.00064
Br32 -0.00109 -0.00010 -0.00008
Ag1 -0.00382 0.00560 -0.01158
Ag2 0.00019 -0.00100 0.00061
Ag3 -0.00021 0.00010 -0.00037
Ag4 0.00019 -0.00034 0.00059

Br11 moved by 0.00153 0.01492 0.00000; energy -152894.996573
O1 0.00008 -0.00104 -0.00243
O2 -0.00037 0.00117 0.00172
O3 -0.00347 0.00119 0.00458
O4 0.00010 0.00010 -0.00043
Al1 -0.00064 0.00212 0.00117
Al2 0.00006 0.00023 -0.00280
Al3 0.00103 -0.00185 -0.00227
Al4 -0.00134 0.00092 0.00051
Cr1 0.00117 0.00067 -0.00003
Cr2 0.00060 -0.00042 0.00171
Cr3 0.00016 0.00108 -0.00025
Cr4 -0.02370 0.02723 0.00456
Ga1 0.00028 -0.00073 0.00154
Ga2 0.00039 0.00029 -0.00224
Ga3 -0.00007 -0.00261 0.00030
Ga4 0.00020 0.00190 0.00025
Br1 0.00401 -0.00062 0.00002
Br2 -0.00016 0.00080 -0.00024
Br3 0.00011 -0.00037 -0.00060
Br4 0.00007 -0.00053 -0.00006
Br5 0.00000 -0.00056 0.00004
Br6 -0.00037 0.00014 0.00128
Br7 -0.00283 0.00057 -0.00032
Br8 -0.00019 0.00012 0.00097
Br9 -0.00076 0.00066 0.00085
Br10 0.00098 -0.00081 -0.00014
Br11 0.03171 -0.04915 -0.00574
Br12 -0.00055 -0.00018 -0.00178
Br13 0.00121 -0.00020 0.00029
Br14 0.00064 0.00090 0.00037
Br15 -0.00004 -0.00010 -0.00009
Br16 -0.00007 0.00228 0.00153
Br17 0.00024 0.00042 -0.00037
Br18 0.00063 -0.00021 -0.00060
Br19 -0.00106 0.00061 0.00017
Br20 -0.00245 0.00052 -0.00115
Br21 0.00066 -0.00064 -0.00047
Br22 -0.00021 -0.00023 0.00014
Br23 -0.00042 0.00553 0.00003
Br24 0.00103 -0.00048 -0.00025
Br25 -0.00005 -0.00022 0.00001
Br26 -0.00038 -0.00118 0.00018
Br27 -0.00046 -0.00021 -0.00025
Br28 -0.00005 0.00067 0.00028
Br29 0.00077 0.00015 0.00018
Br30 -0.00038 0.00059 -0.00009
Br31 -0.00363 0.01181 0.00051
Br32 -0.00101 -0.00010 -0.00008
Ag1 -0.00184 0.00105 -0.00118
Ag2 0.00022 -0.00092 0.00042
Ag3 -0.00003 -0.00001 -0.00024
Ag4 0.00018 -0.00036 0.00049

Br11 moved by -0.00153 -0.01492 0.00000; energy -152894.996581
O1 -0.00017 -0.00211 -0.00209
O2 0.00048 0.00201 0.00278
O3 0.00372 -0.00096 -0.00357
O4 -0.00034 -0.00036 -0.00063
Al1 0.00016 0.00198 0.00182
Al2 0.00043 -0.00434 -0.00019
Al3 0.00164 -0.00068 0.00159
Al4 -0.00131 0.00158 0.00016
Cr1 -0.00018 -0.00108 -0.00332
Cr2 -0.00162 0.00081 0.00165
Cr3 0.00051 0.00177 0.00091
Cr4 0.02405 -0.03050 -0.00531
Ga1 -0.00084 0.00120 0.00200
Ga2 0.00018 -0.00076 -0.00129
Ga3 -0.00035 -0.00238 -0.00048
Ga4 0.00022 0.00309 -0.00007
Br1 -0.00351 0.00300 0.00161
Br2 0.00000 0.00062 0.00007
Br3 0.00021 -0.00051 -0.00097
Br4 0.00018 -0.00061 -0.00026
Br5 0.00016 -0.00085 0.00013
Br6 -0.00015 -0.00251 -0.00289
Br7 0.00264 0.00051 0.00065
Br8 -0.00013 0.00076 0.00061
Br9 -0.00078 0.00082 0.00077
Br10 -0.00071 0.00129 0.00038
Br11 -0.03321 0.04915 0.00600
Br12 0.00207 -0.00129 0.00015
Br13 0.00118 -0.00040 0.00031
Br14 -0.00041 -0.00022 -0.00072
Br15 -0.00019 -0.00036 -0.00019
Br16 -0.00233 -0.00165 -0.00215
Br17 0.00006 -0.00030 -0.00015
Br18 0.00042 0.00007 -0.00082
Br19 -0.00104 0.00058 0.00032
Br20 0.00148 0.00004 0.00193
Br21 -0.00172 0.00077 0.00191
Br22 -0.00010 0.00014 0.00040
Br23 0.00138 -0.00580 -0.00083
Br24 0.00108 -0.00071 -0.00025
Br25 0.00006 -0.00050 0.00008
Br26 -0.00061 -0.00144 0.00024
Br27 0.00057 -0.00108 -0.00025
Br28 0.00004 0.00005 -0.00038
Br29 0.00080 0.00044 0.00003
Br30 0.00026 0.00069 0.00058
Br31 0.00475 -0.00962 -0.00091
Br32 -0.00057 -0.00050 -0.00013
Ag1 0.00144 0.00090 0.00024
Ag2 0.00026 -0.00112 0.00075
Ag3 -0.00022 0.00068 -0.00019
Ag4 0.00007 -0.00030 -0.00006

Br11 moved by 0.00052 0.00501 0.01413; energy -152894.996337
O1 -0.00004 -0.00148 -0.00253
O2 0.00021 0.00121 0.00275
O3 -0.00788 0.00607 0.00352
O4 0.00014 0.00016 -0.00022
Al1 -0.00101 0.00180 0.00032
Al2 0.00194 -0.00134 -0.00133
Al3 0.00229 -0.00335 0.00060
Al4 -0.00136 0.00111 -0.00009
Cr1 -0.00058 0.00175 -0.00016
Cr2 -0.00014 -0.00006 0.00191
Cr3 0.00041 0.00068 0.00034
Cr4 -0.01544 0.01430 0.01809
Ga1 -0.00031 0.00016 0.00179
Ga2 0.00028 -0.00037 -0.00262
Ga3 -0.00007 -0.00229 -0.00065
Ga4 0.00019 0.00220 0.00032
Br1 -0.00222 0.00078 0.00043
Br2 -0.00006 0.00065 0.00003
Br3 0.00009 -0.00021 -0.00031
Br4 0.00002 -0.00052 -0.00026
Br5 0.00005 -0.00059 0.00003
Br6 -0.00047 0.00170 0.00323
Br7 -0.00101 0.00036 -0.00202
Br8 -0.00053 0.00044 0.00090
Br9 -0.00082 0.00088 0.00096
Br10 -0.00190 -0.00037 0.00114
Br11 0.00799 -0.02228 -0.07443
Br12 -0.00032 0.00027 0.00001
Br13 0.00121 -0.00022 0.00047
Br14 0.00058 0.00102 0.00054
Br15 -0.00013 -0.00017 -0.00023
Br16 0.00047 0.00675 0.00324
Br17 0.00022 0.00024 -0.00039
Br18 0.00061 -0.00010 -0.00040
Br19 -0.00114 0.00063 0.00035
Br20 0.00602 -0.00388 0.00173
Br21 -0.00280 -0.00025 0.00476
Br22 -0.00034 -0.00031 0.00048
Br23 0.00012 0.00116 -0.00079
Br24 0.00108 -0.00055 -0.00027
Br25 0.00005 -0.00043 0.00019
Br26 -0.00044 -0.00120 0.00026
Br27 -0.00012 -0.00050 -0.00030
Br28 -0.00028 0.00088 -0.00007
Br29 0.00082 0.00030 0.00011
Br30 0.00043 0.00024 0.00000
Br31 -0.00087 0.00463 -0.00168
Br32 -0.00094 -0.00014 -0.00012
Ag1 0.01563 -0.00866 0.04014
Ag2 0.00028 -0.00106 0.00022
Ag3 0.00001 0.00015 -0.00010
Ag4 0.00006 -0.00017 0.00010

Br11 moved by -0.00052 -0.00501 -0.01413; energy -152894.996324
O1 -0.00006 -0.00169 -0.00200
O2 -0.00010 0.00195 0.00177
O3 0.00829 -0.00600 -0.00264
O4 -0.00038 -0.00042 -0.00085
Al1 0.00053 0.00229 0.00265
Al2 -0.00143 -0.00281 -0.00166
Al3 0.00039 0.00081 -0.00128
Al4 -0.00129 0.00139 0.00076
Cr1 0.00155 -0.00213 -0.00317
Cr2 -0.00088 0.00044 0.00147
Cr3 0.00027 0.00215 0.00032
Cr4 0.01488 -0.01708 -0.01861
Ga1 -0.00026 0.00037 0.00180
Ga2 0.00029 -0.00011 -0.00093
Ga3 -0.00036 -0.00269 0.00045
Ga4 0.00023 0.00281 -0.00014
Br1 0.00271 0.00161 0.00123
Br2 -0.00009 0.00077 -0.00019
Br3 0.00023 -0.00067 -0.00124
Br4 0.00022 -0.00062 -0.00007
Br5 0.00010 -0.00083 0.00014
Br6 -0.00008 -0.00396 -0.00471
Br7 0.00077 0.00072 0.00236
Br8 0.00020 0.00046 0.00067
Br9 -0.00072 0.00060 0.00067
Br10 0.00214 0.00082 -0.00088
Br11 -0.00747 0.02117 0.07729
Br12 0.00189 -0.00180 -0.00165
Br13 0.00117 -0.00038 0.00013
Br14 -0.00036 -0.00033 -0.00089
Br15 -0.00010 -0.00030 -0.00007
Br16 -0.00293 -0.00628 -0.00392
Br17 0.00007 -0.00012 -0.00014
Br18 0.00044 -0.00003 -0.00101
Br19 -0.00097 0.00056 0.00015
Br20 -0.00690 0.00436 -0.00092
Br21 0.00180 0.00042 -0.00343
Br22 0.00002 0.00022 0.00006
Br23 0.00087 -0.00167 0.00000
Br24 0.00103 -0.00064 -0.00023
Br25 -0.00005 -0.00029 -0.00009
Br26 -0.00054 -0.00142 0.00016
Br27 0.00024 -0.00080 -0.00020
Br28 0.00027 -0.00015 -0.00002
Br29 0.00075 0.00029 0.00011
Br30 -0.00054 0.00103 0.00050
Br31 0.00182 -0.00200 0.00130
Br32 -0.00062 -0.00047 -0.00010
Ag1 -0.01719 0.01139 -0.04385
Ag2 0.00021 -0.00098 0.00094
Ag3 -0.00026 0.00053 -0.00033
Ag4 0.00019 -0.00050 0.00032

Br13 moved by 0.01500 0.00003 0.00002; energy -152894.995809
O1 0.00029 -0.00137 -0.00217
O2 0.00006 0.00125 0.00208
O3 -0.00028 0.00004 0.00090
O4 0.01513 0.00567 0.00482
Al1 -0.00303 -0.00158 0.00515
Al2 0.00175 -0.00279 -0.00240
Al3 0.00133 -0.00099 -0.00058
Al4 0.11856 -0.03411 0.03416
Cr1 -0.00015 -0.00017 -0.00139
Cr2 -0.00107 0.00011 0.00172
Cr3 -0.00097 -0.00050 -0.00387
Cr4 -0.00005 -0.00126 -0.00044
Ga1 -0.00026 -0.00025 0.00169
Ga2 -0.00066 0.00106 -0.00076
Ga3 0.00002 -0.00300 -0.00047
Ga4 -0.00051 0.00269 -0.00004
Br1 0.00016 0.00124 0.00105
Br2 0.00061 0.00094 -0.00024
Br3 0.00322 -0.00099 -0.00084
Br4 0.00080 -0.00087 0.00001
Br5 0.00028 -0.00081 0.00022
Br6 0.00021 -0.00029 -0.00074
Br7 -0.00016 0.00058 0.00016
Br8 -0.00078 0.00036 0.00187
Br9 0.00058 -0.00114 0.00062
Br10 0.00022 0.00023 -0.00003
Br11 -0.00013 -0.00030 0.00019
Br12 0.00069 -0.00066 -0.00086
Br13 -0.14800 0.03381 -0.04549
Br14 -0.00008 0.00149 0.00125
Br15 -0.00011 0.00000 -0.00004
Br16 -0.00115 0.00025 -0.00026
Br17 0.00027 0.00012 -0.00024
Br18 0.00115 0.00088 -0.00155
Br19 -0.00124 0.00057 0.00034
Br20 -0.00044 0.00031 0.00033
Br21 -0.00068 0.00025 0.00042
Br22 0.00033 0.00032 0.00017
Br23 0.00081 -0.00023 0.00020
Br24 0.00142 -0.00076 -0.00035
Br25 0.00686 -0.00822 -0.00007
Br26 0.00258 -0.00242 0.00469
Br27 0.00012 -0.00066 -0.00020
Br28 -0.00001 0.00030 -0.00005
Br29 0.00146 -0.00048 0.00009
Br30 0.00027 0.00037 0.00016
Br31 0.00041 0.00120 -0.00010
Br32 -0.00082 -0.00022 -0.00009
Ag1 -0.00040 0.00102 -0.00063
Ag2 0.00288 0.00810 0.00182
Ag3 -0.00006 0.00036 -0.00024
Ag4 -0.00145 0.00054 0.00003

Br13 moved by -0.01500 -0.00003 -0.00002; energy -152894.995735
O1 -0.00039 -0.00178 -0.00235
O2 0.00005 0.00193 0.00242
O3 0.00051 0.00018 0.00018
O4 -0.01568 -0.00600 -0.00602
Al1 0.00252 0.00573 -0.00217
Al2 -0.00127 -0.00132 -0.00059
Al3 0.00132 -0.00152 -0.00009
Al4 -0.12856 0.03957 -0.03636
Cr1 0.00115 -0.00025 -0.00195
Cr2 0.00004 0.00027 0.00166
Cr3 0.00161 0.00336 0.00455
Cr4 -0.00060 -0.00155 -0.00023
Ga1 -0.00030 0.00072 0.00184
Ga2 0.00123 -0.00154 -0.00278
Ga3 -0.00043 -0.00200 0.00030
Ga4 0.00093 0.00230 0.00022
Br1 0.00036 0.00113 0.00059
Br2 -0.00077 0.00049 0.00007
Br3 -0.00277 0.00006 -0.00070
Br4 -0.00053 -0.00028 -0.00035
Br5 -0.00013 -0.00060 -0.00005
Br6 -0.00072 -0.00211 -0.00091
Br7 -0.00010 0.00052 0.00017
Br8 0.00045 0.00053 -0.00031
Br9 -0.00213 0.00264 0.00100
Br10 0.00003 0.00024 0.00029
Br11 -0.00006 -0.00034 0.00016
Br12 0.00084 -0.00082 -0.00077
Br13 0.15793 -0.03736 0.04908
Br14 0.00032 -0.00084 -0.00158
Br15 -0.00011 -0.00046 -0.00024
Br16 -0.00124 0.00035 -0.00033
Br17 0.00003 -0.00001 -0.00029
Br18 -0.00006 -0.00103 0.00014
Br19 -0.00086 0.00062 0.00015
Br20 -0.00054 0.00023 0.00045
Br21 -0.00037 -0.00011 0.00100
Br22 -0.00064 -0.00041 0.00036
Br23 0.00018 -0.00028 -0.00098
Br24 0.00069 -0.00042 -0.00015
Br25 -0.00693 0.00762 0.00018
Br26 -0.00356 -0.00018 -0.00431
Br27 -0.00001 -0.00064 -0.00029
Br28 0.00000 0.00042 -0.00005
Br29 0.00011 0.00108 0.00013
Br30 -0.00040 0.00091 0.00034
Br31 0.00055 0.00142 -0.00030
Br32 -0.00075 -0.00038 -0.00012
Ag1 -0.00009 0.00102 -0.00053
Ag2 -0.00233 -0.01025 -0.00069
Ag3 -0.00019 0.00031 -0.00019
Ag4 0.00171 -0.00122 0.00041

Br13 moved by 0.00153 0.01492 0.00000; energy -152894.996621
O1 -0.00015 -0.00173 -0.00192
O2 0.00065 0.00289 0.00254
O3 0.00025 0.00018 0.00031
O4 0.00566 -0.00236 0.00141
Al1 -0.00213 0.00287 0.00124
Al2 -0.00045 -0.00160 -0.00128
Al3 0.00142 -0.00144 0.00016
Al4 -0.02043 0.01866 -0.00568
Cr1 -0.00025 -0.00181 -0.00117
Cr2 -0.00081 0.00070 0.00149
Cr3 -0.00064 0.00418 -0.00118
Cr4 -0.00023 -0.00185 -0.00016
Ga1 -0.00042 0.00046 0.00135
Ga2 0.00073 -0.00264 -0.00365
Ga3 -0.00058 -0.00417 -0.00030
Ga4 0.00091 0.00223 -0.00023
Br1 0.00045 0.00128 0.00080
Br2 -0.00036 0.00124 0.00012
Br3 0.00019 -0.00075 -0.00108
Br4 0.00051 -0.00087 -0.00009
Br5 -0.00010 -0.00056 0.00003
Br6 -0.00018 -0.00141 -0.00045
Br7 -0.00029 0.00063 -0.00006
Br8 -0.00012 0.00072 -0.00033
Br9 -0.00281 0.00554 0.00156
Br10 0.00050 0.00089 0.00032
Br11 -0.00016 -0.00021 0.00023
Br12 0.00079 -0.00079 -0.00077
Br13 0.02115 -0.04171 0.00396
Br14 0.00423 0.00197 0.00608
Br15 -0.00004 -0.00036 -0.00005
Br16 -0.00124 0.00033 -0.00040
Br17 0.00003 -0.00001 -0.00013
Br18 0.00359 0.00120 -0.00164
Br19 -0.00116 0.00094 0.00039
Br20 -0.00079 0.00047 0.00039
Br21 -0.00037 -0.00011 0.00072
Br22 0.00105 0.00252 -0.00072
Br23 0.00072 -0.00051 -0.00021
Br24 0.00070 -0.00036 0.00001
Br25 -0.01000 0.00603 0.00060
Br26 -0.00356 -0.00269 -0.00276
Br27 0.00026 -0.00081 -0.00019
Br28 -0.00007 0.00047 -0.00015
Br29 0.00003 0.00154 0.00021
Br30 -0.00024 0.00084 0.00035
Br31 0.00052 0.00141 -0.00032
Br32 -0.00071 -0.00035 -0.00006
Ag1 -0.00021 0.00111 -0.00066
Ag2 0.00280 0.00924 0.00078
Ag3 -0.00009 0.00025 -0.00016
Ag4 0.00148 -0.00168 0.00072

Br13 moved by -0.00153 -0.01492 0.00000; energy -152894.996618
O1 0.00005 -0.00142 -0.00260
O2 -0.00054 0.00027 0.00197
O3 -0.00002 0.00004 0.00077
O4 -0.00581 0.00216 -0.00246
Al1 0.00161 0.00120 0.00180
Al2 0.00093 -0.00251 -0.00172
Al3 0.00123 -0.00106 -0.00084
Al4 0.01798 -0.01653 0.00641
Cr1 0.00123 0.00139 -0.00218
Cr2 -0.00022 -0.00033 0.00187
Cr3 0.00130 -0.00137 0.00180
Cr4 -0.00041 -0.00095 -0.00052
Ga1 -0.00014 0.00001 0.00218
Ga2 -0.00016 0.00218 0.00014
Ga3 0.00016 -0.00082 0.00012
Ga4 -0.00049 0.00277 0.00041
Br1 0.00007 0.00109 0.00084
Br2 0.00021 0.00019 -0.00029
Br3 0.00015 -0.00014 -0.00050
Br4 -0.00026 -0.00026 -0.00023
Br5 0.00025 -0.00085 0.00014
Br6 -0.00032 -0.00098 -0.00120
Br7 0.00002 0.00047 0.00038
Br8 -0.00020 0.00016 0.00192
Br9 0.00133 -0.00418 0.00007
Br10 -0.00024 -0.00042 -0.00006
Br11 -0.00003 -0.00043 0.00013
Br12 0.00075 -0.00068 -0.00086
Br13 -0.01855 0.04273 -0.00320
Br14 -0.00409 -0.00134 -0.00657
Br15 -0.00018 -0.00011 -0.00023
Br16 -0.00115 0.00028 -0.00019
Br17 0.00027 0.00013 -0.00040
Br18 -0.00260 -0.00137 0.00025
Br19 -0.00094 0.00024 0.00010
Br20 -0.00018 0.00007 0.00038
Br21 -0.00068 0.00024 0.00069
Br22 -0.00134 -0.00253 0.00121
Br23 0.00027 0.00001 -0.00057
Br24 0.00140 -0.00082 -0.00050
Br25 0.00988 -0.00671 -0.00048
Br26 0.00260 0.00005 0.00321
Br27 -0.00014 -0.00049 -0.00030
Br28 0.00007 0.00025 0.00006
Br29 0.00156 -0.00095 0.00000
Br30 0.00011 0.00044 0.00016
Br31 0.00044 0.00120 -0.00008
Br32 -0.00086 -0.00024 -0.00016
Ag1 -0.00027 0.00093 -0.00051
Ag2 -0.00266 -0.01243 0.00018
Ag3 -0.00017 0.00042 -0.00027
Ag4 -0.00123 0.00102 -0.00029

Br13 moved by 0.00052 0.00501 0.01413; energy -152894.996713
O1 0.00003 -0.00152 -0.00175
O2 0.00010 0.00190 0.00202
O3 0.00006 -0.00011 0.00099
O4 0.00462 0.00020 -0.00315
Al1 -0.00071 0.00162 0.00327
Al2 -0.00005 -0.00165 -0.00262
Al3 0.00134 -0.00104 -0.00059
Al4 0.02784 -0.00451 0.01835
Cr1 0.00045 -0.00062 -0.00153
Cr2 -0.00082 0.00032 0.00142
Cr3 -0.00230 0.00075 0.00010
Cr4 -0.00014 -0.00142 -0.00052
Ga1 -0.00042 0.00001 0.00112
Ga2 0.00050 -0.00082 -0.00187
Ga3 -0.00018 -0.00334 0.00044
Ga4 0.00043 0.00228 -0.00065
Br1 0.00040 0.00122 0.00113
Br2 -0.00023 0.00113 -0.00007
Br3 0.00118 -0.00074 -0.00078
Br4 0.00051 -0.00080 -0.00009
Br5 0.00007 -0.00069 0.00025
Br6 0.00007 -0.00083 -0.00114
Br7 -0.00018 0.00060 0.00011
Br8 0.00002 -0.00028 0.00203
Br9 -0.00112 0.00199 0.00084
Br10 0.00019 0.00037 0.00005
Br11 -0.00011 -0.00029 0.00037
Br12 0.00062 -0.00063 -0.00075
Br13 -0.03679 -0.00639 -0.02587
Br14 0.00344 0.00240 0.00486
Br15 0.00005 -0.00028 -0.00003
Br16 -0.00118 0.00021 -0.00024
Br17 0.00014 0.00015 0.00006
Br18 0.00074 0.00018 -0.00105
Br19 -0.00108 0.00073 0.00024
Br20 -0.00061 0.00033 0.00042
Br21 -0.00076 -0.00016 0.00150
Br22 0.00002 0.00015 0.00015
Br23 0.00081 -0.00032 -0.00018
Br24 0.00089 -0.00048 -0.00003
Br25 -0.00579 0.00422 -0.00151
Br26 0.00466 -0.00351 0.00474
Br27 0.00022 -0.00064 -0.00025
Br28 0.00000 0.00033 -0.00002
Br29 0.00051 0.00082 0.00006
Br30 -0.00017 0.00074 0.00026
Br31 0.00040 0.00126 -0.00008
Br32 -0.00075 -0.00026 -0.00003
Ag1 0.00005 0.00111 -0.00097
Ag2 0.00216 0.00703 0.00074
Ag3 -0.00015 0.00033 -0.00043
Ag4 0.00102 -0.00104 0.00070

Br13 moved by -0.00052 -0.00501 -0.01413; energy -152894.996708
O1 -0.00012 -0.00163 -0.00277
O2 0.00001 0.00128 0.00248
O3 0.00017 0.00033 0.00010
O4 -0.00481 -0.00042 0.00212
Al1 0.00019 0.00248 -0.00023
Al2 0.00054 -0.00245 -0.00039
Al3 0.00131 -0.00146 -0.00008
Al4 -0.03019 0.00706 -0.01718
Cr1 0.00054 0.00021 -0.00182
Cr2 -0.00020 0.00006 0.00194
Cr3 0.00298 0.00208 0.00052
Cr4 -0.00051 -0.00138 -0.00016
Ga1 -0.00014 0.00046 0.00240
Ga2 0.00006 0.00034 -0.00166
Ga3 -0.00024 -0.00166 -0.00061
Ga4 -0.00002 0.00271 0.00082
Br1 0.00012 0.00114 0.00052
Br2 0.00009 0.00030 -0.00010
Br3 -0.00082 -0.00016 -0.00080
Br4 -0.00026 -0.00034 -0.00023
Br5 0.00009 -0.00073 -0.00008
Br6 -0.00058 -0.00156 -0.00051
Br7 -0.00008 0.00051 0.00022
Br8 -0.00035 0.00114 -0.00042
Br9 -0.00042 -0.00050 0.00079
Br10 0.00006 0.00009 0.00021
Br11 -0.00008 -0.00035 -0.00001
Br12 0.00091 -0.00084 -0.00087
Br13 0.03900 0.00604 0.02596
Br14 -0.00330 -0.00180 -0.00532
Br15 -0.00027 -0.00019 -0.00024
Br16 -0.00121 0.00039 -0.00036
Br17 0.00016 -0.00003 -0.00058
Br18 0.00034 -0.00032 -0.00038
Br19 -0.00102 0.00045 0.00026
Br20 -0.00036 0.00021 0.00035
Br21 -0.00030 0.00029 -0.00006
Br22 -0.00033 -0.00025 0.00038
Br23 0.00018 -0.00018 -0.00059
Br24 0.00121 -0.00071 -0.00046
Br25 0.00579 -0.00495 0.00158
Br26 -0.00570 0.00095 -0.00437
Br27 -0.00011 -0.00066 -0.00024
Br28 0.00000 0.00039 -0.00008
Br29 0.00106 -0.00023 0.00016
Br30 0.00004 0.00054 0.00024
Br31 0.00056 0.00135 -0.00032
Br32 -0.00082 -0.00033 -0.00018
Ag1 -0.00054 0.00093 -0.00020
Ag2 -0.00175 -0.00933 0.00052
Ag3 -0.00011 0.00034 -0.00001
Ag4 -0.00078 0.00037 -0.00027

Br17 moved by 0.01500 0.00003 0.00002; energy -152894.996507
O1 0.00799 0.01253 0.00047
O2 -0.00003 0.00185 0.00269
O3 0.00047 0.00045 0.00057
O4 -0.00023 -0.00023 -0.00072
Al1 -0.00017 0.00202 0.00170
Al2 -0.00006 -0.00237 -0.00148
Al3 0.00019 -0.00154 -0.00056
Al4 -0.00129 0.00161 0.00036
Cr1 0.00111 -0.00074 -0.00179
Cr2 0.02046 0.01649 -0.00091
Cr3 0.00023 0.00149 0.00021
Cr4 -0.00046 -0.00217 -0.00006
Ga1 -0.00254 -0.00123 -0.00025
Ga2 0.00046 -0.00067 -0.00206
Ga3 -0.00019 -0.00262 -0.00054
Ga4 0.01394 0.01553 0.02085
Br1 0.00047 0.00152 0.00074
Br2 -0.00015 0.00075 0.00010
Br3 0.00012 -0.00041 -0.00083
Br4 -0.00029 -0.00095 -0.00090
Br5 0.00346 -0.00113 0.00624
Br6 -0.00020 -0.00123 -0.00087
Br7 -0.00015 0.00061 0.00020
Br8 -0.00009 0.00051 0.00076
Br9 -0.00080 0.00074 0.00101
Br10 0.00026 0.00045 0.00009
Br11 -0.00014 -0.00022 0.00023
Br12 0.00071 0.00013 -0.00028
Br13 0.00132 -0.00043 0.00033
Br14 0.00018 0.00026 -0.00035
Br15 0.00104 0.00306 -0.00062
Br16 -0.00071 0.00146 -0.00054
Br17 -0.05496 -0.04458 -0.01884
Br18 0.00052 -0.00003 -0.00081
Br19 -0.00094 0.00067 0.00042
Br20 -0.00065 0.00041 0.00045
Br21 -0.00044 0.00016 0.00070
Br22 -0.00022 -0.00004 0.00038
Br23 -0.00067 -0.00425 0.00112
Br24 0.00112 -0.00285 -0.00325
Br25 0.00003 -0.00052 0.00000
Br26 -0.00027 -0.00148 0.00065
Br27 0.00875 0.00219 -0.00394
Br28 0.00218 0.00098 -0.00143
Br29 0.00069 0.00051 0.00019
Br30 -0.00065 0.00067 0.00024
Br31 0.00204 0.00310 0.00048
Br32 -0.00033 -0.00027 0.00020
Ag1 -0.00014 0.00040 -0.00063
Ag2 0.00016 -0.00100 0.00072
Ag3 -0.00124 0.00070 -0.00021
Ag4 0.00009 -0.00028 -0.00022

Br17 moved by -0.01500 -0.00003 -0.00002; energy -152894.996500
O1 -0.00809 -0.01582 -0.00505
O2 0.00014 0.00132 0.00182
O3 -0.00023 -0.00022 0.00051
O4 -0.00002 -0.00003 -0.00035
Al1 -0.00031 0.00208 0.00130
Al2 0.00053 -0.00173 -0.00151
Al3 0.00242 -0.00099 -0.00009
Al4 -0.00135 0.00089 0.00029
Cr1 -0.00010 0.00033 -0.00155
Cr2 -0.02186 -0.01692 0.00470
Cr3 0.00044 0.00136 0.00044
Cr4 -0.00020 -0.00065 -0.00061
Ga1 0.00197 0.00166 0.00378
Ga2 0.00010 0.00020 -0.00147
Ga3 -0.00023 -0.00237 0.00035
Ga4 -0.01327 -0.01074 -0.02098
Br1 0.00006 0.00085 0.00090
Br2 0.00000 0.00067 -0.00026
Br3 0.00021 -0.00047 -0.00074
Br4 0.00054 -0.00017 0.00056
Br5 -0.00331 -0.00027 -0.00613
Br6 -0.00032 -0.00116 -0.00079
Br7 -0.00012 0.00050 0.00013
Br8 -0.00023 0.00037 0.00081
Br9 -0.00073 0.00074 0.00061
Br10 -0.00001 0.00001 0.00018
Br11 -0.00005 -0.00042 0.00013
Br12 0.00083 -0.00161 -0.00135
Br13 0.00107 -0.00017 0.00026
Br14 0.00003 0.00039 -0.00001
Br15 -0.00127 -0.00356 0.00034
Br16 -0.00168 -0.00084 -0.00006
Br17 0.05569 0.04585 0.01820
Br18 0.00053 -0.00011 -0.00061
Br19 -0.00117 0.00052 0.00008
Br20 -0.00033 0.00013 0.00033
Br21 -0.00061 -0.00002 0.00072
Br22 -0.00009 -0.00004 0.00015
Br23 0.00166 0.00377 -0.00192
Br24 0.00096 0.00169 0.00279
Br25 -0.00003 -0.00020 0.00010
Br26 -0.00071 -0.00115 -0.00020
Br27 -0.00895 -0.00359 0.00360
Br28 -0.00211 -0.00023 0.00128
Br29 0.00088 0.00008 0.00003
Br30 0.00051 0.00061 0.00024
Br31 -0.00103 -0.00042 -0.00086
Br32 -0.00124 -0.00031 -0.00041
Ag1 -0.00034 0.00163 -0.00053
Ag2 0.00032 -0.00104 0.00044
Ag3 0.00095 -0.00003 -0.00023
Ag4 0.00016 -0.00039 0.00064

Br17 moved by 0.00153 0.01492 0.00000; energy -152894.996154
O1 0.01449 0.01483 0.00157
O2 0.00003 0.00176 0.00248
O3 0.00060 0.00096 0.00061
O4 -0.00041 -0.00037 -0.00084
Al1 -0.00005 0.00193 0.00194
Al2 0.00009 -0.00281 -0.00149
Al3 0.00042 -0.00340 -0.00059
Al4 -0.00108 0.00143 -0.00047
Cr1 0.00070 -0.00057 -0.00180
Cr2 0.01828 0.03705 -0.00362
Cr3 0.00083 0.00277 0.00129
Cr4 -0.00066 -0.00292 0.00010
Ga1 -0.00299 -0.00168 -0.00114
Ga2 0.00020 -0.00051 -0.00149
Ga3 -0.00029 -0.00219 -0.00022
Ga4 0.01443 0.03055 0.03482
Br1 0.00062 0.00175 0.00068
Br2 -0.00001 0.00054 0.00003
Br3 0.00011 -0.00038 -0.00086
Br4 -0.00033 -0.00101 -0.00141
Br5 -0.00150 -0.00180 -0.00096
Br6 -0.00028 -0.00136 -0.00098
Br7 -0.00012 0.00044 0.00017
Br8 -0.00015 0.00063 0.00082
Br9 -0.00078 0.00079 0.00079
Br10 0.00030 0.00043 -0.00004
Br11 -0.00038 0.00008 0.00025
Br12 0.00071 0.00026 -0.00018
Br13 0.00127 -0.00039 0.00042
Br14 0.00021 0.00013 -0.00042
Br15 0.00289 0.00363 -0.00070
Br16 -0.00078 0.00296 -0.00103
Br17 -0.04915 -0.09707 -0.03115
Br18 0.00045 0.00005 -0.00090
Br19 -0.00108 0.00051 0.00025
Br20 -0.00054 0.00041 0.00054
Br21 -0.00053 0.00026 0.00065
Br22 -0.00016 -0.00007 0.00029
Br23 -0.00091 0.00900 -0.00409
Br24 0.00043 0.00045 0.00398
Br25 -0.00007 -0.00020 0.00026
Br26 -0.00095 -0.00154 0.00073
Br27 0.00140 -0.00215 -0.00046
Br28 0.00217 0.00105 -0.00107
Br29 0.00082 0.00040 0.00011
Br30 -0.00074 0.00209 0.00298
Br31 0.00261 0.00374 0.00042
Br32 0.00021 -0.00058 0.00037
Ag1 -0.00017 0.00008 -0.00071
Ag2 0.00023 -0.00108 0.00086
Ag3 -0.00042 0.00132 -0.00058
Ag4 0.00002 -0.00020 -0.00020

Br17 moved by -0.00153 -0.01492 0.00000; energy -152894.996136
O1 -0.01488 -0.01827 -0.00621
O2 0.00008 0.00142 0.00205
O3 -0.00037 -0.00073 0.00046
O4 0.00016 0.00011 -0.00024
Al1 -0.00043 0.00216 0.00106
Al2 0.00039 -0.00130 -0.00149
Al3 0.00220 0.00086 -0.00005
Al4 -0.00157 0.00107 0.00115
Cr1 0.00031 0.00015 -0.00155
Cr2 -0.02092 -0.03884 0.00805
Cr3 -0.00015 0.00005 -0.00061
Cr4 0.00000 0.00008 -0.00075
Ga1 0.00239 0.00210 0.00470
Ga2 0.00036 0.00004 -0.00206
Ga3 -0.00014 -0.00280 0.00002
Ga4 -0.01453 -0.02580 -0.03607
Br1 -0.00009 0.00062 0.00095
Br2 -0.00014 0.00088 -0.00020
Br3 0.00022 -0.00050 -0.00072
Br4 0.00060 -0.00008 0.00105
Br5 0.00173 0.00036 0.00120
Br6 -0.00023 -0.00103 -0.00068
Br7 -0.00015 0.00067 0.00017
Br8 -0.00017 0.00026 0.00075
Br9 -0.00076 0.00069 0.00084
Br10 -0.00005 0.00003 0.00031
Br11 0.00018 -0.00071 0.00011
Br12 0.00083 -0.00173 -0.00144
Br13 0.00112 -0.00021 0.00017
Br14 -0.00001 0.00053 0.00005
Br15 -0.00318 -0.00418 0.00043
Br16 -0.00159 -0.00226 0.00039
Br17 0.05168 0.10008 0.03093
Br18 0.00061 -0.00018 -0.00052
Br19 -0.00102 0.00067 0.00025
Br20 -0.00043 0.00013 0.00024
Br21 -0.00052 -0.00013 0.00077
Br22 -0.00015 -0.00002 0.00025
Br23 0.00196 -0.00983 0.00342
Br24 0.00169 -0.00160 -0.00449
Br25 0.00007 -0.00052 -0.00016
Br26 -0.00004 -0.00107 -0.00032
Br27 -0.00122 0.00090 -0.00006
Br28 -0.00213 -0.00034 0.00095
Br29 0.00075 0.00020 0.00011
Br30 0.00059 -0.00078 -0.00241
Br31 -0.00157 -0.00104 -0.00081
Br32 -0.00179 -0.00001 -0.00059
Ag1 -0.00032 0.00194 -0.00045
Ag2 0.00025 -0.00096 0.00031
Ag3 0.00014 -0.00065 0.00015
Ag4 0.00023 -0.00046 0.00061

Br17 moved by 0.00052 0.00501 0.01413; energy -152894.996097
O1 0.01446 0.01659 -0.00643
O2 -0.00011 0.00172 0.00358
O3 0.00018 0.00017 -0.00002
O4 0.00000 -0.00010 0.00043
Al1 -0.00030 0.00227 0.00067
Al2 0.00025 -0.00219 -0.00061
Al3 0.00070 -0.00170 0.00056
Al4 -0.00114 0.00020 -0.00163
Cr1 0.00091 -0.00034 -0.00208
Cr2 0.00439 0.00931 0.01435
Cr3 -0.00040 0.00268 -0.00049
Cr4 -0.00058 -0.00204 0.00002
Ga1 -0.00257 -0.00291 0.00394
Ga2 0.00004 -0.00018 -0.00297
Ga3 -0.00017 -0.00290 -0.00210
Ga4 0.01642 0.03200 0.05930
Br1 0.00035 0.00133 0.00045
Br2 -0.00004 0.00061 0.00044
Br3 0.00008 -0.00042 -0.00054
Br4 -0.00064 -0.00316 0.00294
Br5 0.00769 -0.00098 0.00777
Br6 -0.00034 -0.00144 -0.00055
Br7 -0.00008 0.00054 0.00022
Br8 -0.00005 0.00041 0.00062
Br9 -0.00071 0.00052 0.00121
Br10 0.00023 0.00022 0.00054
Br11 -0.00018 -0.00029 0.00012
Br12 0.00085 -0.00007 -0.00097
Br13 0.00124 -0.00021 0.00062
Br14 0.00040 0.00011 -0.00001
Br15 -0.00120 -0.00163 -0.00317
Br16 -0.00114 0.00028 -0.00033
Br17 -0.03304 -0.05933 -0.09296
Br18 0.00060 -0.00016 -0.00051
Br19 -0.00093 0.00100 0.00083
Br20 -0.00059 0.00040 0.00050
Br21 -0.00061 0.00018 0.00046
Br22 -0.00005 -0.00005 0.00086
Br23 0.00089 -0.00012 -0.00144
Br24 -0.00047 0.00575 0.00838
Br25 -0.00027 0.00054 0.00077
Br26 -0.00036 -0.00155 0.00176
Br27 -0.00362 -0.00146 -0.00046
Br28 -0.00021 -0.00020 0.00011
Br29 0.00103 0.00029 0.00040
Br30 -0.00118 0.00350 0.00499
Br31 0.00193 0.00288 -0.00013
Br32 -0.00026 -0.00005 -0.00032
Ag1 -0.00017 0.00076 -0.00030
Ag2 0.00003 -0.00084 0.00028
Ag3 -0.00122 0.00039 0.00163
Ag4 -0.00003 -0.00035 -0.00072

Br17 moved by -0.00052 -0.00501 -0.01413; energy -152894.996077
O1 -0.01472 -0.01993 0.00189
O2 0.00022 0.00146 0.00092
O3 0.00006 0.00006 0.00110
O4 -0.00025 -0.00017 -0.00151
Al1 -0.00018 0.00183 0.00233
Al2 0.00023 -0.00191 -0.00239
Al3 0.00193 -0.00081 -0.00123
Al4 -0.00151 0.00231 0.00229
Cr1 0.00010 -0.00007 -0.00125
Cr2 -0.00536 -0.00880 -0.01090
Cr3 0.00107 0.00017 0.00116
Cr4 -0.00007 -0.00077 -0.00069
Ga1 0.00199 0.00337 -0.00044
Ga2 0.00053 -0.00030 -0.00056
Ga3 -0.00025 -0.00209 0.00193
Ga4 -0.01798 -0.02982 -0.06364
Br1 0.00018 0.00104 0.00119
Br2 -0.00011 0.00080 -0.00061
Br3 0.00025 -0.00047 -0.00103
Br4 0.00085 0.00196 -0.00319
Br5 -0.00768 -0.00042 -0.00775
Br6 -0.00018 -0.00096 -0.00111
Br7 -0.00019 0.00056 0.00011
Br8 -0.00028 0.00047 0.00095
Br9 -0.00083 0.00096 0.00042
Br10 0.00003 0.00025 -0.00028
Br11 -0.00001 -0.00035 0.00024
Br12 0.00068 -0.00140 -0.00065
Br13 0.00115 -0.00040 -0.00002
Br14 -0.00019 0.00054 -0.00036
Br15 0.00100 0.00119 0.00291
Br16 -0.00124 0.00033 -0.00027
Br17 0.03550 0.06227 0.09700
Br18 0.00046 0.00002 -0.00091
Br19 -0.00118 0.00019 -0.00033
Br20 -0.00039 0.00015 0.00027
Br21 -0.00045 -0.00005 0.00096
Br22 -0.00026 -0.00004 -0.00032
Br23 0.00009 -0.00032 0.00064
Br24 0.00264 -0.00709 -0.00908
Br25 0.00028 -0.00126 -0.00067
Br26 -0.00061 -0.00108 -0.00131
Br27 0.00376 0.00015 -0.00007
Br28 0.00023 0.00092 -0.00022
Br29 0.00054 0.00030 -0.00018
Br30 0.00099 -0.00208 -0.00429
Br31 -0.00094 -0.00024 -0.00027
Br32 -0.00131 -0.00054 0.00011
Ag1 -0.00032 0.00128 -0.00087
Ag2 0.00046 -0.00119 0.00089
Ag3 0.00096 0.00028 -0.00207
Ag4 0.00028 -0.00032 0.00114

Br18 moved by 0.01500 0.00003 0.00002; energy -152894.996336
O1 -0.00010 -0.00186 -0.00204
O2 0.00004 0.00114 0.00203
O3 -0.00009 0.00031 0.00073
O4 -0.00398 -0.00171 0.00132
Al1 0.05144 -0.04197 0.03307
Al2 0.00081 -0.00294 -0.00215
Al3 0.00219 -0.00187 -0.00079
Al4 0.00121 0.00130 0.00101
Cr1 0.00023 -0.00017 -0.00142
Cr2 -0.00074 0.00037 0.00125
Cr3 0.00287 0.00243 -0.00096
Cr4 0.00004 -0.00155 -0.00013
Ga1 -0.00056 0.00084 0.00180
Ga2 -0.00014 0.00127 -0.00019
Ga3 -0.00084 -0.00194 -0.00010
Ga4 0.00017 0.00275 -0.00020
Br1 0.00016 0.00126 0.00084
Br2 0.00023 0.00054 0.00009
Br3 0.00817 -0.00839 -0.00034
Br4 -0.00007 -0.00046 0.00007
Br5 0.00014 -0.00080 0.00015
Br6 0.00293 -0.00327 0.00808
Br7 -0.00021 0.00058 0.00012
Br8 0.00214 0.00132 0.00277
Br9 0.00464 -0.00244 -0.00019
Br10 0.00014 0.00027 -0.00022
Br11 -0.00034 -0.00019 0.00024
Br12 0.00082 -0.00097 -0.00077
Br13 0.00180 0.00278 -0.00060
Br14 0.00034 0.00150 -0.00304
Br15 -0.00021 -0.00033 -0.00009
Br16 -0.00135 0.00047 -0.00059
Br17 0.00014 -0.00002 -0.00016
Br18 -0.07825 0.05049 -0.03180
Br19 -0.00066 0.00023 0.00012
Br20 -0.00041 0.00027 0.00018
Br21 -0.00100 0.00049 0.00077
Br22 -0.00007 -0.00006 0.00018
Br23 0.00050 -0.00034 -0.00011
Br24 0.00104 -0.00065 -0.00020
Br25 -0.00024 -0.00045 0.00002
Br26 -0.00088 -0.00173 0.00027
Br27 0.00014 -0.00073 -0.00022
Br28 -0.00032 0.00019 0.00059
Br29 0.00159 0.00000 0.00011
Br30 0.00002 0.00056 0.00026
Br31 0.00042 0.00139 -0.00015
Br32 -0.00059 -0.00049 -0.00006
Ag1 -0.00009 0.00105 -0.00042
Ag2 0.00685 0.00117 -0.00895
Ag3 -0.00028 0.00053 -0.00032
Ag4 0.00018 -0.00016 0.00017

Br18 moved by -0.01500 -0.00003 -0.00002; energy -152894.996317
O1 0.00001 -0.00129 -0.00247
O2 0.00007 0.00203 0.00247
O3 0.00031 -0.00008 0.00035
O4 0.00375 0.00135 -0.00228
Al1 -0.05319 0.04832 -0.03184
Al2 -0.00031 -0.00117 -0.00085
Al3 0.00046 -0.00064 0.00013
Al4 -0.00382 0.00123 -0.00033
Cr1 0.00076 -0.00025 -0.00192
Cr2 -0.00030 0.00002 0.00212
Cr3 -0.00222 0.00040 0.00158
Cr4 -0.00069 -0.00125 -0.00054
Ga1 -0.00001 -0.00037 0.00173
Ga2 0.00070 -0.00172 -0.00332
Ga3 0.00041 -0.00304 -0.00007
Ga4 0.00025 0.00224 0.00037
Br1 0.00036 0.00111 0.00081
Br2 -0.00038 0.00088 -0.00026
Br3 -0.00797 0.00766 -0.00123
Br4 0.00032 -0.00068 -0.00039
Br5 0.00002 -0.00062 0.00002
Br6 -0.00345 0.00090 -0.00982
Br7 -0.00006 0.00052 0.00021
Br8 -0.00239 -0.00040 -0.00114
Br9 -0.00603 0.00385 0.00181
Br10 0.00011 0.00019 0.00048
Br11 0.00015 -0.00045 0.00012
Br12 0.00072 -0.00051 -0.00086
Br13 0.00060 -0.00332 0.00118
Br14 -0.00011 -0.00084 0.00268
Br15 -0.00001 -0.00013 -0.00019
Br16 -0.00104 0.00013 0.00000
Br17 0.00016 0.00014 -0.00036
Br18 0.07983 -0.05317 0.03292
Br19 -0.00144 0.00094 0.00037
Br20 -0.00056 0.00027 0.00059
Br21 -0.00006 -0.00037 0.00064
Br22 -0.00024 -0.00003 0.00035
Br23 0.00050 -0.00017 -0.00067
Br24 0.00106 -0.00054 -0.00030
Br25 0.00025 -0.00028 0.00007
Br26 -0.00011 -0.00089 0.00015
Br27 -0.00002 -0.00058 -0.00027
Br28 0.00030 0.00055 -0.00070
Br29 -0.00001 0.00058 0.00010
Br30 -0.00015 0.00072 0.00024
Br31 0.00054 0.00123 -0.00025
Br32 -0.00098 -0.00010 -0.00015
Ag1 -0.00040 0.00099 -0.00075
Ag2 -0.00578 -0.00301 0.00930
Ag3 0.00003 0.00014 -0.00011
Ag4 0.00007 -0.00051 0.00026

Br18 moved by 0.00153 0.01492 0.00000; energy -152894.996423
O1 -0.00007 -0.00136 -0.00258
O2 0.00032 0.00202 0.00242
O3 0.00004 -0.00040 0.00010
O4 -0.00185 0.00844 -0.01281
Al1 -0.04299 0.05721 -0.03414
Al2 -0.00037 -0.00010 -0.00099
Al3 0.00103 -0.00104 0.00094
Al4 -0.00375 -0.00198 0.00067
Cr1 0.00056 -0.00055 -0.00174
Cr2 -0.00026 0.00002 0.00220
Cr3 0.00109 0.00344 0.00393
Cr4 -0.00041 -0.00116 -0.00041
Ga1 -0.00009 -0.00005 0.00175
Ga2 -0.00017 -0.00060 -0.00253
Ga3 0.00015 -0.00320 -0.00021
Ga4 0.00032 0.00209 0.00047
Br1 0.00031 0.00101 0.00087
Br2 -0.00026 0.00094 -0.00019
Br3 -0.00567 0.00154 -0.00104
Br4 0.00003 -0.00073 -0.00050
Br5 -0.00002 -0.00058 -0.00003
Br6 -0.00031 -0.00298 -0.00013
Br7 -0.00011 0.00053 0.00018
Br8 0.00018 -0.00003 0.00086
Br9 -0.00175 0.00124 0.00065
Br10 0.00019 0.00028 0.00036
Br11 -0.00002 -0.00045 0.00019
Br12 0.00071 -0.00066 -0.00087
Br13 0.00221 0.00120 0.00001
Br14 0.00067 -0.00032 -0.00057
Br15 -0.00014 -0.00017 -0.00013
Br16 -0.00103 0.00013 -0.00050
Br17 0.00019 0.00016 -0.00039
Br18 0.04507 -0.07123 0.05078
Br19 -0.00130 0.00115 0.00036
Br20 -0.00050 0.00026 0.00040
Br21 -0.00015 0.00139 0.00278
Br22 -0.00006 0.00014 0.00031
Br23 0.00026 -0.00035 -0.00092
Br24 0.00100 -0.00050 -0.00028
Br25 -0.00009 0.00036 0.00023
Br26 -0.00037 -0.00104 -0.00050
Br27 -0.00007 -0.00054 -0.00034
Br28 -0.00030 0.00231 -0.00270
Br29 0.00115 0.00079 0.00038
Br30 -0.00011 0.00078 0.00034
Br31 0.00047 0.00124 -0.00037
Br32 -0.00088 -0.00014 -0.00013
Ag1 -0.00004 0.00135 -0.00086
Ag2 0.00679 0.00106 -0.00552
Ag3 0.00018 0.00002 -0.00003
Ag4 0.00019 -0.00094 0.00023

Br18 moved by -0.00153 -0.01492 0.00000; energy -152894.996427
O1 -0.00003 -0.00180 -0.00193
O2 -0.00022 0.00116 0.00208
O3 0.00019 0.00064 0.00097
O4 0.00155 -0.00860 0.01154
Al1 0.04060 -0.05218 0.03562
Al2 0.00085 -0.00399 -0.00196
Al3 0.00162 -0.00150 -0.00163
Al4 0.00108 0.00450 0.00000
Cr1 0.00043 0.00013 -0.00161
Cr2 -0.00077 0.00036 0.00116
Cr3 -0.00042 -0.00057 -0.00328
Cr4 -0.00024 -0.00165 -0.00026
Ga1 -0.00047 0.00053 0.00178
Ga2 0.00074 0.00012 -0.00099
Ga3 -0.00058 -0.00179 0.00004
Ga4 0.00010 0.00291 -0.00030
Br1 0.00021 0.00136 0.00077
Br2 0.00011 0.00047 0.00002
Br3 0.00596 -0.00244 -0.00053
Br4 0.00022 -0.00041 0.00017
Br5 0.00018 -0.00084 0.00020
Br6 -0.00016 0.00057 -0.00146
Br7 -0.00016 0.00057 0.00015
Br8 -0.00052 0.00092 0.00070
Br9 0.00020 0.00026 0.00097
Br10 0.00006 0.00019 -0.00010
Br11 -0.00017 -0.00018 0.00016
Br12 0.00082 -0.00082 -0.00076
Br13 0.00019 -0.00179 0.00058
Br14 -0.00047 0.00097 0.00022
Br15 -0.00008 -0.00030 -0.00015
Br16 -0.00136 0.00048 -0.00009
Br17 0.00011 -0.00005 -0.00013
Br18 -0.04204 0.07018 -0.05070
Br19 -0.00079 0.00000 0.00013
Br20 -0.00047 0.00028 0.00037
Br21 -0.00090 -0.00120 -0.00131
Br22 -0.00025 -0.00023 0.00022
Br23 0.00073 -0.00016 0.00013
Br24 0.00110 -0.00069 -0.00021
Br25 0.00010 -0.00109 -0.00014
Br26 -0.00061 -0.00157 0.00091
Br27 0.00019 -0.00076 -0.00015
Br28 0.00030 -0.00163 0.00269
Br29 0.00040 -0.00021 -0.00017
Br30 -0.00002 0.00050 0.00016
Br31 0.00049 0.00138 -0.00003
Br32 -0.00069 -0.00045 -0.00009
Ag1 -0.00045 0.00069 -0.00030
Ag2 -0.00629 -0.00321 0.00667
Ag3 -0.00044 0.00065 -0.00041
Ag4 0.00006 0.00028 0.00020

Br18 moved by 0.00052 0.00501 0.01413; energy -152894.996610
O1 0.00003 -0.00162 -0.00160
O2 0.00026 0.00177 0.00199
O3 0.00036 0.00007 0.00184
O4 0.00010 -0.00596 -0.00045
Al1 0.02153 -0.01878 0.02951
Al2 -0.00099 -0.00224 -0.00385
Al3 0.00098 -0.00073 -0.00187
Al4 -0.00006 0.00239 0.00177
Cr1 0.00040 -0.00048 -0.00169
Cr2 -0.00085 0.00073 0.00102
Cr3 0.00049 0.00375 -0.00124
Cr4 -0.00031 -0.00156 -0.00112
Ga1 -0.00037 -0.00011 0.00072
Ga2 0.00002 -0.00095 -0.00165
Ga3 -0.00061 -0.00237 0.00062
Ga4 0.00028 0.00269 -0.00046
Br1 0.00044 0.00122 0.00131
Br2 0.00001 0.00068 -0.00020
Br3 -0.00331 0.00150 -0.00263
Br4 0.00045 -0.00088 0.00008
Br5 0.00012 -0.00078 0.00021
Br6 0.00579 -0.00366 0.00755
Br7 -0.00012 0.00061 0.00030
Br8 0.00196 0.00096 0.00218
Br9 -0.00219 0.00128 0.00104
Br10 0.00022 0.00041 -0.00001
Br11 -0.00017 -0.00025 0.00045
Br12 0.00063 -0.00048 -0.00059
Br13 0.00074 -0.00062 0.00019
Br14 0.00012 -0.00098 0.00414
Br15 -0.00010 -0.00033 0.00033
Br16 -0.00142 0.00029 0.00042
Br17 0.00007 -0.00008 -0.00004
Br18 -0.01551 0.02710 -0.05207
Br19 -0.00081 0.00052 0.00002
Br20 -0.00043 0.00022 0.00057
Br21 -0.00034 0.00248 0.00293
Br22 -0.00013 -0.00004 0.00005
Br23 0.00077 -0.00047 0.00003
Br24 0.00098 -0.00059 -0.00013
Br25 -0.00002 -0.00063 -0.00025
Br26 -0.00088 -0.00181 0.00014
Br27 0.00028 -0.00081 -0.00011
Br28 0.00043 -0.00171 0.00208
Br29 0.00076 0.00070 0.00016
Br30 -0.00007 0.00064 0.00025
Br31 0.00054 0.00130 0.00013
Br32 -0.00069 -0.00031 0.00006
Ag1 0.00011 0.00079 -0.00133
Ag2 -0.00910 -0.00304 0.00931
Ag3 -0.00046 0.00053 -0.00044
Ag4 0.00007 -0.00039 0.00031

Br18 moved by -0.00052 -0.00501 -0.01413; energy -152894.996632
O1 -0.00013 -0.00153 -0.00291
O2 -0.00015 0.00141 0.00252
O3 -0.00012 0.00016 -0.00072
O4 -0.00035 0.00568 -0.00054
Al1 -0.02207 0.02316 -0.02611
Al2 0.00146 -0.00188 0.00082
Al3 0.00167 -0.00178 0.00116
Al4 -0.00259 0.00014 -0.00109
Cr1 0.00060 0.00007 -0.00166
Cr2 -0.00019 -0.00035 0.00234
Cr3 0.00017 -0.00092 0.00186
Cr4 -0.00034 -0.00124 0.00043
Ga1 -0.00019 0.00059 0.00280
Ga2 0.00054 0.00048 -0.00189
Ga3 0.00018 -0.00262 -0.00079
Ga4 0.00014 0.00230 0.00063
Br1 0.00008 0.00114 0.00034
Br2 -0.00017 0.00074 0.00003
Br3 0.00366 -0.00242 0.00104
Br4 -0.00019 -0.00025 -0.00040
Br5 0.00003 -0.00063 -0.00004
Br6 -0.00644 0.00130 -0.00934
Br7 -0.00015 0.00050 0.00003
Br8 -0.00222 -0.00006 -0.00057
Br9 0.00064 0.00021 0.00059
Br10 0.00003 0.00006 0.00027
Br11 -0.00002 -0.00039 -0.00009
Br12 0.00090 -0.00100 -0.00103
Br13 0.00165 0.00000 0.00041
Br14 0.00007 0.00166 -0.00458
Br15 -0.00012 -0.00014 -0.00061
Br16 -0.00098 0.00032 -0.00099
Br17 0.00023 0.00019 -0.00048
Br18 0.01624 -0.02775 0.05050
Br19 -0.00129 0.00066 0.00047
Br20 -0.00054 0.00032 0.00020
Br21 -0.00071 -0.00225 -0.00147
Br22 -0.00018 -0.00005 0.00048
Br23 0.00022 -0.00004 -0.00080
Br24 0.00112 -0.00060 -0.00037
Br25 0.00003 -0.00010 0.00035
Br26 -0.00011 -0.00081 0.00028
Br27 -0.00016 -0.00050 -0.00038
Br28 -0.00043 0.00238 -0.00212
Br29 0.00081 -0.00011 0.00006
Br30 -0.00006 0.00064 0.00025
Br31 0.00042 0.00132 -0.00053
Br32 -0.00088 -0.00029 -0.00028
Ag1 -0.00059 0.00124 0.00015
Ag2 0.01006 0.00117 -0.00835
Ag3 0.00020 0.00014 0.00001
Ag4 0.00018 -0.00028 0.00012

Br19 moved by 0.01500 0.00003 0.00002; energy -152894.996008
O1 0.00020 -0.00153 -0.00257
O2 0.00935 0.00445 -0.00953
O3 -0.00016 -0.00044 0.00016
O4 -0.00002 0.00002 -0.00010
Al1 -0.00119 0.00253 0.00114
Al2 0.00044 -0.00186 -0.00138
Al3 0.00091 0.00035 0.00056
Al4 -0.00044 0.00098 -0.00017
Cr1 0.00239 -0.00015 0.00163
Cr2 -0.00053 0.00023 0.00186
Cr3 0.00022 0.00155 0.00015
Cr4 -0.00008 -0.00147 -0.00015
Ga1 0.00053 -0.00020 0.00147
Ga2 -0.00344 -0.00349 -0.00272
Ga3 0.09674 -0.05704 -0.06164
Ga4 -0.00067 0.00361 -0.00005
Br1 0.00024 0.00115 0.00077
Br2 0.00768 -0.00544 -0.00220
Br3 0.00054 -0.00069 -0.00089
Br4 0.00016 -0.00062 -0.00024
Br5 0.00250 -0.00059 0.00209
Br6 -0.00019 -0.00121 -0.00072
Br7 -0.00051 0.00059 -0.00045
Br8 -0.00022 0.00038 0.00074
Br9 -0.00039 0.00095 0.00094
Br10 0.00056 0.00080 -0.00010
Br11 -0.00014 -0.00032 0.00009
Br12 0.00068 -0.00063 -0.00059
Br13 0.00100 -0.00039 0.00030
Br14 0.00011 0.00030 -0.00015
Br15 -0.00019 -0.00015 -0.00027
Br16 -0.00083 -0.00009 -0.00034
Br17 0.00026 0.00002 -0.00012
Br18 0.00092 -0.00036 -0.00037
Br19 -0.12132 0.06134 0.07416
Br20 -0.00073 0.00061 0.00041
Br21 -0.00054 0.00002 0.00065
Br22 -0.00009 -0.00067 -0.00112
Br23 0.00051 -0.00028 -0.00039
Br24 0.00322 -0.00071 -0.00143
Br25 0.00072 0.00093 0.00086
Br26 -0.00055 -0.00135 0.00036
Br27 0.00008 -0.00072 -0.00035
Br28 0.00030 -0.00150 -0.00177
Br29 0.00373 -0.00015 0.00130
Br30 0.00009 0.00061 -0.00007
Br31 0.00042 0.00107 -0.00084
Br32 -0.00140 -0.00024 0.00018
Ag1 -0.00035 0.00116 -0.00051
Ag2 0.00056 -0.00088 0.00040
Ag3 0.00070 0.00026 0.00020
Ag4 -0.00179 -0.00074 0.00081

Br19 moved by -0.01500 -0.00003 -0.00002; energy -152894.996059
O1 -0.00031 -0.00162 -0.00194
O2 -0.00915 -0.00128 0.01382
O3 0.00039 0.00068 0.00093
O4 -0.00023 -0.00029 -0.00098
Al1 0.00072 0.00157 0.00186
Al2 0.00003 -0.00224 -0.00162
Al3 0.00175 -0.00287 -0.00124
Al4 -0.00222 0.00153 0.00086
Cr1 -0.00136 -0.00023 -0.00498
Cr2 -0.00050 0.00014 0.00150
Cr3 0.00045 0.00128 0.00051
Cr4 -0.00057 -0.00133 -0.00053
Ga1 -0.00108 0.00067 0.00206
Ga2 0.00404 0.00300 -0.00081
Ga3 -0.09340 0.04890 0.05766
Ga4 0.00112 0.00135 0.00023
Br1 0.00029 0.00122 0.00088
Br2 -0.00769 0.00670 0.00203
Br3 -0.00022 -0.00019 -0.00068
Br4 0.00009 -0.00052 -0.00008
Br5 -0.00228 -0.00079 -0.00187
Br6 -0.00032 -0.00118 -0.00093
Br7 0.00024 0.00051 0.00078
Br8 -0.00010 0.00051 0.00084
Br9 -0.00116 0.00054 0.00069
Br10 -0.00032 -0.00033 0.00034
Br11 -0.00005 -0.00032 0.00027
Br12 0.00086 -0.00084 -0.00103
Br13 0.00139 -0.00021 0.00029
Br14 0.00009 0.00036 -0.00022
Br15 -0.00004 -0.00032 -0.00001
Br16 -0.00156 0.00069 -0.00025
Br17 0.00003 0.00010 -0.00040
Br18 0.00013 0.00023 -0.00105
Br19 0.11531 -0.05692 -0.06977
Br20 -0.00024 -0.00007 0.00038
Br21 -0.00052 0.00012 0.00077
Br22 -0.00024 0.00060 0.00169
Br23 0.00048 -0.00022 -0.00040
Br24 -0.00120 -0.00049 0.00099
Br25 -0.00071 -0.00168 -0.00077
Br26 -0.00043 -0.00126 0.00005
Br27 0.00003 -0.00058 -0.00013
Br28 -0.00030 0.00222 0.00167
Br29 -0.00226 0.00078 -0.00113
Br30 -0.00022 0.00067 0.00057
Br31 0.00054 0.00155 0.00045
Br32 -0.00018 -0.00034 -0.00042
Ag1 -0.00013 0.00088 -0.00065
Ag2 -0.00007 -0.00115 0.00077
Ag3 -0.00096 0.00042 -0.00061
Ag4 0.00205 0.00008 -0.00037

Br19 moved by 0.00153 0.01492 0.00000; energy -152894.996662
O1 -0.00041 -0.00196 -0.00172
O2 0.00294 0.00000 -0.00213
O3 0.00015 0.00033 0.00050
O4 0.00008 0.00063 -0.00042
Al1 0.00007 0.00137 0.00189
Al2 0.00032 -0.00236 -0.00148
Al3 0.00137 -0.00173 -0.00079
Al4 -0.00108 0.00010 -0.00032
Cr1 0.00163 0.00234 -0.00102
Cr2 -0.00026 0.00024 0.00131
Cr3 0.00027 0.00095 0.00020
Cr4 -0.00027 -0.00120 -0.00003
Ga1 -0.00014 0.00051 0.00200
Ga2 -0.00038 -0.00042 -0.00086
Ga3 -0.04253 0.02910 0.02908
Ga4 0.00046 0.00320 -0.00081
Br1 0.00027 0.00121 0.00081
Br2 -0.00678 0.00286 0.00105
Br3 -0.00001 -0.00018 -0.00074
Br4 0.00010 -0.00053 -0.00003
Br5 0.00109 -0.00132 0.00092
Br6 -0.00019 -0.00104 -0.00090
Br7 -0.00010 0.00039 0.00023
Br8 -0.00023 0.00051 0.00081
Br9 -0.00057 0.00097 0.00057
Br10 -0.00021 -0.00008 -0.00032
Br11 -0.00009 -0.00030 0.00020
Br12 0.00077 -0.00078 -0.00093
Br13 0.00115 0.00004 0.00032
Br14 0.00002 0.00045 -0.00018
Br15 -0.00017 -0.00030 -0.00016
Br16 -0.00133 0.00051 -0.00026
Br17 0.00023 -0.00003 0.00021
Br18 0.00021 0.00053 -0.00095
Br19 0.04548 -0.03969 -0.03514
Br20 -0.00039 0.00001 -0.00009
Br21 -0.00058 0.00016 0.00068
Br22 -0.00241 0.00115 0.00651
Br23 0.00047 -0.00021 -0.00031
Br24 0.00117 -0.00031 -0.00045
Br25 0.00099 0.00223 0.00120
Br26 -0.00042 -0.00110 0.00033
Br27 -0.00014 -0.00051 0.00004
Br28 -0.00108 0.00209 0.00273
Br29 0.00051 0.00013 0.00006
Br30 -0.00012 0.00036 0.00031
Br31 0.00046 0.00135 0.00012
Br32 -0.00097 0.00010 -0.00104
Ag1 -0.00020 0.00088 -0.00055
Ag2 0.00023 -0.00174 0.00082
Ag3 -0.00013 0.00058 -0.00085
Ag4 0.00072 0.00048 -0.00043

Br19 moved by -0.00153 -0.01492 0.00000; energy -152894.996649
O1 0.00031 -0.00119 -0.00280
O2 -0.00291 0.00311 0.00671
O3 0.00008 -0.00010 0.00059
O4 -0.00032 -0.00089 -0.00065
Al1 -0.00054 0.00273 0.00111
Al2 0.00016 -0.00175 -0.00152
Al3 0.00129 -0.00079 0.00010
Al4 -0.00158 0.00240 0.00099
Cr1 -0.00065 -0.00276 -0.00236
Cr2 -0.00076 0.00014 0.00206
Cr3 0.00041 0.00189 0.00045
Cr4 -0.00038 -0.00161 -0.00065
Ga1 -0.00042 -0.00004 0.00153
Ga2 0.00097 -0.00002 -0.00266
Ga3 0.04283 -0.03365 -0.02974
Ga4 -0.00004 0.00181 0.00099
Br1 0.00025 0.00115 0.00084
Br2 0.00670 -0.00145 -0.00120
Br3 0.00033 -0.00071 -0.00083
Br4 0.00015 -0.00061 -0.00030
Br5 -0.00093 -0.00011 -0.00075
Br6 -0.00033 -0.00135 -0.00076
Br7 -0.00016 0.00071 0.00010
Br8 -0.00010 0.00037 0.00076
Br9 -0.00096 0.00051 0.00104
Br10 0.00045 0.00054 0.00058
Br11 -0.00010 -0.00033 0.00016
Br12 0.00077 -0.00070 -0.00070
Br13 0.00124 -0.00064 0.00027
Br14 0.00019 0.00021 -0.00019
Br15 -0.00006 -0.00017 -0.00013
Br16 -0.00106 0.00010 -0.00033
Br17 0.00006 0.00015 -0.00073
Br18 0.00083 -0.00063 -0.00047
Br19 -0.04823 0.04053 0.03605
Br20 -0.00058 0.00052 0.00086
Br21 -0.00047 -0.00003 0.00074
Br22 0.00211 -0.00124 -0.00604
Br23 0.00052 -0.00030 -0.00047
Br24 0.00094 -0.00089 -0.00004
Br25 -0.00106 -0.00304 -0.00113
Br26 -0.00057 -0.00151 0.00008
Br27 0.00026 -0.00079 -0.00053
Br28 0.00105 -0.00134 -0.00277
Br29 0.00106 0.00047 0.00016
Br30 -0.00001 0.00092 0.00020
Br31 0.00050 0.00127 -0.00051
Br32 -0.00060 -0.00070 0.00085
Ag1 -0.00028 0.00116 -0.00062
Ag2 0.00026 -0.00031 0.00035
Ag3 -0.00013 0.00010 0.00042
Ag4 -0.00047 -0.00115 0.00086

Br19 moved by 0.00052 0.00501 0.01413; energy -152894.996272
O1 -0.00025 -0.00188 -0.00108
O2 -0.00826 -0.00156 0.00645
O3 0.00042 0.00045 0.00138
O4 0.00001 0.00029 -0.00075
Al1 0.00023 0.00153 0.00219
Al2 0.00024 -0.00206 -0.00201
Al3 0.00100 -0.00220 -0.00134
Al4 -0.00163 0.00064 0.00041
Cr1 0.00147 0.00192 -0.00445
Cr2 -0.00021 0.00008 0.00099
Cr3 0.00017 0.00104 0.00027
Cr4 -0.00091 -0.00137 -0.00136
Ga1 -0.00143 0.00096 0.00139
Ga2 0.00288 0.00220 -0.00005
Ga3 -0.07152 0.04247 0.05396
Ga4 0.00000 0.00320 -0.00148
Br1 0.00020 0.00110 0.00105
Br2 -0.00131 0.00041 -0.00014
Br3 0.00001 -0.00030 -0.00082
Br4 0.00016 -0.00053 0.00004
Br5 0.00221 -0.00108 0.00166
Br6 -0.00025 -0.00109 -0.00101
Br7 0.00016 0.00042 0.00077
Br8 -0.00022 0.00048 0.00092
Br9 -0.00076 0.00043 0.00042
Br10 -0.00048 -0.00058 0.00006
Br11 0.00007 -0.00040 0.00031
Br12 0.00094 -0.00096 -0.00088
Br13 0.00127 -0.00006 0.00025
Br14 0.00011 0.00037 -0.00020
Br15 0.00005 -0.00035 0.00029
Br16 -0.00134 0.00063 -0.00016
Br17 0.00034 0.00001 0.00048
Br18 0.00030 0.00025 -0.00105
Br19 0.08081 -0.05276 -0.07601
Br20 -0.00015 0.00012 0.00169
Br21 -0.00050 0.00006 0.00083
Br22 -0.00374 0.00458 0.00956
Br23 0.00048 -0.00018 -0.00027
Br24 -0.00006 -0.00057 0.00056
Br25 0.00084 0.00111 0.00042
Br26 -0.00038 -0.00111 0.00011
Br27 -0.00023 -0.00034 0.00032
Br28 -0.00177 0.00420 0.00479
Br29 0.00081 0.00003 0.00047
Br30 -0.00057 0.00074 0.00031
Br31 0.00053 0.00143 0.00041
Br32 0.00021 -0.00140 0.00123
Ag1 -0.00032 0.00099 -0.00078
Ag2 0.00008 -0.00128 0.00085
Ag3 -0.00017 0.00008 -0.00145
Ag4 0.00044 -0.00012 0.00046

Br19 moved by -0.00052 -0.00501 -0.01413; energy -152894.996253
O1 0.00015 -0.00128 -0.00343
O2 0.00846 0.00477 -0.00193
O3 -0.00019 -0.00022 -0.00029
O4 -0.00025 -0.00054 -0.00031
Al1 -0.00070 0.00257 0.00081
Al2 0.00023 -0.00205 -0.00099
Al3 0.00164 -0.00031 0.00066
Al4 -0.00102 0.00185 0.00025
Cr1 -0.00049 -0.00235 0.00108
Cr2 -0.00083 0.00031 0.00237
Cr3 0.00050 0.00180 0.00037
Cr4 0.00026 -0.00144 0.00068
Ga1 0.00085 -0.00048 0.00215
Ga2 -0.00232 -0.00264 -0.00350
Ga3 0.07455 -0.04900 -0.05519
Ga4 0.00043 0.00180 0.00164
Br1 0.00032 0.00127 0.00060
Br2 0.00112 0.00104 -0.00002
Br3 0.00031 -0.00058 -0.00076
Br4 0.00009 -0.00061 -0.00036
Br5 -0.00201 -0.00034 -0.00147
Br6 -0.00027 -0.00130 -0.00064
Br7 -0.00042 0.00069 -0.00044
Br8 -0.00011 0.00040 0.00066
Br9 -0.00077 0.00104 0.00120
Br10 0.00073 0.00105 0.00021
Br11 -0.00026 -0.00023 0.00005
Br12 0.00060 -0.00052 -0.00075
Br13 0.00112 -0.00054 0.00035
Br14 0.00010 0.00029 -0.00016
Br15 -0.00027 -0.00012 -0.00057
Br16 -0.00106 -0.00002 -0.00044
Br17 -0.00004 0.00011 -0.00100
Br18 0.00075 -0.00038 -0.00037
Br19 -0.08641 0.05547 0.07757
Br20 -0.00082 0.00043 -0.00094
Br21 -0.00056 0.00008 0.00059
Br22 0.00350 -0.00482 -0.00928
Br23 0.00051 -0.00033 -0.00051
Br24 0.00214 -0.00062 -0.00104
Br25 -0.00086 -0.00185 -0.00031
Br26 -0.00060 -0.00150 0.00031
Br27 0.00034 -0.00096 -0.00081
Br28 0.00168 -0.00333 -0.00469
Br29 0.00076 0.00056 -0.00024
Br30 0.00044 0.00054 0.00020
Br31 0.00043 0.00119 -0.00080
Br32 -0.00176 0.00077 -0.00142
Ag1 -0.00017 0.00105 -0.00039
Ag2 0.00041 -0.00075 0.00032
Ag3 -0.00008 0.00059 0.00102
Ag4 -0.00018 -0.00055 -0.00003

Br20 moved by 0.01500 0.00003 0.00002; energy -152894.996333
O1 -0.00021 -0.00185 -0.00230
O2 0.00382 0.00044 0.00722
O3 -0.00128 0.00069 0.00538
O4 -0.00013 -0.00048 -0.00060
Al1 -0.00034 0.00226 0.00131
Al2 0.00112 -0.00119 -0.00277
Al3 0.00046 -0.00218 -0.00151
Al4 -0.00139 0.00214 0.00063
Cr1 0.04184 -0.02270 -0.00716
Cr2 -0.00060 0.00059 0.00196
Cr3 -0.00054 0.00204 0.00051
Cr4 0.01258 -0.00158 0.00327
Ga1 -0.00018 0.00080 0.00193
Ga2 0.00037 -0.00151 -0.00357
Ga3 0.00075 -0.00286 -0.00093
Ga4 0.00044 0.00261 0.00013
Br1 -0.00023 0.00065 0.00014
Br2 -0.00025 0.00067 0.00024
Br3 0.00020 -0.00048 -0.00073
Br4 0.00037 -0.00094 -0.00036
Br5 0.00000 -0.00069 0.00009
Br6 -0.00029 -0.00115 -0.00079
Br7 0.00053 -0.00233 -0.00517
Br8 -0.00053 0.00053 0.00109
Br9 -0.00096 0.00112 0.00107
Br10 0.01086 0.00184 -0.00014
Br11 0.00567 -0.00285 0.00762
Br12 0.00091 -0.00103 -0.00072
Br13 0.00124 -0.00061 0.00028
Br14 0.00013 -0.00059 -0.00027
Br15 -0.00013 -0.00040 -0.00019
Br16 -0.00088 0.00049 -0.00005
Br17 -0.00001 0.00002 -0.00035
Br18 0.00060 -0.00009 -0.00064
Br19 -0.00130 0.00071 0.00057
Br20 -0.07812 0.03178 -0.00920
Br21 -0.00052 -0.00017 0.00109
Br22 -0.00135 -0.00133 0.00119
Br23 0.00058 -0.00035 -0.00050
Br24 0.00107 -0.00062 -0.00025
Br25 0.00023 -0.00085 0.00012
Br26 -0.00049 -0.00159 0.00018
Br27 0.00010 -0.00069 -0.00033
Br28 -0.00016 0.00087 0.00036
Br29 0.00142 0.00060 0.00030
Br30 0.00360 -0.00277 0.00019
Br31 0.00189 0.00324 0.00318
Br32 -0.00081 -0.00045 -0.00011
Ag1 -0.00047 0.00106 -0.00154
Ag2 0.00062 -0.00082 0.00091
Ag3 0.00010 0.00029 -0.00016
Ag4 -0.00029 -0.00033 -0.00063

Br20 moved by -0.01500 -0.00003 -0.00002; energy -152894.996363
O1 0.00012 -0.00130 -0.00221
O2 -0.00362 0.00270 -0.00263
O3 0.00154 -0.00045 -0.00430
O4 -0.00012 0.00022 -0.00048
Al1 -0.00013 0.00184 0.00168
Al2 -0.00065 -0.00291 -0.00024
Al3 0.00218 -0.00034 0.00084
Al4 -0.00126 0.00037 0.00005
Cr1 -0.03836 0.02041 0.00362
Cr2 -0.00043 -0.00020 0.00140
Cr3 0.00119 0.00079 0.00014
Cr4 -0.01323 -0.00120 -0.00381
Ga1 -0.00038 -0.00032 0.00160
Ga2 0.00024 0.00104 0.00006
Ga3 -0.00119 -0.00214 0.00076
Ga4 -0.00002 0.00238 0.00005
Br1 0.00075 0.00173 0.00152
Br2 0.00010 0.00075 -0.00041
Br3 0.00013 -0.00041 -0.00084
Br4 -0.00011 -0.00019 0.00003
Br5 0.00016 -0.00073 0.00008
Br6 -0.00023 -0.00124 -0.00087
Br7 -0.00080 0.00340 0.00549
Br8 0.00021 0.00036 0.00048
Br9 -0.00058 0.00036 0.00055
Br10 -0.01021 -0.00132 0.00036
Br11 -0.00599 0.00229 -0.00748
Br12 0.00063 -0.00045 -0.00090
Br13 0.00114 0.00001 0.00032
Br14 0.00009 0.00121 -0.00010
Br15 -0.00009 -0.00007 -0.00009
Br16 -0.00151 0.00011 -0.00055
Br17 0.00031 0.00009 -0.00018
Br18 0.00045 -0.00004 -0.00078
Br19 -0.00080 0.00047 -0.00007
Br20 0.07425 -0.02935 0.01024
Br21 -0.00053 0.00030 0.00034
Br22 0.00099 0.00130 -0.00066
Br23 0.00041 -0.00015 -0.00028
Br24 0.00103 -0.00057 -0.00024
Br25 -0.00022 0.00013 -0.00003
Br26 -0.00049 -0.00103 0.00024
Br27 0.00002 -0.00061 -0.00017
Br28 0.00015 -0.00015 -0.00046
Br29 0.00013 -0.00001 -0.00007
Br30 -0.00362 0.00394 0.00030
Br31 -0.00093 -0.00065 -0.00363
Br32 -0.00076 -0.00014 -0.00011
Ag1 -0.00002 0.00098 0.00039
Ag2 -0.00013 -0.00122 0.00026
Ag3 -0.00035 0.00038 -0.00027
Ag4 0.00054 -0.00034 0.00105

Br20 moved by 0.00153 0.01492 0.00000; energy -152894.996539
O1 0.00003 -0.00139 -0.00223
O2 -0.00002 0.00020 0.00078
O3 -0.00022 -0.00257 0.00185
O4 -0.00002 0.00007 -0.00037
Al1 -0.00021 0.00193 0.00138
Al2 0.00075 -0.00112 -0.00117
Al3 0.00133 -0.00084 -0.00109
Al4 -0.00151 0.00082 0.00021
Cr1 -0.01756 0.02338 0.00296
Cr2 -0.00043 -0.00017 0.00170
Cr3 0.00137 0.00139 0.00002
Cr4 0.00206 0.01316 0.01275
Ga1 -0.00033 0.00003 0.00175
Ga2 0.00060 0.00011 -0.00192
Ga3 -0.00104 -0.00066 0.00027
Ga4 0.00011 0.00235 -0.00012
Br1 -0.00024 0.00066 -0.00181
Br2 0.00004 0.00052 -0.00026
Br3 0.00012 -0.00041 -0.00076
Br4 -0.00024 -0.00036 -0.00010
Br5 0.00010 -0.00072 0.00014
Br6 -0.00020 -0.00134 -0.00079
Br7 -0.00282 0.00234 0.00490
Br8 -0.00015 0.00029 0.00072
Br9 -0.00077 0.00071 0.00082
Br10 0.00518 -0.00086 -0.00026
Br11 -0.00266 -0.00003 -0.00349
Br12 0.00073 -0.00066 -0.00086
Br13 0.00124 -0.00014 0.00029
Br14 -0.00111 0.00614 -0.00072
Br15 -0.00010 -0.00019 -0.00011
Br16 -0.00113 0.00006 -0.00025
Br17 0.00027 0.00018 -0.00019
Br18 0.00054 -0.00008 -0.00075
Br19 -0.00074 0.00031 0.00020
Br20 0.02178 -0.05329 -0.01545
Br21 -0.00061 -0.00005 0.00056
Br22 -0.00420 0.00946 -0.00282
Br23 0.00041 -0.00021 -0.00043
Br24 0.00102 -0.00054 -0.00019
Br25 -0.00010 -0.00022 0.00002
Br26 -0.00048 -0.00108 0.00023
Br27 -0.00001 -0.00062 -0.00022
Br28 -0.00007 0.00038 0.00015
Br29 0.00057 0.00009 -0.00002
Br30 -0.00256 0.00076 0.00010
Br31 0.00187 0.00248 0.00383
Br32 -0.00076 -0.00024 -0.00009
Ag1 -0.00017 0.00112 -0.00003
Ag2 0.00020 -0.00129 0.00047
Ag3 -0.00014 0.00026 -0.00030
Ag4 0.00028 -0.00015 0.00070

Br20 moved by -0.00153 -0.01492 0.00000; energy -152894.996532
O1 -0.00013 -0.00175 -0.00229
O2 0.00010 0.00296 0.00372
O3 0.00046 0.00281 -0.00073
O4 -0.00021 -0.00032 -0.00070
Al1 -0.00027 0.00216 0.00161
Al2 -0.00026 -0.00296 -0.00184
Al3 0.00130 -0.00168 0.00040
Al4 -0.00114 0.00168 0.00047
Cr1 0.01934 -0.02411 -0.00635
Cr2 -0.00060 0.00055 0.00167
Cr3 -0.00068 0.00145 0.00063
Cr4 -0.00267 -0.01578 -0.01323
Ga1 -0.00023 0.00044 0.00178
Ga2 -0.00005 -0.00058 -0.00162
Ga3 0.00064 -0.00432 -0.00042
Ga4 0.00031 0.00264 0.00030
Br1 0.00077 0.00171 0.00342
Br2 -0.00020 0.00090 0.00009
Br3 0.00020 -0.00048 -0.00081
Br4 0.00048 -0.00076 -0.00023
Br5 0.00005 -0.00070 0.00003
Br6 -0.00032 -0.00105 -0.00086
Br7 0.00260 -0.00122 -0.00462
Br8 -0.00018 0.00059 0.00085
Br9 -0.00076 0.00076 0.00081
Br10 -0.00492 0.00133 0.00052
Br11 0.00246 -0.00063 0.00384
Br12 0.00081 -0.00082 -0.00076
Br13 0.00114 -0.00046 0.00031
Br14 0.00127 -0.00524 0.00033
Br15 -0.00012 -0.00028 -0.00018
Br16 -0.00125 0.00054 -0.00034
Br17 0.00003 -0.00007 -0.00033
Br18 0.00052 -0.00005 -0.00067
Br19 -0.00136 0.00087 0.00029
Br20 -0.02372 0.05413 0.01615
Br21 -0.00044 0.00018 0.00086
Br22 0.00404 -0.00992 0.00346
Br23 0.00058 -0.00029 -0.00035
Br24 0.00108 -0.00064 -0.00031
Br25 0.00010 -0.00050 0.00008
Br26 -0.00050 -0.00153 0.00019
Br27 0.00013 -0.00068 -0.00027
Br28 0.00007 0.00034 -0.00024
Br29 0.00101 0.00050 0.00024
Br30 0.00249 0.00051 0.00039
Br31 -0.00097 0.00009 -0.00433
Br32 -0.00081 -0.00035 -0.00013
Ag1 -0.00032 0.00092 -0.00113
Ag2 0.00028 -0.00075 0.00071
Ag3 -0.00011 0.00041 -0.00013
Ag4 -0.00003 -0.00052 -0.00027

Br20 moved by 0.00052 0.00501 0.01413; energy -152894.996122
O1 -0.00013 -0.00164 -0.00232
O2 0.00833 -0.00305 0.00467
O3 0.00294 0.00105 0.01070
O4 -0.00024 -0.00002 -0.00042
Al1 0.00004 0.00172 0.00112
Al2 0.00199 0.00008 -0.00430
Al3 -0.00117 -0.00413 -0.00139
Al4 -0.00117 0.00120 0.00035
Cr1 -0.01398 0.01468 0.01518
Cr2 -0.00041 0.00000 0.00199
Cr3 0.00124 0.00105 0.00031
Cr4 0.00719 0.01364 0.06592
Ga1 -0.00014 0.00078 0.00206
Ga2 -0.00114 -0.00133 -0.00194
Ga3 -0.00086 -0.00054 -0.00189
Ga4 0.00020 0.00234 -0.00033
Br1 -0.00066 -0.00019 0.00332
Br2 0.00016 0.00036 0.00017
Br3 0.00008 -0.00030 -0.00061
Br4 -0.00019 -0.00042 -0.00028
Br5 0.00005 -0.00070 0.00022
Br6 -0.00020 -0.00127 -0.00079
Br7 -0.00577 0.00590 0.00685
Br8 -0.00074 0.00054 0.00140
Br9 -0.00051 0.00086 0.00099
Br10 0.00124 0.00012 -0.00092
Br11 0.00278 -0.00205 0.00082
Br12 0.00081 -0.00103 -0.00086
Br13 0.00115 -0.00023 0.00033
Br14 -0.00089 0.00271 -0.00091
Br15 -0.00016 -0.00028 -0.00021
Br16 -0.00062 0.00033 -0.00013
Br17 0.00025 0.00024 -0.00017
Br18 0.00033 -0.00004 -0.00054
Br19 -0.00093 0.00003 0.00173
Br20 -0.00145 -0.03137 -0.10110
Br21 -0.00029 -0.00049 0.00125
Br22 -0.00011 -0.00046 -0.00058
Br23 0.00036 -0.00026 -0.00061
Br24 0.00105 -0.00050 -0.00014
Br25 -0.00006 -0.00040 0.00000
Br26 -0.00047 -0.00112 0.00015
Br27 -0.00005 -0.00052 -0.00038
Br28 -0.00009 0.00118 0.00039
Br29 0.00080 0.00029 0.00009
Br30 -0.00025 0.00008 -0.00183
Br31 0.00266 0.00417 0.00280
Br32 -0.00078 -0.00048 -0.00009
Ag1 -0.00044 0.00134 -0.00045
Ag2 0.00013 -0.00206 0.00021
Ag3 0.00008 0.00012 -0.00029
Ag4 0.00005 0.00009 0.00047

Br20 moved by -0.00052 -0.00501 -0.01413; energy -152894.996082
O1 0.00004 -0.00150 -0.00219
O2 -0.00810 0.00614 -0.00015
O3 -0.00278 -0.00086 -0.00984
O4 0.00000 -0.00023 -0.00066
Al1 -0.00052 0.00237 0.00188
Al2 -0.00155 -0.00422 0.00132
Al3 0.00386 0.00167 0.00068
Al4 -0.00148 0.00129 0.00033
Cr1 0.01506 -0.01509 -0.01844
Cr2 -0.00061 0.00038 0.00137
Cr3 -0.00056 0.00178 0.00034
Cr4 -0.00884 -0.01710 -0.07175
Ga1 -0.00043 -0.00031 0.00147
Ga2 0.00169 0.00087 -0.00155
Ga3 0.00042 -0.00440 0.00173
Ga4 0.00022 0.00265 0.00050
Br1 0.00120 0.00259 -0.00170
Br2 -0.00031 0.00105 -0.00034
Br3 0.00025 -0.00058 -0.00096
Br4 0.00043 -0.00071 -0.00004
Br5 0.00011 -0.00071 -0.00005
Br6 -0.00031 -0.00112 -0.00087
Br7 0.00565 -0.00494 -0.00674
Br8 0.00042 0.00035 0.00018
Br9 -0.00100 0.00061 0.00064
Br10 -0.00106 0.00034 0.00117
Br11 -0.00297 0.00142 -0.00041
Br12 0.00073 -0.00044 -0.00076
Br13 0.00123 -0.00036 0.00027
Br14 0.00109 -0.00204 0.00052
Br15 -0.00007 -0.00019 -0.00007
Br16 -0.00177 0.00027 -0.00046
Br17 0.00005 -0.00012 -0.00035
Br18 0.00072 -0.00009 -0.00087
Br19 -0.00116 0.00112 -0.00119
Br20 0.00137 0.03278 0.10733
Br21 -0.00076 0.00063 0.00017
Br22 -0.00022 0.00043 0.00108
Br23 0.00063 -0.00024 -0.00017
Br24 0.00106 -0.00068 -0.00036
Br25 0.00006 -0.00032 0.00009
Br26 -0.00051 -0.00149 0.00026
Br27 0.00017 -0.00078 -0.00011
Br28 0.00009 -0.00046 -0.00048
Br29 0.00076 0.00030 0.00012
Br30 0.00013 0.00120 0.00234
Br31 -0.00176 -0.00162 -0.00324
Br32 -0.00079 -0.00011 -0.00012
Ag1 -0.00005 0.00069 -0.00072
Ag2 0.00034 -0.00001 0.00095
Ag3 -0.00033 0.00055 -0.00014
Ag4 0.00021 -0.00076 -0.00003

Br25 moved by 0.01500 0.00003 0.00002; energy -152894.996548
O1 0.00008 -0.00146 -0.00250
O2 0.00017 0.00136 0.00270
O3 0.00006 -0.00008 0.00080
O4 -0.00204 0.00362 0.00081
Al1 -0.00012 0.00151 0.00187
Al2 0.00026 -0.00196 -0.00196
Al3 0.00131 -0.00103 -0.00041
Al4 0.01524 -0.02268 -0.01303
Cr1 -0.00042 -0.00089 -0.00097
Cr2 -0.00047 0.00013 0.00162
Cr3 0.00108 0.00169 -0.00052
Cr4 -0.00043 -0.00125 -0.00050
Ga1 -0.00023 0.00001 0.00207
Ga2 -0.00093 0.00066 -0.00184
Ga3 -0.00116 -0.00205 -0.00252
Ga4 -0.00009 0.00264 0.00052
Br1 0.00024 0.00117 0.00092
Br2 0.00542 -0.00083 -0.00136
Br3 0.00043 -0.00020 -0.00086
Br4 -0.00008 -0.00051 0.00016
Br5 0.00015 -0.00076 -0.00002
Br6 -0.00034 -0.00126 -0.00072
Br7 0.00001 0.00049 0.00022
Br8 -0.00023 0.00043 0.00097
Br9 -0.00024 -0.00006 0.00061
Br10 0.00029 0.00034 0.00025
Br11 -0.00005 -0.00038 0.00025
Br12 0.00066 -0.00066 -0.00085
Br13 0.00815 -0.01110 -0.00232
Br14 -0.00029 0.00032 -0.00046
Br15 -0.00015 -0.00014 -0.00022
Br16 -0.00120 0.00023 -0.00027
Br17 0.00018 -0.00001 -0.00052
Br18 0.00028 -0.00013 -0.00071
Br19 -0.00034 0.00157 0.00079
Br20 -0.00026 0.00014 0.00036
Br21 -0.00084 -0.00020 0.00126
Br22 0.00202 0.00192 -0.00076
Br23 0.00034 -0.00030 -0.00046
Br24 0.00135 -0.00168 -0.00169
Br25 -0.04933 0.04540 0.00465
Br26 -0.00225 -0.00231 -0.00137
Br27 0.00003 -0.00064 -0.00029
Br28 0.00003 0.00028 -0.00005
Br29 0.00205 -0.00196 0.00043
Br30 0.00200 -0.00095 -0.00019
Br31 0.00054 0.00125 -0.00019
Br32 -0.00084 -0.00027 -0.00025
Ag1 -0.00004 0.00103 -0.00070
Ag2 0.00085 0.00070 0.00082
Ag3 -0.00016 0.00035 -0.00008
Ag4 0.01929 -0.01151 0.01650

Br25 moved by -0.01500 -0.00003 -0.00002; energy -152894.996540
O1 -0.00018 -0.00169 -0.00200
O2 -0.00005 0.00180 0.00180
O3 0.00017 0.00031 0.00028
O4 0.00183 -0.00381 -0.00184
Al1 -0.00038 0.00257 0.00115
Al2 0.00022 -0.00215 -0.00104
Al3 0.00134 -0.00148 -0.00027
Al4 -0.01822 0.02519 0.01370
Cr1 0.00140 0.00047 -0.00239
Cr2 -0.00056 0.00025 0.00174
Cr3 -0.00042 0.00113 0.00114
Cr4 -0.00021 -0.00155 -0.00017
Ga1 -0.00033 0.00047 0.00146
Ga2 0.00150 -0.00112 -0.00169
Ga3 0.00073 -0.00294 0.00236
Ga4 0.00053 0.00234 -0.00036
Br1 0.00028 0.00119 0.00072
Br2 -0.00571 0.00227 0.00125
Br3 -0.00010 -0.00070 -0.00072
Br4 0.00033 -0.00062 -0.00048
Br5 0.00000 -0.00065 0.00019
Br6 -0.00017 -0.00112 -0.00093
Br7 -0.00028 0.00061 0.00011
Br8 -0.00010 0.00046 0.00060
Br9 -0.00130 0.00153 0.00101
Br10 -0.00004 0.00014 0.00002
Br11 -0.00014 -0.00026 0.00011
Br12 0.00087 -0.00082 -0.00077
Br13 -0.00565 0.01029 0.00288
Br14 0.00049 0.00034 0.00009
Br15 -0.00007 -0.00033 -0.00006
Br16 -0.00119 0.00037 -0.00032
Br17 0.00012 0.00013 0.00001
Br18 0.00077 0.00000 -0.00071
Br19 -0.00177 -0.00036 -0.00029
Br20 -0.00071 0.00040 0.00041
Br21 -0.00022 0.00035 0.00013
Br22 -0.00227 -0.00196 0.00124
Br23 0.00065 -0.00020 -0.00032
Br24 0.00074 0.00050 0.00120
Br25 0.05081 -0.04714 -0.00371
Br26 0.00125 -0.00027 0.00184
Br27 0.00008 -0.00066 -0.00020
Br28 -0.00004 0.00044 -0.00004
Br29 -0.00049 0.00257 -0.00022
Br30 -0.00214 0.00224 0.00069
Br31 0.00042 0.00137 -0.00021
Br32 -0.00074 -0.00032 0.00004
Ag1 -0.00044 0.00101 -0.00047
Ag2 -0.00035 -0.00273 0.00035
Ag3 -0.00009 0.00032 -0.00035
Ag4 -0.02019 0.01184 -0.01695

Br25 moved by 0.00153 0.01492 0.00000; energy -152894.996085
O1 -0.00031 -0.00192 -0.00117
O2 -0.00007 0.00218 0.00188
O3 0.00016 0.00053 0.00002
O4 0.00410 0.01380 0.00762
Al1 -0.00288 -0.00174 0.00401
Al2 0.00033 -0.00233 -0.00106
Al3 0.00145 -0.00166 -0.00011
Al4 -0.02427 0.08386 0.04901
Cr1 0.00110 -0.00144 -0.00151
Cr2 -0.00098 0.00055 0.00060
Cr3 -0.00152 0.00060 -0.00409
Cr4 0.00005 -0.00179 0.00022
Ga1 -0.00049 0.00062 0.00111
Ga2 0.00227 -0.00207 -0.00152
Ga3 -0.00024 -0.00336 0.00106
Ga4 0.00157 0.00234 -0.00126
Br1 0.00026 0.00126 0.00057
Br2 -0.00271 0.00137 0.00022
Br3 0.00058 -0.00020 -0.00123
Br4 0.00049 -0.00060 0.00011
Br5 -0.00020 -0.00062 0.00032
Br6 0.00054 -0.00035 -0.00056
Br7 -0.00042 0.00066 -0.00017
Br8 -0.00011 0.00045 0.00058
Br9 -0.00152 0.00186 0.00111
Br10 0.00019 0.00073 -0.00010
Br11 -0.00026 -0.00017 0.00006
Br12 0.00085 -0.00083 -0.00065
Br13 -0.00594 0.00577 0.00260
Br14 0.00008 0.00063 0.00022
Br15 -0.00001 -0.00038 0.00014
Br16 -0.00126 0.00041 -0.00037
Br17 -0.00001 0.00023 0.00062
Br18 0.00042 0.00066 -0.00124
Br19 0.00035 0.00323 0.00094
Br20 -0.00095 0.00045 0.00029
Br21 -0.00074 0.00202 -0.00206
Br22 0.00067 0.00079 -0.00067
Br23 0.00099 -0.00029 0.00046
Br24 -0.00080 0.00121 0.00300
Br25 0.04042 -0.11488 -0.05682
Br26 -0.00088 -0.00055 0.00475
Br27 0.00016 -0.00074 -0.00007
Br28 -0.00008 0.00050 -0.00006
Br29 -0.00093 0.00515 -0.00026
Br30 -0.00149 0.00130 0.00091
Br31 0.00037 0.00143 -0.00019
Br32 -0.00072 -0.00039 -0.00001
Ag1 -0.00047 0.00097 -0.00041
Ag2 0.00022 -0.00264 0.00053
Ag3 -0.00005 0.00036 -0.00056
Ag4 -0.00735 0.00303 -0.00681

Br25 moved by -0.00153 -0.01492 0.00000; energy -152894.996077
O1 0.00020 -0.00123 -0.00334
O2 0.00018 0.00098 0.00263
O3 0.00007 -0.00030 0.00106
O4 -0.00438 -0.01429 -0.00886
Al1 0.00243 0.00583 -0.00104
Al2 0.00016 -0.00178 -0.00193
Al3 0.00120 -0.00085 -0.00057
Al4 0.02345 -0.08526 -0.05174
Cr1 -0.00010 0.00103 -0.00184
Cr2 -0.00005 -0.00017 0.00276
Cr3 0.00219 0.00221 0.00478
Cr4 -0.00070 -0.00101 -0.00089
Ga1 -0.00007 -0.00014 0.00243
Ga2 -0.00168 0.00161 -0.00200
Ga3 -0.00019 -0.00161 -0.00124
Ga4 -0.00112 0.00265 0.00143
Br1 0.00026 0.00110 0.00108
Br2 0.00257 0.00003 -0.00039
Br3 -0.00027 -0.00068 -0.00034
Br4 -0.00024 -0.00053 -0.00043
Br5 0.00034 -0.00079 -0.00015
Br6 -0.00106 -0.00205 -0.00110
Br7 0.00015 0.00044 0.00050
Br8 -0.00022 0.00044 0.00100
Br9 -0.00002 -0.00038 0.00051
Br10 0.00006 -0.00026 0.00037
Br11 0.00007 -0.00047 0.00029
Br12 0.00069 -0.00065 -0.00097
Br13 0.00844 -0.00641 -0.00204
Br14 0.00013 0.00002 -0.00059
Br15 -0.00022 -0.00009 -0.00042
Br16 -0.00113 0.00019 -0.00023
Br17 0.00031 -0.00010 -0.00112
Br18 0.00064 -0.00080 -0.00017
Br19 -0.00238 -0.00196 -0.00042
Br20 -0.00002 0.00009 0.00048
Br21 -0.00031 -0.00191 0.00354
Br22 -0.00097 -0.00088 0.00120
Br23 0.00000 -0.00021 -0.00124
Br24 0.00286 -0.00237 -0.00344
Br25 -0.04202 0.11809 0.06046
Br26 -0.00011 -0.00202 -0.00431
Br27 -0.00005 -0.00056 -0.00042
Br28 0.00007 0.00022 -0.00003
Br29 0.00249 -0.00446 0.00047
Br30 0.00137 -0.00004 -0.00040
Br31 0.00059 0.00119 -0.00021
Br32 -0.00086 -0.00021 -0.00020
Ag1 -0.00002 0.00106 -0.00075
Ag2 0.00027 0.00060 0.00063
Ag3 -0.00020 0.00031 0.00013
Ag4 0.00725 -0.00363 0.00709

Br25 moved by 0.00052 0.00501 0.01413; energy -152894.996059
O1 -0.00015 -0.00169 -0.00112
O2 -0.00011 0.00194 0.00125
O3 0.00015 -0.00037 0.00107
O4 0.00234 0.00903 0.00071
Al1 -0.00203 0.00039 0.00436
Al2 -0.00086 -0.00144 -0.00186
Al3 0.00145 -0.00115 -0.00062
Al4 -0.02440 0.08191 0.06099
Cr1 0.00060 -0.00009 -0.00093
Cr2 -0.00097 0.00031 0.00058
Cr3 -0.00221 -0.00139 -0.00116
Cr4 -0.00010 -0.00129 -0.00041
Ga1 -0.00048 0.00012 0.00083
Ga2 0.00161 -0.00154 -0.00122
Ga3 -0.00052 -0.00318 0.00201
Ga4 0.00119 0.00242 -0.00122
Br1 0.00042 0.00116 0.00109
Br2 -0.00187 0.00090 0.00023
Br3 0.00043 -0.00063 -0.00127
Br4 0.00050 -0.00059 0.00021
Br5 -0.00010 -0.00068 0.00038
Br6 0.00050 -0.00035 -0.00116
Br7 -0.00014 0.00053 0.00002
Br8 0.00005 0.00032 0.00067
Br9 -0.00118 0.00138 0.00089
Br10 0.00003 0.00038 -0.00019
Br11 -0.00016 -0.00030 0.00030
Br12 0.00076 -0.00063 -0.00057
Br13 -0.00134 0.00227 -0.00064
Br14 -0.00016 0.00077 -0.00018
Br15 0.00005 -0.00026 0.00023
Br16 -0.00122 0.00024 -0.00025
Br17 0.00004 0.00032 0.00069
Br18 0.00047 0.00036 -0.00125
Br19 0.00019 0.00251 0.00044
Br20 -0.00057 0.00029 0.00032
Br21 0.00001 -0.00191 0.00279
Br22 -0.00115 -0.00059 0.00045
Br23 0.00104 -0.00012 0.00026
Br24 -0.00124 0.00285 0.00475
Br25 0.01714 -0.09312 -0.08863
Br26 -0.00108 0.00500 0.01122
Br27 0.00005 -0.00065 -0.00004
Br28 -0.00003 0.00040 0.00000
Br29 0.00008 0.00241 -0.00022
Br30 0.00103 -0.00019 0.00174
Br31 0.00035 0.00131 -0.00008
Br32 -0.00079 -0.00030 -0.00004
Ag1 0.00000 0.00108 -0.00091
Ag2 0.00037 -0.00176 0.00085
Ag3 -0.00011 0.00035 -0.00069
Ag4 0.01208 -0.00674 0.00531

Br25 moved by -0.00052 -0.00501 -0.01413; energy -152894.996045
O1 0.00004 -0.00147 -0.00338
O2 0.00022 0.00123 0.00324
O3 0.00008 0.00058 0.00003
O4 -0.00258 -0.00936 -0.00175
Al1 0.00156 0.00370 -0.00137
Al2 0.00132 -0.00266 -0.00114
Al3 0.00120 -0.00136 -0.00006
Al4 0.02345 -0.08407 -0.06240
Cr1 0.00039 -0.00031 -0.00242
Cr2 -0.00006 0.00008 0.00277
Cr3 0.00290 0.00425 0.00179
Cr4 -0.00055 -0.00151 -0.00027
Ga1 -0.00008 0.00035 0.00270
Ga2 -0.00105 0.00108 -0.00231
Ga3 0.00007 -0.00178 -0.00216
Ga4 -0.00075 0.00257 0.00140
Br1 0.00010 0.00121 0.00056
Br2 0.00176 0.00050 -0.00042
Br3 -0.00011 -0.00025 -0.00030
Br4 -0.00025 -0.00055 -0.00053
Br5 0.00024 -0.00073 -0.00022
Br6 -0.00102 -0.00204 -0.00049
Br7 -0.00012 0.00057 0.00031
Br8 -0.00037 0.00056 0.00090
Br9 -0.00035 0.00009 0.00073
Br10 0.00022 0.00009 0.00045
Br11 -0.00003 -0.00034 0.00006
Br12 0.00077 -0.00085 -0.00105
Br13 0.00372 -0.00285 0.00126
Br14 0.00037 -0.00011 -0.00018
Br15 -0.00027 -0.00021 -0.00051
Br16 -0.00117 0.00037 -0.00034
Br17 0.00025 -0.00020 -0.00119
Br18 0.00059 -0.00049 -0.00016
Br19 -0.00226 -0.00129 0.00004
Br20 -0.00040 0.00024 0.00045
Br21 -0.00106 0.00200 -0.00134
Br22 0.00085 0.00050 0.00008
Br23 -0.00005 -0.00038 -0.00104
Br24 0.00325 -0.00389 -0.00505
Br25 -0.01881 0.09701 0.09066
Br26 0.00014 -0.00777 -0.01111
Br27 0.00006 -0.00066 -0.00045
Br28 0.00003 0.00033 -0.00010
Br29 0.00151 -0.00185 0.00044
Br30 -0.00114 0.00145 -0.00125
Br31 0.00061 0.00130 -0.00031
Br32 -0.00078 -0.00030 -0.00017
Ag1 -0.00048 0.00096 -0.00026
Ag2 0.00011 -0.00028 0.00031
Ag3 -0.00015 0.00032 0.00026
Ag4 -0.01190 0.00619 -0.00467

Br26 moved by 0.01500 0.00003 0.00002; energy -152894.996554
O1 -0.00016 -0.00184 -0.00174
O2 0.00045 0.00218 0.00234
O3 0.00019 0.00030 0.00038
O4 -0.00094 0.00486 -0.00745
Al1 -0.00006 0.00300 0.00414
Al2 0.00033 -0.00216 -0.00168
Al3 0.00138 -0.00118 0.00036
Al4 0.00726 0.00280 -0.00063
Cr1 0.00017 -0.00103 -0.00115
Cr2 -0.00038 0.00133 0.00005
Cr3 0.02060 0.01711 -0.00464
Cr4 -0.00058 -0.00193 -0.00035
Ga1 -0.00030 0.00013 0.00123
Ga2 -0.00017 -0.00081 -0.00170
Ga3 -0.00022 -0.00292 -0.00060
Ga4 0.00050 0.00290 0.00014
Br1 0.00039 0.00134 0.00084
Br2 -0.00005 0.00077 -0.00001
Br3 0.00055 -0.00079 -0.00131
Br4 0.01046 0.00338 -0.00068
Br5 -0.00001 -0.00073 0.00011
Br6 0.00081 0.00167 -0.00301
Br7 -0.00015 0.00057 0.00012
Br8 -0.00024 0.00040 0.00096
Br9 -0.00060 0.00082 0.00069
Br10 0.00035 0.00061 0.00005
Br11 -0.00024 -0.00019 0.00019
Br12 0.00072 -0.00063 -0.00068
Br13 0.00428 -0.00373 0.00694
Br14 -0.00161 -0.00367 -0.00012
Br15 -0.00037 -0.00035 0.00025
Br16 -0.00126 0.00035 -0.00040
Br17 0.00036 -0.00042 0.00002
Br18 0.00014 0.00009 -0.00116
Br19 -0.00111 0.00067 0.00034
Br20 -0.00049 0.00028 0.00041
Br21 -0.00059 0.00007 0.00078
Br22 0.00141 0.00194 0.00106
Br23 0.00190 0.00103 0.00145
Br24 0.00099 -0.00060 -0.00019
Br25 -0.00174 -0.00057 -0.00046
Br26 -0.04805 -0.02863 0.00835
Br27 0.00477 -0.00024 -0.00282
Br28 0.00006 0.00025 -0.00015
Br29 0.00090 0.00061 0.00006
Br30 -0.00005 0.00070 0.00022
Br31 0.00059 0.00150 -0.00048
Br32 -0.00077 -0.00024 0.00003
Ag1 -0.00020 0.00095 -0.00067
Ag2 0.00060 0.00013 0.00071
Ag3 -0.00012 0.00044 -0.00034
Ag4 0.00029 -0.00049 0.00022

Br26 moved by -0.01500 -0.00003 -0.00002; energy -152894.996565
O1 0.00007 -0.00130 -0.00277
O2 -0.00034 0.00100 0.00217
O3 0.00004 -0.00008 0.00069
O4 0.00080 -0.00505 0.00635
Al1 -0.00043 0.00106 -0.00114
Al2 0.00015 -0.00194 -0.00131
Al3 0.00127 -0.00133 -0.00102
Al4 -0.00992 -0.00018 0.00082
Cr1 0.00082 0.00061 -0.00219
Cr2 -0.00067 -0.00095 0.00330
Cr3 -0.02048 -0.01528 0.00538
Cr4 -0.00008 -0.00088 -0.00032
Ga1 -0.00027 0.00034 0.00231
Ga2 0.00073 0.00035 -0.00183
Ga3 -0.00021 -0.00207 0.00041
Ga4 -0.00009 0.00209 0.00004
Br1 0.00013 0.00103 0.00081
Br2 -0.00010 0.00065 -0.00016
Br3 -0.00022 -0.00009 -0.00026
Br4 -0.01062 -0.00465 0.00041
Br5 0.00017 -0.00069 0.00006
Br6 -0.00133 -0.00410 0.00139
Br7 -0.00011 0.00053 0.00022
Br8 -0.00008 0.00049 0.00061
Br9 -0.00093 0.00066 0.00093
Br10 -0.00010 -0.00014 0.00022
Br11 0.00005 -0.00045 0.00016
Br12 0.00081 -0.00084 -0.00095
Br13 -0.00187 0.00310 -0.00626
Br14 0.00182 0.00436 -0.00025
Br15 0.00015 -0.00011 -0.00053
Br16 -0.00113 0.00026 -0.00020
Br17 -0.00008 0.00054 -0.00057
Br18 0.00091 -0.00023 -0.00026
Br19 -0.00099 0.00051 0.00016
Br20 -0.00048 0.00026 0.00037
Br21 -0.00047 0.00007 0.00064
Br22 -0.00167 -0.00196 -0.00050
Br23 -0.00092 -0.00155 -0.00224
Br24 0.00111 -0.00058 -0.00031
Br25 0.00175 -0.00017 0.00051
Br26 0.04773 0.02697 -0.00750
Br27 -0.00449 -0.00103 0.00222
Br28 -0.00006 0.00047 0.00005
Br29 0.00068 -0.00002 0.00016
Br30 -0.00008 0.00058 0.00028
Br31 0.00038 0.00111 0.00008
Br32 -0.00080 -0.00035 -0.00025
Ag1 -0.00029 0.00109 -0.00049
Ag2 -0.00011 -0.00217 0.00046
Ag3 -0.00014 0.00023 -0.00009
Ag4 -0.00005 -0.00017 0.00021

Br26 moved by 0.00153 0.01492 0.00000; energy -152894.996307
O1 -0.00001 -0.00202 -0.00186
O2 0.00084 0.00287 0.00238
O3 0.00033 0.00044 0.00023
O4 0.00565 0.00612 -0.01270
Al1 0.00003 0.00273 0.00527
Al2 -0.00009 -0.00200 -0.00134
Al3 0.00150 -0.00140 0.00021
Al4 -0.00056 0.01747 -0.02382
Cr1 0.00042 -0.00191 -0.00092
Cr2 -0.00145 0.00184 0.00049
Cr3 0.01644 0.03655 -0.01034
Cr4 -0.00047 -0.00215 -0.00053
Ga1 -0.00064 0.00073 0.00137
Ga2 -0.00018 -0.00183 -0.00197
Ga3 -0.00053 -0.00328 -0.00098
Ga4 0.00066 0.00276 0.00010
Br1 0.00047 0.00137 0.00075
Br2 -0.00003 0.00077 0.00008
Br3 0.00072 -0.00089 -0.00160
Br4 0.00263 -0.00144 0.00004
Br5 -0.00005 -0.00065 -0.00004
Br6 0.00296 0.00241 -0.00390
Br7 -0.00030 0.00062 0.00010
Br8 -0.00010 0.00038 0.00070
Br9 -0.00066 0.00126 0.00079
Br10 0.00050 0.00092 0.00003
Br11 -0.00030 -0.00015 0.00025
Br12 0.00085 -0.00086 -0.00074
Br13 0.00038 -0.00189 -0.00092
Br14 -0.00094 0.01055 -0.00047
Br15 -0.00025 -0.00055 0.00008
Br16 -0.00131 0.00042 -0.00039
Br17 0.00000 -0.00022 -0.00041
Br18 0.00007 0.00026 -0.00138
Br19 -0.00110 0.00081 0.00039
Br20 -0.00076 0.00053 0.00050
Br21 -0.00046 -0.00001 0.00073
Br22 0.00178 0.00240 0.00117
Br23 0.00257 0.00087 0.00242
Br24 0.00081 -0.00053 -0.00013
Br25 -0.00120 0.00044 0.00648
Br26 -0.03200 -0.07699 0.04146
Br27 0.00200 -0.00182 -0.00080
Br28 -0.00006 0.00047 -0.00010
Br29 0.00081 0.00094 0.00003
Br30 -0.00029 0.00077 0.00027
Br31 0.00068 0.00413 -0.00163
Br32 -0.00056 -0.00045 -0.00008
Ag1 -0.00025 0.00099 -0.00068
Ag2 0.00065 -0.00097 0.00114
Ag3 -0.00009 0.00026 0.00013
Ag4 0.00088 -0.00109 0.00014

Br26 moved by -0.00153 -0.01492 0.00000; energy -152894.996333
O1 -0.00009 -0.00114 -0.00265
O2 -0.00072 0.00032 0.00213
O3 -0.00009 -0.00020 0.00084
O4 -0.00591 -0.00633 0.01175
Al1 -0.00055 0.00132 -0.00228
Al2 0.00056 -0.00210 -0.00165
Al3 0.00115 -0.00111 -0.00087
Al4 -0.00207 -0.01465 0.02447
Cr1 0.00059 0.00148 -0.00242
Cr2 0.00041 -0.00143 0.00286
Cr3 -0.01770 -0.03644 0.01147
Cr4 -0.00019 -0.00067 -0.00015
Ga1 0.00008 -0.00025 0.00216
Ga2 0.00075 0.00136 -0.00157
Ga3 0.00011 -0.00171 0.00077
Ga4 -0.00024 0.00224 0.00009
Br1 0.00005 0.00100 0.00089
Br2 -0.00012 0.00065 -0.00025
Br3 -0.00040 0.00001 0.00003
Br4 -0.00233 0.00036 -0.00037
Br5 0.00020 -0.00077 0.00020
Br6 -0.00354 -0.00487 0.00232
Br7 0.00003 0.00048 0.00023
Br8 -0.00023 0.00051 0.00087
Br9 -0.00088 0.00023 0.00084
Br10 -0.00025 -0.00045 0.00023
Br11 0.00011 -0.00048 0.00011
Br12 0.00069 -0.00062 -0.00088
Br13 0.00198 0.00132 0.00147
Br14 0.00117 -0.01023 0.00012
Br15 0.00003 0.00008 -0.00035
Br16 -0.00108 0.00018 -0.00020
Br17 0.00029 0.00032 -0.00013
Br18 0.00099 -0.00039 -0.00004
Br19 -0.00100 0.00037 0.00011
Br20 -0.00021 0.00001 0.00027
Br21 -0.00060 0.00015 0.00069
Br22 -0.00202 -0.00242 -0.00059
Br23 -0.00158 -0.00138 -0.00322
Br24 0.00130 -0.00066 -0.00037
Br25 0.00121 -0.00119 -0.00638
Br26 0.03295 0.07694 -0.04158
Br27 -0.00190 0.00049 0.00033
Br28 0.00005 0.00025 0.00000
Br29 0.00077 -0.00035 0.00018
Br30 0.00015 0.00052 0.00023
Br31 0.00028 -0.00140 0.00116
Br32 -0.00102 -0.00015 -0.00013
Ag1 -0.00023 0.00104 -0.00048
Ag2 -0.00016 -0.00109 0.00003
Ag3 -0.00016 0.00041 -0.00056
Ag4 -0.00063 0.00043 0.00029

Br26 moved by 0.00052 0.00501 0.01413; energy -152894.996143
O1 0.00014 -0.00151 -0.00119
O2 0.00013 0.00188 0.00172
O3 -0.00005 -0.00017 0.00125
O4 -0.00996 -0.01671 0.00605
Al1 0.00191 0.00516 0.00274
Al2 0.00007 -0.00185 -0.00260
Al3 0.00133 -0.00112 -0.00101
Al4 0.00258 -0.01098 0.07618
Cr1 0.00041 -0.00065 -0.00117
Cr2 -0.00192 0.00028 0.00099
Cr3 0.00152 0.00394 0.01514
Cr4 0.00018 -0.00119 -0.00051
Ga1 -0.00063 -0.00010 0.00077
Ga2 0.00035 -0.00064 -0.00121
Ga3 -0.00029 -0.00297 0.00071
Ga4 0.00092 0.00194 -0.00162
Br1 0.00029 0.00110 0.00118
Br2 -0.00039 0.00096 -0.00022
Br3 0.00010 -0.00092 -0.00101
Br4 0.00076 -0.00119 -0.00109
Br5 0.00010 -0.00069 0.00045
Br6 0.00063 -0.00012 -0.00428
Br7 -0.00025 0.00062 0.00007
Br8 -0.00024 0.00041 0.00113
Br9 -0.00061 0.00070 0.00058
Br10 0.00020 0.00043 -0.00012
Br11 -0.00018 -0.00029 0.00026
Br12 0.00073 -0.00056 -0.00058
Br13 0.00518 -0.00413 0.00548
Br14 -0.00105 0.00458 -0.00199
Br15 0.00017 -0.00022 0.00021
Br16 -0.00114 0.00022 -0.00017
Br17 0.00048 0.00042 0.00103
Br18 0.00043 -0.00063 -0.00077
Br19 -0.00092 0.00077 0.00015
Br20 -0.00061 0.00038 0.00036
Br21 -0.00045 -0.00012 0.00110
Br22 0.00114 0.00130 0.00043
Br23 0.00434 0.00360 0.00217
Br24 0.00036 -0.00021 0.00030
Br25 -0.00196 0.00442 0.01199
Br26 -0.00401 0.01220 -0.11458
Br27 -0.00193 -0.00110 0.00071
Br28 -0.00001 0.00041 0.00005
Br29 0.00068 0.00070 -0.00005
Br30 -0.00016 0.00072 0.00019
Br31 0.00029 0.00094 -0.00003
Br32 -0.00061 -0.00030 -0.00006
Ag1 -0.00010 0.00100 -0.00099
Ag2 0.00061 0.00037 0.00160
Ag3 -0.00012 0.00037 -0.00064
Ag4 0.00154 -0.00146 0.00092

Br26 moved by -0.00052 -0.00501 -0.01413; energy -152894.996172
O1 -0.00024 -0.00164 -0.00331
O2 -0.00002 0.00129 0.00278
O3 0.00028 0.00040 -0.00017
O4 0.00974 0.01640 -0.00709
Al1 -0.00240 -0.00106 0.00028
Al2 0.00040 -0.00225 -0.00040
Al3 0.00131 -0.00139 0.00034
Al4 -0.00491 0.01189 -0.07052
Cr1 0.00059 0.00023 -0.00217
Cr2 0.00089 0.00011 0.00235
Cr3 -0.00085 -0.00115 -0.01463
Cr4 -0.00083 -0.00162 -0.00017
Ga1 0.00006 0.00057 0.00276
Ga2 0.00021 0.00016 -0.00233
Ga3 -0.00014 -0.00202 -0.00089
Ga4 -0.00049 0.00306 0.00181
Br1 0.00023 0.00127 0.00047
Br2 0.00023 0.00046 0.00005
Br3 0.00022 0.00003 -0.00057
Br4 -0.00045 0.00008 0.00077
Br5 0.00005 -0.00072 -0.00029
Br6 -0.00113 -0.00225 0.00263
Br7 -0.00002 0.00048 0.00027
Br8 -0.00008 0.00048 0.00044
Br9 -0.00092 0.00078 0.00104
Br10 0.00006 0.00004 0.00039
Br11 -0.00001 -0.00034 0.00010
Br12 0.00080 -0.00092 -0.00105
Br13 -0.00276 0.00348 -0.00485
Br14 0.00125 -0.00391 0.00166
Br15 -0.00040 -0.00025 -0.00049
Br16 -0.00125 0.00038 -0.00042
Br17 -0.00021 -0.00031 -0.00159
Br18 0.00062 0.00050 -0.00066
Br19 -0.00118 0.00042 0.00035
Br20 -0.00036 0.00016 0.00041
Br21 -0.00060 0.00026 0.00032
Br22 -0.00141 -0.00135 0.00011
Br23 -0.00346 -0.00423 -0.00301
Br24 0.00174 -0.00097 -0.00079
Br25 0.00193 -0.00503 -0.01162
Br26 0.00269 -0.01317 0.10982
Br27 0.00206 -0.00019 -0.00119
Br28 0.00001 0.00031 -0.00014
Br29 0.00090 -0.00011 0.00026
Br30 0.00004 0.00056 0.00031
Br31 0.00068 0.00167 -0.00037
Br32 -0.00097 -0.00029 -0.00015
Ag1 -0.00038 0.00104 -0.00018
Ag2 -0.00013 -0.00241 -0.00043
Ag3 -0.00013 0.00030 0.00021
Ag4 -0.00128 0.00079 -0.00048

Br27 moved by 0.01500 0.00003 0.00002; energy -152894.996300
O1 -0.00024 -0.00401 -0.00664
O2 -0.00044 0.00108 0.00210
O3 0.00005 -0.00053 0.00053
O4 0.00055 0.00043 0.00054
Al1 -0.00035 0.00234 0.00071
Al2 0.00025 -0.00165 -0.00161
Al3 0.00038 -0.00001 0.00018
Al4 -0.00140 0.00037 0.00069
Cr1 0.00112 0.00037 -0.00093
Cr2 0.05328 -0.03064 -0.00511
Cr3 -0.00114 0.00032 -0.00190
Cr4 -0.00125 -0.00044 -0.00021
Ga1 0.00331 -0.00021 0.00344
Ga2 0.00048 0.00021 -0.00172
Ga3 0.00055 -0.00213 0.00053
Ga4 0.00111 0.00205 0.00277
Br1 0.00022 0.00091 0.00085
Br2 -0.00037 0.00081 -0.00023
Br3 0.00011 -0.00044 -0.00059
Br4 0.00587 -0.00358 0.00385
Br5 0.00037 -0.00011 -0.00030
Br6 -0.00020 -0.00112 -0.00060
Br7 -0.00016 -0.00063 -0.00045
Br8 -0.00017 0.00036 0.00084
Br9 -0.00073 0.00057 0.00079
Br10 -0.00002 0.00004 0.00016
Br11 0.00030 -0.00087 0.00017
Br12 0.00042 -0.00073 -0.00107
Br13 0.00126 -0.00011 0.00040
Br14 0.00058 -0.00004 0.00044
Br15 -0.00192 -0.00131 -0.00104
Br16 -0.00086 0.00009 -0.00035
Br17 0.00917 0.00048 -0.00473
Br18 0.00061 -0.00021 -0.00043
Br19 -0.00103 0.00039 0.00001
Br20 -0.00045 0.00020 0.00029
Br21 -0.00044 0.00002 0.00072
Br22 -0.00073 -0.00065 -0.00065
Br23 0.00417 -0.00322 0.00031
Br24 0.00120 -0.00067 -0.00077
Br25 -0.00003 -0.00025 0.00001
Br26 0.00405 0.00016 -0.00255
Br27 -0.08322 0.04163 -0.00279
Br28 0.00204 -0.00127 0.00160
Br29 0.00074 0.00023 0.00011
Br30 0.00022 0.00104 0.00050
Br31 0.00050 0.00109 -0.00023
Br32 -0.00100 0.00383 0.00187
Ag1 -0.00017 0.00126 -0.00044
Ag2 0.00018 -0.00101 0.00020
Ag3 0.00300 -0.00410 0.01055
Ag4 0.00019 -0.00037 0.00018

Br27 moved by -0.01500 -0.00003 -0.00002; energy -152894.996315
O1 0.00007 0.00088 0.00206
O2 0.00055 0.00209 0.00240
O3 0.00018 0.00076 0.00056
O4 -0.00078 -0.00070 -0.00159
Al1 -0.00013 0.00176 0.00227
Al2 0.00023 -0.00245 -0.00139
Al3 0.00226 -0.00250 -0.00085
Al4 -0.00127 0.00213 -0.00003
Cr1 -0.00012 -0.00077 -0.00240
Cr2 -0.05135 0.02869 0.00808
Cr3 0.00179 0.00254 0.00254
Cr4 0.00058 -0.00237 -0.00046
Ga1 -0.00386 0.00066 0.00010
Ga2 0.00008 -0.00068 -0.00181
Ga3 -0.00097 -0.00286 -0.00070
Ga4 -0.00065 0.00292 -0.00257
Br1 0.00030 0.00145 0.00080
Br2 0.00021 0.00060 0.00006
Br3 0.00021 -0.00045 -0.00098
Br4 -0.00550 0.00237 -0.00404
Br5 -0.00027 -0.00130 0.00051
Br6 -0.00032 -0.00128 -0.00105
Br7 -0.00009 0.00169 0.00078
Br8 -0.00016 0.00053 0.00074
Br9 -0.00081 0.00091 0.00084
Br10 0.00026 0.00042 0.00011
Br11 -0.00048 0.00023 0.00019
Br12 0.00111 -0.00075 -0.00056
Br13 0.00113 -0.00049 0.00019
Br14 -0.00037 0.00070 -0.00081
Br15 0.00162 0.00089 0.00075
Br16 -0.00153 0.00051 -0.00025
Br17 -0.00854 -0.00033 0.00405
Br18 0.00045 0.00007 -0.00099
Br19 -0.00107 0.00080 0.00048
Br20 -0.00052 0.00034 0.00048
Br21 -0.00061 0.00012 0.00070
Br22 0.00042 0.00055 0.00116
Br23 -0.00305 0.00260 -0.00108
Br24 0.00090 -0.00052 0.00027
Br25 0.00003 -0.00047 0.00009
Br26 -0.00521 -0.00280 0.00308
Br27 0.08001 -0.04047 0.00286
Br28 -0.00209 0.00202 -0.00172
Br29 0.00083 0.00036 0.00010
Br30 -0.00033 0.00025 0.00001
Br31 0.00046 0.00154 -0.00017
Br32 -0.00057 -0.00441 -0.00209
Ag1 -0.00031 0.00078 -0.00073
Ag2 0.00030 -0.00102 0.00096
Ag3 -0.00311 0.00478 -0.01120
Ag4 0.00007 -0.00031 0.00025

Br27 moved by 0.00153 0.01492 0.00000; energy -152894.996572
O1 -0.00378 -0.00033 0.00181
O2 0.00035 0.00189 0.00236
O3 0.00019 0.00063 0.00037
O4 -0.00052 -0.00052 -0.00105
Al1 -0.00011 0.00190 0.00190
Al2 0.00025 -0.00263 -0.00131
Al3 0.00189 -0.00222 -0.00058
Al4 -0.00123 0.00175 -0.00007
Cr1 0.00032 -0.00051 -0.00229
Cr2 -0.02361 0.02807 0.00655
Cr3 0.00096 0.00228 0.00194
Cr4 0.00084 -0.00197 -0.00035
Ga1 -0.00060 -0.00029 -0.00009
Ga2 0.00024 -0.00059 -0.00161
Ga3 -0.00074 -0.00252 -0.00054
Ga4 0.00010 0.00467 -0.00125
Br1 0.00034 0.00155 0.00068
Br2 0.00007 0.00058 0.00005
Br3 0.00015 -0.00041 -0.00086
Br4 -0.00172 -0.00035 -0.00169
Br5 0.00123 -0.00144 -0.00099
Br6 -0.00031 -0.00136 -0.00093
Br7 -0.00102 0.00660 0.00056
Br8 -0.00018 0.00056 0.00077
Br9 -0.00082 0.00087 0.00079
Br10 0.00022 0.00035 0.00008
Br11 -0.00063 0.00012 0.00018
Br12 0.00072 -0.00050 -0.00053
Br13 0.00119 -0.00044 0.00037
Br14 -0.00022 0.00028 -0.00052
Br15 -0.00415 0.01016 0.00070
Br16 -0.00143 0.00051 -0.00027
Br17 0.00392 -0.00171 -0.00103
Br18 0.00046 0.00003 -0.00088
Br19 -0.00112 0.00072 0.00050
Br20 -0.00052 0.00030 0.00050
Br21 -0.00060 0.00021 0.00066
Br22 -0.00019 0.00133 0.00264
Br23 -0.00244 -0.00009 -0.00095
Br24 0.00103 -0.00088 -0.00009
Br25 0.00001 -0.00044 0.00008
Br26 0.00039 -0.00234 -0.00016
Br27 0.03202 -0.04912 -0.00545
Br28 -0.00139 0.00103 -0.00098
Br29 0.00080 0.00039 0.00010
Br30 0.00036 0.00110 0.00070
Br31 0.00054 0.00141 -0.00017
Br32 0.00027 0.00159 0.00156
Ag1 -0.00015 0.00069 -0.00060
Ag2 0.00029 -0.00105 0.00086
Ag3 -0.00181 0.00037 -0.00154
Ag4 0.00010 -0.00023 0.00007

Br27 moved by -0.00153 -0.01492 0.00000; energy -152894.996588
O1 0.00370 -0.00281 -0.00639
O2 -0.00024 0.00129 0.00215
O3 0.00004 -0.00040 0.00070
O4 0.00028 0.00026 -0.00002
Al1 -0.00037 0.00220 0.00109
Al2 0.00022 -0.00148 -0.00168
Al3 0.00075 -0.00029 -0.00008
Al4 -0.00142 0.00075 0.00076
Cr1 0.00068 0.00011 -0.00105
Cr2 0.02355 -0.02812 -0.00326
Cr3 -0.00030 0.00056 -0.00129
Cr4 -0.00147 -0.00082 -0.00032
Ga1 0.00006 0.00072 0.00361
Ga2 0.00033 0.00012 -0.00193
Ga3 0.00031 -0.00247 0.00035
Ga4 0.00034 0.00031 0.00143
Br1 0.00018 0.00082 0.00096
Br2 -0.00022 0.00084 -0.00022
Br3 0.00017 -0.00047 -0.00071
Br4 0.00197 -0.00077 0.00137
Br5 -0.00108 0.00002 0.00117
Br6 -0.00021 -0.00104 -0.00072
Br7 0.00073 -0.00526 -0.00025
Br8 -0.00015 0.00032 0.00080
Br9 -0.00072 0.00060 0.00083
Br10 0.00002 0.00011 0.00019
Br11 0.00044 -0.00075 0.00018
Br12 0.00081 -0.00097 -0.00109
Br13 0.00120 -0.00016 0.00022
Br14 0.00043 0.00038 0.00015
Br15 0.00408 -0.01105 -0.00097
Br16 -0.00096 0.00010 -0.00033
Br17 -0.00363 0.00185 0.00049
Br18 0.00059 -0.00017 -0.00054
Br19 -0.00099 0.00046 0.00000
Br20 -0.00045 0.00024 0.00028
Br21 -0.00045 -0.00008 0.00076
Br22 -0.00012 -0.00140 -0.00206
Br23 0.00349 -0.00044 0.00017
Br24 0.00107 -0.00030 -0.00040
Br25 -0.00001 -0.00028 0.00001
Br26 -0.00134 -0.00026 0.00055
Br27 -0.03317 0.04843 0.00485
Br28 0.00136 -0.00030 0.00089
Br29 0.00077 0.00020 0.00012
Br30 -0.00048 0.00020 -0.00018
Br31 0.00042 0.00121 -0.00024
Br32 -0.00186 -0.00215 -0.00180
Ag1 -0.00033 0.00135 -0.00057
Ag2 0.00019 -0.00098 0.00031
Ag3 0.00163 0.00020 0.00135
Ag4 0.00016 -0.00043 0.00036

Br27 moved by 0.00052 0.00501 0.01413; energy -152894.996326
O1 -0.00868 0.00491 0.00080
O2 0.00043 0.00200 0.00248
O3 0.00011 0.00021 0.00027
O4 0.00003 -0.00052 -0.00010
Al1 -0.00012 0.00225 0.00094
Al2 0.00024 -0.00234 -0.00126
Al3 0.00128 -0.00129 -0.00025
Al4 -0.00138 0.00115 -0.00051
Cr1 0.00057 -0.00092 -0.00162
Cr2 -0.01516 0.01527 0.01997
Cr3 -0.00063 0.00340 0.00201
Cr4 0.00004 -0.00163 -0.00013
Ga1 0.00062 -0.00201 0.00260
Ga2 0.00021 -0.00043 -0.00214
Ga3 -0.00120 -0.00287 -0.00144
Ga4 0.00207 0.00315 -0.00012
Br1 0.00033 0.00136 0.00070
Br2 0.00008 0.00066 0.00024
Br3 0.00007 -0.00040 -0.00066
Br4 0.00630 -0.00450 0.00103
Br5 -0.00190 -0.00105 0.00395
Br6 -0.00044 -0.00147 -0.00062
Br7 -0.00050 0.00197 -0.00029
Br8 -0.00014 0.00048 0.00077
Br9 -0.00072 0.00070 0.00095
Br10 0.00017 0.00034 0.00015
Br11 -0.00028 -0.00017 0.00013
Br12 0.00052 -0.00031 -0.00084
Br13 0.00123 -0.00030 0.00030
Br14 0.00058 -0.00007 -0.00043
Br15 -0.00136 0.00289 -0.00156
Br16 -0.00135 0.00046 -0.00031
Br17 -0.00214 -0.00035 -0.00064
Br18 0.00053 -0.00013 -0.00059
Br19 -0.00118 0.00092 0.00081
Br20 -0.00058 0.00031 0.00028
Br21 -0.00054 0.00020 0.00067
Br22 -0.00019 0.00304 0.00488
Br23 -0.00054 -0.00034 -0.00261
Br24 0.00074 -0.00060 -0.00016
Br25 -0.00004 -0.00022 0.00021
Br26 -0.00258 -0.00196 0.00123
Br27 0.00875 -0.02188 -0.07556
Br28 -0.00086 0.00122 0.00091
Br29 0.00082 0.00037 0.00025
Br30 0.00031 0.00120 0.00085
Br31 0.00047 0.00137 -0.00026
Br32 0.00090 0.00601 0.00329
Ag1 -0.00012 0.00084 -0.00047
Ag2 0.00019 -0.00086 0.00048
Ag3 0.01488 -0.00967 0.04154
Ag4 0.00014 -0.00038 -0.00011

Br27 moved by -0.00052 -0.00501 -0.01413; energy -152894.996329
O1 0.00877 -0.00822 -0.00551
O2 -0.00032 0.00118 0.00202
O3 0.00011 0.00000 0.00080
O4 -0.00027 0.00026 -0.00095
Al1 -0.00036 0.00186 0.00203
Al2 0.00024 -0.00175 -0.00173
Al3 0.00136 -0.00115 -0.00036
Al4 -0.00127 0.00135 0.00116
Cr1 0.00044 0.00050 -0.00172
Cr2 0.01421 -0.01486 -0.01645
Cr3 0.00128 -0.00052 -0.00134
Cr4 -0.00068 -0.00117 -0.00053
Ga1 -0.00116 0.00243 0.00091
Ga2 0.00035 -0.00004 -0.00139
Ga3 0.00077 -0.00213 0.00123
Ga4 -0.00163 0.00180 0.00030
Br1 0.00019 0.00101 0.00094
Br2 -0.00023 0.00076 -0.00040
Br3 0.00025 -0.00049 -0.00091
Br4 -0.00596 0.00331 -0.00132
Br5 0.00210 -0.00034 -0.00388
Br6 -0.00008 -0.00093 -0.00102
Br7 0.00023 -0.00086 0.00062
Br8 -0.00018 0.00040 0.00080
Br9 -0.00081 0.00078 0.00067
Br10 0.00008 0.00013 0.00012
Br11 0.00009 -0.00047 0.00023
Br12 0.00101 -0.00117 -0.00078
Br13 0.00115 -0.00030 0.00030
Br14 -0.00035 0.00071 0.00006
Br15 0.00113 -0.00335 0.00131
Br16 -0.00102 0.00012 -0.00029
Br17 0.00241 0.00049 0.00013
Br18 0.00053 -0.00001 -0.00082
Br19 -0.00093 0.00028 -0.00030
Br20 -0.00040 0.00023 0.00049
Br21 -0.00051 -0.00006 0.00075
Br22 -0.00015 -0.00298 -0.00416
Br23 0.00155 -0.00018 0.00183
Br24 0.00136 -0.00057 -0.00033
Br25 0.00004 -0.00050 -0.00011
Br26 0.00158 -0.00067 -0.00081
Br27 -0.00793 0.02006 0.07763
Br28 0.00089 -0.00056 -0.00102
Br29 0.00075 0.00023 -0.00004
Br30 -0.00042 0.00010 -0.00033
Br31 0.00048 0.00125 -0.00015
Br32 -0.00254 -0.00673 -0.00359
Ag1 -0.00036 0.00120 -0.00070
Ag2 0.00029 -0.00117 0.00068
Ag3 -0.01618 0.01105 -0.04460
Ag4 0.00011 -0.00029 0.00053

Br29 moved by 0.01500 0.00003 0.00002; energy -152894.995828
O1 -0.00044 -0.00171 -0.00188
O2 0.01430 0.00762 0.00744
O3 0.00045 0.00030 0.00060
O4 -0.00003 -0.00042 -0.00068
Al1 -0.00008 0.00155 0.00106
Al2 -0.00053 -0.00183 -0.00159
Al3 0.00133 -0.00170 -0.00040
Al4 -0.00233 0.00254 0.00123
Cr1 -0.00013 -0.00179 -0.00594
Cr2 -0.00024 0.00034 0.00156
Cr3 -0.00036 0.00140 0.00062
Cr4 -0.00088 -0.00150 -0.00027
Ga1 -0.00027 0.00054 0.00156
Ga2 0.11623 -0.04014 0.03149
Ga3 -0.00236 -0.00608 0.00357
Ga4 0.00169 0.00186 -0.00086
Br1 0.00041 0.00125 0.00083
Br2 0.00054 0.00172 -0.00102
Br3 -0.00005 -0.00045 -0.00066
Br4 0.00019 -0.00053 -0.00022
Br5 -0.00009 -0.00059 -0.00013
Br6 0.00026 -0.00085 -0.00089
Br7 0.00017 0.00058 0.00077
Br8 0.00027 0.00020 0.00054
Br9 0.00580 -0.00576 0.00142
Br10 0.00336 -0.00095 0.00361
Br11 -0.00001 -0.00034 0.00022
Br12 0.00077 -0.00080 -0.00083
Br13 0.00187 -0.00113 0.00028
Br14 0.00041 0.00008 -0.00028
Br15 -0.00017 -0.00036 -0.00002
Br16 -0.00123 0.00038 -0.00029
Br17 0.00006 0.00010 -0.00001
Br18 0.00133 0.00023 -0.00087
Br19 0.00201 -0.00001 0.00039
Br20 0.00017 -0.00002 0.00048
Br21 -0.00033 -0.00005 0.00084
Br22 0.00030 0.00091 0.00047
Br23 0.00047 -0.00022 -0.00039
Br24 0.00044 -0.00071 0.00086
Br25 0.00127 -0.00219 -0.00010
Br26 -0.00038 -0.00130 0.00008
Br27 0.00001 -0.00063 -0.00021
Br28 -0.00005 0.00044 -0.00008
Br29 -0.14508 0.03762 -0.04481
Br30 -0.00026 0.00174 0.00172
Br31 0.00049 0.00154 -0.00009
Br32 -0.00078 -0.00035 -0.00009
Ag1 -0.00017 0.00104 -0.00059
Ag2 -0.00103 -0.00032 0.00053
Ag3 -0.00024 0.00035 -0.00028
Ag4 0.00292 0.00840 0.00130

Br29 moved by -0.01500 -0.00003 -0.00002; energy -152894.995767
O1 0.00035 -0.00143 -0.00263
O2 -0.01457 -0.00458 -0.00309
O3 -0.00023 -0.00008 0.00048
O4 -0.00021 0.00017 -0.00039
Al1 -0.00039 0.00254 0.00194
Al2 0.00101 -0.00227 -0.00141
Al3 0.00133 -0.00081 -0.00027
Al4 -0.00032 -0.00005 -0.00057
Cr1 0.00109 0.00140 0.00263
Cr2 -0.00079 0.00004 0.00181
Cr3 0.00103 0.00143 0.00003
Cr4 0.00024 -0.00130 -0.00040
Ga1 -0.00030 -0.00007 0.00198
Ga2 -0.12279 0.04287 -0.03783
Ga3 0.00191 0.00114 -0.00377
Ga4 -0.00127 0.00313 0.00105
Br1 0.00012 0.00111 0.00081
Br2 -0.00067 -0.00032 0.00086
Br3 0.00038 -0.00043 -0.00091
Br4 0.00006 -0.00061 -0.00010
Br5 0.00025 -0.00082 0.00030
Br6 -0.00078 -0.00155 -0.00076
Br7 -0.00044 0.00052 -0.00045
Br8 -0.00059 0.00069 0.00103
Br9 -0.00747 0.00742 0.00022
Br10 -0.00314 0.00145 -0.00342
Br11 -0.00018 -0.00030 0.00014
Br12 0.00077 -0.00067 -0.00080
Br13 0.00052 0.00054 0.00032
Br14 -0.00020 0.00058 -0.00009
Br15 -0.00005 -0.00011 -0.00026
Br16 -0.00116 0.00022 -0.00031
Br17 0.00024 0.00002 -0.00051
Br18 -0.00027 -0.00035 -0.00055
Br19 -0.00399 0.00115 0.00015
Br20 -0.00112 0.00055 0.00028
Br21 -0.00072 0.00018 0.00058
Br22 -0.00061 -0.00101 0.00006
Br23 0.00052 -0.00028 -0.00039
Br24 0.00166 -0.00046 -0.00137
Br25 -0.00128 0.00149 0.00020
Br26 -0.00060 -0.00132 0.00033
Br27 0.00010 -0.00067 -0.00028
Br28 0.00005 0.00028 -0.00002
Br29 0.15414 -0.04021 0.04799
Br30 0.00016 -0.00046 -0.00120
Br31 0.00047 0.00108 -0.00031
Br32 -0.00080 -0.00024 -0.00013
Ag1 -0.00031 0.00100 -0.00057
Ag2 0.00152 -0.00173 0.00065
Ag3 -0.00002 0.00032 -0.00015
Ag4 -0.00261 -0.00920 -0.00091

Br29 moved by 0.00153 0.01492 0.00000; energy -152894.996644
O1 0.00010 -0.00146 -0.00247
O2 0.00507 0.00038 0.00405
O3 0.00000 -0.00004 0.00091
O4 0.00032 0.00107 -0.00029
Al1 -0.00054 0.00055 0.00131
Al2 0.00099 -0.00234 -0.00188
Al3 0.00118 -0.00100 -0.00074
Al4 -0.00077 -0.00110 -0.00136
Cr1 -0.00039 0.00249 -0.00314
Cr2 -0.00042 -0.00026 0.00187
Cr3 -0.00031 -0.00004 0.00087
Cr4 -0.00055 -0.00088 -0.00054
Ga1 -0.00018 0.00001 0.00227
Ga2 -0.02213 0.01571 -0.00895
Ga3 -0.00194 -0.00170 -0.00052
Ga4 -0.00050 0.00290 0.00032
Br1 0.00012 0.00109 0.00097
Br2 0.00282 0.00201 -0.00102
Br3 0.00009 -0.00008 -0.00065
Br4 -0.00018 -0.00036 -0.00015
Br5 0.00027 -0.00085 0.00008
Br6 0.00079 0.00107 -0.00174
Br7 0.00007 0.00029 0.00036
Br8 -0.00059 0.00076 0.00121
Br9 -0.00994 0.00688 0.00156
Br10 -0.00293 -0.00092 -0.00278
Br11 0.00010 -0.00048 0.00024
Br12 0.00069 -0.00064 -0.00093
Br13 0.00049 0.00094 0.00040
Br14 -0.00006 0.00052 -0.00009
Br15 -0.00008 -0.00012 -0.00029
Br16 -0.00112 0.00025 -0.00024
Br17 0.00035 0.00014 -0.00028
Br18 0.00033 0.00049 -0.00047
Br19 -0.00119 0.00041 0.00003
Br20 -0.00011 0.00001 0.00046
Br21 -0.00070 0.00023 0.00066
Br22 -0.00008 -0.00023 0.00064
Br23 0.00034 -0.00018 -0.00061
Br24 0.00104 -0.00021 -0.00141
Br25 -0.00210 0.00443 0.00058
Br26 -0.00017 -0.00069 0.00039
Br27 -0.00001 -0.00054 -0.00020
Br28 0.00002 0.00028 -0.00002
Br29 0.02445 -0.03948 0.00517
Br30 0.00397 0.00219 0.00640
Br31 0.00054 0.00118 -0.00014
Br32 -0.00084 -0.00025 -0.00021
Ag1 -0.00020 0.00093 -0.00054
Ag2 0.00137 -0.00217 0.00102
Ag3 -0.00010 0.00041 -0.00027
Ag4 0.00262 0.00841 0.00013

Br29 moved by -0.00153 -0.01492 0.00000; energy -152894.996625
O1 -0.00019 -0.00169 -0.00204
O2 -0.00487 0.00287 0.00046
O3 0.00023 0.00027 0.00017
O4 -0.00057 -0.00133 -0.00077
Al1 0.00006 0.00356 0.00167
Al2 -0.00051 -0.00176 -0.00112
Al3 0.00147 -0.00151 0.00006
Al4 -0.00188 0.00361 0.00205
Cr1 0.00139 -0.00293 -0.00024
Cr2 -0.00061 0.00064 0.00150
Cr3 0.00096 0.00288 -0.00022
Cr4 -0.00009 -0.00193 -0.00013
Ga1 -0.00038 0.00046 0.00126
Ga2 0.02274 -0.01661 0.00542
Ga3 0.00148 -0.00332 0.00040
Ga4 0.00093 0.00208 -0.00014
Br1 0.00040 0.00128 0.00068
Br2 -0.00304 -0.00063 0.00087
Br3 0.00023 -0.00081 -0.00092
Br4 0.00043 -0.00077 -0.00018
Br5 -0.00012 -0.00057 0.00009
Br6 -0.00129 -0.00340 0.00005
Br7 -0.00034 0.00081 -0.00002
Br8 0.00026 0.00013 0.00036
Br9 0.00829 -0.00535 0.00010
Br10 0.00320 0.00137 0.00306
Br11 -0.00029 -0.00015 0.00012
Br12 0.00084 -0.00084 -0.00069
Br13 0.00191 -0.00154 0.00019
Br14 0.00027 0.00013 -0.00028
Br15 -0.00015 -0.00035 0.00001
Br16 -0.00127 0.00036 -0.00036
Br17 -0.00006 -0.00002 -0.00025
Br18 0.00074 -0.00062 -0.00094
Br19 -0.00088 0.00077 0.00045
Br20 -0.00085 0.00053 0.00031
Br21 -0.00035 -0.00010 0.00076
Br22 -0.00022 0.00015 -0.00011
Br23 0.00065 -0.00033 -0.00018
Br24 0.00106 -0.00098 0.00093
Br25 0.00216 -0.00527 -0.00048
Br26 -0.00082 -0.00192 0.00002
Br27 0.00012 -0.00076 -0.00029
Br28 -0.00002 0.00045 -0.00008
Br29 -0.02255 0.04159 -0.00477
Br30 -0.00416 -0.00094 -0.00602
Br31 0.00042 0.00144 -0.00026
Br32 -0.00073 -0.00034 -0.00001
Ag1 -0.00028 0.00111 -0.00062
Ag2 -0.00088 0.00013 0.00015
Ag3 -0.00015 0.00026 -0.00016
Ag4 -0.00271 -0.01011 0.00011

Br29 moved by 0.00052 0.00501 0.01413; energy -152894.996731
O1 -0.00009 -0.00177 -0.00188
O2 0.00444 0.00229 0.00022
O3 0.00018 0.00016 0.00103
O4 -0.00010 0.00017 -0.00076
Al1 -0.00020 0.00127 0.00198
Al2 0.00047 -0.00229 -0.00224
Al3 0.00118 -0.00143 -0.00093
Al4 -0.00109 0.00068 0.00026
Cr1 -0.00184 -0.00080 -0.00190
Cr2 -0.00033 0.00017 0.00152
Cr3 0.00028 0.00100 0.00049
Cr4 -0.00060 -0.00129 -0.00051
Ga1 -0.00026 0.00043 0.00155
Ga2 0.02734 -0.00778 0.01314
Ga3 -0.00059 -0.00310 0.00137
Ga4 -0.00010 0.00294 -0.00106
Br1 0.00027 0.00127 0.00112
Br2 0.00008 0.00105 -0.00037
Br3 0.00014 -0.00028 -0.00079
Br4 0.00000 -0.00051 -0.00013
Br5 -0.00015 -0.00091 0.00082
Br6 -0.00008 -0.00099 -0.00094
Br7 0.00017 0.00050 0.00038
Br8 -0.00035 0.00059 0.00107
Br9 -0.00604 0.00561 0.00008
Br10 0.00496 -0.00189 0.00481
Br11 0.00007 -0.00031 0.00018
Br12 0.00076 -0.00076 -0.00080
Br13 0.00094 0.00022 0.00025
Br14 0.00002 0.00042 -0.00017
Br15 -0.00019 -0.00029 -0.00002
Br16 -0.00115 0.00033 -0.00022
Br17 0.00029 0.00008 0.00003
Br18 0.00047 0.00039 -0.00067
Br19 0.00007 0.00036 0.00055
Br20 -0.00019 0.00004 0.00044
Br21 -0.00054 0.00010 0.00087
Br22 0.00016 0.00032 0.00001
Br23 0.00044 -0.00021 -0.00045
Br24 0.00133 -0.00140 0.00102
Br25 -0.00041 0.00089 0.00002
Br26 -0.00043 -0.00117 0.00014
Br27 0.00004 -0.00062 -0.00008
Br28 -0.00013 0.00044 0.00000
Br29 -0.03516 -0.00399 -0.02426
Br30 0.00313 0.00254 0.00516
Br31 0.00063 0.00127 -0.00014
Br32 -0.00078 -0.00038 -0.00006
Ag1 -0.00025 0.00101 -0.00079
Ag2 0.00101 -0.00162 0.00107
Ag3 0.00015 0.00043 -0.00056
Ag4 0.00207 0.00683 0.00016

Br29 moved by -0.00052 -0.00501 -0.01413; energy -152894.996726
O1 0.00000 -0.00138 -0.00263
O2 -0.00428 0.00090 0.00431
O3 0.00005 0.00006 0.00006
O4 -0.00014 -0.00043 -0.00030
Al1 -0.00027 0.00282 0.00102
Al2 0.00000 -0.00181 -0.00076
Al3 0.00147 -0.00108 0.00025
Al4 -0.00157 0.00182 0.00041
Cr1 0.00284 0.00037 -0.00147
Cr2 -0.00070 0.00021 0.00184
Cr3 0.00039 0.00184 0.00015
Cr4 -0.00005 -0.00151 -0.00017
Ga1 -0.00030 0.00005 0.00198
Ga2 -0.02643 0.00733 -0.01617
Ga3 0.00012 -0.00188 -0.00150
Ga4 0.00053 0.00205 0.00123
Br1 0.00025 0.00109 0.00052
Br2 -0.00021 0.00037 0.00019
Br3 0.00018 -0.00060 -0.00079
Br4 0.00024 -0.00063 -0.00019
Br5 0.00029 -0.00051 -0.00064
Br6 -0.00043 -0.00141 -0.00070
Br7 -0.00044 0.00060 -0.00004
Br8 0.00002 0.00029 0.00050
Br9 0.00450 -0.00414 0.00152
Br10 -0.00476 0.00240 -0.00461
Br11 -0.00026 -0.00032 0.00018
Br12 0.00077 -0.00072 -0.00083
Br13 0.00145 -0.00082 0.00035
Br14 0.00018 0.00024 -0.00020
Br15 -0.00003 -0.00018 -0.00026
Br16 -0.00123 0.00027 -0.00037
Br17 0.00001 0.00004 -0.00055
Br18 0.00060 -0.00051 -0.00074
Br19 -0.00212 0.00081 -0.00006
Br20 -0.00078 0.00050 0.00033
Br21 -0.00051 0.00004 0.00055
Br22 -0.00046 -0.00040 0.00051
Br23 0.00055 -0.00029 -0.00033
Br24 0.00078 0.00019 -0.00148
Br25 0.00041 -0.00161 0.00007
Br26 -0.00055 -0.00145 0.00027
Br27 0.00008 -0.00068 -0.00041
Br28 0.00013 0.00029 -0.00009
Br29 0.03650 0.00485 0.02398
Br30 -0.00332 -0.00131 -0.00476
Br31 0.00033 0.00134 -0.00025
Br32 -0.00079 -0.00022 -0.00015
Ag1 -0.00023 0.00103 -0.00038
Ag2 -0.00053 -0.00042 0.00010
Ag3 -0.00040 0.00024 0.00013
Ag4 -0.00190 -0.00774 0.00037

Ag1 moved by 0.01500 0.00003 0.00002; energy -152894.996620
O1 0.00084 0.00039 -0.00125
O2 0.00003 0.00188 0.00181
O3 0.00152 0.00147 -0.00103
O4 0.00017 -0.00004 -0.00017
Al1 -0.00134 0.00205 0.00118
Al2 0.00901 -0.00744 0.00176
Al3 -0.00328 -0.00391 -0.00189
Al4 -0.00132 0.00122 -0.00074
Cr1 0.00085 -0.00043 -0.00139
Cr2 -0.00146 -0.00012 0.00072
Cr3 0.00015 0.00156 0.00021
Cr4 0.00228 -0.00269 0.00231
Ga1 0.00236 -0.00720 -0.00402
Ga2 0.00013 -0.00037 -0.00174
Ga3 0.00036 -0.00293 0.00053
Ga4 -0.00062 0.00197 0.00063
Br1 -0.00087 0.00101 -0.00028
Br2 -0.00029 0.00102 -0.00050
Br3 0.00101 -0.00054 -0.00089
Br4 0.00036 -0.00060 0.00007
Br5 0.00014 -0.00067 0.00001
Br6 -0.00028 -0.00130 -0.00091
Br7 -0.00054 0.00074 0.00003
Br8 -0.00224 0.00137 0.00094
Br9 -0.00080 0.00081 0.00080
Br10 0.00015 0.00026 0.00014
Br11 0.00342 -0.00236 0.01830
Br12 0.02023 -0.00967 0.01476
Br13 0.00104 -0.00025 0.00060
Br14 0.00016 0.00030 -0.00014
Br15 0.00001 0.00052 0.00108
Br16 0.00145 0.00278 0.00083
Br17 0.00025 0.00012 -0.00021
Br18 0.00068 0.00012 -0.00042
Br19 -0.00116 0.00065 0.00015
Br20 -0.00071 0.00037 0.00015
Br21 0.00606 0.00609 -0.01215
Br22 -0.00023 -0.00004 0.00004
Br23 0.00087 -0.00033 -0.00049
Br24 0.00137 -0.00064 -0.00042
Br25 0.00020 -0.00061 0.00039
Br26 -0.00045 -0.00132 0.00036
Br27 0.00012 -0.00057 -0.00015
Br28 0.00060 0.00027 0.00010
Br29 0.00086 0.00033 0.00008
Br30 -0.00012 0.00070 0.00018
Br31 0.00084 0.00168 0.00005
Br32 -0.00207 0.00098 0.00031
Ag1 -0.03951 0.01468 -0.02030
Ag2 0.00036 -0.00112 0.00047
Ag3 -0.00023 0.00005 -0.00032
Ag4 -0.00037 -0.00027 0.00040

Ag1 moved by -0.01500 -0.00003 -0.00002; energy -152894.996623
O1 -0.00093 -0.00352 -0.00326
O2 0.00007 0.00129 0.00268
O3 -0.00123 -0.00132 0.00211
O4 -0.00041 -0.00022 -0.00089
Al1 0.00085 0.00205 0.00181
Al2 -0.00845 0.00333 -0.00478
Al3 0.00591 0.00138 0.00120
Al4 -0.00133 0.00129 0.00141
Cr1 0.00015 0.00001 -0.00195
Cr2 0.00042 0.00050 0.00264
Cr3 0.00052 0.00128 0.00043
Cr4 -0.00291 -0.00013 -0.00295
Ga1 -0.00294 0.00767 0.00751
Ga2 0.00044 -0.00010 -0.00178
Ga3 -0.00078 -0.00206 -0.00070
Ga4 0.00104 0.00301 -0.00045
Br1 0.00141 0.00135 0.00192
Br2 0.00013 0.00040 0.00033
Br3 -0.00068 -0.00035 -0.00069
Br4 -0.00011 -0.00053 -0.00039
Br5 0.00001 -0.00075 0.00016
Br6 -0.00023 -0.00110 -0.00074
Br7 0.00027 0.00037 0.00030
Br8 0.00192 -0.00049 0.00064
Br9 -0.00074 0.00067 0.00082
Br10 0.00010 0.00020 0.00012
Br11 -0.00384 0.00168 -0.01777
Br12 -0.01995 0.00917 -0.01717
Br13 0.00135 -0.00035 0.00000
Br14 0.00005 0.00035 -0.00023
Br15 -0.00023 -0.00099 -0.00135
Br16 -0.00378 -0.00220 -0.00139
Br17 0.00005 0.00000 -0.00032
Br18 0.00037 -0.00026 -0.00100
Br19 -0.00094 0.00054 0.00034
Br20 -0.00026 0.00017 0.00062
Br21 -0.00657 -0.00577 0.01285
Br22 -0.00007 -0.00004 0.00049
Br23 0.00012 -0.00017 -0.00029
Br24 0.00074 -0.00054 -0.00008
Br25 -0.00020 -0.00012 -0.00029
Br26 -0.00054 -0.00129 0.00006
Br27 -0.00001 -0.00073 -0.00034
Br28 -0.00061 0.00045 -0.00019
Br29 0.00071 0.00027 0.00013
Br30 -0.00001 0.00058 0.00032
Br31 0.00013 0.00094 -0.00045
Br32 0.00048 -0.00155 -0.00052
Ag1 0.03979 -0.01365 0.02045
Ag2 0.00013 -0.00092 0.00069
Ag3 -0.00002 0.00061 -0.00011
Ag4 0.00062 -0.00040 0.00003

Ag1 moved by 0.00153 0.01492 0.00000; energy -152894.996781
O1 -0.00063 -0.00373 -0.00275
O2 0.00004 0.00134 0.00265
O3 0.00277 0.00300 0.00125
O4 -0.00004 0.00010 -0.00089
Al1 -0.00038 0.00150 0.00200
Al2 0.00015 -0.00686 0.00149
Al3 -0.00918 0.00430 -0.00381
Al4 -0.00135 0.00121 -0.00008
Cr1 0.00047 -0.00026 -0.00229
Cr2 -0.00038 0.00185 0.00196
Cr3 0.00059 0.00128 0.00141
Cr4 -0.00116 -0.00291 -0.00268
Ga1 -0.00236 0.00504 0.00442
Ga2 0.00020 -0.00007 -0.00184
Ga3 -0.00065 -0.00194 -0.00055
Ga4 0.00017 0.00474 -0.00006
Br1 0.00048 0.00204 0.00038
Br2 0.00012 0.00044 0.00015
Br3 0.00024 -0.00016 -0.00113
Br4 0.00010 -0.00064 -0.00034
Br5 0.00030 -0.00132 0.00025
Br6 -0.00021 -0.00109 -0.00094
Br7 -0.00021 0.00079 0.00054
Br8 -0.00090 0.00150 0.00075
Br9 -0.00075 0.00076 0.00083
Br10 0.00024 0.00014 0.00021
Br11 -0.00425 0.00010 -0.00867
Br12 -0.00883 0.00278 -0.00734
Br13 0.00118 -0.00021 0.00040
Br14 0.00008 0.00043 -0.00026
Br15 -0.00023 -0.00092 -0.00091
Br16 0.00798 0.00991 0.00447
Br17 -0.00045 -0.00080 -0.00020
Br18 0.00057 0.00027 -0.00103
Br19 -0.00092 0.00044 0.00026
Br20 -0.00046 0.00037 0.00067
Br21 0.00222 0.00257 -0.00353
Br22 -0.00014 -0.00010 0.00045
Br23 0.00073 -0.00055 -0.00140
Br24 0.00122 -0.00133 -0.00029
Br25 0.00003 -0.00043 0.00016
Br26 -0.00056 -0.00133 0.00021
Br27 0.00031 -0.00100 -0.00031
Br28 0.00176 -0.00144 -0.00024
Br29 0.00081 0.00021 0.00012
Br30 -0.00007 0.00061 0.00042
Br31 0.00165 0.00129 0.00127
Br32 -0.00022 -0.00138 -0.00029
Ag1 0.01011 -0.02040 0.01487
Ag2 0.00015 -0.00128 0.00078
Ag3 -0.00048 0.00127 -0.00044
Ag4 0.00012 -0.00014 -0.00009

Ag1 moved by -0.00153 -0.01492 0.00000; energy -152894.996746
O1 0.00055 0.00059 -0.00176
O2 0.00007 0.00184 0.00185
O3 -0.00251 -0.00281 -0.00017
O4 -0.00021 -0.00036 -0.00019
Al1 -0.00011 0.00260 0.00100
Al2 0.00031 0.00280 -0.00451
Al3 0.01193 -0.00686 0.00317
Al4 -0.00130 0.00129 0.00077
Cr1 0.00053 -0.00014 -0.00105
Cr2 -0.00067 -0.00146 0.00140
Cr3 0.00009 0.00155 -0.00073
Cr4 0.00049 0.00016 0.00202
Ga1 0.00177 -0.00461 -0.00095
Ga2 0.00037 -0.00040 -0.00169
Ga3 0.00023 -0.00305 0.00038
Ga4 0.00025 0.00025 0.00024
Br1 0.00004 0.00032 0.00127
Br2 -0.00028 0.00098 -0.00032
Br3 0.00008 -0.00073 -0.00045
Br4 0.00015 -0.00049 0.00002
Br5 -0.00014 -0.00010 -0.00008
Br6 -0.00030 -0.00130 -0.00071
Br7 -0.00006 0.00031 -0.00021
Br8 0.00058 -0.00062 0.00082
Br9 -0.00079 0.00072 0.00080
Br10 0.00001 0.00032 0.00005
Br11 0.00406 -0.00056 0.00887
Br12 0.01008 -0.00415 0.00565
Br13 0.00120 -0.00039 0.00020
Br14 0.00012 0.00023 -0.00011
Br15 0.00001 0.00046 0.00064
Br16 -0.01076 -0.01040 -0.00534
Br17 0.00076 0.00092 -0.00032
Br18 0.00048 -0.00041 -0.00038
Br19 -0.00118 0.00074 0.00024
Br20 -0.00050 0.00016 0.00010
Br21 -0.00323 -0.00248 0.00498
Br22 -0.00017 0.00001 0.00008
Br23 0.00026 0.00004 0.00059
Br24 0.00088 0.00014 -0.00020
Br25 -0.00003 -0.00029 -0.00007
Br26 -0.00043 -0.00129 0.00020
Br27 -0.00019 -0.00030 -0.00018
Br28 -0.00178 0.00217 0.00014
Br29 0.00076 0.00038 0.00009
Br30 -0.00006 0.00067 0.00008
Br31 -0.00071 0.00133 -0.00168
Br32 -0.00137 0.00081 0.00008
Ag1 -0.01000 0.02333 -0.01553
Ag2 0.00033 -0.00075 0.00038
Ag3 0.00023 -0.00061 0.00000
Ag4 0.00013 -0.00053 0.00052

Ag1 moved by 0.00052 0.00501 0.01413; energy -152894.996579
O1 -0.00004 -0.00188 -0.00157
O2 0.00002 0.00182 0.00136
O3 0.00089 0.00048 0.00476
O4 -0.00013 -0.00032 -0.00194
Al1 -0.00066 0.00300 0.00422
Al2 -0.00365 0.00081 -0.00714
Al3 -0.00399 0.00034 -0.00467
Al4 -0.00122 0.00123 0.00155
Cr1 0.00103 -0.00136 -0.00145
Cr2 -0.00079 0.00115 0.00133
Cr3 0.00051 0.00200 0.00152
Cr4 0.00569 -0.00600 -0.00383
Ga1 -0.00104 -0.00001 -0.00009
Ga2 0.00029 0.00012 -0.00037
Ga3 -0.00034 -0.00275 0.00079
Ga4 0.00037 0.00299 -0.00060
Br1 0.00028 0.00107 0.00258
Br2 -0.00014 0.00080 -0.00029
Br3 0.00052 -0.00097 -0.00199
Br4 0.00019 -0.00069 -0.00026
Br5 0.00011 -0.00088 0.00023
Br6 -0.00059 -0.00151 -0.00158
Br7 -0.00093 0.00117 0.00040
Br8 0.00025 -0.00002 0.00121
Br9 -0.00062 0.00042 0.00048
Br10 0.00004 0.00054 -0.00049
Br11 0.00921 -0.00221 0.04072
Br12 0.01405 -0.00785 0.00549
Br13 0.00114 -0.00033 -0.00003
Br14 0.00007 0.00021 -0.00051
Br15 -0.00013 -0.00058 0.00027
Br16 0.00310 0.00377 0.00137
Br17 -0.00010 -0.00035 0.00009
Br18 0.00070 -0.00023 -0.00146
Br19 -0.00094 0.00057 0.00004
Br20 -0.00139 0.00092 0.00043
Br21 -0.00800 -0.00389 0.01004
Br22 -0.00002 0.00018 -0.00006
Br23 0.00088 -0.00049 -0.00106
Br24 0.00094 -0.00060 -0.00008
Br25 -0.00010 -0.00021 -0.00030
Br26 -0.00060 -0.00140 -0.00016
Br27 0.00027 -0.00080 -0.00015
Br28 0.00081 -0.00032 0.00017
Br29 0.00079 0.00031 -0.00010
Br30 -0.00042 0.00093 0.00011
Br31 0.00099 0.00182 0.00112
Br32 -0.00065 -0.00025 0.00017
Ag1 -0.01673 0.01032 -0.05140
Ag2 0.00011 -0.00091 0.00117
Ag3 -0.00036 0.00047 -0.00053
Ag4 0.00032 -0.00058 0.00051

Ag1 moved by -0.00052 -0.00501 -0.01413; energy -152894.996596
O1 -0.00006 -0.00128 -0.00294
O2 0.00009 0.00135 0.00315
O3 -0.00066 -0.00026 -0.00369
O4 -0.00011 0.00006 0.00088
Al1 0.00020 0.00109 -0.00124
Al2 0.00412 -0.00492 0.00417
Al3 0.00667 -0.00282 0.00402
Al4 -0.00143 0.00128 -0.00087
Cr1 -0.00004 0.00095 -0.00191
Cr2 -0.00024 -0.00076 0.00204
Cr3 0.00017 0.00084 -0.00087
Cr4 -0.00635 0.00321 0.00315
Ga1 0.00047 0.00050 0.00363
Ga2 0.00028 -0.00059 -0.00316
Ga3 -0.00008 -0.00224 -0.00097
Ga4 0.00005 0.00200 0.00078
Br1 0.00024 0.00130 -0.00094
Br2 -0.00002 0.00062 0.00013
Br3 -0.00021 0.00009 0.00042
Br4 0.00006 -0.00044 -0.00006
Br5 0.00005 -0.00053 -0.00006
Br6 0.00008 -0.00088 -0.00007
Br7 0.00069 -0.00008 -0.00007
Br8 -0.00057 0.00091 0.00036
Br9 -0.00092 0.00106 0.00115
Br10 0.00021 -0.00007 0.00075
Br11 -0.00839 0.00101 -0.03786
Br12 -0.01249 0.00641 -0.00693
Br13 0.00124 -0.00027 0.00062
Br14 0.00013 0.00045 0.00015
Br15 -0.00010 0.00011 -0.00055
Br16 -0.00557 -0.00337 -0.00194
Br17 0.00040 0.00046 -0.00061
Br18 0.00035 0.00010 0.00005
Br19 -0.00116 0.00061 0.00045
Br20 0.00042 -0.00038 0.00035
Br21 0.00736 0.00419 -0.00885
Br22 -0.00029 -0.00027 0.00060
Br23 0.00011 0.00000 0.00028
Br24 0.00117 -0.00058 -0.00042
Br25 0.00010 -0.00051 0.00040
Br26 -0.00039 -0.00121 0.00058
Br27 -0.00016 -0.00051 -0.00034
Br28 -0.00082 0.00103 -0.00027
Br29 0.00079 0.00029 0.00032
Br30 0.00030 0.00035 0.00039
Br31 -0.00004 0.00080 -0.00152
Br32 -0.00092 -0.00035 -0.00038
Ag1 0.01485 -0.00773 0.04773
Ag2 0.00038 -0.00113 -0.00001
Ag3 0.00010 0.00021 0.00010
Ag4 -0.00007 -0.00009 -0.00008

Ag3 moved by 0.01500 0.00003 0.00002; energy -152894.996635
O1 0.00124 0.00019 -0.00378
O2 0.00033 0.00167 0.00252
O3 0.00101 0.00230 0.00173
O4 -0.00017 0.00017 -0.00098
Al1 0.00033 0.00160 0.00212
Al2 -0.00060 -0.00264 -0.00106
Al3 0.00370 -0.00878 -0.00643
Al4 -0.00145 0.00111 0.00042
Cr1 0.00030 -0.00007 -0.00178
Cr2 0.00222 -0.00112 0.00453
Cr3 0.00066 0.00118 0.00060
Cr4 -0.00128 -0.00174 -0.00126
Ga1 -0.00513 -0.00242 0.00009
Ga2 0.00031 -0.00028 -0.00279
Ga3 -0.00136 -0.00243 -0.00026
Ga4 0.00950 -0.00267 0.00298
Br1 0.00035 0.00123 0.00087
Br2 0.00011 0.00084 0.00020
Br3 0.00006 -0.00039 -0.00090
Br4 -0.00011 -0.00047 -0.00043
Br5 0.00577 0.00520 -0.01225
Br6 -0.00033 -0.00118 -0.00105
Br7 0.00025 0.00047 0.00007
Br8 0.00020 0.00038 0.00062
Br9 -0.00058 0.00054 0.00116
Br10 0.00017 0.00022 0.00029
Br11 -0.00001 -0.00023 0.00029
Br12 0.00131 -0.00078 -0.00064
Br13 0.00126 -0.00027 0.00026
Br14 0.00003 0.00040 -0.00027
Br15 0.00028 0.00014 0.00012
Br16 -0.00278 0.00183 0.00018
Br17 -0.00093 -0.00011 -0.00132
Br18 0.00037 0.00026 -0.00117
Br19 -0.00022 0.00050 0.00019
Br20 -0.00026 0.00023 0.00061
Br21 -0.00047 0.00013 0.00063
Br22 -0.00019 -0.00014 0.00013
Br23 0.00007 -0.00005 -0.00053
Br24 -0.00086 0.00020 -0.00013
Br25 -0.00003 -0.00029 0.00004
Br26 -0.00049 -0.00127 0.00020
Br27 0.00298 -0.00271 0.01694
Br28 0.01913 -0.00852 0.01491
Br29 0.00067 0.00033 0.00039
Br30 0.00000 0.00060 0.00028
Br31 0.00064 0.00205 0.00103
Br32 0.00201 0.00209 0.00107
Ag1 -0.00035 0.00067 -0.00070
Ag2 -0.00026 -0.00097 0.00079
Ag3 -0.03766 0.01341 -0.01868
Ag4 0.00023 -0.00042 0.00012

Ag3 moved by -0.01500 -0.00003 -0.00002; energy -152894.996635
O1 -0.00129 -0.00340 -0.00074
O2 -0.00022 0.00150 0.00199
O3 -0.00078 -0.00206 -0.00064
O4 -0.00008 -0.00043 -0.00010
Al1 -0.00081 0.00250 0.00088
Al2 0.00107 -0.00146 -0.00193
Al3 -0.00106 0.00627 0.00573
Al4 -0.00120 0.00139 0.00026
Cr1 0.00069 -0.00035 -0.00157
Cr2 -0.00323 0.00148 -0.00113
Cr3 0.00002 0.00166 0.00005
Cr4 0.00063 -0.00106 0.00058
Ga1 0.00453 0.00287 0.00343
Ga2 0.00026 -0.00019 -0.00074
Ga3 0.00093 -0.00255 0.00008
Ga4 -0.00897 0.00765 -0.00283
Br1 0.00017 0.00114 0.00077
Br2 -0.00027 0.00057 -0.00036
Br3 0.00027 -0.00050 -0.00068
Br4 0.00035 -0.00066 0.00010
Br5 -0.00512 -0.00643 0.01172
Br6 -0.00019 -0.00122 -0.00061
Br7 -0.00051 0.00063 0.00026
Br8 -0.00052 0.00050 0.00096
Br9 -0.00095 0.00094 0.00046
Br10 0.00008 0.00024 -0.00003
Br11 -0.00018 -0.00041 0.00007
Br12 0.00023 -0.00070 -0.00099
Br13 0.00112 -0.00033 0.00033
Br14 0.00017 0.00026 -0.00009
Br15 -0.00050 -0.00060 -0.00039
Br16 0.00038 -0.00121 -0.00077
Br17 0.00125 0.00023 0.00079
Br18 0.00068 -0.00040 -0.00025
Br19 -0.00188 0.00068 0.00029
Br20 -0.00071 0.00030 0.00016
Br21 -0.00058 0.00001 0.00079
Br22 -0.00012 0.00006 0.00040
Br23 0.00091 -0.00045 -0.00025
Br24 0.00298 -0.00139 -0.00037
Br25 0.00004 -0.00044 0.00005
Br26 -0.00050 -0.00134 0.00021
Br27 -0.00310 0.00137 -0.01732
Br28 -0.02035 0.01022 -0.01575
Br29 0.00090 0.00026 -0.00017
Br30 -0.00013 0.00068 0.00022
Br31 0.00031 0.00057 -0.00142
Br32 -0.00354 -0.00272 -0.00126
Ag1 -0.00014 0.00136 -0.00047
Ag2 0.00074 -0.00107 0.00038
Ag3 0.03816 -0.01373 0.01956
Ag4 0.00002 -0.00025 0.00031

Ag3 moved by 0.00153 0.01492 0.00000; energy -152894.996778
O1 0.00291 0.00120 -0.00167
O2 0.00014 0.00182 0.00188
O3 -0.00034 -0.00208 -0.00001
O4 -0.00009 -0.00036 -0.00014
Al1 -0.00071 0.00261 0.00105
Al2 0.00014 0.00015 -0.00160
Al3 -0.00071 0.00376 0.00253
Al4 -0.00143 0.00139 0.00025
Cr1 0.00077 -0.00033 -0.00055
Cr2 -0.00144 -0.00129 -0.00079
Cr3 0.00027 0.00137 -0.00028
Cr4 -0.00022 0.00027 -0.00011
Ga1 -0.01038 0.00620 -0.00151
Ga2 0.00025 -0.00027 -0.00220
Ga3 -0.00029 -0.00308 0.00041
Ga4 0.00012 -0.00238 0.00324
Br1 -0.00029 0.00039 0.00094
Br2 -0.00006 0.00103 -0.00040
Br3 0.00031 -0.00063 -0.00082
Br4 0.00018 -0.00047 0.00015
Br5 0.00279 0.00187 -0.00432
Br6 -0.00023 -0.00126 -0.00065
Br7 0.00013 0.00024 -0.00087
Br8 -0.00003 -0.00034 0.00076
Br9 -0.00074 0.00069 0.00091
Br10 0.00006 0.00022 0.00014
Br11 0.00015 -0.00068 0.00011
Br12 0.00236 -0.00236 -0.00098
Br13 0.00122 -0.00039 0.00032
Br14 0.00010 0.00030 -0.00001
Br15 0.00102 -0.00021 0.00128
Br16 -0.00048 -0.00097 -0.00051
Br17 0.00040 0.00099 -0.00066
Br18 0.00070 -0.00037 -0.00044
Br19 -0.00104 0.00083 -0.00012
Br20 -0.00051 0.00020 0.00021
Br21 -0.00034 -0.00056 0.00087
Br22 -0.00011 0.00007 0.00019
Br23 0.00045 -0.00005 -0.00002
Br24 0.00045 0.00034 -0.00030
Br25 0.00001 -0.00033 0.00005
Br26 -0.00039 -0.00139 0.00027
Br27 -0.00403 -0.00023 -0.00955
Br28 -0.00975 0.00398 -0.00653
Br29 0.00079 0.00037 0.00021
Br30 -0.00009 0.00074 0.00017
Br31 0.00034 0.00064 -0.00099
Br32 0.00803 0.00783 0.00430
Ag1 -0.00053 0.00195 -0.00079
Ag2 0.00026 -0.00082 0.00027
Ag3 0.00981 -0.02003 0.01589
Ag4 0.00005 -0.00059 0.00040

Ag3 moved by -0.00153 -0.01492 0.00000; energy -152894.996765
O1 -0.00298 -0.00439 -0.00285
O2 -0.00003 0.00135 0.00261
O3 0.00058 0.00231 0.00110
O4 -0.00016 0.00010 -0.00092
Al1 0.00024 0.00149 0.00194
Al2 0.00033 -0.00426 -0.00140
Al3 0.00333 -0.00631 -0.00327
Al4 -0.00122 0.00112 0.00042
Cr1 0.00023 -0.00009 -0.00277
Cr2 0.00039 0.00172 0.00416
Cr3 0.00039 0.00148 0.00094
Cr4 -0.00044 -0.00306 -0.00056
Ga1 0.00992 -0.00582 0.00508
Ga2 0.00031 -0.00020 -0.00132
Ga3 -0.00014 -0.00191 -0.00059
Ga4 0.00028 0.00741 -0.00309
Br1 0.00082 0.00198 0.00070
Br2 -0.00009 0.00038 0.00023
Br3 0.00001 -0.00025 -0.00075
Br4 0.00007 -0.00067 -0.00047
Br5 -0.00259 -0.00333 0.00452
Br6 -0.00028 -0.00114 -0.00101
Br7 -0.00039 0.00086 0.00117
Br8 -0.00030 0.00122 0.00082
Br9 -0.00079 0.00079 0.00071
Br10 0.00019 0.00025 0.00012
Br11 -0.00034 0.00004 0.00025
Br12 -0.00083 0.00088 -0.00065
Br13 0.00116 -0.00021 0.00028
Br14 0.00010 0.00035 -0.00036
Br15 -0.00126 -0.00025 -0.00157
Br16 -0.00192 0.00160 -0.00008
Br17 -0.00010 -0.00087 0.00014
Br18 0.00035 0.00023 -0.00098
Br19 -0.00106 0.00035 0.00061
Br20 -0.00046 0.00034 0.00056
Br21 -0.00071 0.00069 0.00055
Br22 -0.00020 -0.00016 0.00034
Br23 0.00054 -0.00046 -0.00076
Br24 0.00166 -0.00154 -0.00020
Br25 -0.00001 -0.00039 0.00004
Br26 -0.00060 -0.00123 0.00015
Br27 0.00415 -0.00088 0.00890
Br28 0.00944 -0.00315 0.00636
Br29 0.00078 0.00022 0.00001
Br30 -0.00004 0.00054 0.00033
Br31 0.00062 0.00199 0.00060
Br32 -0.01000 -0.00939 -0.00476
Ag1 0.00004 0.00008 -0.00037
Ag2 0.00023 -0.00122 0.00089
Ag3 -0.00947 0.02148 -0.01584
Ag4 0.00020 -0.00007 0.00003

Ag3 moved by 0.00052 0.00501 0.01413; energy -152894.996574
O1 0.00077 -0.00129 0.00192
O2 0.00001 0.00139 0.00093
O3 0.00019 -0.00014 0.00123
O4 -0.00015 0.00010 -0.00138
Al1 -0.00037 0.00183 0.00235
Al2 0.00035 -0.00157 -0.00219
Al3 0.00053 -0.00134 -0.00200
Al4 -0.00130 0.00158 0.00170
Cr1 0.00073 0.00037 -0.00039
Cr2 0.00560 -0.00447 -0.00183
Cr3 0.00074 0.00026 0.00044
Cr4 -0.00062 -0.00045 -0.00064
Ga1 -0.00543 0.00214 -0.00227
Ga2 0.00041 -0.00026 -0.00063
Ga3 -0.00056 -0.00154 0.00262
Ga4 -0.00391 0.00525 -0.00533
Br1 0.00003 0.00079 0.00116
Br2 0.00004 0.00058 -0.00083
Br3 0.00028 -0.00048 -0.00102
Br4 -0.00072 0.00006 -0.00009
Br5 -0.00738 -0.00477 0.00977
Br6 -0.00011 -0.00096 -0.00113
Br7 0.00028 0.00034 -0.00051
Br8 -0.00027 0.00044 0.00096
Br9 -0.00086 0.00085 0.00047
Br10 0.00001 0.00015 -0.00027
Br11 0.00013 -0.00048 0.00028
Br12 0.00148 -0.00133 -0.00058
Br13 0.00118 -0.00028 0.00008
Br14 -0.00025 0.00061 -0.00032
Br15 0.00042 0.00024 0.00131
Br16 -0.00113 0.00036 -0.00006
Br17 0.00024 0.00003 0.00158
Br18 0.00049 0.00002 -0.00091
Br19 -0.00067 0.00004 -0.00089
Br20 -0.00044 0.00016 0.00028
Br21 -0.00051 -0.00012 0.00085
Br22 -0.00054 -0.00035 -0.00055
Br23 -0.00030 0.00035 -0.00018
Br24 0.00141 -0.00095 0.00020
Br25 0.00013 -0.00069 -0.00031
Br26 -0.00057 -0.00100 -0.00031
Br27 0.00938 -0.00326 0.04152
Br28 0.01256 -0.00664 0.00521
Br29 0.00073 0.00027 -0.00019
Br30 -0.00011 0.00054 -0.00005
Br31 0.00043 0.00101 0.00026
Br32 0.00324 0.00241 0.00132
Ag1 -0.00044 0.00114 -0.00090
Ag2 0.00042 -0.00126 0.00087
Ag3 -0.01559 0.01053 -0.05231
Ag4 0.00001 -0.00023 0.00077

Ag3 moved by -0.00052 -0.00501 -0.01413; energy -152894.996588
O1 -0.00086 -0.00187 -0.00646
O2 0.00010 0.00178 0.00358
O3 0.00004 0.00036 -0.00015
O4 -0.00009 -0.00036 0.00032
Al1 -0.00011 0.00228 0.00064
Al2 0.00013 -0.00252 -0.00081
Al3 0.00212 -0.00114 0.00133
Al4 -0.00136 0.00092 -0.00103
Cr1 0.00027 -0.00079 -0.00295
Cr2 -0.00664 0.00487 0.00519
Cr3 -0.00008 0.00258 0.00020
Cr4 -0.00003 -0.00234 -0.00003
Ga1 0.00489 -0.00165 0.00582
Ga2 0.00016 -0.00021 -0.00290
Ga3 0.00015 -0.00346 -0.00281
Ga4 0.00432 -0.00028 0.00555
Br1 0.00049 0.00157 0.00048
Br2 -0.00020 0.00084 0.00066
Br3 0.00004 -0.00041 -0.00055
Br4 0.00098 -0.00120 -0.00023
Br5 0.00796 0.00353 -0.00985
Br6 -0.00040 -0.00143 -0.00051
Br7 -0.00054 0.00078 0.00085
Br8 -0.00005 0.00044 0.00061
Br9 -0.00067 0.00063 0.00115
Br10 0.00024 0.00031 0.00054
Br11 -0.00032 -0.00016 0.00008
Br12 0.00006 -0.00016 -0.00105
Br13 0.00120 -0.00032 0.00052
Br14 0.00046 0.00004 -0.00004
Br15 -0.00065 -0.00071 -0.00160
Br16 -0.00125 0.00023 -0.00054
Br17 0.00006 0.00010 -0.00211
Br18 0.00057 -0.00016 -0.00051
Br19 -0.00145 0.00115 0.00139
Br20 -0.00053 0.00038 0.00049
Br21 -0.00054 0.00026 0.00057
Br22 0.00023 0.00026 0.00109
Br23 0.00131 -0.00087 -0.00060
Br24 0.00070 -0.00024 -0.00070
Br25 -0.00013 -0.00003 0.00041
Br26 -0.00041 -0.00162 0.00073
Br27 -0.00827 0.00136 -0.03941
Br28 -0.01250 0.00736 -0.00512
Br29 0.00084 0.00032 0.00040
Br30 -0.00002 0.00074 0.00055
Br31 0.00052 0.00161 -0.00066
Br32 -0.00490 -0.00318 -0.00151
Ag1 -0.00005 0.00090 -0.00027
Ag2 0.00006 -0.00078 0.00029
Ag3 0.01390 -0.00928 0.04930
Ag4 0.00025 -0.00044 -0.00034
```

The force constants are Φ(iα, jβ) = −ΔF(jβ)/Δu(iα), with the forces at rest taken off. In the first cell the force on O1 changes by -0.21558 eV/Å along its shift, so its spring that way is 0.21558/0.015 = 14.372 eV/Å² from this one sense. The two senses are averaged, and symmetry supplies the other atoms.

An exact Φ is symmetric, and each row sums to zero over the atoms, since moving the whole crystal costs nothing. The raw one is asymmetric by 0.00039 eV/Å² in root mean square and 0.0071 at most, and its sums miss zero by up to 0.00058. Both faults were taken out. That repair, weighted by the masses and applied to a mode's eigenvector, measures the mode's noise, which is taken as no less than the root-mean-square asymmetry divided by the mode's mean mass, weighted by the squared displacements. For the lowest mode its size is 1.67e-05 eV/Å²/amu, which is worth 521.47 × √1.67e-05 = 2.1 cm⁻¹. A mode whose frequency is under its own noise can't be told from zero.

Each site's own block of Φ gives the springs that hold it when all other atoms stand still, and the frequencies at which it would rattle alone:

| Site | Atoms | Principal springs (eV/Å²) | Lone frequencies (cm⁻¹) |
| --- | --- | --- | --- |
| O1 | 2 | 3.41 15.83 29.99 | 241 519 714 |
| O3 | 2 | 4.70 14.02 36.03 | 283 488 783 |
| Al1 | 2 | 10.16 16.52 23.38 | 320 408 485 |
| Al3 | 2 | 11.11 14.70 24.23 | 335 385 494 |
| Cr1 | 2 | 10.54 12.37 18.70 | 235 254 313 |
| Cr3 | 2 | 11.02 12.45 17.61 | 240 255 303 |
| Ga1 | 2 | 9.23 14.14 20.67 | 190 235 284 |
| Ga3 | 2 | 8.40 15.75 19.89 | 181 248 279 |
| Br1 | 2 | 1.81 4.70 10.13 | 78 126 186 |
| Br2 | 2 | 0.91 2.79 11.19 | 56 97 195 |
| Br3 | 2 | 0.92 1.24 13.60 | 56 65 215 |
| Br4 | 2 | 2.04 6.62 6.98 | 83 150 154 |
| Br9 | 2 | 0.87 3.77 11.66 | 54 113 199 |
| Br10 | 2 | 1.79 4.45 9.96 | 78 123 184 |
| Br11 | 2 | 1.57 5.28 7.39 | 73 134 159 |
| Br13 | 2 | 0.83 2.44 11.93 | 53 91 201 |
| Br17 | 2 | 1.72 4.55 9.70 | 76 124 182 |
| Br18 | 2 | 1.01 2.92 11.27 | 59 100 196 |
| Br19 | 2 | 0.81 1.17 13.60 | 53 63 215 |
| Br20 | 2 | 2.02 6.58 7.29 | 83 150 157 |
| Br25 | 2 | 0.92 3.77 11.72 | 56 113 200 |
| Br26 | 2 | 1.85 4.68 10.56 | 79 126 190 |
| Br27 | 2 | 1.56 5.33 7.40 | 73 135 159 |
| Br29 | 2 | 0.76 2.21 11.82 | 51 87 201 |
| Ag1 | 2 | 0.95 1.80 5.33 | 49 67 116 |
| Ag3 | 2 | 0.87 1.82 5.29 | 47 68 116 |

#### The modes

Dividing Φ by the square roots of the two masses gives the dynamical matrix, whose eigenvalues are the squared frequencies. Three are the crystal's rigid translations, which leaves 153 optical modes. The matrix was first split by the point group's representations, so that each mode has a label however close two frequencies lie. By symmetry the optical modes are 78Ag, allowed in Raman spectra alone; 75Au, allowed in infrared spectra alone.

For the highest mode the eigenvalue is 2.7763 eV/Å²/amu, and 521.47 × √2.7763 = 868.9 cm⁻¹. These are transverse frequencies, without the field of a long polar wave. The number of atoms that take part is the inverse of the sum of the squares of their shares of the kinetic energy.

| Mode | cm⁻¹ | THz | Symmetry | Allowed in | Atoms taking part | Kinetic energy and motion |
| --- | --- | --- | --- | --- | --- | --- |
| 1 | 11.0 | 0.33 | Au | infrared | 28.8 | Br 87% |
| 2 | 16.3 | 0.49 | Ag | Raman | 25.3 | Br 61%, Ag 30% |
| 3 | 20.6 | 0.62 | Ag | Raman | 19.2 | Br 56%, Ag 40% |
| 4 | 21.1 | 0.63 | Au | infrared | 22.4 | Br 62%, Ag 29% |
| 5 | 23.5 | 0.71 | Ag | Raman | 20.0 | Br 61%, Ag 31% |
| 6 | 24.0 | 0.72 | Ag | Raman | 21.0 | Br 63%, Ag 31% |
| 7 | 24.3 | 0.73 | Au | infrared | 16.2 | Br 52%, Ag 43% |
| 8 | 25.0 | 0.75 | Au | infrared | 20.7 | Br 69%, Ag 25% |
| 9 | 25.4 | 0.76 | Ag | Raman | 39.2 | Br 66%, Ag 16% |
| 10 | 26.1 | 0.78 | Au | infrared | 21.9 | Br 76%, Ag 19% |
| 11 | 27.5 | 0.82 | Au | infrared | 26.6 | Br 69%, Ag 24% |
| 12 | 29.5 | 0.89 | Ag | Raman | 25.2 | Br 65%, Ag 26% |
| 13 | 30.5 | 0.92 | Ag | Raman | 29.0 | Br 71%, Ag 23% |
| 14 | 30.7 | 0.92 | Au | infrared | 15.8 | Br 50%, Ag 44% |
| 15 | 34.7 | 1.04 | Ag | Raman | 32.6 | Br 76%, Ag 17% |
| 16 | 36.7 | 1.10 | Ag | Raman | 19.2 | Br 63%, Ag 29% |
| 17 | 37.1 | 1.11 | Au | infrared | 17.8 | Br 80%, Ag 16% |
| 18 | 38.6 | 1.16 | Ag | Raman | 21.1 | Br 64%, Ag 29% |
| 19 | 38.8 | 1.16 | Au | infrared | 20.6 | Br 77%, Ag 22% |
| 20 | 41.4 | 1.24 | Ag | Raman | 34.4 | Br 72% |
| 21 | 42.3 | 1.27 | Ag | Raman | 24.7 | Br 93% |
| 22 | 43.0 | 1.29 | Au | infrared | 17.7 | Br 83% |
| 23 | 43.2 | 1.30 | Ag | Raman | 19.1 | Br 78%, Ag 19% |
| 24 | 46.0 | 1.38 | Au | infrared | 23.9 | Br 94% |
| 25 | 46.1 | 1.38 | Ag | Raman | 21.9 | Br 86% |
| 26 | 46.7 | 1.40 | Ag | Raman | 16.0 | Br 91% |
| 27 | 47.9 | 1.44 | Au | infrared | 12.6 | Br 85% |
| 28 | 48.4 | 1.45 | Ag | Raman | 26.9 | Br 87% |
| 29 | 48.8 | 1.46 | Ag | Raman | 16.4 | Br 78%, Ag 16% |
| 30 | 48.9 | 1.47 | Au | infrared | 10.9 | Br 87% |
| 31 | 49.8 | 1.49 | Au | infrared | 20.8 | Br 76%, Ag 20% |
| 32 | 51.6 | 1.55 | Au | infrared | 23.4 | Br 70%, Ag 25% |
| 33 | 52.5 | 1.57 | Au | infrared | 10.9 | Br 85% |
| 34 | 53.3 | 1.60 | Ag | Raman | 23.7 | Br 77% |
| 35 | 55.2 | 1.65 | Ag | Raman | 27.7 | Br 71%, Ag 22% |
| 36 | 55.6 | 1.67 | Au | infrared | 26.6 | Br 80%, Ag 18% |
| 37 | 56.2 | 1.68 | Au | infrared | 23.1 | Br 81% |
| 38 | 56.6 | 1.70 | Ag | Raman | 26.2 | Br 83% |
| 39 | 58.7 | 1.76 | Ag | Raman | 12.9 | Br 92% |
| 40 | 62.4 | 1.87 | Ag | Raman | 29.4 | Br 82% |
| 41 | 65.0 | 1.95 | Au | infrared | 31.2 | Br 79% |
| 42 | 65.6 | 1.97 | Ag | Raman | 19.4 | Br 79% |
| 43 | 66.8 | 2.00 | Au | infrared | 28.6 | Br 73% |
| 44 | 74.4 | 2.23 | Au | infrared | 35.1 | Br 72% |
| 45 | 76.5 | 2.29 | Ag | Raman | 31.5 | Br 79% |
| 46 | 77.0 | 2.31 | Au | infrared | 17.2 | Br 71%, Ga 18% |
| 47 | 79.0 | 2.37 | Au | infrared | 22.1 | Br 75% |
| 48 | 79.6 | 2.39 | Ag | Raman | 25.8 | Br 74%, Ga 15% |
| 49 | 80.8 | 2.42 | Ag | Raman | 23.4 | Br 68%, Ga 18% |
| 50 | 81.2 | 2.44 | Au | infrared | 28.8 | Br 73%, Ga 19% |
| 51 | 82.9 | 2.49 | Ag | Raman | 22.2 | Br 79% |
| 52 | 84.9 | 2.54 | Ag | Raman | 26.2 | Br 84% |
| 53 | 85.6 | 2.57 | Au | infrared | 18.2 | Br 83% |
| 54 | 86.1 | 2.58 | Au | infrared | 25.1 | Br 85% |
| 55 | 87.9 | 2.64 | Ag | Raman | 22.3 | Br 73%, Ga 18% |
| 56 | 88.4 | 2.65 | Au | infrared | 23.7 | Br 77%, Ga 19% |
| 57 | 90.0 | 2.70 | Ag | Raman | 22.3 | Br 89% |
| 58 | 90.7 | 2.72 | Ag | Raman | 22.3 | Br 83% |
| 59 | 91.6 | 2.74 | Au | infrared | 10.6 | Br 82% |
| 60 | 92.5 | 2.77 | Ag | Raman | 19.1 | Br 81% |
| 61 | 93.3 | 2.80 | Au | infrared | 26.5 | Br 85% |
| 62 | 96.0 | 2.88 | Au | infrared | 18.3 | Br 87% |
| 63 | 97.0 | 2.91 | Ag | Raman | 20.2 | Br 89% |
| 64 | 99.2 | 2.97 | Au | infrared | 20.6 | Br 88% |
| 65 | 99.8 | 2.99 | Ag | Raman | 21.4 | Br 85% |
| 66 | 101.9 | 3.06 | Au | infrared | 25.0 | Br 88% |
| 67 | 103.0 | 3.09 | Ag | Raman | 20.9 | Br 90% |
| 68 | 104.2 | 3.12 | Au | infrared | 24.1 | Br 80% |
| 69 | 105.2 | 3.15 | Ag | Raman | 28.6 | Br 82% |
| 70 | 106.6 | 3.20 | Au | infrared | 13.6 | Br 85% |
| 71 | 107.4 | 3.22 | Ag | Raman | 12.5 | Br 85% |
| 72 | 108.4 | 3.25 | Au | infrared | 5.7 | Br 86% |
| 73 | 108.9 | 3.26 | Ag | Raman | 8.9 | Br 83% |
| 74 | 109.5 | 3.28 | Ag | Raman | 23.4 | Br 82% |
| 75 | 113.4 | 3.40 | Au | infrared | 8.9 | Br 88% |
| 76 | 114.3 | 3.43 | Ag | Raman | 11.9 | Br 90% |
| 77 | 114.6 | 3.44 | Au | infrared | 20.3 | Br 81% |
| 78 | 119.3 | 3.58 | Au | infrared | 19.6 | Br 87% |
| 79 | 121.2 | 3.63 | Ag | Raman | 17.7 | Br 83% |
| 80 | 124.3 | 3.73 | Au | infrared | 12.8 | Br 86% |
| 81 | 125.5 | 3.76 | Ag | Raman | 11.8 | Br 88% |
| 82 | 127.1 | 3.81 | Ag | Raman | 10.1 | Br 90% |
| 83 | 128.0 | 3.84 | Au | infrared | 13.2 | Br 91% |
| 84 | 133.1 | 3.99 | Au | infrared | 10.5 | Br 92% |
| 85 | 135.5 | 4.06 | Ag | Raman | 9.8 | Br 91% |
| 86 | 138.0 | 4.14 | Ag | Raman | 16.3 | Br 84% |
| 87 | 138.2 | 4.14 | Au | infrared | 21.2 | Br 76%, Ga 19% |
| 88 | 139.4 | 4.18 | Ag | Raman | 23.3 | Br 83% |
| 89 | 140.2 | 4.20 | Au | infrared | 18.1 | Br 89% |
| 90 | 147.9 | 4.43 | Au | infrared | 13.1 | Br 89% |
| 91 | 151.6 | 4.54 | Ag | Raman | 13.0 | Br 89% |
| 92 | 151.9 | 4.55 | Ag | Raman | 21.6 | Br 82% |
| 93 | 153.0 | 4.59 | Au | infrared | 24.3 | Br 83% |
| 94 | 156.6 | 4.70 | Au | infrared | 9.4 | Br 94% |
| 95 | 158.3 | 4.75 | Au | infrared | 16.3 | Br 80% |
| 96 | 158.5 | 4.75 | Ag | Raman | 9.1 | Br 96% |
| 97 | 158.8 | 4.76 | Ag | Raman | 21.7 | Br 88% |
| 98 | 167.7 | 5.03 | Ag | Raman | 11.0 | Br 64%, Ag 34% |
| 99 | 168.3 | 5.04 | Au | infrared | 14.0 | Br 64%, Ag 33% |
| 100 | 170.5 | 5.11 | Ag | Raman | 12.8 | Br 72%, Ag 25% |
| 101 | 170.7 | 5.12 | Au | infrared | 11.3 | Br 79%, Ag 20% |
| 102 | 183.4 | 5.50 | Au | infrared | 19.4 | Br 73%, Ga 23% |
| 103 | 184.0 | 5.52 | Ag | Raman | 19.9 | Br 73%, Ga 22% |
| 104 | 190.1 | 5.70 | Ag | Raman | 10.0 | Br 50%, Ga 26%, Cr 23% |
| 105 | 190.1 | 5.70 | Au | infrared | 9.8 | Br 50%, Ga 26%, Cr 23% |
| 106 | 194.4 | 5.83 | Au | infrared | 13.2 | Br 96% |
| 107 | 194.9 | 5.84 | Ag | Raman | 13.3 | Br 95% |
| 108 | 220.1 | 6.60 | Au | infrared | 14.3 | Ga 40%, Br 40% |
| 109 | 221.9 | 6.65 | Ag | Raman | 15.1 | Br 39%, Ga 38%, Cr 17% |
| 110 | 232.4 | 6.97 | Ag | Raman | 5.3 | Cr 64%, Br 18% |
| 111 | 232.4 | 6.97 | Au | infrared | 4.2 | Cr 68%, Al 17% |
| 112 | 235.7 | 7.07 | Au | infrared | 11.1 | Br 38%, O 34%, Cr 20% |
| 113 | 237.1 | 7.11 | Ag | Raman | 7.2 | O 50%, Br 26%, Cr 18% |
| 114 | 239.1 | 7.17 | Ag | Raman | 16.9 | Br 42%, Cr 28%, O 15% |
| 115 | 240.0 | 7.19 | Au | infrared | 11.9 | Br 35%, O 29%, Cr 25% |
| 116 | 251.0 | 7.52 | Au | infrared | 20.2 | Br 41%, Cr 29%, Ga 23% |
| 117 | 254.1 | 7.62 | Ag | Raman | 20.4 | Br 40%, Cr 27%, Ga 26% |
| 118 | 258.1 | 7.74 | Ag | Raman | 6.6 | Cr 58%, Br 22%, O 16% |
| 119 | 258.7 | 7.76 | Au | infrared | 7.0 | Cr 54%, O 22%, Br 21% |
| 120 | 262.6 | 7.87 | Ag | Raman | 10.6 | Cr 36%, O 33%, Br 25% |
| 121 | 263.0 | 7.88 | Au | infrared | 10.7 | Cr 40%, O 27%, Br 26% |
| 122 | 273.5 | 8.20 | Ag | Raman | 16.5 | Br 42%, Al 36% |
| 123 | 273.8 | 8.21 | Au | infrared | 15.0 | Br 43%, Al 38% |
| 124 | 283.4 | 8.50 | Au | infrared | 10.3 | Cr 36%, Ga 34%, Br 26% |
| 125 | 286.0 | 8.57 | Ag | Raman | 11.6 | Ga 34%, Cr 32%, Br 28% |
| 126 | 291.7 | 8.74 | Ag | Raman | 10.0 | Cr 46%, Br 23%, Ga 18% |
| 127 | 292.2 | 8.76 | Au | infrared | 10.3 | Cr 34%, Ga 30%, Br 29% |
| 128 | 296.8 | 8.90 | Au | infrared | 10.4 | Ga 35%, Cr 27%, Br 26% |
| 129 | 297.7 | 8.93 | Ag | Raman | 9.0 | Ga 41%, Br 28%, Cr 18% |
| 130 | 303.1 | 9.09 | Au | infrared | 6.4 | O 45%, Cr 34% |
| 131 | 304.8 | 9.14 | Ag | Raman | 9.6 | O 35%, Cr 34%, Br 16% |
| 132 | 317.7 | 9.52 | Au | infrared | 6.0 | Ga 57%, Br 33% |
| 133 | 318.2 | 9.54 | Ag | Raman | 6.7 | Ga 52%, Br 32% |
| 134 | 340.7 | 10.21 | Au | infrared | 8.3 | Ga 55%, Cr 31% |
| 135 | 341.8 | 10.25 | Ag | Raman | 8.4 | Ga 54%, Cr 30% |
| 136 | 355.8 | 10.67 | Au | infrared | 5.4 | Al 82%, Br 16% |
| 137 | 366.6 | 10.99 | Ag | Raman | 5.7 | Al 81%, Br 15% |
| 138 | 394.0 | 11.81 | Ag | Raman | 6.5 | Al 75% |
| 139 | 394.1 | 11.82 | Au | infrared | 6.2 | Al 75% |
| 140 | 421.2 | 12.63 | Au | infrared | 3.3 | Al 82%, Br 17% |
| 141 | 424.1 | 12.71 | Ag | Raman | 3.0 | Al 81%, Br 16% |
| 142 | 450.0 | 13.49 | Ag | Raman | 3.8 | Al 79% |
| 143 | 454.2 | 13.62 | Au | infrared | 3.8 | Al 80% |
| 144 | 469.9 | 14.09 | Au | infrared | 7.5 | O 40%, Al 37%, Cr 19% |
| 145 | 471.5 | 14.14 | Ag | Raman | 7.7 | Al 40%, O 37%, Cr 18% |
| 146 | 550.2 | 16.49 | Au | infrared | 2.9 | O 84% |
| 147 | 553.0 | 16.58 | Ag | Raman | 3.3 | O 81% |
| 148 | 569.7 | 17.08 | Au | infrared | 6.4 | Al 54%, O 44% |
| 149 | 578.3 | 17.34 | Ag | Raman | 7.2 | Al 49%, O 48% |
| 150 | 742.0 | 22.25 | Au | infrared | 2.3 | O 92%; stretches Ga–O |
| 151 | 742.8 | 22.27 | Ag | Raman | 2.3 | O 92%; stretches Ga–O |
| 152 | 868.3 | 26.03 | Au | infrared | 3.1 | O 79%, Al 20%; stretches Al–O |
| 153 | 868.9 | 26.05 | Ag | Raman | 3.1 | O 79%, Al 20%; stretches Al–O |

The eigenvectors of the lowest and highest modes follow, weighted by mass and of unit length, with one partner of any degenerate set:

| Atom | 11 cm⁻¹ (Au) | 16 cm⁻¹ (Ag) | 21 cm⁻¹ (Ag) | 868 cm⁻¹ (Au) | 869 cm⁻¹ (Ag) |
| --- | --- | --- | --- | --- | --- |
| O1 | 0.013 -0.005 -0.001 | 0.043 -0.015 0.016 | -0.005 -0.018 -0.002 | -0.003 -0.005 0.000 | -0.008 -0.011 0.002 |
| O2 | 0.013 -0.005 -0.001 | -0.043 0.015 -0.016 | 0.005 0.018 0.002 | -0.003 -0.005 0.000 | 0.008 0.011 -0.002 |
| O3 | -0.012 0.006 0.001 | -0.039 0.012 -0.016 | -0.012 -0.016 -0.001 | 0.397 0.462 -0.162 | 0.395 0.461 -0.167 |
| O4 | -0.012 0.006 0.001 | 0.039 -0.012 0.016 | 0.012 0.016 0.001 | 0.397 0.462 -0.162 | -0.395 -0.461 0.167 |
| Al1 | -0.044 0.042 0.017 | 0.038 -0.014 0.011 | 0.042 -0.011 -0.009 | -0.115 -0.138 0.119 | 0.116 0.136 -0.122 |
| Al2 | -0.044 0.042 0.017 | -0.038 0.014 -0.011 | -0.042 0.011 0.009 | -0.115 -0.138 0.119 | -0.116 -0.136 0.122 |
| Al3 | 0.014 -0.019 -0.024 | -0.024 -0.008 -0.028 | 0.011 -0.044 -0.015 | -0.161 -0.173 -0.015 | -0.158 -0.175 -0.009 |
| Al4 | 0.014 -0.019 -0.024 | 0.024 0.008 0.028 | -0.011 0.044 0.015 | -0.161 -0.173 -0.015 | 0.158 0.175 0.009 |
| Cr1 | 0.026 0.031 -0.012 | -0.112 0.032 -0.023 | 0.008 0.037 0.001 | 0.001 0.002 0.000 | 0.000 -0.003 0.001 |
| Cr2 | 0.026 0.031 -0.012 | 0.112 -0.032 0.023 | -0.008 -0.037 -0.001 | 0.001 0.002 0.000 | 0.000 0.003 -0.001 |
| Cr3 | -0.024 -0.029 0.011 | 0.109 -0.034 0.024 | 0.027 0.038 -0.003 | -0.014 -0.017 0.007 | 0.014 0.019 -0.008 |
| Cr4 | -0.024 -0.029 0.011 | -0.109 0.034 -0.024 | -0.027 -0.038 0.003 | -0.014 -0.017 0.007 | -0.014 -0.019 0.008 |
| Ga1 | -0.025 0.032 0.044 | 0.028 0.023 0.048 | 0.029 -0.073 -0.017 | 0.001 0.002 0.000 | 0.001 0.005 0.001 |
| Ga2 | -0.025 0.032 0.044 | -0.028 -0.023 -0.048 | -0.029 0.073 0.017 | 0.001 0.002 0.000 | -0.001 -0.005 -0.001 |
| Ga3 | 0.068 -0.069 -0.030 | -0.062 0.027 -0.014 | 0.070 -0.023 -0.008 | 0.000 0.002 0.000 | -0.002 -0.002 0.001 |
| Ga4 | 0.068 -0.069 -0.030 | 0.062 -0.027 0.014 | -0.070 0.023 0.008 | 0.000 0.002 0.000 | 0.002 0.002 -0.001 |
| Br1 | -0.159 0.080 0.058 | -0.117 0.042 -0.008 | -0.112 0.018 0.033 | -0.005 -0.006 -0.007 | -0.005 -0.006 -0.008 |
| Br2 | 0.112 -0.051 -0.054 | -0.052 0.014 -0.051 | 0.160 0.043 -0.047 | 0.000 0.000 0.000 | 0.000 0.000 0.000 |
| Br3 | -0.046 0.131 0.023 | 0.036 -0.011 -0.024 | 0.015 -0.119 -0.017 | 0.001 -0.002 0.000 | -0.001 0.003 0.000 |
| Br4 | 0.066 0.121 -0.035 | 0.150 -0.022 0.023 | -0.018 -0.024 -0.002 | 0.000 0.000 -0.001 | 0.000 -0.001 0.001 |
| Br5 | 0.112 -0.051 -0.054 | 0.052 -0.014 0.051 | -0.160 -0.043 0.047 | 0.000 0.000 0.000 | 0.000 0.000 0.000 |
| Br6 | -0.159 0.080 0.058 | 0.117 -0.042 0.008 | 0.112 -0.018 -0.033 | -0.005 -0.006 -0.007 | 0.005 0.006 0.008 |
| Br7 | 0.066 0.121 -0.035 | -0.150 0.022 -0.023 | 0.018 0.024 0.002 | 0.000 0.000 -0.001 | 0.000 0.001 -0.001 |
| Br8 | -0.046 0.131 0.023 | -0.036 0.011 0.024 | -0.015 0.119 0.017 | 0.001 -0.002 0.000 | 0.001 -0.003 0.000 |
| Br9 | -0.059 -0.020 0.117 | 0.113 -0.028 0.036 | -0.033 0.027 0.084 | 0.000 0.000 0.000 | 0.000 0.001 0.000 |
| Br10 | -0.124 0.157 0.076 | -0.130 0.036 -0.031 | -0.091 0.118 0.033 | 0.000 -0.001 0.000 | 0.001 0.001 0.000 |
| Br11 | -0.121 -0.181 0.106 | -0.153 0.027 -0.104 | -0.085 -0.119 0.033 | 0.001 0.001 0.000 | 0.000 0.001 0.000 |
| Br12 | -0.059 -0.020 0.117 | -0.113 0.028 -0.036 | 0.033 -0.027 -0.084 | 0.000 0.000 0.000 | 0.000 -0.001 0.000 |
| Br13 | -0.002 -0.056 0.014 | 0.035 0.095 0.155 | 0.024 0.158 0.001 | 0.002 -0.001 0.001 | -0.001 0.001 0.000 |
| Br14 | -0.121 -0.181 0.106 | 0.153 -0.027 0.104 | 0.085 0.119 -0.033 | 0.001 0.001 0.000 | 0.000 -0.001 0.000 |
| Br15 | -0.124 0.157 0.076 | 0.130 -0.036 0.031 | 0.091 -0.118 -0.033 | 0.000 -0.001 0.000 | -0.001 -0.001 0.000 |
| Br16 | -0.002 -0.056 0.014 | -0.035 -0.095 -0.155 | -0.024 -0.158 -0.001 | 0.002 -0.001 0.001 | 0.001 -0.001 0.000 |
| Br17 | 0.159 -0.076 -0.061 | 0.129 -0.049 0.004 | -0.111 0.027 0.022 | 0.000 -0.001 0.000 | 0.000 -0.001 0.000 |
| Br18 | -0.119 0.049 0.052 | 0.048 -0.017 0.049 | 0.143 0.031 -0.050 | 0.000 0.000 0.000 | 0.000 0.001 0.000 |
| Br19 | 0.042 -0.125 -0.030 | -0.033 0.019 0.033 | 0.003 -0.145 -0.009 | 0.000 -0.001 0.000 | 0.000 0.000 0.000 |
| Br20 | -0.063 -0.117 0.033 | -0.148 0.028 -0.026 | -0.050 -0.039 0.007 | 0.001 0.001 0.000 | 0.001 0.001 -0.001 |
| Br21 | -0.119 0.049 0.052 | -0.048 0.017 -0.049 | -0.143 -0.031 0.050 | 0.000 0.000 0.000 | 0.000 -0.001 0.000 |
| Br22 | 0.159 -0.076 -0.061 | -0.129 0.049 -0.004 | 0.111 -0.027 -0.022 | 0.000 -0.001 0.000 | 0.000 0.001 0.000 |
| Br23 | -0.063 -0.117 0.033 | 0.148 -0.028 0.026 | 0.050 0.039 -0.007 | 0.001 0.001 0.000 | -0.001 -0.001 0.001 |
| Br24 | 0.042 -0.125 -0.030 | 0.033 -0.019 -0.033 | -0.003 0.145 0.009 | 0.000 -0.001 0.000 | 0.000 0.000 0.000 |
| Br25 | 0.058 0.027 -0.122 | -0.092 0.027 -0.042 | -0.045 0.023 0.083 | -0.001 0.001 0.002 | 0.002 -0.001 -0.002 |
| Br26 | 0.126 -0.155 -0.073 | 0.139 -0.047 0.028 | -0.057 0.114 0.039 | -0.001 -0.004 0.011 | 0.001 0.003 -0.010 |
| Br27 | 0.120 0.182 -0.107 | 0.162 -0.016 0.096 | -0.065 -0.128 0.041 | 0.000 0.000 0.000 | 0.001 -0.001 0.000 |
| Br28 | 0.058 0.027 -0.122 | 0.092 -0.027 0.042 | 0.045 -0.023 -0.083 | -0.001 0.001 0.002 | -0.002 0.001 0.002 |
| Br29 | -0.002 0.056 -0.006 | -0.031 -0.110 -0.155 | 0.023 0.162 -0.031 | 0.000 -0.001 0.000 | 0.000 0.001 0.000 |
| Br30 | 0.120 0.182 -0.107 | -0.162 0.016 -0.096 | 0.065 0.128 -0.041 | 0.000 0.000 0.000 | -0.001 0.001 0.000 |
| Br31 | 0.126 -0.155 -0.073 | -0.139 0.047 -0.028 | 0.057 -0.114 -0.039 | -0.001 -0.004 0.011 | -0.001 -0.003 0.010 |
| Br32 | -0.002 0.056 -0.006 | 0.031 0.110 0.155 | -0.023 -0.162 0.031 | 0.000 -0.001 0.000 | 0.000 -0.001 0.000 |
| Ag1 | -0.064 -0.039 0.124 | -0.155 -0.130 -0.178 | -0.188 -0.239 0.062 | -0.002 -0.002 0.001 | -0.001 -0.002 0.001 |
| Ag2 | -0.064 -0.039 0.124 | 0.155 0.130 0.178 | 0.188 0.239 -0.062 | -0.002 -0.002 0.001 | 0.001 0.002 -0.001 |
| Ag3 | 0.054 0.037 -0.124 | 0.155 0.154 0.173 | -0.193 -0.244 0.082 | -0.001 0.001 0.000 | -0.001 0.001 0.000 |
| Ag4 | 0.054 0.037 -0.124 | -0.155 -0.154 -0.173 | 0.193 0.244 -0.082 | -0.001 0.001 0.000 | 0.001 -0.001 0.000 |

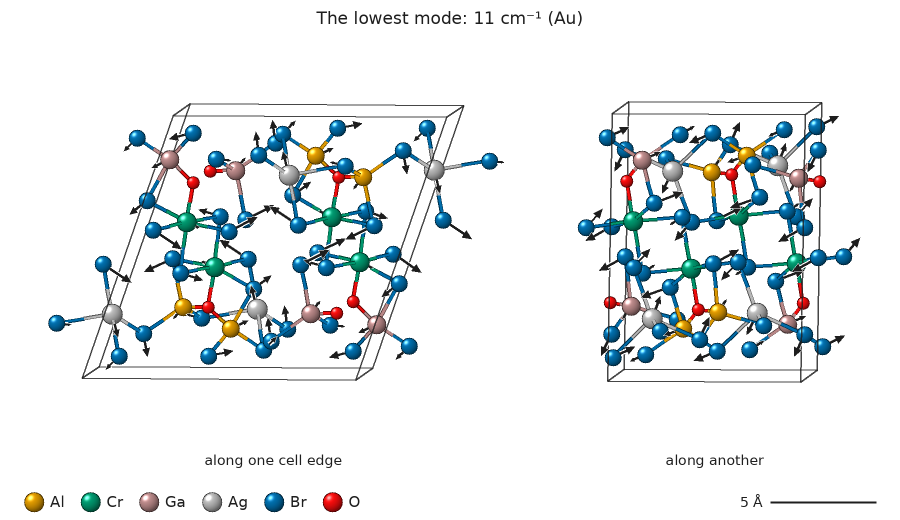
The lowest mode of ordering F1-7 (P-1), at 11 cm⁻¹ (Au). Its kinetic energy and motion: Br 87%. The arrows give the atoms' displacements, much enlarged and seen along two edges of the cell. Those under 15% of the largest are left out.

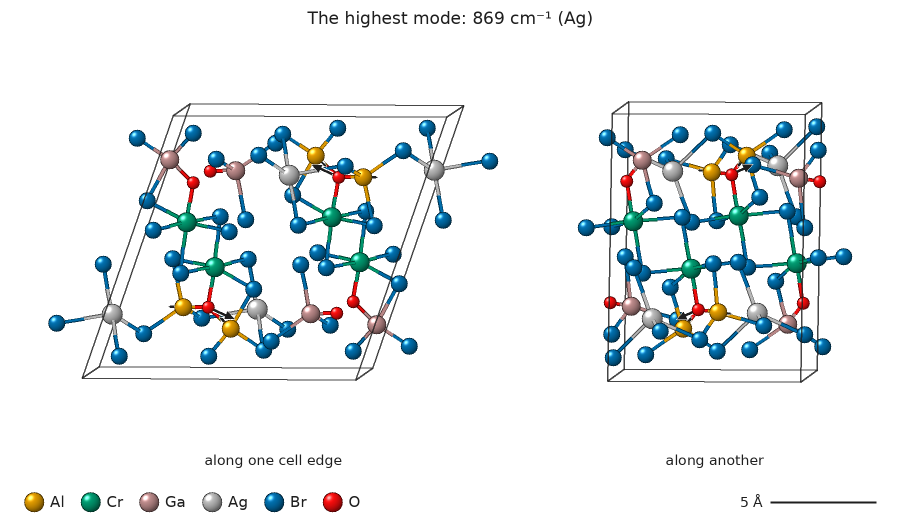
The highest mode of ordering F1-7 (P-1), at 869 cm⁻¹ (Ag). Its kinetic energy and motion: O 79%, Al 20%; stretches Al–O. The arrows give the atoms' displacements, much enlarged and seen along two edges of the cell. Those under 15% of the largest are left out.

#### Convergence and error bars

To test the settings, a mode was frozen in, by 0.03 Å for the atom that moves most, in both senses. The table has its normal coordinate Q in Å √amu, and the returned forces projected on it, in eV/(Å √amu). The frequency is 521.47 times the root of (F₋ − F₊)/2Q.

| Mode | k-mesh | Cutoff (eV) | Q | F₊ | F₋ | cm⁻¹ |
| --- | --- | --- | --- | --- | --- | --- |
| 31 cm⁻¹ (Au) | 3×3×3 | 500 | 0.85503 | -0.002976 | 0.002975 | 30.76 |
| 31 cm⁻¹ (Au) | 5×4×4 | 500 | 0.85503 | -0.002976 | 0.002976 | 30.77 |
| 31 cm⁻¹ (Au) | 3×3×3 | 650 | 0.85503 | -0.002977 | 0.002977 | 30.77 |
| 869 cm⁻¹ (Ag) | 3×3×3 | 500 | 0.19054 | -0.528936 | 0.534811 | 871.25 |
| 869 cm⁻¹ (Ag) | 5×4×4 | 500 | 0.19054 | -0.528936 | 0.534811 | 871.25 |
| 869 cm⁻¹ (Ag) | 3×3×3 | 650 | 0.19054 | -0.529047 | 0.534840 | 871.31 |

So the mode at 31 cm⁻¹ (Au) moves by 0.00 for the finer mesh, 0.01 for the higher cutoff, 0.01 for freezing the mode in place of single atoms and 0.06 for the noise in the force constants, which add in quadrature to ±0.1 cm⁻¹.

So the mode at 869 cm⁻¹ (Ag) moves by 0.00 for the finer mesh, 0.06 for the higher cutoff, 2.37 for freezing the mode in place of single atoms and 0.05 for the noise in the force constants, which add in quadrature to ±2.4 cm⁻¹.

The error bars are numerical, and rounded up. They leave out the functional's own error, which is usually the larger, and all effects of temperature.

#### Against the learned potential

The search kept no frequencies for this cell, so they can't be compared.

### Ordering F1-3 (P1)

#### The relaxed cell

A calculation with spin can converge on a state that isn't the lowest. With a U, here 3.67 eV on Cr, several fillings of a partly filled shell can each be self-consistent too. So a single point in r²SCAN+rVV10+U came before the relaxation, on a coarse k-mesh and with scf.lower_state_search set to standard. At that setting our DFT code can try other magnetic orders of the same cell and keep a lower one. It doesn't always try any, and no setting proves that a state is the lowest.

That run ended at an energy of -152894.9494 eV, with a net moment of 12.00 μB in its cell. The magnetic atoms kept the relative signs that they started with. The relaxed cell has a net moment of 12.00 μB, with parallel moments on 4 Cr. The table has each atom that was given a starting moment or ended either run with at least 0.3 μB. These moments needn't add up to the cell's.

| Atom | Start (μB) | After the single point (μB) | Relaxed (μB) |
|---|---:|---:|---:|
| Cr1 | 2.73 | 2.65 | 2.69 |
| Cr2 | 2.73 | 2.59 | 2.64 |
| Cr3 | 2.73 | 2.62 | 2.66 |
| Cr4 | 2.73 | 2.62 | 2.66 |

Frequencies are curvatures of the energy at its minimum, and a low one moves a lot with a small error in the structure. So the cell and the atoms were relaxed again with the settings that give the forces: r²SCAN+rVV10 with a Hubbard U of 3.67 eV on Cr in our DFT code, with projector-augmented waves up to 500 eV and a mesh of 3×3×3 k-points through Γ. All the runs here are without spin–orbit coupling. Our DFT code's steps follow, between which the energy can also shift slightly as the basis follows the cell. The aim was forces under 0.004 eV/Å and stresses under 0.01 GPa.

| Step | Energy above the lowest (meV/atom) | Largest force component (eV/Å) | Pressure (GPa) |
| --- | --- | --- | --- |
| 1 | 1.102 | 0.2813 | 0.347 |
| 2 | 0.219 | 0.0945 | -0.035 |
| 3 | 0.116 | 0.0741 | -0.042 |
| 4 | 0.048 | 0.0621 | 0.001 |
| 5 | 0.034 | 0.0346 | 0.002 |
| 6 | 0.030 | 0.0126 | -0.004 |
| 7 | 0.026 | 0.0063 | 0.001 |
| 8 | 0.026 | 0.0008 | 0.000 |
| 9 | 0.000 | 0.0008 | 0.000 |

The volume went from 29.393 to 29.529 Å³ per atom. The total energy at rest is -2940.2886 eV per atom, which compares only with runs of the same build and settings and the same U. The space group is P1 and the point group 1. The gap on this mesh is 1.44 eV. The primitive cell that it returned, averaged over that symmetry, has these vectors, as rows in Å. They fix the Cartesian axes x, y and z of every tensor below:

```
 9.3119   0.0172   0.0165
 1.3430  13.1595   0.0000
 0.4454   4.4526  12.5330
```

| Atom | Fractional coordinates in the primitive cell | Moment (μB) |
| --- | --- | --- |
| O1 | 0.06786 0.84680 0.25740 | -0.02 |
| O2 | 0.93212 0.15302 0.74654 | -0.02 |
| O3 | 0.56634 0.34493 0.25649 | -0.02 |
| O4 | 0.43355 0.65351 0.74485 | -0.02 |
| Al1 | 0.04584 0.24890 0.75019 | 0.00 |
| Al2 | 0.84608 0.03958 0.82275 | 0.00 |
| Al3 | 0.45418 0.24944 0.25059 | 0.00 |
| Al4 | 0.54514 0.74901 0.75141 | 0.00 |
| Cr1 | 0.89504 0.17703 0.59235 | 2.69 |
| Cr2 | 0.10370 0.82217 0.40886 | 2.64 |
| Cr3 | 0.39621 0.67717 0.59235 | 2.66 |
| Cr4 | 0.60350 0.32283 0.40843 | 2.66 |
| Ga1 | 0.34421 0.53314 0.82600 | 0.00 |
| Ga2 | 0.65622 0.46462 0.17417 | 0.00 |
| Ga3 | 0.94889 0.74757 0.24857 | 0.00 |
| Ga4 | 0.15624 0.96644 0.17460 | 0.00 |
| Br1 | 0.72597 0.49856 0.33301 | -0.05 |
| Br2 | 0.01154 0.89984 0.91439 | 0.00 |
| Br3 | 0.15320 0.57577 0.91949 | 0.00 |
| Br4 | 0.15355 0.78077 0.60450 | -0.08 |
| Br5 | 0.98369 0.10491 0.08665 | 0.00 |
| Br6 | 0.27633 0.50022 0.66630 | -0.05 |
| Br7 | 0.84537 0.21678 0.39796 | -0.08 |
| Br8 | 0.84609 0.42040 0.08075 | 0.00 |
| Br9 | 0.96170 0.35745 0.84734 | 0.00 |
| Br10 | 0.02422 0.34726 0.56469 | -0.05 |
| Br11 | 0.37071 0.42526 0.42900 | -0.07 |
| Br12 | 0.03893 0.64159 0.14824 | 0.00 |
| Br13 | 0.77562 0.67869 0.80514 | 0.00 |
| Br14 | 0.63040 0.57701 0.57026 | -0.06 |
| Br15 | 0.97825 0.64959 0.43662 | -0.05 |
| Br16 | 0.22391 0.32014 0.19629 | 0.00 |
| Br17 | 0.22408 0.99919 0.33478 | -0.05 |
| Br18 | 0.51711 0.39539 0.91413 | 0.00 |
| Br19 | 0.65685 0.07755 0.91817 | 0.00 |
| Br20 | 0.65370 0.28314 0.60330 | -0.08 |
| Br21 | 0.48332 0.60227 0.08591 | 0.00 |
| Br22 | 0.77338 0.00166 0.66927 | -0.05 |
| Br23 | 0.34682 0.71854 0.39731 | -0.08 |
| Br24 | 0.34655 0.92444 0.08014 | 0.00 |
| Br25 | 0.46006 0.85619 0.84985 | 0.00 |
| Br26 | 0.52286 0.84878 0.56610 | -0.04 |
| Br27 | 0.86920 0.92175 0.43113 | -0.06 |
| Br28 | 0.53949 0.14181 0.15291 | 0.00 |
| Br29 | 0.27565 0.17755 0.80364 | 0.00 |
| Br30 | 0.12792 0.07473 0.57182 | -0.07 |
| Br31 | 0.47464 0.15197 0.43662 | -0.05 |
| Br32 | 0.71762 0.82240 0.19639 | 0.00 |
| Ag1 | 0.27334 0.51372 0.23465 | -0.01 |
| Ag2 | 0.72499 0.48552 0.76508 | -0.01 |
| Ag3 | 0.77748 0.01566 0.23620 | -0.01 |
| Ag4 | 0.22314 0.98200 0.76653 | -0.01 |

The spins are collinear and parallel, with 12.0 μB in the cell: parallel moments on 4 Cr; the magnetic calculations found this polymorph's lowest order in another arrangement of its atoms, so it isn't used here.

The U is the same as in the magnetic calculations, where it is calculated by linear response. A U belongs to its program's projectors, so this one is our DFT code's alone.

#### Displaced cells and force constants

Each atom that symmetry doesn't relate to an earlier one was moved by 0.015 Å, in as many directions as its site's symmetry needs, and in both senses unless symmetry turns one into the other. That takes 312 cells, where there would be 312 without symmetry. Our DFT code returned these energies in eV (at zero smearing) and forces along x, y and z in eV/Å, with the shifts in Å:

```
at rest; energy -152895.007174
O1 0.00048 -0.00052 0.00052
O2 0.00068 0.00038 0.00031
O3 -0.00009 -0.00037 -0.00006
O4 0.00001 -0.00016 -0.00026
Al1 -0.00061 -0.00046 -0.00057
Al2 -0.00014 -0.00035 -0.00083
Al3 0.00080 0.00017 0.00025
Al4 -0.00074 0.00057 -0.00013
Cr1 -0.00044 -0.00045 0.00070
Cr2 0.00060 -0.00060 -0.00005
Cr3 -0.00031 0.00046 0.00030
Cr4 0.00036 0.00014 -0.00053
Ga1 0.00068 0.00001 -0.00019
Ga2 -0.00019 0.00030 0.00007
Ga3 0.00043 -0.00013 -0.00046
Ga4 -0.00021 -0.00010 0.00006
Br1 -0.00027 -0.00001 0.00016
Br2 0.00018 0.00024 0.00015
Br3 -0.00045 0.00014 0.00001
Br4 -0.00002 -0.00032 0.00007
Br5 0.00003 -0.00012 0.00016
Br6 0.00030 -0.00023 0.00014
Br7 -0.00002 0.00008 0.00016
Br8 0.00021 -0.00026 0.00001
Br9 -0.00036 -0.00001 0.00023
Br10 0.00022 0.00016 -0.00013
Br11 -0.00018 0.00021 0.00008
Br12 0.00054 0.00025 0.00027
Br13 0.00030 -0.00020 -0.00002
Br14 0.00042 0.00000 0.00004
Br15 0.00007 -0.00007 -0.00009
Br16 -0.00001 -0.00016 0.00009
Br17 -0.00022 0.00034 -0.00017
Br18 0.00011 0.00005 -0.00010
Br19 -0.00038 0.00026 0.00028
Br20 -0.00006 -0.00004 -0.00004
Br21 -0.00013 -0.00016 0.00007
Br22 0.00014 0.00014 0.00005
Br23 0.00005 0.00035 0.00013
Br24 -0.00005 0.00000 0.00011
Br25 -0.00035 0.00008 0.00007
Br26 -0.00015 0.00008 0.00006
Br27 -0.00047 0.00006 -0.00031
Br28 0.00012 0.00000 -0.00028
Br29 0.00012 0.00026 0.00001
Br30 0.00012 -0.00006 -0.00034
Br31 -0.00024 -0.00014 0.00001
Br32 -0.00042 0.00000 0.00001
Ag1 0.00000 -0.00014 -0.00015
Ag2 -0.00009 0.00022 -0.00046
Ag3 -0.00040 0.00019 0.00057
Ag4 0.00002 -0.00008 0.00001

O1 moved by 0.01500 0.00003 0.00003; energy -152895.005560
O1 -0.21486 -0.18906 0.03063
O2 0.00058 0.00046 0.00006
O3 0.00026 0.00023 -0.00030
O4 0.00007 -0.00039 0.00104
Al1 -0.00002 -0.00083 0.00005
Al2 -0.00022 0.00011 -0.00074
Al3 0.00031 -0.00072 0.00097
Al4 -0.00143 0.00104 -0.00040
Cr1 -0.00005 -0.00095 0.00101
Cr2 0.03394 0.01254 0.01383
Cr3 -0.00087 0.00044 -0.00288
Cr4 -0.00025 -0.00118 0.00014
Ga1 0.00124 0.00035 -0.00087
Ga2 -0.00064 -0.00055 -0.00007
Ga3 0.09408 0.08859 0.01069
Ga4 0.05703 0.05919 -0.04851
Br1 0.00012 0.00055 0.00003
Br2 0.00002 0.00015 0.00039
Br3 -0.00084 0.00027 0.00037
Br4 -0.00151 -0.00076 0.00333
Br5 -0.00320 -0.00071 0.00058
Br6 0.00016 -0.00053 0.00037
Br7 -0.00005 0.00020 -0.00001
Br8 0.00034 0.00002 0.00010
Br9 -0.00044 0.00010 0.00017
Br10 0.00032 0.00040 -0.00042
Br11 -0.00027 0.00035 0.00004
Br12 -0.00016 0.00489 0.00132
Br13 0.00065 -0.00033 0.00010
Br14 0.00111 -0.00050 0.00035
Br15 -0.00030 0.00623 -0.01481
Br16 0.00000 0.00045 -0.00007
Br17 0.00778 0.01438 0.01022
Br18 0.00005 0.00003 -0.00002
Br19 -0.00012 -0.00006 0.00019
Br20 -0.00022 0.00006 -0.00016
Br21 -0.00014 0.00013 0.00019
Br22 0.00008 0.00010 -0.00010
Br23 0.00387 -0.00016 0.00900
Br24 0.00923 0.00203 -0.00987
Br25 -0.00022 -0.00020 0.00006
Br26 -0.00025 0.00012 0.00026
Br27 -0.00066 -0.00357 -0.00821
Br28 0.00024 -0.00013 -0.00042
Br29 -0.00026 0.00044 -0.00011
Br30 -0.00038 0.00028 -0.00007
Br31 0.00018 0.00061 -0.00020
Br32 0.01378 0.00356 0.00276
Ag1 0.00089 -0.00085 0.00006
Ag2 -0.00011 0.00020 -0.00048
Ag3 0.00085 0.00300 0.00040
Ag4 0.00031 -0.00001 -0.00005

O1 moved by -0.01500 -0.00003 -0.00003; energy -152895.005526
O1 0.21967 0.19222 -0.02634
O2 0.00078 0.00031 0.00055
O3 -0.00045 -0.00098 0.00019
O4 -0.00006 0.00008 -0.00156
Al1 -0.00120 -0.00009 -0.00120
Al2 -0.00006 -0.00081 -0.00093
Al3 0.00128 0.00105 -0.00046
Al4 -0.00004 0.00011 0.00014
Cr1 -0.00082 0.00005 0.00039
Cr2 -0.03301 -0.01376 -0.01424
Cr3 0.00027 0.00044 0.00345
Cr4 0.00096 0.00147 -0.00121
Ga1 0.00012 -0.00033 0.00049
Ga2 0.00026 0.00115 0.00021
Ga3 -0.09765 -0.09618 -0.01225
Ga4 -0.05657 -0.05622 0.04597
Br1 -0.00067 -0.00057 0.00029
Br2 0.00035 0.00033 -0.00010
Br3 -0.00006 0.00001 -0.00036
Br4 0.00144 0.00010 -0.00322
Br5 0.00331 0.00041 -0.00020
Br6 0.00043 0.00007 -0.00010
Br7 0.00001 -0.00003 0.00033
Br8 0.00007 -0.00054 -0.00008
Br9 -0.00029 -0.00012 0.00030
Br10 0.00011 -0.00008 0.00017
Br11 -0.00008 0.00007 0.00012
Br12 0.00128 -0.00442 -0.00077
Br13 -0.00004 -0.00006 -0.00014
Br14 -0.00027 0.00051 -0.00027
Br15 0.00051 -0.00650 0.01482
Br16 -0.00002 -0.00076 0.00025
Br17 -0.00814 -0.01338 -0.01038
Br18 0.00018 0.00007 -0.00019
Br19 -0.00064 0.00058 0.00036
Br20 0.00011 -0.00014 0.00007
Br21 -0.00012 -0.00046 -0.00005
Br22 0.00021 0.00017 0.00020
Br23 -0.00365 0.00082 -0.00855
Br24 -0.00920 -0.00205 0.00992
Br25 -0.00048 0.00036 0.00009
Br26 -0.00004 0.00004 -0.00015
Br27 -0.00028 0.00377 0.00767
Br28 0.00002 0.00014 -0.00014
Br29 0.00050 0.00008 0.00013
Br30 0.00062 -0.00040 -0.00061
Br31 -0.00065 -0.00090 0.00022
Br32 -0.01508 -0.00363 -0.00287
Ag1 -0.00089 0.00058 -0.00036
Ag2 -0.00007 0.00023 -0.00043
Ag3 -0.00167 -0.00266 0.00073
Ag4 -0.00026 -0.00014 0.00007

O1 moved by 0.00152 0.01492 0.00000; energy -152895.004866
O1 -0.20862 -0.28696 0.05236
O2 0.00074 0.00049 -0.00021
O3 0.00049 0.00118 -0.00041
O4 -0.00024 -0.00090 -0.00011
Al1 -0.00040 -0.00086 0.00116
Al2 -0.00077 0.00071 -0.00051
Al3 0.00063 -0.00265 0.00048
Al4 -0.00099 0.00152 -0.00073
Cr1 -0.00016 -0.00159 0.00102
Cr2 0.01579 0.03915 0.01512
Cr3 -0.00141 0.00237 0.00118
Cr4 0.00028 -0.00244 0.00030
Ga1 0.00181 -0.00020 -0.00053
Ga2 -0.00059 -0.00140 0.00031
Ga3 0.09530 0.11261 0.01125
Ga4 0.06787 0.09256 -0.07012
Br1 0.00016 0.00093 -0.00010
Br2 0.00036 -0.00029 0.00032
Br3 -0.00118 0.00051 0.00042
Br4 0.00021 -0.00333 0.00240
Br5 -0.00212 0.00811 -0.00819
Br6 0.00016 -0.00051 0.00028
Br7 -0.00038 0.00034 0.00016
Br8 0.00039 0.00055 0.00021
Br9 -0.00056 0.00050 -0.00050
Br10 0.00045 0.00054 -0.00062
Br11 -0.00082 0.00082 -0.00001
Br12 0.00389 0.01310 0.00463
Br13 0.00054 -0.00040 0.00012
Br14 0.00104 -0.00052 -0.00019
Br15 0.00442 0.00729 -0.02314
Br16 -0.00034 0.00125 -0.00006
Br17 0.01478 0.01705 0.01458
Br18 -0.00022 0.00027 -0.00022
Br19 -0.00034 -0.00017 0.00004
Br20 -0.00034 0.00018 -0.00019
Br21 -0.00058 0.00036 0.00009
Br22 0.00039 0.00029 0.00007
Br23 -0.00073 -0.00095 -0.00335
Br24 0.00380 -0.00162 -0.00372
Br25 -0.00021 -0.00032 0.00007
Br26 -0.00044 -0.00035 0.00032
Br27 -0.00289 0.00106 0.00538
Br28 -0.00008 0.00062 -0.00013
Br29 -0.00003 0.00039 -0.00027
Br30 -0.00042 0.00033 -0.00002
Br31 0.00041 0.00116 -0.00016
Br32 0.00707 -0.00143 0.00145
Ag1 0.00201 -0.00257 0.00029
Ag2 0.00022 -0.00007 -0.00012
Ag3 0.00150 0.00311 -0.00015
Ag4 0.00014 0.00016 -0.00027

O1 moved by -0.00152 -0.01492 0.00000; energy -152895.004860
O1 0.21405 0.28954 -0.04501
O2 0.00061 0.00028 0.00082
O3 -0.00068 -0.00194 0.00030
O4 0.00025 0.00059 -0.00044
Al1 -0.00083 -0.00006 -0.00230
Al2 0.00050 -0.00140 -0.00116
Al3 0.00095 0.00299 0.00004
Al4 -0.00047 -0.00038 0.00047
Cr1 -0.00070 0.00069 0.00038
Cr2 -0.01458 -0.04063 -0.01548
Cr3 0.00081 -0.00146 -0.00054
Cr4 0.00042 0.00273 -0.00137
Ga1 -0.00047 0.00021 0.00016
Ga2 0.00023 0.00200 -0.00019
Ga3 -0.10397 -0.12070 -0.01311
Ga4 -0.06326 -0.08839 0.06459
Br1 -0.00070 -0.00096 0.00043
Br2 0.00001 0.00077 -0.00002
Br3 0.00029 -0.00022 -0.00041
Br4 -0.00029 0.00266 -0.00233
Br5 0.00212 -0.00822 0.00831
Br6 0.00043 0.00005 -0.00002
Br7 0.00035 -0.00017 0.00015
Br8 0.00002 -0.00107 -0.00019
Br9 -0.00017 -0.00051 0.00097
Br10 -0.00002 -0.00022 0.00037
Br11 0.00047 -0.00040 0.00016
Br12 -0.00284 -0.01296 -0.00427
Br13 0.00006 0.00001 -0.00015
Br14 -0.00021 0.00054 0.00025
Br15 -0.00442 -0.00762 0.02351
Br16 0.00032 -0.00157 0.00024
Br17 -0.01473 -0.01584 -0.01450
Br18 0.00044 -0.00018 0.00001
Br19 -0.00043 0.00069 0.00052
Br20 0.00023 -0.00026 0.00011
Br21 0.00033 -0.00069 0.00005
Br22 -0.00010 -0.00002 0.00003
Br23 0.00079 0.00168 0.00354
Br24 -0.00393 0.00158 0.00399
Br25 -0.00049 0.00048 0.00008
Br26 0.00013 0.00051 -0.00020
Br27 0.00191 -0.00096 -0.00594
Br28 0.00033 -0.00062 -0.00042
Br29 0.00028 0.00012 0.00029
Br30 0.00066 -0.00045 -0.00066
Br31 -0.00088 -0.00144 0.00018
Br32 -0.00798 0.00147 -0.00144
Ag1 -0.00205 0.00232 -0.00060
Ag2 -0.00039 0.00050 -0.00079
Ag3 -0.00230 -0.00272 0.00127
Ag4 -0.00010 -0.00032 0.00029

O1 moved by 0.00050 0.00502 0.01413; energy -152895.005456
O1 -0.04436 -0.05520 -0.22495
O2 0.00055 0.00009 0.00222
O3 -0.00009 -0.00015 -0.00131
O4 0.00104 -0.00045 0.00265
Al1 -0.00085 0.00007 -0.00215
Al2 -0.00091 -0.00027 -0.00438
Al3 0.00070 -0.00033 0.00203
Al4 -0.00159 -0.00123 -0.00295
Cr1 0.00008 -0.00078 0.00000
Cr2 0.02001 0.02651 0.12313
Cr3 -0.00394 0.00286 -0.00157
Cr4 0.00015 -0.00081 0.00028
Ga1 0.00119 0.00081 -0.00335
Ga2 -0.00053 -0.00028 0.00188
Ga3 0.03401 0.03668 0.02806
Ga4 -0.01517 -0.01430 0.04546
Br1 -0.00011 0.00037 -0.00050
Br2 0.00039 -0.00027 0.00149
Br3 -0.00110 0.00029 0.00103
Br4 0.00477 -0.00052 0.01109
Br5 0.00141 -0.00864 0.00185
Br6 0.00004 -0.00062 0.00128
Br7 -0.00019 0.00032 0.00022
Br8 0.00074 0.00004 -0.00022
Br9 -0.00020 -0.00039 0.00078
Br10 0.00014 0.00000 0.00054
Br11 -0.00039 0.00026 -0.00016
Br12 0.00267 0.01186 0.00092
Br13 0.00046 0.00005 0.00043
Br14 0.00171 -0.00079 0.00060
Br15 -0.00448 -0.00815 0.00327
Br16 -0.00028 0.00060 -0.00030
Br17 0.00747 0.00945 -0.00071
Br18 0.00024 -0.00020 0.00060
Br19 -0.00066 0.00056 0.00122
Br20 -0.00021 0.00008 -0.00017
Br21 -0.00051 0.00015 -0.00026
Br22 0.00060 0.00033 0.00121
Br23 0.00448 -0.00199 0.00174
Br24 -0.00972 -0.00365 0.00447
Br25 -0.00056 0.00099 0.00085
Br26 0.00022 0.00024 0.00111
Br27 -0.00543 0.00477 0.00346
Br28 0.00050 -0.00019 -0.00109
Br29 0.00041 0.00005 0.00044
Br30 -0.00019 0.00016 0.00000
Br31 0.00007 0.00041 -0.00063
Br32 0.00708 0.00073 -0.00213
Ag1 0.00164 -0.00153 0.00084
Ag2 -0.00041 0.00054 -0.00136
Ag3 -0.00119 0.00186 0.00436
Ag4 0.00032 -0.00040 -0.00133

O1 moved by -0.00050 -0.00502 -0.01413; energy -152895.005514
O1 0.04315 0.05186 0.21236
O2 0.00081 0.00068 -0.00159
O3 -0.00010 -0.00060 0.00118
O4 -0.00101 0.00013 -0.00314
Al1 -0.00038 -0.00100 0.00099
Al2 0.00064 -0.00045 0.00268
Al3 0.00090 0.00067 -0.00149
Al4 0.00011 0.00235 0.00265
Cr1 -0.00095 -0.00012 0.00140
Cr2 -0.01646 -0.02578 -0.11193
Cr3 0.00325 -0.00190 0.00217
Cr4 0.00056 0.00109 -0.00133
Ga1 0.00016 -0.00076 0.00293
Ga2 0.00016 0.00086 -0.00173
Ga3 -0.03395 -0.03744 -0.02780
Ga4 0.01518 0.01496 -0.04469
Br1 -0.00043 -0.00039 0.00081
Br2 -0.00002 0.00075 -0.00119
Br3 0.00020 0.00000 -0.00101
Br4 -0.00470 -0.00012 -0.01063
Br5 -0.00136 0.00836 -0.00146
Br6 0.00054 0.00014 -0.00099
Br7 0.00015 -0.00015 0.00009
Br8 -0.00032 -0.00055 0.00024
Br9 -0.00052 0.00037 -0.00031
Br10 0.00029 0.00031 -0.00078
Br11 0.00003 0.00016 0.00031
Br12 -0.00155 -0.01144 -0.00037
Br13 0.00015 -0.00044 -0.00047
Br14 -0.00084 0.00079 -0.00052
Br15 0.00455 0.00784 -0.00345
Br16 0.00026 -0.00092 0.00047
Br17 -0.00775 -0.00857 0.00031
Br18 -0.00001 0.00029 -0.00080
Br19 -0.00012 -0.00003 -0.00065
Br20 0.00009 -0.00016 0.00009
Br21 0.00025 -0.00047 0.00040
Br22 -0.00031 -0.00005 -0.00110
Br23 -0.00428 0.00262 -0.00156
Br24 0.00968 0.00363 -0.00421
Br25 -0.00015 -0.00082 -0.00069
Br26 -0.00051 -0.00008 -0.00098
Br27 0.00433 -0.00452 -0.00401
Br28 -0.00024 0.00019 0.00052
Br29 -0.00017 0.00046 -0.00041
Br30 0.00044 -0.00028 -0.00067
Br31 -0.00054 -0.00069 0.00064
Br32 -0.00788 -0.00068 0.00220
Ag1 -0.00165 0.00125 -0.00113
Ag2 0.00024 -0.00010 0.00043
Ag3 0.00039 -0.00146 -0.00317
Ag4 -0.00029 0.00023 0.00134

O2 moved by 0.01500 0.00003 0.00003; energy -152895.005190
O1 0.00039 -0.00045 0.00037
O2 -0.26564 -0.22327 0.04884
O3 0.00002 -0.00055 0.00118
O4 0.00031 0.00032 -0.00048
Al1 0.12386 0.11358 0.00396
Al2 0.07869 0.07110 -0.05649
Al3 0.00013 0.00052 0.00000
Al4 -0.00124 -0.00011 0.00061
Cr1 0.03353 0.01097 0.00964
Cr2 0.00097 -0.00102 0.00019
Cr3 -0.00090 -0.00067 0.00087
Cr4 -0.00034 0.00004 -0.00365
Ga1 0.00025 -0.00072 -0.00033
Ga2 0.00022 0.00067 -0.00061
Ga3 0.00104 -0.00047 0.00000
Ga4 -0.00023 0.00028 0.00001
Br1 -0.00038 -0.00029 0.00041
Br2 -0.00368 -0.00100 0.00094
Br3 -0.00034 0.00034 0.00008
Br4 -0.00003 -0.00023 -0.00009
Br5 -0.00013 -0.00015 0.00044
Br6 0.00064 0.00022 0.00003
Br7 -0.00139 -0.00011 0.00335
Br8 -0.00007 -0.00019 0.00032
Br9 -0.00229 0.00454 0.00135
Br10 -0.00060 0.00599 -0.01284
Br11 0.00049 -0.00025 0.00039
Br12 0.00049 0.00031 0.00029
Br13 0.00035 0.00030 -0.00019
Br14 0.00036 0.00009 0.00001
Br15 0.00014 0.00015 -0.00038
Br16 0.00031 -0.00028 0.00021
Br17 -0.00030 0.00033 -0.00031
Br18 0.00014 0.00032 0.00002
Br19 0.00901 0.00292 -0.01052
Br20 0.00331 -0.00033 0.00831
Br21 -0.00015 -0.00021 0.00018
Br22 0.00720 0.01349 0.00876
Br23 -0.00009 0.00044 0.00003
Br24 0.00013 -0.00036 0.00013
Br25 -0.00012 -0.00018 -0.00006
Br26 0.00022 0.00075 -0.00014
Br27 -0.00090 0.00033 -0.00009
Br28 0.00023 -0.00020 -0.00024
Br29 0.01573 0.00444 0.00302
Br30 -0.00021 -0.00370 -0.00762
Br31 -0.00033 -0.00007 0.00019
Br32 -0.00084 0.00018 -0.00007
Ag1 -0.00005 -0.00012 -0.00020
Ag2 0.00082 -0.00037 -0.00022
Ag3 -0.00010 0.00024 0.00052
Ag4 0.00139 0.00245 -0.00014

O2 moved by -0.01500 -0.00003 -0.00003; energy -152895.005192
O1 0.00058 -0.00060 0.00068
O2 0.26259 0.21936 -0.05183
O3 -0.00021 -0.00020 -0.00130
O4 -0.00029 -0.00063 -0.00005
Al1 -0.11968 -0.10583 -0.00482
Al2 -0.08020 -0.07580 0.05807
Al3 0.00147 -0.00020 0.00050
Al4 -0.00023 0.00125 -0.00088
Cr1 -0.03423 -0.01184 -0.00802
Cr2 0.00023 -0.00018 -0.00031
Cr3 0.00028 0.00158 -0.00026
Cr4 0.00103 0.00028 0.00261
Ga1 0.00111 0.00074 -0.00005
Ga2 -0.00060 -0.00008 0.00074
Ga3 -0.00019 0.00022 -0.00091
Ga4 -0.00018 -0.00048 0.00009
Br1 -0.00017 0.00027 -0.00009
Br2 0.00404 0.00154 -0.00069
Br3 -0.00056 -0.00005 -0.00006
Br4 -0.00001 -0.00042 0.00023
Br5 0.00019 -0.00009 -0.00012
Br6 -0.00005 -0.00068 0.00025
Br7 0.00139 0.00027 -0.00302
Br8 0.00048 -0.00033 -0.00029
Br9 0.00151 -0.00457 -0.00090
Br10 0.00096 -0.00560 0.01252
Br11 -0.00084 0.00067 -0.00024
Br12 0.00060 0.00019 0.00025
Br13 0.00026 -0.00070 0.00015
Br14 0.00048 -0.00008 0.00006
Br15 0.00000 -0.00030 0.00019
Br16 -0.00034 -0.00003 -0.00003
Br17 -0.00014 0.00036 -0.00003
Br18 0.00008 -0.00022 -0.00023
Br19 -0.00986 -0.00242 0.01125
Br20 -0.00354 0.00029 -0.00857
Br21 -0.00011 -0.00012 -0.00004
Br22 -0.00695 -0.01349 -0.00878
Br23 0.00019 0.00027 0.00023
Br24 -0.00022 0.00035 0.00011
Br25 -0.00058 0.00034 0.00020
Br26 -0.00052 -0.00059 0.00025
Br27 -0.00004 -0.00021 -0.00053
Br28 0.00002 0.00021 -0.00032
Br29 -0.01509 -0.00381 -0.00288
Br30 0.00045 0.00353 0.00689
Br31 -0.00015 -0.00021 -0.00016
Br32 0.00000 -0.00019 0.00010
Ag1 0.00005 -0.00016 -0.00009
Ag2 -0.00099 0.00080 -0.00070
Ag3 -0.00071 0.00015 0.00062
Ag4 -0.00133 -0.00256 0.00016

O2 moved by 0.00152 0.01492 0.00000; energy -152895.004412
O1 0.00055 -0.00042 0.00016
O2 -0.24835 -0.34608 0.07013
O3 -0.00026 -0.00104 0.00015
O4 0.00055 0.00132 -0.00062
Al1 0.12409 0.15067 0.00383
Al2 0.07904 0.11727 -0.07645
Al3 0.00055 0.00092 -0.00039
Al4 -0.00090 -0.00215 0.00006
Cr1 0.01380 0.03949 0.01078
Cr2 0.00088 -0.00162 0.00017
Cr3 -0.00031 -0.00195 0.00101
Cr4 -0.00080 0.00199 0.00036
Ga1 0.00024 -0.00157 0.00018
Ga2 0.00080 0.00012 -0.00033
Ga3 0.00059 -0.00050 0.00119
Ga4 -0.00087 0.00090 0.00019
Br1 -0.00038 -0.00027 0.00034
Br2 -0.00167 0.00851 -0.00890
Br3 -0.00024 0.00090 0.00019
Br4 -0.00037 -0.00007 0.00010
Br5 0.00026 -0.00060 0.00029
Br6 0.00064 0.00061 -0.00014
Br7 0.00046 -0.00266 0.00255
Br8 -0.00037 0.00002 0.00030
Br9 0.00322 0.01426 0.00511
Br10 0.00519 0.00619 -0.02119
Br11 0.00046 -0.00029 -0.00014
Br12 0.00036 0.00066 -0.00038
Br13 -0.00002 0.00116 -0.00016
Br14 -0.00022 0.00059 -0.00004
Br15 0.00024 0.00027 -0.00058
Br16 0.00020 -0.00032 0.00022
Br17 0.00003 0.00048 -0.00007
Br18 -0.00035 0.00053 -0.00010
Br19 0.00281 -0.00259 -0.00304
Br20 -0.00076 -0.00129 -0.00338
Br21 -0.00042 0.00004 -0.00001
Br22 0.01454 0.01527 0.01262
Br23 -0.00021 0.00056 0.00000
Br24 -0.00005 -0.00037 -0.00002
Br25 -0.00060 0.00071 0.00017
Br26 0.00045 0.00132 -0.00010
Br27 -0.00093 0.00036 -0.00004
Br28 0.00023 -0.00029 -0.00022
Br29 0.00741 -0.00223 0.00143
Br30 -0.00217 0.00098 0.00487
Br31 -0.00049 -0.00051 0.00027
Br32 -0.00056 0.00011 -0.00024
Ag1 0.00028 -0.00040 0.00015
Ag2 0.00218 -0.00226 0.00008
Ag3 -0.00029 0.00041 0.00027
Ag4 0.00151 0.00287 -0.00063

O2 moved by -0.00152 -0.01492 0.00000; energy -152895.004421
O1 0.00042 -0.00062 0.00089
O2 0.24477 0.34294 -0.07641
O3 0.00008 0.00028 -0.00024
O4 -0.00054 -0.00163 0.00009
Al1 -0.11408 -0.14224 -0.00454
Al2 -0.08555 -0.12344 0.08144
Al3 0.00104 -0.00059 0.00090
Al4 -0.00056 0.00329 -0.00032
Cr1 -0.01468 -0.04021 -0.00924
Cr2 0.00032 0.00042 -0.00028
Cr3 -0.00031 0.00286 -0.00040
Cr4 0.00148 -0.00170 -0.00145
Ga1 0.00110 0.00159 -0.00056
Ga2 -0.00116 0.00048 0.00044
Ga3 0.00026 0.00023 -0.00211
Ga4 0.00044 -0.00110 -0.00008
Br1 -0.00017 0.00024 -0.00001
Br2 0.00207 -0.00812 0.00937
Br3 -0.00065 -0.00061 -0.00017
Br4 0.00033 -0.00058 0.00004
Br5 -0.00020 0.00036 0.00003
Br6 -0.00005 -0.00107 0.00041
Br7 -0.00047 0.00284 -0.00218
Br8 0.00078 -0.00054 -0.00028
Br9 -0.00388 -0.01399 -0.00451
Br10 -0.00462 -0.00578 0.02058
Br11 -0.00080 0.00071 0.00030
Br12 0.00073 -0.00016 0.00093
Br13 0.00062 -0.00155 0.00013
Br14 0.00106 -0.00058 0.00011
Br15 -0.00010 -0.00042 0.00040
Br16 -0.00022 0.00001 -0.00004
Br17 -0.00047 0.00020 -0.00027
Br18 0.00057 -0.00044 -0.00011
Br19 -0.00350 0.00316 0.00354
Br20 0.00067 0.00120 0.00335
Br21 0.00016 -0.00037 0.00016
Br22 -0.01470 -0.01542 -0.01282
Br23 0.00031 0.00015 0.00026
Br24 -0.00004 0.00036 0.00025
Br25 -0.00011 -0.00055 -0.00002
Br26 -0.00075 -0.00116 0.00021
Br27 -0.00001 -0.00024 -0.00058
Br28 0.00002 0.00030 -0.00033
Br29 -0.00719 0.00266 -0.00141
Br30 0.00244 -0.00107 -0.00560
Br31 0.00002 0.00023 -0.00025
Br32 -0.00028 -0.00012 0.00026
Ag1 -0.00028 0.00012 -0.00045
Ag2 -0.00232 0.00267 -0.00099
Ag3 -0.00052 -0.00002 0.00087
Ag4 -0.00148 -0.00303 0.00067

O2 moved by 0.00050 0.00502 0.01413; energy -152895.005691
O1 0.00027 -0.00095 0.00247
O2 -0.03335 -0.04977 -0.18943
O3 0.00095 -0.00062 0.00276
O4 0.00001 0.00008 -0.00147
Al1 0.03357 0.03999 0.02867
Al2 -0.01857 -0.01538 0.04865
Al3 -0.00007 -0.00169 -0.00251
Al4 -0.00087 0.00003 0.00159
Cr1 0.01197 0.02016 0.08584
Cr2 0.00115 -0.00090 -0.00091
Cr3 -0.00051 -0.00048 0.00102
Cr4 -0.00325 0.00252 -0.00226
Ga1 0.00040 -0.00061 0.00162
Ga2 0.00024 0.00105 -0.00305
Ga3 0.00018 0.00053 -0.00198
Ga4 -0.00118 0.00019 -0.00371
Br1 -0.00050 -0.00036 0.00127
Br2 0.00127 -0.00867 0.00139
Br3 0.00003 0.00048 -0.00018
Br4 -0.00018 -0.00007 0.00017
Br5 0.00034 -0.00079 0.00160
Br6 0.00045 0.00014 -0.00052
Br7 0.00467 -0.00010 0.01061
Br8 -0.00034 -0.00017 0.00096
Br9 0.00208 0.01234 0.00028
Br10 -0.00472 -0.00853 0.00370
Br11 0.00103 -0.00053 0.00061
Br12 0.00071 -0.00009 0.00073
Br13 0.00004 0.00055 -0.00039
Br14 0.00020 0.00005 -0.00020
Br15 0.00000 -0.00029 0.00068
Br16 0.00014 0.00010 0.00053
Br17 0.00029 0.00053 0.00117
Br18 -0.00030 0.00037 -0.00046
Br19 -0.01088 -0.00417 0.00475
Br20 0.00387 -0.00212 0.00161
Br21 0.00001 -0.00041 0.00077
Br22 0.00821 0.00945 -0.00067
Br23 -0.00009 0.00046 0.00000
Br24 -0.00021 0.00037 0.00099
Br25 0.00004 -0.00015 -0.00075
Br26 0.00016 0.00065 -0.00055
Br27 -0.00081 0.00030 0.00003
Br28 -0.00008 0.00090 0.00045
Br29 0.00765 0.00072 -0.00282
Br30 -0.00452 0.00448 0.00306
Br31 0.00015 0.00005 0.00102
Br32 -0.00011 -0.00022 0.00038
Ag1 -0.00032 0.00016 -0.00102
Ag2 0.00176 -0.00125 0.00058
Ag3 -0.00005 -0.00007 -0.00080
Ag4 -0.00095 0.00173 0.00372

O2 moved by -0.00050 -0.00502 -0.01413; energy -152895.005618
O1 0.00069 -0.00010 -0.00144
O2 0.03675 0.05276 0.20205
O3 -0.00115 -0.00012 -0.00290
O4 0.00001 -0.00039 0.00096
Al1 -0.03434 -0.04071 -0.03093
Al2 0.01798 0.01404 -0.05108
Al3 0.00168 0.00204 0.00304
Al4 -0.00060 0.00111 -0.00187
Cr1 -0.01483 -0.02284 -0.09410
Cr2 0.00005 -0.00030 0.00081
Cr3 -0.00012 0.00139 -0.00043
Cr4 0.00402 -0.00228 0.00119
Ga1 0.00096 0.00064 -0.00202
Ga2 -0.00061 -0.00047 0.00322
Ga3 0.00067 -0.00079 0.00108
Ga4 0.00074 -0.00038 0.00384
Br1 -0.00005 0.00035 -0.00096
Br2 -0.00090 0.00919 -0.00117
Br3 -0.00093 -0.00020 0.00020
Br4 0.00014 -0.00058 -0.00002
Br5 -0.00028 0.00055 -0.00128
Br6 0.00014 -0.00061 0.00080
Br7 -0.00482 0.00025 -0.01061
Br8 0.00076 -0.00035 -0.00094
Br9 -0.00282 -0.01228 0.00017
Br10 0.00521 0.00898 -0.00392
Br11 -0.00140 0.00097 -0.00046
Br12 0.00037 0.00060 -0.00020
Br13 0.00057 -0.00094 0.00036
Br14 0.00065 -0.00004 0.00027
Br15 0.00014 0.00014 -0.00087
Br16 -0.00017 -0.00042 -0.00036
Br17 -0.00073 0.00015 -0.00152
Br18 0.00053 -0.00028 0.00025
Br19 0.01006 0.00468 -0.00422
Br20 -0.00407 0.00212 -0.00162
Br21 -0.00027 0.00008 -0.00063
Br22 -0.00805 -0.00931 0.00084
Br23 0.00020 0.00025 0.00025
Br24 0.00013 -0.00038 -0.00077
Br25 -0.00075 0.00031 0.00091
Br26 -0.00045 -0.00048 0.00068
Br27 -0.00013 -0.00017 -0.00066
Br28 0.00033 -0.00091 -0.00101
Br29 -0.00747 -0.00025 0.00280
Br30 0.00490 -0.00471 -0.00381
Br31 -0.00063 -0.00034 -0.00100
Br32 -0.00074 0.00021 -0.00036
Ag1 0.00032 -0.00044 0.00074
Ag2 -0.00193 0.00169 -0.00150
Ag3 -0.00075 0.00046 0.00194
Ag4 0.00098 -0.00189 -0.00374

O3 moved by 0.01500 0.00003 0.00003; energy -152895.005350
O1 0.00084 0.00004 0.00032
O2 0.00079 0.00020 0.00149
O3 -0.24207 -0.20740 0.03256
O4 -0.00010 -0.00011 -0.00049
Al1 -0.00131 -0.00003 -0.00080
Al2 0.00025 0.00002 -0.00149
Al3 0.11922 0.10920 0.00703
Al4 -0.00015 0.00025 0.00047
Cr1 -0.00099 -0.00052 -0.00226
Cr2 0.00004 -0.00178 0.00052
Cr3 0.00008 0.00001 0.00059
Cr4 0.03475 0.01315 0.01375
Ga1 0.00059 0.00053 -0.00014
Ga2 0.05879 0.05794 -0.04785
Ga3 -0.00010 -0.00091 0.00027
Ga4 -0.00062 -0.00092 -0.00010
Br1 0.00718 0.01326 0.00981
Br2 0.00015 0.00021 0.00024
Br3 -0.00020 -0.00025 -0.00006
Br4 -0.00017 -0.00024 -0.00004
Br5 0.00004 0.00018 0.00029
Br6 0.00021 -0.00026 -0.00002
Br7 0.00363 -0.00030 0.00876
Br8 0.00959 0.00188 -0.01024
Br9 -0.00024 -0.00030 0.00021
Br10 0.00011 0.00023 0.00002
Br11 -0.00048 -0.00357 -0.00735
Br12 0.00064 0.00006 0.00014
Br13 -0.00008 -0.00002 -0.00015
Br14 -0.00006 0.00033 0.00031
Br15 0.00044 0.00065 -0.00034
Br16 0.01514 0.00388 0.00327
Br17 0.00014 0.00083 -0.00028
Br18 -0.00003 -0.00002 0.00018
Br19 -0.00066 0.00034 0.00066
Br20 -0.00147 -0.00029 0.00329
Br21 -0.00340 -0.00064 0.00038
Br22 0.00003 -0.00016 0.00026
Br23 0.00003 0.00046 -0.00004
Br24 0.00005 0.00022 0.00020
Br25 -0.00041 0.00017 0.00002
Br26 -0.00006 0.00031 -0.00023
Br27 -0.00056 0.00017 -0.00034
Br28 -0.00180 0.00457 0.00088
Br29 0.00045 0.00012 0.00012
Br30 0.00078 -0.00053 -0.00004
Br31 -0.00067 0.00614 -0.01359
Br32 -0.00033 0.00046 -0.00012
Ag1 0.00124 0.00266 -0.00041
Ag2 0.00023 0.00028 -0.00051
Ag3 0.00054 -0.00043 0.00082
Ag4 0.00000 -0.00009 -0.00001

O3 moved by -0.01500 -0.00003 -0.00003; energy -152895.005330
O1 0.00013 -0.00108 0.00073
O2 0.00056 0.00057 -0.00087
O3 0.24640 0.21215 -0.02955
O4 0.00012 -0.00020 -0.00003
Al1 0.00008 -0.00089 -0.00035
Al2 -0.00053 -0.00072 -0.00019
Al3 -0.12295 -0.11762 -0.00699
Al4 -0.00132 0.00088 -0.00073
Cr1 0.00015 -0.00041 0.00364
Cr2 0.00117 0.00058 -0.00064
Cr3 -0.00070 0.00090 0.00002
Cr4 -0.03427 -0.01285 -0.01506
Ga1 0.00076 -0.00051 -0.00024
Ga2 -0.05823 -0.05413 0.04537
Ga3 0.00095 0.00064 -0.00119
Ga4 0.00019 0.00073 0.00021
Br1 -0.00764 -0.01297 -0.00931
Br2 0.00022 0.00026 0.00005
Br3 -0.00069 0.00053 0.00007
Br4 0.00013 -0.00042 0.00018
Br5 0.00003 -0.00042 0.00004
Br6 0.00038 -0.00021 0.00029
Br7 -0.00355 0.00041 -0.00825
Br8 -0.00905 -0.00241 0.01007
Br9 -0.00049 0.00028 0.00026
Br10 0.00032 0.00009 -0.00027
Br11 0.00013 0.00405 0.00756
Br12 0.00045 0.00044 0.00041
Br13 0.00068 -0.00037 0.00011
Br14 0.00090 -0.00032 -0.00024
Br15 -0.00030 -0.00079 0.00015
Br16 -0.01555 -0.00431 -0.00322
Br17 -0.00058 -0.00015 -0.00007
Br18 0.00025 0.00012 -0.00039
Br19 -0.00011 0.00018 -0.00010
Br20 0.00132 0.00021 -0.00340
Br21 0.00317 0.00026 -0.00020
Br22 0.00026 0.00044 -0.00015
Br23 0.00007 0.00025 0.00029
Br24 -0.00014 -0.00023 0.00003
Br25 -0.00029 -0.00001 0.00014
Br26 -0.00024 -0.00015 0.00035
Br27 -0.00038 -0.00004 -0.00029
Br28 0.00210 -0.00454 -0.00141
Br29 -0.00021 0.00039 -0.00010
Br30 -0.00054 0.00042 -0.00063
Br31 0.00027 -0.00651 0.01369
Br32 -0.00051 -0.00046 0.00014
Ag1 -0.00126 -0.00298 0.00011
Ag2 -0.00040 0.00015 -0.00041
Ag3 -0.00134 0.00081 0.00032
Ag4 0.00004 -0.00007 0.00003

O3 moved by 0.00152 0.01492 0.00000; energy -152895.004607
O1 0.00112 0.00103 0.00019
O2 0.00051 -0.00028 0.00039
O3 -0.22996 -0.31935 0.05151
O4 0.00004 -0.00011 -0.00073
Al1 -0.00089 0.00040 -0.00114
Al2 0.00076 -0.00052 -0.00117
Al3 0.11768 0.14602 0.00730
Al4 -0.00054 0.00025 0.00161
Cr1 -0.00156 0.00144 0.00177
Cr2 0.00063 -0.00305 0.00063
Cr3 -0.00002 -0.00061 0.00059
Cr4 0.01590 0.04118 0.01610
Ga1 -0.00008 0.00113 -0.00002
Ga2 0.06609 0.09242 -0.06762
Ga3 0.00022 -0.00290 -0.00025
Ga4 -0.00064 -0.00177 0.00039
Br1 0.01412 0.01559 0.01394
Br2 -0.00008 0.00047 0.00003
Br3 -0.00038 -0.00029 -0.00019
Br4 -0.00029 -0.00011 -0.00007
Br5 -0.00045 0.00040 0.00019
Br6 0.00056 -0.00010 0.00021
Br7 -0.00066 -0.00124 -0.00337
Br8 0.00373 -0.00195 -0.00362
Br9 -0.00024 -0.00039 0.00023
Br10 -0.00005 -0.00022 0.00008
Br11 -0.00260 0.00139 0.00567
Br12 0.00031 0.00085 0.00046
Br13 0.00017 -0.00008 -0.00030
Br14 -0.00011 0.00037 0.00036
Br15 0.00067 0.00121 -0.00032
Br16 0.00743 -0.00266 0.00167
Br17 0.00016 0.00123 -0.00042
Br18 0.00037 -0.00045 0.00006
Br19 -0.00094 0.00057 0.00074
Br20 0.00040 -0.00290 0.00253
Br21 -0.00245 0.00834 -0.00854
Br22 0.00004 -0.00014 0.00017
Br23 -0.00030 0.00061 0.00013
Br24 0.00013 0.00078 0.00030
Br25 -0.00053 0.00058 -0.00070
Br26 0.00005 0.00043 -0.00042
Br27 -0.00114 0.00067 -0.00039
Br28 0.00350 0.01388 0.00452
Br29 0.00035 0.00007 0.00013
Br30 0.00074 -0.00056 -0.00058
Br31 0.00491 0.00645 -0.02182
Br32 -0.00071 0.00126 -0.00010
Ag1 0.00175 0.00287 -0.00091
Ag2 0.00006 0.00046 -0.00074
Ag3 0.00190 -0.00229 0.00110
Ag4 0.00033 -0.00037 0.00035

O3 moved by -0.00152 -0.01492 0.00000; energy -152895.004588
O1 -0.00015 -0.00208 0.00087
O2 0.00084 0.00104 0.00021
O3 0.23615 0.32406 -0.04574
O4 -0.00002 -0.00021 0.00020
Al1 -0.00032 -0.00132 0.00000
Al2 -0.00105 -0.00019 -0.00048
Al3 -0.12760 -0.15548 -0.00753
Al4 -0.00093 0.00089 -0.00188
Cr1 0.00071 -0.00234 -0.00035
Cr2 0.00057 0.00185 -0.00074
Cr3 -0.00061 0.00153 0.00002
Cr4 -0.01512 -0.04111 -0.01730
Ga1 0.00144 -0.00110 -0.00036
Ga2 -0.06146 -0.08756 0.06233
Ga3 0.00061 0.00264 -0.00066
Ga4 0.00022 0.00157 -0.00029
Br1 -0.01419 -0.01512 -0.01323
Br2 0.00045 0.00001 0.00026
Br3 -0.00052 0.00057 0.00020
Br4 0.00026 -0.00054 0.00021
Br5 0.00052 -0.00063 0.00013
Br6 0.00003 -0.00036 0.00006
Br7 0.00059 0.00142 0.00362
Br8 -0.00336 0.00141 0.00367
Br9 -0.00049 0.00037 0.00023
Br10 0.00047 0.00053 -0.00034
Br11 0.00221 -0.00098 -0.00545
Br12 0.00079 -0.00036 0.00008
Br13 0.00044 -0.00031 0.00027
Br14 0.00095 -0.00036 -0.00029
Br15 -0.00053 -0.00135 0.00013
Br16 -0.00743 0.00242 -0.00148
Br17 -0.00060 -0.00054 0.00008
Br18 -0.00014 0.00054 -0.00027
Br19 0.00018 -0.00005 -0.00019
Br20 -0.00055 0.00280 -0.00268
Br21 0.00213 -0.00854 0.00848
Br22 0.00025 0.00042 -0.00008
Br23 0.00040 0.00011 0.00013
Br24 -0.00023 -0.00079 -0.00007
Br25 -0.00017 -0.00042 0.00085
Br26 -0.00035 -0.00027 0.00054
Br27 0.00020 -0.00054 -0.00024
Br28 -0.00331 -0.01414 -0.00521
Br29 -0.00011 0.00044 -0.00011
Br30 -0.00051 0.00046 -0.00010
Br31 -0.00554 -0.00683 0.02221
Br32 -0.00013 -0.00128 0.00013
Ag1 -0.00175 -0.00314 0.00060
Ag2 -0.00024 -0.00003 -0.00018
Ag3 -0.00274 0.00270 0.00003
Ag4 -0.00028 0.00021 -0.00033

O3 moved by 0.00050 0.00502 0.01413; energy -152895.005519
O1 0.00047 -0.00031 -0.00072
O2 0.00179 0.00023 0.00312
O3 -0.04992 -0.06675 -0.21108
O4 -0.00019 -0.00055 0.00167
Al1 -0.00154 -0.00236 -0.00339
Al2 0.00017 0.00040 -0.00399
Al3 0.03904 0.04543 0.03155
Al4 -0.00093 0.00118 -0.00170
Cr1 -0.00407 0.00191 -0.00104
Cr2 0.00045 -0.00148 0.00072
Cr3 0.00022 0.00018 -0.00051
Cr4 0.01830 0.02679 0.11030
Ga1 -0.00019 0.00016 -0.00391
Ga2 -0.01354 -0.01033 0.04196
Ga3 0.00035 -0.00061 0.00135
Ga4 -0.00051 -0.00073 0.00193
Br1 0.00703 0.00844 -0.00095
Br2 0.00030 -0.00001 0.00089
Br3 -0.00071 0.00053 0.00093
Br4 -0.00017 -0.00023 -0.00006
Br5 -0.00040 0.00023 -0.00019
Br6 0.00081 -0.00004 0.00145
Br7 0.00422 -0.00212 0.00176
Br8 -0.00934 -0.00394 0.00432
Br9 -0.00057 0.00095 0.00101
Br10 0.00064 0.00037 0.00086
Br11 -0.00506 0.00497 0.00362
Br12 0.00092 0.00006 -0.00055
Br13 0.00059 -0.00042 0.00042
Br14 0.00010 0.00023 0.00036
Br15 0.00032 0.00048 -0.00081
Br16 0.00806 0.00048 -0.00254
Br17 -0.00007 0.00069 -0.00086
Br18 0.00040 -0.00055 0.00121
Br19 -0.00094 0.00037 0.00143
Br20 0.00488 -0.00016 0.01100
Br21 0.00108 -0.00830 0.00149
Br22 -0.00009 -0.00026 0.00108
Br23 -0.00012 0.00062 0.00021
Br24 0.00045 0.00031 -0.00010
Br25 -0.00019 -0.00032 0.00064
Br26 -0.00025 -0.00012 0.00075
Br27 -0.00070 0.00009 -0.00056
Br28 0.00257 0.01262 -0.00006
Br29 0.00027 0.00052 0.00046
Br30 0.00138 -0.00083 0.00024
Br31 -0.00532 -0.00919 0.00403
Br32 -0.00066 0.00067 -0.00034
Ag1 -0.00080 0.00175 0.00363
Ag2 0.00024 -0.00006 -0.00178
Ag3 0.00151 -0.00128 0.00166
Ag4 -0.00030 0.00025 -0.00091

O3 moved by -0.00050 -0.00502 -0.01413; energy -152895.005590
O1 0.00050 -0.00073 0.00176
O2 -0.00042 0.00053 -0.00247
O3 0.04735 0.06339 0.19801
O4 0.00021 0.00024 -0.00218
Al1 0.00030 0.00142 0.00222
Al2 -0.00046 -0.00108 0.00229
Al3 -0.03797 -0.04533 -0.02975
Al4 -0.00055 -0.00005 0.00142
Cr1 0.00314 -0.00276 0.00244
Cr2 0.00075 0.00028 -0.00082
Cr3 -0.00085 0.00072 0.00111
Cr4 -0.01531 -0.02443 -0.10070
Ga1 0.00156 -0.00016 0.00350
Ga2 0.01360 0.01172 -0.04128
Ga3 0.00049 0.00036 -0.00224
Ga4 0.00008 0.00052 -0.00180
Br1 -0.00745 -0.00832 0.00121
Br2 0.00007 0.00048 -0.00058
Br3 -0.00020 -0.00024 -0.00090
Br4 0.00013 -0.00042 0.00021
Br5 0.00046 -0.00046 0.00051
Br6 -0.00022 -0.00042 -0.00116
Br7 -0.00417 0.00220 -0.00153
Br8 0.00981 0.00341 -0.00429
Br9 -0.00016 -0.00095 -0.00054
Br10 -0.00020 -0.00006 -0.00111
Br11 0.00456 -0.00442 -0.00339
Br12 0.00017 0.00044 0.00109
Br13 0.00002 0.00002 -0.00045
Br14 0.00074 -0.00022 -0.00029
Br15 -0.00018 -0.00063 0.00062
Br16 -0.00801 -0.00075 0.00277
Br17 -0.00037 -0.00001 0.00051
Br18 -0.00018 0.00065 -0.00142
Br19 0.00017 0.00015 -0.00087
Br20 -0.00489 0.00009 -0.01076
Br21 -0.00135 0.00794 -0.00129
Br22 0.00038 0.00053 -0.00097
Br23 0.00022 0.00009 0.00004
Br24 -0.00054 -0.00032 0.00032
Br25 -0.00051 0.00048 -0.00048
Br26 -0.00005 0.00028 -0.00063
Br27 -0.00025 0.00003 -0.00007
Br28 -0.00232 -0.01269 -0.00047
Br29 -0.00003 -0.00001 -0.00043
Br30 -0.00111 0.00070 -0.00091
Br31 0.00477 0.00874 -0.00401
Br32 -0.00018 -0.00068 0.00036
Ag1 0.00080 -0.00202 -0.00388
Ag2 -0.00041 0.00048 0.00086
Ag3 -0.00231 0.00166 -0.00051
Ag4 0.00034 -0.00040 0.00092

O4 moved by 0.01500 0.00003 0.00003; energy -152895.005333
O1 0.00055 -0.00078 0.00170
O2 0.00098 0.00090 0.00011
O3 -0.00021 -0.00034 -0.00028
O4 -0.24597 -0.21369 0.02778
Al1 -0.00111 -0.00116 0.00013
Al2 -0.00047 -0.00115 -0.00100
Al3 0.00138 -0.00014 0.00086
Al4 0.12298 0.11906 0.00784
Cr1 -0.00104 -0.00163 0.00131
Cr2 -0.00004 -0.00061 -0.00308
Cr3 0.03415 0.01304 0.01441
Cr4 0.00075 -0.00031 -0.00023
Ga1 0.05845 0.05508 -0.04488
Ga2 -0.00028 0.00083 0.00009
Ga3 -0.00026 0.00037 -0.00063
Ga4 0.00023 0.00028 -0.00057
Br1 -0.00036 -0.00003 0.00002
Br2 0.00019 0.00051 0.00027
Br3 0.00890 0.00238 -0.01006
Br4 0.00366 -0.00079 0.00864
Br5 -0.00001 -0.00016 0.00026
Br6 0.00750 0.01263 0.00965
Br7 -0.00017 0.00017 0.00004
Br8 0.00046 -0.00066 -0.00006
Br9 -0.00020 -0.00024 0.00011
Br10 0.00060 0.00084 -0.00031
Br11 -0.00066 0.00055 0.00036
Br12 0.00067 0.00001 0.00033
Br13 0.01586 0.00406 0.00333
Br14 0.00011 -0.00373 -0.00758
Br15 -0.00004 -0.00002 0.00006
Br16 -0.00039 0.00001 -0.00004
Br17 -0.00033 0.00006 0.00004
Br18 -0.00320 -0.00039 0.00019
Br19 -0.00032 0.00051 0.00038
Br20 -0.00007 0.00006 -0.00021
Br21 -0.00027 -0.00024 0.00038
Br22 0.00050 0.00058 -0.00009
Br23 -0.00137 0.00009 0.00348
Br24 -0.00033 0.00007 0.00043
Br25 -0.00232 0.00455 0.00124
Br26 -0.00079 0.00655 -0.01330
Br27 0.00019 -0.00042 -0.00003
Br28 0.00006 0.00008 -0.00034
Br29 0.00017 0.00076 -0.00015
Br30 0.00005 0.00005 -0.00036
Br31 -0.00014 0.00008 -0.00028
Br32 -0.00008 -0.00016 0.00011
Ag1 0.00030 -0.00006 -0.00022
Ag2 0.00121 0.00301 -0.00069
Ag3 -0.00042 0.00020 0.00056
Ag4 0.00093 -0.00069 0.00026

O4 moved by -0.01500 -0.00003 -0.00003; energy -152895.005355
O1 0.00042 -0.00027 -0.00066
O2 0.00038 -0.00014 0.00050
O3 0.00002 -0.00042 0.00017
O4 0.24151 0.20789 -0.03141
Al1 -0.00012 0.00024 -0.00128
Al2 0.00020 0.00044 -0.00068
Al3 0.00021 0.00047 -0.00035
Al4 -0.11920 -0.10918 -0.00758
Cr1 0.00017 0.00073 0.00010
Cr2 0.00122 -0.00056 0.00300
Cr3 -0.03456 -0.01215 -0.01357
Cr4 -0.00004 0.00060 -0.00084
Ga1 -0.05800 -0.05828 0.04706
Ga2 -0.00009 -0.00024 0.00004
Ga3 0.00110 -0.00064 -0.00029
Ga4 -0.00066 -0.00048 0.00068
Br1 -0.00019 0.00001 0.00031
Br2 0.00018 -0.00003 0.00003
Br3 -0.00992 -0.00209 0.01027
Br4 -0.00382 0.00019 -0.00870
Br5 0.00007 -0.00008 0.00007
Br6 -0.00699 -0.01339 -0.00956
Br7 0.00014 -0.00001 0.00027
Br8 -0.00004 0.00014 0.00008
Br9 -0.00053 0.00023 0.00035
Br10 -0.00017 -0.00053 0.00006
Br11 0.00031 -0.00013 -0.00021
Br12 0.00042 0.00050 0.00021
Br13 -0.01486 -0.00434 -0.00324
Br14 0.00073 0.00368 0.00759
Br15 0.00019 -0.00013 -0.00024
Br16 0.00037 -0.00033 0.00022
Br17 -0.00012 0.00062 -0.00038
Br18 0.00339 0.00053 -0.00044
Br19 -0.00045 0.00001 0.00018
Br20 -0.00005 -0.00014 0.00013
Br21 0.00001 -0.00009 -0.00023
Br22 -0.00021 -0.00031 0.00020
Br23 0.00151 0.00063 -0.00320
Br24 0.00024 -0.00008 -0.00020
Br25 0.00157 -0.00442 -0.00111
Br26 0.00041 -0.00630 0.01334
Br27 -0.00114 0.00054 -0.00060
Br28 0.00018 -0.00008 -0.00022
Br29 0.00007 -0.00025 0.00017
Br30 0.00019 -0.00017 -0.00032
Br31 -0.00033 -0.00036 0.00031
Br32 -0.00077 0.00015 -0.00009
Ag1 -0.00030 -0.00021 -0.00008
Ag2 -0.00136 -0.00253 -0.00022
Ag3 -0.00039 0.00018 0.00058
Ag4 -0.00089 0.00053 -0.00024

O4 moved by 0.00152 0.01492 0.00000; energy -152895.004554
O1 0.00026 -0.00127 0.00061
O2 0.00118 0.00186 0.00001
O3 -0.00006 -0.00033 -0.00052
O4 -0.23717 -0.32793 0.04582
Al1 -0.00073 -0.00317 -0.00039
Al2 -0.00043 -0.00199 -0.00057
Al3 0.00100 -0.00015 0.00200
Al4 0.12845 0.15775 0.00843
Cr1 -0.00046 -0.00293 0.00143
Cr2 -0.00058 0.00128 0.00105
Cr3 0.01484 0.04135 0.01605
Cr4 0.00065 -0.00095 -0.00023
Ga1 0.06252 0.08970 -0.06262
Ga2 -0.00097 0.00144 0.00026
Ga3 0.00016 0.00081 -0.00104
Ga4 0.00083 -0.00027 -0.00030
Br1 -0.00001 0.00011 0.00021
Br2 -0.00029 0.00073 0.00021
Br3 0.00334 -0.00145 -0.00381
Br4 -0.00072 -0.00168 -0.00341
Br5 -0.00028 0.00011 0.00005
Br6 0.01417 0.01497 0.01383
Br7 -0.00030 0.00029 0.00001
Br8 0.00030 -0.00071 -0.00021
Br9 -0.00059 0.00060 0.00039
Br10 0.00083 0.00139 -0.00026
Br11 -0.00072 0.00060 0.00042
Br12 0.00068 -0.00011 0.00031
Br13 0.00776 -0.00276 0.00159
Br14 -0.00189 0.00101 0.00549
Br15 -0.00020 -0.00046 0.00016
Br16 -0.00016 -0.00004 -0.00020
Br17 -0.00033 0.00007 -0.00005
Br18 -0.00210 0.00851 -0.00844
Br19 -0.00024 0.00112 0.00047
Br20 -0.00042 0.00022 -0.00004
Br21 0.00013 -0.00066 0.00024
Br22 0.00049 0.00098 -0.00026
Br23 0.00048 -0.00253 0.00265
Br24 -0.00064 0.00027 0.00043
Br25 0.00299 0.01403 0.00508
Br26 0.00510 0.00729 -0.02218
Br27 0.00017 -0.00046 -0.00058
Br28 -0.00005 0.00048 -0.00104
Br29 -0.00020 0.00160 -0.00014
Br30 -0.00053 0.00055 -0.00040
Br31 -0.00002 0.00021 -0.00048
Br32 -0.00018 -0.00022 0.00012
Ag1 0.00014 0.00011 -0.00044
Ag2 0.00159 0.00325 -0.00124
Ag3 -0.00009 -0.00008 0.00092
Ag4 0.00230 -0.00257 0.00055

O4 moved by -0.00152 -0.01492 0.00000; energy -152895.004588
O1 0.00072 0.00022 0.00046
O2 0.00018 -0.00109 0.00060
O3 -0.00013 -0.00042 0.00041
O4 0.23085 0.32227 -0.05243
Al1 -0.00048 0.00225 -0.00076
Al2 0.00014 0.00129 -0.00109
Al3 0.00060 0.00048 -0.00149
Al4 -0.11834 -0.14669 -0.00786
Cr1 -0.00040 0.00203 -0.00002
Cr2 0.00175 -0.00247 -0.00119
Cr3 -0.01553 -0.04023 -0.01527
Cr4 0.00005 0.00124 -0.00084
Ga1 -0.06630 -0.09416 0.06773
Ga2 0.00059 -0.00085 -0.00014
Ga3 0.00067 -0.00107 0.00012
Ga4 -0.00124 0.00007 0.00039
Br1 -0.00053 -0.00013 0.00011
Br2 0.00065 -0.00026 0.00009
Br3 -0.00419 0.00176 0.00380
Br4 0.00072 0.00101 0.00361
Br5 0.00034 -0.00035 0.00027
Br6 -0.01406 -0.01594 -0.01396
Br7 0.00026 -0.00013 0.00030
Br8 0.00012 0.00019 0.00023
Br9 -0.00015 -0.00060 0.00008
Br10 -0.00040 -0.00108 0.00001
Br11 0.00037 -0.00018 -0.00026
Br12 0.00041 0.00061 0.00024
Br13 -0.00718 0.00229 -0.00164
Br14 0.00277 -0.00098 -0.00548
Br15 0.00035 0.00031 -0.00035
Br16 0.00013 -0.00027 0.00037
Br17 -0.00012 0.00061 -0.00028
Br18 0.00239 -0.00855 0.00843
Br19 -0.00053 -0.00060 0.00008
Br20 0.00030 -0.00029 -0.00005
Br21 -0.00039 0.00034 -0.00010
Br22 -0.00020 -0.00071 0.00036
Br23 -0.00034 0.00326 -0.00233
Br24 0.00054 -0.00028 -0.00019
Br25 -0.00363 -0.01361 -0.00480
Br26 -0.00524 -0.00701 0.02191
Br27 -0.00110 0.00057 -0.00004
Br28 0.00030 -0.00047 0.00049
Br29 0.00044 -0.00108 0.00016
Br30 0.00077 -0.00066 -0.00027
Br31 -0.00045 -0.00049 0.00051
Br32 -0.00066 0.00021 -0.00010
Ag1 -0.00014 -0.00038 0.00014
Ag2 -0.00176 -0.00283 0.00035
Ag3 -0.00072 0.00046 0.00021
Ag4 -0.00223 0.00240 -0.00052

O4 moved by 0.00050 0.00502 0.01413; energy -152895.005605
O1 0.00162 -0.00074 0.00338
O2 0.00065 0.00057 -0.00088
O3 -0.00030 -0.00078 0.00186
O4 -0.04923 -0.06459 -0.19491
Al1 -0.00069 -0.00093 0.00115
Al2 -0.00045 -0.00092 0.00092
Al3 0.00062 0.00077 -0.00125
Al4 0.03904 0.04718 0.02997
Cr1 -0.00062 -0.00135 0.00140
Cr2 -0.00312 0.00174 -0.00187
Cr3 0.01517 0.02390 0.09832
Cr4 0.00090 -0.00014 -0.00134
Ga1 -0.01233 -0.01086 0.04004
Ga2 -0.00110 0.00051 -0.00360
Ga3 -0.00041 -0.00208 -0.00326
Ga4 0.00023 0.00068 -0.00305
Br1 0.00024 0.00017 0.00145
Br2 -0.00018 0.00060 -0.00015
Br3 -0.00994 -0.00353 0.00419
Br4 0.00417 -0.00249 0.00165
Br5 0.00017 -0.00038 0.00087
Br6 0.00754 0.00831 -0.00057
Br7 -0.00016 0.00019 0.00003
Br8 -0.00003 0.00011 0.00091
Br9 -0.00001 -0.00021 -0.00057
Br10 0.00051 0.00068 -0.00073
Br11 -0.00050 0.00042 0.00042
Br12 0.00031 0.00116 0.00094
Br13 0.00834 0.00045 -0.00269
Br14 -0.00434 0.00463 0.00358
Br15 0.00047 0.00011 0.00106
Br16 0.00027 -0.00037 0.00051
Br17 -0.00044 -0.00002 0.00095
Br18 0.00130 -0.00791 0.00110
Br19 0.00011 0.00055 0.00008
Br20 -0.00023 0.00020 0.00004
Br21 0.00018 -0.00077 0.00140
Br22 0.00029 0.00049 -0.00057
Br23 0.00472 0.00017 0.01084
Br24 -0.00061 0.00009 0.00107
Br25 0.00204 0.01269 0.00039
Br26 -0.00502 -0.00876 0.00372
Br27 0.00076 -0.00070 0.00023
Br28 0.00028 -0.00038 0.00024
Br29 -0.00014 0.00098 -0.00037
Br30 -0.00010 0.00000 -0.00056
Br31 -0.00034 -0.00033 0.00068
Br32 -0.00029 0.00028 0.00040
Ag1 0.00035 -0.00041 -0.00146
Ag2 -0.00087 0.00206 0.00326
Ag3 -0.00072 0.00052 -0.00032
Ag4 0.00189 -0.00154 0.00109

O4 moved by -0.00050 -0.00502 -0.01413; energy -152895.005549
O1 -0.00066 -0.00030 -0.00236
O2 0.00071 0.00020 0.00151
O3 0.00011 0.00002 -0.00199
O4 0.05146 0.06659 0.20728
Al1 -0.00054 0.00000 -0.00232
Al2 0.00017 0.00023 -0.00261
Al3 0.00098 -0.00044 0.00178
Al4 -0.03993 -0.04574 -0.03154
Cr1 -0.00025 0.00046 -0.00001
Cr2 0.00438 -0.00298 0.00177
Cr3 -0.01804 -0.02492 -0.10820
Cr4 -0.00019 0.00043 0.00028
Ga1 0.01331 0.01019 -0.04102
Ga2 0.00072 0.00011 0.00376
Ga3 0.00127 0.00184 0.00237
Ga4 -0.00066 -0.00090 0.00319
Br1 -0.00078 -0.00019 -0.00114
Br2 0.00055 -0.00012 0.00045
Br3 0.00900 0.00382 -0.00419
Br4 -0.00429 0.00192 -0.00143
Br5 -0.00011 0.00015 -0.00055
Br6 -0.00708 -0.00893 0.00090
Br7 0.00013 -0.00003 0.00028
Br8 0.00045 -0.00063 -0.00090
Br9 -0.00073 0.00021 0.00105
Br10 -0.00007 -0.00036 0.00049
Br11 0.00015 0.00000 -0.00026
Br12 0.00078 -0.00067 -0.00040
Br13 -0.00780 -0.00089 0.00259
Br14 0.00533 -0.00474 -0.00360
Br15 -0.00033 -0.00026 -0.00126
Br16 -0.00029 0.00006 -0.00034
Br17 0.00000 0.00071 -0.00131
Br18 -0.00107 0.00804 -0.00138
Br19 -0.00089 -0.00003 0.00048
Br20 0.00011 -0.00028 -0.00012
Br21 -0.00043 0.00043 -0.00126
Br22 -0.00001 -0.00021 0.00068
Br23 -0.00472 0.00053 -0.01090
Br24 0.00052 -0.00010 -0.00084
Br25 -0.00274 -0.01245 -0.00027
Br26 0.00479 0.00908 -0.00360
Br27 -0.00172 0.00084 -0.00086
Br28 -0.00004 0.00039 -0.00080
Br29 0.00038 -0.00047 0.00039
Br30 0.00034 -0.00011 -0.00012
Br31 -0.00014 0.00004 -0.00067
Br32 -0.00056 -0.00029 -0.00038
Ag1 -0.00035 0.00015 0.00117
Ag2 0.00070 -0.00163 -0.00422
Ag3 -0.00008 -0.00014 0.00147
Ag4 -0.00185 0.00139 -0.00108

Al1 moved by 0.01500 0.00003 0.00003; energy -152895.005016
O1 0.00108 -0.00036 0.00019
O2 0.11973 0.10362 -0.00611
O3 -0.00079 -0.00059 -0.00094
O4 -0.00049 -0.00024 -0.00029
Al1 -0.28742 -0.05957 -0.03765
Al2 0.01257 0.01811 -0.01199
Al3 0.00099 0.00107 0.00064
Al4 0.00093 -0.00113 -0.00143
Cr1 0.00490 0.01122 0.02895
Cr2 0.00012 -0.00070 -0.00013
Cr3 0.00176 0.00167 -0.00104
Cr4 0.00146 0.00005 0.00138
Ga1 0.00026 0.00184 0.00197
Ga2 0.00075 -0.00047 0.00033
Ga3 0.00035 -0.00066 -0.00042
Ga4 -0.00256 0.00084 0.00171
Br1 -0.00023 0.00024 0.00027
Br2 0.00272 -0.00243 0.00240
Br3 0.00048 0.00031 -0.00040
Br4 -0.00008 -0.00051 0.00031
Br5 0.00095 -0.00049 -0.00018
Br6 -0.00082 -0.00102 -0.00024
Br7 -0.00091 0.00019 -0.00255
Br8 -0.00018 -0.00017 -0.00037
Br9 0.01632 -0.02538 -0.01597
Br10 0.00891 0.00005 0.00379
Br11 -0.00026 0.00033 -0.00002
Br12 0.00052 0.00038 0.00037
Br13 -0.00062 0.00039 0.00006
Br14 -0.00051 0.00066 -0.00021
Br15 0.00011 0.00011 -0.00017
Br16 0.00000 -0.00031 -0.00001
Br17 -0.00003 0.00024 -0.00042
Br18 -0.00024 -0.00033 -0.00024
Br19 -0.00425 -0.00033 0.00336
Br20 0.00031 0.00017 -0.00182
Br21 -0.00045 0.00005 -0.00011
Br22 -0.00171 -0.00195 -0.00082
Br23 0.00014 0.00030 0.00030
Br24 0.00076 0.00003 -0.00117
Br25 -0.00160 0.00227 0.00077
Br26 -0.00058 -0.00030 0.00031
Br27 -0.00029 0.00002 -0.00034
Br28 0.00019 -0.00023 -0.00042
Br29 0.12738 -0.03373 0.03954
Br30 0.00383 -0.00076 0.00080
Br31 -0.00028 -0.00054 -0.00021
Br32 -0.00039 0.00009 -0.00001
Ag1 -0.00012 -0.00022 -0.00006
Ag2 0.00223 -0.00194 -0.00061
Ag3 -0.00040 0.00017 0.00070
Ag4 -0.00455 -0.01007 -0.00178

Al1 moved by -0.01500 -0.00003 -0.00003; energy -152895.005047
O1 -0.00011 -0.00068 0.00085
O2 -0.12386 -0.11140 0.00648
O3 0.00060 -0.00016 0.00083
O4 0.00050 -0.00008 -0.00023
Al1 0.28371 0.07093 0.03333
Al2 -0.01287 -0.01901 0.01029
Al3 0.00060 -0.00074 -0.00013
Al4 -0.00239 0.00227 0.00116
Cr1 -0.00567 -0.01225 -0.02761
Cr2 0.00108 -0.00050 0.00002
Cr3 -0.00238 -0.00073 0.00162
Cr4 -0.00073 0.00023 -0.00248
Ga1 0.00110 -0.00179 -0.00234
Ga2 -0.00111 0.00106 -0.00020
Ga3 0.00050 0.00041 -0.00050
Ga4 0.00211 -0.00104 -0.00160
Br1 -0.00032 -0.00026 0.00006
Br2 -0.00234 0.00290 -0.00210
Br3 -0.00137 -0.00003 0.00041
Br4 0.00004 -0.00014 -0.00016
Br5 -0.00088 0.00025 0.00050
Br6 0.00138 0.00051 0.00052
Br7 0.00087 -0.00003 0.00284
Br8 0.00058 -0.00034 0.00039
Br9 -0.01666 0.02519 0.01636
Br10 -0.00840 0.00009 -0.00339
Br11 -0.00010 0.00010 0.00018
Br12 0.00057 0.00013 0.00018
Br13 0.00122 -0.00078 -0.00010
Br14 0.00135 -0.00065 0.00028
Br15 0.00003 -0.00025 -0.00002
Br16 -0.00002 -0.00001 0.00019
Br17 -0.00040 0.00044 0.00008
Br18 0.00046 0.00041 0.00003
Br19 0.00350 0.00087 -0.00282
Br20 -0.00046 -0.00023 0.00179
Br21 0.00018 -0.00038 0.00025
Br22 0.00195 0.00217 0.00091
Br23 -0.00003 0.00040 -0.00004
Br24 -0.00085 -0.00004 0.00139
Br25 0.00090 -0.00209 -0.00062
Br26 0.00028 0.00046 -0.00019
Br27 -0.00066 0.00010 -0.00028
Br28 0.00006 0.00024 -0.00013
Br29 -0.11969 0.03122 -0.03659
Br30 -0.00356 0.00065 -0.00144
Br31 -0.00020 0.00026 0.00024
Br32 -0.00045 -0.00010 0.00003
Ag1 0.00012 -0.00006 -0.00023
Ag2 -0.00237 0.00238 -0.00030
Ag3 -0.00041 0.00022 0.00044
Ag4 0.00456 0.00989 0.00179

Al1 moved by 0.00152 0.01492 0.00000; energy -152895.004946
O1 0.00018 -0.00087 0.00120
O2 0.11639 0.14188 -0.00979
O3 0.00026 0.00042 -0.00246
O4 -0.00074 -0.00281 0.00021
Al1 -0.08700 -0.28818 -0.04170
Al2 0.01778 0.01896 -0.01068
Al3 0.00166 -0.00085 0.00176
Al4 -0.00227 0.00516 0.00052
Cr1 0.01105 0.00134 0.03606
Cr2 -0.00008 0.00068 -0.00080
Cr3 -0.00048 0.00480 -0.00152
Cr4 0.00161 -0.00127 0.00210
Ga1 0.00216 0.00272 -0.00019
Ga2 -0.00289 0.00088 0.00264
Ga3 -0.00008 0.00072 -0.00174
Ga4 0.00137 -0.00067 -0.00093
Br1 0.00009 0.00014 -0.00106
Br2 0.00047 -0.00322 0.00275
Br3 -0.00065 -0.00096 -0.00029
Br4 0.00087 -0.00089 0.00020
Br5 -0.00064 0.00002 0.00073
Br6 -0.00002 -0.00243 0.00038
Br7 -0.00103 0.00059 -0.00333
Br8 0.00179 -0.00092 -0.00083
Br9 -0.02344 0.08737 0.05747
Br10 0.00261 0.01564 -0.01693
Br11 -0.00106 0.00081 -0.00023
Br12 0.00077 -0.00013 0.00057
Br13 0.00151 -0.00271 0.00022
Br14 0.00157 -0.00103 0.00029
Br15 0.00019 -0.00019 0.00016
Br16 -0.00046 0.00009 -0.00025
Br17 -0.00065 0.00009 -0.00007
Br18 0.00162 -0.00055 -0.00067
Br19 -0.00408 0.00040 0.00333
Br20 -0.00141 0.00047 -0.00149
Br21 0.00044 -0.00043 -0.00022
Br22 -0.00122 -0.00131 -0.00211
Br23 0.00061 0.00008 0.00078
Br24 -0.00036 0.00029 0.00062
Br25 0.00047 -0.00166 -0.00054
Br26 -0.00073 -0.00145 0.00025
Br27 -0.00005 -0.00032 -0.00036
Br28 -0.00008 0.00033 -0.00059
Br29 -0.02461 0.01882 -0.00883
Br30 0.00003 -0.00066 -0.00222
Br31 -0.00035 0.00031 -0.00057
Br32 -0.00014 -0.00024 0.00027
Ag1 -0.00015 0.00002 0.00018
Ag2 -0.00736 0.00581 -0.00234
Ag3 -0.00044 0.00018 0.00057
Ag4 -0.00300 0.00472 -0.00054

Al1 moved by -0.00152 -0.01492 0.00000; energy -152895.004929
O1 0.00079 -0.00018 -0.00015
O2 -0.12621 -0.15058 0.01007
O3 -0.00046 -0.00117 0.00233
O4 0.00075 0.00248 -0.00073
Al1 0.09972 0.29243 0.03729
Al2 -0.01836 -0.01975 0.00898
Al3 -0.00006 0.00119 -0.00124
Al4 0.00081 -0.00402 -0.00078
Cr1 -0.01212 -0.00217 -0.03476
Cr2 0.00128 -0.00188 0.00068
Cr3 -0.00013 -0.00385 0.00209
Cr4 -0.00089 0.00157 -0.00315
Ga1 -0.00078 -0.00267 -0.00016
Ga2 0.00253 -0.00029 -0.00250
Ga3 0.00093 -0.00097 0.00082
Ga4 -0.00179 0.00047 0.00103
Br1 -0.00063 -0.00016 0.00138
Br2 -0.00008 0.00370 -0.00245
Br3 -0.00024 0.00123 0.00029
Br4 -0.00091 0.00025 -0.00005
Br5 0.00070 -0.00026 -0.00042
Br6 0.00058 0.00190 -0.00010
Br7 0.00100 -0.00043 0.00363
Br8 -0.00138 0.00040 0.00085
Br9 0.02084 -0.08325 -0.05351
Br10 -0.00222 -0.01555 0.01697
Br11 0.00071 -0.00039 0.00039
Br12 0.00032 0.00064 -0.00002
Br13 -0.00090 0.00231 -0.00026
Br14 -0.00072 0.00104 -0.00021
Br15 -0.00005 0.00004 -0.00034
Br16 0.00043 -0.00041 0.00042
Br17 0.00021 0.00059 -0.00027
Br18 -0.00140 0.00064 0.00045
Br19 0.00332 0.00012 -0.00277
Br20 0.00130 -0.00055 0.00141
Br21 -0.00070 0.00010 0.00036
Br22 0.00148 0.00151 0.00220
Br23 -0.00050 0.00062 -0.00052
Br24 0.00027 -0.00030 -0.00038
Br25 -0.00117 0.00182 0.00069
Br26 0.00043 0.00161 -0.00013
Br27 -0.00089 0.00045 -0.00026
Br28 0.00033 -0.00032 0.00004
Br29 0.02444 -0.01784 0.00875
Br30 0.00024 0.00057 0.00157
Br31 -0.00013 -0.00060 0.00059
Br32 -0.00070 0.00023 -0.00025
Ag1 0.00015 -0.00030 -0.00047
Ag2 0.00717 -0.00536 0.00144
Ag3 -0.00037 0.00021 0.00057
Ag4 0.00307 -0.00487 0.00058

Al1 moved by 0.00050 0.00502 0.01413; energy -152895.005526
O1 0.00097 0.00094 -0.00141
O2 0.04530 0.05309 0.02582
O3 -0.00019 -0.00063 -0.00347
O4 0.00042 -0.00094 0.00157
Al1 -0.06324 -0.13510 -0.18227
Al2 0.00132 -0.00032 -0.01006
Al3 0.00142 0.00122 0.00329
Al4 -0.00245 0.00284 -0.00169
Cr1 0.02416 0.02604 0.01311
Cr2 -0.00077 -0.00126 0.00039
Cr3 -0.00071 0.00201 -0.00070
Cr4 0.00186 0.00049 0.00212
Ga1 0.00113 0.00198 -0.00383
Ga2 -0.00213 0.00171 0.00496
Ga3 0.00024 -0.00111 0.00113
Ga4 0.00229 -0.00245 0.00350
Br1 -0.00010 -0.00075 -0.00192
Br2 0.00091 -0.00065 0.00234
Br3 -0.00101 -0.00080 0.00020
Br4 0.00054 -0.00067 0.00015
Br5 -0.00077 0.00120 -0.00153
Br6 -0.00005 -0.00123 0.00118
Br7 -0.00147 -0.00032 -0.00179
Br8 0.00157 -0.00100 -0.00111
Br9 -0.02097 0.07973 0.06374
Br10 -0.00019 -0.01634 0.07322
Br11 -0.00016 -0.00002 -0.00071
Br12 0.00056 0.00034 0.00006
Br13 0.00160 -0.00282 0.00057
Br14 0.00131 -0.00064 0.00027
Br15 0.00073 0.00039 -0.00104
Br16 -0.00024 -0.00046 -0.00054
Br17 -0.00068 0.00053 -0.00149
Br18 0.00214 -0.00102 0.00013
Br19 -0.00209 0.00134 0.00266
Br20 -0.00215 0.00018 -0.00069
Br21 0.00005 -0.00023 -0.00101
Br22 -0.00225 -0.00297 0.00277
Br23 0.00040 0.00023 0.00063
Br24 -0.00041 0.00032 -0.00022
Br25 -0.00022 -0.00020 0.00037
Br26 -0.00031 -0.00064 0.00074
Br27 -0.00028 0.00007 -0.00078
Br28 0.00036 -0.00057 -0.00110
Br29 0.02520 -0.00297 0.01687
Br30 0.00168 -0.00223 0.00060
Br31 -0.00076 -0.00028 -0.00109
Br32 -0.00054 0.00041 -0.00029
Ag1 0.00000 -0.00015 0.00136
Ag2 -0.00821 0.00540 -0.00365
Ag3 -0.00140 -0.00013 0.00190
Ag4 -0.00244 -0.00158 -0.00329

Al1 moved by -0.00050 -0.00502 -0.01413; energy -152895.005544
O1 0.00000 -0.00198 0.00244
O2 -0.04416 -0.05214 -0.02430
O3 -0.00001 -0.00013 0.00336
O4 -0.00040 0.00062 -0.00209
Al1 0.06510 0.12800 0.18384
Al2 -0.00153 -0.00026 0.00832
Al3 0.00018 -0.00089 -0.00278
Al4 0.00097 -0.00169 0.00144
Cr1 -0.02547 -0.02727 -0.01183
Cr2 0.00198 0.00006 -0.00049
Cr3 0.00008 -0.00110 0.00131
Cr4 -0.00114 -0.00020 -0.00318
Ga1 0.00023 -0.00195 0.00344
Ga2 0.00177 -0.00112 -0.00483
Ga3 0.00060 0.00084 -0.00206
Ga4 -0.00267 0.00221 -0.00338
Br1 -0.00044 0.00073 0.00224
Br2 -0.00054 0.00111 -0.00202
Br3 0.00012 0.00108 -0.00018
Br4 -0.00059 0.00003 -0.00001
Br5 0.00082 -0.00141 0.00181
Br6 0.00063 0.00075 -0.00090
Br7 0.00144 0.00048 0.00209
Br8 -0.00117 0.00049 0.00113
Br9 0.01860 -0.07511 -0.06116
Br10 0.00022 0.01810 -0.07854
Br11 -0.00021 0.00044 0.00087
Br12 0.00053 0.00016 0.00049
Br13 -0.00098 0.00242 -0.00061
Br14 -0.00045 0.00064 -0.00020
Br15 -0.00059 -0.00055 0.00086
Br16 0.00021 0.00014 0.00072
Br17 0.00023 0.00016 0.00114
Br18 -0.00191 0.00111 -0.00034
Br19 0.00131 -0.00082 -0.00209
Br20 0.00205 -0.00024 0.00060
Br21 -0.00031 -0.00009 0.00115
Br22 0.00252 0.00321 -0.00270
Br23 -0.00030 0.00048 -0.00038
Br24 0.00031 -0.00032 0.00045
Br25 -0.00048 0.00036 -0.00022
Br26 0.00002 0.00081 -0.00063
Br27 -0.00067 0.00006 0.00015
Br28 -0.00012 0.00057 0.00054
Br29 -0.02541 0.00354 -0.01734
Br30 -0.00141 0.00216 -0.00127
Br31 0.00028 -0.00001 0.00111
Br32 -0.00030 -0.00041 0.00032
Ag1 -0.00001 -0.00012 -0.00165
Ag2 0.00802 -0.00495 0.00274
Ag3 0.00058 0.00051 -0.00074
Ag4 0.00249 0.00148 0.00334

Al2 moved by 0.01500 0.00003 0.00003; energy -152895.005264
O1 0.00041 -0.00115 -0.00008
O2 0.08077 0.07695 -0.04996
O3 0.00029 0.00050 -0.00005
O4 -0.00032 -0.00040 -0.00048
Al1 0.01206 0.01651 -0.00560
Al2 -0.25442 -0.00172 0.07487
Al3 0.00170 -0.00247 -0.00081
Al4 -0.00109 0.00187 -0.00028
Cr1 -0.01435 -0.00824 -0.01495
Cr2 -0.00016 0.00001 -0.00027
Cr3 0.00024 0.00089 0.00021
Cr4 0.00053 0.00030 0.00050
Ga1 0.00290 -0.00087 -0.00002
Ga2 -0.00065 -0.00011 0.00034
Ga3 -0.00185 0.00153 0.00164
Ga4 0.00136 0.00057 0.00124
Br1 -0.00023 0.00015 0.00001
Br2 0.05285 -0.04742 0.03949
Br3 -0.00139 0.00053 0.00037
Br4 -0.00013 -0.00027 0.00036
Br5 0.00044 -0.00082 -0.00098
Br6 0.00001 -0.00034 0.00018
Br7 0.00085 0.00050 0.00183
Br8 0.00042 -0.00019 0.00000
Br9 -0.00024 -0.00268 -0.00072
Br10 0.00041 0.00049 0.00203
Br11 -0.00028 0.00035 0.00016
Br12 0.00060 0.00024 -0.00091
Br13 0.00051 -0.00053 0.00016
Br14 0.00043 0.00002 0.00002
Br15 0.00016 -0.00041 -0.00015
Br16 -0.00071 0.00057 0.00007
Br17 -0.00019 0.00027 -0.00010
Br18 -0.00060 0.00036 -0.00071
Br19 0.09554 -0.04811 -0.06104
Br20 0.00101 -0.00119 -0.00050
Br21 -0.00017 -0.00004 0.00008
Br22 0.01880 0.01651 0.01729
Br23 0.00025 0.00025 0.00014
Br24 -0.00089 0.00035 -0.00024
Br25 -0.00125 0.00035 -0.00022
Br26 -0.00015 -0.00019 0.00010
Br27 0.00018 -0.00041 -0.00101
Br28 -0.00012 0.00118 0.00008
Br29 -0.00265 -0.00134 0.00022
Br30 0.00124 -0.00036 0.00151
Br31 0.00003 0.00023 0.00054
Br32 0.00106 -0.00084 -0.00010
Ag1 0.00056 -0.00063 -0.00012
Ag2 -0.00092 0.00022 -0.00029
Ag3 -0.00153 0.00020 0.00017
Ag4 0.00870 -0.00115 -0.00404

Al2 moved by -0.01500 -0.00003 -0.00003; energy -152895.005263
O1 0.00056 0.00011 0.00112
O2 -0.07808 -0.07238 0.04745
O3 -0.00048 -0.00124 -0.00007
O4 0.00035 0.00010 -0.00003
Al1 -0.01337 -0.01726 0.00431
Al2 0.25527 -0.00352 -0.07874
Al3 -0.00010 0.00280 0.00132
Al4 -0.00036 -0.00077 -0.00002
Cr1 0.01343 0.00737 0.01656
Cr2 0.00136 -0.00121 0.00016
Cr3 -0.00086 0.00002 0.00039
Cr4 0.00018 -0.00002 -0.00156
Ga1 -0.00155 0.00090 -0.00036
Ga2 0.00028 0.00070 -0.00020
Ga3 0.00271 -0.00179 -0.00256
Ga4 -0.00179 -0.00078 -0.00111
Br1 -0.00032 -0.00017 0.00031
Br2 -0.05121 0.04573 -0.03744
Br3 0.00050 -0.00025 -0.00036
Br4 0.00009 -0.00037 -0.00022
Br5 -0.00038 0.00058 0.00128
Br6 0.00058 -0.00012 0.00009
Br7 -0.00089 -0.00034 -0.00155
Br8 0.00000 -0.00032 0.00001
Br9 -0.00048 0.00268 0.00120
Br10 0.00005 -0.00013 -0.00232
Br11 -0.00007 0.00008 0.00000
Br12 0.00049 0.00026 0.00146
Br13 0.00009 0.00015 -0.00020
Br14 0.00042 -0.00001 0.00005
Br15 -0.00002 0.00027 -0.00004
Br16 0.00068 -0.00089 0.00011
Br17 -0.00025 0.00042 -0.00025
Br18 0.00082 -0.00027 0.00050
Br19 -0.10012 0.05158 0.06542
Br20 -0.00113 0.00112 0.00046
Br21 -0.00009 -0.00029 0.00006
Br22 -0.01840 -0.01644 -0.01749
Br23 -0.00014 0.00046 0.00012
Br24 0.00081 -0.00036 0.00046
Br25 0.00056 -0.00016 0.00039
Br26 -0.00015 0.00035 0.00003
Br27 -0.00113 0.00054 0.00038
Br28 0.00036 -0.00118 -0.00064
Br29 0.00292 0.00183 -0.00017
Br30 -0.00097 0.00021 -0.00217
Br31 -0.00051 -0.00052 -0.00051
Br32 -0.00191 0.00083 0.00012
Ag1 -0.00057 0.00036 -0.00017
Ag2 0.00075 0.00021 -0.00063
Ag3 0.00072 0.00018 0.00098
Ag4 -0.00865 0.00097 0.00405

Al2 moved by 0.00152 0.01492 0.00000; energy -152895.005354
O1 0.00093 0.00043 0.00018
O2 0.08480 0.12370 -0.06619
O3 0.00031 -0.00049 0.00078
O4 -0.00081 -0.00174 -0.00030
Al1 0.01925 0.01877 -0.00810
Al2 -0.02850 -0.24144 0.07127
Al3 0.00015 0.00055 0.00146
Al4 0.00099 0.00331 0.00099
Cr1 -0.01027 -0.01926 -0.02324
Cr2 0.00017 -0.00051 0.00049
Cr3 -0.00027 0.00240 0.00019
Cr4 -0.00037 -0.00093 -0.00269
Ga1 0.00004 0.00209 -0.00058
Ga2 -0.00067 0.00127 -0.00065
Ga3 0.00114 -0.00063 -0.00249
Ga4 0.00060 -0.00328 0.00024
Br1 -0.00029 -0.00009 0.00040
Br2 -0.03783 0.05303 -0.03680
Br3 -0.00009 -0.00054 -0.00026
Br4 0.00019 -0.00047 -0.00022
Br5 -0.00082 0.00183 -0.00077
Br6 -0.00003 -0.00095 0.00029
Br7 0.00092 0.00095 0.00221
Br8 0.00041 -0.00057 0.00010
Br9 -0.00090 -0.00396 -0.00026
Br10 0.00123 0.00089 0.00311
Br11 0.00008 0.00007 0.00033
Br12 0.00061 0.00010 0.00086
Br13 -0.00014 -0.00177 -0.00028
Br14 0.00081 -0.00061 -0.00007
Br15 -0.00001 -0.00004 0.00009
Br16 0.00011 -0.00038 -0.00005
Br17 -0.00036 0.00065 -0.00072
Br18 0.00064 -0.00062 0.00028
Br19 -0.03906 0.03149 0.02808
Br20 -0.00040 0.00190 0.00152
Br21 0.00014 -0.00055 0.00038
Br22 0.01755 0.03395 0.02769
Br23 0.00016 0.00020 0.00001
Br24 0.00082 0.00052 0.00061
Br25 0.00009 -0.00080 -0.00037
Br26 -0.00056 -0.00066 -0.00014
Br27 -0.00015 0.00004 -0.00070
Br28 0.00026 -0.00008 -0.00028
Br29 -0.00376 0.00131 -0.00072
Br30 -0.00029 0.00220 -0.00016
Br31 0.00017 0.00009 -0.00061
Br32 -0.00095 0.00040 0.00029
Ag1 -0.00038 0.00039 -0.00056
Ag2 -0.00075 0.00249 -0.00071
Ag3 -0.00048 -0.00038 0.00173
Ag4 -0.00446 -0.00430 0.00429

Al2 moved by -0.00152 -0.01492 0.00000; energy -152895.005388
O1 0.00004 -0.00146 0.00086
O2 -0.07733 -0.11725 0.06031
O3 -0.00050 -0.00026 -0.00090
O4 0.00083 0.00142 -0.00021
Al1 -0.02021 -0.01960 0.00670
Al2 0.02097 0.23685 -0.06643
Al3 0.00145 -0.00023 -0.00095
Al4 -0.00249 -0.00217 -0.00127
Cr1 0.00947 0.01833 0.02475
Cr2 0.00103 -0.00069 -0.00060
Cr3 -0.00036 -0.00148 0.00040
Cr4 0.00108 0.00120 0.00161
Ga1 0.00131 -0.00206 0.00019
Ga2 0.00029 -0.00068 0.00080
Ga3 -0.00028 0.00037 0.00157
Ga4 -0.00102 0.00306 -0.00012
Br1 -0.00026 0.00007 -0.00009
Br2 0.04003 -0.05346 0.03851
Br3 -0.00081 0.00082 0.00028
Br4 -0.00023 -0.00018 0.00037
Br5 0.00087 -0.00206 0.00107
Br6 0.00062 0.00047 -0.00001
Br7 -0.00097 -0.00080 -0.00192
Br8 0.00000 0.00006 -0.00009
Br9 0.00015 0.00393 0.00074
Br10 -0.00077 -0.00052 -0.00340
Br11 -0.00044 0.00036 -0.00018
Br12 0.00048 0.00040 -0.00031
Br13 0.00076 0.00138 0.00025
Br14 0.00004 0.00062 0.00015
Br15 0.00015 -0.00011 -0.00028
Br16 -0.00014 0.00006 0.00023
Br17 -0.00008 0.00004 0.00037
Br18 -0.00041 0.00071 -0.00048
Br19 0.03793 -0.03142 -0.02733
Br20 0.00027 -0.00198 -0.00157
Br21 -0.00040 0.00023 -0.00024
Br22 -0.01784 -0.03420 -0.02905
Br23 -0.00006 0.00050 0.00025
Br24 -0.00091 -0.00052 -0.00038
Br25 -0.00077 0.00096 0.00052
Br26 0.00026 0.00082 0.00026
Br27 -0.00079 0.00008 0.00006
Br28 -0.00001 0.00009 -0.00027
Br29 0.00399 -0.00079 0.00076
Br30 0.00053 -0.00233 -0.00050
Br31 -0.00065 -0.00038 0.00063
Br32 0.00011 -0.00041 -0.00027
Ag1 0.00037 -0.00067 0.00027
Ag2 0.00057 -0.00206 -0.00021
Ag3 -0.00033 0.00076 -0.00059
Ag4 0.00447 0.00416 -0.00428

Al2 moved by 0.00050 0.00502 0.01413; energy -152895.005592
O1 0.00073 0.00010 -0.00324
O2 -0.02608 -0.02819 0.05584
O3 -0.00057 -0.00068 -0.00280
O4 -0.00042 -0.00043 0.00140
Al1 -0.00450 -0.00232 -0.00895
Al2 0.06714 -0.02245 -0.21674
Al3 0.00081 0.00269 0.00462
Al4 0.00189 0.00139 -0.00330
Cr1 -0.01418 -0.02181 0.02728
Cr2 -0.00032 -0.00016 0.00210
Cr3 0.00044 0.00198 -0.00026
Cr4 0.00172 -0.00129 0.00261
Ga1 0.00043 0.00048 -0.00277
Ga2 -0.00014 -0.00011 0.00227
Ga3 0.00206 -0.00152 0.00234
Ga4 0.00135 -0.00133 0.00611
Br1 -0.00007 0.00037 -0.00075
Br2 0.01802 -0.01813 0.02772
Br3 -0.00066 0.00030 0.00047
Br4 -0.00015 -0.00047 -0.00040
Br5 -0.00093 0.00124 -0.00261
Br6 0.00018 -0.00050 0.00107
Br7 -0.00091 0.00081 -0.00208
Br8 0.00040 -0.00037 -0.00050
Br9 -0.00020 0.00104 0.00208
Br10 0.00307 0.00371 0.00089
Br11 -0.00084 0.00062 -0.00052
Br12 0.00016 0.00055 -0.00003
Br13 -0.00018 -0.00095 0.00050
Br14 0.00045 -0.00002 0.00018
Br15 -0.00016 0.00016 -0.00138
Br16 -0.00009 -0.00055 -0.00059
Br17 -0.00073 0.00038 -0.00236
Br18 0.00038 -0.00025 0.00078
Br19 -0.07411 0.04434 0.06055
Br20 -0.00092 0.00088 -0.00151
Br21 -0.00033 0.00006 -0.00048
Br22 0.02495 0.04106 0.05672
Br23 0.00011 0.00012 -0.00023
Br24 0.00002 -0.00059 -0.00091
Br25 -0.00246 0.00108 0.00161
Br26 -0.00081 -0.00100 0.00104
Br27 0.00013 -0.00032 -0.00151
Br28 0.00059 -0.00133 -0.00109
Br29 0.00229 -0.00006 0.00164
Br30 0.00240 -0.00082 0.00028
Br31 -0.00006 -0.00008 -0.00192
Br32 -0.00149 0.00046 -0.00096
Ag1 0.00046 -0.00042 0.00072
Ag2 0.00012 0.00086 -0.00118
Ag3 -0.00068 0.00043 0.00349
Ag4 0.00168 0.00097 -0.00526

Al2 moved by -0.00050 -0.00502 -0.01413; energy -152895.005600
O1 0.00024 -0.00113 0.00427
O2 0.02740 0.02920 -0.05443
O3 0.00037 -0.00007 0.00268
O4 0.00044 0.00011 -0.00192
Al1 0.00318 0.00127 0.00780
Al2 -0.06182 0.02308 0.21853
Al3 0.00079 -0.00236 -0.00411
Al4 -0.00337 -0.00026 0.00305
Cr1 0.01349 0.02128 -0.02622
Cr2 0.00153 -0.00105 -0.00220
Cr3 -0.00106 -0.00107 0.00086
Cr4 -0.00101 0.00158 -0.00367
Ga1 0.00092 -0.00045 0.00239
Ga2 -0.00024 0.00070 -0.00214
Ga3 -0.00120 0.00124 -0.00326
Ga4 -0.00172 0.00106 -0.00598
Br1 -0.00048 -0.00039 0.00107
Br2 -0.01767 0.01842 -0.02783
Br3 -0.00023 -0.00002 -0.00046
Br4 0.00011 -0.00018 0.00054
Br5 0.00095 -0.00146 0.00287
Br6 0.00041 0.00004 -0.00080
Br7 0.00087 -0.00066 0.00238
Br8 0.00001 -0.00015 0.00052
Br9 -0.00053 -0.00104 -0.00160
Br10 -0.00264 -0.00339 -0.00118
Br11 0.00048 -0.00020 0.00068
Br12 0.00093 -0.00005 0.00058
Br13 0.00079 0.00056 -0.00054
Br14 0.00040 0.00003 -0.00011
Br15 0.00030 -0.00031 0.00119
Br16 0.00007 0.00023 0.00076
Br17 0.00028 0.00031 0.00200
Br18 -0.00015 0.00034 -0.00099
Br19 0.06990 -0.04241 -0.05881
Br20 0.00079 -0.00097 0.00144
Br21 0.00008 -0.00039 0.00062
Br22 -0.02683 -0.04380 -0.06124
Br23 -0.00001 0.00059 0.00049
Br24 -0.00012 0.00059 0.00114
Br25 0.00177 -0.00092 -0.00148
Br26 0.00052 0.00117 -0.00093
Br27 -0.00107 0.00044 0.00088
Br28 -0.00034 0.00133 0.00053
Br29 -0.00201 0.00058 -0.00161
Br30 -0.00217 0.00068 -0.00096
Br31 -0.00042 -0.00021 0.00194
Br32 0.00064 -0.00046 0.00098
Ag1 -0.00046 0.00015 -0.00101
Ag2 -0.00029 -0.00043 0.00027
Ag3 -0.00014 -0.00005 -0.00233
Ag4 -0.00168 -0.00111 0.00532

Al3 moved by 0.01500 0.00003 0.00003; energy -152895.005070
O1 0.00000 -0.00063 0.00048
O2 0.00001 0.00021 -0.00055
O3 0.12369 0.11508 -0.00258
O4 0.00059 -0.00002 -0.00053
Al1 -0.00042 0.00038 -0.00021
Al2 0.00075 -0.00109 -0.00058
Al3 -0.28075 -0.07420 -0.03491
Al4 -0.00082 0.00006 -0.00017
Cr1 0.00058 -0.00056 0.00259
Cr2 0.00269 0.00065 -0.00141
Cr3 -0.00080 0.00037 0.00020
Cr4 0.00536 0.01129 0.02663
Ga1 -0.00162 0.00090 0.00136
Ga2 0.01234 0.01797 -0.01101
Ga3 0.00214 -0.00177 -0.00185
Ga4 -0.00063 0.00175 0.00226
Br1 -0.00202 -0.00192 -0.00085
Br2 -0.00008 0.00046 -0.00004
Br3 0.00035 0.00021 -0.00123
Br4 0.00008 -0.00038 0.00024
Br5 -0.00034 -0.00050 0.00002
Br6 0.00048 -0.00033 -0.00009
Br7 0.00043 0.00032 -0.00151
Br8 -0.00314 -0.00070 0.00294
Br9 -0.00031 -0.00021 0.00011
Br10 0.00018 -0.00023 -0.00034
Br11 0.00346 -0.00046 0.00110
Br12 -0.00065 0.00234 0.00108
Br13 0.00030 -0.00010 -0.00003
Br14 0.00062 -0.00005 0.00000
Br15 -0.00035 -0.00048 0.00020
Br16 0.11729 -0.02928 0.03632
Br17 -0.00134 -0.00049 -0.00053
Br18 0.00103 -0.00030 -0.00044
Br19 -0.00080 0.00039 0.00004
Br20 -0.00094 0.00009 -0.00269
Br21 0.00258 -0.00285 0.00228
Br22 0.00020 0.00039 0.00015
Br23 0.00000 0.00017 0.00036
Br24 0.00088 0.00014 -0.00031
Br25 -0.00037 0.00019 0.00021
Br26 -0.00010 0.00025 0.00003
Br27 -0.00141 0.00073 -0.00056
Br28 0.01678 -0.02589 -0.01721
Br29 0.00013 0.00011 -0.00009
Br30 0.00004 0.00006 -0.00044
Br31 0.00821 -0.00024 0.00327
Br32 -0.00143 0.00062 0.00007
Ag1 -0.00464 -0.01043 -0.00196
Ag2 -0.00008 0.00018 -0.00035
Ag3 0.00198 -0.00206 0.00044
Ag4 -0.00012 -0.00015 0.00007

Al3 moved by -0.01500 -0.00003 -0.00003; energy -152895.005034
O1 0.00097 -0.00040 0.00057
O2 0.00135 0.00056 0.00116
O3 -0.11851 -0.10724 0.00285
O4 -0.00058 -0.00030 0.00000
Al1 -0.00081 -0.00130 -0.00093
Al2 -0.00105 0.00040 -0.00109
Al3 0.28484 0.06234 0.03844
Al4 -0.00066 0.00108 -0.00010
Cr1 -0.00147 -0.00033 -0.00115
Cr2 -0.00150 -0.00188 0.00133
Cr3 0.00018 0.00054 0.00040
Cr4 -0.00475 -0.01086 -0.02763
Ga1 0.00298 -0.00087 -0.00175
Ga2 -0.01273 -0.01723 0.01121
Ga3 -0.00130 0.00151 0.00093
Ga4 0.00020 -0.00198 -0.00217
Br1 0.00153 0.00196 0.00120
Br2 0.00045 0.00002 0.00034
Br3 -0.00125 0.00006 0.00125
Br4 -0.00012 -0.00027 -0.00010
Br5 0.00041 0.00027 0.00030
Br6 0.00011 -0.00014 0.00036
Br7 -0.00043 -0.00018 0.00178
Br8 0.00354 0.00017 -0.00291
Br9 -0.00042 0.00020 0.00036
Br10 0.00025 0.00055 0.00009
Br11 -0.00383 0.00087 -0.00097
Br12 0.00175 -0.00185 -0.00053
Br13 0.00031 -0.00029 0.00000
Br14 0.00023 0.00006 0.00007
Br15 0.00049 0.00034 -0.00039
Br16 -0.12467 0.03189 -0.03907
Br17 0.00093 0.00121 0.00018
Br18 -0.00081 0.00039 0.00023
Br19 0.00004 0.00012 0.00051
Br20 0.00083 -0.00017 0.00263
Br21 -0.00286 0.00253 -0.00215
Br22 0.00009 -0.00011 -0.00005
Br23 0.00010 0.00054 -0.00011
Br24 -0.00098 -0.00014 0.00054
Br25 -0.00033 -0.00003 -0.00006
Br26 -0.00019 -0.00009 0.00009
Br27 0.00046 -0.00060 -0.00007
Br28 -0.01692 0.02605 0.01672
Br29 0.00011 0.00040 0.00011
Br30 0.00022 -0.00017 -0.00024
Br31 -0.00876 0.00013 -0.00390
Br32 0.00059 -0.00063 -0.00005
Ag1 0.00467 0.01018 0.00168
Ag2 -0.00009 0.00025 -0.00057
Ag3 -0.00282 0.00244 0.00069
Ag4 0.00017 0.00000 -0.00005

Al3 moved by 0.00152 0.01492 0.00000; energy -152895.004897
O1 -0.00044 -0.00326 0.00099
O2 0.00098 0.00108 -0.00201
O3 0.13053 0.15509 -0.00554
O4 -0.00023 -0.00043 0.00046
Al1 0.00030 -0.00149 0.00094
Al2 -0.00268 0.00024 0.00171
Al3 -0.10240 -0.29624 -0.04278
Al4 -0.00126 0.00133 -0.00145
Cr1 0.00073 -0.00185 0.00316
Cr2 0.00044 0.00377 -0.00181
Cr3 -0.00097 0.00175 -0.00048
Cr4 0.01159 0.00196 0.03416
Ga1 0.00223 -0.00058 -0.00117
Ga2 0.01688 0.01936 -0.00967
Ga3 -0.00102 0.00453 0.00020
Ga4 0.00131 0.00268 0.00001
Br1 -0.00151 -0.00129 -0.00211
Br2 0.00070 -0.00006 -0.00013
Br3 -0.00077 0.00044 0.00051
Br4 0.00053 -0.00060 0.00072
Br5 0.00159 -0.00072 -0.00043
Br6 -0.00013 -0.00047 0.00027
Br7 -0.00134 0.00057 -0.00122
Br8 -0.00350 -0.00003 0.00290
Br9 -0.00058 0.00037 -0.00004
Br10 0.00009 0.00060 -0.00065
Br11 -0.00025 -0.00030 -0.00172
Br12 0.00133 -0.00143 -0.00043
Br13 0.00057 -0.00041 0.00029
Br14 0.00088 -0.00040 -0.00003
Br15 -0.00050 -0.00164 0.00016
Br16 -0.02306 0.01729 -0.00829
Br17 -0.00060 -0.00187 0.00008
Br18 -0.00056 0.00014 0.00049
Br19 0.00114 -0.00056 -0.00099
Br20 -0.00108 0.00045 -0.00354
Br21 0.00034 -0.00338 0.00246
Br22 0.00052 0.00037 -0.00101
Br23 0.00094 -0.00020 0.00028
Br24 -0.00025 -0.00111 -0.00016
Br25 -0.00012 -0.00035 0.00038
Br26 -0.00006 -0.00005 0.00027
Br27 0.00068 -0.00097 -0.00007
Br28 -0.02153 0.08331 0.05403
Br29 -0.00034 0.00051 -0.00032
Br30 -0.00076 0.00054 -0.00064
Br31 0.00213 0.01515 -0.01589
Br32 0.00078 -0.00246 0.00024
Ag1 -0.00325 0.00460 -0.00065
Ag2 -0.00014 0.00017 -0.00047
Ag3 -0.00775 0.00573 -0.00134
Ag4 -0.00013 0.00009 0.00032

Al3 moved by -0.00152 -0.01492 0.00000; energy -152895.004925
O1 0.00142 0.00223 0.00005
O2 0.00039 -0.00031 0.00263
O3 -0.11928 -0.14595 0.00600
O4 0.00025 0.00011 -0.00099
Al1 -0.00153 0.00056 -0.00209
Al2 0.00239 -0.00093 -0.00339
Al3 0.08974 0.29090 0.04627
Al4 -0.00021 -0.00019 0.00119
Cr1 -0.00161 0.00094 -0.00177
Cr2 0.00075 -0.00502 0.00174
Cr3 0.00035 -0.00083 0.00109
Cr4 -0.01066 -0.00172 -0.03511
Ga1 -0.00088 0.00061 0.00079
Ga2 -0.01699 -0.01872 0.00988
Ga3 0.00186 -0.00479 -0.00111
Ga4 -0.00175 -0.00291 0.00006
Br1 0.00102 0.00135 0.00246
Br2 -0.00033 0.00054 0.00043
Br3 -0.00012 -0.00016 -0.00050
Br4 -0.00058 -0.00005 -0.00059
Br5 -0.00153 0.00049 0.00076
Br6 0.00072 0.00000 0.00001
Br7 0.00129 -0.00040 0.00153
Br8 0.00391 -0.00048 -0.00290
Br9 -0.00014 -0.00038 0.00051
Br10 0.00034 -0.00028 0.00040
Br11 -0.00013 0.00071 0.00185
Br12 -0.00024 0.00194 0.00098
Br13 0.00003 0.00002 -0.00033
Br14 -0.00003 0.00041 0.00010
Br15 0.00065 0.00149 -0.00035
Br16 0.02348 -0.01806 0.00858
Br17 0.00019 0.00262 -0.00043
Br18 0.00078 -0.00005 -0.00069
Br19 -0.00190 0.00107 0.00154
Br20 0.00095 -0.00053 0.00347
Br21 -0.00062 0.00305 -0.00232
Br22 -0.00023 -0.00010 0.00111
Br23 -0.00084 0.00091 -0.00003
Br24 0.00016 0.00111 0.00040
Br25 -0.00058 0.00051 -0.00024
Br26 -0.00024 0.00021 -0.00016
Br27 -0.00163 0.00110 -0.00056
Br28 0.02367 -0.08736 -0.05806
Br29 0.00058 0.00000 0.00034
Br30 0.00100 -0.00066 -0.00003
Br31 -0.00257 -0.01522 0.01561
Br32 -0.00162 0.00245 -0.00022
Ag1 0.00322 -0.00488 0.00034
Ag2 -0.00003 0.00026 -0.00044
Ag3 0.00696 -0.00537 0.00247
Ag4 0.00017 -0.00024 -0.00031

Al3 moved by 0.00050 0.00502 0.01413; energy -152895.005518
O1 0.00084 -0.00130 0.00237
O2 0.00055 0.00003 -0.00303
O3 0.04850 0.05647 0.02565
O4 0.00050 0.00134 -0.00212
Al1 0.00005 0.00058 0.00247
Al2 -0.00201 0.00110 0.00398
Al3 -0.06701 -0.13415 -0.18492
Al4 -0.00094 -0.00043 0.00139
Cr1 0.00100 0.00000 0.00314
Cr2 0.00017 0.00093 -0.00110
Cr3 -0.00172 -0.00026 0.00068
Cr4 0.02456 0.02661 0.01126
Ga1 0.00316 -0.00232 0.00316
Ga2 0.00211 0.00174 -0.00936
Ga3 -0.00127 0.00216 -0.00204
Ga4 0.00024 0.00192 -0.00360
Br1 -0.00280 -0.00328 0.00274
Br2 0.00039 0.00013 -0.00095
Br3 -0.00079 0.00048 -0.00031
Br4 0.00034 -0.00044 0.00059
Br5 0.00212 -0.00122 0.00037
Br6 -0.00017 -0.00004 -0.00116
Br7 -0.00204 0.00026 -0.00045
Br8 -0.00195 0.00081 0.00253
Br9 -0.00014 -0.00054 -0.00057
Br10 -0.00033 0.00000 -0.00117
Br11 0.00140 -0.00186 0.00105
Br12 0.00069 -0.00003 0.00054
Br13 0.00018 0.00023 -0.00033
Br14 0.00062 0.00001 -0.00043
Br15 -0.00006 -0.00082 0.00068
Br16 0.02559 -0.00315 0.01760
Br17 -0.00057 -0.00063 0.00090
Br18 -0.00070 0.00130 -0.00170
Br19 0.00097 -0.00060 -0.00119
Br20 -0.00145 -0.00047 -0.00187
Br21 0.00084 -0.00141 0.00229
Br22 0.00030 -0.00052 -0.00178
Br23 0.00063 0.00001 0.00023
Br24 -0.00061 -0.00095 0.00032
Br25 -0.00032 0.00016 -0.00016
Br26 0.00055 0.00056 -0.00076
Br27 0.00041 -0.00057 -0.00008
Br28 -0.01948 0.07559 0.06209
Br29 -0.00010 -0.00003 -0.00061
Br30 0.00013 -0.00030 -0.00112
Br31 -0.00087 -0.01774 0.07794
Br32 0.00083 -0.00254 0.00058
Ag1 -0.00266 -0.00191 -0.00339
Ag2 -0.00108 -0.00013 0.00082
Ag3 -0.00860 0.00533 -0.00268
Ag4 0.00001 -0.00010 0.00151

Al3 moved by -0.00050 -0.00502 -0.01413; energy -152895.005511
O1 0.00013 0.00026 -0.00133
O2 0.00081 0.00074 0.00364
O3 -0.04832 -0.05724 -0.02679
O4 -0.00048 -0.00167 0.00161
Al1 -0.00128 -0.00150 -0.00361
Al2 0.00172 -0.00179 -0.00565
Al3 0.06537 0.14043 0.18287
Al4 -0.00053 0.00158 -0.00163
Cr1 -0.00188 -0.00090 -0.00175
Cr2 0.00104 -0.00213 0.00099
Cr3 0.00109 0.00118 -0.00009
Cr4 -0.02341 -0.02598 -0.01219
Ga1 -0.00185 0.00239 -0.00355
Ga2 -0.00256 -0.00126 0.00958
Ga3 0.00213 -0.00243 0.00111
Ga4 -0.00067 -0.00214 0.00372
Br1 0.00228 0.00328 -0.00238
Br2 -0.00001 0.00035 0.00124
Br3 -0.00009 -0.00020 0.00032
Br4 -0.00038 -0.00021 -0.00044
Br5 -0.00207 0.00098 -0.00004
Br6 0.00076 -0.00043 0.00144
Br7 0.00199 -0.00011 0.00076
Br8 0.00237 -0.00132 -0.00253
Br9 -0.00059 0.00053 0.00104
Br10 0.00076 0.00031 0.00091
Br11 -0.00178 0.00224 -0.00090
Br12 0.00039 0.00054 0.00001
Br13 0.00043 -0.00063 0.00029
Br14 0.00022 -0.00001 0.00051
Br15 0.00020 0.00067 -0.00086
Br16 -0.02519 0.00279 -0.01694
Br17 0.00014 0.00133 -0.00125
Br18 0.00093 -0.00124 0.00154
Br19 -0.00173 0.00111 0.00174
Br20 0.00133 0.00039 0.00181
Br21 -0.00111 0.00110 -0.00217
Br22 -0.00001 0.00080 0.00188
Br23 -0.00052 0.00069 0.00003
Br24 0.00052 0.00095 -0.00009
Br25 -0.00037 -0.00001 0.00031
Br26 -0.00085 -0.00039 0.00086
Br27 -0.00137 0.00070 -0.00055
Br28 0.02142 -0.08024 -0.06479
Br29 0.00035 0.00055 0.00063
Br30 0.00013 0.00019 0.00044
Br31 0.00076 0.01605 -0.07286
Br32 -0.00168 0.00254 -0.00055
Ag1 0.00265 0.00159 0.00306
Ag2 0.00092 0.00056 -0.00175
Ag3 0.00782 -0.00497 0.00382
Ag4 0.00003 -0.00005 -0.00149

Al4 moved by 0.01500 0.00003 0.00003; energy -152895.005031
O1 -0.00021 -0.00071 -0.00029
O2 0.00017 0.00026 0.00023
O3 0.00050 -0.00023 -0.00033
O4 0.11847 0.10747 -0.00242
Al1 0.00106 -0.00217 -0.00184
Al2 -0.00051 0.00146 0.00134
Al3 0.00072 -0.00036 0.00023
Al4 -0.28536 -0.06266 -0.03957
Cr1 0.00166 0.00072 -0.00072
Cr2 0.00167 -0.00074 0.00180
Cr3 0.00468 0.01129 0.02733
Cr4 -0.00014 0.00005 -0.00063
Ga1 0.01314 0.01761 -0.01109
Ga2 -0.00248 0.00118 0.00165
Ga3 0.00059 0.00075 -0.00009
Ga4 0.00076 -0.00086 0.00022
Br1 -0.00008 -0.00010 -0.00006
Br2 -0.00024 -0.00015 0.00003
Br3 -0.00378 -0.00030 0.00294
Br4 0.00031 -0.00004 -0.00156
Br5 -0.00029 0.00010 -0.00001
Br6 -0.00149 -0.00221 -0.00092
Br7 0.00008 0.00002 0.00033
Br8 0.00100 -0.00018 -0.00121
Br9 -0.00159 0.00219 0.00093
Br10 -0.00022 -0.00022 0.00011
Br11 0.00002 0.00016 0.00003
Br12 0.00063 0.00003 0.00012
Br13 0.12585 -0.03239 0.03895
Br14 0.00409 -0.00065 0.00111
Br15 0.00008 -0.00044 -0.00031
Br16 -0.00002 -0.00006 0.00007
Br17 -0.00019 0.00059 -0.00004
Br18 0.00281 -0.00264 0.00210
Br19 0.00057 0.00036 -0.00020
Br20 -0.00013 -0.00021 0.00021
Br21 0.00082 -0.00051 -0.00029
Br22 -0.00098 -0.00049 -0.00024
Br23 -0.00080 0.00048 -0.00253
Br24 -0.00047 0.00007 -0.00022
Br25 0.01647 -0.02537 -0.01664
Br26 0.00841 -0.00034 0.00450
Br27 -0.00055 0.00017 -0.00037
Br28 0.00010 0.00013 -0.00014
Br29 -0.00082 0.00086 0.00008
Br30 -0.00080 0.00059 -0.00057
Br31 -0.00019 0.00003 -0.00002
Br32 -0.00042 -0.00015 -0.00009
Ag1 0.00000 -0.00018 -0.00002
Ag2 -0.00477 -0.00999 -0.00235
Ag3 -0.00055 0.00012 0.00061
Ag4 0.00243 -0.00231 -0.00013

Al4 moved by -0.01500 -0.00003 -0.00003; energy -152895.005066
O1 0.00118 -0.00033 0.00135
O2 0.00118 0.00050 0.00039
O3 -0.00068 -0.00052 0.00022
O4 -0.12375 -0.11637 0.00147
Al1 -0.00227 0.00125 0.00069
Al2 0.00023 -0.00213 -0.00299
Al3 0.00088 0.00068 0.00028
Al4 0.28125 0.07599 0.03637
Cr1 -0.00251 -0.00159 0.00210
Cr2 -0.00045 -0.00046 -0.00194
Cr3 -0.00521 -0.01052 -0.02680
Cr4 0.00084 0.00023 -0.00044
Ga1 -0.01177 -0.01773 0.01065
Ga2 0.00210 -0.00058 -0.00151
Ga3 0.00026 -0.00100 -0.00083
Ga4 -0.00117 0.00065 -0.00011
Br1 -0.00046 0.00008 0.00038
Br2 0.00060 0.00062 0.00027
Br3 0.00290 0.00060 -0.00293
Br4 -0.00038 -0.00058 0.00176
Br5 0.00035 -0.00034 0.00033
Br6 0.00203 0.00168 0.00116
Br7 -0.00012 0.00013 -0.00001
Br8 -0.00058 -0.00033 0.00122
Br9 0.00086 -0.00218 -0.00046
Br10 0.00065 0.00053 -0.00036
Br11 -0.00037 0.00026 0.00012
Br12 0.00046 0.00047 0.00043
Br13 -0.11783 0.02907 -0.03607
Br14 -0.00322 0.00067 -0.00101
Br15 0.00006 0.00030 0.00013
Br16 -0.00001 -0.00026 0.00011
Br17 -0.00026 0.00009 -0.00030
Br18 -0.00258 0.00273 -0.00229
Br19 -0.00133 0.00015 0.00075
Br20 0.00001 0.00013 -0.00029
Br21 -0.00107 0.00018 0.00043
Br22 0.00124 0.00072 0.00035
Br23 0.00089 0.00023 0.00277
Br24 0.00037 -0.00008 0.00045
Br25 -0.01678 0.02538 0.01672
Br26 -0.00862 0.00032 -0.00373
Br27 -0.00040 -0.00004 -0.00024
Br28 0.00015 -0.00012 -0.00041
Br29 0.00105 -0.00035 -0.00006
Br30 0.00104 -0.00070 -0.00010
Br31 -0.00029 -0.00031 0.00004
Br32 -0.00042 0.00014 0.00011
Ag1 0.00000 -0.00009 -0.00027
Ag2 0.00457 0.01040 0.00141
Ag3 -0.00026 0.00027 0.00053
Ag4 -0.00235 0.00216 0.00015

Al4 moved by 0.00152 0.01492 0.00000; energy -152895.004932
O1 0.00087 0.00036 -0.00179
O2 -0.00005 -0.00229 0.00070
O3 -0.00035 -0.00065 0.00068
O4 0.11986 0.14682 -0.00566
Al1 -0.00214 0.00413 0.00006
Al2 0.00114 0.00245 -0.00070
Al3 0.00029 0.00092 -0.00108
Al4 -0.09076 -0.29052 -0.04538
Cr1 -0.00051 0.00392 -0.00117
Cr2 0.00187 -0.00204 0.00253
Cr3 0.01051 0.00169 0.03498
Cr4 -0.00031 0.00146 -0.00134
Ga1 0.01752 0.01935 -0.00970
Ga2 0.00136 -0.00028 -0.00097
Ga3 0.00129 -0.00131 0.00095
Ga4 -0.00296 0.00041 0.00259
Br1 -0.00069 -0.00024 0.00033
Br2 0.00171 -0.00034 -0.00049
Br3 -0.00420 0.00034 0.00292
Br4 -0.00133 0.00026 -0.00134
Br5 0.00061 -0.00039 -0.00012
Br6 -0.00097 -0.00155 -0.00224
Br7 0.00055 -0.00019 0.00081
Br8 -0.00014 0.00006 0.00053
Br9 0.00044 -0.00176 -0.00039
Br10 -0.00038 -0.00136 0.00003
Br11 0.00028 -0.00019 0.00002
Br12 0.00032 0.00059 -0.00003
Br13 -0.02319 0.01772 -0.00846
Br14 0.00035 -0.00053 -0.00180
Br15 -0.00005 0.00041 -0.00071
Br16 0.00026 -0.00037 0.00040
Br17 0.00014 0.00053 -0.00133
Br18 0.00057 -0.00318 0.00228
Br19 -0.00059 -0.00100 -0.00005
Br20 0.00084 -0.00059 0.00011
Br21 -0.00081 -0.00008 0.00069
Br22 -0.00010 -0.00194 0.00037
Br23 -0.00093 0.00090 -0.00340
Br24 0.00153 -0.00063 -0.00077
Br25 -0.02333 0.08578 0.05722
Br26 0.00215 0.01579 -0.01671
Br27 -0.00136 0.00068 -0.00060
Br28 0.00034 -0.00041 0.00004
Br29 0.00131 -0.00225 0.00026
Br30 0.00123 -0.00110 -0.00014
Br31 -0.00017 -0.00027 0.00025
Br32 -0.00088 0.00029 -0.00026
Ag1 -0.00004 -0.00017 -0.00017
Ag2 -0.00335 0.00501 -0.00091
Ag3 -0.00057 0.00033 0.00087
Ag4 -0.00722 0.00543 -0.00192

Al4 moved by -0.00152 -0.01492 0.00000; energy -152895.004881
O1 0.00009 -0.00141 0.00283
O2 0.00140 0.00304 -0.00008
O3 0.00016 -0.00010 -0.00079
O4 -0.13135 -0.15716 0.00448
Al1 0.00092 -0.00505 -0.00121
Al2 -0.00140 -0.00312 -0.00094
Al3 0.00131 -0.00059 0.00159
Al4 0.10358 0.29755 0.04232
Cr1 -0.00034 -0.00478 0.00254
Cr2 -0.00065 0.00085 -0.00262
Cr3 -0.01135 -0.00073 -0.03448
Cr4 0.00101 -0.00118 0.00026
Ga1 -0.01643 -0.01938 0.00923
Ga2 -0.00174 0.00088 0.00110
Ga3 -0.00044 0.00106 -0.00187
Ga4 0.00255 -0.00062 -0.00247
Br1 0.00015 0.00022 0.00000
Br2 -0.00134 0.00081 0.00078
Br3 0.00331 -0.00006 -0.00289
Br4 0.00131 -0.00091 0.00149
Br5 -0.00056 0.00016 0.00044
Br6 0.00152 0.00100 0.00249
Br7 -0.00058 0.00034 -0.00050
Br8 0.00055 -0.00058 -0.00051
Br9 -0.00117 0.00174 0.00086
Br10 0.00081 0.00167 -0.00028
Br11 -0.00063 0.00062 0.00013
Br12 0.00077 -0.00009 0.00058
Br13 0.02334 -0.01765 0.00831
Br14 0.00052 0.00055 0.00190
Br15 0.00019 -0.00056 0.00052
Br16 -0.00028 0.00006 -0.00022
Br17 -0.00059 0.00016 0.00098
Br18 -0.00033 0.00328 -0.00248
Br19 -0.00018 0.00151 0.00059
Br20 -0.00097 0.00052 -0.00018
Br21 0.00054 -0.00025 -0.00056
Br22 0.00036 0.00215 -0.00026
Br23 0.00104 -0.00019 0.00365
Br24 -0.00163 0.00062 0.00100
Br25 0.02078 -0.08164 -0.05362
Br26 -0.00249 -0.01585 0.01708
Br27 0.00041 -0.00056 -0.00002
Br28 -0.00009 0.00042 -0.00060
Br29 -0.00107 0.00276 -0.00024
Br30 -0.00099 0.00098 -0.00052
Br31 -0.00031 -0.00002 -0.00023
Br32 0.00003 -0.00030 0.00028
Ag1 0.00003 -0.00010 -0.00013
Ag2 0.00321 -0.00458 0.00001
Ag3 -0.00024 0.00005 0.00028
Ag4 0.00725 -0.00557 0.00194

Al4 moved by 0.00050 0.00502 0.01413; energy -152895.005519
O1 0.00037 -0.00077 -0.00285
O2 0.00114 -0.00041 0.00211
O3 0.00039 0.00113 -0.00196
O4 0.04909 0.05779 0.02658
Al1 -0.00235 0.00183 -0.00214
Al2 0.00017 0.00167 -0.00436
Al3 0.00059 -0.00083 0.00175
Al4 -0.06685 -0.13908 -0.18261
Cr1 -0.00082 0.00113 -0.00026
Cr2 0.00205 -0.00014 0.00264
Cr3 0.02334 0.02648 0.01255
Cr4 -0.00105 -0.00055 -0.00010
Ga1 0.00319 0.00186 -0.00960
Ga2 0.00242 -0.00214 0.00343
Ga3 0.00111 0.00085 0.00251
Ga4 -0.00223 0.00129 0.00492
Br1 -0.00074 0.00019 -0.00115
Br2 0.00218 -0.00084 0.00030
Br3 -0.00265 0.00115 0.00255
Br4 -0.00212 -0.00010 -0.00054
Br5 0.00023 -0.00019 -0.00092
Br6 -0.00219 -0.00353 0.00256
Br7 0.00033 -0.00005 0.00065
Br8 -0.00018 0.00011 -0.00028
Br9 -0.00020 -0.00031 0.00051
Br10 0.00005 -0.00056 0.00053
Br11 0.00001 0.00024 -0.00041
Br12 0.00077 -0.00032 -0.00053
Br13 0.02535 -0.00314 0.01687
Br14 0.00197 -0.00209 0.00096
Br15 -0.00047 -0.00020 -0.00126
Br16 -0.00013 0.00027 -0.00022
Br17 -0.00006 -0.00038 -0.00225
Br18 0.00108 -0.00126 0.00215
Br19 -0.00095 -0.00081 0.00046
Br20 0.00053 -0.00036 0.00005
Br21 -0.00099 0.00113 -0.00158
Br22 -0.00015 -0.00084 0.00100
Br23 -0.00131 -0.00008 -0.00174
Br24 0.00134 -0.00074 -0.00104
Br25 -0.02127 0.07930 0.06439
Br26 -0.00066 -0.01690 0.07257
Br27 -0.00042 -0.00019 -0.00110
Br28 0.00014 0.00010 -0.00049
Br29 0.00140 -0.00237 0.00063
Br30 0.00098 -0.00072 -0.00018
Br31 0.00047 0.00030 -0.00080
Br32 -0.00065 -0.00028 -0.00052
Ag1 -0.00103 -0.00048 0.00116
Ag2 -0.00277 -0.00134 -0.00370
Ag3 -0.00040 0.00016 0.00206
Ag4 -0.00807 0.00503 -0.00333

Al4 moved by -0.00050 -0.00502 -0.01413; energy -152895.005515
O1 0.00059 -0.00028 0.00390
O2 0.00023 0.00117 -0.00149
O3 -0.00058 -0.00187 0.00184
O4 -0.04951 -0.05815 -0.02605
Al1 0.00112 -0.00274 0.00100
Al2 -0.00045 -0.00236 0.00268
Al3 0.00100 0.00115 -0.00126
Al4 0.06872 0.13428 0.18475
Cr1 -0.00006 -0.00203 0.00166
Cr2 -0.00083 -0.00106 -0.00274
Cr3 -0.02441 -0.02591 -0.01210
Cr4 0.00176 0.00084 -0.00096
Ga1 -0.00177 -0.00172 0.00913
Ga2 -0.00276 0.00269 -0.00329
Ga3 -0.00026 -0.00110 -0.00343
Ga4 0.00181 -0.00150 -0.00481
Br1 0.00019 -0.00021 0.00147
Br2 -0.00180 0.00132 -0.00001
Br3 0.00174 -0.00087 -0.00252
Br4 0.00209 -0.00054 0.00067
Br5 -0.00017 -0.00005 0.00124
Br6 0.00276 0.00304 -0.00232
Br7 -0.00037 0.00021 -0.00035
Br8 0.00059 -0.00062 0.00031
Br9 -0.00053 0.00029 -0.00004
Br10 0.00039 0.00088 -0.00079
Br11 -0.00037 0.00019 0.00056
Br12 0.00032 0.00082 0.00107
Br13 -0.02518 0.00280 -0.01738
Br14 -0.00111 0.00214 -0.00089
Br15 0.00061 0.00005 0.00108
Br16 0.00011 -0.00058 0.00040
Br17 -0.00038 0.00106 0.00191
Br18 -0.00085 0.00133 -0.00234
Br19 0.00019 0.00133 0.00009
Br20 -0.00065 0.00029 -0.00012
Br21 0.00072 -0.00143 0.00167
Br22 0.00043 0.00110 -0.00089
Br23 0.00141 0.00079 0.00198
Br24 -0.00144 0.00073 0.00127
Br25 0.01889 -0.07449 -0.06206
Br26 -0.00003 0.01853 -0.07741
Br27 -0.00054 0.00032 0.00049
Br28 0.00010 -0.00009 -0.00006
Br29 -0.00116 0.00288 -0.00060
Br30 -0.00072 0.00059 -0.00049
Br31 -0.00095 -0.00059 0.00083
Br32 -0.00019 0.00027 0.00055
Ag1 0.00101 0.00020 -0.00145
Ag2 0.00260 0.00183 0.00282
Ag3 -0.00041 0.00023 -0.00092
Ag4 0.00808 -0.00516 0.00336

Cr1 moved by 0.01500 0.00003 0.00003; energy -152895.005773
O1 0.00087 -0.00029 0.00098
O2 0.03447 0.01133 0.00950
O3 -0.00067 -0.00146 -0.00349
O4 -0.00060 -0.00013 -0.00045
Al1 0.00462 0.01078 0.02177
Al2 -0.01399 -0.00891 -0.01205
Al3 0.00183 0.00124 0.00136
Al4 0.00136 0.00028 -0.00051
Cr1 -0.18643 0.00482 -0.01708
Cr2 0.00031 -0.00079 -0.00080
Cr3 0.00210 0.00040 -0.00015
Cr4 0.00778 0.00016 0.01606
Ga1 0.00124 0.00004 0.00056
Ga2 -0.00005 -0.00043 0.00167
Ga3 -0.00008 -0.00072 -0.00174
Ga4 -0.00104 -0.00051 -0.00088
Br1 -0.00037 0.00053 -0.00081
Br2 0.00272 0.00073 0.00007
Br3 -0.00057 0.00009 -0.00014
Br4 -0.00090 0.00085 0.00066
Br5 0.00042 -0.00026 0.00024
Br6 0.00019 -0.00054 -0.00001
Br7 0.01283 0.00126 0.00794
Br8 0.00046 -0.00023 -0.00065
Br9 0.00039 -0.00196 -0.00182
Br10 0.02116 0.01577 -0.00516
Br11 -0.00169 0.00100 -0.00119
Br12 0.00043 0.00064 0.00039
Br13 -0.00033 -0.00087 0.00019
Br14 -0.00053 0.00127 0.00002
Br15 -0.00017 -0.00023 0.00056
Br16 -0.00056 -0.00036 -0.00013
Br17 0.00037 0.00048 0.00022
Br18 -0.00018 0.00014 -0.00024
Br19 0.00112 0.00131 0.00140
Br20 0.03950 -0.02223 -0.00828
Br21 -0.00038 0.00010 -0.00032
Br22 0.02231 0.01867 -0.00310
Br23 -0.00004 0.00045 0.00019
Br24 -0.00008 0.00024 0.00036
Br25 -0.00124 0.00074 -0.00003
Br26 -0.00051 -0.00001 0.00000
Br27 0.00018 -0.00020 -0.00020
Br28 0.00016 -0.00044 -0.00058
Br29 -0.00115 -0.00060 -0.00246
Br30 0.05358 -0.03075 -0.00789
Br31 -0.00009 -0.00101 -0.00116
Br32 -0.00013 0.00004 0.00018
Ag1 0.00034 -0.00018 0.00034
Ag2 -0.00102 0.00049 -0.00080
Ag3 -0.00060 0.00048 0.00071
Ag4 0.00262 -0.00122 0.00671

Cr1 moved by -0.01500 -0.00003 -0.00003; energy -152895.005788
O1 0.00010 -0.00075 0.00007
O2 -0.03328 -0.01057 -0.00911
O3 0.00047 0.00070 0.00336
O4 0.00062 -0.00018 -0.00008
Al1 -0.00598 -0.01156 -0.02276
Al2 0.01380 0.00825 0.01024
Al3 -0.00022 -0.00090 -0.00086
Al4 -0.00281 0.00087 0.00024
Cr1 0.18530 -0.00564 0.01852
Cr2 0.00089 -0.00042 0.00068
Cr3 -0.00273 0.00051 0.00076
Cr4 -0.00715 0.00024 -0.01720
Ga1 0.00011 -0.00002 -0.00095
Ga2 -0.00032 0.00101 -0.00154
Ga3 0.00093 0.00046 0.00082
Ga4 0.00061 0.00031 0.00098
Br1 -0.00018 -0.00054 0.00114
Br2 -0.00233 -0.00028 0.00023
Br3 -0.00032 0.00020 0.00015
Br4 0.00085 -0.00148 -0.00051
Br5 -0.00036 0.00002 0.00009
Br6 0.00040 0.00008 0.00029
Br7 -0.01274 -0.00110 -0.00748
Br8 -0.00004 -0.00029 0.00067
Br9 -0.00112 0.00197 0.00229
Br10 -0.02009 -0.01442 0.00481
Br11 0.00133 -0.00059 0.00133
Br12 0.00065 -0.00013 0.00015
Br13 0.00094 0.00047 -0.00023
Br14 0.00137 -0.00127 0.00005
Br15 0.00031 0.00008 -0.00074
Br16 0.00053 0.00004 0.00031
Br17 -0.00081 0.00021 -0.00055
Br18 0.00041 -0.00005 0.00003
Br19 -0.00190 -0.00078 -0.00085
Br20 -0.04229 0.02413 0.00834
Br21 0.00012 -0.00043 0.00046
Br22 -0.02253 -0.01931 0.00371
Br23 0.00014 0.00026 0.00007
Br24 -0.00001 -0.00025 -0.00013
Br25 0.00052 -0.00058 0.00019
Br26 0.00021 0.00017 0.00012
Br27 -0.00112 0.00033 -0.00042
Br28 0.00008 0.00044 0.00003
Br29 0.00140 0.00109 0.00246
Br30 -0.05040 0.02823 0.00675
Br31 -0.00039 0.00072 0.00120
Br32 -0.00071 -0.00005 -0.00016
Ag1 -0.00035 -0.00008 -0.00063
Ag2 0.00086 -0.00006 -0.00012
Ag3 -0.00021 -0.00009 0.00043
Ag4 -0.00257 0.00106 -0.00665

Cr1 moved by 0.00152 0.01492 0.00000; energy -152895.005875
O1 0.00003 -0.00158 0.00063
O2 0.01536 0.04010 0.00969
O3 -0.00022 0.00141 0.00139
O4 -0.00122 -0.00251 -0.00036
Al1 0.01161 0.00121 0.02932
Al2 -0.00923 -0.01913 -0.01809
Al3 0.00079 -0.00111 0.00133
Al4 0.00063 0.00478 -0.00005
Cr1 -0.01422 -0.17239 -0.01627
Cr2 0.00027 0.00176 0.00007
Cr3 -0.00016 0.00418 -0.00056
Cr4 0.00107 -0.00649 -0.01003
Ga1 0.00124 0.00195 0.00082
Ga2 -0.00020 -0.00084 -0.00091
Ga3 0.00031 0.00116 -0.00182
Ga4 0.00040 -0.00007 0.00041
Br1 -0.00022 0.00139 0.00087
Br2 0.00143 0.00222 0.00187
Br3 -0.00034 -0.00034 -0.00024
Br4 0.00052 -0.00032 -0.00026
Br5 -0.00012 0.00010 -0.00007
Br6 -0.00042 -0.00163 0.00003
Br7 0.00112 0.01480 0.01231
Br8 0.00016 -0.00003 -0.00009
Br9 -0.00001 -0.00106 -0.00266
Br10 0.01946 0.03777 -0.01109
Br11 -0.00141 0.00129 0.00171
Br12 0.00067 -0.00009 0.00052
Br13 0.00028 -0.00183 0.00012
Br14 0.00126 -0.00054 -0.00002
Br15 -0.00044 -0.00079 0.00056
Br16 -0.00016 0.00035 0.00001
Br17 -0.00068 0.00006 -0.00014
Br18 0.00010 -0.00029 -0.00029
Br19 -0.00034 0.00303 0.00191
Br20 -0.01843 0.02471 0.00618
Br21 0.00007 -0.00031 0.00064
Br22 0.01955 0.03873 -0.00578
Br23 0.00045 -0.00005 0.00007
Br24 -0.00002 0.00007 0.00002
Br25 -0.00112 -0.00105 0.00061
Br26 -0.00100 -0.00159 0.00020
Br27 0.00020 -0.00039 -0.00100
Br28 0.00008 0.00032 -0.00034
Br29 -0.00192 0.00313 -0.00196
Br30 -0.02392 0.02884 0.00496
Br31 0.00090 0.00125 -0.00063
Br32 -0.00024 -0.00047 0.00017
Ag1 -0.00020 -0.00019 -0.00130
Ag2 -0.00051 0.00194 -0.00009
Ag3 -0.00027 0.00008 0.00124
Ag4 -0.00098 -0.00156 -0.00362

Cr1 moved by -0.00152 -0.01492 0.00000; energy -152895.005894
O1 0.00094 0.00055 0.00043
O2 -0.01400 -0.03948 -0.00926
O3 0.00002 -0.00217 -0.00150
O4 0.00124 0.00220 -0.00017
Al1 -0.01271 -0.00219 -0.03027
Al2 0.00899 0.01861 0.01635
Al3 0.00081 0.00144 -0.00084
Al4 -0.00207 -0.00363 -0.00022
Cr1 0.01252 0.17081 0.01650
Cr2 0.00094 -0.00298 -0.00019
Cr3 -0.00046 -0.00328 0.00118
Cr4 -0.00039 0.00678 0.00899
Ga1 0.00011 -0.00193 -0.00121
Ga2 -0.00017 0.00142 0.00102
Ga3 0.00053 -0.00143 0.00091
Ga4 -0.00082 -0.00013 -0.00031
Br1 -0.00032 -0.00143 -0.00054
Br2 -0.00105 -0.00175 -0.00158
Br3 -0.00056 0.00063 0.00026
Br4 -0.00057 -0.00033 0.00040
Br5 0.00018 -0.00033 0.00039
Br6 0.00101 0.00117 0.00024
Br7 -0.00104 -0.01452 -0.01174
Br8 0.00025 -0.00048 0.00012
Br9 -0.00072 0.00105 0.00313
Br10 -0.01696 -0.03449 0.01052
Br11 0.00105 -0.00087 -0.00155
Br12 0.00042 0.00060 0.00002
Br13 0.00032 0.00143 -0.00015
Br14 -0.00042 0.00056 0.00009
Br15 0.00059 0.00065 -0.00075
Br16 0.00013 -0.00067 0.00017
Br17 0.00024 0.00063 -0.00020
Br18 0.00012 0.00038 0.00008
Br19 -0.00045 -0.00252 -0.00135
Br20 0.01752 -0.02441 -0.00621
Br21 -0.00033 -0.00002 -0.00049
Br22 -0.02096 -0.04081 0.00722
Br23 -0.00036 0.00076 0.00019
Br24 -0.00007 -0.00008 0.00021
Br25 0.00041 0.00121 -0.00045
Br26 0.00070 0.00174 -0.00008
Br27 -0.00115 0.00052 0.00038
Br28 0.00017 -0.00031 -0.00022
Br29 0.00219 -0.00263 0.00197
Br30 0.02515 -0.02937 -0.00578
Br31 -0.00138 -0.00154 0.00067
Br32 -0.00061 0.00046 -0.00015
Ag1 0.00019 -0.00008 0.00100
Ag2 0.00035 -0.00150 -0.00082
Ag3 -0.00054 0.00031 -0.00012
Ag4 0.00102 0.00142 0.00365

Cr1 moved by 0.00050 0.00502 0.01413; energy -152895.005228
O1 0.00062 -0.00061 -0.00025
O2 0.01482 0.02336 0.09511
O3 -0.00292 0.00152 -0.00168
O4 0.00016 -0.00032 0.00017
Al1 0.03032 0.03116 0.01014
Al2 -0.01818 -0.02809 0.02846
Al3 0.00256 0.00190 0.00224
Al4 -0.00160 0.00036 -0.00044
Cr1 -0.02186 -0.07275 -0.25052
Cr2 -0.00015 0.00038 0.00025
Cr3 -0.00070 0.00090 -0.00016
Cr4 0.01617 -0.01264 -0.00633
Ga1 0.00072 0.00057 -0.00037
Ga2 0.00052 -0.00217 0.00352
Ga3 0.00030 -0.00044 -0.00036
Ga4 -0.00027 0.00033 0.00192
Br1 -0.00033 0.00136 -0.00074
Br2 -0.00058 0.00440 -0.00210
Br3 -0.00058 -0.00013 -0.00008
Br4 0.00032 -0.00063 0.00003
Br5 0.00018 -0.00009 -0.00063
Br6 0.00031 -0.00033 0.00030
Br7 0.00289 0.01696 0.06508
Br8 0.00038 0.00009 -0.00117
Br9 -0.00104 -0.00449 -0.00072
Br10 0.00140 0.00239 0.01496
Br11 -0.00269 0.00232 0.00171
Br12 0.00042 0.00065 0.00012
Br13 0.00055 -0.00020 -0.00004
Br14 0.00082 -0.00019 0.00022
Br15 -0.00013 -0.00049 -0.00003
Br16 -0.00004 -0.00015 -0.00011
Br17 -0.00046 0.00018 -0.00044
Br18 0.00034 -0.00010 -0.00014
Br19 0.00309 0.00143 -0.00263
Br20 -0.01085 0.01300 0.01743
Br21 -0.00053 0.00030 -0.00049
Br22 0.00456 0.00873 0.01370
Br23 0.00044 0.00022 0.00040
Br24 0.00009 -0.00031 -0.00040
Br25 0.00007 -0.00017 0.00087
Br26 0.00011 0.00026 0.00031
Br27 0.00044 -0.00076 -0.00029
Br28 0.00004 -0.00079 -0.00092
Br29 -0.00454 0.00021 -0.00035
Br30 -0.01411 0.01497 0.01807
Br31 -0.00138 -0.00063 -0.00040
Br32 -0.00046 0.00002 -0.00013
Ag1 0.00019 -0.00075 -0.00019
Ag2 -0.00109 0.00108 -0.00072
Ag3 -0.00047 0.00119 0.00164
Ag4 0.00209 -0.00300 -0.00383

Cr1 moved by -0.00050 -0.00502 -0.01413; energy -152895.005243
O1 0.00034 -0.00043 0.00129
O2 -0.01138 -0.02074 -0.08447
O3 0.00271 -0.00226 0.00154
O4 -0.00014 0.00001 -0.00068
Al1 -0.03101 -0.03160 -0.01103
Al2 0.01766 0.02700 -0.02960
Al3 -0.00094 -0.00155 -0.00172
Al4 0.00014 0.00078 0.00017
Cr1 0.01961 0.07042 0.24624
Cr2 0.00136 -0.00159 -0.00034
Cr3 0.00007 0.00001 0.00077
Cr4 -0.01546 0.01292 0.00524
Ga1 0.00063 -0.00055 -0.00004
Ga2 -0.00090 0.00275 -0.00337
Ga3 0.00055 0.00018 -0.00054
Ga4 -0.00016 -0.00053 -0.00179
Br1 -0.00020 -0.00139 0.00106
Br2 0.00095 -0.00390 0.00237
Br3 -0.00032 0.00041 0.00010
Br4 -0.00036 -0.00002 0.00011
Br5 -0.00012 -0.00015 0.00094
Br6 0.00029 -0.00013 -0.00002
Br7 -0.00405 -0.01749 -0.07018
Br8 0.00003 -0.00060 0.00118
Br9 0.00030 0.00444 0.00117
Br10 -0.00102 -0.00217 -0.01505
Br11 0.00230 -0.00188 -0.00155
Br12 0.00067 -0.00015 0.00042
Br13 0.00005 -0.00020 0.00000
Br14 0.00003 0.00020 -0.00015
Br15 0.00027 0.00034 -0.00016
Br16 0.00000 -0.00016 0.00029
Br17 0.00002 0.00051 0.00010
Br18 -0.00012 0.00019 -0.00007
Br19 -0.00384 -0.00090 0.00315
Br20 0.01073 -0.01308 -0.01745
Br21 0.00026 -0.00062 0.00063
Br22 -0.00412 -0.00823 -0.01357
Br23 -0.00034 0.00049 -0.00015
Br24 -0.00018 0.00030 0.00062
Br25 -0.00078 0.00033 -0.00072
Br26 -0.00041 -0.00009 -0.00019
Br27 -0.00139 0.00090 -0.00033
Br28 0.00021 0.00079 0.00036
Br29 0.00475 0.00028 0.00036
Br30 0.01441 -0.01505 -0.01862
Br31 0.00091 0.00034 0.00041
Br32 -0.00038 -0.00003 0.00016
Ag1 -0.00019 0.00048 -0.00010
Ag2 0.00091 -0.00064 -0.00020
Ag3 -0.00034 -0.00080 -0.00049
Ag4 -0.00204 0.00285 0.00386

Cr2 moved by 0.01500 0.00003 0.00003; energy -152895.005805
O1 0.03410 0.01146 0.01492
O2 0.00104 0.00062 0.00079
O3 -0.00066 -0.00029 -0.00023
O4 -0.00061 -0.00125 -0.00382
Al1 -0.00109 -0.00109 -0.00179
Al2 -0.00089 -0.00070 -0.00166
Al3 0.00289 -0.00021 -0.00014
Al4 0.00032 0.00172 0.00096
Cr1 -0.00072 -0.00075 0.00002
Cr2 -0.18315 0.00715 -0.02121
Cr3 0.00720 0.00046 0.01720
Cr4 0.00275 0.00002 -0.00096
Ga1 0.00076 -0.00069 0.00152
Ga2 0.00035 0.00032 0.00078
Ga3 0.00557 0.00933 0.02011
Ga4 -0.01338 -0.00933 -0.01041
Br1 -0.00036 -0.00031 0.00003
Br2 0.00054 0.00012 0.00019
Br3 -0.00014 0.00013 -0.00071
Br4 0.01217 0.00075 0.00676
Br5 0.00238 0.00049 -0.00001
Br6 0.00019 0.00028 -0.00089
Br7 -0.00090 0.00114 0.00074
Br8 0.00009 -0.00031 -0.00013
Br9 -0.00048 0.00041 0.00033
Br10 -0.00004 0.00005 0.00045
Br11 -0.00113 0.00142 0.00008
Br12 0.00124 -0.00145 -0.00158
Br13 -0.00024 -0.00044 -0.00024
Br14 -0.00111 0.00083 -0.00129
Br15 0.01892 0.01342 -0.00565
Br16 -0.00066 -0.00086 0.00031
Br17 0.02111 0.01838 -0.00218
Br18 -0.00013 0.00032 -0.00053
Br19 -0.00038 0.00048 0.00048
Br20 -0.00016 0.00006 0.00002
Br21 -0.00041 -0.00007 -0.00006
Br22 0.00069 0.00037 0.00039
Br23 0.04225 -0.02338 -0.00899
Br24 0.00186 0.00093 0.00073
Br25 -0.00031 -0.00037 -0.00023
Br26 -0.00004 -0.00087 -0.00111
Br27 0.05038 -0.02748 -0.00756
Br28 -0.00078 0.00071 -0.00040
Br29 0.00038 0.00034 0.00017
Br30 0.00073 -0.00028 -0.00018
Br31 -0.00058 -0.00020 -0.00005
Br32 -0.00105 -0.00084 -0.00215
Ag1 -0.00093 0.00015 -0.00047
Ag2 0.00027 0.00015 0.00008
Ag3 0.00231 -0.00104 0.00740
Ag4 -0.00017 0.00020 0.00013

Cr2 moved by -0.01500 -0.00003 -0.00003; energy -152895.005787
O1 -0.03284 -0.01244 -0.01340
O2 0.00031 0.00014 -0.00018
O3 0.00047 -0.00046 0.00011
O4 0.00064 0.00095 0.00332
Al1 -0.00014 0.00018 0.00064
Al2 0.00062 0.00000 -0.00001
Al3 -0.00131 0.00052 0.00067
Al4 -0.00180 -0.00060 -0.00121
Cr1 -0.00014 -0.00015 0.00139
Cr2 0.18444 -0.00853 0.02078
Cr3 -0.00773 0.00034 -0.01653
Cr4 -0.00204 0.00027 -0.00011
Ga1 0.00059 0.00073 -0.00191
Ga2 -0.00071 0.00028 -0.00064
Ga3 -0.00462 -0.00973 -0.02117
Ga4 0.01289 0.00912 0.01061
Br1 -0.00019 0.00028 0.00029
Br2 -0.00017 0.00036 0.00010
Br3 -0.00076 0.00015 0.00073
Br4 -0.01232 -0.00140 -0.00676
Br5 -0.00234 -0.00070 0.00034
Br6 0.00040 -0.00074 0.00115
Br7 0.00087 -0.00100 -0.00043
Br8 0.00033 -0.00020 0.00015
Br9 -0.00025 -0.00042 0.00014
Br10 0.00047 0.00026 -0.00070
Br11 0.00077 -0.00098 0.00007
Br12 -0.00015 0.00193 0.00212
Br13 0.00085 0.00005 0.00020
Br14 0.00197 -0.00081 0.00137
Br15 -0.01936 -0.01453 0.00555
Br16 0.00063 0.00054 -0.00014
Br17 -0.02106 -0.01682 0.00137
Br18 0.00035 -0.00022 0.00032
Br19 -0.00039 0.00004 0.00008
Br20 0.00004 -0.00013 -0.00010
Br21 0.00014 -0.00026 0.00021
Br22 -0.00040 -0.00010 -0.00029
Br23 -0.03938 0.02211 0.00908
Br24 -0.00194 -0.00094 -0.00050
Br25 -0.00039 0.00053 0.00038
Br26 -0.00025 0.00104 0.00121
Br27 -0.05435 0.03001 0.00744
Br28 0.00104 -0.00071 -0.00017
Br29 -0.00014 0.00017 -0.00014
Br30 -0.00049 0.00016 -0.00050
Br31 0.00011 -0.00008 0.00007
Br32 0.00020 0.00085 0.00220
Ag1 0.00093 -0.00042 0.00017
Ag2 -0.00044 0.00028 -0.00100
Ag3 -0.00313 0.00144 -0.00630
Ag4 0.00021 -0.00036 -0.00011

Cr2 moved by 0.00152 0.01492 0.00000; energy -152895.005923
O1 0.01687 0.03936 0.01559
O2 0.00030 -0.00058 0.00040
O3 -0.00132 -0.00270 -0.00013
O4 -0.00008 0.00161 0.00120
Al1 -0.00076 0.00076 -0.00185
Al2 0.00039 -0.00036 -0.00047
Al3 0.00225 0.00439 0.00028
Al4 -0.00077 -0.00074 0.00099
Cr1 -0.00066 0.00192 0.00083
Cr2 -0.00962 -0.16617 -0.02072
Cr3 0.00051 -0.00600 -0.00907
Cr4 0.00048 0.00385 -0.00145
Ga1 0.00065 -0.00106 -0.00110
Ga2 0.00039 0.00225 0.00105
Ga3 0.01052 0.00037 0.02783
Ga4 -0.00983 -0.01880 -0.01680
Br1 -0.00100 -0.00140 0.00008
Br2 0.00007 0.00047 -0.00012
Br3 -0.00044 0.00032 -0.00015
Br4 0.00080 0.01372 0.01070
Br5 0.00097 0.00224 0.00150
Br6 0.00031 0.00111 0.00080
Br7 0.00053 0.00006 -0.00017
Br8 0.00032 -0.00074 -0.00023
Br9 -0.00024 -0.00037 0.00048
Br10 -0.00036 -0.00055 0.00042
Br11 0.00068 -0.00035 0.00004
Br12 0.00092 -0.00015 -0.00219
Br13 0.00017 0.00031 -0.00011
Br14 -0.00075 0.00107 0.00161
Br15 0.01541 0.03308 -0.01188
Br16 -0.00004 -0.00185 0.00025
Br17 0.01939 0.03979 -0.00489
Br18 0.00032 -0.00010 0.00044
Br19 -0.00033 0.00036 0.00022
Br20 0.00034 -0.00044 -0.00010
Br21 -0.00014 -0.00050 -0.00011
Br22 -0.00029 -0.00017 0.00012
Br23 -0.01710 0.02379 0.00653
Br24 0.00018 0.00262 0.00154
Br25 -0.00040 0.00040 0.00003
Br26 0.00103 0.00152 -0.00062
Br27 -0.02491 0.02814 0.00511
Br28 -0.00067 -0.00112 0.00028
Br29 0.00029 -0.00020 0.00016
Br30 0.00076 -0.00046 -0.00092
Br31 -0.00111 -0.00178 0.00016
Br32 -0.00207 0.00278 -0.00175
Ag1 -0.00042 0.00158 0.00023
Ag2 -0.00028 0.00016 -0.00158
Ag3 -0.00142 -0.00127 -0.00313
Ag4 0.00013 -0.00020 0.00068

Cr2 moved by -0.00152 -0.01492 0.00000; energy -152895.005936
O1 -0.01585 -0.04014 -0.01411
O2 0.00106 0.00134 0.00021
O3 0.00113 0.00195 0.00002
O4 0.00011 -0.00192 -0.00173
Al1 -0.00046 -0.00168 0.00070
Al2 -0.00067 -0.00034 -0.00119
Al3 -0.00068 -0.00407 0.00024
Al4 -0.00070 0.00188 -0.00123
Cr1 -0.00022 -0.00280 0.00058
Cr2 0.01150 0.16549 0.02151
Cr3 -0.00110 0.00691 0.00966
Cr4 0.00022 -0.00355 0.00037
Ga1 0.00071 0.00109 0.00073
Ga2 -0.00075 -0.00164 -0.00090
Ga3 -0.00980 -0.00060 -0.02893
Ga4 0.00940 0.01846 0.01693
Br1 0.00045 0.00136 0.00024
Br2 0.00030 0.00000 0.00041
Br3 -0.00045 -0.00004 0.00017
Br4 -0.00095 -0.01447 -0.01082
Br5 -0.00092 -0.00247 -0.00116
Br6 0.00027 -0.00157 -0.00053
Br7 -0.00056 0.00010 0.00049
Br8 0.00010 0.00022 0.00025
Br9 -0.00049 0.00036 -0.00001
Br10 0.00078 0.00085 -0.00067
Br11 -0.00103 0.00077 0.00012
Br12 0.00018 0.00064 0.00274
Br13 0.00044 -0.00070 0.00007
Br14 0.00160 -0.00105 -0.00154
Br15 -0.01725 -0.03620 0.01201
Br16 0.00002 0.00154 -0.00008
Br17 -0.01817 -0.03672 0.00327
Br18 -0.00009 0.00019 -0.00066
Br19 -0.00044 0.00016 0.00034
Br20 -0.00045 0.00036 0.00002
Br21 -0.00012 0.00018 0.00025
Br22 0.00058 0.00044 -0.00002
Br23 0.01793 -0.02340 -0.00632
Br24 -0.00025 -0.00263 -0.00132
Br25 -0.00030 -0.00024 0.00012
Br26 -0.00132 -0.00135 0.00071
Br27 0.02304 -0.02765 -0.00559
Br28 0.00092 0.00112 -0.00084
Br29 -0.00005 0.00072 -0.00014
Br30 -0.00051 0.00033 0.00024
Br31 0.00064 0.00150 -0.00014
Br32 0.00119 -0.00277 0.00178
Ag1 0.00041 -0.00186 -0.00053
Ag2 0.00011 0.00027 0.00066
Ag3 0.00061 0.00164 0.00426
Ag4 -0.00009 0.00004 -0.00065

Cr2 moved by 0.00050 0.00502 0.01413; energy -152895.005139
O1 0.01780 0.02502 0.11207
O2 0.00079 0.00025 -0.00059
O3 0.00004 -0.00056 0.00045
O4 -0.00287 0.00178 -0.00195
Al1 -0.00073 -0.00074 -0.00031
Al2 -0.00017 0.00018 0.00124
Al3 0.00000 0.00004 -0.00018
Al4 0.00100 0.00238 0.00205
Cr1 -0.00121 0.00054 0.00099
Cr2 -0.02127 -0.07361 -0.25972
Cr3 0.01589 -0.01232 -0.00554
Cr4 -0.00002 0.00068 -0.00107
Ga1 0.00134 -0.00253 0.00342
Ga2 -0.00008 0.00088 -0.00022
Ga3 0.02884 0.02976 0.00789
Ga4 -0.01782 -0.02711 0.02462
Br1 -0.00028 -0.00015 0.00037
Br2 0.00033 0.00023 -0.00074
Br3 -0.00017 0.00045 -0.00130
Br4 0.00279 0.01603 0.06534
Br5 -0.00090 0.00414 -0.00200
Br6 0.00025 0.00117 -0.00081
Br7 0.00035 -0.00024 0.00014
Br8 0.00003 -0.00052 -0.00004
Br9 -0.00047 0.00045 -0.00001
Br10 0.00001 -0.00025 -0.00010
Br11 0.00023 0.00002 0.00028
Br12 -0.00005 -0.00408 -0.00055
Br13 0.00029 -0.00021 -0.00025
Br14 -0.00210 0.00214 0.00159
Br15 0.00175 0.00299 0.01366
Br16 0.00024 -0.00027 0.00011
Br17 0.00338 0.00789 0.01300
Br18 -0.00027 0.00051 -0.00070
Br19 -0.00019 -0.00005 -0.00036
Br20 0.00035 -0.00020 0.00024
Br21 0.00012 -0.00033 0.00004
Br22 -0.00013 0.00000 -0.00025
Br23 -0.01112 0.01327 0.01766
Br24 0.00313 0.00121 -0.00236
Br25 -0.00041 -0.00080 -0.00067
Br26 -0.00129 -0.00038 -0.00046
Br27 -0.01499 0.01475 0.01812
Br28 0.00053 -0.00029 0.00059
Br29 0.00006 0.00030 -0.00021
Br30 0.00105 -0.00080 -0.00032
Br31 -0.00003 -0.00002 0.00031
Br32 -0.00500 -0.00002 -0.00032
Ag1 -0.00105 0.00080 -0.00044
Ag2 0.00013 -0.00042 -0.00044
Ag3 0.00194 -0.00291 -0.00341
Ag4 -0.00003 0.00095 0.00116

Cr2 moved by -0.00050 -0.00502 -0.01413; energy -152895.005108
O1 -0.01925 -0.02809 -0.12270
O2 0.00057 0.00052 0.00122
O3 -0.00023 -0.00019 -0.00058
O4 0.00291 -0.00211 0.00146
Al1 -0.00050 -0.00017 -0.00084
Al2 -0.00011 -0.00088 -0.00293
Al3 0.00159 0.00029 0.00071
Al4 -0.00249 -0.00126 -0.00233
Cr1 0.00033 -0.00143 0.00040
Cr2 0.02428 0.07404 0.26708
Cr3 -0.01652 0.01324 0.00616
Cr4 0.00073 -0.00040 0.00000
Ga1 0.00001 0.00258 -0.00382
Ga2 -0.00030 -0.00029 0.00037
Ga3 -0.02853 -0.03052 -0.00899
Ga4 0.01766 0.02734 -0.02498
Br1 -0.00027 0.00012 -0.00006
Br2 0.00004 0.00025 0.00104
Br3 -0.00073 -0.00017 0.00133
Br4 -0.00177 -0.01604 -0.06001
Br5 0.00097 -0.00440 0.00234
Br6 0.00033 -0.00163 0.00109
Br7 -0.00038 0.00041 0.00018
Br8 0.00039 0.00001 0.00006
Br9 -0.00025 -0.00046 0.00048
Br10 0.00042 0.00056 -0.00015
Br11 -0.00059 0.00040 -0.00013
Br12 0.00115 0.00461 0.00111
Br13 0.00032 -0.00018 0.00021
Br14 0.00298 -0.00215 -0.00152
Br15 -0.00158 -0.00308 -0.01399
Br16 -0.00027 -0.00003 0.00007
Br17 -0.00396 -0.00741 -0.01338
Br18 0.00050 -0.00042 0.00050
Br19 -0.00058 0.00057 0.00092
Br20 -0.00047 0.00012 -0.00032
Br21 -0.00038 0.00000 0.00009
Br22 0.00042 0.00027 0.00036
Br23 0.01121 -0.01256 -0.01748
Br24 -0.00324 -0.00123 0.00261
Br25 -0.00029 0.00096 0.00082
Br26 0.00098 0.00055 0.00058
Br27 0.01396 -0.01464 -0.01887
Br28 -0.00028 0.00029 -0.00114
Br29 0.00018 0.00021 0.00023
Br30 -0.00079 0.00067 -0.00036
Br31 -0.00045 -0.00027 -0.00029
Br32 0.00419 0.00004 0.00035
Ag1 0.00105 -0.00108 0.00016
Ag2 -0.00031 0.00085 -0.00049
Ag3 -0.00275 0.00331 0.00456
Ag4 0.00007 -0.00112 -0.00114

Cr3 moved by 0.01500 0.00003 0.00003; energy -152895.005779
O1 -0.00009 -0.00158 -0.00291
O2 0.00009 0.00044 0.00010
O3 0.00029 -0.00012 0.00041
O4 0.03424 0.01169 0.01198
Al1 0.00147 -0.00083 -0.00094
Al2 0.00041 -0.00036 -0.00006
Al3 0.00031 -0.00045 -0.00100
Al4 0.00416 0.01119 0.02144
Cr1 0.00198 -0.00054 0.00024
Cr2 0.00802 -0.00053 0.01681
Cr3 -0.18579 0.00722 -0.02043
Cr4 0.00008 -0.00006 -0.00124
Ga1 -0.01269 -0.00892 -0.01096
Ga2 -0.00100 -0.00011 -0.00088
Ga3 0.00144 0.00092 0.00057
Ga4 -0.00007 -0.00085 0.00160
Br1 0.00033 0.00011 0.00051
Br2 -0.00010 0.00034 0.00000
Br3 0.00133 0.00106 0.00079
Br4 0.04018 -0.02240 -0.00865
Br5 -0.00021 0.00017 -0.00024
Br6 0.02150 0.01746 -0.00172
Br7 -0.00010 0.00016 0.00022
Br8 0.00018 0.00000 0.00027
Br9 -0.00125 0.00069 0.00012
Br10 -0.00012 0.00008 -0.00019
Br11 0.00044 -0.00002 0.00022
Br12 0.00061 -0.00021 -0.00005
Br13 -0.00083 -0.00106 -0.00244
Br14 0.05399 -0.02998 -0.00770
Br15 0.00024 -0.00093 -0.00126
Br16 0.00026 -0.00008 0.00025
Br17 -0.00033 0.00086 -0.00115
Br18 0.00254 0.00065 -0.00026
Br19 -0.00048 0.00021 0.00011
Br20 -0.00096 0.00107 0.00054
Br21 0.00026 -0.00030 0.00016
Br22 0.00004 -0.00015 -0.00004
Br23 0.01275 0.00138 0.00741
Br24 0.00020 0.00003 -0.00054
Br25 0.00038 -0.00187 -0.00196
Br26 0.01977 0.01461 -0.00465
Br27 -0.00199 0.00087 -0.00161
Br28 0.00001 0.00041 -0.00018
Br29 -0.00053 -0.00039 0.00023
Br30 -0.00087 0.00115 -0.00037
Br31 -0.00050 -0.00028 0.00060
Br32 -0.00099 -0.00020 -0.00019
Ag1 -0.00021 0.00013 -0.00004
Ag2 0.00261 -0.00091 0.00630
Ag3 -0.00007 0.00010 0.00106
Ag4 -0.00094 0.00014 -0.00033

Cr3 moved by -0.01500 -0.00003 -0.00003; energy -152895.005789
O1 0.00105 0.00053 0.00394
O2 0.00127 0.00033 0.00052
O3 -0.00048 -0.00063 -0.00052
O4 -0.03446 -0.01204 -0.01282
Al1 -0.00268 -0.00008 -0.00022
Al2 -0.00069 -0.00034 -0.00162
Al3 0.00128 0.00078 0.00151
Al4 -0.00575 -0.00990 -0.02156
Cr1 -0.00285 -0.00037 0.00117
Cr2 -0.00691 -0.00056 -0.01699
Cr3 0.18505 -0.00621 0.02117
Cr4 0.00063 0.00034 0.00016
Ga1 0.01412 0.00897 0.01047
Ga2 0.00062 0.00071 0.00101
Ga3 -0.00058 -0.00117 -0.00151
Ga4 -0.00035 0.00064 -0.00149
Br1 -0.00087 -0.00013 -0.00019
Br2 0.00047 0.00014 0.00030
Br3 -0.00223 -0.00077 -0.00078
Br4 -0.04299 0.02374 0.00896
Br5 0.00028 -0.00041 0.00057
Br6 -0.02140 -0.01881 0.00246
Br7 0.00006 0.00000 0.00009
Br8 0.00024 -0.00052 -0.00025
Br9 0.00051 -0.00070 0.00036
Br10 0.00055 0.00022 -0.00006
Br11 -0.00079 0.00045 -0.00007
Br12 0.00048 0.00071 0.00060
Br13 0.00144 0.00064 0.00238
Br14 -0.05016 0.02759 0.00727
Br15 -0.00011 0.00078 0.00109
Br16 -0.00029 -0.00023 -0.00007
Br17 -0.00011 -0.00017 0.00081
Br18 -0.00230 -0.00058 0.00004
Br19 -0.00029 0.00031 0.00045
Br20 0.00083 -0.00113 -0.00062
Br21 -0.00052 -0.00003 -0.00001
Br22 0.00026 0.00043 0.00015
Br23 -0.01253 -0.00067 -0.00699
Br24 -0.00029 -0.00004 0.00076
Br25 -0.00108 0.00205 0.00211
Br26 -0.01947 -0.01347 0.00469
Br27 0.00103 -0.00075 0.00097
Br28 0.00024 -0.00040 -0.00038
Br29 0.00077 0.00090 -0.00020
Br30 0.00112 -0.00128 -0.00031
Br31 0.00002 -0.00001 -0.00058
Br32 0.00014 0.00019 0.00022
Ag1 0.00020 -0.00040 -0.00025
Ag2 -0.00277 0.00134 -0.00718
Ag3 -0.00073 0.00029 0.00008
Ag4 0.00099 -0.00029 0.00036

Cr3 moved by 0.00152 0.01492 0.00000; energy -152895.005912
O1 0.00042 0.00129 0.00201
O2 -0.00049 -0.00190 0.00015
O3 -0.00050 -0.00137 0.00009
O4 0.01591 0.04045 0.01211
Al1 0.00080 0.00371 -0.00051
Al2 0.00034 0.00154 0.00016
Al3 0.00066 0.00140 -0.00109
Al4 0.01063 0.00172 0.02940
Cr1 -0.00024 0.00327 -0.00020
Cr2 0.00143 -0.00705 -0.00954
Cr3 -0.01252 -0.16857 -0.02075
Cr4 0.00012 0.00252 -0.00045
Ga1 -0.00876 -0.01870 -0.01739
Ga2 0.00043 0.00031 0.00042
Ga3 0.00035 -0.00147 0.00067
Ga4 -0.00023 -0.00123 -0.00090
Br1 -0.00073 -0.00028 0.00023
Br2 0.00018 -0.00009 -0.00005
Br3 -0.00023 0.00279 0.00150
Br4 -0.01819 0.02390 0.00644
Br5 0.00023 -0.00028 0.00074
Br6 0.01879 0.03770 -0.00384
Br7 0.00037 -0.00031 0.00010
Br8 0.00023 -0.00017 -0.00007
Br9 -0.00114 -0.00112 0.00079
Br10 -0.00065 -0.00145 -0.00002
Br11 0.00046 -0.00018 -0.00050
Br12 0.00049 0.00060 0.00023
Br13 -0.00174 0.00263 -0.00195
Br14 -0.02313 0.02796 0.00544
Br15 0.00125 0.00127 -0.00081
Br16 0.00016 -0.00062 0.00026
Br17 -0.00017 0.00173 0.00059
Br18 0.00115 0.00227 0.00135
Br19 -0.00026 -0.00024 0.00004
Br20 0.00049 -0.00004 -0.00037
Br21 -0.00028 0.00003 -0.00015
Br22 -0.00060 -0.00125 0.00008
Br23 0.00102 0.01475 0.01140
Br24 -0.00010 0.00022 0.00002
Br25 0.00004 -0.00084 -0.00279
Br26 0.01777 0.03647 -0.01069
Br27 -0.00172 0.00112 0.00131
Br28 0.00025 -0.00036 -0.00001
Br29 0.00008 -0.00141 0.00017
Br30 0.00095 -0.00061 -0.00039
Br31 -0.00080 -0.00086 0.00060
Br32 -0.00057 0.00051 -0.00007
Ag1 0.00012 -0.00023 0.00049
Ag2 -0.00108 -0.00133 -0.00409
Ag3 -0.00061 0.00015 -0.00060
Ag4 -0.00040 0.00164 0.00040

Cr3 moved by -0.00152 -0.01492 0.00000; energy -152895.005902
O1 0.00054 -0.00233 -0.00096
O2 0.00185 0.00267 0.00046
O3 0.00031 0.00063 -0.00020
O4 -0.01590 -0.04095 -0.01293
Al1 -0.00199 -0.00462 -0.00065
Al2 -0.00063 -0.00225 -0.00184
Al3 0.00093 -0.00107 0.00161
Al4 -0.01197 -0.00063 -0.02945
Cr1 -0.00062 -0.00418 0.00161
Cr2 -0.00027 0.00586 0.00945
Cr3 0.01116 0.16894 0.02024
Cr4 0.00060 -0.00224 -0.00062
Ga1 0.01013 0.01887 0.01697
Ga2 -0.00080 0.00029 -0.00029
Ga3 0.00049 0.00121 -0.00161
Ga4 -0.00019 0.00102 0.00099
Br1 0.00019 0.00026 0.00009
Br2 0.00019 0.00056 0.00035
Br3 -0.00069 -0.00251 -0.00148
Br4 0.01741 -0.02421 -0.00625
Br5 -0.00017 0.00004 -0.00041
Br6 -0.01989 -0.04059 0.00541
Br7 -0.00042 0.00047 0.00021
Br8 0.00018 -0.00035 0.00009
Br9 0.00041 0.00111 -0.00031
Br10 0.00108 0.00176 -0.00023
Br11 -0.00081 0.00061 0.00067
Br12 0.00060 -0.00009 0.00032
Br13 0.00237 -0.00304 0.00190
Br14 0.02491 -0.02833 -0.00552
Br15 -0.00111 -0.00142 0.00065
Br16 -0.00019 0.00031 -0.00008
Br17 -0.00026 -0.00106 -0.00092
Br18 -0.00092 -0.00219 -0.00157
Br19 -0.00050 0.00076 0.00052
Br20 -0.00062 -0.00004 0.00028
Br21 0.00002 -0.00036 0.00030
Br22 0.00089 0.00153 0.00002
Br23 -0.00081 -0.01393 -0.01087
Br24 0.00001 -0.00023 0.00021
Br25 -0.00075 0.00101 0.00294
Br26 -0.01606 -0.03333 0.01053
Br27 0.00077 -0.00101 -0.00194
Br28 0.00000 0.00037 -0.00055
Br29 0.00016 0.00191 -0.00014
Br30 -0.00071 0.00050 -0.00029
Br31 0.00034 0.00058 -0.00058
Br32 -0.00027 -0.00052 0.00009
Ag1 -0.00012 -0.00004 -0.00080
Ag2 0.00091 0.00178 0.00318
Ag3 -0.00020 0.00023 0.00173
Ag4 0.00045 -0.00179 -0.00038

Cr3 moved by 0.00050 0.00502 0.01413; energy -152895.005162
O1 -0.00253 0.00121 -0.00115
O2 0.00082 0.00023 0.00075
O3 0.00004 -0.00047 -0.00092
O4 0.01954 0.02808 0.10736
Al1 -0.00139 -0.00064 -0.00095
Al2 -0.00006 0.00020 -0.00103
Al3 0.00066 -0.00015 0.00046
Al4 0.02877 0.03150 0.01054
Cr1 -0.00080 0.00002 0.00023
Cr2 0.01679 -0.01326 -0.00595
Cr3 -0.02420 -0.07461 -0.25921
Cr4 -0.00039 0.00112 -0.00019
Ga1 -0.01776 -0.02833 0.02650
Ga2 -0.00021 0.00079 0.00208
Ga3 0.00206 0.00193 0.00163
Ga4 0.00056 -0.00261 0.00352
Br1 -0.00054 -0.00018 -0.00019
Br2 0.00039 0.00007 0.00008
Br3 0.00284 0.00129 -0.00256
Br4 -0.01118 0.01270 0.01776
Br5 -0.00037 0.00036 -0.00043
Br6 0.00437 0.00796 0.01337
Br7 0.00038 -0.00008 0.00042
Br8 0.00037 -0.00060 -0.00056
Br9 0.00003 -0.00028 0.00108
Br10 0.00043 0.00030 0.00013
Br11 0.00072 -0.00050 0.00011
Br12 0.00054 -0.00058 -0.00030
Br13 -0.00443 -0.00033 -0.00043
Br14 -0.01385 0.01484 0.01863
Br15 -0.00110 -0.00062 -0.00069
Br16 -0.00006 -0.00011 -0.00013
Br17 -0.00029 0.00174 -0.00109
Br18 -0.00082 0.00415 -0.00216
Br19 -0.00053 0.00003 0.00019
Br20 0.00029 -0.00034 -0.00008
Br21 -0.00001 -0.00014 -0.00072
Br22 0.00014 0.00004 0.00025
Br23 0.00245 0.01641 0.06335
Br24 0.00012 0.00036 -0.00107
Br25 -0.00099 -0.00439 -0.00092
Br26 0.00120 0.00249 0.01485
Br27 -0.00303 0.00219 0.00134
Br28 0.00001 0.00046 -0.00050
Br29 0.00035 0.00020 0.00002
Br30 0.00051 -0.00024 -0.00016
Br31 -0.00044 -0.00055 0.00006
Br32 -0.00041 -0.00007 -0.00012
Ag1 -0.00008 0.00082 0.00092
Ag2 0.00224 -0.00276 -0.00443
Ag3 -0.00019 -0.00044 0.00055
Ag4 -0.00097 0.00080 -0.00026

Cr3 moved by -0.00050 -0.00502 -0.01413; energy -152895.005183
O1 0.00347 -0.00225 0.00217
O2 0.00054 0.00055 -0.00012
O3 -0.00023 -0.00028 0.00079
O4 -0.01716 -0.02634 -0.09706
Al1 0.00017 -0.00029 -0.00021
Al2 -0.00022 -0.00089 -0.00066
Al3 0.00094 0.00048 0.00006
Al4 -0.02969 -0.02985 -0.01056
Cr1 -0.00007 -0.00092 0.00118
Cr2 -0.01558 0.01206 0.00583
Cr3 0.02187 0.07387 0.25330
Cr4 0.00112 -0.00084 -0.00086
Ga1 0.01886 0.02794 -0.02642
Ga2 -0.00016 -0.00019 -0.00193
Ga3 -0.00119 -0.00217 -0.00253
Ga4 -0.00098 0.00238 -0.00340
Br1 -0.00001 0.00017 0.00051
Br2 -0.00001 0.00041 0.00023
Br3 -0.00372 -0.00100 0.00255
Br4 0.01114 -0.01335 -0.01755
Br5 0.00043 -0.00060 0.00075
Br6 -0.00364 -0.00822 -0.01308
Br7 -0.00042 0.00024 -0.00011
Br8 0.00004 0.00008 0.00057
Br9 -0.00076 0.00027 -0.00061
Br10 0.00000 0.00001 -0.00038
Br11 -0.00108 0.00094 0.00004
Br12 0.00055 0.00108 0.00084
Br13 0.00500 -0.00009 0.00039
Br14 0.01477 -0.01481 -0.01843
Br15 0.00125 0.00047 0.00049
Br16 0.00003 -0.00020 0.00030
Br17 -0.00013 -0.00106 0.00074
Br18 0.00104 -0.00403 0.00193
Br19 -0.00024 0.00048 0.00037
Br20 -0.00041 0.00026 0.00000
Br21 -0.00025 -0.00019 0.00086
Br22 0.00015 0.00024 -0.00014
Br23 -0.00343 -0.01634 -0.06843
Br24 -0.00021 -0.00036 0.00129
Br25 0.00028 0.00452 0.00105
Br26 -0.00154 -0.00241 -0.01457
Br27 0.00204 -0.00204 -0.00195
Br28 0.00024 -0.00045 -0.00005
Br29 -0.00011 0.00030 0.00001
Br30 -0.00026 0.00013 -0.00051
Br31 -0.00004 0.00027 -0.00004
Br32 -0.00044 0.00006 0.00014
Ag1 0.00007 -0.00109 -0.00121
Ag2 -0.00241 0.00319 0.00351
Ag3 -0.00062 0.00083 0.00060
Ag4 0.00101 -0.00094 0.00027

Cr4 moved by 0.01500 0.00003 0.00003; energy -152895.005798
O1 -0.00012 -0.00053 0.00033
O2 0.00000 -0.00069 -0.00313
O3 0.03453 0.01182 0.01261
O4 0.00040 0.00010 0.00021
Al1 0.00047 0.00068 0.00059
Al2 0.00003 -0.00110 0.00087
Al3 0.00592 0.01082 0.02173
Al4 -0.00122 -0.00004 -0.00139
Cr1 0.00707 -0.00056 0.01725
Cr2 0.00299 -0.00071 -0.00050
Cr3 -0.00059 0.00025 -0.00041
Cr4 -0.18390 0.00597 -0.02181
Ga1 -0.00014 -0.00040 -0.00115
Ga2 -0.01382 -0.00893 -0.01058
Ga3 0.00254 -0.00036 -0.00082
Ga4 0.00034 -0.00007 0.00081
Br1 0.02176 0.01874 -0.00232
Br2 -0.00004 0.00051 -0.00028
Br3 -0.00048 0.00040 0.00027
Br4 -0.00012 -0.00022 0.00014
Br5 -0.00026 -0.00002 0.00002
Br6 0.00090 -0.00011 0.00049
Br7 0.04143 -0.02373 -0.00835
Br8 0.00200 0.00070 0.00079
Br9 -0.00032 -0.00045 -0.00007
Br10 0.00037 -0.00074 -0.00129
Br11 0.04997 -0.02792 -0.00668
Br12 -0.00024 0.00080 0.00017
Br13 0.00058 -0.00012 0.00014
Br14 0.00104 -0.00025 0.00017
Br15 -0.00026 -0.00015 -0.00010
Br16 -0.00118 -0.00098 -0.00231
Br17 -0.00034 0.00003 -0.00033
Br18 0.00051 -0.00009 -0.00001
Br19 -0.00014 0.00028 -0.00049
Br20 0.01228 0.00111 0.00715
Br21 0.00231 0.00046 -0.00009
Br22 0.00008 0.00072 -0.00090
Br23 -0.00081 0.00150 0.00071
Br24 -0.00017 -0.00006 -0.00003
Br25 -0.00046 0.00049 0.00017
Br26 -0.00040 -0.00006 0.00065
Br27 -0.00141 0.00134 -0.00034
Br28 0.00085 -0.00198 -0.00228
Br29 -0.00043 0.00003 -0.00021
Br30 -0.00142 0.00079 -0.00163
Br31 0.01959 0.01370 -0.00487
Br32 -0.00114 -0.00059 0.00019
Ag1 0.00268 -0.00115 0.00649
Ag2 -0.00028 0.00049 -0.00034
Ag3 -0.00136 0.00040 0.00020
Ag4 0.00036 -0.00015 0.00053

Cr4 moved by -0.01500 -0.00003 -0.00003; energy -152895.005786
O1 0.00109 -0.00051 0.00072
O2 0.00137 0.00146 0.00377
O3 -0.03448 -0.01254 -0.01239
O4 -0.00039 -0.00042 -0.00074
Al1 -0.00172 -0.00161 -0.00172
Al2 -0.00032 0.00041 -0.00255
Al3 -0.00421 -0.01064 -0.02137
Al4 -0.00024 0.00119 0.00113
Cr1 -0.00786 -0.00045 -0.01578
Cr2 -0.00179 -0.00049 0.00038
Cr3 -0.00004 0.00067 0.00102
Cr4 0.18475 -0.00583 0.02060
Ga1 0.00150 0.00042 0.00077
Ga2 0.01338 0.00951 0.01083
Ga3 -0.00171 0.00008 -0.00009
Ga4 -0.00076 -0.00013 -0.00070
Br1 -0.02178 -0.01785 0.00215
Br2 0.00041 -0.00003 0.00057
Br3 -0.00041 -0.00012 -0.00025
Br4 0.00008 -0.00043 0.00000
Br5 0.00032 -0.00022 0.00030
Br6 -0.00031 -0.00036 -0.00022
Br7 -0.03880 0.02194 0.00853
Br8 -0.00159 -0.00123 -0.00076
Br9 -0.00040 0.00044 0.00054
Br10 0.00007 0.00107 0.00102
Br11 -0.05325 0.03075 0.00729
Br12 0.00134 -0.00030 0.00037
Br13 0.00003 -0.00028 -0.00018
Br14 -0.00020 0.00026 -0.00011
Br15 0.00040 0.00001 -0.00008
Br16 0.00115 0.00069 0.00251
Br17 -0.00010 0.00065 -0.00002
Br18 -0.00028 0.00019 -0.00020
Br19 -0.00063 0.00023 0.00105
Br20 -0.01252 -0.00118 -0.00737
Br21 -0.00259 -0.00077 0.00024
Br22 0.00021 -0.00046 0.00100
Br23 0.00092 -0.00081 -0.00046
Br24 0.00008 0.00005 0.00026
Br25 -0.00024 -0.00033 -0.00002
Br26 0.00010 0.00023 -0.00054
Br27 0.00046 -0.00120 -0.00029
Br28 -0.00060 0.00197 0.00173
Br29 0.00068 0.00048 0.00023
Br30 0.00167 -0.00090 0.00097
Br31 -0.02070 -0.01500 0.00498
Br32 0.00029 0.00059 -0.00016
Ag1 -0.00270 0.00089 -0.00682
Ag2 0.00011 -0.00006 -0.00057
Ag3 0.00055 -0.00002 0.00094
Ag4 -0.00032 -0.00001 -0.00052

Cr4 moved by 0.00152 0.01492 0.00000; energy -152895.005904
O1 -0.00089 -0.00297 0.00042
O2 0.00049 0.00213 0.00184
O3 0.01623 0.04077 0.01373
O4 -0.00040 -0.00118 -0.00013
Al1 -0.00059 -0.00176 0.00043
Al2 0.00004 -0.00150 -0.00179
Al3 0.01221 0.00199 0.02946
Al4 -0.00087 0.00184 -0.00147
Cr1 0.00033 -0.00709 -0.00877
Cr2 0.00071 0.00310 -0.00085
Cr3 -0.00055 0.00285 0.00042
Cr4 -0.01178 -0.16925 -0.02173
Ga1 0.00129 0.00004 0.00020
Ga2 -0.00993 -0.01883 -0.01656
Ga3 0.00189 0.00415 -0.00040
Ga4 0.00039 0.00189 0.00104
Br1 0.02005 0.03977 -0.00521
Br2 0.00033 0.00009 0.00075
Br3 -0.00042 0.00022 -0.00009
Br4 0.00037 -0.00074 0.00000
Br5 0.00003 -0.00045 -0.00003
Br6 -0.00017 -0.00051 0.00019
Br7 -0.01725 0.02402 0.00645
Br8 0.00052 0.00240 0.00142
Br9 -0.00043 0.00034 0.00021
Br10 0.00134 0.00155 -0.00070
Br11 -0.02514 0.02944 0.00548
Br12 -0.00014 -0.00091 0.00073
Br13 0.00048 -0.00066 0.00015
Br14 0.00106 -0.00042 -0.00060
Br15 -0.00074 -0.00173 0.00016
Br16 -0.00212 0.00265 -0.00184
Br17 -0.00098 -0.00112 -0.00033
Br18 -0.00004 0.00024 -0.00033
Br19 -0.00045 0.00048 0.00006
Br20 0.00078 0.01431 0.01136
Br21 0.00090 0.00210 0.00149
Br22 0.00019 0.00154 0.00071
Br23 0.00060 0.00038 -0.00020
Br24 0.00007 -0.00049 -0.00013
Br25 -0.00023 -0.00029 0.00034
Br26 -0.00070 -0.00067 0.00064
Br27 0.00038 -0.00051 -0.00037
Br28 0.00052 -0.00093 -0.00308
Br29 -0.00003 0.00077 -0.00006
Br30 -0.00106 0.00101 0.00128
Br31 0.01613 0.03333 -0.01051
Br32 -0.00051 -0.00152 0.00010
Ag1 -0.00097 -0.00175 -0.00387
Ag2 0.00004 0.00012 0.00019
Ag3 -0.00082 0.00187 0.00095
Ag4 -0.00017 -0.00010 -0.00115

Cr4 moved by -0.00152 -0.01492 0.00000; energy -152895.005895
O1 0.00186 0.00193 0.00064
O2 0.00088 -0.00136 -0.00123
O3 -0.01641 -0.04132 -0.01360
O4 0.00042 0.00086 -0.00041
Al1 -0.00063 0.00083 -0.00155
Al2 -0.00032 0.00081 0.00013
Al3 -0.01075 -0.00162 -0.02916
Al4 -0.00060 -0.00070 0.00120
Cr1 -0.00116 0.00619 0.01015
Cr2 0.00048 -0.00430 0.00073
Cr3 -0.00009 -0.00192 0.00019
Cr4 0.01330 0.17011 0.02175
Ga1 0.00005 -0.00002 -0.00057
Ga2 0.00954 0.01928 0.01674
Ga3 -0.00107 -0.00443 -0.00052
Ga4 -0.00081 -0.00208 -0.00092
Br1 -0.01892 -0.03746 0.00425
Br2 0.00004 0.00039 -0.00045
Br3 -0.00048 0.00006 0.00010
Br4 -0.00040 0.00008 0.00014
Br5 0.00003 0.00022 0.00035
Br6 0.00076 0.00005 0.00008
Br7 0.01798 -0.02423 -0.00619
Br8 -0.00009 -0.00292 -0.00140
Br9 -0.00030 -0.00035 0.00026
Br10 -0.00091 -0.00123 0.00042
Br11 0.02379 -0.02859 -0.00518
Br12 0.00123 0.00141 -0.00019
Br13 0.00013 0.00027 -0.00018
Br14 -0.00021 0.00042 0.00066
Br15 0.00088 0.00159 -0.00034
Br16 0.00207 -0.00295 0.00202
Br17 0.00054 0.00179 -0.00001
Br18 0.00027 -0.00015 0.00012
Br19 -0.00032 0.00004 0.00050
Br20 -0.00101 -0.01449 -0.01169
Br21 -0.00117 -0.00242 -0.00133
Br22 0.00009 -0.00125 -0.00061
Br23 -0.00049 0.00033 0.00046
Br24 -0.00016 0.00048 0.00036
Br25 -0.00047 0.00045 -0.00018
Br26 0.00040 0.00083 -0.00052
Br27 -0.00132 0.00064 -0.00026
Br28 -0.00027 0.00093 0.00252
Br29 0.00027 -0.00025 0.00008
Br30 0.00131 -0.00112 -0.00195
Br31 -0.01863 -0.03654 0.01084
Br32 -0.00032 0.00152 -0.00008
Ag1 0.00097 0.00146 0.00357
Ag2 -0.00021 0.00031 -0.00109
Ag3 0.00001 -0.00149 0.00019
Ag4 0.00021 -0.00005 0.00118

Cr4 moved by 0.00050 0.00502 0.01413; energy -152895.005170
O1 0.00065 -0.00063 0.00101
O2 -0.00232 0.00212 -0.00119
O3 0.01758 0.02680 0.09893
O4 0.00016 -0.00024 -0.00112
Al1 0.00119 0.00140 0.00152
Al2 0.00089 -0.00286 0.00270
Al3 0.02988 0.03070 0.01007
Al4 -0.00087 0.00025 0.00011
Cr1 0.01549 -0.01328 -0.00506
Cr2 0.00024 -0.00018 -0.00055
Cr3 -0.00106 0.00141 0.00064
Cr4 -0.02244 -0.07467 -0.25475
Ga1 0.00060 0.00052 0.00181
Ga2 -0.01844 -0.02721 0.02695
Ga3 -0.00039 -0.00037 -0.00089
Ga4 -0.00016 0.00043 -0.00018
Br1 0.00350 0.00763 0.01338
Br2 -0.00019 0.00071 -0.00048
Br3 -0.00027 -0.00021 -0.00056
Br4 0.00037 -0.00046 0.00034
Br5 0.00026 -0.00027 0.00014
Br6 0.00004 -0.00040 -0.00019
Br7 -0.01079 0.01304 0.01754
Br8 0.00345 0.00088 -0.00254
Br9 -0.00043 -0.00091 -0.00049
Br10 -0.00095 -0.00034 -0.00055
Br11 -0.01442 0.01534 0.01839
Br12 0.00090 0.00004 0.00120
Br13 0.00025 -0.00015 -0.00024
Br14 0.00132 -0.00078 0.00006
Br15 0.00033 0.00008 0.00017
Br16 -0.00470 -0.00030 -0.00029
Br17 -0.00020 0.00026 0.00003
Br18 0.00026 0.00007 -0.00089
Br19 -0.00018 0.00061 -0.00119
Br20 0.00321 0.01722 0.06741
Br21 -0.00112 0.00391 -0.00202
Br22 0.00006 0.00155 -0.00076
Br23 0.00039 0.00005 0.00009
Br24 -0.00020 -0.00025 0.00005
Br25 -0.00047 0.00055 -0.00018
Br26 -0.00033 -0.00032 0.00009
Br27 -0.00009 -0.00011 -0.00012
Br28 -0.00052 -0.00447 -0.00119
Br29 0.00012 0.00024 -0.00020
Br30 -0.00237 0.00203 0.00120
Br31 0.00097 0.00221 0.01497
Br32 -0.00019 -0.00004 0.00005
Ag1 0.00233 -0.00317 -0.00412
Ag2 -0.00014 0.00119 0.00062
Ag3 -0.00141 0.00105 0.00029
Ag4 0.00023 -0.00070 0.00002

Cr4 moved by -0.00050 -0.00502 -0.01413; energy -152895.005149
O1 0.00031 -0.00042 0.00003
O2 0.00370 -0.00136 0.00183
O3 -0.02017 -0.02976 -0.11004
O4 -0.00014 -0.00008 0.00061
Al1 -0.00244 -0.00234 -0.00268
Al2 -0.00117 0.00218 -0.00438
Al3 -0.02883 -0.03088 -0.00980
Al4 -0.00060 0.00089 -0.00039
Cr1 -0.01637 0.01239 0.00648
Cr2 0.00097 -0.00102 0.00044
Cr3 0.00042 -0.00049 -0.00005
Cr4 0.02486 0.07671 0.26044
Ga1 0.00075 -0.00049 -0.00221
Ga2 0.01832 0.02822 -0.02730
Ga3 0.00123 0.00012 -0.00001
Ga4 -0.00027 -0.00064 0.00032
Br1 -0.00418 -0.00785 -0.01308
Br2 0.00056 -0.00024 0.00078
Br3 -0.00062 0.00049 0.00058
Br4 -0.00040 -0.00019 -0.00020
Br5 -0.00020 0.00004 0.00018
Br6 0.00055 -0.00007 0.00046
Br7 0.01074 -0.01289 -0.01730
Br8 -0.00306 -0.00140 0.00259
Br9 -0.00030 0.00090 0.00096
Br10 0.00137 0.00066 0.00031
Br11 0.01401 -0.01495 -0.01836
Br12 0.00020 0.00046 -0.00066
Br13 0.00036 -0.00025 0.00020
Br14 -0.00046 0.00078 0.00001
Br15 -0.00019 -0.00023 -0.00036
Br16 0.00472 0.00001 0.00048
Br17 -0.00025 0.00042 -0.00038
Br18 -0.00003 0.00003 0.00069
Br19 -0.00059 -0.00009 0.00176
Br20 -0.00223 -0.01661 -0.06220
Br21 0.00086 -0.00426 0.00218
Br22 0.00022 -0.00128 0.00087
Br23 -0.00029 0.00066 0.00017
Br24 0.00011 0.00024 0.00017
Br25 -0.00023 -0.00039 0.00033
Br26 0.00004 0.00048 0.00003
Br27 -0.00085 0.00024 -0.00050
Br28 0.00078 0.00451 0.00065
Br29 0.00013 0.00028 0.00022
Br30 0.00266 -0.00217 -0.00188
Br31 -0.00139 -0.00240 -0.01512
Br32 -0.00065 0.00003 -0.00002
Ag1 -0.00234 0.00290 0.00382
Ag2 -0.00003 -0.00077 -0.00154
Ag3 0.00061 -0.00067 0.00086
Ag4 -0.00019 0.00054 -0.00001

Ga1 moved by 0.01500 0.00003 0.00003; energy -152895.005459
O1 0.00104 0.00057 0.00065
O2 0.00025 0.00000 0.00017
O3 -0.00018 -0.00113 -0.00072
O4 0.05867 0.06012 -0.03799
Al1 -0.00102 0.00104 -0.00064
Al2 0.00208 -0.00121 -0.00088
Al3 -0.00150 0.00196 0.00236
Al4 0.01169 0.01646 -0.00364
Cr1 0.00013 0.00007 0.00055
Cr2 0.00069 -0.00065 0.00067
Cr3 -0.01374 -0.00772 -0.01568
Cr4 -0.00047 0.00085 -0.00083
Ga1 -0.22929 0.02607 0.06190
Ga2 0.00133 0.00098 0.00129
Ga3 0.00143 -0.00326 -0.00174
Ga4 -0.00075 -0.00058 0.00039
Br1 -0.00024 -0.00010 0.00021
Br2 -0.00044 0.00066 -0.00039
Br3 0.09365 -0.05093 -0.06029
Br4 0.00104 -0.00124 -0.00036
Br5 -0.00001 0.00002 0.00017
Br6 0.01415 0.01341 0.01407
Br7 0.00022 -0.00005 0.00018
Br8 -0.00066 0.00005 -0.00034
Br9 -0.00126 0.00009 -0.00006
Br10 0.00020 -0.00017 -0.00009
Br11 0.00057 -0.00040 -0.00076
Br12 0.00028 0.00158 0.00040
Br13 -0.00259 -0.00190 0.00011
Br14 0.00133 -0.00019 0.00213
Br15 0.00038 0.00037 0.00066
Br16 0.00150 -0.00104 0.00006
Br17 -0.00015 0.00055 -0.00029
Br18 0.05624 -0.05179 0.04157
Br19 -0.00137 0.00078 0.00069
Br20 -0.00016 0.00000 0.00027
Br21 0.00027 -0.00087 -0.00106
Br22 -0.00016 0.00001 0.00016
Br23 0.00092 0.00080 0.00173
Br24 0.00016 0.00006 0.00009
Br25 -0.00022 -0.00254 -0.00091
Br26 -0.00020 0.00000 0.00271
Br27 -0.00059 0.00022 -0.00020
Br28 0.00020 0.00007 -0.00156
Br29 0.00035 -0.00013 0.00018
Br30 0.00014 -0.00007 -0.00035
Br31 -0.00017 -0.00052 -0.00004
Br32 -0.00122 0.00087 0.00001
Ag1 -0.00109 -0.00011 -0.00050
Ag2 0.00919 -0.00069 -0.00480
Ag3 0.00017 -0.00035 0.00059
Ag4 -0.00081 -0.00004 0.00018

Ga1 moved by -0.01500 -0.00003 -0.00003; energy -152895.005433
O1 -0.00007 -0.00161 0.00039
O2 0.00111 0.00078 0.00045
O3 -0.00001 0.00038 0.00060
O4 -0.05773 -0.05753 0.03509
Al1 -0.00019 -0.00201 -0.00054
Al2 -0.00237 0.00051 -0.00079
Al3 0.00310 -0.00163 -0.00185
Al4 -0.01320 -0.01517 0.00324
Cr1 -0.00100 -0.00097 0.00085
Cr2 0.00052 -0.00056 -0.00077
Cr3 0.01306 0.00866 0.01644
Cr4 0.00118 -0.00057 -0.00023
Ga1 0.23185 -0.02970 -0.06540
Ga2 -0.00170 -0.00039 -0.00114
Ga3 -0.00057 0.00300 0.00083
Ga4 0.00032 0.00037 -0.00027
Br1 -0.00030 0.00008 0.00011
Br2 0.00081 -0.00018 0.00069
Br3 -0.09833 0.05433 0.06405
Br4 -0.00109 0.00059 0.00053
Br5 0.00007 -0.00025 0.00015
Br6 -0.01339 -0.01395 -0.01392
Br7 -0.00025 0.00020 0.00013
Br8 0.00108 -0.00056 0.00035
Br9 0.00054 -0.00007 0.00055
Br10 0.00023 0.00048 -0.00015
Br11 -0.00093 0.00083 0.00091
Br12 0.00081 -0.00108 0.00014
Br13 0.00321 0.00147 -0.00012
Br14 -0.00046 0.00018 -0.00204
Br15 -0.00024 -0.00052 -0.00084
Br16 -0.00153 0.00073 0.00011
Br17 -0.00029 0.00014 -0.00006
Br18 -0.05455 0.04946 -0.03988
Br19 0.00061 -0.00026 -0.00013
Br20 0.00003 -0.00008 -0.00034
Br21 -0.00053 0.00054 0.00119
Br22 0.00044 0.00026 -0.00005
Br23 -0.00083 -0.00010 -0.00150
Br24 -0.00026 -0.00007 0.00014
Br25 -0.00047 0.00271 0.00107
Br26 -0.00007 0.00020 -0.00263
Br27 -0.00036 -0.00010 -0.00042
Br28 0.00004 -0.00006 0.00100
Br29 -0.00011 0.00065 -0.00015
Br30 0.00011 -0.00005 -0.00033
Br31 -0.00031 0.00023 0.00006
Br32 0.00037 -0.00088 0.00002
Ag1 0.00108 -0.00016 0.00020
Ag2 -0.00932 0.00110 0.00386
Ag3 -0.00098 0.00073 0.00056
Ag4 0.00085 -0.00011 -0.00016

Ga1 moved by 0.00152 0.01492 0.00000; energy -152895.005672
O1 0.00088 -0.00065 0.00144
O2 -0.00008 -0.00116 0.00020
O3 0.00041 0.00061 -0.00035
O4 0.06467 0.09427 -0.05033
Al1 0.00113 0.00221 0.00053
Al2 -0.00080 0.00174 -0.00109
Al3 0.00145 -0.00034 -0.00181
Al4 0.01820 0.01982 -0.00558
Cr1 -0.00035 0.00155 0.00058
Cr2 -0.00009 -0.00161 -0.00231
Cr3 -0.01048 -0.01828 -0.02435
Cr4 -0.00014 0.00029 -0.00004
Ga1 0.00226 -0.20222 0.05250
Ga2 0.00069 -0.00284 0.00026
Ga3 -0.00024 0.00026 0.00086
Ga4 -0.00068 0.00089 -0.00075
Br1 -0.00041 0.00030 -0.00037
Br2 0.00066 -0.00047 0.00047
Br3 -0.04369 0.03106 0.03049
Br4 -0.00027 0.00148 0.00169
Br5 0.00031 -0.00054 0.00050
Br6 0.01473 0.02812 0.02446
Br7 0.00012 -0.00008 0.00005
Br8 0.00119 0.00039 0.00053
Br9 -0.00002 -0.00088 -0.00021
Br10 -0.00020 -0.00059 -0.00034
Br11 0.00024 0.00009 -0.00036
Br12 0.00066 0.00028 0.00041
Br13 -0.00356 0.00076 -0.00083
Br14 0.00003 0.00227 0.00019
Br15 0.00047 0.00012 -0.00079
Br16 -0.00054 0.00026 0.00037
Br17 -0.00025 0.00025 0.00011
Br18 -0.04000 0.04985 -0.03539
Br19 -0.00001 -0.00050 0.00001
Br20 0.00014 -0.00018 -0.00030
Br21 -0.00097 0.00173 -0.00082
Br22 -0.00019 -0.00058 0.00021
Br23 0.00099 0.00128 0.00215
Br24 0.00016 -0.00032 0.00022
Br25 -0.00086 -0.00397 -0.00053
Br26 0.00062 0.00017 0.00396
Br27 -0.00021 -0.00008 -0.00003
Br28 0.00020 -0.00028 0.00039
Br29 -0.00038 -0.00135 -0.00026
Br30 0.00051 -0.00068 -0.00046
Br31 -0.00034 -0.00013 0.00021
Br32 -0.00029 -0.00022 -0.00014
Ag1 -0.00008 -0.00071 0.00103
Ag2 -0.00417 -0.00433 0.00373
Ag3 -0.00080 0.00075 0.00010
Ag4 -0.00063 0.00221 -0.00025

Ga1 moved by -0.00152 -0.01492 0.00000; energy -152895.005687
O1 0.00009 -0.00039 -0.00040
O2 0.00145 0.00193 0.00043
O3 -0.00060 -0.00136 0.00023
O4 -0.05982 -0.09003 0.04467
Al1 -0.00238 -0.00312 -0.00170
Al2 0.00051 -0.00242 -0.00059
Al3 0.00015 0.00067 0.00231
Al4 -0.01943 -0.01855 0.00507
Cr1 -0.00052 -0.00243 0.00081
Cr2 0.00130 0.00040 0.00219
Cr3 0.00989 0.01915 0.02501
Cr4 0.00084 0.00000 -0.00102
Ga1 -0.00684 0.19934 -0.04791
Ga2 -0.00105 0.00341 -0.00011
Ga3 0.00110 -0.00052 -0.00177
Ga4 0.00024 -0.00110 0.00087
Br1 -0.00014 -0.00031 0.00068
Br2 -0.00028 0.00094 -0.00017
Br3 0.04230 -0.03133 -0.03017
Br4 0.00021 -0.00212 -0.00151
Br5 -0.00024 0.00030 -0.00018
Br6 -0.01460 -0.02895 -0.02544
Br7 -0.00015 0.00024 0.00027
Br8 -0.00078 -0.00090 -0.00051
Br9 -0.00069 0.00087 0.00068
Br10 0.00063 0.00090 0.00010
Br11 -0.00059 0.00033 0.00051
Br12 0.00043 0.00022 0.00013
Br13 0.00415 -0.00115 0.00080
Br14 0.00081 -0.00227 -0.00011
Br15 -0.00033 -0.00027 0.00061
Br16 0.00051 -0.00058 -0.00020
Br17 -0.00019 0.00043 -0.00046
Br18 0.04207 -0.05057 0.03651
Br19 -0.00075 0.00102 0.00054
Br20 -0.00026 0.00011 0.00022
Br21 0.00070 -0.00205 0.00094
Br22 0.00048 0.00085 -0.00011
Br23 -0.00090 -0.00059 -0.00191
Br24 -0.00025 0.00031 0.00001
Br25 0.00013 0.00410 0.00069
Br26 -0.00089 0.00005 -0.00388
Br27 -0.00073 0.00021 -0.00060
Br28 0.00005 0.00028 -0.00093
Br29 0.00064 0.00188 0.00029
Br30 -0.00026 0.00056 -0.00021
Br31 -0.00013 -0.00016 -0.00019
Br32 -0.00056 0.00021 0.00016
Ag1 0.00007 0.00043 -0.00132
Ag2 0.00396 0.00477 -0.00464
Ag3 -0.00001 -0.00036 0.00104
Ag4 0.00066 -0.00236 0.00026

Ga1 moved by 0.00050 0.00502 0.01413; energy -152895.005746
O1 -0.00002 -0.00083 -0.00220
O2 0.00029 0.00023 0.00197
O3 0.00013 0.00012 -0.00393
O4 -0.02233 -0.02624 0.04653
Al1 0.00201 0.00021 -0.00382
Al2 -0.00020 -0.00003 -0.00336
Al3 0.00249 -0.00109 0.00325
Al4 -0.00468 -0.00097 -0.00811
Cr1 0.00030 0.00110 0.00016
Cr2 0.00198 -0.00197 0.00312
Cr3 -0.01377 -0.02090 0.02410
Cr4 -0.00072 0.00065 0.00151
Ga1 0.06519 -0.02582 -0.19445
Ga2 0.00123 -0.00070 0.00612
Ga3 0.00036 0.00247 0.00415
Ga4 -0.00011 -0.00056 0.00218
Br1 -0.00075 0.00004 -0.00200
Br2 0.00032 -0.00012 0.00099
Br3 -0.07346 0.04486 0.05523
Br4 -0.00099 0.00077 -0.00138
Br5 -0.00018 0.00014 -0.00040
Br6 0.02381 0.03952 0.05671
Br7 0.00008 -0.00019 -0.00021
Br8 0.00041 -0.00087 -0.00107
Br9 -0.00255 0.00100 0.00177
Br10 -0.00042 -0.00088 0.00089
Br11 0.00053 -0.00032 -0.00126
Br12 0.00101 -0.00104 -0.00037
Br13 0.00253 -0.00053 0.00162
Br14 0.00289 -0.00078 0.00037
Br15 0.00024 -0.00002 -0.00232
Br16 -0.00105 0.00026 -0.00118
Br17 -0.00004 0.00073 -0.00106
Br18 0.01697 -0.01671 0.02207
Br19 -0.00067 0.00059 0.00079
Br20 -0.00018 -0.00015 -0.00047
Br21 -0.00106 0.00101 -0.00257
Br22 0.00000 -0.00014 0.00094
Br23 -0.00074 0.00112 -0.00188
Br24 0.00012 -0.00009 -0.00036
Br25 -0.00020 0.00094 0.00183
Br26 0.00254 0.00344 0.00104
Br27 -0.00111 0.00047 -0.00090
Br28 -0.00028 0.00035 -0.00062
Br29 -0.00040 -0.00049 0.00053
Br30 0.00017 -0.00012 -0.00020
Br31 -0.00044 0.00002 -0.00115
Br32 -0.00047 -0.00041 -0.00065
Ag1 -0.00022 0.00024 0.00281
Ag2 0.00114 0.00128 -0.00549
Ag3 0.00006 -0.00012 0.00144
Ag4 0.00025 0.00056 -0.00074

Ga1 moved by -0.00050 -0.00502 -0.01413; energy -152895.005730
O1 0.00098 -0.00021 0.00324
O2 0.00107 0.00054 -0.00135
O3 -0.00032 -0.00086 0.00379
O4 0.02247 0.02631 -0.04640
Al1 -0.00324 -0.00113 0.00268
Al2 -0.00008 -0.00066 0.00170
Al3 -0.00088 0.00140 -0.00273
Al4 0.00311 0.00198 0.00784
Cr1 -0.00117 -0.00201 0.00124
Cr2 -0.00077 0.00077 -0.00322
Cr3 0.01329 0.02213 -0.02377
Cr4 0.00143 -0.00036 -0.00257
Ga1 -0.05862 0.02669 0.19793
Ga2 -0.00155 0.00124 -0.00596
Ga3 0.00050 -0.00272 -0.00506
Ga4 -0.00032 0.00036 -0.00207
Br1 0.00020 -0.00005 0.00231
Br2 0.00005 0.00059 -0.00069
Br3 0.06933 -0.04314 -0.05423
Br4 0.00095 -0.00144 0.00153
Br5 0.00025 -0.00037 0.00072
Br6 -0.02523 -0.04285 -0.06113
Br7 -0.00011 0.00035 0.00052
Br8 -0.00001 0.00036 0.00110
Br9 0.00183 -0.00101 -0.00131
Br10 0.00086 0.00120 -0.00115
Br11 -0.00088 0.00074 0.00141
Br12 0.00008 0.00154 0.00091
Br13 -0.00189 0.00014 -0.00164
Br14 -0.00205 0.00077 -0.00030
Br15 -0.00010 -0.00013 0.00214
Br16 0.00102 -0.00057 0.00135
Br17 -0.00040 -0.00004 0.00072
Br18 -0.01689 0.01681 -0.02278
Br19 -0.00010 -0.00007 -0.00024
Br20 0.00006 0.00008 0.00040
Br21 0.00076 -0.00133 0.00266
Br22 0.00029 0.00041 -0.00084
Br23 0.00084 -0.00041 0.00212
Br24 -0.00021 0.00008 0.00059
Br25 -0.00050 -0.00076 -0.00167
Br26 -0.00283 -0.00326 -0.00097
Br27 0.00016 -0.00034 0.00028
Br28 0.00052 -0.00034 0.00007
Br29 0.00065 0.00101 -0.00051
Br30 0.00008 0.00000 -0.00047
Br31 -0.00003 -0.00031 0.00117
Br32 -0.00037 0.00040 0.00068
Ag1 0.00020 -0.00051 -0.00309
Ag2 -0.00134 -0.00083 0.00460
Ag3 -0.00087 0.00051 -0.00030
Ag4 -0.00020 -0.00072 0.00076

Ga2 moved by 0.01500 0.00003 0.00003; energy -152895.005443
O1 0.00003 -0.00090 0.00030
O2 0.00109 0.00132 0.00041
O3 0.05792 0.05634 -0.03595
O4 -0.00009 -0.00093 -0.00096
Al1 0.00032 -0.00327 -0.00167
Al2 -0.00061 -0.00078 -0.00061
Al3 0.01334 0.01585 -0.00325
Al4 -0.00303 0.00236 0.00207
Cr1 -0.00030 -0.00048 0.00146
Cr2 0.00113 -0.00008 -0.00014
Cr3 -0.00113 0.00116 0.00006
Cr4 -0.01321 -0.00833 -0.01664
Ga1 0.00219 0.00073 0.00098
Ga2 -0.23104 0.03164 0.06555
Ga3 0.00004 0.00148 -0.00047
Ga4 0.00212 -0.00097 0.00016
Br1 0.01382 0.01397 0.01422
Br2 0.00014 0.00036 0.00019
Br3 -0.00132 0.00045 -0.00033
Br4 0.00020 -0.00045 0.00007
Br5 -0.00071 0.00023 -0.00045
Br6 0.00034 -0.00032 0.00021
Br7 0.00096 -0.00087 -0.00023
Br8 0.09735 -0.05561 -0.06418
Br9 -0.00068 0.00139 0.00078
Br10 0.00051 0.00057 0.00044
Br11 0.00071 0.00003 0.00214
Br12 -0.00017 0.00029 -0.00004
Br13 0.00182 -0.00108 -0.00006
Br14 0.00118 -0.00059 -0.00078
Br15 0.00007 -0.00041 -0.00004
Br16 -0.00292 -0.00179 0.00021
Br17 -0.00054 0.00020 -0.00012
Br18 0.00052 -0.00067 -0.00121
Br19 -0.00016 0.00034 0.00025
Br20 0.00081 0.00044 0.00157
Br21 0.05461 -0.04952 0.03991
Br22 0.00019 0.00033 -0.00007
Br23 -0.00005 0.00039 0.00041
Br24 -0.00105 0.00044 0.00052
Br25 -0.00028 0.00018 -0.00125
Br26 -0.00008 -0.00030 -0.00001
Br27 -0.00044 0.00005 -0.00032
Br28 0.00024 -0.00264 -0.00126
Br29 -0.00059 0.00103 -0.00001
Br30 0.00002 0.00009 -0.00023
Br31 -0.00031 -0.00018 0.00268
Br32 -0.00025 -0.00037 0.00014
Ag1 0.00908 -0.00101 -0.00442
Ag2 -0.00120 0.00026 -0.00084
Ag3 -0.00125 0.00023 0.00075
Ag4 0.00061 -0.00059 0.00003

Ga2 moved by -0.01500 -0.00003 -0.00003; energy -152895.005453
O1 0.00094 -0.00016 0.00073
O2 0.00027 -0.00056 0.00021
O3 -0.05905 -0.05998 0.03827
O4 0.00010 0.00061 0.00044
Al1 -0.00155 0.00235 0.00052
Al2 0.00033 0.00009 -0.00106
Al3 -0.01171 -0.01568 0.00391
Al4 0.00156 -0.00122 -0.00233
Cr1 -0.00058 -0.00041 -0.00006
Cr2 0.00007 -0.00112 0.00004
Cr3 0.00050 -0.00024 0.00055
Cr4 0.01397 0.00859 0.01542
Ga1 -0.00084 -0.00070 -0.00137
Ga2 0.22959 -0.02740 -0.06243
Ga3 0.00079 -0.00170 -0.00041
Ga4 -0.00254 0.00077 -0.00005
Br1 -0.01453 -0.01389 -0.01374
Br2 0.00023 0.00012 0.00011
Br3 0.00042 -0.00017 0.00035
Br4 -0.00024 -0.00020 0.00007
Br5 0.00077 -0.00047 0.00077
Br6 0.00025 -0.00015 0.00007
Br7 -0.00099 0.00102 0.00052
Br8 -0.09325 0.05195 0.06051
Br9 -0.00005 -0.00140 -0.00031
Br10 -0.00008 -0.00026 -0.00070
Br11 -0.00109 0.00042 -0.00200
Br12 0.00125 0.00018 0.00056
Br13 -0.00121 0.00068 0.00003
Br14 -0.00034 0.00060 0.00085
Br15 0.00007 0.00026 -0.00016
Br16 0.00288 0.00150 -0.00006
Br17 0.00010 0.00049 -0.00023
Br18 -0.00029 0.00076 0.00102
Br19 -0.00061 0.00018 0.00030
Br20 -0.00092 -0.00051 -0.00163
Br21 -0.05634 0.05162 -0.04167
Br22 0.00010 -0.00006 0.00018
Br23 0.00015 0.00032 -0.00016
Br24 0.00095 -0.00045 -0.00029
Br25 -0.00041 -0.00002 0.00140
Br26 -0.00022 0.00047 0.00013
Br27 -0.00051 0.00008 -0.00030
Br28 -0.00001 0.00265 0.00070
Br29 0.00083 -0.00052 0.00003
Br30 0.00023 -0.00021 -0.00044
Br31 -0.00019 -0.00014 -0.00263
Br32 -0.00058 0.00036 -0.00012
Ag1 -0.00912 0.00076 0.00415
Ag2 0.00103 0.00017 -0.00008
Ag3 0.00044 0.00016 0.00040
Ag4 -0.00057 0.00043 -0.00001

Ga2 moved by 0.00152 0.01492 0.00000; energy -152895.005699
O1 -0.00041 -0.00217 0.00049
O2 0.00109 0.00026 0.00119
O3 0.05919 0.08767 -0.04492
O4 0.00053 0.00085 -0.00052
Al1 -0.00128 -0.00008 0.00060
Al2 -0.00059 0.00063 -0.00159
Al3 0.01944 0.01896 -0.00515
Al4 -0.00009 0.00008 -0.00225
Cr1 -0.00113 -0.00151 -0.00141
Cr2 0.00067 0.00139 -0.00013
Cr3 -0.00080 0.00058 0.00080
Cr4 -0.01014 -0.01882 -0.02470
Ga1 0.00151 -0.00310 0.00001
Ga2 0.00887 -0.19836 0.04687
Ga3 0.00234 0.00267 0.00069
Ga4 -0.00082 0.00205 -0.00033
Br1 0.01500 0.02890 0.02551
Br2 0.00042 -0.00017 0.00050
Br3 0.00053 0.00076 0.00052
Br4 0.00010 -0.00049 -0.00005
Br5 0.00056 -0.00079 0.00053
Br6 0.00015 0.00007 -0.00040
Br7 -0.00026 0.00190 0.00162
Br8 -0.04358 0.03275 0.03119
Br9 -0.00023 -0.00009 0.00026
Br10 0.00064 0.00040 -0.00077
Br11 -0.00055 0.00243 0.00015
Br12 0.00079 -0.00071 -0.00022
Br13 -0.00022 0.00023 0.00029
Br14 0.00084 -0.00010 -0.00040
Br15 -0.00036 -0.00086 -0.00027
Br16 -0.00380 0.00082 -0.00072
Br17 -0.00058 -0.00042 -0.00005
Br18 -0.00072 0.00193 -0.00097
Br19 -0.00021 -0.00010 0.00034
Br20 0.00092 0.00090 0.00194
Br21 -0.04206 0.05035 -0.03650
Br22 0.00012 0.00005 0.00031
Br23 0.00025 0.00023 -0.00014
Br24 0.00032 -0.00069 -0.00016
Br25 -0.00027 -0.00021 0.00073
Br26 -0.00024 0.00009 0.00026
Br27 -0.00008 -0.00056 -0.00042
Br28 -0.00038 -0.00399 -0.00082
Br29 0.00025 0.00004 -0.00012
Br30 0.00038 -0.00019 -0.00007
Br31 0.00052 -0.00002 0.00393
Br32 -0.00096 -0.00155 -0.00029
Ag1 -0.00410 -0.00456 0.00403
Ag2 -0.00013 -0.00038 0.00073
Ag3 -0.00107 0.00245 0.00032
Ag4 -0.00036 0.00047 -0.00045

Ga2 moved by -0.00152 -0.01492 0.00000; energy -152895.005674
O1 0.00137 0.00113 0.00054
O2 0.00026 0.00051 -0.00057
O3 -0.06408 -0.09275 0.04987
O4 -0.00051 -0.00117 0.00001
Al1 0.00005 -0.00084 -0.00175
Al2 0.00031 -0.00132 -0.00009
Al3 -0.01808 -0.01875 0.00591
Al4 -0.00139 0.00106 0.00199
Cr1 0.00026 0.00062 0.00283
Cr2 0.00054 -0.00260 0.00003
Cr3 0.00018 0.00033 -0.00019
Cr4 0.01081 0.01915 0.02358
Ga1 -0.00017 0.00315 -0.00040
Ga2 -0.00354 0.20166 -0.05159
Ga3 -0.00147 -0.00293 -0.00158
Ga4 0.00040 -0.00226 0.00045
Br1 -0.01507 -0.02854 -0.02392
Br2 -0.00006 0.00065 -0.00020
Br3 -0.00142 -0.00048 -0.00050
Br4 -0.00015 -0.00016 0.00019
Br5 -0.00050 0.00056 -0.00021
Br6 0.00044 -0.00054 0.00068
Br7 0.00024 -0.00175 -0.00134
Br8 0.04457 -0.03273 -0.03153
Br9 -0.00049 0.00007 0.00021
Br10 -0.00021 -0.00009 0.00052
Br11 0.00019 -0.00200 -0.00001
Br12 0.00029 0.00121 0.00077
Br13 0.00083 -0.00062 -0.00032
Br14 0.00000 0.00011 0.00048
Br15 0.00050 0.00072 0.00007
Br16 0.00379 -0.00114 0.00089
Br17 0.00014 0.00111 -0.00030
Br18 0.00095 -0.00185 0.00078
Br19 -0.00056 0.00062 0.00022
Br20 -0.00102 -0.00097 -0.00201
Br21 0.03997 -0.04987 0.03531
Br22 0.00017 0.00022 -0.00020
Br23 -0.00014 0.00048 0.00039
Br24 -0.00042 0.00069 0.00039
Br25 -0.00042 0.00037 -0.00059
Br26 -0.00005 0.00007 -0.00015
Br27 -0.00087 0.00069 -0.00021
Br28 0.00065 0.00403 0.00024
Br29 0.00000 0.00048 0.00015
Br30 -0.00013 0.00008 -0.00060
Br31 -0.00102 -0.00032 -0.00388
Br32 0.00010 0.00153 0.00031
Ag1 0.00414 0.00428 -0.00432
Ag2 -0.00003 0.00081 -0.00165
Ag3 0.00027 -0.00207 0.00083
Ag4 0.00041 -0.00063 0.00047

Ga2 moved by 0.00050 0.00502 0.01413; energy -152895.005721
O1 0.00005 -0.00083 0.00223
O2 0.00019 0.00004 -0.00240
O3 -0.02340 -0.02730 0.04716
O4 0.00022 0.00036 -0.00409
Al1 -0.00060 0.00207 0.00385
Al2 -0.00004 -0.00073 0.00136
Al3 -0.00329 -0.00163 -0.00779
Al4 0.00096 -0.00072 0.00286
Cr1 0.00083 -0.00188 0.00376
Cr2 0.00130 0.00093 -0.00070
Cr3 -0.00137 0.00093 0.00235
Cr4 -0.01335 -0.02112 0.02422
Ga1 0.00207 -0.00095 0.00584
Ga2 0.06001 -0.02699 -0.19921
Ga3 0.00313 0.00069 -0.00379
Ga4 -0.00043 0.00037 -0.00262
Br1 0.02559 0.04243 0.06044
Br2 0.00002 0.00047 -0.00042
Br3 -0.00025 -0.00046 -0.00106
Br4 0.00008 -0.00058 -0.00028
Br5 0.00030 -0.00044 0.00107
Br6 -0.00019 -0.00019 -0.00201
Br7 -0.00093 0.00111 -0.00136
Br8 -0.06984 0.04444 0.05493
Br9 0.00010 -0.00137 -0.00061
Br10 0.00040 0.00024 -0.00208
Br11 0.00232 -0.00058 0.00044
Br12 -0.00165 0.00114 0.00175
Br13 -0.00074 0.00025 -0.00129
Br14 0.00113 -0.00052 -0.00129
Br15 -0.00054 -0.00123 0.00113
Br16 0.00220 -0.00048 0.00173
Br17 -0.00033 0.00008 0.00079
Br18 -0.00079 0.00123 -0.00269
Br19 -0.00021 0.00015 -0.00024
Br20 -0.00088 0.00072 -0.00206
Br21 0.01693 -0.01689 0.02283
Br22 0.00036 0.00054 -0.00081
Br23 -0.00006 0.00021 -0.00033
Br24 -0.00028 0.00021 0.00061
Br25 -0.00075 0.00043 -0.00028
Br26 -0.00035 0.00027 -0.00110
Br27 -0.00044 0.00003 -0.00017
Br28 0.00027 0.00092 0.00150
Br29 0.00004 -0.00012 -0.00067
Br30 -0.00054 0.00036 -0.00093
Br31 0.00247 0.00321 0.00096
Br32 -0.00104 -0.00065 0.00045
Ag1 0.00132 0.00088 -0.00524
Ag2 -0.00026 0.00055 0.00249
Ag3 -0.00017 0.00081 -0.00018
Ag4 0.00048 -0.00040 0.00090

Ga2 moved by -0.00050 -0.00502 -0.01413; energy -152895.005736
O1 0.00092 -0.00022 -0.00119
O2 0.00117 0.00073 0.00302
O3 0.02302 0.02607 -0.04788
O4 -0.00019 -0.00069 0.00359
Al1 -0.00063 -0.00300 -0.00500
Al2 -0.00024 0.00004 -0.00303
Al3 0.00499 0.00209 0.00831
Al4 -0.00245 0.00188 -0.00313
Cr1 -0.00171 0.00098 -0.00236
Cr2 -0.00009 -0.00212 0.00059
Cr3 0.00075 -0.00001 -0.00175
Cr4 0.01391 0.02110 -0.02500
Ga1 -0.00076 0.00103 -0.00625
Ga2 -0.06558 0.02692 0.19553
Ga3 -0.00227 -0.00094 0.00287
Ga4 0.00001 -0.00057 0.00273
Br1 -0.02410 -0.03961 -0.05552
Br2 0.00035 0.00000 0.00072
Br3 -0.00063 0.00073 0.00107
Br4 -0.00012 -0.00007 0.00043
Br5 -0.00024 0.00020 -0.00075
Br6 0.00079 -0.00028 0.00230
Br7 0.00090 -0.00094 0.00166
Br8 0.07352 -0.04646 -0.05593
Br9 -0.00083 0.00136 0.00108
Br10 0.00003 0.00008 0.00182
Br11 -0.00267 0.00102 -0.00028
Br12 0.00273 -0.00065 -0.00120
Br13 0.00135 -0.00065 0.00126
Br14 -0.00028 0.00053 0.00137
Br15 0.00068 0.00108 -0.00132
Br16 -0.00226 0.00016 -0.00156
Br17 -0.00011 0.00060 -0.00113
Br18 0.00105 -0.00115 0.00253
Br19 -0.00056 0.00037 0.00080
Br20 0.00076 -0.00079 0.00199
Br21 -0.01705 0.01655 -0.02219
Br22 -0.00007 -0.00027 0.00091
Br23 0.00017 0.00050 0.00058
Br24 0.00019 -0.00022 -0.00038
Br25 0.00006 -0.00027 0.00042
Br26 0.00006 -0.00011 0.00121
Br27 -0.00050 0.00009 -0.00045
Br28 -0.00002 -0.00093 -0.00207
Br29 0.00020 0.00064 0.00070
Br30 0.00079 -0.00048 0.00026
Br31 -0.00295 -0.00351 -0.00089
Br32 0.00019 0.00064 -0.00043
Ag1 -0.00129 -0.00116 0.00492
Ag2 0.00010 -0.00012 -0.00342
Ag3 -0.00064 -0.00042 0.00132
Ag4 -0.00044 0.00024 -0.00088

Ga3 moved by 0.01500 0.00003 0.00003; energy -152895.005301
O1 0.09857 0.09355 0.00144
O2 0.00129 0.00049 -0.00001
O3 -0.00062 -0.00052 -0.00006
O4 -0.00067 -0.00034 -0.00108
Al1 -0.00069 -0.00096 -0.00058
Al2 -0.00241 0.00059 0.00065
Al3 0.00252 -0.00145 -0.00104
Al4 -0.00057 0.00142 0.00030
Cr1 -0.00094 -0.00051 0.00061
Cr2 0.00566 0.00922 0.02688
Cr3 0.00069 0.00029 0.00207
Cr4 0.00247 0.00141 -0.00192
Ga1 0.00167 -0.00076 -0.00002
Ga2 -0.00057 0.00225 0.00224
Ga3 -0.24953 -0.04358 -0.04020
Ga4 0.01272 0.01681 -0.01249
Br1 -0.00142 -0.00076 -0.00023
Br2 0.00105 -0.00012 -0.00008
Br3 -0.00091 0.00023 -0.00033
Br4 -0.00079 -0.00010 -0.00240
Br5 0.00248 -0.00274 0.00240
Br6 0.00035 0.00004 0.00031
Br7 -0.00007 -0.00011 0.00039
Br8 0.00115 -0.00016 -0.00045
Br9 -0.00038 0.00010 0.00037
Br10 0.00026 0.00031 -0.00016
Br11 -0.00114 0.00087 -0.00016
Br12 0.01515 -0.02762 -0.01874
Br13 0.00032 -0.00034 -0.00012
Br14 0.00031 0.00012 0.00000
Br15 0.00653 -0.00172 0.00954
Br16 -0.00095 0.00038 0.00016
Br17 -0.00244 -0.00213 -0.00162
Br18 -0.00021 0.00026 -0.00026
Br19 0.00047 0.00031 -0.00100
Br20 0.00004 -0.00011 0.00012
Br21 -0.00048 -0.00056 -0.00007
Br22 0.00032 0.00004 -0.00019
Br23 0.00006 0.00067 -0.00153
Br24 -0.00381 -0.00032 0.00312
Br25 -0.00029 -0.00013 -0.00007
Br26 -0.00016 -0.00028 -0.00019
Br27 0.00310 -0.00064 0.00073
Br28 -0.00111 0.00212 0.00043
Br29 0.00011 0.00036 -0.00001
Br30 0.00033 -0.00011 -0.00039
Br31 -0.00070 -0.00057 0.00027
Br32 0.11608 -0.03335 0.03514
Ag1 0.00255 -0.00243 -0.00022
Ag2 -0.00023 0.00015 -0.00042
Ag3 -0.00520 -0.00947 -0.00134
Ag4 0.00004 -0.00011 0.00016

Ga3 moved by -0.01500 -0.00003 -0.00003; energy -152895.005271
O1 -0.09319 -0.08758 0.00011
O2 0.00006 0.00028 0.00063
O3 0.00044 -0.00022 -0.00006
O4 0.00069 0.00003 0.00055
Al1 -0.00054 0.00004 -0.00056
Al2 0.00214 -0.00129 -0.00232
Al3 -0.00093 0.00177 0.00155
Al4 -0.00090 -0.00028 -0.00056
Cr1 0.00007 -0.00039 0.00080
Cr2 -0.00451 -0.01027 -0.02689
Cr3 -0.00133 0.00063 -0.00144
Cr4 -0.00178 -0.00114 0.00087
Ga1 -0.00032 0.00079 -0.00037
Ga2 0.00019 -0.00167 -0.00212
Ga3 0.25387 0.03256 0.04190
Ga4 -0.01309 -0.01686 0.01263
Br1 0.00090 0.00077 0.00054
Br2 -0.00068 0.00060 0.00038
Br3 0.00002 0.00005 0.00034
Br4 0.00076 -0.00055 0.00255
Br5 -0.00243 0.00251 -0.00209
Br6 0.00024 -0.00050 -0.00003
Br7 0.00004 0.00027 -0.00009
Br8 -0.00074 -0.00035 0.00047
Br9 -0.00035 -0.00011 0.00010
Br10 0.00017 0.00000 -0.00009
Br11 0.00078 -0.00044 0.00031
Br12 -0.01452 0.02823 0.01938
Br13 0.00029 -0.00006 0.00009
Br14 0.00054 -0.00011 0.00006
Br15 -0.00654 0.00169 -0.01029
Br16 0.00093 -0.00070 0.00002
Br17 0.00205 0.00287 0.00130
Br18 0.00043 -0.00017 0.00006
Br19 -0.00124 0.00020 0.00156
Br20 -0.00017 0.00004 -0.00020
Br21 0.00022 0.00024 0.00021
Br22 -0.00003 0.00023 0.00029
Br23 0.00007 0.00002 0.00174
Br24 0.00369 0.00029 -0.00289
Br25 -0.00041 0.00029 0.00022
Br26 -0.00013 0.00044 0.00030
Br27 -0.00406 0.00076 -0.00137
Br28 0.00136 -0.00212 -0.00099
Br29 0.00013 0.00016 0.00003
Br30 -0.00008 0.00000 -0.00028
Br31 0.00023 0.00029 -0.00025
Br32 -0.12425 0.03655 -0.03791
Ag1 -0.00258 0.00215 -0.00008
Ag2 0.00007 0.00029 -0.00050
Ag3 0.00441 0.00986 0.00249
Ag4 0.00000 -0.00004 -0.00014

Ga3 moved by 0.00152 0.01492 0.00000; energy -152895.005264
O1 0.10659 0.11987 -0.00124
O2 0.00039 0.00006 0.00110
O3 -0.00091 -0.00307 0.00041
O4 0.00045 0.00072 -0.00274
Al1 -0.00115 0.00039 -0.00190
Al2 0.00128 -0.00093 -0.00196
Al3 -0.00068 0.00483 0.00089
Al4 0.00015 -0.00062 0.00136
Cr1 -0.00107 0.00090 -0.00010
Cr2 0.01064 -0.00010 0.03440
Cr3 0.00082 -0.00102 0.00312
Cr4 0.00034 0.00456 -0.00244
Ga1 -0.00235 0.00064 0.00242
Ga2 0.00134 0.00312 0.00014
Ga3 -0.06847 -0.24975 -0.04755
Ga4 0.01581 0.01928 -0.01093
Br1 -0.00064 -0.00215 0.00037
Br2 -0.00033 0.00046 0.00061
Br3 0.00144 -0.00071 -0.00110
Br4 -0.00089 0.00031 -0.00330
Br5 0.00036 -0.00346 0.00262
Br6 0.00070 -0.00006 -0.00112
Br7 0.00086 -0.00045 0.00030
Br8 0.00002 -0.00136 -0.00027
Br9 -0.00013 -0.00048 0.00053
Br10 0.00028 0.00001 0.00009
Br11 0.00091 -0.00081 0.00031
Br12 -0.02253 0.07729 0.05364
Br13 -0.00018 0.00008 -0.00037
Br14 -0.00047 0.00064 -0.00028
Br15 0.00195 0.01178 -0.01124
Br16 0.00118 -0.00266 0.00035
Br17 -0.00184 -0.00161 -0.00298
Br18 0.00075 -0.00025 -0.00037
Br19 -0.00073 0.00054 0.00089
Br20 0.00050 -0.00031 0.00062
Br21 0.00127 -0.00077 -0.00046
Br22 -0.00023 -0.00014 0.00025
Br23 -0.00124 0.00090 -0.00139
Br24 -0.00367 0.00008 0.00304
Br25 -0.00058 0.00049 -0.00020
Br26 -0.00024 0.00059 -0.00054
Br27 -0.00058 -0.00046 -0.00240
Br28 0.00090 -0.00173 -0.00092
Br29 0.00041 0.00002 0.00032
Br30 0.00059 -0.00047 -0.00040
Br31 -0.00086 -0.00172 0.00021
Br32 -0.02927 0.01644 -0.00982
Ag1 -0.00708 0.00527 -0.00211
Ag2 -0.00024 0.00039 -0.00014
Ag3 -0.00356 0.00554 0.00028
Ag4 -0.00001 -0.00013 -0.00001

Ga3 moved by -0.00152 -0.01492 0.00000; energy -152895.005292
O1 -0.09634 -0.11307 0.00300
O2 0.00096 0.00070 -0.00048
O3 0.00073 0.00233 -0.00053
O4 -0.00042 -0.00103 0.00222
Al1 -0.00007 -0.00131 0.00076
Al2 -0.00156 0.00023 0.00029
Al3 0.00226 -0.00450 -0.00038
Al4 -0.00162 0.00176 -0.00162
Cr1 0.00021 -0.00180 0.00150
Cr2 -0.00923 -0.00112 -0.03438
Cr3 -0.00146 0.00192 -0.00252
Cr4 0.00035 -0.00431 0.00141
Ga1 0.00369 -0.00061 -0.00281
Ga2 -0.00173 -0.00255 -0.00004
Ga3 0.05741 0.24567 0.04927
Ga4 -0.01598 -0.01937 0.01111
Br1 0.00012 0.00218 -0.00005
Br2 0.00070 0.00001 -0.00030
Br3 -0.00232 0.00099 0.00111
Br4 0.00083 -0.00096 0.00345
Br5 -0.00032 0.00321 -0.00229
Br6 -0.00011 -0.00040 0.00140
Br7 -0.00089 0.00060 0.00000
Br8 0.00040 0.00085 0.00030
Br9 -0.00060 0.00046 -0.00006
Br10 0.00015 0.00030 -0.00035
Br11 -0.00126 0.00124 -0.00016
Br12 0.02550 -0.08054 -0.05644
Br13 0.00079 -0.00048 0.00033
Br14 0.00132 -0.00063 0.00035
Br15 -0.00182 -0.01175 0.01078
Br16 -0.00121 0.00234 -0.00017
Br17 0.00145 0.00237 0.00266
Br18 -0.00052 0.00034 0.00017
Br19 -0.00004 -0.00002 -0.00033
Br20 -0.00063 0.00024 -0.00070
Br21 -0.00152 0.00045 0.00061
Br22 0.00052 0.00041 -0.00015
Br23 0.00132 -0.00019 0.00164
Br24 0.00357 -0.00009 -0.00281
Br25 -0.00011 -0.00033 0.00035
Br26 -0.00006 -0.00042 0.00065
Br27 -0.00039 0.00059 0.00175
Br28 -0.00065 0.00173 0.00036
Br29 -0.00017 0.00050 -0.00030
Br30 -0.00034 0.00035 -0.00027
Br31 0.00039 0.00144 -0.00019
Br32 0.02878 -0.01706 0.00996
Ag1 0.00708 -0.00556 0.00181
Ag2 0.00007 0.00004 -0.00078
Ag3 0.00272 -0.00512 0.00085
Ag4 0.00005 -0.00002 0.00003

Ga3 moved by 0.00050 0.00502 0.01413; energy -152895.005638
O1 0.04551 0.04911 0.02316
O2 0.00101 0.00178 -0.00151
O3 0.00031 -0.00116 0.00183
O4 0.00001 -0.00039 -0.00372
Al1 -0.00076 -0.00138 0.00101
Al2 0.00230 -0.00265 0.00226
Al3 -0.00100 0.00249 -0.00133
Al4 -0.00010 0.00147 0.00286
Cr1 -0.00186 -0.00116 0.00098
Cr2 0.02352 0.02459 0.01046
Cr3 0.00104 0.00094 0.00294
Cr4 0.00001 0.00173 -0.00164
Ga1 -0.00157 0.00159 0.00485
Ga2 0.00031 0.00232 -0.00361
Ga3 -0.06070 -0.12253 -0.17138
Ga4 0.00232 0.00226 -0.00959
Br1 -0.00063 -0.00103 0.00122
Br2 -0.00042 0.00155 -0.00162
Br3 0.00118 -0.00076 -0.00132
Br4 -0.00132 -0.00076 -0.00152
Br5 0.00087 -0.00129 0.00227
Br6 0.00043 -0.00105 -0.00209
Br7 0.00055 -0.00022 0.00028
Br8 -0.00040 -0.00120 0.00025
Br9 -0.00034 0.00005 -0.00002
Br10 0.00093 0.00057 -0.00090
Br11 0.00059 -0.00041 0.00023
Br12 -0.02081 0.07308 0.06084
Br13 0.00005 -0.00048 -0.00066
Br14 0.00044 -0.00026 -0.00075
Br15 0.00148 -0.01831 0.07446
Br16 0.00134 -0.00290 0.00071
Br17 -0.00263 -0.00288 0.00203
Br18 0.00034 -0.00005 -0.00119
Br19 -0.00078 0.00064 0.00002
Br20 0.00029 -0.00017 0.00048
Br21 0.00187 -0.00124 0.00032
Br22 -0.00023 0.00034 -0.00111
Br23 -0.00215 0.00057 -0.00054
Br24 -0.00214 0.00096 0.00254
Br25 -0.00014 -0.00041 -0.00073
Br26 -0.00066 -0.00005 -0.00102
Br27 0.00099 -0.00204 0.00046
Br28 0.00031 -0.00033 -0.00003
Br29 0.00000 0.00069 -0.00031
Br30 0.00030 -0.00002 -0.00081
Br31 -0.00040 -0.00087 0.00071
Br32 0.02266 -0.00451 0.01387
Ag1 -0.00787 0.00487 -0.00353
Ag2 -0.00010 0.00023 0.00106
Ag3 -0.00300 -0.00093 -0.00251
Ag4 -0.00098 -0.00039 0.00132

Ga3 moved by -0.00050 -0.00502 -0.01413; energy -152895.005654
O1 -0.04400 -0.04990 -0.02310
O2 0.00035 -0.00103 0.00213
O3 -0.00051 0.00041 -0.00195
O4 0.00002 0.00008 0.00319
Al1 -0.00047 0.00047 -0.00214
Al2 -0.00261 0.00199 -0.00395
Al3 0.00261 -0.00216 0.00184
Al4 -0.00138 -0.00034 -0.00313
Cr1 0.00098 0.00026 0.00042
Cr2 -0.02194 -0.02551 -0.01045
Cr3 -0.00168 -0.00003 -0.00234
Cr4 0.00070 -0.00144 0.00057
Ga1 0.00290 -0.00156 -0.00523
Ga2 -0.00068 -0.00174 0.00376
Ga3 0.05774 0.12778 0.16813
Ga4 -0.00282 -0.00256 0.00978
Br1 0.00009 0.00102 -0.00090
Br2 0.00080 -0.00110 0.00195
Br3 -0.00206 0.00104 0.00133
Br4 0.00128 0.00011 0.00168
Br5 -0.00082 0.00107 -0.00197
Br6 0.00016 0.00058 0.00236
Br7 -0.00058 0.00038 0.00003
Br8 0.00081 0.00069 -0.00022
Br9 -0.00039 -0.00007 0.00048
Br10 -0.00050 -0.00025 0.00064
Br11 -0.00096 0.00084 -0.00008
Br12 0.02368 -0.07706 -0.06247
Br13 0.00056 0.00009 0.00062
Br14 0.00042 0.00027 0.00081
Br15 -0.00083 0.01680 -0.06985
Br16 -0.00137 0.00259 -0.00054
Br17 0.00221 0.00360 -0.00234
Br18 -0.00012 0.00015 0.00099
Br19 0.00002 -0.00014 0.00053
Br20 -0.00041 0.00010 -0.00056
Br21 -0.00214 0.00092 -0.00018
Br22 0.00053 -0.00007 0.00122
Br23 0.00223 0.00013 0.00079
Br24 0.00206 -0.00097 -0.00232
Br25 -0.00056 0.00057 0.00088
Br26 0.00037 0.00022 0.00113
Br27 -0.00196 0.00214 -0.00108
Br28 -0.00006 0.00035 -0.00052
Br29 0.00024 -0.00018 0.00033
Br30 -0.00006 -0.00010 0.00014
Br31 -0.00008 0.00058 -0.00068
Br32 -0.02286 0.00441 -0.01335
Ag1 0.00789 -0.00517 0.00324
Ag2 -0.00007 0.00020 -0.00197
Ag3 0.00220 0.00128 0.00362
Ag4 0.00104 0.00024 -0.00132

Ga4 moved by 0.01500 0.00003 0.00003; energy -152895.005458
O1 0.05684 0.05817 -0.03773
O2 0.00066 -0.00027 -0.00048
O3 -0.00050 -0.00078 -0.00022
O4 0.00045 0.00083 -0.00016
Al1 -0.00295 0.00137 0.00150
Al2 0.00143 0.00031 0.00052
Al3 0.00038 0.00177 0.00020
Al4 0.00023 -0.00229 -0.00128
Cr1 -0.00127 0.00025 0.00043
Cr2 -0.01250 -0.00901 -0.01552
Cr3 -0.00018 0.00042 0.00113
Cr4 0.00091 0.00069 -0.00069
Ga1 0.00014 -0.00039 0.00009
Ga2 0.00215 -0.00055 0.00005
Ga3 0.01334 0.01449 -0.00335
Ga4 -0.22897 0.02873 0.06884
Br1 -0.00058 -0.00015 0.00027
Br2 0.00070 -0.00042 -0.00095
Br3 -0.00019 0.00018 -0.00003
Br4 0.00085 0.00017 0.00169
Br5 0.05360 -0.04897 0.03932
Br6 0.00034 -0.00005 0.00000
Br7 -0.00011 0.00011 0.00045
Br8 -0.00082 0.00018 0.00045
Br9 -0.00027 0.00004 -0.00104
Br10 0.00029 -0.00022 -0.00017
Br11 -0.00014 0.00019 0.00007
Br12 0.00054 -0.00222 -0.00071
Br13 -0.00043 0.00058 -0.00004
Br14 0.00032 0.00016 0.00013
Br15 0.00007 -0.00006 0.00264
Br16 0.00024 -0.00058 0.00026
Br17 0.01317 0.01344 0.01293
Br18 0.00009 0.00016 -0.00008
Br19 -0.00153 0.00041 0.00000
Br20 0.00017 -0.00017 -0.00002
Br21 -0.00086 0.00016 -0.00049
Br22 0.00016 0.00008 0.00008
Br23 0.00106 -0.00057 -0.00032
Br24 0.09701 -0.05359 -0.06465
Br25 -0.00068 0.00148 0.00063
Br26 0.00014 0.00051 0.00063
Br27 0.00041 -0.00015 0.00169
Br28 -0.00081 0.00007 -0.00058
Br29 0.00165 -0.00063 -0.00003
Br30 0.00089 -0.00066 -0.00117
Br31 -0.00026 -0.00048 0.00005
Br32 -0.00257 -0.00149 0.00022
Ag1 -0.00080 -0.00006 0.00001
Ag2 0.00048 -0.00028 -0.00045
Ag3 0.00884 -0.00081 -0.00377
Ag4 -0.00115 -0.00009 -0.00037

Ga4 moved by -0.01500 -0.00003 -0.00003; energy -152895.005471
O1 -0.05673 -0.06208 0.04117
O2 0.00070 0.00103 0.00110
O3 0.00031 0.00001 0.00009
O4 -0.00044 -0.00115 -0.00036
Al1 0.00172 -0.00228 -0.00264
Al2 -0.00171 -0.00099 -0.00220
Al3 0.00120 -0.00140 0.00034
Al4 -0.00171 0.00343 0.00102
Cr1 0.00040 -0.00115 0.00097
Cr2 0.01376 0.00778 0.01528
Cr3 -0.00045 0.00050 -0.00053
Cr4 -0.00020 -0.00041 -0.00037
Ga1 0.00121 0.00042 -0.00048
Ga2 -0.00251 0.00115 0.00009
Ga3 -0.01244 -0.01487 0.00256
Ga4 0.22728 -0.02532 -0.06570
Br1 0.00004 0.00013 0.00005
Br2 -0.00033 0.00090 0.00126
Br3 -0.00070 0.00010 0.00005
Br4 -0.00088 -0.00081 -0.00153
Br5 -0.05496 0.05112 -0.04085
Br6 0.00025 -0.00042 0.00028
Br7 0.00007 0.00004 -0.00015
Br8 0.00123 -0.00069 -0.00043
Br9 -0.00045 -0.00005 0.00151
Br10 0.00014 0.00053 -0.00008
Br11 -0.00021 0.00024 0.00008
Br12 0.00054 0.00271 0.00124
Br13 0.00104 -0.00097 0.00000
Br14 0.00053 -0.00015 -0.00006
Br15 0.00004 -0.00013 -0.00277
Br16 -0.00026 0.00026 -0.00009
Br17 -0.01378 -0.01268 -0.01315
Br18 0.00013 -0.00006 -0.00013
Br19 0.00077 0.00011 0.00056
Br20 -0.00030 0.00009 -0.00006
Br21 0.00060 -0.00049 0.00063
Br22 0.00013 0.00019 0.00003
Br23 -0.00096 0.00128 0.00055
Br24 -0.09337 0.05050 0.06114
Br25 -0.00002 -0.00132 -0.00048
Br26 -0.00043 -0.00035 -0.00052
Br27 -0.00138 0.00029 -0.00233
Br28 0.00106 -0.00010 0.00001
Br29 -0.00141 0.00114 0.00006
Br30 -0.00065 0.00055 0.00049
Br31 -0.00022 0.00019 -0.00003
Br32 0.00170 0.00152 -0.00023
Ag1 0.00079 -0.00020 -0.00030
Ag2 -0.00065 0.00072 -0.00047
Ag3 -0.00969 0.00122 0.00494
Ag4 0.00119 -0.00007 0.00039

Ga4 moved by 0.00152 0.01492 0.00000; energy -152895.005699
O1 0.06124 0.08800 -0.04849
O2 0.00105 0.00127 0.00018
O3 -0.00096 -0.00200 -0.00015
O4 0.00043 -0.00027 0.00065
Al1 0.00008 -0.00094 -0.00262
Al2 0.00069 -0.00351 -0.00084
Al3 0.00261 0.00293 0.00141
Al4 -0.00139 0.00087 0.00104
Cr1 -0.00092 -0.00031 0.00112
Cr2 -0.00986 -0.01913 -0.02378
Cr3 -0.00104 -0.00060 -0.00184
Cr4 0.00044 0.00218 -0.00069
Ga1 0.00015 0.00101 -0.00101
Ga2 -0.00082 0.00245 -0.00020
Ga3 0.01836 0.01893 -0.00495
Ga4 0.00667 -0.19773 0.05047
Br1 -0.00064 -0.00077 0.00029
Br2 -0.00063 0.00218 -0.00084
Br3 -0.00019 -0.00020 0.00008
Br4 0.00098 0.00064 0.00213
Br5 -0.04137 0.05040 -0.03613
Br6 0.00028 -0.00031 0.00042
Br7 0.00018 -0.00006 -0.00010
Br8 0.00058 -0.00095 -0.00028
Br9 -0.00029 -0.00031 0.00090
Br10 0.00009 0.00016 0.00010
Br11 0.00021 -0.00042 -0.00004
Br12 0.00013 -0.00329 -0.00021
Br13 0.00042 -0.00040 -0.00015
Br14 0.00068 -0.00013 0.00031
Br15 0.00105 0.00007 0.00407
Br16 -0.00051 -0.00184 -0.00020
Br17 0.01420 0.02830 0.02421
Br18 0.00040 -0.00036 0.00024
Br19 0.00078 0.00108 0.00080
Br20 0.00007 -0.00020 -0.00015
Br21 0.00040 -0.00085 0.00042
Br22 0.00001 0.00046 -0.00043
Br23 -0.00019 0.00211 0.00154
Br24 -0.04251 0.03120 0.03086
Br25 -0.00022 0.00006 0.00012
Br26 0.00027 0.00035 -0.00056
Br27 -0.00084 0.00231 -0.00016
Br28 0.00048 -0.00093 -0.00074
Br29 -0.00041 0.00067 0.00030
Br30 0.00054 -0.00016 -0.00076
Br31 -0.00068 -0.00092 -0.00020
Br32 -0.00428 0.00099 -0.00089
Ag1 -0.00063 0.00220 -0.00037
Ag2 -0.00048 0.00078 -0.00092
Ag3 -0.00458 -0.00436 0.00481
Ag4 -0.00006 -0.00064 0.00122

Ga4 moved by -0.00152 -0.01492 0.00000; energy -152895.005686
O1 -0.06503 -0.09344 0.05474
O2 0.00031 -0.00051 0.00044
O3 0.00076 0.00125 0.00002
O4 -0.00041 -0.00005 -0.00117
Al1 -0.00131 0.00002 0.00148
Al2 -0.00098 0.00284 -0.00084
Al3 -0.00099 -0.00260 -0.00088
Al4 -0.00008 0.00027 -0.00130
Cr1 0.00006 -0.00059 0.00029
Cr2 0.01101 0.01796 0.02364
Cr3 0.00041 0.00152 0.00246
Cr4 0.00027 -0.00190 -0.00037
Ga1 0.00121 -0.00099 0.00061
Ga2 0.00045 -0.00187 0.00034
Ga3 -0.01771 -0.01928 0.00427
Ga4 -0.00119 0.20025 -0.05539
Br1 0.00010 0.00075 0.00003
Br2 0.00101 -0.00172 0.00115
Br3 -0.00070 0.00049 -0.00006
Br4 -0.00101 -0.00128 -0.00198
Br5 0.03958 -0.04979 0.03512
Br6 0.00031 -0.00015 -0.00014
Br7 -0.00021 0.00022 0.00040
Br8 -0.00017 0.00044 0.00031
Br9 -0.00043 0.00029 -0.00044
Br10 0.00034 0.00015 -0.00035
Br11 -0.00057 0.00085 0.00019
Br12 0.00098 0.00381 0.00074
Br13 0.00018 0.00001 0.00012
Br14 0.00017 0.00014 -0.00024
Br15 -0.00094 -0.00027 -0.00421
Br16 0.00047 0.00151 0.00037
Br17 -0.01420 -0.02726 -0.02333
Br18 -0.00018 0.00046 -0.00044
Br19 -0.00154 -0.00056 -0.00023
Br20 -0.00020 0.00012 0.00007
Br21 -0.00066 0.00053 -0.00028
Br22 0.00028 -0.00019 0.00054
Br23 0.00031 -0.00141 -0.00132
Br24 0.04289 -0.03064 -0.03092
Br25 -0.00048 0.00010 0.00004
Br26 -0.00056 -0.00019 0.00068
Br27 -0.00011 -0.00217 -0.00048
Br28 -0.00025 0.00094 0.00019
Br29 0.00066 -0.00016 -0.00028
Br30 -0.00030 0.00005 0.00009
Br31 0.00020 0.00064 0.00021
Br32 0.00343 -0.00100 0.00090
Ag1 0.00063 -0.00247 0.00008
Ag2 0.00032 -0.00035 0.00001
Ag3 0.00381 0.00474 -0.00367
Ag4 0.00010 0.00049 -0.00120

Ga4 moved by 0.00050 0.00502 0.01413; energy -152895.005726
O1 -0.02293 -0.02949 0.05056
O2 0.00077 0.00081 -0.00355
O3 -0.00054 -0.00058 0.00166
O4 -0.00043 -0.00046 -0.00296
Al1 0.00117 -0.00170 0.00251
Al2 0.00121 -0.00133 0.00513
Al3 0.00350 0.00086 -0.00301
Al4 -0.00082 0.00306 0.00427
Cr1 -0.00148 0.00003 0.00257
Cr2 -0.01289 -0.02194 0.02259
Cr3 0.00089 -0.00094 0.00335
Cr4 0.00109 0.00169 -0.00116
Ga1 0.00081 -0.00045 0.00193
Ga2 -0.00030 0.00064 -0.00257
Ga3 -0.00527 -0.00288 -0.00799
Ga4 0.06233 -0.02382 -0.19956
Br1 -0.00040 -0.00027 0.00113
Br2 -0.00068 0.00126 -0.00258
Br3 -0.00031 0.00007 -0.00044
Br4 -0.00072 0.00043 -0.00173
Br5 0.01641 -0.01635 0.02232
Br6 0.00049 0.00016 -0.00073
Br7 -0.00014 -0.00003 -0.00026
Br8 -0.00009 0.00002 0.00054
Br9 -0.00077 0.00035 -0.00011
Br10 -0.00002 0.00030 -0.00125
Br11 -0.00014 0.00016 0.00022
Br12 0.00078 0.00151 0.00201
Br13 0.00024 -0.00057 -0.00070
Br14 -0.00021 0.00040 -0.00054
Br15 0.00286 0.00338 0.00059
Br16 -0.00053 -0.00089 0.00060
Br17 0.02504 0.04239 0.05974
Br18 -0.00011 0.00029 -0.00066
Br19 -0.00009 -0.00015 -0.00088
Br20 0.00003 -0.00031 -0.00040
Br21 0.00007 -0.00041 0.00093
Br22 -0.00026 0.00023 -0.00191
Br23 -0.00087 0.00141 -0.00133
Br24 -0.06968 0.04331 0.05558
Br25 0.00014 -0.00126 -0.00078
Br26 0.00005 0.00020 -0.00193
Br27 0.00188 -0.00067 0.00000
Br28 -0.00210 0.00098 0.00124
Br29 -0.00094 0.00070 -0.00123
Br30 0.00080 -0.00055 -0.00164
Br31 -0.00091 -0.00122 0.00105
Br32 0.00171 -0.00040 0.00124
Ag1 0.00027 0.00045 -0.00084
Ag2 0.00038 -0.00009 0.00041
Ag3 0.00087 0.00142 -0.00447
Ag4 -0.00020 0.00027 0.00302

Ga4 moved by -0.00050 -0.00502 -0.01413; energy -152895.005745
O1 0.02368 0.02792 -0.05018
O2 0.00059 -0.00006 0.00418
O3 0.00034 -0.00017 -0.00178
O4 0.00045 0.00014 0.00244
Al1 -0.00241 0.00080 -0.00366
Al2 -0.00154 0.00068 -0.00683
Al3 -0.00189 -0.00053 0.00351
Al4 -0.00066 -0.00192 -0.00454
Cr1 0.00061 -0.00092 -0.00118
Cr2 0.01395 0.02043 -0.02241
Cr3 -0.00152 0.00185 -0.00275
Cr4 -0.00038 -0.00139 0.00010
Ga1 0.00055 0.00048 -0.00231
Ga2 -0.00008 -0.00005 0.00270
Ga3 0.00622 0.00274 0.00709
Ga4 -0.06789 0.02302 0.19593
Br1 -0.00015 0.00025 -0.00081
Br2 0.00108 -0.00080 0.00293
Br3 -0.00058 0.00021 0.00046
Br4 0.00069 -0.00107 0.00189
Br5 -0.01620 0.01609 -0.02150
Br6 0.00009 -0.00063 0.00100
Br7 0.00011 0.00018 0.00057
Br8 0.00050 -0.00054 -0.00052
Br9 0.00005 -0.00036 0.00058
Br10 0.00045 0.00001 0.00100
Br11 -0.00021 0.00026 -0.00006
Br12 0.00030 -0.00102 -0.00148
Br13 0.00037 0.00018 0.00066
Br14 0.00106 -0.00039 0.00061
Br15 -0.00272 -0.00354 -0.00072
Br16 0.00050 0.00056 -0.00042
Br17 -0.02351 -0.03890 -0.05547
Br18 0.00033 -0.00020 0.00045
Br19 -0.00066 0.00066 0.00143
Br20 -0.00015 0.00024 0.00033
Br21 -0.00033 0.00009 -0.00079
Br22 0.00056 0.00004 0.00203
Br23 0.00097 -0.00068 0.00158
Br24 0.07288 -0.04479 -0.05640
Br25 -0.00084 0.00142 0.00093
Br26 -0.00034 -0.00003 0.00204
Br27 -0.00282 0.00081 -0.00062
Br28 0.00234 -0.00098 -0.00179
Br29 0.00119 -0.00019 0.00127
Br30 -0.00056 0.00043 0.00097
Br31 0.00042 0.00092 -0.00103
Br32 -0.00260 0.00039 -0.00124
Ag1 -0.00028 -0.00072 0.00055
Ag2 -0.00055 0.00052 -0.00133
Ag3 -0.00164 -0.00105 0.00558
Ag4 0.00025 -0.00043 -0.00302

Br1 moved by 0.01500 0.00003 0.00003; energy -152895.006746
O1 0.00088 -0.00013 0.00054
O2 0.00057 0.00029 0.00011
O3 0.00732 0.01307 0.00254
O4 -0.00008 0.00011 0.00019
Al1 -0.00057 -0.00011 -0.00054
Al2 -0.00010 -0.00037 -0.00061
Al3 -0.00098 -0.00095 -0.00199
Al4 -0.00055 0.00013 -0.00048
Cr1 -0.00053 -0.00038 0.00061
Cr2 0.00051 -0.00133 0.00021
Cr3 0.00029 -0.00007 0.00018
Cr4 0.02194 0.01715 -0.00316
Ga1 0.00071 -0.00013 -0.00066
Ga2 0.01410 0.01395 0.02105
Ga3 -0.00076 -0.00041 -0.00070
Ga4 -0.00053 -0.00045 0.00006
Br1 -0.05662 -0.04535 -0.01852
Br2 0.00018 0.00027 0.00005
Br3 -0.00032 0.00022 0.00018
Br4 -0.00018 -0.00018 0.00014
Br5 0.00012 -0.00003 0.00015
Br6 0.00022 -0.00024 0.00025
Br7 -0.00120 -0.00389 0.00166
Br8 0.00019 -0.00250 -0.00291
Br9 -0.00034 -0.00016 0.00018
Br10 0.00045 -0.00001 0.00033
Br11 0.00883 0.00303 -0.00379
Br12 0.00270 0.00089 -0.00113
Br13 0.00021 0.00002 0.00007
Br14 -0.00014 0.00005 0.00004
Br15 0.00157 0.00167 0.00054
Br16 0.00046 -0.00014 0.00042
Br17 -0.00002 0.00068 -0.00021
Br18 0.00003 0.00009 0.00007
Br19 -0.00041 0.00028 0.00021
Br20 -0.00050 -0.00045 -0.00081
Br21 0.00345 -0.00065 0.00646
Br22 0.00021 0.00010 0.00000
Br23 0.00002 0.00041 0.00016
Br24 0.00002 0.00006 0.00010
Br25 -0.00038 0.00006 0.00028
Br26 -0.00002 0.00030 0.00002
Br27 -0.00051 0.00015 -0.00026
Br28 0.00003 0.00079 0.00025
Br29 0.00024 0.00012 0.00005
Br30 0.00020 -0.00012 -0.00051
Br31 0.00089 0.00308 -0.00031
Br32 0.00011 0.00104 -0.00018
Ag1 -0.00122 0.00017 -0.00016
Ag2 -0.00013 0.00026 -0.00088
Ag3 -0.00032 -0.00039 0.00052
Ag4 -0.00006 -0.00005 0.00015

Br1 moved by -0.01500 -0.00003 -0.00003; energy -152895.006752
O1 0.00010 -0.00091 0.00050
O2 0.00078 0.00047 0.00051
O3 -0.00752 -0.01396 -0.00272
O4 0.00010 -0.00043 -0.00071
Al1 -0.00065 -0.00082 -0.00063
Al2 -0.00018 -0.00033 -0.00106
Al3 0.00257 0.00124 0.00250
Al4 -0.00093 0.00101 0.00021
Cr1 -0.00034 -0.00051 0.00078
Cr2 0.00068 0.00011 -0.00031
Cr3 -0.00091 0.00098 0.00043
Cr4 -0.02162 -0.01770 0.00253
Ga1 0.00064 0.00016 0.00026
Ga2 -0.01423 -0.01358 -0.02126
Ga3 0.00157 0.00013 -0.00021
Ga4 0.00010 0.00023 0.00006
Br1 0.05653 0.04653 0.01873
Br2 0.00019 0.00020 0.00025
Br3 -0.00057 0.00006 -0.00017
Br4 0.00014 -0.00047 0.00001
Br5 -0.00006 -0.00021 0.00017
Br6 0.00037 -0.00023 0.00003
Br7 0.00116 0.00408 -0.00137
Br8 0.00020 0.00201 0.00297
Br9 -0.00039 0.00016 0.00029
Br10 -0.00001 0.00032 -0.00055
Br11 -0.00951 -0.00270 0.00410
Br12 -0.00154 -0.00036 0.00161
Br13 0.00040 -0.00042 -0.00011
Br14 0.00098 -0.00004 0.00001
Br15 -0.00139 -0.00175 -0.00071
Br16 -0.00049 -0.00017 -0.00024
Br17 -0.00042 0.00001 -0.00014
Br18 0.00019 0.00000 -0.00028
Br19 -0.00036 0.00024 0.00034
Br20 0.00039 0.00038 0.00072
Br21 -0.00372 0.00034 -0.00638
Br22 0.00008 0.00017 0.00010
Br23 0.00009 0.00030 0.00009
Br24 -0.00011 -0.00007 0.00013
Br25 -0.00032 0.00010 -0.00013
Br26 -0.00028 -0.00014 0.00010
Br27 -0.00043 -0.00003 -0.00036
Br28 0.00022 -0.00077 -0.00080
Br29 0.00000 0.00039 -0.00002
Br30 0.00005 0.00001 -0.00016
Br31 -0.00138 -0.00340 0.00033
Br32 -0.00095 -0.00104 0.00020
Ag1 0.00119 -0.00044 -0.00014
Ag2 -0.00004 0.00017 -0.00004
Ag3 -0.00049 0.00077 0.00062
Ag4 0.00010 -0.00010 -0.00013

Br1 moved by 0.00152 0.01492 0.00000; energy -152895.006404
O1 0.00108 0.00041 0.00058
O2 0.00039 0.00015 0.00000
O3 0.01352 0.01488 0.00356
O4 -0.00003 -0.00001 -0.00005
Al1 -0.00036 -0.00030 -0.00140
Al2 0.00002 -0.00045 -0.00037
Al3 -0.00132 -0.00110 -0.00295
Al4 -0.00081 0.00030 0.00012
Cr1 0.00009 0.00090 0.00165
Cr2 0.00030 -0.00204 0.00033
Cr3 -0.00012 0.00012 0.00020
Cr4 0.01991 0.03760 -0.00583
Ga1 0.00059 0.00031 -0.00031
Ga2 0.01472 0.02887 0.03459
Ga3 -0.00046 -0.00225 -0.00079
Ga4 -0.00038 -0.00089 0.00006
Br1 -0.05036 -0.09749 -0.03024
Br2 0.00011 0.00035 -0.00004
Br3 -0.00046 0.00006 -0.00001
Br4 -0.00007 -0.00018 0.00022
Br5 0.00002 0.00006 0.00010
Br6 0.00029 -0.00026 0.00015
Br7 -0.00138 0.00944 -0.00364
Br8 -0.00053 0.00094 0.00448
Br9 -0.00044 0.00017 0.00045
Br10 -0.00025 -0.00007 0.00041
Br11 0.00109 -0.00129 -0.00014
Br12 0.00262 0.00101 -0.00068
Br13 0.00034 -0.00010 -0.00001
Br14 -0.00024 0.00137 0.00258
Br15 0.00211 0.00231 0.00043
Br16 0.00091 -0.00046 0.00059
Br17 0.00013 0.00092 -0.00023
Br18 0.00018 -0.00012 0.00001
Br19 -0.00041 0.00030 0.00018
Br20 -0.00056 -0.00051 -0.00132
Br21 -0.00168 -0.00130 -0.00088
Br22 0.00012 -0.00003 -0.00010
Br23 0.00009 0.00021 0.00012
Br24 -0.00005 0.00016 0.00016
Br25 -0.00036 0.00013 0.00005
Br26 0.00002 0.00027 -0.00010
Br27 -0.00074 0.00045 -0.00024
Br28 0.00003 0.00091 0.00035
Br29 0.00019 0.00017 0.00014
Br30 0.00023 -0.00025 -0.00057
Br31 0.00272 0.00354 -0.00033
Br32 0.00004 0.00248 -0.00064
Ag1 -0.00034 0.00078 -0.00051
Ag2 -0.00019 0.00034 -0.00086
Ag3 -0.00036 -0.00069 0.00044
Ag4 0.00001 -0.00013 0.00028

Br1 moved by -0.00152 -0.01492 0.00000; energy -152895.006390
O1 -0.00010 -0.00144 0.00045
O2 0.00096 0.00062 0.00061
O3 -0.01400 -0.01590 -0.00379
O4 0.00004 -0.00031 -0.00045
Al1 -0.00086 -0.00062 0.00026
Al2 -0.00031 -0.00025 -0.00129
Al3 0.00289 0.00138 0.00349
Al4 -0.00066 0.00083 -0.00040
Cr1 -0.00095 -0.00182 -0.00022
Cr2 0.00090 0.00081 -0.00042
Cr3 -0.00049 0.00079 0.00040
Cr4 -0.02083 -0.03948 0.00583
Ga1 0.00076 -0.00028 -0.00009
Ga2 -0.01564 -0.02853 -0.03590
Ga3 0.00128 0.00197 -0.00011
Ga4 -0.00005 0.00067 0.00006
Br1 0.05208 0.10035 0.03086
Br2 0.00026 0.00013 0.00034
Br3 -0.00043 0.00022 0.00003
Br4 0.00003 -0.00046 -0.00008
Br5 0.00005 -0.00030 0.00022
Br6 0.00030 -0.00021 0.00013
Br7 0.00141 -0.00960 0.00407
Br8 0.00095 -0.00143 -0.00447
Br9 -0.00029 -0.00018 0.00002
Br10 0.00068 0.00039 -0.00067
Br11 -0.00137 0.00176 0.00025
Br12 -0.00149 -0.00052 0.00121
Br13 0.00027 -0.00029 -0.00003
Br14 0.00106 -0.00133 -0.00244
Br15 -0.00190 -0.00238 -0.00060
Br16 -0.00094 0.00015 -0.00041
Br17 -0.00057 -0.00022 -0.00012
Br18 0.00004 0.00021 -0.00021
Br19 -0.00036 0.00022 0.00037
Br20 0.00045 0.00047 0.00121
Br21 0.00149 0.00095 0.00109
Br22 0.00017 0.00031 0.00020
Br23 0.00001 0.00051 0.00013
Br24 -0.00004 -0.00017 0.00006
Br25 -0.00034 0.00002 0.00010
Br26 -0.00031 -0.00011 0.00022
Br27 -0.00021 -0.00032 -0.00038
Br28 0.00021 -0.00090 -0.00091
Br29 0.00004 0.00035 -0.00012
Br30 0.00001 0.00014 -0.00011
Br31 -0.00327 -0.00390 0.00036
Br32 -0.00086 -0.00239 0.00063
Ag1 0.00032 -0.00105 0.00022
Ag2 0.00002 0.00010 -0.00007
Ag3 -0.00045 0.00106 0.00071
Ag4 0.00003 -0.00003 -0.00026

Br1 moved by 0.00050 0.00502 0.01413; energy -152895.006356
O1 0.00056 -0.00045 -0.00002
O2 0.00081 0.00044 0.00126
O3 0.01344 0.01664 -0.00447
O4 -0.00014 -0.00004 0.00109
Al1 -0.00042 -0.00157 -0.00252
Al2 -0.00022 -0.00014 -0.00167
Al3 -0.00089 -0.00232 0.00248
Al4 -0.00097 0.00065 -0.00141
Cr1 -0.00118 0.00078 -0.00011
Cr2 0.00038 -0.00114 0.00032
Cr3 0.00008 0.00037 -0.00009
Cr4 0.00510 0.00892 0.01236
Ga1 0.00070 -0.00039 -0.00221
Ga2 0.01695 0.03062 0.05933
Ga3 -0.00024 -0.00061 0.00042
Ga4 -0.00017 -0.00025 0.00098
Br1 -0.03372 -0.05901 -0.09294
Br2 0.00026 0.00015 0.00035
Br3 -0.00031 0.00055 0.00059
Br4 -0.00012 -0.00021 0.00019
Br5 -0.00008 -0.00003 -0.00011
Br6 0.00040 -0.00024 0.00073
Br7 0.00036 0.00022 -0.00093
Br8 -0.00137 0.00628 0.00890
Br9 -0.00065 0.00093 0.00096
Br10 0.00037 -0.00007 0.00144
Br11 -0.00395 -0.00059 -0.00016
Br12 0.00030 -0.00027 0.00049
Br13 0.00054 -0.00022 0.00033
Br14 -0.00064 0.00266 0.00442
Br15 0.00149 0.00150 -0.00006
Br16 0.00038 0.00007 -0.00020
Br17 -0.00016 0.00045 -0.00056
Br18 0.00015 -0.00005 0.00041
Br19 -0.00046 0.00028 0.00051
Br20 -0.00087 -0.00268 0.00312
Br21 0.00772 -0.00055 0.00791
Br22 0.00008 -0.00009 0.00033
Br23 0.00012 0.00034 0.00018
Br24 0.00005 -0.00002 -0.00004
Br25 -0.00027 -0.00019 0.00049
Br26 -0.00007 0.00006 0.00042
Br27 -0.00055 0.00007 -0.00037
Br28 0.00019 0.00057 -0.00048
Br29 0.00016 0.00036 0.00033
Br30 0.00041 -0.00026 -0.00016
Br31 -0.00129 -0.00161 -0.00269
Br32 -0.00033 -0.00006 0.00000
Ag1 -0.00117 -0.00011 0.00171
Ag2 -0.00024 0.00019 -0.00138
Ag3 -0.00035 -0.00003 0.00085
Ag4 -0.00021 0.00011 -0.00030

Br1 moved by -0.00050 -0.00502 -0.01413; energy -152895.006325
O1 0.00041 -0.00059 0.00107
O2 0.00054 0.00032 -0.00065
O3 -0.01379 -0.01757 0.00433
O4 0.00016 -0.00027 -0.00160
Al1 -0.00080 0.00066 0.00137
Al2 -0.00006 -0.00056 0.00000
Al3 0.00247 0.00264 -0.00200
Al4 -0.00050 0.00048 0.00115
Cr1 0.00031 -0.00166 0.00153
Cr2 0.00082 -0.00007 -0.00042
Cr3 -0.00070 0.00054 0.00072
Cr4 -0.00432 -0.00850 -0.01335
Ga1 0.00065 0.00042 0.00183
Ga2 -0.01936 -0.03286 -0.06371
Ga3 0.00107 0.00034 -0.00133
Ga4 -0.00026 0.00004 -0.00087
Br1 0.03539 0.06183 0.09784
Br2 0.00011 0.00033 -0.00005
Br3 -0.00059 -0.00027 -0.00057
Br4 0.00007 -0.00044 -0.00004
Br5 0.00014 -0.00021 0.00043
Br6 0.00019 -0.00023 -0.00045
Br7 -0.00040 0.00000 0.00122
Br8 0.00184 -0.00696 -0.00909
Br9 -0.00008 -0.00095 -0.00049
Br10 0.00008 0.00037 -0.00165
Br11 0.00362 0.00101 0.00028
Br12 0.00081 0.00077 0.00004
Br13 0.00007 -0.00017 -0.00037
Br14 0.00143 -0.00252 -0.00416
Br15 -0.00132 -0.00162 -0.00012
Br16 -0.00040 -0.00039 0.00038
Br17 -0.00027 0.00025 0.00021
Br18 0.00007 0.00015 -0.00062
Br19 -0.00031 0.00024 0.00004
Br20 0.00072 0.00253 -0.00312
Br21 -0.00813 0.00024 -0.00791
Br22 0.00021 0.00036 -0.00023
Br23 -0.00002 0.00036 0.00007
Br24 -0.00015 0.00001 0.00028
Br25 -0.00043 0.00036 -0.00034
Br26 -0.00022 0.00011 -0.00031
Br27 -0.00040 0.00006 -0.00026
Br28 0.00006 -0.00056 -0.00007
Br29 0.00008 0.00015 -0.00030
Br30 -0.00016 0.00015 -0.00051
Br31 0.00084 0.00135 0.00272
Br32 -0.00051 0.00006 0.00003
Ag1 0.00116 -0.00016 -0.00201
Ag2 0.00007 0.00025 0.00046
Ag3 -0.00046 0.00041 0.00029
Ag4 0.00025 -0.00026 0.00032

Br2 moved by 0.01500 0.00003 0.00003; energy -152895.006587
O1 0.00032 -0.00033 0.00068
O2 -0.00317 -0.00116 0.00216
O3 -0.00013 -0.00064 0.00016
O4 0.00001 -0.00063 -0.00048
Al1 0.00193 -0.00043 0.00011
Al2 0.05126 -0.04366 0.03118
Al3 0.00053 0.00071 0.00028
Al4 -0.00116 0.00216 0.00144
Cr1 0.00208 0.00054 -0.00057
Cr2 0.00096 -0.00075 0.00014
Cr3 -0.00060 0.00048 0.00052
Cr4 0.00013 0.00031 -0.00098
Ga1 0.00005 0.00055 -0.00021
Ga2 -0.00024 0.00054 -0.00020
Ga3 0.00130 -0.00074 -0.00092
Ga4 0.00031 -0.00098 -0.00059
Br1 -0.00028 -0.00009 0.00027
Br2 -0.07844 0.05027 -0.03093
Br3 -0.00007 -0.00018 -0.00011
Br4 0.00006 -0.00033 -0.00014
Br5 -0.00043 0.00029 0.00024
Br6 0.00039 -0.00024 0.00007
Br7 -0.00001 -0.00001 0.00043
Br8 0.00019 -0.00031 0.00006
Br9 -0.00061 -0.00008 0.00021
Br10 -0.00017 -0.00026 -0.00006
Br11 -0.00010 0.00014 0.00011
Br12 0.00021 0.00007 0.00092
Br13 0.00101 -0.00053 -0.00006
Br14 0.00051 -0.00008 0.00005
Br15 0.00002 0.00000 -0.00002
Br16 0.00017 -0.00033 0.00013
Br17 -0.00031 0.00041 -0.00017
Br18 0.00041 -0.00012 0.00007
Br19 0.00765 -0.00770 0.00086
Br20 -0.00025 0.00009 0.00018
Br21 -0.00007 -0.00025 0.00013
Br22 0.00322 -0.00187 0.00884
Br23 -0.00002 0.00038 0.00009
Br24 0.00223 0.00078 0.00202
Br25 0.00504 -0.00304 -0.00092
Br26 -0.00011 0.00011 -0.00026
Br27 -0.00071 0.00020 -0.00024
Br28 0.00018 -0.00022 -0.00031
Br29 0.00075 0.00338 -0.00091
Br30 0.00041 0.00106 -0.00314
Br31 -0.00033 -0.00024 0.00008
Br32 -0.00060 0.00017 -0.00026
Ag1 -0.00016 0.00005 -0.00025
Ag2 -0.00002 0.00038 -0.00051
Ag3 -0.00024 0.00022 0.00073
Ag4 0.00688 0.00191 -0.00989

Br2 moved by -0.01500 -0.00003 -0.00003; energy -152895.006579
O1 0.00065 -0.00071 0.00036
O2 0.00455 0.00182 -0.00144
O3 -0.00006 -0.00011 -0.00027
O4 0.00001 0.00031 -0.00004
Al1 -0.00312 -0.00046 -0.00125
Al2 -0.05281 0.04517 -0.03463
Al3 0.00107 -0.00038 0.00023
Al4 -0.00031 -0.00100 -0.00168
Cr1 -0.00297 -0.00145 0.00194
Cr2 0.00025 -0.00045 -0.00024
Cr3 -0.00003 0.00043 0.00009
Cr4 0.00058 -0.00003 -0.00008
Ga1 0.00130 -0.00052 -0.00016
Ga2 -0.00014 0.00005 0.00033
Ga3 -0.00044 0.00048 0.00001
Ga4 -0.00072 0.00076 0.00070
Br1 -0.00027 0.00007 0.00006
Br2 0.07932 -0.05228 0.03381
Br3 -0.00081 0.00046 0.00012
Br4 -0.00010 -0.00032 0.00028
Br5 0.00049 -0.00054 0.00007
Br6 0.00020 -0.00023 0.00021
Br7 -0.00002 0.00017 -0.00012
Br8 0.00022 -0.00020 -0.00004
Br9 -0.00011 0.00007 0.00025
Br10 0.00060 0.00057 -0.00019
Br11 -0.00026 0.00028 0.00005
Br12 0.00087 0.00045 -0.00038
Br13 -0.00040 0.00012 0.00002
Br14 0.00034 0.00009 0.00002
Br15 0.00012 -0.00015 -0.00016
Br16 -0.00020 0.00002 0.00004
Br17 -0.00013 0.00027 -0.00018
Br18 -0.00019 0.00021 -0.00028
Br19 -0.00854 0.00838 -0.00030
Br20 0.00013 -0.00016 -0.00026
Br21 -0.00019 -0.00008 0.00001
Br22 -0.00293 0.00216 -0.00883
Br23 0.00012 0.00033 0.00017
Br24 -0.00224 -0.00076 -0.00173
Br25 -0.00560 0.00313 0.00106
Br26 -0.00018 0.00005 0.00037
Br27 -0.00023 -0.00007 -0.00038
Br28 0.00007 0.00023 -0.00024
Br29 -0.00050 -0.00281 0.00092
Br30 -0.00014 -0.00118 0.00247
Br31 -0.00015 -0.00004 -0.00006
Br32 -0.00025 -0.00018 0.00029
Ag1 0.00016 -0.00032 -0.00004
Ag2 -0.00015 0.00005 -0.00041
Ag3 -0.00057 0.00017 0.00042
Ag4 -0.00626 -0.00187 0.00908

Br2 moved by 0.00152 0.01492 0.00000; energy -152895.006692
O1 0.00038 -0.00102 0.00019
O2 -0.00100 0.00873 -0.01199
O3 -0.00012 -0.00017 -0.00037
O4 0.00027 0.00026 -0.00008
Al1 -0.00301 -0.00364 -0.00021
Al2 -0.04215 0.05355 -0.03650
Al3 0.00099 -0.00010 0.00025
Al4 -0.00115 0.00018 -0.00091
Cr1 0.00031 0.00160 0.00425
Cr2 0.00052 -0.00037 -0.00012
Cr3 -0.00024 0.00013 0.00026
Cr4 0.00060 -0.00001 -0.00003
Ga1 0.00103 -0.00067 -0.00032
Ga2 -0.00007 -0.00010 0.00043
Ga3 0.00015 0.00006 0.00080
Ga4 -0.00082 0.00183 0.00040
Br1 -0.00024 0.00009 0.00004
Br2 0.04419 -0.06947 0.05162
Br3 -0.00067 0.00061 0.00012
Br4 -0.00005 -0.00033 0.00009
Br5 0.00038 0.00136 0.00228
Br6 0.00039 -0.00006 0.00017
Br7 -0.00025 -0.00002 -0.00036
Br8 0.00016 -0.00016 -0.00002
Br9 -0.00045 0.00070 0.00042
Br10 0.00033 0.00040 -0.00083
Br11 -0.00030 0.00031 -0.00001
Br12 0.00024 0.00233 -0.00250
Br13 0.00061 0.00027 0.00024
Br14 0.00038 0.00015 0.00012
Br15 0.00006 -0.00013 -0.00026
Br16 -0.00010 0.00000 0.00006
Br17 -0.00018 0.00017 -0.00015
Br18 -0.00007 0.00027 -0.00021
Br19 -0.00621 0.00223 -0.00004
Br20 -0.00015 -0.00021 -0.00037
Br21 -0.00023 -0.00004 -0.00004
Br22 0.00015 -0.00163 0.00083
Br23 0.00007 0.00034 0.00014
Br24 0.00034 -0.00045 0.00018
Br25 -0.00142 0.00059 -0.00005
Br26 -0.00009 0.00013 0.00026
Br27 -0.00040 -0.00007 -0.00030
Br28 0.00006 0.00008 -0.00029
Br29 0.00113 0.00174 -0.00029
Br30 0.00067 -0.00072 -0.00069
Br31 -0.00026 -0.00009 0.00001
Br32 -0.00029 -0.00016 -0.00019
Ag1 0.00030 -0.00043 0.00003
Ag2 -0.00002 -0.00038 -0.00044
Ag3 -0.00021 0.00052 0.00029
Ag4 0.00642 0.00179 -0.00594

Br2 moved by -0.00152 -0.01492 0.00000; energy -152895.006688
O1 0.00059 -0.00001 0.00085
O2 0.00230 -0.00786 0.01241
O3 -0.00007 -0.00058 0.00026
O4 -0.00026 -0.00058 -0.00044
Al1 0.00177 0.00273 -0.00094
Al2 0.04002 -0.05338 0.03334
Al3 0.00060 0.00043 0.00026
Al4 -0.00031 0.00094 0.00065
Cr1 -0.00118 -0.00247 -0.00285
Cr2 0.00069 -0.00083 0.00002
Cr3 -0.00039 0.00079 0.00035
Cr4 0.00011 0.00030 -0.00104
Ga1 0.00032 0.00071 -0.00006
Ga2 -0.00030 0.00070 -0.00030
Ga3 0.00071 -0.00034 -0.00174
Ga4 0.00040 -0.00203 -0.00025
Br1 -0.00031 -0.00011 0.00029
Br2 -0.04189 0.06911 -0.04987
Br3 -0.00021 -0.00036 -0.00011
Br4 0.00001 -0.00032 0.00005
Br5 -0.00032 -0.00154 -0.00191
Br6 0.00020 -0.00041 0.00010
Br7 0.00022 0.00017 0.00067
Br8 0.00026 -0.00035 0.00004
Br9 -0.00028 -0.00072 0.00005
Br10 0.00010 -0.00009 0.00058
Br11 -0.00005 0.00011 0.00017
Br12 0.00085 -0.00188 0.00313
Br13 -0.00002 -0.00067 -0.00028
Br14 0.00046 -0.00014 -0.00005
Br15 0.00008 -0.00001 0.00008
Br16 0.00008 -0.00032 0.00011
Br17 -0.00026 0.00052 -0.00020
Br18 0.00029 -0.00018 0.00000
Br19 0.00540 -0.00173 0.00060
Br20 0.00003 0.00013 0.00029
Br21 -0.00003 -0.00029 0.00018
Br22 0.00018 0.00188 -0.00066
Br23 0.00003 0.00037 0.00011
Br24 -0.00045 0.00044 0.00004
Br25 0.00070 -0.00042 0.00020
Br26 -0.00021 0.00004 -0.00015
Br27 -0.00055 0.00020 -0.00033
Br28 0.00019 -0.00008 -0.00026
Br29 -0.00088 -0.00122 0.00031
Br30 -0.00043 0.00059 0.00003
Br31 -0.00021 -0.00020 0.00001
Br32 -0.00056 0.00016 0.00021
Ag1 -0.00032 0.00016 -0.00033
Ag2 -0.00015 0.00082 -0.00048
Ag3 -0.00060 -0.00013 0.00085
Ag4 -0.00638 -0.00206 0.00596

Br2 moved by 0.00050 0.00502 0.01413; energy -152895.006871
O1 0.00068 -0.00055 0.00170
O2 0.00090 -0.00556 0.00060
O3 -0.00001 -0.00042 0.00061
O4 0.00022 0.00003 -0.00052
Al1 0.00069 0.00073 0.00085
Al2 0.02217 -0.02150 0.02805
Al3 0.00069 -0.00017 -0.00075
Al4 -0.00099 -0.00016 -0.00003
Cr1 -0.00026 0.00187 -0.00094
Cr2 0.00062 -0.00078 -0.00089
Cr3 -0.00043 0.00017 0.00028
Cr4 0.00004 0.00070 -0.00120
Ga1 0.00029 0.00014 0.00050
Ga2 -0.00011 0.00049 -0.00050
Ga3 0.00012 0.00039 -0.00199
Ga4 -0.00146 -0.00030 -0.00227
Br1 -0.00036 -0.00015 0.00039
Br2 -0.01590 0.02776 -0.05249
Br3 -0.00021 0.00006 -0.00021
Br4 0.00004 -0.00036 0.00027
Br5 0.00024 0.00227 0.00240
Br6 0.00032 -0.00023 -0.00008
Br7 0.00026 -0.00013 0.00059
Br8 0.00013 -0.00025 0.00014
Br9 -0.00039 -0.00029 -0.00007
Br10 -0.00018 -0.00036 -0.00018
Br11 0.00005 0.00006 0.00022
Br12 0.00097 -0.00181 0.00238
Br13 0.00025 0.00018 0.00001
Br14 0.00042 0.00001 0.00004
Br15 0.00014 -0.00010 0.00029
Br16 0.00009 -0.00018 0.00027
Br17 -0.00003 0.00039 0.00034
Br18 0.00020 0.00001 -0.00022
Br19 -0.00377 0.00213 -0.00161
Br20 0.00026 -0.00035 0.00021
Br21 -0.00009 -0.00024 0.00020
Br22 0.00609 -0.00229 0.00844
Br23 0.00007 0.00041 0.00027
Br24 0.00196 0.00050 0.00145
Br25 -0.00179 0.00061 0.00032
Br26 -0.00005 0.00026 -0.00005
Br27 -0.00057 0.00014 -0.00004
Br28 0.00000 0.00027 -0.00006
Br29 -0.00035 -0.00010 -0.00010
Br30 0.00009 -0.00135 0.00402
Br31 -0.00023 -0.00024 0.00044
Br32 -0.00061 -0.00002 0.00067
Ag1 -0.00035 0.00006 -0.00038
Ag2 -0.00014 0.00017 -0.00037
Ag3 -0.00007 -0.00003 -0.00017
Ag4 -0.00966 -0.00191 0.00915

Br2 moved by -0.00050 -0.00502 -0.01413; energy -152895.006866
O1 0.00029 -0.00049 -0.00063
O2 0.00045 0.00631 0.00010
O3 -0.00017 -0.00033 -0.00072
O4 -0.00019 -0.00034 0.00000
Al1 -0.00192 -0.00162 -0.00200
Al2 -0.02256 0.02114 -0.02934
Al3 0.00091 0.00051 0.00125
Al4 -0.00048 0.00129 -0.00024
Cr1 -0.00062 -0.00278 0.00231
Cr2 0.00059 -0.00043 0.00076
Cr3 -0.00020 0.00074 0.00032
Cr4 0.00067 -0.00041 0.00012
Ga1 0.00106 -0.00011 -0.00088
Ga2 -0.00026 0.00011 0.00063
Ga3 0.00073 -0.00065 0.00103
Ga4 0.00102 0.00008 0.00235
Br1 -0.00019 0.00013 -0.00006
Br2 0.01595 -0.02784 0.05269
Br3 -0.00068 0.00022 0.00022
Br4 -0.00008 -0.00028 -0.00012
Br5 -0.00018 -0.00242 -0.00203
Br6 0.00027 -0.00024 0.00036
Br7 -0.00029 0.00029 -0.00027
Br8 0.00028 -0.00027 -0.00012
Br9 -0.00034 0.00027 0.00053
Br10 0.00061 0.00066 -0.00007
Br11 -0.00040 0.00037 -0.00006
Br12 0.00012 0.00227 -0.00179
Br13 0.00035 -0.00058 -0.00005
Br14 0.00043 0.00000 0.00004
Br15 0.00000 -0.00005 -0.00047
Br16 -0.00011 -0.00014 -0.00009
Br17 -0.00041 0.00029 -0.00068
Br18 0.00002 0.00008 0.00001
Br19 0.00303 -0.00165 0.00215
Br20 -0.00038 0.00027 -0.00028
Br21 -0.00017 -0.00009 -0.00005
Br22 -0.00594 0.00259 -0.00848
Br23 0.00003 0.00030 -0.00001
Br24 -0.00199 -0.00049 -0.00119
Br25 0.00108 -0.00044 -0.00016
Br26 -0.00025 -0.00010 0.00017
Br27 -0.00038 -0.00002 -0.00058
Br28 0.00024 -0.00026 -0.00050
Br29 0.00059 0.00060 0.00013
Br30 0.00014 0.00125 -0.00476
Br31 -0.00024 -0.00004 -0.00042
Br32 -0.00025 0.00001 -0.00062
Ag1 0.00033 -0.00033 0.00008
Ag2 -0.00003 0.00026 -0.00055
Ag3 -0.00073 0.00041 0.00130
Ag4 0.01021 0.00192 -0.00935

Br3 moved by 0.01500 0.00003 0.00003; energy -152895.006265
O1 0.00010 -0.00121 0.00010
O2 0.00079 0.00058 0.00074
O3 0.00014 -0.00033 -0.00035
O4 0.00948 0.00266 -0.01176
Al1 0.00031 -0.00077 -0.00109
Al2 -0.00108 0.00011 -0.00118
Al3 0.00160 -0.00024 0.00000
Al4 -0.00405 -0.00287 -0.00112
Cr1 -0.00056 -0.00033 0.00053
Cr2 0.00091 -0.00063 0.00024
Cr3 0.00147 0.00053 0.00370
Cr4 0.00032 0.00018 -0.00036
Ga1 0.09856 -0.05450 -0.06234
Ga2 -0.00105 0.00136 -0.00009
Ga3 -0.00004 0.00179 0.00058
Ga4 0.00004 0.00012 0.00011
Br1 -0.00015 -0.00003 0.00032
Br2 0.00055 -0.00003 0.00048
Br3 -0.12163 0.06070 0.07406
Br4 -0.00031 0.00000 0.00007
Br5 0.00001 -0.00018 0.00012
Br6 0.00034 -0.00100 -0.00141
Br7 0.00000 0.00005 0.00016
Br8 0.00215 -0.00039 -0.00101
Br9 0.00037 0.00140 0.00108
Br10 0.00016 0.00012 0.00003
Br11 -0.00015 0.00014 -0.00004
Br12 0.00083 -0.00168 -0.00114
Br13 0.00337 -0.00051 0.00116
Br14 0.00058 -0.00004 -0.00029
Br15 -0.00001 -0.00035 -0.00095
Br16 -0.00062 -0.00008 0.00030
Br17 -0.00027 0.00028 -0.00024
Br18 0.00778 -0.00602 -0.00222
Br19 0.00000 0.00000 0.00018
Br20 -0.00003 -0.00008 -0.00012
Br21 0.00227 -0.00003 0.00207
Br22 0.00021 0.00012 0.00015
Br23 -0.00033 0.00040 -0.00050
Br24 -0.00010 -0.00007 0.00008
Br25 -0.00012 0.00045 0.00026
Br26 0.00020 0.00069 -0.00030
Br27 -0.00052 0.00005 -0.00041
Br28 0.00004 0.00008 -0.00007
Br29 -0.00008 0.00018 0.00002
Br30 0.00013 -0.00008 -0.00031
Br31 -0.00031 -0.00006 -0.00011
Br32 0.00003 -0.00050 -0.00004
Ag1 0.00080 -0.00018 0.00028
Ag2 -0.00202 -0.00022 0.00011
Ag3 -0.00051 0.00037 0.00064
Ag4 0.00036 0.00005 -0.00017

Br3 moved by -0.01500 -0.00003 -0.00003; energy -152895.006299
O1 0.00087 0.00018 0.00096
O2 0.00056 0.00019 -0.00013
O3 -0.00034 -0.00042 0.00024
O4 -0.00935 -0.00296 0.01102
Al1 -0.00155 -0.00015 -0.00004
Al2 0.00080 -0.00080 -0.00048
Al3 0.00001 0.00056 0.00052
Al4 0.00260 0.00399 0.00085
Cr1 -0.00031 -0.00057 0.00088
Cr2 0.00029 -0.00058 -0.00036
Cr3 -0.00207 0.00042 -0.00310
Cr4 0.00039 0.00011 -0.00071
Ga1 -0.09341 0.05136 0.05815
Ga2 0.00070 -0.00079 0.00022
Ga3 0.00091 -0.00207 -0.00151
Ga4 -0.00047 -0.00033 0.00000
Br1 -0.00040 0.00002 0.00001
Br2 -0.00018 0.00051 -0.00019
Br3 0.11677 -0.05717 -0.07011
Br4 0.00027 -0.00065 0.00008
Br5 0.00005 -0.00006 0.00020
Br6 0.00023 0.00054 0.00172
Br7 -0.00004 0.00011 0.00015
Br8 -0.00181 -0.00013 0.00108
Br9 -0.00110 -0.00144 -0.00063
Br10 0.00028 0.00019 -0.00029
Br11 -0.00020 0.00029 0.00020
Br12 0.00026 0.00219 0.00167
Br13 -0.00287 0.00015 -0.00125
Br14 0.00026 0.00005 0.00036
Br15 0.00015 0.00020 0.00078
Br16 0.00058 -0.00023 -0.00014
Br17 -0.00017 0.00040 -0.00010
Br18 -0.00741 0.00595 0.00201
Br19 -0.00076 0.00051 0.00038
Br20 -0.00010 0.00001 0.00004
Br21 -0.00247 -0.00026 -0.00187
Br22 0.00008 0.00015 -0.00005
Br23 0.00043 0.00031 0.00075
Br24 0.00000 0.00006 0.00015
Br25 -0.00059 -0.00028 -0.00011
Br26 -0.00050 -0.00053 0.00040
Br27 -0.00043 0.00008 -0.00022
Br28 0.00020 -0.00007 -0.00049
Br29 0.00033 0.00033 0.00000
Br30 0.00011 -0.00003 -0.00037
Br31 -0.00017 -0.00022 0.00013
Br32 -0.00088 0.00050 0.00006
Ag1 -0.00081 -0.00008 -0.00056
Ag2 0.00186 0.00066 -0.00102
Ag3 -0.00030 0.00002 0.00050
Ag4 -0.00032 -0.00020 0.00019

Br3 moved by 0.00152 0.01492 0.00000; energy -152895.006911
O1 0.00058 -0.00023 0.00050
O2 0.00088 0.00114 0.00044
O3 -0.00046 -0.00076 0.00046
O4 0.00315 -0.00173 -0.00469
Al1 -0.00035 -0.00161 -0.00123
Al2 0.00015 -0.00102 -0.00046
Al3 0.00096 0.00042 0.00048
Al4 -0.00151 0.00048 0.00078
Cr1 -0.00050 -0.00092 0.00057
Cr2 0.00062 -0.00042 0.00024
Cr3 0.00077 0.00302 0.00090
Cr4 0.00061 0.00020 -0.00091
Ga1 -0.04166 0.03140 0.02879
Ga2 0.00003 0.00101 -0.00080
Ga3 0.00048 -0.00080 -0.00101
Ga4 -0.00015 -0.00043 0.00011
Br1 -0.00018 -0.00010 0.00064
Br2 -0.00010 0.00074 -0.00008
Br3 0.04588 -0.04006 -0.03535
Br4 0.00010 -0.00058 -0.00050
Br5 -0.00004 -0.00002 0.00013
Br6 -0.00195 0.00101 0.00644
Br7 -0.00004 0.00013 0.00024
Br8 0.00026 0.00001 -0.00015
Br9 0.00074 0.00275 0.00145
Br10 0.00029 0.00036 0.00000
Br11 -0.00038 0.00036 0.00036
Br12 -0.00057 0.00207 0.00305
Br13 -0.00004 -0.00046 -0.00015
Br14 0.00037 -0.00028 0.00009
Br15 0.00007 0.00000 0.00035
Br16 -0.00019 0.00020 -0.00080
Br17 -0.00020 0.00039 -0.00018
Br18 -0.00655 0.00216 0.00105
Br19 -0.00055 0.00052 0.00032
Br20 -0.00009 0.00000 0.00010
Br21 0.00089 -0.00078 0.00091
Br22 0.00022 0.00029 -0.00001
Br23 0.00010 0.00019 0.00021
Br24 -0.00012 0.00005 0.00013
Br25 -0.00012 0.00035 -0.00017
Br26 -0.00044 -0.00023 -0.00034
Br27 -0.00047 0.00008 -0.00029
Br28 0.00011 -0.00001 -0.00039
Br29 0.00008 0.00059 0.00003
Br30 0.00004 0.00006 -0.00033
Br31 -0.00030 -0.00021 0.00000
Br32 -0.00062 0.00027 0.00005
Ag1 0.00002 0.00011 -0.00077
Ag2 0.00051 0.00106 -0.00110
Ag3 -0.00036 0.00003 0.00060
Ag4 0.00001 -0.00080 0.00025

Br3 moved by -0.00152 -0.01492 0.00000; energy -152895.006910
O1 0.00040 -0.00080 0.00055
O2 0.00048 -0.00037 0.00017
O3 0.00027 0.00001 -0.00059
O4 -0.00322 0.00136 0.00424
Al1 -0.00088 0.00068 0.00008
Al2 -0.00043 0.00033 -0.00120
Al3 0.00065 -0.00009 0.00003
Al4 0.00007 0.00069 -0.00102
Cr1 -0.00037 0.00001 0.00084
Cr2 0.00058 -0.00079 -0.00035
Cr3 -0.00141 -0.00210 -0.00033
Cr4 0.00010 0.00008 -0.00015
Ga1 0.04373 -0.03093 -0.02965
Ga2 -0.00041 -0.00040 0.00094
Ga3 0.00038 0.00052 0.00008
Ga4 -0.00028 0.00022 0.00000
Br1 -0.00036 0.00008 -0.00032
Br2 0.00046 -0.00024 0.00037
Br3 -0.04740 0.04001 0.03578
Br4 -0.00014 -0.00007 0.00065
Br5 0.00010 -0.00022 0.00019
Br6 0.00255 -0.00148 -0.00624
Br7 0.00000 0.00003 0.00007
Br8 0.00016 -0.00054 0.00018
Br9 -0.00154 -0.00285 -0.00102
Br10 0.00015 -0.00004 -0.00026
Br11 0.00002 0.00007 -0.00020
Br12 0.00163 -0.00155 -0.00245
Br13 0.00064 0.00006 0.00011
Br14 0.00048 0.00029 -0.00002
Br15 0.00007 -0.00014 -0.00052
Br16 0.00016 -0.00052 0.00099
Br17 -0.00024 0.00030 -0.00017
Br18 0.00684 -0.00207 -0.00124
Br19 -0.00022 0.00000 0.00024
Br20 -0.00003 -0.00007 -0.00017
Br21 -0.00115 0.00044 -0.00076
Br22 0.00007 -0.00002 0.00011
Br23 0.00000 0.00051 0.00005
Br24 0.00002 -0.00006 0.00010
Br25 -0.00057 -0.00019 0.00031
Br26 0.00014 0.00039 0.00046
Br27 -0.00048 0.00004 -0.00034
Br28 0.00013 0.00002 -0.00016
Br29 0.00016 -0.00008 -0.00001
Br30 0.00021 -0.00018 -0.00035
Br31 -0.00018 -0.00008 0.00002
Br32 -0.00023 -0.00027 -0.00002
Ag1 -0.00003 -0.00037 0.00047
Ag2 -0.00068 -0.00062 0.00018
Ag3 -0.00045 0.00035 0.00054
Ag4 0.00003 0.00064 -0.00022

Br3 moved by 0.00050 0.00502 0.01413; energy -152895.006522
O1 0.00086 -0.00006 0.00140
O2 0.00081 0.00080 0.00011
O3 -0.00028 -0.00068 0.00110
O4 -0.00846 -0.00329 0.00371
Al1 -0.00091 -0.00109 -0.00051
Al2 0.00031 -0.00087 -0.00015
Al3 -0.00032 0.00085 -0.00015
Al4 0.00176 0.00302 0.00173
Cr1 -0.00059 -0.00083 0.00065
Cr2 -0.00007 -0.00062 -0.00122
Cr3 0.00078 0.00264 -0.00256
Cr4 0.00069 0.00005 -0.00121
Ga1 -0.07070 0.04447 0.05364
Ga2 -0.00043 0.00105 -0.00147
Ga3 0.00012 -0.00138 -0.00160
Ga4 -0.00023 -0.00015 -0.00040
Br1 -0.00008 -0.00007 0.00091
Br2 -0.00002 0.00053 -0.00018
Br3 0.08163 -0.05323 -0.07615
Br4 0.00032 -0.00053 0.00158
Br5 0.00007 -0.00012 0.00028
Br6 -0.00331 0.00456 0.00974
Br7 -0.00003 0.00016 0.00027
Br8 -0.00078 -0.00023 0.00073
Br9 0.00055 0.00159 0.00064
Br10 0.00033 0.00035 -0.00022
Br11 -0.00046 0.00052 0.00065
Br12 -0.00124 0.00433 0.00512
Br13 0.00013 -0.00054 0.00003
Br14 -0.00009 0.00011 0.00009
Br15 0.00015 0.00009 0.00074
Br16 0.00096 -0.00123 0.00147
Br17 -0.00026 0.00028 0.00007
Br18 -0.00119 -0.00021 -0.00014
Br19 -0.00053 0.00041 0.00025
Br20 -0.00003 0.00000 0.00016
Br21 0.00205 -0.00054 0.00166
Br22 0.00016 0.00024 -0.00013
Br23 0.00035 0.00021 0.00075
Br24 -0.00012 0.00004 0.00024
Br25 -0.00035 -0.00018 -0.00033
Br26 -0.00073 -0.00076 0.00000
Br27 -0.00031 -0.00001 -0.00017
Br28 0.00029 -0.00021 -0.00034
Br29 0.00020 0.00050 -0.00004
Br30 0.00013 -0.00002 -0.00035
Br31 -0.00010 -0.00025 0.00038
Br32 -0.00068 0.00045 0.00015
Ag1 -0.00001 -0.00042 -0.00134
Ag2 0.00026 0.00049 -0.00023
Ag3 -0.00049 0.00014 0.00037
Ag4 -0.00013 -0.00035 0.00028

Br3 moved by -0.00050 -0.00502 -0.01413; energy -152895.006514
O1 0.00011 -0.00096 -0.00035
O2 0.00054 -0.00003 0.00052
O3 0.00009 -0.00007 -0.00121
O4 0.00856 0.00300 -0.00422
Al1 -0.00031 0.00015 -0.00065
Al2 -0.00058 0.00017 -0.00151
Al3 0.00191 -0.00051 0.00066
Al4 -0.00323 -0.00186 -0.00200
Cr1 -0.00028 -0.00007 0.00075
Cr2 0.00127 -0.00058 0.00110
Cr3 -0.00143 -0.00175 0.00314
Cr4 0.00002 0.00024 0.00013
Ga1 0.07552 -0.04598 -0.05507
Ga2 0.00006 -0.00045 0.00159
Ga3 0.00072 0.00110 0.00067
Ga4 -0.00020 -0.00007 0.00051
Br1 -0.00047 0.00005 -0.00058
Br2 0.00039 -0.00005 0.00047
Br3 -0.08604 0.05503 0.07722
Br4 -0.00036 -0.00011 -0.00147
Br5 0.00000 -0.00012 0.00004
Br6 0.00397 -0.00519 -0.00972
Br7 0.00000 0.00000 0.00004
Br8 0.00117 -0.00029 -0.00070
Br9 -0.00130 -0.00162 -0.00017
Br10 0.00011 -0.00004 -0.00002
Br11 0.00011 -0.00010 -0.00049
Br12 0.00224 -0.00368 -0.00437
Br13 0.00048 0.00015 -0.00005
Br14 0.00094 -0.00010 -0.00001
Br15 -0.00001 -0.00023 -0.00091
Br16 -0.00097 0.00088 -0.00126
Br17 -0.00018 0.00040 -0.00042
Br18 0.00138 0.00034 -0.00005
Br19 -0.00024 0.00011 0.00031
Br20 -0.00009 -0.00007 -0.00023
Br21 -0.00225 0.00022 -0.00149
Br22 0.00013 0.00003 0.00023
Br23 -0.00024 0.00050 -0.00049
Br24 0.00002 -0.00004 -0.00001
Br25 -0.00035 0.00033 0.00048
Br26 0.00043 0.00092 0.00012
Br27 -0.00064 0.00014 -0.00045
Br28 -0.00004 0.00022 -0.00021
Br29 0.00004 0.00001 0.00006
Br30 0.00012 -0.00010 -0.00032
Br31 -0.00037 -0.00004 -0.00036
Br32 -0.00018 -0.00044 -0.00013
Ag1 0.00000 0.00014 0.00105
Ag2 -0.00043 -0.00006 -0.00070
Ag3 -0.00032 0.00025 0.00077
Ag4 0.00017 0.00020 -0.00026

Br4 moved by 0.01500 0.00003 0.00003; energy -152895.006590
O1 -0.00098 -0.00011 0.00549
O2 0.00067 0.00003 0.00027
O3 -0.00025 -0.00064 -0.00012
O4 0.00381 -0.00129 0.00454
Al1 -0.00068 0.00044 -0.00029
Al2 -0.00025 -0.00013 -0.00105
Al3 0.00089 0.00072 0.00044
Al4 -0.00036 -0.00080 -0.00188
Cr1 -0.00132 0.00018 0.00087
Cr2 0.01284 -0.00093 0.00224
Cr3 0.04254 -0.02258 -0.00523
Cr4 0.00025 0.00054 -0.00026
Ga1 0.00173 -0.00033 -0.00114
Ga2 0.00003 0.00040 0.00013
Ga3 -0.00036 -0.00093 -0.00153
Ga4 0.00065 0.00081 -0.00106
Br1 -0.00044 -0.00004 0.00008
Br2 0.00027 0.00021 0.00022
Br3 -0.00074 0.00029 0.00033
Br4 -0.07845 0.03182 -0.00844
Br5 0.00005 -0.00037 0.00052
Br6 -0.00091 -0.00160 0.00106
Br7 0.00007 -0.00002 0.00005
Br8 0.00023 -0.00028 0.00000
Br9 -0.00014 -0.00051 0.00033
Br10 0.00022 -0.00012 -0.00016
Br11 -0.00013 0.00016 -0.00001
Br12 0.00038 0.00080 0.00070
Br13 0.00095 0.00012 0.00027
Br14 0.00391 -0.00331 0.00000
Br15 0.00146 0.00176 0.00316
Br16 -0.00004 -0.00032 0.00009
Br17 -0.00063 -0.00009 -0.00079
Br18 -0.00008 0.00000 0.00024
Br19 -0.00035 0.00022 0.00034
Br20 0.00019 -0.00041 -0.00023
Br21 -0.00021 -0.00014 0.00007
Br22 0.00011 0.00018 0.00010
Br23 0.00076 -0.00245 -0.00509
Br24 -0.00042 0.00007 0.00041
Br25 -0.00055 0.00047 0.00035
Br26 0.01032 0.00163 -0.00014
Br27 0.00524 -0.00241 0.00690
Br28 0.00027 -0.00031 -0.00018
Br29 0.00017 -0.00007 -0.00001
Br30 0.00013 -0.00098 -0.00041
Br31 -0.00026 -0.00030 -0.00005
Br32 -0.00012 0.00018 0.00026
Ag1 0.00023 -0.00019 -0.00007
Ag2 -0.00051 0.00020 -0.00131
Ag3 -0.00063 0.00027 -0.00036
Ag4 0.00040 0.00014 0.00034

Br4 moved by -0.01500 -0.00003 -0.00003; energy -152895.006605
O1 0.00198 -0.00092 -0.00443
O2 0.00069 0.00073 0.00035
O3 0.00005 -0.00012 0.00001
O4 -0.00370 0.00094 -0.00497
Al1 -0.00055 -0.00136 -0.00086
Al2 -0.00003 -0.00057 -0.00062
Al3 0.00070 -0.00038 0.00007
Al4 -0.00106 0.00193 0.00164
Cr1 0.00043 -0.00108 0.00053
Cr2 -0.01166 -0.00026 -0.00224
Cr3 -0.04062 0.02159 0.00563
Cr4 0.00046 -0.00025 -0.00080
Ga1 -0.00040 0.00036 0.00076
Ga2 -0.00040 0.00019 0.00000
Ga3 0.00120 0.00065 0.00062
Ga4 -0.00108 -0.00102 0.00115
Br1 -0.00011 0.00002 0.00024
Br2 0.00010 0.00027 0.00008
Br3 -0.00016 -0.00001 -0.00031
Br4 0.07545 -0.03054 0.00887
Br5 0.00002 0.00013 -0.00020
Br6 0.00144 0.00119 -0.00079
Br7 -0.00011 0.00018 0.00026
Br8 0.00018 -0.00023 0.00002
Br9 -0.00058 0.00049 0.00014
Br10 0.00022 0.00043 -0.00009
Br11 -0.00022 0.00026 0.00016
Br12 0.00071 -0.00029 -0.00016
Br13 -0.00036 -0.00052 -0.00029
Br14 -0.00295 0.00321 0.00006
Br15 -0.00132 -0.00193 -0.00340
Br16 0.00001 0.00000 0.00009
Br17 0.00019 0.00078 0.00046
Br18 0.00030 0.00009 -0.00044
Br19 -0.00042 0.00029 0.00022
Br20 -0.00030 0.00033 0.00015
Br21 -0.00005 -0.00019 0.00007
Br22 0.00018 0.00010 0.00000
Br23 -0.00068 0.00313 0.00533
Br24 0.00033 -0.00007 -0.00017
Br25 -0.00015 -0.00031 -0.00020
Br26 -0.01022 -0.00141 0.00021
Br27 -0.00631 0.00261 -0.00773
Br28 -0.00003 0.00031 -0.00037
Br29 0.00007 0.00058 0.00003
Br30 0.00013 0.00083 -0.00027
Br31 -0.00022 0.00002 0.00007
Br32 -0.00072 -0.00019 -0.00024
Ag1 -0.00024 -0.00009 -0.00022
Ag2 0.00034 0.00023 0.00038
Ag3 -0.00018 0.00012 0.00152
Ag4 -0.00036 -0.00029 -0.00031

Br4 moved by 0.00152 0.01492 0.00000; energy -152895.006787
O1 -0.00008 -0.00342 0.00190
O2 0.00078 0.00060 0.00049
O3 -0.00002 -0.00019 -0.00004
O4 -0.00011 -0.00157 -0.00163
Al1 -0.00080 -0.00093 -0.00071
Al2 -0.00010 -0.00048 -0.00096
Al3 0.00076 -0.00005 0.00025
Al4 -0.00044 0.00099 -0.00028
Cr1 0.00065 -0.00049 0.00039
Cr2 0.00288 0.01342 0.01217
Cr3 -0.01870 0.02446 0.00493
Cr4 0.00045 -0.00024 -0.00050
Ga1 -0.00012 0.00188 0.00026
Ga2 -0.00029 0.00015 -0.00014
Ga3 0.00056 0.00039 -0.00126
Ga4 0.00037 0.00091 0.00039
Br1 -0.00015 0.00011 0.00022
Br2 0.00019 0.00024 0.00012
Br3 -0.00015 -0.00014 -0.00009
Br4 0.02281 -0.05393 -0.01502
Br5 -0.00005 -0.00025 0.00002
Br6 -0.00394 0.00952 -0.00291
Br7 -0.00012 0.00013 0.00011
Br8 0.00018 -0.00021 0.00007
Br9 -0.00047 0.00015 0.00020
Br10 0.00023 0.00040 -0.00010
Br11 -0.00025 0.00025 0.00010
Br12 0.00047 0.00028 0.00048
Br13 0.00008 -0.00044 -0.00012
Br14 -0.00199 0.00006 -0.00014
Br15 0.00140 0.00106 0.00385
Br16 0.00001 -0.00009 0.00011
Br17 -0.00065 -0.00013 -0.00281
Br18 0.00023 -0.00014 -0.00030
Br19 -0.00043 0.00030 0.00031
Br20 -0.00045 0.00017 0.00001
Br21 -0.00010 -0.00018 0.00013
Br22 0.00020 -0.00001 0.00010
Br23 -0.00267 0.00207 0.00468
Br24 -0.00004 -0.00016 0.00006
Br25 -0.00031 0.00005 0.00009
Br26 0.00489 -0.00105 -0.00029
Br27 -0.00289 0.00032 -0.00381
Br28 0.00008 0.00009 -0.00033
Br29 0.00017 0.00043 0.00000
Br30 -0.00115 0.00590 -0.00094
Br31 -0.00022 -0.00009 0.00004
Br32 -0.00036 -0.00026 0.00008
Ag1 -0.00001 -0.00022 -0.00024
Ag2 0.00006 0.00041 0.00004
Ag3 -0.00033 0.00029 0.00111
Ag4 -0.00003 -0.00037 -0.00009

Br4 moved by -0.00152 -0.01492 0.00000; energy -152895.006795
O1 0.00106 0.00239 -0.00081
O2 0.00058 0.00017 0.00013
O3 -0.00017 -0.00055 -0.00008
O4 0.00010 0.00125 0.00111
Al1 -0.00043 0.00000 -0.00044
Al2 -0.00018 -0.00022 -0.00071
Al3 0.00084 0.00038 0.00026
Al4 -0.00105 0.00015 0.00002
Cr1 -0.00150 -0.00040 0.00101
Cr2 -0.00164 -0.01445 -0.01212
Cr3 0.01884 -0.02386 -0.00436
Cr4 0.00026 0.00052 -0.00057
Ga1 0.00150 -0.00184 -0.00061
Ga2 -0.00008 0.00044 0.00027
Ga3 0.00027 -0.00067 0.00033
Ga4 -0.00078 -0.00109 -0.00029
Br1 -0.00040 -0.00013 0.00010
Br2 0.00018 0.00025 0.00018
Br3 -0.00074 0.00041 0.00010
Br4 -0.02383 0.05360 0.01510
Br5 0.00012 0.00001 0.00031
Br6 0.00468 -0.01037 0.00329
Br7 0.00008 0.00003 0.00020
Br8 0.00023 -0.00030 -0.00005
Br9 -0.00026 -0.00015 0.00026
Br10 0.00020 -0.00008 -0.00015
Br11 -0.00010 0.00017 0.00005
Br12 0.00062 0.00023 0.00006
Br13 0.00053 0.00005 0.00008
Br14 0.00289 -0.00006 0.00020
Br15 -0.00132 -0.00125 -0.00413
Br16 -0.00004 -0.00022 0.00007
Br17 0.00021 0.00081 0.00244
Br18 0.00000 0.00023 0.00009
Br19 -0.00034 0.00022 0.00025
Br20 0.00031 -0.00024 -0.00010
Br21 -0.00015 -0.00015 0.00001
Br22 0.00009 0.00029 0.00001
Br23 0.00282 -0.00134 -0.00448
Br24 -0.00006 0.00015 0.00018
Br25 -0.00038 0.00011 0.00006
Br26 -0.00517 0.00121 0.00040
Br27 0.00194 -0.00022 0.00318
Br28 0.00017 -0.00008 -0.00022
Br29 0.00007 0.00008 0.00002
Br30 0.00135 -0.00576 0.00023
Br31 -0.00025 -0.00020 -0.00002
Br32 -0.00048 0.00025 -0.00005
Ag1 0.00001 -0.00006 -0.00006
Ag2 -0.00024 0.00002 -0.00095
Ag3 -0.00047 0.00010 0.00003
Ag4 0.00007 0.00022 0.00013

Br4 moved by 0.00050 0.00502 0.01413; energy -152895.006402
O1 0.00332 0.00042 0.01093
O2 0.00056 0.00050 0.00045
O3 -0.00017 -0.00044 -0.00014
O4 0.00820 -0.00483 0.00201
Al1 -0.00046 -0.00052 -0.00058
Al2 0.00015 -0.00070 -0.00125
Al3 0.00094 0.00070 0.00054
Al4 -0.00221 -0.00047 -0.00029
Cr1 0.00048 -0.00084 0.00067
Cr2 0.00714 0.01334 0.06066
Cr3 -0.01494 0.01546 0.01743
Cr4 0.00046 -0.00006 -0.00023
Ga1 -0.00002 0.00223 -0.00203
Ga2 -0.00022 0.00013 -0.00032
Ga3 -0.00184 -0.00289 -0.00121
Ga4 0.00149 0.00200 -0.00233
Br1 -0.00017 0.00017 0.00025
Br2 -0.00002 0.00028 0.00033
Br3 -0.00035 -0.00051 0.00172
Br4 0.00031 -0.03146 -0.09718
Br5 0.00032 -0.00073 0.00075
Br6 0.00027 -0.00055 -0.00081
Br7 -0.00016 0.00009 -0.00006
Br8 0.00021 -0.00016 0.00011
Br9 -0.00042 -0.00004 0.00020
Br10 0.00024 0.00035 -0.00018
Br11 -0.00029 0.00033 -0.00005
Br12 0.00045 0.00112 0.00071
Br13 0.00039 -0.00022 -0.00001
Br14 0.00013 -0.00051 -0.00204
Br15 0.00216 0.00269 0.00295
Br16 -0.00001 -0.00035 0.00012
Br17 -0.00105 -0.00092 0.00238
Br18 0.00037 -0.00031 0.00013
Br19 -0.00048 0.00041 0.00046
Br20 -0.00038 0.00011 -0.00016
Br21 -0.00016 -0.00016 0.00021
Br22 0.00021 0.00006 0.00011
Br23 -0.00583 0.00579 0.00679
Br24 -0.00062 0.00006 0.00068
Br25 -0.00003 0.00026 0.00035
Br26 0.00100 -0.00006 -0.00102
Br27 0.00246 -0.00169 0.00023
Br28 0.00016 -0.00029 -0.00032
Br29 0.00008 0.00034 0.00004
Br30 -0.00089 0.00236 -0.00111
Br31 -0.00028 -0.00018 -0.00006
Br32 0.00017 0.00004 0.00018
Ag1 0.00022 -0.00035 -0.00022
Ag2 -0.00016 0.00065 -0.00018
Ag3 -0.00062 0.00054 0.00072
Ag4 -0.00011 -0.00117 -0.00038

Br4 moved by -0.00050 -0.00502 -0.01413; energy -152895.006378
O1 -0.00242 -0.00149 -0.01010
O2 0.00080 0.00027 0.00016
O3 -0.00002 -0.00031 0.00002
O4 -0.00806 0.00443 -0.00251
Al1 -0.00077 -0.00041 -0.00056
Al2 -0.00043 0.00000 -0.00042
Al3 0.00065 -0.00037 -0.00004
Al4 0.00071 0.00161 0.00007
Cr1 -0.00134 -0.00007 0.00073
Cr2 -0.00688 -0.01515 -0.06563
Cr3 0.01439 -0.01453 -0.01673
Cr4 0.00026 0.00034 -0.00084
Ga1 0.00136 -0.00214 0.00167
Ga2 -0.00016 0.00046 0.00045
Ga3 0.00272 0.00266 0.00026
Ga4 -0.00194 -0.00225 0.00244
Br1 -0.00037 -0.00019 0.00008
Br2 0.00038 0.00020 -0.00003
Br3 -0.00053 0.00076 -0.00165
Br4 0.00047 0.03165 0.10250
Br5 -0.00025 0.00050 -0.00042
Br6 0.00029 0.00015 0.00105
Br7 0.00012 0.00007 0.00037
Br8 0.00020 -0.00035 -0.00009
Br9 -0.00031 0.00003 0.00027
Br10 0.00019 -0.00003 -0.00008
Br11 -0.00006 0.00010 0.00021
Br12 0.00064 -0.00062 -0.00016
Br13 0.00021 -0.00017 -0.00003
Br14 0.00072 0.00051 0.00212
Br15 -0.00208 -0.00291 -0.00318
Br16 -0.00002 0.00003 0.00006
Br17 0.00062 0.00164 -0.00275
Br18 -0.00014 0.00040 -0.00035
Br19 -0.00029 0.00011 0.00009
Br20 0.00025 -0.00019 0.00008
Br21 -0.00010 -0.00017 -0.00006
Br22 0.00009 0.00021 -0.00001
Br23 0.00609 -0.00523 -0.00676
Br24 0.00053 -0.00006 -0.00045
Br25 -0.00065 -0.00011 -0.00020
Br26 -0.00136 0.00022 0.00111
Br27 -0.00340 0.00182 -0.00081
Br28 0.00009 0.00030 -0.00023
Br29 0.00016 0.00018 -0.00002
Br30 0.00113 -0.00246 0.00041
Br31 -0.00019 -0.00010 0.00008
Br32 -0.00102 -0.00004 -0.00015
Ag1 -0.00022 0.00008 -0.00008
Ag2 -0.00001 -0.00021 -0.00073
Ag3 -0.00018 -0.00016 0.00041
Ag4 0.00014 0.00098 0.00039

Br5 moved by 0.01500 0.00003 0.00003; energy -152895.006566
O1 -0.00276 -0.00228 0.00269
O2 0.00052 0.00063 0.00056
O3 -0.00009 -0.00086 -0.00034
O4 -0.00003 -0.00046 -0.00001
Al1 0.00030 -0.00123 -0.00118
Al2 0.00026 -0.00123 -0.00153
Al3 0.00042 0.00176 0.00191
Al4 -0.00105 0.00119 -0.00012
Cr1 -0.00005 -0.00064 0.00091
Cr2 0.00298 0.00013 -0.00137
Cr3 -0.00056 0.00069 -0.00019
Cr4 0.00007 0.00017 -0.00029
Ga1 0.00064 0.00030 -0.00052
Ga2 -0.00092 0.00090 0.00016
Ga3 0.00286 -0.00005 0.00031
Ga4 0.05482 -0.04753 0.03282
Br1 -0.00019 -0.00003 0.00005
Br2 -0.00028 0.00065 0.00026
Br3 -0.00046 0.00008 0.00007
Br4 0.00000 -0.00041 0.00040
Br5 -0.08132 0.05441 -0.03435
Br6 0.00029 -0.00033 0.00026
Br7 0.00007 0.00007 -0.00006
Br8 0.00068 -0.00071 -0.00017
Br9 -0.00071 -0.00020 0.00103
Br10 0.00016 0.00026 -0.00003
Br11 -0.00009 0.00013 0.00008
Br12 0.00035 0.00011 0.00022
Br13 0.00051 -0.00039 0.00004
Br14 0.00053 -0.00009 0.00007
Br15 -0.00029 -0.00052 0.00009
Br16 0.00071 -0.00045 0.00005
Br17 0.00323 -0.00166 0.00875
Br18 0.00018 -0.00005 -0.00003
Br19 0.00202 0.00111 0.00221
Br20 -0.00014 0.00000 -0.00008
Br21 0.00021 -0.00036 0.00024
Br22 0.00006 0.00021 0.00008
Br23 -0.00013 0.00049 0.00034
Br24 0.00765 -0.00765 0.00118
Br25 -0.00027 -0.00021 -0.00001
Br26 -0.00023 -0.00004 0.00014
Br27 -0.00016 0.00122 -0.00286
Br28 0.00569 -0.00319 -0.00127
Br29 -0.00003 0.00047 -0.00031
Br30 -0.00016 0.00011 -0.00024
Br31 -0.00020 -0.00010 -0.00033
Br32 0.00014 0.00279 -0.00084
Ag1 0.00005 0.00007 -0.00019
Ag2 -0.00029 0.00044 -0.00059
Ag3 0.00482 0.00236 -0.00817
Ag4 0.00021 -0.00007 0.00014

Br5 moved by -0.01500 -0.00003 -0.00003; energy -152895.006569
O1 0.00374 0.00132 -0.00173
O2 0.00084 0.00013 0.00006
O3 -0.00010 0.00012 0.00023
O4 0.00005 0.00015 -0.00052
Al1 -0.00153 0.00031 0.00003
Al2 -0.00056 0.00055 -0.00014
Al3 0.00118 -0.00145 -0.00142
Al4 -0.00042 -0.00005 -0.00013
Cr1 -0.00083 -0.00026 0.00049
Cr2 -0.00175 -0.00131 0.00129
Cr3 -0.00007 0.00023 0.00080
Cr4 0.00065 0.00011 -0.00078
Ga1 0.00072 -0.00027 0.00014
Ga2 0.00056 -0.00032 -0.00004
Ga3 -0.00205 -0.00024 -0.00124
Ga4 -0.05375 0.04487 -0.03082
Br1 -0.00036 0.00001 0.00027
Br2 0.00065 -0.00016 0.00005
Br3 -0.00043 0.00021 -0.00005
Br4 -0.00004 -0.00024 -0.00026
Br5 0.08051 -0.05189 0.03201
Br6 0.00030 -0.00014 0.00001
Br7 -0.00010 0.00009 0.00037
Br8 -0.00028 0.00020 0.00019
Br9 0.00000 0.00016 -0.00055
Br10 0.00027 0.00006 -0.00022
Br11 -0.00026 0.00030 0.00008
Br12 0.00074 0.00040 0.00033
Br13 0.00010 0.00000 -0.00008
Br14 0.00032 0.00010 0.00000
Br15 0.00043 0.00037 -0.00028
Br16 -0.00075 0.00015 0.00013
Br17 -0.00365 0.00234 -0.00896
Br18 0.00004 0.00014 -0.00018
Br19 -0.00287 -0.00063 -0.00172
Br20 0.00002 -0.00008 0.00000
Br21 -0.00047 0.00003 -0.00010
Br22 0.00023 0.00006 0.00003
Br23 0.00023 0.00022 -0.00009
Br24 -0.00759 0.00747 -0.00097
Br25 -0.00043 0.00037 0.00016
Br26 -0.00006 0.00021 -0.00003
Br27 -0.00082 -0.00109 0.00222
Br28 -0.00559 0.00326 0.00072
Br29 0.00028 0.00005 0.00033
Br30 0.00041 -0.00023 -0.00043
Br31 -0.00028 -0.00019 0.00036
Br32 -0.00100 -0.00285 0.00087
Ag1 -0.00005 -0.00034 -0.00011
Ag2 0.00012 -0.00001 -0.00033
Ag3 -0.00615 -0.00218 0.01010
Ag4 -0.00017 -0.00009 -0.00013

Br5 moved by 0.00152 0.01492 0.00000; energy -152895.006704
O1 -0.00038 0.00745 -0.01103
O2 0.00064 -0.00008 -0.00020
O3 0.00020 0.00006 0.00010
O4 -0.00003 0.00004 -0.00060
Al1 -0.00089 -0.00035 0.00071
Al2 -0.00080 0.00157 -0.00020
Al3 0.00038 -0.00023 -0.00053
Al4 -0.00055 0.00033 -0.00010
Cr1 -0.00054 -0.00024 0.00068
Cr2 0.00142 0.00175 0.00348
Cr3 -0.00005 0.00029 0.00082
Cr4 0.00043 -0.00020 -0.00055
Ga1 0.00081 -0.00039 0.00020
Ga2 0.00009 -0.00036 -0.00003
Ga3 -0.00192 -0.00319 -0.00044
Ga4 -0.04357 0.04999 -0.03101
Br1 -0.00018 0.00016 0.00018
Br2 0.00054 0.00166 0.00209
Br3 -0.00051 0.00024 -0.00002
Br4 -0.00027 -0.00043 -0.00050
Br5 0.04375 -0.06728 0.04781
Br6 0.00033 -0.00013 0.00001
Br7 -0.00004 0.00008 0.00016
Br8 -0.00004 0.00044 0.00010
Br9 -0.00067 0.00211 -0.00256
Br10 0.00022 0.00011 -0.00029
Br11 -0.00022 0.00036 0.00016
Br12 0.00046 0.00092 0.00048
Br13 0.00022 -0.00006 -0.00005
Br14 0.00030 0.00011 -0.00006
Br15 0.00021 0.00024 -0.00091
Br16 0.00035 0.00036 0.00038
Br17 -0.00040 -0.00090 0.00062
Br18 0.00002 0.00017 -0.00022
Br19 -0.00006 -0.00032 0.00030
Br20 -0.00004 -0.00006 -0.00004
Br21 -0.00031 0.00006 -0.00004
Br22 0.00020 -0.00004 0.00004
Br23 -0.00002 0.00019 -0.00016
Br24 -0.00529 0.00203 -0.00086
Br25 -0.00040 0.00015 0.00006
Br26 -0.00018 0.00014 0.00005
Br27 0.00017 -0.00061 -0.00074
Br28 -0.00081 0.00047 -0.00042
Br29 0.00025 0.00010 -0.00018
Br30 0.00021 -0.00019 -0.00034
Br31 -0.00018 -0.00009 0.00022
Br32 0.00065 0.00149 -0.00017
Ag1 0.00005 -0.00075 -0.00013
Ag2 0.00022 -0.00009 -0.00027
Ag3 0.00605 0.00264 -0.00577
Ag4 0.00019 0.00024 -0.00024

Br5 moved by -0.00152 -0.01492 0.00000; energy -152895.006704
O1 0.00138 -0.00862 0.01228
O2 0.00072 0.00083 0.00083
O3 -0.00039 -0.00081 -0.00021
O4 0.00005 -0.00035 0.00007
Al1 -0.00034 -0.00054 -0.00183
Al2 0.00052 -0.00228 -0.00152
Al3 0.00121 0.00057 0.00103
Al4 -0.00092 0.00080 -0.00015
Cr1 -0.00034 -0.00066 0.00072
Cr2 -0.00022 -0.00299 -0.00359
Cr3 -0.00057 0.00062 -0.00021
Cr4 0.00028 0.00049 -0.00052
Ga1 0.00055 0.00041 -0.00057
Ga2 -0.00046 0.00094 0.00015
Ga3 0.00278 0.00292 -0.00047
Ga4 0.04504 -0.05098 0.03249
Br1 -0.00037 -0.00018 0.00014
Br2 -0.00017 -0.00124 -0.00185
Br3 -0.00039 0.00004 0.00004
Br4 0.00023 -0.00021 0.00064
Br5 -0.04565 0.06785 -0.04887
Br6 0.00026 -0.00033 0.00026
Br7 0.00001 0.00008 0.00015
Br8 0.00044 -0.00092 -0.00007
Br9 -0.00006 -0.00209 0.00293
Br10 0.00021 0.00020 0.00004
Br11 -0.00014 0.00007 -0.00001
Br12 0.00063 -0.00041 0.00007
Br13 0.00039 -0.00033 0.00001
Br14 0.00055 -0.00009 0.00013
Br15 -0.00007 -0.00038 0.00073
Br16 -0.00036 -0.00067 -0.00019
Br17 -0.00007 0.00159 -0.00103
Br18 0.00021 -0.00008 0.00001
Br19 -0.00069 0.00084 0.00027
Br20 -0.00008 -0.00002 -0.00004
Br21 0.00005 -0.00039 0.00018
Br22 0.00009 0.00031 0.00006
Br23 0.00012 0.00052 0.00041
Br24 0.00526 -0.00204 0.00108
Br25 -0.00030 0.00001 0.00009
Br26 -0.00012 0.00003 0.00007
Br27 -0.00111 0.00074 0.00010
Br28 0.00108 -0.00048 -0.00014
Br29 -0.00001 0.00041 0.00020
Br30 0.00004 0.00007 -0.00034
Br31 -0.00030 -0.00020 -0.00020
Br32 -0.00151 -0.00151 0.00019
Ag1 -0.00006 0.00048 -0.00016
Ag2 -0.00038 0.00051 -0.00064
Ag3 -0.00688 -0.00214 0.00694
Ag4 -0.00014 -0.00039 0.00026

Br5 moved by 0.00050 0.00502 0.01413; energy -152895.006895
O1 0.00056 -0.00566 0.00100
O2 0.00092 0.00032 0.00152
O3 0.00012 -0.00022 -0.00037
O4 0.00008 -0.00020 0.00037
Al1 -0.00103 0.00015 -0.00199
Al2 -0.00142 -0.00045 -0.00303
Al3 0.00053 -0.00051 0.00040
Al4 -0.00083 0.00024 -0.00110
Cr1 -0.00039 -0.00060 -0.00001
Cr2 0.00072 0.00148 -0.00146
Cr3 -0.00061 0.00098 -0.00030
Cr4 0.00025 -0.00014 -0.00049
Ga1 0.00073 0.00020 -0.00073
Ga2 -0.00067 0.00048 0.00082
Ga3 0.00174 0.00094 0.00084
Ga4 0.02261 -0.02078 0.02306
Br1 -0.00025 -0.00001 -0.00008
Br2 0.00038 0.00266 0.00230
Br3 -0.00051 0.00015 0.00013
Br4 0.00023 -0.00053 0.00051
Br5 -0.01591 0.02631 -0.04835
Br6 0.00022 -0.00036 0.00035
Br7 0.00004 0.00003 0.00032
Br8 0.00049 -0.00036 -0.00026
Br9 0.00010 -0.00207 0.00229
Br10 0.00027 0.00014 0.00018
Br11 -0.00018 0.00022 0.00007
Br12 0.00052 -0.00003 -0.00001
Br13 0.00039 -0.00020 0.00015
Br14 0.00063 -0.00014 0.00017
Br15 -0.00032 -0.00056 -0.00014
Br16 -0.00003 0.00025 0.00012
Br17 0.00568 -0.00174 0.00839
Br18 0.00015 -0.00003 0.00002
Br19 0.00169 0.00069 0.00161
Br20 -0.00005 0.00002 0.00008
Br21 -0.00001 -0.00022 -0.00004
Br22 0.00031 0.00016 0.00049
Br23 0.00035 0.00009 0.00034
Br24 -0.00387 0.00199 -0.00064
Br25 -0.00047 0.00034 0.00029
Br26 -0.00014 -0.00002 0.00048
Br27 -0.00063 -0.00121 0.00388
Br28 -0.00144 0.00058 -0.00009
Br29 -0.00009 0.00022 0.00073
Br30 0.00002 0.00003 -0.00006
Br31 -0.00014 0.00003 -0.00012
Br32 -0.00092 -0.00027 -0.00001
Ag1 -0.00006 -0.00018 -0.00005
Ag2 -0.00037 0.00038 -0.00068
Ag3 -0.00978 -0.00226 0.00980
Ag4 0.00035 -0.00030 -0.00071

Br5 moved by -0.00050 -0.00502 -0.01413; energy -152895.006890
O1 0.00040 0.00463 -0.00002
O2 0.00043 0.00044 -0.00093
O3 -0.00032 -0.00054 0.00025
O4 -0.00007 -0.00011 -0.00090
Al1 -0.00020 -0.00107 0.00088
Al2 0.00115 -0.00023 0.00139
Al3 0.00107 0.00085 0.00012
Al4 -0.00064 0.00090 0.00085
Cr1 -0.00047 -0.00029 0.00143
Cr2 0.00049 -0.00267 0.00139
Cr3 -0.00002 -0.00007 0.00091
Cr4 0.00046 0.00042 -0.00056
Ga1 0.00062 -0.00017 0.00036
Ga2 0.00030 0.00011 -0.00069
Ga3 -0.00089 -0.00123 -0.00176
Ga4 -0.02301 0.02033 -0.02337
Br1 -0.00030 -0.00001 0.00040
Br2 -0.00001 -0.00227 -0.00205
Br3 -0.00038 0.00013 -0.00011
Br4 -0.00028 -0.00012 -0.00037
Br5 0.01635 -0.02606 0.04881
Br6 0.00037 -0.00011 -0.00008
Br7 -0.00007 0.00013 -0.00001
Br8 -0.00008 -0.00015 0.00029
Br9 -0.00084 0.00211 -0.00187
Br10 0.00016 0.00017 -0.00044
Br11 -0.00017 0.00021 0.00008
Br12 0.00056 0.00054 0.00056
Br13 0.00021 -0.00019 -0.00019
Br14 0.00022 0.00015 -0.00010
Br15 0.00046 0.00042 -0.00005
Br16 0.00001 -0.00056 0.00005
Br17 -0.00599 0.00241 -0.00859
Br18 0.00007 0.00012 -0.00023
Br19 -0.00252 -0.00019 -0.00109
Br20 -0.00007 -0.00009 -0.00016
Br21 -0.00025 -0.00011 0.00018
Br22 -0.00002 0.00011 -0.00040
Br23 -0.00025 0.00062 -0.00010
Br24 0.00375 -0.00197 0.00088
Br25 -0.00023 -0.00018 -0.00015
Br26 -0.00015 0.00019 -0.00037
Br27 -0.00031 0.00132 -0.00443
Br28 0.00169 -0.00059 -0.00046
Br29 0.00035 0.00029 -0.00074
Br30 0.00022 -0.00015 -0.00062
Br31 -0.00034 -0.00032 0.00014
Br32 0.00008 0.00028 0.00003
Ag1 0.00006 -0.00010 -0.00024
Ag2 0.00021 0.00005 -0.00024
Ag3 0.00849 0.00247 -0.00844
Ag4 -0.00031 0.00015 0.00074

Br6 moved by 0.01500 0.00003 0.00003; energy -152895.006759
O1 0.00035 -0.00064 0.00030
O2 0.00102 0.00069 0.00035
O3 -0.00018 -0.00010 0.00039
O4 0.00726 0.01341 0.00250
Al1 -0.00169 -0.00064 -0.00084
Al2 -0.00043 -0.00065 -0.00084
Al3 0.00098 -0.00028 -0.00008
Al4 -0.00249 -0.00049 -0.00232
Cr1 -0.00053 -0.00115 0.00097
Cr2 0.00050 -0.00057 -0.00010
Cr3 0.02132 0.01818 -0.00253
Cr4 0.00096 -0.00039 -0.00064
Ga1 0.01431 0.01355 0.02091
Ga2 -0.00014 0.00015 -0.00040
Ga3 0.00048 0.00027 -0.00045
Ga4 -0.00016 -0.00012 0.00027
Br1 -0.00034 -0.00001 0.00028
Br2 0.00027 0.00032 0.00014
Br3 -0.00037 -0.00213 -0.00304
Br4 -0.00119 -0.00454 0.00160
Br5 0.00002 -0.00009 0.00007
Br6 -0.05568 -0.04620 -0.01845
Br7 -0.00018 0.00022 0.00021
Br8 0.00032 -0.00017 0.00019
Br9 0.00183 0.00061 -0.00117
Br10 0.00167 0.00180 0.00052
Br11 -0.00074 0.00024 0.00004
Br12 0.00056 0.00010 0.00025
Br13 0.00077 -0.00018 0.00030
Br14 0.00965 0.00306 -0.00396
Br15 0.00030 -0.00021 0.00034
Br16 -0.00010 0.00006 0.00018
Br17 -0.00015 0.00031 -0.00024
Br18 0.00366 -0.00048 0.00635
Br19 -0.00032 0.00032 0.00025
Br20 -0.00008 0.00001 -0.00001
Br21 -0.00021 -0.00012 0.00025
Br22 0.00034 0.00045 -0.00001
Br23 -0.00039 -0.00007 -0.00063
Br24 -0.00007 0.00001 0.00005
Br25 -0.00044 0.00085 0.00060
Br26 0.00095 0.00333 -0.00023
Br27 -0.00040 0.00001 -0.00049
Br28 0.00009 -0.00001 -0.00007
Br29 0.00063 0.00136 -0.00023
Br30 0.00009 0.00002 -0.00029
Br31 -0.00011 0.00007 -0.00003
Br32 -0.00028 -0.00016 0.00006
Ag1 -0.00005 -0.00010 -0.00057
Ag2 -0.00122 0.00053 -0.00045
Ag3 -0.00048 0.00023 0.00071
Ag4 0.00011 -0.00066 -0.00004

Br6 moved by -0.01500 -0.00003 -0.00003; energy -152895.006752
O1 0.00062 -0.00040 0.00074
O2 0.00033 0.00007 0.00027
O3 0.00000 -0.00065 -0.00051
O4 -0.00725 -0.01358 -0.00295
Al1 0.00050 -0.00026 -0.00032
Al2 0.00015 -0.00004 -0.00083
Al3 0.00062 0.00061 0.00060
Al4 0.00103 0.00167 0.00205
Cr1 -0.00032 0.00027 0.00043
Cr2 0.00071 -0.00064 0.00000
Cr3 -0.02159 -0.01645 0.00272
Cr4 -0.00026 0.00067 -0.00043
Ga1 -0.01321 -0.01332 -0.02097
Ga2 -0.00023 0.00044 0.00055
Ga3 0.00037 -0.00053 -0.00044
Ga4 -0.00026 -0.00009 -0.00016
Br1 -0.00020 -0.00001 0.00004
Br2 0.00009 0.00016 0.00016
Br3 -0.00050 0.00239 0.00302
Br4 0.00115 0.00386 -0.00144
Br5 0.00004 -0.00015 0.00025
Br6 0.05586 0.04458 0.01884
Br7 0.00015 -0.00006 0.00010
Br8 0.00009 -0.00035 -0.00017
Br9 -0.00264 -0.00065 0.00170
Br10 -0.00128 -0.00156 -0.00079
Br11 0.00039 0.00019 0.00013
Br12 0.00053 0.00040 0.00029
Br13 -0.00016 -0.00022 -0.00034
Br14 -0.00849 -0.00295 0.00387
Br15 -0.00017 0.00008 -0.00056
Br16 0.00008 -0.00038 0.00000
Br17 -0.00028 0.00038 -0.00010
Br18 -0.00343 0.00056 -0.00650
Br19 -0.00045 0.00020 0.00031
Br20 -0.00005 -0.00009 -0.00007
Br21 -0.00005 -0.00021 -0.00011
Br22 -0.00005 -0.00018 0.00012
Br23 0.00048 0.00077 0.00090
Br24 -0.00002 -0.00002 0.00018
Br25 -0.00026 -0.00070 -0.00045
Br26 -0.00124 -0.00313 0.00035
Br27 -0.00054 0.00012 -0.00014
Br28 0.00016 0.00001 -0.00049
Br29 -0.00038 -0.00086 0.00026
Br30 0.00015 -0.00014 -0.00039
Br31 -0.00037 -0.00036 0.00005
Br32 -0.00056 0.00015 -0.00004
Ag1 0.00004 -0.00017 0.00028
Ag2 0.00108 -0.00010 -0.00046
Ag3 -0.00032 0.00016 0.00043
Ag4 -0.00006 0.00051 0.00006

Br6 moved by 0.00152 0.01492 0.00000; energy -152895.006382
O1 0.00017 -0.00078 0.00020
O2 0.00116 0.00121 0.00042
O3 -0.00013 -0.00022 0.00013
O4 0.01380 0.01547 0.00370
Al1 -0.00146 -0.00255 -0.00089
Al2 -0.00028 -0.00107 -0.00088
Al3 0.00072 -0.00010 0.00052
Al4 -0.00283 -0.00059 -0.00339
Cr1 -0.00075 -0.00187 0.00111
Cr2 0.00109 0.00070 0.00093
Cr3 0.02068 0.04066 -0.00586
Cr4 0.00054 -0.00020 -0.00062
Ga1 0.01583 0.02863 0.03599
Ga2 -0.00026 0.00059 -0.00003
Ga3 0.00070 0.00006 -0.00138
Ga4 -0.00003 -0.00020 0.00052
Br1 -0.00028 -0.00004 0.00017
Br2 0.00019 0.00042 0.00010
Br3 -0.00122 0.00122 0.00441
Br4 -0.00157 0.00950 -0.00373
Br5 -0.00007 -0.00001 -0.00002
Br6 -0.05142 -0.10130 -0.03123
Br7 -0.00007 0.00022 0.00030
Br8 0.00018 -0.00034 0.00000
Br9 0.00183 0.00071 -0.00081
Br10 0.00221 0.00243 0.00047
Br11 -0.00084 0.00162 0.00273
Br12 0.00047 0.00042 0.00046
Br13 0.00122 -0.00051 0.00049
Br14 0.00177 -0.00153 -0.00019
Br15 -0.00038 -0.00026 0.00050
Br16 0.00002 -0.00006 0.00010
Br17 -0.00025 0.00016 -0.00036
Br18 -0.00154 -0.00108 -0.00118
Br19 -0.00039 0.00043 0.00032
Br20 -0.00004 -0.00016 -0.00005
Br21 -0.00007 -0.00033 0.00018
Br22 0.00048 0.00068 -0.00006
Br23 -0.00046 -0.00015 -0.00116
Br24 -0.00008 0.00003 0.00002
Br25 -0.00044 0.00099 0.00073
Br26 0.00291 0.00396 -0.00022
Br27 -0.00036 -0.00013 -0.00055
Br28 0.00012 0.00006 -0.00031
Br29 0.00052 0.00273 -0.00066
Br30 -0.00015 0.00032 -0.00027
Br31 -0.00007 0.00004 -0.00015
Br32 -0.00034 -0.00010 0.00015
Ag1 -0.00010 -0.00003 -0.00053
Ag2 -0.00041 0.00116 -0.00085
Ag3 -0.00040 0.00014 0.00085
Ag4 0.00007 -0.00096 -0.00013

Br6 moved by -0.00152 -0.01492 0.00000; energy -152895.006404
O1 0.00080 -0.00026 0.00085
O2 0.00020 -0.00045 0.00021
O3 -0.00006 -0.00054 -0.00027
O4 -0.01349 -0.01552 -0.00410
Al1 0.00027 0.00166 -0.00028
Al2 0.00000 0.00039 -0.00081
Al3 0.00088 0.00044 0.00001
Al4 0.00139 0.00178 0.00309
Cr1 -0.00011 0.00101 0.00028
Cr2 0.00010 -0.00188 -0.00106
Cr3 -0.01967 -0.03750 0.00539
Cr4 0.00016 0.00049 -0.00044
Ga1 -0.01395 -0.02838 -0.03494
Ga2 -0.00011 0.00000 0.00019
Ga3 0.00015 -0.00031 0.00046
Ga4 -0.00040 0.00000 -0.00042
Br1 -0.00026 0.00002 0.00014
Br2 0.00018 0.00005 0.00021
Br3 0.00032 -0.00096 -0.00438
Br4 0.00147 -0.00982 0.00377
Br5 0.00013 -0.00023 0.00034
Br6 0.04976 0.09787 0.03121
Br7 0.00004 -0.00006 0.00001
Br8 0.00023 -0.00018 0.00002
Br9 -0.00260 -0.00071 0.00131
Br10 -0.00185 -0.00220 -0.00074
Br11 0.00051 -0.00122 -0.00265
Br12 0.00062 0.00008 0.00009
Br13 -0.00061 0.00011 -0.00052
Br14 -0.00100 0.00149 0.00030
Br15 0.00052 0.00011 -0.00068
Br16 -0.00005 -0.00026 0.00008
Br17 -0.00019 0.00052 0.00002
Br18 0.00169 0.00119 0.00090
Br19 -0.00038 0.00009 0.00024
Br20 -0.00008 0.00008 -0.00003
Br21 -0.00019 0.00000 -0.00004
Br22 -0.00020 -0.00042 0.00017
Br23 0.00054 0.00082 0.00145
Br24 -0.00001 -0.00004 0.00022
Br25 -0.00026 -0.00084 -0.00058
Br26 -0.00314 -0.00372 0.00033
Br27 -0.00058 0.00025 -0.00007
Br28 0.00013 -0.00006 -0.00025
Br29 -0.00030 -0.00232 0.00073
Br30 0.00040 -0.00044 -0.00041
Br31 -0.00041 -0.00033 0.00017
Br32 -0.00050 0.00010 -0.00013
Ag1 0.00010 -0.00025 0.00025
Ag2 0.00026 -0.00074 -0.00008
Ag3 -0.00040 0.00024 0.00030
Ag4 -0.00003 0.00082 0.00014

Br6 moved by 0.00050 0.00502 0.01413; energy -152895.006315
O1 0.00060 -0.00048 0.00150
O2 0.00074 0.00041 -0.00022
O3 -0.00025 -0.00024 0.00129
O4 0.01371 0.01736 -0.00434
Al1 -0.00126 -0.00090 0.00028
Al2 -0.00015 -0.00045 0.00004
Al3 0.00056 0.00022 -0.00101
Al4 -0.00241 -0.00196 0.00203
Cr1 -0.00068 -0.00101 0.00104
Cr2 -0.00019 0.00055 -0.00091
Cr3 0.00444 0.00936 0.01315
Cr4 0.00075 0.00004 -0.00091
Ga1 0.01976 0.03333 0.06457
Ga2 -0.00014 -0.00012 -0.00194
Ga3 0.00068 -0.00128 -0.00257
Ga4 -0.00028 0.00014 -0.00075
Br1 -0.00017 -0.00002 0.00075
Br2 0.00012 0.00034 -0.00010
Br3 -0.00224 0.00675 0.00919
Br4 0.00035 -0.00013 -0.00107
Br5 0.00012 -0.00022 0.00036
Br6 -0.03516 -0.06294 -0.09911
Br7 -0.00011 0.00021 0.00027
Br8 0.00034 0.00017 0.00061
Br9 -0.00061 -0.00058 0.00043
Br10 0.00160 0.00165 -0.00004
Br11 -0.00125 0.00294 0.00466
Br12 0.00024 0.00118 0.00089
Br13 0.00070 0.00005 -0.00029
Br14 -0.00330 -0.00084 -0.00018
Br15 0.00022 -0.00025 0.00162
Br16 0.00022 -0.00017 0.00043
Br17 -0.00028 0.00013 0.00011
Br18 0.00805 -0.00039 0.00796
Br19 -0.00027 0.00021 0.00011
Br20 0.00000 -0.00005 0.00001
Br21 -0.00010 -0.00025 0.00059
Br22 0.00022 0.00025 -0.00031
Br23 -0.00072 -0.00223 0.00312
Br24 -0.00012 0.00000 0.00032
Br25 -0.00029 0.00067 -0.00012
Br26 -0.00117 -0.00132 -0.00265
Br27 -0.00019 -0.00014 -0.00014
Br28 0.00020 -0.00026 0.00013
Br29 0.00018 0.00023 -0.00002
Br30 0.00005 -0.00004 -0.00039
Br31 -0.00016 -0.00016 0.00037
Br32 -0.00039 0.00012 0.00033
Ag1 -0.00015 -0.00018 -0.00106
Ag2 -0.00124 0.00023 0.00139
Ag3 -0.00064 0.00038 0.00027
Ag4 0.00008 -0.00031 0.00029

Br6 moved by -0.00050 -0.00502 -0.01413; energy -152895.006340
O1 0.00038 -0.00055 -0.00045
O2 0.00062 0.00035 0.00084
O3 0.00007 -0.00052 -0.00141
O4 -0.01352 -0.01749 0.00384
Al1 0.00004 -0.00001 -0.00143
Al2 -0.00013 -0.00024 -0.00171
Al3 0.00103 0.00012 0.00151
Al4 0.00096 0.00311 -0.00226
Cr1 -0.00019 0.00012 0.00036
Cr2 0.00139 -0.00177 0.00078
Cr3 -0.00514 -0.00859 -0.01262
Cr4 -0.00005 0.00024 -0.00017
Ga1 -0.01639 -0.03046 -0.06034
Ga2 -0.00023 0.00071 0.00207
Ga3 0.00017 0.00101 0.00166
Ga4 -0.00015 -0.00035 0.00086
Br1 -0.00038 0.00000 -0.00043
Br2 0.00025 0.00014 0.00040
Br3 0.00128 -0.00630 -0.00896
Br4 -0.00039 -0.00058 0.00123
Br5 -0.00005 -0.00002 -0.00003
Br6 0.03355 0.05962 0.09472
Br7 0.00009 -0.00005 0.00004
Br8 0.00007 -0.00068 -0.00058
Br9 -0.00014 0.00056 0.00005
Br10 -0.00119 -0.00136 -0.00021
Br11 0.00096 -0.00266 -0.00470
Br12 0.00085 -0.00068 -0.00035
Br13 -0.00009 -0.00044 0.00025
Br14 0.00412 0.00086 0.00028
Br15 -0.00009 0.00011 -0.00184
Br16 -0.00025 -0.00015 -0.00026
Br17 -0.00016 0.00056 -0.00046
Br18 -0.00768 0.00046 -0.00802
Br19 -0.00050 0.00031 0.00044
Br20 -0.00012 -0.00002 -0.00008
Br21 -0.00016 -0.00008 -0.00044
Br22 0.00007 0.00001 0.00041
Br23 0.00086 0.00301 -0.00293
Br24 0.00002 -0.00001 -0.00009
Br25 -0.00041 -0.00051 0.00026
Br26 0.00085 0.00145 0.00276
Br27 -0.00075 0.00026 -0.00048
Br28 0.00005 0.00026 -0.00069
Br29 0.00006 0.00028 0.00004
Br30 0.00020 -0.00008 -0.00028
Br31 -0.00032 -0.00013 -0.00035
Br32 -0.00046 -0.00012 -0.00031
Ag1 0.00014 -0.00009 0.00077
Ag2 0.00107 0.00020 -0.00230
Ag3 -0.00017 0.00001 0.00087
Ag4 -0.00004 0.00016 -0.00027

Br7 moved by 0.01500 0.00003 0.00003; energy -152895.006614
O1 0.00046 -0.00088 0.00047
O2 -0.00072 0.00099 0.00520
O3 0.00346 -0.00137 0.00458
O4 -0.00015 -0.00042 -0.00032
Al1 -0.00150 -0.00139 -0.00176
Al2 0.00074 0.00052 -0.00211
Al3 0.00121 -0.00120 -0.00143
Al4 -0.00064 0.00113 0.00004
Cr1 0.01236 -0.00064 0.00408
Cr2 -0.00027 0.00004 0.00013
Cr3 -0.00040 0.00086 0.00058
Cr4 0.03924 -0.02068 -0.00552
Ga1 0.00091 0.00012 -0.00014
Ga2 0.00080 -0.00005 -0.00082
Ga3 0.00037 0.00075 -0.00017
Ga4 -0.00030 0.00010 -0.00015
Br1 -0.00143 -0.00131 0.00106
Br2 0.00019 0.00000 0.00053
Br3 -0.00043 0.00012 0.00000
Br4 0.00007 -0.00043 -0.00004
Br5 0.00012 -0.00015 0.00023
Br6 0.00013 -0.00027 0.00005
Br7 -0.07425 0.02973 -0.00984
Br8 -0.00004 -0.00013 0.00032
Br9 -0.00052 0.00051 0.00064
Br10 0.00163 0.00211 0.00330
Br11 0.00315 -0.00291 0.00005
Br12 0.00076 -0.00021 0.00034
Br13 0.00028 -0.00036 -0.00001
Br14 0.00046 -0.00004 -0.00005
Br15 0.00007 -0.00035 -0.00013
Br16 0.00060 0.00016 0.00035
Br17 -0.00024 0.00036 -0.00012
Br18 0.00003 0.00007 -0.00010
Br19 -0.00074 0.00034 0.00057
Br20 0.00056 -0.00290 -0.00526
Br21 -0.00031 -0.00021 0.00040
Br22 -0.00035 -0.00040 -0.00065
Br23 0.00029 -0.00004 -0.00007
Br24 -0.00001 -0.00003 0.00016
Br25 -0.00021 -0.00023 0.00017
Br26 -0.00017 -0.00009 0.00000
Br27 -0.00048 -0.00080 -0.00039
Br28 -0.00009 0.00038 -0.00003
Br29 0.00044 0.00044 0.00026
Br30 0.00590 -0.00258 0.00714
Br31 0.00986 0.00124 -0.00017
Br32 -0.00036 -0.00031 -0.00001
Ag1 -0.00041 -0.00017 -0.00096
Ag2 0.00014 0.00017 -0.00040
Ag3 -0.00004 0.00041 0.00091
Ag4 -0.00021 -0.00002 -0.00094

Br7 moved by -0.01500 -0.00003 -0.00003; energy -152895.006600
O1 0.00051 -0.00016 0.00057
O2 0.00205 -0.00023 -0.00459
O3 -0.00374 0.00064 -0.00478
O4 0.00017 0.00011 -0.00021
Al1 0.00028 0.00049 0.00061
Al2 -0.00102 -0.00121 0.00046
Al3 0.00034 0.00154 0.00192
Al4 -0.00084 0.00001 -0.00030
Cr1 -0.01322 -0.00028 -0.00280
Cr2 0.00149 -0.00124 -0.00025
Cr3 -0.00023 0.00005 0.00002
Cr4 -0.04098 0.02284 0.00464
Ga1 0.00044 -0.00010 -0.00025
Ga2 -0.00115 0.00064 0.00095
Ga3 0.00048 -0.00102 -0.00075
Ga4 -0.00012 -0.00031 0.00026
Br1 0.00094 0.00123 -0.00073
Br2 0.00017 0.00048 -0.00023
Br3 -0.00046 0.00016 0.00001
Br4 -0.00011 -0.00022 0.00019
Br5 -0.00005 -0.00009 0.00010
Br6 0.00046 -0.00019 0.00022
Br7 0.07708 -0.03146 0.00990
Br8 0.00045 -0.00038 -0.00030
Br9 -0.00021 -0.00053 -0.00017
Br10 -0.00119 -0.00177 -0.00350
Br11 -0.00362 0.00344 0.00011
Br12 0.00033 0.00072 0.00020
Br13 0.00033 -0.00003 -0.00003
Br14 0.00038 0.00005 0.00012
Br15 0.00007 0.00021 -0.00006
Br16 -0.00061 -0.00047 -0.00019
Br17 -0.00020 0.00031 -0.00022
Br18 0.00020 0.00002 -0.00011
Br19 -0.00002 0.00018 -0.00002
Br20 -0.00067 0.00285 0.00519
Br21 0.00005 -0.00012 -0.00026
Br22 0.00063 0.00066 0.00074
Br23 -0.00019 0.00075 0.00033
Br24 -0.00008 0.00003 0.00007
Br25 -0.00049 0.00038 -0.00002
Br26 -0.00012 0.00025 0.00011
Br27 -0.00049 0.00096 -0.00023
Br28 0.00033 -0.00038 -0.00052
Br29 -0.00020 0.00007 -0.00024
Br30 -0.00553 0.00239 -0.00761
Br31 -0.01074 -0.00158 0.00024
Br32 -0.00048 0.00031 0.00003
Ag1 0.00041 -0.00011 0.00069
Ag2 -0.00031 0.00026 -0.00052
Ag3 -0.00077 -0.00003 0.00023
Ag4 0.00025 -0.00014 0.00095

Br7 moved by 0.00152 0.01492 0.00000; energy -152895.006787
O1 0.00059 -0.00032 0.00067
O2 0.00035 -0.00229 0.00158
O3 -0.00006 -0.00176 -0.00139
O4 0.00009 0.00001 -0.00022
Al1 -0.00058 -0.00005 -0.00129
Al2 0.00036 0.00056 -0.00049
Al3 0.00110 0.00048 0.00011
Al4 -0.00078 0.00037 -0.00016
Cr1 0.00196 0.01396 0.01394
Cr2 0.00157 -0.00067 -0.00037
Cr3 -0.00024 0.00010 0.00030
Cr4 -0.01872 0.02455 0.00408
Ga1 0.00058 -0.00012 -0.00042
Ga2 -0.00104 0.00218 0.00040
Ga3 0.00023 -0.00054 -0.00056
Ga4 -0.00019 -0.00022 -0.00003
Br1 -0.00444 0.00997 -0.00308
Br2 0.00010 0.00013 -0.00001
Br3 -0.00048 0.00019 0.00007
Br4 -0.00011 -0.00028 0.00005
Br5 0.00003 -0.00012 0.00012
Br6 0.00042 -0.00011 0.00021
Br7 0.02335 -0.05440 -0.01602
Br8 0.00051 -0.00054 -0.00002
Br9 -0.00043 0.00001 0.00042
Br10 0.00166 0.00139 0.00392
Br11 -0.00264 0.00027 -0.00010
Br12 0.00045 0.00038 0.00024
Br13 0.00033 -0.00014 0.00000
Br14 0.00036 0.00004 0.00006
Br15 0.00007 0.00015 -0.00008
Br16 -0.00024 -0.00038 -0.00001
Br17 -0.00016 0.00022 -0.00015
Br18 0.00014 0.00003 -0.00004
Br19 -0.00036 0.00011 0.00021
Br20 -0.00284 0.00182 0.00475
Br21 0.00000 -0.00036 -0.00011
Br22 -0.00036 -0.00040 -0.00255
Br23 -0.00027 0.00055 0.00019
Br24 -0.00009 0.00003 0.00014
Br25 -0.00039 0.00016 0.00003
Br26 -0.00014 0.00013 0.00010
Br27 -0.00159 0.00562 -0.00087
Br28 0.00013 0.00000 -0.00026
Br29 0.00017 0.00002 0.00006
Br30 -0.00237 0.00025 -0.00394
Br31 0.00466 -0.00129 -0.00033
Br32 -0.00037 0.00015 0.00000
Ag1 0.00014 0.00007 0.00034
Ag2 -0.00010 0.00015 -0.00055
Ag3 -0.00044 -0.00007 0.00048
Ag4 0.00010 0.00001 0.00055

Br7 moved by -0.00152 -0.01492 0.00000; energy -152895.006786
O1 0.00037 -0.00073 0.00037
O2 0.00100 0.00304 -0.00100
O3 -0.00010 0.00103 0.00128
O4 -0.00007 -0.00033 -0.00030
Al1 -0.00062 -0.00086 0.00016
Al2 -0.00065 -0.00127 -0.00117
Al3 0.00052 -0.00016 0.00041
Al4 -0.00069 0.00077 -0.00010
Cr1 -0.00287 -0.01505 -0.01271
Cr2 -0.00038 -0.00054 0.00026
Cr3 -0.00039 0.00081 0.00030
Cr4 0.01864 -0.02392 -0.00510
Ga1 0.00078 0.00015 0.00004
Ga2 0.00064 -0.00159 -0.00029
Ga3 0.00062 0.00029 -0.00036
Ga4 -0.00024 0.00003 0.00014
Br1 0.00375 -0.00962 0.00328
Br2 0.00027 0.00035 0.00030
Br3 -0.00042 0.00009 -0.00006
Br4 0.00007 -0.00037 0.00009
Br5 0.00003 -0.00012 0.00021
Br6 0.00017 -0.00035 0.00006
Br7 -0.02239 0.05423 0.01639
Br8 -0.00010 0.00004 0.00004
Br9 -0.00030 -0.00003 0.00005
Br10 -0.00117 -0.00103 -0.00408
Br11 0.00223 0.00017 0.00026
Br12 0.00064 0.00012 0.00031
Br13 0.00028 -0.00025 -0.00004
Br14 0.00049 -0.00003 0.00001
Br15 0.00007 -0.00030 -0.00011
Br16 0.00021 0.00007 0.00019
Br17 -0.00028 0.00046 -0.00020
Br18 0.00008 0.00006 -0.00017
Br19 -0.00040 0.00041 0.00034
Br20 0.00267 -0.00190 -0.00477
Br21 -0.00026 0.00003 0.00025
Br22 0.00065 0.00067 0.00269
Br23 0.00038 0.00016 0.00007
Br24 -0.00001 -0.00004 0.00009
Br25 -0.00031 0.00000 0.00012
Br26 -0.00016 0.00003 0.00002
Br27 0.00068 -0.00574 0.00027
Br28 0.00011 0.00001 -0.00029
Br29 0.00007 0.00049 -0.00004
Br30 0.00263 -0.00034 0.00328
Br31 -0.00515 0.00100 0.00036
Br32 -0.00047 -0.00016 0.00003
Ag1 -0.00014 -0.00035 -0.00063
Ag2 -0.00007 0.00029 -0.00037
Ag3 -0.00037 0.00045 0.00065
Ag4 -0.00006 -0.00017 -0.00054

Br7 moved by 0.00050 0.00502 0.01413; energy -152895.006351
O1 0.00036 -0.00044 0.00064
O2 0.00358 0.00144 0.01066
O3 0.00786 -0.00493 0.00230
O4 -0.00007 -0.00023 -0.00033
Al1 -0.00315 -0.00338 -0.00157
Al2 0.00164 0.00178 -0.00365
Al3 -0.00064 -0.00087 0.00004
Al4 -0.00059 0.00111 0.00014
Cr1 0.00802 0.01543 0.07133
Cr2 0.00148 -0.00098 -0.00007
Cr3 -0.00023 0.00028 0.00059
Cr4 -0.01398 0.01510 0.01626
Ga1 0.00067 -0.00014 -0.00059
Ga2 -0.00082 0.00234 -0.00184
Ga3 0.00058 -0.00015 -0.00042
Ga4 0.00008 -0.00041 -0.00030
Br1 -0.00020 -0.00054 -0.00067
Br2 0.00041 -0.00032 0.00070
Br3 -0.00045 0.00024 0.00012
Br4 -0.00015 -0.00034 -0.00014
Br5 -0.00017 -0.00010 0.00031
Br6 0.00039 -0.00006 0.00023
Br7 -0.00183 -0.03308 -0.10594
Br8 0.00030 -0.00081 0.00152
Br9 -0.00045 0.00082 0.00066
Br10 0.00244 0.00306 0.00284
Br11 -0.00039 -0.00036 -0.00202
Br12 0.00050 0.00021 0.00021
Br13 0.00031 -0.00040 0.00001
Br14 0.00032 0.00013 -0.00009
Br15 0.00009 0.00011 -0.00015
Br16 0.00008 -0.00018 0.00010
Br17 -0.00017 0.00029 -0.00013
Br18 0.00008 0.00005 0.00003
Br19 -0.00095 0.00035 0.00087
Br20 -0.00588 0.00559 0.00685
Br21 0.00012 -0.00051 0.00032
Br22 -0.00077 -0.00121 0.00262
Br23 -0.00024 0.00049 0.00001
Br24 -0.00013 0.00013 0.00026
Br25 -0.00032 -0.00022 0.00005
Br26 -0.00020 0.00003 0.00000
Br27 -0.00143 0.00244 -0.00106
Br28 0.00040 0.00019 -0.00002
Br29 0.00070 0.00029 0.00017
Br30 0.00297 -0.00177 0.00021
Br31 0.00092 -0.00027 -0.00104
Br32 -0.00046 0.00006 0.00003
Ag1 -0.00009 0.00030 0.00011
Ag2 0.00012 0.00002 -0.00053
Ag3 -0.00050 -0.00082 0.00022
Ag4 -0.00018 0.00025 0.00014

Br7 moved by -0.00050 -0.00502 -0.01413; energy -152895.006373
O1 0.00060 -0.00062 0.00041
O2 -0.00216 -0.00064 -0.00983
O3 -0.00817 0.00426 -0.00244
O4 0.00009 -0.00009 -0.00020
Al1 0.00189 0.00242 0.00046
Al2 -0.00189 -0.00243 0.00197
Al3 0.00226 0.00120 0.00043
Al4 -0.00088 0.00003 -0.00040
Cr1 -0.00788 -0.01565 -0.06481
Cr2 -0.00028 -0.00020 -0.00004
Cr3 -0.00040 0.00064 0.00002
Cr4 0.01461 -0.01482 -0.01741
Ga1 0.00069 0.00017 0.00022
Ga2 0.00046 -0.00180 0.00195
Ga3 0.00027 -0.00010 -0.00050
Ga4 -0.00051 0.00021 0.00041
Br1 -0.00032 0.00046 0.00103
Br2 -0.00004 0.00079 -0.00040
Br3 -0.00044 0.00004 -0.00011
Br4 0.00011 -0.00031 0.00028
Br5 0.00024 -0.00014 0.00001
Br6 0.00020 -0.00041 0.00004
Br7 0.00091 0.03233 0.10084
Br8 0.00010 0.00033 -0.00156
Br9 -0.00028 -0.00082 -0.00020
Br10 -0.00195 -0.00268 -0.00306
Br11 0.00003 0.00079 0.00216
Br12 0.00059 0.00029 0.00034
Br13 0.00030 0.00000 -0.00005
Br14 0.00053 -0.00012 0.00016
Br15 0.00005 -0.00026 -0.00003
Br16 -0.00011 -0.00014 0.00008
Br17 -0.00027 0.00039 -0.00021
Br18 0.00014 0.00005 -0.00024
Br19 0.00018 0.00017 -0.00031
Br20 0.00561 -0.00552 -0.00671
Br21 -0.00038 0.00019 -0.00017
Br22 0.00104 0.00145 -0.00250
Br23 0.00034 0.00022 0.00025
Br24 0.00003 -0.00014 -0.00003
Br25 -0.00039 0.00038 0.00010
Br26 -0.00010 0.00013 0.00012
Br27 0.00049 -0.00232 0.00046
Br28 -0.00018 -0.00018 -0.00053
Br29 -0.00045 0.00022 -0.00016
Br30 -0.00272 0.00164 -0.00093
Br31 -0.00133 -0.00001 0.00108
Br32 -0.00038 -0.00008 0.00000
Ag1 0.00008 -0.00057 -0.00041
Ag2 -0.00029 0.00042 -0.00038
Ag3 -0.00030 0.00124 0.00093
Ag4 0.00021 -0.00040 -0.00011

Br8 moved by 0.01500 0.00003 0.00003; energy -152895.006300
O1 0.00062 -0.00034 0.00102
O2 0.00040 -0.00017 -0.00008
O3 0.00917 0.00222 -0.01137
O4 0.00027 -0.00009 -0.00055
Al1 -0.00101 0.00117 0.00032
Al2 0.00007 -0.00016 -0.00070
Al3 -0.00254 -0.00321 -0.00071
Al4 0.00004 0.00015 -0.00042
Cr1 -0.00019 -0.00052 0.00091
Cr2 0.00048 -0.00048 -0.00029
Cr3 -0.00035 0.00049 0.00047
Cr4 0.00213 0.00026 0.00281
Ga1 -0.00021 0.00111 -0.00033
Ga2 0.09326 -0.05205 -0.05822
Ga3 0.00138 -0.00042 -0.00104
Ga4 -0.00124 0.00038 -0.00039
Br1 -0.00027 -0.00075 -0.00127
Br2 0.00017 0.00019 0.00008
Br3 0.00157 -0.00001 -0.00107
Br4 0.00000 -0.00036 0.00009
Br5 0.00051 -0.00041 0.00055
Br6 0.00041 -0.00027 0.00029
Br7 -0.00026 0.00041 0.00015
Br8 -0.11631 0.05824 0.07015
Br9 -0.00004 -0.00190 -0.00154
Br10 0.00015 -0.00009 -0.00077
Br11 -0.00003 0.00017 -0.00024
Br12 0.00110 0.00160 0.00114
Br13 -0.00029 -0.00012 0.00020
Br14 0.00044 -0.00006 -0.00007
Br15 0.00000 -0.00012 0.00009
Br16 0.00316 -0.00050 0.00133
Br17 -0.00014 0.00034 -0.00004
Br18 0.00254 0.00016 0.00192
Br19 -0.00045 0.00019 0.00023
Br20 -0.00043 0.00001 -0.00065
Br21 0.00728 -0.00610 -0.00202
Br22 0.00012 0.00010 -0.00001
Br23 0.00009 0.00031 0.00005
Br24 0.00035 -0.00024 0.00001
Br25 -0.00043 0.00016 0.00030
Br26 -0.00021 0.00017 -0.00005
Br27 -0.00047 0.00005 -0.00028
Br28 0.00038 0.00038 -0.00011
Br29 0.00049 -0.00014 -0.00003
Br30 0.00008 -0.00006 -0.00043
Br31 0.00012 0.00045 -0.00033
Br32 -0.00062 -0.00006 0.00002
Ag1 -0.00192 -0.00058 0.00041
Ag2 0.00074 0.00015 -0.00003
Ag3 -0.00007 0.00030 0.00039
Ag4 -0.00009 0.00006 0.00008

Br8 moved by -0.01500 -0.00003 -0.00003; energy -152895.006275
O1 0.00035 -0.00069 0.00003
O2 0.00095 0.00092 0.00069
O3 -0.00947 -0.00299 0.01148
O4 -0.00023 -0.00022 0.00002
Al1 -0.00023 -0.00208 -0.00146
Al2 -0.00035 -0.00053 -0.00097
Al3 0.00411 0.00355 0.00123
Al4 -0.00153 0.00099 0.00016
Cr1 -0.00068 -0.00038 0.00050
Cr2 0.00072 -0.00072 0.00018
Cr3 -0.00029 0.00043 0.00014
Cr4 -0.00145 0.00000 -0.00387
Ga1 0.00153 -0.00105 -0.00006
Ga2 -0.09733 0.05583 0.06211
Ga3 -0.00052 0.00016 0.00011
Ga4 0.00081 -0.00058 0.00050
Br1 -0.00025 0.00072 0.00155
Br2 0.00020 0.00029 0.00021
Br3 -0.00239 0.00029 0.00103
Br4 -0.00004 -0.00029 0.00006
Br5 -0.00044 0.00017 -0.00023
Br6 0.00018 -0.00020 -0.00002
Br7 0.00023 -0.00025 0.00015
Br8 0.12058 -0.06202 -0.07400
Br9 -0.00070 0.00188 0.00201
Br10 0.00028 0.00040 0.00051
Br11 -0.00033 0.00026 0.00040
Br12 -0.00002 -0.00106 -0.00058
Br13 0.00090 -0.00028 -0.00023
Br14 0.00041 0.00007 0.00014
Br15 0.00014 -0.00002 -0.00028
Br16 -0.00307 0.00015 -0.00110
Br17 -0.00030 0.00035 -0.00030
Br18 -0.00238 -0.00010 -0.00218
Br19 -0.00032 0.00033 0.00033
Br20 0.00031 -0.00008 0.00057
Br21 -0.00769 0.00594 0.00216
Br22 0.00017 0.00017 0.00011
Br23 0.00001 0.00040 0.00020
Br24 -0.00044 0.00023 0.00022
Br25 -0.00027 0.00000 -0.00015
Br26 -0.00008 0.00000 0.00017
Br27 -0.00047 0.00008 -0.00035
Br28 -0.00012 -0.00038 -0.00045
Br29 -0.00024 0.00065 0.00006
Br30 0.00017 -0.00005 -0.00025
Br31 -0.00059 -0.00073 0.00036
Br32 -0.00023 0.00005 0.00000
Ag1 0.00191 0.00030 -0.00071
Ag2 -0.00090 0.00027 -0.00090
Ag3 -0.00074 0.00008 0.00075
Ag4 0.00013 -0.00022 -0.00006

Br8 moved by 0.00152 0.01492 0.00000; energy -152895.006896
O1 0.00078 0.00028 0.00060
O2 0.00072 0.00059 0.00027
O3 0.00304 -0.00198 -0.00454
O4 -0.00036 -0.00056 0.00027
Al1 -0.00057 -0.00096 -0.00103
Al2 -0.00006 -0.00065 -0.00082
Al3 0.00001 0.00008 0.00119
Al4 -0.00058 0.00084 0.00011
Cr1 -0.00038 -0.00023 0.00101
Cr2 0.00054 -0.00106 -0.00019
Cr3 -0.00006 0.00052 -0.00008
Cr4 0.00150 0.00272 0.00009
Ga1 0.00089 0.00073 -0.00108
Ga2 -0.04450 0.03281 0.03054
Ga3 0.00062 -0.00127 -0.00112
Ga4 0.00011 -0.00079 0.00055
Br1 -0.00253 0.00133 0.00662
Br2 0.00013 0.00034 0.00012
Br3 -0.00038 0.00042 -0.00017
Br4 -0.00004 -0.00028 0.00016
Br5 -0.00036 0.00056 -0.00015
Br6 0.00039 -0.00032 0.00063
Br7 0.00008 -0.00019 -0.00035
Br8 0.04847 -0.04188 -0.03680
Br9 -0.00143 0.00161 0.00288
Br10 0.00020 0.00020 0.00019
Br11 -0.00024 -0.00007 0.00014
Br12 0.00164 0.00305 0.00151
Br13 0.00013 0.00017 -0.00091
Br14 0.00022 0.00014 0.00031
Br15 0.00015 0.00014 0.00002
Br16 -0.00033 -0.00042 -0.00003
Br17 -0.00014 0.00051 -0.00024
Br18 0.00116 -0.00058 0.00076
Br19 -0.00045 0.00033 0.00030
Br20 -0.00002 -0.00020 0.00004
Br21 -0.00687 0.00201 0.00122
Br22 0.00016 0.00016 0.00004
Br23 0.00003 0.00039 0.00026
Br24 -0.00025 0.00026 0.00016
Br25 -0.00036 0.00006 -0.00005
Br26 -0.00021 0.00002 0.00005
Br27 -0.00056 0.00018 -0.00031
Br28 0.00037 0.00028 -0.00053
Br29 -0.00001 0.00046 0.00004
Br30 0.00013 -0.00004 -0.00031
Br31 -0.00054 -0.00046 -0.00040
Br32 -0.00045 0.00032 0.00005
Ag1 0.00061 0.00070 -0.00079
Ag2 -0.00008 0.00047 -0.00110
Ag3 -0.00040 -0.00053 0.00081
Ag4 0.00007 -0.00022 0.00004

Br8 moved by -0.00152 -0.01492 0.00000; energy -152895.006902
O1 0.00019 -0.00132 0.00045
O2 0.00064 0.00016 0.00035
O3 -0.00314 0.00128 0.00435
O4 0.00038 0.00025 -0.00078
Al1 -0.00066 0.00005 -0.00010
Al2 -0.00022 -0.00004 -0.00085
Al3 0.00155 0.00022 -0.00070
Al4 -0.00089 0.00030 -0.00037
Cr1 -0.00049 -0.00066 0.00039
Cr2 0.00067 -0.00014 0.00008
Cr3 -0.00057 0.00039 0.00068
Cr4 -0.00078 -0.00243 -0.00111
Ga1 0.00046 -0.00072 0.00070
Ga2 0.04334 -0.03263 -0.02988
Ga3 0.00023 0.00102 0.00021
Ga4 -0.00055 0.00059 -0.00045
Br1 0.00198 -0.00134 -0.00623
Br2 0.00024 0.00014 0.00018
Br3 -0.00051 -0.00012 0.00018
Br4 0.00000 -0.00037 -0.00001
Br5 0.00044 -0.00083 0.00048
Br6 0.00020 -0.00014 -0.00035
Br7 -0.00012 0.00035 0.00065
Br8 -0.04735 0.04168 0.03635
Br9 0.00073 -0.00165 -0.00247
Br10 0.00023 0.00011 -0.00045
Br11 -0.00012 0.00049 0.00002
Br12 -0.00048 -0.00246 -0.00093
Br13 0.00047 -0.00056 0.00085
Br14 0.00062 -0.00013 -0.00024
Br15 -0.00001 -0.00029 -0.00021
Br16 0.00031 0.00011 0.00020
Br17 -0.00030 0.00017 -0.00011
Br18 -0.00094 0.00069 -0.00096
Br19 -0.00032 0.00019 0.00025
Br20 -0.00011 0.00012 -0.00013
Br21 0.00653 -0.00233 -0.00110
Br22 0.00013 0.00011 0.00006
Br23 0.00008 0.00032 -0.00001
Br24 0.00016 -0.00027 0.00007
Br25 -0.00034 0.00010 0.00019
Br26 -0.00009 0.00015 0.00007
Br27 -0.00039 -0.00006 -0.00032
Br28 -0.00013 -0.00028 -0.00002
Br29 0.00025 0.00004 -0.00002
Br30 0.00012 -0.00007 -0.00036
Br31 0.00006 0.00018 0.00042
Br32 -0.00039 -0.00033 -0.00002
Ag1 -0.00062 -0.00097 0.00050
Ag2 -0.00008 -0.00004 0.00018
Ag3 -0.00041 0.00092 0.00033
Ag4 -0.00002 0.00006 -0.00002

Br8 moved by 0.00050 0.00502 0.01413; energy -152895.006507
O1 0.00067 -0.00007 0.00025
O2 0.00097 0.00070 0.00115
O3 -0.00868 -0.00341 0.00398
O4 -0.00018 -0.00049 0.00089
Al1 -0.00095 -0.00139 -0.00157
Al2 -0.00012 -0.00036 -0.00137
Al3 0.00329 0.00260 0.00213
Al4 -0.00183 0.00127 -0.00052
Cr1 -0.00103 -0.00041 -0.00033
Cr2 0.00045 -0.00097 -0.00006
Cr3 0.00001 0.00038 -0.00036
Cr4 0.00148 0.00228 -0.00336
Ga1 0.00042 0.00078 -0.00175
Ga2 -0.07562 0.04784 0.05564
Ga3 0.00005 -0.00073 -0.00034
Ga4 0.00031 -0.00066 0.00085
Br1 -0.00386 0.00504 0.00994
Br2 0.00021 0.00023 0.00028
Br3 -0.00140 0.00018 0.00071
Br4 -0.00004 -0.00025 0.00018
Br5 -0.00027 0.00021 -0.00025
Br6 0.00050 -0.00029 0.00090
Br7 0.00030 -0.00008 0.00156
Br8 0.08624 -0.05673 -0.07758
Br9 -0.00211 0.00357 0.00486
Br10 0.00027 0.00028 0.00047
Br11 -0.00069 0.00032 0.00011
Br12 0.00146 0.00181 0.00066
Br13 0.00124 -0.00121 0.00127
Br14 0.00014 0.00031 0.00058
Br15 0.00018 0.00014 -0.00024
Br16 -0.00015 -0.00049 0.00014
Br17 -0.00021 0.00045 -0.00038
Br18 0.00231 -0.00035 0.00152
Br19 -0.00045 0.00031 0.00042
Br20 0.00023 -0.00018 0.00057
Br21 -0.00133 -0.00047 0.00003
Br22 0.00008 0.00006 0.00028
Br23 0.00008 0.00039 0.00032
Br24 -0.00022 0.00015 0.00009
Br25 -0.00019 -0.00014 0.00000
Br26 -0.00002 -0.00003 0.00042
Br27 -0.00047 0.00010 -0.00033
Br28 0.00013 -0.00026 -0.00069
Br29 0.00000 0.00057 0.00015
Br30 0.00029 -0.00015 -0.00021
Br31 -0.00082 -0.00097 -0.00005
Br32 -0.00032 0.00021 -0.00002
Ag1 0.00033 0.00013 0.00010
Ag2 -0.00011 -0.00005 -0.00170
Ag3 -0.00055 -0.00008 0.00084
Ag4 -0.00005 -0.00010 -0.00019

Br8 moved by -0.00050 -0.00502 -0.01413; energy -152895.006516
O1 0.00030 -0.00098 0.00079
O2 0.00038 0.00006 -0.00053
O3 0.00840 0.00264 -0.00410
O4 0.00021 0.00018 -0.00142
Al1 -0.00027 0.00048 0.00043
Al2 -0.00016 -0.00033 -0.00030
Al3 -0.00170 -0.00229 -0.00161
Al4 0.00037 -0.00014 0.00026
Cr1 0.00016 -0.00048 0.00174
Cr2 0.00076 -0.00023 -0.00004
Cr3 -0.00064 0.00054 0.00097
Cr4 -0.00075 -0.00197 0.00232
Ga1 0.00092 -0.00076 0.00138
Ga2 0.07176 -0.04565 -0.05444
Ga3 0.00079 0.00049 -0.00056
Ga4 -0.00074 0.00045 -0.00074
Br1 0.00324 -0.00490 -0.00936
Br2 0.00016 0.00024 0.00002
Br3 0.00053 0.00011 -0.00071
Br4 0.00000 -0.00040 -0.00004
Br5 0.00034 -0.00045 0.00057
Br6 0.00009 -0.00017 -0.00063
Br7 -0.00034 0.00022 -0.00121
Br8 -0.08227 0.05461 0.07652
Br9 0.00146 -0.00373 -0.00458
Br10 0.00016 0.00003 -0.00073
Br11 0.00034 0.00011 0.00004
Br12 -0.00035 -0.00130 -0.00012
Br13 -0.00065 0.00085 -0.00134
Br14 0.00071 -0.00030 -0.00051
Br15 -0.00004 -0.00029 0.00005
Br16 0.00012 0.00018 0.00002
Br17 -0.00023 0.00024 0.00003
Br18 -0.00214 0.00044 -0.00175
Br19 -0.00032 0.00021 0.00014
Br20 -0.00035 0.00010 -0.00065
Br21 0.00110 0.00010 0.00010
Br22 0.00021 0.00021 -0.00018
Br23 0.00002 0.00032 -0.00007
Br24 0.00013 -0.00016 0.00014
Br25 -0.00052 0.00030 0.00015
Br26 -0.00028 0.00019 -0.00031
Br27 -0.00048 0.00003 -0.00029
Br28 0.00012 0.00027 0.00014
Br29 0.00025 -0.00007 -0.00013
Br30 -0.00005 0.00003 -0.00047
Br31 0.00034 0.00068 0.00007
Br32 -0.00052 -0.00022 0.00005
Ag1 -0.00034 -0.00040 -0.00039
Ag2 -0.00006 0.00048 0.00078
Ag3 -0.00025 0.00046 0.00030
Ag4 0.00010 -0.00005 0.00021

Br9 moved by 0.01500 0.00003 0.00003; energy -152895.006797
O1 0.00041 -0.00071 0.00076
O2 -0.00120 0.00421 0.00167
O3 0.00003 -0.00026 -0.00031
O4 0.00018 -0.00040 0.00020
Al1 0.01570 -0.02411 -0.01346
Al2 -0.00004 -0.00090 -0.00045
Al3 0.00085 -0.00006 0.00057
Al4 -0.00196 0.00151 -0.00024
Cr1 0.00030 -0.00018 -0.00016
Cr2 0.00049 -0.00046 -0.00022
Cr3 -0.00120 -0.00024 0.00099
Cr4 0.00039 0.00007 -0.00058
Ga1 -0.00022 0.00044 -0.00263
Ga2 -0.00049 0.00045 0.00050
Ga3 0.00041 0.00011 -0.00052
Ga4 -0.00012 -0.00004 -0.00041
Br1 -0.00024 -0.00008 -0.00011
Br2 -0.00007 0.00018 0.00015
Br3 0.00029 0.00123 0.00059
Br4 0.00020 -0.00045 0.00005
Br5 -0.00033 -0.00038 0.00076
Br6 0.00255 0.00179 -0.00093
Br7 -0.00017 0.00003 0.00009
Br8 0.00053 -0.00136 -0.00148
Br9 -0.04982 0.04559 0.00432
Br10 -0.00153 -0.00086 -0.00170
Br11 -0.00021 0.00023 0.00003
Br12 0.00058 0.00018 0.00027
Br13 0.00162 -0.00235 0.00031
Br14 0.00247 -0.00159 -0.00038
Br15 0.00013 -0.00014 -0.00008
Br16 -0.00006 -0.00014 -0.00007
Br17 -0.00025 0.00034 -0.00009
Br18 0.00550 -0.00143 -0.00133
Br19 -0.00011 0.00050 0.00021
Br20 -0.00027 0.00000 0.00026
Br21 -0.00006 -0.00022 -0.00003
Br22 0.00007 0.00008 0.00016
Br23 0.00020 0.00029 0.00017
Br24 -0.00013 0.00000 0.00030
Br25 0.00019 -0.00074 -0.00010
Br26 0.00002 0.00019 0.00018
Br27 -0.00043 0.00000 -0.00025
Br28 0.00002 0.00010 -0.00032
Br29 0.00700 -0.01054 -0.00252
Br30 -0.00027 -0.00006 -0.00062
Br31 -0.00027 -0.00005 -0.00005
Br32 -0.00043 -0.00008 0.00003
Ag1 -0.00004 -0.00012 -0.00001
Ag2 0.01937 -0.01140 0.01577
Ag3 -0.00020 0.00021 0.00045
Ag4 0.00062 0.00162 0.00023

Br9 moved by -0.01500 -0.00003 -0.00003; energy -152895.006800
O1 0.00055 -0.00034 0.00029
O2 0.00259 -0.00338 -0.00102
O3 -0.00022 -0.00049 0.00021
O4 -0.00015 0.00007 -0.00072
Al1 -0.01726 0.02321 0.01233
Al2 -0.00026 0.00019 -0.00120
Al3 0.00075 0.00039 -0.00006
Al4 0.00049 -0.00036 -0.00002
Cr1 -0.00119 -0.00073 0.00154
Cr2 0.00072 -0.00074 0.00011
Cr3 0.00056 0.00114 -0.00040
Cr4 0.00032 0.00021 -0.00049
Ga1 0.00157 -0.00041 0.00226
Ga2 0.00014 0.00013 -0.00038
Ga3 0.00044 -0.00037 -0.00040
Ga4 -0.00030 -0.00017 0.00052
Br1 -0.00030 0.00007 0.00044
Br2 0.00043 0.00030 0.00014
Br3 -0.00118 -0.00092 -0.00057
Br4 -0.00024 -0.00020 0.00010
Br5 0.00038 0.00016 -0.00046
Br6 -0.00191 -0.00221 0.00115
Br7 0.00013 0.00013 0.00022
Br8 -0.00013 0.00086 0.00151
Br9 0.05057 -0.04666 -0.00301
Br10 0.00195 0.00121 0.00150
Br11 -0.00015 0.00020 0.00012
Br12 0.00051 0.00032 0.00028
Br13 -0.00102 0.00197 -0.00036
Br14 -0.00164 0.00162 0.00045
Br15 0.00001 -0.00001 -0.00011
Br16 0.00003 -0.00018 0.00025
Br17 -0.00019 0.00035 -0.00026
Br18 -0.00540 0.00154 0.00117
Br19 -0.00065 0.00001 0.00035
Br20 0.00015 -0.00008 -0.00034
Br21 -0.00020 -0.00011 0.00018
Br22 0.00023 0.00020 -0.00006
Br23 -0.00010 0.00041 0.00008
Br24 0.00004 -0.00001 -0.00007
Br25 -0.00089 0.00090 0.00024
Br26 -0.00031 -0.00002 -0.00006
Br27 -0.00051 0.00012 -0.00038
Br28 0.00022 -0.00010 -0.00023
Br29 -0.00664 0.01085 0.00250
Br30 0.00051 -0.00005 -0.00006
Br31 -0.00021 -0.00024 0.00007
Br32 -0.00041 0.00007 -0.00001
Ag1 0.00003 -0.00016 -0.00028
Ag2 -0.02069 0.01285 -0.01756
Ag3 -0.00061 0.00018 0.00069
Ag4 -0.00057 -0.00176 -0.00021

Br9 moved by 0.00152 0.01492 0.00000; energy -152895.006335
O1 0.00059 -0.00004 -0.00003
O2 0.00495 0.01431 0.00835
O3 -0.00038 -0.00072 0.00106
O4 -0.00021 0.00044 -0.00065
Al1 -0.02344 0.08301 0.04785
Al2 -0.00278 -0.00407 0.00169
Al3 0.00060 0.00055 -0.00041
Al4 0.00132 -0.00130 0.00016
Cr1 -0.00231 -0.00129 -0.00371
Cr2 0.00100 -0.00099 0.00054
Cr3 0.00028 -0.00080 0.00048
Cr4 -0.00008 0.00053 -0.00162
Ga1 0.00066 -0.00082 0.00093
Ga2 0.00119 0.00009 -0.00130
Ga3 0.00053 -0.00059 -0.00024
Ga4 -0.00015 -0.00041 0.00050
Br1 -0.00043 0.00018 0.00107
Br2 0.00008 0.00095 -0.00040
Br3 0.00108 0.00295 0.00078
Br4 -0.00050 -0.00014 -0.00003
Br5 -0.00019 0.00196 -0.00270
Br6 0.00116 0.00062 -0.00083
Br7 0.00048 0.00004 0.00101
Br8 -0.00168 0.00147 0.00316
Br9 0.03996 -0.11589 -0.05606
Br10 -0.00016 0.00100 0.00447
Br11 -0.00006 0.00012 0.00025
Br12 0.00047 0.00040 0.00025
Br13 -0.00150 0.00461 -0.00036
Br14 -0.00098 0.00069 0.00073
Br15 -0.00004 0.00005 -0.00010
Br16 0.00006 -0.00024 0.00021
Br17 -0.00023 0.00041 -0.00046
Br18 -0.00246 0.00070 0.00018
Br19 0.00002 0.00049 -0.00015
Br20 0.00030 -0.00007 0.00023
Br21 -0.00041 -0.00007 0.00031
Br22 0.00094 0.00097 0.00032
Br23 -0.00024 0.00046 -0.00021
Br24 0.00002 -0.00003 -0.00010
Br25 -0.00112 0.00125 0.00034
Br26 -0.00007 0.00059 -0.00016
Br27 -0.00064 0.00022 -0.00043
Br28 0.00021 -0.00012 -0.00014
Br29 -0.00700 0.00641 0.00226
Br30 0.00010 0.00024 0.00007
Br31 -0.00015 -0.00029 0.00026
Br32 -0.00049 0.00012 -0.00005
Ag1 0.00008 -0.00012 -0.00050
Ag2 -0.00774 0.00375 -0.00759
Ag3 -0.00064 0.00013 0.00075
Ag4 0.00000 -0.00170 -0.00002

Br9 moved by -0.00152 -0.01492 0.00000; energy -152895.006317
O1 0.00038 -0.00100 0.00107
O2 -0.00364 -0.01379 -0.00790
O3 0.00018 -0.00004 -0.00117
O4 0.00023 -0.00076 0.00013
Al1 0.02405 -0.08793 -0.05241
Al2 0.00252 0.00338 -0.00338
Al3 0.00100 -0.00021 0.00093
Al4 -0.00278 0.00245 -0.00042
Cr1 0.00143 0.00037 0.00515
Cr2 0.00020 -0.00021 -0.00064
Cr3 -0.00092 0.00172 0.00012
Cr4 0.00080 -0.00024 0.00055
Ga1 0.00069 0.00086 -0.00132
Ga2 -0.00154 0.00050 0.00143
Ga3 0.00032 0.00033 -0.00068
Ga4 -0.00026 0.00019 -0.00037
Br1 -0.00011 -0.00019 -0.00073
Br2 0.00029 -0.00047 0.00069
Br3 -0.00189 -0.00258 -0.00073
Br4 0.00046 -0.00051 0.00017
Br5 0.00024 -0.00222 0.00309
Br6 -0.00056 -0.00109 0.00110
Br7 -0.00052 0.00012 -0.00070
Br8 0.00204 -0.00196 -0.00308
Br9 -0.04229 0.11991 0.06008
Br10 0.00060 -0.00064 -0.00470
Br11 -0.00029 0.00031 -0.00010
Br12 0.00062 0.00011 0.00030
Br13 0.00209 -0.00491 0.00032
Br14 0.00184 -0.00070 -0.00065
Br15 0.00018 -0.00020 -0.00008
Br16 -0.00009 -0.00008 -0.00003
Br17 -0.00021 0.00028 0.00011
Br18 0.00270 -0.00062 -0.00039
Br19 -0.00079 0.00003 0.00071
Br20 -0.00042 0.00000 -0.00031
Br21 0.00015 -0.00026 -0.00017
Br22 -0.00065 -0.00070 -0.00022
Br23 0.00034 0.00024 0.00047
Br24 -0.00012 0.00002 0.00033
Br25 0.00042 -0.00109 -0.00019
Br26 -0.00023 -0.00043 0.00028
Br27 -0.00031 -0.00009 -0.00020
Br28 0.00003 0.00012 -0.00042
Br29 0.00736 -0.00594 -0.00227
Br30 0.00014 -0.00036 -0.00075
Br31 -0.00033 0.00001 -0.00024
Br32 -0.00036 -0.00012 0.00007
Ag1 -0.00008 -0.00015 0.00020
Ag2 0.00721 -0.00324 0.00652
Ag3 -0.00017 0.00025 0.00039
Ag4 0.00004 0.00155 0.00004

Br9 moved by 0.00050 0.00502 0.01413; energy -152895.006327
O1 0.00046 -0.00106 0.00114
O2 0.00318 0.00952 0.00149
O3 -0.00022 -0.00049 0.00109
O4 -0.00017 0.00020 -0.00125
Al1 -0.02320 0.08008 0.05906
Al2 -0.00194 -0.00199 0.00202
Al3 0.00061 0.00005 -0.00068
Al4 0.00060 -0.00072 0.00045
Cr1 -0.00299 -0.00326 -0.00077
Cr2 0.00082 -0.00051 -0.00019
Cr3 -0.00023 0.00058 0.00102
Cr4 -0.00008 0.00028 -0.00162
Ga1 0.00037 -0.00064 0.00189
Ga2 0.00080 0.00020 -0.00124
Ga3 0.00059 -0.00001 -0.00074
Ga4 -0.00141 0.00056 -0.00037
Br1 -0.00038 0.00026 0.00113
Br2 0.00013 0.00066 -0.00040
Br3 0.00088 0.00217 0.00025
Br4 -0.00009 -0.00030 0.00002
Br5 0.00071 -0.00211 0.00221
Br6 -0.00076 -0.00082 0.00035
Br7 0.00054 0.00020 0.00081
Br8 -0.00215 0.00310 0.00498
Br9 0.01638 -0.09274 -0.08727
Br10 -0.00037 0.00657 0.01088
Br11 -0.00018 0.00022 0.00029
Br12 0.00051 0.00028 0.00030
Br13 -0.00044 0.00201 -0.00034
Br14 0.00154 -0.00081 0.00152
Br15 -0.00006 -0.00008 0.00006
Br16 -0.00002 -0.00015 0.00018
Br17 -0.00003 0.00032 0.00015
Br18 -0.00165 0.00022 0.00020
Br19 -0.00012 0.00007 -0.00021
Br20 0.00030 -0.00006 0.00033
Br21 -0.00030 -0.00014 0.00037
Br22 0.00090 0.00096 -0.00028
Br23 0.00005 0.00033 0.00000
Br24 0.00018 -0.00014 0.00002
Br25 -0.00077 0.00074 0.00013
Br26 -0.00023 0.00022 -0.00023
Br27 -0.00054 0.00009 -0.00020
Br28 0.00011 0.00010 -0.00004
Br29 -0.00239 0.00284 -0.00095
Br30 -0.00014 0.00038 -0.00033
Br31 -0.00009 -0.00017 0.00034
Br32 -0.00045 -0.00006 0.00005
Ag1 0.00002 -0.00013 -0.00063
Ag2 0.01172 -0.00624 0.00447
Ag3 -0.00016 0.00024 0.00025
Ag4 0.00015 -0.00083 0.00028

Br9 moved by -0.00050 -0.00502 -0.01413; energy -152895.006304
O1 0.00051 0.00000 -0.00008
O2 -0.00182 -0.00882 -0.00085
O3 0.00002 -0.00027 -0.00120
O4 0.00020 -0.00052 0.00072
Al1 0.02363 -0.08564 -0.06223
Al2 0.00166 0.00128 -0.00370
Al3 0.00098 0.00029 0.00119
Al4 -0.00209 0.00187 -0.00071
Cr1 0.00214 0.00238 0.00215
Cr2 0.00038 -0.00069 0.00007
Cr3 -0.00040 0.00036 -0.00042
Cr4 0.00079 0.00001 0.00054
Ga1 0.00096 0.00070 -0.00225
Ga2 -0.00114 0.00039 0.00138
Ga3 0.00026 -0.00024 -0.00019
Ga4 0.00096 -0.00075 0.00048
Br1 -0.00017 -0.00028 -0.00079
Br2 0.00024 -0.00018 0.00070
Br3 -0.00173 -0.00186 -0.00024
Br4 0.00006 -0.00035 0.00013
Br5 -0.00064 0.00183 -0.00185
Br6 0.00136 0.00035 -0.00008
Br7 -0.00057 -0.00004 -0.00050
Br8 0.00247 -0.00346 -0.00476
Br9 -0.01874 0.09732 0.08959
Br10 0.00084 -0.00641 -0.01144
Br11 -0.00018 0.00021 -0.00013
Br12 0.00057 0.00022 0.00025
Br13 0.00106 -0.00243 0.00030
Br14 -0.00067 0.00080 -0.00146
Br15 0.00020 -0.00007 -0.00024
Br16 -0.00001 -0.00017 0.00000
Br17 -0.00041 0.00037 -0.00049
Br18 0.00191 -0.00014 -0.00042
Br19 -0.00065 0.00045 0.00076
Br20 -0.00043 -0.00002 -0.00040
Br21 0.00004 -0.00019 -0.00023
Br22 -0.00062 -0.00069 0.00038
Br23 0.00006 0.00037 0.00026
Br24 -0.00027 0.00013 0.00021
Br25 0.00007 -0.00059 0.00002
Br26 -0.00007 -0.00006 0.00035
Br27 -0.00040 0.00003 -0.00043
Br28 0.00013 -0.00009 -0.00051
Br29 0.00262 -0.00230 0.00100
Br30 0.00039 -0.00050 -0.00034
Br31 -0.00038 -0.00012 -0.00032
Br32 -0.00039 0.00005 -0.00003
Ag1 -0.00003 -0.00015 0.00033
Ag2 -0.01196 0.00678 -0.00517
Ag3 -0.00065 0.00014 0.00089
Ag4 -0.00011 0.00067 -0.00027

Br10 moved by 0.01500 0.00003 0.00003; energy -152895.006821
O1 0.00059 -0.00029 0.00036
O2 -0.00005 0.00540 -0.00673
O3 -0.00020 -0.00063 0.00048
O4 0.00040 0.00043 -0.00017
Al1 0.00804 0.00114 -0.00178
Al2 0.00003 0.00063 0.00185
Al3 0.00076 0.00004 -0.00028
Al4 -0.00117 0.00001 -0.00010
Cr1 0.01991 0.01528 -0.00443
Cr2 0.00035 -0.00115 -0.00007
Cr3 -0.00066 -0.00038 0.00084
Cr4 0.00049 0.00126 -0.00217
Ga1 0.00066 -0.00041 -0.00073
Ga2 0.00011 0.00069 0.00011
Ga3 0.00047 -0.00007 0.00029
Ga4 -0.00014 -0.00023 -0.00015
Br1 -0.00005 -0.00050 0.00047
Br2 -0.00020 0.00040 -0.00031
Br3 -0.00051 0.00022 0.00010
Br4 -0.00002 -0.00031 0.00010
Br5 -0.00002 -0.00011 0.00022
Br6 0.00179 0.00170 0.00091
Br7 0.00139 0.00136 0.00198
Br8 0.00014 -0.00027 0.00007
Br9 -0.00211 -0.00021 -0.00027
Br10 -0.04711 -0.02713 0.00837
Br11 0.00431 0.00065 -0.00235
Br12 0.00060 0.00014 0.00017
Br13 0.00040 0.00016 -0.00008
Br14 0.00043 0.00008 0.00001
Br15 0.00015 0.00012 -0.00045
Br16 0.00001 -0.00010 0.00023
Br17 -0.00008 0.00051 -0.00013
Br18 0.00015 0.00011 -0.00003
Br19 0.00000 -0.00010 -0.00026
Br20 0.01019 0.00381 -0.00055
Br21 -0.00022 -0.00019 0.00009
Br22 0.00121 0.00296 -0.00215
Br23 0.00003 0.00037 0.00008
Br24 -0.00012 -0.00005 0.00030
Br25 -0.00017 0.00015 -0.00005
Br26 0.00009 0.00046 0.00000
Br27 -0.00063 0.00020 -0.00029
Br28 0.00009 0.00011 -0.00015
Br29 0.00315 -0.00315 0.00668
Br30 -0.00161 -0.00411 -0.00023
Br31 -0.00049 -0.00024 0.00038
Br32 -0.00050 0.00005 -0.00009
Ag1 0.00000 -0.00004 -0.00027
Ag2 0.00007 0.00005 -0.00045
Ag3 -0.00036 0.00012 0.00048
Ag4 0.00037 0.00106 0.00012

Br10 moved by -0.01500 -0.00003 -0.00003; energy -152895.006812
O1 0.00038 -0.00074 0.00068
O2 0.00152 -0.00456 0.00732
O3 0.00001 -0.00012 -0.00060
O4 -0.00037 -0.00073 -0.00035
Al1 -0.00927 -0.00195 0.00015
Al2 -0.00033 -0.00136 -0.00351
Al3 0.00083 0.00028 0.00079
Al4 -0.00030 0.00113 -0.00016
Cr1 -0.02135 -0.01719 0.00593
Cr2 0.00085 -0.00006 -0.00004
Cr3 0.00002 0.00129 -0.00023
Cr4 0.00020 -0.00098 0.00109
Ga1 0.00069 0.00043 0.00033
Ga2 -0.00049 -0.00010 0.00003
Ga3 0.00038 -0.00019 -0.00119
Ga4 -0.00029 0.00002 0.00026
Br1 -0.00051 0.00048 -0.00017
Br2 0.00057 0.00008 0.00061
Br3 -0.00039 0.00006 -0.00008
Br4 -0.00002 -0.00034 0.00005
Br5 0.00009 -0.00013 0.00010
Br6 -0.00116 -0.00210 -0.00061
Br7 -0.00144 -0.00122 -0.00169
Br8 0.00027 -0.00025 -0.00005
Br9 0.00139 0.00018 0.00068
Br10 0.04822 0.02842 -0.00821
Br11 -0.00450 -0.00020 0.00240
Br12 0.00049 0.00036 0.00038
Br13 0.00020 -0.00055 0.00004
Br14 0.00041 -0.00007 0.00006
Br15 -0.00001 -0.00028 0.00026
Br16 -0.00003 -0.00022 -0.00006
Br17 -0.00036 0.00017 -0.00021
Br18 0.00008 -0.00001 -0.00018
Br19 -0.00077 0.00062 0.00081
Br20 -0.01071 -0.00402 0.00053
Br21 -0.00003 -0.00014 0.00005
Br22 -0.00092 -0.00272 0.00229
Br23 0.00007 0.00034 0.00018
Br24 0.00002 0.00004 -0.00007
Br25 -0.00053 0.00001 0.00019
Br26 -0.00038 -0.00030 0.00011
Br27 -0.00032 -0.00007 -0.00033
Br28 0.00016 -0.00010 -0.00041
Br29 -0.00289 0.00363 -0.00658
Br30 0.00187 0.00403 -0.00044
Br31 0.00002 -0.00005 -0.00036
Br32 -0.00035 -0.00005 0.00011
Ag1 -0.00001 -0.00024 -0.00002
Ag2 -0.00025 0.00039 -0.00047
Ag3 -0.00045 0.00026 0.00066
Ag4 -0.00033 -0.00121 -0.00010

Br10 moved by 0.00152 0.01492 0.00000; energy -152895.006587
O1 0.00074 -0.00014 0.00020
O2 0.00637 0.00631 -0.01171
O3 -0.00004 -0.00079 0.00036
O4 0.00073 0.00108 -0.00014
Al1 0.00026 0.01545 -0.02441
Al2 0.00016 0.00041 0.00293
Al3 0.00041 0.00063 -0.00012
Al4 -0.00115 -0.00097 -0.00036
Cr1 0.01569 0.03446 -0.01000
Cr2 0.00047 -0.00135 -0.00024
Cr3 -0.00041 -0.00123 0.00109
Cr4 -0.00054 0.00176 -0.00172
Ga1 0.00036 -0.00074 -0.00109
Ga2 0.00026 0.00054 0.00008
Ga3 0.00059 -0.00028 0.00010
Ga4 -0.00058 -0.00008 0.00020
Br1 -0.00042 -0.00028 0.00004
Br2 -0.00026 0.00055 -0.00053
Br3 -0.00049 0.00036 0.00015
Br4 -0.00029 -0.00006 0.00019
Br5 0.00013 -0.00017 0.00016
Br6 0.00214 0.00214 0.00100
Br7 0.00205 0.00122 0.00294
Br8 -0.00004 -0.00019 0.00013
Br9 -0.00158 0.00088 0.00675
Br10 -0.03123 -0.07523 0.04091
Br11 0.00174 -0.00091 -0.00048
Br12 0.00049 0.00036 0.00023
Br13 0.00031 0.00050 -0.00011
Br14 0.00023 0.00012 0.00006
Br15 0.00026 0.00302 -0.00173
Br16 0.00022 -0.00030 0.00011
Br17 0.00001 0.00054 -0.00023
Br18 0.00017 0.00010 0.00006
Br19 0.00016 -0.00020 -0.00053
Br20 0.00237 -0.00093 0.00018
Br21 -0.00026 -0.00010 -0.00005
Br22 0.00333 0.00362 -0.00304
Br23 -0.00012 0.00042 0.00006
Br24 0.00002 -0.00007 0.00005
Br25 -0.00021 0.00058 0.00002
Br26 0.00024 0.00077 0.00001
Br27 -0.00068 0.00023 -0.00023
Br28 0.00021 -0.00013 -0.00022
Br29 -0.00067 -0.00136 -0.00117
Br30 -0.00093 0.01040 -0.00069
Br31 -0.00036 -0.00045 0.00020
Br32 -0.00055 0.00013 -0.00008
Ag1 0.00003 -0.00021 0.00019
Ag2 0.00066 -0.00057 -0.00053
Ag3 -0.00041 0.00016 0.00046
Ag4 0.00042 -0.00001 0.00056

Br10 moved by -0.00152 -0.01492 0.00000; energy -152895.006568
O1 0.00024 -0.00089 0.00083
O2 -0.00503 -0.00548 0.01244
O3 -0.00015 0.00003 -0.00047
O4 -0.00070 -0.00138 -0.00038
Al1 -0.00148 -0.01605 0.02322
Al2 -0.00048 -0.00115 -0.00461
Al3 0.00119 -0.00030 0.00063
Al4 -0.00032 0.00210 0.00008
Cr1 -0.01848 -0.03805 0.01189
Cr2 0.00073 0.00014 0.00013
Cr3 -0.00021 0.00213 -0.00047
Cr4 0.00124 -0.00144 0.00065
Ga1 0.00100 0.00077 0.00068
Ga2 -0.00063 0.00006 0.00007
Ga3 0.00027 0.00003 -0.00101
Ga4 0.00015 -0.00013 -0.00007
Br1 -0.00013 0.00024 0.00028
Br2 0.00064 -0.00006 0.00082
Br3 -0.00040 -0.00007 -0.00013
Br4 0.00025 -0.00059 -0.00005
Br5 -0.00006 -0.00006 0.00016
Br6 -0.00149 -0.00254 -0.00068
Br7 -0.00209 -0.00107 -0.00264
Br8 0.00046 -0.00033 -0.00011
Br9 0.00086 -0.00093 -0.00628
Br10 0.03360 0.07807 -0.04168
Br11 -0.00211 0.00130 0.00065
Br12 0.00060 0.00014 0.00032
Br13 0.00029 -0.00089 0.00007
Br14 0.00061 -0.00010 0.00001
Br15 -0.00012 -0.00304 0.00147
Br16 -0.00024 -0.00002 0.00007
Br17 -0.00045 0.00015 -0.00012
Br18 0.00006 -0.00001 -0.00027
Br19 -0.00093 0.00072 0.00109
Br20 -0.00244 0.00091 -0.00026
Br21 0.00000 -0.00023 0.00019
Br22 -0.00310 -0.00341 0.00321
Br23 0.00021 0.00028 0.00019
Br24 -0.00012 0.00006 0.00017
Br25 -0.00049 -0.00042 0.00013
Br26 -0.00053 -0.00061 0.00011
Br27 -0.00027 -0.00010 -0.00039
Br28 0.00004 0.00013 -0.00033
Br29 0.00089 0.00190 0.00114
Br30 0.00121 -0.01086 0.00003
Br31 -0.00011 0.00016 -0.00018
Br32 -0.00030 -0.00013 0.00011
Ag1 -0.00003 -0.00006 -0.00048
Ag2 -0.00084 0.00101 -0.00039
Ag3 -0.00039 0.00022 0.00068
Ag4 -0.00037 -0.00017 -0.00054

Br10 moved by 0.00050 0.00502 0.01413; energy -152895.006399
O1 0.00029 -0.00083 0.00124
O2 -0.00932 -0.01621 0.00709
O3 0.00006 -0.00033 0.00100
O4 0.00008 0.00015 -0.00078
Al1 0.00310 -0.01235 0.07552
Al2 0.00201 0.00279 0.00039
Al3 0.00046 -0.00015 -0.00074
Al4 -0.00065 0.00017 0.00040
Cr1 0.00058 0.00194 0.01559
Cr2 0.00110 -0.00039 -0.00028
Cr3 -0.00041 -0.00001 0.00079
Cr4 -0.00103 0.00026 -0.00118
Ga1 0.00059 -0.00045 0.00060
Ga2 0.00051 -0.00028 -0.00166
Ga3 0.00045 0.00003 -0.00112
Ga4 -0.00038 0.00012 -0.00110
Br1 0.00008 0.00037 0.00147
Br2 0.00009 -0.00033 0.00010
Br3 -0.00031 0.00032 -0.00009
Br4 -0.00014 -0.00021 0.00005
Br5 0.00015 -0.00030 0.00052
Br6 0.00154 0.00108 0.00030
Br7 0.00382 0.00386 0.00267
Br8 -0.00049 0.00013 0.00054
Br9 -0.00233 0.00485 0.01218
Br10 -0.00285 0.01351 -0.11526
Br11 -0.00202 -0.00025 0.00098
Br12 0.00053 0.00030 0.00036
Br13 0.00018 0.00025 -0.00018
Br14 0.00033 0.00008 -0.00003
Br15 -0.00013 -0.00051 0.00012
Br16 0.00017 -0.00016 0.00016
Br17 -0.00018 0.00026 0.00021
Br18 -0.00019 0.00029 -0.00024
Br19 -0.00044 -0.00023 0.00005
Br20 0.00055 -0.00066 -0.00094
Br21 -0.00010 -0.00015 0.00044
Br22 0.00102 0.00115 -0.00342
Br23 -0.00006 0.00042 0.00003
Br24 -0.00012 -0.00003 0.00046
Br25 -0.00019 0.00003 -0.00015
Br26 -0.00006 0.00029 -0.00016
Br27 -0.00056 0.00010 -0.00024
Br28 0.00010 0.00018 -0.00003
Br29 0.00409 -0.00355 0.00526
Br30 -0.00104 0.00421 -0.00220
Br31 0.00004 -0.00013 0.00032
Br32 -0.00037 -0.00008 0.00012
Ag1 0.00001 -0.00011 -0.00058
Ag2 0.00132 -0.00091 0.00023
Ag3 -0.00027 0.00018 0.00017
Ag4 0.00040 0.00130 0.00101

Br10 moved by -0.00050 -0.00502 -0.01413; energy -152895.006422
O1 0.00068 -0.00021 -0.00020
O2 0.01070 0.01693 -0.00644
O3 -0.00025 -0.00043 -0.00111
O4 -0.00006 -0.00046 0.00026
Al1 -0.00402 0.00986 -0.07163
Al2 -0.00230 -0.00349 -0.00202
Al3 0.00113 0.00048 0.00124
Al4 -0.00082 0.00096 -0.00067
Cr1 -0.00144 -0.00288 -0.01434
Cr2 0.00010 -0.00082 0.00017
Cr3 -0.00022 0.00092 -0.00018
Cr4 0.00174 0.00003 0.00009
Ga1 0.00076 0.00048 -0.00099
Ga2 -0.00087 0.00089 0.00180
Ga3 0.00040 -0.00029 0.00020
Ga4 -0.00005 -0.00033 0.00121
Br1 -0.00065 -0.00039 -0.00118
Br2 0.00028 0.00081 0.00019
Br3 -0.00058 -0.00004 0.00010
Br4 0.00010 -0.00044 0.00009
Br5 -0.00009 0.00007 -0.00020
Br6 -0.00091 -0.00151 -0.00002
Br7 -0.00396 -0.00383 -0.00242
Br8 0.00090 -0.00065 -0.00052
Br9 0.00156 -0.00475 -0.01143
Br10 0.00296 -0.01158 0.10979
Br11 0.00168 0.00068 -0.00081
Br12 0.00056 0.00021 0.00019
Br13 0.00043 -0.00064 0.00015
Br14 0.00052 -0.00007 0.00010
Br15 0.00028 0.00035 -0.00030
Br16 -0.00020 -0.00016 0.00002
Br17 -0.00026 0.00043 -0.00055
Br18 0.00041 -0.00020 0.00003
Br19 -0.00033 0.00074 0.00050
Br20 -0.00061 0.00062 0.00087
Br21 -0.00017 -0.00018 -0.00031
Br22 -0.00072 -0.00085 0.00352
Br23 0.00016 0.00029 0.00023
Br24 0.00003 0.00002 -0.00023
Br25 -0.00051 0.00013 0.00030
Br26 -0.00023 -0.00012 0.00027
Br27 -0.00039 0.00003 -0.00039
Br28 0.00015 -0.00017 -0.00052
Br29 -0.00381 0.00402 -0.00520
Br30 0.00128 -0.00431 0.00156
Br31 -0.00052 -0.00016 -0.00029
Br32 -0.00047 0.00007 -0.00010
Ag1 -0.00001 -0.00016 0.00029
Ag2 -0.00149 0.00135 -0.00113
Ag3 -0.00053 0.00021 0.00097
Ag4 -0.00035 -0.00146 -0.00099

Br11 moved by 0.01500 0.00003 0.00003; energy -152895.006555
O1 0.00039 -0.00116 0.00053
O2 0.00135 0.00095 0.00139
O3 -0.00044 -0.00274 -0.00433
O4 -0.00048 -0.00065 -0.00041
Al1 -0.00070 -0.00135 -0.00024
Al2 -0.00025 -0.00007 -0.00164
Al3 0.00445 -0.00029 0.00197
Al4 -0.00054 0.00101 -0.00009
Cr1 -0.00195 -0.00152 -0.00152
Cr2 -0.00036 0.00036 0.00007
Cr3 0.00030 0.00103 0.00104
Cr4 0.05341 -0.03083 -0.00700
Ga1 0.00142 0.00035 0.00040
Ga2 0.00073 -0.00018 0.00286
Ga3 -0.00054 0.00106 -0.00003
Ga4 -0.00018 0.00029 -0.00005
Br1 0.00907 0.00031 -0.00437
Br2 0.00027 0.00010 0.00043
Br3 -0.00042 -0.00006 -0.00022
Br4 0.00002 -0.00040 -0.00002
Br5 0.00012 -0.00017 0.00017
Br6 -0.00027 -0.00085 -0.00079
Br7 0.00344 -0.00277 0.00080
Br8 0.00035 -0.00033 -0.00052
Br9 -0.00039 0.00011 0.00020
Br10 0.00454 0.00162 -0.00272
Br11 -0.08308 0.04225 -0.00387
Br12 0.00244 -0.00114 0.00204
Br13 0.00027 -0.00027 -0.00001
Br14 0.00075 0.00045 0.00032
Br15 0.00011 -0.00031 -0.00017
Br16 -0.00026 0.00403 0.00214
Br17 -0.00026 0.00006 -0.00017
Br18 -0.00018 0.00015 -0.00024
Br19 -0.00044 0.00027 0.00048
Br20 0.00569 -0.00311 0.00396
Br21 0.00000 0.00043 -0.00016
Br22 0.00021 0.00022 0.00028
Br23 0.00004 -0.00085 -0.00049
Br24 -0.00004 -0.00009 0.00015
Br25 -0.00031 -0.00010 0.00006
Br26 -0.00030 -0.00012 0.00006
Br27 -0.00009 -0.00051 -0.00032
Br28 -0.00026 0.00001 -0.00056
Br29 0.00019 0.00046 0.00012
Br30 0.00061 -0.00043 0.00029
Br31 -0.00205 -0.00104 -0.00085
Br32 -0.00011 -0.00020 -0.00002
Ag1 0.00408 -0.00457 0.01115
Ag2 -0.00002 0.00019 -0.00049
Ag3 -0.00033 0.00043 0.00072
Ag4 -0.00004 -0.00007 -0.00037

Br11 moved by -0.01500 -0.00003 -0.00003; energy -152895.006576
O1 0.00058 0.00012 0.00052
O2 0.00002 -0.00018 -0.00075
O3 0.00018 0.00201 0.00415
O4 0.00050 0.00034 -0.00011
Al1 -0.00054 0.00042 -0.00092
Al2 -0.00004 -0.00062 -0.00005
Al3 -0.00283 0.00060 -0.00145
Al4 -0.00093 0.00013 -0.00017
Cr1 0.00106 0.00064 0.00290
Cr2 0.00154 -0.00156 -0.00018
Cr3 -0.00093 -0.00011 -0.00042
Cr4 -0.04981 0.02880 0.00557
Ga1 -0.00007 -0.00033 -0.00079
Ga2 -0.00106 0.00074 -0.00270
Ga3 0.00138 -0.00132 -0.00089
Ga4 -0.00025 -0.00049 0.00016
Br1 -0.00928 -0.00029 0.00453
Br2 0.00011 0.00037 -0.00013
Br3 -0.00047 0.00034 0.00024
Br4 -0.00006 -0.00025 0.00017
Br5 -0.00005 -0.00007 0.00015
Br6 0.00086 0.00037 0.00105
Br7 -0.00334 0.00281 -0.00048
Br8 0.00005 -0.00018 0.00053
Br9 -0.00033 -0.00012 0.00027
Br10 -0.00427 -0.00134 0.00258
Br11 0.07947 -0.03938 0.00462
Br12 -0.00140 0.00167 -0.00152
Br13 0.00034 -0.00013 -0.00003
Br14 0.00011 -0.00043 -0.00024
Br15 0.00002 0.00017 -0.00002
Br16 0.00024 -0.00434 -0.00197
Br17 -0.00018 0.00062 -0.00017
Br18 0.00040 -0.00006 0.00004
Br19 -0.00033 0.00025 0.00008
Br20 -0.00568 0.00296 -0.00390
Br21 -0.00032 -0.00075 0.00035
Br22 0.00008 0.00004 -0.00017
Br23 0.00008 0.00151 0.00074
Br24 -0.00005 0.00008 0.00008
Br25 -0.00039 0.00025 0.00009
Br26 0.00000 0.00028 0.00005
Br27 -0.00085 0.00063 -0.00031
Br28 0.00051 -0.00001 0.00001
Br29 0.00006 0.00006 -0.00010
Br30 -0.00035 0.00031 -0.00096
Br31 0.00149 0.00080 0.00086
Br32 -0.00074 0.00019 0.00004
Ag1 -0.00396 0.00432 -0.01172
Ag2 -0.00015 0.00024 -0.00042
Ag3 -0.00048 -0.00004 0.00042
Ag4 0.00008 -0.00008 0.00039

Br11 moved by 0.00152 0.01492 0.00000; energy -152895.006832
O1 0.00062 0.00001 0.00035
O2 0.00029 -0.00001 -0.00020
O3 -0.00391 0.00096 0.00400
O4 0.00030 0.00015 -0.00019
Al1 -0.00051 0.00003 -0.00099
Al2 -0.00002 -0.00048 -0.00043
Al3 0.00052 -0.00033 -0.00156
Al4 -0.00076 0.00021 0.00004
Cr1 0.00019 0.00044 0.00231
Cr2 0.00170 -0.00118 -0.00004
Cr3 -0.00048 0.00015 -0.00024
Cr4 -0.02313 0.02887 0.00446
Ga1 0.00013 -0.00001 -0.00065
Ga2 -0.00028 0.00248 -0.00128
Ga3 0.00098 -0.00110 -0.00070
Ga4 -0.00023 -0.00069 0.00022
Br1 0.00350 -0.00178 -0.00060
Br2 0.00012 0.00033 -0.00002
Br3 -0.00052 0.00027 0.00026
Br4 -0.00007 -0.00029 0.00017
Br5 -0.00004 0.00003 0.00011
Br6 0.00025 0.00113 0.00252
Br7 -0.00280 0.00016 -0.00040
Br8 0.00018 -0.00054 0.00017
Br9 -0.00035 -0.00009 0.00027
Br10 0.00110 -0.00083 -0.00050
Br11 0.03160 -0.04918 -0.00691
Br12 -0.00085 0.00087 -0.00067
Br13 0.00032 -0.00009 -0.00003
Br14 0.00089 0.00051 0.00053
Br15 0.00013 0.00008 -0.00005
Br16 0.00107 0.00192 0.00186
Br17 -0.00013 0.00070 -0.00028
Br18 0.00026 -0.00008 0.00003
Br19 -0.00039 0.00028 0.00020
Br20 -0.00190 0.00018 -0.00156
Br21 0.00105 -0.00087 -0.00097
Br22 0.00009 -0.00003 -0.00005
Br23 -0.00085 0.00635 0.00050
Br24 -0.00007 0.00011 0.00012
Br25 -0.00040 0.00022 0.00005
Br26 -0.00004 0.00022 0.00001
Br27 -0.00098 0.00049 -0.00031
Br28 0.00007 0.00031 0.00005
Br29 0.00012 0.00011 0.00009
Br30 -0.00019 -0.00011 -0.00067
Br31 -0.00429 0.01032 0.00069
Br32 -0.00065 0.00020 0.00004
Ag1 -0.00129 -0.00045 0.00005
Ag2 -0.00011 0.00031 -0.00060
Ag3 -0.00031 -0.00014 0.00055
Ag4 0.00007 -0.00011 0.00028

Br11 moved by -0.00152 -0.01492 0.00000; energy -152895.006824
O1 0.00035 -0.00105 0.00068
O2 0.00107 0.00078 0.00082
O3 0.00375 -0.00170 -0.00420
O4 -0.00027 -0.00046 -0.00033
Al1 -0.00072 -0.00096 -0.00015
Al2 -0.00027 -0.00021 -0.00124
Al3 0.00110 0.00063 0.00206
Al4 -0.00071 0.00092 -0.00031
Cr1 -0.00107 -0.00134 -0.00091
Cr2 -0.00049 -0.00001 -0.00007
Cr3 -0.00014 0.00078 0.00085
Cr4 0.02485 -0.02906 -0.00560
Ga1 0.00121 0.00004 0.00026
Ga2 -0.00008 -0.00190 0.00142
Ga3 -0.00013 0.00085 -0.00021
Ga4 -0.00019 0.00049 -0.00010
Br1 -0.00406 0.00178 0.00091
Br2 0.00025 0.00014 0.00032
Br3 -0.00038 0.00001 -0.00024
Br4 0.00003 -0.00036 -0.00003
Br5 0.00011 -0.00027 0.00021
Br6 0.00033 -0.00158 -0.00219
Br7 0.00283 -0.00002 0.00072
Br8 0.00023 0.00003 -0.00015
Br9 -0.00037 0.00008 0.00020
Br10 -0.00064 0.00116 0.00023
Br11 -0.03328 0.05023 0.00695
Br12 0.00191 -0.00035 0.00122
Br13 0.00029 -0.00030 0.00000
Br14 -0.00002 -0.00048 -0.00044
Br15 0.00001 -0.00022 -0.00014
Br16 -0.00111 -0.00220 -0.00170
Br17 -0.00031 -0.00002 -0.00007
Br18 -0.00004 0.00018 -0.00024
Br19 -0.00038 0.00024 0.00036
Br20 0.00178 -0.00023 0.00149
Br21 -0.00132 0.00054 0.00113
Br22 0.00020 0.00031 0.00015
Br23 0.00093 -0.00541 -0.00026
Br24 -0.00002 -0.00012 0.00011
Br25 -0.00030 -0.00006 0.00010
Br26 -0.00026 -0.00006 0.00011
Br27 0.00003 -0.00036 -0.00032
Br28 0.00017 -0.00029 -0.00060
Br29 0.00013 0.00040 -0.00007
Br30 0.00044 0.00000 0.00000
Br31 0.00396 -0.01104 -0.00067
Br32 -0.00019 -0.00020 -0.00002
Ag1 0.00138 0.00010 -0.00009
Ag2 -0.00006 0.00012 -0.00031
Ag3 -0.00050 0.00053 0.00060
Ag4 -0.00003 -0.00005 -0.00026

Br11 moved by 0.00050 0.00502 0.01413; energy -152895.006587
O1 0.00049 -0.00043 0.00025
O2 0.00084 0.00000 0.00076
O3 -0.00833 0.00597 0.00286
O4 0.00038 0.00024 -0.00001
Al1 -0.00067 -0.00058 -0.00141
Al2 -0.00002 -0.00015 -0.00140
Al3 0.00169 -0.00181 0.00122
Al4 -0.00079 0.00040 -0.00054
Cr1 -0.00142 0.00153 0.00234
Cr2 0.00098 -0.00084 0.00017
Cr3 -0.00023 -0.00022 0.00035
Cr4 -0.01432 0.01564 0.01781
Ga1 -0.00029 -0.00033 -0.00155
Ga2 0.00174 0.00089 -0.00005
Ga3 0.00039 -0.00018 -0.00044
Ga4 -0.00022 -0.00040 0.00029
Br1 -0.00274 -0.00040 -0.00024
Br2 0.00019 0.00018 0.00026
Br3 -0.00059 0.00047 0.00058
Br4 -0.00012 -0.00028 -0.00003
Br5 0.00001 0.00001 0.00011
Br6 0.00021 0.00285 0.00480
Br7 -0.00098 -0.00006 -0.00206
Br8 -0.00011 -0.00026 0.00008
Br9 -0.00040 0.00014 0.00040
Br10 -0.00174 -0.00049 0.00084
Br11 0.00730 -0.02291 -0.07498
Br12 -0.00046 0.00130 0.00114
Br13 0.00032 -0.00012 0.00015
Br14 0.00084 0.00062 0.00069
Br15 0.00004 0.00000 -0.00018
Br16 0.00157 0.00624 0.00357
Br17 -0.00015 0.00052 -0.00029
Br18 0.00026 -0.00001 0.00022
Br19 -0.00047 0.00030 0.00040
Br20 0.00618 -0.00405 0.00120
Br21 -0.00233 -0.00049 0.00405
Br22 -0.00004 -0.00014 0.00026
Br23 -0.00032 0.00184 -0.00029
Br24 -0.00002 0.00004 0.00009
Br25 -0.00030 0.00001 0.00022
Br26 -0.00010 0.00019 0.00008
Br27 -0.00065 0.00021 -0.00037
Br28 -0.00015 0.00051 -0.00029
Br29 0.00016 0.00026 0.00001
Br30 0.00061 -0.00046 -0.00058
Br31 -0.00149 0.00307 -0.00146
Br32 -0.00057 0.00015 0.00001
Ag1 0.01619 -0.00923 0.04114
Ag2 -0.00007 0.00017 -0.00079
Ag3 -0.00027 0.00001 0.00069
Ag4 -0.00004 0.00008 -0.00010

Br11 moved by -0.00050 -0.00502 -0.01413; energy -152895.006572
O1 0.00047 -0.00063 0.00078
O2 0.00052 0.00076 -0.00012
O3 0.00832 -0.00689 -0.00317
O4 -0.00035 -0.00055 -0.00051
Al1 -0.00055 -0.00035 0.00025
Al2 -0.00026 -0.00053 -0.00029
Al3 -0.00006 0.00209 -0.00072
Al4 -0.00069 0.00074 0.00028
Cr1 0.00053 -0.00239 -0.00092
Cr2 0.00024 -0.00036 -0.00027
Cr3 -0.00039 0.00113 0.00026
Cr4 0.01510 -0.01533 -0.01873
Ga1 0.00163 0.00035 0.00113
Ga2 -0.00209 -0.00034 0.00019
Ga3 0.00045 -0.00002 -0.00042
Ga4 -0.00020 0.00021 -0.00018
Br1 0.00217 0.00041 0.00057
Br2 0.00018 0.00029 0.00004
Br3 -0.00032 -0.00017 -0.00054
Br4 0.00007 -0.00037 0.00017
Br5 0.00005 -0.00025 0.00021
Br6 0.00035 -0.00317 -0.00434
Br7 0.00097 0.00020 0.00238
Br8 0.00052 -0.00024 -0.00006
Br9 -0.00033 -0.00015 0.00007
Br10 0.00216 0.00079 -0.00109
Br11 -0.00688 0.02290 0.07767
Br12 0.00158 -0.00085 -0.00062
Br13 0.00028 -0.00027 -0.00019
Br14 0.00002 -0.00058 -0.00060
Br15 0.00009 -0.00015 -0.00003
Br16 -0.00167 -0.00669 -0.00347
Br17 -0.00029 0.00016 -0.00005
Br18 -0.00004 0.00010 -0.00042
Br19 -0.00030 0.00022 0.00016
Br20 -0.00621 0.00391 -0.00125
Br21 0.00212 0.00019 -0.00400
Br22 0.00032 0.00040 -0.00015
Br23 0.00042 -0.00113 0.00053
Br24 -0.00007 -0.00005 0.00014
Br25 -0.00040 0.00015 -0.00008
Br26 -0.00019 -0.00003 0.00003
Br27 -0.00030 -0.00008 -0.00026
Br28 0.00039 -0.00050 -0.00026
Br29 0.00008 0.00025 0.00001
Br30 -0.00034 0.00033 -0.00009
Br31 0.00101 -0.00334 0.00151
Br32 -0.00026 -0.00017 0.00001
Ag1 -0.01732 0.00960 -0.04405
Ag2 -0.00010 0.00026 -0.00013
Ag3 -0.00054 0.00038 0.00046
Ag4 0.00008 -0.00023 0.00011

Br12 moved by 0.01500 0.00003 0.00003; energy -152895.006813
O1 -0.00025 0.00294 0.00156
O2 0.00062 0.00020 0.00056
O3 -0.00001 -0.00062 0.00042
O4 0.00014 -0.00004 -0.00056
Al1 -0.00064 -0.00023 -0.00064
Al2 -0.00009 -0.00028 -0.00127
Al3 -0.00039 0.00106 0.00014
Al4 -0.00066 0.00033 0.00019
Cr1 -0.00055 -0.00031 0.00053
Cr2 0.00130 -0.00030 -0.00082
Cr3 -0.00025 0.00040 0.00031
Cr4 -0.00043 -0.00046 0.00009
Ga1 0.00039 0.00016 0.00027
Ga2 -0.00089 0.00062 -0.00235
Ga3 0.01543 -0.02546 -0.01527
Ga4 -0.00021 -0.00053 0.00046
Br1 0.00181 0.00182 -0.00082
Br2 -0.00014 -0.00005 0.00072
Br3 -0.00015 -0.00099 -0.00144
Br4 -0.00018 -0.00039 0.00000
Br5 -0.00016 -0.00018 0.00017
Br6 0.00031 -0.00032 -0.00016
Br7 0.00020 -0.00004 0.00014
Br8 0.00077 0.00075 0.00059
Br9 -0.00033 -0.00008 0.00023
Br10 0.00027 0.00009 -0.00012
Br11 0.00175 -0.00138 -0.00051
Br12 -0.04904 0.04786 0.00500
Br13 0.00024 -0.00017 -0.00018
Br14 0.00039 0.00002 -0.00001
Br15 -0.00132 -0.00114 -0.00157
Br16 0.00136 -0.00231 0.00047
Br17 -0.00028 0.00029 -0.00007
Br18 0.00018 0.00000 -0.00022
Br19 -0.00047 0.00025 0.00046
Br20 0.00008 -0.00009 0.00002
Br21 0.00530 -0.00165 -0.00114
Br22 0.00012 0.00013 0.00014
Br23 -0.00014 0.00036 0.00036
Br24 0.00033 0.00015 0.00004
Br25 -0.00045 0.00018 0.00004
Br26 -0.00019 0.00017 -0.00001
Br27 -0.00082 0.00006 -0.00056
Br28 0.00066 -0.00080 -0.00045
Br29 0.00012 0.00018 0.00004
Br30 0.00017 -0.00011 -0.00027
Br31 -0.00009 -0.00006 0.00013
Br32 0.00615 -0.00971 -0.00237
Ag1 0.01980 -0.01220 0.01736
Ag2 -0.00012 0.00024 -0.00031
Ag3 0.00013 0.00172 0.00077
Ag4 0.00020 -0.00008 -0.00010

Br12 moved by -0.01500 -0.00003 -0.00003; energy -152895.006804
O1 0.00119 -0.00404 -0.00054
O2 0.00073 0.00056 0.00006
O3 -0.00019 -0.00012 -0.00054
O4 -0.00011 -0.00027 0.00003
Al1 -0.00059 -0.00069 -0.00050
Al2 -0.00020 -0.00041 -0.00040
Al3 0.00200 -0.00075 0.00037
Al4 -0.00082 0.00081 -0.00044
Cr1 -0.00033 -0.00059 0.00088
Cr2 -0.00008 -0.00089 0.00073
Cr3 -0.00038 0.00051 0.00030
Cr4 0.00115 0.00076 -0.00114
Ga1 0.00093 -0.00012 -0.00064
Ga2 0.00052 -0.00002 0.00248
Ga3 -0.01421 0.02531 0.01442
Ga4 -0.00020 0.00034 -0.00037
Br1 -0.00242 -0.00189 0.00119
Br2 0.00052 0.00051 -0.00040
Br3 -0.00072 0.00126 0.00144
Br4 0.00014 -0.00026 0.00014
Br5 0.00023 -0.00006 0.00016
Br6 0.00028 -0.00016 0.00042
Br7 -0.00023 0.00020 0.00017
Br8 -0.00035 -0.00128 -0.00058
Br9 -0.00040 0.00007 0.00024
Br10 0.00016 0.00022 -0.00013
Br11 -0.00210 0.00179 0.00066
Br12 0.04867 -0.04646 -0.00539
Br13 0.00037 -0.00022 0.00014
Br14 0.00045 -0.00001 0.00008
Br15 0.00147 0.00097 0.00136
Br16 -0.00138 0.00198 -0.00029
Br17 -0.00017 0.00039 -0.00028
Br18 0.00004 0.00009 0.00001
Br19 -0.00030 0.00026 0.00009
Br20 -0.00020 0.00002 -0.00010
Br21 -0.00544 0.00130 0.00124
Br22 0.00017 0.00014 -0.00004
Br23 0.00024 0.00035 -0.00010
Br24 -0.00042 -0.00015 0.00019
Br25 -0.00025 -0.00002 0.00011
Br26 -0.00011 -0.00001 0.00012
Br27 -0.00012 0.00007 -0.00007
Br28 -0.00041 0.00081 -0.00010
Br29 0.00012 0.00033 -0.00002
Br30 0.00008 0.00000 -0.00040
Br31 -0.00039 -0.00023 -0.00011
Br32 -0.00713 0.00990 0.00242
Ag1 -0.01867 0.01094 -0.01676
Ag2 -0.00005 0.00020 -0.00061
Ag3 -0.00094 -0.00134 0.00037
Ag4 -0.00016 -0.00008 0.00012

Br12 moved by 0.00152 0.01492 0.00000; energy -152895.006369
O1 0.00505 0.01253 0.00840
O2 0.00073 0.00077 -0.00017
O3 -0.00028 0.00023 -0.00043
O4 -0.00022 -0.00048 0.00080
Al1 -0.00049 -0.00083 -0.00034
Al2 -0.00015 -0.00049 -0.00051
Al3 0.00275 -0.00164 0.00054
Al4 -0.00094 0.00090 -0.00082
Cr1 -0.00007 -0.00082 0.00123
Cr2 -0.00099 -0.00078 -0.00460
Cr3 -0.00076 0.00084 -0.00069
Cr4 0.00083 -0.00113 -0.00028
Ga1 0.00197 -0.00007 -0.00152
Ga2 -0.00020 -0.00065 0.00111
Ga3 -0.02707 0.08085 0.05091
Ga4 -0.00268 -0.00344 0.00270
Br1 0.00056 0.00088 -0.00076
Br2 -0.00003 0.00235 -0.00273
Br3 -0.00233 0.00202 0.00341
Br4 0.00050 -0.00036 0.00097
Br5 -0.00013 0.00055 -0.00038
Br6 0.00015 -0.00006 0.00103
Br7 -0.00046 0.00025 0.00006
Br8 0.00154 0.00242 0.00072
Br9 -0.00043 0.00014 0.00021
Br10 0.00011 0.00027 -0.00012
Br11 -0.00139 0.00081 0.00093
Br12 0.04366 -0.11333 -0.05894
Br13 0.00038 -0.00027 0.00010
Br14 0.00054 -0.00009 0.00020
Br15 -0.00054 0.00092 0.00366
Br16 -0.00178 0.00460 -0.00029
Br17 0.00065 0.00127 0.00019
Br18 -0.00017 0.00014 0.00012
Br19 -0.00029 0.00023 0.00007
Br20 -0.00033 0.00007 -0.00036
Br21 -0.00270 0.00051 0.00033
Br22 0.00015 0.00020 -0.00017
Br23 0.00042 0.00029 0.00034
Br24 0.00019 0.00022 -0.00029
Br25 -0.00028 -0.00003 0.00022
Br26 -0.00005 -0.00006 0.00031
Br27 -0.00049 0.00031 0.00004
Br28 -0.00062 0.00113 -0.00002
Br29 0.00006 0.00036 -0.00006
Br30 -0.00005 0.00009 -0.00042
Br31 -0.00014 0.00036 -0.00020
Br32 -0.00650 0.00592 0.00283
Ag1 -0.00713 0.00329 -0.00725
Ag2 -0.00002 0.00023 -0.00080
Ag3 -0.00039 -0.00129 0.00054
Ag4 -0.00016 -0.00010 0.00013

Br12 moved by -0.00152 -0.01492 0.00000; energy -152895.006377
O1 -0.00400 -0.01330 -0.00717
O2 0.00063 -0.00001 0.00080
O3 0.00009 -0.00097 0.00031
O4 0.00025 0.00017 -0.00133
Al1 -0.00073 -0.00008 -0.00080
Al2 -0.00014 -0.00020 -0.00117
Al3 -0.00117 0.00197 -0.00004
Al4 -0.00053 0.00023 0.00055
Cr1 -0.00081 -0.00008 0.00017
Cr2 0.00221 -0.00039 0.00446
Cr3 0.00013 0.00007 0.00130
Cr4 -0.00011 0.00142 -0.00078
Ga1 -0.00064 0.00011 0.00114
Ga2 -0.00017 0.00122 -0.00098
Ga3 0.02600 -0.07750 -0.04852
Ga4 0.00223 0.00324 -0.00257
Br1 -0.00111 -0.00090 0.00108
Br2 0.00040 -0.00184 0.00296
Br3 0.00148 -0.00177 -0.00346
Br4 -0.00055 -0.00029 -0.00083
Br5 0.00019 -0.00079 0.00069
Br6 0.00044 -0.00041 -0.00077
Br7 0.00043 -0.00009 0.00025
Br8 -0.00120 -0.00302 -0.00073
Br9 -0.00029 -0.00015 0.00025
Br10 0.00032 0.00004 -0.00014
Br11 0.00102 -0.00037 -0.00079
Br12 -0.04089 0.11010 0.05602
Br13 0.00023 -0.00012 -0.00014
Br14 0.00031 0.00010 -0.00013
Br15 0.00067 -0.00109 -0.00385
Br16 0.00178 -0.00501 0.00047
Br17 -0.00108 -0.00058 -0.00053
Br18 0.00040 -0.00005 -0.00033
Br19 -0.00048 0.00029 0.00049
Br20 0.00021 -0.00014 0.00029
Br21 0.00243 -0.00083 -0.00019
Br22 0.00014 0.00007 0.00027
Br23 -0.00032 0.00042 -0.00009
Br24 -0.00028 -0.00023 0.00052
Br25 -0.00042 0.00019 -0.00007
Br26 -0.00024 0.00022 -0.00019
Br27 -0.00045 -0.00018 -0.00067
Br28 0.00088 -0.00113 -0.00054
Br29 0.00018 0.00016 0.00008
Br30 0.00029 -0.00020 -0.00025
Br31 -0.00033 -0.00065 0.00023
Br32 0.00552 -0.00585 -0.00277
Ag1 0.00747 -0.00363 0.00710
Ag2 -0.00016 0.00020 -0.00011
Ag3 -0.00042 0.00168 0.00060
Ag4 0.00020 -0.00006 -0.00012

Br12 moved by 0.00050 0.00502 0.01413; energy -152895.006308
O1 0.00299 0.00799 0.00229
O2 0.00071 -0.00010 0.00082
O3 -0.00028 0.00002 -0.00106
O4 -0.00001 -0.00023 0.00075
Al1 -0.00048 -0.00032 -0.00081
Al2 -0.00125 0.00027 -0.00122
Al3 0.00223 -0.00119 0.00086
Al4 -0.00095 0.00041 -0.00106
Cr1 -0.00020 -0.00035 0.00065
Cr2 -0.00168 -0.00283 -0.00157
Cr3 -0.00077 0.00057 -0.00058
Cr4 0.00042 0.00015 0.00033
Ga1 0.00123 0.00010 -0.00133
Ga2 -0.00046 -0.00047 0.00205
Ga3 -0.02757 0.08277 0.06046
Ga4 -0.00196 -0.00158 0.00285
Br1 -0.00129 -0.00047 0.00039
Br2 0.00072 -0.00176 0.00220
Br3 -0.00238 0.00344 0.00488
Br4 0.00056 -0.00018 0.00074
Br5 -0.00007 0.00031 -0.00038
Br6 0.00022 0.00000 0.00099
Br7 -0.00010 0.00010 0.00007
Br8 0.00145 0.00172 0.00024
Br9 -0.00039 0.00001 0.00026
Br10 0.00008 0.00016 -0.00002
Br11 0.00108 -0.00065 0.00158
Br12 0.02081 -0.09459 -0.09079
Br13 0.00030 -0.00018 0.00007
Br14 0.00043 0.00001 0.00022
Br15 -0.00061 0.00594 0.01096
Br16 -0.00079 0.00223 -0.00026
Br17 0.00058 0.00121 -0.00042
Br18 0.00000 0.00004 0.00020
Br19 -0.00016 0.00013 0.00016
Br20 -0.00007 -0.00006 -0.00019
Br21 -0.00193 0.00001 0.00039
Br22 0.00030 0.00011 0.00031
Br23 0.00043 0.00030 0.00037
Br24 0.00016 -0.00015 -0.00033
Br25 -0.00035 0.00018 0.00031
Br26 0.00001 0.00007 0.00037
Br27 -0.00071 0.00043 -0.00031
Br28 -0.00033 0.00070 -0.00020
Br29 0.00010 0.00018 0.00005
Br30 0.00005 -0.00003 -0.00022
Br31 -0.00031 0.00003 -0.00029
Br32 -0.00196 0.00270 -0.00001
Ag1 0.01221 -0.00685 0.00561
Ag2 -0.00006 0.00023 -0.00092
Ag3 -0.00024 -0.00049 0.00085
Ag4 0.00027 -0.00002 -0.00032

Br12 moved by -0.00050 -0.00502 -0.01413; energy -152895.006314
O1 -0.00201 -0.00892 -0.00124
O2 0.00064 0.00088 -0.00022
O3 0.00009 -0.00077 0.00095
O4 0.00004 -0.00008 -0.00128
Al1 -0.00074 -0.00060 -0.00033
Al2 0.00099 -0.00097 -0.00044
Al3 -0.00062 0.00151 -0.00035
Al4 -0.00052 0.00073 0.00080
Cr1 -0.00067 -0.00055 0.00076
Cr2 0.00288 0.00161 0.00148
Cr3 0.00014 0.00034 0.00120
Cr4 0.00029 0.00012 -0.00139
Ga1 0.00011 -0.00008 0.00094
Ga2 0.00012 0.00104 -0.00194
Ga3 0.02658 -0.07843 -0.05927
Ga4 0.00153 0.00138 -0.00273
Br1 0.00073 0.00045 -0.00007
Br2 -0.00036 0.00228 -0.00194
Br3 0.00157 -0.00331 -0.00507
Br4 -0.00060 -0.00047 -0.00059
Br5 0.00014 -0.00054 0.00070
Br6 0.00037 -0.00047 -0.00073
Br7 0.00006 0.00007 0.00024
Br8 -0.00108 -0.00226 -0.00021
Br9 -0.00034 -0.00003 0.00020
Br10 0.00035 0.00015 -0.00023
Br11 -0.00145 0.00108 -0.00140
Br12 -0.01797 0.09049 0.08926
Br13 0.00031 -0.00021 -0.00011
Br14 0.00042 0.00000 -0.00015
Br15 0.00072 -0.00595 -0.01078
Br16 0.00075 -0.00252 0.00044
Br17 -0.00101 -0.00052 0.00007
Br18 0.00023 0.00005 -0.00040
Br19 -0.00061 0.00039 0.00040
Br20 -0.00005 -0.00002 0.00011
Br21 0.00162 -0.00032 -0.00024
Br22 -0.00001 0.00016 -0.00021
Br23 -0.00033 0.00040 -0.00013
Br24 -0.00025 0.00014 0.00056
Br25 -0.00035 -0.00002 -0.00016
Br26 -0.00030 0.00009 -0.00025
Br27 -0.00024 -0.00030 -0.00032
Br28 0.00057 -0.00069 -0.00035
Br29 0.00015 0.00033 -0.00003
Br30 0.00020 -0.00008 -0.00045
Br31 -0.00017 -0.00031 0.00031
Br32 0.00112 -0.00270 0.00002
Ag1 -0.01210 0.00644 -0.00609
Ag2 -0.00011 0.00021 0.00001
Ag3 -0.00057 0.00089 0.00030
Ag4 -0.00023 -0.00013 0.00035

Br13 moved by 0.01500 0.00003 0.00003; energy -152895.006061
O1 0.00083 -0.00031 0.00061
O2 0.00072 0.00007 0.00014
O3 -0.00048 -0.00047 0.00029
O4 0.01521 0.00575 0.00558
Al1 -0.00153 0.00083 0.00036
Al2 0.00008 -0.00083 -0.00118
Al3 0.00080 0.00044 0.00003
Al4 0.11748 -0.03382 0.03370
Cr1 -0.00107 -0.00041 0.00097
Cr2 0.00006 -0.00068 -0.00002
Cr3 -0.00147 -0.00148 -0.00396
Cr4 0.00063 0.00029 -0.00065
Ga1 -0.00224 -0.00354 0.00352
Ga2 0.00133 -0.00039 -0.00085
Ga3 0.00044 -0.00062 -0.00056
Ga4 -0.00094 0.00009 -0.00006
Br1 -0.00037 0.00004 0.00040
Br2 0.00089 0.00049 -0.00002
Br3 0.00274 -0.00054 -0.00003
Br4 0.00065 -0.00062 0.00024
Br5 0.00024 -0.00023 0.00029
Br6 0.00076 0.00064 0.00023
Br7 -0.00004 0.00011 0.00015
Br8 -0.00039 -0.00036 0.00107
Br9 0.00095 -0.00193 0.00008
Br10 0.00032 0.00016 -0.00026
Br11 -0.00021 0.00023 0.00009
Br12 0.00048 0.00033 0.00024
Br13 -0.14746 0.03288 -0.04615
Br14 0.00019 0.00113 0.00142
Br15 0.00007 0.00015 0.00002
Br16 0.00003 -0.00021 0.00013
Br17 -0.00010 0.00041 -0.00015
Br18 0.00076 0.00100 -0.00098
Br19 -0.00060 0.00024 0.00039
Br20 -0.00001 0.00000 -0.00010
Br21 -0.00027 -0.00002 -0.00023
Br22 0.00065 0.00045 -0.00004
Br23 0.00036 0.00038 0.00073
Br24 0.00033 -0.00018 0.00001
Br25 0.00661 -0.00775 -0.00002
Br26 0.00285 -0.00094 0.00436
Br27 -0.00040 0.00005 -0.00028
Br28 0.00012 -0.00006 -0.00028
Br29 0.00077 -0.00051 -0.00001
Br30 0.00044 -0.00031 -0.00044
Br31 -0.00031 -0.00026 0.00011
Br32 -0.00045 0.00008 0.00003
Ag1 -0.00016 -0.00013 -0.00020
Ag2 0.00261 0.00939 0.00088
Ag3 -0.00033 0.00021 0.00055
Ag4 -0.00155 0.00076 -0.00019

Br13 moved by -0.01500 -0.00003 -0.00003; energy -152895.006015
O1 0.00014 -0.00073 0.00044
O2 0.00063 0.00071 0.00047
O3 0.00029 -0.00027 -0.00041
O4 -0.01549 -0.00614 -0.00624
Al1 0.00031 -0.00177 -0.00151
Al2 -0.00035 0.00013 -0.00048
Al3 0.00080 -0.00011 0.00048
Al4 -0.12623 0.03784 -0.03685
Cr1 0.00020 -0.00049 0.00043
Cr2 0.00115 -0.00052 -0.00008
Cr3 0.00080 0.00242 0.00460
Cr4 0.00008 -0.00001 -0.00041
Ga1 0.00356 0.00362 -0.00392
Ga2 -0.00170 0.00098 0.00100
Ga3 0.00041 0.00036 -0.00036
Ga4 0.00052 -0.00030 0.00017
Br1 -0.00018 -0.00006 -0.00008
Br2 -0.00052 0.00000 0.00031
Br3 -0.00351 0.00078 0.00008
Br4 -0.00066 -0.00003 -0.00011
Br5 -0.00018 -0.00001 0.00003
Br6 -0.00017 -0.00111 0.00004
Br7 0.00001 0.00005 0.00016
Br8 0.00080 -0.00014 -0.00106
Br9 -0.00169 0.00194 0.00039
Br10 0.00012 0.00016 0.00001
Br11 -0.00014 0.00019 0.00006
Br12 0.00061 0.00017 0.00030
Br13 0.15552 -0.03616 0.04912
Br14 0.00069 -0.00112 -0.00132
Br15 0.00007 -0.00030 -0.00020
Br16 -0.00006 -0.00010 0.00005
Br17 -0.00034 0.00028 -0.00019
Br18 -0.00050 -0.00091 0.00077
Br19 -0.00017 0.00028 0.00017
Br20 -0.00012 -0.00008 0.00002
Br21 0.00001 -0.00031 0.00038
Br22 -0.00036 -0.00018 0.00014
Br23 -0.00026 0.00032 -0.00048
Br24 -0.00042 0.00017 0.00022
Br25 -0.00739 0.00804 0.00018
Br26 -0.00315 0.00112 -0.00428
Br27 -0.00055 0.00007 -0.00035
Br28 0.00013 0.00007 -0.00027
Br29 -0.00053 0.00103 0.00003
Br30 -0.00019 0.00020 -0.00024
Br31 -0.00017 -0.00003 -0.00009
Br32 -0.00039 -0.00009 -0.00001
Ag1 0.00015 -0.00014 -0.00009
Ag2 -0.00272 -0.00907 -0.00183
Ag3 -0.00047 0.00018 0.00059
Ag4 0.00159 -0.00092 0.00022

Br13 moved by 0.00152 0.01492 0.00000; energy -152895.006878
O1 0.00038 -0.00069 0.00087
O2 0.00118 0.00166 0.00060
O3 0.00004 -0.00029 -0.00029
O4 0.00579 -0.00247 0.00195
Al1 -0.00012 -0.00290 -0.00234
Al2 -0.00045 -0.00193 -0.00111
Al3 0.00089 -0.00003 0.00076
Al4 -0.01882 0.01755 -0.00597
Cr1 -0.00117 -0.00201 0.00130
Cr2 0.00031 -0.00008 -0.00025
Cr3 -0.00128 0.00317 -0.00129
Cr4 0.00046 -0.00031 -0.00033
Ga1 -0.00131 0.00076 -0.00049
Ga2 -0.00091 0.00074 0.00030
Ga3 0.00029 0.00012 -0.00087
Ga4 0.00048 -0.00037 -0.00028
Br1 -0.00006 0.00006 0.00013
Br2 -0.00006 0.00077 0.00037
Br3 -0.00045 -0.00016 -0.00028
Br4 0.00037 -0.00063 0.00015
Br5 -0.00014 0.00003 0.00012
Br6 0.00036 -0.00045 0.00051
Br7 -0.00019 0.00016 -0.00008
Br8 0.00023 0.00008 -0.00109
Br9 -0.00236 0.00472 0.00088
Br10 0.00058 0.00082 0.00008
Br11 -0.00025 0.00032 0.00012
Br12 0.00056 0.00019 0.00031
Br13 0.01941 -0.04128 0.00308
Br14 0.00447 0.00166 0.00626
Br15 0.00014 -0.00020 0.00000
Br16 -0.00006 -0.00013 -0.00002
Br17 -0.00034 0.00027 -0.00003
Br18 0.00316 0.00141 -0.00109
Br19 -0.00048 0.00064 0.00043
Br20 -0.00038 0.00017 -0.00003
Br21 0.00007 -0.00032 0.00005
Br22 0.00128 0.00252 -0.00090
Br23 0.00029 0.00009 0.00033
Br24 -0.00040 0.00022 0.00038
Br25 -0.01039 0.00638 0.00059
Br26 -0.00318 -0.00131 -0.00287
Br27 -0.00027 -0.00010 -0.00026
Br28 0.00005 0.00011 -0.00039
Br29 -0.00057 0.00147 0.00012
Br30 -0.00004 0.00014 -0.00023
Br31 -0.00020 -0.00004 -0.00012
Br32 -0.00035 -0.00006 0.00006
Ag1 0.00002 -0.00005 -0.00021
Ag2 0.00243 0.01086 -0.00012
Ag3 -0.00036 0.00011 0.00062
Ag4 0.00134 -0.00138 0.00054

Br13 moved by -0.00152 -0.01492 0.00000; energy -152895.006874
O1 0.00059 -0.00035 0.00018
O2 0.00018 -0.00089 0.00002
O3 -0.00023 -0.00046 0.00018
O4 -0.00569 0.00222 -0.00245
Al1 -0.00111 0.00198 0.00122
Al2 0.00017 0.00124 -0.00057
Al3 0.00071 0.00036 -0.00026
Al4 0.01756 -0.01678 0.00576
Cr1 0.00029 0.00111 0.00010
Cr2 0.00090 -0.00113 0.00014
Cr3 0.00064 -0.00228 0.00186
Cr4 0.00025 0.00060 -0.00074
Ga1 0.00263 -0.00076 0.00015
Ga2 0.00054 -0.00015 -0.00016
Ga3 0.00056 -0.00037 -0.00005
Ga4 -0.00091 0.00016 0.00039
Br1 -0.00048 -0.00008 0.00019
Br2 0.00044 -0.00028 -0.00007
Br3 -0.00042 0.00043 0.00028
Br4 -0.00040 -0.00002 -0.00001
Br5 0.00021 -0.00027 0.00021
Br6 0.00023 -0.00001 -0.00024
Br7 0.00015 0.00000 0.00039
Br8 0.00019 -0.00060 0.00113
Br9 0.00169 -0.00484 -0.00040
Br10 -0.00014 -0.00050 -0.00033
Br11 -0.00011 0.00010 0.00003
Br12 0.00052 0.00032 0.00024
Br13 -0.01860 0.04252 -0.00294
Br14 -0.00369 -0.00168 -0.00631
Br15 0.00000 0.00005 -0.00018
Br16 0.00003 -0.00019 0.00020
Br17 -0.00010 0.00042 -0.00031
Br18 -0.00301 -0.00136 0.00091
Br19 -0.00029 -0.00013 0.00012
Br20 0.00025 -0.00024 -0.00004
Br21 -0.00033 -0.00001 0.00009
Br22 -0.00097 -0.00217 0.00096
Br23 -0.00019 0.00062 -0.00007
Br24 0.00031 -0.00023 -0.00015
Br25 0.00956 -0.00619 -0.00042
Br26 0.00292 0.00145 0.00301
Br27 -0.00067 0.00023 -0.00037
Br28 0.00019 -0.00011 -0.00016
Br29 0.00082 -0.00097 -0.00010
Br30 0.00029 -0.00026 -0.00044
Br31 -0.00028 -0.00025 0.00014
Br32 -0.00050 0.00006 -0.00004
Ag1 -0.00003 -0.00022 -0.00008
Ag2 -0.00295 -0.01161 -0.00103
Ag3 -0.00045 0.00028 0.00052
Ag4 -0.00130 0.00123 -0.00052

Br13 moved by 0.00050 0.00502 0.01413; energy -152895.006961
O1 0.00057 -0.00046 0.00104
O2 0.00069 0.00069 0.00008
O3 -0.00017 -0.00060 0.00040
O4 0.00505 0.00027 -0.00268
Al1 -0.00038 -0.00106 -0.00066
Al2 -0.00007 -0.00115 -0.00031
Al3 0.00081 0.00040 0.00001
Al4 0.02847 -0.00514 0.01809
Cr1 -0.00049 -0.00086 0.00083
Cr2 0.00030 -0.00048 -0.00032
Cr3 -0.00290 -0.00022 0.00000
Cr4 0.00054 0.00013 -0.00074
Ga1 0.00010 -0.00051 0.00162
Ga2 -0.00047 0.00074 -0.00124
Ga3 0.00028 -0.00037 -0.00112
Ga4 0.00000 -0.00032 -0.00069
Br1 -0.00012 0.00001 0.00050
Br2 0.00006 0.00067 0.00016
Br3 0.00070 -0.00020 -0.00001
Br4 0.00038 -0.00055 0.00015
Br5 0.00003 -0.00010 0.00033
Br6 0.00062 0.00014 -0.00018
Br7 -0.00007 0.00012 0.00010
Br8 0.00041 -0.00100 0.00125
Br9 -0.00073 0.00126 0.00024
Br10 0.00028 0.00030 -0.00019
Br11 -0.00019 0.00023 0.00027
Br12 0.00040 0.00036 0.00034
Br13 -0.03807 -0.00675 -0.02647
Br14 0.00371 0.00206 0.00511
Br15 0.00023 -0.00011 0.00002
Br16 0.00001 -0.00026 0.00015
Br17 -0.00023 0.00043 0.00015
Br18 0.00033 0.00036 -0.00045
Br19 -0.00042 0.00042 0.00027
Br20 -0.00019 0.00002 0.00001
Br21 -0.00041 -0.00037 0.00092
Br22 0.00031 0.00032 -0.00006
Br23 0.00037 0.00029 0.00035
Br24 -0.00020 0.00011 0.00033
Br25 -0.00611 0.00457 -0.00150
Br26 0.00492 -0.00205 0.00450
Br27 -0.00031 0.00007 -0.00031
Br28 0.00012 -0.00003 -0.00025
Br29 -0.00014 0.00078 -0.00004
Br30 0.00002 0.00005 -0.00032
Br31 -0.00032 -0.00020 0.00014
Br32 -0.00038 0.00004 0.00009
Ag1 0.00029 -0.00003 -0.00054
Ag2 0.00188 0.00856 -0.00022
Ag3 -0.00042 0.00019 0.00035
Ag4 0.00088 -0.00075 0.00051

Br13 moved by -0.00050 -0.00502 -0.01413; energy -152895.006965
O1 0.00040 -0.00058 0.00000
O2 0.00067 0.00008 0.00054
O3 -0.00002 -0.00015 -0.00051
O4 -0.00498 -0.00056 0.00220
Al1 -0.00085 0.00014 -0.00048
Al2 -0.00020 0.00045 -0.00135
Al3 0.00078 -0.00006 0.00050
Al4 -0.02967 0.00633 -0.01786
Cr1 -0.00039 -0.00003 0.00056
Cr2 0.00091 -0.00072 0.00021
Cr3 0.00227 0.00112 0.00058
Cr4 0.00017 0.00016 -0.00033
Ga1 0.00121 0.00054 -0.00197
Ga2 0.00010 -0.00015 0.00136
Ga3 0.00057 0.00011 0.00019
Ga4 -0.00043 0.00011 0.00080
Br1 -0.00043 -0.00003 -0.00017
Br2 0.00032 -0.00018 0.00013
Br3 -0.00156 0.00047 0.00001
Br4 -0.00041 -0.00010 0.00000
Br5 0.00004 -0.00014 0.00000
Br6 -0.00003 -0.00060 0.00045
Br7 0.00003 0.00003 0.00021
Br8 0.00000 0.00047 -0.00120
Br9 0.00000 -0.00126 0.00023
Br10 0.00015 0.00002 -0.00006
Br11 -0.00016 0.00019 -0.00011
Br12 0.00069 0.00014 0.00021
Br13 0.03853 0.00661 0.02594
Br14 -0.00293 -0.00210 -0.00513
Br15 -0.00009 -0.00004 -0.00020
Br16 -0.00003 -0.00006 0.00003
Br17 -0.00021 0.00025 -0.00050
Br18 -0.00008 -0.00027 0.00023
Br19 -0.00035 0.00010 0.00028
Br20 0.00006 -0.00010 -0.00008
Br21 0.00014 0.00004 -0.00076
Br22 -0.00002 -0.00006 0.00017
Br23 -0.00026 0.00042 -0.00009
Br24 0.00011 -0.00012 -0.00010
Br25 0.00541 -0.00442 0.00163
Br26 -0.00527 0.00226 -0.00443
Br27 -0.00064 0.00006 -0.00031
Br28 0.00012 0.00004 -0.00030
Br29 0.00038 -0.00027 0.00007
Br30 0.00023 -0.00016 -0.00035
Br31 -0.00015 -0.00009 -0.00011
Br32 -0.00046 -0.00004 -0.00006
Ag1 -0.00029 -0.00024 0.00024
Ag2 -0.00213 -0.00841 -0.00060
Ag3 -0.00038 0.00020 0.00079
Ag4 -0.00084 0.00060 -0.00049

Br14 moved by 0.01500 0.00003 0.00003; energy -152895.006575
O1 0.00117 0.00004 0.00164
O2 0.00062 -0.00025 0.00030
O3 -0.00058 -0.00086 -0.00020
O4 -0.00028 -0.00247 -0.00452
Al1 -0.00154 0.00079 -0.00005
Al2 -0.00013 0.00004 -0.00094
Al3 0.00099 0.00060 0.00030
Al4 0.00291 0.00012 0.00153
Cr1 -0.00137 0.00049 0.00082
Cr2 -0.00092 -0.00163 -0.00231
Cr3 0.05029 -0.02781 -0.00604
Cr4 0.00098 0.00071 0.00018
Ga1 0.00155 -0.00045 0.00256
Ga2 0.00057 0.00064 0.00066
Ga3 0.00032 -0.00101 -0.00012
Ga4 -0.00032 0.00016 -0.00070
Br1 -0.00083 -0.00059 -0.00069
Br2 0.00027 0.00019 0.00016
Br3 -0.00028 0.00007 -0.00052
Br4 0.00334 -0.00307 0.00062
Br5 0.00013 -0.00025 0.00042
Br6 0.00920 0.00021 -0.00421
Br7 0.00002 0.00001 0.00007
Br8 0.00023 -0.00046 -0.00022
Br9 0.00171 -0.00165 0.00192
Br10 0.00023 -0.00004 -0.00016
Br11 0.00014 0.00063 0.00035
Br12 0.00051 0.00036 0.00024
Br13 0.00004 0.00394 0.00206
Br14 -0.07977 0.03939 -0.00360
Br15 0.00483 0.00130 -0.00294
Br16 -0.00005 -0.00022 0.00010
Br17 -0.00014 0.00045 0.00010
Br18 0.00037 0.00064 -0.00045
Br19 -0.00039 0.00018 0.00033
Br20 -0.00008 -0.00119 -0.00064
Br21 -0.00042 -0.00006 -0.00007
Br22 0.00011 -0.00013 0.00008
Br23 0.00583 -0.00270 0.00404
Br24 -0.00009 0.00001 0.00029
Br25 -0.00073 0.00009 -0.00021
Br26 -0.00182 -0.00099 -0.00080
Br27 0.00001 -0.00032 0.00030
Br28 0.00017 -0.00017 -0.00029
Br29 0.00045 0.00004 -0.00004
Br30 0.00051 -0.00061 -0.00034
Br31 -0.00039 -0.00033 0.00001
Br32 -0.00034 0.00019 0.00011
Ag1 0.00006 -0.00016 -0.00018
Ag2 0.00328 -0.00423 0.01068
Ag3 -0.00047 0.00020 0.00020
Ag4 0.00010 0.00016 0.00016

Br14 moved by -0.01500 -0.00003 -0.00003; energy -152895.006546
O1 -0.00021 -0.00108 -0.00062
O2 0.00074 0.00102 0.00032
O3 0.00039 0.00011 0.00009
O4 0.00037 0.00213 0.00406
Al1 0.00032 -0.00170 -0.00109
Al2 -0.00015 -0.00074 -0.00073
Al3 0.00060 -0.00027 0.00021
Al4 -0.00440 0.00104 -0.00180
Cr1 0.00053 -0.00139 0.00058
Cr2 0.00215 0.00041 0.00223
Cr3 -0.05386 0.03102 0.00705
Cr4 -0.00027 -0.00044 -0.00125
Ga1 -0.00024 0.00051 -0.00296
Ga2 -0.00094 -0.00004 -0.00053
Ga3 0.00055 0.00076 -0.00079
Ga4 -0.00011 -0.00038 0.00083
Br1 0.00028 0.00058 0.00103
Br2 0.00010 0.00029 0.00014
Br3 -0.00060 0.00021 0.00054
Br4 -0.00352 0.00254 -0.00049
Br5 -0.00007 0.00002 -0.00010
Br6 -0.00895 -0.00072 0.00465
Br7 -0.00006 0.00015 0.00024
Br8 0.00019 -0.00006 0.00024
Br9 -0.00240 0.00160 -0.00143
Br10 0.00021 0.00034 -0.00009
Br11 -0.00051 -0.00022 -0.00020
Br12 0.00057 0.00013 0.00030
Br13 0.00056 -0.00434 -0.00209
Br14 0.08394 -0.04181 0.00308
Br15 -0.00452 -0.00143 0.00264
Br16 0.00002 -0.00009 0.00008
Br17 -0.00029 0.00025 -0.00045
Br18 -0.00010 -0.00055 0.00020
Br19 -0.00038 0.00034 0.00022
Br20 -0.00006 0.00115 0.00057
Br21 0.00016 -0.00027 0.00021
Br22 0.00018 0.00040 0.00003
Br23 -0.00586 0.00349 -0.00393
Br24 0.00000 -0.00001 -0.00006
Br25 0.00004 0.00007 0.00036
Br26 0.00161 0.00110 0.00093
Br27 -0.00096 0.00045 -0.00093
Br28 0.00008 0.00018 -0.00026
Br29 -0.00021 0.00047 0.00006
Br30 -0.00027 0.00050 -0.00033
Br31 -0.00009 0.00005 0.00001
Br32 -0.00051 -0.00020 -0.00009
Ag1 -0.00007 -0.00011 -0.00011
Ag2 -0.00359 0.00465 -0.01135
Ag3 -0.00034 0.00018 0.00095
Ag4 -0.00006 -0.00032 -0.00014

Br14 moved by 0.00152 0.01492 0.00000; energy -152895.006836
O1 0.00005 -0.00094 -0.00001
O2 0.00075 0.00090 0.00015
O3 0.00018 -0.00009 0.00004
O4 -0.00373 0.00098 0.00393
Al1 -0.00005 -0.00143 -0.00083
Al2 -0.00013 -0.00092 -0.00066
Al3 0.00077 -0.00019 0.00042
Al4 -0.00103 0.00007 -0.00200
Cr1 0.00072 -0.00104 0.00070
Cr2 0.00126 0.00027 0.00160
Cr3 -0.02419 0.02876 0.00532
Cr4 0.00017 -0.00020 -0.00114
Ga1 0.00057 0.00226 -0.00154
Ga2 -0.00070 0.00029 -0.00038
Ga3 0.00052 0.00041 -0.00093
Ga4 -0.00007 -0.00023 0.00045
Br1 -0.00028 0.00127 0.00231
Br2 0.00011 0.00038 0.00010
Br3 -0.00048 -0.00015 0.00016
Br4 -0.00295 -0.00021 -0.00043
Br5 -0.00005 -0.00002 0.00000
Br6 0.00421 -0.00201 -0.00067
Br7 -0.00006 0.00011 0.00026
Br8 0.00014 -0.00013 0.00025
Br9 -0.00174 0.00068 -0.00069
Br10 0.00029 0.00024 -0.00009
Br11 0.00028 0.00070 0.00056
Br12 0.00056 0.00017 0.00031
Br13 0.00140 0.00176 0.00181
Br14 0.03322 -0.04883 -0.00579
Br15 0.00083 -0.00116 -0.00030
Br16 0.00000 -0.00005 0.00008
Br17 -0.00027 0.00016 -0.00031
Br18 0.00131 -0.00065 -0.00121
Br19 -0.00040 0.00038 0.00026
Br20 -0.00096 0.00570 0.00035
Br21 0.00001 -0.00030 0.00020
Br22 0.00023 0.00049 -0.00008
Br23 -0.00189 0.00056 -0.00143
Br24 -0.00005 0.00001 0.00004
Br25 -0.00040 0.00038 0.00041
Br26 -0.00442 0.01096 0.00086
Br27 -0.00080 0.00001 -0.00065
Br28 0.00007 0.00015 -0.00031
Br29 -0.00011 0.00046 0.00004
Br30 -0.00041 0.00038 -0.00034
Br31 -0.00012 -0.00001 -0.00003
Br32 -0.00043 -0.00015 0.00009
Ag1 -0.00003 -0.00004 -0.00030
Ag2 -0.00168 0.00014 -0.00145
Ag3 -0.00035 0.00016 0.00085
Ag4 0.00012 -0.00041 -0.00001

Br14 moved by -0.00152 -0.01492 0.00000; energy -152895.006837
O1 0.00091 -0.00010 0.00106
O2 0.00060 -0.00013 0.00047
O3 -0.00037 -0.00066 -0.00015
O4 0.00373 -0.00130 -0.00438
Al1 -0.00117 0.00051 -0.00032
Al2 -0.00015 0.00023 -0.00101
Al3 0.00083 0.00052 0.00010
Al4 -0.00047 0.00110 0.00175
Cr1 -0.00161 0.00013 0.00070
Cr2 -0.00005 -0.00148 -0.00171
Cr3 0.02260 -0.02741 -0.00463
Cr4 0.00054 0.00048 0.00006
Ga1 0.00077 -0.00222 0.00115
Ga2 0.00033 0.00031 0.00052
Ga3 0.00033 -0.00066 0.00001
Ga4 -0.00035 0.00002 -0.00034
Br1 -0.00025 -0.00131 -0.00203
Br2 0.00026 0.00010 0.00020
Br3 -0.00042 0.00043 -0.00015
Br4 0.00284 -0.00042 0.00058
Br5 0.00011 -0.00021 0.00032
Br6 -0.00361 0.00153 0.00095
Br7 0.00002 0.00005 0.00005
Br8 0.00027 -0.00038 -0.00024
Br9 0.00104 -0.00070 0.00116
Br10 0.00015 0.00007 -0.00016
Br11 -0.00066 -0.00029 -0.00042
Br12 0.00053 0.00033 0.00024
Br13 -0.00077 -0.00219 -0.00183
Br14 -0.03110 0.04824 0.00596
Br15 -0.00072 0.00101 0.00014
Br16 -0.00003 -0.00026 0.00010
Br17 -0.00017 0.00052 -0.00004
Br18 -0.00108 0.00075 0.00098
Br19 -0.00037 0.00014 0.00029
Br20 0.00086 -0.00601 -0.00042
Br21 -0.00027 -0.00003 -0.00006
Br22 0.00006 -0.00022 0.00019
Br23 0.00199 0.00013 0.00168
Br24 -0.00004 -0.00002 0.00019
Br25 -0.00030 -0.00023 -0.00026
Br26 0.00397 -0.01037 -0.00075
Br27 -0.00015 0.00012 0.00003
Br28 0.00018 -0.00014 -0.00025
Br29 0.00035 0.00005 -0.00002
Br30 0.00067 -0.00050 -0.00034
Br31 -0.00035 -0.00028 0.00005
Br32 -0.00041 0.00014 -0.00006
Ag1 0.00002 -0.00023 0.00001
Ag2 0.00143 0.00039 0.00030
Ag3 -0.00046 0.00023 0.00029
Ag4 -0.00007 0.00026 0.00003

Br14 moved by 0.00050 0.00502 0.01413; energy -152895.006580
O1 0.00063 -0.00090 0.00097
O2 0.00068 0.00050 0.00005
O3 0.00025 0.00000 0.00019
O4 -0.00850 0.00623 0.00298
Al1 -0.00065 -0.00056 -0.00054
Al2 -0.00015 -0.00065 -0.00060
Al3 0.00075 -0.00001 -0.00014
Al4 0.00015 -0.00143 0.00079
Cr1 -0.00006 -0.00070 0.00090
Cr2 -0.00042 0.00130 0.00152
Cr3 -0.01534 0.01583 0.01859
Cr4 0.00042 -0.00058 -0.00050
Ga1 0.00259 0.00073 -0.00036
Ga2 -0.00112 -0.00004 -0.00125
Ga3 0.00043 -0.00024 -0.00128
Ga4 -0.00007 0.00010 -0.00047
Br1 -0.00026 0.00273 0.00425
Br2 0.00017 0.00037 0.00010
Br3 -0.00076 0.00012 0.00009
Br4 -0.00103 -0.00044 -0.00212
Br5 0.00004 -0.00018 0.00027
Br6 -0.00207 -0.00069 -0.00029
Br7 -0.00011 0.00012 0.00006
Br8 0.00009 0.00005 0.00054
Br9 -0.00124 0.00095 0.00119
Br10 0.00022 0.00021 -0.00018
Br11 0.00023 0.00080 0.00071
Br12 0.00050 0.00039 0.00042
Br13 0.00198 0.00635 0.00364
Br14 0.00792 -0.02136 -0.07732
Br15 -0.00202 -0.00065 0.00094
Br16 0.00001 -0.00008 0.00025
Br17 -0.00039 0.00008 0.00002
Br18 -0.00200 -0.00036 0.00386
Br19 -0.00036 0.00030 0.00026
Br20 -0.00045 0.00140 -0.00046
Br21 0.00001 -0.00022 0.00039
Br22 0.00022 0.00031 -0.00007
Br23 0.00639 -0.00363 0.00136
Br24 -0.00013 0.00003 0.00021
Br25 -0.00062 0.00059 0.00007
Br26 -0.00148 0.00343 -0.00139
Br27 -0.00002 -0.00032 -0.00057
Br28 0.00017 -0.00006 -0.00013
Br29 -0.00005 0.00043 0.00000
Br30 -0.00007 0.00009 -0.00039
Br31 -0.00019 -0.00003 0.00004
Br32 -0.00039 0.00000 0.00001
Ag1 0.00002 -0.00018 -0.00048
Ag2 0.01637 -0.01022 0.04327
Ag3 -0.00046 0.00035 0.00047
Ag4 0.00015 -0.00027 0.00013

Br14 moved by -0.00050 -0.00502 -0.01413; energy -152895.006589
O1 0.00034 -0.00014 0.00006
O2 0.00068 0.00029 0.00058
O3 -0.00045 -0.00076 -0.00031
O4 0.00833 -0.00638 -0.00331
Al1 -0.00057 -0.00042 -0.00067
Al2 -0.00013 -0.00005 -0.00107
Al3 0.00085 0.00034 0.00065
Al4 -0.00165 0.00262 -0.00104
Cr1 -0.00082 -0.00020 0.00049
Cr2 0.00165 -0.00253 -0.00164
Cr3 0.01463 -0.01493 -0.01813
Cr4 0.00028 0.00087 -0.00057
Ga1 -0.00126 -0.00066 -0.00003
Ga2 0.00076 0.00065 0.00142
Ga3 0.00042 -0.00001 0.00038
Ga4 -0.00035 -0.00031 0.00060
Br1 -0.00026 -0.00289 -0.00411
Br2 0.00020 0.00011 0.00019
Br3 -0.00013 0.00015 -0.00007
Br4 0.00096 -0.00019 0.00226
Br5 0.00002 -0.00005 0.00005
Br6 0.00268 0.00021 0.00055
Br7 0.00008 0.00004 0.00026
Br8 0.00033 -0.00058 -0.00054
Br9 0.00048 -0.00091 -0.00070
Br10 0.00022 0.00010 -0.00006
Br11 -0.00061 -0.00040 -0.00058
Br12 0.00059 0.00011 0.00013
Br13 -0.00130 -0.00661 -0.00360
Br14 -0.00778 0.02183 0.07486
Br15 0.00218 0.00052 -0.00112
Br16 -0.00004 -0.00024 -0.00008
Br17 -0.00004 0.00061 -0.00038
Br18 0.00218 0.00042 -0.00398
Br19 -0.00041 0.00022 0.00030
Br20 0.00033 -0.00148 0.00039
Br21 -0.00027 -0.00011 -0.00025
Br22 0.00007 -0.00004 0.00018
Br23 -0.00638 0.00440 -0.00113
Br24 0.00004 -0.00004 0.00002
Br25 -0.00008 -0.00044 0.00008
Br26 0.00119 -0.00327 0.00148
Br27 -0.00095 0.00046 -0.00006
Br28 0.00008 0.00006 -0.00042
Br29 0.00028 0.00010 0.00003
Br30 0.00032 -0.00021 -0.00029
Br31 -0.00029 -0.00025 -0.00002
Br32 -0.00045 -0.00001 0.00002
Ag1 -0.00002 -0.00009 0.00019
Ag2 -0.01547 0.00997 -0.04160
Ag3 -0.00035 0.00003 0.00068
Ag4 -0.00011 0.00011 -0.00011

Br15 moved by 0.01500 0.00003 0.00003; energy -152895.006833
O1 0.00001 0.00389 -0.00582
O2 0.00075 0.00054 0.00018
O3 0.00027 0.00019 -0.00001
O4 -0.00011 -0.00042 0.00026
Al1 -0.00058 -0.00034 0.00007
Al2 -0.00005 -0.00044 -0.00105
Al3 0.00038 -0.00037 0.00033
Al4 -0.00073 0.00045 -0.00066
Cr1 -0.00067 -0.00094 0.00067
Cr2 0.01999 0.01436 -0.00413
Cr3 -0.00014 0.00163 -0.00137
Cr4 0.00003 -0.00063 0.00003
Ga1 0.00099 0.00039 -0.00016
Ga2 -0.00018 -0.00014 -0.00042
Ga3 0.00701 0.00106 0.00040
Ga4 -0.00019 0.00092 0.00266
Br1 0.00119 0.00183 0.00092
Br2 0.00014 0.00023 0.00023
Br3 -0.00053 0.00015 0.00009
Br4 0.00138 0.00092 0.00185
Br5 -0.00033 0.00006 -0.00031
Br6 0.00054 -0.00071 0.00048
Br7 -0.00002 0.00008 0.00018
Br8 0.00014 -0.00017 0.00010
Br9 -0.00030 -0.00013 0.00014
Br10 0.00029 0.00035 -0.00041
Br11 -0.00013 0.00027 0.00003
Br12 -0.00086 -0.00020 -0.00017
Br13 0.00030 -0.00013 0.00012
Br14 0.00502 0.00030 -0.00241
Br15 -0.04562 -0.02568 0.00526
Br16 0.00008 0.00021 0.00002
Br17 0.00092 0.00332 -0.00243
Br18 0.00001 0.00003 -0.00008
Br19 -0.00047 0.00021 0.00046
Br20 -0.00008 -0.00002 -0.00009
Br21 -0.00011 -0.00010 0.00015
Br22 0.00027 0.00028 0.00008
Br23 0.01071 0.00447 -0.00047
Br24 0.00039 -0.00038 -0.00040
Br25 -0.00039 0.00018 0.00021
Br26 -0.00040 -0.00004 0.00042
Br27 -0.00221 -0.00389 -0.00020
Br28 0.00029 0.00006 -0.00040
Br29 0.00006 0.00029 -0.00008
Br30 -0.00001 0.00005 -0.00032
Br31 -0.00001 0.00022 -0.00006
Br32 0.00282 -0.00340 0.00617
Ag1 0.00013 -0.00029 -0.00012
Ag2 -0.00006 0.00032 -0.00059
Ag3 -0.00002 0.00130 0.00074
Ag4 0.00007 -0.00014 -0.00009

Br15 moved by -0.01500 -0.00003 -0.00003; energy -152895.006834
O1 0.00084 -0.00502 0.00691
O2 0.00061 0.00022 0.00044
O3 -0.00047 -0.00095 -0.00011
O4 0.00012 0.00010 -0.00079
Al1 -0.00065 -0.00058 -0.00123
Al2 -0.00023 -0.00025 -0.00062
Al3 0.00122 0.00070 0.00019
Al4 -0.00074 0.00069 0.00040
Cr1 -0.00019 0.00004 0.00073
Cr2 -0.01828 -0.01463 0.00393
Cr3 -0.00048 -0.00071 0.00199
Cr4 0.00069 0.00093 -0.00110
Ga1 0.00037 -0.00036 -0.00022
Ga2 -0.00019 0.00073 0.00057
Ga3 -0.00608 -0.00140 -0.00090
Ga4 -0.00022 -0.00109 -0.00256
Br1 -0.00177 -0.00191 -0.00064
Br2 0.00023 0.00025 0.00007
Br3 -0.00036 0.00013 -0.00007
Br4 -0.00141 -0.00155 -0.00170
Br5 0.00039 -0.00030 0.00063
Br6 0.00006 0.00024 -0.00018
Br7 -0.00002 0.00008 0.00013
Br8 0.00027 -0.00035 -0.00008
Br9 -0.00043 0.00011 0.00033
Br10 0.00013 -0.00002 0.00016
Br11 -0.00022 0.00015 0.00012
Br12 0.00194 0.00071 0.00076
Br13 0.00031 -0.00026 -0.00016
Br14 -0.00434 -0.00031 0.00260
Br15 0.04509 0.02462 -0.00583
Br16 -0.00011 -0.00053 0.00016
Br17 -0.00136 -0.00260 0.00205
Br18 0.00021 0.00007 -0.00013
Br19 -0.00030 0.00031 0.00010
Br20 -0.00004 -0.00005 0.00001
Br21 -0.00015 -0.00023 -0.00001
Br22 0.00002 -0.00001 0.00003
Br23 -0.01021 -0.00362 0.00067
Br24 -0.00049 0.00037 0.00064
Br25 -0.00031 -0.00002 -0.00006
Br26 0.00011 0.00021 -0.00030
Br27 0.00125 0.00398 -0.00042
Br28 -0.00005 -0.00005 -0.00015
Br29 0.00018 0.00022 0.00011
Br30 0.00026 -0.00017 -0.00035
Br31 -0.00047 -0.00051 0.00008
Br32 -0.00370 0.00343 -0.00621
Ag1 -0.00013 0.00001 -0.00017
Ag2 -0.00011 0.00011 -0.00032
Ag3 -0.00079 -0.00091 0.00040
Ag4 -0.00003 -0.00002 0.00011

Br15 moved by 0.00152 0.01492 0.00000; energy -152895.006601
O1 0.00680 0.00673 -0.01126
O2 0.00090 0.00071 -0.00005
O3 0.00065 0.00088 0.00007
O4 0.00005 -0.00057 0.00013
Al1 -0.00043 -0.00058 0.00003
Al2 -0.00047 -0.00028 -0.00063
Al3 0.00035 -0.00141 0.00004
Al4 -0.00110 0.00108 -0.00049
Cr1 -0.00060 -0.00120 0.00052
Cr2 0.01734 0.03545 -0.00981
Cr3 -0.00114 0.00199 -0.00091
Cr4 0.00024 -0.00158 0.00027
Ga1 0.00115 0.00020 -0.00021
Ga2 -0.00052 -0.00050 -0.00091
Ga3 -0.00059 0.01178 -0.02307
Ga4 -0.00016 0.00019 0.00392
Br1 0.00154 0.00232 0.00104
Br2 0.00025 0.00017 0.00016
Br3 -0.00073 0.00024 0.00016
Br4 0.00195 0.00077 0.00281
Br5 -0.00045 0.00025 -0.00051
Br6 0.00018 -0.00045 0.00005
Br7 -0.00029 0.00033 0.00027
Br8 0.00015 -0.00003 0.00017
Br9 -0.00042 0.00011 0.00017
Br10 0.00042 0.00312 -0.00165
Br11 -0.00041 0.00039 0.00010
Br12 -0.00066 0.00133 0.00615
Br13 0.00053 -0.00034 0.00000
Br14 0.00227 -0.00118 -0.00046
Br15 -0.03043 -0.07418 0.03916
Br16 0.00000 0.00055 -0.00001
Br17 0.00322 0.00432 -0.00328
Br18 -0.00002 0.00012 -0.00022
Br19 -0.00031 0.00018 0.00017
Br20 -0.00023 0.00003 -0.00011
Br21 -0.00005 -0.00011 0.00025
Br22 0.00036 0.00033 -0.00005
Br23 0.00272 -0.00049 0.00035
Br24 0.00056 -0.00040 -0.00069
Br25 -0.00026 -0.00007 0.00011
Br26 -0.00031 -0.00024 0.00024
Br27 -0.00180 0.01045 -0.00070
Br28 0.00024 0.00050 -0.00032
Br29 0.00000 0.00038 -0.00010
Br30 -0.00008 0.00010 -0.00027
Br31 0.00017 0.00056 -0.00005
Br32 -0.00129 -0.00135 -0.00123
Ag1 0.00075 -0.00093 -0.00027
Ag2 -0.00005 0.00014 -0.00012
Ag3 0.00000 0.00027 0.00108
Ag4 0.00001 -0.00009 -0.00007

Br15 moved by -0.00152 -0.01492 0.00000; energy -152895.006616
O1 -0.00580 -0.00780 0.01220
O2 0.00045 0.00004 0.00068
O3 -0.00085 -0.00165 -0.00020
O4 -0.00003 0.00026 -0.00065
Al1 -0.00080 -0.00034 -0.00118
Al2 0.00019 -0.00040 -0.00106
Al3 0.00125 0.00175 0.00049
Al4 -0.00037 0.00006 0.00023
Cr1 -0.00026 0.00031 0.00088
Cr2 -0.01430 -0.03396 0.00919
Cr3 0.00053 -0.00111 0.00153
Cr4 0.00046 0.00188 -0.00134
Ga1 0.00021 -0.00018 -0.00019
Ga2 0.00014 0.00110 0.00107
Ga3 0.00144 -0.01234 0.02223
Ga4 -0.00022 -0.00035 -0.00380
Br1 -0.00215 -0.00241 -0.00076
Br2 0.00012 0.00031 0.00014
Br3 -0.00017 0.00004 -0.00014
Br4 -0.00200 -0.00141 -0.00265
Br5 0.00051 -0.00050 0.00084
Br6 0.00042 0.00000 0.00023
Br7 0.00026 -0.00017 0.00004
Br8 0.00027 -0.00049 -0.00015
Br9 -0.00030 -0.00012 0.00030
Br10 0.00001 -0.00294 0.00147
Br11 0.00006 0.00003 0.00006
Br12 0.00175 -0.00080 -0.00559
Br13 0.00008 -0.00005 -0.00004
Br14 -0.00140 0.00121 0.00051
Br15 0.02872 0.07147 -0.03885
Br16 -0.00003 -0.00086 0.00018
Br17 -0.00360 -0.00357 0.00286
Br18 0.00024 -0.00002 0.00001
Br19 -0.00046 0.00033 0.00039
Br20 0.00011 -0.00010 0.00004
Br21 -0.00021 -0.00022 -0.00012
Br22 -0.00007 -0.00006 0.00016
Br23 -0.00267 0.00115 -0.00009
Br24 -0.00066 0.00039 0.00092
Br25 -0.00044 0.00023 0.00003
Br26 0.00001 0.00041 -0.00013
Br27 0.00082 -0.00999 0.00006
Br28 0.00001 -0.00050 -0.00024
Br29 0.00025 0.00013 0.00013
Br30 0.00033 -0.00022 -0.00040
Br31 -0.00065 -0.00086 0.00007
Br32 0.00046 0.00132 0.00130
Ag1 -0.00075 0.00065 -0.00001
Ag2 -0.00012 0.00029 -0.00080
Ag3 -0.00081 0.00013 0.00006
Ag4 0.00003 -0.00006 0.00009

Br15 moved by 0.00050 0.00502 0.01413; energy -152895.006460
O1 -0.01132 -0.01869 0.00774
O2 0.00049 0.00006 0.00112
O3 -0.00007 -0.00015 -0.00065
O4 0.00017 -0.00007 0.00094
Al1 -0.00062 -0.00025 -0.00141
Al2 -0.00030 -0.00015 -0.00211
Al3 0.00093 -0.00015 0.00087
Al4 -0.00106 0.00017 -0.00121
Cr1 0.00012 -0.00014 0.00048
Cr2 0.00062 0.00030 0.01468
Cr3 -0.00170 0.00040 -0.00044
Cr4 0.00031 -0.00020 -0.00009
Ga1 0.00154 -0.00067 -0.00219
Ga2 -0.00024 -0.00014 0.00102
Ga3 0.00904 -0.00675 0.06539
Ga4 0.00234 0.00365 0.00060
Br1 0.00091 0.00119 0.00032
Br2 0.00027 0.00005 0.00059
Br3 -0.00136 0.00067 0.00074
Br4 0.00378 0.00357 0.00275
Br5 0.00005 -0.00079 0.00017
Br6 0.00069 0.00022 0.00166
Br7 -0.00014 0.00019 0.00013
Br8 0.00036 -0.00009 -0.00012
Br9 -0.00037 0.00002 0.00036
Br10 -0.00005 -0.00030 0.00009
Br11 -0.00033 0.00033 -0.00001
Br12 -0.00124 0.00424 0.01170
Br13 0.00048 -0.00017 0.00007
Br14 -0.00160 -0.00034 0.00097
Br15 -0.00423 0.01110 -0.10413
Br16 -0.00015 0.00027 -0.00009
Br17 0.00047 0.00119 -0.00405
Br18 0.00014 0.00006 0.00033
Br19 -0.00049 0.00022 0.00069
Br20 -0.00017 0.00003 -0.00014
Br21 -0.00045 0.00009 -0.00009
Br22 0.00017 0.00003 0.00046
Br23 0.00070 -0.00028 -0.00071
Br24 -0.00006 -0.00054 -0.00008
Br25 -0.00039 0.00029 0.00036
Br26 0.00015 0.00014 0.00040
Br27 -0.00174 0.00442 -0.00216
Br28 0.00028 -0.00007 -0.00053
Br29 0.00020 0.00015 0.00016
Br30 0.00008 -0.00008 -0.00027
Br31 -0.00018 0.00001 -0.00023
Br32 0.00252 -0.00351 0.00514
Ag1 0.00140 -0.00126 0.00047
Ag2 -0.00007 0.00026 -0.00098
Ag3 -0.00004 0.00153 0.00172
Ag4 0.00017 -0.00009 -0.00044

Br15 moved by -0.00050 -0.00502 -0.01413; energy -152895.006442
O1 0.01231 0.01773 -0.00676
O2 0.00087 0.00071 -0.00051
O3 -0.00012 -0.00061 0.00054
O4 -0.00014 -0.00024 -0.00147
Al1 -0.00060 -0.00066 0.00026
Al2 0.00002 -0.00055 0.00044
Al3 0.00067 0.00049 -0.00036
Al4 -0.00041 0.00096 0.00096
Cr1 -0.00099 -0.00075 0.00092
Cr2 0.00060 -0.00144 -0.01462
Cr3 0.00107 0.00051 0.00107
Cr4 0.00040 0.00049 -0.00099
Ga1 -0.00020 0.00068 0.00180
Ga2 -0.00013 0.00073 -0.00088
Ga3 -0.00873 0.00790 -0.07109
Ga4 -0.00276 -0.00384 -0.00052
Br1 -0.00150 -0.00125 -0.00001
Br2 0.00010 0.00043 -0.00029
Br3 0.00047 -0.00038 -0.00072
Br4 -0.00371 -0.00409 -0.00254
Br5 0.00002 0.00054 0.00016
Br6 -0.00007 -0.00067 -0.00135
Br7 0.00011 -0.00003 0.00018
Br8 0.00005 -0.00042 0.00014
Br9 -0.00036 -0.00004 0.00010
Br10 0.00048 0.00062 -0.00035
Br11 -0.00003 0.00010 0.00016
Br12 0.00238 -0.00387 -0.01146
Br13 0.00012 -0.00022 -0.00011
Br14 0.00243 0.00034 -0.00091
Br15 0.00486 -0.01275 0.10898
Br16 0.00013 -0.00059 0.00027
Br17 -0.00093 -0.00053 0.00371
Br18 0.00009 0.00003 -0.00053
Br19 -0.00028 0.00029 -0.00013
Br20 0.00005 -0.00010 0.00006
Br21 0.00019 -0.00042 0.00024
Br22 0.00012 0.00024 -0.00036
Br23 -0.00066 0.00096 0.00097
Br24 -0.00004 0.00053 0.00032
Br25 -0.00031 -0.00013 -0.00021
Br26 -0.00044 0.00003 -0.00029
Br27 0.00079 -0.00431 0.00150
Br28 -0.00003 0.00007 -0.00002
Br29 0.00005 0.00036 -0.00014
Br30 0.00016 -0.00004 -0.00041
Br31 -0.00030 -0.00030 0.00025
Br32 -0.00340 0.00355 -0.00517
Ag1 -0.00141 0.00099 -0.00078
Ag2 -0.00010 0.00018 0.00006
Ag3 -0.00077 -0.00114 -0.00058
Ag4 -0.00013 -0.00006 0.00046

Br16 moved by 0.01500 0.00003 0.00003; energy -152895.006026
O1 0.00049 -0.00086 0.00035
O2 0.00100 0.00057 0.00040
O3 0.01539 0.00556 0.00590
O4 -0.00037 -0.00027 0.00009
Al1 -0.00060 -0.00091 -0.00065
Al2 -0.00083 -0.00015 -0.00097
Al3 0.12540 -0.03702 0.03712
Al4 -0.00074 0.00084 -0.00035
Cr1 -0.00098 -0.00054 0.00073
Cr2 -0.00004 -0.00056 0.00023
Cr3 -0.00004 0.00061 0.00019
Cr4 -0.00078 -0.00186 -0.00480
Ga1 0.00219 -0.00066 -0.00111
Ga2 -0.00307 -0.00325 0.00380
Ga3 -0.00052 0.00117 0.00055
Ga4 0.00003 -0.00062 -0.00032
Br1 0.00020 0.00087 0.00025
Br2 0.00037 0.00013 0.00029
Br3 -0.00104 0.00002 0.00110
Br4 -0.00005 -0.00030 0.00007
Br5 0.00076 0.00016 0.00001
Br6 0.00020 -0.00019 0.00037
Br7 0.00057 -0.00020 0.00034
Br8 0.00326 -0.00087 -0.00004
Br9 -0.00041 0.00007 0.00020
Br10 0.00023 0.00039 -0.00001
Br11 -0.00044 0.00134 0.00141
Br12 0.00192 -0.00168 0.00010
Br13 0.00035 -0.00025 0.00002
Br14 0.00039 0.00002 0.00005
Br15 0.00016 -0.00007 -0.00025
Br16 -0.15427 0.03545 -0.04932
Br17 0.00027 0.00073 -0.00028
Br18 -0.00004 0.00019 -0.00038
Br19 -0.00003 0.00008 0.00014
Br20 0.00026 -0.00001 0.00058
Br21 0.00050 0.00081 -0.00082
Br22 0.00027 0.00020 0.00007
Br23 0.00010 0.00040 0.00007
Br24 -0.00025 -0.00003 0.00021
Br25 -0.00035 0.00002 0.00007
Br26 -0.00022 -0.00004 0.00016
Br27 -0.00014 -0.00020 -0.00041
Br28 0.00717 -0.00798 -0.00032
Br29 0.00008 0.00034 0.00003
Br30 0.00020 -0.00007 -0.00028
Br31 0.00276 -0.00115 0.00442
Br32 0.00026 -0.00079 -0.00001
Ag1 0.00258 0.00934 0.00115
Ag2 -0.00024 0.00022 -0.00051
Ag3 -0.00200 0.00106 0.00038
Ag4 0.00010 -0.00006 -0.00002

Br16 moved by -0.01500 -0.00003 -0.00003; energy -152895.006064
O1 0.00047 -0.00019 0.00069
O2 0.00036 0.00020 0.00022
O3 -0.01529 -0.00624 -0.00588
O4 0.00039 -0.00005 -0.00061
Al1 -0.00063 -0.00001 -0.00049
Al2 0.00055 -0.00054 -0.00070
Al3 -0.11659 0.03448 -0.03371
Al4 -0.00073 0.00030 0.00009
Cr1 0.00011 -0.00036 0.00066
Cr2 0.00125 -0.00063 -0.00034
Cr3 -0.00059 0.00031 0.00041
Cr4 0.00153 0.00212 0.00370
Ga1 -0.00084 0.00070 0.00071
Ga2 0.00273 0.00379 -0.00365
Ga3 0.00137 -0.00141 -0.00147
Ga4 -0.00046 0.00043 0.00043
Br1 -0.00075 -0.00089 0.00007
Br2 0.00000 0.00035 0.00001
Br3 0.00016 0.00025 -0.00108
Br4 0.00001 -0.00035 0.00008
Br5 -0.00070 -0.00041 0.00031
Br6 0.00039 -0.00028 -0.00010
Br7 -0.00063 0.00037 -0.00002
Br8 -0.00297 0.00040 0.00002
Br9 -0.00032 -0.00009 0.00026
Br10 0.00020 -0.00007 -0.00024
Br11 0.00004 -0.00091 -0.00129
Br12 -0.00082 0.00216 0.00045
Br13 0.00026 -0.00015 -0.00006
Br14 0.00046 -0.00001 0.00002
Br15 -0.00003 -0.00008 0.00006
Br16 0.14686 -0.03289 0.04649
Br17 -0.00070 -0.00004 -0.00007
Br18 0.00026 -0.00010 0.00017
Br19 -0.00074 0.00044 0.00042
Br20 -0.00038 -0.00006 -0.00065
Br21 -0.00079 -0.00112 0.00096
Br22 0.00002 0.00007 0.00004
Br23 0.00000 0.00031 0.00018
Br24 0.00015 0.00002 0.00002
Br25 -0.00035 0.00014 0.00008
Br26 -0.00008 0.00020 -0.00004
Br27 -0.00081 0.00033 -0.00022
Br28 -0.00684 0.00786 -0.00024
Br29 0.00016 0.00018 0.00000
Br30 0.00005 -0.00005 -0.00039
Br31 -0.00324 0.00085 -0.00437
Br32 -0.00110 0.00078 0.00003
Ag1 -0.00265 -0.00951 -0.00140
Ag2 0.00007 0.00021 -0.00041
Ag3 0.00119 -0.00067 0.00075
Ag4 -0.00005 -0.00010 0.00004

Br16 moved by 0.00152 0.01492 0.00000; energy -152895.006862
O1 0.00109 0.00079 0.00081
O2 0.00059 0.00025 0.00065
O3 0.00550 -0.00276 0.00208
O4 0.00014 -0.00007 -0.00049
Al1 -0.00076 -0.00024 -0.00098
Al2 0.00052 -0.00062 -0.00118
Al3 -0.01744 0.01750 -0.00563
Al4 -0.00064 0.00037 0.00038
Cr1 -0.00069 0.00007 0.00053
Cr2 -0.00015 -0.00222 0.00045
Cr3 -0.00021 0.00000 0.00050
Cr4 -0.00059 0.00284 -0.00210
Ga1 -0.00005 0.00046 0.00001
Ga2 -0.00211 0.00110 -0.00027
Ga3 0.00087 -0.00255 -0.00237
Ga4 -0.00060 -0.00179 -0.00015
Br1 -0.00022 -0.00023 0.00053
Br2 0.00003 0.00040 0.00009
Br3 -0.00043 0.00048 -0.00114
Br4 -0.00018 -0.00024 -0.00015
Br5 -0.00020 0.00045 0.00039
Br6 0.00050 -0.00015 0.00012
Br7 0.00036 -0.00021 0.00023
Br8 0.00019 -0.00055 -0.00025
Br9 -0.00035 -0.00008 0.00027
Br10 0.00028 0.00004 -0.00006
Br11 0.00398 0.00198 0.00637
Br12 -0.00149 0.00513 0.00105
Br13 0.00025 -0.00017 -0.00013
Br14 0.00035 0.00012 0.00009
Br15 0.00044 0.00059 0.00010
Br16 0.01863 -0.04389 0.00323
Br17 0.00100 0.00294 -0.00117
Br18 0.00031 -0.00011 -0.00011
Br19 -0.00072 0.00051 0.00060
Br20 0.00016 -0.00028 0.00015
Br21 0.00300 0.00124 -0.00096
Br22 0.00002 0.00005 0.00018
Br23 -0.00026 0.00056 0.00012
Br24 -0.00015 0.00034 0.00026
Br25 -0.00042 0.00019 -0.00004
Br26 -0.00011 0.00019 -0.00007
Br27 -0.00065 0.00026 -0.00022
Br28 -0.00985 0.00632 0.00016
Br29 0.00020 0.00021 0.00007
Br30 0.00032 -0.00022 -0.00028
Br31 -0.00325 -0.00154 -0.00293
Br32 -0.00120 0.00125 0.00013
Ag1 0.00303 0.01231 0.00050
Ag2 -0.00006 0.00031 -0.00053
Ag3 0.00096 -0.00114 0.00108
Ag4 0.00006 -0.00017 0.00006

Br16 moved by -0.00152 -0.01492 0.00000; energy -152895.006875
O1 -0.00011 -0.00183 0.00023
O2 0.00077 0.00052 -0.00004
O3 -0.00577 0.00195 -0.00222
O4 -0.00012 -0.00025 -0.00003
Al1 -0.00047 -0.00068 -0.00016
Al2 -0.00080 -0.00007 -0.00049
Al3 0.01883 -0.01681 0.00608
Al4 -0.00084 0.00077 -0.00063
Cr1 -0.00018 -0.00097 0.00087
Cr2 0.00137 0.00102 -0.00056
Cr3 -0.00042 0.00091 0.00010
Cr4 0.00131 -0.00253 0.00107
Ga1 0.00140 -0.00042 -0.00039
Ga2 0.00176 -0.00048 0.00035
Ga3 -0.00003 0.00229 0.00144
Ga4 0.00017 0.00158 0.00027
Br1 -0.00033 0.00021 -0.00020
Br2 0.00034 0.00008 0.00021
Br3 -0.00046 -0.00020 0.00113
Br4 0.00014 -0.00041 0.00030
Br5 0.00026 -0.00070 -0.00007
Br6 0.00009 -0.00031 0.00016
Br7 -0.00039 0.00037 0.00008
Br8 0.00020 0.00004 0.00028
Br9 -0.00038 0.00007 0.00020
Br10 0.00016 0.00028 -0.00019
Br11 -0.00427 -0.00152 -0.00610
Br12 0.00252 -0.00452 -0.00051
Br13 0.00035 -0.00023 0.00009
Br14 0.00049 -0.00011 -0.00001
Br15 -0.00031 -0.00075 -0.00028
Br16 -0.01887 0.04189 -0.00324
Br17 -0.00146 -0.00233 0.00086
Br18 -0.00009 0.00020 -0.00009
Br19 -0.00005 0.00001 -0.00004
Br20 -0.00028 0.00021 -0.00024
Br21 -0.00319 -0.00153 0.00107
Br22 0.00027 0.00022 -0.00008
Br23 0.00036 0.00015 0.00013
Br24 0.00005 -0.00035 -0.00003
Br25 -0.00028 -0.00003 0.00019
Br26 -0.00018 -0.00003 0.00018
Br27 -0.00030 -0.00013 -0.00041
Br28 0.01022 -0.00635 -0.00074
Br29 0.00004 0.00031 -0.00005
Br30 -0.00008 0.00010 -0.00040
Br31 0.00274 0.00128 0.00292
Br32 0.00034 -0.00125 -0.00010
Ag1 -0.00268 -0.01135 -0.00056
Ag2 -0.00011 0.00013 -0.00039
Ag3 -0.00177 0.00153 0.00006
Ag4 -0.00002 0.00001 -0.00004

Br16 moved by 0.00050 0.00502 0.01413; energy -152895.006963
O1 0.00053 -0.00021 0.00029
O2 0.00076 0.00045 0.00082
O3 0.00482 -0.00001 -0.00254
O4 -0.00007 -0.00038 0.00018
Al1 -0.00076 -0.00069 -0.00123
Al2 0.00006 -0.00057 -0.00158
Al3 0.02994 -0.00568 0.01815
Al4 -0.00072 0.00079 -0.00038
Cr1 -0.00073 -0.00033 0.00047
Cr2 0.00056 -0.00101 0.00008
Cr3 -0.00013 0.00045 0.00010
Cr4 -0.00223 -0.00054 -0.00079
Ga1 0.00041 0.00043 -0.00148
Ga2 -0.00069 -0.00021 0.00186
Ga3 0.00064 -0.00070 -0.00056
Ga4 -0.00018 -0.00095 0.00059
Br1 0.00006 0.00036 -0.00017
Br2 0.00017 0.00027 0.00031
Br3 -0.00024 -0.00060 0.00127
Br4 -0.00007 -0.00028 0.00002
Br5 -0.00009 0.00034 0.00018
Br6 0.00045 -0.00021 0.00047
Br7 0.00036 -0.00014 0.00023
Br8 0.00133 -0.00057 0.00003
Br9 -0.00051 0.00010 0.00030
Br10 0.00037 0.00012 -0.00004
Br11 0.00317 0.00231 0.00514
Br12 0.00023 0.00147 0.00032
Br13 0.00032 -0.00029 0.00004
Br14 0.00041 0.00003 0.00022
Br15 0.00013 0.00007 -0.00018
Br16 -0.03858 -0.00706 -0.02604
Br17 -0.00005 0.00053 -0.00029
Br18 -0.00012 -0.00015 0.00068
Br19 -0.00054 0.00038 0.00053
Br20 0.00025 -0.00010 0.00018
Br21 0.00003 0.00014 -0.00026
Br22 0.00014 0.00022 0.00034
Br23 -0.00007 0.00041 0.00016
Br24 -0.00008 0.00013 0.00010
Br25 -0.00035 0.00005 0.00010
Br26 -0.00023 0.00002 0.00018
Br27 -0.00058 0.00016 -0.00031
Br28 -0.00561 0.00449 -0.00186
Br29 0.00016 0.00030 0.00010
Br30 0.00030 -0.00005 -0.00034
Br31 0.00497 -0.00229 0.00464
Br32 -0.00069 0.00052 -0.00004
Ag1 0.00205 0.00875 -0.00005
Ag2 0.00020 0.00032 -0.00083
Ag3 0.00048 -0.00049 0.00105
Ag4 0.00000 -0.00008 -0.00021

Br16 moved by -0.00050 -0.00502 -0.01413; energy -152895.006960
O1 0.00043 -0.00084 0.00076
O2 0.00060 0.00031 -0.00021
O3 -0.00506 -0.00077 0.00238
O4 0.00009 0.00007 -0.00071
Al1 -0.00047 -0.00022 0.00009
Al2 -0.00034 -0.00013 -0.00009
Al3 -0.02860 0.00595 -0.01813
Al4 -0.00075 0.00034 0.00012
Cr1 -0.00014 -0.00057 0.00093
Cr2 0.00065 -0.00019 -0.00019
Cr3 -0.00050 0.00047 0.00051
Cr4 0.00294 0.00084 -0.00025
Ga1 0.00094 -0.00041 0.00111
Ga2 0.00036 0.00080 -0.00176
Ga3 0.00021 0.00045 -0.00035
Ga4 -0.00025 0.00075 -0.00049
Br1 -0.00061 -0.00038 0.00049
Br2 0.00019 0.00021 -0.00002
Br3 -0.00066 0.00091 -0.00129
Br4 0.00003 -0.00037 0.00012
Br5 0.00014 -0.00059 0.00015
Br6 0.00014 -0.00026 -0.00020
Br7 -0.00040 0.00029 0.00008
Br8 -0.00095 0.00008 0.00001
Br9 -0.00022 -0.00011 0.00017
Br10 0.00006 0.00019 -0.00021
Br11 -0.00346 -0.00184 -0.00490
Br12 0.00086 -0.00098 0.00023
Br13 0.00028 -0.00010 -0.00008
Br14 0.00044 -0.00002 -0.00015
Br15 0.00001 -0.00022 -0.00001
Br16 0.03869 0.00650 0.02671
Br17 -0.00038 0.00017 -0.00006
Br18 0.00036 0.00025 -0.00091
Br19 -0.00023 0.00014 0.00003
Br20 -0.00037 0.00002 -0.00026
Br21 -0.00031 -0.00047 0.00041
Br22 0.00015 0.00006 -0.00024
Br23 0.00017 0.00029 0.00009
Br24 -0.00001 -0.00014 0.00013
Br25 -0.00035 0.00011 0.00005
Br26 -0.00006 0.00014 -0.00007
Br27 -0.00037 -0.00004 -0.00032
Br28 0.00586 -0.00447 0.00133
Br29 0.00008 0.00022 -0.00008
Br30 -0.00005 -0.00006 -0.00033
Br31 -0.00538 0.00195 -0.00457
Br32 -0.00015 -0.00052 0.00006
Ag1 -0.00198 -0.00874 -0.00034
Ag2 -0.00037 0.00011 -0.00008
Ag3 -0.00129 0.00088 0.00009
Ag4 0.00004 -0.00007 0.00023

Br17 moved by 0.01500 0.00003 0.00003; energy -152895.006758
O1 0.00846 0.01348 0.00330
O2 0.00059 0.00065 0.00076
O3 0.00027 -0.00003 -0.00004
O4 -0.00010 -0.00025 -0.00045
Al1 -0.00043 -0.00091 -0.00091
Al2 -0.00011 -0.00049 -0.00133
Al3 -0.00035 -0.00013 0.00003
Al4 -0.00070 0.00093 -0.00010
Cr1 0.00016 -0.00097 0.00062
Cr2 0.02151 0.01578 -0.00262
Cr3 -0.00042 0.00052 0.00020
Cr4 0.00023 -0.00062 -0.00023
Ga1 0.00075 -0.00002 0.00001
Ga2 -0.00051 -0.00004 0.00009
Ga3 -0.00183 -0.00159 -0.00244
Ga4 0.01337 0.01279 0.02074
Br1 -0.00007 0.00032 0.00009
Br2 0.00009 0.00029 0.00034
Br3 -0.00049 0.00017 -0.00005
Br4 -0.00043 -0.00072 -0.00066
Br5 0.00347 -0.00063 0.00640
Br6 0.00036 -0.00027 0.00009
Br7 -0.00003 0.00014 0.00018
Br8 0.00028 -0.00018 -0.00001
Br9 -0.00040 -0.00001 0.00044
Br10 0.00036 0.00038 -0.00017
Br11 -0.00022 0.00031 0.00012
Br12 0.00048 0.00113 0.00081
Br13 0.00043 -0.00033 0.00002
Br14 0.00050 -0.00006 -0.00013
Br15 0.00120 0.00322 -0.00057
Br16 0.00047 0.00104 -0.00018
Br17 -0.05514 -0.04402 -0.01883
Br18 0.00009 0.00008 -0.00019
Br19 -0.00025 0.00034 0.00046
Br20 -0.00022 0.00011 0.00002
Br21 -0.00004 -0.00007 0.00006
Br22 0.00007 0.00012 0.00016
Br23 -0.00111 -0.00378 0.00166
Br24 0.00002 -0.00222 -0.00286
Br25 -0.00032 -0.00008 0.00002
Br26 0.00010 -0.00010 0.00052
Br27 0.00815 0.00294 -0.00398
Br28 0.00238 0.00064 -0.00171
Br29 0.00003 0.00047 0.00010
Br30 -0.00045 -0.00005 -0.00043
Br31 0.00134 0.00169 0.00069
Br32 0.00003 0.00003 0.00031
Ag1 0.00010 -0.00077 -0.00020
Ag2 -0.00016 0.00024 -0.00032
Ag3 -0.00151 0.00055 0.00057
Ag4 -0.00001 -0.00003 -0.00042

Br17 moved by -0.01500 -0.00003 -0.00003; energy -152895.006762
O1 -0.00749 -0.01466 -0.00233
O2 0.00076 0.00012 -0.00014
O3 -0.00045 -0.00072 -0.00008
O4 0.00011 -0.00007 -0.00007
Al1 -0.00080 -0.00001 -0.00024
Al2 -0.00018 -0.00020 -0.00035
Al3 0.00191 0.00044 0.00050
Al4 -0.00077 0.00021 -0.00018
Cr1 -0.00102 0.00007 0.00079
Cr2 -0.02067 -0.01779 0.00293
Cr3 -0.00021 0.00040 0.00040
Cr4 0.00046 0.00089 -0.00083
Ga1 0.00061 0.00005 -0.00040
Ga2 0.00013 0.00063 0.00005
Ga3 0.00266 0.00129 0.00153
Ga4 -0.01355 -0.01319 -0.02094
Br1 -0.00047 -0.00034 0.00023
Br2 0.00028 0.00019 -0.00004
Br3 -0.00040 0.00011 0.00006
Br4 0.00039 0.00008 0.00079
Br5 -0.00341 0.00040 -0.00614
Br6 0.00023 -0.00020 0.00019
Br7 0.00000 0.00002 0.00013
Br8 0.00013 -0.00033 0.00003
Br9 -0.00033 0.00000 0.00003
Br10 0.00008 -0.00006 -0.00008
Br11 -0.00013 0.00012 0.00003
Br12 0.00060 -0.00062 -0.00026
Br13 0.00018 -0.00007 -0.00005
Br14 0.00035 0.00007 0.00020
Br15 -0.00107 -0.00340 0.00038
Br16 -0.00050 -0.00134 0.00035
Br17 0.05512 0.04586 0.01837
Br18 0.00013 0.00001 -0.00002
Br19 -0.00052 0.00017 0.00010
Br20 0.00010 -0.00018 -0.00010
Br21 -0.00022 -0.00026 0.00008
Br22 0.00022 0.00015 -0.00006
Br23 0.00120 0.00452 -0.00142
Br24 -0.00014 0.00224 0.00313
Br25 -0.00038 0.00024 0.00013
Br26 -0.00039 0.00025 -0.00037
Br27 -0.00940 -0.00291 0.00350
Br28 -0.00205 -0.00061 0.00110
Br29 0.00021 0.00004 -0.00008
Br30 0.00069 -0.00007 -0.00026
Br31 -0.00177 -0.00190 -0.00065
Br32 -0.00087 -0.00003 -0.00029
Ag1 -0.00010 0.00049 -0.00010
Ag2 -0.00001 0.00019 -0.00060
Ag3 0.00067 -0.00017 0.00056
Ag4 0.00006 -0.00013 0.00043

Br17 moved by 0.00152 0.01492 0.00000; energy -152895.006413
O1 0.01492 0.01579 0.00444
O2 0.00065 0.00055 0.00052
O3 0.00043 0.00050 -0.00001
O4 -0.00028 -0.00040 -0.00058
Al1 -0.00070 -0.00075 -0.00033
Al2 -0.00021 -0.00005 -0.00097
Al3 -0.00018 -0.00204 0.00001
Al4 -0.00048 0.00076 -0.00095
Cr1 -0.00023 -0.00080 0.00062
Cr2 0.01940 0.03648 -0.00531
Cr3 0.00019 0.00180 0.00129
Cr4 0.00003 -0.00137 -0.00006
Ga1 0.00089 -0.00010 0.00027
Ga2 -0.00036 -0.00049 0.00007
Ga3 -0.00229 -0.00203 -0.00336
Ga4 0.01378 0.02756 0.03450
Br1 0.00009 0.00056 0.00005
Br2 0.00025 0.00006 0.00029
Br3 -0.00051 0.00019 -0.00008
Br4 -0.00048 -0.00077 -0.00120
Br5 -0.00157 -0.00123 -0.00092
Br6 0.00027 -0.00041 -0.00003
Br7 0.00001 -0.00003 0.00015
Br8 0.00021 -0.00008 0.00006
Br9 -0.00037 0.00006 0.00021
Br10 0.00040 0.00035 -0.00029
Br11 -0.00047 0.00061 0.00014
Br12 0.00049 0.00127 0.00091
Br13 0.00038 -0.00029 0.00010
Br14 0.00053 -0.00019 -0.00020
Br15 0.00309 0.00387 -0.00063
Br16 0.00042 0.00261 -0.00071
Br17 -0.04919 -0.09682 -0.03071
Br18 0.00001 0.00016 -0.00028
Br19 -0.00043 0.00016 0.00026
Br20 -0.00012 0.00011 0.00011
Br21 -0.00014 0.00003 0.00001
Br22 0.00014 0.00010 0.00007
Br23 -0.00146 0.00984 -0.00359
Br24 -0.00066 0.00099 0.00429
Br25 -0.00042 0.00024 0.00028
Br26 -0.00059 -0.00016 0.00059
Br27 0.00092 -0.00144 -0.00054
Br28 0.00235 0.00070 -0.00133
Br29 0.00016 0.00036 0.00002
Br30 -0.00059 0.00137 0.00236
Br31 0.00194 0.00235 0.00064
Br32 0.00058 -0.00028 0.00049
Ag1 0.00007 -0.00109 -0.00028
Ag2 -0.00009 0.00016 -0.00019
Ag3 -0.00070 0.00118 0.00019
Ag4 -0.00008 0.00005 -0.00041

Br17 moved by -0.00152 -0.01492 0.00000; energy -152895.006388
O1 -0.01424 -0.01712 -0.00351
O2 0.00070 0.00022 0.00012
O3 -0.00062 -0.00124 -0.00012
O4 0.00030 0.00009 0.00005
Al1 -0.00053 -0.00018 -0.00084
Al2 -0.00007 -0.00065 -0.00072
Al3 0.00173 0.00234 0.00053
Al4 -0.00099 0.00037 0.00069
Cr1 -0.00062 -0.00010 0.00078
Cr2 -0.01981 -0.03989 0.00627
Cr3 -0.00080 -0.00090 -0.00066
Cr4 0.00067 0.00163 -0.00099
Ga1 0.00046 0.00013 -0.00064
Ga2 -0.00001 0.00107 0.00008
Ga3 0.00311 0.00173 0.00247
Ga4 -0.01472 -0.02799 -0.03580
Br1 -0.00062 -0.00058 0.00026
Br2 0.00012 0.00042 0.00002
Br3 -0.00038 0.00009 0.00009
Br4 0.00046 0.00016 0.00131
Br5 0.00170 0.00097 0.00131
Br6 0.00032 -0.00005 0.00030
Br7 -0.00004 0.00019 0.00016
Br8 0.00020 -0.00043 -0.00004
Br9 -0.00035 -0.00007 0.00027
Br10 0.00003 -0.00004 0.00004
Br11 0.00011 -0.00018 0.00001
Br12 0.00060 -0.00077 -0.00037
Br13 0.00023 -0.00010 -0.00014
Br14 0.00031 0.00020 0.00027
Br15 -0.00302 -0.00410 0.00046
Br16 -0.00043 -0.00282 0.00084
Br17 0.05097 0.10043 0.03066
Br18 0.00021 -0.00006 0.00007
Br19 -0.00034 0.00036 0.00030
Br20 0.00000 -0.00018 -0.00019
Br21 -0.00012 -0.00035 0.00013
Br22 0.00015 0.00017 0.00004
Br23 0.00162 -0.00945 0.00395
Br24 0.00058 -0.00097 -0.00407
Br25 -0.00028 -0.00008 -0.00013
Br26 0.00029 0.00032 -0.00048
Br27 -0.00180 0.00162 -0.00012
Br28 -0.00206 -0.00071 0.00075
Br29 0.00008 0.00016 0.00000
Br30 0.00081 -0.00146 -0.00297
Br31 -0.00234 -0.00256 -0.00060
Br32 -0.00143 0.00028 -0.00047
Ag1 -0.00008 0.00080 -0.00001
Ag2 -0.00008 0.00027 -0.00073
Ag3 -0.00013 -0.00079 0.00095
Ag4 0.00012 -0.00020 0.00041

Br17 moved by 0.00050 0.00502 0.01413; energy -152895.006355
O1 0.01498 0.01768 -0.00355
O2 0.00054 0.00055 0.00169
O3 -0.00002 -0.00031 -0.00064
O4 0.00010 -0.00016 0.00072
Al1 -0.00087 -0.00044 -0.00184
Al2 -0.00009 -0.00077 -0.00287
Al3 0.00013 -0.00030 0.00116
Al4 -0.00052 -0.00047 -0.00210
Cr1 0.00000 -0.00058 0.00041
Cr2 0.00553 0.00863 0.01260
Cr3 -0.00106 0.00173 -0.00053
Cr4 0.00010 -0.00050 -0.00012
Ga1 0.00064 0.00026 -0.00102
Ga2 -0.00019 0.00015 0.00098
Ga3 -0.00187 -0.00330 0.00168
Ga4 0.01576 0.02912 0.05921
Br1 -0.00018 0.00014 -0.00024
Br2 0.00021 0.00020 0.00070
Br3 -0.00054 0.00016 0.00023
Br4 -0.00078 -0.00294 0.00313
Br5 0.00773 -0.00055 0.00793
Br6 0.00022 -0.00046 0.00043
Br7 0.00004 0.00006 0.00018
Br8 0.00033 -0.00027 -0.00015
Br9 -0.00029 -0.00026 0.00063
Br10 0.00032 0.00017 0.00022
Br11 -0.00027 0.00024 0.00002
Br12 0.00062 0.00093 0.00013
Br13 0.00035 -0.00010 0.00030
Br14 0.00072 -0.00022 0.00020
Br15 -0.00099 -0.00141 -0.00312
Br16 0.00004 -0.00019 0.00006
Br17 -0.03328 -0.05872 -0.09295
Br18 0.00019 -0.00004 0.00009
Br19 -0.00026 0.00064 0.00089
Br20 -0.00018 0.00011 0.00007
Br21 -0.00023 -0.00008 -0.00018
Br22 0.00023 0.00011 0.00059
Br23 0.00043 0.00057 -0.00098
Br24 -0.00154 0.00626 0.00872
Br25 -0.00064 0.00099 0.00080
Br26 0.00000 -0.00018 0.00166
Br27 -0.00411 -0.00077 -0.00053
Br28 -0.00008 -0.00056 -0.00011
Br29 0.00036 0.00026 0.00035
Br30 -0.00107 0.00279 0.00438
Br31 0.00125 0.00148 0.00008
Br32 0.00011 0.00024 -0.00019
Ag1 0.00008 -0.00040 0.00013
Ag2 -0.00031 0.00040 -0.00075
Ag3 -0.00150 0.00024 0.00243
Ag4 -0.00014 -0.00011 -0.00095

Br17 moved by -0.00050 -0.00502 -0.01413; energy -152895.006330
O1 -0.01418 -0.01891 0.00456
O2 0.00081 0.00022 -0.00106
O3 -0.00017 -0.00044 0.00052
O4 -0.00009 -0.00017 -0.00125
Al1 -0.00035 -0.00049 0.00069
Al2 -0.00019 0.00008 0.00120
Al3 0.00145 0.00062 -0.00065
Al4 -0.00095 0.00161 0.00183
Cr1 -0.00086 -0.00032 0.00101
Cr2 -0.00425 -0.00969 -0.01262
Cr3 0.00044 -0.00080 0.00116
Cr4 0.00061 0.00078 -0.00094
Ga1 0.00071 -0.00023 0.00065
Ga2 -0.00018 0.00044 -0.00085
Ga3 0.00270 0.00303 -0.00263
Ga4 -0.01816 -0.03211 -0.06364
Br1 -0.00036 -0.00015 0.00056
Br2 0.00016 0.00028 -0.00040
Br3 -0.00036 0.00012 -0.00021
Br4 0.00071 0.00222 -0.00292
Br5 -0.00781 0.00033 -0.00775
Br6 0.00037 0.00000 -0.00016
Br7 -0.00007 0.00010 0.00012
Br8 0.00008 -0.00024 0.00018
Br9 -0.00044 0.00025 -0.00017
Br10 0.00012 0.00015 -0.00047
Br11 -0.00008 0.00018 0.00014
Br12 0.00046 -0.00042 0.00043
Br13 0.00026 -0.00029 -0.00034
Br14 0.00012 0.00022 -0.00013
Br15 0.00116 0.00129 0.00294
Br16 -0.00006 -0.00011 0.00012
Br17 0.03500 0.06219 0.09719
Br18 0.00003 0.00014 -0.00030
Br19 -0.00051 -0.00012 -0.00034
Br20 0.00005 -0.00018 -0.00015
Br21 -0.00003 -0.00025 0.00033
Br22 0.00006 0.00016 -0.00049
Br23 -0.00034 0.00020 0.00122
Br24 0.00151 -0.00643 -0.00871
Br25 -0.00006 -0.00083 -0.00065
Br26 -0.00028 0.00033 -0.00151
Br27 0.00319 0.00089 -0.00013
Br28 0.00036 0.00057 -0.00046
Br29 -0.00012 0.00026 -0.00033
Br30 0.00125 -0.00277 -0.00486
Br31 -0.00169 -0.00174 -0.00006
Br32 -0.00095 -0.00025 0.00022
Ag1 -0.00009 0.00012 -0.00042
Ag2 0.00014 0.00004 -0.00016
Ag3 0.00068 0.00015 -0.00130
Ag4 0.00018 -0.00005 0.00097

Br18 moved by 0.01500 0.00003 0.00003; energy -152895.006566
O1 0.00042 -0.00085 0.00078
O2 0.00071 -0.00008 0.00003
O3 -0.00024 -0.00010 0.00016
O4 -0.00329 -0.00212 0.00183
Al1 -0.00097 0.00110 0.00105
Al2 -0.00086 0.00026 -0.00074
Al3 0.00172 -0.00060 -0.00037
Al4 0.00198 0.00076 0.00074
Cr1 -0.00073 -0.00043 0.00095
Cr2 0.00036 -0.00037 -0.00054
Cr3 0.00210 0.00125 -0.00107
Cr4 0.00075 -0.00005 -0.00032
Ga1 0.05531 -0.04562 0.03152
Ga2 0.00023 -0.00058 -0.00061
Ga3 0.00010 0.00054 -0.00045
Ga4 -0.00023 0.00019 -0.00028
Br1 -0.00035 0.00007 0.00018
Br2 0.00049 0.00003 0.00031
Br3 0.00707 -0.00727 0.00105
Br4 -0.00021 -0.00019 0.00030
Br5 0.00010 -0.00022 0.00024
Br6 0.00383 -0.00222 0.00902
Br7 -0.00010 0.00012 0.00011
Br8 0.00271 0.00056 0.00204
Br9 0.00516 -0.00319 -0.00073
Br10 0.00025 0.00021 -0.00047
Br11 -0.00047 0.00039 0.00018
Br12 0.00061 -0.00004 0.00025
Br13 0.00094 0.00287 -0.00091
Br14 0.00067 0.00118 -0.00259
Br15 -0.00003 -0.00020 -0.00002
Br16 -0.00017 0.00006 -0.00023
Br17 -0.00024 0.00024 -0.00005
Br18 -0.08114 0.05240 -0.03331
Br19 0.00006 -0.00021 0.00012
Br20 0.00002 -0.00004 -0.00026
Br21 -0.00057 0.00019 0.00017
Br22 0.00024 0.00012 -0.00005
Br23 0.00006 0.00026 0.00046
Br24 -0.00007 -0.00007 0.00018
Br25 -0.00059 -0.00004 0.00002
Br26 -0.00055 -0.00037 0.00019
Br27 -0.00037 -0.00003 -0.00027
Br28 -0.00022 -0.00018 0.00051
Br29 0.00081 -0.00008 -0.00005
Br30 0.00021 -0.00014 -0.00034
Br31 -0.00029 -0.00004 0.00011
Br32 -0.00020 -0.00022 0.00007
Ag1 0.00018 -0.00013 -0.00002
Ag2 0.00531 0.00238 -0.00929
Ag3 -0.00061 0.00043 0.00044
Ag4 0.00009 0.00013 -0.00003

Br18 moved by -0.01500 -0.00003 -0.00003; energy -152895.006558
O1 0.00055 -0.00020 0.00027
O2 0.00065 0.00084 0.00059
O3 0.00005 -0.00064 -0.00028
O4 0.00330 0.00172 -0.00226
Al1 -0.00026 -0.00200 -0.00218
Al2 0.00057 -0.00094 -0.00092
Al3 -0.00012 0.00093 0.00089
Al4 -0.00341 0.00041 -0.00099
Cr1 -0.00014 -0.00047 0.00046
Cr2 0.00085 -0.00083 0.00043
Cr3 -0.00275 -0.00035 0.00164
Cr4 -0.00004 0.00034 -0.00074
Ga1 -0.05550 0.04814 -0.03384
Ga2 -0.00058 0.00117 0.00075
Ga3 0.00075 -0.00080 -0.00047
Ga4 -0.00020 -0.00040 0.00039
Br1 -0.00019 -0.00008 0.00014
Br2 -0.00012 0.00045 -0.00001
Br3 -0.00812 0.00773 -0.00102
Br4 0.00017 -0.00046 -0.00015
Br5 -0.00004 -0.00002 0.00009
Br6 -0.00326 0.00176 -0.00888
Br7 0.00007 0.00004 0.00020
Br8 -0.00222 -0.00104 -0.00195
Br9 -0.00575 0.00311 0.00119
Br10 0.00018 0.00011 0.00021
Br11 0.00011 0.00003 -0.00003
Br12 0.00047 0.00055 0.00029
Br13 -0.00032 -0.00321 0.00086
Br14 0.00020 -0.00117 0.00267
Br15 0.00017 0.00005 -0.00017
Br16 0.00014 -0.00037 0.00042
Br17 -0.00020 0.00044 -0.00029
Br18 0.08230 -0.05510 0.03578
Br19 -0.00083 0.00072 0.00043
Br20 -0.00015 -0.00003 0.00018
Br21 0.00031 -0.00053 -0.00004
Br22 0.00005 0.00015 0.00015
Br23 0.00004 0.00044 -0.00020
Br24 -0.00003 0.00006 0.00005
Br25 -0.00011 0.00020 0.00013
Br26 0.00026 0.00053 -0.00007
Br27 -0.00057 0.00016 -0.00035
Br28 0.00045 0.00021 -0.00108
Br29 -0.00056 0.00058 0.00007
Br30 0.00004 0.00003 -0.00034
Br31 -0.00019 -0.00024 -0.00008
Br32 -0.00064 0.00021 -0.00004
Ag1 -0.00019 -0.00014 -0.00027
Ag2 -0.00497 -0.00174 0.00762
Ag3 -0.00019 -0.00004 0.00070
Ag4 -0.00005 -0.00028 0.00005

Br18 moved by 0.00152 0.01492 0.00000; energy -152895.006703
O1 0.00046 -0.00033 0.00021
O2 0.00095 0.00080 0.00045
O3 -0.00018 -0.00083 -0.00049
O4 -0.00079 0.00829 -0.01162
Al1 -0.00101 -0.00087 -0.00132
Al2 0.00010 -0.00098 -0.00089
Al3 0.00055 0.00021 0.00149
Al4 -0.00314 -0.00237 -0.00027
Cr1 -0.00037 -0.00079 0.00070
Cr2 0.00085 -0.00075 0.00044
Cr3 0.00053 0.00272 0.00369
Cr4 0.00026 0.00033 -0.00056
Ga1 -0.04504 0.05098 -0.03314
Ga2 -0.00086 0.00218 0.00060
Ga3 0.00060 -0.00037 -0.00046
Ga4 -0.00011 -0.00049 0.00042
Br1 -0.00024 -0.00018 0.00011
Br2 0.00005 0.00046 0.00005
Br3 -0.00566 0.00210 -0.00093
Br4 -0.00008 -0.00049 -0.00021
Br5 -0.00006 0.00000 0.00005
Br6 0.00015 -0.00152 0.00103
Br7 0.00000 0.00007 0.00016
Br8 0.00058 -0.00082 0.00001
Br9 -0.00130 0.00049 0.00009
Br10 0.00028 0.00021 0.00008
Br11 -0.00010 0.00009 0.00008
Br12 0.00050 0.00032 0.00023
Br13 0.00132 0.00140 -0.00027
Br14 0.00104 -0.00064 -0.00038
Br15 0.00004 -0.00002 -0.00009
Br16 0.00011 -0.00030 -0.00010
Br17 -0.00019 0.00044 -0.00029
Br18 0.04630 -0.06806 0.04932
Br19 -0.00058 0.00086 0.00031
Br20 -0.00009 -0.00004 -0.00004
Br21 0.00018 0.00129 0.00197
Br22 0.00024 0.00029 0.00005
Br23 -0.00018 0.00025 -0.00041
Br24 -0.00010 0.00008 0.00008
Br25 -0.00043 0.00074 0.00028
Br26 0.00003 0.00039 -0.00073
Br27 -0.00059 0.00016 -0.00041
Br28 -0.00018 0.00207 -0.00290
Br29 0.00042 0.00071 0.00026
Br30 0.00008 0.00008 -0.00026
Br31 -0.00024 -0.00018 -0.00014
Br32 -0.00050 0.00013 -0.00001
Ag1 0.00015 0.00018 -0.00038
Ag2 0.00629 0.00245 -0.00668
Ag3 -0.00013 -0.00009 0.00075
Ag4 0.00007 -0.00066 0.00004

Br18 moved by -0.00152 -0.01492 0.00000; energy -152895.006704
O1 0.00051 -0.00072 0.00084
O2 0.00041 -0.00003 0.00016
O3 -0.00001 0.00009 0.00037
O4 0.00078 -0.00847 0.01089
Al1 -0.00021 -0.00006 0.00018
Al2 -0.00039 0.00029 -0.00077
Al3 0.00105 0.00010 -0.00100
Al4 0.00165 0.00352 0.00000
Cr1 -0.00050 -0.00011 0.00071
Cr2 0.00036 -0.00045 -0.00055
Cr3 -0.00116 -0.00177 -0.00309
Cr4 0.00046 -0.00005 -0.00050
Ga1 0.04450 -0.05020 0.03140
Ga2 0.00049 -0.00158 -0.00043
Ga3 0.00024 0.00013 -0.00046
Ga4 -0.00032 0.00029 -0.00032
Br1 -0.00031 0.00016 0.00020
Br2 0.00032 0.00002 0.00025
Br3 0.00471 -0.00182 0.00095
Br4 0.00005 -0.00016 0.00036
Br5 0.00012 -0.00024 0.00028
Br6 0.00047 0.00105 -0.00069
Br7 -0.00003 0.00009 0.00015
Br8 -0.00019 0.00030 -0.00001
Br9 0.00055 -0.00049 0.00037
Br10 0.00015 0.00010 -0.00033
Br11 -0.00026 0.00034 0.00008
Br12 0.00059 0.00018 0.00031
Br13 -0.00070 -0.00178 0.00022
Br14 -0.00020 0.00064 0.00047
Br15 0.00010 -0.00013 -0.00009
Br16 -0.00014 -0.00001 0.00028
Br17 -0.00026 0.00025 -0.00005
Br18 -0.04412 0.06736 -0.04813
Br19 -0.00017 -0.00038 0.00024
Br20 -0.00003 -0.00004 -0.00004
Br21 -0.00044 -0.00156 -0.00178
Br22 0.00005 -0.00002 0.00005
Br23 0.00028 0.00046 0.00066
Br24 0.00000 -0.00009 0.00015
Br25 -0.00027 -0.00059 -0.00013
Br26 -0.00032 -0.00023 0.00084
Br27 -0.00036 -0.00003 -0.00022
Br28 0.00043 -0.00211 0.00243
Br29 -0.00020 -0.00020 -0.00024
Br30 0.00016 -0.00020 -0.00042
Br31 -0.00024 -0.00010 0.00016
Br32 -0.00033 -0.00014 0.00003
Ag1 -0.00015 -0.00045 0.00009
Ag2 -0.00643 -0.00212 0.00574
Ag3 -0.00069 0.00048 0.00039
Ag4 -0.00002 0.00051 -0.00002

Br18 moved by 0.00050 0.00502 0.01413; energy -152895.006894
O1 0.00056 -0.00057 0.00116
O2 0.00089 0.00052 0.00000
O3 0.00015 -0.00040 0.00107
O4 0.00005 -0.00536 0.00006
Al1 -0.00088 -0.00112 -0.00041
Al2 -0.00063 -0.00014 -0.00009
Al3 0.00040 0.00077 -0.00117
Al4 0.00052 0.00164 0.00127
Cr1 -0.00054 -0.00073 0.00072
Cr2 0.00029 -0.00009 -0.00068
Cr3 -0.00017 0.00260 -0.00110
Cr4 0.00041 -0.00002 -0.00126
Ga1 0.02391 -0.02075 0.02369
Ga2 -0.00146 0.00020 -0.00209
Ga3 0.00033 -0.00045 -0.00146
Ga4 -0.00015 0.00009 -0.00049
Br1 -0.00009 0.00002 0.00062
Br2 0.00031 0.00019 0.00004
Br3 -0.00418 0.00208 -0.00074
Br4 0.00028 -0.00060 0.00028
Br5 0.00007 -0.00020 0.00029
Br6 0.00621 -0.00226 0.00869
Br7 -0.00001 0.00013 0.00027
Br8 0.00229 0.00018 0.00138
Br9 -0.00186 0.00056 0.00040
Br10 0.00031 0.00033 -0.00025
Br11 -0.00028 0.00031 0.00035
Br12 0.00042 0.00050 0.00048
Br13 -0.00018 -0.00053 -0.00011
Br14 0.00032 -0.00120 0.00415
Br15 0.00008 -0.00017 0.00037
Br16 -0.00024 -0.00019 0.00083
Br17 -0.00029 0.00022 0.00004
Br18 -0.01730 0.02643 -0.04845
Br19 -0.00010 0.00009 0.00001
Br20 -0.00001 -0.00009 0.00012
Br21 0.00007 0.00214 0.00219
Br22 0.00017 0.00014 -0.00017
Br23 0.00031 0.00014 0.00056
Br24 -0.00011 0.00001 0.00024
Br25 -0.00037 -0.00018 -0.00022
Br26 -0.00053 -0.00041 0.00002
Br27 -0.00027 -0.00008 -0.00018
Br28 0.00059 -0.00206 0.00176
Br29 0.00008 0.00063 0.00003
Br30 0.00012 -0.00005 -0.00035
Br31 -0.00018 -0.00016 0.00032
Br32 -0.00033 -0.00001 0.00018
Ag1 0.00031 -0.00038 -0.00086
Ag2 -0.00855 -0.00196 0.00797
Ag3 -0.00069 0.00036 0.00035
Ag4 -0.00003 -0.00012 0.00011

Br18 moved by -0.00050 -0.00502 -0.01413; energy -152895.006898
O1 0.00041 -0.00047 -0.00011
O2 0.00047 0.00025 0.00062
O3 -0.00033 -0.00035 -0.00116
O4 -0.00003 0.00503 -0.00052
Al1 -0.00035 0.00019 -0.00075
Al2 0.00034 -0.00055 -0.00157
Al3 0.00120 -0.00045 0.00164
Al4 -0.00199 -0.00047 -0.00153
Cr1 -0.00033 -0.00017 0.00067
Cr2 0.00092 -0.00111 0.00056
Cr3 -0.00046 -0.00170 0.00168
Cr4 0.00030 0.00030 0.00018
Ga1 -0.02260 0.02104 -0.02365
Ga2 0.00108 0.00038 0.00220
Ga3 0.00051 0.00020 0.00054
Ga4 -0.00027 -0.00029 0.00059
Br1 -0.00045 -0.00004 -0.00030
Br2 0.00007 0.00028 0.00026
Br3 0.00331 -0.00183 0.00075
Br4 -0.00032 -0.00005 -0.00013
Br5 0.00000 -0.00004 0.00004
Br6 -0.00575 0.00181 -0.00856
Br7 -0.00002 0.00003 0.00004
Br8 -0.00182 -0.00068 -0.00133
Br9 0.00112 -0.00055 0.00007
Br10 0.00012 -0.00001 0.00000
Br11 -0.00007 0.00012 -0.00019
Br12 0.00067 0.00000 0.00006
Br13 0.00078 0.00012 0.00007
Br14 0.00052 0.00124 -0.00415
Br15 0.00006 0.00002 -0.00056
Br16 0.00020 -0.00013 -0.00063
Br17 -0.00015 0.00047 -0.00038
Br18 0.01719 -0.02682 0.04808
Br19 -0.00067 0.00043 0.00054
Br20 -0.00011 0.00002 -0.00020
Br21 -0.00033 -0.00238 -0.00200
Br22 0.00012 0.00013 0.00027
Br23 -0.00021 0.00057 -0.00030
Br24 0.00002 -0.00002 -0.00001
Br25 -0.00033 0.00033 0.00037
Br26 0.00024 0.00057 0.00010
Br27 -0.00067 0.00020 -0.00044
Br28 -0.00034 0.00202 -0.00227
Br29 0.00016 -0.00011 -0.00001
Br30 0.00013 -0.00006 -0.00033
Br31 -0.00029 -0.00012 -0.00029
Br32 -0.00051 0.00000 -0.00015
Ag1 -0.00031 0.00010 0.00056
Ag2 0.00884 0.00257 -0.00908
Ag3 -0.00012 0.00003 0.00079
Ag4 0.00007 -0.00004 -0.00009

Br19 moved by 0.01500 0.00003 0.00003; energy -152895.006261
O1 0.00074 -0.00050 0.00023
O2 0.01015 0.00257 -0.01202
O3 -0.00037 -0.00090 -0.00045
O4 0.00007 -0.00002 0.00022
Al1 -0.00446 -0.00379 -0.00105
Al2 0.09958 -0.05041 -0.06526
Al3 0.00038 0.00173 0.00114
Al4 0.00021 0.00027 -0.00066
Cr1 0.00109 -0.00053 0.00435
Cr2 0.00061 -0.00055 0.00013
Cr3 -0.00041 0.00059 0.00011
Cr4 0.00060 0.00005 -0.00030
Ga1 -0.00031 0.00049 -0.00063
Ga2 0.00004 0.00045 0.00019
Ga3 0.00129 -0.00056 -0.00076
Ga4 -0.00135 0.00117 -0.00006
Br1 -0.00029 -0.00004 0.00009
Br2 0.00833 -0.00649 -0.00139
Br3 -0.00007 -0.00006 -0.00009
Br4 0.00001 -0.00037 -0.00001
Br5 0.00250 -0.00004 0.00232
Br6 0.00036 -0.00024 0.00026
Br7 -0.00038 0.00013 -0.00045
Br8 0.00014 -0.00031 -0.00004
Br9 -0.00010 0.00037 0.00037
Br10 0.00060 0.00066 -0.00038
Br11 -0.00023 0.00021 -0.00001
Br12 0.00046 0.00035 0.00048
Br13 0.00009 -0.00027 -0.00002
Br14 0.00042 -0.00001 0.00007
Br15 -0.00002 0.00001 -0.00024
Br16 0.00034 -0.00053 0.00005
Br17 -0.00009 0.00028 -0.00002
Br18 0.00055 -0.00020 0.00027
Br19 -0.12223 0.05781 0.07643
Br20 -0.00028 0.00027 -0.00006
Br21 -0.00016 -0.00020 0.00001
Br22 -0.00055 -0.00067 -0.00182
Br23 0.00006 0.00032 0.00013
Br24 0.00198 -0.00022 -0.00096
Br25 0.00035 0.00134 0.00087
Br26 -0.00022 0.00003 0.00022
Br27 -0.00047 0.00001 -0.00037
Br28 0.00042 -0.00170 -0.00185
Br29 0.00311 -0.00003 0.00107
Br30 0.00030 -0.00011 -0.00070
Br31 -0.00029 -0.00037 -0.00061
Br32 -0.00107 0.00011 0.00023
Ag1 -0.00011 -0.00001 -0.00007
Ag2 0.00027 0.00033 -0.00063
Ag3 0.00044 0.00016 0.00095
Ag4 -0.00206 -0.00059 0.00071

Br19 moved by -0.01500 -0.00003 -0.00003; energy -152895.006292
O1 0.00022 -0.00054 0.00083
O2 -0.00873 -0.00182 0.01246
O3 0.00018 0.00016 0.00033
O4 -0.00006 -0.00030 -0.00074
Al1 0.00327 0.00285 -0.00010
Al2 -0.09607 0.04678 0.05972
Al3 0.00123 -0.00141 -0.00063
Al4 -0.00170 0.00087 0.00041
Cr1 -0.00193 -0.00034 -0.00295
Cr2 0.00060 -0.00065 -0.00024
Cr3 -0.00022 0.00033 0.00050
Cr4 0.00011 0.00023 -0.00077
Ga1 0.00167 -0.00046 0.00025
Ga2 -0.00042 0.00014 -0.00005
Ga3 -0.00042 0.00030 -0.00015
Ga4 0.00095 -0.00140 0.00017
Br1 -0.00025 0.00002 0.00023
Br2 -0.00786 0.00684 0.00167
Br3 -0.00083 0.00034 0.00010
Br4 -0.00005 -0.00027 0.00015
Br5 -0.00239 -0.00016 -0.00194
Br6 0.00023 -0.00022 0.00002
Br7 0.00034 0.00002 0.00076
Br8 0.00027 -0.00020 0.00006
Br9 -0.00064 -0.00038 0.00010
Br10 -0.00017 -0.00035 0.00012
Br11 -0.00012 0.00021 0.00017
Br12 0.00063 0.00015 0.00007
Br13 0.00052 -0.00013 -0.00002
Br14 0.00043 0.00002 0.00001
Br15 0.00016 -0.00016 0.00005
Br16 -0.00037 0.00021 0.00013
Br17 -0.00035 0.00040 -0.00032
Br18 -0.00034 0.00030 -0.00048
Br19 0.11763 -0.05426 -0.07194
Br20 0.00016 -0.00034 -0.00001
Br21 -0.00010 -0.00013 0.00013
Br22 0.00081 0.00096 0.00198
Br23 0.00004 0.00039 0.00012
Br24 -0.00216 0.00021 0.00125
Br25 -0.00105 -0.00122 -0.00073
Br26 -0.00007 0.00013 -0.00011
Br27 -0.00047 0.00011 -0.00025
Br28 -0.00017 0.00171 0.00129
Br29 -0.00299 0.00057 -0.00110
Br30 -0.00006 -0.00001 0.00002
Br31 -0.00019 0.00009 0.00064
Br32 0.00021 -0.00010 -0.00022
Ag1 0.00011 -0.00027 -0.00022
Ag2 -0.00044 0.00011 -0.00029
Ag3 -0.00126 0.00023 0.00020
Ag4 0.00211 0.00044 -0.00068

Br19 moved by 0.00152 0.01492 0.00000; energy -152895.006922
O1 0.00019 -0.00091 0.00095
O2 0.00426 -0.00256 -0.00454
O3 -0.00004 -0.00012 -0.00009
O4 0.00027 0.00069 -0.00022
Al1 -0.00159 -0.00058 0.00048
Al2 -0.03961 0.03146 0.02723
Al3 0.00090 -0.00052 -0.00027
Al4 -0.00054 -0.00074 -0.00087
Cr1 0.00075 0.00221 0.00130
Cr2 0.00083 -0.00051 -0.00039
Cr3 -0.00038 -0.00003 0.00022
Cr4 0.00040 0.00035 -0.00022
Ga1 0.00110 -0.00075 0.00039
Ga2 -0.00008 -0.00006 0.00009
Ga3 0.00057 0.00010 -0.00018
Ga4 -0.00018 0.00084 -0.00068
Br1 -0.00026 0.00003 0.00016
Br2 -0.00697 0.00236 0.00128
Br3 -0.00067 0.00041 0.00006
Br4 -0.00005 -0.00028 0.00020
Br5 0.00115 -0.00078 0.00105
Br6 0.00036 -0.00007 0.00004
Br7 0.00003 -0.00007 0.00024
Br8 0.00013 -0.00019 0.00003
Br9 -0.00009 0.00024 -0.00004
Br10 -0.00010 -0.00022 -0.00050
Br11 -0.00017 0.00023 0.00011
Br12 0.00053 0.00023 0.00016
Br13 0.00026 0.00018 0.00001
Br14 0.00034 0.00013 0.00004
Br15 0.00001 -0.00014 -0.00012
Br16 -0.00016 0.00007 0.00013
Br17 -0.00012 0.00023 0.00028
Br18 -0.00031 0.00071 -0.00047
Br19 0.04306 -0.03851 -0.03362
Br20 0.00006 -0.00031 -0.00060
Br21 -0.00021 -0.00005 0.00004
Br22 -0.00228 0.00118 0.00650
Br23 0.00003 0.00039 0.00020
Br24 0.00023 0.00019 -0.00018
Br25 0.00061 0.00258 0.00120
Br26 -0.00006 0.00031 0.00019
Br27 -0.00063 0.00015 -0.00009
Br28 -0.00092 0.00178 0.00246
Br29 -0.00010 -0.00002 -0.00008
Br30 0.00005 -0.00037 -0.00028
Br31 -0.00025 -0.00007 0.00037
Br32 -0.00059 0.00033 -0.00083
Ag1 0.00004 -0.00030 -0.00011
Ag2 -0.00012 -0.00055 -0.00020
Ag3 -0.00044 0.00050 -0.00005
Ag4 0.00073 0.00081 -0.00078

Br19 moved by -0.00152 -0.01492 0.00000; energy -152895.006918
O1 0.00078 -0.00013 0.00009
O2 -0.00299 0.00329 0.00523
O3 -0.00015 -0.00062 -0.00002
O4 -0.00025 -0.00101 -0.00031
Al1 0.00039 -0.00031 -0.00161
Al2 0.03987 -0.03170 -0.02925
Al3 0.00071 0.00083 0.00077
Al4 -0.00094 0.00186 0.00061
Cr1 -0.00162 -0.00311 0.00007
Cr2 0.00038 -0.00069 0.00029
Cr3 -0.00025 0.00094 0.00038
Cr4 0.00031 -0.00007 -0.00085
Ga1 0.00026 0.00078 -0.00076
Ga2 -0.00029 0.00065 0.00005
Ga3 0.00029 -0.00036 -0.00074
Ga4 -0.00024 -0.00103 0.00079
Br1 -0.00029 -0.00005 0.00017
Br2 0.00739 -0.00187 -0.00099
Br3 -0.00023 -0.00013 -0.00004
Br4 0.00001 -0.00036 -0.00006
Br5 -0.00108 0.00053 -0.00073
Br6 0.00023 -0.00040 0.00023
Br7 -0.00006 0.00023 0.00007
Br8 0.00028 -0.00033 -0.00001
Br9 -0.00063 -0.00025 0.00050
Br10 0.00053 0.00053 0.00025
Br11 -0.00018 0.00019 0.00005
Br12 0.00056 0.00027 0.00038
Br13 0.00034 -0.00057 -0.00005
Br14 0.00051 -0.00012 0.00003
Br15 0.00013 -0.00001 -0.00007
Br16 0.00013 -0.00038 0.00005
Br17 -0.00032 0.00046 -0.00062
Br18 0.00052 -0.00058 0.00026
Br19 -0.04429 0.03861 0.03446
Br20 -0.00018 0.00023 0.00053
Br21 -0.00005 -0.00027 0.00010
Br22 0.00259 -0.00090 -0.00644
Br23 0.00007 0.00032 0.00006
Br24 -0.00033 -0.00021 0.00042
Br25 -0.00137 -0.00249 -0.00108
Br26 -0.00023 -0.00015 -0.00007
Br27 -0.00032 -0.00002 -0.00053
Br28 0.00114 -0.00175 -0.00295
Br29 0.00034 0.00053 0.00011
Br30 0.00019 0.00025 -0.00040
Br31 -0.00022 -0.00021 -0.00034
Br32 -0.00025 -0.00035 0.00088
Ag1 -0.00005 0.00002 -0.00018
Ag2 -0.00006 0.00098 -0.00071
Ag3 -0.00037 -0.00010 0.00119
Ag4 -0.00069 -0.00096 0.00080

Br19 moved by 0.00050 0.00502 0.01413; energy -152895.006508
O1 0.00031 -0.00087 0.00169
O2 -0.00834 -0.00266 0.00428
O3 0.00028 0.00012 0.00093
O4 0.00019 0.00031 -0.00051
Al1 0.00196 0.00210 0.00112
Al2 -0.07152 0.04191 0.05842
Al3 0.00061 -0.00125 -0.00097
Al4 -0.00112 -0.00013 -0.00010
Cr1 0.00102 0.00187 -0.00255
Cr2 0.00086 -0.00065 -0.00079
Cr3 -0.00050 0.00009 0.00026
Cr4 -0.00035 0.00008 -0.00183
Ga1 0.00121 -0.00053 0.00061
Ga2 -0.00017 0.00023 -0.00046
Ga3 -0.00074 0.00066 -0.00082
Ga4 -0.00046 0.00073 -0.00153
Br1 -0.00033 -0.00008 0.00043
Br2 -0.00171 0.00062 -0.00123
Br3 -0.00062 0.00028 -0.00002
Br4 0.00003 -0.00028 0.00029
Br5 0.00228 -0.00052 0.00181
Br6 0.00029 -0.00014 -0.00008
Br7 0.00028 -0.00006 0.00080
Br8 0.00013 -0.00020 0.00015
Br9 -0.00034 -0.00033 -0.00020
Br10 -0.00039 -0.00068 -0.00020
Br11 0.00001 0.00012 0.00023
Br12 0.00071 0.00002 0.00019
Br13 0.00039 0.00007 -0.00006
Br14 0.00045 0.00003 0.00002
Br15 0.00022 -0.00021 0.00034
Br16 -0.00020 0.00024 0.00024
Br17 -0.00002 0.00027 0.00060
Br18 -0.00017 0.00031 -0.00051
Br19 0.08268 -0.05142 -0.07910
Br20 0.00025 -0.00012 0.00160
Br21 -0.00009 -0.00016 0.00020
Br22 -0.00371 0.00495 0.00977
Br23 0.00006 0.00042 0.00025
Br24 -0.00098 0.00003 0.00080
Br25 0.00048 0.00144 0.00042
Br26 -0.00002 0.00030 -0.00004
Br27 -0.00069 0.00029 0.00017
Br28 -0.00169 0.00397 0.00457
Br29 0.00002 -0.00009 0.00010
Br30 -0.00045 0.00007 -0.00026
Br31 -0.00017 0.00005 0.00076
Br32 0.00056 -0.00108 0.00127
Ag1 -0.00009 -0.00020 -0.00036
Ag2 -0.00026 -0.00006 -0.00019
Ag3 -0.00054 0.00001 -0.00074
Ag4 0.00038 0.00016 0.00020

Br19 moved by -0.00050 -0.00502 -0.01413; energy -152895.006491
O1 0.00066 -0.00017 -0.00063
O2 0.00975 0.00344 -0.00361
O3 -0.00047 -0.00086 -0.00104
O4 -0.00017 -0.00062 0.00000
Al1 -0.00318 -0.00300 -0.00228
Al2 0.07473 -0.04405 -0.06130
Al3 0.00098 0.00155 0.00147
Al4 -0.00035 0.00125 -0.00018
Cr1 -0.00190 -0.00279 0.00392
Cr2 0.00034 -0.00055 0.00068
Cr3 -0.00013 0.00083 0.00034
Cr4 0.00106 0.00020 0.00076
Ga1 0.00015 0.00056 -0.00098
Ga2 -0.00020 0.00036 0.00060
Ga3 0.00157 -0.00090 -0.00009
Ga4 0.00004 -0.00093 0.00162
Br1 -0.00022 0.00006 -0.00011
Br2 0.00203 -0.00009 0.00155
Br3 -0.00028 0.00000 0.00003
Br4 -0.00006 -0.00036 -0.00014
Br5 -0.00216 0.00028 -0.00147
Br6 0.00030 -0.00033 0.00035
Br7 -0.00031 0.00022 -0.00048
Br8 0.00028 -0.00031 -0.00013
Br9 -0.00039 0.00031 0.00066
Br10 0.00083 0.00100 -0.00004
Br11 -0.00036 0.00030 -0.00008
Br12 0.00038 0.00047 0.00036
Br13 0.00021 -0.00046 0.00003
Br14 0.00040 -0.00002 0.00005
Br15 -0.00008 0.00006 -0.00052
Br16 0.00016 -0.00055 -0.00006
Br17 -0.00042 0.00042 -0.00094
Br18 0.00039 -0.00022 0.00029
Br19 -0.08696 0.05335 0.08078
Br20 -0.00037 0.00006 -0.00171
Br21 -0.00016 -0.00017 -0.00006
Br22 0.00409 -0.00482 -0.00988
Br23 0.00005 0.00029 0.00000
Br24 0.00087 -0.00004 -0.00056
Br25 -0.00120 -0.00129 -0.00026
Br26 -0.00028 -0.00013 0.00016
Br27 -0.00025 -0.00017 -0.00079
Br28 0.00185 -0.00381 -0.00492
Br29 0.00022 0.00061 -0.00006
Br30 0.00070 -0.00019 -0.00040
Br31 -0.00030 -0.00033 -0.00072
Br32 -0.00138 0.00103 -0.00121
Ag1 0.00008 -0.00008 0.00006
Ag2 0.00008 0.00049 -0.00073
Ag3 -0.00027 0.00038 0.00188
Ag4 -0.00034 -0.00032 -0.00019

Br20 moved by 0.01500 0.00003 0.00003; energy -152895.006597
O1 0.00032 -0.00079 0.00047
O2 0.00415 -0.00071 0.00483
O3 -0.00148 0.00025 0.00498
O4 0.00000 -0.00052 -0.00032
Al1 -0.00020 -0.00187 -0.00231
Al2 0.00092 -0.00078 -0.00163
Al3 -0.00009 -0.00078 -0.00086
Al4 -0.00081 0.00149 0.00017
Cr1 0.04168 -0.02359 -0.00436
Cr2 0.00050 -0.00019 0.00024
Cr3 -0.00121 0.00110 0.00048
Cr4 0.01275 -0.00018 0.00223
Ga1 0.00058 0.00022 -0.00039
Ga2 0.00069 0.00119 -0.00116
Ga3 0.00053 0.00043 -0.00029
Ga4 0.00002 0.00001 0.00010
Br1 -0.00072 -0.00047 -0.00050
Br2 0.00000 0.00017 0.00052
Br3 -0.00041 0.00011 0.00005
Br4 0.00023 -0.00073 -0.00013
Br5 -0.00005 -0.00009 0.00017
Br6 0.00028 -0.00021 0.00019
Br7 0.00059 -0.00275 -0.00495
Br8 -0.00017 -0.00017 0.00031
Br9 -0.00058 0.00038 0.00049
Br10 0.01087 0.00154 -0.00039
Br11 0.00544 -0.00219 0.00721
Br12 0.00069 -0.00004 0.00036
Br13 0.00036 -0.00052 -0.00004
Br14 0.00042 -0.00092 -0.00005
Br15 0.00005 -0.00024 -0.00015
Br16 0.00031 0.00003 0.00034
Br17 -0.00038 0.00030 -0.00027
Br18 0.00019 0.00001 -0.00004
Br19 -0.00061 0.00040 0.00057
Br20 -0.07742 0.03207 -0.00917
Br21 -0.00010 -0.00041 0.00044
Br22 -0.00104 -0.00112 0.00090
Br23 0.00014 0.00025 0.00002
Br24 -0.00003 -0.00003 0.00011
Br25 -0.00012 -0.00043 0.00016
Br26 -0.00015 -0.00020 0.00002
Br27 -0.00043 0.00001 -0.00040
Br28 -0.00003 0.00053 0.00012
Br29 0.00073 0.00058 0.00029
Br30 0.00336 -0.00316 -0.00034
Br31 0.00118 0.00181 0.00333
Br32 -0.00045 -0.00016 0.00001
Ag1 -0.00024 -0.00010 -0.00108
Ag2 0.00028 0.00043 -0.00012
Ag3 -0.00017 0.00014 0.00064
Ag4 -0.00038 -0.00009 -0.00081

Br20 moved by -0.01500 -0.00003 -0.00003; energy -152895.006613
O1 0.00065 -0.00025 0.00058
O2 -0.00271 0.00145 -0.00412
O3 0.00131 -0.00099 -0.00508
O4 0.00002 0.00020 -0.00021
Al1 -0.00098 0.00093 0.00119
Al2 -0.00121 0.00009 -0.00004
Al3 0.00168 0.00109 0.00138
Al4 -0.00066 -0.00034 -0.00043
Cr1 -0.04010 0.02081 0.00558
Cr2 0.00070 -0.00100 -0.00035
Cr3 0.00057 -0.00019 0.00013
Cr4 -0.01206 0.00048 -0.00319
Ga1 0.00077 -0.00020 0.00001
Ga2 -0.00106 -0.00060 0.00128
Ga3 0.00032 -0.00068 -0.00063
Ga4 -0.00045 -0.00021 0.00001
Br1 0.00017 0.00046 0.00083
Br2 0.00038 0.00031 -0.00022
Br3 -0.00048 0.00017 -0.00004
Br4 -0.00026 0.00008 0.00027
Br5 0.00011 -0.00015 0.00016
Br6 0.00031 -0.00025 0.00008
Br7 -0.00064 0.00289 0.00525
Br8 0.00058 -0.00034 -0.00028
Br9 -0.00015 -0.00039 -0.00003
Br10 -0.01004 -0.00117 0.00009
Br11 -0.00592 0.00268 -0.00726
Br12 0.00040 0.00054 0.00019
Br13 0.00025 0.00012 0.00000
Br14 0.00044 0.00089 0.00012
Br15 0.00009 0.00009 -0.00004
Br16 -0.00033 -0.00034 -0.00016
Br17 -0.00006 0.00038 -0.00007
Br18 0.00003 0.00008 -0.00017
Br19 -0.00016 0.00012 -0.00001
Br20 0.07442 -0.03022 0.00935
Br21 -0.00015 0.00008 -0.00029
Br22 0.00128 0.00145 -0.00080
Br23 -0.00004 0.00046 0.00024
Br24 -0.00007 0.00002 0.00012
Br25 -0.00058 0.00058 -0.00002
Br26 -0.00015 0.00036 0.00009
Br27 -0.00051 0.00012 -0.00023
Br28 0.00027 -0.00052 -0.00067
Br29 -0.00051 -0.00007 -0.00025
Br30 -0.00299 0.00293 -0.00035
Br31 -0.00166 -0.00212 -0.00336
Br32 -0.00039 0.00015 0.00001
Ag1 0.00024 -0.00017 0.00080
Ag2 -0.00046 0.00000 -0.00079
Ag3 -0.00063 0.00024 0.00050
Ag4 0.00042 -0.00006 0.00081

Br20 moved by 0.00152 0.01492 0.00000; energy -152895.006783
O1 0.00057 -0.00034 0.00057
O2 0.00071 -0.00094 -0.00103
O3 -0.00048 -0.00312 0.00135
O4 0.00011 0.00005 -0.00010
Al1 -0.00039 -0.00011 -0.00071
Al2 -0.00117 0.00167 -0.00061
Al3 0.00083 0.00054 -0.00049
Al4 -0.00091 0.00012 -0.00025
Cr1 -0.01898 0.02403 0.00521
Cr2 0.00069 -0.00097 -0.00005
Cr3 0.00070 0.00041 0.00000
Cr4 0.00272 0.01447 0.01256
Ga1 0.00071 -0.00012 -0.00029
Ga2 0.00038 0.00128 0.00040
Ga3 0.00036 -0.00034 -0.00048
Ga4 -0.00032 -0.00024 -0.00018
Br1 -0.00072 -0.00051 -0.00250
Br2 0.00029 0.00005 -0.00008
Br3 -0.00049 0.00018 0.00004
Br4 -0.00037 -0.00012 0.00013
Br5 0.00006 -0.00014 0.00023
Br6 0.00035 -0.00035 0.00017
Br7 -0.00280 0.00195 0.00481
Br8 0.00021 -0.00041 -0.00005
Br9 -0.00034 0.00000 0.00025
Br10 0.00518 -0.00102 -0.00050
Br11 -0.00262 0.00047 -0.00347
Br12 0.00050 0.00033 0.00022
Br13 0.00035 -0.00003 -0.00003
Br14 -0.00077 0.00601 -0.00055
Br15 0.00008 -0.00002 -0.00005
Br16 0.00005 -0.00039 0.00014
Br17 -0.00009 0.00047 -0.00008
Br18 0.00011 0.00005 -0.00015
Br19 -0.00010 -0.00003 0.00031
Br20 0.02283 -0.05470 -0.01571
Br21 -0.00022 -0.00028 -0.00008
Br22 -0.00398 0.00975 -0.00309
Br23 -0.00004 0.00040 0.00010
Br24 -0.00008 0.00005 0.00018
Br25 -0.00046 0.00023 0.00003
Br26 -0.00014 0.00032 0.00007
Br27 -0.00054 0.00010 -0.00028
Br28 0.00005 0.00002 -0.00009
Br29 -0.00010 0.00002 -0.00009
Br30 -0.00219 -0.00008 -0.00053
Br31 0.00113 0.00106 0.00391
Br32 -0.00039 0.00005 0.00003
Ag1 0.00007 -0.00003 0.00040
Ag2 -0.00012 -0.00005 -0.00054
Ag3 -0.00042 0.00012 0.00047
Ag4 0.00017 0.00013 0.00049

Br20 moved by -0.00152 -0.01492 0.00000; energy -152895.006783
O1 0.00040 -0.00070 0.00048
O2 0.00062 0.00170 0.00165
O3 0.00030 0.00238 -0.00143
O4 -0.00009 -0.00036 -0.00042
Al1 -0.00086 -0.00081 -0.00044
Al2 0.00092 -0.00236 -0.00102
Al3 0.00075 -0.00023 0.00099
Al4 -0.00056 0.00101 -0.00001
Cr1 0.01891 -0.02528 -0.00385
Cr2 0.00052 -0.00024 -0.00005
Cr3 -0.00131 0.00051 0.00060
Cr4 -0.00197 -0.01400 -0.01347
Ga1 0.00064 0.00014 -0.00010
Ga2 -0.00074 -0.00067 -0.00028
Ga3 0.00049 0.00008 -0.00043
Ga4 -0.00011 0.00003 0.00028
Br1 0.00018 0.00049 0.00279
Br2 0.00008 0.00042 0.00038
Br3 -0.00040 0.00010 -0.00002
Br4 0.00032 -0.00053 0.00001
Br5 0.00000 -0.00010 0.00010
Br6 0.00024 -0.00011 0.00011
Br7 0.00281 -0.00178 -0.00456
Br8 0.00020 -0.00010 0.00008
Br9 -0.00038 -0.00001 0.00022
Br10 -0.00474 0.00133 0.00024
Br11 0.00225 -0.00007 0.00362
Br12 0.00058 0.00017 0.00032
Br13 0.00026 -0.00037 -0.00001
Br14 0.00158 -0.00575 0.00059
Br15 0.00006 -0.00012 -0.00013
Br16 -0.00007 0.00007 0.00004
Br17 -0.00035 0.00022 -0.00026
Br18 0.00011 0.00005 -0.00005
Br19 -0.00067 0.00054 0.00025
Br20 -0.02396 0.05497 0.01557
Br21 -0.00004 -0.00005 0.00022
Br22 0.00441 -0.00985 0.00331
Br23 0.00014 0.00031 0.00016
Br24 -0.00001 -0.00005 0.00005
Br25 -0.00024 -0.00007 0.00011
Br26 -0.00016 -0.00015 0.00004
Br27 -0.00040 0.00002 -0.00034
Br28 0.00019 -0.00001 -0.00046
Br29 0.00035 0.00049 0.00011
Br30 0.00249 -0.00006 -0.00015
Br31 -0.00167 -0.00140 -0.00398
Br32 -0.00045 -0.00006 -0.00001
Ag1 -0.00008 -0.00025 -0.00069
Ag2 -0.00005 0.00048 -0.00036
Ag3 -0.00039 0.00026 0.00067
Ag4 -0.00013 -0.00028 -0.00047

Br20 moved by 0.00050 0.00502 0.01413; energy -152895.006390
O1 0.00040 -0.00059 0.00046
O2 0.00870 -0.00410 0.00262
O3 0.00287 0.00083 0.01030
O4 -0.00012 -0.00006 -0.00013
Al1 -0.00225 -0.00154 -0.00075
Al2 -0.00095 0.00187 -0.00275
Al3 -0.00167 -0.00275 -0.00067
Al4 -0.00056 0.00053 -0.00013
Cr1 -0.01466 0.01453 0.01763
Cr2 0.00069 -0.00079 0.00025
Cr3 0.00058 0.00007 0.00027
Cr4 0.00737 0.01483 0.06229
Ga1 0.00098 -0.00031 -0.00057
Ga2 0.00149 0.00232 -0.00251
Ga3 0.00056 0.00041 -0.00017
Ga4 -0.00023 -0.00025 -0.00036
Br1 -0.00114 -0.00129 0.00280
Br2 0.00043 -0.00016 0.00043
Br3 -0.00054 0.00029 0.00016
Br4 -0.00032 -0.00018 -0.00004
Br5 0.00001 -0.00012 0.00030
Br6 0.00034 -0.00028 0.00019
Br7 -0.00583 0.00564 0.00680
Br8 -0.00036 -0.00017 0.00057
Br9 -0.00006 0.00022 0.00051
Br10 0.00134 0.00002 -0.00124
Br11 0.00271 -0.00152 0.00064
Br12 0.00059 -0.00004 0.00021
Br13 0.00026 -0.00013 0.00002
Br14 -0.00055 0.00241 -0.00073
Br15 0.00003 -0.00012 -0.00016
Br16 0.00058 -0.00011 0.00026
Br17 -0.00012 0.00052 -0.00008
Br18 -0.00010 0.00007 0.00004
Br19 -0.00031 -0.00039 0.00216
Br20 -0.00025 -0.03200 -0.09874
Br21 0.00016 -0.00073 0.00063
Br22 0.00020 -0.00052 -0.00092
Br23 -0.00008 0.00034 -0.00009
Br24 -0.00005 0.00009 0.00022
Br25 -0.00041 0.00003 0.00004
Br26 -0.00013 0.00027 0.00000
Br27 -0.00058 0.00018 -0.00044
Br28 0.00003 0.00083 0.00014
Br29 0.00022 0.00023 0.00002
Br30 -0.00010 -0.00061 -0.00242
Br31 0.00190 0.00267 0.00291
Br32 -0.00041 -0.00019 0.00003
Ag1 -0.00022 0.00019 -0.00002
Ag2 -0.00017 -0.00079 -0.00081
Ag3 -0.00020 -0.00002 0.00049
Ag4 -0.00006 0.00035 0.00027

Br20 moved by -0.00050 -0.00502 -0.01413; energy -152895.006365
O1 0.00057 -0.00045 0.00059
O2 -0.00722 0.00478 -0.00198
O3 -0.00313 -0.00161 -0.01064
O4 0.00014 -0.00025 -0.00040
Al1 0.00099 0.00062 -0.00035
Al2 0.00065 -0.00250 0.00110
Al3 0.00330 0.00312 0.00115
Al4 -0.00091 0.00060 -0.00013
Cr1 0.01386 -0.01541 -0.01613
Cr2 0.00052 -0.00042 -0.00035
Cr3 -0.00120 0.00083 0.00033
Cr4 -0.00765 -0.01520 -0.06833
Ga1 0.00038 0.00033 0.00019
Ga2 -0.00189 -0.00177 0.00264
Ga3 0.00029 -0.00067 -0.00075
Ga4 -0.00019 0.00004 0.00046
Br1 0.00062 0.00130 -0.00250
Br2 -0.00006 0.00063 -0.00013
Br3 -0.00036 -0.00001 -0.00015
Br4 0.00028 -0.00046 0.00019
Br5 0.00006 -0.00012 0.00002
Br6 0.00025 -0.00018 0.00008
Br7 0.00595 -0.00564 -0.00671
Br8 0.00078 -0.00034 -0.00055
Br9 -0.00064 -0.00024 -0.00004
Br10 -0.00097 0.00029 0.00097
Br11 -0.00306 0.00195 -0.00044
Br12 0.00050 0.00054 0.00033
Br13 0.00035 -0.00026 -0.00006
Br14 0.00138 -0.00239 0.00077
Br15 0.00012 -0.00002 -0.00003
Br16 -0.00061 -0.00021 -0.00008
Br17 -0.00032 0.00017 -0.00026
Br18 0.00031 0.00003 -0.00025
Br19 -0.00045 0.00087 -0.00154
Br20 0.00100 0.03281 0.10393
Br21 -0.00042 0.00041 -0.00049
Br22 0.00006 0.00085 0.00099
Br23 0.00018 0.00037 0.00034
Br24 -0.00005 -0.00010 0.00001
Br25 -0.00029 0.00013 0.00011
Br26 -0.00017 -0.00010 0.00011
Br27 -0.00037 -0.00006 -0.00019
Br28 0.00021 -0.00083 -0.00069
Br29 0.00001 0.00028 0.00000
Br30 0.00036 0.00049 0.00175
Br31 -0.00243 -0.00302 -0.00293
Br32 -0.00043 0.00018 0.00000
Ag1 0.00022 -0.00047 -0.00029
Ag2 0.00000 0.00119 -0.00011
Ag3 -0.00061 0.00040 0.00064
Ag4 0.00010 -0.00050 -0.00025

Br21 moved by 0.01500 0.00003 0.00003; energy -152895.006559
O1 0.00047 -0.00097 0.00028
O2 0.00066 0.00010 0.00056
O3 -0.00338 -0.00230 0.00199
O4 -0.00013 0.00011 -0.00003
Al1 -0.00093 0.00015 -0.00059
Al2 -0.00018 -0.00007 -0.00115
Al3 0.00349 0.00035 0.00112
Al4 0.00021 -0.00020 -0.00080
Cr1 -0.00068 -0.00022 0.00021
Cr2 0.00033 -0.00058 0.00021
Cr3 0.00007 0.00027 0.00048
Cr4 0.00282 0.00094 -0.00193
Ga1 0.00107 -0.00086 -0.00086
Ga2 0.05607 -0.04782 0.03378
Ga3 0.00007 0.00130 0.00116
Ga4 -0.00094 0.00050 0.00008
Br1 0.00332 -0.00198 0.00923
Br2 0.00025 0.00014 0.00023
Br3 0.00189 0.00091 0.00190
Br4 -0.00010 -0.00029 0.00003
Br5 0.00037 -0.00033 0.00035
Br6 0.00021 -0.00016 0.00015
Br7 -0.00020 0.00022 0.00037
Br8 0.00776 -0.00784 0.00110
Br9 -0.00029 -0.00030 0.00015
Br10 0.00012 0.00004 -0.00004
Br11 -0.00002 0.00138 -0.00270
Br12 0.00584 -0.00284 -0.00069
Br13 0.00017 0.00002 -0.00038
Br14 0.00014 0.00018 0.00014
Br15 0.00009 0.00000 -0.00046
Br16 0.00062 0.00286 -0.00083
Br17 -0.00013 0.00033 -0.00027
Br18 -0.00032 0.00042 0.00001
Br19 -0.00041 0.00019 0.00034
Br20 -0.00004 -0.00013 0.00030
Br21 -0.08212 0.05508 -0.03609
Br22 0.00013 0.00004 0.00017
Br23 0.00013 0.00036 -0.00007
Br24 0.00040 -0.00038 -0.00004
Br25 -0.00070 -0.00017 0.00094
Br26 -0.00020 0.00019 0.00016
Br27 -0.00039 -0.00003 -0.00031
Br28 -0.00012 -0.00012 -0.00033
Br29 0.00033 0.00006 0.00007
Br30 0.00022 -0.00015 -0.00030
Br31 -0.00065 -0.00060 0.00015
Br32 0.00033 -0.00029 -0.00001
Ag1 0.00477 0.00171 -0.00785
Ag2 0.00010 0.00022 -0.00032
Ag3 -0.00034 0.00040 0.00053
Ag4 -0.00020 0.00015 -0.00013

Br21 moved by -0.01500 -0.00003 -0.00003; energy -152895.006567
O1 0.00049 -0.00007 0.00077
O2 0.00070 0.00067 0.00005
O3 0.00320 0.00164 -0.00220
O4 0.00015 -0.00043 -0.00049
Al1 -0.00030 -0.00107 -0.00055
Al2 -0.00010 -0.00062 -0.00052
Al3 -0.00194 -0.00005 -0.00062
Al4 -0.00168 0.00135 0.00053
Cr1 -0.00019 -0.00068 0.00119
Cr2 0.00088 -0.00062 -0.00032
Cr3 -0.00070 0.00065 0.00012
Cr4 -0.00209 -0.00064 0.00090
Ga1 0.00027 0.00090 0.00048
Ga2 -0.05489 0.04592 -0.03170
Ga3 0.00078 -0.00158 -0.00210
Ga4 0.00052 -0.00071 0.00003
Br1 -0.00384 0.00195 -0.00877
Br2 0.00012 0.00034 0.00007
Br3 -0.00286 -0.00066 -0.00195
Br4 0.00006 -0.00036 0.00011
Br5 -0.00031 0.00009 -0.00003
Br6 0.00038 -0.00031 0.00013
Br7 0.00016 -0.00007 -0.00007
Br8 -0.00720 0.00715 -0.00110
Br9 -0.00044 0.00028 0.00031
Br10 0.00031 0.00028 -0.00021
Br11 -0.00035 -0.00096 0.00285
Br12 -0.00490 0.00341 0.00124
Br13 0.00045 -0.00042 0.00034
Br14 0.00071 -0.00017 -0.00006
Br15 0.00005 -0.00015 0.00027
Br16 -0.00066 -0.00323 0.00101
Br17 -0.00031 0.00036 -0.00007
Br18 0.00055 -0.00031 -0.00020
Br19 -0.00035 0.00033 0.00021
Br20 -0.00009 0.00005 -0.00038
Br21 0.08093 -0.05263 0.03356
Br22 0.00016 0.00024 -0.00007
Br23 -0.00003 0.00035 0.00033
Br24 -0.00050 0.00038 0.00028
Br25 0.00001 0.00031 -0.00077
Br26 -0.00009 -0.00002 -0.00004
Br27 -0.00056 0.00015 -0.00031
Br28 0.00037 0.00013 -0.00022
Br29 -0.00009 0.00046 -0.00005
Br30 0.00002 0.00003 -0.00038
Br31 0.00018 0.00031 -0.00013
Br32 -0.00118 0.00030 0.00004
Ag1 -0.00529 -0.00218 0.00830
Ag2 -0.00027 0.00021 -0.00060
Ag3 -0.00047 -0.00002 0.00061
Ag4 0.00024 -0.00031 0.00015

Br21 moved by 0.00152 0.01492 0.00000; energy -152895.006704
O1 0.00078 -0.00007 0.00064
O2 0.00063 0.00056 0.00000
O3 -0.00085 0.00785 -0.01132
O4 -0.00008 -0.00063 -0.00069
Al1 -0.00043 -0.00069 -0.00055
Al2 -0.00002 -0.00072 -0.00049
Al3 -0.00159 -0.00276 0.00016
Al4 -0.00099 0.00062 0.00113
Cr1 -0.00020 -0.00060 0.00119
Cr2 0.00067 -0.00095 -0.00008
Cr3 -0.00041 0.00065 0.00027
Cr4 0.00121 0.00241 0.00284
Ga1 0.00001 0.00188 0.00028
Ga2 -0.04395 0.05041 -0.03144
Ga3 -0.00001 -0.00054 -0.00122
Ga4 0.00004 -0.00077 0.00003
Br1 -0.00041 -0.00128 0.00102
Br2 0.00011 0.00037 0.00003
Br3 -0.00008 -0.00040 0.00002
Br4 0.00000 -0.00033 0.00008
Br5 -0.00013 0.00011 0.00004
Br6 0.00033 -0.00040 0.00011
Br7 -0.00008 -0.00010 -0.00013
Br8 -0.00499 0.00176 -0.00096
Br9 -0.00041 0.00006 0.00022
Br10 0.00019 0.00021 -0.00013
Br11 0.00043 -0.00043 -0.00032
Br12 -0.00037 0.00074 0.00011
Br13 0.00043 -0.00035 -0.00022
Br14 0.00050 -0.00012 0.00003
Br15 0.00014 -0.00002 0.00013
Br16 0.00100 0.00143 -0.00017
Br17 -0.00012 0.00052 -0.00016
Br18 0.00042 0.00145 0.00176
Br19 -0.00043 0.00037 0.00025
Br20 -0.00030 -0.00014 -0.00057
Br21 0.04423 -0.06731 0.04797
Br22 0.00018 0.00023 -0.00007
Br23 0.00002 0.00034 0.00013
Br24 -0.00023 0.00049 0.00018
Br25 -0.00069 0.00234 -0.00279
Br26 -0.00015 0.00004 -0.00010
Br27 -0.00052 0.00020 -0.00023
Br28 0.00004 0.00067 -0.00008
Br29 0.00004 0.00039 -0.00001
Br30 0.00000 0.00004 -0.00043
Br31 -0.00006 0.00015 -0.00078
Br32 -0.00007 0.00047 0.00028
Ag1 0.00616 0.00206 -0.00609
Ag2 0.00007 0.00053 -0.00070
Ag3 -0.00036 -0.00039 0.00060
Ag4 0.00031 -0.00036 0.00019

Br21 moved by -0.00152 -0.01492 0.00000; energy -152895.006706
O1 0.00019 -0.00097 0.00041
O2 0.00073 0.00021 0.00061
O3 0.00070 -0.00873 0.01141
O4 0.00010 0.00030 0.00018
Al1 -0.00080 -0.00024 -0.00059
Al2 -0.00026 0.00002 -0.00117
Al3 0.00320 0.00308 0.00036
Al4 -0.00049 0.00054 -0.00137
Cr1 -0.00067 -0.00031 0.00022
Cr2 0.00054 -0.00025 -0.00003
Cr3 -0.00022 0.00027 0.00032
Cr4 -0.00050 -0.00216 -0.00390
Ga1 0.00134 -0.00186 -0.00071
Ga2 0.04547 -0.05056 0.03294
Ga3 0.00086 0.00030 0.00030
Ga4 -0.00046 0.00055 0.00007
Br1 -0.00016 0.00127 -0.00076
Br2 0.00026 0.00011 0.00026
Br3 -0.00079 0.00068 0.00001
Br4 -0.00004 -0.00031 0.00007
Br5 0.00019 -0.00034 0.00028
Br6 0.00026 -0.00007 0.00017
Br7 0.00004 0.00026 0.00043
Br8 0.00547 -0.00227 0.00097
Br9 -0.00032 -0.00007 0.00025
Br10 0.00025 0.00011 -0.00013
Br11 -0.00078 0.00086 0.00046
Br12 0.00147 -0.00026 0.00043
Br13 0.00018 -0.00005 0.00018
Br14 0.00035 0.00013 0.00004
Br15 0.00000 -0.00013 -0.00031
Br16 -0.00104 -0.00176 0.00035
Br17 -0.00032 0.00016 -0.00018
Br18 -0.00019 -0.00141 -0.00202
Br19 -0.00034 0.00015 0.00031
Br20 0.00018 0.00007 0.00049
Br21 -0.04644 0.06777 -0.04921
Br22 0.00012 0.00005 0.00017
Br23 0.00008 0.00037 0.00013
Br24 0.00012 -0.00047 0.00005
Br25 -0.00002 -0.00213 0.00285
Br26 -0.00015 0.00012 0.00021
Br27 -0.00043 -0.00008 -0.00039
Br28 0.00020 -0.00066 -0.00047
Br29 0.00020 0.00013 0.00003
Br30 0.00024 -0.00015 -0.00025
Br31 -0.00042 -0.00044 0.00080
Br32 -0.00075 -0.00047 -0.00025
Ag1 -0.00619 -0.00222 0.00582
Ag2 -0.00024 -0.00010 -0.00022
Ag3 -0.00045 0.00077 0.00055
Ag4 -0.00026 0.00020 -0.00017

Br21 moved by 0.00050 0.00502 0.01413; energy -152895.006897
O1 0.00069 -0.00037 0.00022
O2 0.00076 0.00035 0.00093
O3 -0.00007 -0.00566 0.00034
O4 0.00026 -0.00019 0.00086
Al1 -0.00071 -0.00080 -0.00154
Al2 -0.00009 -0.00018 -0.00137
Al3 0.00207 0.00121 0.00165
Al4 -0.00116 0.00121 -0.00153
Cr1 -0.00072 0.00008 0.00011
Cr2 0.00050 -0.00087 -0.00003
Cr3 -0.00026 0.00030 -0.00041
Cr4 0.00049 0.00226 -0.00196
Ga1 -0.00059 -0.00008 -0.00233
Ga2 0.02318 -0.02073 0.02361
Ga3 0.00015 -0.00076 -0.00028
Ga4 -0.00065 0.00006 0.00079
Br1 0.00578 -0.00200 0.00877
Br2 0.00021 0.00017 0.00027
Br3 0.00150 0.00055 0.00129
Br4 -0.00001 -0.00027 0.00019
Br5 0.00013 -0.00016 0.00005
Br6 0.00048 -0.00020 0.00060
Br7 0.00027 -0.00018 0.00037
Br8 -0.00354 0.00174 -0.00074
Br9 -0.00048 0.00026 0.00045
Br10 0.00022 0.00006 0.00029
Br11 -0.00021 -0.00099 0.00436
Br12 -0.00088 0.00078 0.00044
Br13 0.00007 -0.00024 0.00074
Br14 0.00032 0.00010 0.00031
Br15 0.00017 0.00011 -0.00025
Br16 -0.00050 -0.00049 0.00000
Br17 -0.00020 0.00035 -0.00040
Br18 0.00031 0.00225 0.00197
Br19 -0.00046 0.00028 0.00041
Br20 0.00020 -0.00025 0.00039
Br21 -0.01743 0.02666 -0.04805
Br22 0.00007 0.00001 0.00026
Br23 0.00010 0.00030 0.00028
Br24 0.00022 -0.00015 -0.00013
Br25 0.00013 -0.00204 0.00214
Br26 -0.00009 0.00005 0.00036
Br27 -0.00047 0.00006 -0.00032
Br28 0.00010 -0.00025 -0.00057
Br29 0.00021 0.00025 0.00018
Br30 0.00033 -0.00020 -0.00021
Br31 -0.00062 -0.00062 -0.00003
Br32 -0.00044 0.00038 0.00005
Ag1 -0.00881 -0.00238 0.00813
Ag2 0.00022 -0.00001 -0.00117
Ag3 -0.00046 0.00015 0.00067
Ag4 -0.00026 0.00008 -0.00021

Br21 moved by -0.00050 -0.00502 -0.01413; energy -152895.006895
O1 0.00027 -0.00068 0.00082
O2 0.00059 0.00042 -0.00032
O3 -0.00012 0.00493 -0.00051
O4 -0.00025 -0.00013 -0.00141
Al1 -0.00051 -0.00012 0.00040
Al2 -0.00019 -0.00051 -0.00029
Al3 -0.00048 -0.00091 -0.00114
Al4 -0.00032 -0.00007 0.00130
Cr1 -0.00015 -0.00098 0.00129
Cr2 0.00071 -0.00033 -0.00007
Cr3 -0.00036 0.00061 0.00104
Cr4 0.00022 -0.00197 0.00093
Ga1 0.00196 0.00011 0.00197
Ga2 -0.02350 0.02105 -0.02391
Ga3 0.00071 0.00052 -0.00063
Ga4 0.00023 -0.00027 -0.00068
Br1 -0.00620 0.00196 -0.00831
Br2 0.00016 0.00031 0.00002
Br3 -0.00245 -0.00029 -0.00131
Br4 -0.00003 -0.00038 -0.00005
Br5 -0.00007 -0.00008 0.00028
Br6 0.00011 -0.00027 -0.00033
Br7 -0.00031 0.00034 -0.00006
Br8 0.00392 -0.00222 0.00076
Br9 -0.00025 -0.00027 0.00002
Br10 0.00021 0.00025 -0.00054
Br11 -0.00013 0.00139 -0.00413
Br12 0.00198 -0.00029 0.00010
Br13 0.00056 -0.00016 -0.00081
Br14 0.00053 -0.00009 -0.00024
Br15 -0.00003 -0.00026 0.00006
Br16 0.00048 0.00019 0.00017
Br17 -0.00024 0.00034 0.00006
Br18 -0.00009 -0.00225 -0.00223
Br19 -0.00031 0.00024 0.00015
Br20 -0.00032 0.00017 -0.00048
Br21 0.01749 -0.02651 0.04836
Br22 0.00022 0.00026 -0.00016
Br23 0.00000 0.00041 -0.00003
Br24 -0.00032 0.00014 0.00036
Br25 -0.00084 0.00225 -0.00204
Br26 -0.00020 0.00011 -0.00026
Br27 -0.00047 0.00006 -0.00031
Br28 0.00014 0.00026 0.00001
Br29 0.00003 0.00027 -0.00016
Br30 -0.00009 0.00009 -0.00047
Br31 0.00015 0.00034 0.00004
Br32 -0.00040 -0.00039 -0.00003
Ag1 0.00835 0.00195 -0.00824
Ag2 -0.00039 0.00045 0.00026
Ag3 -0.00035 0.00024 0.00047
Ag4 0.00031 -0.00024 0.00023

Br22 moved by 0.01500 0.00003 0.00003; energy -152895.006724
O1 0.00042 -0.00027 0.00092
O2 0.00775 0.01447 0.00377
O3 -0.00021 -0.00047 -0.00027
O4 0.00036 0.00015 -0.00022
Al1 -0.00244 -0.00162 -0.00263
Al2 0.01835 0.01579 0.02069
Al3 0.00085 0.00054 0.00029
Al4 -0.00183 0.00046 -0.00036
Cr1 0.02218 0.01811 -0.00212
Cr2 0.00114 -0.00109 -0.00019
Cr3 -0.00042 -0.00028 0.00056
Cr4 0.00029 0.00019 -0.00064
Ga1 0.00038 -0.00029 -0.00023
Ga2 -0.00014 0.00027 0.00030
Ga3 0.00060 -0.00052 -0.00073
Ga4 -0.00020 -0.00024 -0.00033
Br1 -0.00021 -0.00004 0.00010
Br2 0.00325 -0.00010 0.00659
Br3 -0.00038 0.00021 0.00000
Br4 -0.00006 -0.00027 0.00012
Br5 -0.00005 -0.00006 0.00032
Br6 0.00049 0.00009 0.00010
Br7 -0.00051 -0.00039 -0.00062
Br8 0.00018 -0.00024 -0.00006
Br9 -0.00045 0.00080 0.00076
Br10 0.00129 0.00330 -0.00035
Br11 -0.00011 0.00015 -0.00010
Br12 0.00052 0.00026 0.00044
Br13 0.00081 0.00088 -0.00024
Br14 0.00039 0.00009 0.00009
Br15 0.00020 0.00013 -0.00015
Br16 0.00011 -0.00029 0.00013
Br17 -0.00029 0.00034 -0.00008
Br18 0.00021 0.00013 -0.00011
Br19 -0.00105 -0.00211 -0.00299
Br20 -0.00121 -0.00414 0.00154
Br21 -0.00014 -0.00013 -0.00002
Br22 -0.06013 -0.04973 -0.01953
Br23 -0.00010 0.00049 0.00019
Br24 0.00005 0.00005 0.00026
Br25 0.00173 0.00066 -0.00124
Br26 0.00133 0.00179 0.00070
Br27 -0.00097 0.00002 -0.00040
Br28 0.00015 -0.00016 -0.00033
Br29 0.00057 0.00028 0.00033
Br30 0.00937 0.00286 -0.00444
Br31 -0.00002 -0.00031 0.00047
Br32 -0.00052 0.00020 0.00008
Ag1 -0.00007 -0.00011 0.00000
Ag2 0.00000 -0.00037 -0.00052
Ag3 -0.00043 0.00024 0.00020
Ag4 -0.00106 0.00027 -0.00003

Br22 moved by -0.01500 -0.00003 -0.00003; energy -152895.006722
O1 0.00055 -0.00077 0.00012
O2 -0.00641 -0.01356 -0.00307
O3 0.00002 -0.00028 0.00015
O4 -0.00035 -0.00047 -0.00029
Al1 0.00122 0.00073 0.00147
Al2 -0.01884 -0.01621 -0.02194
Al3 0.00074 -0.00021 0.00024
Al4 0.00039 0.00070 0.00008
Cr1 -0.02268 -0.01816 0.00306
Cr2 0.00005 -0.00011 0.00008
Cr3 -0.00020 0.00121 0.00003
Cr4 0.00042 0.00008 -0.00043
Ga1 0.00098 0.00032 -0.00016
Ga2 -0.00023 0.00032 -0.00016
Ga3 0.00025 0.00027 -0.00018
Ga4 -0.00023 0.00004 0.00045
Br1 -0.00033 0.00002 0.00022
Br2 -0.00289 0.00057 -0.00623
Br3 -0.00051 0.00008 0.00002
Br4 0.00001 -0.00038 0.00003
Br5 0.00011 -0.00018 0.00000
Br6 0.00010 -0.00056 0.00018
Br7 0.00047 0.00054 0.00094
Br8 0.00023 -0.00027 0.00008
Br9 -0.00028 -0.00082 -0.00029
Br10 -0.00084 -0.00295 0.00010
Br11 -0.00024 0.00027 0.00025
Br12 0.00057 0.00024 0.00011
Br13 -0.00020 -0.00129 0.00021
Br14 0.00045 -0.00008 -0.00002
Br15 -0.00006 -0.00028 -0.00004
Br16 -0.00014 -0.00002 0.00005
Br17 -0.00015 0.00034 -0.00027
Br18 0.00002 -0.00004 -0.00010
Br19 0.00030 0.00261 0.00351
Br20 0.00110 0.00403 -0.00160
Br21 -0.00012 -0.00020 0.00016
Br22 0.05997 0.04871 0.01968
Br23 0.00020 0.00022 0.00006
Br24 -0.00014 -0.00006 -0.00003
Br25 -0.00251 -0.00052 0.00145
Br26 -0.00167 -0.00169 -0.00061
Br27 0.00003 0.00010 -0.00021
Br28 0.00010 0.00016 -0.00022
Br29 -0.00034 0.00023 -0.00031
Br30 -0.00881 -0.00289 0.00361
Br31 -0.00047 0.00004 -0.00048
Br32 -0.00032 -0.00020 -0.00006
Ag1 0.00007 -0.00016 -0.00029
Ag2 -0.00017 0.00081 -0.00040
Ag3 -0.00038 0.00014 0.00095
Ag4 0.00114 -0.00043 0.00006

Br22 moved by 0.00152 0.01492 0.00000; energy -152895.006348
O1 0.00044 -0.00034 0.00070
O2 0.01492 0.01589 0.00520
O3 -0.00040 -0.00064 -0.00039
O4 0.00049 0.00067 -0.00018
Al1 -0.00282 -0.00175 -0.00356
Al2 0.01835 0.03389 0.03481
Al3 0.00105 0.00041 -0.00052
Al4 -0.00143 -0.00141 -0.00047
Cr1 0.02152 0.04034 -0.00530
Cr2 0.00089 -0.00098 -0.00010
Cr3 -0.00061 -0.00097 0.00071
Cr4 0.00092 0.00149 0.00044
Ga1 0.00052 -0.00072 -0.00024
Ga2 0.00001 0.00019 0.00054
Ga3 0.00035 -0.00043 -0.00016
Ga4 -0.00027 0.00021 0.00001
Br1 -0.00030 -0.00018 -0.00002
Br2 -0.00154 -0.00134 -0.00119
Br3 -0.00045 0.00030 0.00006
Br4 0.00002 -0.00047 0.00005
Br5 0.00010 -0.00029 0.00026
Br6 0.00062 0.00031 0.00007
Br7 -0.00060 -0.00047 -0.00112
Br8 0.00017 -0.00022 -0.00009
Br9 -0.00043 0.00091 0.00086
Br10 0.00318 0.00375 -0.00034
Br11 -0.00008 0.00003 -0.00016
Br12 0.00053 0.00031 0.00024
Br13 0.00066 0.00218 -0.00065
Br14 0.00016 0.00039 0.00010
Br15 0.00023 0.00012 -0.00028
Br16 0.00007 -0.00026 0.00021
Br17 -0.00024 0.00031 -0.00018
Br18 0.00010 0.00021 -0.00015
Br19 -0.00127 0.00112 0.00473
Br20 -0.00150 0.00963 -0.00414
Br21 -0.00023 -0.00006 -0.00010
Br22 -0.05589 -0.10576 -0.03165
Br23 -0.00003 0.00050 0.00025
Br24 -0.00008 -0.00009 0.00008
Br25 0.00175 0.00084 -0.00092
Br26 0.00184 0.00240 0.00066
Br27 -0.00119 0.00147 0.00219
Br28 0.00007 0.00010 -0.00012
Br29 0.00107 -0.00005 0.00051
Br30 0.00121 -0.00161 -0.00051
Br31 -0.00069 -0.00038 0.00052
Br32 -0.00039 0.00011 0.00001
Ag1 0.00000 -0.00019 0.00012
Ag2 -0.00002 -0.00063 -0.00059
Ag3 -0.00051 0.00032 0.00017
Ag4 -0.00025 0.00082 -0.00040

Br22 moved by -0.00152 -0.01492 0.00000; energy -152895.006360
O1 0.00053 -0.00071 0.00033
O2 -0.01329 -0.01489 -0.00443
O3 0.00022 -0.00012 0.00029
O4 -0.00047 -0.00100 -0.00033
Al1 0.00163 0.00088 0.00238
Al2 -0.01796 -0.03417 -0.03489
Al3 0.00054 -0.00008 0.00103
Al4 -0.00001 0.00258 0.00018
Cr1 -0.02073 -0.03906 0.00557
Cr2 0.00031 -0.00022 0.00000
Cr3 -0.00001 0.00191 -0.00012
Cr4 -0.00023 -0.00119 -0.00154
Ga1 0.00083 0.00075 -0.00016
Ga2 -0.00038 0.00041 -0.00041
Ga3 0.00051 0.00018 -0.00074
Ga4 -0.00016 -0.00042 0.00012
Br1 -0.00024 0.00016 0.00034
Br2 0.00184 0.00183 0.00141
Br3 -0.00044 -0.00002 -0.00005
Br4 -0.00006 -0.00018 0.00009
Br5 -0.00003 0.00005 0.00005
Br6 -0.00004 -0.00079 0.00021
Br7 0.00055 0.00059 0.00146
Br8 0.00024 -0.00029 0.00011
Br9 -0.00029 -0.00094 -0.00040
Br10 -0.00268 -0.00335 0.00009
Br11 -0.00027 0.00039 0.00032
Br12 0.00056 0.00019 0.00030
Br13 -0.00007 -0.00267 0.00065
Br14 0.00069 -0.00038 -0.00003
Br15 -0.00009 -0.00027 0.00008
Br16 -0.00009 -0.00005 -0.00003
Br17 -0.00020 0.00038 -0.00018
Br18 0.00012 -0.00012 -0.00005
Br19 0.00050 -0.00064 -0.00418
Br20 0.00131 -0.00939 0.00395
Br21 -0.00003 -0.00027 0.00025
Br22 0.05377 0.10301 0.03136
Br23 0.00013 0.00021 0.00000
Br24 -0.00002 0.00007 0.00014
Br25 -0.00250 -0.00067 0.00110
Br26 -0.00221 -0.00232 -0.00056
Br27 0.00027 -0.00137 -0.00289
Br28 0.00018 -0.00009 -0.00043
Br29 -0.00082 0.00056 -0.00048
Br30 -0.00104 0.00145 -0.00013
Br31 0.00022 0.00009 -0.00050
Br32 -0.00046 -0.00012 0.00001
Ag1 -0.00001 -0.00009 -0.00042
Ag2 -0.00014 0.00108 -0.00032
Ag3 -0.00030 0.00006 0.00098
Ag4 0.00031 -0.00098 0.00041

Br22 moved by 0.00050 0.00502 0.01413; energy -152895.006311
O1 0.00033 -0.00043 0.00173
O2 0.01372 0.01680 -0.00309
O3 0.00000 -0.00036 0.00081
O4 0.00004 -0.00015 -0.00076
Al1 -0.00217 -0.00285 0.00191
Al2 0.02335 0.03785 0.06255
Al3 0.00098 -0.00077 -0.00147
Al4 -0.00125 0.00022 0.00060
Cr1 0.00339 0.00702 0.01466
Cr2 0.00101 -0.00070 -0.00040
Cr3 -0.00050 0.00001 0.00062
Cr4 -0.00035 0.00130 -0.00125
Ga1 0.00072 -0.00009 0.00064
Ga2 -0.00024 0.00051 -0.00072
Ga3 0.00017 -0.00002 -0.00160
Ga4 -0.00020 -0.00046 -0.00177
Br1 -0.00033 -0.00021 0.00043
Br2 0.00798 -0.00044 0.00798
Br3 -0.00035 0.00012 -0.00013
Br4 0.00004 -0.00034 0.00011
Br5 0.00008 -0.00019 0.00065
Br6 0.00034 -0.00015 -0.00021
Br7 -0.00085 -0.00248 0.00312
Br8 0.00014 -0.00025 0.00021
Br9 -0.00029 0.00055 0.00002
Br10 -0.00089 -0.00141 -0.00262
Br11 0.00007 0.00003 0.00023
Br12 0.00062 0.00005 0.00060
Br13 0.00034 -0.00026 -0.00004
Br14 0.00036 0.00000 -0.00002
Br15 0.00014 -0.00011 0.00029
Br16 0.00003 -0.00007 0.00037
Br17 -0.00012 0.00034 0.00036
Br18 0.00001 0.00011 -0.00034
Br19 -0.00252 0.00693 0.00952
Br20 0.00028 0.00002 -0.00127
Br21 -0.00005 -0.00025 0.00026
Br22 -0.03772 -0.06443 -0.09908
Br23 -0.00004 0.00046 0.00022
Br24 0.00006 0.00035 0.00061
Br25 -0.00065 -0.00045 0.00026
Br26 0.00119 0.00152 0.00019
Br27 -0.00151 0.00255 0.00371
Br28 -0.00011 0.00073 0.00027
Br29 0.00051 0.00051 -0.00028
Br30 -0.00363 -0.00091 -0.00051
Br31 -0.00009 -0.00036 0.00142
Br32 -0.00018 -0.00002 0.00029
Ag1 -0.00020 0.00003 -0.00043
Ag2 -0.00003 0.00003 -0.00020
Ag3 -0.00053 0.00016 -0.00027
Ag4 -0.00110 -0.00007 0.00178

Br22 moved by -0.00050 -0.00502 -0.01413; energy -152895.006335
O1 0.00065 -0.00062 -0.00068
O2 -0.01225 -0.01592 0.00373
O3 -0.00018 -0.00038 -0.00092
O4 -0.00002 -0.00016 0.00024
Al1 0.00096 0.00195 -0.00302
Al2 -0.02138 -0.03547 -0.05976
Al3 0.00061 0.00109 0.00199
Al4 -0.00021 0.00092 -0.00087
Cr1 -0.00434 -0.00806 -0.01331
Cr2 0.00018 -0.00051 0.00028
Cr3 -0.00012 0.00091 -0.00003
Cr4 0.00105 -0.00103 0.00016
Ga1 0.00063 0.00012 -0.00102
Ga2 -0.00013 0.00008 0.00085
Ga3 0.00068 -0.00023 0.00067
Ga4 -0.00023 0.00025 0.00188
Br1 -0.00021 0.00019 -0.00011
Br2 -0.00750 0.00090 -0.00757
Br3 -0.00054 0.00016 0.00015
Br4 -0.00008 -0.00031 0.00004
Br5 -0.00001 -0.00005 -0.00032
Br6 0.00024 -0.00032 0.00048
Br7 0.00085 0.00271 -0.00289
Br8 0.00027 -0.00027 -0.00019
Br9 -0.00044 -0.00057 0.00044
Br10 0.00130 0.00170 0.00237
Br11 -0.00042 0.00039 -0.00008
Br12 0.00047 0.00045 -0.00005
Br13 0.00026 -0.00014 0.00000
Br14 0.00049 0.00001 0.00009
Br15 -0.00001 -0.00004 -0.00048
Br16 -0.00006 -0.00024 -0.00020
Br17 -0.00032 0.00035 -0.00071
Br18 0.00021 -0.00002 0.00013
Br19 0.00171 -0.00628 -0.00878
Br20 -0.00039 -0.00016 0.00121
Br21 -0.00021 -0.00008 -0.00012
Br22 0.03565 0.06171 0.09467
Br23 0.00015 0.00025 0.00004
Br24 -0.00015 -0.00036 -0.00038
Br25 -0.00008 0.00061 -0.00010
Br26 -0.00151 -0.00138 -0.00008
Br27 0.00063 -0.00255 -0.00452
Br28 0.00035 -0.00072 -0.00082
Br29 -0.00027 0.00001 0.00029
Br30 0.00385 0.00080 -0.00014
Br31 -0.00040 0.00008 -0.00144
Br32 -0.00066 0.00001 -0.00026
Ag1 0.00020 -0.00030 0.00013
Ag2 -0.00014 0.00041 -0.00071
Ag3 -0.00028 0.00022 0.00141
Ag4 0.00115 -0.00008 -0.00175

Br23 moved by 0.01500 0.00003 0.00003; energy -152895.006608
O1 0.00421 -0.00166 0.00541
O2 0.00054 0.00014 0.00025
O3 -0.00011 -0.00073 -0.00011
O4 -0.00144 0.00040 0.00462
Al1 -0.00053 0.00009 -0.00040
Al2 0.00005 -0.00026 -0.00082
Al3 0.00075 0.00106 0.00054
Al4 -0.00158 -0.00033 -0.00123
Cr1 -0.00053 -0.00003 0.00097
Cr2 0.04014 -0.02138 -0.00549
Cr3 0.01233 0.00011 0.00318
Cr4 -0.00050 0.00078 -0.00037
Ga1 0.00156 0.00088 -0.00136
Ga2 -0.00028 0.00050 -0.00012
Ga3 0.00040 -0.00141 -0.00234
Ga4 0.00080 -0.00045 -0.00083
Br1 -0.00031 0.00003 0.00022
Br2 0.00012 0.00027 0.00016
Br3 -0.00083 0.00023 0.00030
Br4 0.00071 -0.00313 -0.00525
Br5 -0.00015 -0.00017 0.00050
Br6 -0.00014 -0.00070 -0.00053
Br7 0.00022 -0.00027 -0.00003
Br8 0.00024 -0.00029 0.00005
Br9 -0.00022 -0.00032 0.00033
Br10 0.00019 -0.00001 -0.00018
Br11 -0.00021 -0.00065 0.00000
Br12 0.00035 0.00064 0.00055
Br13 0.00061 0.00001 0.00023
Br14 0.00633 -0.00258 0.00762
Br15 0.01034 0.00154 -0.00031
Br16 0.00003 -0.00047 0.00007
Br17 -0.00135 -0.00110 0.00078
Br18 0.00012 -0.00019 0.00025
Br19 -0.00037 0.00024 0.00029
Br20 0.00003 -0.00014 -0.00015
Br21 -0.00005 -0.00020 0.00014
Br22 0.00000 0.00007 -0.00002
Br23 -0.07514 0.03022 -0.00900
Br24 -0.00031 0.00013 0.00043
Br25 -0.00050 0.00059 0.00048
Br26 0.00127 0.00204 0.00339
Br27 0.00307 -0.00324 -0.00036
Br28 0.00035 -0.00049 -0.00019
Br29 0.00010 0.00009 0.00001
Br30 0.00017 -0.00011 -0.00042
Br31 -0.00024 -0.00042 -0.00002
Br32 0.00027 0.00030 0.00020
Ag1 0.00037 0.00005 0.00017
Ag2 -0.00032 0.00026 -0.00143
Ag3 -0.00083 0.00019 -0.00027
Ag4 0.00025 -0.00012 0.00008

Br23 moved by -0.01500 -0.00003 -0.00003; energy -152895.006592
O1 -0.00333 0.00065 -0.00445
O2 0.00081 0.00063 0.00037
O3 -0.00008 -0.00002 0.00000
O4 0.00143 -0.00072 -0.00515
Al1 -0.00070 -0.00101 -0.00075
Al2 -0.00033 -0.00044 -0.00085
Al3 0.00085 -0.00073 -0.00004
Al4 0.00012 0.00149 0.00096
Cr1 -0.00034 -0.00087 0.00043
Cr2 -0.04147 0.02207 0.00559
Cr3 -0.01295 0.00079 -0.00269
Cr4 0.00123 -0.00049 -0.00070
Ga1 -0.00020 -0.00085 0.00100
Ga2 -0.00009 0.00009 0.00026
Ga3 0.00041 0.00116 0.00140
Ga4 -0.00121 0.00025 0.00094
Br1 -0.00024 -0.00006 0.00011
Br2 0.00025 0.00021 0.00014
Br3 -0.00006 0.00005 -0.00029
Br4 -0.00074 0.00251 0.00540
Br5 0.00021 -0.00007 -0.00018
Br6 0.00073 0.00022 0.00079
Br7 -0.00026 0.00043 0.00035
Br8 0.00017 -0.00023 -0.00003
Br9 -0.00051 0.00030 0.00014
Br10 0.00024 0.00032 -0.00007
Br11 -0.00016 0.00111 0.00015
Br12 0.00073 -0.00014 0.00000
Br13 -0.00001 -0.00041 -0.00027
Br14 -0.00535 0.00252 -0.00733
Br15 -0.01060 -0.00175 0.00016
Br16 -0.00006 0.00016 0.00011
Br17 0.00097 0.00173 -0.00112
Br18 0.00010 0.00028 -0.00047
Br19 -0.00040 0.00028 0.00026
Br20 -0.00015 0.00006 0.00007
Br21 -0.00021 -0.00013 0.00001
Br22 0.00029 0.00020 0.00012
Br23 0.07819 -0.03142 0.00898
Br24 0.00022 -0.00013 -0.00021
Br25 -0.00020 -0.00044 -0.00033
Br26 -0.00156 -0.00185 -0.00322
Br27 -0.00413 0.00348 -0.00025
Br28 -0.00010 0.00050 -0.00037
Br29 0.00014 0.00042 0.00001
Br30 0.00008 0.00000 -0.00026
Br31 -0.00024 0.00013 0.00004
Br32 -0.00109 -0.00031 -0.00019
Ag1 -0.00038 -0.00033 -0.00046
Ag2 0.00015 0.00017 0.00050
Ag3 0.00002 0.00019 0.00143
Ag4 -0.00020 -0.00003 -0.00006

Br23 moved by 0.00152 0.01492 0.00000; energy -152895.006796
O1 0.00040 -0.00189 -0.00094
O2 0.00075 0.00055 0.00034
O3 0.00000 -0.00017 0.00013
O4 -0.00041 -0.00297 0.00104
Al1 -0.00065 -0.00067 -0.00059
Al2 -0.00022 -0.00048 -0.00102
Al3 0.00061 -0.00028 0.00012
Al4 -0.00068 0.00102 -0.00089
Cr1 -0.00035 -0.00082 0.00073
Cr2 -0.01830 0.02325 0.00464
Cr3 0.00192 0.01455 0.01270
Cr4 0.00141 0.00011 -0.00084
Ga1 0.00121 0.00098 0.00017
Ga2 -0.00016 0.00019 -0.00006
Ga3 0.00076 0.00025 -0.00061
Ga4 -0.00105 0.00171 0.00042
Br1 -0.00022 -0.00016 0.00021
Br2 0.00021 0.00023 0.00021
Br3 -0.00044 -0.00001 -0.00006
Br4 -0.00276 0.00137 0.00477
Br5 0.00015 -0.00030 -0.00003
Br6 -0.00016 -0.00072 -0.00251
Br7 -0.00039 0.00028 0.00021
Br8 0.00016 -0.00022 0.00004
Br9 -0.00041 0.00008 0.00018
Br10 0.00023 0.00021 -0.00009
Br11 -0.00134 0.00600 -0.00044
Br12 0.00053 0.00023 0.00027
Br13 0.00036 -0.00044 0.00003
Br14 -0.00205 0.00029 -0.00352
Br15 0.00515 -0.00114 -0.00048
Br16 0.00004 0.00001 0.00008
Br17 -0.00455 0.01045 -0.00337
Br18 0.00002 -0.00007 -0.00026
Br19 -0.00042 0.00030 0.00033
Br20 -0.00016 0.00001 -0.00008
Br21 -0.00012 -0.00018 0.00003
Br22 0.00026 0.00026 0.00010
Br23 0.02352 -0.05356 -0.01507
Br24 0.00026 -0.00027 0.00005
Br25 -0.00042 0.00009 0.00027
Br26 0.00127 0.00129 0.00411
Br27 -0.00300 0.00018 -0.00045
Br28 0.00002 0.00015 -0.00031
Br29 0.00014 0.00032 0.00003
Br30 0.00005 -0.00002 -0.00032
Br31 -0.00023 0.00009 0.00003
Br32 -0.00064 -0.00021 -0.00012
Ag1 -0.00005 -0.00040 -0.00029
Ag2 -0.00001 0.00032 0.00008
Ag3 -0.00025 0.00037 0.00106
Ag4 0.00001 -0.00015 -0.00008

Br23 moved by -0.00152 -0.01492 0.00000; energy -152895.006786
O1 0.00060 0.00086 0.00199
O2 0.00061 0.00021 0.00028
O3 -0.00020 -0.00058 -0.00025
O4 0.00041 0.00264 -0.00161
Al1 -0.00057 -0.00025 -0.00055
Al2 -0.00006 -0.00022 -0.00064
Al3 0.00099 0.00061 0.00039
Al4 -0.00076 0.00014 0.00064
Cr1 -0.00052 -0.00008 0.00067
Cr2 0.01874 -0.02415 -0.00471
Cr3 -0.00258 -0.01382 -0.01227
Cr4 -0.00072 0.00017 -0.00022
Ga1 0.00013 -0.00097 -0.00054
Ga2 -0.00021 0.00041 0.00019
Ga3 0.00011 -0.00051 -0.00031
Ga4 0.00060 -0.00193 -0.00035
Br1 -0.00032 0.00014 0.00011
Br2 0.00016 0.00025 0.00009
Br3 -0.00045 0.00030 0.00007
Br4 0.00268 -0.00203 -0.00457
Br5 -0.00008 0.00007 0.00035
Br6 0.00075 0.00026 0.00281
Br7 0.00036 -0.00012 0.00010
Br8 0.00025 -0.00029 -0.00002
Br9 -0.00032 -0.00009 0.00029
Br10 0.00020 0.00010 -0.00016
Br11 0.00103 -0.00583 0.00062
Br12 0.00056 0.00028 0.00028
Br13 0.00024 0.00005 -0.00007
Br14 0.00290 -0.00025 0.00360
Br15 -0.00503 0.00099 0.00029
Br16 -0.00006 -0.00033 0.00010
Br17 0.00396 -0.00939 0.00291
Br18 0.00020 0.00017 0.00005
Br19 -0.00035 0.00022 0.00022
Br20 0.00004 -0.00008 0.00000
Br21 -0.00014 -0.00015 0.00011
Br22 0.00003 0.00001 0.00000
Br23 -0.02246 0.05397 0.01540
Br24 -0.00036 0.00027 0.00019
Br25 -0.00028 0.00006 -0.00012
Br26 -0.00150 -0.00108 -0.00391
Br27 0.00200 -0.00004 -0.00017
Br28 0.00023 -0.00015 -0.00025
Br29 0.00010 0.00019 -0.00001
Br30 0.00019 -0.00010 -0.00036
Br31 -0.00025 -0.00038 -0.00001
Br32 -0.00020 0.00020 0.00015
Ag1 0.00004 0.00013 -0.00002
Ag2 -0.00016 0.00011 -0.00100
Ag3 -0.00056 0.00001 0.00008
Ag4 0.00003 0.00000 0.00010

Br23 moved by 0.00050 0.00502 0.01413; energy -152895.006362
O1 0.00865 -0.00505 0.00283
O2 0.00061 0.00033 0.00024
O3 -0.00022 -0.00029 0.00009
O4 0.00303 0.00096 0.01032
Al1 -0.00047 0.00007 -0.00029
Al2 -0.00016 -0.00050 -0.00122
Al3 0.00096 0.00015 0.00026
Al4 -0.00323 -0.00238 -0.00105
Cr1 -0.00035 -0.00063 0.00101
Cr2 -0.01424 0.01433 0.01688
Cr3 0.00759 0.01541 0.06916
Cr4 0.00126 -0.00023 -0.00057
Ga1 0.00239 0.00213 -0.00275
Ga2 0.00009 -0.00002 -0.00034
Ga3 -0.00099 -0.00128 -0.00068
Ga4 -0.00090 0.00188 -0.00176
Br1 -0.00022 -0.00007 0.00024
Br2 0.00015 0.00025 0.00030
Br3 -0.00103 0.00023 0.00058
Br4 -0.00593 0.00516 0.00699
Br5 0.00027 -0.00047 0.00042
Br6 -0.00059 -0.00158 0.00272
Br7 -0.00033 0.00022 0.00003
Br8 0.00012 -0.00011 0.00017
Br9 -0.00034 -0.00030 0.00020
Br10 0.00017 0.00011 -0.00019
Br11 -0.00115 0.00261 -0.00063
Br12 0.00075 0.00042 0.00045
Br13 0.00090 -0.00015 0.00015
Br14 0.00334 -0.00176 0.00058
Br15 0.00127 -0.00016 -0.00113
Br16 -0.00005 -0.00010 0.00012
Br17 -0.00018 -0.00007 -0.00104
Br18 0.00039 -0.00053 0.00045
Br19 -0.00039 0.00034 0.00040
Br20 -0.00019 -0.00004 -0.00025
Br21 -0.00031 -0.00016 0.00021
Br22 0.00024 0.00029 0.00011
Br23 -0.00087 -0.03175 -0.10492
Br24 0.00008 -0.00056 0.00158
Br25 -0.00044 0.00091 0.00051
Br26 0.00206 0.00299 0.00308
Br27 -0.00070 -0.00048 -0.00240
Br28 0.00007 -0.00005 -0.00031
Br29 0.00012 0.00006 0.00004
Br30 0.00001 0.00006 -0.00046
Br31 -0.00022 0.00004 -0.00004
Br32 -0.00040 0.00000 0.00000
Ag1 -0.00009 -0.00110 -0.00052
Ag2 -0.00031 0.00055 -0.00031
Ag3 -0.00049 0.00062 0.00082
Ag4 0.00023 -0.00029 -0.00007

Br23 moved by -0.00050 -0.00502 -0.01413; energy -152895.006381
O1 -0.00780 0.00408 -0.00181
O2 0.00075 0.00044 0.00038
O3 0.00003 -0.00047 -0.00020
O4 -0.00294 -0.00124 -0.01063
Al1 -0.00076 -0.00099 -0.00085
Al2 -0.00012 -0.00019 -0.00045
Al3 0.00064 0.00020 0.00025
Al4 0.00172 0.00348 0.00082
Cr1 -0.00053 -0.00026 0.00040
Cr2 0.01536 -0.01554 -0.01708
Cr3 -0.00724 -0.01387 -0.06353
Cr4 -0.00056 0.00053 -0.00050
Ga1 -0.00101 -0.00206 0.00237
Ga2 -0.00047 0.00062 0.00047
Ga3 0.00186 0.00102 -0.00027
Ga4 0.00048 -0.00214 0.00185
Br1 -0.00033 0.00005 0.00008
Br2 0.00021 0.00023 0.00000
Br3 0.00014 0.00005 -0.00057
Br4 0.00574 -0.00566 -0.00663
Br5 -0.00021 0.00024 -0.00009
Br6 0.00116 0.00108 -0.00243
Br7 0.00030 -0.00007 0.00028
Br8 0.00029 -0.00040 -0.00015
Br9 -0.00039 0.00029 0.00027
Br10 0.00026 0.00020 -0.00006
Br11 0.00080 -0.00220 0.00081
Br12 0.00032 0.00009 0.00010
Br13 -0.00029 -0.00024 -0.00019
Br14 -0.00250 0.00176 -0.00056
Br15 -0.00106 0.00002 0.00096
Br16 0.00002 -0.00022 0.00005
Br17 -0.00023 0.00069 0.00073
Br18 -0.00017 0.00062 -0.00066
Br19 -0.00037 0.00018 0.00016
Br20 0.00008 -0.00004 0.00018
Br21 0.00006 -0.00018 -0.00007
Br22 0.00005 -0.00002 -0.00001
Br23 0.00013 0.03162 0.09984
Br24 -0.00018 0.00059 -0.00140
Br25 -0.00026 -0.00075 -0.00037
Br26 -0.00230 -0.00276 -0.00293
Br27 -0.00026 0.00060 0.00176
Br28 0.00018 0.00005 -0.00024
Br29 0.00011 0.00046 -0.00002
Br30 0.00023 -0.00017 -0.00021
Br31 -0.00026 -0.00033 0.00007
Br32 -0.00043 -0.00001 0.00004
Ag1 0.00010 0.00085 0.00022
Ag2 0.00013 -0.00012 -0.00060
Ag3 -0.00032 -0.00023 0.00031
Ag4 -0.00019 0.00014 0.00009

Br24 moved by 0.01500 0.00003 0.00003; energy -152895.006300
O1 0.00966 0.00241 -0.01104
O2 0.00086 0.00036 0.00013
O3 0.00000 -0.00020 0.00041
O4 -0.00028 -0.00073 -0.00065
Al1 0.00018 -0.00085 -0.00084
Al2 -0.00100 0.00062 -0.00108
Al3 0.00173 -0.00014 -0.00028
Al4 -0.00116 0.00220 0.00078
Cr1 -0.00047 -0.00042 0.00083
Cr2 0.00248 -0.00058 0.00325
Cr3 -0.00007 0.00038 0.00049
Cr4 0.00023 0.00027 -0.00074
Ga1 0.00089 0.00020 -0.00008
Ga2 -0.00118 0.00077 -0.00031
Ga3 -0.00333 -0.00337 -0.00139
Ga4 0.09309 -0.05109 -0.05826
Br1 -0.00021 -0.00003 0.00027
Br2 0.00239 0.00039 0.00208
Br3 -0.00050 0.00008 -0.00004
Br4 -0.00039 -0.00028 -0.00054
Br5 0.00758 -0.00611 -0.00199
Br6 0.00027 -0.00027 0.00008
Br7 0.00002 0.00003 0.00009
Br8 0.00060 -0.00050 -0.00010
Br9 -0.00045 0.00007 0.00044
Br10 0.00015 0.00023 -0.00023
Br11 -0.00017 0.00019 0.00011
Br12 0.00092 0.00044 0.00040
Br13 0.00068 -0.00059 -0.00006
Br14 0.00038 0.00000 -0.00005
Br15 0.00051 0.00049 -0.00032
Br16 -0.00021 -0.00024 0.00009
Br17 -0.00013 -0.00028 -0.00157
Br18 0.00009 0.00000 -0.00016
Br19 0.00172 0.00034 -0.00083
Br20 -0.00004 -0.00007 -0.00003
Br21 0.00032 -0.00039 0.00042
Br22 0.00024 0.00009 0.00017
Br23 -0.00021 0.00069 0.00015
Br24 -0.11604 0.05685 0.07066
Br25 -0.00003 -0.00183 -0.00170
Br26 -0.00021 -0.00016 -0.00060
Br27 -0.00032 0.00003 -0.00063
Br28 0.00089 0.00144 0.00058
Br29 -0.00047 0.00030 0.00028
Br30 0.00014 -0.00013 -0.00043
Br31 -0.00030 -0.00019 0.00017
Br32 0.00248 -0.00045 0.00118
Ag1 0.00030 -0.00001 -0.00032
Ag2 -0.00019 0.00036 -0.00039
Ag3 -0.00233 -0.00022 0.00114
Ag4 0.00088 -0.00013 0.00042

Br24 moved by -0.01500 -0.00003 -0.00003; energy -152895.006282
O1 -0.00878 -0.00346 0.01230
O2 0.00051 0.00040 0.00048
O3 -0.00019 -0.00054 -0.00052
O4 0.00029 0.00040 0.00013
Al1 -0.00142 -0.00006 -0.00030
Al2 0.00070 -0.00129 -0.00060
Al3 -0.00012 0.00047 0.00078
Al4 -0.00032 -0.00105 -0.00104
Cr1 -0.00041 -0.00048 0.00057
Cr2 -0.00131 -0.00065 -0.00335
Cr3 -0.00056 0.00054 0.00012
Cr4 0.00048 0.00002 -0.00033
Ga1 0.00047 -0.00017 -0.00030
Ga2 0.00081 -0.00017 0.00044
Ga3 0.00414 0.00313 0.00048
Ga4 -0.09727 0.05401 0.06219
Br1 -0.00034 0.00001 0.00005
Br2 -0.00208 0.00006 -0.00184
Br3 -0.00040 0.00020 0.00005
Br4 0.00036 -0.00037 0.00068
Br5 -0.00767 0.00604 0.00231
Br6 0.00032 -0.00020 0.00020
Br7 -0.00005 0.00012 0.00023
Br8 -0.00019 -0.00001 0.00013
Br9 -0.00028 -0.00009 0.00002
Br10 0.00029 0.00008 -0.00002
Br11 -0.00019 0.00024 0.00005
Br12 0.00018 0.00004 0.00014
Br13 -0.00007 0.00019 0.00002
Br14 0.00047 0.00001 0.00012
Br15 -0.00036 -0.00064 0.00015
Br16 0.00019 -0.00008 0.00009
Br17 -0.00029 0.00096 0.00118
Br18 0.00013 0.00009 -0.00005
Br19 -0.00241 0.00019 0.00133
Br20 -0.00008 0.00000 -0.00005
Br21 -0.00058 0.00006 -0.00028
Br22 0.00005 0.00018 -0.00007
Br23 0.00031 0.00002 0.00009
Br24 0.11986 -0.06007 -0.07436
Br25 -0.00067 0.00199 0.00184
Br26 -0.00009 0.00032 0.00070
Br27 -0.00062 0.00009 0.00001
Br28 -0.00064 -0.00140 -0.00112
Br29 0.00072 0.00020 -0.00025
Br30 0.00011 0.00001 -0.00024
Br31 -0.00017 -0.00010 -0.00015
Br32 -0.00322 0.00041 -0.00111
Ag1 -0.00030 -0.00027 0.00002
Ag2 0.00002 0.00007 -0.00053
Ag3 0.00151 0.00060 -0.00001
Ag4 -0.00083 -0.00003 -0.00041

Br24 moved by 0.00152 0.01492 0.00000; energy -152895.006914
O1 0.00350 -0.00200 -0.00398
O2 0.00034 0.00005 0.00082
O3 0.00014 0.00040 0.00005
O4 0.00005 0.00005 -0.00030
Al1 -0.00050 -0.00021 -0.00037
Al2 0.00013 0.00023 -0.00167
Al3 0.00104 -0.00099 -0.00041
Al4 -0.00070 0.00011 -0.00059
Cr1 -0.00019 -0.00040 0.00036
Cr2 0.00173 0.00194 0.00066
Cr3 -0.00025 0.00067 0.00062
Cr4 0.00029 -0.00032 -0.00064
Ga1 0.00077 -0.00028 -0.00016
Ga2 0.00015 -0.00039 0.00049
Ga3 -0.00027 -0.00036 0.00043
Ga4 -0.04276 0.03054 0.02966
Br1 -0.00020 0.00015 0.00010
Br2 0.00117 -0.00026 0.00102
Br3 -0.00051 0.00020 0.00002
Br4 0.00001 -0.00048 0.00013
Br5 -0.00676 0.00207 0.00130
Br6 0.00030 -0.00021 0.00013
Br7 -0.00004 0.00011 0.00028
Br8 0.00001 0.00000 0.00007
Br9 -0.00037 -0.00003 0.00012
Br10 0.00017 0.00010 -0.00014
Br11 -0.00026 0.00033 0.00008
Br12 0.00073 0.00048 0.00006
Br13 0.00017 0.00001 0.00001
Br14 0.00043 0.00002 0.00006
Br15 -0.00025 -0.00037 -0.00054
Br16 -0.00006 0.00018 0.00011
Br17 -0.00244 0.00149 0.00607
Br18 0.00005 0.00014 -0.00013
Br19 -0.00039 0.00049 0.00013
Br20 -0.00008 0.00001 0.00004
Br21 -0.00046 0.00031 -0.00021
Br22 0.00021 0.00005 0.00046
Br23 0.00015 0.00010 -0.00038
Br24 0.04656 -0.03952 -0.03573
Br25 -0.00144 0.00182 0.00286
Br26 -0.00016 0.00012 0.00037
Br27 -0.00052 -0.00023 -0.00027
Br28 0.00132 0.00284 0.00098
Br29 -0.00004 0.00063 -0.00093
Br30 -0.00007 0.00008 -0.00007
Br31 -0.00016 0.00007 0.00012
Br32 -0.00068 -0.00017 -0.00004
Ag1 -0.00001 -0.00084 0.00007
Ag2 -0.00004 0.00008 -0.00042
Ag3 0.00019 0.00102 -0.00007
Ag4 0.00003 0.00015 -0.00064

Br24 moved by -0.00152 -0.01492 0.00000; energy -152895.006912
O1 -0.00245 0.00102 0.00495
O2 0.00101 0.00072 -0.00019
O3 -0.00033 -0.00116 -0.00016
O4 -0.00004 -0.00037 -0.00022
Al1 -0.00073 -0.00071 -0.00078
Al2 -0.00041 -0.00094 0.00000
Al3 0.00056 0.00133 0.00092
Al4 -0.00077 0.00105 0.00034
Cr1 -0.00068 -0.00050 0.00104
Cr2 -0.00051 -0.00313 -0.00073
Cr3 -0.00038 0.00025 -0.00002
Cr4 0.00042 0.00061 -0.00043
Ga1 0.00059 0.00032 -0.00022
Ga2 -0.00053 0.00099 -0.00037
Ga3 0.00110 0.00007 -0.00136
Ga4 0.04164 -0.03120 -0.02908
Br1 -0.00034 -0.00017 0.00023
Br2 -0.00081 0.00075 -0.00073
Br3 -0.00038 0.00008 -0.00001
Br4 -0.00005 -0.00016 0.00001
Br5 0.00674 -0.00230 -0.00099
Br6 0.00028 -0.00026 0.00015
Br7 0.00001 0.00004 0.00003
Br8 0.00040 -0.00052 -0.00005
Br9 -0.00036 0.00001 0.00035
Br10 0.00027 0.00021 -0.00011
Br11 -0.00009 0.00009 0.00007
Br12 0.00035 0.00002 0.00050
Br13 0.00044 -0.00041 -0.00005
Br14 0.00042 -0.00001 0.00001
Br15 0.00040 0.00023 0.00035
Br16 0.00003 -0.00050 0.00007
Br17 0.00200 -0.00080 -0.00635
Br18 0.00018 -0.00004 -0.00008
Br19 -0.00038 0.00003 0.00042
Br20 -0.00004 -0.00009 -0.00012
Br21 0.00021 -0.00067 0.00036
Br22 0.00008 0.00023 -0.00036
Br23 -0.00005 0.00061 0.00063
Br24 -0.04604 0.03986 0.03556
Br25 0.00077 -0.00169 -0.00277
Br26 -0.00013 0.00004 -0.00026
Br27 -0.00042 0.00036 -0.00036
Br28 -0.00100 -0.00275 -0.00149
Br29 0.00029 -0.00012 0.00094
Br30 0.00032 -0.00019 -0.00060
Br31 -0.00032 -0.00035 -0.00010
Br32 -0.00017 0.00016 0.00006
Ag1 0.00000 0.00057 -0.00037
Ag2 -0.00013 0.00036 -0.00049
Ag3 -0.00100 -0.00064 0.00121
Ag4 0.00002 -0.00031 0.00067

Br24 moved by 0.00050 0.00502 0.01413; energy -152895.006509
O1 -0.00789 -0.00374 0.00465
O2 0.00058 0.00014 0.00140
O3 0.00006 0.00005 -0.00030
O4 0.00031 0.00017 0.00057
Al1 -0.00178 0.00021 -0.00101
Al2 -0.00038 0.00035 -0.00230
Al3 0.00048 -0.00044 0.00034
Al4 -0.00103 -0.00039 -0.00114
Cr1 -0.00012 -0.00055 0.00011
Cr2 0.00157 0.00156 -0.00277
Cr3 -0.00090 0.00050 -0.00074
Cr4 0.00020 -0.00023 -0.00054
Ga1 0.00069 0.00001 -0.00069
Ga2 0.00030 -0.00023 0.00080
Ga3 0.00302 0.00227 0.00130
Ga4 -0.07559 0.04640 0.05608
Br1 -0.00026 0.00009 -0.00004
Br2 0.00226 -0.00005 0.00173
Br3 -0.00051 0.00017 0.00013
Br4 0.00026 -0.00046 0.00067
Br5 -0.00121 -0.00042 0.00011
Br6 0.00024 -0.00031 0.00037
Br7 0.00001 0.00011 0.00033
Br8 0.00005 -0.00011 -0.00001
Br9 -0.00019 -0.00023 0.00017
Br10 0.00037 0.00006 0.00023
Br11 -0.00017 0.00025 0.00006
Br12 0.00053 -0.00004 -0.00011
Br13 0.00016 0.00013 0.00012
Br14 0.00059 -0.00008 0.00017
Br15 -0.00053 -0.00089 -0.00017
Br16 0.00006 0.00008 0.00004
Br17 -0.00384 0.00506 0.00935
Br18 0.00015 0.00004 0.00002
Br19 -0.00142 0.00016 0.00101
Br20 -0.00008 0.00004 0.00007
Br21 -0.00039 0.00007 -0.00029
Br22 0.00030 0.00006 0.00070
Br23 0.00038 0.00017 0.00148
Br24 0.08586 -0.05490 -0.07814
Br25 -0.00211 0.00386 0.00479
Br26 -0.00010 0.00020 0.00068
Br27 -0.00097 0.00016 -0.00027
Br28 0.00108 0.00163 0.00013
Br29 0.00111 -0.00082 0.00141
Br30 -0.00015 0.00024 0.00021
Br31 -0.00012 0.00006 -0.00011
Br32 -0.00046 -0.00026 0.00034
Ag1 -0.00015 -0.00041 0.00010
Ag2 -0.00017 0.00019 -0.00065
Ag3 -0.00008 0.00042 0.00082
Ag4 -0.00001 -0.00036 -0.00126

Br24 moved by -0.00050 -0.00502 -0.01413; energy -152895.006513
O1 0.00877 0.00267 -0.00362
O2 0.00078 0.00063 -0.00079
O3 -0.00026 -0.00081 0.00018
O4 -0.00030 -0.00050 -0.00110
Al1 0.00056 -0.00115 -0.00014
Al2 0.00009 -0.00104 0.00064
Al3 0.00111 0.00079 0.00018
Al4 -0.00043 0.00154 0.00088
Cr1 -0.00075 -0.00036 0.00130
Cr2 -0.00035 -0.00273 0.00269
Cr3 0.00028 0.00042 0.00135
Cr4 0.00051 0.00052 -0.00052
Ga1 0.00067 0.00002 0.00030
Ga2 -0.00068 0.00083 -0.00067
Ga3 -0.00217 -0.00255 -0.00220
Ga4 0.07167 -0.04505 -0.05487
Br1 -0.00028 -0.00011 0.00036
Br2 -0.00194 0.00052 -0.00146
Br3 -0.00039 0.00011 -0.00012
Br4 -0.00030 -0.00019 -0.00053
Br5 0.00130 0.00015 0.00020
Br6 0.00035 -0.00016 -0.00010
Br7 -0.00005 0.00005 -0.00003
Br8 0.00037 -0.00040 0.00003
Br9 -0.00054 0.00022 0.00030
Br10 0.00006 0.00025 -0.00049
Br11 -0.00018 0.00017 0.00010
Br12 0.00055 0.00055 0.00066
Br13 0.00046 -0.00053 -0.00016
Br14 0.00026 0.00009 -0.00010
Br15 0.00067 0.00074 -0.00002
Br16 -0.00009 -0.00040 0.00014
Br17 0.00333 -0.00421 -0.00944
Br18 0.00007 0.00005 -0.00023
Br19 0.00067 0.00036 -0.00046
Br20 -0.00005 -0.00012 -0.00015
Br21 0.00013 -0.00040 0.00044
Br22 -0.00001 0.00021 -0.00060
Br23 -0.00028 0.00053 -0.00120
Br24 -0.08240 0.05335 0.07726
Br25 0.00149 -0.00385 -0.00484
Br26 -0.00020 -0.00004 -0.00057
Br27 0.00002 -0.00003 -0.00036
Br28 -0.00081 -0.00160 -0.00069
Br29 -0.00088 0.00137 -0.00142
Br30 0.00039 -0.00035 -0.00088
Br31 -0.00036 -0.00034 0.00012
Br32 -0.00038 0.00026 -0.00033
Ag1 0.00015 0.00013 -0.00040
Ag2 0.00000 0.00025 -0.00026
Ag3 -0.00073 -0.00003 0.00033
Ag4 0.00006 0.00020 0.00127

Br25 moved by 0.01500 0.00003 0.00003; energy -152895.006788
O1 0.00062 -0.00040 0.00026
O2 0.00091 0.00011 0.00082
O3 -0.00016 -0.00055 0.00018
O4 -0.00192 0.00343 0.00113
Al1 -0.00186 0.00050 -0.00072
Al2 -0.00104 0.00017 -0.00322
Al3 0.00078 0.00039 0.00020
Al4 0.01571 -0.02301 -0.01337
Cr1 -0.00132 -0.00113 0.00142
Cr2 0.00064 -0.00065 -0.00011
Cr3 0.00040 0.00077 -0.00053
Cr4 0.00025 0.00028 -0.00070
Ga1 0.00079 -0.00051 0.00016
Ga2 -0.00012 0.00036 -0.00039
Ga3 0.00048 -0.00037 -0.00016
Ga4 -0.00053 0.00005 0.00052
Br1 -0.00030 -0.00001 0.00024
Br2 0.00544 -0.00136 -0.00097
Br3 -0.00021 0.00034 -0.00008
Br4 -0.00022 -0.00027 0.00039
Br5 0.00011 -0.00018 0.00005
Br6 0.00021 -0.00031 0.00023
Br7 0.00012 0.00002 0.00021
Br8 0.00012 -0.00026 0.00019
Br9 0.00018 -0.00083 0.00006
Br10 0.00040 0.00028 -0.00001
Br11 -0.00014 0.00016 0.00015
Br12 0.00044 0.00034 0.00025
Br13 0.00737 -0.01103 -0.00259
Br14 0.00004 0.00000 -0.00024
Br15 0.00003 0.00002 -0.00017
Br16 -0.00002 -0.00023 0.00011
Br17 -0.00019 0.00027 -0.00045
Br18 -0.00013 -0.00001 -0.00010
Br19 0.00032 0.00120 0.00082
Br20 0.00017 -0.00017 -0.00006
Br21 -0.00049 -0.00046 0.00069
Br22 0.00229 0.00208 -0.00103
Br23 -0.00010 0.00030 0.00006
Br24 0.00026 -0.00114 -0.00138
Br25 -0.05098 0.04629 0.00386
Br26 -0.00190 -0.00094 -0.00157
Br27 -0.00050 0.00007 -0.00036
Br28 0.00016 -0.00007 -0.00028
Br29 0.00143 -0.00198 0.00036
Br30 0.00208 -0.00160 -0.00092
Br31 -0.00018 -0.00021 0.00002
Br32 -0.00048 0.00002 -0.00013
Ag1 0.00020 -0.00012 -0.00027
Ag2 0.00052 0.00193 -0.00021
Ag3 -0.00044 0.00021 0.00071
Ag4 0.02074 -0.01178 0.01692

Br25 moved by -0.01500 -0.00003 -0.00003; energy -152895.006791
O1 0.00035 -0.00065 0.00079
O2 0.00046 0.00065 -0.00020
O3 -0.00003 -0.00020 -0.00029
O4 0.00197 -0.00368 -0.00161
Al1 0.00063 -0.00140 -0.00042
Al2 0.00076 -0.00087 0.00157
Al3 0.00082 -0.00006 0.00031
Al4 -0.01752 0.02416 0.01311
Cr1 0.00043 0.00023 -0.00003
Cr2 0.00056 -0.00055 0.00000
Cr3 -0.00104 0.00013 0.00111
Cr4 0.00046 0.00001 -0.00036
Ga1 0.00055 0.00052 -0.00053
Ga2 -0.00025 0.00023 0.00052
Ga3 0.00037 0.00012 -0.00076
Ga4 0.00013 -0.00027 -0.00042
Br1 -0.00024 -0.00001 0.00008
Br2 -0.00519 0.00186 0.00131
Br3 -0.00068 -0.00007 0.00009
Br4 0.00018 -0.00038 -0.00024
Br5 -0.00005 -0.00006 0.00027
Br6 0.00039 -0.00015 0.00004
Br7 -0.00015 0.00014 0.00010
Br8 0.00029 -0.00026 -0.00017
Br9 -0.00090 0.00082 0.00040
Br10 0.00004 0.00004 -0.00024
Br11 -0.00022 0.00027 0.00001
Br12 0.00065 0.00016 0.00030
Br13 -0.00664 0.01043 0.00251
Br14 0.00081 0.00002 0.00031
Br15 0.00011 -0.00017 -0.00002
Br16 -0.00001 -0.00008 0.00006
Br17 -0.00025 0.00042 0.00011
Br18 0.00035 0.00011 -0.00011
Br19 -0.00109 -0.00066 -0.00026
Br20 -0.00029 0.00009 -0.00002
Br21 0.00022 0.00015 -0.00057
Br22 -0.00195 -0.00176 0.00109
Br23 0.00020 0.00041 0.00020
Br24 -0.00037 0.00114 0.00162
Br25 0.05182 -0.04719 -0.00281
Br26 0.00159 0.00114 0.00174
Br27 -0.00045 0.00005 -0.00026
Br28 0.00009 0.00008 -0.00027
Br29 -0.00120 0.00251 -0.00034
Br30 -0.00184 0.00150 0.00024
Br31 -0.00030 -0.00008 0.00000
Br32 -0.00037 -0.00003 0.00015
Ag1 -0.00021 -0.00015 -0.00002
Ag2 -0.00068 -0.00149 -0.00070
Ag3 -0.00037 0.00018 0.00043
Ag4 -0.02193 0.01267 -0.01783

Br25 moved by 0.00152 0.01492 0.00000; energy -152895.006352
O1 0.00021 -0.00088 0.00160
O2 0.00044 0.00101 -0.00011
O3 -0.00001 0.00010 -0.00064
O4 0.00421 0.01345 0.00816
Al1 0.00144 -0.00232 -0.00026
Al2 0.00002 -0.00119 0.00029
Al3 0.00090 -0.00026 0.00049
Al4 -0.02365 0.08253 0.04829
Cr1 0.00013 -0.00172 0.00091
Cr2 0.00016 -0.00024 -0.00111
Cr3 -0.00218 -0.00024 -0.00415
Cr4 0.00075 -0.00025 0.00008
Ga1 -0.00191 -0.00381 0.00216
Ga2 -0.00007 0.00000 0.00050
Ga3 0.00023 0.00029 -0.00109
Ga4 0.00116 -0.00025 -0.00131
Br1 -0.00029 0.00005 -0.00014
Br2 -0.00234 0.00088 0.00041
Br3 -0.00006 0.00039 -0.00036
Br4 0.00034 -0.00039 0.00032
Br5 -0.00025 -0.00003 0.00040
Br6 0.00105 0.00059 0.00045
Br7 -0.00031 0.00019 -0.00019
Br8 0.00028 -0.00028 -0.00020
Br9 -0.00113 0.00116 0.00050
Br10 0.00030 0.00066 -0.00035
Br11 -0.00035 0.00037 -0.00004
Br12 0.00063 0.00014 0.00041
Br13 -0.00680 0.00578 0.00222
Br14 0.00039 0.00031 0.00044
Br15 0.00017 -0.00022 0.00018
Br16 -0.00007 -0.00004 0.00001
Br17 -0.00038 0.00051 0.00071
Br18 -0.00003 0.00072 -0.00061
Br19 0.00099 0.00280 0.00089
Br20 -0.00054 0.00015 -0.00014
Br21 -0.00040 0.00205 -0.00289
Br22 0.00095 0.00103 -0.00089
Br23 0.00055 0.00031 0.00099
Br24 -0.00195 0.00184 0.00344
Br25 0.04046 -0.11375 -0.05612
Br26 -0.00052 0.00079 0.00442
Br27 -0.00037 -0.00003 -0.00014
Br28 0.00005 0.00015 -0.00030
Br29 -0.00166 0.00508 -0.00038
Br30 -0.00120 0.00056 0.00040
Br31 -0.00034 -0.00002 0.00000
Br32 -0.00035 -0.00010 0.00010
Ag1 -0.00024 -0.00018 0.00004
Ag2 -0.00008 -0.00138 -0.00053
Ag3 -0.00032 0.00022 0.00023
Ag4 -0.00802 0.00348 -0.00714

Br25 moved by -0.00152 -0.01492 0.00000; energy -152895.006332
O1 0.00075 -0.00017 -0.00055
O2 0.00092 -0.00025 0.00072
O3 -0.00018 -0.00084 0.00051
O4 -0.00424 -0.01400 -0.00886
Al1 -0.00265 0.00141 -0.00088
Al2 -0.00031 0.00052 -0.00196
Al3 0.00069 0.00058 0.00002
Al4 0.02400 -0.08525 -0.05193
Cr1 -0.00101 0.00082 0.00049
Cr2 0.00105 -0.00096 0.00099
Cr3 0.00155 0.00113 0.00478
Cr4 -0.00004 0.00054 -0.00114
Ga1 0.00328 0.00384 -0.00257
Ga2 -0.00029 0.00058 -0.00035
Ga3 0.00063 -0.00053 0.00018
Ga4 -0.00156 0.00004 0.00141
Br1 -0.00025 -0.00007 0.00046
Br2 0.00272 -0.00042 -0.00011
Br3 -0.00084 -0.00011 0.00038
Br4 -0.00038 -0.00026 -0.00017
Br5 0.00031 -0.00021 -0.00008
Br6 -0.00047 -0.00106 -0.00017
Br7 0.00027 -0.00003 0.00050
Br8 0.00013 -0.00023 0.00022
Br9 0.00040 -0.00117 -0.00004
Br10 0.00013 -0.00035 0.00009
Br11 -0.00001 0.00006 0.00019
Br12 0.00046 0.00036 0.00013
Br13 0.00751 -0.00621 -0.00229
Br14 0.00045 -0.00030 -0.00037
Br15 -0.00003 0.00008 -0.00036
Br16 0.00005 -0.00027 0.00016
Br17 -0.00006 0.00018 -0.00104
Br18 0.00025 -0.00063 0.00040
Br19 -0.00169 -0.00220 -0.00031
Br20 0.00042 -0.00022 0.00007
Br21 0.00014 -0.00241 0.00310
Br22 -0.00065 -0.00076 0.00099
Br23 -0.00044 0.00040 -0.00074
Br24 0.00181 -0.00182 -0.00315
Br25 -0.04276 0.11781 0.05977
Br26 0.00023 -0.00059 -0.00428
Br27 -0.00058 0.00015 -0.00049
Br28 0.00019 -0.00014 -0.00025
Br29 0.00188 -0.00447 0.00040
Br30 0.00145 -0.00070 -0.00107
Br31 -0.00014 -0.00026 0.00002
Br32 -0.00049 0.00009 -0.00007
Ag1 0.00023 -0.00009 -0.00033
Ag2 -0.00009 0.00181 -0.00039
Ag3 -0.00048 0.00017 0.00091
Ag4 0.00771 -0.00357 0.00701

Br25 moved by 0.00050 0.00502 0.01413; energy -152895.006318
O1 0.00037 -0.00065 0.00166
O2 0.00048 0.00070 -0.00070
O3 -0.00013 -0.00095 0.00058
O4 0.00253 0.00898 0.00128
Al1 0.00072 -0.00173 0.00003
Al2 -0.00039 -0.00101 0.00125
Al3 0.00096 0.00031 -0.00001
Al4 -0.02381 0.08056 0.06026
Cr1 -0.00036 -0.00035 0.00139
Cr2 0.00017 -0.00049 -0.00114
Cr3 -0.00284 -0.00228 -0.00123
Cr4 0.00058 0.00025 -0.00068
Ga1 -0.00113 -0.00176 0.00256
Ga2 -0.00141 0.00095 -0.00037
Ga3 0.00022 -0.00023 -0.00139
Ga4 0.00078 -0.00017 -0.00127
Br1 -0.00008 -0.00004 0.00048
Br2 -0.00158 0.00043 0.00051
Br3 -0.00014 -0.00001 -0.00044
Br4 0.00036 -0.00036 0.00043
Br5 -0.00015 -0.00009 0.00047
Br6 0.00104 0.00061 -0.00016
Br7 -0.00002 0.00006 0.00003
Br8 0.00044 -0.00040 -0.00009
Br9 -0.00078 0.00065 0.00029
Br10 0.00013 0.00029 -0.00041
Br11 -0.00025 0.00024 0.00020
Br12 0.00054 0.00036 0.00051
Br13 -0.00221 0.00233 -0.00098
Br14 0.00015 0.00045 0.00005
Br15 0.00023 -0.00010 0.00027
Br16 -0.00004 -0.00023 0.00013
Br17 -0.00033 0.00060 0.00079
Br18 0.00001 0.00047 -0.00064
Br19 0.00084 0.00211 0.00043
Br20 -0.00013 -0.00002 -0.00009
Br21 0.00059 -0.00219 0.00211
Br22 -0.00085 -0.00039 0.00025
Br23 0.00060 0.00049 0.00079
Br24 -0.00241 0.00352 0.00519
Br25 0.01623 -0.09180 -0.08876
Br26 -0.00073 0.00638 0.01095
Br27 -0.00049 0.00008 -0.00009
Br28 0.00009 0.00003 -0.00024
Br29 -0.00061 0.00239 -0.00034
Br30 0.00127 -0.00090 0.00110
Br31 -0.00038 -0.00015 0.00014
Br32 -0.00042 0.00000 0.00007
Ag1 0.00025 -0.00008 -0.00047
Ag2 0.00007 -0.00051 -0.00020
Ag3 -0.00038 0.00021 0.00009
Ag4 0.01238 -0.00657 0.00540

Br25 moved by -0.00050 -0.00502 -0.01413; energy -152895.006298
O1 0.00058 -0.00040 -0.00061
O2 0.00088 0.00006 0.00131
O3 -0.00006 0.00019 -0.00068
O4 -0.00251 -0.00937 -0.00178
Al1 -0.00196 0.00082 -0.00118
Al2 0.00008 0.00035 -0.00290
Al3 0.00064 0.00002 0.00051
Al4 0.02404 -0.08407 -0.06262
Cr1 -0.00052 -0.00053 0.00002
Cr2 0.00104 -0.00071 0.00102
Cr3 0.00223 0.00321 0.00182
Cr4 0.00013 0.00004 -0.00040
Ga1 0.00249 0.00178 -0.00295
Ga2 0.00102 -0.00035 0.00049
Ga3 0.00063 -0.00002 0.00047
Ga4 -0.00118 -0.00004 0.00138
Br1 -0.00046 0.00002 -0.00016
Br2 0.00200 0.00004 -0.00023
Br3 -0.00075 0.00030 0.00046
Br4 -0.00040 -0.00029 -0.00028
Br5 0.00020 -0.00015 -0.00015
Br6 -0.00046 -0.00108 0.00044
Br7 -0.00001 0.00010 0.00029
Br8 -0.00003 -0.00012 0.00011
Br9 0.00005 -0.00067 0.00017
Br10 0.00030 0.00002 0.00016
Br11 -0.00011 0.00019 -0.00004
Br12 0.00055 0.00014 0.00004
Br13 0.00280 -0.00269 0.00097
Br14 0.00070 -0.00044 0.00002
Br15 -0.00009 -0.00005 -0.00046
Br16 0.00001 -0.00009 0.00005
Br17 -0.00011 0.00009 -0.00111
Br18 0.00021 -0.00038 0.00043
Br19 -0.00156 -0.00157 0.00011
Br20 0.00002 -0.00006 0.00002
Br21 -0.00084 0.00181 -0.00194
Br22 0.00115 0.00066 -0.00015
Br23 -0.00050 0.00022 -0.00054
Br24 0.00222 -0.00338 -0.00476
Br25 -0.01859 0.09654 0.09084
Br26 0.00048 -0.00636 -0.01114
Br27 -0.00046 0.00005 -0.00053
Br28 0.00015 -0.00002 -0.00031
Br29 0.00086 -0.00190 0.00036
Br30 -0.00101 0.00077 -0.00180
Br31 -0.00010 -0.00013 -0.00012
Br32 -0.00042 -0.00001 -0.00005
Ag1 -0.00025 -0.00020 0.00018
Ag2 -0.00024 0.00094 -0.00072
Ag3 -0.00043 0.00017 0.00105
Ag4 -0.01241 0.00654 -0.00517

Br26 moved by 0.01500 0.00003 0.00003; energy -152895.006824
O1 0.00038 -0.00079 0.00101
O2 0.00105 0.00096 0.00042
O3 -0.00001 -0.00018 -0.00024
O4 -0.00055 0.00511 -0.00734
Al1 -0.00104 -0.00100 -0.00054
Al2 -0.00014 -0.00076 -0.00140
Al3 0.00084 0.00025 0.00098
Al4 0.00778 0.00209 -0.00143
Cr1 -0.00080 -0.00127 0.00129
Cr2 0.00070 0.00057 -0.00169
Cr3 0.01905 0.01501 -0.00421
Cr4 0.00010 -0.00039 -0.00053
Ga1 0.00060 0.00077 0.00240
Ga2 -0.00012 0.00019 -0.00011
Ga3 0.00041 -0.00022 -0.00097
Ga4 0.00007 0.00029 0.00011
Br1 -0.00014 0.00014 0.00018
Br2 0.00022 0.00030 0.00023
Br3 -0.00009 -0.00019 -0.00051
Br4 0.01005 0.00361 -0.00044
Br5 -0.00006 -0.00014 0.00018
Br6 0.00139 0.00268 -0.00201
Br7 -0.00004 0.00009 0.00010
Br8 0.00014 -0.00031 0.00017
Br9 -0.00020 0.00006 0.00012
Br10 0.00046 0.00052 -0.00017
Br11 -0.00032 0.00034 0.00009
Br12 0.00050 0.00035 0.00040
Br13 0.00331 -0.00359 0.00653
Br14 -0.00129 -0.00400 0.00011
Br15 -0.00019 -0.00020 0.00028
Br16 -0.00008 -0.00011 -0.00002
Br17 0.00002 -0.00013 0.00013
Br18 -0.00029 0.00027 -0.00058
Br19 -0.00046 0.00035 0.00039
Br20 -0.00006 -0.00003 -0.00002
Br21 -0.00018 -0.00016 0.00013
Br22 0.00167 0.00205 0.00078
Br23 0.00146 0.00160 0.00195
Br24 -0.00011 -0.00001 0.00018
Br25 -0.00209 -0.00012 -0.00043
Br26 -0.04643 -0.02620 0.00840
Br27 0.00431 0.00038 -0.00289
Br28 0.00019 -0.00011 -0.00039
Br29 0.00022 0.00060 -0.00005
Br30 0.00016 0.00001 -0.00036
Br31 -0.00013 0.00004 -0.00029
Br32 -0.00041 0.00005 0.00015
Ag1 0.00004 -0.00020 -0.00023
Ag2 0.00029 0.00137 -0.00035
Ag3 -0.00039 0.00030 0.00046
Ag4 0.00019 -0.00024 0.00001

Br26 moved by -0.01500 -0.00003 -0.00003; energy -152895.006825
O1 0.00059 -0.00025 0.00003
O2 0.00031 -0.00018 0.00020
O3 -0.00018 -0.00056 0.00012
O4 0.00068 -0.00535 0.00677
Al1 -0.00019 0.00008 -0.00061
Al2 -0.00014 0.00007 -0.00028
Al3 0.00075 0.00008 -0.00045
Al4 -0.00926 -0.00083 0.00068
Cr1 -0.00008 0.00037 0.00012
Cr2 0.00050 -0.00177 0.00157
Cr3 -0.02020 -0.01506 0.00489
Cr4 0.00060 0.00067 -0.00053
Ga1 0.00074 -0.00078 -0.00277
Ga2 -0.00025 0.00040 0.00025
Ga3 0.00044 -0.00004 0.00006
Ga4 -0.00050 -0.00049 0.00000
Br1 -0.00040 -0.00016 0.00014
Br2 0.00015 0.00018 0.00006
Br3 -0.00080 0.00047 0.00052
Br4 -0.01048 -0.00440 0.00064
Br5 0.00012 -0.00010 0.00014
Br6 -0.00081 -0.00319 0.00232
Br7 0.00001 0.00007 0.00021
Br8 0.00027 -0.00020 -0.00015
Br9 -0.00053 -0.00007 0.00034
Br10 -0.00002 -0.00021 -0.00008
Br11 -0.00003 0.00009 0.00007
Br12 0.00058 0.00015 0.00014
Br13 -0.00269 0.00316 -0.00649
Br14 0.00214 0.00404 -0.00004
Br15 0.00032 0.00006 -0.00046
Br16 0.00005 -0.00020 0.00019
Br17 -0.00047 0.00081 -0.00049
Br18 0.00052 -0.00017 0.00037
Br19 -0.00031 0.00016 0.00017
Br20 -0.00006 -0.00005 -0.00006
Br21 -0.00008 -0.00017 0.00001
Br22 -0.00133 -0.00172 -0.00065
Br23 -0.00137 -0.00091 -0.00171
Br24 0.00002 0.00000 0.00005
Br25 0.00140 0.00026 0.00053
Br26 0.04675 0.02728 -0.00784
Br27 -0.00509 -0.00023 0.00215
Br28 0.00006 0.00011 -0.00017
Br29 0.00002 -0.00009 0.00007
Br30 0.00009 -0.00013 -0.00032
Br31 -0.00034 -0.00034 0.00031
Br32 -0.00043 -0.00006 -0.00012
Ag1 -0.00005 -0.00007 -0.00006
Ag2 -0.00045 -0.00094 -0.00057
Ag3 -0.00042 0.00009 0.00068
Ag4 -0.00015 0.00009 0.00001

Br26 moved by 0.00152 0.01492 0.00000; energy -152895.006590
O1 0.00051 -0.00099 0.00090
O2 0.00138 0.00162 0.00048
O3 0.00014 -0.00002 -0.00042
O4 0.00634 0.00689 -0.01287
Al1 -0.00103 -0.00201 -0.00080
Al2 -0.00041 -0.00111 -0.00179
Al3 0.00097 0.00003 0.00088
Al4 -0.00018 0.01673 -0.02457
Cr1 -0.00056 -0.00220 0.00154
Cr2 -0.00034 0.00107 -0.00123
Cr3 0.01469 0.03412 -0.00973
Cr4 0.00018 -0.00065 -0.00069
Ga1 0.00054 0.00014 0.00358
Ga2 -0.00056 0.00033 0.00025
Ga3 0.00006 0.00041 -0.00084
Ga4 0.00024 0.00017 0.00009
Br1 -0.00003 0.00018 0.00007
Br2 0.00022 0.00029 0.00034
Br3 0.00020 -0.00026 -0.00082
Br4 0.00256 -0.00117 0.00027
Br5 -0.00010 -0.00005 0.00003
Br6 0.00358 0.00354 -0.00287
Br7 -0.00019 0.00015 0.00008
Br8 0.00029 -0.00034 -0.00007
Br9 -0.00025 0.00050 0.00019
Br10 0.00062 0.00085 -0.00016
Br11 -0.00039 0.00038 0.00014
Br12 0.00063 0.00011 0.00033
Br13 -0.00043 -0.00180 -0.00117
Br14 -0.00079 0.01020 -0.00020
Br15 -0.00008 -0.00040 0.00012
Br16 -0.00014 -0.00003 -0.00003
Br17 -0.00037 0.00006 -0.00033
Br18 -0.00038 0.00043 -0.00079
Br19 -0.00045 0.00050 0.00044
Br20 -0.00034 0.00023 0.00008
Br21 -0.00003 -0.00021 0.00006
Br22 0.00206 0.00255 0.00084
Br23 0.00212 0.00147 0.00292
Br24 -0.00029 0.00005 0.00023
Br25 -0.00157 0.00084 0.00651
Br26 -0.03049 -0.07477 0.04140
Br27 0.00140 -0.00113 -0.00082
Br28 0.00007 0.00012 -0.00035
Br29 0.00013 0.00096 -0.00008
Br30 -0.00008 0.00010 -0.00032
Br31 -0.00002 0.00288 -0.00155
Br32 -0.00019 -0.00016 0.00003
Ag1 -0.00001 -0.00016 -0.00023
Ag2 0.00035 0.00030 0.00008
Ag3 -0.00037 0.00012 0.00093
Ag4 0.00078 -0.00085 -0.00009

Br26 moved by -0.00152 -0.01492 0.00000; energy -152895.006575
O1 0.00046 -0.00006 0.00015
O2 -0.00002 -0.00084 0.00014
O3 -0.00033 -0.00072 0.00029
O4 -0.00634 -0.00716 0.01247
Al1 -0.00019 0.00108 -0.00036
Al2 0.00013 0.00041 0.00009
Al3 0.00063 0.00030 -0.00036
Al4 -0.00128 -0.01527 0.02429
Cr1 -0.00031 0.00128 -0.00013
Cr2 0.00154 -0.00224 0.00111
Cr3 -0.01718 -0.03590 0.01080
Cr4 0.00052 0.00092 -0.00038
Ga1 0.00077 -0.00016 -0.00397
Ga2 0.00019 0.00025 -0.00010
Ga3 0.00079 -0.00066 -0.00009
Ga4 -0.00067 -0.00036 0.00003
Br1 -0.00050 -0.00019 0.00025
Br2 0.00015 0.00019 -0.00003
Br3 -0.00109 0.00055 0.00084
Br4 -0.00255 0.00058 -0.00013
Br5 0.00016 -0.00019 0.00029
Br6 -0.00306 -0.00408 0.00321
Br7 0.00015 0.00001 0.00023
Br8 0.00013 -0.00018 0.00009
Br9 -0.00049 -0.00051 0.00028
Br10 -0.00018 -0.00053 -0.00009
Br11 0.00003 0.00004 0.00001
Br12 0.00046 0.00039 0.00022
Br13 0.00101 0.00144 0.00108
Br14 0.00167 -0.01052 0.00029
Br15 0.00022 0.00025 -0.00030
Br16 0.00011 -0.00028 0.00020
Br17 -0.00007 0.00061 -0.00002
Br18 0.00060 -0.00033 0.00057
Br19 -0.00032 0.00001 0.00012
Br20 0.00022 -0.00031 -0.00015
Br21 -0.00023 -0.00012 0.00008
Br22 -0.00170 -0.00221 -0.00069
Br23 -0.00202 -0.00077 -0.00268
Br24 0.00020 -0.00006 0.00000
Br25 0.00088 -0.00071 -0.00636
Br26 0.03207 0.07746 -0.04182
Br27 -0.00236 0.00123 0.00021
Br28 0.00018 -0.00011 -0.00021
Br29 0.00011 -0.00045 0.00011
Br30 0.00032 -0.00021 -0.00036
Br31 -0.00046 -0.00304 0.00150
Br32 -0.00065 0.00015 -0.00001
Ag1 0.00000 -0.00011 -0.00006
Ag2 -0.00052 0.00012 -0.00099
Ag3 -0.00044 0.00027 0.00022
Ag4 -0.00075 0.00070 0.00010

Br26 moved by 0.00050 0.00502 0.01413; energy -152895.006412
O1 0.00068 -0.00045 0.00161
O2 0.00074 0.00067 -0.00020
O3 -0.00029 -0.00068 0.00067
O4 -0.01037 -0.01740 0.00655
Al1 -0.00052 -0.00083 -0.00003
Al2 -0.00020 -0.00080 -0.00010
Al3 0.00083 0.00032 -0.00042
Al4 0.00337 -0.01124 0.07479
Cr1 -0.00054 -0.00090 0.00119
Cr2 -0.00080 -0.00056 -0.00075
Cr3 0.00060 0.00257 0.01506
Cr4 0.00086 0.00036 -0.00075
Ga1 0.00314 0.00351 0.00078
Ga2 -0.00038 0.00051 -0.00110
Ga3 0.00007 -0.00049 -0.00146
Ga4 0.00049 -0.00065 -0.00170
Br1 -0.00023 -0.00009 0.00055
Br2 -0.00010 0.00048 0.00003
Br3 -0.00056 -0.00034 -0.00020
Br4 0.00070 -0.00092 -0.00081
Br5 0.00006 -0.00011 0.00054
Br6 0.00115 0.00083 -0.00350
Br7 -0.00013 0.00015 0.00006
Br8 0.00013 -0.00028 0.00035
Br9 -0.00021 -0.00006 0.00000
Br10 0.00030 0.00035 -0.00034
Br11 -0.00024 0.00022 0.00014
Br12 0.00051 0.00044 0.00052
Br13 0.00415 -0.00396 0.00507
Br14 -0.00080 0.00434 -0.00174
Br15 0.00035 -0.00004 0.00026
Br16 0.00004 -0.00024 0.00022
Br17 0.00013 0.00071 0.00116
Br18 0.00007 -0.00058 -0.00011
Br19 -0.00025 0.00045 0.00019
Br20 -0.00019 0.00007 -0.00006
Br21 0.00000 -0.00033 0.00043
Br22 0.00141 0.00147 0.00024
Br23 0.00379 0.00415 0.00269
Br24 -0.00074 0.00037 0.00067
Br25 -0.00236 0.00467 0.01196
Br26 -0.00300 0.01395 -0.11356
Br27 -0.00250 -0.00033 0.00066
Br28 0.00011 0.00004 -0.00018
Br29 0.00000 0.00069 -0.00016
Br30 0.00002 0.00003 -0.00039
Br31 -0.00045 -0.00055 0.00019
Br32 -0.00024 0.00000 0.00006
Ag1 0.00013 -0.00015 -0.00054
Ag2 0.00028 0.00157 0.00060
Ag3 -0.00040 0.00023 0.00012
Ag4 0.00140 -0.00117 0.00072

Br26 moved by -0.00050 -0.00502 -0.01413; energy -152895.006431
O1 0.00028 -0.00060 -0.00056
O2 0.00063 0.00010 0.00081
O3 0.00010 -0.00007 -0.00079
O4 0.01042 0.01704 -0.00705
Al1 -0.00071 -0.00010 -0.00112
Al2 -0.00008 0.00010 -0.00158
Al3 0.00077 0.00000 0.00093
Al4 -0.00453 0.01080 -0.07013
Cr1 -0.00034 0.00000 0.00022
Cr2 0.00201 -0.00063 0.00062
Cr3 -0.00124 -0.00172 -0.01461
Cr4 -0.00015 -0.00008 -0.00031
Ga1 -0.00180 -0.00350 -0.00113
Ga2 0.00000 0.00008 0.00123
Ga3 0.00078 0.00024 0.00054
Ga4 -0.00091 0.00046 0.00182
Br1 -0.00031 0.00007 -0.00023
Br2 0.00047 0.00000 0.00027
Br3 -0.00033 0.00062 0.00021
Br4 -0.00068 0.00030 0.00096
Br5 0.00000 -0.00012 -0.00023
Br6 -0.00055 -0.00127 0.00377
Br7 0.00009 0.00001 0.00026
Br8 0.00028 -0.00023 -0.00033
Br9 -0.00052 0.00005 0.00046
Br10 0.00013 -0.00003 0.00008
Br11 -0.00011 0.00020 0.00001
Br12 0.00058 0.00006 0.00003
Br13 -0.00350 0.00352 -0.00508
Br14 0.00165 -0.00432 0.00184
Br15 -0.00022 -0.00011 -0.00044
Br16 -0.00007 -0.00007 -0.00004
Br17 -0.00060 -0.00003 -0.00154
Br18 0.00015 0.00068 -0.00010
Br19 -0.00052 0.00007 0.00037
Br20 0.00007 -0.00015 -0.00002
Br21 -0.00026 0.00000 -0.00029
Br22 -0.00108 -0.00116 -0.00013
Br23 -0.00380 -0.00356 -0.00250
Br24 0.00065 -0.00038 -0.00044
Br25 0.00162 -0.00441 -0.01153
Br26 0.00238 -0.01214 0.10857
Br27 0.00157 0.00046 -0.00127
Br28 0.00013 -0.00003 -0.00037
Br29 0.00024 -0.00017 0.00018
Br30 0.00023 -0.00015 -0.00028
Br31 -0.00002 0.00026 -0.00016
Br32 -0.00060 -0.00001 -0.00003
Ag1 -0.00014 -0.00012 0.00025
Ag2 -0.00045 -0.00113 -0.00151
Ag3 -0.00041 0.00015 0.00102
Ag4 -0.00136 0.00102 -0.00069

Br27 moved by 0.01500 0.00003 0.00003; energy -152895.006545
O1 0.00025 -0.00289 -0.00382
O2 0.00025 -0.00003 0.00011
O3 -0.00018 -0.00104 -0.00006
O4 0.00068 0.00040 0.00085
Al1 -0.00043 -0.00006 -0.00052
Al2 0.00051 -0.00010 -0.00032
Al3 -0.00014 0.00142 0.00079
Al4 -0.00082 -0.00032 0.00024
Cr1 0.00021 0.00017 0.00143
Cr2 0.05445 -0.03116 -0.00700
Cr3 -0.00183 -0.00062 -0.00195
Cr4 -0.00059 0.00109 -0.00043
Ga1 0.00056 0.00029 -0.00097
Ga2 -0.00015 0.00069 -0.00004
Ga3 0.00402 -0.00061 0.00115
Ga4 0.00070 -0.00057 0.00270
Br1 -0.00031 -0.00027 0.00018
Br2 -0.00006 0.00034 0.00002
Br3 -0.00049 0.00015 0.00018
Br4 0.00583 -0.00339 0.00412
Br5 0.00033 0.00049 -0.00021
Br6 0.00036 -0.00014 0.00040
Br7 0.00000 -0.00107 -0.00046
Br8 0.00021 -0.00034 0.00005
Br9 -0.00032 -0.00018 0.00022
Br10 0.00006 -0.00004 -0.00014
Br11 0.00021 -0.00033 0.00007
Br12 0.00020 0.00027 0.00003
Br13 0.00038 0.00000 0.00009
Br14 0.00091 -0.00038 0.00064
Br15 -0.00170 -0.00117 -0.00097
Br16 0.00032 -0.00037 0.00004
Br17 0.00872 0.00083 -0.00461
Br18 0.00021 -0.00008 0.00015
Br19 -0.00038 0.00011 0.00010
Br20 -0.00002 -0.00011 -0.00012
Br21 -0.00005 -0.00022 0.00009
Br22 -0.00035 -0.00055 -0.00082
Br23 0.00372 -0.00258 0.00079
Br24 0.00010 -0.00007 -0.00039
Br25 -0.00037 0.00019 0.00003
Br26 0.00447 0.00148 -0.00272
Br27 -0.08403 0.04218 -0.00271
Br28 0.00220 -0.00165 0.00139
Br29 0.00009 0.00019 0.00002
Br30 0.00045 0.00039 -0.00006
Br31 -0.00023 -0.00034 -0.00002
Br32 -0.00062 0.00409 0.00201
Ag1 0.00007 0.00010 -0.00001
Ag2 -0.00015 0.00022 -0.00083
Ag3 0.00270 -0.00431 0.01130
Ag4 0.00007 -0.00010 -0.00001

Br27 moved by -0.01500 -0.00003 -0.00003; energy -152895.006576
O1 0.00064 0.00187 0.00481
O2 0.00111 0.00080 0.00051
O3 -0.00001 0.00029 -0.00006
O4 -0.00065 -0.00073 -0.00134
Al1 -0.00079 -0.00086 -0.00063
Al2 -0.00079 -0.00060 -0.00135
Al3 0.00174 -0.00110 -0.00028
Al4 -0.00067 0.00145 -0.00051
Cr1 -0.00108 -0.00106 -0.00002
Cr2 -0.05027 0.02764 0.00647
Cr3 0.00118 0.00155 0.00254
Cr4 0.00128 -0.00080 -0.00063
Ga1 0.00079 -0.00026 0.00057
Ga2 -0.00022 -0.00010 0.00018
Ga3 -0.00315 0.00033 -0.00206
Ga4 -0.00109 0.00034 -0.00256
Br1 -0.00023 0.00025 0.00014
Br2 0.00043 0.00014 0.00028
Br3 -0.00040 0.00013 -0.00017
Br4 -0.00574 0.00266 -0.00384
Br5 -0.00032 -0.00073 0.00057
Br6 0.00022 -0.00034 -0.00012
Br7 -0.00002 0.00119 0.00076
Br8 0.00021 -0.00017 -0.00003
Br9 -0.00040 0.00016 0.00025
Br10 0.00037 0.00035 -0.00011
Br11 -0.00056 0.00076 0.00008
Br12 0.00089 0.00023 0.00052
Br13 0.00023 -0.00039 -0.00013
Br14 -0.00006 0.00038 -0.00057
Br15 0.00176 0.00107 0.00078
Br16 -0.00035 0.00005 0.00014
Br17 -0.00883 -0.00011 0.00411
Br18 0.00001 0.00017 -0.00036
Br19 -0.00038 0.00041 0.00046
Br20 -0.00010 0.00003 0.00005
Br21 -0.00021 -0.00011 0.00006
Br22 0.00064 0.00081 0.00091
Br23 -0.00348 0.00318 -0.00053
Br24 -0.00020 0.00006 0.00062
Br25 -0.00033 -0.00003 0.00013
Br26 -0.00493 -0.00134 0.00295
Br27 0.07974 -0.03960 0.00265
Br28 -0.00199 0.00169 -0.00197
Br29 0.00015 0.00032 0.00000
Br30 -0.00019 -0.00049 -0.00061
Br31 -0.00025 0.00006 0.00004
Br32 -0.00021 -0.00409 -0.00199
Ag1 -0.00007 -0.00037 -0.00028
Ag2 -0.00002 0.00022 -0.00009
Ag3 -0.00337 0.00471 -0.01038
Ag4 -0.00003 -0.00005 0.00003

Br27 moved by 0.00152 0.01492 0.00000; energy -152895.006842
O1 -0.00319 0.00063 0.00459
O2 0.00090 0.00061 0.00043
O3 0.00000 0.00015 -0.00024
O4 -0.00040 -0.00057 -0.00078
Al1 -0.00064 -0.00080 -0.00043
Al2 -0.00055 -0.00029 -0.00118
Al3 0.00137 -0.00081 0.00001
Al4 -0.00064 0.00109 -0.00058
Cr1 -0.00063 -0.00081 0.00006
Cr2 -0.02224 0.02702 0.00482
Cr3 0.00033 0.00133 0.00193
Cr4 0.00153 -0.00046 -0.00050
Ga1 0.00082 -0.00012 0.00021
Ga2 -0.00020 -0.00029 0.00025
Ga3 0.00011 -0.00065 -0.00232
Ga4 -0.00034 0.00211 -0.00126
Br1 -0.00019 0.00034 0.00003
Br2 0.00029 0.00010 0.00027
Br3 -0.00046 0.00016 -0.00006
Br4 -0.00193 -0.00009 -0.00147
Br5 0.00122 -0.00085 -0.00097
Br6 0.00025 -0.00041 0.00002
Br7 -0.00092 0.00584 0.00058
Br8 0.00019 -0.00014 0.00000
Br9 -0.00042 0.00014 0.00021
Br10 0.00034 0.00029 -0.00015
Br11 -0.00071 0.00065 0.00007
Br12 0.00050 0.00050 0.00055
Br13 0.00030 -0.00034 0.00006
Br14 0.00010 -0.00005 -0.00030
Br15 -0.00397 0.01022 0.00080
Br16 -0.00024 0.00004 0.00012
Br17 0.00358 -0.00143 -0.00096
Br18 0.00003 0.00014 -0.00026
Br19 -0.00043 0.00034 0.00047
Br20 -0.00011 0.00000 0.00006
Br21 -0.00021 -0.00002 0.00002
Br22 0.00005 0.00150 0.00218
Br23 -0.00290 0.00051 -0.00042
Br24 -0.00006 -0.00030 0.00026
Br25 -0.00034 0.00000 0.00012
Br26 0.00065 -0.00098 -0.00024
Br27 0.03135 -0.04770 -0.00515
Br28 -0.00125 0.00066 -0.00123
Br29 0.00014 0.00036 0.00000
Br30 0.00061 0.00046 0.00017
Br31 -0.00017 -0.00005 0.00004
Br32 0.00063 0.00185 0.00167
Ag1 0.00009 -0.00047 -0.00016
Ag2 -0.00003 0.00018 -0.00018
Ag3 -0.00221 0.00036 -0.00104
Ag4 0.00000 0.00002 -0.00016

Br27 moved by -0.00152 -0.01492 0.00000; energy -152895.006839
O1 0.00417 -0.00166 -0.00361
O2 0.00046 0.00015 0.00019
O3 -0.00019 -0.00090 0.00012
O4 0.00042 0.00025 0.00026
Al1 -0.00059 -0.00012 -0.00072
Al2 0.00026 -0.00040 -0.00050
Al3 0.00023 0.00114 0.00051
Al4 -0.00083 0.00005 0.00032
Cr1 -0.00024 -0.00008 0.00134
Cr2 0.02440 -0.02864 -0.00500
Cr3 -0.00096 -0.00042 -0.00133
Cr4 -0.00080 0.00076 -0.00056
Ga1 0.00053 0.00015 -0.00059
Ga2 -0.00018 0.00088 -0.00011
Ga3 0.00076 0.00036 0.00139
Ga4 -0.00008 -0.00232 0.00137
Br1 -0.00036 -0.00036 0.00029
Br2 0.00008 0.00037 0.00003
Br3 -0.00043 0.00012 0.00008
Br4 0.00189 -0.00053 0.00162
Br5 -0.00116 0.00061 0.00131
Br6 0.00034 -0.00006 0.00026
Br7 0.00086 -0.00546 -0.00029
Br8 0.00022 -0.00037 0.00002
Br9 -0.00031 -0.00015 0.00026
Br10 0.00010 0.00002 -0.00010
Br11 0.00035 -0.00022 0.00008
Br12 0.00058 0.00001 0.00000
Br13 0.00031 -0.00005 -0.00010
Br14 0.00075 0.00006 0.00036
Br15 0.00426 -0.01079 -0.00098
Br16 0.00022 -0.00036 0.00006
Br17 -0.00403 0.00213 0.00060
Br18 0.00019 -0.00004 0.00005
Br19 -0.00033 0.00018 0.00008
Br20 -0.00001 -0.00008 -0.00014
Br21 -0.00005 -0.00031 0.00012
Br22 0.00024 -0.00121 -0.00203
Br23 0.00306 0.00019 0.00067
Br24 -0.00003 0.00029 -0.00004
Br25 -0.00036 0.00016 0.00003
Br26 -0.00091 0.00116 0.00033
Br27 -0.03355 0.04842 0.00443
Br28 0.00148 -0.00065 0.00067
Br29 0.00010 0.00015 0.00002
Br30 -0.00035 -0.00056 -0.00083
Br31 -0.00031 -0.00024 -0.00002
Br32 -0.00148 -0.00182 -0.00167
Ag1 -0.00010 0.00019 -0.00013
Ag2 -0.00014 0.00025 -0.00073
Ag3 0.00148 -0.00007 0.00242
Ag4 0.00004 -0.00018 0.00017

Br27 moved by 0.00050 0.00502 0.01413; energy -152895.006586
O1 -0.00815 0.00591 0.00363
O2 0.00096 0.00070 0.00061
O3 -0.00009 -0.00028 -0.00034
O4 0.00014 -0.00058 0.00021
Al1 -0.00065 -0.00062 -0.00098
Al2 -0.00094 -0.00063 -0.00203
Al3 0.00075 0.00012 0.00035
Al4 -0.00076 0.00047 -0.00099
Cr1 -0.00040 -0.00124 0.00074
Cr2 -0.01433 0.01458 0.01837
Cr3 -0.00132 0.00243 0.00196
Cr4 0.00073 -0.00011 -0.00031
Ga1 0.00083 0.00023 -0.00075
Ga2 -0.00020 0.00001 0.00030
Ga3 0.00132 -0.00238 0.00037
Ga4 0.00165 0.00058 -0.00013
Br1 -0.00020 0.00017 0.00004
Br2 0.00029 0.00020 0.00046
Br3 -0.00054 0.00018 0.00012
Br4 0.00627 -0.00429 0.00127
Br5 -0.00195 -0.00050 0.00402
Br6 0.00011 -0.00050 0.00035
Br7 -0.00039 0.00145 -0.00027
Br8 0.00023 -0.00022 -0.00001
Br9 -0.00032 -0.00007 0.00038
Br10 0.00028 0.00028 -0.00009
Br11 -0.00036 0.00036 0.00002
Br12 0.00030 0.00069 0.00025
Br13 0.00034 -0.00020 -0.00001
Br14 0.00091 -0.00040 -0.00022
Br15 -0.00121 0.00309 -0.00148
Br16 -0.00017 0.00000 0.00007
Br17 -0.00248 -0.00009 -0.00056
Br18 0.00012 -0.00002 0.00001
Br19 -0.00046 0.00050 0.00076
Br20 -0.00016 0.00001 -0.00014
Br21 -0.00016 -0.00004 0.00002
Br22 -0.00001 0.00308 0.00410
Br23 -0.00099 0.00027 -0.00209
Br24 -0.00035 -0.00002 0.00019
Br25 -0.00040 0.00022 0.00025
Br26 -0.00227 -0.00053 0.00110
Br27 0.00843 -0.02067 -0.07555
Br28 -0.00076 0.00084 0.00066
Br29 0.00014 0.00033 0.00017
Br30 0.00056 0.00057 0.00033
Br31 -0.00023 -0.00009 -0.00007
Br32 0.00126 0.00626 0.00342
Ag1 0.00012 -0.00031 -0.00003
Ag2 -0.00014 0.00039 -0.00057
Ag3 0.01461 -0.01002 0.04239
Ag4 0.00005 -0.00012 -0.00034

Br27 moved by -0.00050 -0.00502 -0.01413; energy -152895.006583
O1 0.00931 -0.00711 -0.00279
O2 0.00040 0.00008 0.00001
O3 -0.00011 -0.00049 0.00021
O4 -0.00012 0.00026 -0.00071
Al1 -0.00058 -0.00031 -0.00017
Al2 0.00065 -0.00008 0.00033
Al3 0.00083 0.00027 0.00022
Al4 -0.00071 0.00066 0.00071
Cr1 -0.00047 0.00033 0.00066
Cr2 0.01562 -0.01576 -0.01832
Cr3 0.00067 -0.00148 -0.00134
Cr4 -0.00001 0.00040 -0.00075
Ga1 0.00052 -0.00020 0.00035
Ga2 -0.00017 0.00059 -0.00017
Ga3 -0.00044 0.00208 -0.00131
Ga4 -0.00205 -0.00083 0.00024
Br1 -0.00035 -0.00019 0.00028
Br2 0.00008 0.00028 -0.00015
Br3 -0.00035 0.00010 -0.00010
Br4 -0.00622 0.00358 -0.00110
Br5 0.00205 0.00030 -0.00380
Br6 0.00047 0.00003 -0.00007
Br7 0.00036 -0.00129 0.00057
Br8 0.00018 -0.00030 0.00004
Br9 -0.00041 0.00006 0.00009
Br10 0.00016 0.00004 -0.00017
Br11 0.00001 0.00006 0.00013
Br12 0.00079 -0.00019 0.00030
Br13 0.00027 -0.00020 -0.00002
Br14 -0.00004 0.00039 0.00029
Br15 0.00134 -0.00323 0.00132
Br16 0.00016 -0.00034 0.00010
Br17 0.00202 0.00079 0.00023
Br18 0.00010 0.00011 -0.00021
Br19 -0.00031 0.00002 -0.00019
Br20 0.00003 -0.00009 0.00006
Br21 -0.00010 -0.00029 0.00012
Br22 0.00027 -0.00267 -0.00383
Br23 0.00112 0.00042 0.00235
Br24 0.00026 0.00002 0.00004
Br25 -0.00030 -0.00006 -0.00010
Br26 0.00196 0.00068 -0.00099
Br27 -0.00870 0.02027 0.07748
Br28 0.00105 -0.00088 -0.00123
Br29 0.00010 0.00018 -0.00015
Br30 -0.00030 -0.00066 -0.00098
Br31 -0.00025 -0.00020 0.00007
Br32 -0.00217 -0.00639 -0.00348
Ag1 -0.00012 0.00005 -0.00026
Ag2 -0.00003 0.00005 -0.00035
Ag3 -0.01645 0.01113 -0.04387
Ag4 -0.00001 -0.00004 0.00036

Br28 moved by 0.01500 0.00003 0.00003; energy -152895.006791
O1 0.00059 -0.00073 0.00098
O2 0.00078 0.00048 0.00006
O3 -0.00206 0.00325 0.00131
O4 -0.00005 -0.00033 -0.00003
Al1 -0.00055 -0.00068 -0.00025
Al2 -0.00039 -0.00018 -0.00039
Al3 0.01781 -0.02399 -0.01319
Al4 -0.00076 0.00079 -0.00018
Cr1 -0.00039 -0.00050 0.00063
Cr2 -0.00029 -0.00130 0.00067
Cr3 -0.00043 0.00060 0.00014
Cr4 0.00108 0.00047 -0.00136
Ga1 0.00075 0.00008 -0.00064
Ga2 -0.00006 -0.00023 0.00040
Ga3 -0.00081 0.00076 -0.00054
Ga4 -0.00114 0.00036 -0.00243
Br1 -0.00037 -0.00009 0.00026
Br2 0.00024 0.00017 0.00004
Br3 -0.00053 0.00014 0.00018
Br4 0.00013 -0.00038 0.00012
Br5 0.00573 -0.00165 -0.00118
Br6 0.00026 -0.00024 0.00022
Br7 -0.00023 0.00011 0.00046
Br8 0.00046 -0.00003 -0.00007
Br9 -0.00046 0.00010 0.00019
Br10 0.00018 0.00025 -0.00018
Br11 -0.00056 0.00020 -0.00019
Br12 0.00108 -0.00055 0.00007
Br13 0.00030 -0.00027 0.00001
Br14 0.00047 -0.00005 0.00010
Br15 0.00024 0.00002 0.00003
Br16 0.00694 -0.01085 -0.00239
Br17 0.00196 0.00231 -0.00117
Br18 -0.00022 -0.00024 0.00051
Br19 -0.00008 -0.00081 -0.00122
Br20 -0.00021 -0.00009 -0.00011
Br21 -0.00038 -0.00022 0.00008
Br22 0.00017 0.00008 -0.00018
Br23 0.00028 0.00023 0.00010
Br24 0.00072 0.00108 0.00071
Br25 -0.00031 0.00000 0.00007
Br26 -0.00009 0.00002 0.00007
Br27 0.00163 -0.00153 -0.00078
Br28 -0.05150 0.04690 0.00335
Br29 0.00007 0.00028 -0.00015
Br30 0.00009 -0.00005 -0.00038
Br31 -0.00193 -0.00122 -0.00168
Br32 0.00086 -0.00236 0.00033
Ag1 0.00061 0.00160 0.00008
Ag2 0.00012 0.00023 -0.00058
Ag3 0.02025 -0.01186 0.01794
Ag4 -0.00001 -0.00006 0.00015

Br28 moved by -0.01500 -0.00003 -0.00003; energy -152895.006795
O1 0.00037 -0.00030 0.00006
O2 0.00058 0.00029 0.00055
O3 0.00184 -0.00407 -0.00147
O4 0.00007 0.00001 -0.00049
Al1 -0.00068 -0.00025 -0.00089
Al2 0.00009 -0.00050 -0.00127
Al3 -0.01587 0.02432 0.01370
Al4 -0.00071 0.00035 -0.00007
Cr1 -0.00048 -0.00040 0.00078
Cr2 0.00151 0.00011 -0.00076
Cr3 -0.00020 0.00032 0.00047
Cr4 -0.00036 -0.00016 0.00032
Ga1 0.00060 -0.00005 0.00026
Ga2 -0.00030 0.00084 -0.00029
Ga3 0.00166 -0.00103 -0.00038
Ga4 0.00072 -0.00056 0.00253
Br1 -0.00018 0.00007 0.00006
Br2 0.00013 0.00031 0.00025
Br3 -0.00037 0.00014 -0.00017
Br4 -0.00017 -0.00026 0.00002
Br5 -0.00554 0.00140 0.00145
Br6 0.00033 -0.00023 0.00005
Br7 0.00019 0.00005 -0.00015
Br8 -0.00005 -0.00048 0.00010
Br9 -0.00026 -0.00011 0.00028
Br10 0.00025 0.00007 -0.00007
Br11 0.00021 0.00022 0.00034
Br12 0.00001 0.00106 0.00048
Br13 0.00031 -0.00013 -0.00005
Br14 0.00038 0.00006 -0.00003
Br15 -0.00010 -0.00018 -0.00021
Br16 -0.00709 0.01074 0.00261
Br17 -0.00246 -0.00167 0.00087
Br18 0.00045 0.00031 -0.00070
Br19 -0.00067 0.00131 0.00177
Br20 0.00009 0.00002 0.00003
Br21 0.00012 -0.00011 0.00007
Br22 0.00012 0.00019 0.00027
Br23 -0.00017 0.00048 0.00015
Br24 -0.00081 -0.00111 -0.00048
Br25 -0.00038 0.00015 0.00008
Br26 -0.00021 0.00014 0.00005
Br27 -0.00256 0.00164 0.00016
Br28 0.05024 -0.04588 -0.00477
Br29 0.00017 0.00024 0.00017
Br30 0.00015 -0.00007 -0.00029
Br31 0.00146 0.00090 0.00165
Br32 -0.00169 0.00233 -0.00030
Ag1 -0.00062 -0.00188 -0.00038
Ag2 -0.00029 0.00020 -0.00034
Ag3 -0.01988 0.01125 -0.01590
Ag4 0.00005 -0.00010 -0.00013

Br28 moved by 0.00152 0.01492 0.00000; energy -152895.006321
O1 0.00036 0.00009 0.00015
O2 0.00049 0.00012 0.00134
O3 0.00422 0.01366 0.00857
O4 0.00008 0.00029 -0.00081
Al1 -0.00084 -0.00014 -0.00126
Al2 0.00100 -0.00053 -0.00216
Al3 -0.02452 0.08765 0.05254
Al4 -0.00062 0.00017 0.00011
Cr1 -0.00087 -0.00009 -0.00026
Cr2 0.00122 -0.00187 0.00012
Cr3 0.00008 0.00006 0.00090
Cr4 -0.00153 -0.00054 -0.00504
Ga1 0.00075 -0.00026 0.00022
Ga2 -0.00281 -0.00350 0.00251
Ga3 0.00240 -0.00198 -0.00021
Ga4 -0.00022 -0.00101 0.00117
Br1 0.00049 0.00081 0.00045
Br2 -0.00003 0.00033 0.00039
Br3 -0.00038 0.00012 -0.00020
Br4 -0.00031 -0.00021 -0.00026
Br5 -0.00261 0.00053 0.00047
Br6 0.00028 -0.00017 -0.00015
Br7 0.00034 0.00004 0.00038
Br8 0.00061 0.00000 -0.00038
Br9 -0.00027 -0.00013 0.00037
Br10 0.00032 0.00003 0.00010
Br11 -0.00021 0.00051 0.00047
Br12 -0.00020 0.00138 0.00058
Br13 0.00024 -0.00009 -0.00009
Br14 0.00025 0.00016 -0.00007
Br15 0.00014 0.00043 -0.00033
Br16 -0.00725 0.00591 0.00233
Br17 0.00062 0.00119 -0.00112
Br18 -0.00012 0.00214 -0.00297
Br19 -0.00204 0.00207 0.00357
Br20 0.00044 -0.00008 0.00083
Br21 -0.00028 0.00051 -0.00044
Br22 -0.00002 0.00024 0.00076
Br23 -0.00042 0.00054 0.00002
Br24 0.00140 0.00271 0.00087
Br25 -0.00042 0.00022 0.00005
Br26 -0.00025 0.00020 0.00005
Br27 -0.00193 0.00074 0.00031
Br28 0.04227 -0.11930 -0.06076
Br29 0.00020 0.00018 0.00013
Br30 0.00025 -0.00015 -0.00017
Br31 -0.00061 0.00057 0.00423
Br32 -0.00213 0.00484 -0.00033
Ag1 -0.00001 -0.00174 -0.00020
Ag2 -0.00031 0.00017 -0.00028
Ag3 -0.00735 0.00323 -0.00618
Ag4 0.00009 -0.00006 -0.00033

Br28 moved by -0.00152 -0.01492 0.00000; energy -152895.006340
O1 0.00061 -0.00113 0.00089
O2 0.00087 0.00065 -0.00073
O3 -0.00437 -0.01417 -0.00851
O4 -0.00006 -0.00061 0.00029
Al1 -0.00039 -0.00079 0.00011
Al2 -0.00131 -0.00016 0.00049
Al3 0.02426 -0.08339 -0.04862
Al4 -0.00086 0.00098 -0.00037
Cr1 0.00000 -0.00081 0.00166
Cr2 -0.00001 0.00066 -0.00022
Cr3 -0.00071 0.00085 -0.00030
Cr4 0.00224 0.00085 0.00394
Ga1 0.00060 0.00030 -0.00061
Ga2 0.00242 0.00409 -0.00235
Ga3 -0.00157 0.00172 -0.00071
Ga4 -0.00020 0.00078 -0.00105
Br1 -0.00104 -0.00083 -0.00013
Br2 0.00041 0.00014 -0.00009
Br3 -0.00051 0.00016 0.00021
Br4 0.00027 -0.00043 0.00041
Br5 0.00266 -0.00076 -0.00015
Br6 0.00031 -0.00030 0.00043
Br7 -0.00037 0.00012 -0.00007
Br8 -0.00019 -0.00052 0.00039
Br9 -0.00045 0.00012 0.00010
Br10 0.00012 0.00029 -0.00035
Br11 -0.00015 -0.00009 -0.00032
Br12 0.00129 -0.00088 -0.00004
Br13 0.00037 -0.00031 0.00006
Br14 0.00060 -0.00015 0.00014
Br15 0.00000 -0.00058 0.00015
Br16 0.00712 -0.00618 -0.00212
Br17 -0.00107 -0.00050 0.00077
Br18 0.00034 -0.00202 0.00270
Br19 0.00131 -0.00158 -0.00308
Br20 -0.00056 0.00000 -0.00090
Br21 0.00002 -0.00084 0.00058
Br22 0.00031 0.00003 -0.00067
Br23 0.00053 0.00017 0.00023
Br24 -0.00157 -0.00281 -0.00068
Br25 -0.00028 -0.00007 0.00010
Br26 -0.00004 -0.00004 0.00006
Br27 0.00097 -0.00059 -0.00094
Br28 -0.04037 0.11534 0.05668
Br29 0.00005 0.00034 -0.00011
Br30 0.00000 0.00004 -0.00050
Br31 0.00013 -0.00090 -0.00423
Br32 0.00131 -0.00494 0.00037
Ag1 0.00000 0.00146 -0.00009
Ag2 0.00014 0.00027 -0.00064
Ag3 0.00688 -0.00291 0.00745
Ag4 -0.00005 -0.00010 0.00035

Br28 moved by 0.00050 0.00502 0.01413; energy -152895.006298
O1 0.00031 -0.00016 -0.00045
O2 0.00065 0.00034 0.00137
O3 0.00243 0.00884 0.00137
O4 -0.00002 -0.00072 0.00032
Al1 -0.00082 -0.00064 -0.00152
Al2 0.00058 -0.00045 -0.00209
Al3 -0.02443 0.08597 0.06289
Al4 -0.00057 0.00072 -0.00037
Cr1 -0.00087 -0.00036 -0.00024
Cr2 0.00071 -0.00050 0.00068
Cr3 -0.00008 0.00057 0.00019
Cr4 -0.00217 -0.00256 -0.00202
Ga1 -0.00050 0.00067 -0.00061
Ga2 -0.00199 -0.00138 0.00285
Ga3 0.00177 -0.00143 0.00009
Ga4 -0.00048 -0.00083 0.00209
Br1 0.00048 0.00082 -0.00016
Br2 0.00008 0.00026 0.00046
Br3 -0.00023 0.00001 -0.00009
Br4 -0.00003 -0.00035 -0.00007
Br5 -0.00182 0.00007 0.00050
Br6 0.00048 -0.00026 0.00046
Br7 0.00034 0.00006 0.00048
Br8 0.00051 -0.00043 -0.00044
Br9 -0.00038 0.00009 0.00047
Br10 0.00037 0.00015 0.00018
Br11 -0.00046 0.00065 0.00008
Br12 0.00013 0.00089 0.00036
Br13 0.00028 -0.00027 0.00002
Br14 0.00035 0.00003 0.00015
Br15 -0.00002 0.00008 -0.00042
Br16 -0.00246 0.00230 -0.00092
Br17 -0.00126 -0.00022 0.00004
Br18 0.00078 -0.00183 0.00183
Br19 -0.00239 0.00351 0.00513
Br20 0.00048 0.00009 0.00060
Br21 -0.00023 0.00026 -0.00046
Br22 0.00004 0.00032 0.00078
Br23 -0.00003 0.00038 0.00006
Br24 0.00123 0.00199 0.00037
Br25 -0.00038 0.00010 0.00011
Br26 -0.00029 0.00006 0.00018
Br27 0.00061 -0.00076 0.00117
Br28 0.01896 -0.09779 -0.09024
Br29 0.00011 0.00027 0.00010
Br30 0.00014 -0.00005 -0.00014
Br31 -0.00088 0.00622 0.01077
Br32 -0.00115 0.00216 -0.00031
Ag1 0.00015 -0.00084 0.00011
Ag2 0.00017 0.00028 -0.00078
Ag3 0.01179 -0.00627 0.00550
Ag4 0.00004 -0.00006 -0.00046

Br28 moved by -0.00050 -0.00502 -0.01413; energy -152895.006322
O1 0.00065 -0.00087 0.00150
O2 0.00071 0.00043 -0.00075
O3 -0.00261 -0.00951 -0.00151
O4 0.00004 0.00041 -0.00086
Al1 -0.00040 -0.00029 0.00037
Al2 -0.00088 -0.00025 0.00042
Al3 0.02433 -0.08099 -0.06032
Al4 -0.00090 0.00041 0.00012
Cr1 -0.00001 -0.00054 0.00165
Cr2 0.00051 -0.00072 -0.00079
Cr3 -0.00054 0.00034 0.00042
Cr4 0.00286 0.00283 0.00097
Ga1 0.00187 -0.00064 0.00024
Ga2 0.00162 0.00198 -0.00271
Ga3 -0.00091 0.00117 -0.00101
Ga4 0.00008 0.00060 -0.00200
Br1 -0.00102 -0.00083 0.00048
Br2 0.00029 0.00022 -0.00016
Br3 -0.00067 0.00028 0.00010
Br4 -0.00001 -0.00030 0.00021
Br5 0.00184 -0.00029 -0.00017
Br6 0.00010 -0.00021 -0.00019
Br7 -0.00037 0.00010 -0.00017
Br8 -0.00009 -0.00009 0.00046
Br9 -0.00035 -0.00010 0.00000
Br10 0.00006 0.00016 -0.00043
Br11 0.00010 -0.00022 0.00007
Br12 0.00096 -0.00039 0.00019
Br13 0.00033 -0.00012 -0.00006
Br14 0.00049 -0.00002 -0.00008
Br15 0.00016 -0.00022 0.00023
Br16 0.00245 -0.00264 0.00107
Br17 0.00081 0.00091 -0.00038
Br18 -0.00057 0.00196 -0.00208
Br19 0.00171 -0.00315 -0.00478
Br20 -0.00060 -0.00016 -0.00068
Br21 -0.00003 -0.00058 0.00060
Br22 0.00025 -0.00005 -0.00069
Br23 0.00012 0.00033 0.00019
Br24 -0.00136 -0.00204 -0.00014
Br25 -0.00032 0.00006 0.00004
Br26 -0.00001 0.00010 -0.00007
Br27 -0.00157 0.00091 -0.00178
Br28 -0.01704 0.09319 0.08779
Br29 0.00013 0.00024 -0.00008
Br30 0.00011 -0.00006 -0.00054
Br31 0.00036 -0.00636 -0.01045
Br32 0.00030 -0.00214 0.00034
Ag1 -0.00015 0.00057 -0.00040
Ag2 -0.00034 0.00015 -0.00014
Ag3 -0.01252 0.00653 -0.00456
Ag4 0.00000 -0.00009 0.00048

Br29 moved by 0.01500 0.00003 0.00003; energy -152895.006048
O1 0.00010 -0.00064 0.00088
O2 0.01592 0.00612 0.00567
O3 0.00023 -0.00018 0.00002
O4 0.00006 -0.00048 -0.00042
Al1 0.11928 -0.03625 0.03375
Al2 -0.00294 -0.00393 0.00283
Al3 0.00081 -0.00030 0.00018
Al4 -0.00167 0.00185 0.00080
Cr1 -0.00173 -0.00237 -0.00348
Cr2 0.00087 -0.00046 -0.00017
Cr3 -0.00097 0.00048 0.00056
Cr4 -0.00020 0.00005 -0.00048
Ga1 0.00091 -0.00053 -0.00056
Ga2 -0.00089 0.00049 -0.00007
Ga3 0.00041 0.00016 -0.00069
Ga4 0.00132 -0.00080 -0.00088
Br1 -0.00015 0.00005 0.00018
Br2 0.00083 0.00118 -0.00071
Br3 -0.00065 0.00012 0.00010
Br4 0.00003 -0.00028 0.00002
Br5 -0.00012 0.00003 -0.00011
Br6 0.00080 0.00013 0.00005
Br7 0.00030 0.00010 0.00074
Br8 0.00057 -0.00042 -0.00008
Br9 0.00641 -0.00784 0.00014
Br10 0.00324 -0.00093 0.00433
Br11 -0.00011 0.00020 0.00012
Br12 0.00055 0.00019 0.00027
Br13 0.00095 -0.00096 -0.00004
Br14 0.00075 -0.00026 -0.00006
Br15 0.00001 -0.00020 0.00003
Br16 -0.00006 -0.00008 0.00010
Br17 -0.00031 0.00039 0.00007
Br18 0.00079 0.00030 -0.00026
Br19 0.00273 -0.00029 0.00027
Br20 0.00057 -0.00033 0.00015
Br21 0.00008 -0.00027 0.00020
Br22 0.00060 0.00104 0.00013
Br23 0.00003 0.00038 0.00012
Br24 -0.00065 -0.00011 0.00123
Br25 0.00095 -0.00182 -0.00007
Br26 -0.00004 0.00008 -0.00007
Br27 -0.00050 0.00008 -0.00030
Br28 0.00007 0.00008 -0.00031
Br29 -0.14904 0.03503 -0.04636
Br30 -0.00005 0.00112 0.00112
Br31 -0.00022 0.00009 0.00012
Br32 -0.00039 -0.00006 0.00004
Ag1 0.00007 -0.00012 -0.00017
Ag2 -0.00165 0.00107 -0.00064
Ag3 -0.00056 0.00020 0.00052
Ag4 0.00267 0.00884 0.00117

Br29 moved by -0.01500 -0.00003 -0.00003; energy -152895.006007
O1 0.00087 -0.00040 0.00016
O2 -0.01488 -0.00542 -0.00518
O3 -0.00042 -0.00057 -0.00014
O4 -0.00004 0.00017 -0.00010
Al1 -0.12782 0.03830 -0.03780
Al2 0.00262 0.00329 -0.00451
Al3 0.00079 0.00063 0.00033
Al4 0.00020 -0.00073 -0.00106
Cr1 0.00082 0.00150 0.00492
Cr2 0.00034 -0.00075 0.00007
Cr3 0.00034 0.00043 0.00004
Cr4 0.00091 0.00024 -0.00057
Ga1 0.00045 0.00055 0.00018
Ga2 0.00052 0.00010 0.00020
Ga3 0.00044 -0.00042 -0.00023
Ga4 -0.00174 0.00059 0.00100
Br1 -0.00039 -0.00007 0.00014
Br2 -0.00043 -0.00072 0.00101
Br3 -0.00024 0.00016 -0.00009
Br4 -0.00007 -0.00037 0.00013
Br5 0.00019 -0.00027 0.00044
Br6 -0.00021 -0.00060 0.00022
Br7 -0.00033 0.00006 -0.00044
Br8 -0.00016 -0.00009 0.00010
Br9 -0.00721 0.00795 0.00033
Br10 -0.00280 0.00126 -0.00462
Br11 -0.00024 0.00022 0.00003
Br12 0.00054 0.00031 0.00028
Br13 -0.00035 0.00057 0.00001
Br14 0.00009 0.00027 0.00013
Br15 0.00013 0.00005 -0.00022
Br16 0.00003 -0.00024 0.00008
Br17 -0.00013 0.00029 -0.00042
Br18 -0.00057 -0.00019 0.00005
Br19 -0.00338 0.00077 0.00033
Br20 -0.00067 0.00025 -0.00024
Br21 -0.00034 -0.00006 -0.00005
Br22 -0.00031 -0.00077 -0.00003
Br23 0.00007 0.00033 0.00013
Br24 0.00055 0.00011 -0.00101
Br25 -0.00167 0.00200 0.00022
Br26 -0.00025 0.00008 0.00019
Br27 -0.00044 0.00004 -0.00033
Br28 0.00017 -0.00008 -0.00024
Br29 0.15678 -0.03749 0.04940
Br30 0.00033 -0.00124 -0.00177
Br31 -0.00025 -0.00038 -0.00010
Br32 -0.00045 0.00005 -0.00001
Ag1 -0.00007 -0.00016 -0.00012
Ag2 0.00149 -0.00065 -0.00027
Ag3 -0.00025 0.00019 0.00062
Ag4 -0.00257 -0.00912 -0.00119

Br29 moved by 0.00152 0.01492 0.00000; energy -152895.006887
O1 0.00063 -0.00041 0.00030
O2 0.00639 -0.00186 0.00225
O3 -0.00019 -0.00053 0.00030
O4 0.00051 0.00110 0.00002
Al1 -0.02028 0.01719 -0.00690
Al2 -0.00202 0.00048 -0.00115
Al3 0.00066 0.00039 -0.00015
Al4 -0.00022 -0.00186 -0.00191
Cr1 -0.00142 0.00231 -0.00080
Cr2 0.00072 -0.00105 0.00014
Cr3 -0.00103 -0.00114 0.00087
Cr4 0.00007 0.00067 -0.00073
Ga1 0.00031 -0.00161 -0.00045
Ga2 0.00051 0.00002 -0.00027
Ga3 0.00052 -0.00035 0.00006
Ga4 -0.00093 0.00033 0.00028
Br1 -0.00039 -0.00008 0.00031
Br2 0.00329 0.00149 -0.00082
Br3 -0.00054 0.00048 0.00016
Br4 -0.00034 -0.00011 0.00009
Br5 0.00023 -0.00028 0.00015
Br6 0.00146 0.00225 -0.00082
Br7 0.00020 -0.00017 0.00034
Br8 -0.00015 -0.00002 0.00026
Br9 -0.01038 0.00647 0.00074
Br10 -0.00282 -0.00125 -0.00307
Br11 0.00003 0.00005 0.00014
Br12 0.00047 0.00035 0.00016
Br13 -0.00039 0.00102 0.00010
Br14 0.00025 0.00020 0.00013
Br15 0.00010 0.00004 -0.00024
Br16 0.00006 -0.00021 0.00015
Br17 -0.00001 0.00043 -0.00019
Br18 -0.00014 0.00056 0.00011
Br19 -0.00036 -0.00004 0.00000
Br20 0.00033 -0.00034 0.00004
Br21 -0.00031 -0.00002 0.00003
Br22 0.00022 -0.00008 0.00043
Br23 -0.00012 0.00044 -0.00011
Br24 -0.00006 0.00035 -0.00105
Br25 -0.00243 0.00483 0.00063
Br26 0.00021 0.00075 0.00025
Br27 -0.00054 0.00017 -0.00027
Br28 0.00014 -0.00007 -0.00024
Br29 0.02082 -0.04068 0.00425
Br30 0.00426 0.00156 0.00597
Br31 -0.00018 -0.00027 0.00008
Br32 -0.00047 0.00003 -0.00009
Ag1 0.00004 -0.00023 -0.00010
Ag2 0.00128 -0.00113 0.00005
Ag3 -0.00038 0.00027 0.00051
Ag4 0.00240 0.00956 0.00005

Br29 moved by -0.00152 -0.01492 0.00000; energy -152895.006871
O1 0.00034 -0.00063 0.00075
O2 -0.00495 0.00269 -0.00161
O3 0.00000 -0.00022 -0.00041
O4 -0.00049 -0.00142 -0.00053
Al1 0.01924 -0.01849 0.00580
Al2 0.00170 -0.00121 -0.00047
Al3 0.00094 -0.00006 0.00066
Al4 -0.00125 0.00301 0.00167
Cr1 0.00053 -0.00323 0.00217
Cr2 0.00049 -0.00015 -0.00025
Cr3 0.00039 0.00205 -0.00026
Cr4 0.00064 -0.00038 -0.00033
Ga1 0.00104 0.00165 0.00006
Ga2 -0.00089 0.00058 0.00040
Ga3 0.00033 0.00009 -0.00098
Ga4 0.00051 -0.00054 -0.00017
Br1 -0.00015 0.00006 0.00001
Br2 -0.00299 -0.00105 0.00115
Br3 -0.00035 -0.00020 -0.00014
Br4 0.00029 -0.00054 0.00006
Br5 -0.00016 0.00004 0.00017
Br6 -0.00085 -0.00265 0.00105
Br7 -0.00024 0.00033 -0.00002
Br8 0.00056 -0.00049 -0.00024
Br9 0.00953 -0.00645 -0.00025
Br10 0.00329 0.00154 0.00285
Br11 -0.00038 0.00038 0.00002
Br12 0.00062 0.00015 0.00039
Br13 0.00101 -0.00142 -0.00014
Br14 0.00060 -0.00020 -0.00006
Br15 0.00004 -0.00019 0.00006
Br16 -0.00009 -0.00011 0.00003
Br17 -0.00043 0.00026 -0.00016
Br18 0.00037 -0.00046 -0.00032
Br19 -0.00038 0.00056 0.00055
Br20 -0.00045 0.00026 -0.00011
Br21 0.00005 -0.00031 0.00012
Br22 0.00008 0.00036 -0.00033
Br23 0.00022 0.00027 0.00036
Br24 -0.00004 -0.00037 0.00130
Br25 0.00179 -0.00479 -0.00048
Br26 -0.00050 -0.00058 -0.00014
Br27 -0.00041 -0.00005 -0.00036
Br28 0.00011 0.00008 -0.00032
Br29 -0.02035 0.04276 -0.00408
Br30 -0.00409 -0.00170 -0.00677
Br31 -0.00030 -0.00002 -0.00006
Br32 -0.00037 -0.00004 0.00011
Ag1 -0.00004 -0.00004 -0.00019
Ag2 -0.00145 0.00156 -0.00096
Ag3 -0.00043 0.00011 0.00064
Ag4 -0.00269 -0.01083 -0.00023

Br29 moved by 0.00050 0.00502 0.01413; energy -152895.006968
O1 0.00041 -0.00074 0.00097
O2 0.00539 0.00069 -0.00231
O3 -0.00002 -0.00032 0.00047
O4 0.00003 0.00014 -0.00050
Al1 0.02861 -0.00638 0.01760
Al2 -0.00060 -0.00078 0.00094
Al3 0.00066 -0.00006 -0.00039
Al4 -0.00050 -0.00002 -0.00020
Cr1 -0.00308 -0.00114 0.00049
Cr2 0.00079 -0.00062 -0.00026
Cr3 -0.00035 0.00005 0.00044
Cr4 0.00005 0.00027 -0.00079
Ga1 0.00071 -0.00081 0.00033
Ga2 0.00003 0.00008 -0.00069
Ga3 0.00044 0.00009 -0.00071
Ga4 -0.00049 0.00032 -0.00122
Br1 -0.00028 0.00008 0.00048
Br2 0.00039 0.00047 -0.00020
Br3 -0.00047 0.00028 0.00000
Br4 -0.00014 -0.00026 0.00012
Br5 -0.00021 -0.00033 0.00096
Br6 0.00045 -0.00005 0.00003
Br7 0.00029 0.00001 0.00037
Br8 0.00005 -0.00014 0.00023
Br9 -0.00608 0.00455 -0.00135
Br10 0.00540 -0.00202 0.00447
Br11 -0.00001 0.00022 0.00008
Br12 0.00055 0.00022 0.00030
Br13 0.00005 0.00032 -0.00007
Br14 0.00031 0.00011 0.00004
Br15 -0.00001 -0.00013 0.00005
Br16 0.00003 -0.00012 0.00018
Br17 -0.00007 0.00037 0.00016
Br18 -0.00003 0.00047 -0.00010
Br19 0.00066 -0.00004 0.00029
Br20 0.00033 -0.00026 0.00003
Br21 -0.00013 -0.00015 0.00024
Br22 0.00047 0.00050 -0.00027
Br23 0.00000 0.00040 0.00007
Br24 0.00020 -0.00081 0.00147
Br25 -0.00073 0.00130 0.00005
Br26 -0.00009 0.00022 -0.00002
Br27 -0.00049 0.00009 -0.00013
Br28 -0.00002 0.00011 -0.00021
Br29 -0.03796 -0.00514 -0.02626
Br30 0.00344 0.00203 0.00469
Br31 -0.00008 -0.00018 0.00010
Br32 -0.00041 -0.00009 0.00007
Ag1 -0.00002 -0.00015 -0.00036
Ag2 0.00081 -0.00048 0.00002
Ag3 -0.00011 0.00029 0.00019
Ag4 0.00187 0.00754 0.00012

Br29 moved by -0.00050 -0.00502 -0.01413; energy -152895.006967
O1 0.00055 -0.00031 0.00008
O2 -0.00397 0.00011 0.00297
O3 -0.00016 -0.00043 -0.00058
O4 -0.00001 -0.00046 -0.00003
Al1 -0.02953 0.00551 -0.01825
Al2 0.00028 0.00008 -0.00257
Al3 0.00094 0.00039 0.00089
Al4 -0.00098 0.00116 -0.00006
Cr1 0.00220 0.00023 0.00088
Cr2 0.00042 -0.00058 0.00015
Cr3 -0.00028 0.00087 0.00016
Cr4 0.00066 0.00001 -0.00028
Ga1 0.00065 0.00083 -0.00071
Ga2 -0.00041 0.00052 0.00082
Ga3 0.00041 -0.00034 -0.00021
Ga4 0.00007 -0.00053 0.00132
Br1 -0.00026 -0.00010 -0.00016
Br2 0.00000 0.00001 0.00049
Br3 -0.00042 0.00001 0.00001
Br4 0.00010 -0.00039 0.00003
Br5 0.00026 0.00009 -0.00062
Br6 0.00014 -0.00043 0.00025
Br7 -0.00032 0.00015 -0.00005
Br8 0.00037 -0.00037 -0.00021
Br9 0.00535 -0.00458 0.00179
Br10 -0.00503 0.00238 -0.00477
Br11 -0.00035 0.00021 0.00008
Br12 0.00054 0.00028 0.00025
Br13 0.00056 -0.00071 0.00003
Br14 0.00053 -0.00010 0.00003
Br15 0.00015 -0.00001 -0.00023
Br16 -0.00005 -0.00020 0.00000
Br17 -0.00037 0.00031 -0.00050
Br18 0.00026 -0.00036 -0.00012
Br19 -0.00139 0.00055 0.00025
Br20 -0.00044 0.00019 -0.00011
Br21 -0.00012 -0.00018 -0.00009
Br22 -0.00018 -0.00022 0.00037
Br23 0.00010 0.00031 0.00018
Br24 -0.00029 0.00078 -0.00121
Br25 0.00003 -0.00113 0.00010
Br26 -0.00021 -0.00006 0.00013
Br27 -0.00046 0.00003 -0.00049
Br28 0.00027 -0.00010 -0.00034
Br29 0.03802 0.00588 0.02578
Br30 -0.00326 -0.00220 -0.00546
Br31 -0.00039 -0.00010 -0.00007
Br32 -0.00043 0.00008 -0.00004
Ag1 0.00002 -0.00012 0.00007
Ag2 -0.00098 0.00091 -0.00093
Ag3 -0.00069 0.00009 0.00095
Ag4 -0.00190 -0.00795 -0.00001

Br30 moved by 0.01500 0.00003 0.00003; energy -152895.006576
O1 -0.00001 -0.00102 0.00038
O2 0.00038 -0.00190 -0.00382
O3 0.00056 0.00018 0.00103
O4 -0.00006 -0.00080 -0.00027
Al1 0.00306 -0.00094 0.00110
Al2 0.00094 -0.00085 0.00172
Al3 0.00072 -0.00071 0.00057
Al4 -0.00166 0.00178 0.00038
Cr1 0.05011 -0.02921 -0.00542
Cr2 0.00121 -0.00003 0.00069
Cr3 -0.00130 0.00139 0.00042
Cr4 -0.00117 -0.00089 -0.00276
Ga1 0.00069 0.00040 -0.00028
Ga2 -0.00029 0.00056 -0.00072
Ga3 0.00063 0.00031 -0.00043
Ga4 0.00055 0.00024 0.00063
Br1 -0.00020 0.00010 0.00042
Br2 0.00049 0.00076 -0.00009
Br3 -0.00044 0.00006 0.00004
Br4 -0.00003 -0.00155 -0.00055
Br5 -0.00026 -0.00001 0.00003
Br6 0.00027 -0.00050 0.00015
Br7 0.00564 -0.00298 0.00400
Br8 0.00016 -0.00025 0.00019
Br9 -0.00075 0.00001 -0.00004
Br10 -0.00149 -0.00074 -0.00097
Br11 0.00030 -0.00015 0.00069
Br12 0.00059 0.00008 0.00026
Br13 0.00062 -0.00039 -0.00007
Br14 0.00081 -0.00058 0.00003
Br15 -0.00007 -0.00026 -0.00006
Br16 0.00006 0.00003 0.00020
Br17 -0.00079 -0.00029 -0.00113
Br18 0.00020 0.00000 -0.00010
Br19 -0.00020 0.00017 -0.00030
Br20 0.00304 -0.00265 0.00055
Br21 -0.00003 -0.00029 0.00033
Br22 0.00907 0.00032 -0.00423
Br23 0.00009 0.00028 0.00004
Br24 -0.00003 -0.00020 -0.00010
Br25 0.00163 -0.00147 0.00177
Br26 -0.00011 -0.00013 0.00002
Br27 -0.00016 0.00051 -0.00003
Br28 0.00009 0.00013 -0.00031
Br29 -0.00008 0.00448 0.00208
Br30 -0.07944 0.03983 -0.00384
Br31 0.00429 0.00130 -0.00269
Br32 -0.00046 -0.00007 0.00002
Ag1 -0.00007 -0.00014 -0.00052
Ag2 0.00000 0.00044 -0.00031
Ag3 -0.00034 0.00017 0.00053
Ag4 0.00322 -0.00450 0.01076

Br30 moved by -0.01500 -0.00003 -0.00003; energy -152895.006556
O1 0.00098 -0.00003 0.00067
O2 0.00105 0.00265 0.00451
O3 -0.00076 -0.00093 -0.00118
O4 0.00007 0.00049 -0.00026
Al1 -0.00432 0.00004 -0.00226
Al2 -0.00127 0.00019 -0.00342
Al3 0.00090 0.00104 -0.00005
Al4 0.00019 -0.00064 -0.00064
Cr1 -0.05387 0.03063 0.00720
Cr2 -0.00001 -0.00118 -0.00081
Cr3 0.00069 -0.00048 0.00019
Cr4 0.00191 0.00116 0.00172
Ga1 0.00066 -0.00037 -0.00010
Ga2 -0.00008 0.00003 0.00087
Ga3 0.00022 -0.00058 -0.00048
Ga4 -0.00098 -0.00044 -0.00052
Br1 -0.00034 -0.00011 -0.00011
Br2 -0.00006 -0.00029 0.00034
Br3 -0.00046 0.00023 -0.00003
Br4 -0.00003 0.00094 0.00070
Br5 0.00032 -0.00023 0.00029
Br6 0.00033 0.00004 0.00012
Br7 -0.00581 0.00322 -0.00383
Br8 0.00026 -0.00027 -0.00017
Br9 0.00003 -0.00003 0.00051
Br10 0.00200 0.00101 0.00073
Br11 -0.00066 0.00058 -0.00054
Br12 0.00050 0.00043 0.00029
Br13 -0.00001 0.00000 0.00003
Br14 0.00003 0.00059 0.00005
Br15 0.00021 0.00012 -0.00012
Br16 -0.00009 -0.00035 -0.00003
Br17 0.00035 0.00099 0.00080
Br18 0.00003 0.00010 -0.00011
Br19 -0.00056 0.00035 0.00086
Br20 -0.00330 0.00270 -0.00063
Br21 -0.00023 -0.00004 -0.00019
Br22 -0.00913 -0.00008 0.00450
Br23 0.00000 0.00043 0.00022
Br24 -0.00007 0.00019 0.00033
Br25 -0.00229 0.00159 -0.00160
Br26 -0.00018 0.00028 0.00010
Br27 -0.00080 -0.00040 -0.00060
Br28 0.00015 -0.00013 -0.00025
Br29 0.00031 -0.00398 -0.00206
Br30 0.08297 -0.04240 0.00260
Br31 -0.00460 -0.00156 0.00260
Br32 -0.00038 0.00006 0.00001
Ag1 0.00007 -0.00013 0.00024
Ag2 -0.00017 -0.00001 -0.00061
Ag3 -0.00047 0.00022 0.00061
Ag4 -0.00331 0.00433 -0.01050

Br30 moved by 0.00152 0.01492 0.00000; energy -152895.006826
O1 0.00077 -0.00022 0.00060
O2 -0.00297 0.00154 0.00441
O3 -0.00050 -0.00078 -0.00057
O4 0.00011 0.00037 -0.00041
Al1 -0.00094 -0.00104 -0.00250
Al2 -0.00032 0.00190 -0.00217
Al3 0.00090 0.00067 -0.00019
Al4 -0.00019 -0.00041 -0.00040
Cr1 -0.02504 0.02885 0.00559
Cr2 0.00044 -0.00092 -0.00062
Cr3 0.00079 -0.00013 0.00032
Cr4 0.00104 0.00102 0.00109
Ga1 0.00067 -0.00057 -0.00005
Ga2 -0.00004 0.00017 0.00048
Ga3 0.00039 -0.00049 -0.00026
Ga4 -0.00073 -0.00011 -0.00036
Br1 -0.00033 -0.00019 0.00004
Br2 0.00134 -0.00048 -0.00102
Br3 -0.00047 0.00026 0.00001
Br4 -0.00092 0.00536 0.00049
Br5 0.00017 -0.00025 0.00028
Br6 0.00037 0.00011 0.00002
Br7 -0.00191 0.00030 -0.00136
Br8 0.00020 -0.00024 -0.00007
Br9 -0.00040 0.00029 0.00056
Br10 -0.00411 0.01133 0.00051
Br11 -0.00049 0.00016 -0.00026
Br12 0.00049 0.00038 0.00025
Br13 0.00008 0.00001 0.00002
Br14 -0.00008 0.00044 0.00004
Br15 0.00017 0.00005 -0.00017
Br16 -0.00002 -0.00030 0.00016
Br17 -0.00027 0.00169 0.00214
Br18 0.00003 0.00019 -0.00015
Br19 -0.00042 -0.00006 0.00046
Br20 -0.00280 0.00000 -0.00056
Br21 -0.00021 -0.00008 -0.00009
Br22 0.00394 -0.00168 -0.00074
Br23 0.00000 0.00039 0.00022
Br24 -0.00011 0.00012 0.00035
Br25 -0.00168 0.00071 -0.00086
Br26 -0.00008 0.00021 0.00009
Br27 -0.00002 0.00057 0.00018
Br28 0.00013 -0.00008 -0.00024
Br29 0.00128 0.00218 0.00189
Br30 0.03352 -0.05021 -0.00592
Br31 0.00059 -0.00116 -0.00031
Br32 -0.00041 0.00010 0.00000
Ag1 0.00005 -0.00016 0.00013
Ag2 0.00001 -0.00011 -0.00048
Ag3 -0.00043 0.00029 0.00042
Ag4 -0.00160 0.00003 -0.00101

Br30 moved by -0.00152 -0.01492 0.00000; energy -152895.006829
O1 0.00019 -0.00083 0.00044
O2 0.00431 -0.00078 -0.00372
O3 0.00031 0.00003 0.00045
O4 -0.00009 -0.00069 -0.00010
Al1 -0.00031 0.00015 0.00136
Al2 0.00003 -0.00258 0.00050
Al3 0.00070 -0.00033 0.00069
Al4 -0.00129 0.00155 0.00014
Cr1 0.02317 -0.02927 -0.00412
Cr2 0.00076 -0.00029 0.00050
Cr3 -0.00143 0.00103 0.00029
Cr4 -0.00032 -0.00073 -0.00214
Ga1 0.00068 0.00060 -0.00034
Ga2 -0.00033 0.00042 -0.00034
Ga3 0.00046 0.00023 -0.00065
Ga4 0.00031 -0.00009 0.00048
Br1 -0.00022 0.00017 0.00028
Br2 -0.00096 0.00096 0.00130
Br3 -0.00042 0.00003 0.00000
Br4 0.00091 -0.00623 -0.00033
Br5 -0.00011 0.00002 0.00004
Br6 0.00021 -0.00058 0.00025
Br7 0.00188 -0.00016 0.00166
Br8 0.00021 -0.00027 0.00009
Br9 -0.00032 -0.00031 -0.00010
Br10 0.00439 -0.01058 -0.00076
Br11 0.00014 0.00027 0.00041
Br12 0.00059 0.00012 0.00030
Br13 0.00053 -0.00040 -0.00005
Br14 0.00094 -0.00043 0.00003
Br15 -0.00003 -0.00020 -0.00002
Br16 -0.00001 -0.00002 0.00001
Br17 -0.00016 -0.00102 -0.00253
Br18 0.00019 -0.00010 -0.00006
Br19 -0.00035 0.00057 0.00009
Br20 0.00261 -0.00005 0.00048
Br21 -0.00005 -0.00025 0.00023
Br22 -0.00363 0.00193 0.00086
Br23 0.00010 0.00032 0.00003
Br24 0.00002 -0.00013 -0.00013
Br25 0.00101 -0.00056 0.00101
Br26 -0.00022 -0.00005 0.00002
Br27 -0.00095 -0.00046 -0.00082
Br28 0.00011 0.00009 -0.00031
Br29 -0.00102 -0.00170 -0.00184
Br30 -0.03197 0.04943 0.00535
Br31 -0.00110 0.00086 0.00035
Br32 -0.00043 -0.00011 0.00002
Ag1 -0.00006 -0.00011 -0.00042
Ag2 -0.00018 0.00055 -0.00044
Ag3 -0.00037 0.00009 0.00072
Ag4 0.00156 -0.00009 0.00080

Br30 moved by 0.00050 0.00502 0.01413; energy -152895.006577
O1 0.00083 -0.00015 0.00077
O2 -0.00748 0.00651 0.00345
O3 0.00004 -0.00076 0.00041
O4 0.00003 -0.00003 -0.00050
Al1 0.00032 -0.00254 0.00036
Al2 0.00152 0.00041 -0.00072
Al3 0.00074 0.00006 -0.00056
Al4 -0.00077 0.00041 -0.00016
Cr1 -0.01554 0.01512 0.01879
Cr2 0.00070 -0.00127 -0.00003
Cr3 0.00003 0.00022 0.00050
Cr4 -0.00064 0.00207 0.00100
Ga1 0.00066 -0.00030 0.00004
Ga2 -0.00004 0.00049 -0.00047
Ga3 0.00036 -0.00030 -0.00085
Ga4 -0.00116 -0.00042 -0.00124
Br1 -0.00045 -0.00027 0.00037
Br2 -0.00210 -0.00009 0.00431
Br3 -0.00043 0.00019 -0.00001
Br4 -0.00039 0.00108 -0.00035
Br5 0.00017 -0.00017 0.00048
Br6 0.00037 -0.00006 0.00002
Br7 0.00625 -0.00394 0.00142
Br8 0.00012 -0.00022 0.00011
Br9 -0.00064 0.00051 0.00021
Br10 -0.00110 0.00349 -0.00169
Br11 0.00029 -0.00018 -0.00017
Br12 0.00059 0.00021 0.00041
Br13 0.00013 -0.00001 -0.00002
Br14 0.00025 0.00015 -0.00001
Br15 0.00011 0.00003 -0.00007
Br16 0.00004 -0.00015 0.00009
Br17 -0.00031 0.00326 0.00424
Br18 0.00009 0.00017 -0.00016
Br19 -0.00074 0.00024 0.00039
Br20 -0.00098 -0.00020 -0.00224
Br21 -0.00012 -0.00022 0.00018
Br22 -0.00237 -0.00028 -0.00034
Br23 -0.00004 0.00039 0.00003
Br24 -0.00015 0.00029 0.00064
Br25 -0.00137 0.00107 0.00097
Br26 -0.00014 0.00015 0.00002
Br27 -0.00007 0.00067 0.00033
Br28 0.00008 0.00014 -0.00012
Br29 0.00189 0.00686 0.00361
Br30 0.00793 -0.02163 -0.07714
Br31 -0.00220 -0.00076 0.00099
Br32 -0.00039 0.00007 0.00016
Ag1 -0.00006 0.00002 -0.00025
Ag2 0.00005 0.00003 -0.00035
Ag3 -0.00038 0.00016 0.00024
Ag4 0.01646 -0.01052 0.04289

Br30 moved by -0.00050 -0.00502 -0.01413; energy -152895.006598
O1 0.00013 -0.00091 0.00027
O2 0.00866 -0.00558 -0.00263
O3 -0.00023 0.00002 -0.00055
O4 0.00000 -0.00027 0.00000
Al1 -0.00158 0.00166 -0.00149
Al2 -0.00183 -0.00106 -0.00095
Al3 0.00086 0.00028 0.00109
Al4 -0.00069 0.00067 -0.00016
Cr1 0.01459 -0.01604 -0.01754
Cr2 0.00050 0.00007 -0.00008
Cr3 -0.00066 0.00070 0.00010
Cr4 0.00137 -0.00182 -0.00208
Ga1 0.00069 0.00032 -0.00042
Ga2 -0.00033 0.00009 0.00062
Ga3 0.00049 0.00005 -0.00006
Ga4 0.00075 0.00023 0.00138
Br1 -0.00009 0.00026 -0.00006
Br2 0.00242 0.00054 -0.00392
Br3 -0.00047 0.00010 0.00003
Br4 0.00035 -0.00173 0.00050
Br5 -0.00011 -0.00007 -0.00016
Br6 0.00022 -0.00041 0.00025
Br7 -0.00638 0.00416 -0.00114
Br8 0.00029 -0.00030 -0.00009
Br9 -0.00009 -0.00052 0.00025
Br10 0.00155 -0.00318 0.00141
Br11 -0.00067 0.00062 0.00032
Br12 0.00050 0.00030 0.00014
Br13 0.00047 -0.00037 -0.00001
Br14 0.00060 -0.00014 0.00008
Br15 0.00003 -0.00017 -0.00012
Br16 -0.00006 -0.00016 0.00009
Br17 -0.00010 -0.00271 -0.00478
Br18 0.00014 -0.00007 -0.00005
Br19 -0.00003 0.00027 0.00017
Br20 0.00083 0.00014 0.00215
Br21 -0.00014 -0.00010 -0.00004
Br22 0.00268 0.00053 0.00043
Br23 0.00014 0.00031 0.00023
Br24 0.00007 -0.00031 -0.00043
Br25 0.00063 -0.00086 -0.00080
Br26 -0.00015 0.00002 0.00011
Br27 -0.00089 -0.00057 -0.00097
Br28 0.00016 -0.00013 -0.00043
Br29 -0.00157 -0.00622 -0.00350
Br30 -0.00838 0.02200 0.07400
Br31 0.00174 0.00048 -0.00097
Br32 -0.00046 -0.00008 -0.00014
Ag1 0.00006 -0.00030 -0.00004
Ag2 -0.00022 0.00040 -0.00057
Ag3 -0.00043 0.00023 0.00091
Ag4 -0.01536 0.00967 -0.04034

Br31 moved by 0.01500 0.00003 0.00003; energy -152895.006816
O1 0.00089 0.00008 0.00061
O2 0.00059 0.00014 0.00081
O3 -0.00063 0.00486 -0.00726
O4 0.00010 0.00004 -0.00044
Al1 -0.00065 -0.00057 -0.00109
Al2 0.00013 0.00003 -0.00080
Al3 0.00929 0.00161 -0.00110
Al4 -0.00069 0.00064 0.00059
Cr1 -0.00028 0.00069 -0.00092
Cr2 0.00026 -0.00144 0.00047
Cr3 -0.00057 -0.00009 0.00029
Cr4 0.02078 0.01609 -0.00550
Ga1 0.00075 -0.00010 -0.00038
Ga2 -0.00024 0.00110 0.00267
Ga3 -0.00003 -0.00071 -0.00040
Ga4 -0.00023 -0.00054 -0.00049
Br1 0.00087 0.00291 -0.00207
Br2 0.00009 0.00022 0.00016
Br3 -0.00051 0.00009 0.00017
Br4 -0.00004 -0.00031 0.00002
Br5 0.00007 -0.00006 0.00024
Br6 0.00043 -0.00007 0.00016
Br7 0.01048 0.00402 -0.00042
Br8 0.00056 -0.00060 -0.00050
Br9 -0.00039 0.00009 0.00036
Br10 -0.00004 0.00006 0.00022
Br11 -0.00195 -0.00375 0.00022
Br12 0.00070 0.00033 0.00016
Br13 0.00023 -0.00015 -0.00012
Br14 0.00027 0.00014 0.00005
Br15 0.00030 0.00031 -0.00018
Br16 0.00298 -0.00346 0.00662
Br17 0.00131 0.00231 0.00061
Br18 0.00006 0.00005 -0.00005
Br19 -0.00044 0.00025 0.00035
Br20 0.00137 0.00124 0.00177
Br21 -0.00054 0.00005 -0.00040
Br22 0.00038 -0.00035 0.00039
Br23 0.00005 0.00037 0.00015
Br24 -0.00011 0.00008 0.00021
Br25 -0.00029 -0.00003 -0.00004
Br26 -0.00005 0.00030 -0.00025
Br27 -0.00046 0.00014 -0.00033
Br28 -0.00158 -0.00018 -0.00075
Br29 0.00013 0.00031 0.00015
Br30 0.00449 0.00032 -0.00267
Br31 -0.04763 -0.02803 0.00878
Br32 -0.00031 0.00032 -0.00004
Ag1 0.00036 0.00103 -0.00005
Ag2 -0.00004 0.00015 -0.00054
Ag3 -0.00025 0.00004 0.00058
Ag4 0.00003 0.00002 -0.00009

Br31 moved by -0.01500 -0.00003 -0.00003; energy -152895.006826
O1 0.00006 -0.00113 0.00043
O2 0.00077 0.00063 -0.00020
O3 0.00033 -0.00569 0.00718
O4 -0.00009 -0.00037 -0.00008
Al1 -0.00057 -0.00035 -0.00006
Al2 -0.00041 -0.00073 -0.00087
Al3 -0.00769 -0.00139 0.00209
Al4 -0.00079 0.00051 -0.00087
Cr1 -0.00058 -0.00158 0.00233
Cr2 0.00095 0.00025 -0.00059
Cr3 -0.00005 0.00101 0.00031
Cr4 -0.01951 -0.01481 0.00434
Ga1 0.00060 0.00013 -0.00001
Ga2 -0.00012 -0.00047 -0.00255
Ga3 0.00089 0.00045 -0.00051
Ga4 -0.00019 0.00034 0.00061
Br1 -0.00141 -0.00289 0.00235
Br2 0.00028 0.00026 0.00013
Br3 -0.00038 0.00019 -0.00016
Br4 0.00000 -0.00034 0.00012
Br5 -0.00001 -0.00018 0.00008
Br6 0.00016 -0.00039 0.00011
Br7 -0.01012 -0.00373 0.00068
Br8 -0.00015 0.00008 0.00053
Br9 -0.00033 -0.00010 0.00011
Br10 0.00047 0.00025 -0.00047
Br11 0.00158 0.00414 -0.00006
Br12 0.00039 0.00017 0.00038
Br13 0.00038 -0.00024 0.00009
Br14 0.00057 -0.00013 0.00002
Br15 -0.00016 -0.00046 -0.00001
Br16 -0.00302 0.00318 -0.00652
Br17 -0.00180 -0.00169 -0.00099
Br18 0.00016 0.00004 -0.00016
Br19 -0.00033 0.00027 0.00021
Br20 -0.00148 -0.00130 -0.00184
Br21 0.00028 -0.00039 0.00055
Br22 -0.00007 0.00062 -0.00027
Br23 0.00005 0.00034 0.00011
Br24 0.00002 -0.00009 0.00002
Br25 -0.00041 0.00019 0.00019
Br26 -0.00025 -0.00013 0.00037
Br27 -0.00048 -0.00001 -0.00029
Br28 0.00182 0.00020 0.00024
Br29 0.00010 0.00020 -0.00013
Br30 -0.00441 -0.00046 0.00210
Br31 0.04651 0.02680 -0.00918
Br32 -0.00054 -0.00032 0.00006
Ag1 -0.00037 -0.00131 -0.00024
Ag2 -0.00013 0.00028 -0.00038
Ag3 -0.00055 0.00033 0.00056
Ag4 0.00001 -0.00018 0.00011

Br31 moved by 0.00152 0.01492 0.00000; energy -152895.006580
O1 0.00127 0.00076 0.00064
O2 0.00074 -0.00001 0.00069
O3 0.00617 0.00613 -0.01266
O4 0.00024 0.00018 -0.00059
Al1 -0.00102 0.00002 -0.00093
Al2 0.00026 -0.00012 -0.00085
Al3 0.00148 0.01536 -0.02311
Al4 -0.00056 0.00043 0.00045
Cr1 -0.00128 0.00113 -0.00046
Cr2 0.00051 -0.00231 0.00070
Cr3 -0.00047 -0.00029 0.00012
Cr4 0.01759 0.03652 -0.01124
Ga1 0.00031 0.00006 -0.00005
Ga2 -0.00020 0.00055 0.00383
Ga3 -0.00004 -0.00172 -0.00065
Ga4 -0.00055 -0.00090 -0.00084
Br1 0.00310 0.00371 -0.00299
Br2 0.00008 0.00031 0.00002
Br3 -0.00037 0.00006 -0.00006
Br4 -0.00018 -0.00025 0.00000
Br5 0.00007 -0.00006 0.00033
Br6 0.00052 -0.00005 0.00006
Br7 0.00241 -0.00084 0.00037
Br8 0.00083 -0.00067 -0.00080
Br9 -0.00027 -0.00016 0.00027
Br10 0.00009 -0.00015 0.00003
Br11 -0.00131 0.01075 -0.00032
Br12 0.00065 0.00075 0.00026
Br13 0.00018 -0.00007 -0.00012
Br14 0.00022 0.00017 0.00011
Br15 0.00045 0.00064 -0.00019
Br16 -0.00068 -0.00182 -0.00096
Br17 0.00168 0.00279 0.00072
Br18 0.00021 0.00000 -0.00011
Br19 -0.00062 0.00035 0.00046
Br20 0.00203 0.00113 0.00272
Br21 -0.00063 0.00020 -0.00059
Br22 0.00000 -0.00013 -0.00006
Br23 -0.00022 0.00062 0.00024
Br24 -0.00009 0.00022 0.00026
Br25 -0.00041 0.00019 0.00001
Br26 0.00005 0.00298 -0.00142
Br27 -0.00067 0.00018 -0.00029
Br28 -0.00111 0.00084 0.00605
Br29 0.00035 0.00012 0.00003
Br30 0.00200 -0.00116 -0.00088
Br31 -0.03318 -0.07652 0.04113
Br32 -0.00040 0.00065 -0.00006
Ag1 0.00043 -0.00002 0.00039
Ag2 -0.00009 0.00020 -0.00055
Ag3 0.00037 -0.00058 0.00050
Ag4 0.00006 -0.00016 0.00035

Br31 moved by -0.00152 -0.01492 0.00000; energy -152895.006598
O1 -0.00031 -0.00182 0.00039
O2 0.00062 0.00079 -0.00008
O3 -0.00634 -0.00694 0.01244
O4 -0.00022 -0.00051 0.00008
Al1 -0.00021 -0.00095 -0.00021
Al2 -0.00054 -0.00059 -0.00083
Al3 0.00011 -0.01534 0.02368
Al4 -0.00091 0.00071 -0.00073
Cr1 0.00041 -0.00206 0.00187
Cr2 0.00070 0.00112 -0.00082
Cr3 -0.00015 0.00122 0.00048
Cr4 -0.01500 -0.03359 0.00969
Ga1 0.00105 -0.00002 -0.00035
Ga2 -0.00013 0.00008 -0.00369
Ga3 0.00089 0.00147 -0.00026
Ga4 0.00012 0.00069 0.00097
Br1 -0.00358 -0.00367 0.00324
Br2 0.00029 0.00017 0.00028
Br3 -0.00052 0.00022 0.00008
Br4 0.00014 -0.00040 0.00014
Br5 -0.00002 -0.00017 -0.00002
Br6 0.00007 -0.00042 0.00022
Br7 -0.00249 0.00095 -0.00005
Br8 -0.00042 0.00015 0.00082
Br9 -0.00046 0.00015 0.00020
Br10 0.00034 0.00047 -0.00028
Br11 0.00092 -0.00999 0.00046
Br12 0.00044 -0.00026 0.00028
Br13 0.00042 -0.00032 0.00009
Br14 0.00063 -0.00016 -0.00004
Br15 -0.00032 -0.00079 0.00001
Br16 0.00068 0.00147 0.00119
Br17 -0.00219 -0.00217 -0.00110
Br18 0.00002 0.00009 -0.00010
Br19 -0.00015 0.00017 0.00010
Br20 -0.00215 -0.00119 -0.00278
Br21 0.00036 -0.00053 0.00074
Br22 0.00030 0.00041 0.00017
Br23 0.00033 0.00009 0.00001
Br24 0.00000 -0.00023 -0.00003
Br25 -0.00029 -0.00004 0.00014
Br26 -0.00035 -0.00295 0.00161
Br27 -0.00027 -0.00006 -0.00033
Br28 0.00136 -0.00080 -0.00661
Br29 -0.00011 0.00040 -0.00001
Br30 -0.00174 0.00107 0.00019
Br31 0.03082 0.07375 -0.04060
Br32 -0.00045 -0.00066 0.00009
Ag1 -0.00044 -0.00023 -0.00069
Ag2 -0.00008 0.00024 -0.00037
Ag3 -0.00117 0.00096 0.00065
Ag4 -0.00001 0.00001 -0.00033

Br31 moved by 0.00050 0.00502 0.01413; energy -152895.006427
O1 0.00055 -0.00024 -0.00001
O2 0.00086 0.00048 0.00136
O3 -0.01083 -0.01768 0.00712
O4 -0.00019 -0.00048 0.00047
Al1 -0.00096 -0.00083 -0.00159
Al2 0.00049 -0.00091 -0.00256
Al3 0.00415 -0.00918 0.07057
Al4 -0.00071 0.00075 -0.00083
Cr1 -0.00184 -0.00042 0.00013
Cr2 0.00052 -0.00103 0.00045
Cr3 0.00019 0.00071 0.00010
Cr4 0.00115 0.00229 0.01466
Ga1 0.00051 0.00022 -0.00137
Ga2 0.00230 0.00383 0.00092
Ga3 0.00052 -0.00050 0.00010
Ga4 -0.00029 -0.00056 0.00086
Br1 0.00055 0.00092 -0.00347
Br2 0.00021 0.00026 0.00054
Br3 -0.00053 0.00012 0.00036
Br4 -0.00013 -0.00027 -0.00003
Br5 -0.00028 0.00013 0.00002
Br6 0.00034 -0.00032 0.00053
Br7 0.00058 -0.00055 -0.00072
Br8 0.00009 -0.00075 -0.00018
Br9 -0.00039 0.00019 0.00049
Br10 0.00053 0.00020 0.00017
Br11 -0.00136 0.00442 -0.00179
Br12 0.00069 0.00020 0.00004
Br13 0.00036 -0.00029 0.00011
Br14 0.00035 0.00002 0.00010
Br15 0.00013 0.00012 -0.00035
Br16 0.00387 -0.00388 0.00530
Br17 0.00104 0.00168 -0.00001
Br18 0.00023 -0.00012 0.00025
Br19 -0.00105 0.00069 0.00096
Br20 0.00383 0.00383 0.00251
Br21 -0.00016 -0.00081 0.00008
Br22 0.00056 0.00049 0.00129
Br23 -0.00007 0.00047 0.00010
Br24 0.00009 0.00016 0.00001
Br25 -0.00036 0.00011 0.00018
Br26 -0.00037 -0.00033 0.00024
Br27 -0.00057 0.00013 -0.00038
Br28 -0.00186 0.00440 0.01091
Br29 0.00030 0.00027 0.00008
Br30 -0.00175 -0.00050 0.00057
Br31 -0.00221 0.01165 -0.10901
Br32 -0.00053 0.00039 -0.00014
Ag1 0.00036 0.00125 0.00090
Ag2 0.00005 0.00020 -0.00085
Ag3 0.00100 -0.00090 0.00125
Ag4 0.00003 -0.00004 -0.00045

Br31 moved by -0.00050 -0.00502 -0.01413; energy -152895.006407
O1 0.00041 -0.00081 0.00106
O2 0.00050 0.00029 -0.00075
O3 0.01062 0.01698 -0.00727
O4 0.00021 0.00016 -0.00099
Al1 -0.00027 -0.00010 0.00045
Al2 -0.00078 0.00021 0.00088
Al3 -0.00283 0.01103 -0.07509
Al4 -0.00076 0.00039 0.00056
Cr1 0.00096 -0.00049 0.00129
Cr2 0.00069 -0.00017 -0.00056
Cr3 -0.00082 0.00021 0.00051
Cr4 -0.00045 -0.00196 -0.01558
Ga1 0.00085 -0.00020 0.00098
Ga2 -0.00267 -0.00322 -0.00082
Ga3 0.00034 0.00025 -0.00102
Ga4 -0.00013 0.00036 -0.00075
Br1 -0.00111 -0.00097 0.00380
Br2 0.00016 0.00022 -0.00023
Br3 -0.00036 0.00016 -0.00034
Br4 0.00009 -0.00038 0.00018
Br5 0.00034 -0.00037 0.00030
Br6 0.00025 -0.00015 -0.00025
Br7 -0.00068 0.00068 0.00102
Br8 0.00032 0.00024 0.00021
Br9 -0.00033 -0.00020 -0.00003
Br10 -0.00009 0.00012 -0.00042
Br11 0.00100 -0.00401 0.00191
Br12 0.00039 0.00030 0.00051
Br13 0.00025 -0.00011 -0.00015
Br14 0.00049 -0.00001 -0.00003
Br15 0.00000 -0.00027 0.00016
Br16 -0.00394 0.00360 -0.00516
Br17 -0.00152 -0.00103 -0.00035
Br18 -0.00001 0.00021 -0.00046
Br19 0.00028 -0.00017 -0.00040
Br20 -0.00385 -0.00378 -0.00253
Br21 -0.00009 0.00047 0.00006
Br22 -0.00024 -0.00021 -0.00115
Br23 0.00017 0.00024 0.00015
Br24 -0.00018 -0.00017 0.00022
Br25 -0.00034 0.00005 -0.00004
Br26 0.00007 0.00051 -0.00013
Br27 -0.00038 -0.00001 -0.00024
Br28 0.00215 -0.00450 -0.01173
Br29 -0.00006 0.00025 -0.00006
Br30 0.00198 0.00037 -0.00125
Br31 0.00203 -0.01351 0.11424
Br32 -0.00031 -0.00040 0.00016
Ag1 -0.00036 -0.00152 -0.00119
Ag2 -0.00022 0.00023 -0.00006
Ag3 -0.00181 0.00129 -0.00012
Ag4 0.00001 -0.00012 0.00047

Br32 moved by 0.01500 0.00003 0.00003; energy -152895.006024
O1 0.01509 0.00564 0.00586
O2 0.00026 0.00028 0.00070
O3 0.00000 -0.00068 -0.00020
O4 0.00036 0.00004 -0.00020
Al1 -0.00058 -0.00018 -0.00080
Al2 0.00134 -0.00102 -0.00178
Al3 -0.00021 0.00147 0.00116
Al4 -0.00074 0.00011 -0.00021
Cr1 -0.00015 -0.00029 0.00059
Cr2 0.00001 -0.00218 -0.00437
Cr3 -0.00088 0.00036 0.00037
Cr4 -0.00036 0.00012 -0.00025
Ga1 -0.00012 0.00023 -0.00030
Ga2 -0.00002 -0.00025 -0.00040
Ga3 0.12420 -0.04319 0.03561
Ga4 -0.00234 -0.00378 0.00373
Br1 0.00026 0.00039 0.00009
Br2 0.00001 0.00039 -0.00009
Br3 0.00001 -0.00010 -0.00019
Br4 0.00028 -0.00029 0.00068
Br5 0.00060 0.00091 -0.00076
Br6 0.00044 -0.00017 0.00015
Br7 0.00005 0.00012 0.00009
Br8 0.00001 -0.00027 0.00012
Br9 -0.00037 -0.00007 0.00022
Br10 0.00014 0.00004 -0.00003
Br11 0.00014 -0.00005 -0.00001
Br12 0.00724 -0.00654 0.00078
Br13 0.00027 -0.00012 -0.00001
Br14 0.00051 -0.00001 0.00007
Br15 0.00335 -0.00130 0.00341
Br16 0.00067 -0.00100 0.00007
Br17 0.00023 0.00131 0.00003
Br18 0.00033 -0.00006 0.00002
Br19 -0.00102 0.00015 0.00137
Br20 -0.00009 0.00000 -0.00004
Br21 0.00063 0.00009 -0.00007
Br22 0.00005 0.00018 0.00030
Br23 0.00072 0.00007 0.00023
Br24 0.00275 -0.00053 0.00014
Br25 -0.00041 0.00016 0.00004
Br26 -0.00013 0.00031 0.00016
Br27 -0.00069 0.00115 0.00114
Br28 0.00140 -0.00186 -0.00043
Br29 0.00015 0.00020 0.00004
Br30 0.00008 -0.00004 -0.00030
Br31 -0.00012 -0.00013 -0.00012
Br32 -0.15426 0.04067 -0.04763
Ag1 -0.00128 0.00059 -0.00021
Ag2 -0.00002 0.00023 -0.00046
Ag3 0.00232 0.00894 0.00173
Ag4 -0.00009 -0.00006 -0.00006

Br32 moved by -0.01500 -0.00003 -0.00003; energy -152895.006074
O1 -0.01375 -0.00655 -0.00467
O2 0.00109 0.00048 -0.00008
O3 -0.00019 -0.00008 0.00009
O4 -0.00034 -0.00036 -0.00032
Al1 -0.00064 -0.00074 -0.00035
Al2 -0.00162 0.00034 0.00010
Al3 0.00181 -0.00113 -0.00064
Al4 -0.00073 0.00103 -0.00005
Cr1 -0.00073 -0.00060 0.00081
Cr2 0.00124 0.00096 0.00423
Cr3 0.00025 0.00055 0.00022
Cr4 0.00107 0.00017 -0.00082
Ga1 0.00147 -0.00020 -0.00009
Ga2 -0.00036 0.00086 0.00053
Ga3 -0.11616 0.03973 -0.03373
Ga4 0.00194 0.00353 -0.00359
Br1 -0.00080 -0.00041 0.00022
Br2 0.00036 0.00009 0.00039
Br3 -0.00090 0.00038 0.00020
Br4 -0.00032 -0.00035 -0.00053
Br5 -0.00056 -0.00114 0.00107
Br6 0.00015 -0.00030 0.00013
Br7 -0.00008 0.00004 0.00022
Br8 0.00040 -0.00025 -0.00010
Br9 -0.00036 0.00006 0.00024
Br10 0.00029 0.00027 -0.00022
Br11 -0.00049 0.00047 0.00016
Br12 -0.00602 0.00686 -0.00025
Br13 0.00034 -0.00027 -0.00003
Br14 0.00034 0.00002 0.00000
Br15 -0.00317 0.00113 -0.00352
Br16 -0.00069 0.00068 0.00010
Br17 -0.00067 -0.00062 -0.00038
Br18 -0.00011 0.00015 -0.00023
Br19 0.00026 0.00036 -0.00080
Br20 -0.00003 -0.00007 -0.00004
Br21 -0.00089 -0.00043 0.00021
Br22 0.00024 0.00009 -0.00019
Br23 -0.00064 0.00065 0.00004
Br24 -0.00295 0.00056 0.00004
Br25 -0.00029 0.00000 0.00010
Br26 -0.00016 -0.00015 -0.00005
Br27 -0.00029 -0.00102 -0.00178
Br28 -0.00114 0.00184 -0.00012
Br29 0.00009 0.00031 -0.00002
Br30 0.00017 -0.00008 -0.00037
Br31 -0.00036 -0.00016 0.00014
Br32 0.14586 -0.03749 0.04469
Ag1 0.00127 -0.00086 -0.00009
Ag2 -0.00015 0.00020 -0.00045
Ag3 -0.00318 -0.00843 -0.00055
Ag4 0.00014 -0.00010 0.00007

Br32 moved by 0.00152 0.01492 0.00000; energy -152895.006887
O1 0.00547 -0.00176 0.00231
O2 0.00082 0.00047 0.00008
O3 0.00037 0.00082 0.00018
O4 -0.00011 -0.00034 0.00012
Al1 -0.00051 -0.00067 -0.00008
Al2 -0.00082 0.00008 -0.00059
Al3 0.00132 -0.00222 -0.00147
Al4 -0.00088 0.00083 -0.00053
Cr1 -0.00036 -0.00090 0.00088
Cr2 -0.00030 0.00211 -0.00149
Cr3 -0.00057 0.00099 0.00006
Cr4 -0.00030 -0.00132 0.00000
Ga1 0.00147 -0.00027 -0.00055
Ga2 -0.00053 -0.00127 -0.00011
Ga3 -0.02216 0.01618 -0.00764
Ga4 -0.00191 0.00068 -0.00037
Br1 0.00081 0.00232 -0.00076
Br2 0.00034 0.00008 0.00017
Br3 -0.00090 0.00044 0.00036
Br4 0.00020 -0.00059 0.00026
Br5 0.00292 0.00122 -0.00077
Br6 0.00016 -0.00031 0.00030
Br7 -0.00032 0.00027 0.00017
Br8 0.00013 0.00007 0.00014
Br9 -0.00044 0.00011 0.00013
Br10 0.00026 0.00027 -0.00025
Br11 -0.00034 0.00041 0.00016
Br12 -0.00849 0.00642 0.00106
Br13 0.00038 -0.00026 0.00005
Br14 0.00062 -0.00016 0.00010
Br15 -0.00300 -0.00117 -0.00300
Br16 -0.00073 0.00109 0.00019
Br17 -0.00015 0.00016 0.00020
Br18 -0.00008 0.00019 -0.00015
Br19 -0.00034 0.00058 -0.00086
Br20 -0.00022 0.00004 -0.00026
Br21 -0.00036 0.00036 0.00029
Br22 0.00033 0.00023 0.00002
Br23 0.00042 0.00009 0.00021
Br24 -0.00019 -0.00018 -0.00009
Br25 -0.00033 -0.00001 0.00010
Br26 -0.00009 -0.00006 0.00013
Br27 0.00359 0.00161 0.00593
Br28 -0.00212 0.00500 0.00024
Br29 0.00007 0.00029 -0.00009
Br30 0.00006 0.00005 -0.00029
Br31 0.00009 0.00047 0.00018
Br32 0.02309 -0.04103 0.00480
Ag1 0.00113 -0.00131 0.00028
Ag2 -0.00005 0.00013 -0.00042
Ag3 0.00248 0.00973 0.00070
Ag4 0.00005 0.00000 -0.00005

Br32 moved by -0.00152 -0.01492 0.00000; energy -152895.006896
O1 -0.00460 0.00064 -0.00128
O2 0.00054 0.00030 0.00054
O3 -0.00056 -0.00157 -0.00030
O4 0.00013 0.00002 -0.00064
Al1 -0.00071 -0.00025 -0.00106
Al2 0.00054 -0.00077 -0.00108
Al3 0.00027 0.00254 0.00196
Al4 -0.00059 0.00031 0.00027
Cr1 -0.00051 0.00000 0.00052
Cr2 0.00151 -0.00329 0.00142
Cr3 -0.00006 -0.00007 0.00055
Cr4 0.00102 0.00161 -0.00106
Ga1 -0.00011 0.00030 0.00017
Ga2 0.00016 0.00185 0.00025
Ga3 0.02296 -0.01600 0.00671
Ga4 0.00152 -0.00086 0.00043
Br1 -0.00137 -0.00242 0.00112
Br2 0.00003 0.00040 0.00013
Br3 0.00001 -0.00016 -0.00034
Br4 -0.00024 -0.00006 -0.00012
Br5 -0.00280 -0.00142 0.00106
Br6 0.00043 -0.00016 -0.00002
Br7 0.00028 -0.00011 0.00014
Br8 0.00028 -0.00058 -0.00012
Br9 -0.00029 -0.00013 0.00034
Br10 0.00017 0.00004 -0.00001
Br11 -0.00001 0.00002 -0.00001
Br12 0.00969 -0.00598 -0.00055
Br13 0.00022 -0.00014 -0.00008
Br14 0.00022 0.00017 -0.00003
Br15 0.00312 0.00105 0.00280
Br16 0.00070 -0.00140 -0.00001
Br17 -0.00029 0.00052 -0.00055
Br18 0.00030 -0.00010 -0.00006
Br19 -0.00042 -0.00006 0.00139
Br20 0.00010 -0.00011 0.00018
Br21 0.00009 -0.00070 -0.00015
Br22 -0.00004 0.00004 0.00008
Br23 -0.00032 0.00062 0.00004
Br24 0.00007 0.00018 0.00033
Br25 -0.00037 0.00017 0.00004
Br26 -0.00020 0.00022 -0.00001
Br27 -0.00447 -0.00146 -0.00643
Br28 0.00231 -0.00488 -0.00080
Br29 0.00017 0.00022 0.00012
Br30 0.00019 -0.00017 -0.00038
Br31 -0.00057 -0.00077 -0.00016
Br32 -0.02426 0.03952 -0.00497
Ag1 -0.00114 0.00104 -0.00057
Ag2 -0.00012 0.00030 -0.00049
Ag3 -0.00294 -0.00832 0.00064
Ag4 0.00000 -0.00015 0.00007

Br32 moved by 0.00050 0.00502 0.01413; energy -152895.006986
O1 0.00480 0.00016 -0.00154
O2 0.00065 0.00019 0.00068
O3 -0.00006 -0.00007 -0.00029
O4 0.00006 -0.00013 0.00022
Al1 -0.00060 -0.00029 -0.00080
Al2 -0.00048 0.00007 -0.00181
Al3 0.00104 -0.00042 0.00017
Al4 -0.00088 0.00041 -0.00070
Cr1 -0.00025 -0.00047 0.00056
Cr2 -0.00175 -0.00115 -0.00026
Cr3 -0.00059 0.00058 0.00012
Cr4 0.00030 -0.00028 -0.00035
Ga1 0.00094 -0.00022 -0.00093
Ga2 -0.00019 -0.00052 0.00054
Ga3 0.02694 -0.00756 0.01382
Ga4 -0.00056 -0.00071 0.00144
Br1 -0.00009 0.00021 0.00004
Br2 -0.00002 0.00002 0.00086
Br3 -0.00065 0.00028 0.00025
Br4 0.00029 -0.00038 0.00028
Br5 0.00018 0.00024 -0.00010
Br6 0.00030 -0.00013 0.00047
Br7 -0.00014 0.00013 0.00018
Br8 0.00019 -0.00011 0.00001
Br9 -0.00037 -0.00002 0.00026
Br10 0.00013 0.00012 -0.00002
Br11 -0.00026 0.00031 0.00010
Br12 -0.00478 0.00523 -0.00040
Br13 0.00035 -0.00017 0.00006
Br14 0.00058 0.00001 0.00003
Br15 0.00489 -0.00226 0.00454
Br16 -0.00028 0.00037 0.00004
Br17 0.00008 0.00070 -0.00041
Br18 0.00010 0.00007 0.00005
Br19 -0.00016 -0.00046 0.00141
Br20 -0.00012 0.00001 -0.00010
Br21 -0.00024 0.00026 0.00010
Br22 0.00027 0.00016 0.00031
Br23 0.00036 0.00012 0.00018
Br24 0.00096 -0.00021 0.00041
Br25 -0.00047 0.00014 0.00011
Br26 0.00000 0.00004 0.00011
Br27 0.00279 0.00199 0.00470
Br28 -0.00033 0.00130 -0.00031
Br29 0.00013 0.00017 0.00006
Br30 0.00011 -0.00003 -0.00017
Br31 -0.00018 0.00000 -0.00006
Br32 -0.03564 -0.00465 -0.02364
Ag1 0.00079 -0.00077 0.00033
Ag2 -0.00010 0.00020 -0.00066
Ag3 0.00164 0.00751 0.00045
Ag4 0.00030 0.00001 -0.00034

Br32 moved by -0.00050 -0.00502 -0.01413; energy -152895.006984
O1 -0.00388 -0.00122 0.00255
O2 0.00071 0.00058 -0.00007
O3 -0.00013 -0.00068 0.00017
O4 -0.00004 -0.00019 -0.00074
Al1 -0.00063 -0.00064 -0.00035
Al2 0.00019 -0.00077 0.00015
Al3 0.00057 0.00076 0.00034
Al4 -0.00059 0.00073 0.00045
Cr1 -0.00062 -0.00043 0.00084
Cr2 0.00295 -0.00004 0.00018
Cr3 -0.00004 0.00033 0.00049
Cr4 0.00041 0.00057 -0.00071
Ga1 0.00042 0.00025 0.00054
Ga2 -0.00019 0.00112 -0.00042
Ga3 -0.02644 0.00730 -0.01523
Ga4 0.00017 0.00050 -0.00137
Br1 -0.00046 -0.00022 0.00028
Br2 0.00040 0.00046 -0.00058
Br3 -0.00025 0.00000 -0.00024
Br4 -0.00033 -0.00027 -0.00014
Br5 -0.00013 -0.00047 0.00044
Br6 0.00029 -0.00033 -0.00019
Br7 0.00010 0.00003 0.00013
Br8 0.00022 -0.00040 0.00002
Br9 -0.00036 0.00001 0.00021
Br10 0.00030 0.00020 -0.00023
Br11 -0.00010 0.00012 0.00006
Br12 0.00586 -0.00472 0.00097
Br13 0.00026 -0.00022 -0.00010
Br14 0.00026 0.00000 0.00004
Br15 -0.00470 0.00207 -0.00467
Br16 0.00025 -0.00069 0.00014
Br17 -0.00053 -0.00002 0.00007
Br18 0.00013 0.00002 -0.00026
Br19 -0.00061 0.00099 -0.00089
Br20 -0.00001 -0.00008 0.00003
Br21 -0.00003 -0.00060 0.00005
Br22 0.00002 0.00011 -0.00021
Br23 -0.00026 0.00059 0.00007
Br24 -0.00110 0.00022 -0.00016
Br25 -0.00022 0.00001 0.00003
Br26 -0.00029 0.00012 0.00000
Br27 -0.00367 -0.00182 -0.00523
Br28 0.00058 -0.00130 -0.00024
Br29 0.00011 0.00034 -0.00004
Br30 0.00014 -0.00008 -0.00051
Br31 -0.00030 -0.00029 0.00008
Br32 0.03505 0.00437 0.02416
Ag1 -0.00079 0.00049 -0.00062
Ag2 -0.00007 0.00023 -0.00026
Ag3 -0.00238 -0.00689 0.00061
Ag4 -0.00026 -0.00016 0.00036

Ag1 moved by 0.01500 0.00003 0.00003; energy -152895.006890
O1 0.00137 0.00143 0.00155
O2 0.00063 0.00067 -0.00013
O3 0.00119 0.00123 -0.00152
O4 0.00031 -0.00004 0.00006
Al1 -0.00073 -0.00060 -0.00051
Al2 0.00042 -0.00078 -0.00021
Al3 -0.00389 -0.00262 -0.00143
Al4 -0.00073 0.00053 -0.00120
Cr1 -0.00009 -0.00068 0.00098
Cr2 -0.00032 -0.00092 -0.00102
Cr3 -0.00052 0.00060 0.00018
Cr4 0.00306 -0.00112 0.00231
Ga1 -0.00042 0.00005 -0.00038
Ga2 0.00896 -0.00478 0.00291
Ga3 0.00301 -0.00751 -0.00631
Ga4 -0.00101 -0.00065 0.00057
Br1 -0.00147 -0.00022 -0.00095
Br2 0.00003 0.00057 -0.00032
Br3 0.00036 0.00008 -0.00001
Br4 0.00021 -0.00035 0.00031
Br5 0.00008 -0.00007 0.00008
Br6 0.00025 -0.00033 0.00002
Br7 -0.00043 0.00026 0.00002
Br8 -0.00171 0.00056 0.00015
Br9 -0.00040 0.00007 0.00023
Br10 0.00022 0.00019 -0.00013
Br11 0.00371 -0.00157 0.01849
Br12 0.01918 -0.00858 0.01543
Br13 0.00014 -0.00016 0.00028
Br14 0.00049 -0.00003 0.00007
Br15 0.00019 0.00067 0.00114
Br16 0.00264 0.00245 0.00124
Br17 -0.00012 0.00041 -0.00011
Br18 0.00029 0.00018 0.00017
Br19 -0.00049 0.00032 0.00017
Br20 -0.00030 0.00006 -0.00030
Br21 0.00514 0.00561 -0.01156
Br22 0.00008 0.00015 -0.00016
Br23 0.00043 0.00027 0.00004
Br24 0.00025 -0.00004 -0.00004
Br25 -0.00015 -0.00018 0.00042
Br26 -0.00010 0.00007 0.00020
Br27 -0.00041 0.00015 -0.00021
Br28 0.00074 -0.00006 -0.00011
Br29 0.00019 0.00029 -0.00003
Br30 0.00005 0.00000 -0.00042
Br31 0.00013 0.00026 0.00024
Br32 -0.00171 0.00128 0.00044
Ag1 -0.03781 0.01288 -0.02075
Ag2 0.00001 0.00012 -0.00056
Ag3 -0.00051 -0.00010 0.00046
Ag4 -0.00048 -0.00002 0.00021

Ag1 moved by -0.01500 -0.00003 -0.00003; energy -152895.006886
O1 -0.00040 -0.00246 -0.00050
O2 0.00073 0.00010 0.00074
O3 -0.00133 -0.00204 0.00141
O4 -0.00029 -0.00027 -0.00058
Al1 -0.00049 -0.00032 -0.00063
Al2 -0.00071 0.00009 -0.00145
Al3 0.00546 0.00292 0.00193
Al4 -0.00074 0.00061 0.00093
Cr1 -0.00078 -0.00022 0.00043
Cr2 0.00153 -0.00028 0.00091
Cr3 -0.00011 0.00031 0.00042
Cr4 -0.00233 0.00139 -0.00333
Ga1 0.00176 -0.00002 0.00000
Ga2 -0.00923 0.00536 -0.00280
Ga3 -0.00217 0.00725 0.00535
Ga4 0.00058 0.00044 -0.00046
Br1 0.00093 0.00020 0.00127
Br2 0.00034 -0.00009 0.00062
Br3 -0.00125 0.00020 0.00002
Br4 -0.00025 -0.00029 -0.00016
Br5 -0.00002 -0.00017 0.00024
Br6 0.00034 -0.00014 0.00026
Br7 0.00039 -0.00010 0.00029
Br8 0.00213 -0.00107 -0.00013
Br9 -0.00033 -0.00009 0.00023
Br10 0.00021 0.00013 -0.00013
Br11 -0.00429 0.00194 -0.01814
Br12 -0.01929 0.01006 -0.01564
Br13 0.00046 -0.00024 -0.00032
Br14 0.00036 0.00004 0.00000
Br15 -0.00005 -0.00082 -0.00131
Br16 -0.00261 -0.00279 -0.00103
Br17 -0.00032 0.00028 -0.00024
Br18 -0.00007 -0.00009 -0.00038
Br19 -0.00028 0.00020 0.00039
Br20 0.00018 -0.00014 0.00022
Br21 -0.00492 -0.00576 0.01104
Br22 0.00021 0.00012 0.00026
Br23 -0.00033 0.00044 0.00021
Br24 -0.00034 0.00003 0.00027
Br25 -0.00055 0.00034 -0.00027
Br26 -0.00019 0.00009 -0.00008
Br27 -0.00054 -0.00002 -0.00041
Br28 -0.00049 0.00007 -0.00044
Br29 0.00005 0.00022 0.00005
Br30 0.00019 -0.00012 -0.00025
Br31 -0.00060 -0.00054 -0.00022
Br32 0.00084 -0.00126 -0.00042
Ag1 0.03856 -0.01415 0.02167
Ag2 -0.00018 0.00031 -0.00036
Ag3 -0.00030 0.00048 0.00068
Ag4 0.00052 -0.00014 -0.00019

Ag1 moved by 0.00152 0.01492 0.00000; energy -152895.007015
O1 -0.00012 -0.00269 0.00003
O2 0.00069 0.00015 0.00067
O3 0.00284 0.00249 0.00072
O4 0.00011 0.00009 -0.00062
Al1 -0.00071 -0.00031 -0.00064
Al2 -0.00057 0.00019 -0.00126
Al3 -0.00988 0.00564 -0.00343
Al4 -0.00078 0.00053 -0.00058
Cr1 -0.00045 -0.00052 0.00010
Cr2 0.00078 0.00106 0.00023
Cr3 -0.00007 0.00035 0.00135
Cr4 -0.00039 -0.00146 -0.00288
Ga1 0.00059 -0.00055 0.00038
Ga2 -0.00015 -0.00453 0.00300
Ga3 -0.00162 0.00476 0.00230
Ga4 -0.00023 0.00216 -0.00010
Br1 -0.00009 0.00085 -0.00025
Br2 0.00035 -0.00004 0.00041
Br3 -0.00041 0.00038 -0.00038
Br4 -0.00005 -0.00040 -0.00010
Br5 0.00024 -0.00075 0.00033
Br6 0.00033 -0.00013 0.00004
Br7 -0.00009 0.00031 0.00053
Br8 -0.00042 0.00070 0.00001
Br9 -0.00035 0.00002 0.00024
Br10 0.00032 0.00007 -0.00007
Br11 -0.00418 0.00029 -0.00801
Br12 -0.00915 0.00400 -0.00645
Br13 0.00029 -0.00011 0.00009
Br14 0.00041 0.00010 -0.00004
Br15 -0.00006 -0.00077 -0.00087
Br16 0.00940 0.01040 0.00511
Br17 -0.00083 -0.00053 -0.00011
Br18 0.00014 0.00037 -0.00044
Br19 -0.00026 0.00009 0.00026
Br20 -0.00005 0.00008 0.00024
Br21 0.00234 0.00234 -0.00411
Br22 0.00016 0.00008 0.00022
Br23 0.00028 0.00006 -0.00083
Br24 0.00011 -0.00073 0.00007
Br25 -0.00032 0.00001 0.00019
Br26 -0.00021 0.00006 0.00006
Br27 -0.00023 -0.00028 -0.00038
Br28 0.00192 -0.00178 -0.00044
Br29 0.00015 0.00017 0.00003
Br30 0.00011 -0.00008 -0.00017
Br31 0.00095 -0.00011 0.00145
Br32 0.00017 -0.00112 -0.00019
Ag1 0.00989 -0.02210 0.01447
Ag2 -0.00017 -0.00005 -0.00026
Ag3 -0.00076 0.00113 0.00035
Ag4 0.00003 0.00012 -0.00029

Ag1 moved by -0.00152 -0.01492 0.00000; energy -152895.007014
O1 0.00110 0.00166 0.00102
O2 0.00066 0.00062 -0.00006
O3 -0.00300 -0.00328 -0.00083
O4 -0.00009 -0.00041 0.00008
Al1 -0.00052 -0.00062 -0.00051
Al2 0.00030 -0.00088 -0.00041
Al3 0.01157 -0.00537 0.00398
Al4 -0.00069 0.00061 0.00033
Cr1 -0.00042 -0.00037 0.00131
Cr2 0.00041 -0.00226 -0.00033
Cr3 -0.00055 0.00056 -0.00072
Cr4 0.00108 0.00179 0.00182
Ga1 0.00076 0.00059 -0.00077
Ga2 -0.00024 0.00516 -0.00288
Ga3 0.00245 -0.00505 -0.00327
Ga4 -0.00020 -0.00238 0.00021
Br1 -0.00045 -0.00087 0.00058
Br2 0.00002 0.00052 -0.00012
Br3 -0.00048 -0.00010 0.00039
Br4 0.00001 -0.00025 0.00024
Br5 -0.00018 0.00051 -0.00001
Br6 0.00027 -0.00033 0.00024
Br7 0.00005 -0.00015 -0.00022
Br8 0.00084 -0.00122 0.00001
Br9 -0.00038 -0.00003 0.00023
Br10 0.00012 0.00024 -0.00018
Br11 0.00381 0.00030 0.00797
Br12 0.00994 -0.00338 0.00692
Br13 0.00031 -0.00029 -0.00013
Br14 0.00044 -0.00009 0.00011
Br15 0.00020 0.00063 0.00070
Br16 -0.00983 -0.01188 -0.00521
Br17 0.00040 0.00122 -0.00024
Br18 0.00009 -0.00028 0.00023
Br19 -0.00050 0.00043 0.00029
Br20 -0.00006 -0.00016 -0.00032
Br21 -0.00255 -0.00270 0.00428
Br22 0.00013 0.00019 -0.00012
Br23 -0.00018 0.00065 0.00106
Br24 -0.00021 0.00071 0.00017
Br25 -0.00038 0.00015 -0.00004
Br26 -0.00009 0.00010 0.00005
Br27 -0.00071 0.00041 -0.00025
Br28 -0.00168 0.00179 -0.00012
Br29 0.00010 0.00035 -0.00001
Br30 0.00013 -0.00004 -0.00050
Br31 -0.00144 -0.00017 -0.00144
Br32 -0.00103 0.00113 0.00022
Ag1 -0.00925 0.02278 -0.01420
Ag2 0.00000 0.00048 -0.00066
Ag3 -0.00005 -0.00075 0.00080
Ag4 0.00001 -0.00027 0.00031

Ag1 moved by 0.00050 0.00502 0.01413; energy -152895.006830
O1 0.00048 -0.00086 0.00119
O2 0.00064 0.00059 -0.00054
O3 0.00064 -0.00010 0.00420
O4 -0.00002 -0.00034 -0.00159
Al1 -0.00057 -0.00011 0.00080
Al2 -0.00027 -0.00056 0.00002
Al3 -0.00450 0.00174 -0.00405
Al4 -0.00064 0.00053 0.00103
Cr1 0.00002 -0.00161 0.00083
Cr2 0.00036 0.00035 -0.00039
Cr3 -0.00014 0.00102 0.00150
Cr4 0.00638 -0.00456 -0.00404
Ga1 0.00032 0.00096 0.00255
Ga2 -0.00421 0.00303 -0.00541
Ga3 -0.00032 -0.00031 -0.00224
Ga4 -0.00007 0.00043 -0.00062
Br1 -0.00022 -0.00006 0.00200
Br2 0.00014 0.00032 -0.00005
Br3 -0.00004 -0.00040 -0.00111
Br4 0.00004 -0.00044 -0.00003
Br5 0.00007 -0.00031 0.00031
Br6 -0.00009 -0.00053 -0.00068
Br7 -0.00081 0.00069 0.00038
Br8 0.00052 -0.00060 0.00047
Br9 -0.00023 -0.00034 -0.00013
Br10 0.00014 0.00046 -0.00065
Br11 0.00971 -0.00108 0.04124
Br12 0.01340 -0.00692 0.00638
Br13 0.00025 -0.00022 -0.00035
Br14 0.00039 -0.00011 -0.00027
Br15 0.00005 -0.00043 0.00031
Br16 0.00437 0.00385 0.00180
Br17 -0.00048 -0.00008 0.00017
Br18 0.00024 -0.00007 -0.00084
Br19 -0.00027 0.00023 0.00005
Br20 -0.00094 0.00060 0.00001
Br21 -0.00673 -0.00410 0.00874
Br22 0.00028 0.00036 -0.00026
Br23 0.00043 0.00010 -0.00051
Br24 -0.00015 -0.00002 0.00028
Br25 -0.00045 0.00024 -0.00027
Br26 -0.00024 0.00000 -0.00031
Br27 -0.00026 -0.00008 -0.00022
Br28 0.00095 -0.00067 -0.00006
Br29 0.00011 0.00027 -0.00021
Br30 -0.00023 0.00023 -0.00048
Br31 0.00025 0.00037 0.00136
Br32 -0.00027 0.00002 0.00028
Ag1 -0.01738 0.00820 -0.05125
Ag2 -0.00020 0.00032 0.00010
Ag3 -0.00063 0.00034 0.00025
Ag4 0.00021 -0.00031 0.00030

Ag1 moved by -0.00050 -0.00502 -0.01413; energy -152895.006847
O1 0.00049 -0.00019 -0.00014
O2 0.00072 0.00017 0.00117
O3 -0.00082 -0.00066 -0.00434
O4 0.00003 0.00003 0.00108
Al1 -0.00066 -0.00082 -0.00195
Al2 -0.00002 -0.00013 -0.00170
Al3 0.00612 -0.00138 0.00457
Al4 -0.00084 0.00062 -0.00129
Cr1 -0.00090 0.00071 0.00056
Cr2 0.00084 -0.00155 0.00028
Cr3 -0.00049 -0.00011 -0.00089
Cr4 -0.00568 0.00486 0.00297
Ga1 0.00105 -0.00095 -0.00295
Ga2 0.00383 -0.00245 0.00558
Ga3 0.00117 0.00007 0.00133
Ga4 -0.00036 -0.00064 0.00073
Br1 -0.00032 0.00005 -0.00169
Br2 0.00023 0.00015 0.00035
Br3 -0.00086 0.00069 0.00112
Br4 -0.00008 -0.00021 0.00017
Br5 0.00000 0.00008 0.00001
Br6 0.00068 0.00007 0.00096
Br7 0.00080 -0.00055 -0.00006
Br8 -0.00011 0.00008 -0.00045
Br9 -0.00050 0.00033 0.00060
Br10 0.00030 -0.00014 0.00040
Br11 -0.00901 0.00098 -0.03852
Br12 -0.01228 0.00745 -0.00566
Br13 0.00035 -0.00017 0.00031
Br14 0.00046 0.00012 0.00035
Br15 0.00009 0.00029 -0.00049
Br16 -0.00449 -0.00439 -0.00160
Br17 0.00004 0.00076 -0.00052
Br18 -0.00002 0.00017 0.00064
Br19 -0.00049 0.00029 0.00051
Br20 0.00082 -0.00068 -0.00008
Br21 0.00685 0.00393 -0.00882
Br22 0.00000 -0.00009 0.00037
Br23 -0.00032 0.00062 0.00077
Br24 0.00006 0.00002 -0.00005
Br25 -0.00025 -0.00008 0.00042
Br26 -0.00005 0.00016 0.00042
Br27 -0.00068 0.00021 -0.00041
Br28 -0.00070 0.00068 -0.00050
Br29 0.00013 0.00024 0.00024
Br30 0.00049 -0.00035 -0.00020
Br31 -0.00074 -0.00066 -0.00134
Br32 -0.00056 -0.00004 -0.00025
Ag1 0.01596 -0.00793 0.04838
Ag2 0.00003 0.00011 -0.00102
Ag3 -0.00018 0.00005 0.00089
Ag4 -0.00017 0.00016 -0.00028

Ag2 moved by 0.01500 0.00003 0.00003; energy -152895.006884
O1 0.00046 -0.00022 0.00007
O2 0.00157 0.00255 0.00146
O3 0.00022 -0.00026 0.00023
O4 0.00128 0.00143 -0.00168
Al1 0.00171 -0.00799 -0.00658
Al2 -0.00098 -0.00091 -0.00038
Al3 0.00081 0.00011 -0.00079
Al4 -0.00540 -0.00222 -0.00183
Cr1 -0.00137 -0.00078 -0.00021
Cr2 0.00096 -0.00083 0.00025
Cr3 0.00237 -0.00082 0.00310
Cr4 0.00016 0.00029 -0.00063
Ga1 0.00987 -0.00501 0.00259
Ga2 -0.00130 0.00036 -0.00010
Ga3 0.00028 -0.00027 -0.00042
Ga4 0.00035 -0.00056 0.00069
Br1 -0.00032 -0.00011 0.00003
Br2 0.00025 0.00030 0.00007
Br3 -0.00239 0.00094 0.00016
Br4 -0.00045 -0.00013 -0.00006
Br5 -0.00017 0.00020 -0.00026
Br6 -0.00086 -0.00045 -0.00097
Br7 0.00021 0.00004 0.00038
Br8 0.00103 -0.00034 -0.00001
Br9 0.02027 -0.01008 0.01586
Br10 0.00037 0.00089 0.00109
Br11 -0.00011 0.00018 0.00011
Br12 0.00051 0.00032 0.00027
Br13 0.00295 0.00226 0.00114
Br14 0.00395 -0.00189 0.01748
Br15 0.00010 -0.00004 -0.00009
Br16 -0.00017 -0.00011 0.00038
Br17 -0.00030 0.00035 -0.00041
Br18 0.00501 0.00581 -0.01126
Br19 -0.00003 0.00019 0.00011
Br20 0.00031 -0.00011 -0.00012
Br21 0.00005 -0.00003 0.00034
Br22 0.00023 0.00019 0.00009
Br23 -0.00018 0.00045 -0.00013
Br24 -0.00015 0.00005 0.00001
Br25 0.00026 0.00002 0.00024
Br26 0.00022 0.00048 0.00029
Br27 -0.00054 0.00013 -0.00039
Br28 0.00032 -0.00024 0.00007
Br29 -0.00144 0.00178 0.00047
Br30 0.00020 0.00003 -0.00023
Br31 -0.00020 -0.00015 0.00015
Br32 -0.00035 0.00003 -0.00002
Ag1 0.00010 -0.00023 -0.00024
Ag2 -0.03868 0.01458 -0.02100
Ag3 -0.00090 0.00025 0.00077
Ag4 -0.00010 -0.00041 -0.00011

Ag2 moved by -0.01500 -0.00003 -0.00003; energy -152895.006891
O1 0.00050 -0.00083 0.00098
O2 -0.00022 -0.00179 -0.00085
O3 -0.00041 -0.00049 -0.00035
O4 -0.00131 -0.00168 0.00116
Al1 -0.00293 0.00708 0.00546
Al2 0.00070 0.00023 -0.00129
Al3 0.00079 0.00022 0.00130
Al4 0.00396 0.00339 0.00157
Cr1 0.00050 -0.00012 0.00162
Cr2 0.00025 -0.00036 -0.00036
Cr3 -0.00302 0.00175 -0.00253
Cr4 0.00055 -0.00001 -0.00042
Ga1 -0.00863 0.00505 -0.00294
Ga2 0.00093 0.00023 0.00024
Ga3 0.00057 0.00001 -0.00051
Ga4 -0.00078 0.00036 -0.00059
Br1 -0.00023 0.00009 0.00029
Br2 0.00012 0.00018 0.00023
Br3 0.00149 -0.00066 -0.00015
Br4 0.00041 -0.00052 0.00020
Br5 0.00024 -0.00044 0.00058
Br6 0.00144 -0.00002 0.00124
Br7 -0.00024 0.00012 -0.00007
Br8 -0.00062 -0.00017 0.00004
Br9 -0.01978 0.00907 -0.01466
Br10 0.00006 -0.00058 -0.00135
Br11 -0.00024 0.00025 0.00005
Br12 0.00057 0.00018 0.00028
Br13 -0.00240 -0.00264 -0.00121
Br14 -0.00288 0.00195 -0.01755
Br15 0.00004 -0.00011 -0.00009
Br16 0.00014 -0.00020 -0.00020
Br17 -0.00014 0.00034 0.00007
Br18 -0.00527 -0.00591 0.01171
Br19 -0.00074 0.00033 0.00045
Br20 -0.00043 0.00003 0.00004
Br21 -0.00032 -0.00030 -0.00020
Br22 0.00006 0.00009 0.00001
Br23 0.00028 0.00026 0.00039
Br24 0.00006 -0.00006 0.00022
Br25 -0.00096 0.00014 -0.00009
Br26 -0.00052 -0.00032 -0.00018
Br27 -0.00041 0.00000 -0.00023
Br28 -0.00008 0.00025 -0.00063
Br29 0.00170 -0.00128 -0.00045
Br30 0.00004 -0.00015 -0.00045
Br31 -0.00028 -0.00013 -0.00013
Br32 -0.00049 -0.00003 0.00004
Ag1 -0.00010 -0.00004 -0.00005
Ag2 0.03775 -0.01314 0.01885
Ag3 0.00009 0.00014 0.00037
Ag4 0.00015 0.00025 0.00013

Ag2 moved by 0.00152 0.01492 0.00000; energy -152895.007017
O1 0.00047 -0.00077 0.00091
O2 0.00019 -0.00181 -0.00025
O3 0.00000 -0.00013 -0.00040
O4 0.00287 0.00278 0.00046
Al1 -0.00253 0.00460 0.00233
Al2 -0.00022 0.00187 -0.00091
Al3 0.00077 0.00012 -0.00020
Al4 -0.01140 0.00615 -0.00370
Cr1 -0.00025 0.00121 0.00090
Cr2 0.00058 -0.00067 -0.00068
Cr3 -0.00114 -0.00113 -0.00201
Cr4 0.00060 0.00004 0.00052
Ga1 0.00074 -0.00497 0.00283
Ga2 -0.00025 -0.00030 0.00061
Ga3 0.00034 0.00004 -0.00050
Ga4 -0.00066 0.00046 -0.00041
Br1 -0.00024 0.00009 0.00007
Br2 0.00036 -0.00038 0.00030
Br3 -0.00109 0.00111 0.00001
Br4 -0.00008 -0.00011 0.00044
Br5 0.00023 -0.00041 0.00040
Br6 0.00049 0.00067 -0.00030
Br7 -0.00004 0.00001 -0.00001
Br8 0.00023 0.00000 -0.00036
Br9 -0.01023 0.00370 -0.00631
Br10 0.00006 -0.00054 -0.00092
Br11 -0.00019 0.00030 0.00000
Br12 0.00056 0.00027 0.00028
Br13 0.00993 0.01090 0.00523
Br14 -0.00363 0.00004 -0.00872
Br15 0.00018 -0.00016 -0.00002
Br16 -0.00003 -0.00006 0.00020
Br17 -0.00020 0.00029 0.00001
Br18 0.00266 0.00274 -0.00448
Br19 -0.00024 -0.00052 0.00024
Br20 0.00019 -0.00033 -0.00098
Br21 -0.00010 0.00016 -0.00026
Br22 -0.00043 -0.00065 0.00016
Br23 0.00006 0.00047 0.00042
Br24 0.00009 -0.00015 0.00012
Br25 0.00142 -0.00170 -0.00011
Br26 0.00104 0.00009 0.00148
Br27 -0.00048 0.00004 -0.00013
Br28 0.00016 -0.00007 -0.00016
Br29 0.00083 -0.00103 -0.00020
Br30 0.00035 -0.00040 -0.00041
Br31 -0.00030 -0.00016 0.00002
Br32 -0.00040 -0.00009 0.00002
Ag1 -0.00009 -0.00041 0.00005
Ag2 0.00952 -0.02247 0.01437
Ag3 -0.00040 0.00039 0.00026
Ag4 -0.00030 0.00088 -0.00022

Ag2 moved by -0.00152 -0.01492 0.00000; energy -152895.007015
O1 0.00050 -0.00027 0.00013
O2 0.00116 0.00257 0.00087
O3 -0.00019 -0.00062 0.00029
O4 -0.00288 -0.00305 -0.00098
Al1 0.00133 -0.00548 -0.00341
Al2 -0.00005 -0.00256 -0.00075
Al3 0.00083 0.00021 0.00070
Al4 0.00984 -0.00494 0.00341
Cr1 -0.00060 -0.00211 0.00050
Cr2 0.00063 -0.00053 0.00057
Cr3 0.00053 0.00200 0.00260
Cr4 0.00010 0.00026 -0.00161
Ga1 0.00064 0.00496 -0.00320
Ga2 -0.00011 0.00089 -0.00048
Ga3 0.00051 -0.00030 -0.00041
Ga4 0.00023 -0.00067 0.00052
Br1 -0.00031 -0.00012 0.00025
Br2 0.00001 0.00085 -0.00001
Br3 0.00019 -0.00082 0.00000
Br4 0.00004 -0.00054 -0.00030
Br5 -0.00017 0.00017 -0.00007
Br6 0.00010 -0.00113 0.00057
Br7 0.00000 0.00015 0.00032
Br8 0.00018 -0.00051 0.00038
Br9 0.00981 -0.00382 0.00685
Br10 0.00037 0.00085 0.00066
Br11 -0.00016 0.00012 0.00015
Br12 0.00053 0.00023 0.00027
Br13 -0.00892 -0.01019 -0.00498
Br14 0.00448 -0.00022 0.00896
Br15 -0.00004 0.00001 -0.00016
Br16 0.00000 -0.00025 -0.00002
Br17 -0.00024 0.00040 -0.00036
Br18 -0.00248 -0.00261 0.00425
Br19 -0.00053 0.00104 0.00031
Br20 -0.00031 0.00026 0.00093
Br21 -0.00016 -0.00049 0.00040
Br22 0.00072 0.00092 -0.00006
Br23 0.00003 0.00025 -0.00016
Br24 -0.00018 0.00015 0.00011
Br25 -0.00211 0.00185 0.00026
Br26 -0.00132 0.00006 -0.00135
Br27 -0.00047 0.00009 -0.00049
Br28 0.00009 0.00008 -0.00040
Br29 -0.00057 0.00152 0.00022
Br30 -0.00011 0.00029 -0.00027
Br31 -0.00018 -0.00013 0.00001
Br32 -0.00044 0.00008 0.00000
Ag1 0.00008 0.00013 -0.00034
Ag2 -0.01030 0.02201 -0.01583
Ag3 -0.00040 -0.00001 0.00088
Ag4 0.00034 -0.00102 0.00024

Ag2 moved by 0.00050 0.00502 0.01413; energy -152895.006844
O1 0.00045 -0.00029 -0.00036
O2 0.00074 0.00013 0.00098
O3 -0.00010 -0.00055 -0.00140
O4 0.00074 0.00010 0.00400
Al1 -0.00140 -0.00055 -0.00216
Al2 -0.00001 0.00014 -0.00150
Al3 0.00089 0.00012 0.00139
Al4 -0.00608 0.00217 -0.00444
Cr1 -0.00070 0.00048 0.00039
Cr2 0.00111 -0.00174 0.00014
Cr3 0.00577 -0.00417 -0.00321
Cr4 0.00054 0.00070 0.00069
Ga1 -0.00338 0.00273 -0.00566
Ga2 -0.00058 0.00127 0.00281
Ga3 0.00043 0.00023 0.00093
Ga4 -0.00035 -0.00036 0.00093
Br1 -0.00066 -0.00031 -0.00066
Br2 0.00019 0.00005 0.00029
Br3 -0.00013 -0.00019 0.00046
Br4 -0.00085 0.00030 0.00030
Br5 -0.00003 -0.00003 -0.00004
Br6 0.00036 -0.00030 0.00197
Br7 0.00003 -0.00004 0.00006
Br8 0.00064 -0.00082 -0.00114
Br9 0.01191 -0.00701 0.00512
Br10 0.00017 -0.00015 0.00031
Br11 -0.00022 0.00011 -0.00023
Br12 0.00069 -0.00008 -0.00007
Br13 0.00479 0.00375 0.00172
Br14 0.00887 -0.00155 0.03852
Br15 -0.00002 0.00023 -0.00071
Br16 -0.00006 -0.00019 -0.00023
Br17 -0.00008 0.00057 -0.00050
Br18 -0.00719 -0.00421 0.00916
Br19 -0.00049 0.00026 0.00045
Br20 0.00034 -0.00026 -0.00068
Br21 0.00001 -0.00030 -0.00067
Br22 -0.00011 -0.00025 0.00039
Br23 -0.00085 0.00099 0.00018
Br24 0.00006 -0.00003 -0.00009
Br25 0.00047 -0.00060 0.00029
Br26 0.00036 0.00059 0.00141
Br27 -0.00083 0.00035 -0.00045
Br28 0.00002 0.00016 -0.00062
Br29 0.00018 0.00032 0.00024
Br30 0.00034 -0.00021 -0.00024
Br31 -0.00033 -0.00022 -0.00035
Br32 -0.00042 0.00000 -0.00020
Ag1 -0.00013 -0.00003 0.00042
Ag2 -0.01473 0.00864 -0.04849
Ag3 -0.00022 -0.00005 0.00086
Ag4 -0.00020 0.00005 -0.00031

Ag2 moved by -0.00050 -0.00502 -0.01413; energy -152895.006844
O1 0.00051 -0.00076 0.00139
O2 0.00062 0.00064 -0.00036
O3 -0.00008 -0.00019 0.00128
O4 -0.00073 -0.00041 -0.00450
Al1 0.00018 -0.00039 0.00101
Al2 -0.00028 -0.00084 -0.00017
Al3 0.00071 0.00020 -0.00088
Al4 0.00458 -0.00106 0.00416
Cr1 -0.00017 -0.00139 0.00101
Cr2 0.00010 0.00053 -0.00024
Cr3 -0.00638 0.00507 0.00382
Cr4 0.00016 -0.00042 -0.00175
Ga1 0.00475 -0.00269 0.00524
Ga2 0.00019 -0.00066 -0.00266
Ga3 0.00042 -0.00048 -0.00185
Ga4 -0.00007 0.00014 -0.00081
Br1 0.00011 0.00029 0.00097
Br2 0.00017 0.00043 0.00001
Br3 -0.00077 0.00048 -0.00044
Br4 0.00079 -0.00094 -0.00016
Br5 0.00009 -0.00021 0.00036
Br6 0.00022 -0.00017 -0.00169
Br7 -0.00007 0.00020 0.00026
Br8 -0.00021 0.00030 0.00116
Br9 -0.01271 0.00701 -0.00484
Br10 0.00026 0.00046 -0.00056
Br11 -0.00014 0.00031 0.00038
Br12 0.00040 0.00058 0.00062
Br13 -0.00409 -0.00393 -0.00179
Br14 -0.00903 0.00213 -0.04099
Br15 0.00016 -0.00038 0.00052
Br16 0.00004 -0.00013 0.00041
Br17 -0.00036 0.00012 0.00015
Br18 0.00702 0.00413 -0.00914
Br19 -0.00027 0.00026 0.00011
Br20 -0.00047 0.00017 0.00060
Br21 -0.00027 -0.00004 0.00081
Br22 0.00040 0.00052 -0.00028
Br23 0.00095 -0.00028 0.00006
Br24 -0.00016 0.00002 0.00032
Br25 -0.00117 0.00076 -0.00014
Br26 -0.00064 -0.00042 -0.00129
Br27 -0.00013 -0.00022 -0.00017
Br28 0.00022 -0.00015 0.00006
Br29 0.00006 0.00019 -0.00022
Br30 -0.00010 0.00010 -0.00043
Br31 -0.00015 -0.00006 0.00037
Br32 -0.00042 -0.00001 0.00022
Ag1 0.00012 -0.00025 -0.00071
Ag2 0.01597 -0.00881 0.05013
Ag3 -0.00059 0.00043 0.00029
Ag4 0.00024 -0.00021 0.00033

Ag3 moved by 0.01500 0.00003 0.00003; energy -152895.006883
O1 0.00178 0.00123 -0.00098
O2 0.00098 0.00047 0.00064
O3 0.00084 0.00187 0.00114
O4 0.00000 0.00016 -0.00071
Al1 -0.00061 -0.00050 -0.00161
Al2 -0.00127 -0.00030 -0.00109
Al3 0.00321 -0.00747 -0.00584
Al4 -0.00088 0.00042 -0.00006
Cr1 -0.00063 -0.00030 0.00059
Cr2 0.00334 -0.00192 0.00281
Cr3 0.00002 0.00022 0.00060
Cr4 -0.00060 -0.00017 -0.00146
Ga1 0.00125 -0.00044 0.00045
Ga2 -0.00103 -0.00029 0.00055
Ga3 -0.00441 -0.00280 -0.00212
Ga4 0.00910 -0.00527 0.00287
Br1 -0.00019 0.00003 0.00020
Br2 0.00035 0.00042 0.00043
Br3 -0.00055 0.00019 -0.00010
Br4 -0.00025 -0.00023 -0.00019
Br5 0.00576 0.00591 -0.01218
Br6 0.00022 -0.00023 -0.00011
Br7 0.00035 0.00001 0.00007
Br8 0.00054 -0.00028 -0.00015
Br9 -0.00016 -0.00026 0.00058
Br10 0.00026 0.00014 0.00002
Br11 -0.00010 0.00030 0.00019
Br12 0.00108 0.00021 0.00044
Br13 0.00037 -0.00016 -0.00006
Br14 0.00036 0.00007 -0.00005
Br15 0.00046 0.00030 0.00016
Br16 -0.00162 0.00138 0.00054
Br17 -0.00130 0.00017 -0.00123
Br18 -0.00010 0.00035 -0.00051
Br19 0.00047 0.00013 0.00014
Br20 0.00017 -0.00008 0.00019
Br21 -0.00006 -0.00013 0.00000
Br22 0.00012 0.00003 -0.00005
Br23 -0.00038 0.00056 -0.00001
Br24 -0.00196 0.00079 0.00025
Br25 -0.00039 0.00016 0.00007
Br26 -0.00013 0.00012 0.00005
Br27 0.00243 -0.00212 0.01694
Br28 0.01957 -0.00872 0.01482
Br29 -0.00003 0.00030 0.00031
Br30 0.00019 -0.00010 -0.00030
Br31 -0.00009 0.00061 0.00123
Br32 0.00237 0.00243 0.00120
Ag1 -0.00011 -0.00048 -0.00026
Ag2 -0.00058 0.00027 -0.00026
Ag3 -0.03831 0.01318 -0.01806
Ag4 0.00013 -0.00017 -0.00009

Ag3 moved by -0.01500 -0.00003 -0.00003; energy -152895.006891
O1 -0.00076 -0.00234 0.00203
O2 0.00038 0.00030 -0.00002
O3 -0.00102 -0.00260 -0.00125
O4 0.00002 -0.00047 0.00019
Al1 -0.00062 -0.00042 0.00047
Al2 0.00098 -0.00039 -0.00058
Al3 -0.00163 0.00779 0.00632
Al4 -0.00059 0.00072 -0.00019
Cr1 -0.00025 -0.00060 0.00081
Cr2 -0.00212 0.00070 -0.00288
Cr3 -0.00064 0.00069 0.00000
Cr4 0.00131 0.00046 0.00039
Ga1 0.00010 0.00047 -0.00083
Ga2 0.00066 0.00087 -0.00042
Ga3 0.00522 0.00252 0.00119
Ga4 -0.00942 0.00506 -0.00279
Br1 -0.00035 -0.00005 0.00012
Br2 0.00002 0.00006 -0.00013
Br3 -0.00034 0.00009 0.00011
Br4 0.00021 -0.00042 0.00033
Br5 -0.00520 -0.00595 0.01181
Br6 0.00037 -0.00024 0.00038
Br7 -0.00038 0.00015 0.00025
Br8 -0.00013 -0.00023 0.00017
Br9 -0.00057 0.00025 -0.00011
Br10 0.00018 0.00017 -0.00027
Br11 -0.00026 0.00013 -0.00003
Br12 0.00001 0.00029 0.00010
Br13 0.00023 -0.00023 0.00002
Br14 0.00049 -0.00006 0.00012
Br15 -0.00031 -0.00044 -0.00034
Br16 0.00158 -0.00168 -0.00036
Br17 0.00087 0.00052 0.00088
Br18 0.00032 -0.00026 0.00030
Br19 -0.00123 0.00038 0.00041
Br20 -0.00029 0.00000 -0.00027
Br21 -0.00020 -0.00020 0.00014
Br22 0.00017 0.00024 0.00015
Br23 0.00047 0.00016 0.00027
Br24 0.00188 -0.00080 -0.00001
Br25 -0.00031 0.00000 0.00007
Br26 -0.00016 0.00004 0.00007
Br27 -0.00361 0.00221 -0.01746
Br28 -0.02057 0.00971 -0.01613
Br29 0.00027 0.00022 -0.00028
Br30 0.00006 -0.00002 -0.00037
Br31 -0.00039 -0.00090 -0.00120
Br32 -0.00316 -0.00248 -0.00115
Ag1 0.00011 0.00021 -0.00003
Ag2 0.00041 0.00017 -0.00066
Ag3 0.03828 -0.01379 0.02053
Ag4 -0.00009 0.00002 0.00011

Ag3 moved by 0.00152 0.01492 0.00000; energy -152895.007032
O1 0.00343 0.00227 0.00109
O2 0.00075 0.00060 -0.00002
O3 -0.00060 -0.00257 -0.00060
O4 0.00002 -0.00040 0.00014
Al1 -0.00064 -0.00048 -0.00101
Al2 -0.00025 -0.00091 -0.00040
Al3 -0.00122 0.00515 0.00307
Al4 -0.00082 0.00070 -0.00021
Cr1 -0.00017 -0.00058 0.00179
Cr2 -0.00035 -0.00204 -0.00252
Cr3 -0.00038 0.00041 -0.00032
Cr4 0.00045 0.00177 -0.00031
Ga1 0.00020 0.00058 -0.00066
Ga2 -0.00024 0.00249 -0.00004
Ga3 -0.00963 0.00587 -0.00368
Ga4 -0.00029 -0.00505 0.00325
Br1 -0.00083 -0.00082 0.00024
Br2 0.00023 0.00058 -0.00017
Br3 -0.00028 -0.00003 -0.00001
Br4 0.00003 -0.00023 0.00038
Br5 0.00287 0.00262 -0.00439
Br6 0.00032 -0.00029 0.00032
Br7 0.00024 -0.00021 -0.00086
Br8 0.00035 -0.00100 -0.00003
Br9 -0.00033 -0.00009 0.00034
Br10 0.00015 0.00013 -0.00012
Br11 0.00007 -0.00014 0.00001
Br12 0.00212 -0.00139 0.00009
Br13 0.00033 -0.00028 0.00000
Br14 0.00043 -0.00002 0.00021
Br15 0.00120 -0.00007 0.00132
Br16 0.00068 -0.00141 -0.00011
Br17 0.00003 0.00127 -0.00058
Br18 0.00032 -0.00023 0.00013
Br19 -0.00033 0.00055 -0.00004
Br20 -0.00009 -0.00011 -0.00022
Br21 0.00009 -0.00076 0.00023
Br22 0.00019 0.00025 -0.00004
Br23 0.00001 0.00055 0.00050
Br24 -0.00064 0.00094 0.00007
Br25 -0.00034 0.00011 0.00009
Br26 -0.00004 0.00000 0.00012
Br27 -0.00463 0.00061 -0.00989
Br28 -0.00946 0.00336 -0.00660
Br29 0.00011 0.00034 0.00012
Br30 0.00010 0.00004 -0.00041
Br31 -0.00036 -0.00082 -0.00075
Br32 0.00829 0.00791 0.00442
Ag1 -0.00031 0.00080 -0.00034
Ag2 -0.00008 0.00041 -0.00076
Ag3 0.00940 -0.02005 0.01693
Ag4 -0.00006 -0.00033 0.00020

Ag3 moved by -0.00152 -0.01492 0.00000; energy -152895.007023
O1 -0.00244 -0.00335 -0.00005
O2 0.00061 0.00016 0.00063
O3 0.00043 0.00184 0.00049
O4 0.00000 0.00008 -0.00066
Al1 -0.00059 -0.00045 -0.00013
Al2 -0.00004 0.00022 -0.00127
Al3 0.00279 -0.00486 -0.00262
Al4 -0.00065 0.00044 -0.00006
Cr1 -0.00070 -0.00033 -0.00037
Cr2 0.00154 0.00088 0.00243
Cr3 -0.00025 0.00052 0.00093
Cr4 0.00024 -0.00148 -0.00075
Ga1 0.00116 -0.00055 0.00028
Ga2 -0.00013 -0.00191 0.00017
Ga3 0.01059 -0.00621 0.00279
Ga4 -0.00016 0.00489 -0.00316
Br1 0.00029 0.00080 0.00008
Br2 0.00014 -0.00010 0.00047
Br3 -0.00061 0.00031 0.00002
Br4 -0.00007 -0.00042 -0.00024
Br5 -0.00276 -0.00290 0.00473
Br6 0.00027 -0.00018 -0.00005
Br7 -0.00027 0.00036 0.00114
Br8 0.00006 0.00048 0.00005
Br9 -0.00040 0.00008 0.00012
Br10 0.00028 0.00018 -0.00014
Br11 -0.00042 0.00056 0.00014
Br12 -0.00104 0.00190 0.00045
Br13 0.00028 -0.00011 -0.00004
Br14 0.00042 0.00003 -0.00014
Br15 -0.00107 -0.00007 -0.00151
Br16 -0.00072 0.00112 0.00029
Br17 -0.00047 -0.00059 0.00024
Br18 -0.00010 0.00032 -0.00034
Br19 -0.00044 -0.00003 0.00059
Br20 -0.00004 0.00003 0.00013
Br21 -0.00034 0.00044 -0.00008
Br22 0.00010 0.00002 0.00014
Br23 0.00010 0.00015 -0.00024
Br24 0.00056 -0.00096 0.00016
Br25 -0.00036 0.00005 0.00006
Br26 -0.00025 0.00016 -0.00001
Br27 0.00369 -0.00029 0.00911
Br28 0.00943 -0.00325 0.00598
Br29 0.00013 0.00017 -0.00010
Br30 0.00014 -0.00016 -0.00027
Br31 -0.00011 0.00054 0.00078
Br32 -0.00952 -0.00887 -0.00464
Ag1 0.00030 -0.00108 0.00005
Ag2 -0.00009 0.00002 -0.00015
Ag3 -0.00965 0.02121 -0.01531
Ag4 0.00011 0.00018 -0.00018

Ag3 moved by 0.00050 0.00502 0.01413; energy -152895.006841
O1 0.00131 -0.00024 0.00471
O2 0.00065 0.00018 -0.00107
O3 -0.00004 -0.00063 0.00066
O4 0.00000 0.00010 -0.00114
Al1 -0.00050 -0.00047 0.00060
Al2 -0.00055 0.00059 0.00182
Al3 0.00001 0.00007 -0.00139
Al4 -0.00073 0.00088 0.00124
Cr1 -0.00022 0.00014 0.00190
Cr2 0.00674 -0.00524 -0.00363
Cr3 0.00012 -0.00071 0.00045
Cr4 0.00004 0.00109 -0.00087
Ga1 0.00053 -0.00024 0.00068
Ga2 -0.00004 0.00078 -0.00063
Ga3 -0.00475 0.00183 -0.00451
Ga4 -0.00434 0.00265 -0.00531
Br1 -0.00051 -0.00040 0.00051
Br2 0.00034 0.00007 -0.00060
Br3 -0.00032 0.00011 -0.00020
Br4 -0.00089 0.00031 0.00015
Br5 -0.00743 -0.00425 0.00977
Br6 0.00044 -0.00001 -0.00019
Br7 0.00040 -0.00012 -0.00051
Br8 0.00009 -0.00026 0.00019
Br9 -0.00047 0.00015 -0.00011
Br10 0.00011 0.00006 -0.00049
Br11 0.00005 0.00006 0.00018
Br12 0.00126 -0.00035 0.00050
Br13 0.00030 -0.00017 -0.00025
Br14 0.00007 0.00030 -0.00010
Br15 0.00060 0.00039 0.00136
Br16 0.00005 -0.00009 0.00033
Br17 -0.00013 0.00030 0.00168
Br18 0.00006 0.00014 -0.00031
Br19 -0.00002 -0.00027 -0.00093
Br20 -0.00001 -0.00016 -0.00014
Br21 -0.00010 -0.00034 0.00021
Br22 -0.00019 -0.00017 -0.00068
Br23 -0.00076 0.00096 0.00034
Br24 0.00030 -0.00035 0.00056
Br25 -0.00021 -0.00025 -0.00029
Br26 -0.00021 0.00040 -0.00049
Br27 0.00877 -0.00277 0.04149
Br28 0.01289 -0.00695 0.00502
Br29 0.00007 0.00023 -0.00031
Br30 0.00008 -0.00016 -0.00065
Br31 -0.00027 -0.00044 0.00047
Br32 0.00360 0.00264 0.00146
Ag1 -0.00021 -0.00002 -0.00046
Ag2 0.00010 -0.00003 -0.00017
Ag3 -0.01599 0.01066 -0.05150
Ag4 -0.00011 0.00003 0.00058

Ag3 moved by -0.00050 -0.00502 -0.01413; energy -152895.006834
O1 -0.00033 -0.00081 -0.00369
O2 0.00070 0.00058 0.00169
O3 -0.00015 -0.00012 -0.00078
O4 0.00002 -0.00042 0.00062
Al1 -0.00073 -0.00044 -0.00174
Al2 0.00029 -0.00130 -0.00351
Al3 0.00158 0.00028 0.00191
Al4 -0.00074 0.00025 -0.00150
Cr1 -0.00065 -0.00104 -0.00050
Cr2 -0.00555 0.00405 0.00352
Cr3 -0.00076 0.00163 0.00014
Cr4 0.00066 -0.00080 -0.00019
Ga1 0.00083 0.00027 -0.00107
Ga2 -0.00034 -0.00018 0.00076
Ga3 0.00563 -0.00206 0.00361
Ga4 0.00391 -0.00288 0.00545
Br1 -0.00003 0.00038 -0.00019
Br2 0.00002 0.00041 0.00090
Br3 -0.00057 0.00017 0.00022
Br4 0.00085 -0.00096 0.00000
Br5 0.00791 0.00419 -0.00969
Br6 0.00015 -0.00046 0.00047
Br7 -0.00042 0.00029 0.00082
Br8 0.00032 -0.00025 -0.00017
Br9 -0.00026 -0.00016 0.00058
Br10 0.00032 0.00026 0.00023
Br11 -0.00040 0.00037 -0.00003
Br12 -0.00018 0.00085 0.00005
Br13 0.00031 -0.00022 0.00021
Br14 0.00078 -0.00029 0.00018
Br15 -0.00047 -0.00054 -0.00155
Br16 -0.00007 -0.00023 -0.00015
Br17 -0.00030 0.00039 -0.00203
Br18 0.00016 -0.00004 0.00010
Br19 -0.00076 0.00079 0.00149
Br20 -0.00012 0.00009 0.00006
Br21 -0.00016 0.00001 -0.00007
Br22 0.00048 0.00045 0.00079
Br23 0.00088 -0.00027 -0.00009
Br24 -0.00039 0.00034 -0.00034
Br25 -0.00049 0.00041 0.00044
Br26 -0.00008 -0.00024 0.00060
Br27 -0.00873 0.00228 -0.03953
Br28 -0.01258 0.00696 -0.00539
Br29 0.00017 0.00028 0.00033
Br30 0.00017 0.00004 -0.00003
Br31 -0.00021 0.00016 -0.00044
Br32 -0.00453 -0.00283 -0.00141
Ag1 0.00020 -0.00025 0.00016
Ag2 -0.00027 0.00046 -0.00075
Ag3 0.01377 -0.00969 0.05006
Ag4 0.00015 -0.00019 -0.00057

Ag4 moved by 0.01500 0.00003 0.00003; energy -152895.006871
O1 0.00077 -0.00043 0.00080
O2 0.00201 0.00179 -0.00124
O3 -0.00011 -0.00007 -0.00050
O4 0.00091 0.00202 0.00091
Al1 -0.00517 -0.00303 -0.00212
Al2 0.00849 -0.00571 0.00255
Al3 0.00065 0.00003 0.00030
Al4 0.00168 -0.00694 -0.00610
Cr1 0.00216 -0.00172 0.00322
Cr2 0.00042 -0.00047 -0.00014
Cr3 -0.00128 0.00014 -0.00060
Cr4 0.00070 -0.00008 -0.00025
Ga1 -0.00015 -0.00054 0.00028
Ga2 0.00040 -0.00015 0.00069
Ga3 0.00044 -0.00016 -0.00152
Ga4 -0.00138 -0.00007 -0.00015
Br1 -0.00036 -0.00001 -0.00008
Br2 0.00648 0.00591 -0.01230
Br3 -0.00011 0.00010 -0.00015
Br4 0.00036 -0.00042 -0.00005
Br5 0.00022 0.00003 0.00045
Br6 0.00038 -0.00019 0.00018
Br7 -0.00025 0.00018 -0.00008
Br8 0.00010 -0.00020 -0.00008
Br9 0.00023 -0.00009 0.00038
Br10 0.00057 0.00052 0.00014
Br11 -0.00024 0.00027 -0.00001
Br12 0.00072 0.00005 0.00061
Br13 -0.00126 0.00128 0.00042
Br14 0.00050 0.00009 0.00014
Br15 0.00012 -0.00009 0.00007
Br16 0.00006 -0.00013 0.00006
Br17 -0.00026 0.00024 -0.00030
Br18 0.00018 0.00008 -0.00017
Br19 -0.00247 0.00118 0.00041
Br20 -0.00047 0.00015 -0.00018
Br21 -0.00035 0.00015 -0.00034
Br22 -0.00096 -0.00004 -0.00104
Br23 0.00028 0.00032 0.00035
Br24 0.00081 -0.00008 0.00008
Br25 0.02163 -0.01053 0.01646
Br26 0.00002 0.00083 0.00124
Br27 -0.00042 0.00004 -0.00028
Br28 0.00009 0.00008 -0.00028
Br29 0.00273 0.00257 0.00110
Br30 0.00349 -0.00196 0.01710
Br31 -0.00023 -0.00011 0.00001
Br32 -0.00054 0.00003 0.00030
Ag1 -0.00050 -0.00008 0.00005
Ag2 -0.00021 -0.00009 -0.00058
Ag3 -0.00029 0.00009 0.00047
Ag4 -0.04060 0.01518 -0.02023

Ag4 moved by -0.01500 -0.00003 -0.00003; energy -152895.006874
O1 0.00020 -0.00062 0.00024
O2 -0.00071 -0.00095 0.00186
O3 -0.00008 -0.00068 0.00039
O4 -0.00090 -0.00235 -0.00144
Al1 0.00397 0.00213 0.00098
Al2 -0.00885 0.00503 -0.00420
Al3 0.00094 0.00030 0.00021
Al4 -0.00314 0.00809 0.00587
Cr1 -0.00305 0.00083 -0.00185
Cr2 0.00079 -0.00073 0.00004
Cr3 0.00065 0.00078 0.00121
Cr4 0.00001 0.00037 -0.00082
Ga1 0.00151 0.00058 -0.00066
Ga2 -0.00077 0.00074 -0.00056
Ga3 0.00041 -0.00010 0.00060
Ga4 0.00096 -0.00014 0.00026
Br1 -0.00019 -0.00001 0.00040
Br2 -0.00666 -0.00561 0.01333
Br3 -0.00078 0.00018 0.00016
Br4 -0.00040 -0.00023 0.00019
Br5 -0.00016 -0.00027 -0.00013
Br6 0.00021 -0.00027 0.00010
Br7 0.00021 -0.00002 0.00039
Br8 0.00031 -0.00031 0.00011
Br9 -0.00096 0.00008 0.00009
Br10 -0.00014 -0.00021 -0.00039
Br11 -0.00011 0.00015 0.00016
Br12 0.00036 0.00045 -0.00006
Br13 0.00189 -0.00169 -0.00046
Br14 0.00034 -0.00008 -0.00007
Br15 0.00002 -0.00006 -0.00026
Br16 -0.00009 -0.00019 0.00012
Br17 -0.00018 0.00044 -0.00004
Br18 0.00004 0.00001 -0.00003
Br19 0.00170 -0.00067 0.00015
Br20 0.00035 -0.00023 0.00010
Br21 0.00009 -0.00047 0.00048
Br22 0.00123 0.00031 0.00114
Br23 -0.00017 0.00039 -0.00010
Br24 -0.00091 0.00008 0.00016
Br25 -0.02104 0.00966 -0.01552
Br26 -0.00031 -0.00067 -0.00114
Br27 -0.00052 0.00009 -0.00035
Br28 0.00016 -0.00007 -0.00027
Br29 -0.00254 -0.00204 -0.00111
Br30 -0.00301 0.00188 -0.01792
Br31 -0.00025 -0.00018 0.00002
Br32 -0.00031 -0.00004 -0.00027
Ag1 0.00050 -0.00020 -0.00034
Ag2 0.00004 0.00053 -0.00034
Ag3 -0.00052 0.00029 0.00068
Ag4 0.03985 -0.01431 0.01890

Ag4 moved by 0.00152 0.01492 0.00000; energy -152895.007020
O1 0.00058 -0.00028 0.00014
O2 0.00329 0.00324 0.00102
O3 -0.00011 -0.00063 0.00034
O4 -0.00051 -0.00237 -0.00081
Al1 -0.01105 0.00512 -0.00407
Al2 -0.00030 -0.00504 0.00212
Al3 0.00071 0.00033 0.00017
Al4 -0.00272 0.00555 0.00272
Cr1 -0.00129 -0.00198 -0.00161
Cr2 0.00086 -0.00073 0.00106
Cr3 -0.00020 0.00211 0.00052
Cr4 0.00032 0.00010 -0.00115
Ga1 0.00063 0.00224 -0.00028
Ga2 -0.00064 0.00086 -0.00040
Ga3 0.00039 -0.00018 -0.00089
Ga4 -0.00033 -0.00067 0.00060
Br1 -0.00025 -0.00006 0.00035
Br2 0.00272 0.00258 -0.00388
Br3 -0.00029 -0.00059 -0.00005
Br4 0.00023 -0.00064 -0.00096
Br5 0.00006 0.00021 -0.00016
Br6 -0.00028 -0.00106 0.00021
Br7 0.00002 0.00018 0.00044
Br8 0.00034 -0.00041 0.00002
Br9 0.00139 -0.00181 0.00004
Br10 0.00139 0.00015 0.00134
Br11 -0.00018 0.00019 0.00025
Br12 0.00056 0.00021 0.00037
Br13 0.00099 -0.00144 -0.00023
Br14 0.00067 -0.00035 -0.00003
Br15 0.00001 -0.00009 -0.00008
Br16 0.00001 -0.00025 0.00011
Br17 -0.00017 0.00045 -0.00026
Br18 0.00032 -0.00055 0.00005
Br19 -0.00111 0.00129 0.00023
Br20 -0.00012 0.00019 0.00032
Br21 0.00008 -0.00044 0.00030
Br22 0.00038 0.00099 -0.00038
Br23 0.00003 0.00028 -0.00005
Br24 -0.00001 0.00023 -0.00027
Br25 -0.01018 0.00377 -0.00645
Br26 -0.00029 -0.00060 -0.00071
Br27 -0.00049 0.00016 -0.00039
Br28 0.00014 0.00003 -0.00027
Br29 0.00949 0.01029 0.00482
Br30 -0.00393 0.00016 -0.00917
Br31 -0.00014 -0.00024 0.00008
Br32 -0.00041 0.00008 0.00011
Ag1 0.00001 0.00006 -0.00044
Ag2 -0.00043 0.00117 -0.00067
Ag3 -0.00049 -0.00007 0.00077
Ag4 0.01031 -0.02174 0.01513

Ag4 moved by -0.00152 -0.01492 0.00000; energy -152895.007027
O1 0.00039 -0.00076 0.00092
O2 -0.00196 -0.00243 -0.00040
O3 -0.00008 -0.00012 -0.00046
O4 0.00051 0.00204 0.00028
Al1 0.00973 -0.00598 0.00289
Al2 0.00004 0.00430 -0.00377
Al3 0.00089 0.00000 0.00034
Al4 0.00127 -0.00437 -0.00292
Cr1 0.00043 0.00103 0.00300
Cr2 0.00034 -0.00046 -0.00119
Cr3 -0.00042 -0.00120 0.00008
Cr4 0.00039 0.00018 0.00008
Ga1 0.00073 -0.00221 -0.00010
Ga2 0.00026 -0.00026 0.00054
Ga3 0.00046 -0.00007 -0.00004
Ga4 -0.00008 0.00045 -0.00049
Br1 -0.00029 0.00005 -0.00003
Br2 -0.00238 -0.00206 0.00413
Br3 -0.00061 0.00088 0.00006
Br4 -0.00028 0.00000 0.00113
Br5 0.00000 -0.00045 0.00048
Br6 0.00086 0.00059 0.00007
Br7 -0.00006 -0.00001 -0.00013
Br8 0.00008 -0.00011 0.00000
Br9 -0.00210 0.00179 0.00043
Br10 -0.00094 0.00015 -0.00158
Br11 -0.00018 0.00024 -0.00009
Br12 0.00053 0.00029 0.00018
Br13 -0.00036 0.00103 0.00018
Br14 0.00018 0.00036 0.00010
Br15 0.00013 -0.00006 -0.00010
Br16 -0.00004 -0.00007 0.00007
Br17 -0.00027 0.00023 -0.00008
Br18 -0.00010 0.00064 -0.00026
Br19 0.00034 -0.00077 0.00033
Br20 0.00000 -0.00026 -0.00040
Br21 -0.00033 0.00011 -0.00016
Br22 -0.00009 -0.00071 0.00047
Br23 0.00007 0.00043 0.00030
Br24 -0.00008 -0.00023 0.00050
Br25 0.00978 -0.00371 0.00667
Br26 -0.00001 0.00076 0.00081
Br27 -0.00045 -0.00004 -0.00024
Br28 0.00011 -0.00002 -0.00028
Br29 -0.00887 -0.00874 -0.00455
Br30 0.00416 -0.00046 0.00864
Br31 -0.00034 -0.00005 -0.00006
Br32 -0.00043 -0.00008 -0.00008
Ag1 -0.00001 -0.00033 0.00015
Ag2 0.00026 -0.00073 -0.00025
Ag3 -0.00032 0.00045 0.00038
Ag4 -0.01086 0.02075 -0.01557

Ag4 moved by 0.00050 0.00502 0.01413; energy -152895.006852
O1 0.00046 -0.00070 -0.00086
O2 0.00141 0.00074 0.00451
O3 -0.00012 -0.00014 -0.00096
O4 0.00007 -0.00042 0.00046
Al1 -0.00579 0.00104 -0.00488
Al2 -0.00400 0.00254 -0.00660
Al3 0.00083 0.00051 0.00162
Al4 -0.00153 0.00042 -0.00188
Cr1 0.00558 -0.00505 -0.00269
Cr2 0.00080 -0.00003 0.00125
Cr3 -0.00060 0.00141 -0.00002
Cr4 0.00085 -0.00102 -0.00032
Ga1 0.00082 0.00050 -0.00088
Ga2 -0.00032 0.00004 0.00096
Ga3 0.00055 -0.00018 0.00072
Ga4 -0.00063 0.00090 0.00287
Br1 -0.00013 0.00021 -0.00018
Br2 -0.00812 -0.00378 0.01018
Br3 -0.00056 0.00013 0.00018
Br4 0.00037 -0.00057 -0.00063
Br5 0.00017 -0.00026 -0.00059
Br6 0.00006 -0.00063 0.00048
Br7 -0.00090 0.00072 0.00019
Br8 0.00032 -0.00028 -0.00020
Br9 0.00043 -0.00066 0.00046
Br10 0.00071 0.00067 0.00118
Br11 -0.00054 0.00050 -0.00006
Br12 0.00045 0.00037 -0.00007
Br13 0.00034 -0.00009 0.00023
Br14 0.00065 -0.00014 0.00014
Br15 -0.00004 -0.00014 -0.00051
Br16 -0.00003 -0.00014 -0.00014
Br17 -0.00060 0.00003 -0.00103
Br18 0.00014 -0.00012 0.00004
Br19 0.00003 -0.00021 0.00072
Br20 -0.00086 0.00058 0.00018
Br21 -0.00019 -0.00007 -0.00013
Br22 0.00018 0.00004 0.00181
Br23 0.00011 0.00024 0.00002
Br24 0.00037 -0.00059 -0.00106
Br25 0.01260 -0.00702 0.00544
Br26 -0.00019 -0.00024 0.00053
Br27 -0.00050 -0.00006 -0.00063
Br28 0.00026 -0.00032 -0.00063
Br29 0.00436 0.00356 0.00159
Br30 0.00822 -0.00155 0.03734
Br31 -0.00030 0.00015 -0.00054
Br32 -0.00048 -0.00003 -0.00029
Ag1 0.00019 -0.00038 0.00015
Ag2 -0.00031 0.00033 -0.00078
Ag3 -0.00053 0.00030 0.00115
Ag4 -0.01404 0.00890 -0.04788

Ag4 moved by -0.00050 -0.00502 -0.01413; energy -152895.006842
O1 0.00051 -0.00034 0.00190
O2 -0.00006 0.00003 -0.00387
O3 -0.00007 -0.00061 0.00083
O4 -0.00005 0.00011 -0.00098
Al1 0.00454 -0.00198 0.00372
Al2 0.00373 -0.00322 0.00489
Al3 0.00077 -0.00018 -0.00111
Al4 0.00006 0.00070 0.00161
Cr1 -0.00644 0.00414 0.00410
Cr2 0.00041 -0.00117 -0.00136
Cr3 -0.00002 -0.00050 0.00062
Cr4 -0.00013 0.00131 -0.00073
Ga1 0.00053 -0.00048 0.00050
Ga2 -0.00005 0.00054 -0.00081
Ga3 0.00030 -0.00008 -0.00164
Ga4 0.00018 -0.00109 -0.00273
Br1 -0.00041 -0.00023 0.00049
Br2 0.00805 0.00410 -0.00964
Br3 -0.00033 0.00015 -0.00016
Br4 -0.00042 -0.00009 0.00077
Br5 -0.00010 0.00002 0.00091
Br6 0.00053 0.00017 -0.00021
Br7 0.00086 -0.00056 0.00011
Br8 0.00009 -0.00023 0.00021
Br9 -0.00115 0.00065 0.00001
Br10 -0.00027 -0.00035 -0.00143
Br11 0.00018 -0.00007 0.00022
Br12 0.00064 0.00014 0.00062
Br13 0.00026 -0.00030 -0.00027
Br14 0.00020 0.00016 -0.00006
Br15 0.00018 0.00000 0.00032
Br16 0.00000 -0.00018 0.00031
Br17 0.00016 0.00065 0.00068
Br18 0.00008 0.00022 -0.00025
Br19 -0.00080 0.00073 -0.00016
Br20 0.00071 -0.00064 -0.00026
Br21 -0.00007 -0.00025 0.00027
Br22 0.00011 0.00023 -0.00170
Br23 -0.00001 0.00047 0.00023
Br24 -0.00045 0.00058 0.00129
Br25 -0.01336 0.00717 -0.00548
Br26 -0.00010 0.00040 -0.00042
Br27 -0.00045 0.00018 0.00001
Br28 -0.00001 0.00033 0.00007
Br29 -0.00403 -0.00286 -0.00160
Br30 -0.00896 0.00200 -0.04051
Br31 -0.00018 -0.00044 0.00056
Br32 -0.00036 0.00002 0.00031
Ag1 -0.00019 0.00010 -0.00043
Ag2 0.00014 0.00010 -0.00014
Ag3 -0.00028 0.00009 0.00000
Ag4 0.01552 -0.00963 0.05038
```

The force constants are Φ(iα, jβ) = −ΔF(jβ)/Δu(iα), with the forces at rest taken off. In the first cell the force on O1 changes by -0.21564 eV/Å along its shift, so its spring that way is 0.21564/0.015 = 14.376 eV/Å² from this one sense. The two senses are averaged, and symmetry supplies the other atoms.

An exact Φ is symmetric, and each row sums to zero over the atoms, since moving the whole crystal costs nothing. The raw one is asymmetric by 0.00039 eV/Å² in root mean square and 0.007 at most, and its sums miss zero by up to 0.00058. Both faults were taken out. That repair, weighted by the masses and applied to a mode's eigenvector, measures the mode's noise, which is taken as no less than the root-mean-square asymmetry divided by the mode's mean mass, weighted by the squared displacements. For the lowest mode its size is 1.61e-05 eV/Å²/amu, which is worth 521.47 × √1.61e-05 = 2.1 cm⁻¹. A mode whose frequency is under its own noise can't be told from zero.

Each site's own block of Φ gives the springs that hold it when all other atoms stand still, and the frequencies at which it would rattle alone:

| Site | Atoms | Principal springs (eV/Å²) | Lone frequencies (cm⁻¹) |
| --- | --- | --- | --- |
| O1 | 1 | 3.41 15.70 30.01 | 241 517 714 |
| O2 | 1 | 4.70 14.05 36.01 | 283 489 782 |
| O3 | 1 | 4.09 14.88 33.06 | 264 503 750 |
| O4 | 1 | 4.09 14.68 33.21 | 264 500 751 |
| Al1 | 1 | 11.10 14.71 24.25 | 334 385 494 |
| Al2 | 1 | 10.20 16.49 23.38 | 321 408 485 |
| Al3 | 1 | 10.90 14.52 24.60 | 331 382 498 |
| Al4 | 1 | 10.90 14.47 24.70 | 332 382 499 |
| Cr1 | 1 | 11.09 12.44 17.58 | 241 255 303 |
| Cr2 | 1 | 10.54 12.40 18.62 | 235 255 312 |
| Cr3 | 1 | 10.76 12.46 18.16 | 237 255 308 |
| Cr4 | 1 | 10.79 12.37 18.26 | 238 254 309 |
| Ga1 | 1 | 8.63 15.88 19.60 | 183 249 276 |
| Ga2 | 1 | 8.60 15.90 19.61 | 183 249 277 |
| Ga3 | 1 | 9.22 14.06 20.70 | 190 234 284 |
| Ga4 | 1 | 8.37 15.72 19.90 | 181 248 279 |
| Br1 | 1 | 1.74 4.63 9.75 | 77 125 182 |
| Br2 | 1 | 0.99 2.96 11.23 | 58 100 195 |
| Br3 | 1 | 0.82 1.17 13.63 | 53 63 215 |
| Br4 | 1 | 2.03 6.63 7.00 | 83 150 154 |
| Br5 | 1 | 0.93 2.79 11.15 | 56 97 195 |
| Br6 | 1 | 1.75 4.65 9.79 | 77 126 183 |
| Br7 | 1 | 2.02 6.57 7.24 | 83 150 157 |
| Br8 | 1 | 0.84 1.16 13.71 | 53 63 216 |
| Br9 | 1 | 0.94 3.78 11.72 | 57 113 200 |
| Br10 | 1 | 1.84 4.66 10.57 | 79 126 190 |
| Br11 | 1 | 1.57 5.31 7.39 | 73 134 159 |
| Br12 | 1 | 0.84 3.72 11.52 | 53 112 198 |
| Br13 | 1 | 0.81 2.45 11.82 | 52 91 201 |
| Br14 | 1 | 1.57 5.30 7.38 | 73 134 158 |
| Br15 | 1 | 1.79 4.45 9.96 | 78 123 184 |
| Br16 | 1 | 0.81 2.51 11.77 | 52 92 200 |
| Br17 | 1 | 1.73 4.57 9.67 | 77 125 181 |
| Br18 | 1 | 0.93 2.72 11.28 | 56 96 196 |
| Br19 | 1 | 0.93 1.23 13.67 | 56 65 216 |
| Br20 | 1 | 2.03 6.62 7.11 | 83 150 156 |
| Br21 | 1 | 0.93 2.69 11.28 | 56 96 196 |
| Br22 | 1 | 1.80 4.75 10.22 | 78 127 186 |
| Br23 | 1 | 2.04 6.61 7.16 | 83 150 156 |
| Br24 | 1 | 0.82 1.16 13.61 | 53 63 215 |
| Br25 | 1 | 0.92 3.90 11.67 | 56 115 199 |
| Br26 | 1 | 1.84 4.54 10.49 | 79 124 189 |
| Br27 | 1 | 1.55 5.33 7.39 | 73 135 159 |
| Br28 | 1 | 0.94 3.78 11.76 | 56 113 200 |
| Br29 | 1 | 0.83 2.38 11.97 | 53 90 202 |
| Br30 | 1 | 1.58 5.26 7.41 | 73 134 159 |
| Br31 | 1 | 1.82 4.56 10.47 | 79 125 189 |
| Br32 | 1 | 0.75 2.19 11.84 | 51 86 201 |
| Ag1 | 1 | 1.02 1.69 5.31 | 51 65 116 |
| Ag2 | 1 | 0.97 1.76 5.26 | 49 67 115 |
| Ag3 | 1 | 0.86 1.82 5.32 | 47 68 116 |
| Ag4 | 1 | 0.89 1.87 5.29 | 47 69 116 |

#### The modes

Dividing Φ by the square roots of the two masses gives the dynamical matrix, whose eigenvalues are the squared frequencies. Three are the crystal's rigid translations, which leaves 153 optical modes. The matrix was first split by the point group's representations, so that each mode has a label however close two frequencies lie. By symmetry the optical modes are 153A, allowed in both Raman and infrared spectra.

For the highest mode the eigenvalue is 2.7739 eV/Å²/amu, and 521.47 × √2.7739 = 868.5 cm⁻¹. These are transverse frequencies, without the field of a long polar wave. The number of atoms that take part is the inverse of the sum of the squares of their shares of the kinetic energy.

| Mode | cm⁻¹ | THz | Symmetry | Allowed in | Atoms taking part | Kinetic energy and motion |
| --- | --- | --- | --- | --- | --- | --- |
| 1 | 11.2 | 0.33 | A | Raman and infrared | 29.0 | Br 87% |
| 2 | 16.4 | 0.49 | A | Raman and infrared | 25.4 | Br 61%, Ag 30% |
| 3 | 20.8 | 0.62 | A | Raman and infrared | 17.9 | Br 56%, Ag 40% |
| 4 | 21.2 | 0.64 | A | Raman and infrared | 21.1 | Br 62%, Ag 30% |
| 5 | 23.7 | 0.71 | A | Raman and infrared | 27.5 | Br 69%, Ag 25% |
| 6 | 24.0 | 0.72 | A | Raman and infrared | 17.8 | Br 57%, Ag 36% |
| 7 | 24.7 | 0.74 | A | Raman and infrared | 13.9 | Br 51%, Ag 44% |
| 8 | 24.8 | 0.74 | A | Raman and infrared | 22.8 | Br 70%, Ag 23% |
| 9 | 25.4 | 0.76 | A | Raman and infrared | 34.3 | Br 65%, Ag 18% |
| 10 | 26.1 | 0.78 | A | Raman and infrared | 25.7 | Br 75%, Ag 18% |
| 11 | 27.5 | 0.83 | A | Raman and infrared | 27.8 | Br 73%, Ag 20% |
| 12 | 29.7 | 0.89 | A | Raman and infrared | 25.6 | Br 66%, Ag 25% |
| 13 | 30.6 | 0.92 | A | Raman and infrared | 21.6 | Br 67%, Ag 27% |
| 14 | 30.8 | 0.92 | A | Raman and infrared | 15.0 | Br 53%, Ag 42% |
| 15 | 34.7 | 1.04 | A | Raman and infrared | 31.0 | Br 76%, Ag 17% |
| 16 | 36.9 | 1.11 | A | Raman and infrared | 14.5 | Br 69%, Ag 24% |
| 17 | 37.0 | 1.11 | A | Raman and infrared | 14.9 | Br 73%, Ag 21% |
| 18 | 38.6 | 1.16 | A | Raman and infrared | 18.4 | Br 66%, Ag 29% |
| 19 | 38.7 | 1.16 | A | Raman and infrared | 18.9 | Br 76%, Ag 22% |
| 20 | 41.5 | 1.24 | A | Raman and infrared | 34.0 | Br 73% |
| 21 | 42.4 | 1.27 | A | Raman and infrared | 21.9 | Br 94% |
| 22 | 42.9 | 1.29 | A | Raman and infrared | 17.2 | Br 78%, Ag 19% |
| 23 | 43.1 | 1.29 | A | Raman and infrared | 20.3 | Br 79% |
| 24 | 45.9 | 1.38 | A | Raman and infrared | 19.9 | Br 88% |
| 25 | 46.2 | 1.38 | A | Raman and infrared | 19.5 | Br 90% |
| 26 | 46.7 | 1.40 | A | Raman and infrared | 13.0 | Br 92% |
| 27 | 47.7 | 1.43 | A | Raman and infrared | 9.5 | Br 79%, Ag 15% |
| 28 | 48.1 | 1.44 | A | Raman and infrared | 9.9 | Br 83% |
| 29 | 48.3 | 1.45 | A | Raman and infrared | 19.7 | Br 87% |
| 30 | 49.1 | 1.47 | A | Raman and infrared | 7.9 | Br 88% |
| 31 | 50.0 | 1.50 | A | Raman and infrared | 22.9 | Br 79%, Ag 15% |
| 32 | 51.6 | 1.55 | A | Raman and infrared | 23.3 | Br 69%, Ag 27% |
| 33 | 51.9 | 1.56 | A | Raman and infrared | 17.4 | Br 80%, Ag 16% |
| 34 | 53.4 | 1.60 | A | Raman and infrared | 24.3 | Br 79% |
| 35 | 54.7 | 1.64 | A | Raman and infrared | 24.6 | Br 75%, Ag 22% |
| 36 | 55.6 | 1.67 | A | Raman and infrared | 23.0 | Br 78%, Ag 19% |
| 37 | 56.1 | 1.68 | A | Raman and infrared | 21.5 | Br 79% |
| 38 | 56.9 | 1.71 | A | Raman and infrared | 17.9 | Br 84% |
| 39 | 58.3 | 1.75 | A | Raman and infrared | 13.9 | Br 91% |
| 40 | 62.4 | 1.87 | A | Raman and infrared | 25.4 | Br 81% |
| 41 | 65.1 | 1.95 | A | Raman and infrared | 31.2 | Br 79% |
| 42 | 65.4 | 1.96 | A | Raman and infrared | 24.0 | Br 79% |
| 43 | 67.5 | 2.02 | A | Raman and infrared | 19.6 | Br 77% |
| 44 | 73.6 | 2.21 | A | Raman and infrared | 23.7 | Br 73% |
| 45 | 76.6 | 2.30 | A | Raman and infrared | 21.4 | Br 70%, Ga 16% |
| 46 | 77.7 | 2.33 | A | Raman and infrared | 29.4 | Br 78% |
| 47 | 78.7 | 2.36 | A | Raman and infrared | 19.5 | Br 74%, Ga 18% |
| 48 | 80.3 | 2.41 | A | Raman and infrared | 25.8 | Br 78% |
| 49 | 81.3 | 2.44 | A | Raman and infrared | 23.3 | Br 77% |
| 50 | 83.1 | 2.49 | A | Raman and infrared | 12.4 | Br 76% |
| 51 | 83.8 | 2.51 | A | Raman and infrared | 23.4 | Br 83% |
| 52 | 85.2 | 2.56 | A | Raman and infrared | 20.1 | Br 87% |
| 53 | 85.8 | 2.57 | A | Raman and infrared | 21.0 | Br 81% |
| 54 | 86.5 | 2.59 | A | Raman and infrared | 11.5 | Br 79% |
| 55 | 87.7 | 2.63 | A | Raman and infrared | 24.9 | Br 80% |
| 56 | 89.3 | 2.68 | A | Raman and infrared | 11.3 | Br 77% |
| 57 | 90.5 | 2.71 | A | Raman and infrared | 18.6 | Br 83% |
| 58 | 91.2 | 2.73 | A | Raman and infrared | 12.2 | Br 80% |
| 59 | 91.3 | 2.74 | A | Raman and infrared | 18.6 | Br 80% |
| 60 | 93.5 | 2.80 | A | Raman and infrared | 14.3 | Br 87% |
| 61 | 95.0 | 2.85 | A | Raman and infrared | 11.6 | Br 75% |
| 62 | 95.8 | 2.87 | A | Raman and infrared | 24.8 | Br 82% |
| 63 | 96.5 | 2.89 | A | Raman and infrared | 18.8 | Br 80% |
| 64 | 97.9 | 2.93 | A | Raman and infrared | 23.5 | Br 79% |
| 65 | 98.9 | 2.97 | A | Raman and infrared | 18.9 | Br 87% |
| 66 | 101.0 | 3.03 | A | Raman and infrared | 18.1 | Br 87% |
| 67 | 101.7 | 3.05 | A | Raman and infrared | 20.9 | Br 89% |
| 68 | 104.0 | 3.12 | A | Raman and infrared | 14.9 | Br 86% |
| 69 | 104.3 | 3.13 | A | Raman and infrared | 14.8 | Br 87% |
| 70 | 105.6 | 3.17 | A | Raman and infrared | 20.2 | Br 81% |
| 71 | 107.1 | 3.21 | A | Raman and infrared | 19.9 | Br 83% |
| 72 | 107.7 | 3.23 | A | Raman and infrared | 10.8 | Br 83% |
| 73 | 108.4 | 3.25 | A | Raman and infrared | 7.6 | Br 85% |
| 74 | 108.9 | 3.26 | A | Raman and infrared | 16.2 | Br 89% |
| 75 | 110.3 | 3.31 | A | Raman and infrared | 18.8 | Br 89% |
| 76 | 114.2 | 3.42 | A | Raman and infrared | 7.5 | Br 87% |
| 77 | 114.3 | 3.43 | A | Raman and infrared | 15.2 | Br 83% |
| 78 | 118.9 | 3.56 | A | Raman and infrared | 11.5 | Br 85% |
| 79 | 121.8 | 3.65 | A | Raman and infrared | 13.7 | Br 87% |
| 80 | 124.4 | 3.73 | A | Raman and infrared | 9.5 | Br 86% |
| 81 | 126.4 | 3.79 | A | Raman and infrared | 14.6 | Br 89% |
| 82 | 126.7 | 3.80 | A | Raman and infrared | 9.7 | Br 89% |
| 83 | 128.5 | 3.85 | A | Raman and infrared | 13.8 | Br 92% |
| 84 | 133.3 | 4.00 | A | Raman and infrared | 11.8 | Br 93% |
| 85 | 136.5 | 4.09 | A | Raman and infrared | 14.5 | Br 90% |
| 86 | 137.4 | 4.12 | A | Raman and infrared | 7.3 | Br 87% |
| 87 | 138.1 | 4.14 | A | Raman and infrared | 16.3 | Br 82% |
| 88 | 142.0 | 4.26 | A | Raman and infrared | 11.0 | Br 88% |
| 89 | 144.6 | 4.33 | A | Raman and infrared | 14.5 | Br 80% |
| 90 | 146.5 | 4.39 | A | Raman and infrared | 17.2 | Br 85% |
| 91 | 146.8 | 4.40 | A | Raman and infrared | 14.7 | Br 82% |
| 92 | 152.2 | 4.56 | A | Raman and infrared | 10.0 | Br 89% |
| 93 | 152.6 | 4.58 | A | Raman and infrared | 16.5 | Br 84% |
| 94 | 156.6 | 4.70 | A | Raman and infrared | 8.2 | Br 94% |
| 95 | 157.4 | 4.72 | A | Raman and infrared | 11.7 | Br 83% |
| 96 | 158.4 | 4.75 | A | Raman and infrared | 8.7 | Br 94% |
| 97 | 159.4 | 4.78 | A | Raman and infrared | 13.1 | Br 87% |
| 98 | 167.3 | 5.02 | A | Raman and infrared | 7.1 | Br 63%, Ag 35% |
| 99 | 168.3 | 5.05 | A | Raman and infrared | 8.0 | Br 64%, Ag 34% |
| 100 | 170.1 | 5.10 | A | Raman and infrared | 7.4 | Br 75%, Ag 23% |
| 101 | 170.7 | 5.12 | A | Raman and infrared | 7.2 | Br 78%, Ag 21% |
| 102 | 183.4 | 5.50 | A | Raman and infrared | 10.2 | Br 73%, Ga 22% |
| 103 | 188.9 | 5.66 | A | Raman and infrared | 13.4 | Br 79% |
| 104 | 189.2 | 5.67 | A | Raman and infrared | 15.6 | Br 76% |
| 105 | 190.2 | 5.70 | A | Raman and infrared | 5.8 | Br 53%, Ga 25%, Cr 21% |
| 106 | 194.8 | 5.84 | A | Raman and infrared | 6.9 | Br 94% |
| 107 | 200.0 | 6.00 | A | Raman and infrared | 5.9 | Br 56%, Ga 23%, Cr 19% |
| 108 | 201.1 | 6.03 | A | Raman and infrared | 6.2 | Br 56%, Ga 22%, Cr 18% |
| 109 | 221.2 | 6.63 | A | Raman and infrared | 7.4 | Ga 39%, Br 39%, Cr 16% |
| 110 | 233.4 | 7.00 | A | Raman and infrared | 2.2 | Cr 67%, Al 17% |
| 111 | 235.6 | 7.06 | A | Raman and infrared | 8.3 | Br 42%, Cr 25%, O 23% |
| 112 | 238.5 | 7.15 | A | Raman and infrared | 5.3 | O 39%, Br 29%, Cr 24% |
| 113 | 240.8 | 7.22 | A | Raman and infrared | 8.6 | Br 42%, Cr 38% |
| 114 | 242.1 | 7.26 | A | Raman and infrared | 14.3 | Br 42%, Cr 35% |
| 115 | 249.6 | 7.48 | A | Raman and infrared | 9.0 | Cr 37%, O 30%, Br 28% |
| 116 | 250.3 | 7.50 | A | Raman and infrared | 10.6 | Cr 34%, O 30%, Br 28% |
| 117 | 253.0 | 7.58 | A | Raman and infrared | 6.9 | Cr 48%, Br 30%, O 15% |
| 118 | 254.0 | 7.61 | A | Raman and infrared | 11.0 | Br 31%, Cr 28%, O 25% |
| 119 | 256.2 | 7.68 | A | Raman and infrared | 6.9 | Cr 46%, Br 31% |
| 120 | 259.8 | 7.79 | A | Raman and infrared | 4.4 | Cr 45%, O 28%, Br 21% |
| 121 | 265.2 | 7.95 | A | Raman and infrared | 6.7 | Cr 40%, O 30%, Br 24% |
| 122 | 272.7 | 8.18 | A | Raman and infrared | 13.8 | Br 33%, Al 20%, Ga 19% |
| 123 | 274.1 | 8.22 | A | Raman and infrared | 12.7 | Br 33%, Al 22%, Ga 19% |
| 124 | 278.8 | 8.36 | A | Raman and infrared | 14.4 | Ga 33%, Br 28%, Cr 23% |
| 125 | 284.2 | 8.52 | A | Raman and infrared | 6.5 | Cr 34%, Ga 33%, Br 28% |
| 126 | 291.0 | 8.72 | A | Raman and infrared | 6.3 | Cr 45%, Br 21%, Ga 18% |
| 127 | 295.3 | 8.85 | A | Raman and infrared | 6.4 | Ga 33%, Br 26%, Cr 25% |
| 128 | 297.0 | 8.90 | A | Raman and infrared | 5.3 | Cr 47%, O 27%, Br 16% |
| 129 | 299.6 | 8.98 | A | Raman and infrared | 9.2 | Cr 41%, O 26%, Br 18% |
| 130 | 306.3 | 9.18 | A | Raman and infrared | 4.5 | Cr 40%, O 39% |
| 131 | 317.0 | 9.50 | A | Raman and infrared | 4.6 | Ga 57%, Br 34% |
| 132 | 320.8 | 9.62 | A | Raman and infrared | 2.9 | Ga 57%, Br 35% |
| 133 | 322.0 | 9.65 | A | Raman and infrared | 3.3 | Ga 56%, Br 34% |
| 134 | 341.1 | 10.23 | A | Raman and infrared | 4.3 | Ga 54%, Cr 30% |
| 135 | 356.6 | 10.69 | A | Raman and infrared | 3.6 | Al 65%, Br 15% |
| 136 | 357.2 | 10.71 | A | Raman and infrared | 4.9 | Al 67%, Br 16% |
| 137 | 364.0 | 10.91 | A | Raman and infrared | 5.2 | Al 76% |
| 138 | 394.1 | 11.81 | A | Raman and infrared | 3.3 | Al 75% |
| 139 | 415.6 | 12.46 | A | Raman and infrared | 2.8 | Al 81%, Br 16% |
| 140 | 419.9 | 12.59 | A | Raman and infrared | 1.7 | Al 81%, Br 16% |
| 141 | 426.6 | 12.79 | A | Raman and infrared | 3.0 | Al 81%, Br 16% |
| 142 | 436.2 | 13.08 | A | Raman and infrared | 5.6 | Al 57%, Cr 16% |
| 143 | 437.8 | 13.13 | A | Raman and infrared | 5.5 | Al 56%, Cr 16% |
| 144 | 452.4 | 13.56 | A | Raman and infrared | 2.0 | Al 79% |
| 145 | 471.3 | 14.13 | A | Raman and infrared | 3.8 | O 39%, Al 39%, Cr 19% |
| 146 | 537.8 | 16.12 | A | Raman and infrared | 2.5 | O 81% |
| 147 | 543.0 | 16.28 | A | Raman and infrared | 2.4 | O 80% |
| 148 | 553.1 | 16.58 | A | Raman and infrared | 2.2 | O 82% |
| 149 | 574.7 | 17.23 | A | Raman and infrared | 3.5 | Al 51%, O 47% |
| 150 | 742.6 | 22.26 | A | Raman and infrared | 1.2 | O 92%; stretches Ga–O |
| 151 | 822.0 | 24.64 | A | Raman and infrared | 1.5 | O 80%, Al 18%; stretches Al–O and Ga–O |
| 152 | 823.9 | 24.70 | A | Raman and infrared | 1.5 | O 80%, Al 18%; stretches Al–O and Ga–O |
| 153 | 868.5 | 26.04 | A | Raman and infrared | 1.5 | O 79%, Al 20%; stretches Al–O |

The eigenvectors of the lowest and highest modes follow, weighted by mass and of unit length, with one partner of any degenerate set:

| Atom | 11 cm⁻¹ (A) | 16 cm⁻¹ (A) | 21 cm⁻¹ (A) | 824 cm⁻¹ (A) | 869 cm⁻¹ (A) |
| --- | --- | --- | --- | --- | --- |
| O1 | 0.014 -0.006 -0.002 | 0.044 -0.016 0.013 | 0.016 0.017 -0.003 | 0.006 0.008 -0.004 | 0.001 0.002 -0.004 |
| O2 | 0.013 -0.006 -0.002 | -0.039 0.011 -0.016 | -0.005 -0.013 -0.004 | 0.027 0.029 -0.012 | -0.563 -0.648 0.235 |
| O3 | -0.012 0.006 0.001 | -0.041 0.014 -0.015 | 0.004 0.014 0.005 | -0.015 -0.018 0.007 | -0.010 -0.011 0.003 |
| O4 | -0.011 0.004 0.001 | 0.040 -0.013 0.016 | -0.015 -0.018 0.002 | 0.577 0.665 -0.147 | 0.025 0.030 -0.005 |
| Al1 | -0.013 0.018 0.023 | -0.022 -0.011 -0.029 | 0.019 -0.040 -0.021 | -0.011 -0.007 -0.001 | 0.227 0.245 0.016 |
| Al2 | 0.045 -0.044 -0.018 | -0.040 0.016 -0.010 | -0.034 0.019 0.009 | -0.008 -0.006 0.010 | 0.164 0.191 -0.171 |
| Al3 | 0.014 -0.019 -0.025 | -0.023 -0.009 -0.027 | -0.019 0.038 0.021 | 0.006 0.009 -0.003 | 0.004 0.008 0.001 |
| Al4 | 0.015 -0.021 -0.023 | 0.019 0.012 0.030 | 0.007 -0.047 -0.001 | -0.287 -0.316 -0.037 | -0.012 -0.018 -0.002 |
| Cr1 | 0.024 0.029 -0.013 | -0.111 0.032 -0.023 | -0.017 -0.038 0.000 | 0.000 0.003 -0.001 | 0.020 0.026 -0.011 |
| Cr2 | 0.029 0.030 -0.012 | 0.111 -0.036 0.020 | 0.021 0.034 -0.006 | 0.001 -0.002 0.002 | 0.001 -0.001 0.001 |
| Cr3 | -0.023 -0.031 0.012 | 0.112 -0.032 0.022 | -0.017 -0.035 0.003 | -0.022 -0.029 0.009 | -0.001 -0.004 0.001 |
| Cr4 | -0.026 -0.029 0.012 | -0.111 0.033 -0.021 | 0.014 0.037 0.002 | 0.000 0.002 -0.001 | 0.000 0.001 -0.001 |
| Ga1 | -0.069 0.065 0.029 | 0.061 -0.026 0.014 | -0.088 0.012 0.007 | -0.063 -0.077 0.066 | -0.003 -0.005 0.002 |
| Ga2 | -0.068 0.069 0.029 | -0.063 0.027 -0.013 | 0.055 -0.032 -0.012 | 0.002 0.001 -0.003 | 0.002 0.001 -0.001 |
| Ga3 | -0.022 0.032 0.042 | 0.037 0.016 0.039 | -0.013 0.076 0.002 | -0.001 -0.003 0.000 | 0.001 -0.001 0.002 |
| Ga4 | 0.071 -0.068 -0.031 | 0.060 -0.022 0.013 | 0.086 -0.013 -0.012 | -0.002 -0.001 0.002 | -0.001 0.001 0.002 |
| Br1 | -0.159 0.080 0.059 | -0.125 0.047 -0.004 | 0.108 -0.029 -0.036 | 0.000 0.000 0.001 | 0.000 0.000 0.000 |
| Br2 | 0.121 -0.053 -0.057 | -0.054 0.016 -0.047 | -0.128 -0.013 0.052 | 0.001 -0.001 0.000 | 0.000 0.001 0.000 |
| Br3 | -0.043 0.125 0.027 | 0.030 -0.020 -0.035 | -0.032 0.117 0.008 | -0.006 -0.001 0.006 | 0.000 0.001 0.001 |
| Br4 | 0.067 0.119 -0.034 | 0.146 -0.030 0.021 | 0.027 0.025 -0.007 | -0.001 0.001 -0.002 | 0.000 0.000 0.000 |
| Br5 | 0.116 -0.049 -0.053 | 0.043 -0.015 0.051 | 0.179 0.055 -0.053 | 0.000 0.000 0.000 | 0.000 0.000 0.000 |
| Br6 | -0.159 0.076 0.058 | 0.129 -0.049 0.003 | -0.111 0.018 0.013 | -0.010 -0.013 -0.013 | 0.000 0.001 0.000 |
| Br7 | 0.062 0.118 -0.036 | -0.151 0.025 -0.025 | -0.043 -0.040 0.004 | 0.000 0.000 0.000 | -0.001 -0.002 0.001 |
| Br8 | -0.043 0.121 0.029 | -0.035 0.018 0.032 | -0.013 -0.150 -0.017 | 0.000 0.001 0.000 | 0.000 0.000 0.000 |
| Br9 | -0.055 -0.027 0.118 | 0.097 -0.030 0.038 | 0.044 -0.019 -0.097 | 0.000 0.000 0.000 | 0.002 -0.002 -0.003 |
| Br10 | -0.126 0.155 0.069 | -0.136 0.040 -0.032 | 0.076 -0.121 -0.051 | -0.001 -0.002 0.001 | 0.002 0.005 -0.015 |
| Br11 | -0.121 -0.178 0.106 | -0.159 0.021 -0.096 | 0.077 0.128 -0.036 | 0.001 0.000 0.000 | 0.000 0.000 0.000 |
| Br12 | -0.060 -0.023 0.117 | -0.101 0.022 -0.044 | -0.039 0.024 0.063 | 0.000 0.000 0.000 | 0.000 0.000 0.000 |
| Br13 | -0.002 -0.060 0.018 | 0.029 0.109 0.161 | -0.043 -0.172 0.045 | 0.006 -0.002 0.002 | 0.000 0.001 0.000 |
| Br14 | -0.117 -0.184 0.108 | 0.163 -0.015 0.100 | -0.067 -0.112 0.046 | 0.001 0.001 0.000 | 0.000 0.001 0.000 |
| Br15 | -0.121 0.154 0.075 | 0.139 -0.049 0.020 | -0.063 0.104 0.014 | 0.000 0.000 0.000 | 0.000 0.000 -0.001 |
| Br16 | -0.001 -0.054 0.011 | -0.034 -0.103 -0.154 | 0.009 0.136 -0.001 | 0.000 0.000 0.000 | 0.000 0.000 0.000 |
| Br17 | 0.162 -0.077 -0.061 | 0.119 -0.045 0.006 | 0.112 -0.018 -0.020 | 0.000 0.000 0.000 | 0.000 0.000 0.000 |
| Br18 | -0.117 0.042 0.052 | 0.053 -0.011 0.050 | -0.184 -0.058 0.050 | 0.003 -0.005 0.005 | 0.000 0.000 0.000 |
| Br19 | 0.047 -0.135 -0.025 | -0.034 0.024 0.025 | 0.008 0.152 0.016 | 0.000 -0.001 0.000 | -0.002 0.004 0.000 |
| Br20 | -0.067 -0.120 0.035 | -0.148 0.025 -0.023 | 0.039 0.038 -0.002 | 0.000 0.000 0.000 | 0.000 -0.001 0.001 |
| Br21 | -0.113 0.048 0.049 | -0.055 0.015 -0.046 | 0.125 0.017 -0.046 | 0.000 0.000 0.000 | 0.000 0.000 0.000 |
| Br22 | 0.158 -0.081 -0.060 | -0.124 0.045 -0.006 | -0.111 0.028 0.040 | -0.001 -0.002 0.000 | 0.007 0.009 0.011 |
| Br23 | -0.058 -0.119 0.033 | 0.155 -0.023 0.023 | -0.020 -0.024 0.002 | 0.001 0.002 -0.002 | 0.000 0.000 0.000 |
| Br24 | 0.047 -0.123 -0.031 | 0.038 0.001 -0.035 | 0.034 -0.112 -0.013 | 0.001 0.000 0.000 | 0.000 -0.001 0.000 |
| Br25 | 0.059 0.024 -0.118 | -0.108 0.028 -0.036 | 0.029 -0.028 -0.063 | -0.003 0.005 0.006 | 0.000 0.001 0.001 |
| Br26 | 0.129 -0.156 -0.070 | 0.131 -0.036 0.033 | 0.071 -0.107 -0.014 | -0.001 -0.005 0.017 | 0.000 0.001 0.001 |
| Br27 | 0.123 0.181 -0.106 | 0.153 -0.032 0.096 | 0.071 0.110 -0.044 | -0.001 0.001 0.000 | -0.001 0.000 0.000 |
| Br28 | 0.059 0.025 -0.120 | 0.098 -0.025 0.040 | -0.036 0.020 0.097 | 0.000 0.000 0.001 | 0.000 -0.001 0.000 |
| Br29 | 0.004 0.054 -0.019 | -0.033 -0.104 -0.161 | -0.010 -0.142 -0.004 | 0.001 -0.002 0.000 | -0.002 0.001 -0.001 |
| Br30 | 0.119 0.179 -0.112 | -0.159 0.018 -0.102 | -0.082 -0.131 0.037 | 0.001 0.000 0.000 | -0.001 -0.002 0.000 |
| Br31 | 0.123 -0.155 -0.072 | -0.136 0.042 -0.029 | -0.080 0.119 0.051 | 0.000 0.000 0.000 | 0.000 0.000 0.000 |
| Br32 | 0.001 0.057 -0.007 | 0.038 0.097 0.142 | 0.042 0.174 -0.037 | 0.000 0.000 0.000 | -0.001 0.000 0.000 |
| Ag1 | -0.059 -0.040 0.116 | -0.157 -0.138 -0.165 | 0.152 0.201 -0.066 | 0.000 0.000 0.000 | 0.000 0.000 0.000 |
| Ag2 | -0.059 -0.045 0.124 | 0.157 0.148 0.177 | -0.225 -0.258 0.098 | -0.002 -0.003 0.001 | 0.002 -0.002 0.000 |
| Ag3 | 0.060 0.039 -0.124 | 0.145 0.136 0.174 | 0.226 0.263 -0.087 | 0.000 0.000 0.000 | 0.000 0.000 0.000 |
| Ag4 | 0.064 0.034 -0.134 | -0.163 -0.147 -0.178 | -0.163 -0.216 0.065 | -0.002 0.002 -0.001 | 0.002 0.003 -0.001 |

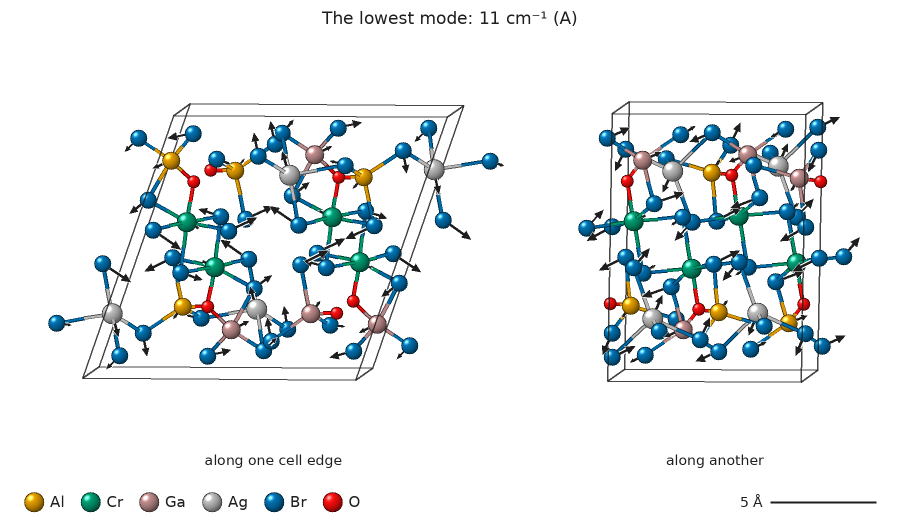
The lowest mode of ordering F1-3 (P1), at 11 cm⁻¹ (A). Its kinetic energy and motion: Br 87%. The arrows give the atoms' displacements, much enlarged and seen along two edges of the cell. Those under 15% of the largest are left out.

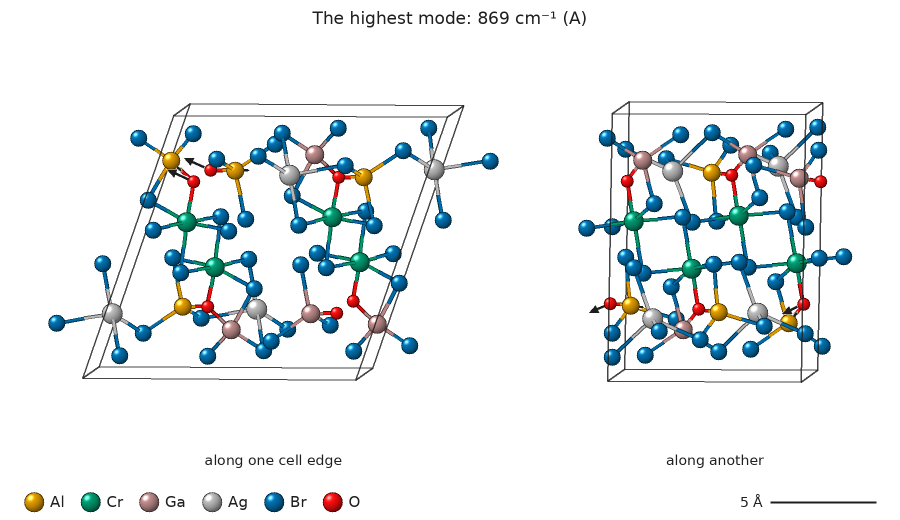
The highest mode of ordering F1-3 (P1), at 869 cm⁻¹ (A). Its kinetic energy and motion: O 79%, Al 20%; stretches Al–O. The arrows give the atoms' displacements, much enlarged and seen along two edges of the cell. Those under 15% of the largest are left out.

#### Convergence and error bars

To test the settings, a mode was frozen in, by 0.03 Å for the atom that moves most, in both senses. The table has its normal coordinate Q in Å √amu, and the returned forces projected on it, in eV/(Å √amu). The frequency is 521.47 times the root of (F₋ − F₊)/2Q.

| Mode | k-mesh | Cutoff (eV) | Q | F₊ | F₋ | cm⁻¹ |
| --- | --- | --- | --- | --- | --- | --- |
| 31 cm⁻¹ (A) | 3×3×3 | 500 | 0.76548 | -0.002661 | 0.002696 | 30.85 |
| 31 cm⁻¹ (A) | 5×4×4 | 500 | 0.76548 | -0.002661 | 0.002697 | 30.85 |
| 31 cm⁻¹ (A) | 3×3×3 | 650 | 0.76548 | -0.002664 | 0.002697 | 30.86 |
| 869 cm⁻¹ (A) | 3×3×3 | 500 | 0.13488 | -0.373966 | 0.378387 | 870.88 |
| 869 cm⁻¹ (A) | 5×4×4 | 500 | 0.13488 | -0.373966 | 0.378387 | 870.88 |
| 869 cm⁻¹ (A) | 3×3×3 | 650 | 0.13488 | -0.374036 | 0.378416 | 870.94 |

So the mode at 31 cm⁻¹ (A) moves by 0.00 for the finer mesh, 0.01 for the higher cutoff, 0.00 for freezing the mode in place of single atoms and 0.06 for the noise in the force constants, which add in quadrature to ±0.1 cm⁻¹.

So the mode at 869 cm⁻¹ (A) moves by 0.00 for the finer mesh, 0.06 for the higher cutoff, 2.37 for freezing the mode in place of single atoms and 0.05 for the noise in the force constants, which add in quadrature to ±2.4 cm⁻¹.

The error bars are numerical, and rounded up. They leave out the functional's own error, which is usually the larger, and all effects of temperature.

#### Against the learned potential

The search for structures calculated the same modes in its learned interatomic potential, which is neither PET-MAD nor PET-OMat, and returned the frequencies in the last column.

| Place | DFT (cm⁻¹) | Potential (cm⁻¹) |
| --- | --- | --- |
| 1 | 11 | 13 |
| 2 | 16 | 16 |
| 3 | 21 | 21 |
| 4 | 21 | 21 |
| 5 | 24 | 23 |
| 6 | 24 | 24 |
| 7 | 25 | 25 |
| 8 | 25 | 25 |
| 9 | 25 | 25 |
| 10 | 26 | 26 |
| 11 | 28 | 26 |
| 12 | 30 | 29 |
| 13 | 31 | 31 |
| 14 | 31 | 31 |
| 15 | 35 | 35 |
| 16 | 37 | 37 |
| 17 | 37 | 37 |
| 18 | 39 | 39 |
| 19 | 39 | 40 |
| 20 | 41 | 41 |
| 21 | 42 | 42 |
| 22 | 43 | 43 |
| 23 | 43 | 44 |
| 24 | 46 | 45 |
| 25 | 46 | 46 |
| 26 | 47 | 46 |
| 27 | 48 | 48 |
| 28 | 48 | 48 |
| 29 | 48 | 49 |
| 30 | 49 | 49 |
| 31 | 50 | 51 |
| 32 | 52 | 52 |
| 33 | 52 | 52 |
| 34 | 53 | 53 |
| 35 | 55 | 55 |
| 36 | 56 | 56 |
| 37 | 56 | 56 |
| 38 | 57 | 57 |
| 39 | 58 | 59 |
| 40 | 62 | 63 |
| 41 | 65 | 65 |
| 42 | 65 | 66 |
| 43 | 68 | 68 |
| 44 | 74 | 75 |
| 45 | 77 | 78 |
| 46 | 78 | 79 |
| 47 | 79 | 81 |
| 48 | 80 | 82 |
| 49 | 81 | 83 |
| 50 | 83 | 84 |
| 51 | 84 | 85 |
| 52 | 85 | 87 |
| 53 | 86 | 87 |
| 54 | 86 | 88 |
| 55 | 88 | 89 |
| 56 | 89 | 91 |
| 57 | 90 | 92 |
| 58 | 91 | 92 |
| 59 | 91 | 93 |
| 60 | 93 | 95 |
| 61 | 95 | 97 |
| 62 | 96 | 98 |
| 63 | 96 | 98 |
| 64 | 98 | 100 |
| 65 | 99 | 101 |
| 66 | 101 | 103 |
| 67 | 102 | 103 |
| 68 | 104 | 105 |
| 69 | 104 | 105 |
| 70 | 106 | 107 |
| 71 | 107 | 109 |
| 72 | 108 | 109 |
| 73 | 108 | 110 |
| 74 | 109 | 111 |
| 75 | 110 | 112 |
| 76 | 114 | 116 |
| 77 | 114 | 116 |
| 78 | 119 | 122 |
| 79 | 122 | 124 |
| 80 | 124 | 126 |
| 81 | 126 | 128 |
| 82 | 127 | 128 |
| 83 | 128 | 131 |
| 84 | 133 | 139 |
| 85 | 136 | 140 |
| 86 | 137 | 142 |
| 87 | 138 | 142 |
| 88 | 142 | 146 |
| 89 | 145 | 147 |
| 90 | 146 | 149 |
| 91 | 147 | 150 |
| 92 | 152 | 155 |
| 93 | 153 | 156 |
| 94 | 157 | 161 |
| 95 | 157 | 163 |
| 96 | 158 | 164 |
| 97 | 159 | 165 |
| 98 | 167 | 169 |
| 99 | 168 | 171 |
| 100 | 170 | 176 |
| 101 | 171 | 178 |
| 102 | 183 | 188 |
| 103 | 189 | 193 |
| 104 | 189 | 193 |
| 105 | 190 | 195 |
| 106 | 195 | 199 |
| 107 | 200 | 204 |
| 108 | 201 | 205 |
| 109 | 221 | 227 |
| 110 | 233 | 238 |
| 111 | 236 | 243 |
| 112 | 239 | 246 |
| 113 | 241 | 247 |
| 114 | 242 | 249 |
| 115 | 250 | 256 |
| 116 | 250 | 257 |
| 117 | 253 | 260 |
| 118 | 254 | 261 |
| 119 | 256 | 264 |
| 120 | 260 | 267 |
| 121 | 265 | 273 |
| 122 | 273 | 279 |
| 123 | 274 | 281 |
| 124 | 279 | 286 |
| 125 | 284 | 293 |
| 126 | 291 | 299 |
| 127 | 295 | 304 |
| 128 | 297 | 305 |
| 129 | 300 | 308 |
| 130 | 306 | 314 |
| 131 | 317 | 325 |
| 132 | 321 | 329 |
| 133 | 322 | 330 |
| 134 | 341 | 349 |
| 135 | 357 | 364 |
| 136 | 357 | 365 |
| 137 | 364 | 371 |
| 138 | 394 | 403 |
| 139 | 416 | 425 |
| 140 | 420 | 430 |
| 141 | 427 | 437 |
| 142 | 436 | 445 |
| 143 | 438 | 446 |
| 144 | 452 | 462 |
| 145 | 471 | 481 |
| 146 | 538 | 544 |
| 147 | 543 | 549 |
| 148 | 553 | 561 |
| 149 | 575 | 580 |
| 150 | 743 | 755 |
| 151 | 822 | 834 |
| 152 | 824 | 836 |
| 153 | 869 | 881 |

Paired in order of frequency, the learned potential's 153 optical modes differ from DFT's by 5 cm⁻¹ in root mean square, and by 12 at most. Above 100 cm⁻¹ the potential is 2.3% higher at the median. Its lowest is 13 cm⁻¹ and its highest 881. Each method is on its own relaxed cell.

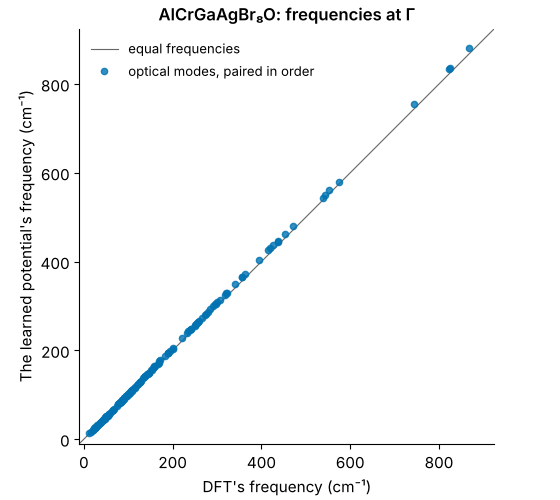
The optical frequencies at Γ of ordering F1-3 (P1), in the learned potential against DFT, paired in order of frequency and not by symmetry. An imaginary frequency is drawn as negative.

### Ordering F1-20 (P1)

#### The relaxed cell

A calculation with spin can converge on a state that isn't the lowest. With a U, here 3.67 eV on Cr, several fillings of a partly filled shell can each be self-consistent too. So a single point in r²SCAN+rVV10+U came before the relaxation, on a coarse k-mesh and with scf.lower_state_search set to standard. At that setting our DFT code can try other magnetic orders of the same cell and keep a lower one. It doesn't always try any, and no setting proves that a state is the lowest.

That run ended at an energy of -152894.9261 eV, with a net moment of 12.00 μB in its cell. The magnetic atoms kept the relative signs that they started with. The relaxed cell has a net moment of 12.00 μB, with parallel moments on 4 Cr. The table has each atom that was given a starting moment or ended either run with at least 0.3 μB. These moments needn't add up to the cell's.

| Atom | Start (μB) | After the single point (μB) | Relaxed (μB) |
|---|---:|---:|---:|
| Cr1 | 2.73 | 2.62 | 2.66 |
| Cr2 | 2.73 | 2.59 | 2.63 |
| Cr3 | 2.73 | 2.62 | 2.66 |
| Cr4 | 2.73 | 2.64 | 2.68 |

Frequencies are curvatures of the energy at its minimum, and a low one moves a lot with a small error in the structure. So the cell and the atoms were relaxed again with the settings that give the forces: r²SCAN+rVV10 with a Hubbard U of 3.67 eV on Cr in our DFT code, with projector-augmented waves up to 500 eV and a mesh of 3×3×3 k-points through Γ. All the runs here are without spin–orbit coupling. Our DFT code's steps follow, between which the energy can also shift slightly as the basis follows the cell. The aim was forces under 0.004 eV/Å and stresses under 0.01 GPa.

| Step | Energy above the lowest (meV/atom) | Largest force component (eV/Å) | Pressure (GPa) |
| --- | --- | --- | --- |
| 1 | 1.096 | 0.2841 | 0.346 |
| 2 | 0.219 | 0.0949 | -0.034 |
| 3 | 0.119 | 0.0767 | -0.044 |
| 4 | 0.046 | 0.0647 | 0.003 |
| 5 | 0.034 | 0.0380 | 0.001 |
| 6 | 0.028 | 0.0058 | -0.001 |
| 7 | 0.028 | 0.0098 | -0.002 |
| 8 | 0.028 | 0.0071 | 0.000 |
| 9 | 0.025 | 0.0060 | 0.002 |
| 10 | 0.025 | 0.0030 | 0.001 |
| 11 | 0.000 | 0.0030 | 0.001 |

The volume went from 29.392 to 29.520 Å³ per atom. The total energy at rest is -2940.2881 eV per atom, which compares only with runs of the same build and settings and the same U. The space group is P1 and the point group 1. The gap on this mesh is 1.44 eV. The primitive cell that it returned, averaged over that symmetry, has these vectors, as rows in Å. They fix the Cartesian axes x, y and z of every tensor below:

```
 9.2882   0.0164   0.0143
 1.3498  13.1746  -0.0021
 0.4689   4.4443  12.5460
```

| Atom | Fractional coordinates in the primitive cell | Moment (μB) |
| --- | --- | --- |
| O1 | 0.06812 0.84738 0.25699 | -0.02 |
| O2 | 0.93089 0.15188 0.74475 | -0.02 |
| O3 | 0.56787 0.34697 0.25402 | -0.02 |
| O4 | 0.43111 0.65089 0.74518 | -0.02 |
| Al1 | 0.34655 0.53763 0.82204 | 0.00 |
| Al2 | 0.65414 0.46024 0.17792 | 0.00 |
| Al3 | 0.84572 0.03933 0.82265 | 0.00 |
| Al4 | 0.45442 0.25102 0.24992 | 0.00 |
| Cr1 | 0.89585 0.17677 0.59213 | 2.66 |
| Cr2 | 0.10336 0.82274 0.40831 | 2.63 |
| Cr3 | 0.39546 0.67752 0.59206 | 2.66 |
| Cr4 | 0.60476 0.32288 0.40799 | 2.68 |
| Ga1 | 0.94926 0.74819 0.24776 | 0.00 |
| Ga2 | 0.05139 0.25195 0.75102 | 0.00 |
| Ga3 | 0.15649 0.96697 0.17446 | 0.00 |
| Ga4 | 0.55070 0.75109 0.75231 | 0.00 |
| Br1 | 0.72838 0.49751 0.33136 | -0.05 |
| Br2 | 0.01139 0.89994 0.91467 | 0.00 |
| Br3 | 0.15678 0.57397 0.91872 | 0.00 |
| Br4 | 0.15237 0.78146 0.60384 | -0.08 |
| Br5 | 0.98399 0.10523 0.08655 | 0.00 |
| Br6 | 0.27410 0.50098 0.66764 | -0.04 |
| Br7 | 0.84648 0.21630 0.39739 | -0.08 |
| Br8 | 0.84344 0.42215 0.08205 | 0.00 |
| Br9 | 0.95935 0.35774 0.85054 | 0.00 |
| Br10 | 0.02435 0.34767 0.56292 | -0.05 |
| Br11 | 0.37179 0.42582 0.42834 | -0.07 |
| Br12 | 0.04013 0.64307 0.14699 | 0.00 |
| Br13 | 0.78217 0.67605 0.80397 | 0.00 |
| Br14 | 0.63040 0.57756 0.56987 | -0.06 |
| Br15 | 0.97771 0.65044 0.43569 | -0.05 |
| Br16 | 0.22370 0.32189 0.19707 | 0.00 |
| Br17 | 0.22453 0.99942 0.33462 | -0.05 |
| Br18 | 0.51238 0.39757 0.91244 | 0.00 |
| Br19 | 0.65611 0.07738 0.91847 | 0.00 |
| Br20 | 0.65361 0.28317 0.60227 | -0.08 |
| Br21 | 0.48858 0.60024 0.08763 | 0.00 |
| Br22 | 0.77272 0.00127 0.66920 | -0.04 |
| Br23 | 0.34702 0.71890 0.39712 | -0.08 |
| Br24 | 0.34799 0.92508 0.08029 | 0.00 |
| Br25 | 0.45856 0.85598 0.85294 | 0.00 |
| Br26 | 0.52151 0.84915 0.56491 | -0.05 |
| Br27 | 0.86829 0.92237 0.43038 | -0.06 |
| Br28 | 0.53966 0.14370 0.15204 | 0.00 |
| Br29 | 0.28242 0.17622 0.80347 | 0.00 |
| Br30 | 0.12967 0.07486 0.57168 | -0.06 |
| Br31 | 0.47517 0.15307 0.43535 | -0.05 |
| Br32 | 0.71728 0.82286 0.19609 | 0.00 |
| Ag1 | 0.27459 0.51644 0.23414 | -0.01 |
| Ag2 | 0.72200 0.48225 0.76435 | -0.01 |
| Ag3 | 0.77639 0.01572 0.23565 | -0.01 |
| Ag4 | 0.22231 0.98143 0.76624 | -0.01 |

The spins are collinear and parallel, with 12.0 μB in the cell: parallel moments on 4 Cr; the magnetic calculations found this polymorph's lowest order in another arrangement of its atoms, so it isn't used here.

The U is the same as in the magnetic calculations, where it is calculated by linear response. A U belongs to its program's projectors, so this one is our DFT code's alone.

#### Displaced cells and force constants

Each atom that symmetry doesn't relate to an earlier one was moved by 0.015 Å, in as many directions as its site's symmetry needs, and in both senses unless symmetry turns one into the other. That takes 312 cells, where there would be 312 without symmetry. Our DFT code returned these energies in eV (at zero smearing) and forces along x, y and z in eV/Å, with the shifts in Å:

```
at rest; energy -152894.983576
O1 -0.00098 0.00034 0.00074
O2 0.00123 0.00120 -0.00185
O3 0.00022 0.00034 -0.00154
O4 -0.00026 -0.00087 -0.00083
Al1 -0.00025 -0.00047 0.00041
Al2 0.00081 0.00151 0.00042
Al3 -0.00087 -0.00191 0.00142
Al4 -0.00084 -0.00197 0.00116
Cr1 0.00022 0.00071 0.00036
Cr2 0.00009 -0.00123 0.00100
Cr3 -0.00073 0.00164 -0.00052
Cr4 -0.00007 -0.00137 0.00042
Ga1 0.00082 -0.00295 -0.00098
Ga2 -0.00030 0.00261 0.00065
Ga3 0.00132 0.00152 -0.00075
Ga4 0.00016 0.00297 0.00047
Br1 -0.00101 0.00063 -0.00029
Br2 -0.00014 0.00025 -0.00009
Br3 -0.00009 0.00006 -0.00024
Br4 -0.00002 0.00189 0.00174
Br5 0.00000 -0.00049 0.00100
Br6 0.00053 -0.00089 -0.00006
Br7 -0.00026 -0.00250 -0.00154
Br8 0.00023 -0.00024 -0.00002
Br9 0.00032 -0.00154 -0.00125
Br10 -0.00170 0.00016 0.00082
Br11 0.00113 0.00130 -0.00010
Br12 -0.00010 0.00189 0.00115
Br13 0.00075 -0.00017 0.00026
Br14 -0.00090 -0.00039 0.00041
Br15 0.00210 -0.00016 -0.00080
Br16 -0.00097 -0.00037 -0.00059
Br17 -0.00028 0.00109 -0.00045
Br18 0.00064 -0.00033 0.00032
Br19 -0.00070 0.00010 -0.00012
Br20 0.00024 0.00173 0.00152
Br21 -0.00026 -0.00006 0.00024
Br22 -0.00015 -0.00147 -0.00045
Br23 0.00016 -0.00173 -0.00209
Br24 0.00043 -0.00030 0.00030
Br25 0.00014 -0.00115 -0.00103
Br26 -0.00128 0.00066 0.00057
Br27 0.00058 0.00088 0.00053
Br28 -0.00138 0.00089 -0.00018
Br29 0.00114 -0.00045 0.00046
Br30 -0.00062 -0.00095 0.00017
Br31 0.00153 -0.00060 -0.00003
Br32 -0.00153 0.00067 -0.00045
Ag1 0.00085 0.00027 0.00018
Ag2 -0.00062 -0.00005 -0.00001
Ag3 0.00124 -0.00059 -0.00028
Ag4 -0.00058 -0.00013 -0.00020

O1 moved by 0.01500 0.00003 0.00002; energy -152894.981946
O1 -0.21548 -0.18824 0.03058
O2 0.00115 0.00128 -0.00207
O3 0.00056 0.00094 -0.00179
O4 -0.00022 -0.00114 0.00044
Al1 0.00029 -0.00010 -0.00029
Al2 0.00041 0.00069 0.00031
Al3 -0.00097 -0.00143 0.00151
Al4 -0.00130 -0.00284 0.00188
Cr1 0.00063 0.00023 0.00069
Cr2 0.03334 0.01186 0.01488
Cr3 -0.00124 0.00166 -0.00363
Cr4 -0.00067 -0.00268 0.00109
Ga1 0.09382 0.08557 0.01044
Ga2 0.00028 0.00225 0.00127
Ga3 0.05835 0.06121 -0.04931
Ga4 -0.00055 0.00347 0.00021
Br1 -0.00062 0.00116 -0.00047
Br2 -0.00029 0.00015 0.00016
Br3 -0.00046 0.00021 0.00022
Br4 -0.00153 0.00146 0.00497
Br5 -0.00320 -0.00111 0.00143
Br6 0.00037 -0.00122 0.00015
Br7 -0.00029 -0.00238 -0.00171
Br8 0.00036 0.00006 0.00008
Br9 0.00025 -0.00145 -0.00132
Br10 -0.00161 0.00039 0.00050
Br11 0.00104 0.00144 -0.00014
Br12 -0.00081 0.00647 0.00214
Br13 0.00111 -0.00033 0.00036
Br14 -0.00023 -0.00089 0.00072
Br15 0.00175 0.00614 -0.01549
Br16 -0.00097 0.00023 -0.00076
Br17 0.00775 0.01512 0.00996
Br18 0.00058 -0.00035 0.00042
Br19 -0.00040 -0.00022 -0.00022
Br20 0.00008 0.00182 0.00140
Br21 -0.00028 0.00022 0.00036
Br22 -0.00021 -0.00150 -0.00060
Br23 0.00394 -0.00226 0.00675
Br24 0.00978 0.00167 -0.00976
Br25 0.00027 -0.00137 -0.00095
Br26 -0.00142 0.00071 0.00075
Br27 0.00041 -0.00276 -0.00739
Br28 -0.00127 0.00075 -0.00032
Br29 0.00075 -0.00027 0.00037
Br30 -0.00112 -0.00061 0.00045
Br31 0.00192 0.00014 -0.00023
Br32 0.01268 0.00420 0.00229
Ag1 0.00173 -0.00042 0.00041
Ag2 -0.00063 -0.00005 -0.00003
Ag3 0.00248 0.00222 -0.00045
Ag4 -0.00030 -0.00007 -0.00029

O1 moved by -0.01500 -0.00003 -0.00002; energy -152894.981957
O1 0.21732 0.19310 -0.02584
O2 0.00130 0.00113 -0.00163
O3 -0.00011 -0.00026 -0.00129
O4 -0.00031 -0.00060 -0.00211
Al1 -0.00077 -0.00084 0.00110
Al2 0.00120 0.00235 0.00053
Al3 -0.00077 -0.00239 0.00134
Al4 -0.00039 -0.00111 0.00045
Cr1 -0.00019 0.00120 0.00005
Cr2 -0.03344 -0.01434 -0.01319
Cr3 -0.00019 0.00159 0.00257
Cr4 0.00054 -0.00005 -0.00026
Ga1 -0.09655 -0.09876 -0.01307
Ga2 -0.00087 0.00296 0.00003
Ga3 -0.05485 -0.05499 0.04517
Ga4 0.00086 0.00248 0.00074
Br1 -0.00139 0.00010 -0.00011
Br2 0.00002 0.00034 -0.00034
Br3 0.00028 -0.00008 -0.00070
Br4 0.00146 0.00232 -0.00151
Br5 0.00323 0.00007 0.00063
Br6 0.00069 -0.00055 -0.00027
Br7 -0.00023 -0.00261 -0.00137
Br8 0.00012 -0.00055 -0.00013
Br9 0.00038 -0.00163 -0.00117
Br10 -0.00180 -0.00007 0.00114
Br11 0.00122 0.00116 -0.00006
Br12 0.00065 -0.00272 0.00016
Br13 0.00040 0.00000 0.00015
Br14 -0.00157 0.00012 0.00011
Br15 0.00252 -0.00659 0.01409
Br16 -0.00098 -0.00097 -0.00043
Br17 -0.00823 -0.01262 -0.01067
Br18 0.00070 -0.00031 0.00023
Br19 -0.00099 0.00042 -0.00002
Br20 0.00041 0.00163 0.00164
Br21 -0.00024 -0.00034 0.00012
Br22 -0.00009 -0.00143 -0.00030
Br23 -0.00350 -0.00125 -0.01074
Br24 -0.00879 -0.00228 0.01017
Br25 0.00000 -0.00093 -0.00112
Br26 -0.00115 0.00062 0.00039
Br27 0.00075 0.00458 0.00852
Br28 -0.00148 0.00102 -0.00004
Br29 0.00153 -0.00063 0.00056
Br30 -0.00013 -0.00129 -0.00011
Br31 0.00113 -0.00134 0.00017
Br32 -0.01619 -0.00293 -0.00333
Ag1 -0.00004 0.00097 -0.00005
Ag2 -0.00060 -0.00006 0.00002
Ag3 -0.00002 -0.00345 -0.00012
Ag4 -0.00086 -0.00019 -0.00011

O1 moved by 0.00153 0.01492 0.00000; energy -152894.981270
O1 -0.21013 -0.28729 0.05255
O2 0.00133 0.00134 -0.00230
O3 0.00076 0.00188 -0.00188
O4 -0.00053 -0.00161 -0.00073
Al1 0.00082 -0.00066 0.00002
Al2 0.00049 -0.00018 0.00069
Al3 -0.00152 -0.00085 0.00174
Al4 -0.00096 -0.00477 0.00139
Cr1 0.00053 -0.00041 0.00068
Cr2 0.01525 0.03851 0.01621
Cr3 -0.00180 0.00354 0.00044
Cr4 -0.00017 -0.00396 0.00123
Ga1 0.09536 0.11004 0.01111
Ga2 -0.00010 0.00223 0.00236
Ga3 0.06960 0.09515 -0.07140
Ga4 -0.00010 0.00393 -0.00016
Br1 -0.00059 0.00156 -0.00062
Br2 0.00004 -0.00028 0.00007
Br3 -0.00079 0.00048 0.00036
Br4 0.00020 -0.00111 0.00404
Br5 -0.00211 0.00768 -0.00731
Br6 0.00037 -0.00119 0.00004
Br7 -0.00063 -0.00223 -0.00153
Br8 0.00042 0.00065 0.00018
Br9 0.00014 -0.00111 -0.00201
Br10 -0.00149 0.00052 0.00027
Br11 0.00050 0.00191 -0.00018
Br12 0.00327 0.01470 0.00544
Br13 0.00100 -0.00039 0.00037
Br14 -0.00029 -0.00090 0.00018
Br15 0.00646 0.00723 -0.02385
Br16 -0.00131 0.00103 -0.00074
Br17 0.01477 0.01778 0.01437
Br18 0.00034 -0.00008 0.00020
Br19 -0.00064 -0.00032 -0.00036
Br20 -0.00004 0.00194 0.00137
Br21 -0.00072 0.00046 0.00029
Br22 0.00009 -0.00131 -0.00042
Br23 -0.00062 -0.00304 -0.00559
Br24 0.00436 -0.00195 -0.00361
Br25 0.00027 -0.00149 -0.00098
Br26 -0.00158 0.00027 0.00083
Br27 -0.00185 0.00187 0.00622
Br28 -0.00159 0.00150 -0.00002
Br29 0.00096 -0.00031 0.00022
Br30 -0.00116 -0.00057 0.00051
Br31 0.00216 0.00068 -0.00019
Br32 0.00599 -0.00080 0.00100
Ag1 0.00286 -0.00217 0.00065
Ag2 -0.00032 -0.00032 0.00034
Ag3 0.00315 0.00235 -0.00100
Ag4 -0.00046 0.00011 -0.00050

O1 moved by -0.00153 -0.01492 0.00000; energy -152894.981242
O1 0.21260 0.29159 -0.04468
O2 0.00112 0.00106 -0.00140
O3 -0.00031 -0.00120 -0.00120
O4 0.00000 -0.00014 -0.00097
Al1 -0.00132 -0.00029 0.00081
Al2 0.00114 0.00321 0.00014
Al3 -0.00021 -0.00297 0.00111
Al4 -0.00074 0.00083 0.00095
Cr1 -0.00008 0.00183 0.00005
Cr2 -0.01508 -0.04126 -0.01446
Cr3 0.00038 -0.00027 -0.00144
Cr4 0.00003 0.00123 -0.00040
Ga1 -0.10324 -0.12381 -0.01406
Ga2 -0.00049 0.00300 -0.00105
Ga3 -0.06190 -0.08765 0.06420
Ga4 0.00044 0.00202 0.00111
Br1 -0.00143 -0.00030 0.00005
Br2 -0.00032 0.00077 -0.00026
Br3 0.00062 -0.00035 -0.00085
Br4 -0.00027 0.00487 -0.00062
Br5 0.00204 -0.00853 0.00912
Br6 0.00068 -0.00058 -0.00017
Br7 0.00011 -0.00276 -0.00154
Br8 0.00005 -0.00114 -0.00022
Br9 0.00050 -0.00197 -0.00049
Br10 -0.00191 -0.00020 0.00137
Br11 0.00177 0.00068 -0.00001
Br12 -0.00350 -0.01127 -0.00334
Br13 0.00050 0.00005 0.00014
Br14 -0.00153 0.00015 0.00064
Br15 -0.00240 -0.00774 0.02282
Br16 -0.00063 -0.00178 -0.00044
Br17 -0.01484 -0.01508 -0.01484
Br18 0.00094 -0.00058 0.00044
Br19 -0.00076 0.00052 0.00013
Br20 0.00053 0.00151 0.00167
Br21 0.00020 -0.00057 0.00019
Br22 -0.00039 -0.00162 -0.00049
Br23 0.00091 -0.00041 0.00136
Br24 -0.00354 0.00131 0.00424
Br25 -0.00001 -0.00080 -0.00109
Br26 -0.00100 0.00106 0.00031
Br27 0.00297 -0.00014 -0.00511
Br28 -0.00116 0.00026 -0.00034
Br29 0.00133 -0.00059 0.00071
Br30 -0.00008 -0.00133 -0.00016
Br31 0.00090 -0.00188 0.00013
Br32 -0.00912 0.00218 -0.00191
Ag1 -0.00120 0.00273 -0.00030
Ag2 -0.00091 0.00022 -0.00035
Ag3 -0.00067 -0.00352 0.00042
Ag4 -0.00070 -0.00037 0.00010

O1 moved by 0.00053 0.00501 0.01413; energy -152894.981857
O1 -0.04630 -0.05485 -0.22551
O2 0.00109 0.00091 0.00006
O3 0.00021 0.00054 -0.00279
O4 0.00089 -0.00103 0.00203
Al1 0.00015 0.00029 -0.00270
Al2 0.00049 0.00095 0.00220
Al3 -0.00164 -0.00184 -0.00212
Al4 -0.00091 -0.00246 0.00297
Cr1 0.00073 0.00034 -0.00037
Cr2 0.01951 0.02589 0.12484
Cr3 -0.00435 0.00402 -0.00240
Cr4 -0.00028 -0.00232 0.00118
Ga1 0.03465 0.03433 0.02773
Ga2 -0.00054 0.00312 -0.00089
Ga3 -0.01346 -0.01282 0.04459
Ga4 -0.00070 0.00106 -0.00243
Br1 -0.00085 0.00100 -0.00092
Br2 0.00006 -0.00025 0.00125
Br3 -0.00073 0.00023 0.00098
Br4 0.00476 0.00170 0.01280
Br5 0.00134 -0.00898 0.00267
Br6 0.00027 -0.00134 0.00099
Br7 -0.00043 -0.00226 -0.00147
Br8 0.00076 0.00005 -0.00023
Br9 0.00047 -0.00186 -0.00073
Br10 -0.00175 0.00001 0.00156
Br11 0.00092 0.00136 -0.00033
Br12 0.00204 0.01353 0.00173
Br13 0.00089 0.00009 0.00065
Br14 0.00038 -0.00119 0.00100
Br15 -0.00245 -0.00824 0.00244
Br16 -0.00125 0.00038 -0.00098
Br17 0.00744 0.01027 -0.00091
Br18 0.00074 -0.00058 0.00105
Br19 -0.00097 0.00040 0.00084
Br20 0.00009 0.00184 0.00139
Br21 -0.00061 0.00029 -0.00006
Br22 0.00030 -0.00125 0.00070
Br23 0.00460 -0.00409 -0.00046
Br24 -0.00926 -0.00390 0.00470
Br25 -0.00010 -0.00027 -0.00036
Br26 -0.00089 0.00084 0.00174
Br27 -0.00442 0.00559 0.00428
Br28 -0.00101 0.00070 -0.00100
Br29 0.00144 -0.00064 0.00082
Br30 -0.00095 -0.00072 0.00050
Br31 0.00182 -0.00006 -0.00067
Br32 0.00600 0.00139 -0.00259
Ag1 0.00249 -0.00112 0.00120
Ag2 -0.00092 0.00029 -0.00092
Ag3 0.00046 0.00109 0.00351
Ag4 -0.00025 -0.00046 -0.00154

O1 moved by -0.00053 -0.00501 -0.01413; energy -152894.981902
O1 0.04221 0.05329 0.21331
O2 0.00136 0.00149 -0.00374
O3 0.00024 0.00014 -0.00031
O4 -0.00139 -0.00072 -0.00367
Al1 -0.00064 -0.00121 0.00348
Al2 0.00113 0.00207 -0.00134
Al3 -0.00009 -0.00200 0.00493
Al4 -0.00078 -0.00148 -0.00061
Cr1 -0.00029 0.00108 0.00110
Cr2 -0.01701 -0.02643 -0.11146
Cr3 0.00283 -0.00069 0.00136
Cr4 0.00014 -0.00042 -0.00034
Ga1 -0.03384 -0.04077 -0.02852
Ga2 -0.00006 0.00209 0.00218
Ga3 0.01652 0.01673 -0.04542
Ga4 0.00100 0.00486 0.00334
Br1 -0.00116 0.00026 0.00034
Br2 -0.00034 0.00075 -0.00143
Br3 0.00055 -0.00010 -0.00144
Br4 -0.00469 0.00208 -0.00899
Br5 -0.00136 0.00796 -0.00059
Br6 0.00077 -0.00045 -0.00110
Br7 -0.00010 -0.00273 -0.00161
Br8 -0.00028 -0.00053 0.00019
Br9 0.00017 -0.00122 -0.00176
Br10 -0.00165 0.00031 0.00009
Br11 0.00134 0.00124 0.00014
Br12 -0.00220 -0.00983 0.00055
Br13 0.00062 -0.00042 -0.00013
Br14 -0.00215 0.00040 -0.00016
Br15 0.00658 0.00775 -0.00403
Br16 -0.00070 -0.00112 -0.00021
Br17 -0.00785 -0.00789 -0.00004
Br18 0.00054 -0.00009 -0.00039
Br19 -0.00043 -0.00020 -0.00106
Br20 0.00038 0.00161 0.00165
Br21 0.00009 -0.00040 0.00054
Br22 -0.00060 -0.00167 -0.00160
Br23 -0.00418 0.00054 -0.00380
Br24 0.01017 0.00327 -0.00407
Br25 0.00037 -0.00201 -0.00169
Br26 -0.00167 0.00049 -0.00058
Br27 0.00541 -0.00370 -0.00314
Br28 -0.00174 0.00107 0.00063
Br29 0.00086 -0.00027 0.00011
Br30 -0.00029 -0.00118 -0.00015
Br31 0.00123 -0.00114 0.00060
Br32 -0.00901 -0.00001 0.00173
Ag1 -0.00080 0.00166 -0.00084
Ag2 -0.00032 -0.00039 0.00089
Ag3 0.00202 -0.00226 -0.00402
Ag4 -0.00092 0.00019 0.00112

O2 moved by 0.01500 0.00003 0.00002; energy -152894.981813
O1 -0.00106 0.00045 0.00057
O2 -0.23671 -0.20128 0.04573
O3 0.00032 0.00015 -0.00023
O4 0.00011 -0.00027 -0.00109
Al1 -0.00070 -0.00124 0.00034
Al2 0.00130 0.00188 -0.00032
Al3 0.07668 0.07107 -0.05668
Al4 -0.00153 -0.00160 0.00083
Cr1 0.03357 0.01246 0.00980
Cr2 0.00046 -0.00171 0.00127
Cr3 -0.00131 0.00038 0.00013
Cr4 -0.00067 -0.00141 -0.00278
Ga1 0.00141 -0.00334 -0.00051
Ga2 0.09651 0.09363 0.00965
Ga3 0.00130 0.00187 -0.00074
Ga4 -0.00034 0.00208 0.00126
Br1 -0.00116 0.00030 -0.00005
Br2 -0.00405 -0.00116 0.00085
Br3 0.00007 0.00034 -0.00016
Br4 -0.00004 0.00201 0.00158
Br5 -0.00015 -0.00049 0.00121
Br6 0.00091 -0.00034 -0.00024
Br7 -0.00171 -0.00281 0.00161
Br8 -0.00012 -0.00011 0.00043
Br9 -0.00055 0.00309 -0.00029
Br10 -0.00227 0.00599 -0.01345
Br11 0.00182 0.00081 0.00024
Br12 -0.00016 0.00196 0.00115
Br13 0.00080 0.00036 0.00011
Br14 -0.00098 -0.00028 0.00038
Br15 0.00219 0.00008 -0.00108
Br16 -0.00064 -0.00050 -0.00047
Br17 -0.00036 0.00109 -0.00060
Br18 0.00063 -0.00007 0.00045
Br19 0.00873 0.00245 -0.01082
Br20 0.00363 0.00141 0.00999
Br21 -0.00031 -0.00009 0.00035
Br22 0.00768 0.01280 0.00874
Br23 0.00001 -0.00164 -0.00220
Br24 0.00061 -0.00065 0.00030
Br25 0.00022 -0.00126 -0.00119
Br26 -0.00093 0.00138 0.00031
Br27 0.00015 0.00116 0.00075
Br28 -0.00127 0.00068 -0.00013
Br29 0.01587 0.00312 0.00314
Br30 -0.00078 -0.00461 -0.00750
Br31 0.00142 -0.00054 0.00017
Br32 -0.00193 0.00087 -0.00054
Ag1 0.00080 0.00029 0.00012
Ag2 0.00027 -0.00066 0.00023
Ag3 0.00150 -0.00055 -0.00033
Ag4 0.00079 0.00248 -0.00026

O2 moved by -0.01500 -0.00003 -0.00002; energy -152894.981794
O1 -0.00090 0.00023 0.00092
O2 0.23553 0.20036 -0.05328
O3 0.00013 0.00053 -0.00286
O4 -0.00063 -0.00148 -0.00058
Al1 0.00022 0.00030 0.00046
Al2 0.00032 0.00115 0.00116
Al3 -0.07959 -0.07881 0.06289
Al4 -0.00015 -0.00235 0.00150
Cr1 -0.03291 -0.01096 -0.00876
Cr2 -0.00029 -0.00075 0.00074
Cr3 -0.00014 0.00290 -0.00116
Cr4 0.00052 -0.00129 0.00364
Ga1 0.00021 -0.00256 -0.00145
Ga2 -0.09268 -0.08124 -0.00788
Ga3 0.00134 0.00118 -0.00077
Ga4 0.00066 0.00387 -0.00031
Br1 -0.00085 0.00096 -0.00053
Br2 0.00375 0.00171 -0.00109
Br3 -0.00025 -0.00021 -0.00031
Br4 0.00001 0.00177 0.00190
Br5 0.00014 -0.00049 0.00079
Br6 0.00014 -0.00143 0.00012
Br7 0.00122 -0.00218 -0.00466
Br8 0.00060 -0.00038 -0.00047
Br9 0.00116 -0.00613 -0.00221
Br10 -0.00118 -0.00555 0.01491
Br11 0.00044 0.00179 -0.00044
Br12 -0.00004 0.00182 0.00113
Br13 0.00071 -0.00069 0.00040
Br14 -0.00082 -0.00049 0.00045
Br15 0.00202 -0.00041 -0.00051
Br16 -0.00131 -0.00023 -0.00072
Br17 -0.00021 0.00109 -0.00030
Br18 0.00064 -0.00058 0.00020
Br19 -0.01021 -0.00227 0.01076
Br20 -0.00325 0.00208 -0.00713
Br21 -0.00022 -0.00003 0.00013
Br22 -0.00803 -0.01602 -0.00977
Br23 0.00031 -0.00182 -0.00198
Br24 0.00025 0.00005 0.00030
Br25 0.00005 -0.00103 -0.00088
Br26 -0.00163 -0.00005 0.00084
Br27 0.00101 0.00059 0.00030
Br28 -0.00149 0.00109 -0.00023
Br29 -0.01312 -0.00395 -0.00208
Br30 -0.00046 0.00264 0.00777
Br31 0.00163 -0.00066 -0.00022
Br32 -0.00112 0.00046 -0.00036
Ag1 0.00090 0.00026 0.00024
Ag2 -0.00149 0.00055 -0.00024
Ag3 0.00097 -0.00063 -0.00023
Ag4 -0.00193 -0.00270 -0.00014

O2 moved by 0.00153 0.01492 0.00000; energy -152894.981101
O1 -0.00091 0.00049 0.00037
O2 -0.22384 -0.31076 0.06761
O3 0.00003 -0.00030 -0.00129
O4 0.00038 0.00072 -0.00123
Al1 -0.00066 -0.00212 0.00084
Al2 0.00184 0.00131 -0.00003
Al3 0.07961 0.11499 -0.07793
Al4 -0.00110 -0.00119 0.00047
Cr1 0.01436 0.04001 0.01065
Cr2 0.00036 -0.00230 0.00124
Cr3 -0.00078 -0.00091 0.00024
Cr4 -0.00116 0.00052 0.00115
Ga1 0.00098 -0.00337 0.00067
Ga2 0.09914 0.11903 0.01017
Ga3 0.00074 0.00245 -0.00061
Ga4 -0.00004 0.00012 0.00074
Br1 -0.00116 0.00033 -0.00013
Br2 -0.00200 0.00813 -0.00909
Br3 0.00018 0.00093 -0.00008
Br4 -0.00038 0.00216 0.00177
Br5 0.00021 -0.00092 0.00107
Br6 0.00096 0.00007 -0.00041
Br7 0.00008 -0.00535 0.00074
Br8 -0.00047 0.00017 0.00058
Br9 0.00375 0.01212 0.00326
Br10 0.00260 0.00659 -0.02164
Br11 0.00176 0.00078 -0.00028
Br12 -0.00029 0.00231 0.00048
Br13 0.00044 0.00116 0.00013
Br14 -0.00153 0.00021 0.00033
Br15 0.00229 0.00021 -0.00130
Br16 -0.00075 -0.00054 -0.00046
Br17 -0.00003 0.00124 -0.00036
Br18 0.00018 0.00017 0.00036
Br19 0.00274 -0.00284 -0.00355
Br20 -0.00055 0.00049 -0.00186
Br21 -0.00054 0.00018 0.00014
Br22 0.01504 0.01475 0.01261
Br23 -0.00011 -0.00152 -0.00222
Br24 0.00041 -0.00066 0.00018
Br25 -0.00012 -0.00049 -0.00089
Br26 -0.00071 0.00192 0.00034
Br27 0.00012 0.00118 0.00080
Br28 -0.00127 0.00058 -0.00013
Br29 0.00854 -0.00194 0.00177
Br30 -0.00300 0.00013 0.00560
Br31 0.00126 -0.00098 0.00024
Br32 -0.00167 0.00080 -0.00070
Ag1 0.00113 0.00000 0.00047
Ag2 0.00146 -0.00245 0.00050
Ag3 0.00132 -0.00037 -0.00057
Ag4 0.00118 0.00276 -0.00078

O2 moved by -0.00153 -0.01492 0.00000; energy -152894.981075
O1 -0.00105 0.00020 0.00112
O2 0.22313 0.31067 -0.07863
O3 0.00043 0.00098 -0.00177
O4 -0.00090 -0.00247 -0.00044
Al1 0.00016 0.00118 -0.00003
Al2 -0.00021 0.00172 0.00084
Al3 -0.08747 -0.12417 0.08765
Al4 -0.00060 -0.00276 0.00186
Cr1 -0.01386 -0.03834 -0.00968
Cr2 -0.00019 -0.00016 0.00077
Cr3 -0.00067 0.00419 -0.00126
Cr4 0.00100 -0.00324 -0.00035
Ga1 0.00065 -0.00254 -0.00264
Ga2 -0.09049 -0.10628 -0.00820
Ga3 0.00189 0.00060 -0.00090
Ga4 0.00037 0.00582 0.00020
Br1 -0.00086 0.00093 -0.00045
Br2 0.00176 -0.00771 0.00907
Br3 -0.00035 -0.00080 -0.00040
Br4 0.00035 0.00162 0.00171
Br5 -0.00022 -0.00006 0.00094
Br6 0.00009 -0.00184 0.00029
Br7 -0.00057 0.00039 -0.00376
Br8 0.00093 -0.00066 -0.00061
Br9 -0.00307 -0.01483 -0.00557
Br10 -0.00586 -0.00611 0.02277
Br11 0.00051 0.00180 0.00010
Br12 0.00010 0.00147 0.00181
Br13 0.00106 -0.00148 0.00038
Br14 -0.00027 -0.00098 0.00050
Br15 0.00192 -0.00053 -0.00030
Br16 -0.00120 -0.00020 -0.00073
Br17 -0.00053 0.00094 -0.00054
Br18 0.00109 -0.00083 0.00029
Br19 -0.00406 0.00310 0.00324
Br20 0.00106 0.00294 0.00495
Br21 0.00002 -0.00030 0.00034
Br22 -0.01580 -0.01812 -0.01382
Br23 0.00043 -0.00195 -0.00196
Br24 0.00046 0.00005 0.00042
Br25 0.00039 -0.00180 -0.00117
Br26 -0.00187 -0.00060 0.00081
Br27 0.00104 0.00057 0.00025
Br28 -0.00149 0.00119 -0.00024
Br29 -0.00618 0.00099 -0.00084
Br30 0.00179 -0.00200 -0.00530
Br31 0.00180 -0.00021 -0.00030
Br32 -0.00138 0.00054 -0.00020
Ag1 0.00057 0.00054 -0.00012
Ag2 -0.00266 0.00233 -0.00050
Ag3 0.00116 -0.00081 0.00001
Ag4 -0.00234 -0.00302 0.00040

O2 moved by 0.00053 0.00501 0.01413; energy -152894.981972
O1 -0.00117 -0.00002 0.00266
O2 -0.02606 -0.03777 -0.20902
O3 0.00128 0.00016 0.00125
O4 -0.00027 -0.00065 -0.00205
Al1 -0.00050 -0.00105 0.00215
Al2 0.00119 0.00225 -0.00269
Al3 -0.02199 -0.02167 0.05472
Al4 -0.00175 -0.00381 -0.00165
Cr1 0.01459 0.02340 0.10135
Cr2 0.00061 -0.00157 0.00016
Cr3 -0.00092 0.00072 0.00024
Cr4 -0.00357 0.00102 -0.00135
Ga1 0.00057 -0.00235 -0.00252
Ga2 0.02842 0.03455 0.02638
Ga3 0.00045 0.00168 -0.00444
Ga4 0.00006 0.00244 0.00230
Br1 -0.00126 0.00020 0.00073
Br2 0.00102 -0.00904 0.00156
Br3 0.00041 0.00040 -0.00042
Br4 -0.00017 0.00215 0.00184
Br5 0.00028 -0.00110 0.00232
Br6 0.00067 -0.00052 -0.00070
Br7 0.00454 -0.00267 0.00918
Br8 -0.00039 -0.00008 0.00118
Br9 0.00242 0.00981 -0.00096
Br10 -0.00618 -0.00751 0.00396
Br11 0.00237 0.00053 0.00049
Br12 0.00007 0.00155 0.00163
Br13 0.00052 0.00051 -0.00009
Br14 -0.00110 -0.00035 0.00018
Br15 0.00205 -0.00037 -0.00003
Br16 -0.00082 -0.00012 -0.00015
Br17 0.00022 0.00129 0.00085
Br18 0.00027 0.00002 0.00001
Br19 -0.01134 -0.00428 0.00456
Br20 0.00431 -0.00047 0.00323
Br21 -0.00016 -0.00030 0.00096
Br22 0.00812 0.00813 -0.00115
Br23 0.00002 -0.00163 -0.00222
Br24 0.00024 0.00010 0.00118
Br25 0.00054 -0.00134 -0.00186
Br26 -0.00104 0.00121 -0.00014
Br27 0.00024 0.00112 0.00086
Br28 -0.00157 0.00178 0.00055
Br29 0.00795 0.00012 -0.00186
Br30 -0.00537 0.00359 0.00369
Br31 0.00191 -0.00041 0.00097
Br32 -0.00121 0.00047 -0.00008
Ag1 0.00054 0.00059 -0.00072
Ag2 0.00101 -0.00141 0.00100
Ag3 0.00155 -0.00087 -0.00161
Ag4 -0.00158 0.00154 0.00356

O2 moved by -0.00053 -0.00501 -0.01413; energy -152894.981945
O1 -0.00079 0.00070 -0.00119
O2 0.03057 0.04238 0.21849
O3 -0.00085 0.00053 -0.00437
O4 -0.00024 -0.00110 0.00040
Al1 0.00001 0.00012 -0.00135
Al2 0.00043 0.00076 0.00356
Al3 0.01991 0.01710 -0.05279
Al4 0.00007 -0.00012 0.00401
Cr1 -0.01628 -0.02381 -0.11137
Cr2 -0.00044 -0.00089 0.00185
Cr3 -0.00054 0.00256 -0.00128
Cr4 0.00350 -0.00380 0.00218
Ga1 0.00106 -0.00355 0.00057
Ga2 -0.02838 -0.02892 -0.02610
Ga3 0.00218 0.00139 0.00296
Ga4 0.00026 0.00350 -0.00138
Br1 -0.00075 0.00107 -0.00133
Br2 -0.00130 0.00957 -0.00184
Br3 -0.00059 -0.00028 -0.00005
Br4 0.00014 0.00163 0.00165
Br5 -0.00028 0.00011 -0.00032
Br6 0.00038 -0.00126 0.00059
Br7 -0.00518 -0.00233 -0.01257
Br8 0.00086 -0.00041 -0.00123
Br9 -0.00180 -0.01279 -0.00153
Br10 0.00284 0.00796 -0.00230
Br11 -0.00013 0.00208 -0.00069
Br12 -0.00027 0.00224 0.00065
Br13 0.00099 -0.00085 0.00061
Br14 -0.00069 -0.00042 0.00065
Br15 0.00216 0.00004 -0.00157
Br16 -0.00113 -0.00062 -0.00104
Br17 -0.00079 0.00089 -0.00176
Br18 0.00102 -0.00069 0.00064
Br19 0.00990 0.00446 -0.00484
Br20 -0.00391 0.00400 -0.00012
Br21 -0.00036 0.00019 -0.00049
Br22 -0.00857 -0.01123 0.00031
Br23 0.00031 -0.00184 -0.00196
Br24 0.00064 -0.00071 -0.00060
Br25 -0.00027 -0.00095 -0.00020
Br26 -0.00153 0.00012 0.00130
Br27 0.00092 0.00063 0.00020
Br28 -0.00119 -0.00002 -0.00092
Br29 -0.00570 -0.00107 0.00275
Br30 0.00428 -0.00561 -0.00343
Br31 0.00114 -0.00079 -0.00103
Br32 -0.00184 0.00086 -0.00083
Ag1 0.00116 -0.00005 0.00109
Ag2 -0.00224 0.00131 -0.00102
Ag3 0.00094 -0.00030 0.00106
Ag4 0.00041 -0.00181 -0.00401

O3 moved by 0.01500 0.00003 0.00002; energy -152894.981618
O1 -0.00065 0.00085 0.00053
O2 0.00132 0.00099 -0.00064
O3 -0.26040 -0.21829 0.05018
O4 -0.00035 -0.00081 -0.00098
Al1 -0.00029 -0.00011 0.00036
Al2 0.08083 0.07715 -0.05857
Al3 -0.00048 -0.00151 0.00073
Al4 0.11703 0.10293 0.00582
Cr1 -0.00041 0.00061 -0.00271
Cr2 -0.00048 -0.00234 0.00156
Cr3 -0.00037 0.00124 -0.00027
Cr4 0.03373 0.01003 0.00938
Ga1 0.00030 -0.00369 -0.00021
Ga2 -0.00098 0.00302 0.00041
Ga3 0.00090 0.00078 -0.00087
Ga4 0.00077 0.00264 0.00092
Br1 0.00622 0.01425 0.00854
Br2 -0.00016 0.00020 0.00002
Br3 0.00014 -0.00022 -0.00024
Br4 -0.00015 0.00197 0.00164
Br5 0.00001 -0.00021 0.00112
Br6 0.00046 -0.00092 -0.00019
Br7 0.00315 -0.00283 0.00689
Br8 0.00970 0.00232 -0.01108
Br9 0.00041 -0.00170 -0.00111
Br10 -0.00182 0.00023 0.00097
Br11 0.00080 -0.00230 -0.00731
Br12 0.00005 0.00167 0.00100
Br13 0.00034 0.00001 0.00017
Br14 -0.00132 -0.00013 0.00062
Br15 0.00245 0.00051 -0.00105
Br16 0.01422 0.00369 0.00227
Br17 0.00006 0.00155 -0.00056
Br18 0.00045 -0.00039 0.00060
Br19 -0.00096 0.00017 0.00026
Br20 -0.00117 0.00154 0.00467
Br21 -0.00411 -0.00138 0.00108
Br22 -0.00027 -0.00177 -0.00023
Br23 0.00015 -0.00163 -0.00224
Br24 0.00054 -0.00011 0.00037
Br25 0.00008 -0.00110 -0.00102
Br26 -0.00122 0.00087 0.00030
Br27 0.00051 0.00095 0.00050
Br28 -0.00328 0.00541 0.00090
Br29 0.00148 -0.00061 0.00057
Br30 0.00003 -0.00141 0.00048
Br31 0.00080 0.00522 -0.01270
Br32 -0.00144 0.00111 -0.00059
Ag1 0.00218 0.00279 0.00004
Ag2 -0.00032 -0.00001 -0.00006
Ag3 0.00215 -0.00116 -0.00003
Ag4 -0.00063 -0.00009 -0.00025

O3 moved by -0.01500 -0.00003 -0.00002; energy -152894.981589
O1 -0.00131 -0.00017 0.00096
O2 0.00113 0.00141 -0.00305
O3 0.26516 0.22357 -0.04964
O4 -0.00017 -0.00093 -0.00069
Al1 -0.00021 -0.00082 0.00045
Al2 -0.07800 -0.07012 0.05616
Al3 -0.00125 -0.00230 0.00211
Al4 -0.12402 -0.11547 -0.00381
Cr1 0.00087 0.00078 0.00341
Cr2 0.00065 -0.00012 0.00045
Cr3 -0.00109 0.00204 -0.00076
Cr4 -0.03403 -0.01278 -0.00876
Ga1 0.00133 -0.00222 -0.00175
Ga2 0.00038 0.00220 0.00090
Ga3 0.00173 0.00228 -0.00064
Ga4 -0.00045 0.00330 0.00002
Br1 -0.00818 -0.01271 -0.00899
Br2 -0.00012 0.00029 -0.00021
Br3 -0.00031 0.00035 -0.00024
Br4 0.00012 0.00181 0.00184
Br5 -0.00002 -0.00077 0.00088
Br6 0.00059 -0.00085 0.00007
Br7 -0.00357 -0.00220 -0.00980
Br8 -0.00914 -0.00279 0.01086
Br9 0.00022 -0.00138 -0.00139
Br10 -0.00158 0.00009 0.00067
Br11 0.00146 0.00496 0.00718
Br12 -0.00023 0.00211 0.00130
Br13 0.00116 -0.00035 0.00034
Br14 -0.00048 -0.00064 0.00021
Br15 0.00176 -0.00084 -0.00054
Br16 -0.01657 -0.00454 -0.00357
Br17 -0.00063 0.00063 -0.00034
Br18 0.00083 -0.00027 0.00004
Br19 -0.00044 0.00003 -0.00050
Br20 0.00162 0.00191 -0.00166
Br21 0.00360 0.00120 -0.00055
Br22 -0.00002 -0.00116 -0.00067
Br23 0.00017 -0.00183 -0.00193
Br24 0.00033 -0.00050 0.00023
Br25 0.00019 -0.00119 -0.00104
Br26 -0.00135 0.00046 0.00085
Br27 0.00065 0.00080 0.00055
Br28 0.00057 -0.00362 -0.00125
Br29 0.00081 -0.00030 0.00036
Br30 -0.00127 -0.00048 -0.00013
Br31 0.00233 -0.00649 0.01272
Br32 -0.00161 0.00022 -0.00031
Ag1 -0.00051 -0.00229 0.00032
Ag2 -0.00091 -0.00010 0.00006
Ag3 0.00033 -0.00002 -0.00053
Ag4 -0.00054 -0.00017 -0.00015

O3 moved by 0.00153 0.01492 0.00000; energy -152894.980829
O1 -0.00035 0.00187 0.00039
O2 0.00105 0.00056 -0.00170
O3 -0.24346 -0.34300 0.07484
O4 -0.00018 -0.00079 -0.00122
Al1 -0.00084 0.00054 0.00063
Al2 0.08631 0.12496 -0.08210
Al3 0.00004 -0.00208 0.00102
Al4 0.11204 0.14018 0.00567
Cr1 -0.00089 0.00254 0.00135
Cr2 0.00011 -0.00362 0.00166
Cr3 -0.00047 0.00064 -0.00030
Cr4 0.01419 0.03838 0.01043
Ga1 0.00060 -0.00571 -0.00079
Ga2 -0.00054 0.00337 -0.00002
Ga3 0.00090 -0.00012 -0.00034
Ga4 0.00032 0.00265 0.00210
Br1 0.01384 0.01600 0.01250
Br2 -0.00040 0.00046 -0.00019
Br3 -0.00012 -0.00030 -0.00041
Br4 -0.00027 0.00209 0.00162
Br5 -0.00049 0.00002 0.00100
Br6 0.00076 -0.00073 0.00003
Br7 -0.00099 -0.00373 -0.00495
Br8 0.00338 -0.00318 -0.00332
Br9 0.00042 -0.00180 -0.00115
Br10 -0.00196 -0.00017 0.00108
Br11 -0.00121 0.00233 0.00522
Br12 -0.00036 0.00253 0.00129
Br13 0.00062 -0.00006 0.00001
Br14 -0.00134 -0.00010 0.00067
Br15 0.00268 0.00107 -0.00103
Br16 0.00636 -0.00278 0.00082
Br17 0.00008 0.00195 -0.00071
Br18 0.00081 -0.00087 0.00049
Br19 -0.00124 0.00042 0.00034
Br20 0.00067 -0.00104 0.00382
Br21 -0.00215 0.00843 -0.00896
Br22 -0.00027 -0.00174 -0.00032
Br23 -0.00019 -0.00149 -0.00206
Br24 0.00061 0.00046 0.00048
Br25 -0.00005 -0.00076 -0.00170
Br26 -0.00112 0.00098 0.00009
Br27 -0.00007 0.00146 0.00045
Br28 0.00214 0.01490 0.00451
Br29 0.00137 -0.00064 0.00058
Br30 0.00000 -0.00144 -0.00006
Br31 0.00638 0.00542 -0.02079
Br32 -0.00181 0.00194 -0.00057
Ag1 0.00241 0.00327 -0.00046
Ag2 -0.00049 0.00017 -0.00031
Ag3 0.00350 -0.00307 0.00027
Ag4 -0.00030 -0.00039 0.00011

O3 moved by -0.00153 -0.01492 0.00000; energy -152894.980796
O1 -0.00161 -0.00119 0.00110
O2 0.00140 0.00185 -0.00201
O3 0.24885 0.34766 -0.07093
O4 -0.00034 -0.00097 -0.00045
Al1 0.00036 -0.00147 0.00018
Al2 -0.07844 -0.11644 0.07626
Al3 -0.00179 -0.00175 0.00184
Al4 -0.12495 -0.15356 -0.00383
Cr1 0.00136 -0.00113 -0.00059
Cr2 0.00005 0.00116 0.00034
Cr3 -0.00098 0.00264 -0.00073
Cr4 -0.01431 -0.04129 -0.00975
Ga1 0.00101 -0.00019 -0.00117
Ga2 -0.00003 0.00185 0.00134
Ga3 0.00174 0.00317 -0.00117
Ga4 -0.00001 0.00330 -0.00115
Br1 -0.01541 -0.01433 -0.01277
Br2 0.00012 0.00003 0.00000
Br3 -0.00006 0.00043 -0.00007
Br4 0.00024 0.00168 0.00187
Br5 0.00048 -0.00100 0.00100
Br6 0.00029 -0.00104 -0.00015
Br7 0.00043 -0.00124 0.00182
Br8 -0.00298 0.00263 0.00335
Br9 0.00021 -0.00128 -0.00135
Br10 -0.00145 0.00049 0.00056
Br11 0.00344 0.00025 -0.00536
Br12 0.00018 0.00124 0.00100
Br13 0.00090 -0.00027 0.00050
Br14 -0.00046 -0.00067 0.00016
Br15 0.00153 -0.00140 -0.00057
Br16 -0.00829 0.00212 -0.00199
Br17 -0.00064 0.00023 -0.00018
Br18 0.00047 0.00021 0.00015
Br19 -0.00014 -0.00022 -0.00059
Br20 -0.00022 0.00446 -0.00084
Br21 0.00160 -0.00846 0.00927
Br22 -0.00003 -0.00118 -0.00059
Br23 0.00051 -0.00198 -0.00212
Br24 0.00025 -0.00107 0.00012
Br25 0.00032 -0.00153 -0.00037
Br26 -0.00145 0.00035 0.00105
Br27 0.00123 0.00029 0.00060
Br28 -0.00497 -0.01341 -0.00501
Br29 0.00092 -0.00027 0.00035
Br30 -0.00125 -0.00045 0.00040
Br31 -0.00347 -0.00671 0.02109
Br32 -0.00123 -0.00062 -0.00034
Ag1 -0.00071 -0.00272 0.00081
Ag2 -0.00074 -0.00027 0.00030
Ag3 -0.00105 0.00190 -0.00084
Ag4 -0.00086 0.00013 -0.00051

O3 moved by 0.00053 0.00501 0.01413; energy -152894.981995
O1 -0.00100 0.00055 -0.00051
O2 0.00241 0.00108 0.00095
O3 -0.03636 -0.05269 -0.20460
O4 -0.00040 -0.00126 0.00112
Al1 -0.00117 -0.00020 -0.00324
Al2 -0.01719 -0.01301 0.05076
Al3 -0.00055 -0.00118 -0.00166
Al4 0.03316 0.03890 0.03181
Cr1 -0.00345 0.00312 -0.00137
Cr2 -0.00007 -0.00214 0.00178
Cr3 -0.00018 0.00132 -0.00129
Cr4 0.01449 0.02105 0.09616
Ga1 0.00071 -0.00348 0.00085
Ga2 -0.00117 0.00062 -0.00222
Ga3 0.00105 0.00088 0.00111
Ga4 -0.00012 0.00359 -0.00110
Br1 0.00722 0.01007 -0.00111
Br2 -0.00003 0.00001 0.00063
Br3 -0.00026 0.00034 0.00068
Br4 -0.00017 0.00200 0.00161
Br5 -0.00044 -0.00015 0.00064
Br6 0.00100 -0.00070 0.00115
Br7 0.00374 -0.00465 0.00001
Br8 -0.01031 -0.00458 0.00459
Br9 0.00008 -0.00067 -0.00063
Br10 -0.00128 0.00037 0.00196
Br11 -0.00365 0.00595 0.00336
Br12 0.00033 0.00169 0.00031
Br13 0.00107 -0.00037 0.00062
Br14 -0.00124 -0.00015 0.00076
Br15 0.00236 0.00041 -0.00153
Br16 0.00663 0.00012 -0.00338
Br17 -0.00013 0.00145 -0.00113
Br18 0.00086 -0.00093 0.00182
Br19 -0.00124 0.00021 0.00101
Br20 0.00504 0.00159 0.01233
Br21 0.00078 -0.00898 0.00146
Br22 -0.00037 -0.00188 0.00058
Br23 -0.00001 -0.00147 -0.00201
Br24 0.00090 0.00003 0.00011
Br25 0.00031 -0.00147 -0.00057
Br26 -0.00134 0.00049 0.00132
Br27 0.00034 0.00092 0.00028
Br28 0.00108 0.01329 -0.00018
Br29 0.00127 -0.00018 0.00086
Br30 0.00060 -0.00171 0.00072
Br31 -0.00345 -0.00946 0.00370
Br32 -0.00176 0.00134 -0.00080
Ag1 -0.00011 0.00213 0.00396
Ag2 -0.00023 -0.00035 -0.00140
Ag3 0.00312 -0.00207 0.00080
Ag4 -0.00088 0.00020 -0.00110

O3 moved by -0.00053 -0.00501 -0.01413; energy -152894.982095
O1 -0.00096 0.00013 0.00198
O2 0.00006 0.00131 -0.00461
O3 0.03479 0.05122 0.18946
O4 -0.00012 -0.00048 -0.00278
Al1 0.00069 -0.00076 0.00403
Al2 0.01912 0.01667 -0.04916
Al3 -0.00119 -0.00262 0.00447
Al4 -0.03534 -0.04310 -0.02836
Cr1 0.00383 -0.00165 0.00210
Cr2 0.00024 -0.00033 0.00023
Cr3 -0.00127 0.00196 0.00025
Cr4 -0.01262 -0.02200 -0.08561
Ga1 0.00092 -0.00242 -0.00280
Ga2 0.00056 0.00458 0.00350
Ga3 0.00158 0.00216 -0.00260
Ga4 0.00043 0.00235 0.00202
Br1 -0.00911 -0.00867 0.00046
Br2 -0.00025 0.00048 -0.00081
Br3 0.00008 -0.00021 -0.00114
Br4 0.00014 0.00178 0.00188
Br5 0.00043 -0.00083 0.00136
Br6 0.00006 -0.00108 -0.00127
Br7 -0.00419 -0.00041 -0.00317
Br8 0.01084 0.00410 -0.00460
Br9 0.00055 -0.00240 -0.00186
Br10 -0.00212 -0.00004 -0.00031
Br11 0.00577 -0.00323 -0.00347
Br12 -0.00051 0.00209 0.00198
Br13 0.00044 0.00004 -0.00011
Br14 -0.00056 -0.00062 0.00007
Br15 0.00184 -0.00073 -0.00007
Br16 -0.00851 -0.00082 0.00224
Br17 -0.00043 0.00073 0.00023
Br18 0.00042 0.00028 -0.00116
Br19 -0.00016 -0.00001 -0.00124
Br20 -0.00446 0.00187 -0.00897
Br21 -0.00131 0.00882 -0.00090
Br22 0.00007 -0.00106 -0.00147
Br23 0.00033 -0.00199 -0.00217
Br24 -0.00003 -0.00064 0.00049
Br25 -0.00003 -0.00082 -0.00149
Br26 -0.00123 0.00084 -0.00017
Br27 0.00081 0.00084 0.00077
Br28 -0.00383 -0.01160 -0.00017
Br29 0.00102 -0.00072 0.00007
Br30 -0.00182 -0.00020 -0.00037
Br31 0.00645 0.00813 -0.00379
Br32 -0.00129 -0.00001 -0.00010
Ag1 0.00182 -0.00158 -0.00356
Ag2 -0.00101 0.00023 0.00138
Ag3 -0.00065 0.00089 -0.00135
Ag4 -0.00029 -0.00045 0.00068

O4 moved by 0.01500 0.00003 0.00002; energy -152894.981800
O1 -0.00093 0.00007 0.00205
O2 0.00160 0.00181 -0.00210
O3 0.00013 0.00043 -0.00172
O4 -0.23687 -0.20408 0.04484
Al1 0.07680 0.07314 -0.05676
Al2 0.00079 0.00183 0.00041
Al3 -0.00130 -0.00270 0.00135
Al4 -0.00024 -0.00235 0.00165
Cr1 -0.00038 -0.00053 0.00102
Cr2 -0.00059 -0.00124 -0.00227
Cr3 0.03249 0.01305 0.00874
Cr4 0.00029 -0.00184 0.00068
Ga1 0.00014 -0.00249 -0.00126
Ga2 -0.00080 0.00172 0.00143
Ga3 0.00187 0.00191 -0.00147
Ga4 0.09651 0.09435 0.01020
Br1 -0.00107 0.00061 -0.00042
Br2 -0.00015 0.00050 0.00003
Br3 0.00934 0.00249 -0.01095
Br4 0.00348 0.00144 0.01032
Br5 -0.00005 -0.00053 0.00111
Br6 0.00823 0.01322 0.00915
Br7 -0.00042 -0.00240 -0.00165
Br8 0.00044 -0.00053 -0.00003
Br9 0.00038 -0.00166 -0.00142
Br10 -0.00134 0.00086 0.00055
Br11 0.00070 0.00158 0.00011
Br12 0.00001 0.00173 0.00128
Br13 0.01551 0.00352 0.00296
Br14 -0.00110 -0.00393 -0.00736
Br15 0.00199 -0.00012 -0.00059
Br16 -0.00137 -0.00018 -0.00070
Br17 -0.00043 0.00078 -0.00021
Br18 -0.00328 -0.00176 0.00128
Br19 -0.00056 0.00037 -0.00004
Br20 0.00022 0.00184 0.00136
Br21 -0.00045 -0.00010 0.00047
Br22 0.00024 -0.00094 -0.00063
Br23 -0.00132 -0.00207 0.00106
Br24 0.00005 -0.00018 0.00068
Br25 -0.00074 0.00342 -0.00006
Br26 -0.00200 0.00667 -0.01340
Br27 0.00127 0.00038 0.00085
Br28 -0.00144 0.00096 -0.00017
Br29 0.00120 0.00007 0.00031
Br30 -0.00070 -0.00084 0.00014
Br31 0.00162 -0.00037 -0.00029
Br32 -0.00118 0.00050 -0.00034
Ag1 0.00111 0.00033 0.00013
Ag2 0.00079 0.00254 -0.00002
Ag3 0.00120 -0.00056 -0.00033
Ag4 0.00028 -0.00073 0.00003

O4 moved by -0.01500 -0.00003 -0.00002; energy -152894.981826
O1 -0.00102 0.00061 -0.00057
O2 0.00085 0.00060 -0.00160
O3 0.00032 0.00025 -0.00136
O4 0.23277 0.19905 -0.05032
Al1 -0.07843 -0.07801 0.06086
Al2 0.00084 0.00120 0.00042
Al3 -0.00043 -0.00113 0.00149
Al4 -0.00145 -0.00159 0.00069
Cr1 0.00082 0.00195 -0.00029
Cr2 0.00074 -0.00119 0.00431
Cr3 -0.03373 -0.00971 -0.00948
Cr4 -0.00042 -0.00089 0.00015
Ga1 0.00148 -0.00342 -0.00071
Ga2 0.00021 0.00350 -0.00012
Ga3 0.00076 0.00115 -0.00004
Ga4 -0.09187 -0.08126 -0.00874
Br1 -0.00095 0.00065 -0.00015
Br2 -0.00013 -0.00001 -0.00021
Br3 -0.00960 -0.00238 0.01065
Br4 -0.00362 0.00238 -0.00702
Br5 0.00005 -0.00045 0.00089
Br6 -0.00722 -0.01528 -0.00941
Br7 -0.00011 -0.00259 -0.00143
Br8 0.00003 0.00004 -0.00001
Br9 0.00024 -0.00142 -0.00108
Br10 -0.00205 -0.00054 0.00109
Br11 0.00156 0.00102 -0.00031
Br12 -0.00020 0.00205 0.00101
Br13 -0.01354 -0.00378 -0.00232
Br14 -0.00070 0.00309 0.00810
Br15 0.00222 -0.00020 -0.00100
Br16 -0.00058 -0.00056 -0.00048
Br17 -0.00014 0.00139 -0.00069
Br18 0.00454 0.00116 -0.00069
Br19 -0.00084 -0.00017 -0.00019
Br20 0.00026 0.00161 0.00168
Br21 -0.00008 -0.00002 0.00002
Br22 -0.00053 -0.00199 -0.00027
Br23 0.00168 -0.00140 -0.00521
Br24 0.00081 -0.00043 -0.00008
Br25 0.00098 -0.00568 -0.00200
Br26 -0.00062 -0.00523 0.01437
Br27 -0.00012 0.00137 0.00020
Br28 -0.00132 0.00081 -0.00020
Br29 0.00109 -0.00097 0.00061
Br30 -0.00055 -0.00105 0.00021
Br31 0.00143 -0.00083 0.00024
Br32 -0.00188 0.00083 -0.00057
Ag1 0.00059 0.00022 0.00023
Ag2 -0.00200 -0.00261 0.00002
Ag3 0.00128 -0.00063 -0.00023
Ag4 -0.00144 0.00047 -0.00043

O4 moved by 0.00153 0.01492 0.00000; energy -152894.981039
O1 -0.00124 -0.00039 0.00098
O2 0.00187 0.00279 -0.00221
O3 0.00028 0.00044 -0.00200
O4 -0.22590 -0.31663 0.06905
Al1 0.08074 0.11865 -0.07891
Al2 0.00029 0.00246 0.00070
Al3 -0.00121 -0.00360 0.00178
Al4 -0.00066 -0.00235 0.00283
Cr1 0.00016 -0.00183 0.00113
Cr2 -0.00103 0.00063 0.00177
Cr3 0.01310 0.04066 0.00869
Cr4 0.00015 -0.00245 0.00066
Ga1 0.00059 -0.00208 -0.00169
Ga2 -0.00052 -0.00025 0.00089
Ga3 0.00249 0.00133 -0.00118
Ga4 0.10006 0.12080 0.01077
Br1 -0.00077 0.00079 -0.00025
Br2 -0.00060 0.00076 -0.00006
Br3 0.00355 -0.00281 -0.00385
Br4 -0.00087 0.00064 -0.00161
Br5 -0.00033 -0.00026 0.00090
Br6 0.01561 0.01528 0.01319
Br7 -0.00053 -0.00228 -0.00167
Br8 0.00019 -0.00061 -0.00019
Br9 0.00006 -0.00087 -0.00112
Br10 -0.00111 0.00139 0.00059
Br11 0.00068 0.00161 0.00015
Br12 0.00002 0.00160 0.00124
Br13 0.00823 -0.00161 0.00159
Br14 -0.00319 0.00051 0.00579
Br15 0.00183 -0.00055 -0.00048
Br16 -0.00109 -0.00025 -0.00087
Br17 -0.00043 0.00081 -0.00029
Br18 -0.00122 0.00783 -0.00858
Br19 -0.00049 0.00097 0.00005
Br20 -0.00012 0.00198 0.00155
Br21 -0.00011 -0.00056 0.00035
Br22 0.00028 -0.00053 -0.00078
Br23 0.00044 -0.00464 0.00007
Br24 -0.00032 0.00008 0.00074
Br25 0.00349 0.01239 0.00354
Br26 0.00296 0.00771 -0.02201
Br27 0.00122 0.00036 0.00031
Br28 -0.00158 0.00134 -0.00083
Br29 0.00084 0.00087 0.00033
Br30 -0.00125 -0.00035 0.00010
Br31 0.00175 -0.00024 -0.00048
Br32 -0.00129 0.00046 -0.00033
Ag1 0.00093 0.00051 -0.00010
Ag2 0.00111 0.00289 -0.00061
Ag3 0.00153 -0.00085 0.00004
Ag4 0.00147 -0.00254 0.00029

O4 moved by -0.00153 -0.01492 0.00000; energy -152894.981079
O1 -0.00071 0.00107 0.00053
O2 0.00059 -0.00039 -0.00150
O3 0.00018 0.00025 -0.00108
O4 0.22228 0.31256 -0.07827
Al1 -0.08750 -0.12524 0.08670
Al2 0.00132 0.00057 0.00013
Al3 -0.00053 -0.00022 0.00106
Al4 -0.00102 -0.00160 -0.00050
Cr1 0.00029 0.00325 -0.00039
Cr2 0.00118 -0.00309 0.00020
Cr3 -0.01449 -0.03714 -0.00945
Cr4 -0.00029 -0.00028 0.00017
Ga1 0.00103 -0.00383 -0.00028
Ga2 -0.00005 0.00547 0.00041
Ga3 0.00015 0.00173 -0.00035
Ga4 -0.09045 -0.10718 -0.00908
Br1 -0.00124 0.00047 -0.00033
Br2 0.00032 -0.00026 -0.00012
Br3 -0.00365 0.00299 0.00329
Br4 0.00087 0.00311 0.00515
Br5 0.00032 -0.00072 0.00110
Br6 -0.01502 -0.01749 -0.01363
Br7 0.00000 -0.00270 -0.00141
Br8 0.00028 0.00012 0.00015
Br9 0.00057 -0.00221 -0.00138
Br10 -0.00229 -0.00107 0.00105
Br11 0.00158 0.00098 -0.00035
Br12 -0.00020 0.00218 0.00106
Br13 -0.00664 0.00123 -0.00107
Br14 0.00141 -0.00125 -0.00500
Br15 0.00239 0.00023 -0.00112
Br16 -0.00086 -0.00049 -0.00032
Br17 -0.00013 0.00137 -0.00060
Br18 0.00253 -0.00857 0.00940
Br19 -0.00090 -0.00077 -0.00028
Br20 0.00060 0.00147 0.00148
Br21 -0.00041 0.00045 0.00013
Br22 -0.00058 -0.00240 -0.00012
Br23 -0.00008 0.00120 -0.00418
Br24 0.00118 -0.00069 -0.00014
Br25 -0.00318 -0.01431 -0.00541
Br26 -0.00538 -0.00621 0.02263
Br27 -0.00005 0.00138 0.00075
Br28 -0.00117 0.00043 0.00046
Br29 0.00144 -0.00177 0.00060
Br30 0.00001 -0.00154 0.00025
Br31 0.00130 -0.00095 0.00043
Br32 -0.00175 0.00087 -0.00058
Ag1 0.00077 0.00004 0.00046
Ag2 -0.00234 -0.00300 0.00062
Ag3 0.00094 -0.00033 -0.00060
Ag4 -0.00260 0.00226 -0.00068

O4 moved by 0.00053 0.00501 0.01413; energy -152894.981998
O1 0.00012 0.00009 0.00362
O2 0.00121 0.00139 -0.00305
O3 0.00010 0.00002 0.00037
O4 -0.02965 -0.04062 -0.20446
Al1 -0.02020 -0.01938 0.05231
Al2 -0.00006 0.00172 -0.00312
Al3 -0.00115 -0.00247 0.00313
Al4 -0.00110 -0.00140 -0.00039
Cr1 0.00004 -0.00020 0.00115
Cr2 -0.00358 0.00119 -0.00085
Cr3 0.01357 0.02312 0.09841
Cr4 0.00048 -0.00169 -0.00030
Ga1 0.00001 -0.00486 -0.00383
Ga2 -0.00042 0.00210 0.00248
Ga3 0.00183 0.00231 -0.00384
Ga4 0.02976 0.03596 0.02641
Br1 -0.00055 0.00081 0.00087
Br2 -0.00050 0.00059 -0.00039
Br3 -0.01070 -0.00432 0.00438
Br4 0.00407 -0.00033 0.00332
Br5 0.00012 -0.00074 0.00170
Br6 0.00886 0.00890 -0.00049
Br7 -0.00042 -0.00237 -0.00167
Br8 0.00004 0.00005 0.00087
Br9 0.00073 -0.00172 -0.00206
Br10 -0.00145 0.00068 0.00010
Br11 0.00080 0.00151 0.00026
Br12 -0.00033 0.00274 0.00177
Br13 0.00762 0.00046 -0.00205
Br14 -0.00563 0.00412 0.00401
Br15 0.00248 0.00000 0.00038
Br16 -0.00067 -0.00057 -0.00017
Br17 -0.00051 0.00070 0.00067
Br18 0.00177 -0.00944 0.00169
Br19 -0.00020 0.00040 -0.00032
Br20 0.00007 0.00196 0.00159
Br21 -0.00005 -0.00062 0.00163
Br22 0.00000 -0.00111 -0.00108
Br23 0.00482 -0.00195 0.00860
Br24 -0.00022 -0.00016 0.00132
Br25 0.00220 0.01020 -0.00064
Br26 -0.00562 -0.00700 0.00341
Br27 0.00182 0.00010 0.00107
Br28 -0.00120 0.00052 0.00030
Br29 0.00092 0.00022 0.00011
Br30 -0.00083 -0.00090 -0.00005
Br31 0.00146 -0.00075 0.00062
Br32 -0.00140 0.00094 -0.00006
Ag1 0.00119 -0.00003 -0.00118
Ag2 -0.00161 0.00160 0.00377
Ag3 0.00092 -0.00026 -0.00116
Ag4 0.00105 -0.00149 0.00080

O4 moved by -0.00053 -0.00501 -0.01413; energy -152894.981966
O1 -0.00210 0.00060 -0.00216
O2 0.00125 0.00102 -0.00063
O3 0.00035 0.00066 -0.00347
O4 0.03102 0.04074 0.21582
Al1 0.01945 0.01781 -0.05247
Al2 0.00167 0.00133 0.00398
Al3 -0.00058 -0.00135 -0.00030
Al4 -0.00058 -0.00254 0.00274
Cr1 0.00040 0.00163 -0.00043
Cr2 0.00382 -0.00370 0.00286
Cr3 -0.01713 -0.02151 -0.11000
Cr4 -0.00061 -0.00103 0.00114
Ga1 0.00163 -0.00102 0.00189
Ga2 -0.00017 0.00311 -0.00120
Ga3 0.00080 0.00073 0.00236
Ga4 -0.02876 -0.02955 -0.02650
Br1 -0.00147 0.00045 -0.00146
Br2 0.00023 -0.00010 0.00021
Br3 0.01048 0.00444 -0.00490
Br4 -0.00418 0.00419 0.00025
Br5 -0.00013 -0.00023 0.00030
Br6 -0.00797 -0.01086 0.00043
Br7 -0.00011 -0.00262 -0.00141
Br8 0.00044 -0.00054 -0.00093
Br9 -0.00011 -0.00135 -0.00043
Br10 -0.00195 -0.00036 0.00154
Br11 0.00146 0.00109 -0.00045
Br12 0.00014 0.00103 0.00051
Br13 -0.00614 -0.00083 0.00253
Br14 0.00397 -0.00501 -0.00327
Br15 0.00173 -0.00032 -0.00199
Br16 -0.00128 -0.00017 -0.00102
Br17 -0.00005 0.00148 -0.00158
Br18 -0.00049 0.00882 -0.00113
Br19 -0.00119 -0.00021 0.00008
Br20 0.00041 0.00149 0.00145
Br21 -0.00048 0.00050 -0.00115
Br22 -0.00030 -0.00183 0.00018
Br23 -0.00460 -0.00152 -0.01310
Br24 0.00108 -0.00045 -0.00073
Br25 -0.00195 -0.01239 -0.00142
Br26 0.00311 0.00845 -0.00224
Br27 -0.00069 0.00167 -0.00002
Br28 -0.00156 0.00126 -0.00067
Br29 0.00137 -0.00113 0.00082
Br30 -0.00041 -0.00100 0.00040
Br31 0.00159 -0.00045 -0.00068
Br32 -0.00165 0.00039 -0.00085
Ag1 0.00051 0.00059 0.00155
Ag2 0.00038 -0.00171 -0.00383
Ag3 0.00156 -0.00093 0.00061
Ag4 -0.00221 0.00123 -0.00121

Al1 moved by 0.01500 0.00003 0.00002; energy -152894.981687
O1 -0.00045 0.00137 0.00078
O2 0.00077 0.00084 -0.00197
O3 0.00019 -0.00025 -0.00232
O4 0.07795 0.07764 -0.05345
Al1 -0.25160 -0.00379 0.07842
Al2 0.00239 0.00214 0.00182
Al3 0.00125 -0.00277 0.00138
Al4 -0.00311 -0.00030 0.00326
Cr1 0.00075 0.00116 0.00022
Cr2 0.00020 -0.00115 0.00196
Cr3 -0.01419 -0.00598 -0.01560
Cr4 -0.00082 -0.00074 0.00017
Ga1 0.00178 -0.00588 -0.00220
Ga2 -0.00062 0.00408 0.00051
Ga3 0.00076 0.00108 -0.00037
Ga4 0.01264 0.01856 -0.00386
Br1 -0.00100 0.00058 -0.00027
Br2 -0.00072 0.00064 -0.00061
Br3 0.09402 -0.04653 -0.06130
Br4 0.00110 0.00079 0.00126
Br5 -0.00004 -0.00035 0.00099
Br6 0.01877 0.01478 0.01664
Br7 -0.00005 -0.00261 -0.00153
Br8 -0.00089 -0.00006 -0.00032
Br9 -0.00031 -0.00120 -0.00152
Br10 -0.00168 -0.00013 0.00091
Br11 0.00178 0.00082 -0.00079
Br12 -0.00027 0.00296 0.00106
Br13 -0.00123 -0.00164 0.00054
Br14 0.00020 -0.00070 0.00219
Br15 0.00240 0.00024 -0.00009
Br16 0.00054 -0.00123 -0.00066
Br17 -0.00021 0.00128 -0.00060
Br18 0.05302 -0.04828 0.03923
Br19 -0.00163 0.00058 0.00027
Br20 0.00014 0.00177 0.00182
Br21 0.00027 -0.00070 -0.00088
Br22 -0.00044 -0.00159 -0.00035
Br23 0.00104 -0.00130 -0.00036
Br24 0.00067 -0.00026 0.00024
Br25 0.00022 -0.00363 -0.00200
Br26 -0.00102 0.00108 0.00263
Br27 0.00047 0.00102 0.00061
Br28 -0.00135 0.00095 -0.00136
Br29 0.00128 -0.00078 0.00060
Br30 -0.00061 -0.00094 0.00017
Br31 0.00162 -0.00094 -0.00009
Br32 -0.00231 0.00151 -0.00046
Ag1 -0.00026 0.00025 -0.00022
Ag2 0.00822 -0.00114 -0.00421
Ag3 0.00180 -0.00112 -0.00024
Ag4 -0.00141 -0.00015 -0.00004

Al1 moved by -0.01500 -0.00003 -0.00002; energy -152894.981688
O1 -0.00151 -0.00068 0.00071
O2 0.00169 0.00158 -0.00172
O3 0.00026 0.00094 -0.00077
O4 -0.07726 -0.07566 0.04868
Al1 0.25232 -0.00154 -0.07979
Al2 -0.00077 0.00088 -0.00097
Al3 -0.00300 -0.00105 0.00147
Al4 0.00144 -0.00365 -0.00092
Cr1 -0.00032 0.00026 0.00050
Cr2 -0.00003 -0.00132 0.00005
Cr3 0.01269 0.00929 0.01476
Cr4 0.00068 -0.00199 0.00066
Ga1 -0.00014 -0.00002 0.00024
Ga2 0.00005 0.00110 0.00076
Ga3 0.00188 0.00197 -0.00113
Ga4 -0.01243 -0.01248 0.00467
Br1 -0.00102 0.00068 -0.00032
Br2 0.00044 -0.00015 0.00043
Br3 -0.09796 0.04952 0.06466
Br4 -0.00114 0.00299 0.00226
Br5 0.00003 -0.00062 0.00101
Br6 -0.01761 -0.01675 -0.01705
Br7 -0.00047 -0.00238 -0.00155
Br8 0.00137 -0.00043 0.00027
Br9 0.00095 -0.00185 -0.00095
Br10 -0.00172 0.00045 0.00074
Br11 0.00048 0.00178 0.00060
Br12 0.00008 0.00081 0.00122
Br13 0.00278 0.00128 0.00000
Br14 -0.00198 -0.00010 -0.00135
Br15 0.00180 -0.00057 -0.00150
Br16 -0.00249 0.00049 -0.00054
Br17 -0.00035 0.00090 -0.00030
Br18 -0.05048 0.04545 -0.03686
Br19 0.00024 -0.00038 -0.00051
Br20 0.00034 0.00168 0.00122
Br21 -0.00079 0.00058 0.00134
Br22 0.00014 -0.00134 -0.00055
Br23 -0.00073 -0.00217 -0.00384
Br24 0.00019 -0.00034 0.00036
Br25 0.00006 0.00136 -0.00006
Br26 -0.00152 0.00029 -0.00154
Br27 0.00069 0.00073 0.00044
Br28 -0.00141 0.00083 0.00099
Br29 0.00101 -0.00012 0.00033
Br30 -0.00063 -0.00096 0.00018
Br31 0.00143 -0.00026 0.00003
Br32 -0.00074 -0.00018 -0.00044
Ag1 0.00195 0.00030 0.00058
Ag2 -0.00944 0.00102 0.00418
Ag3 0.00068 -0.00006 -0.00031
Ag4 0.00025 -0.00012 -0.00036

Al1 moved by 0.00153 0.01492 0.00000; energy -152894.981747
O1 -0.00056 0.00023 0.00160
O2 0.00042 -0.00041 -0.00189
O3 0.00057 0.00125 -0.00168
O4 0.08585 0.12409 -0.07240
Al1 -0.03053 -0.24234 0.07765
Al2 0.00164 -0.00167 0.00040
Al3 -0.00155 0.00022 0.00106
Al4 -0.00010 -0.00246 -0.00085
Cr1 0.00027 0.00272 0.00028
Cr2 -0.00065 -0.00222 -0.00117
Cr3 -0.01044 -0.01647 -0.02416
Cr4 -0.00048 -0.00127 0.00089
Ga1 0.00015 -0.00258 0.00036
Ga2 0.00155 0.00547 0.00179
Ga3 0.00079 0.00253 -0.00150
Ga4 0.01866 0.02195 -0.00615
Br1 -0.00115 0.00095 -0.00079
Br2 0.00038 -0.00048 0.00025
Br3 -0.03729 0.02984 0.02714
Br4 -0.00034 0.00377 0.00324
Br5 0.00028 -0.00091 0.00133
Br6 0.01723 0.03176 0.02638
Br7 -0.00015 -0.00265 -0.00166
Br8 0.00128 0.00048 0.00048
Br9 0.00071 -0.00256 -0.00175
Br10 -0.00210 -0.00056 0.00063
Br11 0.00143 0.00128 -0.00045
Br12 0.00002 0.00192 0.00125
Br13 -0.00313 0.00097 -0.00058
Br14 -0.00132 0.00190 0.00063
Br15 0.00251 0.00004 -0.00148
Br16 -0.00154 0.00007 -0.00035
Br17 -0.00029 0.00100 -0.00018
Br18 -0.03746 0.05320 -0.03655
Br19 -0.00032 -0.00069 -0.00036
Br20 0.00044 0.00158 0.00124
Br21 -0.00108 0.00192 -0.00076
Br22 -0.00051 -0.00222 -0.00028
Br23 0.00113 -0.00085 0.00009
Br24 0.00069 -0.00065 0.00035
Br25 -0.00025 -0.00462 -0.00144
Br26 -0.00006 0.00146 0.00383
Br27 0.00085 0.00072 0.00080
Br28 -0.00128 0.00061 0.00044
Br29 0.00071 -0.00196 0.00020
Br30 -0.00021 -0.00158 0.00007
Br31 0.00141 -0.00057 0.00017
Br32 -0.00139 0.00045 -0.00061
Ag1 0.00074 -0.00028 0.00135
Ag2 -0.00515 -0.00447 0.00436
Ag3 0.00084 -0.00003 -0.00072
Ag4 -0.00121 0.00214 -0.00048

Al1 moved by -0.00153 -0.01492 0.00000; energy -152894.981786
O1 -0.00140 0.00046 -0.00012
O2 0.00204 0.00282 -0.00180
O3 -0.00012 -0.00056 -0.00141
O4 -0.08021 -0.12003 0.06400
Al1 0.02261 0.23740 -0.07010
Al2 -0.00001 0.00468 0.00045
Al3 -0.00020 -0.00403 0.00177
Al4 -0.00158 -0.00149 0.00318
Cr1 0.00016 -0.00129 0.00044
Cr2 0.00083 -0.00025 0.00316
Cr3 0.00906 0.01973 0.02322
Cr4 0.00034 -0.00145 -0.00006
Ga1 0.00148 -0.00333 -0.00232
Ga2 -0.00218 -0.00026 -0.00051
Ga3 0.00184 0.00052 0.00001
Ga4 -0.01812 -0.01594 0.00685
Br1 -0.00086 0.00031 0.00021
Br2 -0.00065 0.00097 -0.00043
Br3 0.03681 -0.03017 -0.02746
Br4 0.00029 0.00002 0.00028
Br5 -0.00029 -0.00007 0.00067
Br6 -0.01673 -0.03402 -0.02789
Br7 -0.00037 -0.00235 -0.00142
Br8 -0.00081 -0.00096 -0.00053
Br9 -0.00007 -0.00052 -0.00074
Br10 -0.00129 0.00088 0.00102
Br11 0.00083 0.00131 0.00025
Br12 -0.00022 0.00186 0.00104
Br13 0.00465 -0.00130 0.00111
Br14 -0.00048 -0.00268 0.00021
Br15 0.00169 -0.00036 -0.00011
Br16 -0.00041 -0.00081 -0.00084
Br17 -0.00027 0.00118 -0.00072
Br18 0.04061 -0.05482 0.03863
Br19 -0.00107 0.00088 0.00013
Br20 0.00004 0.00188 0.00180
Br21 0.00055 -0.00202 0.00122
Br22 0.00021 -0.00071 -0.00062
Br23 -0.00082 -0.00263 -0.00428
Br24 0.00017 0.00004 0.00024
Br25 0.00051 0.00232 -0.00061
Br26 -0.00248 -0.00006 -0.00273
Br27 0.00030 0.00104 0.00025
Br28 -0.00148 0.00116 -0.00080
Br29 0.00160 0.00106 0.00073
Br30 -0.00102 -0.00032 0.00028
Br31 0.00164 -0.00062 -0.00022
Br32 -0.00166 0.00088 -0.00030
Ag1 0.00095 0.00082 -0.00099
Ag2 0.00389 0.00438 -0.00437
Ag3 0.00164 -0.00115 0.00017
Ag4 0.00003 -0.00240 0.00007

Al1 moved by 0.00053 0.00501 0.01413; energy -152894.982026
O1 -0.00149 -0.00001 -0.00192
O2 0.00090 0.00108 -0.00026
O3 0.00030 0.00087 -0.00530
O4 -0.02772 -0.03236 0.05690
Al1 0.06813 -0.01819 -0.21514
Al2 0.00240 0.00027 0.00630
Al3 -0.00102 -0.00161 -0.00101
Al4 0.00085 -0.00327 0.00409
Cr1 0.00088 0.00210 -0.00019
Cr2 0.00142 -0.00252 0.00415
Cr3 -0.01411 -0.01968 0.02422
Cr4 -0.00100 -0.00097 0.00232
Ga1 0.00074 -0.00034 0.00358
Ga2 0.00237 0.00337 -0.00263
Ga3 0.00145 0.00109 0.00130
Ga4 -0.00497 0.00037 -0.00722
Br1 -0.00146 0.00074 -0.00226
Br2 0.00001 -0.00008 0.00073
Br3 -0.07243 0.04283 0.06026
Br4 -0.00088 0.00283 0.00034
Br5 -0.00021 -0.00025 0.00045
Br6 0.02503 0.03922 0.05589
Br7 -0.00020 -0.00274 -0.00190
Br8 0.00037 -0.00062 -0.00109
Br9 -0.00185 -0.00064 0.00017
Br10 -0.00224 -0.00081 0.00203
Br11 0.00165 0.00096 -0.00127
Br12 0.00039 0.00063 0.00054
Br13 0.00290 -0.00054 0.00151
Br14 0.00124 -0.00109 0.00100
Br15 0.00227 -0.00013 -0.00296
Br16 -0.00202 0.00007 -0.00170
Br17 -0.00010 0.00146 -0.00131
Br18 0.01794 -0.01836 0.02718
Br19 -0.00091 0.00038 0.00036
Br20 0.00012 0.00162 0.00109
Br21 -0.00116 0.00112 -0.00261
Br22 -0.00025 -0.00170 0.00040
Br23 -0.00062 -0.00101 -0.00415
Br24 0.00057 -0.00037 -0.00014
Br25 0.00034 0.00036 0.00085
Br26 0.00159 0.00425 0.00140
Br27 -0.00004 0.00126 -0.00006
Br28 -0.00178 0.00124 -0.00048
Br29 0.00056 -0.00104 0.00090
Br30 -0.00059 -0.00098 0.00031
Br31 0.00132 -0.00042 -0.00113
Br32 -0.00155 0.00024 -0.00111
Ag1 0.00051 0.00060 0.00314
Ag2 0.00100 0.00120 -0.00520
Ag3 0.00169 -0.00089 0.00058
Ag4 -0.00032 0.00043 -0.00094

Al1 moved by -0.00053 -0.00501 -0.01413; energy -152894.982001
O1 -0.00047 0.00069 0.00341
O2 0.00156 0.00133 -0.00344
O3 0.00014 -0.00017 0.00220
O4 0.02720 0.03092 -0.05769
Al1 -0.06306 0.01842 0.21929
Al2 -0.00072 0.00268 -0.00543
Al3 -0.00072 -0.00221 0.00385
Al4 -0.00252 -0.00070 -0.00176
Cr1 -0.00044 -0.00068 0.00093
Cr2 -0.00125 0.00007 -0.00213
Cr3 0.01284 0.02333 -0.02560
Cr4 0.00086 -0.00177 -0.00148
Ga1 0.00090 -0.00556 -0.00554
Ga2 -0.00297 0.00183 0.00395
Ga3 0.00118 0.00196 -0.00281
Ga4 0.00519 0.00544 0.00814
Br1 -0.00056 0.00053 0.00166
Br2 -0.00028 0.00058 -0.00091
Br3 0.06881 -0.04132 -0.05951
Br4 0.00084 0.00092 0.00316
Br5 0.00020 -0.00073 0.00155
Br6 -0.02612 -0.04393 -0.06061
Br7 -0.00032 -0.00225 -0.00118
Br8 0.00009 0.00014 0.00105
Br9 0.00250 -0.00243 -0.00268
Br10 -0.00115 0.00113 -0.00039
Br11 0.00061 0.00164 0.00107
Br12 -0.00058 0.00314 0.00174
Br13 -0.00134 0.00021 -0.00098
Br14 -0.00304 0.00030 -0.00018
Br15 0.00194 -0.00021 0.00137
Br16 0.00006 -0.00080 0.00051
Br17 -0.00046 0.00072 0.00041
Br18 -0.01671 0.01755 -0.02695
Br19 -0.00048 -0.00018 -0.00060
Br20 0.00036 0.00183 0.00194
Br21 0.00060 -0.00122 0.00303
Br22 -0.00004 -0.00124 -0.00130
Br23 0.00094 -0.00247 -0.00004
Br24 0.00030 -0.00023 0.00074
Br25 -0.00007 -0.00263 -0.00290
Br26 -0.00416 -0.00291 -0.00031
Br27 0.00119 0.00050 0.00112
Br28 -0.00098 0.00053 0.00012
Br29 0.00173 0.00014 0.00002
Br30 -0.00065 -0.00091 0.00004
Br31 0.00173 -0.00077 0.00107
Br32 -0.00150 0.00109 0.00020
Ag1 0.00117 -0.00006 -0.00276
Ag2 -0.00227 -0.00129 0.00522
Ag3 0.00079 -0.00029 -0.00114
Ag4 -0.00085 -0.00070 0.00053

Al2 moved by 0.01500 0.00003 0.00002; energy -152894.981680
O1 -0.00138 0.00004 0.00052
O2 0.00171 0.00218 -0.00182
O3 0.07897 0.07316 -0.04865
O4 -0.00028 -0.00139 -0.00157
Al1 0.00133 0.00020 0.00177
Al2 -0.25396 0.00510 0.07836
Al3 -0.00136 -0.00236 0.00173
Al4 0.01190 0.01489 -0.00370
Cr1 0.00033 0.00081 0.00126
Cr2 0.00062 -0.00080 0.00093
Cr3 -0.00146 0.00224 -0.00071
Cr4 -0.01404 -0.00920 -0.01552
Ga1 0.00045 -0.00149 -0.00107
Ga2 0.00065 -0.00023 -0.00047
Ga3 0.00351 0.00065 -0.00060
Ga4 -0.00211 0.00459 0.00253
Br1 0.01779 0.01723 0.01741
Br2 -0.00019 0.00039 -0.00008
Br3 -0.00123 0.00025 -0.00052
Br4 0.00017 0.00178 0.00174
Br5 -0.00069 -0.00017 0.00040
Br6 0.00053 -0.00094 -0.00001
Br7 0.00081 -0.00362 -0.00200
Br8 0.09880 -0.05133 -0.06492
Br9 0.00016 -0.00049 -0.00139
Br10 -0.00139 0.00055 0.00153
Br11 0.00222 0.00101 0.00174
Br12 -0.00076 0.00214 0.00084
Br13 0.00222 -0.00098 0.00013
Br14 -0.00025 -0.00084 -0.00026
Br15 0.00212 -0.00045 -0.00073
Br16 -0.00377 -0.00194 -0.00040
Br17 -0.00057 0.00097 -0.00041
Br18 0.00118 -0.00098 -0.00075
Br19 -0.00048 0.00017 -0.00016
Br20 0.00113 0.00216 0.00324
Br21 0.05138 -0.04630 0.03761
Br22 -0.00008 -0.00127 -0.00059
Br23 0.00005 -0.00169 -0.00181
Br24 -0.00050 0.00009 0.00066
Br25 0.00017 -0.00116 -0.00221
Br26 -0.00119 0.00034 0.00050
Br27 0.00059 0.00089 0.00052
Br28 -0.00126 -0.00181 -0.00113
Br29 0.00039 0.00037 0.00045
Br30 -0.00072 -0.00081 0.00026
Br31 0.00169 -0.00031 0.00217
Br32 -0.00137 0.00035 -0.00031
Ag1 0.00952 -0.00069 -0.00385
Ag2 -0.00172 -0.00006 -0.00036
Ag3 0.00039 -0.00059 -0.00012
Ag4 -0.00002 -0.00065 -0.00017

Al2 moved by -0.01500 -0.00003 -0.00002; energy -152894.981661
O1 -0.00059 0.00062 0.00096
O2 0.00074 0.00022 -0.00187
O3 -0.07983 -0.07627 0.04869
O4 -0.00024 -0.00036 -0.00010
Al1 -0.00182 -0.00112 -0.00097
Al2 0.25450 0.00241 -0.07539
Al3 -0.00038 -0.00145 0.00110
Al4 -0.01350 -0.01900 0.00618
Cr1 0.00011 0.00063 -0.00053
Cr2 -0.00045 -0.00166 0.00108
Cr3 0.00001 0.00104 -0.00032
Cr4 0.01396 0.00644 0.01615
Ga1 0.00116 -0.00436 -0.00086
Ga2 -0.00125 0.00544 0.00178
Ga3 -0.00088 0.00240 -0.00091
Ga4 0.00241 0.00136 -0.00158
Br1 -0.01990 -0.01575 -0.01767
Br2 -0.00009 0.00011 -0.00010
Br3 0.00106 -0.00012 0.00006
Br4 -0.00021 0.00200 0.00174
Br5 0.00068 -0.00081 0.00160
Br6 0.00052 -0.00084 -0.00010
Br7 -0.00134 -0.00137 -0.00112
Br8 -0.09458 0.04790 0.06107
Br9 0.00048 -0.00258 -0.00110
Br10 -0.00201 -0.00023 0.00011
Br11 0.00002 0.00161 -0.00196
Br12 0.00057 0.00160 0.00143
Br13 -0.00070 0.00064 0.00039
Br14 -0.00155 0.00007 0.00109
Br15 0.00208 0.00012 -0.00088
Br16 0.00180 0.00122 -0.00081
Br17 0.00001 0.00121 -0.00049
Br18 0.00010 0.00033 0.00142
Br19 -0.00091 0.00003 -0.00008
Br20 -0.00064 0.00129 -0.00018
Br21 -0.05317 0.04838 -0.03886
Br22 -0.00022 -0.00166 -0.00031
Br23 0.00027 -0.00178 -0.00237
Br24 0.00136 -0.00070 -0.00007
Br25 0.00011 -0.00114 0.00014
Br26 -0.00138 0.00099 0.00065
Br27 0.00056 0.00086 0.00053
Br28 -0.00150 0.00357 0.00075
Br29 0.00190 -0.00128 0.00048
Br30 -0.00052 -0.00109 0.00008
Br31 0.00133 -0.00092 -0.00218
Br32 -0.00168 0.00098 -0.00060
Ag1 -0.00784 0.00125 0.00423
Ag2 0.00049 -0.00004 0.00035
Ag3 0.00209 -0.00058 -0.00044
Ag4 -0.00114 0.00039 -0.00024

Al2 moved by 0.00153 0.01492 0.00000; energy -152894.981800
O1 -0.00185 -0.00130 0.00072
O2 0.00164 0.00106 -0.00099
O3 0.07844 0.11831 -0.06183
O4 0.00005 -0.00001 -0.00104
Al1 0.00054 -0.00363 0.00039
Al2 -0.01987 -0.23693 0.06693
Al3 -0.00133 -0.00092 0.00070
Al4 0.01879 0.01723 -0.00610
Cr1 -0.00049 -0.00028 -0.00177
Cr2 0.00011 0.00071 0.00095
Cr3 -0.00114 0.00169 -0.00003
Cr4 -0.01000 -0.02000 -0.02372
Ga1 0.00267 -0.00009 0.00021
Ga2 -0.00098 0.00305 0.00198
Ga3 0.00069 0.00367 -0.00120
Ga4 0.00091 0.00247 -0.00151
Br1 0.01700 0.03439 0.02818
Br2 0.00011 -0.00016 0.00025
Br3 0.00097 0.00076 0.00025
Br4 0.00009 0.00174 0.00162
Br5 0.00054 -0.00117 0.00139
Br6 0.00039 -0.00056 -0.00056
Br7 -0.00057 -0.00056 -0.00002
Br8 -0.03797 0.03134 0.02779
Br9 0.00044 -0.00155 -0.00112
Br10 -0.00127 0.00033 0.00011
Br11 0.00069 0.00359 0.00002
Br12 0.00027 0.00088 0.00061
Br13 0.00022 0.00025 0.00054
Br14 -0.00060 -0.00038 0.00005
Br15 0.00170 -0.00091 -0.00098
Br16 -0.00485 0.00070 -0.00133
Br17 -0.00063 0.00035 -0.00031
Br18 -0.00017 0.00163 -0.00065
Br19 -0.00051 -0.00027 -0.00006
Br20 0.00120 0.00260 0.00362
Br21 -0.04085 0.05496 -0.03840
Br22 -0.00017 -0.00157 -0.00020
Br23 0.00037 -0.00187 -0.00237
Br24 0.00081 -0.00100 0.00003
Br25 0.00021 -0.00129 -0.00044
Br26 -0.00137 0.00070 0.00079
Br27 0.00097 0.00026 0.00042
Br28 -0.00189 -0.00307 -0.00064
Br29 0.00128 -0.00068 0.00031
Br30 -0.00035 -0.00111 0.00044
Br31 0.00250 0.00005 0.00324
Br32 -0.00199 -0.00084 -0.00073
Ag1 -0.00364 -0.00405 0.00449
Ag2 -0.00073 -0.00062 0.00115
Ag3 0.00057 0.00168 -0.00055
Ag4 -0.00095 0.00041 -0.00064

Al2 moved by -0.00153 -0.01492 0.00000; energy -152894.981729
O1 -0.00012 0.00198 0.00075
O2 0.00081 0.00134 -0.00270
O3 -0.08411 -0.12333 0.06526
O4 -0.00057 -0.00174 -0.00063
Al1 -0.00105 0.00272 0.00041
Al2 0.02880 0.24384 -0.07255
Al3 -0.00041 -0.00290 0.00213
Al4 -0.02074 -0.02127 0.00869
Cr1 0.00092 0.00171 0.00252
Cr2 0.00006 -0.00318 0.00107
Cr3 -0.00030 0.00159 -0.00100
Cr4 0.00980 0.01731 0.02444
Ga1 -0.00102 -0.00581 -0.00215
Ga2 0.00038 0.00217 -0.00068
Ga3 0.00195 -0.00062 -0.00030
Ga4 -0.00060 0.00347 0.00245
Br1 -0.01843 -0.03263 -0.02735
Br2 -0.00038 0.00066 -0.00043
Br3 -0.00114 -0.00064 -0.00072
Br4 -0.00012 0.00204 0.00186
Br5 -0.00056 0.00020 0.00061
Br6 0.00066 -0.00122 0.00045
Br7 0.00005 -0.00444 -0.00309
Br8 0.03882 -0.03139 -0.02803
Br9 0.00019 -0.00153 -0.00137
Br10 -0.00213 -0.00001 0.00152
Br11 0.00156 -0.00098 -0.00023
Br12 -0.00047 0.00290 0.00168
Br13 0.00129 -0.00058 -0.00002
Br14 -0.00120 -0.00039 0.00078
Br15 0.00251 0.00058 -0.00062
Br16 0.00291 -0.00144 0.00013
Br17 0.00007 0.00183 -0.00059
Br18 0.00146 -0.00230 0.00132
Br19 -0.00089 0.00046 -0.00017
Br20 -0.00071 0.00086 -0.00057
Br21 0.03844 -0.05411 0.03744
Br22 -0.00013 -0.00136 -0.00070
Br23 -0.00004 -0.00160 -0.00181
Br24 0.00006 0.00039 0.00056
Br25 0.00006 -0.00099 -0.00163
Br26 -0.00119 0.00063 0.00036
Br27 0.00017 0.00150 0.00063
Br28 -0.00084 0.00487 0.00026
Br29 0.00101 -0.00022 0.00062
Br30 -0.00089 -0.00079 -0.00009
Br31 0.00053 -0.00131 -0.00326
Br32 -0.00108 0.00216 -0.00018
Ag1 0.00537 0.00458 -0.00413
Ag2 -0.00050 0.00052 -0.00117
Ag3 0.00192 -0.00286 0.00000
Ag4 -0.00021 -0.00067 0.00023

Al2 moved by 0.00053 0.00501 0.01413; energy -152894.982010
O1 -0.00138 0.00006 0.00242
O2 0.00068 0.00081 -0.00453
O3 -0.02645 -0.02855 0.05327
O4 -0.00015 -0.00033 -0.00454
Al1 0.00130 -0.00166 0.00626
Al2 0.06221 -0.02127 -0.21823
Al3 -0.00077 -0.00225 0.00355
Al4 -0.00458 -0.00373 -0.00729
Cr1 0.00161 -0.00065 0.00352
Cr2 0.00076 0.00024 0.00037
Cr3 -0.00165 0.00209 0.00145
Cr4 -0.01398 -0.02309 0.02736
Ga1 0.00346 -0.00206 -0.00429
Ga2 -0.00032 0.00525 0.00525
Ga3 0.00105 0.00201 -0.00335
Ga4 0.00185 0.00167 0.00331
Br1 0.02612 0.04374 0.06034
Br2 -0.00030 0.00046 -0.00065
Br3 0.00004 -0.00032 -0.00131
Br4 0.00006 0.00165 0.00140
Br5 0.00027 -0.00079 0.00190
Br6 0.00007 -0.00082 -0.00202
Br7 -0.00113 -0.00155 -0.00304
Br8 -0.06967 0.04249 0.05934
Br9 0.00079 -0.00278 -0.00181
Br10 -0.00153 0.00017 -0.00133
Br11 0.00341 0.00059 0.00058
Br12 -0.00223 0.00275 0.00260
Br13 -0.00030 0.00028 -0.00069
Br14 -0.00033 -0.00074 -0.00076
Br15 0.00151 -0.00127 0.00041
Br16 0.00116 -0.00065 0.00101
Br17 -0.00038 0.00084 0.00048
Br18 -0.00022 0.00084 -0.00248
Br19 -0.00052 -0.00001 -0.00063
Br20 -0.00064 0.00245 -0.00070
Br21 0.01732 -0.01817 0.02768
Br22 0.00005 -0.00107 -0.00131
Br23 0.00005 -0.00189 -0.00254
Br24 0.00024 -0.00015 0.00076
Br25 -0.00024 -0.00089 -0.00133
Br26 -0.00154 0.00085 -0.00066
Br27 0.00061 0.00086 0.00067
Br28 -0.00121 0.00191 0.00168
Br29 0.00110 -0.00086 -0.00020
Br30 -0.00127 -0.00054 -0.00042
Br31 0.00436 0.00294 0.00104
Br32 -0.00209 0.00004 0.00000
Ag1 0.00251 0.00128 -0.00508
Ag2 -0.00097 0.00021 0.00291
Ag3 0.00143 0.00003 -0.00103
Ag4 -0.00015 -0.00043 0.00066

Al2 moved by -0.00053 -0.00501 -0.01413; energy -152894.982001
O1 -0.00059 0.00062 -0.00093
O2 0.00178 0.00159 0.00084
O3 0.02693 0.02899 -0.05716
O4 -0.00037 -0.00144 0.00289
Al1 -0.00185 0.00079 -0.00548
Al2 -0.06626 0.02308 0.21567
Al3 -0.00096 -0.00156 -0.00071
Al4 0.00299 -0.00009 0.00963
Cr1 -0.00118 0.00207 -0.00280
Cr2 -0.00059 -0.00270 0.00164
Cr3 0.00020 0.00120 -0.00249
Cr4 0.01366 0.01999 -0.02618
Ga1 -0.00181 -0.00383 0.00231
Ga2 -0.00028 -0.00004 -0.00395
Ga3 0.00159 0.00104 0.00184
Ga4 -0.00155 0.00429 -0.00236
Br1 -0.02594 -0.03953 -0.05633
Br2 0.00003 0.00003 0.00046
Br3 -0.00020 0.00043 0.00083
Br4 -0.00009 0.00213 0.00209
Br5 -0.00028 -0.00018 0.00010
Br6 0.00099 -0.00097 0.00191
Br7 0.00061 -0.00342 -0.00006
Br8 0.07359 -0.04441 -0.06059
Br9 -0.00016 -0.00029 -0.00068
Br10 -0.00187 0.00015 0.00296
Br11 -0.00114 0.00204 -0.00077
Br12 0.00203 0.00103 -0.00030
Br13 0.00182 -0.00062 0.00121
Br14 -0.00148 -0.00003 0.00159
Br15 0.00269 0.00094 -0.00200
Br16 -0.00315 -0.00010 -0.00221
Br17 -0.00018 0.00135 -0.00138
Br18 0.00154 -0.00152 0.00320
Br19 -0.00088 0.00021 0.00040
Br20 0.00113 0.00101 0.00375
Br21 -0.01779 0.01821 -0.02677
Br22 -0.00034 -0.00186 0.00041
Br23 0.00028 -0.00159 -0.00164
Br24 0.00062 -0.00046 -0.00017
Br25 0.00052 -0.00141 -0.00075
Br26 -0.00103 0.00048 0.00180
Br27 0.00054 0.00090 0.00038
Br28 -0.00155 -0.00015 -0.00206
Br29 0.00119 -0.00005 0.00113
Br30 0.00003 -0.00136 0.00077
Br31 -0.00131 -0.00415 -0.00105
Br32 -0.00096 0.00129 -0.00090
Ag1 -0.00077 -0.00075 0.00541
Ag2 -0.00024 -0.00031 -0.00294
Ag3 0.00105 -0.00121 0.00047
Ag4 -0.00101 0.00017 -0.00107

Al3 moved by 0.01500 0.00003 0.00002; energy -152894.981672
O1 -0.00108 -0.00031 0.00014
O2 0.07997 0.07908 -0.05548
O3 0.00061 0.00123 -0.00154
O4 -0.00069 -0.00117 -0.00101
Al1 0.00188 -0.00136 0.00048
Al2 0.00032 0.00110 0.00069
Al3 -0.25298 -0.00408 0.07950
Al4 0.00007 -0.00460 0.00011
Cr1 -0.01332 -0.00711 -0.01476
Cr2 -0.00068 -0.00061 0.00079
Cr3 -0.00021 0.00208 -0.00062
Cr4 0.00010 -0.00126 0.00140
Ga1 -0.00144 -0.00126 0.00115
Ga2 0.01232 0.01811 -0.00379
Ga3 0.00294 0.00215 0.00040
Ga4 -0.00015 0.00435 0.00032
Br1 -0.00095 0.00080 -0.00045
Br2 0.05222 -0.04715 0.03943
Br3 -0.00100 0.00052 0.00012
Br4 -0.00013 0.00194 0.00204
Br5 0.00037 -0.00117 -0.00016
Br6 0.00023 -0.00102 0.00000
Br7 0.00061 -0.00205 0.00018
Br8 0.00049 -0.00019 -0.00008
Br9 0.00040 -0.00402 -0.00221
Br10 -0.00143 0.00065 0.00285
Br11 0.00103 0.00144 -0.00001
Br12 -0.00005 0.00187 -0.00005
Br13 0.00088 -0.00048 0.00039
Br14 -0.00088 -0.00037 0.00040
Br15 0.00219 -0.00051 -0.00087
Br16 -0.00167 0.00037 -0.00061
Br17 -0.00025 0.00102 -0.00038
Br18 0.00004 0.00009 -0.00024
Br19 0.09357 -0.04778 -0.06099
Br20 0.00128 0.00058 0.00113
Br21 -0.00031 0.00007 0.00026
Br22 0.01836 0.01449 0.01623
Br23 0.00036 -0.00184 -0.00208
Br24 -0.00044 0.00008 -0.00004
Br25 -0.00055 -0.00085 -0.00132
Br26 -0.00125 0.00039 0.00066
Br27 0.00123 0.00040 -0.00018
Br28 -0.00161 0.00205 0.00017
Br29 -0.00084 -0.00189 0.00076
Br30 0.00047 -0.00126 0.00194
Br31 0.00181 -0.00022 0.00051
Br32 -0.00006 -0.00018 -0.00057
Ag1 0.00142 -0.00023 0.00022
Ag2 -0.00147 -0.00008 0.00018
Ag3 0.00012 -0.00056 -0.00067
Ag4 0.00815 -0.00126 -0.00435

Al3 moved by -0.01500 -0.00003 -0.00002; energy -152894.981692
O1 -0.00088 0.00099 0.00134
O2 -0.07627 -0.07296 0.04862
O3 -0.00016 -0.00054 -0.00156
O4 0.00018 -0.00057 -0.00065
Al1 -0.00237 0.00042 0.00033
Al2 0.00130 0.00192 0.00015
Al3 0.25240 -0.00419 -0.07874
Al4 -0.00175 0.00066 0.00222
Cr1 0.01371 0.00856 0.01568
Cr2 0.00085 -0.00186 0.00122
Cr3 -0.00125 0.00120 -0.00042
Cr4 -0.00022 -0.00148 -0.00057
Ga1 0.00308 -0.00464 -0.00312
Ga2 -0.01302 -0.01276 0.00496
Ga3 -0.00031 0.00089 -0.00190
Ga4 0.00048 0.00155 0.00059
Br1 -0.00106 0.00046 -0.00014
Br2 -0.05123 0.04550 -0.03786
Br3 0.00083 -0.00039 -0.00060
Br4 0.00009 0.00184 0.00145
Br5 -0.00039 0.00018 0.00214
Br6 0.00082 -0.00076 -0.00011
Br7 -0.00115 -0.00295 -0.00329
Br8 -0.00002 -0.00029 0.00004
Br9 0.00025 0.00096 -0.00028
Br10 -0.00194 -0.00029 -0.00126
Br11 0.00122 0.00117 -0.00018
Br12 -0.00014 0.00191 0.00234
Br13 0.00063 0.00015 0.00013
Br14 -0.00091 -0.00040 0.00043
Br15 0.00202 0.00018 -0.00073
Br16 -0.00028 -0.00111 -0.00058
Br17 -0.00031 0.00116 -0.00053
Br18 0.00124 -0.00075 0.00089
Br19 -0.09871 0.05090 0.06455
Br20 -0.00079 0.00287 0.00194
Br21 -0.00022 -0.00018 0.00022
Br22 -0.01856 -0.01762 -0.01744
Br23 -0.00003 -0.00163 -0.00210
Br24 0.00130 -0.00069 0.00063
Br25 0.00083 -0.00140 -0.00073
Br26 -0.00131 0.00094 0.00050
Br27 -0.00008 0.00135 0.00124
Br28 -0.00115 -0.00028 -0.00054
Br29 0.00316 0.00096 0.00019
Br30 -0.00169 -0.00066 -0.00157
Br31 0.00125 -0.00098 -0.00056
Br32 -0.00300 0.00152 -0.00034
Ag1 0.00028 0.00077 0.00014
Ag2 0.00024 -0.00003 -0.00020
Ag3 0.00236 -0.00062 0.00012
Ag4 -0.00930 0.00098 0.00393

Al3 moved by 0.00153 0.01492 0.00000; energy -152894.981743
O1 -0.00051 0.00129 0.00039
O2 0.08669 0.12366 -0.07346
O3 0.00066 0.00023 -0.00073
O4 -0.00108 -0.00251 -0.00084
Al1 -0.00089 0.00166 -0.00002
Al2 0.00031 0.00250 -0.00027
Al3 -0.02991 -0.24140 0.07789
Al4 -0.00150 -0.00161 0.00237
Cr1 -0.00975 -0.01773 -0.02269
Cr2 -0.00035 -0.00112 0.00156
Cr3 -0.00066 0.00367 -0.00059
Cr4 -0.00078 -0.00241 -0.00163
Ga1 0.00152 -0.00345 -0.00304
Ga2 0.01810 0.02116 -0.00614
Ga3 0.00209 -0.00162 -0.00055
Ga4 0.00196 0.00585 0.00159
Br1 -0.00101 0.00054 -0.00006
Br2 -0.03771 0.05270 -0.03698
Br3 0.00026 -0.00072 -0.00047
Br4 0.00019 0.00174 0.00145
Br5 -0.00083 0.00145 0.00009
Br6 0.00016 -0.00166 0.00014
Br7 0.00073 -0.00162 0.00057
Br8 0.00046 -0.00064 -0.00002
Br9 -0.00009 -0.00491 -0.00159
Br10 -0.00045 0.00106 0.00406
Br11 0.00139 0.00116 0.00016
Br12 -0.00003 0.00174 0.00173
Br13 0.00033 -0.00167 -0.00001
Br14 -0.00049 -0.00101 0.00032
Br15 0.00202 -0.00013 -0.00060
Br16 -0.00085 -0.00059 -0.00073
Br17 -0.00042 0.00139 -0.00100
Br18 0.00115 -0.00105 0.00068
Br19 -0.03905 0.03118 0.02787
Br20 -0.00010 0.00362 0.00288
Br21 -0.00001 -0.00048 0.00057
Br22 0.01690 0.03178 0.02617
Br23 0.00027 -0.00189 -0.00222
Br24 0.00132 0.00020 0.00076
Br25 0.00051 -0.00214 -0.00153
Br26 -0.00168 -0.00008 0.00040
Br27 0.00090 0.00085 0.00014
Br28 -0.00125 0.00082 -0.00019
Br29 -0.00267 0.00071 -0.00038
Br30 -0.00101 0.00127 0.00036
Br31 0.00196 -0.00035 -0.00065
Br32 -0.00204 0.00108 -0.00017
Ag1 0.00048 0.00081 -0.00025
Ag2 -0.00123 0.00220 -0.00029
Ag3 0.00117 -0.00118 0.00089
Ag4 -0.00513 -0.00436 0.00412

Al3 moved by -0.00153 -0.01492 0.00000; energy -152894.981825
O1 -0.00145 -0.00060 0.00109
O2 -0.07822 -0.11573 0.06312
O3 -0.00021 0.00046 -0.00236
O4 0.00056 0.00077 -0.00082
Al1 0.00039 -0.00259 0.00083
Al2 0.00131 0.00052 0.00111
Al3 0.02104 0.23382 -0.06838
Al4 -0.00018 -0.00234 -0.00003
Cr1 0.01026 0.01913 0.02353
Cr2 0.00051 -0.00134 0.00045
Cr3 -0.00080 -0.00038 -0.00045
Cr4 0.00066 -0.00033 0.00245
Ga1 0.00012 -0.00245 0.00107
Ga2 -0.01846 -0.01589 0.00720
Ga3 0.00056 0.00465 -0.00095
Ga4 -0.00168 0.00009 -0.00067
Br1 -0.00100 0.00072 -0.00053
Br2 0.03924 -0.05310 0.03820
Br3 -0.00044 0.00084 0.00000
Br4 -0.00023 0.00205 0.00204
Br5 0.00082 -0.00242 0.00189
Br6 0.00089 -0.00012 -0.00025
Br7 -0.00127 -0.00338 -0.00367
Br8 0.00001 0.00015 -0.00003
Br9 0.00070 0.00183 -0.00089
Br10 -0.00292 -0.00068 -0.00247
Br11 0.00087 0.00145 -0.00035
Br12 -0.00017 0.00204 0.00056
Br13 0.00120 0.00135 0.00053
Br14 -0.00130 0.00024 0.00051
Br15 0.00219 -0.00019 -0.00099
Br16 -0.00110 -0.00015 -0.00045
Br17 -0.00014 0.00079 0.00010
Br18 0.00013 0.00039 -0.00003
Br19 0.03729 -0.03143 -0.02791
Br20 0.00057 -0.00017 0.00019
Br21 -0.00051 0.00036 -0.00009
Br22 -0.01778 -0.03524 -0.02850
Br23 0.00005 -0.00158 -0.00196
Br24 -0.00046 -0.00081 -0.00017
Br25 -0.00022 -0.00015 -0.00053
Br26 -0.00088 0.00141 0.00076
Br27 0.00026 0.00090 0.00091
Br28 -0.00151 0.00095 -0.00018
Br29 0.00497 -0.00161 0.00132
Br30 -0.00023 -0.00318 0.00000
Br31 0.00110 -0.00085 0.00059
Br32 -0.00101 0.00026 -0.00074
Ag1 0.00122 -0.00027 0.00062
Ag2 -0.00001 -0.00230 0.00027
Ag3 0.00130 0.00000 -0.00144
Ag4 0.00393 0.00412 -0.00453

Al3 moved by 0.00053 0.00501 0.01413; energy -152894.982018
O1 -0.00074 0.00095 -0.00301
O2 -0.02731 -0.03091 0.05719
O3 -0.00027 -0.00002 -0.00420
O4 -0.00060 -0.00107 0.00075
Al1 -0.00050 -0.00009 -0.00205
Al2 0.00094 0.00114 0.00255
Al3 0.06782 -0.01961 -0.21629
Al4 -0.00081 0.00055 0.00551
Cr1 -0.01334 -0.02022 0.02578
Cr2 -0.00082 -0.00080 0.00316
Cr3 -0.00004 0.00305 -0.00102
Cr4 0.00116 -0.00271 0.00343
Ga1 0.00245 -0.00432 0.00184
Ga2 -0.00572 -0.00032 -0.00704
Ga3 0.00286 0.00034 0.00526
Ga4 0.00278 0.00376 -0.00281
Br1 -0.00080 0.00103 -0.00112
Br2 0.01794 -0.01833 0.02780
Br3 -0.00026 0.00029 0.00023
Br4 -0.00015 0.00176 0.00126
Br5 -0.00094 0.00086 -0.00175
Br6 0.00043 -0.00113 0.00079
Br7 -0.00108 -0.00178 -0.00363
Br8 0.00038 -0.00034 -0.00050
Br9 0.00052 0.00003 0.00065
Br10 0.00121 0.00375 0.00159
Br11 0.00050 0.00169 -0.00071
Br12 -0.00048 0.00217 0.00083
Br13 0.00017 -0.00076 0.00069
Br14 -0.00088 -0.00041 0.00055
Br15 0.00188 0.00008 -0.00209
Br16 -0.00105 -0.00076 -0.00126
Br17 -0.00079 0.00114 -0.00261
Br18 0.00082 -0.00070 0.00118
Br19 -0.07312 0.04392 0.06010
Br20 -0.00056 0.00259 0.00008
Br21 -0.00043 0.00018 -0.00031
Br22 0.02461 0.03911 0.05520
Br23 0.00021 -0.00196 -0.00246
Br24 0.00048 -0.00090 -0.00071
Br25 -0.00199 -0.00020 0.00042
Br26 -0.00182 -0.00036 0.00176
Br27 0.00115 0.00051 -0.00066
Br28 -0.00092 -0.00043 -0.00099
Br29 0.00332 -0.00087 0.00175
Br30 0.00157 -0.00170 0.00075
Br31 0.00170 -0.00054 -0.00190
Br32 -0.00258 0.00113 -0.00143
Ag1 0.00129 -0.00002 0.00105
Ag2 -0.00032 0.00050 -0.00075
Ag3 0.00097 -0.00035 0.00262
Ag4 0.00115 0.00108 -0.00549

Al3 moved by -0.00053 -0.00501 -0.01413; energy -152894.981979
O1 -0.00123 -0.00026 0.00449
O2 0.02984 0.03374 -0.06006
O3 0.00072 0.00070 0.00111
O4 0.00009 -0.00067 -0.00243
Al1 0.00000 -0.00085 0.00286
Al2 0.00068 0.00189 -0.00172
Al3 -0.06413 0.01690 0.22249
Al4 -0.00086 -0.00449 -0.00318
Cr1 0.01397 0.02200 -0.02541
Cr2 0.00099 -0.00167 -0.00115
Cr3 -0.00142 0.00023 -0.00001
Cr4 -0.00129 -0.00001 -0.00260
Ga1 -0.00080 -0.00161 -0.00381
Ga2 0.00503 0.00541 0.00833
Ga3 -0.00017 0.00265 -0.00674
Ga4 -0.00247 0.00217 0.00377
Br1 -0.00121 0.00023 0.00054
Br2 -0.01821 0.01862 -0.02838
Br3 0.00009 -0.00017 -0.00071
Br4 0.00012 0.00202 0.00222
Br5 0.00089 -0.00182 0.00368
Br6 0.00062 -0.00065 -0.00091
Br7 0.00055 -0.00322 0.00054
Br8 0.00009 -0.00015 0.00046
Br9 0.00011 -0.00308 -0.00313
Br10 -0.00461 -0.00342 -0.00001
Br11 0.00176 0.00091 0.00051
Br12 0.00028 0.00161 0.00147
Br13 0.00134 0.00044 -0.00018
Br14 -0.00092 -0.00036 0.00028
Br15 0.00233 -0.00040 0.00050
Br16 -0.00090 0.00001 0.00007
Br17 0.00022 0.00105 0.00170
Br18 0.00046 0.00004 -0.00053
Br19 0.06830 -0.04231 -0.05914
Br20 0.00103 0.00084 0.00297
Br21 -0.00009 -0.00029 0.00079
Br22 -0.02705 -0.04500 -0.06065
Br23 0.00011 -0.00151 -0.00172
Br24 0.00037 0.00031 0.00131
Br25 0.00227 -0.00208 -0.00250
Br26 -0.00074 0.00169 -0.00062
Br27 0.00000 0.00125 0.00172
Br28 -0.00183 0.00220 0.00063
Br29 -0.00098 -0.00003 -0.00081
Br30 -0.00282 -0.00022 -0.00041
Br31 0.00135 -0.00066 0.00185
Br32 -0.00048 0.00021 0.00052
Ag1 0.00040 0.00057 -0.00069
Ag2 -0.00091 -0.00061 0.00074
Ag3 0.00149 -0.00083 -0.00316
Ag4 -0.00236 -0.00132 0.00512

Al4 moved by 0.01500 0.00003 0.00002; energy -152894.981437
O1 -0.00143 0.00028 0.00072
O2 0.00054 0.00102 -0.00274
O3 0.12346 0.11156 -0.00728
O4 0.00034 -0.00075 -0.00118
Al1 -0.00251 0.00050 0.00194
Al2 0.01352 0.02020 -0.01066
Al3 0.00003 -0.00266 0.00169
Al4 -0.28386 -0.07239 -0.03182
Cr1 0.00126 0.00060 0.00233
Cr2 0.00215 -0.00006 -0.00031
Cr3 -0.00119 0.00155 -0.00060
Cr4 0.00515 0.01035 0.02868
Ga1 0.00252 -0.00463 -0.00242
Ga2 -0.00014 0.00349 0.00101
Ga3 0.00089 0.00329 0.00138
Ga4 0.00008 0.00246 0.00052
Br1 -0.00283 -0.00140 -0.00114
Br2 -0.00041 0.00048 -0.00030
Br3 0.00070 0.00009 -0.00155
Br4 0.00007 0.00184 0.00191
Br5 -0.00036 -0.00085 0.00087
Br6 0.00070 -0.00099 -0.00030
Br7 0.00014 -0.00230 -0.00337
Br8 -0.00366 -0.00082 0.00309
Br9 0.00042 -0.00176 -0.00140
Br10 -0.00170 -0.00022 0.00059
Br11 0.00481 0.00060 0.00101
Br12 -0.00131 0.00399 0.00197
Br13 0.00079 -0.00007 0.00024
Br14 -0.00072 -0.00043 0.00039
Br15 0.00170 -0.00054 -0.00049
Br16 0.11857 -0.03092 0.03560
Br17 -0.00138 0.00030 -0.00079
Br18 0.00149 -0.00070 0.00007
Br19 -0.00111 0.00024 -0.00036
Br20 -0.00063 0.00183 -0.00116
Br21 0.00224 -0.00274 0.00246
Br22 -0.00010 -0.00122 -0.00038
Br23 0.00010 -0.00192 -0.00186
Br24 0.00133 -0.00013 -0.00010
Br25 0.00011 -0.00103 -0.00094
Br26 -0.00125 0.00083 0.00051
Br27 -0.00035 0.00155 0.00028
Br28 0.01527 -0.02483 -0.01709
Br29 0.00115 -0.00059 0.00036
Br30 -0.00068 -0.00084 0.00005
Br31 0.01006 -0.00051 0.00302
Br32 -0.00252 0.00131 -0.00038
Ag1 -0.00372 -0.00989 -0.00166
Ag2 -0.00061 -0.00007 0.00012
Ag3 0.00360 -0.00285 -0.00041
Ag4 -0.00071 -0.00023 -0.00012

Al4 moved by -0.01500 -0.00003 -0.00002; energy -152894.981449
O1 -0.00052 0.00041 0.00076
O2 0.00192 0.00138 -0.00097
O3 -0.11763 -0.10241 0.00448
O4 -0.00087 -0.00100 -0.00049
Al1 0.00204 -0.00144 -0.00113
Al2 -0.01189 -0.01698 0.01153
Al3 -0.00178 -0.00116 0.00115
Al4 0.28478 0.05626 0.03728
Cr1 -0.00084 0.00083 -0.00156
Cr2 -0.00199 -0.00243 0.00234
Cr3 -0.00025 0.00174 -0.00043
Cr4 -0.00539 -0.01295 -0.02779
Ga1 -0.00090 -0.00127 0.00045
Ga2 -0.00046 0.00172 0.00029
Ga3 0.00174 -0.00026 -0.00290
Ga4 0.00023 0.00348 0.00042
Br1 0.00086 0.00271 0.00058
Br2 0.00014 0.00002 0.00011
Br3 -0.00088 0.00003 0.00109
Br4 -0.00011 0.00194 0.00158
Br5 0.00036 -0.00012 0.00113
Br6 0.00035 -0.00079 0.00018
Br7 -0.00064 -0.00271 0.00023
Br8 0.00411 0.00031 -0.00312
Br9 0.00021 -0.00131 -0.00110
Br10 -0.00170 0.00054 0.00104
Br11 -0.00257 0.00199 -0.00123
Br12 0.00113 -0.00022 0.00032
Br13 0.00072 -0.00026 0.00027
Br14 -0.00108 -0.00034 0.00044
Br15 0.00251 0.00022 -0.00111
Br16 -0.12799 0.03320 -0.03969
Br17 0.00084 0.00192 -0.00012
Br18 -0.00021 0.00004 0.00058
Br19 -0.00028 -0.00004 0.00012
Br20 0.00112 0.00162 0.00421
Br21 -0.00277 0.00263 -0.00199
Br22 -0.00020 -0.00171 -0.00052
Br23 0.00022 -0.00155 -0.00232
Br24 -0.00047 -0.00047 0.00070
Br25 0.00016 -0.00126 -0.00113
Br26 -0.00132 0.00050 0.00063
Br27 0.00151 0.00021 0.00077
Br28 -0.01842 0.02676 0.01680
Br29 0.00114 -0.00031 0.00057
Br30 -0.00056 -0.00106 0.00029
Br31 -0.00708 -0.00051 -0.00373
Br32 -0.00052 0.00002 -0.00052
Ag1 0.00545 0.01046 0.00204
Ag2 -0.00062 -0.00004 -0.00013
Ag3 -0.00115 0.00167 -0.00015
Ag4 -0.00045 -0.00003 -0.00029

Al4 moved by 0.00153 0.01492 0.00000; energy -152894.981289
O1 -0.00188 -0.00237 0.00122
O2 0.00154 0.00193 -0.00416
O3 0.12653 0.15176 -0.01076
O4 -0.00057 -0.00120 -0.00013
Al1 0.00119 -0.00103 -0.00062
Al2 0.01909 0.02097 -0.00945
Al3 -0.00340 -0.00135 0.00397
Al4 -0.10027 -0.29546 -0.03858
Cr1 0.00146 -0.00069 0.00285
Cr2 -0.00008 0.00308 -0.00072
Cr3 -0.00136 0.00290 -0.00123
Cr4 0.01153 0.00033 0.03594
Ga1 -0.00064 0.00166 -0.00031
Ga2 0.00061 0.00161 0.00219
Ga3 0.00279 0.00431 -0.00086
Ga4 -0.00035 0.00375 -0.00079
Br1 -0.00236 -0.00077 -0.00244
Br2 0.00037 -0.00004 -0.00038
Br3 -0.00037 0.00031 0.00032
Br4 0.00052 0.00163 0.00239
Br5 0.00156 -0.00112 0.00044
Br6 0.00013 -0.00119 0.00005
Br7 -0.00161 -0.00199 -0.00296
Br8 -0.00351 -0.00006 0.00308
Br9 0.00011 -0.00129 -0.00164
Br10 -0.00185 0.00059 0.00022
Br11 0.00102 0.00071 -0.00196
Br12 0.00069 0.00023 0.00046
Br13 0.00104 -0.00038 0.00051
Br14 -0.00048 -0.00076 0.00037
Br15 0.00154 -0.00170 -0.00055
Br16 -0.02501 0.01760 -0.00912
Br17 -0.00067 -0.00109 -0.00019
Br18 0.00011 -0.00009 0.00077
Br19 0.00078 -0.00070 -0.00138
Br20 -0.00076 0.00222 -0.00195
Br21 0.00001 -0.00355 0.00281
Br22 0.00023 -0.00122 -0.00150
Br23 0.00105 -0.00229 -0.00196
Br24 0.00026 -0.00141 0.00001
Br25 0.00036 -0.00150 -0.00073
Br26 -0.00116 0.00055 0.00080
Br27 0.00173 -0.00015 0.00078
Br28 -0.02308 0.08439 0.05472
Br29 0.00071 -0.00018 0.00019
Br30 -0.00149 -0.00036 -0.00013
Br31 0.00398 0.01514 -0.01694
Br32 -0.00032 -0.00177 -0.00023
Ag1 -0.00224 0.00504 -0.00037
Ag2 -0.00066 -0.00008 0.00002
Ag3 -0.00603 0.00502 -0.00220
Ag4 -0.00073 0.00001 0.00011

Al4 moved by -0.00153 -0.01492 0.00000; energy -152894.981384
O1 -0.00007 0.00307 0.00027
O2 0.00092 0.00048 0.00048
O3 -0.11490 -0.14152 0.00806
O4 0.00005 -0.00055 -0.00154
Al1 -0.00168 0.00009 0.00144
Al2 -0.01717 -0.01785 0.01032
Al3 0.00165 -0.00246 -0.00114
Al4 0.08462 0.28619 0.04414
Cr1 -0.00103 0.00210 -0.00214
Cr2 0.00023 -0.00558 0.00276
Cr3 -0.00009 0.00038 0.00021
Cr4 -0.01146 -0.00313 -0.03501
Ga1 0.00226 -0.00757 -0.00166
Ga2 -0.00121 0.00360 -0.00089
Ga3 -0.00017 -0.00129 -0.00068
Ga4 0.00067 0.00219 0.00174
Br1 0.00038 0.00210 0.00187
Br2 -0.00065 0.00053 0.00020
Br3 0.00020 -0.00018 -0.00080
Br4 -0.00056 0.00216 0.00109
Br5 -0.00156 0.00014 0.00157
Br6 0.00092 -0.00059 -0.00018
Br7 0.00107 -0.00299 -0.00013
Br8 0.00396 -0.00042 -0.00313
Br9 0.00053 -0.00178 -0.00086
Br10 -0.00154 -0.00027 0.00142
Br11 0.00121 0.00187 0.00174
Br12 -0.00088 0.00356 0.00183
Br13 0.00047 0.00005 0.00001
Br14 -0.00131 -0.00001 0.00045
Br15 0.00267 0.00138 -0.00104
Br16 0.02347 -0.01881 0.00804
Br17 0.00014 0.00333 -0.00072
Br18 0.00117 -0.00058 -0.00011
Br19 -0.00216 0.00090 0.00114
Br20 0.00124 0.00123 0.00499
Br21 -0.00055 0.00343 -0.00233
Br22 -0.00053 -0.00171 0.00060
Br23 -0.00072 -0.00118 -0.00223
Br24 0.00061 0.00081 0.00060
Br25 -0.00009 -0.00080 -0.00134
Br26 -0.00140 0.00078 0.00034
Br27 -0.00057 0.00190 0.00027
Br28 0.02221 -0.08669 -0.05859
Br29 0.00159 -0.00073 0.00074
Br30 0.00026 -0.00154 0.00048
Br31 -0.00089 -0.01611 0.01660
Br32 -0.00273 0.00310 -0.00068
Ag1 0.00391 -0.00450 0.00071
Ag2 -0.00057 -0.00003 -0.00003
Ag3 0.00852 -0.00622 0.00163
Ag4 -0.00043 -0.00027 -0.00052

Al4 moved by 0.00053 0.00501 0.01413; energy -152894.981928
O1 -0.00061 -0.00043 0.00262
O2 0.00103 0.00082 -0.00523
O3 0.04540 0.05357 0.02333
O4 0.00009 0.00054 -0.00272
Al1 0.00218 -0.00274 0.00366
Al2 0.00223 0.00145 -0.00885
Al3 -0.00272 -0.00048 0.00623
Al4 -0.06586 -0.13235 -0.18453
Cr1 0.00174 0.00113 0.00295
Cr2 -0.00034 0.00028 -0.00005
Cr3 -0.00208 0.00100 -0.00017
Cr4 0.02492 0.02548 0.01306
Ga1 -0.00089 -0.00069 -0.00258
Ga2 0.00039 0.00374 0.00376
Ga3 0.00174 0.00357 -0.00447
Ga4 0.00002 0.00203 0.00211
Br1 -0.00343 -0.00251 0.00246
Br2 0.00006 0.00014 -0.00119
Br3 -0.00047 0.00040 -0.00057
Br4 0.00034 0.00177 0.00226
Br5 0.00210 -0.00159 0.00123
Br6 0.00011 -0.00072 -0.00127
Br7 -0.00237 -0.00230 -0.00217
Br8 -0.00144 0.00085 0.00237
Br9 0.00056 -0.00216 -0.00208
Br10 -0.00228 0.00002 -0.00037
Br11 0.00268 -0.00088 0.00089
Br12 0.00003 0.00162 0.00144
Br13 0.00064 0.00025 -0.00005
Br14 -0.00071 -0.00038 -0.00006
Br15 0.00198 -0.00089 -0.00001
Br16 0.02440 -0.00347 0.01660
Br17 -0.00061 0.00012 0.00064
Br18 0.00005 0.00099 -0.00146
Br19 0.00062 -0.00074 -0.00159
Br20 -0.00120 0.00130 -0.00043
Br21 0.00046 -0.00096 0.00241
Br22 -0.00001 -0.00210 -0.00231
Br23 0.00073 -0.00208 -0.00199
Br24 -0.00010 -0.00125 0.00049
Br25 0.00016 -0.00106 -0.00125
Br26 -0.00065 0.00106 -0.00033
Br27 0.00145 0.00025 0.00076
Br28 -0.02102 0.07678 0.06290
Br29 0.00096 -0.00073 -0.00007
Br30 -0.00060 -0.00117 -0.00063
Br31 0.00139 -0.01836 0.07821
Br32 -0.00026 -0.00186 0.00012
Ag1 -0.00163 -0.00137 -0.00316
Ag2 -0.00165 -0.00035 0.00136
Ag3 -0.00692 0.00463 -0.00356
Ag4 -0.00058 -0.00019 0.00130

Al4 moved by -0.00053 -0.00501 -0.01413; energy -152894.981918
O1 -0.00135 0.00111 -0.00114
O2 0.00144 0.00159 0.00153
O3 -0.04470 -0.05302 -0.02732
O4 -0.00061 -0.00230 0.00106
Al1 -0.00271 0.00185 -0.00286
Al2 -0.00069 0.00145 0.00975
Al3 0.00098 -0.00333 -0.00339
Al4 0.06101 0.13457 0.18422
Cr1 -0.00131 0.00029 -0.00223
Cr2 0.00052 -0.00273 0.00205
Cr3 0.00062 0.00229 -0.00087
Cr4 -0.02461 -0.02788 -0.01210
Ga1 0.00253 -0.00522 0.00061
Ga2 -0.00099 0.00147 -0.00245
Ga3 0.00090 -0.00052 0.00296
Ga4 0.00030 0.00392 -0.00115
Br1 0.00143 0.00379 -0.00301
Br2 -0.00033 0.00035 0.00101
Br3 0.00031 -0.00029 0.00009
Br4 -0.00037 0.00201 0.00123
Br5 -0.00211 0.00062 0.00078
Br6 0.00094 -0.00107 0.00116
Br7 0.00182 -0.00270 -0.00091
Br8 0.00192 -0.00134 -0.00243
Br9 0.00007 -0.00091 -0.00041
Br10 -0.00112 0.00031 0.00201
Br11 -0.00044 0.00344 -0.00109
Br12 -0.00022 0.00217 0.00086
Br13 0.00087 -0.00058 0.00056
Br14 -0.00109 -0.00040 0.00089
Br15 0.00222 0.00056 -0.00158
Br16 -0.02589 0.00267 -0.01731
Br17 0.00006 0.00207 -0.00154
Br18 0.00124 -0.00168 0.00215
Br19 -0.00200 0.00093 0.00135
Br20 0.00168 0.00215 0.00348
Br21 -0.00099 0.00086 -0.00195
Br22 -0.00028 -0.00083 0.00140
Br23 -0.00040 -0.00139 -0.00219
Br24 0.00096 0.00065 0.00011
Br25 0.00012 -0.00123 -0.00082
Br26 -0.00191 0.00028 0.00147
Br27 -0.00031 0.00151 0.00029
Br28 0.01995 -0.07970 -0.06543
Br29 0.00134 -0.00018 0.00100
Br30 -0.00063 -0.00073 0.00097
Br31 0.00205 0.01572 -0.07319
Br32 -0.00279 0.00319 -0.00102
Ag1 0.00333 0.00186 0.00349
Ag2 0.00043 0.00025 -0.00138
Ag3 0.00942 -0.00584 0.00299
Ag4 -0.00058 -0.00008 -0.00171

Cr1 moved by 0.01500 0.00003 0.00002; energy -152894.982202
O1 -0.00057 0.00061 0.00118
O2 0.03435 0.01205 0.00944
O3 -0.00042 -0.00072 -0.00502
O4 -0.00086 -0.00088 -0.00100
Al1 0.00029 -0.00047 0.00108
Al2 0.00092 0.00078 0.00216
Al3 -0.01435 -0.01064 -0.00953
Al4 0.00021 -0.00083 0.00234
Cr1 -0.18352 0.00810 -0.01858
Cr2 -0.00024 -0.00145 0.00026
Cr3 0.00166 0.00155 -0.00099
Cr4 0.00724 -0.00137 0.01688
Ga1 0.00033 -0.00358 -0.00223
Ga2 0.00500 0.01284 0.02200
Ga3 0.00048 0.00111 -0.00167
Ga4 0.00229 0.00280 0.00006
Br1 -0.00105 0.00123 -0.00126
Br2 0.00232 0.00071 -0.00017
Br3 -0.00020 0.00001 -0.00039
Br4 -0.00088 0.00306 0.00235
Br5 0.00039 -0.00062 0.00108
Br6 0.00038 -0.00117 -0.00013
Br7 0.01225 -0.00132 0.00587
Br8 0.00054 -0.00027 -0.00083
Br9 0.00109 -0.00315 -0.00307
Br10 0.01884 0.01566 -0.00509
Br11 -0.00039 0.00211 -0.00143
Br12 -0.00020 0.00228 0.00126
Br13 0.00007 -0.00074 0.00042
Br14 -0.00183 0.00087 0.00040
Br15 0.00187 -0.00030 -0.00017
Br16 -0.00152 -0.00059 -0.00082
Br17 0.00032 0.00123 -0.00007
Br18 0.00039 -0.00024 0.00019
Br19 0.00084 0.00119 0.00088
Br20 0.03904 -0.02019 -0.00678
Br21 -0.00047 0.00021 -0.00019
Br22 0.02100 0.01563 -0.00287
Br23 0.00007 -0.00164 -0.00201
Br24 0.00040 -0.00005 0.00054
Br25 -0.00067 -0.00059 -0.00112
Br26 -0.00160 0.00058 0.00058
Br27 0.00123 0.00060 0.00063
Br28 -0.00133 0.00043 -0.00050
Br29 0.00037 -0.00125 -0.00178
Br30 0.05282 -0.03149 -0.00720
Br31 0.00171 -0.00150 -0.00120
Br32 -0.00125 0.00072 -0.00029
Ag1 0.00118 0.00021 0.00073
Ag2 -0.00157 0.00013 -0.00038
Ag3 0.00105 -0.00031 -0.00013
Ag4 0.00202 -0.00134 0.00657

Cr1 moved by -0.01500 -0.00003 -0.00002; energy -152894.982197
O1 -0.00139 0.00008 0.00032
O2 -0.03212 -0.00969 -0.01351
O3 0.00086 0.00140 0.00191
O4 0.00034 -0.00086 -0.00067
Al1 -0.00078 -0.00048 -0.00028
Al2 0.00070 0.00223 -0.00132
Al3 0.01269 0.00685 0.01225
Al4 -0.00188 -0.00311 -0.00002
Cr1 0.18375 -0.00654 0.01954
Cr2 0.00041 -0.00102 0.00174
Cr3 -0.00311 0.00172 -0.00003
Cr4 -0.00745 -0.00125 -0.01612
Ga1 0.00130 -0.00233 0.00026
Ga2 -0.00571 -0.00749 -0.02056
Ga3 0.00215 0.00195 0.00015
Ga4 -0.00196 0.00315 0.00088
Br1 -0.00096 0.00003 0.00069
Br2 -0.00259 -0.00024 -0.00002
Br3 0.00003 0.00012 -0.00009
Br4 0.00084 0.00074 0.00114
Br5 -0.00039 -0.00036 0.00093
Br6 0.00068 -0.00060 0.00001
Br7 -0.01266 -0.00367 -0.00881
Br8 -0.00007 -0.00022 0.00079
Br9 -0.00045 0.00009 0.00058
Br10 -0.02161 -0.01431 0.00662
Br11 0.00263 0.00048 0.00123
Br12 0.00001 0.00150 0.00103
Br13 0.00144 0.00041 0.00009
Br14 0.00003 -0.00165 0.00043
Br15 0.00234 -0.00003 -0.00142
Br16 -0.00043 -0.00015 -0.00036
Br17 -0.00088 0.00095 -0.00082
Br18 0.00089 -0.00042 0.00045
Br19 -0.00224 -0.00098 -0.00112
Br20 -0.04121 0.02560 0.00994
Br21 -0.00005 -0.00032 0.00067
Br22 -0.02182 -0.01945 0.00246
Br23 0.00025 -0.00183 -0.00217
Br24 0.00047 -0.00055 0.00006
Br25 0.00093 -0.00170 -0.00093
Br26 -0.00097 0.00075 0.00057
Br27 -0.00006 0.00115 0.00043
Br28 -0.00143 0.00134 0.00013
Br29 0.00193 0.00033 0.00268
Br30 -0.05110 0.02718 0.00709
Br31 0.00133 0.00030 0.00116
Br32 -0.00180 0.00062 -0.00061
Ag1 0.00052 0.00033 -0.00037
Ag2 0.00035 -0.00024 0.00038
Ag3 0.00143 -0.00087 -0.00043
Ag4 -0.00317 0.00107 -0.00694

Cr1 moved by 0.00153 0.01492 0.00000; energy -152894.982327
O1 -0.00142 -0.00070 0.00080
O2 0.01613 0.04016 0.01014
O3 0.00006 0.00208 -0.00003
O4 -0.00155 -0.00329 -0.00093
Al1 0.00025 0.00149 0.00123
Al2 0.00091 0.00043 -0.00049
Al3 -0.00996 -0.02035 -0.01548
Al4 -0.00085 -0.00323 0.00221
Cr1 -0.01133 -0.16731 -0.01840
Cr2 -0.00025 0.00111 0.00117
Cr3 -0.00056 0.00540 -0.00129
Cr4 0.00058 -0.00797 -0.00905
Ga1 0.00072 -0.00169 -0.00228
Ga2 0.01085 0.00386 0.02961
Ga3 0.00193 0.00156 -0.00033
Ga4 0.00159 0.00724 0.00045
Br1 -0.00095 0.00199 0.00034
Br2 0.00108 0.00234 0.00148
Br3 0.00003 -0.00045 -0.00045
Br4 0.00053 0.00188 0.00140
Br5 -0.00016 -0.00028 0.00076
Br6 -0.00028 -0.00234 -0.00005
Br7 0.00078 0.01197 0.01036
Br8 0.00024 -0.00008 -0.00028
Br9 0.00067 -0.00203 -0.00378
Br10 0.01697 0.03744 -0.01138
Br11 -0.00005 0.00235 0.00154
Br12 0.00002 0.00156 0.00138
Br13 0.00069 -0.00169 0.00035
Br14 -0.00003 -0.00099 0.00038
Br15 0.00160 -0.00087 -0.00017
Br16 -0.00112 0.00013 -0.00067
Br17 -0.00074 0.00080 -0.00045
Br18 0.00069 -0.00069 0.00015
Br19 -0.00075 0.00284 0.00151
Br20 -0.01776 0.02609 0.00779
Br21 -0.00011 -0.00022 0.00083
Br22 0.01780 0.03480 -0.00517
Br23 0.00056 -0.00214 -0.00216
Br24 0.00046 -0.00023 0.00018
Br25 -0.00055 -0.00227 -0.00059
Br26 -0.00207 -0.00097 0.00082
Br27 0.00124 0.00044 -0.00016
Br28 -0.00143 0.00119 -0.00024
Br29 -0.00049 0.00238 -0.00138
Br30 -0.02466 0.02761 0.00533
Br31 0.00267 0.00081 -0.00063
Br32 -0.00135 0.00021 -0.00031
Ag1 0.00066 0.00023 -0.00098
Ag2 -0.00104 0.00169 0.00037
Ag3 0.00137 -0.00071 0.00041
Ag4 -0.00160 -0.00160 -0.00387

Cr1 moved by -0.00153 -0.01492 0.00000; energy -152894.982309
O1 -0.00054 0.00139 0.00070
O2 -0.01373 -0.03798 -0.01417
O3 0.00037 -0.00139 -0.00305
O4 0.00103 0.00154 -0.00075
Al1 -0.00074 -0.00243 -0.00043
Al2 0.00071 0.00259 0.00132
Al3 0.00826 0.01670 0.01826
Al4 -0.00083 -0.00071 0.00010
Cr1 0.01096 0.16804 0.01821
Cr2 0.00043 -0.00359 0.00083
Cr3 -0.00088 -0.00213 0.00027
Cr4 -0.00075 0.00525 0.00991
Ga1 0.00091 -0.00423 0.00032
Ga2 -0.01132 0.00132 -0.02813
Ga3 0.00071 0.00150 -0.00119
Ga4 -0.00125 -0.00128 0.00049
Br1 -0.00106 -0.00074 -0.00091
Br2 -0.00135 -0.00185 -0.00167
Br3 -0.00021 0.00057 -0.00002
Br4 -0.00058 0.00190 0.00208
Br5 0.00015 -0.00070 0.00125
Br6 0.00133 0.00057 -0.00007
Br7 -0.00120 -0.01684 -0.01319
Br8 0.00023 -0.00040 0.00024
Br9 -0.00005 -0.00103 0.00128
Br10 -0.01833 -0.03415 0.01266
Br11 0.00230 0.00024 -0.00173
Br12 -0.00021 0.00222 0.00091
Br13 0.00082 0.00135 0.00016
Br14 -0.00177 0.00022 0.00045
Br15 0.00262 0.00056 -0.00143
Br16 -0.00083 -0.00087 -0.00051
Br17 0.00018 0.00138 -0.00045
Br18 0.00060 0.00002 0.00050
Br19 -0.00066 -0.00265 -0.00174
Br20 0.01747 -0.02226 -0.00471
Br21 -0.00041 0.00011 -0.00035
Br22 -0.01973 -0.04000 0.00555
Br23 -0.00024 -0.00132 -0.00202
Br24 0.00040 -0.00038 0.00041
Br25 0.00082 -0.00002 -0.00147
Br26 -0.00050 0.00229 0.00033
Br27 -0.00009 0.00132 0.00122
Br28 -0.00133 0.00058 -0.00012
Br29 0.00282 -0.00330 0.00230
Br30 0.02441 -0.02992 -0.00513
Br31 0.00038 -0.00201 0.00060
Br32 -0.00170 0.00113 -0.00060
Ag1 0.00104 0.00031 0.00133
Ag2 -0.00018 -0.00179 -0.00037
Ag3 0.00111 -0.00047 -0.00098
Ag4 0.00044 0.00135 0.00348

Cr1 moved by 0.00053 0.00501 0.01413; energy -152894.981554
O1 -0.00083 0.00026 -0.00009
O2 0.01597 0.02404 0.11074
O3 -0.00272 0.00214 -0.00312
O4 -0.00008 -0.00102 -0.00033
Al1 -0.00021 0.00013 0.00014
Al2 0.00168 -0.00098 0.00400
Al3 -0.01842 -0.02876 0.02938
Al4 0.00100 -0.00021 0.00328
Cr1 -0.02206 -0.07184 -0.26196
Cr2 -0.00071 -0.00023 0.00130
Cr3 -0.00110 0.00215 -0.00105
Cr4 0.01582 -0.01430 -0.00526
Ga1 0.00069 -0.00326 -0.00083
Ga2 0.03007 0.03402 0.00949
Ga3 0.00126 0.00198 0.00121
Ga4 -0.00073 0.00278 0.00002
Br1 -0.00105 0.00207 -0.00113
Br2 -0.00088 0.00447 -0.00246
Br3 -0.00024 -0.00022 -0.00034
Br4 0.00034 0.00156 0.00171
Br5 0.00015 -0.00046 0.00021
Br6 0.00052 -0.00101 0.00019
Br7 0.00195 0.01417 0.06072
Br8 0.00055 0.00002 -0.00158
Br9 -0.00029 -0.00577 -0.00199
Br10 -0.00022 0.00292 0.01527
Br11 -0.00140 0.00342 0.00145
Br12 -0.00022 0.00230 0.00097
Br13 0.00102 -0.00025 0.00029
Br14 -0.00049 -0.00059 0.00061
Br15 0.00191 -0.00055 -0.00078
Br16 -0.00100 -0.00037 -0.00081
Br17 -0.00053 0.00091 -0.00076
Br18 0.00090 -0.00053 0.00026
Br19 0.00269 0.00130 -0.00300
Br20 -0.01039 0.01463 0.01892
Br21 -0.00061 0.00041 -0.00038
Br22 0.00416 0.00688 0.01302
Br23 0.00057 -0.00187 -0.00180
Br24 0.00059 -0.00062 -0.00025
Br25 0.00053 -0.00139 -0.00014
Br26 -0.00104 0.00079 0.00083
Br27 0.00150 0.00004 0.00054
Br28 -0.00147 0.00006 -0.00086
Br29 -0.00328 -0.00042 0.00019
Br30 -0.01482 0.01389 0.01856
Br31 0.00039 -0.00108 -0.00046
Br32 -0.00157 0.00069 -0.00061
Ag1 0.00103 -0.00034 0.00020
Ag2 -0.00168 0.00089 -0.00031
Ag3 0.00117 0.00042 0.00081
Ag4 0.00159 -0.00326 -0.00405

Cr1 moved by -0.00053 -0.00501 -0.01413; energy -152894.981571
O1 -0.00114 0.00042 0.00156
O2 -0.01134 -0.01978 -0.10333
O3 0.00315 -0.00145 0.00000
O4 -0.00044 -0.00072 -0.00133
Al1 -0.00028 -0.00106 0.00065
Al2 -0.00006 0.00398 -0.00315
Al3 0.01643 0.02452 -0.02601
Al4 -0.00266 -0.00372 -0.00093
Cr1 0.02100 0.07184 0.25585
Cr2 0.00089 -0.00224 0.00071
Cr3 -0.00035 0.00113 0.00002
Cr4 -0.01594 0.01156 0.00607
Ga1 0.00094 -0.00264 -0.00113
Ga2 -0.03013 -0.02832 -0.00799
Ga3 0.00138 0.00107 -0.00270
Ga4 0.00105 0.00316 0.00091
Br1 -0.00095 -0.00082 0.00055
Br2 0.00060 -0.00395 0.00225
Br3 0.00006 0.00035 -0.00013
Br4 -0.00037 0.00221 0.00177
Br5 -0.00016 -0.00052 0.00179
Br6 0.00054 -0.00077 -0.00030
Br7 -0.00357 -0.01985 -0.06910
Br8 -0.00008 -0.00051 0.00152
Br9 0.00091 0.00267 -0.00052
Br10 -0.00323 -0.00268 -0.01348
Br11 0.00362 -0.00080 -0.00163
Br12 0.00003 0.00149 0.00131
Br13 0.00049 -0.00009 0.00022
Br14 -0.00130 -0.00018 0.00022
Br15 0.00229 0.00023 -0.00082
Br16 -0.00095 -0.00038 -0.00038
Br17 -0.00003 0.00127 -0.00015
Br18 0.00038 -0.00013 0.00040
Br19 -0.00406 -0.00109 0.00273
Br20 0.01088 -0.01118 -0.01580
Br21 0.00009 -0.00052 0.00086
Br22 -0.00431 -0.00959 -0.01388
Br23 -0.00025 -0.00160 -0.00239
Br24 0.00027 0.00002 0.00084
Br25 -0.00026 -0.00090 -0.00193
Br26 -0.00153 0.00055 0.00033
Br27 -0.00035 0.00172 0.00051
Br28 -0.00129 0.00170 0.00049
Br29 0.00554 -0.00050 0.00073
Br30 0.01364 -0.01575 -0.01808
Br31 0.00267 -0.00012 0.00040
Br32 -0.00148 0.00065 -0.00030
Ag1 0.00067 0.00089 0.00017
Ag2 0.00044 -0.00099 0.00029
Ag3 0.00130 -0.00159 -0.00137
Ag4 -0.00275 0.00299 0.00365

Cr2 moved by 0.01500 0.00003 0.00002; energy -152894.982200
O1 0.03255 0.01230 0.01510
O2 0.00160 0.00144 -0.00139
O3 -0.00035 0.00042 -0.00171
O4 -0.00092 -0.00191 -0.00436
Al1 -0.00013 -0.00122 0.00209
Al2 0.00134 0.00149 0.00113
Al3 -0.00163 -0.00226 0.00063
Al4 0.00122 -0.00234 0.00076
Cr1 -0.00010 0.00041 -0.00036
Cr2 -0.18358 0.00689 -0.02013
Cr3 0.00666 0.00158 0.01637
Cr4 0.00232 -0.00148 -0.00006
Ga1 0.00586 0.00638 0.01954
Ga2 -0.00077 0.00197 -0.00057
Ga3 -0.01182 -0.00767 -0.01124
Ga4 0.00119 0.00409 0.00160
Br1 -0.00112 0.00035 -0.00036
Br2 0.00022 0.00012 -0.00006
Br3 0.00021 0.00005 -0.00103
Br4 0.01213 0.00293 0.00834
Br5 0.00235 0.00012 0.00084
Br6 0.00048 -0.00029 -0.00105
Br7 -0.00114 -0.00142 -0.00095
Br8 0.00013 -0.00029 -0.00018
Br9 0.00019 -0.00114 -0.00114
Br10 -0.00194 0.00009 0.00142
Br11 0.00016 0.00250 -0.00010
Br12 0.00060 0.00025 -0.00067
Br13 0.00020 -0.00036 0.00004
Br14 -0.00239 0.00044 -0.00093
Br15 0.02101 0.01337 -0.00633
Br16 -0.00161 -0.00104 -0.00037
Br17 0.02102 0.01898 -0.00238
Br18 0.00043 -0.00005 -0.00011
Br19 -0.00069 0.00031 0.00007
Br20 0.00016 0.00181 0.00159
Br21 -0.00052 0.00004 0.00010
Br22 0.00038 -0.00123 -0.00009
Br23 0.04235 -0.02554 -0.01114
Br24 0.00232 0.00063 0.00092
Br25 0.00021 -0.00161 -0.00137
Br26 -0.00105 -0.00022 -0.00061
Br27 0.05152 -0.02680 -0.00666
Br28 -0.00228 0.00158 -0.00029
Br29 0.00141 -0.00040 0.00063
Br30 -0.00001 -0.00118 0.00032
Br31 0.00120 -0.00066 -0.00009
Br32 -0.00215 -0.00016 -0.00262
Ag1 -0.00010 0.00053 -0.00016
Ag2 -0.00030 -0.00017 0.00054
Ag3 0.00395 -0.00180 0.00654
Ag4 -0.00077 0.00017 -0.00007

Cr2 moved by -0.01500 -0.00003 -0.00002; energy -152894.982197
O1 -0.03422 -0.01155 -0.01313
O2 0.00085 0.00096 -0.00231
O3 0.00079 0.00026 -0.00137
O4 0.00041 0.00017 0.00271
Al1 -0.00036 0.00029 -0.00128
Al2 0.00028 0.00154 -0.00029
Al3 -0.00010 -0.00155 0.00222
Al4 -0.00292 -0.00162 0.00158
Cr1 0.00055 0.00102 0.00109
Cr2 0.18384 -0.00954 0.02181
Cr3 -0.00802 0.00159 -0.01733
Cr4 -0.00246 -0.00125 0.00088
Ga1 -0.00412 -0.01243 -0.02165
Ga2 0.00018 0.00325 0.00188
Ga3 0.01439 0.01071 0.00982
Ga4 -0.00089 0.00184 -0.00064
Br1 -0.00089 0.00090 -0.00022
Br2 -0.00050 0.00037 -0.00013
Br3 -0.00039 0.00007 0.00056
Br4 -0.01228 0.00086 -0.00500
Br5 -0.00238 -0.00107 0.00117
Br6 0.00057 -0.00149 0.00092
Br7 0.00062 -0.00359 -0.00213
Br8 0.00034 -0.00020 0.00014
Br9 0.00044 -0.00193 -0.00135
Br10 -0.00146 0.00023 0.00021
Br11 0.00210 0.00012 -0.00010
Br12 -0.00079 0.00351 0.00296
Br13 0.00132 0.00004 0.00046
Br14 0.00060 -0.00121 0.00177
Br15 -0.01738 -0.01466 0.00482
Br16 -0.00034 0.00030 -0.00081
Br17 -0.02108 -0.01592 0.00102
Br18 0.00085 -0.00061 0.00075
Br19 -0.00070 -0.00011 -0.00031
Br20 0.00033 0.00164 0.00145
Br21 0.00000 -0.00015 0.00038
Br22 -0.00068 -0.00170 -0.00081
Br23 -0.03927 0.02010 0.00681
Br24 -0.00144 -0.00124 -0.00032
Br25 0.00006 -0.00068 -0.00070
Br26 -0.00151 0.00155 0.00175
Br27 -0.05339 0.03096 0.00822
Br28 -0.00046 0.00019 -0.00009
Br29 0.00088 -0.00051 0.00030
Br30 -0.00124 -0.00072 0.00002
Br31 0.00186 -0.00053 0.00003
Br32 -0.00091 0.00152 0.00173
Ag1 0.00179 0.00002 0.00051
Ag2 -0.00093 0.00006 -0.00056
Ag3 -0.00149 0.00063 -0.00714
Ag4 -0.00039 -0.00044 -0.00033

Cr2 moved by 0.00153 0.01492 0.00000; energy -152894.982316
O1 0.01537 0.04022 0.01583
O2 0.00079 0.00020 -0.00179
O3 -0.00093 -0.00193 -0.00166
O4 -0.00035 0.00088 0.00073
Al1 -0.00014 -0.00154 -0.00044
Al2 0.00129 0.00342 0.00136
Al3 -0.00033 -0.00191 0.00176
Al4 0.00053 0.00219 0.00118
Cr1 -0.00003 0.00306 0.00052
Cr2 -0.00984 -0.16667 -0.01973
Cr3 0.00009 -0.00478 -0.00999
Cr4 0.00011 0.00237 -0.00049
Ga1 0.01082 -0.00251 0.02737
Ga2 -0.00040 0.00382 -0.00066
Ga3 -0.00826 -0.01710 -0.01770
Ga4 0.00010 0.00168 0.00163
Br1 -0.00178 -0.00076 -0.00024
Br2 -0.00025 0.00048 -0.00035
Br3 -0.00009 0.00022 -0.00049
Br4 0.00077 0.01589 0.01237
Br5 0.00093 0.00188 0.00233
Br6 0.00056 0.00045 0.00059
Br7 0.00030 -0.00252 -0.00187
Br8 0.00035 -0.00074 -0.00025
Br9 0.00043 -0.00186 -0.00101
Br10 -0.00224 -0.00048 0.00143
Br11 0.00198 0.00072 -0.00014
Br12 0.00028 0.00155 -0.00130
Br13 0.00061 0.00034 0.00017
Br14 -0.00208 0.00066 0.00202
Br15 0.01752 0.03305 -0.01258
Br16 -0.00099 -0.00204 -0.00044
Br17 0.01921 0.04029 -0.00506
Br18 0.00079 -0.00049 0.00090
Br19 -0.00064 0.00020 -0.00018
Br20 0.00063 0.00133 0.00145
Br21 -0.00025 -0.00039 0.00005
Br22 -0.00059 -0.00179 -0.00041
Br23 -0.01698 0.02175 0.00429
Br24 0.00063 0.00232 0.00176
Br25 0.00010 -0.00084 -0.00110
Br26 -0.00011 0.00202 -0.00013
Br27 -0.02396 0.02900 0.00595
Br28 -0.00215 -0.00023 0.00035
Br29 0.00133 -0.00090 0.00061
Br30 0.00000 -0.00133 -0.00042
Br31 0.00067 -0.00221 0.00010
Br32 -0.00317 0.00349 -0.00222
Ag1 0.00043 0.00199 0.00056
Ag2 -0.00079 -0.00009 -0.00115
Ag3 0.00023 -0.00208 -0.00398
Ag4 -0.00048 -0.00025 0.00047

Cr2 moved by -0.00153 -0.01492 0.00000; energy -152894.982350
O1 -0.01727 -0.03927 -0.01390
O2 0.00166 0.00219 -0.00192
O3 0.00138 0.00261 -0.00141
O4 -0.00016 -0.00263 -0.00240
Al1 -0.00035 0.00061 0.00126
Al2 0.00033 -0.00038 -0.00051
Al3 -0.00141 -0.00192 0.00109
Al4 -0.00224 -0.00615 0.00116
Cr1 0.00046 -0.00162 0.00022
Cr2 0.01069 0.16475 0.02261
Cr3 -0.00151 0.00806 0.00894
Cr4 -0.00025 -0.00509 0.00131
Ga1 -0.00931 -0.00336 -0.02952
Ga2 -0.00019 0.00141 0.00196
Ga3 0.01088 0.02002 0.01621
Ga4 0.00022 0.00426 -0.00066
Br1 -0.00024 0.00201 -0.00034
Br2 -0.00002 0.00002 0.00016
Br3 -0.00008 -0.00009 0.00002
Br4 -0.00091 -0.01221 -0.00914
Br5 -0.00095 -0.00285 -0.00031
Br6 0.00048 -0.00222 -0.00072
Br7 -0.00082 -0.00247 -0.00120
Br8 0.00012 0.00025 0.00021
Br9 0.00020 -0.00122 -0.00149
Br10 -0.00117 0.00080 0.00021
Br11 0.00028 0.00187 -0.00006
Br12 -0.00046 0.00222 0.00359
Br13 0.00090 -0.00067 0.00033
Br14 0.00028 -0.00143 -0.00119
Br15 -0.01529 -0.03637 0.01129
Br16 -0.00095 0.00131 -0.00075
Br17 -0.01811 -0.03573 0.00289
Br18 0.00049 -0.00017 -0.00025
Br19 -0.00075 0.00000 -0.00006
Br20 -0.00014 0.00211 0.00158
Br21 -0.00028 0.00028 0.00043
Br22 0.00029 -0.00114 -0.00049
Br23 0.01803 -0.02555 -0.00852
Br24 0.00026 -0.00292 -0.00117
Br25 0.00018 -0.00145 -0.00097
Br26 -0.00245 -0.00069 0.00125
Br27 0.02418 -0.02688 -0.00475
Br28 -0.00060 0.00200 -0.00072
Br29 0.00096 0.00000 0.00031
Br30 -0.00124 -0.00058 0.00075
Br31 0.00239 0.00102 -0.00016
Br32 0.00009 -0.00214 0.00133
Ag1 0.00126 -0.00145 -0.00021
Ag2 -0.00043 -0.00002 0.00114
Ag3 0.00225 0.00089 0.00341
Ag4 -0.00068 -0.00001 -0.00086

Cr2 moved by 0.00053 0.00501 0.01413; energy -152894.981548
O1 0.01640 0.02591 0.11287
O2 0.00133 0.00106 -0.00274
O3 0.00036 0.00015 -0.00104
O4 -0.00338 0.00077 -0.00241
Al1 0.00069 -0.00296 0.00398
Al2 0.00090 0.00209 0.00013
Al3 -0.00090 -0.00136 0.00349
Al4 -0.00163 -0.00209 0.00071
Cr1 -0.00057 0.00173 0.00065
Cr2 -0.02204 -0.07413 -0.25931
Cr3 0.01546 -0.01113 -0.00628
Cr4 -0.00042 -0.00082 -0.00012
Ga1 0.02919 0.02697 0.00751
Ga2 -0.00040 0.00232 0.00087
Ga3 -0.01639 -0.02555 0.02377
Ga4 0.00185 0.00501 0.00267
Br1 -0.00102 0.00050 -0.00005
Br2 0.00001 0.00023 -0.00098
Br3 0.00021 0.00035 -0.00179
Br4 0.00270 0.01821 0.06700
Br5 -0.00092 0.00375 -0.00115
Br6 0.00046 0.00060 -0.00092
Br7 0.00010 -0.00282 -0.00156
Br8 0.00007 -0.00049 -0.00010
Br9 0.00019 -0.00114 -0.00146
Br10 -0.00191 -0.00023 0.00082
Br11 0.00153 0.00111 0.00010
Br12 -0.00070 -0.00239 0.00037
Br13 0.00076 -0.00021 0.00011
Br14 -0.00342 0.00174 0.00195
Br15 0.00385 0.00296 0.01296
Br16 -0.00072 -0.00049 -0.00056
Br17 0.00341 0.00867 0.01272
Br18 0.00029 0.00014 -0.00031
Br19 -0.00051 -0.00021 -0.00077
Br20 0.00065 0.00157 0.00181
Br21 -0.00003 -0.00025 0.00018
Br22 -0.00043 -0.00164 -0.00075
Br23 -0.01090 0.01112 0.01538
Br24 0.00366 0.00087 -0.00224
Br25 0.00011 -0.00196 -0.00163
Br26 -0.00245 0.00014 -0.00006
Br27 -0.01382 0.01551 0.01892
Br28 -0.00098 0.00059 0.00069
Br29 0.00109 -0.00043 0.00030
Br30 0.00030 -0.00172 0.00021
Br31 0.00172 -0.00049 0.00026
Br32 -0.00611 0.00067 -0.00078
Ag1 -0.00019 0.00121 -0.00013
Ag2 -0.00042 -0.00069 0.00002
Ag3 0.00359 -0.00370 -0.00425
Ag4 -0.00065 0.00093 0.00094

Cr2 moved by -0.00053 -0.00501 -0.01413; energy -152894.981493
O1 -0.02077 -0.02725 -0.12312
O2 0.00112 0.00134 -0.00094
O3 0.00009 0.00053 -0.00206
O4 0.00288 -0.00252 0.00077
Al1 -0.00118 0.00204 -0.00319
Al2 0.00072 0.00093 0.00072
Al3 -0.00084 -0.00246 -0.00067
Al4 -0.00006 -0.00185 0.00164
Cr1 0.00099 -0.00030 0.00007
Cr2 0.02401 0.07330 0.26884
Cr3 -0.01693 0.01442 0.00527
Cr4 0.00029 -0.00191 0.00095
Ga1 -0.02810 -0.03338 -0.00967
Ga2 -0.00019 0.00290 0.00042
Ga3 0.01929 0.02904 -0.02575
Ga4 -0.00156 0.00091 -0.00174
Br1 -0.00100 0.00075 -0.00053
Br2 -0.00029 0.00026 0.00081
Br3 -0.00039 -0.00022 0.00133
Br4 -0.00169 -0.01380 -0.05832
Br5 0.00092 -0.00475 0.00317
Br6 0.00057 -0.00237 0.00080
Br7 -0.00063 -0.00217 -0.00152
Br8 0.00040 0.00001 0.00006
Br9 0.00044 -0.00194 -0.00103
Br10 -0.00149 0.00055 0.00083
Br11 0.00072 0.00148 -0.00029
Br12 0.00052 0.00620 0.00193
Br13 0.00076 -0.00012 0.00040
Br14 0.00166 -0.00254 -0.00113
Br15 0.00039 -0.00323 -0.01471
Br16 -0.00122 -0.00024 -0.00062
Br17 -0.00410 -0.00668 -0.01365
Br18 0.00099 -0.00080 0.00096
Br19 -0.00089 0.00041 0.00054
Br20 -0.00017 0.00189 0.00123
Br21 -0.00050 0.00014 0.00030
Br22 0.00013 -0.00130 -0.00015
Br23 0.01121 -0.01459 -0.01964
Br24 -0.00281 -0.00149 0.00286
Br25 0.00016 -0.00032 -0.00043
Br26 -0.00013 0.00119 0.00121
Br27 0.01490 -0.01378 -0.01800
Br28 -0.00177 0.00118 -0.00106
Br29 0.00120 -0.00047 0.00063
Br30 -0.00154 -0.00019 0.00013
Br31 0.00133 -0.00071 -0.00032
Br32 0.00308 0.00069 -0.00012
Ag1 0.00190 -0.00068 0.00050
Ag2 -0.00082 0.00058 -0.00004
Ag3 -0.00112 0.00253 0.00369
Ag4 -0.00051 -0.00120 -0.00135

Cr3 moved by 0.01500 0.00003 0.00002; energy -152894.982182
O1 -0.00151 -0.00070 -0.00268
O2 0.00064 0.00120 -0.00203
O3 0.00058 0.00056 -0.00105
O4 0.03273 0.00967 0.01048
Al1 -0.01365 -0.00895 -0.01044
Al2 0.00007 0.00117 -0.00041
Al3 -0.00035 -0.00189 0.00213
Al4 -0.00131 -0.00257 -0.00004
Cr1 0.00261 0.00063 -0.00009
Cr2 0.00738 -0.00115 0.01784
Cr3 -0.18528 0.00980 -0.01935
Cr4 -0.00040 -0.00163 -0.00031
Ga1 0.00178 -0.00192 0.00007
Ga2 0.00183 0.00242 0.00024
Ga3 0.00138 0.00082 0.00081
Ga4 0.00543 0.01304 0.02172
Br1 -0.00047 0.00087 0.00006
Br2 -0.00038 0.00033 -0.00023
Br3 0.00146 0.00110 0.00074
Br4 0.04018 -0.02031 -0.00689
Br5 -0.00023 -0.00022 0.00060
Br6 0.02126 0.01588 -0.00223
Br7 -0.00035 -0.00241 -0.00148
Br8 0.00022 -0.00003 0.00018
Br9 -0.00047 -0.00095 -0.00136
Br10 -0.00202 0.00007 0.00083
Br11 0.00176 0.00106 0.00004
Br12 -0.00003 0.00144 0.00082
Br13 -0.00002 -0.00098 -0.00199
Br14 0.05276 -0.03035 -0.00754
Br15 0.00232 -0.00102 -0.00199
Br16 -0.00071 -0.00030 -0.00044
Br17 -0.00038 0.00159 -0.00144
Br18 0.00310 0.00013 0.00024
Br19 -0.00080 0.00004 -0.00028
Br20 -0.00063 0.00282 0.00212
Br21 0.00010 -0.00018 0.00028
Br22 -0.00029 -0.00176 -0.00053
Br23 0.01290 -0.00070 0.00527
Br24 0.00074 -0.00031 -0.00040
Br25 0.00089 -0.00277 -0.00288
Br26 0.01878 0.01594 -0.00500
Br27 -0.00090 0.00166 -0.00077
Br28 -0.00149 0.00128 -0.00008
Br29 0.00046 -0.00102 0.00064
Br30 -0.00155 0.00026 0.00014
Br31 0.00128 -0.00070 0.00054
Br32 -0.00208 0.00047 -0.00066
Ag1 0.00066 0.00054 0.00029
Ag2 0.00198 -0.00132 0.00683
Ag3 0.00156 -0.00069 0.00022
Ag4 -0.00154 0.00005 -0.00056

Cr3 moved by -0.01500 -0.00003 -0.00002; energy -152894.982204
O1 -0.00046 0.00138 0.00415
O2 0.00182 0.00120 -0.00167
O3 -0.00013 0.00013 -0.00203
O4 -0.03347 -0.01145 -0.01250
Al1 0.01324 0.00804 0.01113
Al2 0.00154 0.00186 0.00124
Al3 -0.00139 -0.00193 0.00070
Al4 -0.00038 -0.00138 0.00237
Cr1 -0.00216 0.00079 0.00083
Cr2 -0.00730 -0.00120 -0.01591
Cr3 0.18368 -0.00643 0.01853
Cr4 0.00026 -0.00110 0.00113
Ga1 -0.00014 -0.00398 -0.00205
Ga2 -0.00240 0.00281 0.00106
Ga3 0.00125 0.00222 -0.00232
Ga4 -0.00523 -0.00697 -0.02065
Br1 -0.00154 0.00040 -0.00064
Br2 0.00011 0.00016 0.00005
Br3 -0.00164 -0.00096 -0.00122
Br4 -0.04296 0.02608 0.01054
Br5 0.00022 -0.00076 0.00141
Br6 -0.02070 -0.01852 0.00258
Br7 -0.00018 -0.00257 -0.00160
Br8 0.00025 -0.00046 -0.00022
Br9 0.00110 -0.00212 -0.00113
Br10 -0.00138 0.00024 0.00081
Br11 0.00050 0.00154 -0.00023
Br12 -0.00017 0.00235 0.00147
Br13 0.00154 0.00062 0.00248
Br14 -0.05156 0.02719 0.00787
Br15 0.00189 0.00069 0.00041
Br16 -0.00124 -0.00044 -0.00075
Br17 -0.00018 0.00059 0.00055
Br18 -0.00181 -0.00081 0.00041
Br19 -0.00060 0.00016 0.00004
Br20 0.00110 0.00065 0.00092
Br21 -0.00062 0.00006 0.00020
Br22 0.00000 -0.00117 -0.00037
Br23 -0.01245 -0.00278 -0.00929
Br24 0.00012 -0.00029 0.00099
Br25 -0.00062 0.00050 0.00082
Br26 -0.02076 -0.01361 0.00606
Br27 0.00204 0.00009 0.00181
Br28 -0.00127 0.00049 -0.00028
Br29 0.00183 0.00011 0.00029
Br30 0.00031 -0.00217 0.00020
Br31 0.00178 -0.00050 -0.00059
Br32 -0.00098 0.00086 -0.00024
Ag1 0.00104 0.00001 0.00007
Ag2 -0.00320 0.00121 -0.00681
Ag3 0.00092 -0.00049 -0.00078
Ag4 0.00039 -0.00031 0.00016

Cr3 moved by 0.00153 0.01492 0.00000; energy -152894.982347
O1 -0.00101 0.00214 0.00221
O2 -0.00008 -0.00122 -0.00194
O3 -0.00013 -0.00059 -0.00147
O4 0.01431 0.03782 0.00987
Al1 -0.00913 -0.01857 -0.01701
Al2 0.00133 0.00147 0.00078
Al3 -0.00038 0.00007 0.00226
Al4 -0.00099 -0.00076 -0.00008
Cr1 0.00038 0.00447 -0.00047
Cr2 0.00083 -0.00764 -0.00848
Cr3 -0.01156 -0.16539 -0.01814
Cr4 -0.00034 0.00098 0.00053
Ga1 0.00071 -0.00427 0.00022
Ga2 0.00121 0.00692 0.00063
Ga3 0.00123 0.00047 -0.00164
Ga4 0.01111 0.00358 0.02950
Br1 -0.00143 0.00033 -0.00024
Br2 -0.00010 -0.00011 -0.00027
Br3 -0.00021 0.00277 0.00145
Br4 -0.01819 0.02618 0.00804
Br5 0.00021 -0.00065 0.00156
Br6 0.01819 0.03533 -0.00448
Br7 0.00014 -0.00290 -0.00160
Br8 0.00027 -0.00014 -0.00008
Br9 -0.00040 -0.00268 -0.00080
Br10 -0.00251 -0.00144 0.00106
Br11 0.00178 0.00089 -0.00071
Br12 -0.00012 0.00219 0.00106
Br13 -0.00085 0.00267 -0.00156
Br14 -0.02451 0.02747 0.00581
Br15 0.00331 0.00120 -0.00157
Br16 -0.00081 -0.00083 -0.00045
Br17 -0.00023 0.00244 0.00027
Br18 0.00188 0.00170 0.00196
Br19 -0.00057 -0.00042 -0.00034
Br20 0.00079 0.00170 0.00119
Br21 -0.00037 0.00020 -0.00003
Br22 -0.00095 -0.00291 -0.00043
Br23 0.00122 0.01266 0.00941
Br24 0.00045 -0.00014 0.00015
Br25 0.00049 -0.00165 -0.00360
Br26 0.01702 0.03817 -0.01147
Br27 -0.00065 0.00191 0.00216
Br28 -0.00125 0.00052 0.00007
Br29 0.00107 -0.00200 0.00057
Br30 0.00026 -0.00153 0.00015
Br31 0.00097 -0.00128 0.00051
Br32 -0.00167 0.00118 -0.00054
Ag1 0.00096 0.00014 0.00086
Ag2 -0.00165 -0.00149 -0.00362
Ag3 0.00103 -0.00063 -0.00143
Ag4 -0.00102 0.00162 0.00018

Cr3 moved by -0.00153 -0.01492 0.00000; energy -152894.982304
O1 -0.00096 -0.00145 -0.00072
O2 0.00254 0.00362 -0.00176
O3 0.00058 0.00128 -0.00160
O4 -0.01488 -0.03978 -0.01192
Al1 0.00867 0.01780 0.01777
Al2 0.00029 0.00156 0.00005
Al3 -0.00136 -0.00389 0.00057
Al4 -0.00070 -0.00319 0.00242
Cr1 0.00007 -0.00306 0.00121
Cr2 -0.00070 0.00518 0.01051
Cr3 0.00935 0.16795 0.01620
Cr4 0.00022 -0.00372 0.00030
Ga1 0.00092 -0.00163 -0.00222
Ga2 -0.00177 -0.00169 0.00068
Ga3 0.00141 0.00257 0.00012
Ga4 -0.01067 0.00232 -0.02838
Br1 -0.00058 0.00093 -0.00034
Br2 -0.00018 0.00060 0.00009
Br3 0.00001 -0.00265 -0.00192
Br4 0.01741 -0.02206 -0.00451
Br5 -0.00021 -0.00033 0.00045
Br6 -0.01878 -0.03944 0.00565
Br7 -0.00067 -0.00208 -0.00148
Br8 0.00020 -0.00035 0.00004
Br9 0.00103 -0.00039 -0.00170
Br10 -0.00089 0.00176 0.00058
Br11 0.00047 0.00172 0.00053
Br12 -0.00007 0.00159 0.00124
Br13 0.00239 -0.00302 0.00206
Br14 0.02365 -0.02862 -0.00513
Br15 0.00090 -0.00153 0.00000
Br16 -0.00114 0.00009 -0.00074
Br17 -0.00032 -0.00027 -0.00116
Br18 -0.00059 -0.00237 -0.00132
Br19 -0.00083 0.00062 0.00010
Br20 -0.00032 0.00175 0.00184
Br21 -0.00015 -0.00031 0.00051
Br22 0.00066 -0.00001 -0.00047
Br23 -0.00079 -0.01601 -0.01332
Br24 0.00041 -0.00047 0.00044
Br25 -0.00023 -0.00063 0.00154
Br26 -0.01755 -0.03380 0.01230
Br27 0.00180 -0.00017 -0.00110
Br28 -0.00151 0.00125 -0.00043
Br29 0.00122 0.00109 0.00035
Br30 -0.00150 -0.00037 0.00020
Br31 0.00209 0.00009 -0.00056
Br32 -0.00138 0.00015 -0.00036
Ag1 0.00073 0.00040 -0.00051
Ag2 0.00042 0.00139 0.00362
Ag3 0.00145 -0.00055 0.00087
Ag4 -0.00014 -0.00188 -0.00057

Cr3 moved by 0.00053 0.00501 0.01413; energy -152894.981558
O1 -0.00392 0.00213 -0.00097
O2 0.00139 0.00104 -0.00136
O3 0.00033 0.00020 -0.00237
O4 0.01421 0.02077 0.10945
Al1 -0.01768 -0.02776 0.02769
Al2 0.00079 0.00198 0.00235
Al3 -0.00080 -0.00130 0.00122
Al4 -0.00097 -0.00224 0.00134
Cr1 -0.00018 0.00128 -0.00019
Cr2 0.01625 -0.01398 -0.00479
Cr3 -0.02269 -0.06945 -0.26147
Cr4 -0.00088 -0.00037 0.00065
Ga1 0.00245 -0.00102 0.00111
Ga2 -0.00116 0.00245 0.00022
Ga3 0.00193 -0.00094 0.00275
Ga4 0.03034 0.03428 0.00991
Br1 -0.00127 0.00051 -0.00055
Br2 0.00011 0.00005 -0.00018
Br3 0.00333 0.00126 -0.00312
Br4 -0.01104 0.01487 0.01941
Br5 -0.00037 -0.00003 0.00042
Br6 0.00498 0.00773 0.01331
Br7 0.00017 -0.00267 -0.00125
Br8 0.00040 -0.00053 -0.00061
Br9 0.00070 -0.00181 -0.00036
Br10 -0.00148 0.00027 0.00107
Br11 0.00208 0.00056 -0.00011
Br12 -0.00013 0.00116 0.00062
Br13 -0.00368 -0.00013 -0.00004
Br14 -0.01519 0.01424 0.01907
Br15 0.00095 -0.00067 -0.00140
Br16 -0.00102 -0.00034 -0.00079
Br17 -0.00033 0.00250 -0.00139
Br18 -0.00007 0.00394 -0.00194
Br19 -0.00084 -0.00018 -0.00022
Br20 0.00061 0.00141 0.00151
Br21 -0.00011 -0.00005 -0.00062
Br22 -0.00017 -0.00161 -0.00022
Br23 0.00258 0.01430 0.06126
Br24 0.00071 -0.00002 -0.00097
Br25 -0.00045 -0.00538 -0.00183
Br26 0.00043 0.00360 0.01471
Br27 -0.00197 0.00301 0.00218
Br28 -0.00149 0.00130 -0.00036
Br29 0.00140 -0.00055 0.00050
Br30 -0.00019 -0.00116 0.00037
Br31 0.00132 -0.00101 0.00003
Br32 -0.00152 0.00063 -0.00059
Ag1 0.00078 0.00126 0.00127
Ag2 0.00160 -0.00317 -0.00392
Ag3 0.00143 -0.00122 -0.00031
Ag4 -0.00164 0.00083 -0.00049

Cr3 moved by -0.00053 -0.00501 -0.01413; energy -152894.981591
O1 0.00194 -0.00144 0.00243
O2 0.00107 0.00137 -0.00232
O3 0.00011 0.00048 -0.00073
O4 -0.01257 -0.02082 -0.10020
Al1 0.01695 0.02640 -0.02637
Al2 0.00083 0.00105 -0.00150
Al3 -0.00094 -0.00252 0.00161
Al4 -0.00071 -0.00171 0.00100
Cr1 0.00062 0.00014 0.00092
Cr2 -0.01607 0.01151 0.00678
Cr3 0.01969 0.07142 0.25388
Cr4 0.00076 -0.00236 0.00019
Ga1 -0.00079 -0.00487 -0.00306
Ga2 0.00057 0.00277 0.00108
Ga3 0.00070 0.00396 -0.00424
Ga4 -0.02950 -0.02786 -0.00877
Br1 -0.00075 0.00076 -0.00003
Br2 -0.00038 0.00044 0.00000
Br3 -0.00348 -0.00112 0.00261
Br4 0.01102 -0.01109 -0.01586
Br5 0.00036 -0.00095 0.00158
Br6 -0.00378 -0.00929 -0.01339
Br7 -0.00070 -0.00232 -0.00183
Br8 0.00007 0.00004 0.00056
Br9 -0.00008 -0.00126 -0.00213
Br10 -0.00192 0.00005 0.00057
Br11 0.00017 0.00206 -0.00009
Br12 -0.00006 0.00262 0.00167
Br13 0.00517 -0.00023 0.00054
Br14 0.01346 -0.01498 -0.01812
Br15 0.00327 0.00034 -0.00020
Br16 -0.00093 -0.00039 -0.00040
Br17 -0.00021 -0.00033 0.00048
Br18 0.00135 -0.00458 0.00256
Br19 -0.00055 0.00037 -0.00001
Br20 -0.00013 0.00204 0.00153
Br21 -0.00041 -0.00006 0.00109
Br22 -0.00012 -0.00132 -0.00067
Br23 -0.00332 -0.01841 -0.07079
Br24 0.00015 -0.00058 0.00156
Br25 0.00071 0.00307 -0.00025
Br26 -0.00303 -0.00234 -0.01342
Br27 0.00309 -0.00124 -0.00112
Br28 -0.00127 0.00047 -0.00001
Br29 0.00089 -0.00036 0.00043
Br30 -0.00104 -0.00073 -0.00002
Br31 0.00173 -0.00019 -0.00008
Br32 -0.00154 0.00070 -0.00031
Ag1 0.00092 -0.00070 -0.00091
Ag2 -0.00282 0.00306 0.00391
Ag3 0.00105 0.00004 -0.00024
Ag4 0.00047 -0.00108 0.00008

Cr4 moved by 0.01500 0.00003 0.00002; energy -152894.982185
O1 -0.00159 0.00030 0.00056
O2 0.00064 0.00018 -0.00520
O3 0.03418 0.01129 0.00797
O4 0.00009 -0.00069 -0.00034
Al1 -0.00099 -0.00081 -0.00043
Al2 -0.01324 -0.00709 -0.01061
Al3 -0.00071 -0.00265 0.00298
Al4 0.00450 0.00903 0.02333
Cr1 0.00761 0.00055 0.01699
Cr2 0.00247 -0.00129 0.00055
Cr3 -0.00106 0.00140 -0.00128
Cr4 -0.18541 0.00411 -0.01772
Ga1 0.00291 -0.00310 -0.00136
Ga2 0.00069 0.00362 0.00180
Ga3 0.00187 0.00157 0.00000
Ga4 -0.00033 0.00242 -0.00079
Br1 0.02160 0.01978 -0.00379
Br2 -0.00035 0.00051 -0.00049
Br3 -0.00011 0.00027 -0.00004
Br4 -0.00010 0.00198 0.00181
Br5 -0.00029 -0.00039 0.00086
Br6 0.00104 -0.00066 0.00032
Br7 0.04174 -0.02673 -0.00982
Br8 0.00176 0.00080 0.00109
Br9 0.00039 -0.00198 -0.00158
Br10 -0.00142 -0.00063 -0.00040
Br11 0.05143 -0.02717 -0.00713
Br12 -0.00087 0.00242 0.00104
Br13 0.00104 -0.00013 0.00042
Br14 -0.00026 -0.00064 0.00054
Br15 0.00177 -0.00027 -0.00080
Br16 -0.00227 -0.00119 -0.00304
Br17 -0.00042 0.00076 -0.00061
Br18 0.00101 -0.00046 0.00037
Br19 -0.00046 0.00013 -0.00085
Br20 0.01291 0.00287 0.00910
Br21 0.00229 0.00046 0.00014
Br22 -0.00020 -0.00087 -0.00139
Br23 -0.00069 -0.00059 -0.00150
Br24 0.00031 -0.00036 0.00016
Br25 0.00002 -0.00077 -0.00091
Br26 -0.00151 0.00057 0.00120
Br27 -0.00034 0.00215 0.00050
Br28 -0.00063 -0.00106 -0.00221
Br29 0.00059 -0.00061 0.00025
Br30 -0.00208 -0.00014 -0.00107
Br31 0.02202 0.01411 -0.00492
Br32 -0.00221 0.00010 -0.00029
Ag1 0.00343 -0.00079 0.00680
Ag2 -0.00080 0.00024 0.00012
Ag3 0.00029 -0.00036 -0.00064
Ag4 -0.00027 -0.00023 0.00027

Cr4 moved by -0.01500 -0.00003 -0.00002; energy -152894.982186
O1 -0.00037 0.00038 0.00093
O2 0.00183 0.00223 0.00153
O3 -0.03357 -0.01060 -0.01083
O4 -0.00061 -0.00106 -0.00133
Al1 0.00050 -0.00013 0.00124
Al2 0.01477 0.01009 0.01159
Al3 -0.00103 -0.00116 -0.00014
Al4 -0.00606 -0.01312 -0.02114
Cr1 -0.00708 0.00076 -0.01618
Cr2 -0.00231 -0.00117 0.00144
Cr3 -0.00039 0.00189 0.00026
Cr4 0.18550 -0.00692 0.01852
Ga1 -0.00130 -0.00282 -0.00060
Ga2 -0.00130 0.00158 -0.00048
Ga3 0.00077 0.00148 -0.00150
Ga4 0.00065 0.00353 0.00174
Br1 -0.02308 -0.01759 0.00270
Br2 0.00007 -0.00002 0.00031
Br3 -0.00007 -0.00015 -0.00044
Br4 0.00007 0.00179 0.00167
Br5 0.00028 -0.00059 0.00114
Br6 0.00001 -0.00112 -0.00045
Br7 -0.03962 0.01977 0.00660
Br8 -0.00128 -0.00129 -0.00112
Br9 0.00025 -0.00110 -0.00092
Br10 -0.00197 0.00096 0.00202
Br11 -0.05207 0.03218 0.00738
Br12 0.00069 0.00137 0.00124
Br13 0.00047 -0.00020 0.00009
Br14 -0.00155 -0.00013 0.00029
Br15 0.00244 -0.00005 -0.00080
Br16 0.00032 0.00048 0.00188
Br17 -0.00014 0.00141 -0.00030
Br18 0.00027 -0.00020 0.00028
Br19 -0.00093 0.00007 0.00062
Br20 -0.01256 0.00058 -0.00623
Br21 -0.00283 -0.00055 0.00034
Br22 -0.00010 -0.00207 0.00048
Br23 0.00102 -0.00290 -0.00269
Br24 0.00055 -0.00025 0.00044
Br25 0.00025 -0.00152 -0.00115
Br26 -0.00105 0.00077 -0.00005
Br27 0.00149 -0.00039 0.00055
Br28 -0.00213 0.00281 0.00185
Br29 0.00171 -0.00028 0.00068
Br30 0.00085 -0.00175 0.00143
Br31 -0.01961 -0.01636 0.00497
Br32 -0.00084 0.00124 -0.00062
Ag1 -0.00175 0.00134 -0.00648
Ag2 -0.00043 -0.00035 -0.00013
Ag3 0.00219 -0.00082 0.00008
Ag4 -0.00089 -0.00003 -0.00068

Cr4 moved by 0.00153 0.01492 0.00000; energy -152894.982270
O1 -0.00235 -0.00213 0.00065
O2 0.00110 0.00298 -0.00031
O3 0.01492 0.04018 0.00808
O4 -0.00069 -0.00190 -0.00075
Al1 0.00030 -0.00048 0.00071
Al2 -0.00835 -0.01731 -0.01682
Al3 -0.00074 -0.00303 0.00053
Al4 0.01117 -0.00028 0.03087
Cr1 0.00095 -0.00591 -0.00926
Cr2 0.00021 0.00251 0.00020
Cr3 -0.00103 0.00400 -0.00037
Cr4 -0.01277 -0.17239 -0.01570
Ga1 0.00222 0.00136 -0.00092
Ga2 -0.00034 0.00134 0.00180
Ga3 0.00190 0.00354 0.00022
Ga4 0.00004 0.00423 -0.00086
Br1 0.01986 0.04075 -0.00716
Br2 0.00001 0.00010 0.00050
Br3 -0.00005 0.00017 -0.00029
Br4 0.00039 0.00147 0.00167
Br5 0.00001 -0.00084 0.00082
Br6 0.00009 -0.00122 -0.00002
Br7 -0.01780 0.02198 0.00462
Br8 0.00028 0.00251 0.00163
Br9 0.00028 -0.00123 -0.00133
Br10 -0.00057 0.00147 0.00015
Br11 -0.02404 0.03092 0.00541
Br12 -0.00078 0.00072 0.00157
Br13 0.00094 -0.00062 0.00041
Br14 -0.00024 -0.00082 -0.00027
Br15 0.00130 -0.00183 -0.00054
Br16 -0.00305 0.00254 -0.00254
Br17 -0.00106 -0.00038 -0.00060
Br18 0.00052 -0.00008 0.00008
Br19 -0.00076 0.00030 -0.00032
Br20 0.00124 0.01628 0.01341
Br21 0.00098 0.00192 0.00197
Br22 -0.00009 -0.00007 0.00023
Br23 0.00071 -0.00171 -0.00241
Br24 0.00056 -0.00080 0.00005
Br25 0.00026 -0.00147 -0.00078
Br26 -0.00180 -0.00001 0.00118
Br27 0.00144 0.00031 0.00048
Br28 -0.00102 -0.00013 -0.00304
Br29 0.00098 0.00006 0.00038
Br30 -0.00185 0.00011 0.00182
Br31 0.01890 0.03423 -0.01064
Br32 -0.00160 -0.00082 -0.00037
Ag1 -0.00013 -0.00128 -0.00350
Ag2 -0.00050 -0.00019 0.00068
Ag3 0.00080 0.00112 0.00009
Ag4 -0.00077 -0.00016 -0.00137

Cr4 moved by -0.00153 -0.01492 0.00000; energy -152894.982307
O1 0.00039 0.00281 0.00085
O2 0.00136 -0.00058 -0.00339
O3 -0.01448 -0.03935 -0.01097
O4 0.00017 0.00014 -0.00093
Al1 -0.00079 -0.00046 0.00011
Al2 0.00993 0.02015 0.01772
Al3 -0.00099 -0.00077 0.00232
Al4 -0.01298 -0.00361 -0.02874
Cr1 -0.00047 0.00732 0.00997
Cr2 -0.00005 -0.00496 0.00179
Cr3 -0.00043 -0.00070 -0.00065
Cr4 0.01349 0.17041 0.01767
Ga1 -0.00062 -0.00727 -0.00105
Ga2 -0.00025 0.00387 -0.00046
Ga3 0.00074 -0.00048 -0.00172
Ga4 0.00028 0.00172 0.00180
Br1 -0.02018 -0.03718 0.00527
Br2 -0.00029 0.00039 -0.00069
Br3 -0.00013 -0.00004 -0.00019
Br4 -0.00041 0.00230 0.00181
Br5 -0.00002 -0.00014 0.00118
Br6 0.00096 -0.00056 -0.00010
Br7 0.01807 -0.02736 -0.00775
Br8 0.00021 -0.00300 -0.00167
Br9 0.00035 -0.00184 -0.00117
Br10 -0.00283 -0.00115 0.00146
Br11 0.02529 -0.02789 -0.00546
Br12 0.00060 0.00307 0.00071
Br13 0.00057 0.00028 0.00010
Br14 -0.00156 0.00004 0.00108
Br15 0.00291 0.00151 -0.00105
Br16 0.00108 -0.00326 0.00136
Br17 0.00049 0.00255 -0.00030
Br18 0.00076 -0.00057 0.00057
Br19 -0.00064 -0.00010 0.00009
Br20 -0.00087 -0.01295 -0.01064
Br21 -0.00152 -0.00202 -0.00147
Br22 -0.00022 -0.00285 -0.00114
Br23 -0.00037 -0.00176 -0.00176
Br24 0.00031 0.00019 0.00055
Br25 0.00001 -0.00082 -0.00128
Br26 -0.00078 0.00133 -0.00003
Br27 -0.00028 0.00144 0.00057
Br28 -0.00173 0.00189 0.00268
Br29 0.00131 -0.00096 0.00055
Br30 0.00062 -0.00200 -0.00148
Br31 -0.01793 -0.03841 0.01090
Br32 -0.00145 0.00217 -0.00053
Ag1 0.00183 0.00181 0.00385
Ag2 -0.00073 0.00008 -0.00068
Ag3 0.00167 -0.00230 -0.00065
Ag4 -0.00039 -0.00010 0.00097

Cr4 moved by 0.00053 0.00501 0.01413; energy -152894.981643
O1 -0.00081 0.00022 0.00119
O2 -0.00183 0.00282 -0.00333
O3 0.01257 0.02150 0.08411
O4 -0.00015 -0.00101 -0.00160
Al1 -0.00030 0.00001 0.00224
Al2 -0.01709 -0.02585 0.02921
Al3 0.00010 -0.00430 0.00481
Al4 0.02949 0.02924 0.01172
Cr1 0.01603 -0.01208 -0.00534
Cr2 -0.00031 -0.00078 0.00050
Cr3 -0.00151 0.00261 -0.00028
Cr4 -0.02068 -0.07230 -0.24621
Ga1 -0.00005 -0.00319 -0.00135
Ga2 0.00139 0.00454 0.00262
Ga3 0.00136 0.00208 -0.00091
Ga4 0.00004 0.00270 0.00059
Br1 0.00334 0.00896 0.01322
Br2 -0.00050 0.00070 -0.00069
Br3 0.00006 -0.00022 -0.00080
Br4 0.00039 0.00175 0.00202
Br5 0.00023 -0.00064 0.00096
Br6 0.00029 -0.00102 -0.00026
Br7 -0.01090 0.01052 0.01585
Br8 0.00374 0.00086 -0.00296
Br9 0.00026 -0.00225 -0.00175
Br10 -0.00287 -0.00037 0.00031
Br11 -0.01300 0.01637 0.01826
Br12 0.00026 0.00168 0.00203
Br13 0.00071 -0.00016 0.00011
Br14 0.00003 -0.00122 0.00043
Br15 0.00237 -0.00001 -0.00056
Br16 -0.00561 -0.00040 -0.00094
Br17 -0.00027 0.00099 -0.00028
Br18 0.00081 -0.00035 -0.00052
Br19 -0.00050 0.00043 -0.00152
Br20 0.00419 0.01920 0.07194
Br21 -0.00103 0.00411 -0.00196
Br22 -0.00025 -0.00003 -0.00126
Br23 0.00051 -0.00203 -0.00211
Br24 0.00031 -0.00057 0.00021
Br25 0.00001 -0.00077 -0.00119
Br26 -0.00148 0.00027 0.00062
Br27 0.00098 0.00067 0.00071
Br28 -0.00205 -0.00357 -0.00109
Br29 0.00115 -0.00047 0.00034
Br30 -0.00311 0.00114 0.00179
Br31 0.00285 0.00177 0.01497
Br32 -0.00128 0.00065 -0.00043
Ag1 0.00297 -0.00272 -0.00372
Ag2 -0.00068 0.00099 0.00108
Ag3 0.00022 0.00028 -0.00054
Ag4 -0.00041 -0.00074 -0.00024

Cr4 moved by -0.00053 -0.00501 -0.01413; energy -152894.981615
O1 -0.00116 0.00046 0.00029
O2 0.00430 -0.00042 -0.00034
O3 -0.01423 -0.02267 -0.09729
O4 -0.00036 -0.00074 -0.00006
Al1 -0.00019 -0.00094 -0.00144
Al2 0.01894 0.02927 -0.02891
Al3 -0.00184 0.00051 -0.00199
Al4 -0.03171 -0.03367 -0.00964
Cr1 -0.01560 0.01351 0.00608
Cr2 0.00048 -0.00168 0.00150
Cr3 0.00005 0.00068 -0.00076
Cr4 0.02196 0.07100 0.25279
Ga1 0.00168 -0.00270 -0.00060
Ga2 -0.00201 0.00066 -0.00132
Ga3 0.00127 0.00097 -0.00057
Ga4 0.00027 0.00324 0.00034
Br1 -0.00551 -0.00792 -0.01383
Br2 0.00022 -0.00021 0.00051
Br3 -0.00024 0.00035 0.00033
Br4 -0.00042 0.00203 0.00147
Br5 -0.00024 -0.00034 0.00103
Br6 0.00076 -0.00076 0.00014
Br7 0.01037 -0.01551 -0.01900
Br8 -0.00329 -0.00135 0.00296
Br9 0.00037 -0.00082 -0.00074
Br10 -0.00054 0.00069 0.00133
Br11 0.01522 -0.01382 -0.01858
Br12 -0.00045 0.00210 0.00026
Br13 0.00080 -0.00018 0.00040
Br14 -0.00182 0.00044 0.00040
Br15 0.00183 -0.00032 -0.00104
Br16 0.00369 -0.00032 -0.00024
Br17 -0.00030 0.00119 -0.00063
Br18 0.00047 -0.00031 0.00117
Br19 -0.00089 -0.00024 0.00130
Br20 -0.00260 -0.01506 -0.06348
Br21 0.00051 -0.00425 0.00247
Br22 -0.00007 -0.00289 0.00036
Br23 -0.00019 -0.00143 -0.00207
Br24 0.00056 -0.00003 0.00039
Br25 0.00026 -0.00152 -0.00088
Br26 -0.00108 0.00106 0.00053
Br27 0.00018 0.00108 0.00034
Br28 -0.00070 0.00537 0.00074
Br29 0.00115 -0.00043 0.00059
Br30 0.00191 -0.00306 -0.00146
Br31 0.00027 -0.00287 -0.01518
Br32 -0.00177 0.00069 -0.00047
Ag1 -0.00128 0.00327 0.00407
Ag2 -0.00055 -0.00110 -0.00109
Ag3 0.00226 -0.00147 -0.00001
Ag4 -0.00076 0.00048 -0.00017

Ga1 moved by 0.01500 0.00003 0.00002; energy -152894.981714
O1 0.09640 0.09408 0.00199
O2 0.00182 0.00131 -0.00217
O3 -0.00028 0.00019 -0.00158
O4 -0.00093 -0.00103 -0.00163
Al1 0.00071 -0.00123 0.00056
Al2 0.00045 0.00340 0.00254
Al3 -0.00312 -0.00098 0.00290
Al4 0.00086 -0.00360 -0.00014
Cr1 -0.00027 0.00067 0.00027
Cr2 0.00503 0.00850 0.02792
Cr3 0.00023 0.00144 0.00126
Cr4 0.00203 -0.00016 -0.00100
Ga1 -0.24845 -0.04562 -0.03984
Ga2 -0.00034 0.00209 0.00064
Ga3 0.01425 0.01844 -0.01329
Ga4 0.00029 0.00381 0.00088
Br1 -0.00214 0.00000 -0.00057
Br2 0.00072 -0.00010 -0.00033
Br3 -0.00057 0.00022 -0.00041
Br4 -0.00078 0.00212 -0.00072
Br5 0.00243 -0.00308 0.00323
Br6 0.00059 -0.00062 0.00008
Br7 -0.00033 -0.00268 -0.00130
Br8 0.00121 -0.00017 -0.00051
Br9 0.00028 -0.00143 -0.00111
Br10 -0.00168 0.00031 0.00079
Br11 0.00019 0.00196 -0.00033
Br12 0.01476 -0.02647 -0.01850
Br13 0.00076 -0.00030 0.00015
Br14 -0.00099 -0.00028 0.00037
Br15 0.00852 -0.00173 0.00857
Br16 -0.00192 0.00019 -0.00051
Br17 -0.00251 -0.00137 -0.00191
Br18 0.00036 -0.00011 0.00016
Br19 0.00011 0.00015 -0.00139
Br20 0.00034 0.00166 0.00168
Br21 -0.00067 -0.00047 0.00013
Br22 0.00003 -0.00156 -0.00068
Br23 0.00019 -0.00141 -0.00373
Br24 -0.00334 -0.00059 0.00332
Br25 0.00022 -0.00136 -0.00119
Br26 -0.00126 0.00032 0.00032
Br27 0.00416 0.00018 0.00159
Br28 -0.00260 0.00300 0.00054
Br29 0.00116 -0.00035 0.00045
Br30 -0.00042 -0.00101 0.00012
Br31 0.00108 -0.00100 0.00023
Br32 0.11486 -0.03259 0.03429
Ag1 0.00347 -0.00210 0.00011
Ag2 -0.00077 -0.00013 0.00003
Ag3 -0.00357 -0.01034 -0.00220
Ag4 -0.00057 -0.00016 -0.00005

Ga1 moved by -0.01500 -0.00003 -0.00002; energy -152894.981672
O1 -0.09400 -0.08643 0.00003
O2 0.00063 0.00109 -0.00153
O3 0.00074 0.00051 -0.00151
O4 0.00041 -0.00072 -0.00004
Al1 -0.00121 0.00030 0.00025
Al2 0.00116 -0.00040 -0.00172
Al3 0.00139 -0.00284 -0.00006
Al4 -0.00255 -0.00035 0.00247
Cr1 0.00071 0.00076 0.00047
Cr2 -0.00492 -0.01081 -0.02582
Cr3 -0.00169 0.00184 -0.00226
Cr4 -0.00218 -0.00259 0.00185
Ga1 0.25365 0.02901 0.04046
Ga2 -0.00026 0.00313 0.00067
Ga3 -0.01157 -0.01523 0.01182
Ga4 0.00003 0.00213 0.00007
Br1 0.00016 0.00129 -0.00001
Br2 -0.00100 0.00060 0.00015
Br3 0.00040 -0.00009 -0.00007
Br4 0.00076 0.00166 0.00422
Br5 -0.00245 0.00211 -0.00123
Br6 0.00046 -0.00116 -0.00020
Br7 -0.00020 -0.00230 -0.00179
Br8 -0.00074 -0.00031 0.00048
Br9 0.00035 -0.00165 -0.00139
Br10 -0.00172 0.00001 0.00085
Br11 0.00207 0.00065 0.00013
Br12 -0.01542 0.03034 0.02088
Br13 0.00075 -0.00003 0.00036
Br14 -0.00080 -0.00050 0.00045
Br15 -0.00446 0.00153 -0.01072
Br16 -0.00003 -0.00093 -0.00067
Br17 0.00200 0.00360 0.00104
Br18 0.00092 -0.00055 0.00049
Br19 -0.00150 0.00004 0.00117
Br20 0.00014 0.00180 0.00135
Br21 0.00015 0.00036 0.00035
Br22 -0.00033 -0.00137 -0.00022
Br23 0.00016 -0.00208 -0.00049
Br24 0.00418 -0.00003 -0.00272
Br25 0.00005 -0.00094 -0.00088
Br26 -0.00131 0.00101 0.00082
Br27 -0.00302 0.00157 -0.00055
Br28 -0.00015 -0.00124 -0.00091
Br29 0.00113 -0.00055 0.00048
Br30 -0.00082 -0.00089 0.00023
Br31 0.00198 -0.00019 -0.00028
Br32 -0.12524 0.03713 -0.03797
Ag1 -0.00180 0.00263 0.00024
Ag2 -0.00046 0.00003 -0.00004
Ag3 0.00607 0.00916 0.00165
Ag4 -0.00060 -0.00010 -0.00036

Ga1 moved by 0.00153 0.01492 0.00000; energy -152894.981620
O1 0.10487 0.12101 -0.00061
O2 0.00090 0.00084 -0.00110
O3 -0.00055 -0.00235 -0.00113
O4 0.00014 -0.00006 -0.00325
Al1 -0.00308 0.00013 0.00304
Al2 0.00219 0.00441 0.00053
Al3 0.00058 -0.00248 0.00032
Al4 -0.00236 0.00265 0.00179
Cr1 -0.00045 0.00204 -0.00042
Cr2 0.00999 -0.00079 0.03550
Cr3 0.00039 0.00019 0.00216
Cr4 0.00000 0.00307 -0.00150
Ga1 -0.06738 -0.25337 -0.04938
Ga2 -0.00083 0.00344 -0.00068
Ga3 0.01739 0.02094 -0.01172
Ga4 0.00109 0.00180 0.00200
Br1 -0.00133 -0.00142 0.00002
Br2 -0.00066 0.00045 0.00038
Br3 0.00166 -0.00095 -0.00180
Br4 -0.00086 0.00251 -0.00161
Br5 0.00031 -0.00380 0.00344
Br6 0.00096 -0.00061 -0.00113
Br7 0.00063 -0.00304 -0.00140
Br8 0.00005 -0.00150 -0.00036
Br9 0.00055 -0.00191 -0.00089
Br10 -0.00161 0.00004 0.00110
Br11 0.00219 0.00028 0.00011
Br12 -0.02350 0.07950 0.05549
Br13 0.00028 0.00014 -0.00002
Br14 -0.00178 0.00025 0.00010
Br15 0.00405 0.01177 -0.01181
Br16 0.00023 -0.00286 -0.00034
Br17 -0.00192 -0.00085 -0.00328
Br18 0.00122 -0.00066 0.00005
Br19 -0.00104 0.00038 0.00050
Br20 0.00080 0.00146 0.00218
Br21 0.00118 -0.00063 -0.00037
Br22 -0.00053 -0.00175 -0.00028
Br23 -0.00110 -0.00119 -0.00357
Br24 -0.00322 -0.00019 0.00326
Br25 -0.00010 -0.00083 -0.00137
Br26 -0.00141 0.00114 -0.00003
Br27 0.00049 0.00036 -0.00155
Br28 -0.00061 -0.00084 -0.00084
Br29 0.00145 -0.00069 0.00073
Br30 -0.00016 -0.00136 0.00010
Br31 0.00090 -0.00217 0.00014
Br32 -0.03043 0.01720 -0.01021
Ag1 -0.00623 0.00566 -0.00183
Ag2 -0.00077 0.00010 0.00029
Ag3 -0.00193 0.00472 -0.00057
Ag4 -0.00061 -0.00017 -0.00020

Ga1 moved by -0.00153 -0.01492 0.00000; energy -152894.981731
O1 -0.09756 -0.11244 0.00285
O2 0.00156 0.00156 -0.00260
O3 0.00101 0.00305 -0.00196
O4 -0.00065 -0.00168 0.00158
Al1 0.00257 -0.00106 -0.00224
Al2 -0.00059 -0.00141 0.00027
Al3 -0.00232 -0.00134 0.00253
Al4 0.00066 -0.00659 0.00054
Cr1 0.00089 -0.00062 0.00116
Cr2 -0.00961 -0.00169 -0.03336
Cr3 -0.00185 0.00308 -0.00320
Cr4 -0.00015 -0.00584 0.00236
Ga1 0.05710 0.24355 0.05002
Ga2 0.00023 0.00178 0.00199
Ga3 -0.01450 -0.01777 0.01028
Ga4 -0.00078 0.00413 -0.00106
Br1 -0.00066 0.00274 -0.00061
Br2 0.00038 0.00004 -0.00055
Br3 -0.00182 0.00107 0.00132
Br4 0.00082 0.00126 0.00510
Br5 -0.00035 0.00281 -0.00144
Br6 0.00010 -0.00117 0.00101
Br7 -0.00115 -0.00195 -0.00169
Br8 0.00042 0.00102 0.00033
Br9 0.00009 -0.00116 -0.00160
Br10 -0.00179 0.00028 0.00054
Br11 0.00007 0.00232 -0.00031
Br12 0.02521 -0.07944 -0.05656
Br13 0.00123 -0.00047 0.00053
Br14 -0.00001 -0.00102 0.00073
Br15 0.00015 -0.01192 0.00994
Br16 -0.00217 0.00211 -0.00085
Br17 0.00141 0.00311 0.00240
Br18 0.00007 -0.00001 0.00060
Br19 -0.00035 -0.00019 -0.00073
Br20 -0.00032 0.00199 0.00085
Br21 -0.00169 0.00052 0.00086
Br22 0.00023 -0.00118 -0.00063
Br23 0.00141 -0.00228 -0.00062
Br24 0.00408 -0.00041 -0.00267
Br25 0.00037 -0.00146 -0.00069
Br26 -0.00116 0.00019 0.00118
Br27 0.00064 0.00140 0.00258
Br28 -0.00214 0.00260 0.00048
Br29 0.00084 -0.00021 0.00020
Br30 -0.00108 -0.00054 0.00024
Br31 0.00215 0.00097 -0.00019
Br32 0.02772 -0.01647 0.00942
Ag1 0.00793 -0.00513 0.00218
Ag2 -0.00046 -0.00020 -0.00031
Ag3 0.00438 -0.00587 0.00000
Ag4 -0.00055 -0.00009 -0.00021

Ga1 moved by 0.00053 0.00501 0.01413; energy -152894.982008
O1 0.04433 0.05049 0.02356
O2 0.00156 0.00260 -0.00370
O3 0.00068 -0.00046 0.00035
O4 -0.00038 -0.00124 -0.00427
Al1 -0.00236 0.00112 0.00540
Al2 0.00118 0.00361 -0.00323
Al3 0.00161 -0.00423 0.00455
Al4 -0.00269 0.00035 -0.00045
Cr1 -0.00118 0.00004 0.00069
Cr2 0.02293 0.02402 0.01168
Cr3 0.00064 0.00221 0.00205
Cr4 -0.00039 0.00023 -0.00063
Ga1 -0.05968 -0.12678 -0.17295
Ga2 -0.00047 0.00168 0.00225
Ga3 0.00390 0.00394 -0.01046
Ga4 0.00087 0.00395 0.00353
Br1 -0.00128 -0.00036 0.00071
Br2 -0.00075 0.00154 -0.00185
Br3 0.00145 -0.00094 -0.00196
Br4 -0.00130 0.00144 0.00013
Br5 0.00084 -0.00166 0.00312
Br6 0.00062 -0.00159 -0.00205
Br7 0.00031 -0.00281 -0.00142
Br8 -0.00036 -0.00133 0.00016
Br9 0.00035 -0.00146 -0.00142
Br10 -0.00102 0.00055 -0.00005
Br11 0.00188 0.00069 0.00003
Br12 -0.02194 0.07567 0.06310
Br13 0.00053 -0.00043 -0.00027
Br14 -0.00088 -0.00065 -0.00039
Br15 0.00336 -0.01836 0.07365
Br16 0.00038 -0.00310 0.00004
Br17 -0.00271 -0.00216 0.00173
Br18 0.00088 -0.00046 -0.00080
Br19 -0.00113 0.00049 -0.00037
Br20 0.00058 0.00160 0.00204
Br21 0.00171 -0.00114 0.00042
Br22 -0.00052 -0.00127 -0.00161
Br23 -0.00202 -0.00153 -0.00273
Br24 -0.00168 0.00066 0.00272
Br25 0.00035 -0.00171 -0.00186
Br26 -0.00185 0.00052 -0.00059
Br27 0.00208 -0.00123 0.00131
Br28 -0.00119 0.00054 0.00007
Br29 0.00105 -0.00003 0.00016
Br30 -0.00043 -0.00092 -0.00030
Br31 0.00137 -0.00132 0.00066
Br32 0.02134 -0.00373 0.01327
Ag1 -0.00696 0.00524 -0.00333
Ag2 -0.00064 -0.00009 0.00152
Ag3 -0.00138 -0.00174 -0.00335
Ag4 -0.00161 -0.00044 0.00114

Ga1 moved by -0.00053 -0.00501 -0.01413; energy -152894.982067
O1 -0.04571 -0.04951 -0.02307
O2 0.00090 -0.00021 0.00001
O3 -0.00024 0.00114 -0.00344
O4 -0.00013 -0.00050 0.00260
Al1 0.00185 -0.00205 -0.00459
Al2 0.00044 -0.00060 0.00407
Al3 -0.00338 0.00046 -0.00173
Al4 0.00102 -0.00430 0.00278
Cr1 0.00161 0.00138 0.00003
Cr2 -0.02238 -0.02620 -0.00954
Cr3 -0.00210 0.00107 -0.00309
Cr4 0.00026 -0.00295 0.00146
Ga1 0.05744 0.12638 0.16870
Ga2 -0.00013 0.00354 -0.00093
Ga3 -0.00134 -0.00098 0.00903
Ga4 -0.00057 0.00198 -0.00259
Br1 -0.00073 0.00163 -0.00129
Br2 0.00048 -0.00107 0.00171
Br3 -0.00161 0.00106 0.00148
Br4 0.00127 0.00234 0.00336
Br5 -0.00085 0.00070 -0.00113
Br6 0.00043 -0.00018 0.00193
Br7 -0.00083 -0.00219 -0.00166
Br8 0.00083 0.00085 -0.00020
Br9 0.00028 -0.00162 -0.00108
Br10 -0.00238 -0.00022 0.00168
Br11 0.00037 0.00192 -0.00023
Br12 0.02357 -0.07641 -0.06304
Br13 0.00098 0.00010 0.00078
Br14 -0.00091 -0.00013 0.00121
Br15 0.00135 0.01668 -0.07045
Br16 -0.00234 0.00237 -0.00122
Br17 0.00217 0.00437 -0.00259
Br18 0.00040 -0.00020 0.00145
Br19 -0.00025 -0.00030 0.00013
Br20 -0.00010 0.00185 0.00100
Br21 -0.00223 0.00103 0.00006
Br22 0.00023 -0.00167 0.00072
Br23 0.00233 -0.00195 -0.00145
Br24 0.00255 -0.00127 -0.00214
Br25 -0.00008 -0.00058 -0.00021
Br26 -0.00071 0.00082 0.00174
Br27 -0.00095 0.00296 -0.00024
Br28 -0.00157 0.00124 -0.00043
Br29 0.00124 -0.00087 0.00077
Br30 -0.00081 -0.00098 0.00065
Br31 0.00167 0.00012 -0.00072
Br32 -0.02373 0.00497 -0.01367
Ag1 0.00868 -0.00471 0.00369
Ag2 -0.00059 -0.00002 -0.00153
Ag3 0.00387 0.00053 0.00277
Ag4 0.00046 0.00018 -0.00155

Ga2 moved by 0.01500 0.00003 0.00002; energy -152894.981675
O1 -0.00040 0.00048 0.00042
O2 0.09362 0.08356 -0.00567
O3 -0.00045 0.00016 -0.00238
O4 -0.00077 -0.00107 -0.00088
Al1 -0.00058 0.00146 0.00258
Al2 0.00176 0.00073 0.00065
Al3 0.01178 0.01509 -0.01084
Al4 -0.00068 -0.00108 0.00158
Cr1 0.00559 0.01129 0.02837
Cr2 -0.00039 -0.00129 0.00093
Cr3 0.00139 0.00294 -0.00198
Cr4 0.00094 -0.00152 0.00223
Ga1 0.00078 -0.00348 -0.00097
Ga2 -0.25372 -0.02421 -0.03834
Ga3 -0.00101 0.00247 0.00088
Ga4 0.00191 0.00143 -0.00093
Br1 -0.00093 0.00090 -0.00016
Br2 0.00222 -0.00227 0.00219
Br3 0.00091 0.00018 -0.00072
Br4 -0.00006 0.00169 0.00198
Br5 0.00090 -0.00084 0.00068
Br6 -0.00062 -0.00169 -0.00031
Br7 -0.00108 -0.00229 -0.00406
Br8 -0.00025 -0.00008 -0.00021
Br9 0.01613 -0.03102 -0.02132
Br10 0.00492 -0.00112 0.01008
Br11 0.00102 0.00142 -0.00017
Br12 -0.00013 0.00202 0.00125
Br13 -0.00025 0.00040 0.00032
Br14 -0.00186 0.00030 0.00019
Br15 0.00213 0.00000 -0.00086
Br16 -0.00095 -0.00052 -0.00070
Br17 -0.00011 0.00098 -0.00070
Br18 0.00022 -0.00073 0.00021
Br19 -0.00497 -0.00031 0.00303
Br20 0.00030 0.00200 -0.00022
Br21 -0.00054 0.00017 0.00005
Br22 -0.00243 -0.00400 -0.00161
Br23 0.00026 -0.00179 -0.00191
Br24 0.00124 -0.00028 -0.00101
Br25 -0.00106 0.00084 -0.00021
Br26 -0.00171 0.00024 0.00087
Br27 0.00076 0.00083 0.00049
Br28 -0.00131 0.00064 -0.00033
Br29 0.12578 -0.03815 0.03901
Br30 0.00298 -0.00168 0.00127
Br31 0.00150 -0.00098 -0.00027
Br32 -0.00151 0.00076 -0.00047
Ag1 0.00071 0.00019 0.00025
Ag2 0.00208 -0.00246 -0.00006
Ag3 0.00127 -0.00061 -0.00014
Ag4 -0.00530 -0.00972 -0.00207

Ga2 moved by -0.01500 -0.00003 -0.00002; energy -152894.981701
O1 -0.00156 0.00020 0.00107
O2 -0.09561 -0.08803 0.00161
O3 0.00090 0.00053 -0.00070
O4 0.00024 -0.00069 -0.00079
Al1 0.00010 -0.00237 -0.00175
Al2 -0.00013 0.00229 0.00019
Al3 -0.01358 -0.01910 0.01367
Al4 -0.00100 -0.00287 0.00075
Cr1 -0.00509 -0.01001 -0.02773
Cr2 0.00056 -0.00117 0.00108
Cr3 -0.00284 0.00036 0.00093
Cr4 -0.00106 -0.00122 -0.00143
Ga1 0.00086 -0.00242 -0.00099
Ga2 0.24967 0.04007 0.03677
Ga3 0.00363 0.00058 -0.00239
Ga4 -0.00159 0.00452 0.00188
Br1 -0.00108 0.00036 -0.00042
Br2 -0.00249 0.00276 -0.00237
Br3 -0.00108 -0.00006 0.00024
Br4 0.00003 0.00209 0.00151
Br5 -0.00090 -0.00014 0.00133
Br6 0.00165 -0.00011 0.00020
Br7 0.00054 -0.00269 0.00097
Br8 0.00072 -0.00041 0.00017
Br9 -0.01502 0.02789 0.01875
Br10 -0.00817 0.00132 -0.00786
Br11 0.00123 0.00118 -0.00002
Br12 -0.00006 0.00177 0.00104
Br13 0.00175 -0.00074 0.00019
Br14 0.00006 -0.00107 0.00065
Br15 0.00208 -0.00033 -0.00074
Br16 -0.00100 -0.00022 -0.00049
Br17 -0.00045 0.00120 -0.00020
Br18 0.00105 0.00006 0.00044
Br19 0.00361 0.00052 -0.00328
Br20 0.00016 0.00147 0.00330
Br21 0.00001 -0.00029 0.00043
Br22 0.00210 0.00102 0.00069
Br23 0.00007 -0.00168 -0.00227
Br24 -0.00037 -0.00033 0.00159
Br25 0.00133 -0.00312 -0.00185
Br26 -0.00086 0.00108 0.00028
Br27 0.00040 0.00093 0.00057
Br28 -0.00145 0.00113 -0.00003
Br29 -0.11620 0.03397 -0.03526
Br30 -0.00421 -0.00021 -0.00091
Br31 0.00155 -0.00022 0.00022
Br32 -0.00154 0.00057 -0.00043
Ag1 0.00099 0.00036 0.00011
Ag2 -0.00328 0.00236 0.00006
Ag3 0.00121 -0.00057 -0.00042
Ag4 0.00412 0.00945 0.00166

Ga2 moved by 0.00153 0.01492 0.00000; energy -152894.981749
O1 -0.00128 0.00001 0.00139
O2 0.09320 0.10989 -0.00891
O3 0.00056 0.00104 -0.00400
O4 -0.00120 -0.00367 -0.00036
Al1 0.00121 0.00245 0.00044
Al2 -0.00191 0.00216 0.00308
Al3 0.01562 0.01672 -0.00945
Al4 0.00006 -0.00296 0.00276
Cr1 0.01072 0.00205 0.03560
Cr2 -0.00060 0.00003 0.00026
Cr3 -0.00070 0.00611 -0.00237
Cr4 0.00105 -0.00274 0.00310
Ga1 0.00030 -0.00212 -0.00226
Ga2 -0.05163 -0.24144 -0.04695
Ga3 0.00288 0.00093 -0.00169
Ga4 -0.00124 0.00755 0.00107
Br1 -0.00059 0.00087 -0.00141
Br2 0.00008 -0.00328 0.00260
Br3 -0.00030 -0.00118 -0.00056
Br4 0.00086 0.00132 0.00188
Br5 -0.00066 -0.00037 0.00156
Br6 0.00009 -0.00312 0.00030
Br7 -0.00115 -0.00191 -0.00489
Br8 0.00196 -0.00126 -0.00154
Br9 -0.02595 0.08152 0.05673
Br10 0.00034 0.01166 -0.01003
Br11 0.00025 0.00190 -0.00044
Br12 0.00014 0.00152 0.00146
Br13 0.00193 -0.00252 0.00049
Br14 0.00017 -0.00137 0.00063
Br15 0.00221 -0.00027 -0.00053
Br16 -0.00143 -0.00013 -0.00092
Br17 -0.00070 0.00085 -0.00036
Br18 0.00212 -0.00091 -0.00032
Br19 -0.00429 0.00020 0.00299
Br20 -0.00103 0.00221 0.00006
Br21 0.00029 -0.00038 -0.00005
Br22 -0.00189 -0.00357 -0.00294
Br23 0.00071 -0.00201 -0.00144
Br24 0.00013 -0.00001 0.00078
Br25 0.00087 -0.00277 -0.00174
Br26 -0.00187 -0.00090 0.00079
Br27 0.00100 0.00050 0.00047
Br28 -0.00158 0.00120 -0.00050
Br29 -0.02891 0.01726 -0.00983
Br30 -0.00067 -0.00155 -0.00189
Br31 0.00141 -0.00016 -0.00059
Br32 -0.00123 0.00044 -0.00019
Ag1 0.00070 0.00044 0.00052
Ag2 -0.00773 0.00521 -0.00197
Ag3 0.00119 -0.00063 -0.00026
Ag4 -0.00352 0.00517 -0.00057

Ga2 moved by -0.00153 -0.01492 0.00000; energy -152894.981649
O1 -0.00068 0.00068 0.00009
O2 -0.09974 -0.11506 0.00474
O3 -0.00012 -0.00036 0.00090
O4 0.00067 0.00190 -0.00131
Al1 -0.00168 -0.00336 0.00041
Al2 0.00355 0.00086 -0.00224
Al3 -0.01764 -0.02067 0.01224
Al4 -0.00174 -0.00098 -0.00043
Cr1 -0.01048 -0.00059 -0.03500
Cr2 0.00077 -0.00250 0.00174
Cr3 -0.00074 -0.00279 0.00131
Cr4 -0.00118 0.00002 -0.00226
Ga1 0.00134 -0.00378 0.00029
Ga2 0.06270 0.25016 0.04526
Ga3 -0.00025 0.00212 0.00018
Ga4 0.00156 -0.00161 -0.00012
Br1 -0.00142 0.00039 0.00083
Br2 -0.00033 0.00379 -0.00279
Br3 0.00013 0.00130 0.00008
Br4 -0.00089 0.00247 0.00162
Br5 0.00065 -0.00060 0.00043
Br6 0.00093 0.00128 -0.00041
Br7 0.00064 -0.00307 0.00180
Br8 -0.00150 0.00078 0.00151
Br9 0.02462 -0.08080 -0.05584
Br10 -0.00374 -0.01152 0.01199
Br11 0.00200 0.00070 0.00025
Br12 -0.00033 0.00226 0.00083
Br13 -0.00042 0.00219 0.00002
Br14 -0.00197 0.00060 0.00020
Br15 0.00200 -0.00005 -0.00106
Br16 -0.00051 -0.00061 -0.00026
Br17 0.00014 0.00134 -0.00054
Br18 -0.00085 0.00025 0.00096
Br19 0.00291 -0.00001 -0.00323
Br20 0.00152 0.00124 0.00298
Br21 -0.00081 0.00026 0.00053
Br22 0.00155 0.00057 0.00203
Br23 -0.00038 -0.00146 -0.00274
Br24 0.00073 -0.00060 -0.00019
Br25 -0.00061 0.00048 -0.00033
Br26 -0.00070 0.00222 0.00036
Br27 0.00015 0.00126 0.00059
Br28 -0.00117 0.00057 0.00014
Br29 0.03090 -0.01755 0.01064
Br30 -0.00054 -0.00035 0.00226
Br31 0.00164 -0.00105 0.00054
Br32 -0.00182 0.00090 -0.00072
Ag1 0.00100 0.00010 -0.00015
Ag2 0.00650 -0.00531 0.00197
Ag3 0.00129 -0.00055 -0.00030
Ag4 0.00239 -0.00546 0.00018

Ga2 moved by 0.00053 0.00501 0.01413; energy -152894.982068
O1 -0.00050 0.00179 -0.00115
O2 0.04166 0.04679 0.01945
O3 0.00011 -0.00005 -0.00500
O4 0.00016 -0.00165 0.00108
Al1 0.00012 0.00162 -0.00327
Al2 -0.00116 0.00310 0.00547
Al3 0.00066 -0.00146 -0.00771
Al4 -0.00020 -0.00088 0.00429
Cr1 0.02360 0.02632 0.01122
Cr2 -0.00129 -0.00193 0.00143
Cr3 -0.00111 0.00315 -0.00155
Cr4 0.00139 -0.00087 0.00291
Ga1 0.00063 -0.00394 0.00062
Ga2 -0.05288 -0.12276 -0.16955
Ga3 0.00371 -0.00076 0.00261
Ga4 -0.00163 0.00522 -0.00117
Br1 -0.00092 -0.00010 -0.00227
Br2 0.00055 -0.00059 0.00202
Br3 -0.00070 -0.00102 -0.00006
Br4 0.00054 0.00156 0.00184
Br5 -0.00075 0.00078 -0.00061
Br6 0.00025 -0.00184 0.00101
Br7 -0.00168 -0.00292 -0.00329
Br8 0.00172 -0.00123 -0.00170
Br9 -0.02401 0.07784 0.06245
Br10 -0.00099 -0.01624 0.07227
Br11 0.00112 0.00105 -0.00092
Br12 -0.00007 0.00200 0.00094
Br13 0.00206 -0.00272 0.00083
Br14 -0.00011 -0.00095 0.00058
Br15 0.00278 0.00033 -0.00173
Br16 -0.00118 -0.00068 -0.00122
Br17 -0.00071 0.00129 -0.00173
Br18 0.00265 -0.00141 0.00048
Br19 -0.00240 0.00116 0.00219
Br20 -0.00191 0.00194 0.00088
Br21 -0.00005 -0.00017 -0.00091
Br22 -0.00250 -0.00454 0.00209
Br23 0.00051 -0.00185 -0.00157
Br24 0.00008 0.00001 -0.00003
Br25 0.00029 -0.00145 -0.00077
Br26 -0.00137 -0.00003 0.00135
Br27 0.00077 0.00088 0.00008
Br28 -0.00115 0.00030 -0.00101
Br29 0.02402 -0.00510 0.01399
Br30 0.00096 -0.00311 0.00098
Br31 0.00097 -0.00077 -0.00110
Br32 -0.00164 0.00108 -0.00075
Ag1 0.00083 0.00025 0.00173
Ag2 -0.00847 0.00477 -0.00342
Ag3 0.00028 -0.00091 0.00101
Ag4 -0.00301 -0.00128 -0.00332

Ga2 moved by -0.00053 -0.00501 -0.01413; energy -152894.982020
O1 -0.00146 -0.00109 0.00263
O2 -0.03959 -0.04450 -0.02227
O3 0.00033 0.00073 0.00191
O4 -0.00067 -0.00010 -0.00275
Al1 -0.00061 -0.00254 0.00407
Al2 0.00280 -0.00008 -0.00463
Al3 -0.00232 -0.00225 0.01048
Al4 -0.00147 -0.00307 -0.00196
Cr1 -0.02353 -0.02517 -0.01060
Cr2 0.00147 -0.00053 0.00059
Cr3 -0.00036 0.00013 0.00052
Cr4 -0.00150 -0.00186 -0.00207
Ga1 0.00101 -0.00197 -0.00260
Ga2 0.05596 0.12231 0.17348
Ga3 -0.00104 0.00377 -0.00411
Ga4 0.00194 0.00073 0.00212
Br1 -0.00110 0.00136 0.00169
Br2 -0.00083 0.00106 -0.00218
Br3 0.00053 0.00114 -0.00041
Br4 -0.00058 0.00222 0.00165
Br5 0.00074 -0.00173 0.00257
Br6 0.00079 0.00005 -0.00113
Br7 0.00115 -0.00208 0.00019
Br8 -0.00127 0.00075 0.00166
Br9 0.02281 -0.07640 -0.06279
Br10 -0.00290 0.01789 -0.07561
Br11 0.00112 0.00155 0.00073
Br12 -0.00012 0.00178 0.00136
Br13 -0.00054 0.00238 -0.00032
Br14 -0.00168 0.00017 0.00025
Br15 0.00143 -0.00067 0.00015
Br16 -0.00077 -0.00006 0.00003
Br17 0.00014 0.00089 0.00082
Br18 -0.00136 0.00075 0.00017
Br19 0.00100 -0.00096 -0.00241
Br20 0.00241 0.00152 0.00215
Br21 -0.00047 0.00006 0.00139
Br22 0.00218 0.00158 -0.00302
Br23 -0.00019 -0.00162 -0.00261
Br24 0.00077 -0.00061 0.00062
Br25 -0.00001 -0.00084 -0.00130
Br26 -0.00119 0.00137 -0.00020
Br27 0.00039 0.00087 0.00097
Br28 -0.00161 0.00146 0.00065
Br29 -0.02238 0.00430 -0.01358
Br30 -0.00218 0.00123 -0.00064
Br31 0.00208 -0.00043 0.00105
Br32 -0.00141 0.00026 -0.00015
Ag1 0.00086 0.00030 -0.00137
Ag2 0.00722 -0.00486 0.00341
Ag3 0.00218 -0.00027 -0.00156
Ag4 0.00184 0.00105 0.00294

Ga3 moved by 0.01500 0.00003 0.00002; energy -152894.981883
O1 0.05519 0.05923 -0.03743
O2 0.00121 0.00063 -0.00256
O3 -0.00020 -0.00005 -0.00168
O4 0.00029 0.00024 -0.00071
Al1 -0.00081 -0.00093 0.00073
Al2 0.00301 0.00066 0.00035
Al3 0.00076 -0.00131 0.00276
Al4 -0.00127 -0.00042 0.00110
Cr1 -0.00062 0.00141 0.00009
Cr2 -0.01299 -0.00959 -0.01456
Cr3 -0.00066 0.00155 0.00017
Cr4 0.00049 -0.00083 0.00026
Ga1 0.01374 0.01171 -0.00384
Ga2 -0.00262 0.00442 0.00262
Ga3 -0.22742 0.03008 0.06722
Ga4 0.00120 -0.00011 -0.00079
Br1 -0.00131 0.00049 -0.00018
Br2 0.00035 -0.00039 -0.00120
Br3 0.00017 0.00011 -0.00032
Br4 0.00086 0.00238 0.00339
Br5 0.05379 -0.04975 0.04046
Br6 0.00061 -0.00067 -0.00018
Br7 -0.00036 -0.00245 -0.00125
Br8 -0.00074 0.00026 0.00039
Br9 0.00042 -0.00160 -0.00249
Br10 -0.00162 -0.00020 0.00076
Br11 0.00115 0.00128 -0.00010
Br12 -0.00011 -0.00057 0.00019
Br13 -0.00004 0.00070 0.00025
Br14 -0.00100 -0.00023 0.00052
Br15 0.00210 -0.00016 0.00192
Br16 -0.00073 -0.00078 -0.00043
Br17 0.01318 0.01424 0.01286
Br18 0.00060 -0.00020 0.00034
Br19 -0.00188 0.00027 -0.00037
Br20 0.00047 0.00160 0.00154
Br21 -0.00087 0.00035 -0.00029
Br22 -0.00015 -0.00152 -0.00042
Br23 0.00119 -0.00264 -0.00249
Br24 0.09723 -0.05352 -0.06382
Br25 -0.00014 0.00011 -0.00097
Br26 -0.00096 0.00111 0.00135
Br27 0.00145 0.00067 0.00254
Br28 -0.00231 0.00096 -0.00049
Br29 0.00262 -0.00130 0.00037
Br30 0.00014 -0.00155 -0.00067
Br31 0.00152 -0.00093 0.00001
Br32 -0.00367 -0.00083 -0.00022
Ag1 0.00003 0.00033 0.00035
Ag2 -0.00006 -0.00058 0.00001
Ag3 0.01050 -0.00156 -0.00461
Ag4 -0.00172 -0.00013 -0.00050

Ga3 moved by -0.01500 -0.00003 -0.00002; energy -152894.981850
O1 -0.05798 -0.06140 0.04129
O2 0.00125 0.00177 -0.00113
O3 0.00064 0.00072 -0.00142
O4 -0.00081 -0.00200 -0.00096
Al1 0.00031 0.00001 0.00007
Al2 -0.00138 0.00237 0.00048
Al3 -0.00250 -0.00250 0.00007
Al4 -0.00043 -0.00349 0.00127
Cr1 0.00106 0.00001 0.00064
Cr2 0.01321 0.00710 0.01644
Cr3 -0.00079 0.00174 -0.00120
Cr4 -0.00062 -0.00190 0.00058
Ga1 -0.01206 -0.01774 0.00201
Ga2 0.00202 0.00080 -0.00132
Ga3 0.22873 -0.02343 -0.06568
Ga4 -0.00090 0.00605 0.00173
Br1 -0.00071 0.00077 -0.00040
Br2 -0.00063 0.00089 0.00103
Br3 -0.00034 0.00001 -0.00015
Br4 -0.00088 0.00140 0.00011
Br5 -0.05521 0.05117 -0.04032
Br6 0.00044 -0.00110 0.00007
Br7 -0.00017 -0.00254 -0.00184
Br8 0.00121 -0.00075 -0.00043
Br9 0.00022 -0.00148 0.00000
Br10 -0.00178 0.00052 0.00088
Br11 0.00110 0.00132 -0.00009
Br12 -0.00009 0.00434 0.00210
Br13 0.00156 -0.00104 0.00026
Br14 -0.00080 -0.00054 0.00030
Br15 0.00209 -0.00021 -0.00346
Br16 -0.00121 0.00003 -0.00076
Br17 -0.01390 -0.01199 -0.01363
Br18 0.00068 -0.00046 0.00031
Br19 0.00049 -0.00007 0.00014
Br20 0.00001 0.00185 0.00149
Br21 0.00035 -0.00047 0.00077
Br22 -0.00015 -0.00141 -0.00048
Br23 -0.00086 -0.00083 -0.00171
Br24 -0.09261 0.04984 0.06066
Br25 0.00041 -0.00239 -0.00109
Br26 -0.00161 0.00022 -0.00021
Br27 -0.00032 0.00111 -0.00150
Br28 -0.00046 0.00077 0.00011
Br29 -0.00032 0.00039 0.00056
Br30 -0.00138 -0.00035 0.00101
Br31 0.00154 -0.00027 -0.00007
Br32 0.00060 0.00220 -0.00071
Ag1 0.00167 0.00022 0.00002
Ag2 -0.00117 0.00047 -0.00002
Ag3 -0.00807 0.00040 0.00408
Ag4 0.00056 -0.00014 0.00010

Ga3 moved by 0.00153 0.01492 0.00000; energy -152894.982121
O1 0.06014 0.08974 -0.04875
O2 0.00156 0.00203 -0.00209
O3 -0.00057 -0.00127 -0.00166
O4 0.00017 -0.00100 0.00009
Al1 -0.00074 0.00054 -0.00038
Al2 0.00016 0.00366 0.00017
Al3 -0.00007 -0.00504 0.00144
Al4 0.00089 0.00080 0.00233
Cr1 -0.00028 0.00085 0.00081
Cr2 -0.01035 -0.01969 -0.02283
Cr3 -0.00141 0.00065 -0.00265
Cr4 0.00003 0.00069 0.00028
Ga1 0.01875 0.01614 -0.00543
Ga2 0.00041 0.00210 -0.00133
Ga3 0.00787 -0.19690 0.05110
Ga4 -0.00052 0.00330 0.00175
Br1 -0.00137 -0.00012 -0.00012
Br2 -0.00094 0.00217 -0.00107
Br3 0.00014 -0.00033 -0.00022
Br4 0.00098 0.00285 0.00382
Br5 -0.04173 0.05052 -0.03566
Br6 0.00050 -0.00099 0.00023
Br7 -0.00006 -0.00265 -0.00180
Br8 0.00060 -0.00102 -0.00029
Br9 0.00037 -0.00170 -0.00061
Br10 -0.00181 0.00017 0.00107
Br11 0.00152 0.00066 -0.00022
Br12 -0.00052 -0.00162 0.00070
Br13 0.00088 -0.00038 0.00011
Br14 -0.00064 -0.00053 0.00069
Br15 0.00308 -0.00002 0.00336
Br16 -0.00145 -0.00205 -0.00087
Br17 0.01409 0.02889 0.02373
Br18 0.00089 -0.00076 0.00069
Br19 0.00051 0.00089 0.00036
Br20 0.00038 0.00157 0.00141
Br21 0.00022 -0.00078 0.00056
Br22 -0.00027 -0.00114 -0.00093
Br23 -0.00008 0.00002 -0.00069
Br24 -0.04174 0.03043 0.03062
Br25 0.00025 -0.00107 -0.00088
Br26 -0.00085 0.00087 -0.00011
Br27 0.00020 0.00313 0.00068
Br28 -0.00101 -0.00007 -0.00068
Br29 0.00066 -0.00006 0.00077
Br30 -0.00020 -0.00105 -0.00026
Br31 0.00111 -0.00136 -0.00026
Br32 -0.00538 0.00168 -0.00136
Ag1 0.00024 0.00260 -0.00007
Ag2 -0.00099 0.00051 -0.00049
Ag3 -0.00294 -0.00518 0.00396
Ag4 -0.00069 -0.00070 0.00098

Ga3 moved by -0.00153 -0.01492 0.00000; energy -152894.982055
O1 -0.06690 -0.09352 0.05549
O2 0.00089 0.00037 -0.00160
O3 0.00100 0.00195 -0.00144
O4 -0.00070 -0.00075 -0.00175
Al1 0.00026 -0.00147 0.00118
Al2 0.00146 -0.00064 0.00067
Al3 -0.00167 0.00124 0.00139
Al4 -0.00255 -0.00475 0.00002
Cr1 0.00073 0.00057 -0.00007
Cr2 0.01047 0.01726 0.02480
Cr3 -0.00005 0.00264 0.00164
Cr4 -0.00016 -0.00343 0.00056
Ga1 -0.01733 -0.02214 0.00371
Ga2 -0.00101 0.00312 0.00264
Ga3 0.00074 0.20274 -0.05767
Ga4 0.00084 0.00264 -0.00082
Br1 -0.00064 0.00138 -0.00047
Br2 0.00067 -0.00169 0.00091
Br3 -0.00031 0.00046 -0.00025
Br4 -0.00100 0.00094 -0.00032
Br5 0.03986 -0.05064 0.03631
Br6 0.00055 -0.00079 -0.00034
Br7 -0.00047 -0.00234 -0.00129
Br8 -0.00013 0.00054 0.00025
Br9 0.00027 -0.00138 -0.00189
Br10 -0.00159 0.00015 0.00057
Br11 0.00073 0.00194 0.00002
Br12 0.00035 0.00541 0.00157
Br13 0.00063 0.00004 0.00041
Br14 -0.00116 -0.00024 0.00013
Br15 0.00110 -0.00036 -0.00490
Br16 -0.00052 0.00130 -0.00033
Br17 -0.01421 -0.02636 -0.02342
Br18 0.00039 0.00010 -0.00004
Br19 -0.00190 -0.00070 -0.00058
Br20 0.00010 0.00189 0.00163
Br21 -0.00075 0.00067 -0.00009
Br22 -0.00003 -0.00180 0.00004
Br23 0.00041 -0.00349 -0.00352
Br24 0.04305 -0.03047 -0.03031
Br25 0.00002 -0.00122 -0.00118
Br26 -0.00172 0.00046 0.00126
Br27 0.00096 -0.00136 0.00037
Br28 -0.00176 0.00184 0.00031
Br29 0.00164 -0.00084 0.00016
Br30 -0.00104 -0.00084 0.00062
Br31 0.00194 0.00017 0.00020
Br32 0.00233 -0.00035 0.00044
Ag1 0.00147 -0.00205 0.00044
Ag2 -0.00024 -0.00061 0.00048
Ag3 0.00546 0.00399 -0.00452
Ag4 -0.00047 0.00044 -0.00139

Ga3 moved by 0.00053 0.00501 0.01413; energy -152894.982133
O1 -0.02421 -0.02871 0.05068
O2 0.00136 0.00161 -0.00568
O3 -0.00015 0.00021 0.00014
O4 -0.00078 -0.00124 -0.00348
Al1 -0.00006 -0.00088 0.00245
Al2 0.00074 0.00179 -0.00211
Al3 0.00045 -0.00285 0.00735
Al4 0.00176 -0.00133 -0.00214
Cr1 -0.00081 0.00126 0.00232
Cr2 -0.01344 -0.02263 0.02360
Cr3 0.00052 0.00032 0.00255
Cr4 0.00068 0.00017 -0.00013
Ga1 -0.00487 -0.00566 -0.00855
Ga2 0.00146 0.00140 0.00366
Ga3 0.06256 -0.02085 -0.19978
Ga4 0.00007 0.00554 0.00509
Br1 -0.00115 0.00036 0.00060
Br2 -0.00098 0.00125 -0.00283
Br3 0.00004 -0.00001 -0.00068
Br4 -0.00072 0.00263 -0.00005
Br5 0.01673 -0.01715 0.02345
Br6 0.00072 -0.00047 -0.00089
Br7 -0.00040 -0.00261 -0.00197
Br8 -0.00005 0.00011 0.00051
Br9 -0.00006 -0.00131 -0.00158
Br10 -0.00198 0.00030 -0.00045
Br11 0.00117 0.00124 0.00005
Br12 0.00015 0.00313 0.00288
Br13 0.00071 -0.00055 -0.00041
Br14 -0.00152 0.00001 -0.00017
Br15 0.00489 0.00329 -0.00008
Br16 -0.00149 -0.00109 -0.00008
Br17 0.02504 0.04296 0.05936
Br18 0.00045 -0.00008 -0.00022
Br19 -0.00041 -0.00033 -0.00129
Br20 0.00033 0.00145 0.00115
Br21 -0.00014 -0.00039 0.00107
Br22 -0.00055 -0.00139 -0.00241
Br23 -0.00076 -0.00068 -0.00356
Br24 -0.06849 0.04238 0.05490
Br25 0.00062 -0.00239 -0.00165
Br26 -0.00110 0.00072 -0.00161
Br27 0.00295 0.00014 0.00085
Br28 -0.00359 0.00187 0.00135
Br29 0.00009 -0.00003 -0.00062
Br30 0.00008 -0.00144 -0.00114
Br31 0.00090 -0.00163 0.00101
Br32 0.00061 0.00026 0.00077
Ag1 0.00113 0.00085 -0.00054
Ag2 -0.00018 -0.00038 0.00087
Ag3 0.00253 0.00061 -0.00532
Ag4 -0.00085 0.00019 0.00277

Ga3 moved by -0.00053 -0.00501 -0.01413; energy -152894.982157
O1 0.02205 0.02888 -0.04987
O2 0.00110 0.00078 0.00200
O3 0.00060 0.00047 -0.00322
O4 0.00027 -0.00051 0.00182
Al1 -0.00043 -0.00005 -0.00164
Al2 0.00088 0.00123 0.00295
Al3 -0.00224 -0.00091 -0.00454
Al4 -0.00343 -0.00261 0.00446
Cr1 0.00125 0.00017 -0.00159
Cr2 0.01346 0.01986 -0.02131
Cr3 -0.00197 0.00296 -0.00359
Cr4 -0.00081 -0.00290 0.00096
Ga1 0.00660 -0.00011 0.00660
Ga2 -0.00207 0.00383 -0.00236
Ga3 -0.06503 0.02327 0.19452
Ga4 0.00024 0.00039 -0.00415
Br1 -0.00087 0.00090 -0.00118
Br2 0.00074 -0.00077 0.00271
Br3 -0.00021 0.00013 0.00021
Br4 0.00069 0.00115 0.00355
Br5 -0.01660 0.01616 -0.02095
Br6 0.00034 -0.00130 0.00077
Br7 -0.00013 -0.00239 -0.00112
Br8 0.00052 -0.00060 -0.00055
Br9 0.00070 -0.00177 -0.00092
Br10 -0.00142 0.00001 0.00209
Br11 0.00108 0.00136 -0.00024
Br12 -0.00034 0.00063 -0.00061
Br13 0.00080 0.00022 0.00092
Br14 -0.00028 -0.00078 0.00100
Br15 -0.00069 -0.00363 -0.00146
Br16 -0.00046 0.00034 -0.00110
Br17 -0.02362 -0.03799 -0.05564
Br18 0.00083 -0.00058 0.00087
Br19 -0.00097 0.00051 0.00105
Br20 0.00015 0.00200 0.00189
Br21 -0.00038 0.00028 -0.00059
Br22 0.00026 -0.00154 0.00152
Br23 0.00109 -0.00277 -0.00063
Br24 0.07259 -0.04442 -0.05533
Br25 -0.00035 0.00010 -0.00041
Br26 -0.00147 0.00061 0.00276
Br27 -0.00179 0.00163 0.00021
Br28 0.00082 -0.00010 -0.00170
Br29 0.00221 -0.00088 0.00155
Br30 -0.00133 -0.00045 0.00149
Br31 0.00214 0.00042 -0.00107
Br32 -0.00371 0.00107 -0.00170
Ag1 0.00057 -0.00030 0.00090
Ag2 -0.00105 0.00027 -0.00088
Ag3 -0.00002 -0.00181 0.00474
Ag4 -0.00029 -0.00045 -0.00319

Ga4 moved by 0.01500 0.00003 0.00002; energy -152894.981680
O1 -0.00169 0.00014 -0.00007
O2 0.00072 0.00103 -0.00188
O3 0.00084 0.00044 -0.00189
O4 0.09178 0.08199 -0.00392
Al1 0.01227 0.01666 -0.01158
Al2 -0.00145 0.00250 0.00196
Al3 -0.00118 -0.00003 0.00356
Al4 -0.00092 -0.00248 0.00120
Cr1 0.00235 0.00194 -0.00110
Cr2 0.00114 -0.00140 0.00282
Cr3 0.00463 0.01202 0.02737
Cr4 -0.00056 -0.00144 0.00034
Ga1 0.00095 -0.00202 -0.00055
Ga2 0.00146 0.00103 -0.00075
Ga3 0.00237 0.00074 -0.00059
Ga4 -0.25352 -0.02456 -0.03947
Br1 -0.00084 0.00053 -0.00054
Br2 -0.00055 -0.00014 -0.00022
Br3 -0.00435 -0.00036 0.00291
Br4 -0.00006 0.00218 -0.00001
Br5 -0.00034 -0.00026 0.00082
Br6 -0.00174 -0.00343 -0.00122
Br7 -0.00016 -0.00256 -0.00138
Br8 0.00107 -0.00022 -0.00133
Br9 -0.00088 0.00044 -0.00042
Br10 -0.00213 -0.00024 0.00113
Br11 0.00131 0.00126 -0.00014
Br12 0.00001 0.00165 0.00098
Br13 0.12617 -0.03777 0.03847
Br14 0.00270 -0.00111 0.00151
Br15 0.00211 -0.00053 -0.00105
Br16 -0.00099 -0.00027 -0.00062
Br17 -0.00023 0.00136 -0.00029
Br18 0.00297 -0.00288 0.00256
Br19 0.00026 0.00019 -0.00061
Br20 0.00018 0.00154 0.00176
Br21 0.00060 -0.00043 -0.00001
Br22 -0.00130 -0.00220 -0.00069
Br23 -0.00061 -0.00155 -0.00461
Br24 -0.00008 -0.00019 -0.00001
Br25 0.01590 -0.03000 -0.02103
Br26 0.00537 -0.00092 0.01046
Br27 0.00048 0.00098 0.00048
Br28 -0.00140 0.00102 -0.00008
Br29 0.00014 0.00015 0.00052
Br30 -0.00158 -0.00027 -0.00005
Br31 0.00158 -0.00044 -0.00007
Br32 -0.00151 0.00052 -0.00056
Ag1 0.00087 0.00024 0.00033
Ag2 -0.00533 -0.00963 -0.00199
Ag3 0.00110 -0.00068 -0.00023
Ag4 0.00211 -0.00256 -0.00025

Ga4 moved by -0.01500 -0.00003 -0.00002; energy -152894.981693
O1 -0.00028 0.00054 0.00156
O2 0.00172 0.00136 -0.00182
O3 -0.00039 0.00024 -0.00119
O4 -0.09664 -0.09057 0.00184
Al1 -0.01282 -0.01778 0.01238
Al2 0.00306 0.00053 -0.00112
Al3 -0.00055 -0.00377 -0.00071
Al4 -0.00077 -0.00147 0.00113
Cr1 -0.00190 -0.00050 0.00181
Cr2 -0.00095 -0.00106 -0.00085
Cr3 -0.00601 -0.00888 -0.02848
Cr4 0.00042 -0.00130 0.00049
Ga1 0.00069 -0.00388 -0.00142
Ga2 -0.00204 0.00419 0.00206
Ga3 0.00028 0.00231 -0.00091
Ga4 0.25019 0.04111 0.03762
Br1 -0.00117 0.00073 -0.00004
Br2 0.00027 0.00063 0.00003
Br3 0.00421 0.00051 -0.00339
Br4 0.00001 0.00161 0.00354
Br5 0.00033 -0.00072 0.00118
Br6 0.00276 0.00161 0.00108
Br7 -0.00036 -0.00243 -0.00171
Br8 -0.00060 -0.00027 0.00128
Br9 0.00151 -0.00351 -0.00208
Br10 -0.00127 0.00056 0.00051
Br11 0.00095 0.00134 -0.00006
Br12 -0.00020 0.00214 0.00131
Br13 -0.11729 0.03417 -0.03516
Br14 -0.00448 0.00034 -0.00067
Br15 0.00209 0.00020 -0.00054
Br16 -0.00096 -0.00047 -0.00057
Br17 -0.00033 0.00082 -0.00061
Br18 -0.00168 0.00222 -0.00191
Br19 -0.00165 0.00000 0.00037
Br20 0.00030 0.00191 0.00128
Br21 -0.00112 0.00032 0.00049
Br22 0.00098 -0.00076 -0.00021
Br23 0.00093 -0.00192 0.00041
Br24 0.00094 -0.00041 0.00060
Br25 -0.01517 0.02766 0.01890
Br26 -0.00779 0.00212 -0.00874
Br27 0.00067 0.00077 0.00058
Br28 -0.00136 0.00075 -0.00028
Br29 0.00215 -0.00105 0.00040
Br30 0.00034 -0.00163 0.00040
Br31 0.00148 -0.00076 0.00002
Br32 -0.00154 0.00081 -0.00034
Ag1 0.00083 0.00030 0.00003
Ag2 0.00408 0.00952 0.00197
Ag3 0.00137 -0.00050 -0.00033
Ag4 -0.00324 0.00231 -0.00015

Ga4 moved by 0.00153 0.01492 0.00000; energy -152894.981757
O1 -0.00056 0.00122 -0.00169
O2 0.00028 -0.00158 -0.00140
O3 -0.00004 0.00006 -0.00081
O4 0.09200 0.10910 -0.00726
Al1 0.01631 0.01858 -0.01024
Al2 0.00219 0.00095 -0.00064
Al3 0.00049 0.00103 0.00148
Al4 -0.00136 -0.00119 -0.00011
Cr1 0.00027 0.00513 -0.00151
Cr2 0.00131 -0.00265 0.00382
Cr3 0.00961 0.00234 0.03483
Cr4 -0.00067 -0.00006 -0.00033
Ga1 0.00167 -0.00410 0.00051
Ga2 -0.00166 0.00718 0.00126
Ga3 -0.00163 0.00209 0.00187
Ga4 -0.05187 -0.24076 -0.04670
Br1 -0.00139 0.00036 -0.00013
Br2 0.00132 -0.00037 -0.00070
Br3 -0.00375 0.00015 0.00290
Br4 -0.00129 0.00245 0.00023
Br5 0.00061 -0.00077 0.00072
Br6 -0.00121 -0.00298 -0.00262
Br7 0.00028 -0.00277 -0.00090
Br8 -0.00006 0.00001 0.00054
Br9 0.00105 -0.00316 -0.00193
Br10 -0.00229 -0.00136 0.00102
Br11 0.00155 0.00092 -0.00014
Br12 -0.00031 0.00217 0.00078
Br13 -0.02907 0.01738 -0.00981
Br14 -0.00098 -0.00099 -0.00168
Br15 0.00199 0.00032 -0.00146
Br16 -0.00070 -0.00059 -0.00030
Br17 0.00012 0.00127 -0.00166
Br18 0.00086 -0.00393 0.00298
Br19 -0.00088 -0.00115 -0.00043
Br20 0.00111 0.00119 0.00165
Br21 -0.00078 0.00018 0.00069
Br22 -0.00057 -0.00362 -0.00011
Br23 -0.00070 -0.00110 -0.00546
Br24 0.00223 -0.00112 -0.00083
Br25 -0.02571 0.07982 0.05642
Br26 0.00064 0.01268 -0.01144
Br27 -0.00030 0.00149 0.00020
Br28 -0.00115 0.00047 0.00009
Br29 0.00230 -0.00279 0.00071
Br30 0.00044 -0.00194 0.00038
Br31 0.00159 -0.00074 0.00018
Br32 -0.00198 0.00096 -0.00074
Ag1 0.00082 0.00022 0.00018
Ag2 -0.00361 0.00530 -0.00030
Ag3 0.00108 -0.00044 0.00004
Ag4 -0.00760 0.00515 -0.00217

Ga4 moved by -0.00153 -0.01492 0.00000; energy -152894.981643
O1 -0.00141 -0.00055 0.00317
O2 0.00216 0.00397 -0.00229
O3 0.00049 0.00062 -0.00228
O4 -0.10158 -0.11856 0.00504
Al1 -0.01709 -0.01966 0.01100
Al2 -0.00057 0.00208 0.00147
Al3 -0.00221 -0.00482 0.00140
Al4 -0.00032 -0.00276 0.00244
Cr1 0.00019 -0.00367 0.00221
Cr2 -0.00113 0.00020 -0.00180
Cr3 -0.01126 0.00098 -0.03599
Cr4 0.00053 -0.00267 0.00115
Ga1 -0.00003 -0.00179 -0.00248
Ga2 0.00108 -0.00197 0.00005
Ga3 0.00429 0.00095 -0.00337
Ga4 0.06388 0.25047 0.04482
Br1 -0.00062 0.00091 -0.00045
Br2 -0.00160 0.00086 0.00051
Br3 0.00360 -0.00002 -0.00337
Br4 0.00127 0.00133 0.00326
Br5 -0.00063 -0.00020 0.00128
Br6 0.00223 0.00114 0.00249
Br7 -0.00081 -0.00223 -0.00218
Br8 0.00053 -0.00050 -0.00058
Br9 -0.00042 0.00009 -0.00056
Br10 -0.00111 0.00168 0.00062
Br11 0.00071 0.00168 -0.00005
Br12 0.00012 0.00161 0.00151
Br13 0.03026 -0.01710 0.01021
Br14 -0.00079 0.00022 0.00254
Br15 0.00222 -0.00066 -0.00013
Br16 -0.00125 -0.00015 -0.00089
Br17 -0.00068 0.00091 0.00076
Br18 0.00045 0.00329 -0.00234
Br19 -0.00051 0.00134 0.00018
Br20 -0.00063 0.00227 0.00140
Br21 0.00025 -0.00030 -0.00021
Br22 0.00025 0.00064 -0.00079
Br23 0.00104 -0.00237 0.00127
Br24 -0.00139 0.00052 0.00143
Br25 0.02406 -0.07842 -0.05514
Br26 -0.00321 -0.01154 0.01286
Br27 0.00146 0.00026 0.00085
Br28 -0.00161 0.00130 -0.00046
Br29 -0.00002 0.00190 0.00021
Br30 -0.00168 0.00004 -0.00003
Br31 0.00147 -0.00046 -0.00024
Br32 -0.00107 0.00038 -0.00017
Ag1 0.00088 0.00033 0.00018
Ag2 0.00241 -0.00544 0.00030
Ag3 0.00140 -0.00074 -0.00059
Ag4 0.00644 -0.00540 0.00177

Ga4 moved by 0.00053 0.00501 0.01413; energy -152894.982068
O1 -0.00109 0.00006 -0.00275
O2 0.00165 0.00045 0.00005
O3 0.00056 0.00174 -0.00341
O4 0.04090 0.04576 0.02066
Al1 0.00142 0.00027 -0.00870
Al2 0.00322 -0.00077 0.00357
Al3 -0.00054 0.00016 -0.00224
Al4 -0.00097 -0.00292 0.00279
Cr1 -0.00016 0.00221 -0.00069
Cr2 0.00156 -0.00073 0.00377
Cr3 0.02251 0.02711 0.01094
Cr4 -0.00146 -0.00207 0.00075
Ga1 0.00148 -0.00192 0.00207
Ga2 -0.00208 0.00484 -0.00098
Ga3 -0.00086 0.00305 0.00432
Ga4 -0.05353 -0.12191 -0.16973
Br1 -0.00140 0.00083 -0.00148
Br2 0.00187 -0.00085 0.00008
Br3 -0.00180 0.00109 0.00210
Br4 -0.00227 0.00214 0.00109
Br5 0.00021 -0.00057 -0.00011
Br6 -0.00178 -0.00401 0.00238
Br7 0.00008 -0.00262 -0.00103
Br8 -0.00014 0.00011 -0.00032
Br9 0.00047 -0.00186 -0.00098
Br10 -0.00179 -0.00051 0.00159
Br11 0.00130 0.00134 -0.00058
Br12 0.00013 0.00129 0.00032
Br13 0.02341 -0.00470 0.01360
Br14 0.00061 -0.00256 0.00119
Br15 0.00155 -0.00030 -0.00202
Br16 -0.00111 0.00006 -0.00092
Br17 -0.00017 0.00030 -0.00269
Br18 0.00131 -0.00124 0.00244
Br19 -0.00129 -0.00098 0.00009
Br20 0.00080 0.00142 0.00162
Br21 -0.00084 0.00127 -0.00152
Br22 -0.00044 -0.00242 0.00060
Br23 -0.00122 -0.00217 -0.00386
Br24 0.00200 -0.00117 -0.00106
Br25 -0.02405 0.07694 0.06282
Br26 0.00000 -0.01644 0.07149
Br27 0.00061 0.00063 -0.00029
Br28 -0.00136 0.00098 -0.00045
Br29 0.00244 -0.00301 0.00106
Br30 0.00015 -0.00153 0.00030
Br31 0.00222 -0.00019 -0.00082
Br32 -0.00174 0.00038 -0.00100
Ag1 -0.00014 -0.00004 0.00151
Ag2 -0.00306 -0.00107 -0.00315
Ag3 0.00125 -0.00062 0.00126
Ag4 -0.00842 0.00476 -0.00368

Ga4 moved by -0.00053 -0.00501 -0.01413; energy -152894.982022
O1 -0.00089 0.00061 0.00423
O2 0.00081 0.00195 -0.00374
O3 -0.00011 -0.00105 0.00031
O4 -0.04187 -0.04769 -0.02144
Al1 -0.00182 -0.00110 0.00944
Al2 -0.00157 0.00375 -0.00272
Al3 -0.00120 -0.00397 0.00507
Al4 -0.00071 -0.00104 -0.00047
Cr1 0.00059 -0.00079 0.00143
Cr2 -0.00137 -0.00173 -0.00176
Cr3 -0.02434 -0.02410 -0.01209
Cr4 0.00133 -0.00066 0.00010
Ga1 0.00016 -0.00397 -0.00404
Ga2 0.00148 0.00038 0.00230
Ga3 0.00351 -0.00001 -0.00582
Ga4 0.05764 0.12218 0.17312
Br1 -0.00062 0.00044 0.00089
Br2 -0.00214 0.00134 -0.00026
Br3 0.00162 -0.00097 -0.00256
Br4 0.00224 0.00165 0.00239
Br5 -0.00023 -0.00040 0.00212
Br6 0.00282 0.00220 -0.00253
Br7 -0.00061 -0.00237 -0.00206
Br8 0.00060 -0.00059 0.00028
Br9 0.00017 -0.00122 -0.00152
Br10 -0.00160 0.00084 0.00005
Br11 0.00096 0.00126 0.00038
Br12 -0.00032 0.00249 0.00197
Br13 -0.02257 0.00447 -0.01359
Br14 -0.00238 0.00182 -0.00037
Br15 0.00266 -0.00003 0.00042
Br16 -0.00083 -0.00080 -0.00026
Br17 -0.00039 0.00188 0.00180
Br18 -0.00003 0.00056 -0.00178
Br19 -0.00010 0.00117 -0.00033
Br20 -0.00032 0.00204 0.00141
Br21 0.00032 -0.00136 0.00197
Br22 0.00013 -0.00052 -0.00149
Br23 0.00154 -0.00130 -0.00033
Br24 -0.00115 0.00058 0.00166
Br25 0.02248 -0.07473 -0.06267
Br26 -0.00309 0.01917 -0.07520
Br27 0.00053 0.00113 0.00135
Br28 -0.00140 0.00079 0.00008
Br29 -0.00014 0.00210 -0.00014
Br30 -0.00138 -0.00037 0.00005
Br31 0.00083 -0.00101 0.00077
Br32 -0.00131 0.00096 0.00010
Ag1 0.00183 0.00058 -0.00114
Ag2 0.00183 0.00100 0.00317
Ag3 0.00123 -0.00056 -0.00182
Ag4 0.00723 -0.00501 0.00327

Br1 moved by 0.01500 0.00003 0.00002; energy -152894.983110
O1 -0.00059 0.00073 0.00075
O2 0.00107 0.00106 -0.00206
O3 0.00744 0.01427 0.00187
O4 -0.00032 -0.00063 -0.00042
Al1 -0.00023 -0.00061 -0.00002
Al2 0.01975 0.01734 0.02161
Al3 -0.00082 -0.00192 0.00164
Al4 -0.00269 -0.00319 -0.00092
Cr1 0.00018 0.00078 0.00030
Cr2 -0.00004 -0.00201 0.00127
Cr3 -0.00019 0.00116 -0.00064
Cr4 0.02208 0.01609 -0.00179
Ga1 -0.00035 -0.00319 -0.00115
Ga2 -0.00022 0.00302 0.00059
Ga3 0.00101 0.00119 -0.00077
Ga4 0.00032 0.00257 0.00019
Br1 -0.06098 -0.04753 -0.02036
Br2 -0.00014 0.00028 -0.00019
Br3 0.00004 0.00012 -0.00009
Br4 -0.00016 0.00203 0.00181
Br5 0.00008 -0.00040 0.00100
Br6 0.00045 -0.00090 0.00003
Br7 -0.00147 -0.00652 -0.00001
Br8 -0.00046 -0.00254 -0.00321
Br9 0.00032 -0.00168 -0.00125
Br10 -0.00149 0.00000 0.00134
Br11 0.01004 0.00405 -0.00400
Br12 0.00199 0.00250 -0.00021
Br13 0.00066 0.00003 0.00033
Br14 -0.00139 -0.00043 0.00030
Br15 0.00361 0.00164 -0.00020
Br16 -0.00051 -0.00035 -0.00026
Br17 -0.00007 0.00144 -0.00049
Br18 0.00055 -0.00027 0.00049
Br19 -0.00072 0.00012 -0.00018
Br20 -0.00025 0.00128 0.00070
Br21 0.00291 -0.00044 0.00671
Br22 -0.00009 -0.00150 -0.00051
Br23 0.00013 -0.00167 -0.00205
Br24 0.00049 -0.00024 0.00028
Br25 0.00011 -0.00114 -0.00086
Br26 -0.00115 0.00086 0.00053
Br27 0.00054 0.00097 0.00057
Br28 -0.00147 0.00170 0.00034
Br29 0.00129 -0.00061 0.00052
Br30 -0.00056 -0.00101 -0.00001
Br31 0.00261 0.00255 -0.00026
Br32 -0.00101 0.00165 -0.00063
Ag1 -0.00033 0.00061 0.00012
Ag2 -0.00063 0.00000 -0.00038
Ag3 0.00133 -0.00116 -0.00033
Ag4 -0.00065 -0.00010 -0.00006

Br1 moved by -0.01500 -0.00003 -0.00002; energy -152894.983138
O1 -0.00136 -0.00004 0.00073
O2 0.00138 0.00134 -0.00163
O3 -0.00698 -0.01373 -0.00504
O4 -0.00020 -0.00112 -0.00124
Al1 -0.00026 -0.00032 0.00082
Al2 -0.01793 -0.01461 -0.02121
Al3 -0.00092 -0.00190 0.00120
Al4 0.00100 -0.00080 0.00326
Cr1 0.00027 0.00066 0.00043
Cr2 0.00019 -0.00047 0.00074
Cr3 -0.00126 0.00212 -0.00039
Cr4 -0.02261 -0.01969 0.00308
Ga1 0.00195 -0.00274 -0.00080
Ga2 -0.00037 0.00220 0.00070
Ga3 0.00162 0.00186 -0.00073
Ga4 -0.00001 0.00337 0.00075
Br1 0.05945 0.05010 0.01976
Br2 -0.00013 0.00022 0.00001
Br3 -0.00021 0.00000 -0.00038
Br4 0.00013 0.00175 0.00168
Br5 -0.00009 -0.00058 0.00100
Br6 0.00060 -0.00088 -0.00015
Br7 0.00094 0.00156 -0.00309
Br8 0.00090 0.00208 0.00320
Br9 0.00031 -0.00139 -0.00124
Br10 -0.00190 0.00031 0.00033
Br11 -0.00810 -0.00154 0.00395
Br12 -0.00211 0.00130 0.00245
Br13 0.00085 -0.00036 0.00018
Br14 -0.00042 -0.00034 0.00051
Br15 0.00064 -0.00189 -0.00138
Br16 -0.00144 -0.00039 -0.00092
Br17 -0.00049 0.00075 -0.00042
Br18 0.00073 -0.00039 0.00016
Br19 -0.00068 0.00008 -0.00005
Br20 0.00074 0.00219 0.00233
Br21 -0.00342 0.00033 -0.00629
Br22 -0.00020 -0.00143 -0.00039
Br23 0.00020 -0.00179 -0.00213
Br24 0.00037 -0.00037 0.00031
Br25 0.00016 -0.00115 -0.00120
Br26 -0.00141 0.00047 0.00062
Br27 0.00062 0.00078 0.00048
Br28 -0.00129 0.00008 -0.00071
Br29 0.00100 -0.00029 0.00040
Br30 -0.00068 -0.00089 0.00035
Br31 0.00043 -0.00379 0.00020
Br32 -0.00204 -0.00031 -0.00028
Ag1 0.00200 -0.00006 0.00024
Ag2 -0.00060 -0.00011 0.00037
Ag3 0.00115 -0.00002 -0.00023
Ag4 -0.00051 -0.00016 -0.00035

Br1 moved by 0.00153 0.01492 0.00000; energy -152894.982783
O1 -0.00041 0.00126 0.00080
O2 0.00088 0.00092 -0.00222
O3 0.01420 0.01544 0.00324
O4 -0.00029 -0.00069 -0.00065
Al1 -0.00030 -0.00016 0.00035
Al2 0.01869 0.03478 0.03385
Al3 -0.00069 -0.00202 0.00190
Al4 -0.00308 -0.00334 -0.00185
Cr1 0.00081 0.00201 0.00142
Cr2 -0.00020 -0.00268 0.00140
Cr3 -0.00043 0.00127 -0.00056
Cr4 0.01993 0.03647 -0.00421
Ga1 0.00005 -0.00500 -0.00130
Ga2 -0.00002 0.00286 -0.00021
Ga3 0.00115 0.00075 -0.00077
Ga4 0.00007 0.00266 0.00074
Br1 -0.05429 -0.10074 -0.03111
Br2 -0.00022 0.00036 -0.00029
Br3 -0.00014 -0.00004 -0.00028
Br4 -0.00009 0.00204 0.00188
Br5 -0.00002 -0.00031 0.00095
Br6 0.00051 -0.00093 -0.00006
Br7 -0.00163 0.00698 -0.00557
Br8 -0.00065 0.00069 0.00449
Br9 0.00026 -0.00145 -0.00113
Br10 -0.00219 -0.00002 0.00136
Br11 0.00228 -0.00023 -0.00029
Br12 0.00194 0.00271 0.00020
Br13 0.00079 -0.00005 0.00026
Br14 -0.00164 0.00099 0.00290
Br15 0.00413 0.00225 -0.00027
Br16 -0.00002 -0.00068 -0.00010
Br17 0.00008 0.00166 -0.00050
Br18 0.00070 -0.00051 0.00045
Br19 -0.00072 0.00014 -0.00022
Br20 -0.00032 0.00122 0.00017
Br21 -0.00196 -0.00165 -0.00104
Br22 -0.00018 -0.00162 -0.00063
Br23 0.00021 -0.00189 -0.00211
Br24 0.00042 -0.00014 0.00035
Br25 0.00013 -0.00108 -0.00106
Br26 -0.00112 0.00085 0.00041
Br27 0.00030 0.00127 0.00059
Br28 -0.00146 0.00182 0.00045
Br29 0.00123 -0.00056 0.00060
Br30 -0.00053 -0.00112 -0.00008
Br31 0.00444 0.00296 -0.00023
Br32 -0.00114 0.00295 -0.00103
Ag1 0.00056 0.00117 -0.00024
Ag2 -0.00071 0.00008 -0.00041
Ag3 0.00130 -0.00145 -0.00041
Ag4 -0.00058 -0.00019 0.00008

Br1 moved by -0.00153 -0.01492 0.00000; energy -152894.982752
O1 -0.00154 -0.00057 0.00067
O2 0.00157 0.00148 -0.00148
O3 -0.01402 -0.01499 -0.00648
O4 -0.00023 -0.00106 -0.00100
Al1 -0.00019 -0.00077 0.00044
Al2 -0.01774 -0.03215 -0.03456
Al3 -0.00105 -0.00180 0.00095
Al4 0.00137 -0.00065 0.00421
Cr1 -0.00036 -0.00060 -0.00066
Cr2 0.00037 0.00019 0.00063
Cr3 -0.00101 0.00201 -0.00048
Cr4 -0.02172 -0.04134 0.00615
Ga1 0.00155 -0.00093 -0.00064
Ga2 -0.00057 0.00235 0.00152
Ga3 0.00148 0.00229 -0.00072
Ga4 0.00024 0.00327 0.00019
Br1 0.05467 0.10496 0.03091
Br2 -0.00006 0.00014 0.00010
Br3 -0.00003 0.00017 -0.00019
Br4 0.00006 0.00174 0.00161
Br5 0.00001 -0.00066 0.00105
Br6 0.00054 -0.00085 -0.00006
Br7 0.00116 -0.01229 0.00260
Br8 0.00112 -0.00113 -0.00452
Br9 0.00038 -0.00163 -0.00137
Br10 -0.00121 0.00035 0.00028
Br11 0.00006 0.00287 0.00005
Br12 -0.00209 0.00107 0.00206
Br13 0.00072 -0.00028 0.00025
Br14 -0.00019 -0.00173 -0.00200
Br15 0.00015 -0.00249 -0.00131
Br16 -0.00193 -0.00006 -0.00109
Br17 -0.00063 0.00053 -0.00041
Br18 0.00058 -0.00016 0.00021
Br19 -0.00067 0.00005 -0.00002
Br20 0.00082 0.00226 0.00284
Br21 0.00151 0.00152 0.00159
Br22 -0.00012 -0.00131 -0.00027
Br23 0.00012 -0.00158 -0.00207
Br24 0.00044 -0.00047 0.00024
Br25 0.00015 -0.00121 -0.00100
Br26 -0.00144 0.00048 0.00075
Br27 0.00085 0.00048 0.00047
Br28 -0.00130 -0.00004 -0.00081
Br29 0.00106 -0.00034 0.00032
Br30 -0.00071 -0.00077 0.00042
Br31 -0.00146 -0.00423 0.00018
Br32 -0.00190 -0.00152 0.00009
Ag1 0.00112 -0.00062 0.00061
Ag2 -0.00053 -0.00018 0.00038
Ag3 0.00118 0.00025 -0.00015
Ag4 -0.00059 -0.00008 -0.00048

Br1 moved by 0.00053 0.00501 0.01413; energy -152894.982745
O1 -0.00095 0.00035 0.00025
O2 0.00133 0.00123 -0.00100
O3 0.01316 0.01652 -0.00495
O4 -0.00040 -0.00076 0.00038
Al1 -0.00024 -0.00084 -0.00140
Al2 0.02223 0.03589 0.05871
Al3 -0.00095 -0.00170 0.00067
Al4 -0.00241 -0.00439 0.00359
Cr1 -0.00050 0.00184 -0.00032
Cr2 -0.00008 -0.00166 0.00136
Cr3 -0.00029 0.00153 -0.00080
Cr4 0.00391 0.00622 0.01431
Ga1 0.00029 -0.00331 -0.00020
Ga2 -0.00008 0.00162 -0.00124
Ga3 0.00136 0.00142 0.00007
Ga4 -0.00010 0.00304 -0.00067
Br1 -0.03689 -0.05995 -0.09408
Br2 -0.00007 0.00016 0.00010
Br3 0.00003 0.00038 0.00027
Br4 -0.00012 0.00200 0.00183
Br5 -0.00010 -0.00042 0.00076
Br6 0.00061 -0.00090 0.00042
Br7 0.00006 -0.00239 -0.00279
Br8 -0.00188 0.00633 0.00917
Br9 0.00007 -0.00083 -0.00082
Br10 -0.00154 -0.00001 0.00242
Br11 -0.00255 0.00047 -0.00032
Br12 -0.00039 0.00140 0.00136
Br13 0.00099 -0.00017 0.00053
Br14 -0.00199 0.00214 0.00448
Br15 0.00345 0.00132 -0.00072
Br16 -0.00057 -0.00013 -0.00087
Br17 -0.00024 0.00116 -0.00079
Br18 0.00067 -0.00034 0.00083
Br19 -0.00076 0.00011 0.00010
Br20 -0.00063 -0.00089 0.00454
Br21 0.00750 -0.00079 0.00794
Br22 -0.00020 -0.00167 -0.00020
Br23 0.00022 -0.00175 -0.00206
Br24 0.00052 -0.00032 0.00016
Br25 0.00021 -0.00133 -0.00070
Br26 -0.00120 0.00065 0.00094
Br27 0.00051 0.00087 0.00047
Br28 -0.00130 0.00144 -0.00039
Br29 0.00119 -0.00036 0.00076
Br30 -0.00038 -0.00113 0.00032
Br31 0.00045 -0.00212 -0.00251
Br32 -0.00145 0.00060 -0.00047
Ag1 -0.00029 0.00027 0.00193
Ag2 -0.00071 -0.00009 -0.00084
Ag3 0.00130 -0.00077 -0.00002
Ag4 -0.00077 0.00004 -0.00048

Br1 moved by -0.00053 -0.00501 -0.01413; energy -152894.982721
O1 -0.00101 0.00033 0.00124
O2 0.00111 0.00116 -0.00270
O3 -0.01282 -0.01594 0.00184
O4 -0.00012 -0.00099 -0.00204
Al1 -0.00025 -0.00009 0.00221
Al2 -0.02289 -0.03589 -0.06229
Al3 -0.00078 -0.00211 0.00217
Al4 0.00071 0.00043 -0.00129
Cr1 0.00094 -0.00041 0.00108
Cr2 0.00025 -0.00081 0.00066
Cr3 -0.00115 0.00175 -0.00021
Cr4 -0.00397 -0.00881 -0.01343
Ga1 0.00133 -0.00259 -0.00177
Ga2 -0.00051 0.00360 0.00254
Ga3 0.00127 0.00163 -0.00158
Ga4 0.00042 0.00289 0.00162
Br1 0.03726 0.06414 0.09798
Br2 -0.00021 0.00033 -0.00028
Br3 -0.00020 -0.00025 -0.00075
Br4 0.00008 0.00178 0.00166
Br5 0.00009 -0.00056 0.00124
Br6 0.00045 -0.00087 -0.00054
Br7 -0.00059 -0.00254 -0.00032
Br8 0.00240 -0.00695 -0.00940
Br9 0.00056 -0.00225 -0.00167
Br10 -0.00185 0.00032 -0.00075
Br11 0.00483 0.00212 0.00010
Br12 0.00022 0.00239 0.00092
Br13 0.00052 -0.00016 -0.00001
Br14 0.00014 -0.00279 -0.00348
Br15 0.00079 -0.00162 -0.00087
Br16 -0.00137 -0.00061 -0.00031
Br17 -0.00032 0.00102 -0.00011
Br18 0.00061 -0.00032 -0.00018
Br19 -0.00064 0.00009 -0.00033
Br20 0.00108 0.00427 -0.00143
Br21 -0.00814 0.00069 -0.00757
Br22 -0.00010 -0.00126 -0.00070
Br23 0.00010 -0.00172 -0.00212
Br24 0.00034 -0.00028 0.00044
Br25 0.00006 -0.00096 -0.00137
Br26 -0.00137 0.00068 0.00020
Br27 0.00065 0.00088 0.00058
Br28 -0.00146 0.00033 0.00004
Br29 0.00111 -0.00054 0.00016
Br30 -0.00086 -0.00077 0.00002
Br31 0.00262 0.00095 0.00245
Br32 -0.00160 0.00073 -0.00043
Ag1 0.00199 0.00028 -0.00158
Ag2 -0.00052 -0.00001 0.00083
Ag3 0.00118 -0.00041 -0.00054
Ag4 -0.00039 -0.00030 0.00008

Br2 moved by 0.01500 0.00003 0.00002; energy -152894.982986
O1 -0.00114 0.00053 0.00089
O2 -0.00266 -0.00034 0.00010
O3 0.00020 0.00008 -0.00133
O4 -0.00027 -0.00134 -0.00106
Al1 -0.00083 0.00011 0.00038
Al2 0.00076 0.00176 0.00015
Al3 0.05023 -0.04475 0.03337
Al4 -0.00112 -0.00144 0.00119
Cr1 0.00266 0.00168 -0.00087
Cr2 0.00045 -0.00138 0.00120
Cr3 -0.00098 0.00170 -0.00027
Cr4 -0.00028 -0.00119 -0.00002
Ga1 0.00168 -0.00356 -0.00144
Ga2 0.00207 0.00259 0.00131
Ga3 0.00182 0.00066 -0.00139
Ga4 -0.00026 0.00449 0.00209
Br1 -0.00101 0.00055 -0.00019
Br2 -0.07859 0.05011 -0.03074
Br3 0.00026 -0.00028 -0.00034
Br4 0.00006 0.00188 0.00153
Br5 -0.00046 -0.00008 0.00109
Br6 0.00060 -0.00091 -0.00013
Br7 -0.00025 -0.00258 -0.00127
Br8 0.00022 -0.00031 0.00003
Br9 0.00011 -0.00163 -0.00127
Br10 -0.00205 -0.00025 0.00093
Br11 0.00121 0.00123 -0.00007
Br12 -0.00045 0.00169 0.00181
Br13 0.00154 -0.00053 0.00023
Br14 -0.00081 -0.00047 0.00042
Br15 0.00205 -0.00009 -0.00072
Br16 -0.00079 -0.00055 -0.00055
Br17 -0.00037 0.00116 -0.00045
Br18 0.00091 -0.00052 0.00049
Br19 0.00747 -0.00787 0.00048
Br20 0.00006 0.00184 0.00172
Br21 -0.00021 -0.00015 0.00031
Br22 0.00286 -0.00346 0.00821
Br23 0.00009 -0.00171 -0.00214
Br24 0.00265 0.00046 0.00215
Br25 0.00559 -0.00438 -0.00207
Br26 -0.00128 0.00070 0.00021
Br27 0.00034 0.00101 0.00060
Br28 -0.00132 0.00066 -0.00021
Br29 0.00177 0.00254 -0.00046
Br30 -0.00025 0.00013 -0.00252
Br31 0.00143 -0.00070 0.00003
Br32 -0.00169 0.00084 -0.00074
Ag1 0.00069 0.00046 0.00007
Ag2 -0.00055 0.00015 -0.00006
Ag3 0.00140 -0.00057 -0.00012
Ag4 0.00643 0.00204 -0.01059

Br2 moved by -0.01500 -0.00003 -0.00002; energy -152894.982987
O1 -0.00083 0.00015 0.00059
O2 0.00514 0.00264 -0.00368
O3 0.00025 0.00060 -0.00175
O4 -0.00025 -0.00041 -0.00062
Al1 0.00033 -0.00104 0.00044
Al2 0.00086 0.00126 0.00068
Al3 -0.05323 0.04313 -0.03231
Al4 -0.00057 -0.00251 0.00114
Cr1 -0.00225 -0.00027 0.00157
Cr2 -0.00027 -0.00108 0.00081
Cr3 -0.00048 0.00158 -0.00076
Cr4 0.00015 -0.00154 0.00085
Ga1 -0.00004 -0.00234 -0.00051
Ga2 -0.00263 0.00266 0.00000
Ga3 0.00084 0.00237 -0.00012
Ga4 0.00057 0.00147 -0.00113
Br1 -0.00100 0.00071 -0.00039
Br2 0.07881 -0.05208 0.03315
Br3 -0.00043 0.00040 -0.00014
Br4 -0.00010 0.00190 0.00196
Br5 0.00045 -0.00091 0.00090
Br6 0.00045 -0.00087 0.00000
Br7 -0.00028 -0.00241 -0.00181
Br8 0.00025 -0.00018 -0.00007
Br9 0.00053 -0.00145 -0.00123
Br10 -0.00135 0.00057 0.00071
Br11 0.00105 0.00137 -0.00013
Br12 0.00025 0.00211 0.00047
Br13 -0.00002 0.00018 0.00028
Br14 -0.00098 -0.00030 0.00041
Br15 0.00215 -0.00024 -0.00087
Br16 -0.00116 -0.00019 -0.00064
Br17 -0.00019 0.00102 -0.00045
Br18 0.00037 -0.00014 0.00016
Br19 -0.00898 0.00823 -0.00072
Br20 0.00042 0.00161 0.00132
Br21 -0.00031 0.00004 0.00017
Br22 -0.00316 0.00055 -0.00920
Br23 0.00023 -0.00176 -0.00205
Br24 -0.00171 -0.00103 -0.00149
Br25 -0.00518 0.00202 -0.00001
Br26 -0.00128 0.00063 0.00093
Br27 0.00082 0.00074 0.00046
Br28 -0.00144 0.00111 -0.00015
Br29 0.00054 -0.00338 0.00137
Br30 -0.00096 -0.00203 0.00287
Br31 0.00162 -0.00050 -0.00008
Br32 -0.00137 0.00049 -0.00016
Ag1 0.00101 0.00009 0.00029
Ag2 -0.00068 -0.00025 0.00005
Ag3 0.00107 -0.00061 -0.00044
Ag4 -0.00700 -0.00211 0.00934

Br2 moved by 0.00153 0.01492 0.00000; energy -152894.983099
O1 -0.00109 -0.00015 0.00041
O2 -0.00062 0.00916 -0.01437
O3 0.00018 0.00053 -0.00184
O4 -0.00001 -0.00044 -0.00068
Al1 0.00008 -0.00117 0.00032
Al2 0.00094 0.00111 0.00076
Al3 -0.04263 0.05166 -0.03419
Al4 -0.00064 -0.00222 0.00116
Cr1 0.00093 0.00287 0.00395
Cr2 0.00000 -0.00101 0.00093
Cr3 -0.00067 0.00128 -0.00057
Cr4 0.00017 -0.00152 0.00090
Ga1 0.00056 -0.00279 0.00027
Ga2 -0.00256 -0.00067 0.00110
Ga3 0.00073 0.00344 -0.00041
Ga4 -0.00026 0.00254 -0.00030
Br1 -0.00098 0.00073 -0.00041
Br2 0.04367 -0.06872 0.05153
Br3 -0.00028 0.00052 -0.00016
Br4 -0.00004 0.00189 0.00177
Br5 0.00034 0.00099 0.00312
Br6 0.00062 -0.00070 -0.00005
Br7 -0.00050 -0.00260 -0.00208
Br8 0.00018 -0.00012 -0.00004
Br9 0.00022 -0.00090 -0.00108
Br10 -0.00163 0.00038 0.00012
Br11 0.00100 0.00140 -0.00019
Br12 -0.00043 0.00407 -0.00174
Br13 0.00104 0.00029 0.00050
Br14 -0.00095 -0.00024 0.00049
Br15 0.00209 -0.00022 -0.00096
Br16 -0.00106 -0.00022 -0.00061
Br17 -0.00024 0.00092 -0.00042
Br18 0.00048 -0.00010 0.00023
Br19 -0.00656 0.00205 -0.00046
Br20 0.00016 0.00156 0.00121
Br21 -0.00035 0.00008 0.00012
Br22 -0.00009 -0.00321 0.00044
Br23 0.00018 -0.00174 -0.00207
Br24 0.00079 -0.00073 0.00036
Br25 -0.00093 -0.00062 -0.00118
Br26 -0.00121 0.00072 0.00080
Br27 0.00065 0.00075 0.00054
Br28 -0.00144 0.00096 -0.00019
Br29 0.00220 0.00099 0.00022
Br30 -0.00006 -0.00164 -0.00012
Br31 0.00150 -0.00055 -0.00002
Br32 -0.00140 0.00052 -0.00065
Ag1 0.00115 -0.00002 0.00036
Ag2 -0.00056 -0.00065 0.00002
Ag3 0.00143 -0.00026 -0.00056
Ag4 0.00586 0.00179 -0.00625

Br2 moved by -0.00153 -0.01492 0.00000; energy -152894.983096
O1 -0.00087 0.00084 0.00106
O2 0.00302 -0.00666 0.01049
O3 0.00027 0.00014 -0.00124
O4 -0.00051 -0.00131 -0.00099
Al1 -0.00059 0.00024 0.00050
Al2 0.00068 0.00191 0.00007
Al3 0.03907 -0.05463 0.03555
Al4 -0.00104 -0.00172 0.00117
Cr1 -0.00049 -0.00142 -0.00322
Cr2 0.00017 -0.00146 0.00109
Cr3 -0.00079 0.00200 -0.00046
Cr4 -0.00031 -0.00121 -0.00007
Ga1 0.00108 -0.00314 -0.00226
Ga2 0.00195 0.00589 0.00020
Ga3 0.00191 -0.00038 -0.00105
Ga4 0.00058 0.00338 0.00125
Br1 -0.00104 0.00053 -0.00017
Br2 -0.04203 0.06841 -0.05028
Br3 0.00012 -0.00042 -0.00032
Br4 0.00001 0.00189 0.00172
Br5 -0.00035 -0.00191 -0.00106
Br6 0.00043 -0.00108 -0.00008
Br7 -0.00002 -0.00239 -0.00101
Br8 0.00029 -0.00036 0.00000
Br9 0.00042 -0.00219 -0.00141
Br10 -0.00177 -0.00006 0.00152
Br11 0.00126 0.00120 -0.00001
Br12 0.00024 -0.00033 0.00412
Br13 0.00045 -0.00064 0.00001
Br14 -0.00085 -0.00053 0.00033
Br15 0.00212 -0.00010 -0.00063
Br16 -0.00088 -0.00053 -0.00057
Br17 -0.00032 0.00126 -0.00048
Br18 0.00080 -0.00057 0.00042
Br19 0.00512 -0.00186 0.00023
Br20 0.00032 0.00189 0.00183
Br21 -0.00017 -0.00020 0.00036
Br22 -0.00017 0.00026 -0.00128
Br23 0.00014 -0.00173 -0.00211
Br24 0.00006 0.00013 0.00023
Br25 0.00118 -0.00166 -0.00089
Br26 -0.00135 0.00062 0.00034
Br27 0.00050 0.00101 0.00051
Br28 -0.00132 0.00081 -0.00017
Br29 0.00010 -0.00189 0.00070
Br30 -0.00119 -0.00027 0.00049
Br31 0.00156 -0.00065 -0.00004
Br32 -0.00165 0.00082 -0.00025
Ag1 0.00054 0.00057 0.00000
Ag2 -0.00067 0.00055 -0.00003
Ag3 0.00105 -0.00092 0.00000
Ag4 -0.00703 -0.00216 0.00585

Br2 moved by 0.00053 0.00501 0.01413; energy -152894.983264
O1 -0.00078 0.00031 0.00193
O2 0.00154 -0.00485 -0.00123
O3 0.00032 0.00030 -0.00089
O4 -0.00006 -0.00071 -0.00109
Al1 -0.00063 -0.00033 0.00108
Al2 0.00086 0.00170 -0.00014
Al3 0.02182 -0.02326 0.03060
Al4 -0.00097 -0.00231 0.00016
Cr1 0.00038 0.00293 -0.00133
Cr2 0.00009 -0.00141 0.00016
Cr3 -0.00084 0.00136 -0.00057
Cr4 -0.00036 -0.00082 -0.00022
Ga1 0.00051 -0.00243 -0.00251
Ga2 0.00109 0.00386 0.00200
Ga3 0.00007 0.00132 -0.00310
Ga4 -0.00010 0.00226 0.00059
Br1 -0.00109 0.00049 -0.00007
Br2 -0.01607 0.02828 -0.05365
Br3 0.00015 -0.00007 -0.00046
Br4 0.00004 0.00185 0.00195
Br5 0.00021 0.00189 0.00324
Br6 0.00055 -0.00088 -0.00025
Br7 0.00001 -0.00270 -0.00110
Br8 0.00017 -0.00024 0.00010
Br9 0.00030 -0.00184 -0.00154
Br10 -0.00210 -0.00035 0.00076
Br11 0.00135 0.00114 0.00005
Br12 0.00035 -0.00026 0.00334
Br13 0.00070 0.00021 0.00030
Br14 -0.00090 -0.00039 0.00042
Br15 0.00217 -0.00019 -0.00041
Br16 -0.00087 -0.00039 -0.00042
Br17 -0.00009 0.00114 0.00007
Br18 0.00073 -0.00036 0.00020
Br19 -0.00414 0.00197 -0.00199
Br20 0.00055 0.00143 0.00178
Br21 -0.00022 -0.00014 0.00036
Br22 0.00566 -0.00386 0.00776
Br23 0.00018 -0.00168 -0.00195
Br24 0.00238 0.00019 0.00160
Br25 -0.00134 -0.00059 -0.00078
Br26 -0.00119 0.00083 0.00044
Br27 0.00048 0.00096 0.00080
Br28 -0.00150 0.00115 0.00004
Br29 0.00064 -0.00076 0.00041
Br30 -0.00071 -0.00223 0.00449
Br31 0.00153 -0.00070 0.00039
Br32 -0.00172 0.00066 0.00022
Ag1 0.00050 0.00047 -0.00006
Ag2 -0.00068 -0.00009 0.00009
Ag3 0.00158 -0.00082 -0.00102
Ag4 -0.01054 -0.00208 0.00944

Br2 moved by -0.00053 -0.00501 -0.01413; energy -152894.983266
O1 -0.00117 0.00038 -0.00042
O2 0.00092 0.00723 -0.00239
O3 0.00013 0.00038 -0.00219
O4 -0.00045 -0.00104 -0.00058
Al1 0.00013 -0.00060 -0.00027
Al2 0.00076 0.00133 0.00097
Al3 -0.02369 0.01980 -0.02739
Al4 -0.00072 -0.00163 0.00217
Cr1 0.00005 -0.00151 0.00203
Cr2 0.00008 -0.00106 0.00183
Cr3 -0.00062 0.00191 -0.00047
Cr4 0.00023 -0.00191 0.00105
Ga1 0.00113 -0.00347 0.00051
Ga2 -0.00168 0.00139 -0.00069
Ga3 0.00255 0.00171 0.00156
Ga4 0.00041 0.00367 0.00035
Br1 -0.00093 0.00077 -0.00050
Br2 0.01548 -0.02837 0.05339
Br3 -0.00032 0.00020 -0.00002
Br4 -0.00008 0.00193 0.00154
Br5 -0.00022 -0.00278 -0.00119
Br6 0.00050 -0.00090 0.00013
Br7 -0.00053 -0.00229 -0.00197
Br8 0.00030 -0.00025 -0.00014
Br9 0.00034 -0.00124 -0.00096
Br10 -0.00130 0.00066 0.00089
Br11 0.00091 0.00145 -0.00024
Br12 -0.00054 0.00400 -0.00100
Br13 0.00080 -0.00055 0.00021
Br14 -0.00090 -0.00039 0.00041
Br15 0.00203 -0.00014 -0.00118
Br16 -0.00107 -0.00035 -0.00077
Br17 -0.00047 0.00104 -0.00096
Br18 0.00055 -0.00031 0.00044
Br19 0.00278 -0.00181 0.00175
Br20 -0.00007 0.00203 0.00126
Br21 -0.00030 0.00002 0.00012
Br22 -0.00609 0.00096 -0.00880
Br23 0.00014 -0.00178 -0.00223
Br24 -0.00147 -0.00077 -0.00098
Br25 0.00161 -0.00169 -0.00128
Br26 -0.00137 0.00050 0.00071
Br27 0.00067 0.00080 0.00026
Br28 -0.00126 0.00062 -0.00040
Br29 0.00165 -0.00017 0.00051
Br30 -0.00054 0.00035 -0.00422
Br31 0.00152 -0.00050 -0.00044
Br32 -0.00134 0.00068 -0.00110
Ag1 0.00118 0.00008 0.00042
Ag2 -0.00055 -0.00001 -0.00010
Ag3 0.00091 -0.00037 0.00045
Ag4 0.00991 0.00199 -0.01009

Br3 moved by 0.01500 0.00003 0.00002; energy -152894.982684
O1 -0.00134 -0.00032 0.00032
O2 0.00139 0.00145 -0.00141
O3 0.00044 0.00029 -0.00171
O4 0.00923 0.00175 -0.01345
Al1 0.09762 -0.04891 -0.06327
Al2 -0.00033 0.00268 0.00017
Al3 -0.00178 -0.00146 0.00111
Al4 -0.00004 -0.00235 0.00086
Cr1 0.00010 0.00084 0.00017
Cr2 0.00038 -0.00127 0.00132
Cr3 0.00083 0.00139 0.00313
Cr4 -0.00008 -0.00132 0.00056
Ga1 0.00033 -0.00116 0.00002
Ga2 0.00069 0.00228 0.00008
Ga3 0.00157 0.00172 -0.00070
Ga4 -0.00410 -0.00029 -0.00002
Br1 -0.00088 0.00057 -0.00015
Br2 0.00021 0.00001 0.00022
Br3 -0.11972 0.05555 0.07556
Br4 -0.00027 0.00219 0.00173
Br5 -0.00003 -0.00054 0.00096
Br6 -0.00009 -0.00161 -0.00199
Br7 -0.00024 -0.00253 -0.00154
Br8 0.00240 -0.00024 -0.00116
Br9 0.00097 -0.00011 -0.00036
Br10 -0.00177 0.00012 0.00100
Br11 0.00113 0.00125 -0.00015
Br12 0.00015 0.00018 -0.00007
Br13 0.00350 -0.00057 0.00125
Br14 -0.00072 -0.00042 0.00004
Br15 0.00203 -0.00042 -0.00162
Br16 -0.00158 -0.00028 -0.00039
Br17 -0.00032 0.00104 -0.00052
Br18 0.00893 -0.00710 -0.00139
Br19 -0.00033 -0.00013 -0.00022
Br20 0.00028 0.00168 0.00144
Br21 0.00198 0.00005 0.00231
Br22 -0.00008 -0.00147 -0.00035
Br23 -0.00021 -0.00168 -0.00271
Br24 0.00038 -0.00036 0.00026
Br25 0.00054 -0.00093 -0.00095
Br26 -0.00082 0.00115 0.00045
Br27 0.00053 0.00087 0.00043
Br28 -0.00144 0.00095 0.00002
Br29 0.00094 -0.00051 0.00047
Br30 -0.00062 -0.00097 0.00020
Br31 0.00145 -0.00053 -0.00013
Br32 -0.00109 0.00020 -0.00050
Ag1 0.00169 0.00026 0.00053
Ag2 -0.00270 -0.00056 0.00074
Ag3 0.00113 -0.00043 -0.00021
Ag4 -0.00025 -0.00001 -0.00037

Br3 moved by -0.01500 -0.00003 -0.00002; energy -152894.982706
O1 -0.00061 0.00101 0.00117
O2 0.00106 0.00094 -0.00229
O3 -0.00001 0.00040 -0.00137
O4 -0.00971 -0.00352 0.01162
Al1 -0.09436 0.04513 0.06020
Al2 0.00197 0.00031 0.00067
Al3 0.00005 -0.00235 0.00173
Al4 -0.00162 -0.00161 0.00148
Cr1 0.00033 0.00058 0.00057
Cr2 -0.00021 -0.00119 0.00068
Cr3 -0.00226 0.00191 -0.00416
Cr4 -0.00004 -0.00141 0.00027
Ga1 0.00132 -0.00475 -0.00199
Ga2 -0.00130 0.00293 0.00124
Ga3 0.00106 0.00132 -0.00080
Ga4 0.00445 0.00621 0.00096
Br1 -0.00113 0.00070 -0.00043
Br2 -0.00049 0.00048 -0.00041
Br3 0.11577 -0.05247 -0.07208
Br4 0.00023 0.00159 0.00177
Br5 0.00002 -0.00043 0.00105
Br6 0.00111 -0.00014 0.00193
Br7 -0.00028 -0.00246 -0.00155
Br8 -0.00202 -0.00025 0.00118
Br9 -0.00033 -0.00300 -0.00216
Br10 -0.00163 0.00020 0.00064
Br11 0.00112 0.00135 -0.00004
Br12 -0.00034 0.00360 0.00235
Br13 -0.00209 0.00027 -0.00079
Br14 -0.00108 -0.00035 0.00079
Br15 0.00218 0.00010 0.00004
Br16 -0.00038 -0.00045 -0.00081
Br17 -0.00024 0.00114 -0.00038
Br18 -0.00755 0.00631 0.00202
Br19 -0.00106 0.00033 -0.00002
Br20 0.00020 0.00177 0.00159
Br21 -0.00246 -0.00013 -0.00179
Br22 -0.00021 -0.00146 -0.00055
Br23 0.00053 -0.00179 -0.00147
Br24 0.00048 -0.00024 0.00033
Br25 -0.00028 -0.00134 -0.00111
Br26 -0.00176 0.00018 0.00068
Br27 0.00063 0.00088 0.00062
Br28 -0.00132 0.00082 -0.00038
Br29 0.00135 -0.00039 0.00045
Br30 -0.00062 -0.00093 0.00015
Br31 0.00160 -0.00067 0.00007
Br32 -0.00196 0.00114 -0.00040
Ag1 0.00000 0.00029 -0.00015
Ag2 0.00147 0.00046 -0.00075
Ag3 0.00135 -0.00075 -0.00035
Ag4 -0.00091 -0.00025 -0.00003

Br3 moved by 0.00153 0.01492 0.00000; energy -152894.983330
O1 -0.00087 0.00068 0.00073
O2 0.00151 0.00206 -0.00175
O3 -0.00004 0.00000 -0.00114
O4 0.00310 -0.00377 -0.00567
Al1 -0.03806 0.02987 0.02779
Al2 0.00088 0.00231 -0.00025
Al3 -0.00051 -0.00269 0.00191
Al4 -0.00073 -0.00177 0.00141
Cr1 0.00015 0.00022 0.00022
Cr2 0.00011 -0.00108 0.00128
Cr3 0.00045 0.00422 0.00013
Cr4 0.00014 -0.00128 0.00010
Ga1 0.00093 -0.00380 -0.00159
Ga2 -0.00008 0.00132 -0.00011
Ga3 0.00139 0.00114 -0.00068
Ga4 -0.00070 0.00278 0.00148
Br1 -0.00094 0.00051 0.00009
Br2 -0.00045 0.00074 -0.00037
Br3 0.04153 -0.03745 -0.03377
Br4 0.00011 0.00164 0.00120
Br5 -0.00008 -0.00037 0.00096
Br6 -0.00181 0.00004 0.00621
Br7 -0.00027 -0.00246 -0.00146
Br8 0.00046 -0.00009 -0.00031
Br9 0.00150 0.00132 0.00007
Br10 -0.00162 0.00038 0.00097
Br11 0.00099 0.00138 0.00012
Br12 -0.00119 0.00394 0.00402
Br13 0.00058 -0.00035 0.00021
Br14 -0.00096 -0.00070 0.00047
Br15 0.00211 -0.00006 -0.00030
Br16 -0.00112 -0.00007 -0.00144
Br17 -0.00025 0.00114 -0.00046
Br18 -0.00650 0.00176 0.00154
Br19 -0.00088 0.00038 -0.00008
Br20 0.00021 0.00177 0.00165
Br21 0.00079 -0.00059 0.00113
Br22 -0.00007 -0.00129 -0.00053
Br23 0.00020 -0.00189 -0.00202
Br24 0.00036 -0.00023 0.00031
Br25 0.00038 -0.00093 -0.00129
Br26 -0.00162 0.00031 0.00018
Br27 0.00057 0.00091 0.00056
Br28 -0.00140 0.00089 -0.00029
Br29 0.00110 -0.00009 0.00050
Br30 -0.00071 -0.00081 0.00018
Br31 0.00147 -0.00065 -0.00005
Br32 -0.00174 0.00097 -0.00041
Ag1 0.00084 0.00056 -0.00044
Ag2 0.00008 0.00085 -0.00081
Ag3 0.00128 -0.00077 -0.00024
Ag4 -0.00062 -0.00090 0.00006

Br3 moved by -0.00153 -0.01492 0.00000; energy -152894.983330
O1 -0.00108 0.00001 0.00076
O2 0.00094 0.00034 -0.00195
O3 0.00048 0.00068 -0.00195
O4 -0.00370 0.00198 0.00408
Al1 0.03804 -0.03035 -0.02728
Al2 0.00074 0.00072 0.00108
Al3 -0.00122 -0.00113 0.00094
Al4 -0.00095 -0.00218 0.00092
Cr1 0.00028 0.00120 0.00051
Cr2 0.00006 -0.00139 0.00072
Cr3 -0.00191 -0.00094 -0.00120
Cr4 -0.00027 -0.00145 0.00074
Ga1 0.00071 -0.00212 -0.00039
Ga2 -0.00052 0.00389 0.00142
Ga3 0.00124 0.00190 -0.00083
Ga4 0.00104 0.00319 -0.00053
Br1 -0.00108 0.00074 -0.00067
Br2 0.00016 -0.00022 0.00018
Br3 -0.04209 0.03718 0.03354
Br4 -0.00014 0.00214 0.00229
Br5 0.00007 -0.00061 0.00104
Br6 0.00288 -0.00181 -0.00637
Br7 -0.00025 -0.00253 -0.00162
Br8 0.00000 -0.00040 0.00028
Br9 -0.00094 -0.00449 -0.00261
Br10 -0.00178 -0.00005 0.00067
Br11 0.00127 0.00122 -0.00031
Br12 0.00097 -0.00013 -0.00167
Br13 0.00093 0.00002 0.00030
Br14 -0.00084 -0.00007 0.00036
Br15 0.00210 -0.00026 -0.00128
Br16 -0.00083 -0.00068 0.00027
Br17 -0.00031 0.00104 -0.00044
Br18 0.00784 -0.00240 -0.00089
Br19 -0.00052 -0.00018 -0.00015
Br20 0.00027 0.00169 0.00139
Br21 -0.00131 0.00047 -0.00065
Br22 -0.00023 -0.00164 -0.00037
Br23 0.00013 -0.00158 -0.00216
Br24 0.00050 -0.00037 0.00028
Br25 -0.00010 -0.00136 -0.00078
Br26 -0.00095 0.00102 0.00097
Br27 0.00058 0.00085 0.00050
Br28 -0.00136 0.00088 -0.00008
Br29 0.00119 -0.00081 0.00042
Br30 -0.00053 -0.00108 0.00017
Br31 0.00158 -0.00055 0.00000
Br32 -0.00132 0.00037 -0.00049
Ag1 0.00085 -0.00001 0.00080
Ag2 -0.00130 -0.00096 0.00079
Ag3 0.00120 -0.00041 -0.00032
Ag4 -0.00054 0.00063 -0.00046

Br3 moved by 0.00053 0.00501 0.01413; energy -152894.982900
O1 -0.00051 0.00099 0.00175
O2 0.00140 0.00164 -0.00205
O3 0.00014 0.00007 -0.00044
O4 -0.00926 -0.00417 0.00340
Al1 -0.07062 0.04083 0.05974
Al2 0.00056 0.00227 -0.00104
Al3 -0.00041 -0.00243 0.00213
Al4 -0.00206 -0.00124 0.00073
Cr1 0.00005 0.00036 0.00028
Cr2 -0.00066 -0.00135 -0.00039
Cr3 0.00059 0.00399 -0.00374
Cr4 0.00019 -0.00140 -0.00024
Ga1 0.00069 -0.00471 -0.00239
Ga2 -0.00067 0.00191 0.00067
Ga3 0.00127 0.00141 -0.00118
Ga4 0.00282 0.00558 0.00208
Br1 -0.00085 0.00053 0.00037
Br2 -0.00033 0.00049 -0.00043
Br3 0.08178 -0.05074 -0.08031
Br4 0.00032 0.00178 0.00334
Br5 0.00003 -0.00047 0.00111
Br6 -0.00328 0.00371 0.00955
Br7 -0.00025 -0.00243 -0.00141
Br8 -0.00080 -0.00036 0.00069
Br9 0.00133 0.00013 -0.00076
Br10 -0.00159 0.00035 0.00070
Br11 0.00093 0.00152 0.00038
Br12 -0.00191 0.00631 0.00601
Br13 0.00080 -0.00047 0.00061
Br14 -0.00145 -0.00027 0.00051
Br15 0.00220 0.00007 0.00021
Br16 0.00003 -0.00149 0.00080
Br17 -0.00031 0.00105 -0.00019
Br18 -0.00134 0.00008 -0.00099
Br19 -0.00085 0.00024 -0.00016
Br20 0.00029 0.00176 0.00173
Br21 0.00189 -0.00035 0.00185
Br22 -0.00015 -0.00137 -0.00063
Br23 0.00046 -0.00187 -0.00143
Br24 0.00037 -0.00025 0.00041
Br25 0.00016 -0.00151 -0.00144
Br26 -0.00189 -0.00017 0.00048
Br27 0.00075 0.00080 0.00069
Br28 -0.00121 0.00067 -0.00026
Br29 0.00124 -0.00022 0.00043
Br30 -0.00060 -0.00092 0.00016
Br31 0.00168 -0.00071 0.00034
Br32 -0.00185 0.00121 -0.00029
Ag1 0.00075 0.00005 -0.00111
Ag2 -0.00026 0.00017 0.00015
Ag3 0.00115 -0.00068 -0.00049
Ag4 -0.00076 -0.00039 0.00007

Br3 moved by -0.00053 -0.00501 -0.01413; energy -152894.982899
O1 -0.00144 -0.00029 -0.00025
O2 0.00106 0.00077 -0.00164
O3 0.00031 0.00061 -0.00264
O4 0.00879 0.00244 -0.00501
Al1 0.07363 -0.04319 -0.06019
Al2 0.00106 0.00076 0.00187
Al3 -0.00133 -0.00139 0.00071
Al4 0.00036 -0.00269 0.00160
Cr1 0.00038 0.00107 0.00044
Cr2 0.00082 -0.00112 0.00238
Cr3 -0.00206 -0.00073 0.00268
Cr4 -0.00033 -0.00133 0.00107
Ga1 0.00094 -0.00123 0.00041
Ga2 0.00008 0.00328 0.00062
Ga3 0.00137 0.00163 -0.00032
Ga4 -0.00250 0.00039 -0.00115
Br1 -0.00117 0.00073 -0.00094
Br2 0.00006 0.00000 0.00024
Br3 -0.08546 0.05224 0.08100
Br4 -0.00035 0.00201 0.00013
Br5 -0.00004 -0.00050 0.00089
Br6 0.00441 -0.00562 -0.00988
Br7 -0.00027 -0.00256 -0.00167
Br8 0.00125 -0.00013 -0.00072
Br9 -0.00073 -0.00322 -0.00172
Br10 -0.00181 -0.00003 0.00094
Br11 0.00133 0.00108 -0.00057
Br12 0.00163 -0.00236 -0.00352
Br13 0.00070 0.00014 -0.00009
Br14 -0.00035 -0.00050 0.00033
Br15 0.00202 -0.00039 -0.00178
Br16 -0.00196 0.00071 -0.00196
Br17 -0.00025 0.00114 -0.00071
Br18 0.00257 -0.00069 0.00167
Br19 -0.00055 -0.00004 -0.00008
Br20 0.00020 0.00170 0.00131
Br21 -0.00236 0.00024 -0.00134
Br22 -0.00015 -0.00156 -0.00027
Br23 -0.00013 -0.00160 -0.00274
Br24 0.00049 -0.00035 0.00018
Br25 0.00011 -0.00079 -0.00063
Br26 -0.00067 0.00149 0.00068
Br27 0.00040 0.00095 0.00036
Br28 -0.00155 0.00110 -0.00011
Br29 0.00105 -0.00068 0.00049
Br30 -0.00064 -0.00098 0.00018
Br31 0.00138 -0.00049 -0.00039
Br32 -0.00122 0.00014 -0.00061
Ag1 0.00095 0.00050 0.00147
Ag2 -0.00097 -0.00027 -0.00017
Ag3 0.00133 -0.00051 -0.00007
Ag4 -0.00040 0.00013 -0.00048

Br4 moved by 0.01500 0.00003 0.00002; energy -152894.982992
O1 -0.00246 0.00074 0.00570
O2 0.00120 0.00084 -0.00189
O3 0.00009 0.00010 -0.00162
O4 0.00334 -0.00214 0.00389
Al1 0.00086 -0.00089 -0.00040
Al2 0.00100 0.00160 0.00046
Al3 -0.00098 -0.00169 0.00120
Al4 -0.00075 -0.00144 0.00135
Cr1 -0.00065 0.00135 0.00055
Cr2 0.01228 -0.00160 0.00318
Cr3 0.04210 -0.02142 -0.00601
Cr4 -0.00015 -0.00095 0.00070
Ga1 0.00004 -0.00373 -0.00205
Ga2 -0.00035 0.00349 0.00093
Ga3 0.00219 0.00244 -0.00187
Ga4 0.00015 0.00168 -0.00146
Br1 -0.00115 0.00057 -0.00037
Br2 -0.00006 0.00021 -0.00002
Br3 -0.00034 0.00021 0.00008
Br4 -0.07844 0.03418 -0.00640
Br5 0.00001 -0.00074 0.00136
Br6 -0.00067 -0.00228 0.00084
Br7 -0.00017 -0.00259 -0.00165
Br8 0.00026 -0.00026 -0.00001
Br9 0.00054 -0.00201 -0.00117
Br10 -0.00170 -0.00011 0.00078
Br11 0.00117 0.00124 -0.00018
Br12 -0.00026 0.00242 0.00156
Br13 0.00145 0.00014 0.00044
Br14 0.00253 -0.00369 0.00042
Br15 0.00348 0.00168 0.00246
Br16 -0.00100 -0.00052 -0.00059
Br17 -0.00068 0.00067 -0.00107
Br18 0.00046 -0.00040 0.00069
Br19 -0.00066 0.00006 -0.00006
Br20 0.00048 0.00136 0.00132
Br21 -0.00033 -0.00003 0.00025
Br22 -0.00017 -0.00143 -0.00041
Br23 0.00090 -0.00455 -0.00731
Br24 0.00004 -0.00022 0.00060
Br25 -0.00005 -0.00076 -0.00076
Br26 0.00965 0.00227 0.00028
Br27 0.00630 -0.00162 0.00775
Br28 -0.00123 0.00058 -0.00009
Br29 0.00121 -0.00076 0.00044
Br30 -0.00064 -0.00182 0.00010
Br31 0.00151 -0.00076 -0.00009
Br32 -0.00123 0.00085 -0.00020
Ag1 0.00108 0.00022 0.00026
Ag2 -0.00101 -0.00007 -0.00086
Ag3 0.00102 -0.00052 -0.00121
Ag4 -0.00020 0.00008 0.00013

Br4 moved by -0.01500 -0.00003 -0.00002; energy -152894.983007
O1 0.00052 -0.00004 -0.00420
O2 0.00125 0.00156 -0.00181
O3 0.00036 0.00058 -0.00147
O4 -0.00378 0.00036 -0.00548
Al1 -0.00137 -0.00004 0.00121
Al2 0.00062 0.00143 0.00038
Al3 -0.00076 -0.00213 0.00164
Al4 -0.00093 -0.00251 0.00098
Cr1 0.00107 0.00007 0.00019
Cr2 -0.01213 -0.00085 -0.00107
Cr3 -0.04102 0.02280 0.00477
Cr4 0.00002 -0.00177 0.00013
Ga1 0.00158 -0.00219 0.00008
Ga2 -0.00025 0.00173 0.00037
Ga3 0.00044 0.00061 0.00035
Ga4 0.00021 0.00425 0.00242
Br1 -0.00086 0.00069 -0.00021
Br2 -0.00022 0.00028 -0.00017
Br3 0.00016 -0.00009 -0.00055
Br4 0.07546 -0.02846 0.01018
Br5 -0.00002 -0.00024 0.00064
Br6 0.00167 0.00056 -0.00097
Br7 -0.00035 -0.00240 -0.00143
Br8 0.00021 -0.00023 -0.00003
Br9 0.00010 -0.00107 -0.00133
Br10 -0.00170 0.00043 0.00086
Br11 0.00109 0.00135 -0.00001
Br12 0.00007 0.00137 0.00073
Br13 0.00004 -0.00047 0.00008
Br14 -0.00421 0.00281 0.00040
Br15 0.00072 -0.00203 -0.00410
Br16 -0.00095 -0.00022 -0.00059
Br17 0.00013 0.00152 0.00019
Br18 0.00083 -0.00026 -0.00005
Br19 -0.00073 0.00013 -0.00018
Br20 0.00001 0.00209 0.00171
Br21 -0.00019 -0.00009 0.00023
Br22 -0.00013 -0.00150 -0.00050
Br23 -0.00059 0.00105 0.00311
Br24 0.00082 -0.00038 0.00000
Br25 0.00032 -0.00152 -0.00131
Br26 -0.01181 -0.00088 0.00082
Br27 -0.00528 0.00344 -0.00691
Br28 -0.00153 0.00119 -0.00027
Br29 0.00108 -0.00015 0.00048
Br30 -0.00058 -0.00011 0.00025
Br31 0.00155 -0.00044 0.00003
Br32 -0.00182 0.00048 -0.00070
Ag1 0.00062 0.00033 0.00010
Ag2 -0.00022 -0.00003 0.00083
Ag3 0.00146 -0.00066 0.00067
Ag4 -0.00097 -0.00034 -0.00053

Br4 moved by 0.00153 0.01492 0.00000; energy -152894.983220
O1 -0.00155 -0.00255 0.00213
O2 0.00134 0.00143 -0.00167
O3 0.00029 0.00051 -0.00151
O4 -0.00037 -0.00219 -0.00231
Al1 -0.00121 0.00148 0.00069
Al2 0.00072 0.00138 0.00022
Al3 -0.00083 -0.00205 0.00131
Al4 -0.00089 -0.00218 0.00115
Cr1 0.00130 0.00065 0.00004
Cr2 0.00233 0.01274 0.01320
Cr3 -0.01921 0.02571 0.00410
Cr4 0.00002 -0.00175 0.00045
Ga1 0.00095 -0.00243 -0.00180
Ga2 -0.00050 0.00214 0.00054
Ga3 0.00190 0.00253 -0.00043
Ga4 0.00043 0.00337 0.00033
Br1 -0.00088 0.00076 -0.00024
Br2 -0.00014 0.00025 -0.00013
Br3 0.00019 -0.00020 -0.00024
Br4 0.02291 -0.05204 -0.01291
Br5 -0.00009 -0.00062 0.00086
Br6 -0.00366 0.00886 -0.00319
Br7 -0.00036 -0.00244 -0.00158
Br8 0.00020 -0.00020 0.00004
Br9 0.00022 -0.00139 -0.00128
Br10 -0.00169 0.00040 0.00084
Br11 0.00105 0.00134 -0.00007
Br12 -0.00017 0.00192 0.00136
Br13 0.00054 -0.00039 0.00012
Br14 -0.00328 -0.00033 0.00024
Br15 0.00342 0.00096 0.00316
Br16 -0.00095 -0.00031 -0.00058
Br17 -0.00071 0.00063 -0.00308
Br18 0.00072 -0.00050 0.00009
Br19 -0.00075 0.00014 -0.00008
Br20 -0.00013 0.00193 0.00157
Br21 -0.00024 -0.00007 0.00030
Br22 -0.00009 -0.00160 -0.00041
Br23 -0.00259 -0.00001 0.00247
Br24 0.00043 -0.00046 0.00024
Br25 0.00017 -0.00117 -0.00102
Br26 0.00393 -0.00044 0.00015
Br27 -0.00185 0.00114 -0.00299
Br28 -0.00142 0.00097 -0.00024
Br29 0.00119 -0.00028 0.00045
Br30 -0.00184 0.00508 -0.00044
Br31 0.00154 -0.00054 0.00001
Br32 -0.00146 0.00041 -0.00039
Ag1 0.00084 0.00019 0.00008
Ag2 -0.00046 0.00014 0.00048
Ag3 0.00131 -0.00049 0.00026
Ag4 -0.00063 -0.00044 -0.00030

Br4 moved by -0.00153 -0.01492 0.00000; energy -152894.983162
O1 -0.00040 0.00325 -0.00059
O2 0.00112 0.00098 -0.00202
O3 0.00016 0.00017 -0.00158
O4 -0.00017 0.00043 0.00063
Al1 0.00075 -0.00241 0.00016
Al2 0.00090 0.00164 0.00061
Al3 -0.00091 -0.00177 0.00152
Al4 -0.00080 -0.00177 0.00118
Cr1 -0.00084 0.00078 0.00068
Cr2 -0.00213 -0.01503 -0.01103
Cr3 0.01853 -0.02275 -0.00517
Cr4 -0.00015 -0.00098 0.00039
Ga1 0.00065 -0.00349 -0.00018
Ga2 -0.00009 0.00307 0.00077
Ga3 0.00075 0.00054 -0.00109
Ga4 -0.00013 0.00257 0.00061
Br1 -0.00113 0.00050 -0.00034
Br2 -0.00013 0.00025 -0.00006
Br3 -0.00036 0.00032 -0.00024
Br4 -0.02393 0.05614 0.01633
Br5 0.00008 -0.00036 0.00114
Br6 0.00486 -0.01101 0.00318
Br7 -0.00017 -0.00255 -0.00150
Br8 0.00027 -0.00028 -0.00008
Br9 0.00042 -0.00168 -0.00122
Br10 -0.00171 -0.00008 0.00080
Br11 0.00121 0.00126 -0.00012
Br12 -0.00002 0.00187 0.00094
Br13 0.00097 0.00005 0.00039
Br14 0.00154 -0.00045 0.00058
Br15 0.00072 -0.00134 -0.00485
Br16 -0.00100 -0.00043 -0.00061
Br17 0.00014 0.00155 0.00215
Br18 0.00056 -0.00016 0.00056
Br19 -0.00065 0.00006 -0.00015
Br20 0.00060 0.00153 0.00146
Br21 -0.00028 -0.00004 0.00018
Br22 -0.00020 -0.00133 -0.00049
Br23 0.00295 -0.00344 -0.00670
Br24 0.00042 -0.00015 0.00036
Br25 0.00011 -0.00112 -0.00104
Br26 -0.00648 0.00177 0.00099
Br27 0.00300 0.00059 0.00403
Br28 -0.00134 0.00080 -0.00013
Br29 0.00110 -0.00063 0.00047
Br30 0.00056 -0.00673 0.00076
Br31 0.00151 -0.00065 -0.00006
Br32 -0.00159 0.00092 -0.00052
Ag1 0.00086 0.00035 0.00028
Ag2 -0.00077 -0.00024 -0.00049
Ag3 0.00117 -0.00069 -0.00082
Ag4 -0.00053 0.00018 -0.00009

Br4 moved by 0.00053 0.00501 0.01413; energy -152894.982841
O1 0.00183 0.00125 0.01120
O2 0.00112 0.00132 -0.00171
O3 0.00015 0.00029 -0.00162
O4 0.00794 -0.00539 0.00135
Al1 -0.00105 0.00166 -0.00140
Al2 0.00078 0.00135 0.00005
Al3 -0.00058 -0.00227 0.00101
Al4 -0.00071 -0.00144 0.00146
Cr1 0.00115 0.00030 0.00034
Cr2 0.00657 0.01269 0.06168
Cr3 -0.01522 0.01654 0.01662
Cr4 0.00003 -0.00157 0.00073
Ga1 -0.00144 -0.00569 -0.00176
Ga2 -0.00015 0.00255 0.00067
Ga3 0.00304 0.00364 -0.00314
Ga4 -0.00143 0.00184 0.00030
Br1 -0.00090 0.00080 -0.00023
Br2 -0.00035 0.00029 0.00010
Br3 -0.00001 -0.00055 0.00158
Br4 0.00051 -0.02889 -0.09538
Br5 0.00027 -0.00110 0.00158
Br6 0.00054 -0.00140 -0.00107
Br7 -0.00041 -0.00248 -0.00176
Br8 0.00023 -0.00016 0.00010
Br9 0.00027 -0.00156 -0.00130
Br10 -0.00167 0.00035 0.00077
Br11 0.00101 0.00142 -0.00022
Br12 -0.00019 0.00274 0.00157
Br13 0.00076 -0.00019 0.00023
Br14 -0.00116 -0.00089 -0.00167
Br15 0.00419 0.00261 0.00228
Br16 -0.00097 -0.00056 -0.00057
Br17 -0.00112 -0.00018 0.00210
Br18 0.00087 -0.00072 0.00060
Br19 -0.00079 0.00025 0.00007
Br20 -0.00008 0.00188 0.00140
Br21 -0.00029 -0.00004 0.00039
Br22 -0.00009 -0.00153 -0.00040
Br23 -0.00575 0.00369 0.00454
Br24 -0.00016 -0.00023 0.00089
Br25 0.00043 -0.00099 -0.00083
Br26 -0.00011 0.00054 -0.00054
Br27 0.00354 -0.00090 0.00111
Br28 -0.00134 0.00059 -0.00023
Br29 0.00110 -0.00037 0.00048
Br30 -0.00162 0.00152 -0.00063
Br31 0.00148 -0.00064 -0.00010
Br32 -0.00094 0.00070 -0.00028
Ag1 0.00107 0.00005 0.00011
Ag2 -0.00069 0.00038 0.00027
Ag3 0.00102 -0.00024 -0.00013
Ag4 -0.00071 -0.00127 -0.00059

Br4 moved by -0.00053 -0.00501 -0.01413; energy -152894.982747
O1 -0.00385 -0.00060 -0.00994
O2 0.00134 0.00108 -0.00199
O3 0.00029 0.00040 -0.00146
O4 -0.00834 0.00356 -0.00299
Al1 0.00054 -0.00253 0.00223
Al2 0.00084 0.00167 0.00078
Al3 -0.00116 -0.00156 0.00184
Al4 -0.00098 -0.00250 0.00087
Cr1 -0.00070 0.00111 0.00039
Cr2 -0.00733 -0.01576 -0.06455
Cr3 0.01384 -0.01325 -0.01756
Cr4 -0.00016 -0.00117 0.00010
Ga1 0.00310 -0.00017 -0.00024
Ga2 -0.00045 0.00265 0.00064
Ga3 -0.00044 -0.00063 0.00164
Ga4 0.00172 0.00410 0.00068
Br1 -0.00111 0.00047 -0.00035
Br2 0.00006 0.00021 -0.00028
Br3 -0.00015 0.00064 -0.00199
Br4 0.00027 0.03350 0.10406
Br5 -0.00028 0.00013 0.00042
Br6 0.00048 -0.00031 0.00091
Br7 -0.00012 -0.00250 -0.00132
Br8 0.00024 -0.00033 -0.00014
Br9 0.00036 -0.00151 -0.00120
Br10 -0.00173 -0.00003 0.00086
Br11 0.00124 0.00118 0.00002
Br12 0.00000 0.00104 0.00073
Br13 0.00074 -0.00015 0.00028
Br14 -0.00062 0.00012 0.00251
Br15 -0.00004 -0.00301 -0.00391
Br16 -0.00098 -0.00019 -0.00062
Br17 0.00058 0.00239 -0.00302
Br18 0.00041 0.00006 0.00005
Br19 -0.00060 -0.00005 -0.00031
Br20 0.00055 0.00158 0.00164
Br21 -0.00023 -0.00007 0.00009
Br22 -0.00021 -0.00140 -0.00051
Br23 0.00622 -0.00731 -0.00894
Br24 0.00103 -0.00038 -0.00029
Br25 -0.00014 -0.00131 -0.00124
Br26 -0.00253 0.00078 0.00166
Br27 -0.00238 0.00266 -0.00001
Br28 -0.00141 0.00118 -0.00013
Br29 0.00119 -0.00053 0.00044
Br30 0.00037 -0.00340 0.00095
Br31 0.00157 -0.00056 0.00004
Br32 -0.00212 0.00063 -0.00062
Ag1 0.00063 0.00049 0.00025
Ag2 -0.00054 -0.00048 -0.00027
Ag3 0.00146 -0.00094 -0.00044
Ag4 -0.00047 0.00098 0.00019

Br5 moved by 0.01500 0.00003 0.00002; energy -152894.982967
O1 -0.00419 -0.00137 0.00286
O2 0.00108 0.00143 -0.00162
O3 0.00024 -0.00015 -0.00183
O4 -0.00031 -0.00119 -0.00059
Al1 -0.00028 -0.00017 0.00008
Al2 0.00012 0.00213 0.00051
Al3 -0.00050 -0.00277 0.00074
Al4 -0.00121 -0.00038 0.00283
Cr1 0.00061 0.00052 0.00058
Cr2 0.00246 -0.00051 -0.00029
Cr3 -0.00095 0.00187 -0.00097
Cr4 -0.00035 -0.00132 0.00066
Ga1 0.00323 -0.00289 -0.00021
Ga2 0.00060 0.00186 0.00009
Ga3 0.05657 -0.04626 0.03236
Ga4 -0.00018 0.00362 0.00049
Br1 -0.00093 0.00060 -0.00038
Br2 -0.00059 0.00066 0.00002
Br3 -0.00011 -0.00001 -0.00017
Br4 0.00000 0.00180 0.00207
Br5 -0.08138 0.05450 -0.03402
Br6 0.00051 -0.00100 0.00006
Br7 -0.00017 -0.00251 -0.00176
Br8 0.00067 -0.00071 -0.00017
Br9 -0.00005 -0.00174 -0.00044
Br10 -0.00174 0.00025 0.00093
Br11 0.00121 0.00121 -0.00010
Br12 -0.00029 0.00175 0.00110
Br13 0.00098 -0.00038 0.00031
Br14 -0.00080 -0.00047 0.00045
Br15 0.00175 -0.00061 -0.00062
Br16 -0.00026 -0.00069 -0.00065
Br17 0.00316 -0.00093 0.00842
Br18 0.00070 -0.00044 0.00041
Br19 0.00170 0.00092 0.00177
Br20 0.00016 0.00176 0.00148
Br21 0.00004 -0.00027 0.00040
Br22 -0.00022 -0.00139 -0.00043
Br23 -0.00002 -0.00160 -0.00189
Br24 0.00819 -0.00797 0.00130
Br25 0.00021 -0.00142 -0.00104
Br26 -0.00139 0.00055 0.00063
Br27 0.00087 0.00204 -0.00204
Br28 0.00420 -0.00236 -0.00117
Br29 0.00096 -0.00025 0.00019
Br30 -0.00091 -0.00077 0.00027
Br31 0.00156 -0.00056 -0.00038
Br32 -0.00094 0.00347 -0.00131
Ag1 0.00091 0.00049 0.00014
Ag2 -0.00081 0.00017 -0.00014
Ag3 0.00632 0.00161 -0.00883
Ag4 -0.00039 -0.00013 -0.00009

Br5 moved by -0.01500 -0.00003 -0.00002; energy -152894.982972
O1 0.00224 0.00214 -0.00147
O2 0.00138 0.00097 -0.00207
O3 0.00021 0.00083 -0.00125
O4 -0.00021 -0.00056 -0.00108
Al1 -0.00021 -0.00076 0.00073
Al2 0.00150 0.00089 0.00031
Al3 -0.00126 -0.00104 0.00210
Al4 -0.00048 -0.00359 -0.00052
Cr1 -0.00017 0.00090 0.00015
Cr2 -0.00227 -0.00193 0.00233
Cr3 -0.00050 0.00141 -0.00005
Cr4 0.00022 -0.00141 0.00017
Ga1 -0.00164 -0.00304 -0.00177
Ga2 -0.00120 0.00336 0.00121
Ga3 -0.05244 0.04686 -0.03196
Ga4 0.00049 0.00232 0.00046
Br1 -0.00109 0.00066 -0.00019
Br2 0.00032 -0.00015 -0.00019
Br3 -0.00006 0.00014 -0.00030
Br4 -0.00003 0.00197 0.00142
Br5 0.08050 -0.05271 0.03336
Br6 0.00054 -0.00078 -0.00018
Br7 -0.00035 -0.00248 -0.00132
Br8 -0.00021 0.00023 0.00013
Br9 0.00070 -0.00136 -0.00204
Br10 -0.00165 0.00006 0.00071
Br11 0.00104 0.00139 -0.00010
Br12 0.00010 0.00203 0.00120
Br13 0.00054 0.00005 0.00020
Br14 -0.00100 -0.00030 0.00038
Br15 0.00246 0.00028 -0.00098
Br16 -0.00169 -0.00003 -0.00053
Br17 -0.00370 0.00311 -0.00919
Br18 0.00058 -0.00022 0.00024
Br19 -0.00317 -0.00076 -0.00207
Br20 0.00032 0.00169 0.00156
Br21 -0.00056 0.00016 0.00008
Br22 -0.00007 -0.00154 -0.00047
Br23 0.00035 -0.00187 -0.00230
Br24 -0.00717 0.00719 -0.00072
Br25 0.00006 -0.00087 -0.00103
Br26 -0.00118 0.00078 0.00052
Br27 0.00025 -0.00029 0.00308
Br28 -0.00711 0.00420 0.00081
Br29 0.00134 -0.00066 0.00072
Br30 -0.00033 -0.00112 0.00007
Br31 0.00150 -0.00063 0.00032
Br32 -0.00212 -0.00219 0.00042
Ag1 0.00079 0.00006 0.00022
Ag2 -0.00042 -0.00028 0.00013
Ag3 -0.00436 -0.00300 0.00906
Ag4 -0.00077 -0.00013 -0.00032

Br5 moved by 0.00153 0.01492 0.00000; energy -152894.983097
O1 -0.00188 0.00826 -0.01075
O2 0.00121 0.00079 -0.00231
O3 0.00050 0.00077 -0.00139
O4 -0.00030 -0.00067 -0.00116
Al1 -0.00011 -0.00087 0.00078
Al2 0.00106 0.00085 0.00035
Al3 -0.00151 0.00000 0.00206
Al4 -0.00124 -0.00239 0.00039
Cr1 0.00012 0.00092 0.00034
Cr2 0.00091 0.00113 0.00452
Cr3 -0.00048 0.00147 -0.00002
Cr4 0.00001 -0.00172 0.00041
Ga1 -0.00150 -0.00599 -0.00098
Ga2 -0.00056 0.00270 0.00189
Ga3 -0.04241 0.05211 -0.03225
Ga4 0.00035 0.00272 0.00049
Br1 -0.00091 0.00079 -0.00029
Br2 0.00022 0.00166 0.00184
Br3 -0.00014 0.00018 -0.00026
Br4 -0.00026 0.00178 0.00118
Br5 0.04413 -0.06815 0.04913
Br6 0.00056 -0.00078 -0.00019
Br7 -0.00029 -0.00249 -0.00154
Br8 0.00002 0.00042 0.00002
Br9 -0.00003 0.00065 -0.00416
Br10 -0.00170 0.00012 0.00064
Br11 0.00109 0.00145 -0.00001
Br12 -0.00018 0.00254 0.00134
Br13 0.00066 -0.00002 0.00023
Br14 -0.00102 -0.00028 0.00032
Br15 0.00224 0.00014 -0.00161
Br16 -0.00064 0.00013 -0.00033
Br17 -0.00045 -0.00015 0.00038
Br18 0.00055 -0.00019 0.00020
Br19 -0.00040 -0.00046 -0.00010
Br20 0.00026 0.00171 0.00152
Br21 -0.00040 0.00017 0.00014
Br22 -0.00010 -0.00164 -0.00046
Br23 0.00009 -0.00190 -0.00238
Br24 -0.00479 0.00172 -0.00066
Br25 0.00009 -0.00108 -0.00108
Br26 -0.00131 0.00072 0.00058
Br27 0.00122 0.00022 0.00010
Br28 -0.00231 0.00136 -0.00031
Br29 0.00125 -0.00059 0.00028
Br30 -0.00054 -0.00108 0.00018
Br31 0.00159 -0.00054 0.00019
Br32 -0.00046 0.00216 -0.00063
Ag1 0.00090 -0.00034 0.00020
Ag2 -0.00032 -0.00035 0.00018
Ag3 0.00768 0.00185 -0.00660
Ag4 -0.00041 0.00018 -0.00044

Br5 moved by -0.00153 -0.01492 0.00000; energy -152894.983109
O1 -0.00005 -0.00771 0.01244
O2 0.00124 0.00160 -0.00138
O3 -0.00005 -0.00009 -0.00169
O4 -0.00021 -0.00107 -0.00051
Al1 -0.00038 -0.00007 0.00004
Al2 0.00056 0.00216 0.00048
Al3 -0.00023 -0.00383 0.00074
Al4 -0.00045 -0.00154 0.00194
Cr1 0.00031 0.00051 0.00038
Cr2 -0.00074 -0.00363 -0.00251
Cr3 -0.00098 0.00180 -0.00101
Cr4 -0.00013 -0.00101 0.00042
Ga1 0.00315 0.00008 -0.00099
Ga2 -0.00004 0.00255 -0.00056
Ga3 0.04696 -0.04985 0.03213
Ga4 -0.00004 0.00321 0.00046
Br1 -0.00110 0.00047 -0.00029
Br2 -0.00050 -0.00123 -0.00208
Br3 -0.00003 -0.00005 -0.00022
Br4 0.00023 0.00200 0.00231
Br5 -0.04611 0.06799 -0.04852
Br6 0.00049 -0.00099 0.00006
Br7 -0.00024 -0.00250 -0.00154
Br8 0.00044 -0.00087 -0.00006
Br9 0.00066 -0.00369 0.00157
Br10 -0.00169 0.00020 0.00099
Br11 0.00117 0.00116 -0.00018
Br12 -0.00001 0.00124 0.00095
Br13 0.00084 -0.00030 0.00028
Br14 -0.00078 -0.00048 0.00051
Br15 0.00196 -0.00047 0.00002
Br16 -0.00129 -0.00086 -0.00085
Br17 -0.00014 0.00234 -0.00134
Br18 0.00073 -0.00046 0.00045
Br19 -0.00097 0.00066 -0.00012
Br20 0.00022 0.00174 0.00152
Br21 -0.00012 -0.00028 0.00034
Br22 -0.00020 -0.00129 -0.00044
Br23 0.00023 -0.00157 -0.00181
Br24 0.00572 -0.00232 0.00124
Br25 0.00018 -0.00120 -0.00098
Br26 -0.00125 0.00061 0.00057
Br27 -0.00006 0.00154 0.00094
Br28 -0.00043 0.00039 -0.00005
Br29 0.00105 -0.00032 0.00064
Br30 -0.00070 -0.00082 0.00017
Br31 0.00146 -0.00066 -0.00024
Br32 -0.00260 -0.00084 -0.00027
Ag1 0.00080 0.00088 0.00016
Ag2 -0.00090 0.00024 -0.00019
Ag3 -0.00523 -0.00292 0.00607
Ag4 -0.00075 -0.00044 0.00004

Br5 moved by 0.00053 0.00501 0.01413; energy -152894.983309
O1 -0.00091 -0.00480 0.00121
O2 0.00141 0.00110 -0.00072
O3 0.00043 0.00047 -0.00186
O4 -0.00017 -0.00091 -0.00021
Al1 -0.00021 -0.00029 -0.00013
Al2 0.00033 0.00172 0.00116
Al3 -0.00215 -0.00200 -0.00076
Al4 -0.00110 -0.00263 0.00133
Cr1 0.00026 0.00055 -0.00034
Cr2 0.00021 0.00084 -0.00040
Cr3 -0.00103 0.00215 -0.00111
Cr4 -0.00017 -0.00164 0.00044
Ga1 0.00213 -0.00189 0.00032
Ga2 -0.00069 0.00320 -0.00070
Ga3 0.02446 -0.01951 0.02249
Ga4 0.00006 0.00264 -0.00054
Br1 -0.00098 0.00064 -0.00051
Br2 0.00007 0.00266 0.00206
Br3 -0.00015 0.00007 -0.00012
Br4 0.00024 0.00169 0.00218
Br5 -0.01649 0.02645 -0.04739
Br6 0.00046 -0.00102 0.00014
Br7 -0.00021 -0.00255 -0.00138
Br8 0.00052 -0.00042 -0.00029
Br9 0.00081 -0.00361 0.00083
Br10 -0.00163 0.00014 0.00115
Br11 0.00112 0.00130 -0.00011
Br12 -0.00012 0.00162 0.00086
Br13 0.00085 -0.00018 0.00042
Br14 -0.00070 -0.00053 0.00055
Br15 0.00171 -0.00065 -0.00085
Br16 -0.00101 0.00002 -0.00056
Br17 0.00562 -0.00101 0.00810
Br18 0.00067 -0.00040 0.00045
Br19 0.00135 0.00052 0.00119
Br20 0.00025 0.00178 0.00163
Br21 -0.00014 -0.00010 0.00013
Br22 0.00002 -0.00143 -0.00001
Br23 0.00046 -0.00200 -0.00188
Br24 -0.00340 0.00169 -0.00045
Br25 0.00001 -0.00090 -0.00082
Br26 -0.00127 0.00058 0.00103
Br27 0.00043 -0.00038 0.00468
Br28 -0.00295 0.00148 -0.00002
Br29 0.00102 -0.00048 0.00107
Br30 -0.00073 -0.00086 0.00044
Br31 0.00162 -0.00043 -0.00016
Br32 -0.00203 0.00041 -0.00047
Ag1 0.00080 0.00024 0.00028
Ag2 -0.00090 0.00011 -0.00023
Ag3 -0.00795 -0.00308 0.00875
Ag4 -0.00024 -0.00034 -0.00092

Br5 moved by -0.00053 -0.00501 -0.01413; energy -152894.983284
O1 -0.00106 0.00549 0.00021
O2 0.00103 0.00129 -0.00301
O3 0.00001 0.00021 -0.00123
O4 -0.00035 -0.00084 -0.00146
Al1 -0.00029 -0.00065 0.00094
Al2 0.00130 0.00130 -0.00033
Al3 0.00043 -0.00180 0.00363
Al4 -0.00059 -0.00130 0.00101
Cr1 0.00018 0.00088 0.00109
Cr2 -0.00003 -0.00329 0.00244
Cr3 -0.00043 0.00113 0.00009
Cr4 0.00004 -0.00109 0.00040
Ga1 -0.00050 -0.00404 -0.00229
Ga2 0.00009 0.00202 0.00204
Ga3 -0.02178 0.02230 -0.02443
Ga4 0.00026 0.00330 0.00149
Br1 -0.00104 0.00062 -0.00007
Br2 -0.00034 -0.00226 -0.00229
Br3 -0.00002 0.00006 -0.00036
Br4 -0.00027 0.00210 0.00130
Br5 0.01684 -0.02693 0.04953
Br6 0.00060 -0.00076 -0.00027
Br7 -0.00032 -0.00245 -0.00171
Br8 -0.00005 -0.00007 0.00025
Br9 -0.00018 0.00058 -0.00337
Br10 -0.00177 0.00018 0.00048
Br11 0.00113 0.00130 -0.00009
Br12 -0.00008 0.00217 0.00143
Br13 0.00066 -0.00015 0.00009
Br14 -0.00110 -0.00024 0.00028
Br15 0.00250 0.00033 -0.00075
Br16 -0.00094 -0.00076 -0.00063
Br17 -0.00605 0.00317 -0.00886
Br18 0.00060 -0.00026 0.00020
Br19 -0.00281 -0.00034 -0.00145
Br20 0.00023 0.00167 0.00140
Br21 -0.00038 -0.00001 0.00035
Br22 -0.00032 -0.00150 -0.00090
Br23 -0.00014 -0.00147 -0.00231
Br24 0.00423 -0.00226 0.00105
Br25 0.00026 -0.00139 -0.00125
Br26 -0.00130 0.00075 0.00012
Br27 0.00073 0.00211 -0.00356
Br28 0.00020 0.00028 -0.00034
Br29 0.00129 -0.00042 -0.00017
Br30 -0.00051 -0.00104 -0.00010
Br31 0.00143 -0.00077 0.00010
Br32 -0.00102 0.00094 -0.00043
Ag1 0.00090 0.00031 0.00008
Ag2 -0.00032 -0.00022 0.00022
Ag3 0.00996 0.00172 -0.00910
Ag4 -0.00093 0.00008 0.00053

Br6 moved by 0.01500 0.00003 0.00002; energy -152894.983147
O1 -0.00114 0.00020 0.00053
O2 0.00161 0.00159 -0.00185
O3 0.00016 0.00059 -0.00113
O4 0.00747 0.01384 0.00268
Al1 0.01783 0.01497 0.02180
Al2 0.00082 0.00137 -0.00002
Al3 -0.00116 -0.00224 0.00145
Al4 -0.00066 -0.00239 0.00086
Cr1 0.00008 -0.00008 0.00064
Cr2 0.00004 -0.00119 0.00093
Cr3 0.02044 0.01853 -0.00267
Cr4 0.00045 -0.00186 0.00031
Ga1 0.00088 -0.00252 -0.00103
Ga2 -0.00141 0.00231 0.00051
Ga3 0.00140 0.00149 -0.00055
Ga4 -0.00209 0.00149 -0.00136
Br1 -0.00108 0.00062 -0.00020
Br2 -0.00007 0.00034 -0.00010
Br3 -0.00067 -0.00224 -0.00348
Br4 -0.00118 -0.00227 0.00330
Br5 -0.00002 -0.00045 0.00092
Br6 -0.05773 -0.04867 -0.02051
Br7 -0.00041 -0.00236 -0.00148
Br8 0.00036 -0.00019 0.00013
Br9 0.00239 -0.00094 -0.00259
Br10 -0.00027 0.00186 0.00137
Br11 0.00065 0.00124 -0.00028
Br12 -0.00009 0.00174 0.00113
Br13 0.00119 -0.00014 0.00055
Br14 0.00786 0.00248 -0.00337
Br15 0.00231 -0.00032 -0.00032
Br16 -0.00107 -0.00017 -0.00051
Br17 -0.00022 0.00106 -0.00051
Br18 0.00371 -0.00069 0.00671
Br19 -0.00063 0.00017 -0.00015
Br20 0.00023 0.00179 0.00155
Br21 -0.00035 0.00000 0.00042
Br22 0.00006 -0.00113 -0.00052
Br23 -0.00030 -0.00216 -0.00289
Br24 0.00038 -0.00027 0.00024
Br25 0.00007 -0.00024 -0.00049
Br26 -0.00018 0.00392 0.00022
Br27 0.00064 0.00082 0.00035
Br28 -0.00140 0.00089 -0.00001
Br29 0.00164 0.00056 0.00027
Br30 -0.00067 -0.00085 0.00022
Br31 0.00166 -0.00040 -0.00007
Br32 -0.00138 0.00051 -0.00040
Ag1 0.00083 0.00032 -0.00019
Ag2 -0.00167 0.00034 -0.00004
Ag3 0.00117 -0.00056 -0.00013
Ag4 -0.00048 -0.00072 -0.00024

Br6 moved by -0.01500 -0.00003 -0.00002; energy -152894.983133
O1 -0.00082 0.00048 0.00095
O2 0.00084 0.00080 -0.00184
O3 0.00029 0.00010 -0.00196
O4 -0.00800 -0.01545 -0.00427
Al1 -0.01853 -0.01564 -0.02058
Al2 0.00080 0.00165 0.00087
Al3 -0.00058 -0.00157 0.00138
Al4 -0.00102 -0.00156 0.00147
Cr1 0.00038 0.00151 0.00008
Cr2 0.00013 -0.00129 0.00108
Cr3 -0.02153 -0.01444 0.00121
Cr4 -0.00059 -0.00087 0.00051
Ga1 0.00075 -0.00337 -0.00092
Ga2 0.00085 0.00293 0.00078
Ga3 0.00123 0.00156 -0.00096
Ga4 0.00241 0.00450 0.00230
Br1 -0.00093 0.00064 -0.00038
Br2 -0.00021 0.00015 -0.00008
Br3 0.00052 0.00234 0.00297
Br4 0.00115 0.00602 0.00021
Br5 0.00001 -0.00052 0.00109
Br6 0.05836 0.04566 0.02039
Br7 -0.00012 -0.00264 -0.00161
Br8 0.00011 -0.00030 -0.00017
Br9 -0.00184 -0.00216 0.00015
Br10 -0.00318 -0.00161 0.00026
Br11 0.00162 0.00136 0.00010
Br12 -0.00010 0.00204 0.00115
Br13 0.00031 -0.00020 -0.00005
Br14 -0.00936 -0.00316 0.00406
Br15 0.00189 0.00000 -0.00131
Br16 -0.00088 -0.00057 -0.00067
Br17 -0.00034 0.00112 -0.00039
Br18 -0.00244 0.00002 -0.00600
Br19 -0.00076 0.00003 -0.00009
Br20 0.00025 0.00166 0.00149
Br21 -0.00017 -0.00012 0.00006
Br22 -0.00036 -0.00181 -0.00038
Br23 0.00062 -0.00132 -0.00128
Br24 0.00048 -0.00033 0.00035
Br25 0.00021 -0.00205 -0.00157
Br26 -0.00238 -0.00255 0.00092
Br27 0.00051 0.00093 0.00071
Br28 -0.00136 0.00088 -0.00035
Br29 0.00065 -0.00147 0.00066
Br30 -0.00057 -0.00105 0.00013
Br31 0.00139 -0.00080 0.00002
Br32 -0.00168 0.00083 -0.00051
Ag1 0.00087 0.00023 0.00056
Ag2 0.00047 -0.00044 0.00003
Ag3 0.00131 -0.00062 -0.00043
Ag4 -0.00069 0.00046 -0.00016

Br6 moved by 0.00153 0.01492 0.00000; energy -152894.982758
O1 -0.00133 0.00005 0.00036
O2 0.00180 0.00213 -0.00179
O3 0.00018 0.00052 -0.00136
O4 0.01480 0.01566 0.00421
Al1 0.01750 0.03256 0.03552
Al2 0.00076 0.00183 0.00035
Al3 -0.00103 -0.00269 0.00143
Al4 -0.00092 -0.00230 0.00143
Cr1 -0.00008 -0.00078 0.00077
Cr2 0.00067 0.00005 0.00207
Cr3 0.01928 0.04004 -0.00554
Cr4 0.00021 -0.00177 0.00039
Ga1 0.00109 -0.00265 -0.00183
Ga2 -0.00118 0.00047 0.00041
Ga3 0.00154 0.00140 -0.00026
Ga4 -0.00256 0.00104 -0.00228
Br1 -0.00103 0.00059 -0.00029
Br2 -0.00015 0.00044 -0.00015
Br3 -0.00089 0.00080 0.00402
Br4 -0.00159 0.01170 -0.00224
Br5 -0.00011 -0.00037 0.00082
Br6 -0.05325 -0.10394 -0.03232
Br7 -0.00034 -0.00234 -0.00140
Br8 0.00018 -0.00035 -0.00006
Br9 0.00236 -0.00076 -0.00219
Br10 0.00023 0.00245 0.00128
Br11 0.00038 0.00271 0.00249
Br12 -0.00015 0.00196 0.00127
Br13 0.00179 -0.00046 0.00074
Br14 0.00037 -0.00196 0.00024
Br15 0.00164 -0.00037 -0.00025
Br16 -0.00093 -0.00025 -0.00058
Br17 -0.00031 0.00093 -0.00065
Br18 -0.00114 -0.00190 -0.00108
Br19 -0.00070 0.00028 -0.00008
Br20 0.00027 0.00161 0.00149
Br21 -0.00020 -0.00024 0.00037
Br22 0.00021 -0.00090 -0.00055
Br23 -0.00040 -0.00222 -0.00346
Br24 0.00037 -0.00025 0.00021
Br25 0.00007 -0.00011 -0.00038
Br26 0.00177 0.00459 0.00021
Br27 0.00067 0.00070 0.00027
Br28 -0.00140 0.00097 -0.00022
Br29 0.00154 0.00185 -0.00013
Br30 -0.00091 -0.00054 0.00024
Br31 0.00171 -0.00040 -0.00019
Br32 -0.00144 0.00055 -0.00032
Ag1 0.00075 0.00040 -0.00024
Ag2 -0.00085 0.00091 -0.00045
Ag3 0.00125 -0.00065 0.00001
Ag4 -0.00051 -0.00104 -0.00032

Br6 moved by -0.00153 -0.01492 0.00000; energy -152894.982799
O1 -0.00063 0.00063 0.00113
O2 0.00065 0.00026 -0.00189
O3 0.00027 0.00016 -0.00174
O4 -0.01504 -0.01717 -0.00572
Al1 -0.01735 -0.03312 -0.03317
Al2 0.00086 0.00119 0.00051
Al3 -0.00071 -0.00112 0.00139
Al4 -0.00076 -0.00164 0.00091
Cr1 0.00052 0.00223 -0.00006
Cr2 -0.00051 -0.00250 -0.00010
Cr3 -0.01913 -0.03461 0.00344
Cr4 -0.00036 -0.00096 0.00045
Ga1 0.00054 -0.00324 -0.00014
Ga2 0.00062 0.00477 0.00088
Ga3 0.00110 0.00166 -0.00125
Ga4 0.00290 0.00495 0.00320
Br1 -0.00099 0.00067 -0.00030
Br2 -0.00012 0.00005 -0.00003
Br3 0.00071 -0.00072 -0.00451
Br4 0.00150 -0.00761 0.00563
Br5 0.00010 -0.00061 0.00119
Br6 0.05198 0.09921 0.03179
Br7 -0.00018 -0.00265 -0.00168
Br8 0.00029 -0.00014 0.00002
Br9 -0.00177 -0.00230 -0.00028
Br10 -0.00370 -0.00221 0.00034
Br11 0.00190 -0.00014 -0.00275
Br12 -0.00004 0.00182 0.00103
Br13 -0.00027 0.00012 -0.00023
Br14 -0.00224 0.00115 0.00062
Br15 0.00257 0.00004 -0.00133
Br16 -0.00102 -0.00049 -0.00061
Br17 -0.00025 0.00124 -0.00025
Br18 0.00235 0.00125 0.00165
Br19 -0.00069 -0.00009 -0.00015
Br20 0.00022 0.00183 0.00154
Br21 -0.00032 0.00013 0.00010
Br22 -0.00052 -0.00204 -0.00034
Br23 0.00070 -0.00128 -0.00070
Br24 0.00049 -0.00035 0.00039
Br25 0.00021 -0.00219 -0.00168
Br26 -0.00427 -0.00318 0.00093
Br27 0.00049 0.00105 0.00079
Br28 -0.00136 0.00080 -0.00015
Br29 0.00073 -0.00285 0.00109
Br30 -0.00032 -0.00136 0.00011
Br31 0.00135 -0.00080 0.00013
Br32 -0.00161 0.00078 -0.00058
Ag1 0.00095 0.00014 0.00061
Ag2 -0.00036 -0.00103 0.00043
Ag3 0.00122 -0.00053 -0.00057
Ag4 -0.00065 0.00079 -0.00008

Br6 moved by 0.00053 0.00501 0.01413; energy -152894.982715
O1 -0.00090 0.00033 0.00163
O2 0.00125 0.00120 -0.00235
O3 0.00009 0.00050 -0.00030
O4 0.01353 0.01650 -0.00412
Al1 0.02250 0.03618 0.06330
Al2 0.00084 0.00113 -0.00141
Al3 -0.00087 -0.00199 0.00222
Al4 -0.00109 -0.00195 0.00000
Cr1 0.00005 0.00023 0.00075
Cr2 -0.00065 -0.00009 0.00028
Cr3 0.00343 0.00958 0.01299
Cr4 0.00039 -0.00150 0.00018
Ga1 0.00104 -0.00389 -0.00289
Ga2 -0.00083 0.00225 0.00153
Ga3 0.00127 0.00176 -0.00152
Ga4 -0.00184 0.00001 0.00288
Br1 -0.00093 0.00061 0.00019
Br2 -0.00021 0.00033 -0.00031
Br3 -0.00225 0.00653 0.00889
Br4 0.00032 0.00199 0.00051
Br5 0.00007 -0.00058 0.00119
Br6 -0.03746 -0.06492 -0.09815
Br7 -0.00038 -0.00237 -0.00146
Br8 0.00033 0.00007 0.00050
Br9 0.00000 -0.00204 -0.00103
Br10 -0.00041 0.00159 0.00084
Br11 0.00000 0.00388 0.00417
Br12 -0.00034 0.00260 0.00159
Br13 0.00127 0.00008 0.00004
Br14 -0.00446 -0.00122 0.00025
Br15 0.00224 -0.00035 0.00079
Br16 -0.00075 -0.00036 -0.00027
Br17 -0.00034 0.00089 -0.00019
Br18 0.00839 -0.00102 0.00803
Br19 -0.00059 0.00006 -0.00027
Br20 0.00028 0.00171 0.00153
Br21 -0.00023 -0.00007 0.00075
Br22 -0.00009 -0.00137 -0.00078
Br23 -0.00062 -0.00423 0.00073
Br24 0.00035 -0.00029 0.00050
Br25 0.00021 -0.00051 -0.00120
Br26 -0.00239 -0.00077 -0.00212
Br27 0.00083 0.00069 0.00068
Br28 -0.00130 0.00067 0.00016
Br29 0.00122 -0.00051 0.00044
Br30 -0.00071 -0.00093 0.00011
Br31 0.00161 -0.00059 0.00029
Br32 -0.00149 0.00076 -0.00015
Ag1 0.00073 0.00021 -0.00069
Ag2 -0.00170 -0.00004 0.00177
Ag3 0.00104 -0.00042 -0.00055
Ag4 -0.00050 -0.00033 0.00006

Br6 moved by -0.00053 -0.00501 -0.01413; energy -152894.982751
O1 -0.00105 0.00036 -0.00014
O2 0.00120 0.00120 -0.00134
O3 0.00036 0.00018 -0.00279
O4 -0.01394 -0.01814 0.00248
Al1 -0.02077 -0.03411 -0.05804
Al2 0.00078 0.00189 0.00224
Al3 -0.00086 -0.00182 0.00063
Al4 -0.00059 -0.00199 0.00233
Cr1 0.00039 0.00120 -0.00002
Cr2 0.00081 -0.00238 0.00171
Cr3 -0.00495 -0.00642 -0.01408
Cr4 -0.00054 -0.00123 0.00063
Ga1 0.00059 -0.00202 0.00094
Ga2 0.00025 0.00297 -0.00022
Ga3 0.00136 0.00128 0.00001
Ga4 0.00217 0.00595 -0.00191
Br1 -0.00108 0.00065 -0.00077
Br2 -0.00007 0.00016 0.00013
Br3 0.00203 -0.00628 -0.00918
Br4 -0.00035 0.00173 0.00299
Br5 -0.00008 -0.00040 0.00082
Br6 0.03617 0.06022 0.09355
Br7 -0.00014 -0.00263 -0.00162
Br8 0.00014 -0.00056 -0.00054
Br9 0.00061 -0.00104 -0.00146
Br10 -0.00302 -0.00129 0.00080
Br11 0.00232 -0.00142 -0.00455
Br12 0.00015 0.00119 0.00070
Br13 0.00024 -0.00042 0.00046
Br14 0.00263 0.00046 0.00060
Br15 0.00195 0.00004 -0.00241
Br16 -0.00120 -0.00039 -0.00091
Br17 -0.00023 0.00129 -0.00071
Br18 -0.00699 0.00034 -0.00727
Br19 -0.00080 0.00013 0.00003
Br20 0.00020 0.00174 0.00151
Br21 -0.00029 -0.00005 -0.00027
Br22 -0.00021 -0.00157 -0.00012
Br23 0.00097 0.00082 -0.00498
Br24 0.00051 -0.00031 0.00010
Br25 0.00006 -0.00178 -0.00087
Br26 -0.00020 0.00207 0.00327
Br27 0.00033 0.00106 0.00038
Br28 -0.00146 0.00109 -0.00052
Br29 0.00107 -0.00039 0.00049
Br30 -0.00053 -0.00097 0.00023
Br31 0.00144 -0.00061 -0.00035
Br32 -0.00157 0.00058 -0.00075
Ag1 0.00097 0.00033 0.00106
Ag2 0.00047 -0.00006 -0.00178
Ag3 0.00144 -0.00076 -0.00001
Ag4 -0.00066 0.00007 -0.00047

Br7 moved by 0.01500 0.00003 0.00002; energy -152894.983011
O1 -0.00101 -0.00003 0.00070
O2 -0.00026 0.00168 0.00321
O3 0.00355 -0.00071 0.00287
O4 -0.00041 -0.00112 -0.00091
Al1 -0.00004 -0.00038 0.00043
Al2 0.00189 0.00110 -0.00040
Al3 0.00001 -0.00099 0.00020
Al4 -0.00047 -0.00336 -0.00059
Cr1 0.01269 0.00045 0.00299
Cr2 -0.00079 -0.00058 0.00119
Cr3 -0.00081 0.00205 -0.00020
Cr4 0.03940 -0.02258 -0.00441
Ga1 0.00075 -0.00205 -0.00069
Ga2 -0.00110 0.00180 -0.00053
Ga3 0.00122 0.00174 -0.00097
Ga4 0.00026 0.00351 0.00065
Br1 -0.00218 -0.00067 0.00055
Br2 -0.00013 0.00000 0.00028
Br3 -0.00007 0.00005 -0.00022
Br4 0.00007 0.00178 0.00163
Br5 0.00008 -0.00053 0.00107
Br6 0.00038 -0.00095 -0.00016
Br7 -0.07465 0.02762 -0.01097
Br8 0.00000 -0.00009 0.00029
Br9 0.00015 -0.00101 -0.00082
Br10 -0.00030 0.00205 0.00426
Br11 0.00423 -0.00169 -0.00007
Br12 0.00013 0.00142 0.00122
Br13 0.00073 -0.00031 0.00025
Br14 -0.00086 -0.00044 0.00033
Br15 0.00211 -0.00044 -0.00083
Br16 -0.00032 -0.00005 -0.00035
Br17 -0.00029 0.00110 -0.00040
Br18 0.00056 -0.00030 0.00034
Br19 -0.00106 0.00017 0.00018
Br20 0.00088 -0.00111 -0.00358
Br21 -0.00045 -0.00013 0.00061
Br22 -0.00062 -0.00197 -0.00111
Br23 0.00040 -0.00214 -0.00229
Br24 0.00047 -0.00033 0.00034
Br25 0.00028 -0.00143 -0.00095
Br26 -0.00131 0.00050 0.00052
Br27 0.00055 0.00003 0.00044
Br28 -0.00159 0.00126 0.00007
Br29 0.00145 -0.00029 0.00071
Br30 0.00510 -0.00343 0.00751
Br31 0.01194 0.00073 -0.00025
Br32 -0.00146 0.00036 -0.00047
Ag1 0.00046 0.00023 -0.00064
Ag2 -0.00038 -0.00011 0.00007
Ag3 0.00161 -0.00037 0.00006
Ag4 -0.00080 -0.00005 -0.00114

Br7 moved by -0.01500 -0.00003 -0.00002; energy -152894.983005
O1 -0.00095 0.00071 0.00079
O2 0.00268 0.00071 -0.00691
O3 -0.00319 0.00142 -0.00604
O4 -0.00011 -0.00062 -0.00076
Al1 -0.00045 -0.00055 0.00038
Al2 -0.00026 0.00193 0.00124
Al3 -0.00175 -0.00282 0.00265
Al4 -0.00126 -0.00058 0.00290
Cr1 -0.01223 0.00095 -0.00236
Cr2 0.00098 -0.00188 0.00081
Cr3 -0.00065 0.00122 -0.00083
Cr4 -0.04196 0.02174 0.00543
Ga1 0.00088 -0.00385 -0.00128
Ga2 0.00052 0.00344 0.00183
Ga3 0.00141 0.00131 -0.00054
Ga4 0.00006 0.00243 0.00030
Br1 0.00023 0.00187 -0.00113
Br2 -0.00015 0.00049 -0.00047
Br3 -0.00011 0.00007 -0.00025
Br4 -0.00011 0.00200 0.00186
Br5 -0.00009 -0.00045 0.00093
Br6 0.00067 -0.00083 0.00004
Br7 0.07698 -0.03453 0.00764
Br8 0.00047 -0.00039 -0.00034
Br9 0.00049 -0.00207 -0.00167
Br10 -0.00309 -0.00171 -0.00257
Br11 -0.00209 0.00440 -0.00011
Br12 -0.00032 0.00237 0.00107
Br13 0.00078 -0.00002 0.00026
Br14 -0.00094 -0.00033 0.00050
Br15 0.00210 0.00012 -0.00076
Br16 -0.00161 -0.00069 -0.00085
Br17 -0.00027 0.00107 -0.00050
Br18 0.00072 -0.00036 0.00031
Br19 -0.00034 0.00003 -0.00042
Br20 -0.00038 0.00459 0.00663
Br21 -0.00007 0.00001 -0.00013
Br22 0.00032 -0.00097 0.00019
Br23 -0.00008 -0.00133 -0.00189
Br24 0.00039 -0.00027 0.00025
Br25 -0.00001 -0.00086 -0.00112
Br26 -0.00126 0.00083 0.00063
Br27 0.00058 0.00177 0.00061
Br28 -0.00117 0.00051 -0.00043
Br29 0.00084 -0.00061 0.00021
Br30 -0.00621 0.00146 -0.00696
Br31 -0.00930 -0.00198 0.00024
Br32 -0.00159 0.00098 -0.00043
Ag1 0.00124 0.00031 0.00101
Ag2 -0.00085 0.00000 -0.00008
Ag3 0.00087 -0.00081 -0.00062
Ag4 -0.00037 -0.00021 0.00072

Br7 moved by 0.00153 0.01492 0.00000; energy -152894.983146
O1 -0.00087 0.00056 0.00089
O2 0.00077 -0.00159 -0.00052
O3 0.00027 -0.00097 -0.00289
O4 -0.00018 -0.00070 -0.00079
Al1 -0.00034 -0.00060 0.00020
Al2 -0.00022 0.00352 0.00062
Al3 -0.00034 -0.00099 0.00175
Al4 -0.00059 -0.00164 0.00102
Cr1 0.00259 0.01486 0.01339
Cr2 0.00107 -0.00131 0.00069
Cr3 -0.00066 0.00127 -0.00052
Cr4 -0.01949 0.02359 0.00496
Ga1 0.00062 -0.00338 -0.00108
Ga2 -0.00017 0.00310 -0.00011
Ga3 0.00135 0.00139 -0.00083
Ga4 0.00010 0.00276 0.00045
Br1 -0.00523 0.01074 -0.00360
Br2 -0.00022 0.00013 -0.00023
Br3 -0.00012 0.00010 -0.00018
Br4 -0.00010 0.00194 0.00172
Br5 -0.00001 -0.00049 0.00095
Br6 0.00065 -0.00075 0.00001
Br7 0.02354 -0.05772 -0.01730
Br8 0.00051 -0.00052 0.00003
Br9 0.00024 -0.00152 -0.00105
Br10 -0.00026 0.00139 0.00488
Br11 -0.00123 0.00130 -0.00030
Br12 -0.00019 0.00203 0.00111
Br13 0.00078 -0.00011 0.00027
Br14 -0.00097 -0.00035 0.00044
Br15 0.00211 0.00007 -0.00078
Br16 -0.00120 -0.00061 -0.00070
Br17 -0.00023 0.00098 -0.00042
Br18 0.00066 -0.00035 0.00039
Br19 -0.00068 -0.00005 -0.00018
Br20 -0.00258 0.00360 0.00621
Br21 -0.00016 -0.00024 0.00001
Br22 -0.00061 -0.00195 -0.00299
Br23 -0.00017 -0.00154 -0.00203
Br24 0.00039 -0.00026 0.00033
Br25 0.00010 -0.00107 -0.00108
Br26 -0.00127 0.00072 0.00062
Br27 -0.00053 0.00657 -0.00005
Br28 -0.00136 0.00089 -0.00016
Br29 0.00120 -0.00070 0.00053
Br30 -0.00306 -0.00065 -0.00338
Br31 0.00654 -0.00178 -0.00039
Br32 -0.00148 0.00083 -0.00047
Ag1 0.00099 0.00049 0.00067
Ag2 -0.00063 -0.00012 -0.00010
Ag3 0.00120 -0.00086 -0.00036
Ag4 -0.00051 -0.00004 0.00034

Br7 moved by -0.00153 -0.01492 0.00000; energy -152894.983222
O1 -0.00110 0.00012 0.00059
O2 0.00168 0.00398 -0.00322
O3 0.00020 0.00166 -0.00020
O4 -0.00034 -0.00105 -0.00088
Al1 -0.00015 -0.00034 0.00061
Al2 0.00181 -0.00051 0.00018
Al3 -0.00141 -0.00284 0.00111
Al4 -0.00107 -0.00231 0.00132
Cr1 -0.00218 -0.01362 -0.01282
Cr2 -0.00091 -0.00116 0.00132
Cr3 -0.00080 0.00202 -0.00051
Cr4 0.01855 -0.02597 -0.00408
Ga1 0.00101 -0.00251 -0.00088
Ga2 -0.00040 0.00214 0.00143
Ga3 0.00129 0.00167 -0.00067
Ga4 0.00021 0.00318 0.00049
Br1 0.00308 -0.00910 0.00290
Br2 -0.00005 0.00037 0.00005
Br3 -0.00005 0.00002 -0.00030
Br4 0.00007 0.00184 0.00176
Br5 0.00000 -0.00049 0.00105
Br6 0.00040 -0.00103 -0.00013
Br7 -0.02306 0.05237 0.01427
Br8 -0.00004 0.00004 -0.00006
Br9 0.00039 -0.00156 -0.00145
Br10 -0.00308 -0.00103 -0.00315
Br11 0.00343 0.00132 0.00011
Br12 0.00000 0.00175 0.00118
Br13 0.00073 -0.00022 0.00024
Br14 -0.00083 -0.00043 0.00038
Br15 0.00210 -0.00040 -0.00081
Br16 -0.00075 -0.00013 -0.00049
Br17 -0.00034 0.00120 -0.00048
Br18 0.00062 -0.00031 0.00026
Br19 -0.00071 0.00025 -0.00006
Br20 0.00302 -0.00016 -0.00312
Br21 -0.00036 0.00013 0.00047
Br22 0.00031 -0.00098 0.00212
Br23 0.00050 -0.00193 -0.00215
Br24 0.00048 -0.00034 0.00027
Br25 0.00018 -0.00123 -0.00098
Br26 -0.00130 0.00061 0.00053
Br27 0.00172 -0.00506 0.00113
Br28 -0.00140 0.00088 -0.00020
Br29 0.00109 -0.00021 0.00040
Br30 0.00182 -0.00122 0.00374
Br31 -0.00349 0.00058 0.00034
Br32 -0.00157 0.00050 -0.00044
Ag1 0.00071 0.00005 -0.00031
Ag2 -0.00061 0.00002 0.00009
Ag3 0.00127 -0.00032 -0.00021
Ag4 -0.00065 -0.00022 -0.00075

Br7 moved by 0.00053 0.00501 0.01413; energy -152894.982732
O1 -0.00110 0.00043 0.00087
O2 0.00404 0.00211 0.00884
O3 0.00804 -0.00407 0.00072
O4 -0.00033 -0.00093 -0.00090
Al1 -0.00026 -0.00062 0.00002
Al2 0.00007 0.00365 -0.00152
Al3 0.00096 0.00026 -0.00128
Al4 -0.00244 -0.00303 0.00094
Cr1 0.00834 0.01630 0.06820
Cr2 0.00097 -0.00162 0.00099
Cr3 -0.00065 0.00145 -0.00020
Cr4 -0.01420 0.01357 0.01723
Ga1 0.00098 -0.00297 -0.00095
Ga2 -0.00264 -0.00017 -0.00021
Ga3 0.00161 0.00121 -0.00112
Ga4 0.00029 0.00349 0.00076
Br1 -0.00093 -0.00009 -0.00123
Br2 0.00009 -0.00033 0.00048
Br3 -0.00009 0.00015 -0.00011
Br4 -0.00015 0.00188 0.00153
Br5 -0.00021 -0.00047 0.00115
Br6 0.00063 -0.00072 0.00000
Br7 -0.00157 -0.03546 -0.10549
Br8 0.00027 -0.00080 0.00176
Br9 0.00022 -0.00071 -0.00085
Br10 0.00049 0.00303 0.00389
Br11 0.00090 0.00074 -0.00220
Br12 -0.00014 0.00185 0.00108
Br13 0.00077 -0.00034 0.00026
Br14 -0.00101 -0.00026 0.00029
Br15 0.00212 0.00002 -0.00085
Br16 -0.00089 -0.00040 -0.00058
Br17 -0.00024 0.00104 -0.00040
Br18 0.00060 -0.00031 0.00048
Br19 -0.00127 0.00017 0.00048
Br20 -0.00571 0.00746 0.00833
Br21 -0.00003 -0.00045 0.00052
Br22 -0.00107 -0.00281 0.00211
Br23 -0.00013 -0.00160 -0.00221
Br24 0.00035 -0.00016 0.00045
Br25 0.00018 -0.00142 -0.00109
Br26 -0.00133 0.00062 0.00051
Br27 -0.00038 0.00328 -0.00023
Br28 -0.00108 0.00110 0.00008
Br29 0.00171 -0.00043 0.00062
Br30 0.00228 -0.00268 0.00073
Br31 0.00275 -0.00074 -0.00114
Br32 -0.00157 0.00074 -0.00043
Ag1 0.00077 0.00071 0.00044
Ag2 -0.00040 -0.00028 -0.00008
Ag3 0.00115 -0.00160 -0.00063
Ag4 -0.00078 0.00022 -0.00007

Br7 moved by -0.00053 -0.00501 -0.01413; energy -152894.982827
O1 -0.00086 0.00025 0.00062
O2 -0.00152 0.00032 -0.01231
O3 -0.00772 0.00484 -0.00383
O4 -0.00019 -0.00082 -0.00077
Al1 -0.00023 -0.00031 0.00080
Al2 0.00157 -0.00069 0.00234
Al3 -0.00267 -0.00404 0.00411
Al4 0.00078 -0.00092 0.00135
Cr1 -0.00692 -0.01420 -0.06249
Cr2 -0.00081 -0.00083 0.00102
Cr3 -0.00081 0.00183 -0.00083
Cr4 0.01400 -0.01632 -0.01650
Ga1 0.00065 -0.00292 -0.00102
Ga2 0.00201 0.00535 0.00155
Ga3 0.00102 0.00185 -0.00039
Ga4 0.00002 0.00245 0.00018
Br1 -0.00105 0.00129 0.00068
Br2 -0.00036 0.00082 -0.00066
Br3 -0.00008 -0.00003 -0.00036
Br4 0.00012 0.00190 0.00196
Br5 0.00021 -0.00051 0.00085
Br6 0.00042 -0.00106 -0.00012
Br7 0.00018 0.02958 0.09711
Br8 0.00020 0.00035 -0.00186
Br9 0.00042 -0.00236 -0.00165
Br10 -0.00383 -0.00264 -0.00221
Br11 0.00134 0.00186 0.00200
Br12 -0.00005 0.00193 0.00121
Br13 0.00074 0.00001 0.00025
Br14 -0.00079 -0.00051 0.00054
Br15 0.00208 -0.00035 -0.00074
Br16 -0.00106 -0.00033 -0.00060
Br17 -0.00033 0.00113 -0.00050
Br18 0.00068 -0.00034 0.00017
Br19 -0.00013 0.00002 -0.00071
Br20 0.00604 -0.00385 -0.00508
Br21 -0.00050 0.00034 -0.00003
Br22 0.00075 -0.00015 -0.00299
Br23 0.00046 -0.00187 -0.00197
Br24 0.00052 -0.00045 0.00014
Br25 0.00009 -0.00086 -0.00097
Br26 -0.00124 0.00071 0.00063
Br27 0.00154 -0.00154 0.00131
Br28 -0.00170 0.00068 -0.00045
Br29 0.00058 -0.00047 0.00030
Br30 -0.00352 0.00078 -0.00044
Br31 0.00037 -0.00045 0.00111
Br32 -0.00148 0.00059 -0.00047
Ag1 0.00093 -0.00017 -0.00009
Ag2 -0.00083 0.00018 0.00007
Ag3 0.00133 0.00045 0.00007
Ag4 -0.00038 -0.00047 -0.00033

Br8 moved by 0.01500 0.00003 0.00002; energy -152894.982701
O1 -0.00086 0.00052 0.00123
O2 0.00087 0.00053 -0.00226
O3 0.00962 0.00257 -0.01382
O4 -0.00004 -0.00094 -0.00103
Al1 -0.00139 0.00072 0.00018
Al2 0.09564 -0.04547 -0.05999
Al3 -0.00061 -0.00171 0.00149
Al4 -0.00473 -0.00532 0.00073
Cr1 0.00053 0.00068 0.00070
Cr2 -0.00002 -0.00110 0.00078
Cr3 -0.00075 0.00168 -0.00036
Cr4 0.00144 -0.00148 0.00413
Ga1 0.00180 -0.00324 -0.00156
Ga2 -0.00079 0.00440 0.00162
Ga3 0.00034 0.00199 -0.00119
Ga4 0.00098 0.00259 0.00018
Br1 -0.00168 -0.00019 -0.00225
Br2 -0.00016 0.00019 -0.00015
Br3 0.00216 0.00007 -0.00143
Br4 0.00000 0.00185 0.00175
Br5 0.00044 -0.00075 0.00138
Br6 0.00065 -0.00096 0.00007
Br7 -0.00050 -0.00220 -0.00161
Br8 -0.11650 0.05401 0.07203
Br9 0.00056 -0.00321 -0.00240
Br10 -0.00177 -0.00011 -0.00002
Br11 0.00131 0.00125 -0.00047
Br12 0.00049 0.00321 0.00198
Br13 0.00014 -0.00009 0.00051
Br14 -0.00089 -0.00044 0.00036
Br15 0.00203 -0.00022 -0.00062
Br16 0.00225 -0.00072 0.00056
Br17 -0.00021 0.00109 -0.00032
Br18 0.00287 -0.00024 0.00239
Br19 -0.00076 0.00004 -0.00015
Br20 -0.00013 0.00178 0.00090
Br21 0.00773 -0.00669 -0.00136
Br22 -0.00019 -0.00151 -0.00052
Br23 0.00020 -0.00178 -0.00217
Br24 0.00081 -0.00051 0.00021
Br25 0.00006 -0.00106 -0.00083
Br26 -0.00137 0.00074 0.00045
Br27 0.00057 0.00086 0.00056
Br28 -0.00109 0.00128 -0.00006
Br29 0.00157 -0.00091 0.00041
Br30 -0.00067 -0.00095 0.00008
Br31 0.00192 -0.00008 -0.00028
Br32 -0.00174 0.00061 -0.00044
Ag1 -0.00123 -0.00027 0.00087
Ag2 0.00022 -0.00008 0.00031
Ag3 0.00160 -0.00049 -0.00045
Ag4 -0.00069 0.00003 -0.00013

Br8 moved by -0.01500 -0.00003 -0.00002; energy -152894.982676
O1 -0.00110 0.00017 0.00026
O2 0.00158 0.00186 -0.00144
O3 -0.00923 -0.00187 0.01091
O4 -0.00046 -0.00081 -0.00065
Al1 0.00087 -0.00162 0.00063
Al2 -0.09774 0.05141 0.06468
Al3 -0.00113 -0.00210 0.00135
Al4 0.00302 0.00139 0.00161
Cr1 -0.00008 0.00074 0.00004
Cr2 0.00019 -0.00136 0.00122
Cr3 -0.00072 0.00160 -0.00068
Cr4 -0.00160 -0.00127 -0.00329
Ga1 -0.00015 -0.00266 -0.00042
Ga2 0.00019 0.00083 -0.00031
Ga3 0.00229 0.00106 -0.00032
Ga4 -0.00069 0.00335 0.00076
Br1 -0.00030 0.00143 0.00161
Br2 -0.00012 0.00030 -0.00004
Br3 -0.00226 0.00006 0.00090
Br4 -0.00004 0.00193 0.00174
Br5 -0.00044 -0.00023 0.00062
Br6 0.00041 -0.00082 -0.00019
Br7 -0.00003 -0.00279 -0.00149
Br8 0.12071 -0.05751 -0.07601
Br9 0.00007 0.00013 -0.00009
Br10 -0.00162 0.00043 0.00165
Br11 0.00096 0.00135 0.00028
Br12 -0.00068 0.00061 0.00032
Br13 0.00138 -0.00026 0.00002
Br14 -0.00090 -0.00034 0.00047
Br15 0.00217 -0.00011 -0.00097
Br16 -0.00408 -0.00005 -0.00169
Br17 -0.00035 0.00109 -0.00057
Br18 -0.00164 -0.00045 -0.00178
Br19 -0.00063 0.00016 -0.00008
Br20 0.00061 0.00168 0.00214
Br21 -0.00835 0.00670 0.00185
Br22 -0.00011 -0.00142 -0.00039
Br23 0.00013 -0.00169 -0.00201
Br24 0.00006 -0.00010 0.00039
Br25 0.00021 -0.00123 -0.00123
Br26 -0.00119 0.00059 0.00070
Br27 0.00058 0.00089 0.00050
Br28 -0.00166 0.00048 -0.00031
Br29 0.00073 0.00001 0.00051
Br30 -0.00057 -0.00095 0.00027
Br31 0.00114 -0.00111 0.00023
Br32 -0.00132 0.00072 -0.00046
Ag1 0.00292 0.00081 -0.00052
Ag2 -0.00144 -0.00003 -0.00034
Ag3 0.00088 -0.00069 -0.00011
Ag4 -0.00047 -0.00029 -0.00027

Br8 moved by 0.00153 0.01492 0.00000; energy -152894.983318
O1 -0.00066 0.00122 0.00078
O2 0.00132 0.00153 -0.00186
O3 0.00379 -0.00258 -0.00640
O4 -0.00052 -0.00122 -0.00041
Al1 -0.00018 0.00035 -0.00028
Al2 -0.03903 0.03278 0.02904
Al3 -0.00079 -0.00228 0.00146
Al4 -0.00182 -0.00209 0.00221
Cr1 0.00023 0.00087 0.00062
Cr2 0.00003 -0.00171 0.00089
Cr3 -0.00051 0.00173 -0.00084
Cr4 0.00113 0.00127 0.00100
Ga1 0.00099 -0.00424 -0.00175
Ga2 -0.00018 0.00177 0.00007
Ga3 0.00172 0.00074 -0.00015
Ga4 0.00026 0.00318 0.00072
Br1 -0.00339 0.00169 0.00622
Br2 -0.00020 0.00037 -0.00014
Br3 0.00015 0.00022 -0.00053
Br4 -0.00003 0.00193 0.00182
Br5 -0.00042 0.00016 0.00063
Br6 0.00059 -0.00101 0.00033
Br7 -0.00014 -0.00276 -0.00206
Br8 0.04393 -0.03889 -0.03469
Br9 -0.00071 0.00035 0.00143
Br10 -0.00170 0.00027 0.00131
Br11 0.00106 0.00099 -0.00003
Br12 0.00101 0.00466 0.00240
Br13 0.00060 0.00017 -0.00060
Br14 -0.00105 -0.00031 0.00063
Br15 0.00219 0.00006 -0.00067
Br16 -0.00121 -0.00065 -0.00069
Br17 -0.00021 0.00127 -0.00054
Br18 0.00171 -0.00088 0.00124
Br19 -0.00076 0.00018 -0.00009
Br20 0.00029 0.00158 0.00161
Br21 -0.00749 0.00210 0.00143
Br22 -0.00012 -0.00141 -0.00046
Br23 0.00013 -0.00170 -0.00196
Br24 0.00022 -0.00003 0.00034
Br25 0.00012 -0.00116 -0.00114
Br26 -0.00134 0.00061 0.00054
Br27 0.00049 0.00101 0.00053
Br28 -0.00110 0.00114 -0.00046
Br29 0.00095 -0.00016 0.00050
Br30 -0.00062 -0.00092 0.00020
Br31 0.00121 -0.00097 -0.00040
Br32 -0.00156 0.00103 -0.00041
Ag1 0.00157 0.00117 -0.00062
Ag2 -0.00062 0.00023 -0.00063
Ag3 0.00122 -0.00135 -0.00002
Ag4 -0.00054 -0.00031 -0.00017

Br8 moved by -0.00153 -0.01492 0.00000; energy -152894.983322
O1 -0.00130 -0.00054 0.00071
O2 0.00113 0.00086 -0.00183
O3 -0.00326 0.00330 0.00324
O4 0.00000 -0.00053 -0.00125
Al1 -0.00032 -0.00129 0.00108
Al2 0.04010 -0.03019 -0.02785
Al3 -0.00095 -0.00153 0.00138
Al4 0.00011 -0.00189 0.00011
Cr1 0.00021 0.00055 0.00011
Cr2 0.00014 -0.00075 0.00111
Cr3 -0.00095 0.00155 -0.00020
Cr4 -0.00125 -0.00400 -0.00013
Ga1 0.00064 -0.00164 -0.00022
Ga2 -0.00042 0.00347 0.00125
Ga3 0.00091 0.00231 -0.00137
Ga4 0.00005 0.00276 0.00022
Br1 0.00136 -0.00043 -0.00676
Br2 -0.00007 0.00012 -0.00005
Br3 -0.00031 -0.00009 0.00006
Br4 0.00000 0.00185 0.00167
Br5 0.00043 -0.00117 0.00138
Br6 0.00046 -0.00077 -0.00045
Br7 -0.00039 -0.00223 -0.00103
Br8 -0.04300 0.03880 0.03435
Br9 0.00137 -0.00345 -0.00398
Br10 -0.00170 0.00005 0.00031
Br11 0.00120 0.00161 -0.00017
Br12 -0.00113 -0.00080 -0.00008
Br13 0.00091 -0.00050 0.00109
Br14 -0.00075 -0.00046 0.00020
Br15 0.00202 -0.00039 -0.00093
Br16 -0.00073 -0.00009 -0.00050
Br17 -0.00036 0.00091 -0.00036
Br18 -0.00044 0.00023 -0.00059
Br19 -0.00063 0.00001 -0.00014
Br20 0.00019 0.00188 0.00142
Br21 0.00691 -0.00223 -0.00095
Br22 -0.00018 -0.00152 -0.00044
Br23 0.00019 -0.00177 -0.00222
Br24 0.00065 -0.00058 0.00026
Br25 0.00015 -0.00113 -0.00093
Br26 -0.00123 0.00072 0.00061
Br27 0.00066 0.00075 0.00053
Br28 -0.00167 0.00063 0.00011
Br29 0.00135 -0.00075 0.00042
Br30 -0.00062 -0.00098 0.00014
Br31 0.00184 -0.00022 0.00034
Br32 -0.00149 0.00030 -0.00049
Ag1 0.00013 -0.00063 0.00098
Ag2 -0.00060 -0.00035 0.00062
Ag3 0.00126 0.00018 -0.00055
Ag4 -0.00062 0.00005 -0.00024

Br8 moved by 0.00053 0.00501 0.01413; energy -152894.982892
O1 -0.00078 0.00081 0.00048
O2 0.00168 0.00182 -0.00085
O3 -0.00895 -0.00275 0.00252
O4 -0.00036 -0.00115 0.00026
Al1 -0.00051 0.00031 -0.00106
Al2 -0.07360 0.04530 0.06119
Al3 -0.00090 -0.00202 0.00095
Al4 0.00174 0.00062 0.00288
Cr1 -0.00054 0.00060 -0.00100
Cr2 -0.00008 -0.00160 0.00097
Cr3 -0.00046 0.00159 -0.00118
Cr4 0.00139 0.00099 -0.00289
Ga1 0.00041 -0.00365 -0.00093
Ga2 -0.00043 0.00091 -0.00070
Ga3 0.00183 0.00097 0.00007
Ga4 -0.00103 0.00369 0.00007
Br1 -0.00489 0.00564 0.00977
Br2 -0.00011 0.00027 0.00002
Br3 -0.00110 -0.00005 0.00046
Br4 -0.00001 0.00196 0.00187
Br5 -0.00029 -0.00022 0.00060
Br6 0.00069 -0.00098 0.00060
Br7 0.00007 -0.00258 0.00009
Br8 0.08636 -0.05380 -0.08113
Br9 -0.00136 0.00253 0.00333
Br10 -0.00161 0.00040 0.00180
Br11 0.00056 0.00142 -0.00003
Br12 0.00084 0.00343 0.00155
Br13 0.00173 -0.00121 0.00148
Br14 -0.00111 -0.00017 0.00089
Br15 0.00222 0.00006 -0.00093
Br16 -0.00104 -0.00075 -0.00049
Br17 -0.00028 0.00119 -0.00066
Br18 0.00279 -0.00063 0.00197
Br19 -0.00077 0.00016 0.00001
Br20 0.00055 0.00159 0.00218
Br21 -0.00219 0.00033 -0.00113
Br22 -0.00019 -0.00152 -0.00019
Br23 0.00020 -0.00170 -0.00188
Br24 0.00026 -0.00016 0.00026
Br25 0.00030 -0.00135 -0.00111
Br26 -0.00112 0.00055 0.00099
Br27 0.00059 0.00090 0.00051
Br28 -0.00135 0.00055 -0.00061
Br29 0.00086 0.00005 0.00062
Br30 -0.00044 -0.00103 0.00034
Br31 0.00092 -0.00145 -0.00010
Br32 -0.00142 0.00090 -0.00048
Ag1 0.00122 0.00053 0.00036
Ag2 -0.00071 -0.00024 -0.00130
Ag3 0.00107 -0.00086 -0.00001
Ag4 -0.00067 -0.00021 -0.00041

Br8 moved by -0.00053 -0.00501 -0.01413; energy -152894.982902
O1 -0.00119 -0.00014 0.00100
O2 0.00077 0.00056 -0.00285
O3 0.00934 0.00342 -0.00567
O4 -0.00016 -0.00059 -0.00194
Al1 0.00001 -0.00125 0.00188
Al2 0.07170 -0.04081 -0.05910
Al3 -0.00084 -0.00179 0.00189
Al4 -0.00343 -0.00459 -0.00053
Cr1 0.00098 0.00083 0.00175
Cr2 0.00026 -0.00087 0.00105
Cr3 -0.00099 0.00169 0.00016
Cr4 -0.00150 -0.00370 0.00375
Ga1 0.00122 -0.00223 -0.00102
Ga2 -0.00016 0.00434 0.00202
Ga3 0.00080 0.00209 -0.00158
Ga4 0.00136 0.00224 0.00087
Br1 0.00279 -0.00423 -0.01013
Br2 -0.00016 0.00023 -0.00020
Br3 0.00095 0.00018 -0.00094
Br4 -0.00002 0.00183 0.00162
Br5 0.00028 -0.00076 0.00141
Br6 0.00037 -0.00080 -0.00073
Br7 -0.00060 -0.00243 -0.00315
Br8 -0.08236 0.05188 0.07993
Br9 0.00208 -0.00577 -0.00603
Br10 -0.00179 -0.00009 -0.00018
Br11 0.00169 0.00118 -0.00017
Br12 -0.00100 0.00036 0.00073
Br13 -0.00023 0.00091 -0.00100
Br14 -0.00069 -0.00060 -0.00006
Br15 0.00198 -0.00039 -0.00067
Br16 -0.00091 0.00001 -0.00071
Br17 -0.00028 0.00099 -0.00024
Br18 -0.00157 -0.00003 -0.00134
Br19 -0.00063 0.00004 -0.00025
Br20 -0.00007 0.00186 0.00085
Br21 0.00172 -0.00049 0.00159
Br22 -0.00011 -0.00141 -0.00071
Br23 0.00012 -0.00177 -0.00230
Br24 0.00060 -0.00045 0.00033
Br25 -0.00003 -0.00094 -0.00096
Br26 -0.00145 0.00079 0.00015
Br27 0.00056 0.00085 0.00054
Br28 -0.00141 0.00123 0.00025
Br29 0.00144 -0.00097 0.00031
Br30 -0.00080 -0.00087 0.00001
Br31 0.00213 0.00025 0.00004
Br32 -0.00163 0.00042 -0.00042
Ag1 0.00048 0.00002 0.00001
Ag2 -0.00052 0.00014 0.00128
Ag3 0.00141 -0.00032 -0.00055
Ag4 -0.00050 -0.00005 0.00001

Br9 moved by 0.01500 0.00003 0.00002; energy -152894.983209
O1 -0.00104 0.00017 0.00097
O2 0.00039 0.00478 -0.00080
O3 0.00032 0.00043 -0.00182
O4 -0.00018 -0.00114 -0.00029
Al1 -0.00088 -0.00002 -0.00204
Al2 0.00066 0.00165 0.00087
Al3 -0.00081 -0.00233 0.00180
Al4 -0.00074 -0.00220 0.00149
Cr1 0.00098 0.00098 -0.00042
Cr2 -0.00004 -0.00110 0.00083
Cr3 -0.00152 0.00099 0.00015
Cr4 0.00000 -0.00141 0.00037
Ga1 0.00078 -0.00271 -0.00103
Ga2 0.01508 -0.02423 -0.01507
Ga3 0.00142 0.00157 -0.00118
Ga4 -0.00104 0.00384 0.00038
Br1 -0.00100 0.00057 -0.00052
Br2 -0.00035 0.00017 -0.00008
Br3 0.00056 0.00124 0.00043
Br4 0.00020 0.00177 0.00173
Br5 -0.00038 -0.00079 0.00164
Br6 0.00267 0.00100 -0.00115
Br7 -0.00043 -0.00255 -0.00162
Br8 0.00047 -0.00130 -0.00145
Br9 -0.04918 0.04587 0.00511
Br10 -0.00309 -0.00096 -0.00070
Br11 0.00110 0.00131 -0.00015
Br12 -0.00006 0.00183 0.00115
Br13 0.00203 -0.00243 0.00058
Br14 0.00110 -0.00187 -0.00027
Br15 0.00217 -0.00022 -0.00079
Br16 -0.00105 -0.00035 -0.00075
Br17 -0.00032 0.00109 -0.00038
Br18 0.00606 -0.00188 -0.00089
Br19 -0.00027 0.00030 -0.00018
Br20 0.00005 0.00176 0.00182
Br21 -0.00021 -0.00012 0.00012
Br22 -0.00021 -0.00152 -0.00034
Br23 0.00031 -0.00179 -0.00203
Br24 0.00035 -0.00030 0.00048
Br25 0.00066 -0.00191 -0.00124
Br26 -0.00112 0.00076 0.00070
Br27 0.00062 0.00082 0.00059
Br28 -0.00148 0.00098 -0.00022
Br29 0.00779 -0.01036 -0.00191
Br30 -0.00097 -0.00095 -0.00007
Br31 0.00148 -0.00051 -0.00009
Br32 -0.00152 0.00059 -0.00043
Ag1 0.00082 0.00030 0.00033
Ag2 0.01845 -0.01065 0.01681
Ag3 0.00143 -0.00058 -0.00039
Ag4 -0.00004 0.00142 -0.00002

Br9 moved by -0.01500 -0.00003 -0.00002; energy -152894.983192
O1 -0.00092 0.00052 0.00052
O2 0.00209 -0.00232 -0.00287
O3 0.00012 0.00025 -0.00126
O4 -0.00032 -0.00062 -0.00136
Al1 0.00038 -0.00092 0.00285
Al2 0.00098 0.00136 -0.00004
Al3 -0.00095 -0.00150 0.00107
Al4 -0.00094 -0.00175 0.00083
Cr1 -0.00055 0.00043 0.00113
Cr2 0.00021 -0.00136 0.00118
Cr3 0.00005 0.00228 -0.00119
Cr4 -0.00013 -0.00132 0.00046
Ga1 0.00085 -0.00319 -0.00094
Ga2 -0.01605 0.02930 0.01630
Ga3 0.00122 0.00148 -0.00033
Ga4 0.00135 0.00212 0.00057
Br1 -0.00102 0.00069 -0.00005
Br2 0.00007 0.00032 -0.00011
Br3 -0.00074 -0.00109 -0.00089
Br4 -0.00024 0.00201 0.00176
Br5 0.00036 -0.00017 0.00034
Br6 -0.00156 -0.00273 0.00098
Br7 -0.00009 -0.00244 -0.00146
Br8 -0.00002 0.00083 0.00143
Br9 0.05133 -0.04980 -0.00663
Br10 -0.00032 0.00131 0.00237
Br11 0.00116 0.00129 -0.00004
Br12 -0.00014 0.00196 0.00114
Br13 -0.00053 0.00211 -0.00007
Br14 -0.00291 0.00112 0.00110
Br15 0.00204 -0.00011 -0.00080
Br16 -0.00090 -0.00039 -0.00043
Br17 -0.00025 0.00110 -0.00052
Br18 -0.00490 0.00124 0.00159
Br19 -0.00112 -0.00012 -0.00006
Br20 0.00043 0.00169 0.00122
Br21 -0.00031 0.00000 0.00036
Br22 -0.00008 -0.00141 -0.00056
Br23 0.00001 -0.00168 -0.00215
Br24 0.00051 -0.00031 0.00012
Br25 -0.00039 -0.00038 -0.00083
Br26 -0.00144 0.00058 0.00045
Br27 0.00054 0.00093 0.00046
Br28 -0.00128 0.00079 -0.00014
Br29 -0.00535 0.00926 0.00282
Br30 -0.00027 -0.00094 0.00042
Br31 0.00157 -0.00069 0.00004
Br32 -0.00153 0.00074 -0.00047
Ag1 0.00088 0.00025 0.00003
Ag2 -0.02086 0.01152 -0.01773
Ag3 0.00105 -0.00060 -0.00017
Ag4 -0.00111 -0.00167 -0.00038

Br9 moved by 0.00153 0.01492 0.00000; energy -152894.982745
O1 -0.00090 0.00074 0.00027
O2 0.00565 0.01442 0.00533
O3 0.00007 0.00010 -0.00056
O4 -0.00037 -0.00022 -0.00121
Al1 0.00001 -0.00147 0.00146
Al2 0.00185 0.00141 -0.00085
Al3 -0.00333 -0.00507 0.00428
Al4 -0.00105 -0.00172 0.00045
Cr1 -0.00131 0.00039 -0.00397
Cr2 0.00047 -0.00158 0.00153
Cr3 -0.00023 0.00037 -0.00033
Cr4 -0.00049 -0.00102 -0.00046
Ga1 0.00092 -0.00331 -0.00077
Ga2 -0.02726 0.08221 0.05007
Ga3 0.00127 0.00137 -0.00049
Ga4 0.00201 0.00123 0.00070
Br1 -0.00116 0.00073 0.00041
Br2 -0.00025 0.00089 -0.00063
Br3 0.00145 0.00298 0.00059
Br4 -0.00046 0.00207 0.00166
Br5 -0.00023 0.00165 -0.00188
Br6 0.00135 0.00001 -0.00097
Br7 0.00024 -0.00253 -0.00069
Br8 -0.00143 0.00174 0.00358
Br9 0.04218 -0.11366 -0.05828
Br10 -0.00234 0.00119 0.00455
Br11 0.00124 0.00121 0.00007
Br12 -0.00016 0.00200 0.00111
Br13 -0.00089 0.00468 -0.00010
Br14 -0.00222 0.00014 0.00114
Br15 0.00199 -0.00007 -0.00080
Br16 -0.00091 -0.00043 -0.00048
Br17 -0.00028 0.00115 -0.00067
Br18 -0.00203 0.00033 0.00062
Br19 -0.00046 0.00031 -0.00058
Br20 0.00059 0.00168 0.00170
Br21 -0.00048 0.00003 0.00047
Br22 0.00073 -0.00055 -0.00015
Br23 -0.00011 -0.00163 -0.00241
Br24 0.00051 -0.00035 0.00011
Br25 -0.00058 -0.00009 -0.00074
Br26 -0.00120 0.00117 0.00036
Br27 0.00042 0.00102 0.00044
Br28 -0.00131 0.00081 -0.00003
Br29 -0.00464 0.00529 0.00320
Br30 -0.00065 -0.00071 0.00051
Br31 0.00163 -0.00072 0.00020
Br32 -0.00159 0.00076 -0.00050
Ag1 0.00091 0.00029 -0.00015
Ag2 -0.00770 0.00294 -0.00674
Ag3 0.00107 -0.00062 -0.00016
Ag4 -0.00059 -0.00160 -0.00021

Br9 moved by -0.00153 -0.01492 0.00000; energy -152894.982772
O1 -0.00106 -0.00006 0.00121
O2 -0.00328 -0.01232 -0.00920
O3 0.00037 0.00057 -0.00252
O4 -0.00015 -0.00153 -0.00046
Al1 -0.00051 0.00055 -0.00065
Al2 -0.00021 0.00161 0.00168
Al3 0.00161 0.00125 -0.00147
Al4 -0.00063 -0.00221 0.00188
Cr1 0.00174 0.00100 0.00474
Cr2 -0.00029 -0.00088 0.00049
Cr3 -0.00123 0.00291 -0.00070
Cr4 0.00036 -0.00171 0.00129
Ga1 0.00071 -0.00259 -0.00120
Ga2 0.02866 -0.08065 -0.05212
Ga3 0.00137 0.00167 -0.00101
Ga4 -0.00168 0.00471 0.00025
Br1 -0.00086 0.00053 -0.00098
Br2 -0.00003 -0.00040 0.00045
Br3 -0.00155 -0.00277 -0.00103
Br4 0.00043 0.00171 0.00183
Br5 0.00022 -0.00266 0.00395
Br6 -0.00029 -0.00179 0.00085
Br7 -0.00077 -0.00246 -0.00240
Br8 0.00186 -0.00219 -0.00354
Br9 -0.04335 0.11440 0.05926
Br10 -0.00105 -0.00084 -0.00291
Br11 0.00102 0.00139 -0.00027
Br12 -0.00004 0.00178 0.00119
Br13 0.00238 -0.00492 0.00061
Br14 0.00043 -0.00093 -0.00031
Br15 0.00221 -0.00026 -0.00079
Br16 -0.00104 -0.00031 -0.00071
Br17 -0.00028 0.00104 -0.00023
Br18 0.00331 -0.00100 0.00002
Br19 -0.00094 -0.00011 0.00035
Br20 -0.00011 0.00177 0.00134
Br21 -0.00005 -0.00015 0.00001
Br22 -0.00103 -0.00239 -0.00075
Br23 0.00043 -0.00184 -0.00177
Br24 0.00034 -0.00026 0.00048
Br25 0.00084 -0.00220 -0.00133
Br26 -0.00137 0.00017 0.00079
Br27 0.00073 0.00073 0.00061
Br28 -0.00145 0.00096 -0.00034
Br29 0.00707 -0.00626 -0.00231
Br30 -0.00059 -0.00119 -0.00017
Br31 0.00143 -0.00048 -0.00025
Br32 -0.00146 0.00058 -0.00040
Ag1 0.00079 0.00026 0.00051
Ag2 0.00616 -0.00300 0.00660
Ag3 0.00141 -0.00056 -0.00039
Ag4 -0.00057 0.00133 -0.00020

Br9 moved by 0.00053 0.00501 0.01413; energy -152894.982688
O1 -0.00103 -0.00024 0.00136
O2 0.00362 0.00972 -0.00061
O3 0.00030 0.00034 -0.00063
O4 -0.00045 -0.00052 -0.00182
Al1 -0.00044 -0.00124 0.00236
Al2 0.00102 0.00162 -0.00061
Al3 -0.00260 -0.00321 0.00439
Al4 -0.00106 -0.00224 0.00022
Cr1 -0.00200 -0.00160 -0.00099
Cr2 0.00031 -0.00113 0.00088
Cr3 -0.00068 0.00166 0.00028
Cr4 -0.00051 -0.00129 -0.00036
Ga1 0.00098 -0.00275 -0.00121
Ga2 -0.02777 0.08285 0.06050
Ga3 0.00012 0.00220 -0.00121
Ga4 0.00155 0.00166 0.00104
Br1 -0.00106 0.00078 0.00033
Br2 -0.00020 0.00062 -0.00062
Br3 0.00128 0.00223 0.00006
Br4 -0.00009 0.00192 0.00168
Br5 0.00068 -0.00258 0.00310
Br6 -0.00048 -0.00136 0.00016
Br7 0.00030 -0.00236 -0.00092
Br8 -0.00145 0.00317 0.00505
Br9 0.01946 -0.09368 -0.09093
Br10 -0.00244 0.00607 0.01142
Br11 0.00113 0.00131 0.00009
Br12 -0.00011 0.00188 0.00114
Br13 0.00002 0.00206 -0.00009
Br14 0.00034 -0.00133 0.00186
Br15 0.00197 -0.00019 -0.00065
Br16 -0.00100 -0.00034 -0.00051
Br17 -0.00009 0.00107 -0.00012
Br18 -0.00120 -0.00017 0.00072
Br19 -0.00054 -0.00009 -0.00059
Br20 0.00060 0.00170 0.00177
Br21 -0.00028 -0.00009 0.00056
Br22 0.00065 -0.00062 -0.00074
Br23 0.00016 -0.00176 -0.00224
Br24 0.00065 -0.00044 0.00021
Br25 -0.00029 -0.00050 -0.00094
Br26 -0.00138 0.00082 0.00025
Br27 0.00050 0.00091 0.00064
Br28 -0.00140 0.00103 0.00006
Br29 -0.00021 0.00210 0.00044
Br30 -0.00087 -0.00058 0.00016
Br31 0.00169 -0.00058 0.00026
Br32 -0.00156 0.00059 -0.00042
Ag1 0.00086 0.00029 -0.00027
Ag2 0.01191 -0.00635 0.00600
Ag3 0.00151 -0.00054 -0.00061
Ag4 -0.00044 -0.00080 0.00009

Br9 moved by -0.00053 -0.00501 -0.01413; energy -152894.982721
O1 -0.00094 0.00091 0.00014
O2 -0.00118 -0.00744 -0.00309
O3 0.00014 0.00034 -0.00245
O4 -0.00006 -0.00124 0.00015
Al1 -0.00008 0.00033 -0.00153
Al2 0.00060 0.00141 0.00146
Al3 0.00087 -0.00062 -0.00155
Al4 -0.00063 -0.00170 0.00211
Cr1 0.00245 0.00304 0.00170
Cr2 -0.00014 -0.00133 0.00112
Cr3 -0.00079 0.00164 -0.00131
Cr4 0.00039 -0.00144 0.00118
Ga1 0.00065 -0.00315 -0.00077
Ga2 0.02907 -0.08225 -0.06128
Ga3 0.00249 0.00086 -0.00030
Ga4 -0.00125 0.00429 -0.00010
Br1 -0.00095 0.00048 -0.00091
Br2 -0.00008 -0.00013 0.00044
Br3 -0.00141 -0.00207 -0.00054
Br4 0.00006 0.00186 0.00181
Br5 -0.00068 0.00156 -0.00106
Br6 0.00154 -0.00042 -0.00029
Br7 -0.00083 -0.00263 -0.00216
Br8 0.00185 -0.00350 -0.00488
Br9 -0.02065 0.09524 0.09049
Br10 -0.00093 -0.00589 -0.01014
Br11 0.00112 0.00129 -0.00028
Br12 -0.00008 0.00191 0.00115
Br13 0.00150 -0.00243 0.00060
Br14 -0.00212 0.00055 -0.00106
Br15 0.00224 -0.00014 -0.00094
Br16 -0.00095 -0.00040 -0.00068
Br17 -0.00047 0.00111 -0.00078
Br18 0.00252 -0.00050 -0.00008
Br19 -0.00085 0.00029 0.00035
Br20 -0.00012 0.00175 0.00127
Br21 -0.00024 -0.00003 -0.00008
Br22 -0.00095 -0.00232 -0.00016
Br23 0.00017 -0.00171 -0.00194
Br24 0.00021 -0.00017 0.00038
Br25 0.00056 -0.00179 -0.00113
Br26 -0.00119 0.00050 0.00090
Br27 0.00065 0.00084 0.00041
Br28 -0.00136 0.00075 -0.00042
Br29 0.00250 -0.00300 0.00050
Br30 -0.00037 -0.00132 0.00019
Br31 0.00136 -0.00061 -0.00031
Br32 -0.00149 0.00074 -0.00049
Ag1 0.00083 0.00025 0.00063
Ag2 -0.01326 0.00639 -0.00582
Ag3 0.00097 -0.00064 0.00005
Ag4 -0.00073 0.00053 -0.00050

Br10 moved by 0.01500 0.00003 0.00002; energy -152894.983203
O1 -0.00089 0.00054 0.00062
O2 0.00073 0.00552 -0.00815
O3 0.00011 0.00010 -0.00100
O4 0.00010 -0.00031 -0.00078
Al1 -0.00022 -0.00088 -0.00004
Al2 0.00112 0.00191 0.00044
Al3 -0.00062 -0.00070 0.00408
Al4 -0.00084 -0.00213 0.00061
Cr1 0.02017 0.01592 -0.00427
Cr2 -0.00015 -0.00175 0.00097
Cr3 -0.00105 0.00086 0.00002
Cr4 0.00020 -0.00026 -0.00123
Ga1 0.00084 -0.00286 -0.00029
Ga2 0.00622 0.00403 0.00080
Ga3 0.00139 0.00140 -0.00101
Ga4 -0.00027 0.00242 0.00058
Br1 -0.00081 0.00011 0.00004
Br2 -0.00049 0.00036 -0.00054
Br3 -0.00016 0.00015 -0.00015
Br4 -0.00002 0.00190 0.00177
Br5 -0.00005 -0.00049 0.00108
Br6 0.00200 0.00097 0.00064
Br7 0.00113 -0.00122 0.00025
Br8 0.00016 -0.00024 0.00007
Br9 -0.00107 -0.00204 -0.00182
Br10 -0.04792 -0.02571 0.00723
Br11 0.00565 0.00181 -0.00259
Br12 -0.00003 0.00177 0.00105
Br13 0.00086 0.00016 0.00020
Br14 -0.00089 -0.00031 0.00037
Br15 0.00219 0.00002 -0.00113
Br16 -0.00098 -0.00030 -0.00044
Br17 -0.00014 0.00125 -0.00039
Br18 0.00065 -0.00026 0.00039
Br19 -0.00021 -0.00030 -0.00066
Br20 0.01075 0.00563 0.00095
Br21 -0.00037 -0.00008 0.00026
Br22 0.00098 0.00140 -0.00272
Br23 0.00014 -0.00172 -0.00214
Br24 0.00035 -0.00034 0.00050
Br25 0.00030 -0.00108 -0.00116
Br26 -0.00108 0.00102 0.00049
Br27 0.00044 0.00100 0.00055
Br28 -0.00142 0.00100 -0.00005
Br29 0.00447 -0.00394 0.00687
Br30 -0.00238 -0.00488 0.00031
Br31 0.00126 -0.00070 0.00034
Br32 -0.00159 0.00071 -0.00055
Ag1 0.00087 0.00039 0.00003
Ag2 -0.00050 -0.00017 0.00002
Ag3 0.00129 -0.00066 -0.00038
Ag4 -0.00021 0.00098 -0.00004

Br10 moved by -0.01500 -0.00003 -0.00002; energy -152894.983251
O1 -0.00107 0.00015 0.00086
O2 0.00184 -0.00304 0.00442
O3 0.00034 0.00059 -0.00208
O4 -0.00061 -0.00143 -0.00089
Al1 -0.00027 -0.00006 0.00083
Al2 0.00049 0.00112 0.00039
Al3 -0.00113 -0.00315 -0.00123
Al4 -0.00084 -0.00182 0.00173
Cr1 -0.02028 -0.01549 0.00511
Cr2 0.00032 -0.00072 0.00104
Cr3 -0.00042 0.00242 -0.00103
Cr4 -0.00035 -0.00248 0.00205
Ga1 0.00080 -0.00304 -0.00166
Ga2 -0.00689 0.00127 0.00007
Ga3 0.00124 0.00165 -0.00049
Ga4 0.00058 0.00353 0.00036
Br1 -0.00122 0.00115 -0.00064
Br2 0.00021 0.00014 0.00036
Br3 -0.00002 -0.00002 -0.00032
Br4 -0.00002 0.00188 0.00172
Br5 0.00004 -0.00049 0.00093
Br6 -0.00091 -0.00269 -0.00073
Br7 -0.00166 -0.00379 -0.00334
Br8 0.00031 -0.00025 -0.00012
Br9 0.00171 -0.00104 -0.00073
Br10 0.04525 0.02699 -0.00523
Br11 -0.00324 0.00082 0.00229
Br12 -0.00016 0.00201 0.00124
Br13 0.00065 -0.00049 0.00031
Br14 -0.00091 -0.00046 0.00046
Br15 0.00202 -0.00035 -0.00047
Br16 -0.00097 -0.00044 -0.00074
Br17 -0.00042 0.00093 -0.00051
Br18 0.00064 -0.00040 0.00026
Br19 -0.00118 0.00050 0.00042
Br20 -0.01068 -0.00232 0.00215
Br21 -0.00015 -0.00004 0.00022
Br22 -0.00128 -0.00437 0.00186
Br23 0.00018 -0.00175 -0.00204
Br24 0.00051 -0.00026 0.00009
Br25 -0.00003 -0.00121 -0.00090
Br26 -0.00149 0.00032 0.00066
Br27 0.00072 0.00075 0.00050
Br28 -0.00133 0.00077 -0.00032
Br29 -0.00214 0.00300 -0.00587
Br30 0.00115 0.00302 0.00003
Br31 0.00179 -0.00050 -0.00040
Br32 -0.00147 0.00062 -0.00036
Ag1 0.00083 0.00016 0.00033
Ag2 -0.00074 0.00008 -0.00003
Ag3 0.00119 -0.00052 -0.00017
Ag4 -0.00095 -0.00124 -0.00037

Br10 moved by 0.00153 0.01492 0.00000; energy -152894.983014
O1 -0.00074 0.00070 0.00044
O2 0.00690 0.00741 -0.01286
O3 0.00028 -0.00003 -0.00115
O4 0.00047 0.00035 -0.00071
Al1 -0.00053 -0.00120 -0.00042
Al2 0.00123 0.00169 0.00037
Al3 -0.00041 -0.00098 0.00517
Al4 -0.00122 -0.00152 0.00080
Cr1 0.01621 0.03525 -0.00959
Cr2 -0.00001 -0.00192 0.00082
Cr3 -0.00084 -0.00004 0.00023
Cr4 -0.00083 0.00016 -0.00078
Ga1 0.00097 -0.00307 -0.00046
Ga2 -0.00084 0.01460 -0.02150
Ga3 0.00096 0.00156 -0.00062
Ga4 -0.00028 0.00143 0.00031
Br1 -0.00114 0.00040 -0.00037
Br2 -0.00058 0.00053 -0.00075
Br3 -0.00014 0.00029 -0.00010
Br4 -0.00029 0.00216 0.00186
Br5 0.00008 -0.00054 0.00100
Br6 0.00243 0.00148 0.00072
Br7 0.00175 -0.00135 0.00120
Br8 -0.00004 -0.00011 0.00020
Br9 -0.00096 -0.00047 0.00465
Br10 -0.03166 -0.07164 0.03930
Br11 0.00303 0.00018 -0.00065
Br12 -0.00015 0.00199 0.00110
Br13 0.00077 0.00046 0.00018
Br14 -0.00111 -0.00025 0.00043
Br15 0.00225 0.00274 -0.00234
Br16 -0.00075 -0.00050 -0.00058
Br17 -0.00006 0.00127 -0.00051
Br18 0.00067 -0.00028 0.00048
Br19 -0.00018 -0.00035 -0.00091
Br20 0.00280 0.00087 0.00173
Br21 -0.00037 0.00002 0.00013
Br22 0.00314 0.00219 -0.00358
Br23 0.00000 -0.00167 -0.00216
Br24 0.00050 -0.00037 0.00023
Br25 0.00024 -0.00066 -0.00105
Br26 -0.00093 0.00133 0.00049
Br27 0.00038 0.00102 0.00060
Br28 -0.00130 0.00076 -0.00013
Br29 0.00021 -0.00180 -0.00084
Br30 -0.00174 0.00931 -0.00033
Br31 0.00139 -0.00090 0.00014
Br32 -0.00164 0.00079 -0.00055
Ag1 0.00088 0.00019 0.00051
Ag2 0.00015 -0.00080 -0.00010
Ag3 0.00123 -0.00061 -0.00038
Ag4 -0.00021 -0.00007 0.00032

Br10 moved by -0.00153 -0.01492 0.00000; energy -152894.983001
O1 -0.00121 -0.00001 0.00103
O2 -0.00448 -0.00498 0.00926
O3 0.00016 0.00070 -0.00193
O4 -0.00098 -0.00208 -0.00095
Al1 0.00004 0.00027 0.00121
Al2 0.00039 0.00135 0.00047
Al3 -0.00137 -0.00288 -0.00233
Al4 -0.00046 -0.00242 0.00152
Cr1 -0.01766 -0.03651 0.01086
Cr2 0.00018 -0.00055 0.00119
Cr3 -0.00061 0.00330 -0.00125
Cr4 0.00069 -0.00285 0.00160
Ga1 0.00067 -0.00283 -0.00150
Ga2 0.00024 -0.00909 0.02267
Ga3 0.00167 0.00148 -0.00087
Ga4 0.00059 0.00450 0.00063
Br1 -0.00088 0.00084 -0.00022
Br2 0.00031 -0.00003 0.00056
Br3 -0.00004 -0.00016 -0.00037
Br4 0.00025 0.00162 0.00163
Br5 -0.00009 -0.00044 0.00100
Br6 -0.00131 -0.00320 -0.00080
Br7 -0.00227 -0.00365 -0.00430
Br8 0.00051 -0.00038 -0.00025
Br9 0.00160 -0.00263 -0.00715
Br10 0.03016 0.07452 -0.03813
Br11 -0.00079 0.00239 0.00047
Br12 -0.00004 0.00180 0.00119
Br13 0.00074 -0.00079 0.00033
Br14 -0.00070 -0.00051 0.00039
Br15 0.00195 -0.00295 0.00067
Br16 -0.00120 -0.00024 -0.00061
Br17 -0.00050 0.00092 -0.00040
Br18 0.00062 -0.00039 0.00017
Br19 -0.00122 0.00056 0.00067
Br20 -0.00227 0.00264 0.00131
Br21 -0.00015 -0.00013 0.00035
Br22 -0.00350 -0.00518 0.00275
Br23 0.00032 -0.00180 -0.00203
Br24 0.00036 -0.00024 0.00036
Br25 0.00003 -0.00162 -0.00101
Br26 -0.00164 0.00001 0.00066
Br27 0.00077 0.00074 0.00045
Br28 -0.00146 0.00101 -0.00023
Br29 0.00207 0.00092 0.00173
Br30 0.00053 -0.01155 0.00070
Br31 0.00166 -0.00030 -0.00019
Br32 -0.00141 0.00054 -0.00036
Ag1 0.00081 0.00036 -0.00015
Ag2 -0.00138 0.00070 0.00008
Ag3 0.00125 -0.00057 -0.00017
Ag4 -0.00096 -0.00021 -0.00072

Br10 moved by 0.00053 0.00501 0.01413; energy -152894.982834
O1 -0.00121 -0.00002 0.00156
O2 -0.01022 -0.01642 0.00506
O3 0.00038 0.00045 -0.00037
O4 -0.00026 -0.00065 -0.00144
Al1 -0.00026 -0.00090 0.00140
Al2 0.00163 0.00084 -0.00151
Al3 0.00122 0.00130 0.00240
Al4 -0.00118 -0.00236 0.00005
Cr1 0.00039 0.00191 0.01526
Cr2 0.00062 -0.00094 0.00073
Cr3 -0.00076 0.00130 -0.00010
Cr4 -0.00146 -0.00136 -0.00028
Ga1 0.00084 -0.00273 -0.00177
Ga2 0.00814 -0.00540 0.07335
Ga3 0.00114 0.00178 -0.00207
Ga4 0.00030 0.00261 0.00112
Br1 -0.00059 0.00101 0.00107
Br2 -0.00019 -0.00033 -0.00014
Br3 0.00007 0.00026 -0.00036
Br4 -0.00014 0.00200 0.00173
Br5 0.00013 -0.00068 0.00139
Br6 0.00169 0.00031 0.00007
Br7 0.00356 0.00130 0.00105
Br8 -0.00065 0.00036 0.00088
Br9 -0.00161 0.00257 0.01041
Br10 -0.00636 0.01241 -0.11093
Br11 -0.00074 0.00087 0.00083
Br12 -0.00011 0.00192 0.00125
Br13 0.00062 0.00024 0.00009
Br14 -0.00104 -0.00028 0.00033
Br15 0.00186 -0.00064 -0.00051
Br16 -0.00079 -0.00035 -0.00051
Br17 -0.00024 0.00099 -0.00002
Br18 0.00031 -0.00005 0.00016
Br19 -0.00061 -0.00043 -0.00035
Br20 0.00086 0.00108 0.00064
Br21 -0.00026 -0.00002 0.00066
Br22 0.00063 -0.00057 -0.00409
Br23 0.00005 -0.00168 -0.00219
Br24 0.00034 -0.00034 0.00071
Br25 0.00028 -0.00120 -0.00129
Br26 -0.00125 0.00082 0.00031
Br27 0.00051 0.00089 0.00061
Br28 -0.00142 0.00109 0.00010
Br29 0.00434 -0.00412 0.00593
Br30 -0.00184 0.00334 -0.00172
Br31 0.00184 -0.00056 0.00031
Br32 -0.00146 0.00057 -0.00032
Ag1 0.00087 0.00031 -0.00033
Ag2 0.00082 -0.00119 0.00064
Ag3 0.00139 -0.00059 -0.00072
Ag4 -0.00019 0.00128 0.00090

Br10 moved by -0.00053 -0.00501 -0.01413; energy -152894.982833
O1 -0.00075 0.00071 -0.00007
O2 0.01264 0.01872 -0.00868
O3 0.00007 0.00023 -0.00271
O4 -0.00025 -0.00109 -0.00023
Al1 -0.00023 -0.00003 -0.00059
Al2 0.00000 0.00220 0.00235
Al3 -0.00296 -0.00512 0.00047
Al4 -0.00050 -0.00158 0.00228
Cr1 0.00005 -0.00052 -0.01471
Cr2 -0.00045 -0.00152 0.00128
Cr3 -0.00070 0.00197 -0.00093
Cr4 0.00133 -0.00136 0.00109
Ga1 0.00080 -0.00318 -0.00020
Ga2 -0.00823 0.00923 -0.06709
Ga3 0.00149 0.00127 0.00057
Ga4 0.00001 0.00332 -0.00017
Br1 -0.00145 0.00024 -0.00168
Br2 -0.00009 0.00083 -0.00004
Br3 -0.00024 -0.00014 -0.00011
Br4 0.00011 0.00178 0.00176
Br5 -0.00014 -0.00030 0.00061
Br6 -0.00060 -0.00205 -0.00018
Br7 -0.00420 -0.00642 -0.00420
Br8 0.00112 -0.00084 -0.00092
Br9 0.00219 -0.00552 -0.01261
Br10 0.00249 -0.01062 0.10736
Br11 0.00301 0.00174 -0.00101
Br12 -0.00008 0.00186 0.00104
Br13 0.00089 -0.00056 0.00042
Br14 -0.00075 -0.00049 0.00050
Br15 0.00235 0.00030 -0.00108
Br16 -0.00115 -0.00039 -0.00067
Br17 -0.00032 0.00119 -0.00088
Br18 0.00098 -0.00061 0.00048
Br19 -0.00078 0.00063 0.00011
Br20 -0.00031 0.00240 0.00239
Br21 -0.00027 -0.00009 -0.00018
Br22 -0.00092 -0.00233 0.00318
Br23 0.00027 -0.00179 -0.00199
Br24 0.00052 -0.00027 -0.00011
Br25 -0.00001 -0.00109 -0.00078
Br26 -0.00132 0.00051 0.00084
Br27 0.00064 0.00086 0.00045
Br28 -0.00134 0.00068 -0.00046
Br29 -0.00201 0.00316 -0.00495
Br30 0.00060 -0.00521 0.00210
Br31 0.00121 -0.00064 -0.00036
Br32 -0.00159 0.00077 -0.00059
Ag1 0.00083 0.00024 0.00069
Ag2 -0.00204 0.00108 -0.00064
Ag3 0.00109 -0.00059 0.00016
Ag4 -0.00097 -0.00155 -0.00130

Br11 moved by 0.01500 0.00003 0.00002; energy -152894.982976
O1 -0.00107 -0.00029 0.00075
O2 0.00192 0.00175 -0.00073
O3 -0.00015 -0.00194 -0.00574
O4 -0.00069 -0.00128 -0.00102
Al1 0.00040 -0.00024 0.00085
Al2 0.00193 0.00095 0.00300
Al3 -0.00096 -0.00163 0.00065
Al4 0.00286 -0.00246 0.00286
Cr1 -0.00130 -0.00031 -0.00188
Cr2 -0.00090 -0.00028 0.00113
Cr3 -0.00010 0.00224 0.00027
Cr4 0.05311 -0.03258 -0.00599
Ga1 -0.00013 -0.00179 -0.00056
Ga2 -0.00041 0.00173 0.00096
Ga3 0.00134 0.00192 -0.00085
Ga4 0.00034 0.00338 0.00050
Br1 0.00824 0.00083 -0.00470
Br2 -0.00006 0.00011 0.00019
Br3 -0.00008 -0.00008 -0.00040
Br4 0.00003 0.00181 0.00165
Br5 0.00008 -0.00054 0.00101
Br6 0.00004 -0.00160 -0.00102
Br7 0.00296 -0.00522 -0.00095
Br8 0.00041 -0.00033 -0.00060
Br9 0.00029 -0.00142 -0.00128
Br10 0.00266 0.00161 -0.00180
Br11 -0.08176 0.04366 -0.00342
Br12 0.00172 0.00055 0.00289
Br13 0.00072 -0.00022 0.00026
Br14 -0.00056 0.00009 0.00071
Br15 0.00214 -0.00039 -0.00088
Br16 -0.00117 0.00391 0.00151
Br17 -0.00032 0.00080 -0.00045
Br18 0.00040 -0.00023 0.00022
Br19 -0.00075 0.00010 0.00007
Br20 0.00605 -0.00145 0.00553
Br21 -0.00010 0.00049 0.00011
Br22 -0.00008 -0.00138 -0.00021
Br23 0.00017 -0.00295 -0.00273
Br24 0.00044 -0.00039 0.00033
Br25 0.00018 -0.00131 -0.00105
Br26 -0.00142 0.00048 0.00058
Br27 0.00096 0.00029 0.00052
Br28 -0.00177 0.00090 -0.00046
Br29 0.00122 -0.00026 0.00056
Br30 -0.00014 -0.00132 0.00079
Br31 -0.00027 -0.00138 -0.00088
Br32 -0.00122 0.00047 -0.00048
Ag1 0.00469 -0.00424 0.01090
Ag2 -0.00056 -0.00009 -0.00003
Ag3 0.00132 -0.00035 -0.00012
Ag4 -0.00065 -0.00012 -0.00058

Br11 moved by -0.01500 -0.00003 -0.00002; energy -152894.982959
O1 -0.00089 0.00097 0.00074
O2 0.00055 0.00064 -0.00293
O3 0.00052 0.00264 0.00258
O4 0.00017 -0.00047 -0.00065
Al1 -0.00089 -0.00070 -0.00004
Al2 -0.00027 0.00204 -0.00214
Al3 -0.00077 -0.00218 0.00218
Al4 -0.00451 -0.00151 -0.00051
Cr1 0.00171 0.00175 0.00259
Cr2 0.00105 -0.00218 0.00088
Cr3 -0.00135 0.00105 -0.00129
Cr4 -0.05039 0.02753 0.00645
Ga1 0.00176 -0.00411 -0.00141
Ga2 -0.00020 0.00347 0.00034
Ga3 0.00129 0.00114 -0.00066
Ga4 -0.00002 0.00257 0.00044
Br1 -0.00991 0.00046 0.00396
Br2 -0.00022 0.00038 -0.00037
Br3 -0.00009 0.00020 -0.00008
Br4 -0.00006 0.00197 0.00184
Br5 -0.00009 -0.00044 0.00099
Br6 0.00101 -0.00019 0.00088
Br7 -0.00335 0.00011 -0.00213
Br8 0.00006 -0.00016 0.00055
Br9 0.00035 -0.00165 -0.00121
Br10 -0.00622 -0.00132 0.00355
Br11 0.08078 -0.03860 0.00380
Br12 -0.00195 0.00327 -0.00063
Br13 0.00079 -0.00011 0.00025
Br14 -0.00123 -0.00084 0.00013
Br15 0.00206 0.00008 -0.00072
Br16 -0.00077 -0.00464 -0.00270
Br17 -0.00024 0.00137 -0.00045
Br18 0.00088 -0.00043 0.00043
Br19 -0.00064 0.00009 -0.00031
Br20 -0.00544 0.00482 -0.00235
Br21 -0.00048 -0.00060 0.00041
Br22 -0.00022 -0.00156 -0.00068
Br23 0.00017 -0.00056 -0.00146
Br24 0.00042 -0.00022 0.00027
Br25 0.00009 -0.00098 -0.00102
Br26 -0.00115 0.00084 0.00057
Br27 0.00020 0.00146 0.00053
Br28 -0.00099 0.00087 0.00009
Br29 0.00107 -0.00064 0.00037
Br30 -0.00108 -0.00058 -0.00045
Br31 0.00324 0.00023 0.00082
Br32 -0.00183 0.00086 -0.00042
Ag1 -0.00286 0.00481 -0.01080
Ag2 -0.00067 -0.00002 0.00003
Ag3 0.00116 -0.00082 -0.00044
Ag4 -0.00052 -0.00014 0.00017

Br11 moved by 0.00153 0.01492 0.00000; energy -152894.983251
O1 -0.00085 0.00088 0.00058
O2 0.00081 0.00080 -0.00237
O3 -0.00341 0.00152 0.00248
O4 -0.00002 -0.00063 -0.00074
Al1 -0.00066 -0.00041 0.00010
Al2 0.00063 0.00376 -0.00089
Al3 -0.00075 -0.00204 0.00180
Al4 -0.00114 -0.00254 -0.00074
Cr1 0.00087 0.00158 0.00199
Cr2 0.00118 -0.00182 0.00102
Cr3 -0.00090 0.00132 -0.00107
Cr4 -0.02385 0.02776 0.00530
Ga1 0.00137 -0.00392 -0.00123
Ga2 -0.00019 0.00311 0.00021
Ga3 0.00130 0.00093 -0.00060
Ga4 0.00014 0.00264 0.00065
Br1 0.00270 -0.00118 -0.00106
Br2 -0.00020 0.00034 -0.00026
Br3 -0.00014 0.00013 -0.00005
Br4 -0.00007 0.00193 0.00184
Br5 -0.00008 -0.00034 0.00096
Br6 0.00041 0.00048 0.00216
Br7 -0.00293 -0.00248 -0.00207
Br8 0.00021 -0.00056 0.00016
Br9 0.00033 -0.00162 -0.00122
Br10 -0.00074 -0.00084 0.00046
Br11 0.03318 -0.04829 -0.00638
Br12 -0.00143 0.00246 0.00019
Br13 0.00076 -0.00007 0.00024
Br14 -0.00041 0.00014 0.00093
Br15 0.00217 -0.00001 -0.00075
Br16 0.00016 0.00164 0.00123
Br17 -0.00019 0.00145 -0.00056
Br18 0.00075 -0.00047 0.00043
Br19 -0.00070 0.00012 -0.00019
Br20 -0.00168 0.00198 -0.00001
Br21 0.00092 -0.00076 -0.00091
Br22 -0.00021 -0.00164 -0.00056
Br23 -0.00074 0.00417 -0.00168
Br24 0.00040 -0.00019 0.00030
Br25 0.00008 -0.00102 -0.00106
Br26 -0.00119 0.00078 0.00052
Br27 0.00007 0.00132 0.00053
Br28 -0.00143 0.00119 0.00014
Br29 0.00113 -0.00059 0.00054
Br30 -0.00093 -0.00100 -0.00017
Br31 -0.00256 0.00993 0.00063
Br32 -0.00175 0.00087 -0.00043
Ag1 -0.00062 0.00022 -0.00002
Ag2 -0.00064 0.00005 -0.00016
Ag3 0.00133 -0.00093 -0.00030
Ag4 -0.00053 -0.00016 0.00007

Br11 moved by -0.00153 -0.01492 0.00000; energy -152894.983207
O1 -0.00111 -0.00020 0.00090
O2 0.00165 0.00160 -0.00132
O3 0.00389 -0.00083 -0.00564
O4 -0.00050 -0.00112 -0.00093
Al1 0.00017 -0.00052 0.00071
Al2 0.00101 -0.00075 0.00173
Al3 -0.00099 -0.00178 0.00104
Al4 -0.00052 -0.00143 0.00306
Cr1 -0.00044 -0.00016 -0.00126
Cr2 -0.00099 -0.00063 0.00099
Cr3 -0.00055 0.00198 0.00005
Cr4 0.02473 -0.03097 -0.00454
Ga1 0.00026 -0.00198 -0.00074
Ga2 -0.00041 0.00211 0.00111
Ga3 0.00133 0.00212 -0.00090
Ga4 0.00018 0.00330 0.00029
Br1 -0.00473 0.00246 0.00047
Br2 -0.00007 0.00015 0.00008
Br3 -0.00004 -0.00001 -0.00042
Br4 0.00003 0.00185 0.00165
Br5 0.00007 -0.00064 0.00105
Br6 0.00064 -0.00224 -0.00223
Br7 0.00248 -0.00254 -0.00102
Br8 0.00026 0.00007 -0.00020
Br9 0.00031 -0.00146 -0.00128
Br10 -0.00264 0.00117 0.00115
Br11 -0.03226 0.05155 0.00608
Br12 0.00121 0.00133 0.00210
Br13 0.00074 -0.00026 0.00027
Br14 -0.00137 -0.00089 -0.00009
Br15 0.00204 -0.00032 -0.00085
Br16 -0.00212 -0.00235 -0.00245
Br17 -0.00037 0.00073 -0.00035
Br18 0.00053 -0.00019 0.00022
Br19 -0.00070 0.00007 -0.00004
Br20 0.00216 0.00150 0.00306
Br21 -0.00145 0.00065 0.00141
Br22 -0.00009 -0.00129 -0.00034
Br23 0.00104 -0.00741 -0.00252
Br24 0.00046 -0.00042 0.00029
Br25 0.00019 -0.00127 -0.00100
Br26 -0.00138 0.00055 0.00063
Br27 0.00108 0.00044 0.00053
Br28 -0.00133 0.00059 -0.00050
Br29 0.00116 -0.00031 0.00039
Br30 -0.00031 -0.00090 0.00051
Br31 0.00575 -0.01156 -0.00068
Br32 -0.00131 0.00046 -0.00048
Ag1 0.00240 0.00024 0.00062
Ag2 -0.00060 -0.00016 0.00015
Ag3 0.00114 -0.00025 -0.00025
Ag4 -0.00063 -0.00010 -0.00047

Br11 moved by 0.00053 0.00501 0.01413; energy -152894.983000
O1 -0.00098 0.00044 0.00047
O2 0.00141 0.00085 -0.00136
O3 -0.00775 0.00636 0.00137
O4 0.00002 -0.00057 -0.00053
Al1 -0.00104 -0.00072 -0.00076
Al2 0.00250 0.00219 0.00061
Al3 -0.00075 -0.00171 0.00084
Al4 0.00013 -0.00404 0.00213
Cr1 -0.00083 0.00270 0.00191
Cr2 0.00045 -0.00147 0.00123
Cr3 -0.00065 0.00093 -0.00050
Cr4 -0.01499 0.01432 0.01874
Ga1 0.00078 -0.00302 -0.00097
Ga2 -0.00033 0.00245 -0.00021
Ga3 0.00131 0.00122 -0.00052
Ga4 0.00011 0.00282 0.00006
Br1 -0.00351 0.00025 -0.00069
Br2 -0.00013 0.00019 0.00003
Br3 -0.00016 0.00030 0.00024
Br4 -0.00011 0.00194 0.00164
Br5 -0.00003 -0.00036 0.00095
Br6 0.00028 0.00214 0.00424
Br7 -0.00113 -0.00269 -0.00375
Br8 -0.00013 -0.00025 0.00009
Br9 0.00027 -0.00140 -0.00111
Br10 -0.00368 -0.00048 0.00181
Br11 0.00909 -0.02120 -0.07437
Br12 -0.00119 0.00294 0.00194
Br13 0.00079 -0.00010 0.00041
Br14 -0.00046 0.00026 0.00110
Br15 0.00208 -0.00009 -0.00088
Br16 0.00070 0.00613 0.00292
Br17 -0.00021 0.00127 -0.00057
Br18 0.00073 -0.00037 0.00063
Br19 -0.00078 0.00014 0.00001
Br20 0.00664 -0.00241 0.00285
Br21 -0.00261 -0.00035 0.00432
Br22 -0.00034 -0.00175 -0.00024
Br23 -0.00021 -0.00029 -0.00249
Br24 0.00045 -0.00026 0.00028
Br25 0.00018 -0.00120 -0.00089
Br26 -0.00123 0.00076 0.00063
Br27 0.00040 0.00102 0.00048
Br28 -0.00166 0.00139 -0.00021
Br29 0.00118 -0.00044 0.00046
Br30 -0.00011 -0.00136 -0.00007
Br31 0.00022 0.00265 -0.00154
Br32 -0.00168 0.00082 -0.00046
Ag1 0.01680 -0.00915 0.04056
Ag2 -0.00058 -0.00009 -0.00036
Ag3 0.00138 -0.00077 -0.00016
Ag4 -0.00064 0.00003 -0.00032

Br11 moved by -0.00053 -0.00501 -0.01413; energy -152894.982978
O1 -0.00099 0.00023 0.00100
O2 0.00105 0.00154 -0.00232
O3 0.00838 -0.00584 -0.00465
O4 -0.00053 -0.00117 -0.00113
Al1 0.00054 -0.00022 0.00154
Al2 -0.00085 0.00079 0.00022
Al3 -0.00099 -0.00209 0.00198
Al4 -0.00178 0.00005 0.00019
Cr1 0.00125 -0.00124 -0.00116
Cr2 -0.00027 -0.00099 0.00079
Cr3 -0.00080 0.00235 -0.00052
Cr4 0.01493 -0.01703 -0.01775
Ga1 0.00084 -0.00282 -0.00093
Ga2 -0.00026 0.00276 0.00150
Ga3 0.00133 0.00184 -0.00099
Ga4 0.00020 0.00312 0.00088
Br1 0.00147 0.00103 0.00013
Br2 -0.00014 0.00030 -0.00021
Br3 -0.00002 -0.00016 -0.00070
Br4 0.00008 0.00184 0.00184
Br5 0.00002 -0.00062 0.00106
Br6 0.00074 -0.00378 -0.00418
Br7 0.00063 -0.00232 0.00067
Br8 0.00060 -0.00023 -0.00013
Br9 0.00036 -0.00168 -0.00139
Br10 0.00027 0.00079 -0.00017
Br11 -0.00610 0.02334 0.07666
Br12 0.00103 0.00079 0.00033
Br13 0.00073 -0.00023 0.00010
Br14 -0.00132 -0.00101 -0.00025
Br15 0.00212 -0.00024 -0.00074
Br16 -0.00272 -0.00700 -0.00419
Br17 -0.00035 0.00091 -0.00033
Br18 0.00055 -0.00029 0.00002
Br19 -0.00061 0.00005 -0.00024
Br20 -0.00606 0.00580 0.00022
Br21 0.00213 0.00026 -0.00393
Br22 0.00004 -0.00119 -0.00066
Br23 0.00053 -0.00318 -0.00170
Br24 0.00041 -0.00035 0.00032
Br25 0.00009 -0.00109 -0.00117
Br26 -0.00133 0.00057 0.00052
Br27 0.00075 0.00073 0.00058
Br28 -0.00110 0.00038 -0.00015
Br29 0.00111 -0.00046 0.00046
Br30 -0.00111 -0.00055 0.00041
Br31 0.00282 -0.00384 0.00151
Br32 -0.00136 0.00050 -0.00045
Ag1 -0.01619 0.01036 -0.04274
Ag2 -0.00065 -0.00002 0.00034
Ag3 0.00110 -0.00040 -0.00040
Ag4 -0.00052 -0.00029 -0.00009

Br12 moved by 0.01500 0.00003 0.00002; energy -152894.983199
O1 -0.00172 0.00382 0.00179
O2 0.00117 0.00101 -0.00160
O3 0.00036 0.00006 -0.00101
O4 -0.00015 -0.00077 -0.00112
Al1 -0.00043 -0.00032 0.00088
Al2 0.00015 0.00195 -0.00197
Al3 -0.00083 -0.00184 0.00099
Al4 -0.00205 -0.00107 0.00102
Cr1 0.00011 0.00084 0.00019
Cr2 0.00079 -0.00093 0.00023
Cr3 -0.00066 0.00161 -0.00055
Cr4 -0.00084 -0.00198 0.00105
Ga1 0.01608 -0.02868 -0.01627
Ga2 -0.00033 0.00285 0.00060
Ga3 0.00131 0.00109 -0.00034
Ga4 0.00026 0.00274 0.00079
Br1 0.00101 0.00243 -0.00131
Br2 -0.00048 -0.00006 0.00051
Br3 0.00017 -0.00105 -0.00172
Br4 -0.00018 0.00183 0.00167
Br5 -0.00020 -0.00055 0.00101
Br6 0.00054 -0.00095 -0.00030
Br7 -0.00004 -0.00262 -0.00155
Br8 0.00082 0.00077 0.00057
Br9 0.00036 -0.00160 -0.00124
Br10 -0.00163 0.00010 0.00083
Br11 0.00297 -0.00022 -0.00081
Br12 -0.05063 0.05005 0.00578
Br13 0.00067 -0.00014 0.00011
Br14 -0.00093 -0.00037 0.00036
Br15 0.00071 -0.00124 -0.00229
Br16 0.00039 -0.00256 -0.00021
Br17 -0.00034 0.00104 -0.00034
Br18 0.00070 -0.00039 0.00020
Br19 -0.00077 0.00009 0.00006
Br20 0.00038 0.00167 0.00158
Br21 0.00512 -0.00162 -0.00092
Br22 -0.00018 -0.00148 -0.00037
Br23 -0.00002 -0.00172 -0.00183
Br24 0.00082 -0.00015 0.00023
Br25 0.00003 -0.00107 -0.00106
Br26 -0.00134 0.00075 0.00050
Br27 0.00023 0.00087 0.00028
Br28 -0.00085 0.00008 -0.00035
Br29 0.00115 -0.00053 0.00048
Br30 -0.00058 -0.00100 0.00024
Br31 0.00169 -0.00050 0.00009
Br32 0.00505 -0.00904 -0.00287
Ag1 0.02142 -0.01198 0.01823
Ag2 -0.00065 -0.00003 0.00015
Ag3 0.00178 0.00094 -0.00008
Ag4 -0.00040 -0.00013 -0.00031

Br12 moved by -0.01500 -0.00003 -0.00002; energy -152894.983209
O1 -0.00027 -0.00320 -0.00033
O2 0.00129 0.00139 -0.00210
O3 0.00008 0.00063 -0.00208
O4 -0.00036 -0.00097 -0.00056
Al1 -0.00009 -0.00060 -0.00005
Al2 0.00147 0.00108 0.00280
Al3 -0.00091 -0.00197 0.00185
Al4 0.00037 -0.00290 0.00131
Cr1 0.00033 0.00058 0.00054
Cr2 -0.00060 -0.00152 0.00180
Cr3 -0.00080 0.00168 -0.00048
Cr4 0.00072 -0.00075 -0.00020
Ga1 -0.01407 0.02289 0.01437
Ga2 -0.00027 0.00237 0.00071
Ga3 0.00134 0.00197 -0.00119
Ga4 0.00005 0.00320 0.00016
Br1 -0.00308 -0.00121 0.00078
Br2 0.00021 0.00054 -0.00067
Br3 -0.00032 0.00116 0.00123
Br4 0.00014 0.00195 0.00181
Br5 0.00019 -0.00043 0.00100
Br6 0.00052 -0.00083 0.00017
Br7 -0.00048 -0.00237 -0.00153
Br8 -0.00035 -0.00128 -0.00062
Br9 0.00028 -0.00147 -0.00126
Br10 -0.00176 0.00022 0.00081
Br11 -0.00071 0.00281 0.00061
Br12 0.04895 -0.04536 -0.00446
Br13 0.00084 -0.00020 0.00040
Br14 -0.00087 -0.00040 0.00046
Br15 0.00351 0.00088 0.00067
Br16 -0.00233 0.00181 -0.00097
Br17 -0.00023 0.00114 -0.00056
Br18 0.00059 -0.00027 0.00044
Br19 -0.00062 0.00010 -0.00030
Br20 0.00010 0.00178 0.00146
Br21 -0.00553 0.00148 0.00136
Br22 -0.00012 -0.00146 -0.00053
Br23 0.00035 -0.00175 -0.00235
Br24 0.00004 -0.00045 0.00037
Br25 0.00024 -0.00122 -0.00101
Br26 -0.00123 0.00058 0.00065
Br27 0.00093 0.00088 0.00077
Br28 -0.00191 0.00169 -0.00001
Br29 0.00114 -0.00038 0.00044
Br30 -0.00066 -0.00089 0.00011
Br31 0.00136 -0.00070 -0.00015
Br32 -0.00825 0.01057 0.00199
Ag1 -0.01856 0.01152 -0.01695
Ag2 -0.00058 -0.00007 -0.00016
Ag3 0.00069 -0.00214 -0.00048
Ag4 -0.00077 -0.00013 -0.00009

Br12 moved by 0.00153 0.01492 0.00000; energy -152894.982790
O1 0.00352 0.01335 0.00867
O2 0.00129 0.00159 -0.00233
O3 0.00001 0.00098 -0.00193
O4 -0.00040 -0.00114 0.00014
Al1 0.00080 -0.00053 -0.00088
Al2 0.00101 0.00051 0.00144
Al3 -0.00089 -0.00204 0.00172
Al4 0.00112 -0.00376 0.00144
Cr1 0.00059 0.00035 0.00089
Cr2 -0.00145 -0.00136 -0.00350
Cr3 -0.00117 0.00198 -0.00139
Cr4 0.00038 -0.00266 0.00067
Ga1 -0.02711 0.07857 0.05127
Ga2 -0.00018 0.00225 0.00090
Ga3 -0.00113 -0.00178 0.00187
Ga4 -0.00008 0.00324 -0.00022
Br1 -0.00020 0.00157 -0.00120
Br2 -0.00038 0.00246 -0.00310
Br3 -0.00174 0.00214 0.00343
Br4 0.00049 0.00185 0.00263
Br5 -0.00016 0.00017 0.00048
Br6 0.00038 -0.00081 0.00063
Br7 -0.00071 -0.00232 -0.00163
Br8 0.00155 0.00241 0.00068
Br9 0.00026 -0.00143 -0.00130
Br10 -0.00181 0.00026 0.00082
Br11 -0.00004 0.00186 0.00077
Br12 0.04343 -0.11234 -0.05860
Br13 0.00082 -0.00024 0.00034
Br14 -0.00079 -0.00048 0.00058
Br15 0.00149 0.00074 0.00277
Br16 -0.00273 0.00441 -0.00099
Br17 0.00058 0.00200 -0.00008
Br18 0.00042 -0.00024 0.00056
Br19 -0.00060 0.00006 -0.00033
Br20 -0.00003 0.00183 0.00119
Br21 -0.00285 0.00062 0.00051
Br22 -0.00014 -0.00140 -0.00066
Br23 0.00052 -0.00180 -0.00192
Br24 0.00067 -0.00008 -0.00012
Br25 0.00020 -0.00120 -0.00086
Br26 -0.00117 0.00054 0.00082
Br27 0.00055 0.00112 0.00088
Br28 -0.00212 0.00200 0.00008
Br29 0.00108 -0.00036 0.00041
Br30 -0.00079 -0.00080 0.00009
Br31 0.00163 -0.00009 -0.00024
Br32 -0.00751 0.00647 0.00238
Ag1 -0.00656 0.00374 -0.00700
Ag2 -0.00055 -0.00003 -0.00033
Ag3 0.00126 -0.00205 -0.00031
Ag4 -0.00075 -0.00015 -0.00009

Br12 moved by -0.00153 -0.01492 0.00000; energy -152894.982751
O1 -0.00540 -0.01239 -0.00701
O2 0.00117 0.00081 -0.00136
O3 0.00043 -0.00029 -0.00116
O4 -0.00011 -0.00061 -0.00182
Al1 -0.00131 -0.00040 0.00170
Al2 0.00061 0.00250 -0.00060
Al3 -0.00086 -0.00177 0.00111
Al4 -0.00282 -0.00019 0.00088
Cr1 -0.00016 0.00107 -0.00016
Cr2 0.00163 -0.00108 0.00548
Cr3 -0.00028 0.00130 0.00037
Cr4 -0.00051 -0.00008 0.00016
Ga1 0.02680 -0.08089 -0.04991
Ga2 -0.00042 0.00297 0.00041
Ga3 0.00375 0.00483 -0.00335
Ga4 0.00039 0.00269 0.00117
Br1 -0.00182 -0.00031 0.00063
Br2 0.00010 -0.00192 0.00284
Br3 0.00162 -0.00205 -0.00399
Br4 -0.00052 0.00193 0.00087
Br5 0.00015 -0.00114 0.00152
Br6 0.00068 -0.00097 -0.00076
Br7 0.00019 -0.00267 -0.00145
Br8 -0.00115 -0.00299 -0.00074
Br9 0.00038 -0.00165 -0.00120
Br10 -0.00159 0.00006 0.00082
Br11 0.00229 0.00076 -0.00097
Br12 -0.04192 0.11241 0.05742
Br13 0.00069 -0.00010 0.00017
Br14 -0.00101 -0.00029 0.00025
Br15 0.00271 -0.00109 -0.00436
Br16 0.00080 -0.00524 -0.00019
Br17 -0.00114 0.00018 -0.00081
Br18 0.00087 -0.00042 0.00009
Br19 -0.00079 0.00013 0.00009
Br20 0.00051 0.00163 0.00185
Br21 0.00233 -0.00072 -0.00003
Br22 -0.00016 -0.00153 -0.00024
Br23 -0.00020 -0.00167 -0.00227
Br24 0.00020 -0.00052 0.00071
Br25 0.00007 -0.00108 -0.00120
Br26 -0.00140 0.00079 0.00033
Br27 0.00060 0.00064 0.00018
Br28 -0.00064 -0.00024 -0.00045
Br29 0.00121 -0.00055 0.00052
Br30 -0.00045 -0.00109 0.00026
Br31 0.00143 -0.00111 0.00018
Br32 0.00431 -0.00506 -0.00325
Ag1 0.00859 -0.00325 0.00750
Ag2 -0.00068 -0.00008 0.00032
Ag3 0.00122 0.00088 -0.00025
Ag4 -0.00041 -0.00011 -0.00032

Br12 moved by 0.00053 0.00501 0.01413; energy -152894.982719
O1 0.00145 0.00879 0.00249
O2 0.00126 0.00071 -0.00131
O3 0.00001 0.00071 -0.00255
O4 -0.00018 -0.00089 0.00009
Al1 0.00003 -0.00039 -0.00066
Al2 0.00061 0.00069 0.00238
Al3 -0.00199 -0.00129 0.00102
Al4 0.00060 -0.00331 0.00178
Cr1 0.00045 0.00080 0.00030
Cr2 -0.00214 -0.00343 -0.00045
Cr3 -0.00119 0.00170 -0.00130
Cr4 -0.00001 -0.00139 0.00124
Ga1 -0.02787 0.08107 0.06134
Ga2 -0.00016 0.00277 0.00043
Ga3 -0.00041 0.00010 0.00202
Ga4 -0.00008 0.00273 -0.00047
Br1 -0.00199 0.00019 -0.00006
Br2 0.00041 -0.00184 0.00205
Br3 -0.00177 0.00350 0.00472
Br4 0.00055 0.00204 0.00239
Br5 -0.00011 -0.00008 0.00047
Br6 0.00047 -0.00075 0.00057
Br7 -0.00035 -0.00248 -0.00162
Br8 0.00145 0.00174 0.00022
Br9 0.00030 -0.00154 -0.00126
Br10 -0.00183 0.00016 0.00094
Br11 0.00239 0.00041 0.00133
Br12 0.02012 -0.09354 -0.09146
Br13 0.00074 -0.00015 0.00031
Br14 -0.00090 -0.00038 0.00060
Br15 0.00141 0.00576 0.01006
Br16 -0.00174 0.00198 -0.00095
Br17 0.00051 0.00195 -0.00070
Br18 0.00060 -0.00035 0.00064
Br19 -0.00047 -0.00004 -0.00023
Br20 0.00023 0.00171 0.00137
Br21 -0.00208 0.00013 0.00061
Br22 0.00001 -0.00149 -0.00019
Br23 0.00053 -0.00178 -0.00187
Br24 0.00063 -0.00045 -0.00015
Br25 0.00013 -0.00100 -0.00079
Br26 -0.00111 0.00067 0.00089
Br27 0.00033 0.00124 0.00052
Br28 -0.00182 0.00157 -0.00011
Br29 0.00112 -0.00053 0.00050
Br30 -0.00069 -0.00092 0.00029
Br31 0.00145 -0.00043 -0.00033
Br32 -0.00296 0.00326 -0.00048
Ag1 0.01356 -0.00661 0.00636
Ag2 -0.00060 -0.00003 -0.00046
Ag3 0.00141 -0.00125 0.00000
Ag4 -0.00032 -0.00008 -0.00054

Br12 moved by -0.00053 -0.00501 -0.01413; energy -152894.982685
O1 -0.00340 -0.00798 -0.00100
O2 0.00120 0.00170 -0.00240
O3 0.00043 -0.00002 -0.00053
O4 -0.00033 -0.00086 -0.00176
Al1 -0.00052 -0.00055 0.00147
Al2 0.00104 0.00231 -0.00156
Al3 0.00027 -0.00253 0.00183
Al4 -0.00227 -0.00065 0.00055
Cr1 -0.00001 0.00062 0.00044
Cr2 0.00230 0.00095 0.00248
Cr3 -0.00027 0.00158 0.00028
Cr4 -0.00012 -0.00136 -0.00041
Ga1 0.02763 -0.08234 -0.06116
Ga2 -0.00044 0.00244 0.00089
Ga3 0.00303 0.00296 -0.00352
Ga4 0.00039 0.00320 0.00141
Br1 -0.00003 0.00107 -0.00051
Br2 -0.00069 0.00238 -0.00227
Br3 0.00167 -0.00353 -0.00539
Br4 -0.00058 0.00174 0.00110
Br5 0.00010 -0.00090 0.00153
Br6 0.00059 -0.00103 -0.00070
Br7 -0.00018 -0.00251 -0.00146
Br8 -0.00102 -0.00226 -0.00025
Br9 0.00033 -0.00154 -0.00124
Br10 -0.00157 0.00016 0.00070
Br11 -0.00015 0.00220 -0.00150
Br12 -0.01852 0.09269 0.09162
Br13 0.00077 -0.00018 0.00020
Br14 -0.00090 -0.00039 0.00023
Br15 0.00277 -0.00595 -0.01130
Br16 -0.00022 -0.00269 -0.00023
Br17 -0.00106 0.00024 -0.00021
Br18 0.00068 -0.00031 0.00001
Br19 -0.00093 0.00023 0.00000
Br20 0.00025 0.00175 0.00167
Br21 0.00152 -0.00023 -0.00011
Br22 -0.00031 -0.00144 -0.00072
Br23 -0.00021 -0.00169 -0.00232
Br24 0.00024 -0.00015 0.00074
Br25 0.00014 -0.00129 -0.00127
Br26 -0.00145 0.00066 0.00025
Br27 0.00082 0.00051 0.00053
Br28 -0.00094 0.00020 -0.00025
Br29 0.00118 -0.00038 0.00042
Br30 -0.00054 -0.00098 0.00006
Br31 0.00160 -0.00076 0.00027
Br32 -0.00010 -0.00192 -0.00044
Ag1 -0.01175 0.00701 -0.00619
Ag2 -0.00063 -0.00008 0.00044
Ag3 0.00107 0.00007 -0.00056
Ag4 -0.00085 -0.00018 0.00014

Br13 moved by 0.01500 0.00003 0.00002; energy -152894.982470
O1 -0.00063 0.00055 0.00080
O2 0.00128 0.00089 -0.00199
O3 -0.00019 0.00024 -0.00116
O4 0.01406 0.00505 0.00374
Al1 -0.00227 -0.00415 0.00403
Al2 0.00227 0.00082 -0.00052
Al3 -0.00074 -0.00237 0.00096
Al4 -0.00081 -0.00170 0.00094
Cr1 -0.00047 0.00071 0.00067
Cr2 -0.00047 -0.00132 0.00107
Cr3 -0.00152 0.00011 -0.00462
Cr4 0.00022 -0.00121 0.00030
Ga1 0.00083 -0.00343 -0.00105
Ga2 -0.00130 0.00388 0.00161
Ga3 0.00052 0.00173 -0.00084
Ga4 0.11828 -0.03770 0.03395
Br1 -0.00110 0.00068 -0.00005
Br2 0.00064 0.00047 -0.00025
Br3 0.00277 -0.00042 -0.00010
Br4 0.00070 0.00160 0.00182
Br5 0.00021 -0.00060 0.00113
Br6 0.00096 0.00010 0.00012
Br7 -0.00029 -0.00246 -0.00154
Br8 -0.00039 -0.00033 0.00107
Br9 0.00159 -0.00329 -0.00145
Br10 -0.00160 0.00016 0.00067
Br11 0.00109 0.00131 -0.00007
Br12 -0.00018 0.00197 0.00111
Br13 -0.14699 0.03825 -0.04441
Br14 -0.00105 0.00072 0.00191
Br15 0.00210 0.00007 -0.00070
Br16 -0.00095 -0.00042 -0.00057
Br17 -0.00014 0.00116 -0.00043
Br18 0.00123 0.00066 -0.00056
Br19 -0.00089 0.00008 0.00000
Br20 0.00030 0.00176 0.00146
Br21 -0.00045 0.00010 0.00002
Br22 0.00036 -0.00112 -0.00052
Br23 0.00046 -0.00170 -0.00152
Br24 0.00088 -0.00054 0.00009
Br25 0.00666 -0.00764 -0.00046
Br26 0.00203 -0.00063 0.00416
Br27 0.00065 0.00086 0.00056
Br28 -0.00139 0.00082 -0.00019
Br29 0.00183 -0.00128 0.00045
Br30 -0.00031 -0.00121 0.00008
Br31 0.00145 -0.00071 0.00007
Br32 -0.00155 0.00074 -0.00044
Ag1 0.00074 0.00029 0.00012
Ag2 0.00209 0.00842 0.00108
Ag3 0.00130 -0.00057 -0.00028
Ag4 -0.00186 0.00060 -0.00026

Br13 moved by -0.01500 -0.00003 -0.00002; energy -152894.982409
O1 -0.00133 0.00013 0.00068
O2 0.00118 0.00152 -0.00171
O3 0.00063 0.00044 -0.00193
O4 -0.01497 -0.00693 -0.00554
Al1 0.00175 0.00326 -0.00325
Al2 -0.00065 0.00219 0.00136
Al3 -0.00099 -0.00146 0.00189
Al4 -0.00087 -0.00225 0.00139
Cr1 0.00091 0.00071 0.00006
Cr2 0.00065 -0.00114 0.00096
Cr3 0.00003 0.00319 0.00363
Cr4 -0.00035 -0.00152 0.00053
Ga1 0.00081 -0.00247 -0.00092
Ga2 0.00070 0.00132 -0.00031
Ga3 0.00211 0.00131 -0.00066
Ga4 -0.12521 0.04691 -0.03581
Br1 -0.00091 0.00058 -0.00053
Br2 -0.00091 0.00003 0.00007
Br3 -0.00283 0.00051 -0.00032
Br4 -0.00071 0.00217 0.00165
Br5 -0.00022 -0.00038 0.00087
Br6 0.00009 -0.00189 -0.00024
Br7 -0.00024 -0.00253 -0.00154
Br8 0.00085 -0.00015 -0.00112
Br9 -0.00097 0.00024 -0.00104
Br10 -0.00180 0.00016 0.00097
Br11 0.00117 0.00129 -0.00013
Br12 -0.00001 0.00181 0.00118
Br13 0.15614 -0.04184 0.04789
Br14 -0.00071 -0.00149 -0.00106
Br15 0.00211 -0.00039 -0.00089
Br16 -0.00100 -0.00032 -0.00062
Br17 -0.00043 0.00102 -0.00047
Br18 0.00007 -0.00133 0.00122
Br19 -0.00050 0.00012 -0.00024
Br20 0.00017 0.00169 0.00158
Br21 -0.00008 -0.00021 0.00046
Br22 -0.00065 -0.00181 -0.00038
Br23 -0.00013 -0.00177 -0.00267
Br24 -0.00002 -0.00006 0.00051
Br25 -0.00653 0.00553 -0.00158
Br26 -0.00463 0.00199 -0.00309
Br27 0.00050 0.00089 0.00050
Br28 -0.00137 0.00096 -0.00018
Br29 0.00046 0.00039 0.00047
Br30 -0.00093 -0.00069 0.00027
Br31 0.00160 -0.00048 -0.00012
Br32 -0.00150 0.00059 -0.00047
Ag1 0.00096 0.00025 0.00024
Ag2 -0.00327 -0.00865 -0.00113
Ag3 0.00117 -0.00061 -0.00027
Ag4 0.00070 -0.00086 -0.00013

Br13 moved by 0.00153 0.01492 0.00000; energy -152894.983297
O1 -0.00111 0.00016 0.00110
O2 0.00175 0.00243 -0.00161
O3 0.00036 0.00042 -0.00176
O4 0.00490 -0.00201 0.00082
Al1 -0.00192 0.00042 0.00001
Al2 0.00015 0.00194 0.00065
Al3 -0.00117 -0.00343 0.00127
Al4 -0.00075 -0.00217 0.00165
Cr1 -0.00043 -0.00075 0.00085
Cr2 -0.00017 -0.00072 0.00078
Cr3 -0.00161 0.00440 -0.00191
Cr4 0.00000 -0.00180 0.00057
Ga1 0.00069 -0.00268 -0.00138
Ga2 0.00018 0.00033 -0.00110
Ga3 0.00210 0.00125 -0.00110
Ga4 -0.02319 0.01934 -0.00689
Br1 -0.00082 0.00073 -0.00031
Br2 -0.00041 0.00077 0.00013
Br3 -0.00021 -0.00013 -0.00049
Br4 0.00036 0.00161 0.00181
Br5 -0.00019 -0.00034 0.00095
Br6 0.00060 -0.00108 0.00032
Br7 -0.00041 -0.00242 -0.00174
Br8 0.00026 0.00007 -0.00113
Br9 -0.00179 0.00325 -0.00060
Br10 -0.00137 0.00075 0.00100
Br11 0.00107 0.00140 -0.00006
Br12 -0.00007 0.00183 0.00118
Br13 0.02534 -0.03968 0.00559
Br14 0.00311 0.00110 0.00656
Br15 0.00216 -0.00030 -0.00071
Br16 -0.00102 -0.00034 -0.00070
Br17 -0.00042 0.00101 -0.00031
Br18 0.00355 0.00090 -0.00054
Br19 -0.00078 0.00047 0.00001
Br20 -0.00006 0.00192 0.00154
Br21 -0.00011 -0.00022 0.00026
Br22 0.00091 0.00081 -0.00136
Br23 0.00037 -0.00201 -0.00192
Br24 -0.00001 0.00000 0.00065
Br25 -0.00896 0.00495 -0.00022
Br26 -0.00441 -0.00044 -0.00241
Br27 0.00077 0.00072 0.00058
Br28 -0.00145 0.00099 -0.00029
Br29 0.00039 0.00079 0.00055
Br30 -0.00079 -0.00075 0.00027
Br31 0.00157 -0.00049 -0.00015
Br32 -0.00145 0.00061 -0.00040
Ag1 0.00088 0.00035 0.00012
Ag2 0.00178 0.00800 -0.00019
Ag3 0.00128 -0.00068 -0.00023
Ag4 0.00055 -0.00129 0.00022

Br13 moved by -0.00153 -0.01492 0.00000; energy -152894.983292
O1 -0.00085 0.00052 0.00039
O2 0.00070 -0.00004 -0.00208
O3 0.00009 0.00027 -0.00133
O4 -0.00532 0.00034 -0.00248
Al1 0.00139 -0.00138 0.00086
Al2 0.00147 0.00108 0.00018
Al3 -0.00057 -0.00038 0.00156
Al4 -0.00094 -0.00177 0.00067
Cr1 0.00085 0.00217 -0.00012
Cr2 0.00034 -0.00175 0.00123
Cr3 0.00015 -0.00115 0.00084
Cr4 -0.00013 -0.00093 0.00026
Ga1 0.00095 -0.00322 -0.00059
Ga2 -0.00077 0.00490 0.00243
Ga3 0.00053 0.00180 -0.00041
Ga4 0.02354 -0.01384 0.00783
Br1 -0.00119 0.00053 -0.00027
Br2 0.00014 -0.00027 -0.00031
Br3 0.00006 0.00025 0.00000
Br4 -0.00039 0.00217 0.00168
Br5 0.00019 -0.00064 0.00106
Br6 0.00045 -0.00069 -0.00045
Br7 -0.00012 -0.00257 -0.00134
Br8 0.00021 -0.00056 0.00111
Br9 0.00248 -0.00645 -0.00190
Br10 -0.00203 -0.00043 0.00063
Br11 0.00119 0.00120 -0.00014
Br12 -0.00012 0.00196 0.00111
Br13 -0.02350 0.04082 -0.00489
Br14 -0.00497 -0.00190 -0.00586
Br15 0.00204 -0.00003 -0.00088
Br16 -0.00093 -0.00040 -0.00049
Br17 -0.00014 0.00117 -0.00059
Br18 -0.00234 -0.00160 0.00121
Br19 -0.00061 -0.00027 -0.00024
Br20 0.00054 0.00154 0.00150
Br21 -0.00041 0.00011 0.00022
Br22 -0.00119 -0.00367 0.00042
Br23 -0.00005 -0.00146 -0.00226
Br24 0.00087 -0.00060 -0.00006
Br25 0.00912 -0.00719 -0.00181
Br26 0.00187 0.00174 0.00357
Br27 0.00038 0.00103 0.00047
Br28 -0.00131 0.00078 -0.00008
Br29 0.00191 -0.00170 0.00037
Br30 -0.00045 -0.00115 0.00008
Br31 0.00148 -0.00071 0.00009
Br32 -0.00160 0.00073 -0.00050
Ag1 0.00082 0.00019 0.00024
Ag2 -0.00334 -0.00909 0.00000
Ag3 0.00120 -0.00050 -0.00033
Ag4 -0.00171 0.00103 -0.00062

Br13 moved by 0.00053 0.00501 0.01413; energy -152894.983390
O1 -0.00092 0.00038 0.00121
O2 0.00127 0.00151 -0.00207
O3 0.00019 0.00014 -0.00117
O4 0.00398 -0.00024 -0.00300
Al1 -0.00057 -0.00099 0.00182
Al2 0.00047 0.00193 -0.00056
Al3 -0.00084 -0.00269 0.00190
Al4 -0.00083 -0.00180 0.00094
Cr1 0.00016 0.00029 0.00053
Cr2 -0.00020 -0.00111 0.00081
Cr3 -0.00312 0.00107 -0.00067
Cr4 0.00012 -0.00139 0.00027
Ga1 0.00067 -0.00311 -0.00156
Ga2 -0.00008 0.00205 0.00056
Ga3 0.00157 0.00129 -0.00148
Ga4 0.02727 -0.00453 0.01521
Br1 -0.00088 0.00066 -0.00003
Br2 -0.00025 0.00066 -0.00006
Br3 0.00086 -0.00015 0.00004
Br4 0.00028 0.00165 0.00179
Br5 -0.00002 -0.00046 0.00116
Br6 0.00084 -0.00052 -0.00031
Br7 -0.00032 -0.00245 -0.00161
Br8 0.00047 -0.00097 0.00114
Br9 -0.00009 -0.00028 -0.00125
Br10 -0.00164 0.00030 0.00075
Br11 0.00112 0.00132 0.00007
Br12 -0.00022 0.00197 0.00119
Br13 -0.03476 -0.00408 -0.02390
Br14 0.00232 0.00153 0.00535
Br15 0.00225 -0.00020 -0.00072
Br16 -0.00096 -0.00045 -0.00054
Br17 -0.00027 0.00119 -0.00012
Br18 0.00083 -0.00003 0.00005
Br19 -0.00072 0.00026 -0.00012
Br20 0.00012 0.00178 0.00154
Br21 -0.00047 -0.00028 0.00095
Br22 0.00003 -0.00125 -0.00058
Br23 0.00047 -0.00179 -0.00189
Br24 0.00024 -0.00016 0.00055
Br25 -0.00520 0.00378 -0.00171
Br26 0.00356 -0.00156 0.00525
Br27 0.00073 0.00088 0.00052
Br28 -0.00138 0.00086 -0.00016
Br29 0.00088 0.00006 0.00041
Br30 -0.00070 -0.00086 0.00020
Br31 0.00145 -0.00064 0.00008
Br32 -0.00149 0.00069 -0.00039
Ag1 0.00113 0.00036 -0.00017
Ag2 0.00126 0.00674 -0.00006
Ag3 0.00123 -0.00060 -0.00048
Ag4 0.00020 -0.00074 0.00028

Br13 moved by -0.00053 -0.00501 -0.01413; energy -152894.983386
O1 -0.00104 0.00030 0.00027
O2 0.00119 0.00090 -0.00162
O3 0.00025 0.00054 -0.00191
O4 -0.00446 -0.00148 0.00136
Al1 0.00004 0.00006 -0.00096
Al2 0.00115 0.00109 0.00138
Al3 -0.00089 -0.00113 0.00095
Al4 -0.00086 -0.00214 0.00139
Cr1 0.00027 0.00113 0.00019
Cr2 0.00037 -0.00135 0.00119
Cr3 0.00167 0.00220 -0.00038
Cr4 -0.00025 -0.00134 0.00055
Ga1 0.00096 -0.00279 -0.00042
Ga2 -0.00052 0.00316 0.00074
Ga3 0.00106 0.00176 -0.00003
Ga4 -0.02659 0.01048 -0.01376
Br1 -0.00114 0.00060 -0.00055
Br2 -0.00002 -0.00016 -0.00013
Br3 -0.00098 0.00026 -0.00053
Br4 -0.00031 0.00213 0.00170
Br5 0.00001 -0.00051 0.00085
Br6 0.00022 -0.00125 0.00018
Br7 -0.00021 -0.00254 -0.00148
Br8 0.00000 0.00047 -0.00115
Br9 0.00073 -0.00279 -0.00124
Br10 -0.00176 0.00003 0.00089
Br11 0.00114 0.00128 -0.00027
Br12 0.00003 0.00182 0.00111
Br13 0.03600 0.00402 0.02392
Br14 -0.00419 -0.00235 -0.00462
Br15 0.00195 -0.00012 -0.00087
Br16 -0.00098 -0.00029 -0.00064
Br17 -0.00029 0.00099 -0.00078
Br18 0.00047 -0.00063 0.00059
Br19 -0.00068 -0.00007 -0.00012
Br20 0.00036 0.00167 0.00150
Br21 -0.00007 0.00016 -0.00045
Br22 -0.00033 -0.00169 -0.00032
Br23 -0.00015 -0.00168 -0.00229
Br24 0.00063 -0.00044 0.00005
Br25 0.00548 -0.00609 -0.00038
Br26 -0.00617 0.00293 -0.00416
Br27 0.00042 0.00087 0.00054
Br28 -0.00138 0.00091 -0.00021
Br29 0.00142 -0.00097 0.00051
Br30 -0.00053 -0.00104 0.00015
Br31 0.00161 -0.00056 -0.00013
Br32 -0.00156 0.00064 -0.00052
Ag1 0.00058 0.00019 0.00052
Ag2 -0.00256 -0.00708 0.00013
Ag3 0.00125 -0.00058 -0.00008
Ag4 -0.00137 0.00048 -0.00068

Br14 moved by 0.01500 0.00003 0.00002; energy -152894.982960
O1 -0.00031 0.00090 0.00185
O2 0.00115 0.00058 -0.00184
O3 -0.00020 -0.00006 -0.00174
O4 -0.00043 -0.00317 -0.00506
Al1 0.00082 -0.00098 0.00281
Al2 0.00146 0.00175 0.00092
Al3 -0.00085 -0.00151 0.00130
Al4 -0.00066 -0.00158 0.00122
Cr1 -0.00070 0.00168 0.00049
Cr2 -0.00139 -0.00227 -0.00125
Cr3 0.04997 -0.02672 -0.00696
Cr4 0.00058 -0.00077 0.00115
Ga1 0.00073 -0.00383 -0.00065
Ga2 -0.00126 0.00379 0.00110
Ga3 0.00122 0.00179 -0.00150
Ga4 0.00373 0.00251 0.00208
Br1 -0.00149 -0.00004 -0.00115
Br2 -0.00005 0.00019 -0.00008
Br3 0.00009 -0.00002 -0.00080
Br4 0.00328 -0.00082 0.00230
Br5 0.00009 -0.00062 0.00126
Br6 0.00898 -0.00048 -0.00422
Br7 -0.00023 -0.00257 -0.00163
Br8 0.00024 -0.00039 -0.00019
Br9 0.00234 -0.00309 0.00054
Br10 -0.00168 -0.00005 0.00074
Br11 0.00145 0.00174 0.00019
Br12 -0.00013 0.00200 0.00111
Br13 0.00057 0.00392 0.00228
Br14 -0.08084 0.03938 -0.00238
Br15 0.00695 0.00122 -0.00373
Br16 -0.00100 -0.00043 -0.00059
Br17 -0.00021 0.00119 -0.00018
Br18 0.00104 0.00022 0.00000
Br19 -0.00070 0.00001 -0.00006
Br20 0.00023 0.00060 0.00089
Br21 -0.00050 0.00004 0.00012
Br22 -0.00020 -0.00174 -0.00043
Br23 0.00595 -0.00482 0.00184
Br24 0.00038 -0.00029 0.00047
Br25 -0.00021 -0.00113 -0.00128
Br26 -0.00295 -0.00038 -0.00030
Br27 0.00105 0.00050 0.00115
Br28 -0.00134 0.00071 -0.00019
Br29 0.00146 -0.00066 0.00043
Br30 -0.00024 -0.00150 0.00017
Br31 0.00138 -0.00079 -0.00004
Br32 -0.00145 0.00086 -0.00035
Ag1 0.00090 0.00025 0.00016
Ag2 0.00231 -0.00469 0.01073
Ag3 0.00118 -0.00058 -0.00065
Ag4 -0.00051 0.00012 -0.00005

Br14 moved by -0.01500 -0.00003 -0.00002; energy -152894.982970
O1 -0.00166 -0.00021 -0.00039
O2 0.00131 0.00183 -0.00185
O3 0.00064 0.00074 -0.00134
O4 -0.00002 0.00140 0.00346
Al1 -0.00136 0.00008 -0.00203
Al2 0.00016 0.00128 -0.00008
Al3 -0.00088 -0.00231 0.00154
Al4 -0.00102 -0.00237 0.00111
Cr1 0.00116 -0.00025 0.00024
Cr2 0.00159 -0.00021 0.00328
Cr3 -0.05436 0.03231 0.00635
Cr4 -0.00070 -0.00197 -0.00033
Ga1 0.00092 -0.00207 -0.00131
Ga2 0.00067 0.00143 0.00020
Ga3 0.00141 0.00125 0.00000
Ga4 -0.00344 0.00344 -0.00115
Br1 -0.00053 0.00131 0.00058
Br2 -0.00022 0.00030 -0.00011
Br3 -0.00026 0.00014 0.00033
Br4 -0.00345 0.00471 0.00118
Br5 -0.00010 -0.00035 0.00074
Br6 -0.00825 -0.00134 0.00426
Br7 -0.00030 -0.00242 -0.00145
Br8 0.00023 -0.00010 0.00015
Br9 -0.00166 -0.00003 -0.00301
Br10 -0.00171 0.00036 0.00090
Br11 0.00079 0.00084 -0.00039
Br12 -0.00007 0.00177 0.00118
Br13 0.00093 -0.00426 -0.00177
Br14 0.08236 -0.04260 0.00265
Br15 -0.00257 -0.00152 0.00201
Br16 -0.00094 -0.00031 -0.00060
Br17 -0.00035 0.00100 -0.00072
Br18 0.00030 -0.00088 0.00060
Br19 -0.00070 0.00019 -0.00017
Br20 0.00023 0.00289 0.00215
Br21 -0.00002 -0.00016 0.00036
Br22 -0.00010 -0.00118 -0.00047
Br23 -0.00575 0.00143 -0.00617
Br24 0.00048 -0.00031 0.00012
Br25 0.00048 -0.00116 -0.00079
Br26 0.00047 0.00166 0.00146
Br27 0.00010 0.00126 -0.00010
Br28 -0.00142 0.00106 -0.00017
Br29 0.00083 -0.00024 0.00049
Br30 -0.00101 -0.00039 0.00017
Br31 0.00168 -0.00041 -0.00001
Br32 -0.00161 0.00048 -0.00055
Ag1 0.00080 0.00030 0.00020
Ag2 -0.00369 0.00456 -0.01053
Ag3 0.00131 -0.00060 0.00010
Ag4 -0.00065 -0.00039 -0.00035

Br14 moved by 0.00153 0.01492 0.00000; energy -152894.983234
O1 -0.00141 -0.00008 0.00020
O2 0.00132 0.00172 -0.00202
O3 0.00044 0.00056 -0.00142
O4 -0.00379 0.00012 0.00327
Al1 -0.00044 0.00180 -0.00089
Al2 0.00043 0.00159 0.00010
Al3 -0.00085 -0.00249 0.00160
Al4 -0.00086 -0.00231 0.00132
Cr1 0.00137 0.00007 0.00038
Cr2 0.00076 -0.00038 0.00266
Cr3 -0.02455 0.02982 0.00436
Cr4 -0.00025 -0.00171 -0.00024
Ga1 0.00092 -0.00241 -0.00146
Ga2 0.00029 0.00167 0.00045
Ga3 0.00146 0.00139 -0.00036
Ga4 -0.00021 0.00241 -0.00145
Br1 -0.00110 0.00192 0.00171
Br2 -0.00022 0.00039 -0.00014
Br3 -0.00010 -0.00026 -0.00006
Br4 -0.00294 0.00201 0.00125
Br5 -0.00008 -0.00039 0.00084
Br6 0.00422 -0.00270 -0.00083
Br7 -0.00031 -0.00246 -0.00143
Br8 0.00018 -0.00018 0.00016
Br9 -0.00095 -0.00101 -0.00225
Br10 -0.00163 0.00026 0.00088
Br11 0.00161 0.00181 0.00041
Br12 -0.00009 0.00181 0.00119
Br13 0.00184 0.00162 0.00198
Br14 0.03226 -0.04882 -0.00378
Br15 0.00291 -0.00126 -0.00103
Br16 -0.00096 -0.00027 -0.00060
Br17 -0.00033 0.00091 -0.00058
Br18 0.00180 -0.00106 -0.00090
Br19 -0.00072 0.00022 -0.00013
Br20 -0.00062 0.00729 0.00200
Br21 -0.00016 -0.00020 0.00035
Br22 -0.00006 -0.00110 -0.00058
Br23 -0.00182 -0.00150 -0.00366
Br24 0.00042 -0.00028 0.00023
Br25 0.00010 -0.00090 -0.00075
Br26 -0.00550 0.01143 0.00144
Br27 0.00024 0.00083 0.00019
Br28 -0.00144 0.00103 -0.00021
Br29 0.00093 -0.00025 0.00048
Br30 -0.00115 -0.00051 0.00017
Br31 0.00164 -0.00047 -0.00005
Br32 -0.00154 0.00052 -0.00038
Ag1 0.00083 0.00037 0.00001
Ag2 -0.00268 0.00049 -0.00222
Ag3 0.00130 -0.00063 0.00000
Ag4 -0.00049 -0.00048 -0.00023

Br14 moved by -0.00153 -0.01492 0.00000; energy -152894.983251
O1 -0.00055 0.00076 0.00128
O2 0.00113 0.00068 -0.00167
O3 0.00001 0.00012 -0.00167
O4 0.00325 -0.00188 -0.00488
Al1 -0.00006 -0.00273 0.00170
Al2 0.00120 0.00144 0.00075
Al3 -0.00088 -0.00132 0.00123
Al4 -0.00082 -0.00164 0.00102
Cr1 -0.00095 0.00134 0.00035
Cr2 -0.00057 -0.00209 -0.00065
Cr3 0.02214 -0.02611 -0.00532
Cr4 0.00012 -0.00103 0.00106
Ga1 0.00072 -0.00348 -0.00052
Ga2 -0.00088 0.00354 0.00085
Ga3 0.00118 0.00166 -0.00114
Ga4 0.00049 0.00356 0.00241
Br1 -0.00091 -0.00068 -0.00234
Br2 -0.00006 0.00010 -0.00004
Br3 -0.00007 0.00038 -0.00042
Br4 0.00284 0.00179 0.00223
Br5 0.00007 -0.00058 0.00116
Br6 -0.00315 0.00090 0.00072
Br7 -0.00021 -0.00253 -0.00165
Br8 0.00029 -0.00031 -0.00021
Br9 0.00161 -0.00208 -0.00025
Br10 -0.00177 0.00006 0.00077
Br11 0.00062 0.00077 -0.00062
Br12 -0.00010 0.00198 0.00111
Br13 -0.00031 -0.00198 -0.00145
Br14 -0.03281 0.04744 0.00470
Br15 0.00126 0.00092 -0.00054
Br16 -0.00099 -0.00047 -0.00059
Br17 -0.00023 0.00127 -0.00032
Br18 -0.00052 0.00040 0.00153
Br19 -0.00068 -0.00003 -0.00010
Br20 0.00113 -0.00407 0.00105
Br21 -0.00037 0.00008 0.00013
Br22 -0.00024 -0.00183 -0.00032
Br23 0.00215 -0.00199 -0.00053
Br24 0.00045 -0.00033 0.00037
Br25 0.00018 -0.00140 -0.00132
Br26 0.00278 -0.00967 -0.00030
Br27 0.00091 0.00092 0.00087
Br28 -0.00132 0.00074 -0.00015
Br29 0.00137 -0.00065 0.00044
Br30 -0.00008 -0.00139 0.00018
Br31 0.00141 -0.00073 -0.00001
Br32 -0.00152 0.00081 -0.00052
Ag1 0.00087 0.00017 0.00035
Ag2 0.00138 -0.00049 0.00198
Ag3 0.00118 -0.00055 -0.00056
Ag4 -0.00067 0.00022 -0.00018

Br14 moved by 0.00053 0.00501 0.01413; energy -152894.982984
O1 -0.00083 -0.00004 0.00121
O2 0.00123 0.00131 -0.00211
O3 0.00049 0.00063 -0.00124
O4 -0.00883 0.00539 0.00247
Al1 0.00134 0.00035 0.00049
Al2 0.00005 0.00126 -0.00073
Al3 -0.00088 -0.00220 0.00165
Al4 -0.00087 -0.00212 0.00076
Cr1 0.00059 0.00047 0.00057
Cr2 -0.00096 0.00068 0.00255
Cr3 -0.01584 0.01690 0.01779
Cr4 -0.00001 -0.00213 0.00044
Ga1 0.00081 -0.00306 -0.00183
Ga2 -0.00032 0.00249 0.00065
Ga3 0.00147 0.00173 -0.00129
Ga4 0.00106 0.00070 0.00132
Br1 -0.00114 0.00333 0.00346
Br2 -0.00016 0.00037 -0.00013
Br3 -0.00044 0.00004 -0.00011
Br4 -0.00098 0.00177 -0.00045
Br5 0.00000 -0.00055 0.00111
Br6 -0.00171 -0.00132 -0.00044
Br7 -0.00036 -0.00245 -0.00164
Br8 0.00017 -0.00002 0.00043
Br9 -0.00078 -0.00058 -0.00036
Br10 -0.00171 0.00022 0.00075
Br11 0.00156 0.00192 0.00057
Br12 -0.00014 0.00202 0.00129
Br13 0.00254 0.00624 0.00378
Br14 0.00734 -0.02001 -0.07764
Br15 -0.00005 -0.00075 0.00028
Br16 -0.00096 -0.00029 -0.00043
Br17 -0.00046 0.00083 -0.00025
Br18 -0.00149 -0.00069 0.00437
Br19 -0.00068 0.00014 -0.00014
Br20 -0.00013 0.00309 0.00110
Br21 -0.00017 -0.00009 0.00054
Br22 -0.00007 -0.00129 -0.00058
Br23 0.00655 -0.00577 -0.00080
Br24 0.00034 -0.00026 0.00040
Br25 -0.00011 -0.00071 -0.00107
Br26 -0.00260 0.00384 -0.00086
Br27 0.00104 0.00049 0.00028
Br28 -0.00133 0.00082 -0.00004
Br29 0.00098 -0.00028 0.00046
Br30 -0.00080 -0.00080 0.00012
Br31 0.00158 -0.00049 0.00002
Br32 -0.00150 0.00067 -0.00046
Ag1 0.00088 0.00023 -0.00017
Ag2 0.01559 -0.01131 0.04434
Ag3 0.00118 -0.00043 -0.00038
Ag4 -0.00046 -0.00032 -0.00009

Br14 moved by -0.00053 -0.00501 -0.01413; energy -152894.982989
O1 -0.00113 0.00073 0.00025
O2 0.00123 0.00111 -0.00157
O3 -0.00004 0.00004 -0.00185
O4 0.00812 -0.00699 -0.00394
Al1 -0.00186 -0.00123 0.00032
Al2 0.00158 0.00177 0.00159
Al3 -0.00086 -0.00162 0.00119
Al4 -0.00081 -0.00182 0.00158
Cr1 -0.00016 0.00096 0.00015
Cr2 0.00115 -0.00318 -0.00056
Cr3 0.01430 -0.01365 -0.01898
Cr4 -0.00012 -0.00059 0.00039
Ga1 0.00082 -0.00283 -0.00012
Ga2 -0.00027 0.00266 0.00060
Ga3 0.00117 0.00131 -0.00020
Ga4 -0.00077 0.00528 -0.00036
Br1 -0.00085 -0.00220 -0.00421
Br2 -0.00012 0.00012 -0.00005
Br3 0.00027 0.00008 -0.00037
Br4 0.00092 0.00203 0.00393
Br5 -0.00001 -0.00042 0.00089
Br6 0.00279 -0.00048 0.00031
Br7 -0.00017 -0.00255 -0.00144
Br8 0.00031 -0.00048 -0.00049
Br9 0.00138 -0.00244 -0.00212
Br10 -0.00168 0.00010 0.00090
Br11 0.00068 0.00066 -0.00078
Br12 -0.00005 0.00176 0.00100
Br13 -0.00096 -0.00645 -0.00319
Br14 -0.00980 0.01978 0.07591
Br15 0.00428 0.00044 -0.00187
Br16 -0.00099 -0.00045 -0.00076
Br17 -0.00010 0.00136 -0.00066
Br18 0.00273 0.00000 -0.00363
Br19 -0.00072 0.00006 -0.00010
Br20 0.00061 0.00036 0.00195
Br21 -0.00035 -0.00002 -0.00006
Br22 -0.00022 -0.00164 -0.00032
Br23 -0.00632 0.00236 -0.00341
Br24 0.00052 -0.00034 0.00019
Br25 0.00039 -0.00158 -0.00100
Br26 0.00004 -0.00252 0.00198
Br27 0.00009 0.00128 0.00078
Br28 -0.00143 0.00095 -0.00032
Br29 0.00130 -0.00061 0.00047
Br30 -0.00043 -0.00110 0.00023
Br31 0.00147 -0.00071 -0.00007
Br32 -0.00155 0.00066 -0.00045
Ag1 0.00081 0.00032 0.00054
Ag2 -0.01579 0.01045 -0.04177
Ag3 0.00130 -0.00076 -0.00017
Ag4 -0.00071 0.00005 -0.00032

Br15 moved by 0.01500 0.00003 0.00002; energy -152894.983264
O1 -0.00144 0.00477 -0.00560
O2 0.00131 0.00138 -0.00197
O3 0.00056 0.00088 -0.00148
O4 -0.00038 -0.00115 -0.00034
Al1 0.00006 -0.00009 0.00043
Al2 0.00083 0.00110 -0.00006
Al3 -0.00079 -0.00200 0.00121
Al4 -0.00124 -0.00250 0.00124
Cr1 -0.00001 0.00023 0.00034
Cr2 0.01954 0.01378 -0.00305
Cr3 -0.00051 0.00283 -0.00217
Cr4 -0.00040 -0.00214 0.00099
Ga1 0.00735 -0.00169 -0.00033
Ga2 -0.00028 0.00272 0.00132
Ga3 0.00133 0.00254 0.00185
Ga4 0.00017 0.00285 -0.00008
Br1 0.00045 0.00245 0.00040
Br2 -0.00019 0.00024 -0.00001
Br3 -0.00016 0.00008 -0.00014
Br4 0.00137 0.00312 0.00352
Br5 -0.00036 -0.00031 0.00053
Br6 0.00074 -0.00138 0.00027
Br7 -0.00026 -0.00249 -0.00152
Br8 0.00016 -0.00015 0.00007
Br9 0.00038 -0.00166 -0.00135
Br10 -0.00162 0.00031 0.00051
Br11 0.00117 0.00136 -0.00014
Br12 -0.00150 0.00143 0.00069
Br13 0.00075 -0.00011 0.00039
Br14 0.00377 -0.00006 -0.00212
Br15 -0.04384 -0.02593 0.00482
Br16 -0.00089 -0.00001 -0.00066
Br17 0.00087 0.00407 -0.00270
Br18 0.00054 -0.00035 0.00034
Br19 -0.00078 0.00005 0.00006
Br20 0.00022 0.00174 0.00147
Br21 -0.00025 0.00001 0.00031
Br22 -0.00002 -0.00131 -0.00042
Br23 0.01095 0.00243 -0.00268
Br24 0.00088 -0.00068 -0.00022
Br25 0.00009 -0.00103 -0.00089
Br26 -0.00155 0.00052 0.00095
Br27 -0.00117 -0.00305 0.00064
Br28 -0.00121 0.00094 -0.00031
Br29 0.00108 -0.00041 0.00037
Br30 -0.00076 -0.00084 0.00019
Br31 0.00175 -0.00025 -0.00009
Br32 0.00174 -0.00278 0.00574
Ag1 0.00098 0.00012 0.00020
Ag2 -0.00059 0.00007 -0.00014
Ag3 0.00162 0.00052 -0.00010
Ag4 -0.00053 -0.00020 -0.00031

Br15 moved by -0.01500 -0.00003 -0.00002; energy -152894.983204
O1 -0.00064 -0.00417 0.00714
O2 0.00114 0.00102 -0.00172
O3 -0.00012 -0.00021 -0.00161
O4 -0.00015 -0.00060 -0.00133
Al1 -0.00054 -0.00085 0.00038
Al2 0.00079 0.00192 0.00091
Al3 -0.00095 -0.00181 0.00163
Al4 -0.00044 -0.00145 0.00109
Cr1 0.00045 0.00120 0.00039
Cr2 -0.01886 -0.01532 0.00497
Cr3 -0.00094 0.00045 0.00116
Cr4 0.00028 -0.00059 -0.00016
Ga1 -0.00564 -0.00429 -0.00122
Ga2 -0.00032 0.00250 -0.00003
Ga3 0.00132 0.00054 -0.00337
Ga4 0.00015 0.00309 0.00102
Br1 -0.00251 -0.00125 -0.00101
Br2 -0.00009 0.00025 -0.00017
Br3 -0.00001 0.00005 -0.00033
Br4 -0.00140 0.00068 -0.00002
Br5 0.00035 -0.00067 0.00147
Br6 0.00032 -0.00040 -0.00038
Br7 -0.00027 -0.00250 -0.00156
Br8 0.00031 -0.00034 -0.00012
Br9 0.00025 -0.00142 -0.00114
Br10 -0.00179 0.00002 0.00113
Br11 0.00109 0.00124 -0.00005
Br12 0.00130 0.00235 0.00165
Br13 0.00076 -0.00023 0.00012
Br14 -0.00575 -0.00074 0.00307
Br15 0.04738 0.02470 -0.00680
Br16 -0.00106 -0.00073 -0.00053
Br17 -0.00143 -0.00186 0.00176
Br18 0.00074 -0.00031 0.00030
Br19 -0.00062 0.00015 -0.00030
Br20 0.00026 0.00171 0.00157
Br21 -0.00027 -0.00012 0.00016
Br22 -0.00028 -0.00162 -0.00048
Br23 -0.01023 -0.00575 -0.00156
Br24 -0.00002 0.00007 0.00082
Br25 0.00018 -0.00126 -0.00117
Br26 -0.00102 0.00080 0.00020
Br27 0.00231 0.00477 0.00042
Br28 -0.00155 0.00083 -0.00006
Br29 0.00121 -0.00049 0.00056
Br30 -0.00048 -0.00106 0.00016
Br31 0.00130 -0.00095 0.00003
Br32 -0.00483 0.00415 -0.00671
Ag1 0.00072 0.00041 0.00016
Ag2 -0.00064 -0.00017 0.00012
Ag3 0.00085 -0.00170 -0.00045
Ag4 -0.00063 -0.00006 -0.00010

Br15 moved by 0.00153 0.01492 0.00000; energy -152894.983005
O1 0.00534 0.00762 -0.01105
O2 0.00148 0.00156 -0.00220
O3 0.00092 0.00156 -0.00138
O4 -0.00023 -0.00129 -0.00048
Al1 0.00019 -0.00028 0.00037
Al2 0.00053 0.00076 -0.00052
Al3 -0.00120 -0.00185 0.00164
Al4 -0.00126 -0.00353 0.00096
Cr1 0.00007 -0.00003 0.00020
Cr2 0.01688 0.03489 -0.00870
Cr3 -0.00155 0.00320 -0.00170
Cr4 -0.00021 -0.00310 0.00123
Ga1 -0.00013 0.00903 -0.02359
Ga2 -0.00013 0.00249 0.00128
Ga3 0.00136 0.00182 0.00311
Ga4 -0.00020 0.00348 0.00010
Br1 0.00086 0.00298 0.00047
Br2 -0.00007 0.00018 -0.00009
Br3 -0.00035 0.00019 -0.00002
Br4 0.00196 0.00298 0.00448
Br5 -0.00048 -0.00012 0.00033
Br6 0.00039 -0.00112 -0.00016
Br7 -0.00054 -0.00223 -0.00142
Br8 0.00017 0.00000 0.00014
Br9 0.00027 -0.00145 -0.00132
Br10 -0.00151 0.00294 -0.00068
Br11 0.00090 0.00148 -0.00008
Br12 -0.00131 0.00288 0.00695
Br13 0.00098 -0.00032 0.00027
Br14 0.00096 -0.00157 -0.00011
Br15 -0.02860 -0.07419 0.03841
Br16 -0.00097 0.00032 -0.00068
Br17 0.00317 0.00508 -0.00354
Br18 0.00053 -0.00026 0.00020
Br19 -0.00062 0.00002 -0.00022
Br20 0.00008 0.00179 0.00145
Br21 -0.00022 -0.00001 0.00042
Br22 0.00007 -0.00127 -0.00055
Br23 0.00286 -0.00259 -0.00188
Br24 0.00105 -0.00070 -0.00052
Br25 0.00022 -0.00128 -0.00098
Br26 -0.00145 0.00035 0.00076
Br27 -0.00074 0.01120 0.00015
Br28 -0.00126 0.00138 -0.00022
Br29 0.00101 -0.00032 0.00035
Br30 -0.00082 -0.00080 0.00024
Br31 0.00193 0.00009 -0.00007
Br32 -0.00241 -0.00070 -0.00171
Ag1 0.00161 -0.00051 0.00005
Ag2 -0.00058 -0.00013 0.00034
Ag3 0.00165 -0.00050 0.00023
Ag4 -0.00059 -0.00015 -0.00029

Br15 moved by -0.00153 -0.01492 0.00000; energy -152894.983017
O1 -0.00727 -0.00696 0.01244
O2 0.00097 0.00083 -0.00148
O3 -0.00049 -0.00089 -0.00172
O4 -0.00029 -0.00045 -0.00119
Al1 -0.00068 -0.00067 0.00042
Al2 0.00109 0.00227 0.00139
Al3 -0.00053 -0.00196 0.00119
Al4 -0.00043 -0.00041 0.00139
Cr1 0.00038 0.00147 0.00053
Cr2 -0.01487 -0.03466 0.01021
Cr3 0.00010 0.00005 0.00068
Cr4 0.00008 0.00038 -0.00041
Ga1 0.00176 -0.01523 0.02170
Ga2 -0.00046 0.00272 0.00001
Ga3 0.00132 0.00128 -0.00461
Ga4 0.00052 0.00245 0.00085
Br1 -0.00294 -0.00178 -0.00109
Br2 -0.00021 0.00031 -0.00009
Br3 0.00017 -0.00006 -0.00045
Br4 -0.00200 0.00081 -0.00098
Br5 0.00047 -0.00086 0.00168
Br6 0.00067 -0.00064 0.00005
Br7 0.00002 -0.00276 -0.00166
Br8 0.00030 -0.00049 -0.00019
Br9 0.00037 -0.00163 -0.00117
Br10 -0.00189 -0.00274 0.00239
Br11 0.00136 0.00111 -0.00012
Br12 0.00111 0.00093 -0.00466
Br13 0.00053 -0.00001 0.00024
Br14 -0.00274 0.00082 0.00091
Br15 0.03095 0.07130 -0.03951
Br16 -0.00098 -0.00106 -0.00050
Br17 -0.00367 -0.00284 0.00257
Br18 0.00075 -0.00040 0.00045
Br19 -0.00077 0.00017 -0.00001
Br20 0.00041 0.00166 0.00159
Br21 -0.00031 -0.00010 0.00005
Br22 -0.00037 -0.00167 -0.00035
Br23 -0.00258 -0.00094 -0.00230
Br24 -0.00019 0.00009 0.00112
Br25 0.00005 -0.00101 -0.00109
Br26 -0.00112 0.00099 0.00038
Br27 0.00186 -0.00911 0.00089
Br28 -0.00149 0.00038 -0.00015
Br29 0.00128 -0.00058 0.00058
Br30 -0.00041 -0.00110 0.00011
Br31 0.00112 -0.00130 0.00001
Br32 -0.00064 0.00200 0.00085
Ag1 0.00009 0.00105 0.00031
Ag2 -0.00065 0.00002 -0.00035
Ag3 0.00083 -0.00066 -0.00079
Ag4 -0.00058 -0.00010 -0.00012

Br15 moved by 0.00053 0.00501 0.01413; energy -152894.982853
O1 -0.01277 -0.01783 0.00784
O2 0.00104 0.00088 -0.00103
O3 0.00022 0.00056 -0.00214
O4 -0.00005 -0.00073 0.00036
Al1 0.00056 -0.00112 -0.00154
Al2 0.00079 0.00108 0.00136
Al3 -0.00105 -0.00170 0.00013
Al4 -0.00069 -0.00229 0.00179
Cr1 0.00075 0.00100 0.00012
Cr2 0.00016 -0.00031 0.01576
Cr3 -0.00214 0.00154 -0.00124
Cr4 -0.00011 -0.00171 0.00084
Ga1 0.00924 -0.00940 0.06472
Ga2 -0.00030 0.00283 -0.00016
Ga3 0.00386 0.00528 -0.00017
Ga4 -0.00020 0.00253 -0.00065
Br1 0.00017 0.00184 -0.00013
Br2 -0.00005 0.00006 0.00035
Br3 -0.00096 0.00065 0.00067
Br4 0.00378 0.00580 0.00444
Br5 0.00001 -0.00115 0.00100
Br6 0.00096 -0.00050 0.00134
Br7 -0.00039 -0.00239 -0.00156
Br8 0.00038 -0.00006 -0.00014
Br9 0.00031 -0.00151 -0.00113
Br10 -0.00195 -0.00028 0.00109
Br11 0.00097 0.00142 -0.00018
Br12 -0.00189 0.00567 0.01243
Br13 0.00092 -0.00015 0.00030
Br14 -0.00299 -0.00074 0.00140
Br15 -0.00210 0.01098 -0.10469
Br16 -0.00112 0.00006 -0.00077
Br17 0.00043 0.00196 -0.00433
Br18 0.00065 -0.00030 0.00075
Br19 -0.00079 0.00006 0.00029
Br20 0.00014 0.00179 0.00141
Br21 -0.00057 0.00021 0.00008
Br22 -0.00013 -0.00156 -0.00004
Br23 0.00084 -0.00236 -0.00295
Br24 0.00043 -0.00083 0.00010
Br25 0.00008 -0.00092 -0.00076
Br26 -0.00097 0.00073 0.00096
Br27 -0.00070 0.00522 -0.00131
Br28 -0.00123 0.00082 -0.00044
Br29 0.00121 -0.00056 0.00060
Br30 -0.00066 -0.00096 0.00024
Br31 0.00158 -0.00045 -0.00026
Br32 0.00148 -0.00291 0.00473
Ag1 0.00225 -0.00085 0.00083
Ag2 -0.00060 0.00000 -0.00053
Ag3 0.00161 0.00076 0.00088
Ag4 -0.00042 -0.00015 -0.00066

Br15 moved by -0.00053 -0.00501 -0.01413; energy -152894.982854
O1 0.01083 0.01860 -0.00642
O2 0.00141 0.00152 -0.00266
O3 0.00022 0.00012 -0.00095
O4 -0.00046 -0.00101 -0.00204
Al1 -0.00106 0.00018 0.00234
Al2 0.00083 0.00194 -0.00053
Al3 -0.00069 -0.00212 0.00270
Al4 -0.00099 -0.00165 0.00054
Cr1 -0.00031 0.00043 0.00061
Cr2 0.00002 -0.00210 -0.01358
Cr3 0.00068 0.00173 0.00024
Cr4 -0.00001 -0.00102 -0.00001
Ga1 -0.00813 0.00490 -0.07146
Ga2 -0.00030 0.00239 0.00147
Ga3 -0.00122 -0.00221 -0.00137
Ga4 0.00051 0.00340 0.00160
Br1 -0.00222 -0.00062 -0.00046
Br2 -0.00023 0.00044 -0.00053
Br3 0.00078 -0.00052 -0.00114
Br4 -0.00371 -0.00189 -0.00089
Br5 -0.00001 0.00017 0.00100
Br6 0.00013 -0.00127 -0.00143
Br7 -0.00014 -0.00260 -0.00152
Br8 0.00009 -0.00043 0.00010
Br9 0.00033 -0.00156 -0.00137
Br10 -0.00145 0.00061 0.00054
Br11 0.00128 0.00118 -0.00002
Br12 0.00175 -0.00202 -0.01044
Br13 0.00059 -0.00019 0.00020
Br14 0.00117 -0.00004 -0.00058
Br15 0.00678 -0.01281 0.10812
Br16 -0.00083 -0.00080 -0.00041
Br17 -0.00100 0.00019 0.00344
Br18 0.00064 -0.00036 -0.00010
Br19 -0.00060 0.00014 -0.00052
Br20 0.00035 0.00166 0.00162
Br21 0.00005 -0.00032 0.00040
Br22 -0.00017 -0.00137 -0.00086
Br23 -0.00058 -0.00114 -0.00123
Br24 0.00043 0.00023 0.00050
Br25 0.00019 -0.00137 -0.00131
Br26 -0.00160 0.00061 0.00019
Br27 0.00185 -0.00348 0.00233
Br28 -0.00153 0.00095 0.00008
Br29 0.00108 -0.00034 0.00032
Br30 -0.00058 -0.00094 0.00011
Br31 0.00147 -0.00075 0.00021
Br32 -0.00457 0.00429 -0.00569
Ag1 -0.00056 0.00140 -0.00048
Ag2 -0.00063 -0.00010 0.00052
Ag3 0.00087 -0.00194 -0.00144
Ag4 -0.00074 -0.00011 0.00025

Br16 moved by 0.01500 0.00003 0.00002; energy -152894.982397
O1 -0.00098 0.00000 0.00057
O2 0.00156 0.00139 -0.00176
O3 0.01576 0.00616 0.00393
O4 -0.00065 -0.00095 -0.00047
Al1 0.00127 -0.00119 -0.00050
Al2 -0.00196 -0.00213 0.00410
Al3 -0.00156 -0.00171 0.00130
Al4 0.12611 -0.04046 0.03784
Cr1 -0.00033 0.00062 0.00039
Cr2 -0.00055 -0.00118 0.00128
Cr3 -0.00047 0.00178 -0.00062
Cr4 -0.00134 -0.00332 -0.00380
Ga1 -0.00013 -0.00165 0.00004
Ga2 -0.00027 0.00214 0.00059
Ga3 0.00155 0.00103 -0.00113
Ga4 0.00014 0.00324 0.00023
Br1 -0.00054 0.00155 -0.00021
Br2 0.00004 0.00014 0.00005
Br3 -0.00068 -0.00003 0.00088
Br4 -0.00004 0.00192 0.00174
Br5 0.00071 -0.00024 0.00085
Br6 0.00043 -0.00084 0.00017
Br7 0.00037 -0.00278 -0.00136
Br8 0.00334 -0.00079 -0.00003
Br9 0.00024 -0.00147 -0.00130
Br10 -0.00170 0.00039 0.00093
Br11 0.00092 0.00247 0.00131
Br12 0.00127 -0.00003 0.00097
Br13 0.00078 -0.00022 0.00028
Br14 -0.00093 -0.00037 0.00043
Br15 0.00219 -0.00017 -0.00096
Br16 -0.15758 0.03677 -0.04954
Br17 0.00020 0.00144 -0.00054
Br18 0.00049 -0.00015 0.00003
Br19 -0.00035 -0.00009 -0.00026
Br20 0.00055 0.00175 0.00211
Br21 0.00035 0.00089 -0.00061
Br22 -0.00002 -0.00140 -0.00043
Br23 0.00021 -0.00169 -0.00215
Br24 0.00024 -0.00033 0.00039
Br25 0.00014 -0.00120 -0.00103
Br26 -0.00134 0.00056 0.00069
Br27 0.00091 0.00061 0.00043
Br28 0.00553 -0.00707 -0.00025
Br29 0.00111 -0.00037 0.00048
Br30 -0.00055 -0.00096 0.00023
Br31 0.00460 -0.00172 0.00455
Br32 -0.00085 -0.00012 -0.00048
Ag1 0.00343 0.00963 0.00140
Ag2 -0.00077 -0.00005 -0.00006
Ag3 -0.00034 0.00030 -0.00047
Ag4 -0.00051 -0.00011 -0.00023

Br16 moved by -0.01500 -0.00003 -0.00002; energy -152894.982463
O1 -0.00099 0.00068 0.00091
O2 0.00089 0.00101 -0.00193
O3 -0.01501 -0.00541 -0.00689
O4 0.00014 -0.00080 -0.00120
Al1 -0.00176 0.00026 0.00130
Al2 0.00362 0.00510 -0.00325
Al3 -0.00017 -0.00210 0.00154
Al4 -0.12047 0.03355 -0.03264
Cr1 0.00076 0.00080 0.00033
Cr2 0.00072 -0.00127 0.00073
Cr3 -0.00099 0.00150 -0.00041
Cr4 0.00125 0.00056 0.00460
Ga1 0.00176 -0.00424 -0.00200
Ga2 -0.00033 0.00307 0.00071
Ga3 0.00107 0.00203 -0.00038
Ga4 0.00017 0.00270 0.00072
Br1 -0.00147 -0.00028 -0.00037
Br2 -0.00032 0.00036 -0.00023
Br3 0.00052 0.00015 -0.00134
Br4 0.00001 0.00186 0.00175
Br5 -0.00072 -0.00075 0.00116
Br6 0.00062 -0.00094 -0.00029
Br7 -0.00092 -0.00220 -0.00170
Br8 -0.00300 0.00034 -0.00005
Br9 0.00039 -0.00161 -0.00120
Br10 -0.00170 -0.00007 0.00071
Br11 0.00130 0.00013 -0.00154
Br12 -0.00145 0.00378 0.00132
Br13 0.00073 -0.00012 0.00023
Br14 -0.00087 -0.00041 0.00040
Br15 0.00201 -0.00016 -0.00064
Br16 0.14812 -0.03454 0.04537
Br17 -0.00076 0.00074 -0.00036
Br18 0.00079 -0.00051 0.00061
Br19 -0.00104 0.00028 0.00003
Br20 -0.00008 0.00170 0.00093
Br21 -0.00090 -0.00100 0.00109
Br22 -0.00028 -0.00153 -0.00047
Br23 0.00011 -0.00178 -0.00203
Br24 0.00063 -0.00027 0.00021
Br25 0.00013 -0.00109 -0.00103
Br26 -0.00123 0.00077 0.00046
Br27 0.00025 0.00114 0.00062
Br28 -0.00821 0.00872 -0.00012
Br29 0.00118 -0.00053 0.00045
Br30 -0.00068 -0.00094 0.00012
Br31 -0.00155 0.00051 -0.00457
Br32 -0.00220 0.00145 -0.00043
Ag1 -0.00180 -0.00897 -0.00100
Ag2 -0.00046 -0.00005 0.00004
Ag3 0.00282 -0.00147 -0.00010
Ag4 -0.00065 -0.00016 -0.00017

Br16 moved by 0.00153 0.01492 0.00000; energy -152894.983262
O1 -0.00039 0.00165 0.00102
O2 0.00113 0.00106 -0.00151
O3 0.00585 -0.00197 0.00036
O4 -0.00011 -0.00079 -0.00105
Al1 -0.00095 -0.00001 0.00062
Al2 -0.00103 0.00239 0.00010
Al3 -0.00020 -0.00218 0.00108
Al4 -0.02027 0.01592 -0.00494
Cr1 -0.00006 0.00123 0.00020
Cr2 -0.00063 -0.00283 0.00150
Cr3 -0.00064 0.00119 -0.00034
Cr4 -0.00102 0.00143 -0.00106
Ga1 0.00128 -0.00536 -0.00290
Ga2 -0.00044 0.00282 0.00023
Ga3 0.00094 -0.00016 -0.00095
Ga4 0.00025 0.00277 0.00098
Br1 -0.00094 0.00041 0.00008
Br2 -0.00030 0.00041 -0.00016
Br3 -0.00006 0.00035 -0.00140
Br4 -0.00017 0.00197 0.00153
Br5 -0.00027 0.00007 0.00122
Br6 0.00072 -0.00078 -0.00007
Br7 0.00012 -0.00280 -0.00148
Br8 0.00022 -0.00055 -0.00031
Br9 0.00033 -0.00159 -0.00120
Br10 -0.00163 0.00005 0.00090
Br11 0.00538 0.00300 0.00633
Br12 -0.00217 0.00680 0.00188
Br13 0.00071 -0.00013 0.00016
Br14 -0.00096 -0.00028 0.00046
Br15 0.00246 0.00049 -0.00061
Br16 0.01884 -0.04385 0.00302
Br17 0.00088 0.00354 -0.00137
Br18 0.00079 -0.00050 0.00035
Br19 -0.00102 0.00035 0.00020
Br20 0.00045 0.00147 0.00169
Br21 0.00287 0.00123 -0.00072
Br22 -0.00027 -0.00155 -0.00033
Br23 -0.00015 -0.00153 -0.00209
Br24 0.00032 0.00004 0.00044
Br25 0.00006 -0.00105 -0.00115
Br26 -0.00125 0.00077 0.00044
Br27 0.00040 0.00108 0.00062
Br28 -0.01129 0.00724 0.00029
Br29 0.00122 -0.00050 0.00051
Br30 -0.00042 -0.00111 0.00023
Br31 -0.00157 -0.00199 -0.00306
Br32 -0.00230 0.00192 -0.00034
Ag1 0.00380 0.01202 0.00055
Ag2 -0.00058 0.00003 -0.00008
Ag3 0.00259 -0.00195 0.00023
Ag4 -0.00055 -0.00022 -0.00015

Br16 moved by -0.00153 -0.01492 0.00000; energy -152894.983285
O1 -0.00157 -0.00097 0.00046
O2 0.00133 0.00134 -0.00219
O3 -0.00548 0.00259 -0.00347
O4 -0.00041 -0.00096 -0.00062
Al1 0.00045 -0.00092 0.00019
Al2 0.00268 0.00067 0.00069
Al3 -0.00154 -0.00163 0.00176
Al4 0.01839 -0.01949 0.00722
Cr1 0.00049 0.00020 0.00054
Cr2 0.00082 0.00037 0.00051
Cr3 -0.00082 0.00209 -0.00069
Cr4 0.00091 -0.00414 0.00193
Ga1 0.00035 -0.00054 0.00091
Ga2 -0.00015 0.00240 0.00107
Ga3 0.00169 0.00321 -0.00055
Ga4 0.00006 0.00317 -0.00003
Br1 -0.00108 0.00085 -0.00066
Br2 0.00002 0.00009 -0.00003
Br3 -0.00011 -0.00022 0.00091
Br4 0.00014 0.00181 0.00196
Br5 0.00025 -0.00105 0.00078
Br6 0.00034 -0.00099 -0.00005
Br7 -0.00065 -0.00219 -0.00161
Br8 0.00023 0.00007 0.00028
Br9 0.00030 -0.00149 -0.00130
Br10 -0.00177 0.00027 0.00074
Br11 -0.00305 -0.00037 -0.00640
Br12 0.00192 -0.00290 0.00040
Br13 0.00080 -0.00020 0.00035
Br14 -0.00084 -0.00049 0.00036
Br15 0.00174 -0.00082 -0.00099
Br16 -0.02102 0.04147 -0.00437
Br17 -0.00147 -0.00143 0.00051
Br18 0.00049 -0.00016 0.00031
Br19 -0.00037 -0.00015 -0.00044
Br20 0.00003 0.00198 0.00134
Br21 -0.00333 -0.00131 0.00117
Br22 -0.00003 -0.00138 -0.00058
Br23 0.00047 -0.00194 -0.00210
Br24 0.00054 -0.00065 0.00015
Br25 0.00021 -0.00123 -0.00092
Br26 -0.00131 0.00056 0.00071
Br27 0.00076 0.00068 0.00043
Br28 0.00865 -0.00551 -0.00068
Br29 0.00107 -0.00040 0.00041
Br30 -0.00082 -0.00079 0.00011
Br31 0.00459 0.00081 0.00297
Br32 -0.00076 -0.00057 -0.00056
Ag1 -0.00175 -0.01029 0.00002
Ag2 -0.00065 -0.00014 0.00007
Ag3 -0.00012 0.00077 -0.00079
Ag4 -0.00062 -0.00004 -0.00025

Br16 moved by 0.00053 0.00501 0.01413; energy -152894.983357
O1 -0.00094 0.00065 0.00051
O2 0.00131 0.00127 -0.00134
O3 0.00486 0.00061 -0.00420
O4 -0.00031 -0.00109 -0.00039
Al1 -0.00054 -0.00008 -0.00071
Al2 0.00040 0.00109 0.00215
Al3 -0.00066 -0.00213 0.00069
Al4 0.02807 -0.00784 0.01871
Cr1 -0.00009 0.00083 0.00012
Cr2 0.00005 -0.00164 0.00115
Cr3 -0.00055 0.00161 -0.00070
Cr4 -0.00270 -0.00204 0.00023
Ga1 0.00105 -0.00352 -0.00108
Ga2 -0.00044 0.00238 0.00001
Ga3 0.00134 0.00069 -0.00023
Ga4 0.00017 0.00318 0.00022
Br1 -0.00067 0.00100 -0.00061
Br2 -0.00015 0.00028 0.00007
Br3 0.00012 -0.00066 0.00103
Br4 -0.00007 0.00193 0.00169
Br5 -0.00015 -0.00005 0.00102
Br6 0.00066 -0.00085 0.00025
Br7 0.00010 -0.00272 -0.00147
Br8 0.00128 -0.00054 0.00003
Br9 0.00017 -0.00143 -0.00119
Br10 -0.00153 0.00012 0.00092
Br11 0.00455 0.00343 0.00502
Br12 -0.00042 0.00310 0.00117
Br13 0.00076 -0.00025 0.00031
Br14 -0.00091 -0.00036 0.00060
Br15 0.00216 -0.00002 -0.00088
Br16 -0.03899 -0.00669 -0.02639
Br17 -0.00011 0.00129 -0.00057
Br18 0.00042 -0.00055 0.00109
Br19 -0.00085 0.00022 0.00013
Br20 0.00054 0.00166 0.00172
Br21 -0.00009 0.00018 -0.00008
Br22 -0.00015 -0.00139 -0.00016
Br23 0.00004 -0.00167 -0.00206
Br24 0.00040 -0.00017 0.00029
Br25 0.00014 -0.00118 -0.00101
Br26 -0.00135 0.00062 0.00071
Br27 0.00047 0.00098 0.00053
Br28 -0.00715 0.00547 -0.00175
Br29 0.00118 -0.00042 0.00053
Br30 -0.00045 -0.00094 0.00016
Br31 0.00680 -0.00286 0.00466
Br32 -0.00180 0.00118 -0.00050
Ag1 0.00284 0.00869 0.00019
Ag2 -0.00032 0.00004 -0.00039
Ag3 0.00214 -0.00130 0.00020
Ag4 -0.00060 -0.00013 -0.00041

Br16 moved by -0.00053 -0.00501 -0.01413; energy -152894.983376
O1 -0.00103 0.00003 0.00098
O2 0.00114 0.00113 -0.00236
O3 -0.00447 0.00004 0.00108
O4 -0.00020 -0.00065 -0.00128
Al1 0.00004 -0.00086 0.00153
Al2 0.00126 0.00194 -0.00136
Al3 -0.00108 -0.00169 0.00215
Al4 -0.03006 0.00385 -0.01687
Cr1 0.00052 0.00059 0.00061
Cr2 0.00013 -0.00082 0.00086
Cr3 -0.00091 0.00167 -0.00033
Cr4 0.00258 -0.00069 0.00063
Ga1 0.00059 -0.00238 -0.00089
Ga2 -0.00015 0.00284 0.00131
Ga3 0.00128 0.00237 -0.00129
Ga4 0.00015 0.00275 0.00073
Br1 -0.00134 0.00026 0.00003
Br2 -0.00013 0.00022 -0.00025
Br3 -0.00029 0.00080 -0.00153
Br4 0.00004 0.00185 0.00180
Br5 0.00013 -0.00094 0.00098
Br6 0.00039 -0.00093 -0.00037
Br7 -0.00063 -0.00227 -0.00161
Br8 -0.00084 0.00007 -0.00005
Br9 0.00046 -0.00165 -0.00131
Br10 -0.00186 0.00020 0.00072
Br11 -0.00223 -0.00078 -0.00513
Br12 0.00023 0.00068 0.00112
Br13 0.00075 -0.00008 0.00020
Br14 -0.00088 -0.00041 0.00023
Br15 0.00204 -0.00030 -0.00071
Br16 0.03723 0.00571 0.02571
Br17 -0.00044 0.00090 -0.00034
Br18 0.00087 -0.00011 -0.00046
Br19 -0.00054 -0.00002 -0.00037
Br20 -0.00007 0.00179 0.00131
Br21 -0.00045 -0.00030 0.00057
Br22 -0.00015 -0.00154 -0.00074
Br23 0.00029 -0.00180 -0.00213
Br24 0.00046 -0.00044 0.00030
Br25 0.00014 -0.00111 -0.00106
Br26 -0.00121 0.00071 0.00044
Br27 0.00068 0.00078 0.00052
Br28 0.00439 -0.00369 0.00141
Br29 0.00111 -0.00049 0.00039
Br30 -0.00079 -0.00095 0.00018
Br31 -0.00369 0.00161 -0.00466
Br32 -0.00125 0.00015 -0.00040
Ag1 -0.00107 -0.00789 0.00007
Ag2 -0.00092 -0.00015 0.00038
Ag3 0.00035 0.00012 -0.00076
Ag4 -0.00056 -0.00013 0.00001

Br17 moved by 0.01500 0.00003 0.00002; energy -152894.983159
O1 0.00702 0.01438 0.00354
O2 0.00115 0.00146 -0.00140
O3 0.00057 0.00068 -0.00152
O4 -0.00041 -0.00101 -0.00102
Al1 -0.00017 -0.00048 0.00060
Al2 0.00051 0.00119 0.00044
Al3 -0.00084 -0.00205 0.00093
Al4 -0.00197 -0.00228 0.00096
Cr1 0.00082 0.00019 0.00027
Cr2 0.02096 0.01502 -0.00146
Cr3 -0.00083 0.00171 -0.00060
Cr4 -0.00021 -0.00214 0.00071
Ga1 -0.00145 -0.00442 -0.00298
Ga2 -0.00013 0.00217 0.00035
Ga3 0.01497 0.01435 0.01997
Ga4 0.00021 0.00336 0.00043
Br1 -0.00080 0.00097 -0.00038
Br2 -0.00023 0.00029 0.00010
Br3 -0.00013 0.00009 -0.00028
Br4 -0.00042 0.00150 0.00099
Br5 0.00343 -0.00099 0.00723
Br6 0.00058 -0.00093 -0.00011
Br7 -0.00027 -0.00244 -0.00151
Br8 0.00031 -0.00017 -0.00005
Br9 0.00028 -0.00153 -0.00104
Br10 -0.00156 0.00037 0.00078
Br11 0.00109 0.00140 -0.00005
Br12 -0.00015 0.00276 0.00167
Br13 0.00090 -0.00032 0.00031
Br14 -0.00083 -0.00045 0.00024
Br15 0.00324 0.00314 -0.00126
Br16 -0.00050 0.00077 -0.00084
Br17 -0.05516 -0.04310 -0.01928
Br18 0.00063 -0.00029 0.00023
Br19 -0.00056 0.00018 0.00006
Br20 0.00008 0.00187 0.00158
Br21 -0.00018 0.00003 0.00023
Br22 -0.00022 -0.00148 -0.00034
Br23 -0.00103 -0.00584 -0.00058
Br24 0.00052 -0.00252 -0.00271
Br25 0.00015 -0.00128 -0.00104
Br26 -0.00107 0.00051 0.00104
Br27 0.00922 0.00375 -0.00312
Br28 0.00083 0.00152 -0.00159
Br29 0.00106 -0.00024 0.00054
Br30 -0.00120 -0.00094 0.00010
Br31 0.00310 0.00123 0.00064
Br32 -0.00107 0.00069 -0.00015
Ag1 0.00095 -0.00035 0.00014
Ag2 -0.00069 -0.00002 0.00014
Ag3 0.00012 -0.00023 -0.00028
Ag4 -0.00061 -0.00008 -0.00063

Br17 moved by -0.01500 -0.00003 -0.00002; energy -152894.983166
O1 -0.00898 -0.01384 -0.00213
O2 0.00130 0.00094 -0.00229
O3 -0.00012 0.00001 -0.00157
O4 -0.00012 -0.00074 -0.00064
Al1 -0.00032 -0.00045 0.00021
Al2 0.00110 0.00183 0.00040
Al3 -0.00090 -0.00176 0.00190
Al4 0.00025 -0.00169 0.00138
Cr1 -0.00038 0.00123 0.00047
Cr2 -0.02116 -0.01829 0.00388
Cr3 -0.00062 0.00159 -0.00044
Cr4 0.00006 -0.00060 0.00013
Ga1 0.00307 -0.00152 0.00102
Ga2 -0.00047 0.00305 0.00095
Ga3 -0.01209 -0.01150 -0.02180
Ga4 0.00011 0.00257 0.00050
Br1 -0.00121 0.00030 -0.00021
Br2 -0.00005 0.00020 -0.00028
Br3 -0.00004 0.00003 -0.00019
Br4 0.00039 0.00229 0.00249
Br5 -0.00344 0.00003 -0.00528
Br6 0.00047 -0.00085 -0.00001
Br7 -0.00025 -0.00255 -0.00157
Br8 0.00017 -0.00031 0.00001
Br9 0.00035 -0.00154 -0.00145
Br10 -0.00184 -0.00005 0.00086
Br11 0.00117 0.00120 -0.00014
Br12 -0.00004 0.00102 0.00062
Br13 0.00061 -0.00001 0.00020
Br14 -0.00097 -0.00033 0.00059
Br15 0.00096 -0.00351 -0.00033
Br16 -0.00145 -0.00150 -0.00035
Br17 0.05503 0.04644 0.01828
Br18 0.00065 -0.00037 0.00042
Br19 -0.00083 0.00002 -0.00029
Br20 0.00040 0.00158 0.00146
Br21 -0.00034 -0.00015 0.00025
Br22 -0.00008 -0.00145 -0.00056
Br23 0.00134 0.00240 -0.00362
Br24 0.00032 0.00194 0.00335
Br25 0.00012 -0.00100 -0.00102
Br26 -0.00149 0.00081 0.00014
Br27 -0.00837 -0.00209 0.00433
Br28 -0.00351 0.00028 0.00117
Br29 0.00123 -0.00066 0.00038
Br30 -0.00005 -0.00096 0.00022
Br31 0.00000 -0.00236 -0.00068
Br32 -0.00198 0.00065 -0.00075
Ag1 0.00075 0.00089 0.00022
Ag2 -0.00054 -0.00008 -0.00015
Ag3 0.00233 -0.00095 -0.00029
Ag4 -0.00055 -0.00019 0.00022

Br17 moved by 0.00153 0.01492 0.00000; energy -152894.982830
O1 0.01344 0.01664 0.00473
O2 0.00121 0.00138 -0.00163
O3 0.00072 0.00119 -0.00147
O4 -0.00058 -0.00114 -0.00117
Al1 -0.00005 -0.00058 0.00085
Al2 0.00066 0.00075 0.00042
Al3 -0.00094 -0.00161 0.00130
Al4 -0.00177 -0.00415 0.00092
Cr1 0.00043 0.00036 0.00026
Cr2 0.01874 0.03562 -0.00414
Cr3 -0.00023 0.00294 0.00050
Cr4 -0.00040 -0.00289 0.00087
Ga1 -0.00189 -0.00485 -0.00392
Ga2 -0.00039 0.00232 0.00091
Ga3 0.01539 0.02902 0.03357
Ga4 0.00043 0.00316 -0.00043
Br1 -0.00064 0.00120 -0.00043
Br2 -0.00008 0.00007 0.00004
Br3 -0.00014 0.00012 -0.00031
Br4 -0.00047 0.00145 0.00045
Br5 -0.00163 -0.00159 -0.00009
Br6 0.00050 -0.00104 -0.00023
Br7 -0.00025 -0.00260 -0.00155
Br8 0.00024 -0.00006 0.00002
Br9 0.00031 -0.00148 -0.00127
Br10 -0.00152 0.00034 0.00065
Br11 0.00084 0.00170 -0.00003
Br12 -0.00015 0.00290 0.00178
Br13 0.00083 -0.00027 0.00039
Br14 -0.00080 -0.00057 0.00017
Br15 0.00513 0.00379 -0.00131
Br16 -0.00057 0.00225 -0.00131
Br17 -0.04912 -0.09555 -0.03112
Br18 0.00056 -0.00021 0.00013
Br19 -0.00075 0.00000 -0.00013
Br20 0.00018 0.00187 0.00167
Br21 -0.00027 0.00014 0.00018
Br22 -0.00016 -0.00150 -0.00043
Br23 -0.00131 0.00771 -0.00579
Br24 -0.00021 0.00070 0.00451
Br25 0.00006 -0.00100 -0.00086
Br26 -0.00176 0.00048 0.00114
Br27 0.00198 -0.00063 0.00030
Br28 0.00082 0.00159 -0.00122
Br29 0.00118 -0.00035 0.00046
Br30 -0.00132 0.00049 0.00290
Br31 0.00369 0.00187 0.00060
Br32 -0.00052 0.00038 0.00003
Ag1 0.00092 -0.00067 0.00005
Ag2 -0.00062 -0.00011 0.00027
Ag3 0.00094 0.00041 -0.00066
Ag4 -0.00067 0.00000 -0.00061

Br17 moved by -0.00153 -0.01492 0.00000; energy -152894.982783
O1 -0.01570 -0.01624 -0.00336
O2 0.00124 0.00102 -0.00204
O3 -0.00026 -0.00050 -0.00163
O4 0.00006 -0.00061 -0.00051
Al1 -0.00044 -0.00036 -0.00003
Al2 0.00096 0.00227 0.00043
Al3 -0.00080 -0.00220 0.00152
Al4 0.00005 0.00017 0.00144
Cr1 0.00002 0.00106 0.00046
Cr2 -0.02019 -0.04028 0.00720
Cr3 -0.00120 0.00032 -0.00151
Cr4 0.00026 0.00012 -0.00002
Ga1 0.00350 -0.00110 0.00198
Ga2 -0.00021 0.00288 0.00038
Ga3 -0.01326 -0.02619 -0.03648
Ga4 -0.00011 0.00277 0.00138
Br1 -0.00137 0.00007 -0.00016
Br2 -0.00020 0.00042 -0.00022
Br3 -0.00003 0.00000 -0.00017
Br4 0.00045 0.00236 0.00300
Br5 0.00169 0.00059 0.00216
Br6 0.00055 -0.00073 0.00010
Br7 -0.00028 -0.00239 -0.00153
Br8 0.00023 -0.00043 -0.00006
Br9 0.00033 -0.00159 -0.00122
Br10 -0.00188 -0.00002 0.00099
Br11 0.00141 0.00091 -0.00017
Br12 -0.00004 0.00089 0.00051
Br13 0.00067 -0.00006 0.00012
Br14 -0.00101 -0.00019 0.00065
Br15 -0.00099 -0.00420 -0.00028
Br16 -0.00136 -0.00288 0.00008
Br17 0.05077 0.10064 0.03050
Br18 0.00072 -0.00045 0.00052
Br19 -0.00064 0.00020 -0.00010
Br20 0.00030 0.00158 0.00137
Br21 -0.00025 -0.00025 0.00030
Br22 -0.00014 -0.00143 -0.00046
Br23 0.00170 -0.01150 0.00171
Br24 0.00108 -0.00128 -0.00392
Br25 0.00021 -0.00129 -0.00121
Br26 -0.00081 0.00086 0.00000
Br27 -0.00076 0.00243 0.00072
Br28 -0.00353 0.00016 0.00083
Br29 0.00111 -0.00055 0.00046
Br30 0.00005 -0.00236 -0.00249
Br31 -0.00056 -0.00299 -0.00064
Br32 -0.00253 0.00096 -0.00093
Ag1 0.00077 0.00120 0.00031
Ag2 -0.00061 0.00000 -0.00029
Ag3 0.00152 -0.00158 0.00011
Ag4 -0.00049 -0.00026 0.00019

Br17 moved by 0.00053 0.00501 0.01413; energy -152894.982757
O1 0.01353 0.01861 -0.00325
O2 0.00108 0.00136 -0.00050
O3 0.00028 0.00039 -0.00211
O4 -0.00014 -0.00085 0.00013
Al1 -0.00032 -0.00024 -0.00039
Al2 0.00079 0.00138 0.00130
Al3 -0.00082 -0.00234 -0.00059
Al4 -0.00147 -0.00242 0.00208
Cr1 0.00065 0.00056 0.00004
Cr2 0.00506 0.00800 0.01366
Cr3 -0.00150 0.00286 -0.00134
Cr4 -0.00032 -0.00201 0.00080
Ga1 -0.00149 -0.00614 0.00112
Ga2 -0.00056 0.00262 -0.00056
Ga3 0.01754 0.03051 0.05833
Ga4 0.00041 0.00187 -0.00167
Br1 -0.00091 0.00078 -0.00066
Br2 -0.00012 0.00022 0.00046
Br3 -0.00017 0.00008 0.00000
Br4 -0.00078 -0.00072 0.00479
Br5 0.00765 -0.00087 0.00874
Br6 0.00046 -0.00113 0.00021
Br7 -0.00021 -0.00251 -0.00151
Br8 0.00036 -0.00028 -0.00019
Br9 0.00038 -0.00174 -0.00085
Br10 -0.00158 0.00017 0.00121
Br11 0.00103 0.00133 -0.00016
Br12 -0.00002 0.00257 0.00099
Br13 0.00080 -0.00007 0.00059
Br14 -0.00061 -0.00060 0.00058
Br15 0.00105 -0.00149 -0.00382
Br16 -0.00092 -0.00038 -0.00063
Br17 -0.03354 -0.05790 -0.09323
Br18 0.00071 -0.00042 0.00052
Br19 -0.00057 0.00047 0.00049
Br20 0.00012 0.00187 0.00163
Br21 -0.00033 0.00005 0.00000
Br22 -0.00007 -0.00148 0.00008
Br23 0.00054 -0.00155 -0.00318
Br24 -0.00119 0.00601 0.00906
Br25 -0.00017 -0.00026 -0.00043
Br26 -0.00115 0.00047 0.00231
Br27 -0.00303 0.00005 0.00029
Br28 -0.00157 0.00033 -0.00002
Br29 0.00139 -0.00044 0.00075
Br30 -0.00179 0.00193 0.00496
Br31 0.00299 0.00099 0.00004
Br32 -0.00099 0.00091 -0.00066
Ag1 0.00093 0.00001 0.00046
Ag2 -0.00083 0.00013 -0.00030
Ag3 0.00014 -0.00054 0.00156
Ag4 -0.00071 -0.00016 -0.00114

Br17 moved by -0.00053 -0.00501 -0.01413; energy -152894.982732
O1 -0.01566 -0.01811 0.00471
O2 0.00137 0.00104 -0.00319
O3 0.00017 0.00030 -0.00098
O4 -0.00038 -0.00091 -0.00180
Al1 -0.00017 -0.00069 0.00121
Al2 0.00082 0.00163 -0.00047
Al3 -0.00092 -0.00148 0.00343
Al4 -0.00023 -0.00154 0.00025
Cr1 -0.00020 0.00087 0.00071
Cr2 -0.00482 -0.01033 -0.01156
Cr3 0.00005 0.00044 0.00033
Cr4 0.00019 -0.00073 0.00004
Ga1 0.00310 0.00022 -0.00312
Ga2 -0.00003 0.00259 0.00187
Ga3 -0.01688 -0.03023 -0.06437
Ga4 -0.00009 0.00407 0.00261
Br1 -0.00110 0.00048 0.00008
Br2 -0.00016 0.00028 -0.00064
Br3 0.00000 0.00005 -0.00048
Br4 0.00072 0.00443 -0.00123
Br5 -0.00781 -0.00008 -0.00688
Br6 0.00059 -0.00065 -0.00033
Br7 -0.00032 -0.00248 -0.00158
Br8 0.00011 -0.00021 0.00015
Br9 0.00025 -0.00134 -0.00165
Br10 -0.00181 0.00016 0.00042
Br11 0.00122 0.00127 -0.00003
Br12 -0.00018 0.00122 0.00130
Br13 0.00071 -0.00027 -0.00007
Br14 -0.00119 -0.00017 0.00025
Br15 0.00318 0.00119 0.00224
Br16 -0.00102 -0.00035 -0.00056
Br17 0.03515 0.06286 0.09692
Br18 0.00057 -0.00024 0.00013
Br19 -0.00082 -0.00027 -0.00073
Br20 0.00035 0.00159 0.00141
Br21 -0.00019 -0.00016 0.00049
Br22 -0.00023 -0.00146 -0.00098
Br23 -0.00023 -0.00186 -0.00102
Br24 0.00212 -0.00677 -0.00868
Br25 0.00044 -0.00203 -0.00163
Br26 -0.00140 0.00085 -0.00113
Br27 0.00422 0.00169 0.00073
Br28 -0.00116 0.00145 -0.00036
Br29 0.00090 -0.00045 0.00018
Br30 0.00049 -0.00369 -0.00441
Br31 0.00010 -0.00216 -0.00009
Br32 -0.00206 0.00043 -0.00025
Ag1 0.00077 0.00053 -0.00010
Ag2 -0.00040 -0.00023 0.00029
Ag3 0.00233 -0.00063 -0.00213
Ag4 -0.00046 -0.00010 0.00073

Br18 moved by 0.01500 0.00003 0.00002; energy -152894.982996
O1 -0.00104 0.00005 0.00095
O2 0.00123 0.00074 -0.00209
O3 0.00003 0.00053 -0.00137
O4 -0.00416 -0.00241 0.00108
Al1 0.05088 -0.04386 0.03177
Al2 0.00136 0.00063 -0.00023
Al3 -0.00147 -0.00133 0.00144
Al4 0.00001 -0.00259 0.00073
Cr1 -0.00003 0.00078 0.00063
Cr2 -0.00013 -0.00105 0.00058
Cr3 0.00172 0.00263 -0.00172
Cr4 0.00030 -0.00152 0.00064
Ga1 0.00054 -0.00234 -0.00094
Ga2 -0.00072 0.00415 0.00227
Ga3 0.00128 0.00178 -0.00104
Ga4 0.00250 0.00295 0.00112
Br1 -0.00110 0.00070 -0.00027
Br2 0.00013 0.00006 0.00006
Br3 0.00809 -0.00790 0.00023
Br4 -0.00020 0.00199 0.00196
Br5 0.00006 -0.00058 0.00107
Br6 0.00360 -0.00295 0.00869
Br7 -0.00034 -0.00246 -0.00159
Br8 0.00252 0.00062 0.00194
Br9 0.00587 -0.00482 -0.00228
Br10 -0.00169 0.00018 0.00045
Br11 0.00089 0.00144 -0.00004
Br12 -0.00004 0.00166 0.00118
Br13 0.00134 0.00276 -0.00061
Br14 -0.00051 0.00074 -0.00223
Br15 0.00200 -0.00026 -0.00075
Br16 -0.00113 -0.00020 -0.00088
Br17 -0.00029 0.00101 -0.00035
Br18 -0.07800 0.04976 -0.02988
Br19 -0.00031 -0.00032 -0.00023
Br20 0.00032 0.00172 0.00129
Br21 -0.00073 0.00037 0.00031
Br22 -0.00008 -0.00149 -0.00053
Br23 0.00016 -0.00182 -0.00182
Br24 0.00042 -0.00036 0.00035
Br25 -0.00007 -0.00124 -0.00106
Br26 -0.00163 0.00025 0.00068
Br27 0.00066 0.00080 0.00055
Br28 -0.00170 0.00072 0.00044
Br29 0.00196 -0.00078 0.00046
Br30 -0.00053 -0.00103 0.00018
Br31 0.00147 -0.00052 0.00002
Br32 -0.00133 0.00047 -0.00041
Ag1 0.00101 0.00030 0.00034
Ag2 0.00634 0.00238 -0.01046
Ag3 0.00109 -0.00040 -0.00039
Ag4 -0.00053 0.00006 -0.00025

Br18 moved by -0.01500 -0.00003 -0.00002; energy -152894.982974
O1 -0.00092 0.00063 0.00053
O2 0.00123 0.00166 -0.00161
O3 0.00042 0.00015 -0.00172
O4 0.00366 0.00056 -0.00263
Al1 -0.05263 0.04514 -0.03271
Al2 0.00028 0.00238 0.00106
Al3 -0.00027 -0.00248 0.00141
Al4 -0.00169 -0.00136 0.00161
Cr1 0.00047 0.00064 0.00011
Cr2 0.00030 -0.00141 0.00143
Cr3 -0.00319 0.00064 0.00066
Cr4 -0.00043 -0.00121 0.00019
Ga1 0.00110 -0.00356 -0.00104
Ga2 0.00012 0.00108 -0.00094
Ga3 0.00135 0.00127 -0.00047
Ga4 -0.00214 0.00302 -0.00017
Br1 -0.00091 0.00056 -0.00031
Br2 -0.00041 0.00043 -0.00025
Br3 -0.00839 0.00819 -0.00070
Br4 0.00017 0.00179 0.00153
Br5 -0.00006 -0.00040 0.00093
Br6 -0.00255 0.00119 -0.00890
Br7 -0.00018 -0.00253 -0.00150
Br8 -0.00198 -0.00108 -0.00192
Br9 -0.00509 0.00167 -0.00022
Br10 -0.00170 0.00014 0.00118
Br11 0.00137 0.00117 -0.00016
Br12 -0.00015 0.00212 0.00111
Br13 0.00018 -0.00304 0.00111
Br14 -0.00126 -0.00151 0.00306
Br15 0.00220 -0.00006 -0.00084
Br16 -0.00082 -0.00054 -0.00030
Br17 -0.00027 0.00117 -0.00055
Br18 0.07978 -0.05293 0.03308
Br19 -0.00107 0.00050 -0.00001
Br20 0.00016 0.00174 0.00174
Br21 0.00021 -0.00050 0.00016
Br22 -0.00022 -0.00144 -0.00037
Br23 0.00016 -0.00165 -0.00236
Br24 0.00044 -0.00025 0.00025
Br25 0.00034 -0.00105 -0.00101
Br26 -0.00094 0.00108 0.00047
Br27 0.00050 0.00095 0.00050
Br28 -0.00107 0.00107 -0.00081
Br29 0.00034 -0.00014 0.00046
Br30 -0.00071 -0.00086 0.00017
Br31 0.00159 -0.00067 -0.00008
Br32 -0.00173 0.00086 -0.00049
Ag1 0.00069 0.00024 0.00002
Ag2 -0.00698 -0.00227 0.00960
Ag3 0.00139 -0.00078 -0.00017
Ag4 -0.00063 -0.00032 -0.00015

Br18 moved by 0.00153 0.01492 0.00000; energy -152894.983082
O1 -0.00100 0.00056 0.00042
O2 0.00148 0.00163 -0.00168
O3 0.00015 -0.00016 -0.00198
O4 -0.00213 0.00737 -0.01328
Al1 -0.04258 0.05425 -0.03512
Al2 0.00021 0.00346 0.00092
Al3 -0.00052 -0.00261 0.00129
Al4 -0.00112 -0.00177 0.00243
Cr1 0.00028 0.00035 0.00031
Cr2 0.00034 -0.00140 0.00151
Cr3 -0.00002 0.00375 0.00314
Cr4 -0.00015 -0.00113 0.00034
Ga1 0.00101 -0.00323 -0.00101
Ga2 -0.00073 0.00222 -0.00012
Ga3 0.00144 0.00111 -0.00037
Ga4 -0.00214 -0.00038 0.00087
Br1 -0.00095 0.00046 -0.00024
Br2 -0.00030 0.00048 -0.00018
Br3 -0.00594 0.00200 -0.00051
Br4 -0.00010 0.00173 0.00142
Br5 -0.00010 -0.00035 0.00088
Br6 0.00051 -0.00264 0.00071
Br7 -0.00024 -0.00251 -0.00153
Br8 0.00056 -0.00072 0.00005
Br9 -0.00069 -0.00104 -0.00141
Br10 -0.00163 0.00021 0.00105
Br11 0.00121 0.00117 -0.00008
Br12 -0.00015 0.00196 0.00110
Br13 0.00181 0.00128 0.00004
Br14 -0.00031 -0.00106 0.00004
Br15 0.00208 -0.00010 -0.00079
Br16 -0.00081 -0.00054 -0.00079
Br17 -0.00025 0.00120 -0.00058
Br18 0.04471 -0.07070 0.05191
Br19 -0.00095 0.00074 -0.00003
Br20 0.00022 0.00173 0.00154
Br21 0.00013 0.00129 0.00233
Br22 -0.00005 -0.00128 -0.00043
Br23 -0.00007 -0.00184 -0.00264
Br24 0.00037 -0.00020 0.00027
Br25 0.00004 -0.00048 -0.00086
Br26 -0.00121 0.00092 -0.00013
Br27 0.00045 0.00098 0.00043
Br28 -0.00168 0.00284 -0.00284
Br29 0.00148 0.00004 0.00072
Br30 -0.00067 -0.00080 0.00026
Br31 0.00152 -0.00067 -0.00019
Br32 -0.00162 0.00082 -0.00047
Ag1 0.00105 0.00060 -0.00010
Ag2 0.00609 0.00213 -0.00635
Ag3 0.00154 -0.00090 -0.00009
Ag4 -0.00052 -0.00074 -0.00018

Br18 moved by -0.00153 -0.01492 0.00000; energy -152894.983093
O1 -0.00096 0.00012 0.00107
O2 0.00097 0.00077 -0.00202
O3 0.00030 0.00086 -0.00112
O4 0.00155 -0.00902 0.01143
Al1 0.04020 -0.05426 0.03443
Al2 0.00142 -0.00043 -0.00005
Al3 -0.00123 -0.00120 0.00156
Al4 -0.00055 -0.00221 -0.00012
Cr1 0.00016 0.00107 0.00043
Cr2 -0.00017 -0.00106 0.00049
Cr3 -0.00144 -0.00043 -0.00417
Cr4 0.00003 -0.00161 0.00050
Ga1 0.00062 -0.00266 -0.00096
Ga2 0.00014 0.00298 0.00143
Ga3 0.00119 0.00195 -0.00114
Ga4 0.00244 0.00633 0.00007
Br1 -0.00106 0.00081 -0.00035
Br2 0.00003 0.00001 0.00000
Br3 0.00573 -0.00189 0.00004
Br4 0.00007 0.00205 0.00207
Br5 0.00010 -0.00063 0.00112
Br6 0.00059 0.00085 -0.00076
Br7 -0.00029 -0.00248 -0.00156
Br8 -0.00011 0.00023 -0.00010
Br9 0.00130 -0.00202 -0.00109
Br10 -0.00177 0.00011 0.00058
Br11 0.00105 0.00143 -0.00011
Br12 -0.00004 0.00182 0.00119
Br13 -0.00029 -0.00160 0.00047
Br14 -0.00149 0.00028 0.00080
Br15 0.00213 -0.00023 -0.00080
Br16 -0.00114 -0.00019 -0.00039
Br17 -0.00032 0.00098 -0.00032
Br18 -0.04147 0.06916 -0.04978
Br19 -0.00043 -0.00058 -0.00020
Br20 0.00026 0.00172 0.00150
Br21 -0.00064 -0.00135 -0.00180
Br22 -0.00025 -0.00165 -0.00048
Br23 0.00040 -0.00163 -0.00154
Br24 0.00050 -0.00040 0.00032
Br25 0.00024 -0.00181 -0.00121
Br26 -0.00136 0.00041 0.00128
Br27 0.00071 0.00077 0.00062
Br28 -0.00108 -0.00110 0.00256
Br29 0.00079 -0.00096 0.00019
Br30 -0.00057 -0.00109 0.00009
Br31 0.00153 -0.00053 0.00014
Br32 -0.00143 0.00051 -0.00043
Ag1 0.00064 -0.00006 0.00046
Ag2 -0.00731 -0.00236 0.00633
Ag3 0.00093 -0.00027 -0.00047
Ag4 -0.00064 0.00049 -0.00022

Br18 moved by 0.00053 0.00501 0.01413; energy -152894.983274
O1 -0.00090 0.00029 0.00140
O2 0.00143 0.00136 -0.00211
O3 0.00046 0.00031 -0.00024
O4 0.00005 -0.00674 -0.00052
Al1 0.02172 -0.02141 0.02860
Al2 -0.00042 0.00132 -0.00195
Al3 -0.00128 -0.00176 0.00212
Al4 -0.00118 -0.00146 -0.00038
Cr1 0.00012 0.00044 0.00033
Cr2 -0.00023 -0.00070 0.00034
Cr3 -0.00057 0.00390 -0.00211
Cr4 -0.00006 -0.00152 -0.00038
Ga1 0.00072 -0.00329 -0.00203
Ga2 -0.00055 0.00188 0.00076
Ga3 0.00137 0.00173 -0.00130
Ga4 0.00150 0.00416 0.00182
Br1 -0.00083 0.00067 0.00020
Br2 -0.00004 0.00022 -0.00021
Br3 -0.00362 0.00200 -0.00207
Br4 0.00030 0.00158 0.00199
Br5 0.00004 -0.00057 0.00113
Br6 0.00642 -0.00337 0.00823
Br7 -0.00024 -0.00244 -0.00140
Br8 0.00234 0.00027 0.00137
Br9 -0.00119 -0.00096 -0.00100
Br10 -0.00161 0.00032 0.00069
Br11 0.00105 0.00137 0.00018
Br12 -0.00023 0.00215 0.00137
Br13 0.00027 -0.00043 0.00021
Br14 -0.00099 -0.00172 0.00466
Br15 0.00211 -0.00026 -0.00033
Br16 -0.00120 -0.00038 0.00012
Br17 -0.00036 0.00095 -0.00023
Br18 -0.01480 0.02716 -0.05216
Br19 -0.00046 -0.00001 -0.00035
Br20 0.00030 0.00168 0.00172
Br21 -0.00007 0.00239 0.00248
Br22 -0.00012 -0.00146 -0.00065
Br23 0.00043 -0.00194 -0.00166
Br24 0.00037 -0.00030 0.00041
Br25 0.00012 -0.00144 -0.00133
Br26 -0.00168 0.00016 0.00050
Br27 0.00079 0.00072 0.00067
Br28 -0.00094 -0.00120 0.00198
Br29 0.00111 -0.00004 0.00051
Br30 -0.00062 -0.00095 0.00017
Br31 0.00159 -0.00061 0.00031
Br32 -0.00143 0.00065 -0.00028
Ag1 0.00120 0.00004 -0.00057
Ag2 -0.01046 -0.00220 0.00959
Ag3 0.00090 -0.00039 -0.00051
Ag4 -0.00064 -0.00018 -0.00010

Br18 moved by -0.00053 -0.00501 -0.01413; energy -152894.983269
O1 -0.00106 0.00039 0.00009
O2 0.00103 0.00104 -0.00158
O3 -0.00001 0.00038 -0.00282
O4 -0.00057 0.00497 -0.00108
Al1 -0.02230 0.02078 -0.02740
Al2 0.00202 0.00168 0.00275
Al3 -0.00046 -0.00206 0.00073
Al4 -0.00051 -0.00249 0.00267
Cr1 0.00032 0.00098 0.00039
Cr2 0.00041 -0.00176 0.00166
Cr3 -0.00089 -0.00062 0.00104
Cr4 -0.00008 -0.00121 0.00120
Ga1 0.00091 -0.00261 0.00005
Ga2 -0.00005 0.00332 0.00053
Ga3 0.00126 0.00132 -0.00021
Ga4 -0.00118 0.00181 -0.00088
Br1 -0.00118 0.00059 -0.00077
Br2 -0.00024 0.00028 0.00003
Br3 0.00348 -0.00191 0.00158
Br4 -0.00033 0.00220 0.00150
Br5 -0.00005 -0.00041 0.00087
Br6 -0.00551 0.00162 -0.00849
Br7 -0.00028 -0.00255 -0.00168
Br8 -0.00181 -0.00074 -0.00137
Br9 0.00181 -0.00210 -0.00149
Br10 -0.00179 0.00000 0.00096
Br11 0.00121 0.00123 -0.00037
Br12 0.00004 0.00163 0.00093
Br13 0.00124 0.00008 0.00031
Br14 -0.00081 0.00097 -0.00390
Br15 0.00209 -0.00007 -0.00126
Br16 -0.00076 -0.00036 -0.00128
Br17 -0.00020 0.00123 -0.00066
Br18 0.01573 -0.02836 0.05270
Br19 -0.00093 0.00020 0.00012
Br20 0.00018 0.00177 0.00132
Br21 -0.00045 -0.00241 -0.00195
Br22 -0.00017 -0.00147 -0.00025
Br23 -0.00011 -0.00153 -0.00251
Br24 0.00049 -0.00030 0.00019
Br25 0.00016 -0.00086 -0.00074
Br26 -0.00089 0.00117 0.00065
Br27 0.00036 0.00103 0.00039
Br28 -0.00181 0.00292 -0.00229
Br29 0.00118 -0.00086 0.00041
Br30 -0.00062 -0.00095 0.00017
Br31 0.00147 -0.00059 -0.00036
Br32 -0.00162 0.00068 -0.00062
Ag1 0.00050 0.00050 0.00092
Ag2 0.00974 0.00227 -0.00983
Ag3 0.00156 -0.00079 -0.00005
Ag4 -0.00052 -0.00009 -0.00030

Br19 moved by 0.01500 0.00003 0.00002; energy -152894.982671
O1 -0.00069 0.00037 0.00044
O2 0.01072 0.00362 -0.01442
O3 -0.00003 -0.00018 -0.00192
O4 -0.00012 -0.00069 -0.00038
Al1 -0.00118 0.00001 0.00004
Al2 0.00102 0.00168 0.00054
Al3 0.09714 -0.05152 -0.06194
Al4 -0.00126 -0.00046 0.00203
Cr1 0.00177 0.00053 0.00396
Cr2 0.00010 -0.00117 0.00119
Cr3 -0.00083 0.00178 -0.00071
Cr4 0.00017 -0.00145 0.00064
Ga1 0.00163 -0.00338 -0.00133
Ga2 -0.00456 -0.00058 0.00014
Ga3 0.00014 0.00284 -0.00088
Ga4 0.00110 0.00268 -0.00009
Br1 -0.00103 0.00061 -0.00035
Br2 0.00814 -0.00653 -0.00170
Br3 0.00028 -0.00016 -0.00033
Br4 0.00002 0.00184 0.00166
Br5 0.00245 -0.00043 0.00313
Br6 0.00059 -0.00090 0.00005
Br7 -0.00062 -0.00244 -0.00215
Br8 0.00017 -0.00030 -0.00007
Br9 0.00074 -0.00133 -0.00117
Br10 -0.00123 0.00063 0.00072
Br11 0.00108 0.00130 -0.00019
Br12 -0.00017 0.00199 0.00136
Br13 0.00056 -0.00023 0.00026
Br14 -0.00090 -0.00041 0.00044
Br15 0.00202 -0.00008 -0.00092
Br16 -0.00063 -0.00073 -0.00064
Br17 -0.00015 0.00103 -0.00030
Br18 0.00102 -0.00063 0.00066
Br19 -0.12087 0.05714 0.07539
Br20 0.00003 0.00204 0.00151
Br21 -0.00028 -0.00010 0.00018
Br22 -0.00081 -0.00218 -0.00229
Br23 0.00018 -0.00177 -0.00209
Br24 0.00268 -0.00049 -0.00094
Br25 0.00072 0.00011 -0.00021
Br26 -0.00135 0.00061 0.00075
Br27 0.00058 0.00083 0.00047
Br28 -0.00111 -0.00078 -0.00172
Br29 0.00399 -0.00089 0.00152
Br30 -0.00045 -0.00099 -0.00019
Br31 0.00148 -0.00082 -0.00064
Br32 -0.00214 0.00077 -0.00022
Ag1 0.00073 0.00041 0.00025
Ag2 -0.00027 0.00007 -0.00019
Ag3 0.00207 -0.00063 0.00008
Ag4 -0.00265 -0.00063 0.00054

Br19 moved by -0.01500 -0.00003 -0.00002; energy -152894.982711
O1 -0.00129 0.00031 0.00106
O2 -0.00823 -0.00125 0.01056
O3 0.00049 0.00087 -0.00116
O4 -0.00040 -0.00107 -0.00129
Al1 0.00069 -0.00094 0.00077
Al2 0.00060 0.00134 0.00030
Al3 -0.09514 0.04479 0.06093
Al4 -0.00042 -0.00350 0.00030
Cr1 -0.00130 0.00092 -0.00323
Cr2 0.00008 -0.00129 0.00082
Cr3 -0.00063 0.00150 -0.00031
Cr4 -0.00030 -0.00128 0.00019
Ga1 0.00002 -0.00252 -0.00064
Ga2 0.00400 0.00578 0.00116
Ga3 0.00252 0.00017 -0.00062
Ga4 -0.00080 0.00326 0.00105
Br1 -0.00099 0.00065 -0.00023
Br2 -0.00831 0.00689 0.00150
Br3 -0.00045 0.00028 -0.00014
Br4 -0.00005 0.00194 0.00183
Br5 -0.00241 -0.00051 -0.00108
Br6 0.00046 -0.00088 -0.00017
Br7 0.00009 -0.00255 -0.00094
Br8 0.00030 -0.00018 0.00003
Br9 -0.00012 -0.00173 -0.00132
Br10 -0.00218 -0.00031 0.00091
Br11 0.00118 0.00130 -0.00001
Br12 -0.00002 0.00179 0.00093
Br13 0.00095 -0.00010 0.00025
Br14 -0.00090 -0.00036 0.00038
Br15 0.00218 -0.00025 -0.00067
Br16 -0.00132 -0.00001 -0.00055
Br17 -0.00042 0.00116 -0.00060
Br18 0.00026 -0.00003 -0.00002
Br19 0.11572 -0.05394 -0.07173
Br20 0.00045 0.00142 0.00154
Br21 -0.00025 -0.00001 0.00030
Br22 0.00047 -0.00073 0.00145
Br23 0.00014 -0.00170 -0.00210
Br24 -0.00190 -0.00012 0.00159
Br25 -0.00044 -0.00243 -0.00187
Br26 -0.00121 0.00072 0.00039
Br27 0.00057 0.00093 0.00059
Br28 -0.00165 0.00255 0.00136
Br29 -0.00181 0.00002 -0.00064
Br30 -0.00080 -0.00091 0.00054
Br31 0.00158 -0.00037 0.00059
Br32 -0.00093 0.00058 -0.00070
Ag1 0.00096 0.00014 0.00011
Ag2 -0.00096 -0.00017 0.00018
Ag3 0.00040 -0.00054 -0.00062
Ag4 0.00149 0.00037 -0.00094

Br19 moved by 0.00153 0.01492 0.00000; energy -152894.983322
O1 -0.00127 -0.00005 0.00117
O2 0.00452 -0.00178 -0.00665
O3 0.00027 0.00060 -0.00158
O4 0.00002 -0.00002 -0.00078
Al1 0.00014 -0.00125 0.00095
Al2 0.00090 0.00115 0.00044
Al3 -0.03995 0.02974 0.02945
Al4 -0.00074 -0.00264 0.00065
Cr1 0.00144 0.00332 0.00100
Cr2 0.00030 -0.00115 0.00066
Cr3 -0.00080 0.00114 -0.00064
Cr4 -0.00001 -0.00118 0.00072
Ga1 0.00095 -0.00271 -0.00070
Ga2 -0.00114 0.00245 0.00169
Ga3 0.00136 0.00245 -0.00149
Ga4 0.00035 0.00168 -0.00028
Br1 -0.00099 0.00067 -0.00030
Br2 -0.00728 0.00234 0.00106
Br3 -0.00028 0.00034 -0.00020
Br4 -0.00005 0.00193 0.00188
Br5 0.00108 -0.00114 0.00187
Br6 0.00060 -0.00071 -0.00015
Br7 -0.00023 -0.00264 -0.00147
Br8 0.00017 -0.00016 0.00001
Br9 0.00057 -0.00133 -0.00153
Br10 -0.00205 -0.00021 0.00041
Br11 0.00113 0.00132 -0.00007
Br12 -0.00011 0.00187 0.00104
Br13 0.00071 0.00020 0.00030
Br14 -0.00099 -0.00025 0.00041
Br15 0.00205 -0.00023 -0.00082
Br16 -0.00112 -0.00014 -0.00056
Br17 -0.00019 0.00097 -0.00001
Br18 0.00026 0.00035 0.00001
Br19 0.04235 -0.03858 -0.03409
Br20 0.00035 0.00146 0.00103
Br21 -0.00033 0.00006 0.00020
Br22 -0.00255 -0.00046 0.00592
Br23 0.00015 -0.00170 -0.00201
Br24 0.00078 -0.00010 -0.00005
Br25 0.00112 0.00145 0.00016
Br26 -0.00120 0.00089 0.00072
Br27 0.00043 0.00096 0.00075
Br28 -0.00242 0.00270 0.00259
Br29 0.00098 -0.00064 0.00043
Br30 -0.00069 -0.00126 0.00023
Br31 0.00151 -0.00053 0.00034
Br32 -0.00169 0.00100 -0.00130
Ag1 0.00089 0.00011 0.00022
Ag2 -0.00066 -0.00083 0.00027
Ag3 0.00120 -0.00029 -0.00090
Ag4 0.00012 0.00075 -0.00100

Br19 moved by -0.00153 -0.01492 0.00000; energy -152894.983323
O1 -0.00069 0.00073 0.00031
O2 -0.00214 0.00414 0.00303
O3 0.00018 0.00009 -0.00151
O4 -0.00054 -0.00173 -0.00090
Al1 -0.00062 0.00031 -0.00012
Al2 0.00072 0.00186 0.00039
Al3 0.03875 -0.03311 -0.02695
Al4 -0.00094 -0.00132 0.00167
Cr1 -0.00101 -0.00190 -0.00031
Cr2 -0.00012 -0.00131 0.00135
Cr3 -0.00066 0.00213 -0.00039
Cr4 -0.00012 -0.00156 0.00011
Ga1 0.00069 -0.00319 -0.00126
Ga2 0.00057 0.00280 -0.00037
Ga3 0.00127 0.00062 -0.00001
Ga4 -0.00004 0.00425 0.00122
Br1 -0.00102 0.00059 -0.00028
Br2 0.00706 -0.00184 -0.00124
Br3 0.00010 -0.00021 -0.00027
Br4 0.00001 0.00185 0.00161
Br5 -0.00109 0.00015 0.00014
Br6 0.00045 -0.00107 0.00003
Br7 -0.00029 -0.00235 -0.00161
Br8 0.00030 -0.00033 -0.00005
Br9 0.00007 -0.00175 -0.00098
Br10 -0.00136 0.00052 0.00123
Br11 0.00113 0.00128 -0.00012
Br12 -0.00008 0.00191 0.00126
Br13 0.00080 -0.00053 0.00021
Br14 -0.00081 -0.00052 0.00041
Br15 0.00216 -0.00010 -0.00077
Br16 -0.00083 -0.00060 -0.00063
Br17 -0.00038 0.00120 -0.00089
Br18 0.00100 -0.00098 0.00063
Br19 -0.04421 0.03837 0.03413
Br20 0.00013 0.00199 0.00201
Br21 -0.00020 -0.00018 0.00028
Br22 0.00227 -0.00247 -0.00687
Br23 0.00017 -0.00177 -0.00217
Br24 0.00008 -0.00052 0.00065
Br25 -0.00091 -0.00382 -0.00226
Br26 -0.00136 0.00045 0.00043
Br27 0.00072 0.00079 0.00031
Br28 -0.00037 -0.00091 -0.00289
Br29 0.00131 -0.00027 0.00050
Br30 -0.00055 -0.00064 0.00012
Br31 0.00154 -0.00067 -0.00038
Br32 -0.00136 0.00033 0.00041
Ag1 0.00080 0.00043 0.00014
Ag2 -0.00057 0.00072 -0.00028
Ag3 0.00127 -0.00089 0.00034
Ag4 -0.00128 -0.00101 0.00060

Br19 moved by 0.00053 0.00501 0.01413; energy -152894.982904
O1 -0.00117 -0.00001 0.00192
O2 -0.00779 -0.00195 0.00239
O3 0.00060 0.00084 -0.00058
O4 -0.00009 -0.00043 -0.00107
Al1 0.00025 -0.00100 0.00115
Al2 0.00080 0.00144 -0.00010
Al3 -0.07149 0.04036 0.06053
Al4 -0.00103 -0.00338 -0.00006
Cr1 0.00157 0.00301 -0.00284
Cr2 0.00033 -0.00128 0.00025
Cr3 -0.00090 0.00128 -0.00060
Cr4 -0.00074 -0.00143 -0.00083
Ga1 -0.00035 -0.00216 -0.00135
Ga2 0.00238 0.00520 0.00225
Ga3 0.00109 0.00230 -0.00234
Ga4 -0.00023 0.00229 0.00052
Br1 -0.00106 0.00056 -0.00005
Br2 -0.00200 0.00058 -0.00145
Br3 -0.00025 0.00020 -0.00028
Br4 0.00003 0.00193 0.00197
Br5 0.00220 -0.00088 0.00262
Br6 0.00052 -0.00079 -0.00025
Br7 0.00003 -0.00263 -0.00090
Br8 0.00018 -0.00019 0.00011
Br9 0.00035 -0.00191 -0.00166
Br10 -0.00232 -0.00066 0.00072
Br11 0.00131 0.00122 0.00006
Br12 0.00007 0.00167 0.00106
Br13 0.00085 0.00007 0.00023
Br14 -0.00088 -0.00036 0.00040
Br15 0.00226 -0.00031 -0.00036
Br16 -0.00116 0.00003 -0.00044
Br17 -0.00008 0.00102 0.00032
Br18 0.00041 -0.00001 -0.00004
Br19 0.08142 -0.05148 -0.07964
Br20 0.00055 0.00167 0.00301
Br21 -0.00023 -0.00005 0.00036
Br22 -0.00397 0.00323 0.00909
Br23 0.00017 -0.00167 -0.00196
Br24 -0.00062 -0.00029 0.00105
Br25 0.00102 0.00029 -0.00064
Br26 -0.00117 0.00087 0.00045
Br27 0.00036 0.00110 0.00101
Br28 -0.00316 0.00491 0.00467
Br29 0.00126 -0.00075 0.00085
Br30 -0.00118 -0.00082 0.00026
Br31 0.00159 -0.00041 0.00072
Br32 -0.00055 -0.00042 0.00082
Ag1 0.00077 0.00022 -0.00003
Ag2 -0.00081 -0.00031 0.00027
Ag3 0.00110 -0.00078 -0.00158
Ag4 -0.00025 0.00007 -0.00003

Br19 moved by -0.00053 -0.00501 -0.01413; energy -152894.982900
O1 -0.00079 0.00069 -0.00043
O2 0.01030 0.00437 -0.00603
O3 -0.00014 -0.00014 -0.00250
O4 -0.00042 -0.00131 -0.00060
Al1 -0.00074 0.00006 -0.00033
Al2 0.00082 0.00158 0.00094
Al3 0.07323 -0.04562 -0.05891
Al4 -0.00066 -0.00060 0.00238
Cr1 -0.00115 -0.00162 0.00354
Cr2 -0.00016 -0.00118 0.00175
Cr3 -0.00055 0.00200 -0.00044
Cr4 0.00060 -0.00131 0.00165
Ga1 0.00197 -0.00373 -0.00062
Ga2 -0.00297 0.00004 -0.00095
Ga3 0.00155 0.00075 0.00082
Ga4 0.00055 0.00363 0.00041
Br1 -0.00095 0.00070 -0.00053
Br2 0.00166 -0.00004 0.00129
Br3 0.00007 -0.00007 -0.00020
Br4 -0.00006 0.00185 0.00152
Br5 -0.00215 -0.00010 -0.00059
Br6 0.00053 -0.00099 0.00013
Br7 -0.00055 -0.00236 -0.00218
Br8 0.00029 -0.00030 -0.00015
Br9 0.00029 -0.00118 -0.00084
Br10 -0.00108 0.00098 0.00093
Br11 0.00095 0.00138 -0.00025
Br12 -0.00026 0.00211 0.00123
Br13 0.00065 -0.00039 0.00029
Br14 -0.00092 -0.00041 0.00043
Br15 0.00195 -0.00002 -0.00123
Br16 -0.00079 -0.00076 -0.00075
Br17 -0.00048 0.00116 -0.00121
Br18 0.00087 -0.00064 0.00069
Br19 -0.08630 0.05309 0.08054
Br20 -0.00007 0.00180 0.00001
Br21 -0.00029 -0.00006 0.00012
Br22 0.00376 -0.00631 -0.01020
Br23 0.00015 -0.00180 -0.00222
Br24 0.00146 -0.00032 -0.00045
Br25 -0.00077 -0.00259 -0.00141
Br26 -0.00139 0.00046 0.00070
Br27 0.00079 0.00065 0.00005
Br28 0.00032 -0.00298 -0.00483
Br29 0.00102 -0.00016 0.00009
Br30 -0.00006 -0.00108 0.00009
Br31 0.00146 -0.00079 -0.00076
Br32 -0.00249 0.00172 -0.00169
Ag1 0.00093 0.00033 0.00039
Ag2 -0.00043 0.00021 -0.00029
Ag3 0.00138 -0.00040 0.00102
Ag4 -0.00091 -0.00033 -0.00039

Br20 moved by 0.01500 0.00003 0.00002; energy -152894.983006
O1 -0.00115 0.00007 0.00069
O2 0.00471 0.00001 0.00284
O3 -0.00116 0.00094 0.00336
O4 -0.00028 -0.00124 -0.00089
Al1 -0.00035 -0.00025 0.00021
Al2 0.00170 0.00238 -0.00087
Al3 0.00016 -0.00235 0.00069
Al4 -0.00173 -0.00290 -0.00001
Cr1 0.04156 -0.02200 -0.00475
Cr2 0.00000 -0.00083 0.00130
Cr3 -0.00160 0.00228 -0.00031
Cr4 0.01267 -0.00156 0.00381
Ga1 0.00092 -0.00239 -0.00082
Ga2 -0.00021 0.00132 -0.00118
Ga3 0.00155 0.00164 -0.00071
Ga4 0.00009 0.00385 0.00076
Br1 -0.00150 0.00011 -0.00098
Br2 -0.00031 0.00019 0.00027
Br3 -0.00005 0.00003 -0.00018
Br4 0.00022 0.00149 0.00154
Br5 -0.00008 -0.00046 0.00101
Br6 0.00051 -0.00086 -0.00003
Br7 0.00036 -0.00538 -0.00677
Br8 -0.00014 -0.00015 0.00029
Br9 0.00012 -0.00116 -0.00100
Br10 0.00922 0.00163 0.00050
Br11 0.00680 -0.00118 0.00721
Br12 0.00004 0.00161 0.00123
Br13 0.00082 -0.00047 0.00023
Br14 -0.00089 -0.00127 0.00033
Br15 0.00208 -0.00033 -0.00085
Br16 -0.00066 -0.00019 -0.00034
Br17 -0.00044 0.00105 -0.00055
Br18 0.00072 -0.00035 0.00039
Br19 -0.00090 0.00022 0.00018
Br20 -0.07690 0.03345 -0.00799
Br21 -0.00025 -0.00030 0.00062
Br22 -0.00135 -0.00270 0.00041
Br23 0.00025 -0.00184 -0.00221
Br24 0.00045 -0.00033 0.00029
Br25 0.00036 -0.00161 -0.00097
Br26 -0.00128 0.00039 0.00054
Br27 0.00062 0.00083 0.00044
Br28 -0.00153 0.00139 0.00021
Br29 0.00177 -0.00014 0.00064
Br30 0.00280 -0.00419 0.00017
Br31 0.00293 0.00135 0.00336
Br32 -0.00155 0.00051 -0.00045
Ag1 0.00062 0.00032 -0.00077
Ag2 -0.00024 0.00016 0.00034
Ag3 0.00147 -0.00064 -0.00022
Ag4 -0.00097 -0.00015 -0.00103

Br20 moved by -0.01500 -0.00003 -0.00002; energy -152894.983012
O1 -0.00082 0.00061 0.00080
O2 -0.00218 0.00236 -0.00645
O3 0.00163 -0.00025 -0.00644
O4 -0.00024 -0.00052 -0.00078
Al1 -0.00014 -0.00068 0.00060
Al2 -0.00008 0.00064 0.00169
Al3 -0.00191 -0.00147 0.00215
Al4 0.00003 -0.00106 0.00234
Cr1 -0.03869 0.02155 0.00531
Cr2 0.00017 -0.00163 0.00071
Cr3 0.00013 0.00100 -0.00071
Cr4 -0.01281 -0.00115 -0.00285
Ga1 0.00072 -0.00350 -0.00115
Ga2 -0.00035 0.00389 0.00250
Ga3 0.00109 0.00141 -0.00080
Ga4 0.00022 0.00209 0.00019
Br1 -0.00051 0.00117 0.00042
Br2 0.00004 0.00031 -0.00045
Br3 -0.00012 0.00010 -0.00029
Br4 -0.00025 0.00228 0.00194
Br5 0.00008 -0.00051 0.00100
Br6 0.00054 -0.00091 -0.00010
Br7 -0.00090 0.00036 0.00367
Br8 0.00060 -0.00033 -0.00033
Br9 0.00051 -0.00191 -0.00150
Br10 -0.01221 -0.00126 0.00109
Br11 -0.00467 0.00385 -0.00762
Br12 -0.00023 0.00218 0.00106
Br13 0.00069 0.00014 0.00028
Br14 -0.00089 0.00046 0.00050
Br15 0.00213 0.00000 -0.00074
Br16 -0.00129 -0.00055 -0.00084
Br17 -0.00012 0.00113 -0.00035
Br18 0.00056 -0.00030 0.00026
Br19 -0.00049 -0.00003 -0.00041
Br20 0.07453 -0.02810 0.01128
Br21 -0.00026 0.00018 -0.00013
Br22 0.00100 -0.00018 -0.00132
Br23 0.00008 -0.00163 -0.00197
Br24 0.00041 -0.00028 0.00031
Br25 -0.00009 -0.00069 -0.00110
Br26 -0.00128 0.00094 0.00061
Br27 0.00054 0.00092 0.00061
Br28 -0.00123 0.00038 -0.00058
Br29 0.00049 -0.00076 0.00030
Br30 -0.00392 0.00219 0.00017
Br31 0.00011 -0.00257 -0.00347
Br32 -0.00150 0.00082 -0.00045
Ag1 0.00108 0.00023 0.00114
Ag2 -0.00099 -0.00026 -0.00035
Ag3 0.00101 -0.00054 -0.00034
Ag4 -0.00019 -0.00011 0.00061

Br20 moved by 0.00153 0.01492 0.00000; energy -152894.983215
O1 -0.00090 0.00052 0.00079
O2 0.00123 -0.00011 -0.00330
O3 -0.00010 -0.00232 -0.00021
O4 -0.00015 -0.00066 -0.00069
Al1 -0.00021 -0.00060 0.00032
Al2 0.00134 0.00244 0.00074
Al3 -0.00189 0.00006 0.00161
Al4 -0.00083 -0.00159 0.00042
Cr1 -0.01810 0.02483 0.00491
Cr2 0.00017 -0.00159 0.00101
Cr3 0.00027 0.00158 -0.00083
Cr4 0.00234 0.01319 0.01373
Ga1 0.00076 -0.00315 -0.00101
Ga2 -0.00004 0.00293 0.00052
Ga3 0.00122 0.00139 -0.00098
Ga4 -0.00004 0.00254 0.00037
Br1 -0.00150 0.00010 -0.00292
Br2 -0.00004 0.00006 -0.00031
Br3 -0.00013 0.00010 -0.00021
Br4 -0.00036 0.00209 0.00181
Br5 0.00002 -0.00051 0.00106
Br6 0.00059 -0.00100 -0.00004
Br7 -0.00302 -0.00061 0.00320
Br8 0.00025 -0.00039 -0.00008
Br9 0.00034 -0.00155 -0.00123
Br10 0.00335 -0.00099 0.00040
Br11 -0.00141 0.00159 -0.00376
Br12 -0.00013 0.00197 0.00110
Br13 0.00080 -0.00001 0.00024
Br14 -0.00207 0.00544 -0.00018
Br15 0.00211 -0.00012 -0.00076
Br16 -0.00092 -0.00061 -0.00054
Br17 -0.00015 0.00122 -0.00036
Br18 0.00064 -0.00033 0.00028
Br19 -0.00041 -0.00019 -0.00007
Br20 0.02275 -0.05253 -0.01425
Br21 -0.00035 -0.00017 0.00009
Br22 -0.00412 0.00797 -0.00361
Br23 0.00007 -0.00169 -0.00212
Br24 0.00040 -0.00025 0.00037
Br25 0.00004 -0.00101 -0.00107
Br26 -0.00128 0.00090 0.00059
Br27 0.00051 0.00091 0.00055
Br28 -0.00145 0.00091 0.00001
Br29 0.00093 -0.00066 0.00033
Br30 -0.00302 -0.00089 0.00000
Br31 0.00291 0.00059 0.00397
Br32 -0.00149 0.00072 -0.00043
Ag1 0.00092 0.00037 0.00073
Ag2 -0.00065 -0.00034 -0.00008
Ag3 0.00122 -0.00066 -0.00038
Ag4 -0.00043 0.00007 0.00028

Br20 moved by -0.00153 -0.01492 0.00000; energy -152894.983161
O1 -0.00106 0.00017 0.00070
O2 0.00119 0.00250 -0.00039
O3 0.00056 0.00301 -0.00284
O4 -0.00037 -0.00108 -0.00098
Al1 -0.00028 -0.00034 0.00048
Al2 0.00030 0.00061 0.00008
Al3 0.00018 -0.00387 0.00126
Al4 -0.00087 -0.00237 0.00190
Cr1 0.01934 -0.02376 -0.00422
Cr2 0.00001 -0.00087 0.00101
Cr3 -0.00171 0.00171 -0.00021
Cr4 -0.00243 -0.01573 -0.01272
Ga1 0.00087 -0.00275 -0.00096
Ga2 -0.00057 0.00229 0.00078
Ga3 0.00142 0.00166 -0.00053
Ga4 0.00035 0.00340 0.00058
Br1 -0.00051 0.00115 0.00230
Br2 -0.00023 0.00043 0.00013
Br3 -0.00005 0.00002 -0.00026
Br4 0.00032 0.00170 0.00168
Br5 -0.00003 -0.00047 0.00094
Br6 0.00047 -0.00077 -0.00008
Br7 0.00254 -0.00437 -0.00634
Br8 0.00022 -0.00010 0.00004
Br9 0.00030 -0.00153 -0.00126
Br10 -0.00674 0.00131 0.00123
Br11 0.00365 0.00099 0.00356
Br12 -0.00006 0.00181 0.00119
Br13 0.00071 -0.00032 0.00027
Br14 0.00023 -0.00597 0.00098
Br15 0.00209 -0.00021 -0.00084
Br16 -0.00103 -0.00014 -0.00064
Br17 -0.00041 0.00097 -0.00053
Br18 0.00064 -0.00033 0.00037
Br19 -0.00098 0.00037 -0.00017
Br20 -0.02327 0.05632 0.01722
Br21 -0.00018 0.00005 0.00039
Br22 0.00396 -0.01127 0.00283
Br23 0.00025 -0.00178 -0.00207
Br24 0.00046 -0.00035 0.00023
Br25 0.00024 -0.00128 -0.00100
Br26 -0.00129 0.00044 0.00056
Br27 0.00064 0.00084 0.00050
Br28 -0.00131 0.00086 -0.00037
Br29 0.00136 -0.00025 0.00060
Br30 0.00184 -0.00103 0.00035
Br31 0.00008 -0.00184 -0.00412
Br32 -0.00156 0.00061 -0.00047
Ag1 0.00077 0.00017 -0.00037
Ag2 -0.00058 0.00023 0.00008
Ag3 0.00125 -0.00052 -0.00018
Ag4 -0.00073 -0.00033 -0.00068

Br20 moved by 0.00053 0.00501 0.01413; energy -152894.982808
O1 -0.00107 0.00027 0.00068
O2 0.00936 -0.00332 0.00049
O3 0.00304 0.00134 0.00866
O4 -0.00037 -0.00076 -0.00072
Al1 0.00005 -0.00081 0.00005
Al2 0.00258 0.00362 -0.00240
Al3 -0.00160 0.00009 -0.00041
Al4 -0.00334 -0.00485 0.00011
Cr1 -0.01389 0.01557 0.01721
Cr2 0.00018 -0.00142 0.00131
Cr3 0.00017 0.00125 -0.00052
Cr4 0.00737 0.01383 0.06596
Ga1 0.00095 -0.00240 -0.00069
Ga2 -0.00187 0.00150 0.00048
Ga3 0.00131 0.00137 -0.00117
Ga4 0.00032 0.00292 0.00050
Br1 -0.00194 -0.00071 0.00225
Br2 0.00009 -0.00013 0.00019
Br3 -0.00017 0.00021 -0.00006
Br4 -0.00032 0.00203 0.00162
Br5 -0.00003 -0.00049 0.00114
Br6 0.00058 -0.00095 -0.00003
Br7 -0.00595 0.00297 0.00509
Br8 -0.00035 -0.00014 0.00059
Br9 0.00062 -0.00140 -0.00105
Br10 -0.00059 0.00003 -0.00028
Br11 0.00400 -0.00043 0.00054
Br12 -0.00005 0.00159 0.00109
Br13 0.00071 -0.00009 0.00027
Br14 -0.00188 0.00204 -0.00037
Br15 0.00206 -0.00021 -0.00086
Br16 -0.00040 -0.00034 -0.00043
Br17 -0.00018 0.00127 -0.00036
Br18 0.00043 -0.00029 0.00050
Br19 -0.00062 -0.00047 0.00159
Br20 -0.00059 -0.03006 -0.09923
Br21 -0.00003 -0.00061 0.00079
Br22 -0.00007 -0.00211 -0.00136
Br23 0.00002 -0.00175 -0.00231
Br24 0.00042 -0.00021 0.00041
Br25 0.00009 -0.00117 -0.00109
Br26 -0.00126 0.00085 0.00052
Br27 0.00047 0.00100 0.00040
Br28 -0.00147 0.00170 0.00024
Br29 0.00116 -0.00047 0.00044
Br30 -0.00081 -0.00151 -0.00191
Br31 0.00370 0.00225 0.00294
Br32 -0.00151 0.00048 -0.00044
Ag1 0.00066 0.00059 0.00030
Ag2 -0.00073 -0.00116 -0.00038
Ag3 0.00145 -0.00080 -0.00036
Ag4 -0.00066 0.00030 0.00005

Br20 moved by -0.00053 -0.00501 -0.01413; energy -152894.982721
O1 -0.00090 0.00041 0.00081
O2 -0.00678 0.00564 -0.00416
O3 -0.00266 -0.00068 -0.01196
O4 -0.00015 -0.00099 -0.00095
Al1 -0.00054 -0.00014 0.00077
Al2 -0.00099 -0.00064 0.00325
Al3 -0.00015 -0.00385 0.00327
Al4 0.00170 0.00095 0.00219
Cr1 0.01440 -0.01414 -0.01639
Cr2 0.00000 -0.00105 0.00070
Cr3 -0.00162 0.00202 -0.00051
Cr4 -0.00850 -0.01723 -0.07026
Ga1 0.00068 -0.00349 -0.00128
Ga2 0.00126 0.00372 0.00087
Ga3 0.00133 0.00167 -0.00035
Ga4 -0.00001 0.00301 0.00045
Br1 -0.00006 0.00201 -0.00285
Br2 -0.00036 0.00062 -0.00038
Br3 0.00000 -0.00008 -0.00041
Br4 0.00028 0.00176 0.00186
Br5 0.00003 -0.00049 0.00087
Br6 0.00048 -0.00082 -0.00009
Br7 0.00557 -0.00811 -0.00839
Br8 0.00082 -0.00034 -0.00063
Br9 0.00004 -0.00168 -0.00144
Br10 -0.00287 0.00028 0.00189
Br11 -0.00174 0.00304 -0.00068
Br12 -0.00014 0.00219 0.00120
Br13 0.00080 -0.00024 0.00024
Br14 0.00007 -0.00280 0.00118
Br15 0.00215 -0.00011 -0.00073
Br16 -0.00155 -0.00040 -0.00076
Br17 -0.00038 0.00091 -0.00054
Br18 0.00085 -0.00037 0.00015
Br19 -0.00077 0.00063 -0.00177
Br20 0.00196 0.03441 0.10769
Br21 -0.00049 0.00050 -0.00030
Br22 -0.00026 -0.00076 0.00042
Br23 0.00030 -0.00172 -0.00187
Br24 0.00044 -0.00040 0.00019
Br25 0.00018 -0.00111 -0.00097
Br26 -0.00130 0.00048 0.00062
Br27 0.00068 0.00075 0.00065
Br28 -0.00129 0.00007 -0.00060
Br29 0.00112 -0.00043 0.00048
Br30 -0.00043 -0.00039 0.00227
Br31 -0.00070 -0.00352 -0.00303
Br32 -0.00154 0.00085 -0.00046
Ag1 0.00104 -0.00005 0.00005
Ag2 -0.00051 0.00103 0.00036
Ag3 0.00103 -0.00038 -0.00021
Ag4 -0.00050 -0.00056 -0.00045

Br21 moved by 0.01500 0.00003 0.00002; energy -152894.982980
O1 -0.00100 -0.00011 0.00053
O2 0.00118 0.00092 -0.00164
O3 -0.00364 -0.00109 0.00017
O4 -0.00044 -0.00070 -0.00066
Al1 0.00027 -0.00133 -0.00024
Al2 0.05372 -0.04478 0.03400
Al3 -0.00091 -0.00166 0.00115
Al4 0.00164 -0.00197 0.00183
Cr1 0.00001 0.00089 -0.00006
Cr2 -0.00017 -0.00119 0.00125
Cr3 -0.00037 0.00149 -0.00032
Cr4 0.00251 -0.00036 -0.00083
Ga1 0.00040 -0.00148 0.00058
Ga2 -0.00058 0.00319 0.00068
Ga3 0.00071 0.00208 -0.00080
Ga4 0.00102 0.00237 0.00003
Br1 0.00216 -0.00146 0.00868
Br2 -0.00008 0.00015 -0.00002
Br3 0.00210 0.00088 0.00161
Br4 -0.00009 0.00192 0.00170
Br5 0.00029 -0.00066 0.00118
Br6 0.00043 -0.00082 -0.00005
Br7 -0.00045 -0.00238 -0.00133
Br8 0.00833 -0.00838 0.00045
Br9 0.00037 -0.00176 -0.00119
Br10 -0.00181 0.00006 0.00086
Br11 0.00131 0.00247 -0.00303
Br12 0.00516 -0.00122 0.00016
Br13 0.00057 0.00000 -0.00001
Br14 -0.00114 -0.00026 0.00047
Br15 0.00211 -0.00012 -0.00114
Br16 -0.00036 0.00265 -0.00150
Br17 -0.00020 0.00108 -0.00052
Br18 0.00017 0.00012 0.00041
Br19 -0.00071 0.00003 -0.00006
Br20 0.00024 0.00164 0.00179
Br21 -0.07933 0.05318 -0.03373
Br22 -0.00016 -0.00155 -0.00036
Br23 0.00024 -0.00173 -0.00229
Br24 0.00080 -0.00062 0.00018
Br25 -0.00019 -0.00136 -0.00035
Br26 -0.00133 0.00074 0.00064
Br27 0.00066 0.00079 0.00054
Br28 -0.00163 0.00081 -0.00020
Br29 0.00134 -0.00064 0.00051
Br30 -0.00054 -0.00102 0.00020
Br31 0.00114 -0.00102 0.00003
Br32 -0.00074 0.00038 -0.00046
Ag1 0.00687 0.00220 -0.00836
Ag2 -0.00045 -0.00003 0.00015
Ag3 0.00130 -0.00041 -0.00033
Ag4 -0.00074 0.00006 -0.00031

Br21 moved by -0.01500 -0.00003 -0.00002; energy -152894.982991
O1 -0.00096 0.00080 0.00096
O2 0.00127 0.00148 -0.00206
O3 0.00407 0.00188 -0.00336
O4 -0.00007 -0.00105 -0.00101
Al1 -0.00079 0.00041 0.00105
Al2 -0.05084 0.04556 -0.03140
Al3 -0.00082 -0.00216 0.00169
Al4 -0.00337 -0.00201 0.00049
Cr1 0.00043 0.00053 0.00079
Cr2 0.00035 -0.00127 0.00076
Cr3 -0.00109 0.00179 -0.00071
Cr4 -0.00262 -0.00236 0.00170
Ga1 0.00123 -0.00444 -0.00257
Ga2 -0.00002 0.00203 0.00063
Ga3 0.00193 0.00097 -0.00071
Ga4 -0.00071 0.00358 0.00090
Br1 -0.00417 0.00270 -0.00917
Br2 -0.00019 0.00034 -0.00017
Br3 -0.00234 -0.00078 -0.00215
Br4 0.00006 0.00186 0.00179
Br5 -0.00031 -0.00032 0.00082
Br6 0.00062 -0.00096 -0.00007
Br7 -0.00007 -0.00261 -0.00176
Br8 -0.00775 0.00773 -0.00049
Br9 0.00027 -0.00132 -0.00130
Br10 -0.00159 0.00026 0.00078
Br11 0.00092 0.00013 0.00283
Br12 -0.00549 0.00507 0.00214
Br13 0.00094 -0.00034 0.00052
Br14 -0.00066 -0.00051 0.00035
Br15 0.00209 -0.00021 -0.00045
Br16 -0.00160 -0.00345 0.00033
Br17 -0.00036 0.00111 -0.00038
Br18 0.00111 -0.00076 0.00026
Br19 -0.00068 0.00016 -0.00017
Br20 0.00023 0.00181 0.00125
Br21 0.07830 -0.05077 0.03167
Br22 -0.00014 -0.00138 -0.00055
Br23 0.00008 -0.00174 -0.00189
Br24 0.00005 0.00002 0.00041
Br25 0.00048 -0.00095 -0.00170
Br26 -0.00123 0.00059 0.00051
Br27 0.00049 0.00096 0.00052
Br28 -0.00113 0.00097 -0.00016
Br29 0.00095 -0.00026 0.00042
Br30 -0.00070 -0.00087 0.00015
Br31 0.00191 -0.00018 -0.00009
Br32 -0.00232 0.00097 -0.00044
Ag1 -0.00575 -0.00185 0.00953
Ag2 -0.00077 -0.00008 -0.00016
Ag3 0.00118 -0.00077 -0.00023
Ag4 -0.00043 -0.00032 -0.00010

Br21 moved by 0.00153 0.01492 0.00000; energy -152894.983082
O1 -0.00071 0.00078 0.00091
O2 0.00119 0.00142 -0.00217
O3 -0.00142 0.00871 -0.01365
O4 -0.00032 -0.00136 -0.00123
Al1 -0.00084 0.00148 0.00086
Al2 -0.04005 0.05581 -0.03398
Al3 -0.00075 -0.00232 0.00179
Al4 -0.00325 -0.00519 0.00152
Cr1 0.00046 0.00053 0.00087
Cr2 0.00015 -0.00157 0.00094
Cr3 -0.00081 0.00189 -0.00058
Cr4 0.00069 0.00064 0.00400
Ga1 0.00036 -0.00332 -0.00177
Ga2 -0.00010 0.00232 0.00065
Ga3 0.00167 0.00081 -0.00086
Ga4 -0.00013 0.00320 0.00175
Br1 -0.00109 -0.00112 0.00036
Br2 -0.00023 0.00039 -0.00021
Br3 0.00023 -0.00039 -0.00016
Br4 0.00001 0.00187 0.00176
Br5 -0.00019 -0.00025 0.00089
Br6 0.00057 -0.00107 0.00000
Br7 -0.00035 -0.00266 -0.00187
Br8 -0.00558 0.00179 -0.00030
Br9 0.00026 -0.00146 -0.00131
Br10 -0.00173 0.00023 0.00083
Br11 0.00169 0.00066 -0.00048
Br12 -0.00108 0.00239 0.00100
Br13 0.00089 -0.00033 0.00006
Br14 -0.00082 -0.00052 0.00043
Br15 0.00217 -0.00012 -0.00057
Br16 0.00002 0.00111 -0.00088
Br17 -0.00018 0.00128 -0.00041
Br18 0.00102 0.00097 0.00237
Br19 -0.00074 0.00021 -0.00015
Br20 0.00000 0.00163 0.00100
Br21 0.04247 -0.07040 0.05053
Br22 -0.00011 -0.00136 -0.00058
Br23 0.00014 -0.00174 -0.00208
Br24 0.00020 0.00019 0.00040
Br25 -0.00021 0.00098 -0.00397
Br26 -0.00130 0.00060 0.00039
Br27 0.00053 0.00102 0.00061
Br28 -0.00147 0.00161 0.00000
Br29 0.00105 -0.00029 0.00044
Br30 -0.00075 -0.00084 0.00008
Br31 0.00165 -0.00034 -0.00073
Br32 -0.00116 0.00117 -0.00018
Ag1 0.00729 0.00236 -0.00576
Ag2 -0.00041 0.00027 -0.00029
Ag3 0.00130 -0.00121 -0.00026
Ag4 -0.00027 -0.00044 -0.00001

Br21 moved by -0.00153 -0.01492 0.00000; energy -152894.983081
O1 -0.00125 -0.00010 0.00058
O2 0.00126 0.00099 -0.00153
O3 0.00193 -0.00813 0.01076
O4 -0.00020 -0.00040 -0.00043
Al1 0.00034 -0.00242 -0.00009
Al2 0.04358 -0.05371 0.03633
Al3 -0.00099 -0.00150 0.00106
Al4 0.00158 0.00123 0.00082
Cr1 -0.00002 0.00088 -0.00014
Cr2 0.00002 -0.00089 0.00107
Cr3 -0.00065 0.00139 -0.00045
Cr4 -0.00082 -0.00340 -0.00317
Ga1 0.00127 -0.00256 -0.00020
Ga2 -0.00050 0.00289 0.00066
Ga3 0.00097 0.00224 -0.00066
Ga4 0.00044 0.00277 -0.00078
Br1 -0.00097 0.00240 -0.00101
Br2 -0.00005 0.00011 0.00003
Br3 -0.00039 0.00052 -0.00030
Br4 -0.00004 0.00191 0.00173
Br5 0.00018 -0.00072 0.00111
Br6 0.00048 -0.00071 -0.00011
Br7 -0.00017 -0.00233 -0.00121
Br8 0.00610 -0.00226 0.00026
Br9 0.00037 -0.00161 -0.00119
Br10 -0.00167 0.00010 0.00081
Br11 0.00057 0.00195 0.00027
Br12 0.00091 0.00138 0.00129
Br13 0.00062 -0.00001 0.00045
Br14 -0.00098 -0.00025 0.00040
Br15 0.00203 -0.00021 -0.00102
Br16 -0.00199 -0.00186 -0.00030
Br17 -0.00038 0.00091 -0.00048
Br18 0.00026 -0.00168 -0.00177
Br19 -0.00065 -0.00002 -0.00009
Br20 0.00048 0.00182 0.00204
Br21 -0.04497 0.07119 -0.05155
Br22 -0.00019 -0.00157 -0.00033
Br23 0.00018 -0.00172 -0.00211
Br24 0.00065 -0.00077 0.00020
Br25 0.00048 -0.00323 0.00181
Br26 -0.00127 0.00073 0.00075
Br27 0.00062 0.00073 0.00044
Br28 -0.00129 0.00017 -0.00036
Br29 0.00124 -0.00061 0.00048
Br30 -0.00049 -0.00105 0.00027
Br31 0.00140 -0.00085 0.00068
Br32 -0.00187 0.00017 -0.00072
Ag1 -0.00560 -0.00170 0.00613
Ag2 -0.00082 -0.00038 0.00028
Ag3 0.00118 0.00002 -0.00030
Ag4 -0.00089 0.00017 -0.00039

Br21 moved by 0.00053 0.00501 0.01413; energy -152894.983282
O1 -0.00078 0.00052 0.00048
O2 0.00132 0.00117 -0.00120
O3 0.00043 -0.00554 -0.00144
O4 -0.00007 -0.00096 0.00038
Al1 -0.00148 -0.00064 -0.00191
Al2 0.02290 -0.01990 0.02837
Al3 -0.00081 -0.00173 0.00088
Al4 0.00044 -0.00085 0.00260
Cr1 -0.00010 0.00125 -0.00028
Cr2 -0.00002 -0.00151 0.00099
Cr3 -0.00072 0.00147 -0.00129
Cr4 0.00010 0.00095 -0.00116
Ga1 0.00056 -0.00364 -0.00085
Ga2 -0.00040 0.00225 -0.00039
Ga3 0.00094 0.00164 -0.00006
Ga4 -0.00017 0.00349 -0.00098
Br1 0.00516 -0.00185 0.00821
Br2 -0.00010 0.00018 0.00003
Br3 0.00192 0.00055 0.00107
Br4 0.00000 0.00194 0.00188
Br5 0.00008 -0.00052 0.00088
Br6 0.00071 -0.00084 0.00042
Br7 0.00005 -0.00281 -0.00130
Br8 -0.00324 0.00173 -0.00186
Br9 0.00019 -0.00128 -0.00103
Br10 -0.00169 0.00007 0.00128
Br11 0.00117 -0.00001 0.00432
Br12 -0.00149 0.00242 0.00136
Br13 0.00060 -0.00018 0.00087
Br14 -0.00098 -0.00031 0.00068
Br15 0.00220 0.00002 -0.00094
Br16 -0.00144 -0.00067 -0.00070
Br17 -0.00026 0.00110 -0.00066
Br18 0.00083 0.00201 0.00252
Br19 -0.00077 0.00010 0.00000
Br20 0.00051 0.00152 0.00193
Br21 -0.01631 0.02798 -0.05111
Br22 -0.00023 -0.00160 -0.00024
Br23 0.00022 -0.00178 -0.00191
Br24 0.00066 -0.00039 0.00009
Br25 0.00059 -0.00321 0.00109
Br26 -0.00121 0.00065 0.00093
Br27 0.00057 0.00088 0.00053
Br28 -0.00141 0.00062 -0.00048
Br29 0.00124 -0.00047 0.00063
Br30 -0.00040 -0.00110 0.00031
Br31 0.00114 -0.00110 -0.00009
Br32 -0.00155 0.00107 -0.00040
Ag1 -0.00891 -0.00185 0.00892
Ag2 -0.00026 -0.00026 -0.00075
Ag3 0.00119 -0.00064 -0.00018
Ag4 -0.00090 0.00006 -0.00043

Br21 moved by -0.00053 -0.00501 -0.01413; energy -152894.983274
O1 -0.00119 0.00016 0.00101
O2 0.00113 0.00123 -0.00250
O3 0.00001 0.00624 -0.00173
O4 -0.00045 -0.00080 -0.00207
Al1 0.00100 -0.00028 0.00275
Al2 -0.02120 0.02262 -0.02793
Al3 -0.00093 -0.00209 0.00196
Al4 -0.00213 -0.00313 -0.00027
Cr1 0.00054 0.00017 0.00102
Cr2 0.00020 -0.00095 0.00103
Cr3 -0.00074 0.00182 0.00028
Cr4 -0.00023 -0.00368 0.00203
Ga1 0.00107 -0.00224 -0.00111
Ga2 -0.00019 0.00296 0.00171
Ga3 0.00170 0.00140 -0.00145
Ga4 0.00048 0.00245 0.00196
Br1 -0.00703 0.00308 -0.00865
Br2 -0.00018 0.00032 -0.00021
Br3 -0.00215 -0.00044 -0.00157
Br4 -0.00003 0.00184 0.00161
Br5 -0.00009 -0.00046 0.00112
Br6 0.00034 -0.00094 -0.00055
Br7 -0.00058 -0.00219 -0.00179
Br8 0.00368 -0.00218 0.00183
Br9 0.00045 -0.00180 -0.00147
Br10 -0.00171 0.00025 0.00036
Br11 0.00110 0.00259 -0.00445
Br12 0.00131 0.00135 0.00092
Br13 0.00093 -0.00015 -0.00038
Br14 -0.00081 -0.00046 0.00014
Br15 0.00201 -0.00034 -0.00066
Br16 -0.00051 -0.00005 -0.00049
Br17 -0.00030 0.00108 -0.00024
Br18 0.00045 -0.00277 -0.00192
Br19 -0.00062 0.00009 -0.00024
Br20 -0.00003 0.00194 0.00109
Br21 0.01610 -0.02757 0.05174
Br22 -0.00007 -0.00133 -0.00067
Br23 0.00010 -0.00169 -0.00228
Br24 0.00020 -0.00021 0.00051
Br25 -0.00032 0.00096 -0.00321
Br26 -0.00136 0.00068 0.00021
Br27 0.00058 0.00088 0.00053
Br28 -0.00135 0.00116 0.00012
Br29 0.00105 -0.00043 0.00029
Br30 -0.00084 -0.00079 0.00003
Br31 0.00191 -0.00009 0.00003
Br32 -0.00150 0.00027 -0.00050
Ag1 0.01013 0.00223 -0.00836
Ag2 -0.00097 0.00016 0.00074
Ag3 0.00129 -0.00054 -0.00037
Ag4 -0.00025 -0.00033 0.00003

Br22 moved by 0.01500 0.00003 0.00002; energy -152894.983131
O1 -0.00104 0.00059 0.00113
O2 0.00908 0.01601 0.00155
O3 0.00010 0.00024 -0.00173
O4 0.00012 -0.00048 -0.00083
Al1 -0.00054 -0.00080 0.00042
Al2 0.00088 0.00148 0.00063
Al3 0.01749 0.01387 0.02297
Al4 -0.00079 -0.00160 0.00118
Cr1 0.02182 0.01785 -0.00206
Cr2 0.00061 -0.00173 0.00086
Cr3 -0.00086 0.00085 -0.00026
Cr4 -0.00011 -0.00130 0.00030
Ga1 0.00099 -0.00335 -0.00125
Ga2 -0.00256 0.00113 -0.00122
Ga3 0.00131 0.00140 -0.00114
Ga4 -0.00097 0.00268 0.00031
Br1 -0.00095 0.00060 -0.00034
Br2 0.00287 -0.00002 0.00616
Br3 -0.00002 0.00013 -0.00026
Br4 -0.00004 0.00195 0.00179
Br5 -0.00008 -0.00043 0.00116
Br6 0.00074 -0.00055 -0.00012
Br7 -0.00073 -0.00292 -0.00233
Br8 0.00019 -0.00021 -0.00007
Br9 0.00025 -0.00064 -0.00071
Br10 -0.00057 0.00341 0.00045
Br11 0.00120 0.00123 -0.00027
Br12 -0.00012 0.00190 0.00131
Br13 0.00126 0.00083 0.00008
Br14 -0.00095 -0.00029 0.00046
Br15 0.00224 0.00005 -0.00085
Br16 -0.00085 -0.00051 -0.00055
Br17 -0.00035 0.00109 -0.00036
Br18 0.00071 -0.00024 0.00032
Br19 -0.00132 -0.00226 -0.00336
Br20 -0.00093 -0.00221 0.00306
Br21 -0.00027 -0.00002 0.00014
Br22 -0.05921 -0.05017 -0.02057
Br23 0.00002 -0.00160 -0.00202
Br24 0.00053 -0.00026 0.00044
Br25 0.00212 -0.00058 -0.00230
Br26 0.00018 0.00239 0.00115
Br27 0.00008 0.00085 0.00045
Br28 -0.00135 0.00072 -0.00024
Br29 0.00158 -0.00043 0.00077
Br30 0.00830 0.00184 -0.00369
Br31 0.00171 -0.00077 0.00041
Br32 -0.00163 0.00087 -0.00038
Ag1 0.00078 0.00029 0.00033
Ag2 -0.00051 -0.00063 -0.00005
Ag3 0.00121 -0.00054 -0.00065
Ag4 -0.00164 0.00026 -0.00024

Br22 moved by -0.01500 -0.00003 -0.00002; energy -152894.983138
O1 -0.00092 0.00009 0.00034
O2 -0.00664 -0.01347 -0.00516
O3 0.00035 0.00045 -0.00136
O4 -0.00065 -0.00127 -0.00084
Al1 0.00005 -0.00013 0.00038
Al2 0.00074 0.00154 0.00020
Al3 -0.01942 -0.01741 -0.01970
Al4 -0.00089 -0.00235 0.00117
Cr1 -0.02101 -0.01560 0.00234
Cr2 -0.00045 -0.00073 0.00114
Cr3 -0.00058 0.00244 -0.00078
Cr4 -0.00002 -0.00145 0.00054
Ga1 0.00064 -0.00255 -0.00072
Ga2 0.00197 0.00413 0.00252
Ga3 0.00132 0.00165 -0.00036
Ga4 0.00132 0.00328 0.00062
Br1 -0.00106 0.00066 -0.00025
Br2 -0.00316 0.00051 -0.00629
Br3 -0.00015 -0.00001 -0.00021
Br4 0.00000 0.00183 0.00170
Br5 0.00007 -0.00055 0.00084
Br6 0.00031 -0.00124 0.00001
Br7 0.00020 -0.00208 -0.00074
Br8 0.00028 -0.00028 0.00003
Br9 0.00039 -0.00244 -0.00179
Br10 -0.00282 -0.00305 0.00119
Br11 0.00106 0.00137 0.00008
Br12 -0.00007 0.00188 0.00098
Br13 0.00025 -0.00118 0.00044
Br14 -0.00085 -0.00049 0.00037
Br15 0.00197 -0.00037 -0.00074
Br16 -0.00110 -0.00023 -0.00064
Br17 -0.00021 0.00109 -0.00054
Br18 0.00057 -0.00042 0.00033
Br19 -0.00005 0.00243 0.00309
Br20 0.00141 0.00563 -0.00001
Br21 -0.00025 -0.00010 0.00034
Br22 0.05846 0.04597 0.01969
Br23 0.00030 -0.00187 -0.00216
Br24 0.00033 -0.00035 0.00016
Br25 -0.00192 -0.00174 0.00029
Br26 -0.00280 -0.00113 -0.00002
Br27 0.00108 0.00091 0.00062
Br28 -0.00140 0.00105 -0.00013
Br29 0.00070 -0.00048 0.00015
Br30 -0.00923 -0.00365 0.00389
Br31 0.00133 -0.00042 -0.00050
Br32 -0.00143 0.00047 -0.00052
Ag1 0.00092 0.00025 0.00004
Ag2 -0.00072 0.00054 0.00004
Ag3 0.00126 -0.00064 0.00010
Ag4 0.00052 -0.00052 -0.00016

Br22 moved by 0.00153 0.01492 0.00000; energy -152894.982745
O1 -0.00102 0.00052 0.00094
O2 0.01647 0.01778 0.00296
O3 -0.00009 0.00008 -0.00189
O4 0.00030 0.00005 -0.00078
Al1 -0.00040 -0.00124 0.00042
Al2 0.00101 0.00139 0.00089
Al3 0.01720 0.03177 0.03685
Al4 -0.00059 -0.00172 0.00041
Cr1 0.02061 0.03909 -0.00499
Cr2 0.00037 -0.00163 0.00093
Cr3 -0.00103 0.00015 -0.00013
Cr4 0.00052 -0.00002 0.00141
Ga1 0.00074 -0.00326 -0.00069
Ga2 -0.00300 0.00067 -0.00205
Ga3 0.00126 0.00185 -0.00082
Ga4 -0.00066 0.00090 0.00020
Br1 -0.00104 0.00048 -0.00045
Br2 -0.00186 -0.00130 -0.00143
Br3 -0.00009 0.00025 -0.00020
Br4 0.00002 0.00176 0.00173
Br5 0.00006 -0.00066 0.00111
Br6 0.00088 -0.00032 -0.00016
Br7 -0.00081 -0.00299 -0.00284
Br8 0.00018 -0.00018 -0.00010
Br9 0.00025 -0.00052 -0.00062
Br10 0.00131 0.00392 0.00040
Br11 0.00123 0.00111 -0.00035
Br12 -0.00011 0.00196 0.00111
Br13 0.00114 0.00209 -0.00030
Br14 -0.00118 0.00002 0.00048
Br15 0.00227 0.00004 -0.00098
Br16 -0.00089 -0.00048 -0.00048
Br17 -0.00030 0.00106 -0.00044
Br18 0.00062 -0.00014 0.00027
Br19 -0.00149 0.00091 0.00423
Br20 -0.00117 0.01123 -0.00250
Br21 -0.00035 0.00006 0.00005
Br22 -0.05492 -0.10484 -0.03268
Br23 0.00009 -0.00158 -0.00195
Br24 0.00040 -0.00039 0.00027
Br25 0.00211 -0.00038 -0.00193
Br26 0.00066 0.00298 0.00106
Br27 -0.00013 0.00227 0.00304
Br28 -0.00143 0.00097 -0.00003
Br29 0.00218 -0.00074 0.00095
Br30 0.00051 -0.00252 0.00003
Br31 0.00105 -0.00084 0.00047
Br32 -0.00149 0.00078 -0.00045
Ag1 0.00085 0.00021 0.00046
Ag2 -0.00054 -0.00094 -0.00013
Ag3 0.00113 -0.00046 -0.00069
Ag4 -0.00081 0.00081 -0.00061

Br22 moved by -0.00153 -0.01492 0.00000; energy -152894.982805
O1 -0.00093 0.00016 0.00053
O2 -0.01373 -0.01514 -0.00650
O3 0.00054 0.00060 -0.00118
O4 -0.00083 -0.00181 -0.00088
Al1 -0.00009 0.00031 0.00037
Al2 0.00061 0.00164 -0.00006
Al3 -0.01827 -0.03517 -0.03244
Al4 -0.00110 -0.00223 0.00192
Cr1 -0.01857 -0.03557 0.00464
Cr2 -0.00021 -0.00083 0.00108
Cr3 -0.00042 0.00316 -0.00091
Cr4 -0.00066 -0.00270 -0.00060
Ga1 0.00090 -0.00263 -0.00126
Ga2 0.00244 0.00460 0.00333
Ga3 0.00137 0.00120 -0.00067
Ga4 0.00100 0.00507 0.00072
Br1 -0.00098 0.00078 -0.00012
Br2 0.00151 0.00181 0.00117
Br3 -0.00009 -0.00012 -0.00027
Br4 -0.00005 0.00202 0.00176
Br5 -0.00007 -0.00031 0.00089
Br6 0.00016 -0.00147 0.00005
Br7 0.00027 -0.00203 -0.00021
Br8 0.00029 -0.00030 0.00006
Br9 0.00038 -0.00256 -0.00188
Br10 -0.00464 -0.00352 0.00123
Br11 0.00103 0.00149 0.00016
Br12 -0.00008 0.00182 0.00117
Br13 0.00035 -0.00252 0.00085
Br14 -0.00061 -0.00079 0.00035
Br15 0.00194 -0.00037 -0.00062
Br16 -0.00105 -0.00026 -0.00071
Br17 -0.00026 0.00112 -0.00046
Br18 0.00066 -0.00053 0.00038
Br19 0.00010 -0.00076 -0.00447
Br20 0.00160 -0.00747 0.00543
Br21 -0.00018 -0.00018 0.00044
Br22 0.05227 0.09898 0.03134
Br23 0.00024 -0.00189 -0.00224
Br24 0.00046 -0.00022 0.00032
Br25 -0.00188 -0.00190 -0.00011
Br26 -0.00330 -0.00173 0.00007
Br27 0.00131 -0.00054 -0.00205
Br28 -0.00133 0.00080 -0.00033
Br29 0.00012 -0.00016 -0.00002
Br30 -0.00182 0.00058 0.00035
Br31 0.00200 -0.00036 -0.00052
Br32 -0.00156 0.00055 -0.00046
Ag1 0.00085 0.00033 -0.00010
Ag2 -0.00069 0.00085 0.00011
Ag3 0.00135 -0.00073 0.00015
Ag4 -0.00033 -0.00108 0.00020

Br22 moved by 0.00053 0.00501 0.01413; energy -152894.982711
O1 -0.00114 0.00045 0.00195
O2 0.01506 0.01841 -0.00541
O3 0.00033 0.00036 -0.00067
O4 -0.00024 -0.00086 -0.00134
Al1 -0.00021 -0.00057 0.00121
Al2 0.00075 0.00172 -0.00037
Al3 0.02198 0.03516 0.06400
Al4 -0.00069 -0.00289 -0.00059
Cr1 0.00426 0.00840 0.01396
Cr2 0.00052 -0.00136 0.00065
Cr3 -0.00090 0.00117 -0.00017
Cr4 -0.00075 -0.00018 -0.00030
Ga1 0.00057 -0.00286 -0.00211
Ga2 -0.00229 -0.00029 0.00316
Ga3 0.00133 0.00117 -0.00258
Ga4 -0.00034 0.00262 0.00131
Br1 -0.00108 0.00041 -0.00003
Br2 0.00755 -0.00031 0.00752
Br3 0.00001 0.00004 -0.00038
Br4 0.00004 0.00188 0.00178
Br5 0.00004 -0.00056 0.00149
Br6 0.00058 -0.00079 -0.00039
Br7 -0.00104 -0.00498 0.00139
Br8 0.00016 -0.00022 0.00021
Br9 0.00040 -0.00092 -0.00143
Br10 -0.00286 -0.00138 -0.00190
Br11 0.00138 0.00111 0.00007
Br12 -0.00002 0.00171 0.00147
Br13 0.00082 -0.00023 0.00023
Br14 -0.00098 -0.00038 0.00035
Br15 0.00218 -0.00019 -0.00041
Br16 -0.00093 -0.00029 -0.00030
Br17 -0.00018 0.00109 0.00008
Br18 0.00056 -0.00023 0.00009
Br19 -0.00277 0.00669 0.00893
Br20 0.00060 0.00169 0.00039
Br21 -0.00020 -0.00015 0.00043
Br22 -0.03817 -0.06561 -0.09787
Br23 0.00006 -0.00163 -0.00200
Br24 0.00053 0.00004 0.00079
Br25 -0.00017 -0.00164 -0.00083
Br26 0.00003 0.00211 0.00062
Br27 -0.00046 0.00336 0.00458
Br28 -0.00160 0.00160 0.00037
Br29 0.00165 -0.00020 0.00024
Br30 -0.00427 -0.00175 0.00002
Br31 0.00165 -0.00082 0.00136
Br32 -0.00129 0.00066 -0.00018
Ag1 0.00066 0.00044 -0.00010
Ag2 -0.00054 -0.00025 0.00027
Ag3 0.00111 -0.00062 -0.00113
Ag4 -0.00166 -0.00010 0.00158

Br22 moved by -0.00053 -0.00501 -0.01413; energy -152894.982764
O1 -0.00082 0.00023 -0.00047
O2 -0.01250 -0.01590 0.00174
O3 0.00012 0.00033 -0.00241
O4 -0.00028 -0.00089 -0.00033
Al1 -0.00028 -0.00035 -0.00040
Al2 0.00087 0.00130 0.00120
Al3 -0.02149 -0.03594 -0.05677
Al4 -0.00100 -0.00106 0.00292
Cr1 -0.00388 -0.00710 -0.01329
Cr2 -0.00036 -0.00110 0.00134
Cr3 -0.00055 0.00212 -0.00087
Cr4 0.00061 -0.00256 0.00111
Ga1 0.00106 -0.00303 0.00014
Ga2 0.00171 0.00552 -0.00182
Ga3 0.00131 0.00188 0.00107
Ga4 0.00067 0.00333 -0.00037
Br1 -0.00094 0.00085 -0.00054
Br2 -0.00771 0.00078 -0.00759
Br3 -0.00018 0.00009 -0.00009
Br4 -0.00007 0.00190 0.00171
Br5 -0.00005 -0.00042 0.00051
Br6 0.00047 -0.00099 0.00027
Br7 0.00055 0.00006 -0.00454
Br8 0.00031 -0.00026 -0.00025
Br9 0.00023 -0.00216 -0.00107
Br10 -0.00056 0.00167 0.00353
Br11 0.00087 0.00149 -0.00026
Br12 -0.00017 0.00207 0.00082
Br13 0.00069 -0.00011 0.00028
Br14 -0.00082 -0.00039 0.00047
Br15 0.00202 -0.00014 -0.00118
Br16 -0.00102 -0.00045 -0.00088
Br17 -0.00038 0.00110 -0.00098
Br18 0.00072 -0.00043 0.00055
Br19 0.00133 -0.00636 -0.00898
Br20 -0.00011 0.00170 0.00267
Br21 -0.00032 0.00003 0.00005
Br22 0.03552 0.05972 0.09254
Br23 0.00027 -0.00184 -0.00218
Br24 0.00033 -0.00065 -0.00019
Br25 0.00042 -0.00065 -0.00122
Br26 -0.00262 -0.00081 0.00053
Br27 0.00167 -0.00174 -0.00370
Br28 -0.00116 0.00017 -0.00073
Br29 0.00063 -0.00070 0.00069
Br30 0.00301 -0.00014 0.00035
Br31 0.00139 -0.00037 -0.00145
Br32 -0.00176 0.00067 -0.00073
Ag1 0.00104 0.00011 0.00046
Ag2 -0.00069 0.00015 -0.00028
Ag3 0.00137 -0.00056 0.00058
Ag4 0.00050 -0.00016 -0.00197

Br23 moved by 0.01500 0.00003 0.00002; energy -152894.983010
O1 0.00270 -0.00080 0.00563
O2 0.00108 0.00095 -0.00191
O3 0.00022 -0.00001 -0.00160
O4 -0.00177 -0.00046 0.00408
Al1 0.00064 0.00043 -0.00076
Al2 0.00070 0.00173 0.00023
Al3 -0.00067 -0.00182 0.00143
Al4 -0.00090 -0.00108 0.00145
Cr1 0.00013 0.00112 0.00066
Cr2 0.03962 -0.02202 -0.00441
Cr3 0.01196 0.00137 0.00230
Cr4 -0.00091 -0.00073 0.00059
Ga1 0.00081 -0.00421 -0.00285
Ga2 -0.00021 0.00315 0.00083
Ga3 0.00235 0.00118 -0.00165
Ga4 -0.00061 0.00218 -0.00069
Br1 -0.00104 0.00068 -0.00025
Br2 -0.00021 0.00028 -0.00008
Br3 -0.00046 0.00014 0.00006
Br4 0.00073 -0.00095 -0.00360
Br5 -0.00019 -0.00054 0.00134
Br6 0.00007 -0.00140 -0.00071
Br7 -0.00003 -0.00285 -0.00174
Br8 0.00027 -0.00028 0.00003
Br9 0.00047 -0.00183 -0.00116
Br10 -0.00172 0.00000 0.00076
Br11 0.00112 0.00044 -0.00018
Br12 -0.00028 0.00227 0.00141
Br13 0.00105 0.00001 0.00051
Br14 0.00501 -0.00302 0.00805
Br15 0.01250 0.00146 -0.00100
Br16 -0.00092 -0.00068 -0.00061
Br17 -0.00144 -0.00032 0.00049
Br18 0.00064 -0.00057 0.00069
Br19 -0.00068 0.00008 -0.00010
Br20 0.00033 0.00163 0.00140
Br21 -0.00018 -0.00009 0.00031
Br22 -0.00029 -0.00152 -0.00053
Br23 -0.07519 0.02817 -0.01131
Br24 0.00015 -0.00016 0.00063
Br25 -0.00004 -0.00062 -0.00060
Br26 0.00011 0.00254 0.00398
Br27 0.00413 -0.00246 0.00048
Br28 -0.00116 0.00039 -0.00010
Br29 0.00112 -0.00060 0.00046
Br30 -0.00058 -0.00100 0.00009
Br31 0.00152 -0.00087 -0.00006
Br32 -0.00081 0.00097 -0.00029
Ag1 0.00123 0.00046 0.00050
Ag2 -0.00082 0.00002 -0.00097
Ag3 0.00082 -0.00059 -0.00113
Ag4 -0.00035 -0.00018 -0.00013

Br23 moved by -0.01500 -0.00003 -0.00002; energy -152894.982991
O1 -0.00475 0.00151 -0.00423
O2 0.00138 0.00145 -0.00179
O3 0.00023 0.00069 -0.00149
O4 0.00123 -0.00130 -0.00576
Al1 -0.00113 -0.00136 0.00159
Al2 0.00092 0.00130 0.00061
Al3 -0.00107 -0.00200 0.00141
Al4 -0.00078 -0.00287 0.00088
Cr1 0.00031 0.00030 0.00007
Cr2 -0.04198 0.02146 0.00662
Cr3 -0.01340 0.00189 -0.00345
Cr4 0.00080 -0.00199 0.00024
Ga1 0.00078 -0.00168 0.00087
Ga2 -0.00039 0.00206 0.00048
Ga3 0.00030 0.00187 0.00014
Ga4 0.00093 0.00378 0.00163
Br1 -0.00097 0.00058 -0.00033
Br2 -0.00007 0.00022 -0.00011
Br3 0.00028 -0.00001 -0.00054
Br4 -0.00076 0.00476 0.00710
Br5 0.00018 -0.00044 0.00066
Br6 0.00098 -0.00039 0.00058
Br7 -0.00050 -0.00214 -0.00134
Br8 0.00020 -0.00021 -0.00008
Br9 0.00017 -0.00125 -0.00134
Br10 -0.00168 0.00032 0.00088
Br11 0.00113 0.00220 -0.00002
Br12 0.00009 0.00151 0.00088
Br13 0.00046 -0.00035 0.00000
Br14 -0.00668 0.00217 -0.00701
Br15 -0.00869 -0.00184 -0.00055
Br16 -0.00102 -0.00006 -0.00057
Br17 0.00094 0.00244 -0.00139
Br18 0.00064 -0.00009 -0.00005
Br19 -0.00071 0.00011 -0.00013
Br20 0.00016 0.00182 0.00163
Br21 -0.00034 -0.00003 0.00017
Br22 -0.00001 -0.00141 -0.00037
Br23 0.07846 -0.03355 0.00685
Br24 0.00071 -0.00044 -0.00004
Br25 0.00031 -0.00167 -0.00146
Br26 -0.00267 -0.00119 -0.00278
Br27 -0.00310 0.00432 0.00059
Br28 -0.00160 0.00138 -0.00026
Br29 0.00117 -0.00031 0.00047
Br30 -0.00066 -0.00090 0.00025
Br31 0.00153 -0.00033 0.00001
Br32 -0.00221 0.00036 -0.00063
Ag1 0.00047 0.00008 -0.00014
Ag2 -0.00041 -0.00013 0.00094
Ag3 0.00166 -0.00059 0.00058
Ag4 -0.00081 -0.00008 -0.00027

Br23 moved by 0.00153 0.01492 0.00000; energy -152894.983167
O1 -0.00109 -0.00103 -0.00073
O2 0.00130 0.00138 -0.00182
O3 0.00032 0.00054 -0.00136
O4 -0.00075 -0.00372 0.00045
Al1 0.00027 0.00046 0.00075
Al2 0.00084 0.00140 0.00029
Al3 -0.00095 -0.00205 0.00124
Al4 -0.00103 -0.00242 0.00103
Cr1 0.00031 0.00033 0.00039
Cr2 -0.01887 0.02268 0.00568
Cr3 0.00153 0.01573 0.01186
Cr4 0.00099 -0.00140 0.00011
Ga1 0.00116 -0.00257 -0.00114
Ga2 -0.00034 0.00240 0.00065
Ga3 0.00050 0.00333 -0.00038
Ga4 0.00028 0.00351 -0.00032
Br1 -0.00095 0.00047 -0.00024
Br2 -0.00012 0.00024 -0.00003
Br3 -0.00006 -0.00009 -0.00030
Br4 -0.00275 0.00359 0.00642
Br5 0.00011 -0.00067 0.00081
Br6 0.00006 -0.00136 -0.00261
Br7 -0.00064 -0.00229 -0.00149
Br8 0.00019 -0.00021 0.00001
Br9 0.00028 -0.00146 -0.00130
Br10 -0.00169 0.00021 0.00085
Br11 -0.00005 0.00700 -0.00061
Br12 -0.00010 0.00186 0.00115
Br13 0.00082 -0.00042 0.00032
Br14 -0.00341 -0.00008 -0.00319
Br15 0.00724 -0.00123 -0.00117
Br16 -0.00093 -0.00020 -0.00060
Br17 -0.00459 0.01116 -0.00364
Br18 0.00056 -0.00045 0.00018
Br19 -0.00073 0.00014 -0.00007
Br20 0.00015 0.00177 0.00148
Br21 -0.00025 -0.00007 0.00020
Br22 -0.00003 -0.00133 -0.00040
Br23 0.02362 -0.05559 -0.01737
Br24 0.00073 -0.00056 0.00023
Br25 0.00006 -0.00112 -0.00082
Br26 0.00014 0.00185 0.00473
Br27 -0.00196 0.00101 0.00038
Br28 -0.00148 0.00103 -0.00021
Br29 0.00117 -0.00039 0.00048
Br30 -0.00069 -0.00091 0.00019
Br31 0.00154 -0.00037 -0.00001
Br32 -0.00175 0.00046 -0.00058
Ag1 0.00080 -0.00001 0.00004
Ag2 -0.00055 0.00004 0.00054
Ag3 0.00139 -0.00041 0.00021
Ag4 -0.00059 -0.00021 -0.00029

Br23 moved by -0.00153 -0.01492 0.00000; energy -152894.983220
O1 -0.00085 0.00173 0.00222
O2 0.00115 0.00102 -0.00187
O3 0.00012 0.00014 -0.00173
O4 0.00022 0.00196 -0.00216
Al1 -0.00078 -0.00141 0.00008
Al2 0.00078 0.00163 0.00055
Al3 -0.00078 -0.00177 0.00160
Al4 -0.00065 -0.00152 0.00130
Cr1 0.00013 0.00109 0.00033
Cr2 0.01827 -0.02484 -0.00363
Cr3 -0.00302 -0.01264 -0.01307
Cr4 -0.00114 -0.00134 0.00073
Ga1 0.00049 -0.00333 -0.00082
Ga2 -0.00025 0.00282 0.00066
Ga3 0.00211 -0.00029 -0.00116
Ga4 0.00006 0.00244 0.00128
Br1 -0.00106 0.00078 -0.00034
Br2 -0.00016 0.00026 -0.00015
Br3 -0.00011 0.00021 -0.00018
Br4 0.00268 0.00017 -0.00289
Br5 -0.00012 -0.00030 0.00119
Br6 0.00099 -0.00041 0.00252
Br7 0.00012 -0.00270 -0.00159
Br8 0.00028 -0.00028 -0.00005
Br9 0.00036 -0.00162 -0.00120
Br10 -0.00171 0.00011 0.00079
Br11 0.00235 -0.00465 0.00045
Br12 -0.00009 0.00192 0.00114
Br13 0.00069 0.00009 0.00019
Br14 0.00161 -0.00067 0.00403
Br15 -0.00305 0.00091 -0.00042
Br16 -0.00102 -0.00054 -0.00058
Br17 0.00388 -0.00861 0.00264
Br18 0.00072 -0.00021 0.00047
Br19 -0.00067 0.00006 -0.00017
Br20 0.00034 0.00168 0.00156
Br21 -0.00027 -0.00005 0.00028
Br22 -0.00027 -0.00160 -0.00050
Br23 -0.02233 0.05181 0.01326
Br24 0.00013 -0.00003 0.00036
Br25 0.00021 -0.00117 -0.00125
Br26 -0.00265 -0.00047 -0.00349
Br27 0.00307 0.00076 0.00068
Br28 -0.00128 0.00074 -0.00015
Br29 0.00112 -0.00051 0.00045
Br30 -0.00055 -0.00099 0.00015
Br31 0.00151 -0.00084 -0.00005
Br32 -0.00131 0.00088 -0.00032
Ag1 0.00089 0.00055 0.00031
Ag2 -0.00068 -0.00015 -0.00056
Ag3 0.00109 -0.00077 -0.00077
Ag4 -0.00058 -0.00005 -0.00011

Br23 moved by 0.00053 0.00501 0.01413; energy -152894.982722
O1 0.00716 -0.00421 0.00307
O2 0.00115 0.00114 -0.00192
O3 0.00011 0.00045 -0.00141
O4 0.00255 -0.00010 0.00986
Al1 0.00159 0.00177 -0.00227
Al2 0.00108 0.00118 0.00002
Al3 -0.00089 -0.00208 0.00104
Al4 -0.00069 -0.00201 0.00117
Cr1 0.00032 0.00051 0.00069
Cr2 -0.01462 0.01365 0.01788
Cr3 0.00729 0.01680 0.06839
Cr4 0.00085 -0.00173 0.00040
Ga1 -0.00059 -0.00406 -0.00121
Ga2 -0.00015 0.00314 0.00095
Ga3 0.00069 0.00348 -0.00257
Ga4 -0.00218 0.00019 -0.00041
Br1 -0.00095 0.00055 -0.00024
Br2 -0.00018 0.00027 0.00006
Br3 -0.00067 0.00013 0.00038
Br4 -0.00592 0.00738 0.00862
Br5 0.00023 -0.00084 0.00125
Br6 -0.00040 -0.00229 0.00241
Br7 -0.00058 -0.00235 -0.00167
Br8 0.00015 -0.00010 0.00016
Br9 0.00036 -0.00182 -0.00131
Br10 -0.00174 0.00012 0.00075
Br11 0.00014 0.00370 -0.00080
Br12 0.00013 0.00203 0.00131
Br13 0.00132 -0.00015 0.00041
Br14 0.00204 -0.00216 0.00101
Br15 0.00335 -0.00026 -0.00185
Br16 -0.00101 -0.00030 -0.00056
Br17 -0.00025 0.00067 -0.00131
Br18 0.00087 -0.00092 0.00088
Br19 -0.00070 0.00018 0.00001
Br20 0.00010 0.00173 0.00130
Br21 -0.00045 -0.00003 0.00041
Br22 -0.00005 -0.00129 -0.00039
Br23 -0.00103 -0.03380 -0.10722
Br24 0.00052 -0.00083 0.00176
Br25 0.00003 -0.00031 -0.00061
Br26 0.00092 0.00357 0.00374
Br27 0.00036 0.00033 -0.00157
Br28 -0.00143 0.00084 -0.00023
Br29 0.00115 -0.00062 0.00047
Br30 -0.00074 -0.00082 0.00004
Br31 0.00155 -0.00041 -0.00008
Br32 -0.00152 0.00066 -0.00046
Ag1 0.00074 -0.00073 -0.00020
Ag2 -0.00081 0.00029 0.00014
Ag3 0.00116 -0.00016 -0.00003
Ag4 -0.00036 -0.00036 -0.00028

Br23 moved by -0.00053 -0.00501 -0.01413; energy -152894.982825
O1 -0.00924 0.00498 -0.00161
O2 0.00131 0.00126 -0.00177
O3 0.00034 0.00023 -0.00167
O4 -0.00300 -0.00162 -0.01130
Al1 -0.00205 -0.00266 0.00308
Al2 0.00053 0.00185 0.00081
Al3 -0.00085 -0.00174 0.00181
Al4 -0.00099 -0.00193 0.00116
Cr1 0.00011 0.00092 0.00004
Cr2 0.01472 -0.01612 -0.01597
Cr3 -0.00778 -0.01289 -0.06438
Cr4 -0.00099 -0.00098 0.00043
Ga1 0.00224 -0.00184 -0.00080
Ga2 -0.00044 0.00208 0.00036
Ga3 0.00196 -0.00049 0.00104
Ga4 0.00246 0.00572 0.00139
Br1 -0.00107 0.00071 -0.00034
Br2 -0.00010 0.00023 -0.00025
Br3 0.00049 -0.00001 -0.00085
Br4 0.00574 -0.00345 -0.00491
Br5 -0.00024 -0.00014 0.00075
Br6 0.00144 0.00048 -0.00251
Br7 0.00006 -0.00264 -0.00142
Br8 0.00032 -0.00039 -0.00020
Br9 0.00027 -0.00125 -0.00119
Br10 -0.00166 0.00020 0.00089
Br11 0.00213 -0.00111 0.00063
Br12 -0.00035 0.00176 0.00098
Br13 0.00019 -0.00018 0.00009
Br14 -0.00384 0.00138 -0.00023
Br15 0.00093 -0.00006 0.00027
Br16 -0.00094 -0.00044 -0.00062
Br17 -0.00028 0.00144 0.00044
Br18 0.00041 0.00025 -0.00024
Br19 -0.00069 0.00001 -0.00024
Br20 0.00038 0.00172 0.00174
Br21 -0.00007 -0.00009 0.00007
Br22 -0.00025 -0.00164 -0.00051
Br23 0.00050 0.02949 0.09769
Br24 0.00033 0.00025 -0.00122
Br25 0.00024 -0.00197 -0.00146
Br26 -0.00343 -0.00217 -0.00255
Br27 0.00079 0.00142 0.00261
Br28 -0.00132 0.00092 -0.00014
Br29 0.00114 -0.00028 0.00045
Br30 -0.00050 -0.00107 0.00030
Br31 0.00150 -0.00079 0.00003
Br32 -0.00152 0.00067 -0.00044
Ag1 0.00096 0.00131 0.00056
Ag2 -0.00042 -0.00040 -0.00015
Ag3 0.00131 -0.00102 -0.00054
Ag4 -0.00080 0.00010 -0.00012

Br24 moved by 0.01500 0.00003 0.00002; energy -152894.982709
O1 0.00826 0.00334 -0.01088
O2 0.00142 0.00116 -0.00205
O3 0.00033 0.00051 -0.00111
O4 -0.00064 -0.00159 -0.00126
Al1 0.00000 -0.00023 0.00046
Al2 -0.00012 0.00198 0.00008
Al3 -0.00175 -0.00091 0.00116
Al4 0.00006 -0.00224 0.00065
Cr1 0.00018 0.00075 0.00052
Cr2 0.00195 -0.00124 0.00437
Cr3 -0.00042 0.00163 -0.00022
Cr4 -0.00019 -0.00123 0.00024
Ga1 -0.00295 -0.00622 -0.00191
Ga2 0.00050 0.00223 0.00039
Ga3 0.09435 -0.04919 -0.05860
Ga4 -0.00037 0.00484 0.00150
Br1 -0.00094 0.00061 -0.00019
Br2 0.00201 0.00038 0.00180
Br3 -0.00014 -0.00001 -0.00028
Br4 -0.00040 0.00194 0.00112
Br5 0.00761 -0.00648 -0.00119
Br6 0.00048 -0.00095 -0.00012
Br7 -0.00023 -0.00254 -0.00162
Br8 0.00061 -0.00050 -0.00012
Br9 0.00024 -0.00145 -0.00105
Br10 -0.00178 0.00024 0.00070
Br11 0.00114 0.00127 -0.00007
Br12 0.00030 0.00208 0.00126
Br13 0.00121 -0.00066 0.00020
Br14 -0.00095 -0.00040 0.00032
Br15 0.00256 0.00041 -0.00101
Br16 -0.00117 -0.00046 -0.00059
Br17 -0.00017 0.00043 -0.00197
Br18 0.00063 -0.00039 0.00028
Br19 0.00163 0.00022 -0.00137
Br20 0.00026 0.00169 0.00152
Br21 0.00011 -0.00032 0.00057
Br22 -0.00004 -0.00151 -0.00033
Br23 -0.00012 -0.00141 -0.00210
Br24 -0.11559 0.05628 0.07036
Br25 0.00041 -0.00299 -0.00232
Br26 -0.00136 0.00039 -0.00031
Br27 0.00073 0.00085 0.00020
Br28 -0.00063 0.00228 0.00065
Br29 0.00055 -0.00043 0.00080
Br30 -0.00059 -0.00102 0.00007
Br31 0.00147 -0.00064 0.00012
Br32 0.00159 0.00016 0.00080
Ag1 0.00116 0.00041 0.00000
Ag2 -0.00072 0.00012 0.00006
Ag3 -0.00069 -0.00102 0.00031
Ag4 0.00024 -0.00020 0.00015

Br24 moved by -0.01500 -0.00003 -0.00002; energy -152894.982677
O1 -0.01031 -0.00267 0.01258
O2 0.00105 0.00124 -0.00165
O3 0.00012 0.00017 -0.00197
O4 0.00011 -0.00017 -0.00042
Al1 -0.00049 -0.00070 0.00035
Al2 0.00174 0.00104 0.00075
Al3 -0.00001 -0.00288 0.00168
Al4 -0.00174 -0.00170 0.00167
Cr1 0.00025 0.00068 0.00021
Cr2 -0.00181 -0.00125 -0.00236
Cr3 -0.00103 0.00166 -0.00080
Cr4 0.00006 -0.00150 0.00059
Ga1 0.00455 0.00034 -0.00005
Ga2 -0.00111 0.00299 0.00092
Ga3 -0.09549 0.05536 0.06091
Ga4 0.00067 0.00111 -0.00055
Br1 -0.00107 0.00065 -0.00039
Br2 -0.00235 0.00009 -0.00203
Br3 -0.00003 0.00013 -0.00020
Br4 0.00037 0.00185 0.00237
Br5 -0.00776 0.00566 0.00319
Br6 0.00057 -0.00083 0.00000
Br7 -0.00030 -0.00245 -0.00147
Br8 -0.00014 0.00001 0.00008
Br9 0.00040 -0.00163 -0.00145
Br10 -0.00162 0.00008 0.00094
Br11 0.00112 0.00133 -0.00013
Br12 -0.00048 0.00168 0.00102
Br13 0.00031 0.00032 0.00031
Br14 -0.00085 -0.00038 0.00051
Br15 0.00166 -0.00074 -0.00056
Br16 -0.00078 -0.00028 -0.00060
Br17 -0.00037 0.00174 0.00103
Br18 0.00065 -0.00027 0.00036
Br19 -0.00294 -0.00001 0.00108
Br20 0.00022 0.00176 0.00151
Br21 -0.00063 0.00020 -0.00009
Br22 -0.00025 -0.00142 -0.00057
Br23 0.00044 -0.00206 -0.00209
Br24 0.12037 -0.06010 -0.07371
Br25 -0.00013 0.00070 0.00027
Br26 -0.00120 0.00094 0.00144
Br27 0.00043 0.00091 0.00085
Br28 -0.00213 -0.00047 -0.00100
Br29 0.00175 -0.00049 0.00014
Br30 -0.00064 -0.00088 0.00028
Br31 0.00159 -0.00056 -0.00018
Br32 -0.00453 0.00113 -0.00165
Ag1 0.00054 0.00014 0.00036
Ag2 -0.00051 -0.00022 -0.00007
Ag3 0.00316 -0.00017 -0.00087
Ag4 -0.00140 -0.00007 -0.00057

Br24 moved by 0.00153 0.01492 0.00000; energy -152894.983316
O1 0.00198 -0.00115 -0.00370
O2 0.00090 0.00088 -0.00131
O3 0.00043 0.00110 -0.00141
O4 -0.00018 -0.00058 -0.00086
Al1 -0.00018 -0.00079 0.00046
Al2 0.00110 0.00083 0.00079
Al3 -0.00057 -0.00135 0.00058
Al4 -0.00057 -0.00312 0.00050
Cr1 0.00046 0.00076 0.00001
Cr2 0.00121 0.00130 0.00168
Cr3 -0.00071 0.00181 -0.00025
Cr4 -0.00013 -0.00184 0.00029
Ga1 0.00014 -0.00316 -0.00011
Ga2 -0.00019 0.00286 0.00085
Ga3 -0.04082 0.03169 0.02846
Ga4 0.00021 0.00234 -0.00005
Br1 -0.00094 0.00078 -0.00036
Br2 0.00082 -0.00024 0.00076
Br3 -0.00015 0.00013 -0.00022
Br4 0.00002 0.00173 0.00181
Br5 -0.00680 0.00169 0.00215
Br6 0.00055 -0.00085 -0.00007
Br7 -0.00029 -0.00246 -0.00141
Br8 0.00007 0.00002 0.00002
Br9 0.00032 -0.00158 -0.00135
Br10 -0.00175 0.00011 0.00079
Br11 0.00104 0.00142 -0.00009
Br12 0.00009 0.00211 0.00092
Br13 0.00056 0.00010 0.00029
Br14 -0.00089 -0.00037 0.00044
Br15 0.00178 -0.00046 -0.00124
Br16 -0.00102 -0.00003 -0.00057
Br17 -0.00251 0.00225 0.00583
Br18 0.00058 -0.00023 0.00028
Br19 -0.00065 0.00035 -0.00030
Br20 0.00022 0.00177 0.00160
Br21 -0.00054 0.00042 0.00001
Br22 -0.00009 -0.00156 -0.00005
Br23 0.00027 -0.00198 -0.00257
Br24 0.04668 -0.03941 -0.03523
Br25 -0.00093 0.00071 0.00174
Br26 -0.00129 0.00073 0.00101
Br27 0.00053 0.00059 0.00058
Br28 -0.00022 0.00372 0.00107
Br29 0.00097 -0.00005 -0.00050
Br30 -0.00081 -0.00081 0.00045
Br31 0.00160 -0.00040 0.00010
Br32 -0.00183 0.00050 -0.00052
Ag1 0.00083 -0.00043 0.00041
Ag2 -0.00058 -0.00021 0.00003
Ag3 0.00184 0.00024 -0.00093
Ag4 -0.00055 0.00009 -0.00083

Br24 moved by -0.00153 -0.01492 0.00000; energy -152894.983321
O1 -0.00386 0.00190 0.00511
O2 0.00156 0.00152 -0.00238
O3 0.00002 -0.00042 -0.00167
O4 -0.00035 -0.00118 -0.00081
Al1 -0.00031 -0.00014 0.00035
Al2 0.00051 0.00220 0.00004
Al3 -0.00116 -0.00248 0.00226
Al4 -0.00111 -0.00082 0.00183
Cr1 -0.00003 0.00066 0.00071
Cr2 -0.00102 -0.00376 0.00036
Cr3 -0.00075 0.00148 -0.00078
Cr4 0.00000 -0.00089 0.00054
Ga1 0.00147 -0.00277 -0.00187
Ga2 -0.00041 0.00236 0.00046
Ga3 0.04277 -0.02909 -0.02951
Ga4 0.00009 0.00362 0.00101
Br1 -0.00108 0.00047 -0.00022
Br2 -0.00110 0.00074 -0.00095
Br3 -0.00002 -0.00001 -0.00026
Br4 -0.00006 0.00205 0.00167
Br5 0.00672 -0.00266 -0.00016
Br6 0.00050 -0.00093 -0.00005
Br7 -0.00024 -0.00254 -0.00167
Br8 0.00040 -0.00051 -0.00006
Br9 0.00032 -0.00150 -0.00114
Br10 -0.00165 0.00021 0.00085
Br11 0.00121 0.00118 -0.00010
Br12 -0.00029 0.00167 0.00137
Br13 0.00095 -0.00044 0.00022
Br14 -0.00090 -0.00041 0.00039
Br15 0.00243 0.00014 -0.00035
Br16 -0.00092 -0.00071 -0.00061
Br17 0.00194 -0.00006 -0.00666
Br18 0.00070 -0.00043 0.00037
Br19 -0.00074 -0.00014 0.00006
Br20 0.00026 0.00168 0.00144
Br21 0.00002 -0.00056 0.00047
Br22 -0.00020 -0.00137 -0.00086
Br23 0.00005 -0.00149 -0.00161
Br24 -0.04522 0.03914 0.03543
Br25 0.00123 -0.00303 -0.00387
Br26 -0.00128 0.00059 0.00012
Br27 0.00063 0.00117 0.00047
Br28 -0.00247 -0.00186 -0.00140
Br29 0.00132 -0.00085 0.00141
Br30 -0.00043 -0.00109 -0.00010
Br31 0.00145 -0.00080 -0.00015
Br32 -0.00122 0.00083 -0.00039
Ag1 0.00086 0.00098 -0.00005
Ag2 -0.00065 0.00010 -0.00004
Ag3 0.00064 -0.00142 0.00037
Ag4 -0.00061 -0.00036 0.00043

Br24 moved by 0.00053 0.00501 0.01413; energy -152894.982919
O1 -0.00943 -0.00294 0.00496
O2 0.00111 0.00098 -0.00074
O3 0.00036 0.00076 -0.00175
O4 0.00012 -0.00040 0.00003
Al1 -0.00028 -0.00051 -0.00004
Al2 0.00125 0.00100 0.00109
Al3 -0.00109 -0.00125 -0.00002
Al4 -0.00113 -0.00259 0.00124
Cr1 0.00053 0.00059 -0.00026
Cr2 0.00106 0.00096 -0.00180
Cr3 -0.00137 0.00163 -0.00164
Cr4 -0.00022 -0.00175 0.00037
Ga1 0.00343 -0.00051 0.00075
Ga2 -0.00148 0.00327 0.00023
Ga3 -0.07310 0.04731 0.05441
Ga4 -0.00010 0.00172 -0.00068
Br1 -0.00099 0.00073 -0.00047
Br2 0.00187 -0.00003 0.00145
Br3 -0.00014 0.00010 -0.00012
Br4 0.00028 0.00175 0.00237
Br5 -0.00129 -0.00078 0.00095
Br6 0.00048 -0.00096 0.00017
Br7 -0.00023 -0.00246 -0.00136
Br8 0.00010 -0.00011 -0.00006
Br9 0.00048 -0.00174 -0.00130
Br10 -0.00153 0.00006 0.00124
Br11 0.00113 0.00134 -0.00012
Br12 -0.00010 0.00158 0.00077
Br13 0.00050 0.00027 0.00040
Br14 -0.00074 -0.00046 0.00055
Br15 0.00150 -0.00099 -0.00087
Br16 -0.00090 -0.00013 -0.00064
Br17 -0.00394 0.00584 0.00923
Br18 0.00067 -0.00033 0.00043
Br19 -0.00186 -0.00003 0.00068
Br20 0.00022 0.00181 0.00163
Br21 -0.00046 0.00021 -0.00008
Br22 0.00000 -0.00153 0.00018
Br23 0.00051 -0.00191 -0.00073
Br24 0.08550 -0.05462 -0.07740
Br25 -0.00149 0.00285 0.00359
Br26 -0.00121 0.00083 0.00142
Br27 0.00008 0.00097 0.00058
Br28 -0.00045 0.00251 0.00023
Br29 0.00215 -0.00153 0.00181
Br30 -0.00090 -0.00065 0.00073
Br31 0.00163 -0.00041 -0.00013
Br32 -0.00150 0.00038 -0.00008
Ag1 0.00069 0.00001 0.00044
Ag2 -0.00069 -0.00011 -0.00020
Ag3 0.00156 -0.00036 -0.00004
Ag4 -0.00060 -0.00040 -0.00142

Br24 moved by -0.00053 -0.00501 -0.01413; energy -152894.982920
O1 0.00738 0.00359 -0.00349
O2 0.00134 0.00142 -0.00296
O3 0.00009 -0.00008 -0.00134
O4 -0.00065 -0.00137 -0.00171
Al1 -0.00021 -0.00041 0.00084
Al2 0.00037 0.00203 -0.00026
Al3 -0.00065 -0.00257 0.00287
Al4 -0.00056 -0.00134 0.00111
Cr1 -0.00009 0.00083 0.00100
Cr2 -0.00086 -0.00339 0.00383
Cr3 -0.00008 0.00166 0.00062
Cr4 0.00009 -0.00098 0.00047
Ga1 -0.00180 -0.00541 -0.00271
Ga2 0.00090 0.00193 0.00107
Ga3 0.07227 -0.04274 -0.05484
Ga4 0.00042 0.00423 0.00163
Br1 -0.00102 0.00053 -0.00011
Br2 -0.00220 0.00052 -0.00165
Br3 -0.00003 0.00002 -0.00035
Br4 -0.00031 0.00203 0.00111
Br5 0.00132 -0.00023 0.00104
Br6 0.00057 -0.00082 -0.00029
Br7 -0.00030 -0.00253 -0.00173
Br8 0.00038 -0.00038 0.00002
Br9 0.00015 -0.00133 -0.00119
Br10 -0.00187 0.00026 0.00039
Br11 0.00113 0.00126 -0.00008
Br12 -0.00009 0.00221 0.00153
Br13 0.00103 -0.00062 0.00011
Br14 -0.00106 -0.00031 0.00027
Br15 0.00270 0.00066 -0.00073
Br16 -0.00104 -0.00062 -0.00054
Br17 0.00330 -0.00351 -0.00988
Br18 0.00061 -0.00033 0.00022
Br19 0.00049 0.00023 -0.00093
Br20 0.00025 0.00165 0.00140
Br21 -0.00006 -0.00033 0.00057
Br22 -0.00030 -0.00140 -0.00109
Br23 -0.00019 -0.00157 -0.00343
Br24 -0.08113 0.05251 0.07692
Br25 0.00184 -0.00530 -0.00585
Br26 -0.00136 0.00050 -0.00030
Br27 0.00107 0.00078 0.00047
Br28 -0.00228 -0.00072 -0.00061
Br29 0.00013 0.00067 -0.00092
Br30 -0.00034 -0.00125 -0.00038
Br31 0.00142 -0.00079 0.00007
Br32 -0.00155 0.00096 -0.00083
Ag1 0.00101 0.00054 -0.00008
Ag2 -0.00054 0.00000 0.00019
Ag3 0.00091 -0.00082 -0.00050
Ag4 -0.00057 0.00014 0.00101

Br25 moved by 0.01500 0.00003 0.00002; energy -152894.983209
O1 -0.00085 0.00047 0.00045
O2 0.00132 0.00093 -0.00132
O3 0.00017 0.00016 -0.00129
O4 -0.00110 0.00263 0.00021
Al1 -0.00018 -0.00087 0.00078
Al2 0.00084 0.00158 -0.00002
Al3 -0.00156 -0.00148 -0.00096
Al4 -0.00087 -0.00175 0.00110
Cr1 -0.00059 0.00010 0.00102
Cr2 0.00016 -0.00128 0.00099
Cr3 0.00002 0.00192 -0.00128
Cr4 -0.00018 -0.00123 0.00024
Ga1 0.00091 -0.00320 -0.00068
Ga2 -0.00149 0.00348 0.00055
Ga3 0.00106 0.00166 -0.00029
Ga4 0.01549 -0.02346 -0.01525
Br1 -0.00103 0.00062 -0.00020
Br2 0.00519 -0.00135 -0.00126
Br3 0.00032 0.00026 -0.00030
Br4 -0.00020 0.00194 0.00204
Br5 0.00007 -0.00054 0.00088
Br6 0.00046 -0.00095 0.00005
Br7 -0.00012 -0.00255 -0.00148
Br8 0.00016 -0.00025 0.00016
Br9 0.00084 -0.00230 -0.00145
Br10 -0.00153 0.00025 0.00094
Br11 0.00117 0.00124 -0.00003
Br12 -0.00020 0.00197 0.00112
Br13 0.00743 -0.01002 -0.00221
Br14 -0.00125 -0.00039 0.00016
Br15 0.00205 -0.00007 -0.00088
Br16 -0.00097 -0.00044 -0.00057
Br17 -0.00027 0.00101 -0.00074
Br18 0.00044 -0.00041 0.00034
Br19 -0.00012 0.00107 0.00047
Br20 0.00046 0.00160 0.00150
Br21 -0.00060 -0.00036 0.00084
Br22 0.00190 0.00035 -0.00150
Br23 -0.00001 -0.00179 -0.00217
Br24 0.00069 -0.00140 -0.00107
Br25 -0.04893 0.04630 0.00530
Br26 -0.00270 -0.00042 -0.00094
Br27 0.00055 0.00089 0.00047
Br28 -0.00134 0.00081 -0.00019
Br29 0.00243 -0.00269 0.00081
Br30 0.00132 -0.00245 -0.00052
Br31 0.00158 -0.00066 -0.00002
Br32 -0.00160 0.00070 -0.00060
Ag1 0.00103 0.00028 0.00007
Ag2 -0.00008 0.00149 0.00020
Ag3 0.00121 -0.00057 -0.00013
Ag4 0.01850 -0.01083 0.01664

Br25 moved by -0.01500 -0.00003 -0.00002; energy -152894.983198
O1 -0.00112 0.00021 0.00104
O2 0.00115 0.00146 -0.00236
O3 0.00028 0.00053 -0.00179
O4 0.00061 -0.00432 -0.00185
Al1 -0.00032 -0.00008 0.00005
Al2 0.00078 0.00144 0.00085
Al3 -0.00018 -0.00234 0.00381
Al4 -0.00082 -0.00220 0.00122
Cr1 0.00101 0.00132 -0.00031
Cr2 0.00001 -0.00118 0.00102
Cr3 -0.00149 0.00135 0.00023
Cr4 0.00005 -0.00150 0.00059
Ga1 0.00073 -0.00270 -0.00129
Ga2 0.00089 0.00176 0.00076
Ga3 0.00161 0.00137 -0.00123
Ga4 -0.01555 0.02926 0.01611
Br1 -0.00098 0.00064 -0.00038
Br2 -0.00558 0.00187 0.00113
Br3 -0.00050 -0.00014 -0.00018
Br4 0.00017 0.00184 0.00145
Br5 -0.00008 -0.00043 0.00112
Br6 0.00060 -0.00083 -0.00017
Br7 -0.00041 -0.00244 -0.00161
Br8 0.00031 -0.00023 -0.00020
Br9 -0.00021 -0.00078 -0.00105
Br10 -0.00186 0.00007 0.00070
Br11 0.00109 0.00136 -0.00017
Br12 0.00001 0.00182 0.00117
Br13 -0.00578 0.00949 0.00270
Br14 -0.00055 -0.00038 0.00066
Br15 0.00215 -0.00025 -0.00071
Br16 -0.00098 -0.00030 -0.00062
Br17 -0.00029 0.00117 -0.00015
Br18 0.00084 -0.00025 0.00031
Br19 -0.00128 -0.00086 -0.00070
Br20 0.00002 0.00185 0.00153
Br21 0.00007 0.00026 -0.00038
Br22 -0.00214 -0.00324 0.00055
Br23 0.00034 -0.00167 -0.00201
Br24 0.00015 0.00081 0.00167
Br25 0.05071 -0.04945 -0.00638
Br26 0.00012 0.00178 0.00212
Br27 0.00060 0.00087 0.00058
Br28 -0.00142 0.00096 -0.00018
Br29 -0.00015 0.00180 0.00011
Br30 -0.00257 0.00057 0.00087
Br31 0.00147 -0.00054 -0.00003
Br32 -0.00145 0.00064 -0.00031
Ag1 0.00066 0.00027 0.00029
Ag2 -0.00114 -0.00158 -0.00020
Ag3 0.00127 -0.00061 -0.00043
Ag4 -0.02083 0.01155 -0.01795

Br25 moved by 0.00153 0.01492 0.00000; energy -152894.982768
O1 -0.00119 0.00002 0.00176
O2 0.00112 0.00184 -0.00223
O3 0.00027 0.00071 -0.00200
O4 0.00410 0.01222 0.00637
Al1 -0.00271 -0.00372 0.00323
Al2 0.00081 0.00136 0.00071
Al3 -0.00067 -0.00287 0.00252
Al4 -0.00072 -0.00232 0.00137
Cr1 0.00069 -0.00053 0.00057
Cr2 -0.00037 -0.00088 0.00003
Cr3 -0.00227 0.00131 -0.00485
Cr4 0.00029 -0.00172 0.00092
Ga1 0.00062 -0.00263 -0.00166
Ga2 0.00156 0.00087 0.00090
Ga3 0.00255 0.00149 -0.00205
Ga4 -0.02619 0.08057 0.04927
Br1 -0.00100 0.00069 -0.00050
Br2 -0.00277 0.00092 0.00019
Br3 0.00016 0.00028 -0.00070
Br4 0.00034 0.00183 0.00195
Br5 -0.00028 -0.00040 0.00123
Br6 0.00141 0.00005 0.00025
Br7 -0.00053 -0.00239 -0.00186
Br8 0.00031 -0.00026 -0.00021
Br9 -0.00040 -0.00048 -0.00096
Br10 -0.00162 0.00065 0.00060
Br11 0.00097 0.00144 -0.00019
Br12 -0.00003 0.00183 0.00132
Br13 -0.00507 0.00555 0.00306
Br14 -0.00092 -0.00014 0.00076
Br15 0.00221 -0.00030 -0.00052
Br16 -0.00103 -0.00028 -0.00065
Br17 -0.00042 0.00125 0.00041
Br18 0.00053 0.00034 -0.00021
Br19 0.00066 0.00274 0.00055
Br20 -0.00020 0.00190 0.00144
Br21 -0.00050 0.00202 -0.00261
Br22 0.00064 -0.00058 -0.00135
Br23 0.00067 -0.00177 -0.00123
Br24 -0.00141 0.00166 0.00383
Br25 0.04211 -0.11099 -0.05756
Br26 -0.00192 0.00164 0.00444
Br27 0.00067 0.00079 0.00070
Br28 -0.00144 0.00101 -0.00020
Br29 -0.00050 0.00435 0.00006
Br30 -0.00188 -0.00042 0.00095
Br31 0.00142 -0.00050 -0.00001
Br32 -0.00146 0.00060 -0.00036
Ag1 0.00068 0.00025 0.00030
Ag2 -0.00062 -0.00153 -0.00003
Ag3 0.00131 -0.00056 -0.00062
Ag4 -0.00797 0.00312 -0.00713

Br25 moved by -0.00153 -0.01492 0.00000; energy -152894.982784
O1 -0.00078 0.00065 -0.00027
O2 0.00133 0.00056 -0.00146
O3 0.00018 -0.00002 -0.00109
O4 -0.00470 -0.01426 -0.00822
Al1 0.00223 0.00278 -0.00245
Al2 0.00082 0.00165 0.00014
Al3 -0.00108 -0.00092 0.00032
Al4 -0.00096 -0.00164 0.00095
Cr1 -0.00026 0.00196 0.00016
Cr2 0.00054 -0.00158 0.00198
Cr3 0.00080 0.00194 0.00386
Cr4 -0.00042 -0.00101 -0.00008
Ga1 0.00102 -0.00326 -0.00030
Ga2 -0.00214 0.00435 0.00042
Ga3 0.00011 0.00156 0.00054
Ga4 0.02847 -0.07818 -0.05165
Br1 -0.00101 0.00057 -0.00008
Br2 0.00250 -0.00044 -0.00037
Br3 -0.00034 -0.00015 0.00023
Br4 -0.00038 0.00195 0.00154
Br5 0.00026 -0.00057 0.00077
Br6 -0.00036 -0.00183 -0.00037
Br7 0.00000 -0.00260 -0.00123
Br8 0.00015 -0.00022 0.00017
Br9 0.00103 -0.00259 -0.00154
Br10 -0.00178 -0.00032 0.00104
Br11 0.00129 0.00116 -0.00001
Br12 -0.00016 0.00195 0.00097
Br13 0.00672 -0.00595 -0.00258
Br14 -0.00088 -0.00063 0.00007
Br15 0.00200 -0.00003 -0.00107
Br16 -0.00092 -0.00046 -0.00053
Br17 -0.00014 0.00094 -0.00130
Br18 0.00075 -0.00100 0.00087
Br19 -0.00198 -0.00246 -0.00075
Br20 0.00067 0.00155 0.00160
Br21 -0.00002 -0.00217 0.00316
Br22 -0.00093 -0.00235 0.00045
Br23 -0.00034 -0.00170 -0.00295
Br24 0.00222 -0.00223 -0.00317
Br25 -0.04358 0.11240 0.05895
Br26 -0.00064 -0.00028 -0.00329
Br27 0.00048 0.00096 0.00036
Br28 -0.00132 0.00076 -0.00016
Br29 0.00277 -0.00516 0.00086
Br30 0.00064 -0.00149 -0.00060
Br31 0.00163 -0.00070 -0.00004
Br32 -0.00159 0.00074 -0.00054
Ag1 0.00102 0.00029 0.00007
Ag2 -0.00061 0.00142 0.00002
Ag3 0.00117 -0.00061 0.00006
Ag4 0.00649 -0.00333 0.00659

Br25 moved by 0.00053 0.00501 0.01413; energy -152894.982691
O1 -0.00098 0.00028 0.00173
O2 0.00105 0.00156 -0.00286
O3 0.00025 -0.00017 -0.00100
O4 0.00212 0.00765 0.00050
Al1 -0.00199 -0.00186 0.00337
Al2 -0.00031 0.00214 0.00002
Al3 -0.00110 -0.00267 0.00343
Al4 -0.00071 -0.00181 0.00092
Cr1 0.00028 0.00072 0.00118
Cr2 -0.00038 -0.00115 0.00010
Cr3 -0.00297 -0.00071 -0.00191
Cr4 0.00017 -0.00126 0.00034
Ga1 0.00060 -0.00315 -0.00192
Ga2 0.00109 0.00128 0.00123
Ga3 0.00179 0.00165 -0.00185
Ga4 -0.02703 0.08204 0.06037
Br1 -0.00084 0.00061 -0.00001
Br2 -0.00196 0.00043 0.00030
Br3 0.00007 -0.00011 -0.00071
Br4 0.00036 0.00186 0.00202
Br5 -0.00010 -0.00050 0.00131
Br6 0.00133 -0.00001 -0.00034
Br7 -0.00027 -0.00252 -0.00169
Br8 0.00045 -0.00037 -0.00013
Br9 -0.00011 -0.00089 -0.00116
Br10 -0.00179 0.00031 0.00050
Br11 0.00106 0.00132 0.00002
Br12 -0.00010 0.00203 0.00139
Br13 -0.00069 0.00245 0.00027
Br14 -0.00114 -0.00001 0.00040
Br15 0.00227 -0.00017 -0.00045
Br16 -0.00099 -0.00045 -0.00055
Br17 -0.00034 0.00131 0.00039
Br18 0.00058 0.00006 -0.00021
Br19 0.00055 0.00205 0.00007
Br20 0.00016 0.00174 0.00145
Br21 0.00030 -0.00218 0.00241
Br22 -0.00109 -0.00190 -0.00026
Br23 0.00074 -0.00158 -0.00145
Br24 -0.00145 0.00321 0.00535
Br25 0.01928 -0.09202 -0.09140
Br26 -0.00201 0.00656 0.01153
Br27 0.00056 0.00089 0.00072
Br28 -0.00140 0.00089 -0.00015
Br29 0.00043 0.00173 0.00011
Br30 0.00063 -0.00187 0.00162
Br31 0.00139 -0.00061 0.00009
Br32 -0.00153 0.00068 -0.00039
Ag1 0.00111 0.00033 -0.00016
Ag2 -0.00048 -0.00074 0.00028
Ag3 0.00125 -0.00057 -0.00074
Ag4 0.01189 -0.00652 0.00592

Br25 moved by -0.00053 -0.00501 -0.01413; energy -152894.982714
O1 -0.00099 0.00040 -0.00024
O2 0.00141 0.00084 -0.00084
O3 0.00020 0.00084 -0.00207
O4 -0.00265 -0.00953 -0.00217
Al1 0.00150 0.00092 -0.00257
Al2 0.00191 0.00089 0.00081
Al3 -0.00067 -0.00112 -0.00057
Al4 -0.00097 -0.00214 0.00141
Cr1 0.00015 0.00071 -0.00045
Cr2 0.00055 -0.00131 0.00190
Cr3 0.00153 0.00401 0.00086
Cr4 -0.00030 -0.00147 0.00048
Ga1 0.00103 -0.00274 -0.00005
Ga2 -0.00170 0.00394 0.00007
Ga3 0.00086 0.00141 0.00035
Ga4 0.02925 -0.08071 -0.06156
Br1 -0.00117 0.00065 -0.00056
Br2 0.00173 0.00005 -0.00050
Br3 -0.00025 0.00024 0.00023
Br4 -0.00040 0.00193 0.00148
Br5 0.00009 -0.00047 0.00069
Br6 -0.00028 -0.00177 0.00022
Br7 -0.00025 -0.00248 -0.00139
Br8 0.00002 -0.00012 0.00009
Br9 0.00075 -0.00219 -0.00134
Br10 -0.00161 0.00000 0.00114
Br11 0.00120 0.00128 -0.00021
Br12 -0.00009 0.00175 0.00090
Br13 0.00220 -0.00278 0.00025
Br14 -0.00066 -0.00076 0.00043
Br15 0.00194 -0.00016 -0.00114
Br16 -0.00095 -0.00029 -0.00063
Br17 -0.00022 0.00088 -0.00127
Br18 0.00070 -0.00072 0.00086
Br19 -0.00190 -0.00183 -0.00032
Br20 0.00033 0.00171 0.00159
Br21 -0.00081 0.00201 -0.00189
Br22 0.00081 -0.00103 -0.00065
Br23 -0.00041 -0.00189 -0.00273
Br24 0.00223 -0.00366 -0.00456
Br25 -0.02083 0.09436 0.09145
Br26 -0.00053 -0.00537 -0.01075
Br27 0.00059 0.00086 0.00033
Br28 -0.00136 0.00088 -0.00021
Br29 0.00187 -0.00267 0.00082
Br30 -0.00186 -0.00003 -0.00131
Br31 0.00166 -0.00059 -0.00014
Br32 -0.00152 0.00065 -0.00052
Ag1 0.00059 0.00021 0.00052
Ag2 -0.00076 0.00063 -0.00030
Ag3 0.00122 -0.00061 0.00018
Ag4 -0.01318 0.00640 -0.00614

Br26 moved by 0.01500 0.00003 0.00002; energy -152894.983211
O1 -0.00111 0.00006 0.00126
O2 0.00158 0.00175 -0.00179
O3 0.00029 0.00050 -0.00166
O4 -0.00090 0.00340 -0.00697
Al1 -0.00001 0.00071 0.00303
Al2 0.00090 0.00141 0.00018
Al3 -0.00084 -0.00232 0.00098
Al4 -0.00081 -0.00186 0.00180
Cr1 -0.00010 -0.00005 0.00091
Cr2 0.00031 -0.00008 -0.00065
Cr3 0.01878 0.01655 -0.00479
Cr4 -0.00030 -0.00186 0.00038
Ga1 0.00084 -0.00308 -0.00155
Ga2 -0.00072 0.00206 0.00077
Ga3 0.00164 0.00193 -0.00071
Ga4 0.00670 0.00428 0.00128
Br1 -0.00088 0.00078 -0.00026
Br2 -0.00014 0.00032 -0.00002
Br3 0.00039 -0.00032 -0.00077
Br4 0.01051 0.00595 0.00119
Br5 -0.00011 -0.00051 0.00103
Br6 0.00163 0.00202 -0.00229
Br7 -0.00028 -0.00248 -0.00159
Br8 0.00015 -0.00029 0.00017
Br9 0.00048 -0.00147 -0.00138
Br10 -0.00149 0.00050 0.00073
Br11 0.00099 0.00141 -0.00008
Br12 -0.00015 0.00201 0.00129
Br13 0.00410 -0.00369 0.00658
Br14 -0.00260 -0.00434 0.00048
Br15 0.00184 -0.00030 -0.00040
Br16 -0.00103 -0.00034 -0.00068
Br17 -0.00007 0.00060 -0.00016
Br18 0.00029 -0.00022 -0.00012
Br19 -0.00077 0.00019 -0.00003
Br20 0.00024 0.00173 0.00154
Br21 -0.00031 -0.00007 0.00032
Br22 0.00136 0.00041 0.00027
Br23 0.00155 -0.00047 -0.00028
Br24 0.00035 -0.00030 0.00038
Br25 -0.00128 -0.00164 -0.00159
Br26 -0.04735 -0.02476 0.00602
Br27 0.00542 0.00128 -0.00214
Br28 -0.00131 0.00076 -0.00027
Br29 0.00125 -0.00013 0.00040
Br30 -0.00058 -0.00089 0.00013
Br31 0.00163 -0.00043 -0.00029
Br32 -0.00153 0.00074 -0.00031
Ag1 0.00090 0.00021 0.00008
Ag2 -0.00024 0.00105 0.00018
Ag3 0.00126 -0.00047 -0.00043
Ag4 -0.00045 -0.00026 -0.00018

Br26 moved by -0.01500 -0.00003 -0.00002; energy -152894.983246
O1 -0.00085 0.00062 0.00022
O2 0.00088 0.00066 -0.00190
O3 0.00016 0.00019 -0.00143
O4 0.00049 -0.00507 0.00527
Al1 -0.00050 -0.00168 -0.00221
Al2 0.00072 0.00161 0.00066
Al3 -0.00090 -0.00150 0.00184
Al4 -0.00087 -0.00209 0.00055
Cr1 0.00053 0.00147 -0.00017
Cr2 -0.00015 -0.00239 0.00264
Cr3 -0.02076 -0.01422 0.00385
Cr4 0.00016 -0.00088 0.00045
Ga1 0.00079 -0.00282 -0.00042
Ga2 0.00012 0.00316 0.00054
Ga3 0.00099 0.00112 -0.00079
Ga4 -0.00647 0.00175 -0.00077
Br1 -0.00114 0.00048 -0.00032
Br2 -0.00014 0.00017 -0.00016
Br3 -0.00056 0.00045 0.00029
Br4 -0.01095 -0.00231 0.00236
Br5 0.00010 -0.00047 0.00097
Br6 -0.00058 -0.00384 0.00220
Br7 -0.00024 -0.00251 -0.00149
Br8 0.00032 -0.00020 -0.00021
Br9 0.00016 -0.00161 -0.00112
Br10 -0.00190 -0.00018 0.00091
Br11 0.00127 0.00119 -0.00012
Br12 -0.00004 0.00177 0.00100
Br13 -0.00256 0.00332 -0.00600
Br14 0.00081 0.00360 0.00034
Br15 0.00237 -0.00002 -0.00119
Br16 -0.00092 -0.00040 -0.00051
Br17 -0.00050 0.00159 -0.00076
Br18 0.00099 -0.00044 0.00077
Br19 -0.00063 0.00001 -0.00020
Br20 0.00024 0.00172 0.00150
Br21 -0.00021 -0.00005 0.00016
Br22 -0.00161 -0.00327 -0.00114
Br23 -0.00123 -0.00301 -0.00391
Br24 0.00052 -0.00031 0.00021
Br25 0.00155 -0.00066 -0.00053
Br26 0.04548 0.02702 -0.00449
Br27 -0.00409 0.00050 0.00308
Br28 -0.00145 0.00101 -0.00009
Br29 0.00105 -0.00078 0.00052
Br30 -0.00066 -0.00100 0.00022
Br31 0.00143 -0.00077 0.00023
Br32 -0.00152 0.00060 -0.00059
Ag1 0.00080 0.00033 0.00029
Ag2 -0.00099 -0.00115 -0.00020
Ag3 0.00121 -0.00071 -0.00013
Ag4 -0.00072 0.00001 -0.00022

Br26 moved by 0.00153 0.01492 0.00000; energy -152894.983016
O1 -0.00095 -0.00009 0.00112
O2 0.00198 0.00245 -0.00171
O3 0.00043 0.00065 -0.00185
O4 0.00557 0.00592 -0.01203
Al1 0.00015 0.00035 0.00418
Al2 0.00049 0.00157 0.00059
Al3 -0.00114 -0.00267 0.00054
Al4 -0.00067 -0.00209 0.00169
Cr1 0.00010 -0.00099 0.00113
Cr2 -0.00078 0.00035 -0.00020
Cr3 0.01502 0.03633 -0.01033
Cr4 -0.00019 -0.00208 0.00023
Ga1 0.00048 -0.00245 -0.00137
Ga2 -0.00076 0.00103 0.00047
Ga3 0.00179 0.00174 -0.00076
Ga4 -0.00067 0.01552 -0.02256
Br1 -0.00080 0.00081 -0.00037
Br2 -0.00010 0.00030 0.00008
Br3 0.00045 -0.00038 -0.00104
Br4 0.00267 0.00107 0.00194
Br5 -0.00013 -0.00042 0.00089
Br6 0.00383 0.00293 -0.00313
Br7 -0.00043 -0.00243 -0.00161
Br8 0.00030 -0.00031 -0.00011
Br9 0.00042 -0.00104 -0.00127
Br10 -0.00133 0.00082 0.00074
Br11 0.00093 0.00145 -0.00003
Br12 -0.00002 0.00177 0.00121
Br13 -0.00021 -0.00147 -0.00111
Br14 -0.00209 0.00970 0.00006
Br15 0.00194 -0.00049 -0.00058
Br16 -0.00109 -0.00025 -0.00069
Br17 -0.00041 0.00086 -0.00056
Br18 0.00020 -0.00002 -0.00035
Br19 -0.00076 0.00033 0.00003
Br20 -0.00004 0.00199 0.00163
Br21 -0.00019 -0.00013 0.00025
Br22 0.00178 0.00093 0.00035
Br23 0.00215 -0.00064 0.00070
Br24 0.00015 -0.00021 0.00045
Br25 -0.00111 -0.00014 0.00486
Br26 -0.03076 -0.07203 0.03966
Br27 0.00248 -0.00032 0.00000
Br28 -0.00144 0.00099 -0.00023
Br29 0.00116 0.00018 0.00039
Br30 -0.00087 -0.00078 0.00019
Br31 0.00171 0.00215 -0.00143
Br32 -0.00130 0.00052 -0.00043
Ag1 0.00084 0.00026 0.00009
Ag2 -0.00024 -0.00002 0.00052
Ag3 0.00128 -0.00066 0.00007
Ag4 0.00017 -0.00087 -0.00032

Br26 moved by -0.00153 -0.01492 0.00000; energy -152894.982986
O1 -0.00101 0.00076 0.00037
O2 0.00049 -0.00003 -0.00198
O3 0.00002 0.00004 -0.00125
O4 -0.00613 -0.00765 0.01047
Al1 -0.00068 -0.00133 -0.00337
Al2 0.00112 0.00145 0.00026
Al3 -0.00060 -0.00115 0.00227
Al4 -0.00101 -0.00185 0.00065
Cr1 0.00033 0.00240 -0.00039
Cr2 0.00094 -0.00277 0.00220
Cr3 -0.01835 -0.03579 0.00981
Cr4 0.00005 -0.00067 0.00060
Ga1 0.00116 -0.00345 -0.00060
Ga2 0.00016 0.00418 0.00083
Ga3 0.00084 0.00133 -0.00073
Ga4 0.00099 -0.00927 0.02341
Br1 -0.00121 0.00046 -0.00021
Br2 -0.00017 0.00019 -0.00025
Br3 -0.00062 0.00051 0.00057
Br4 -0.00265 0.00277 0.00154
Br5 0.00012 -0.00056 0.00111
Br6 -0.00283 -0.00477 0.00308
Br7 -0.00010 -0.00257 -0.00147
Br8 0.00017 -0.00018 0.00007
Br9 0.00021 -0.00203 -0.00123
Br10 -0.00207 -0.00050 0.00090
Br11 0.00132 0.00116 -0.00016
Br12 -0.00017 0.00201 0.00108
Br13 0.00171 0.00116 0.00158
Br14 0.00033 -0.01080 0.00079
Br15 0.00227 0.00015 -0.00101
Br16 -0.00086 -0.00049 -0.00050
Br17 -0.00016 0.00131 -0.00035
Br18 0.00109 -0.00063 0.00099
Br19 -0.00064 -0.00014 -0.00026
Br20 0.00051 0.00147 0.00140
Br21 -0.00033 0.00002 0.00022
Br22 -0.00201 -0.00379 -0.00121
Br23 -0.00182 -0.00284 -0.00490
Br24 0.00072 -0.00041 0.00014
Br25 0.00138 -0.00219 -0.00693
Br26 0.03009 0.07597 -0.03902
Br27 -0.00135 0.00205 0.00107
Br28 -0.00132 0.00078 -0.00014
Br29 0.00113 -0.00108 0.00054
Br30 -0.00038 -0.00111 0.00015
Br31 0.00134 -0.00324 0.00131
Br32 -0.00175 0.00081 -0.00047
Ag1 0.00086 0.00029 0.00028
Ag2 -0.00099 -0.00010 -0.00053
Ag3 0.00120 -0.00051 -0.00062
Ag4 -0.00134 0.00062 -0.00009

Br26 moved by 0.00053 0.00501 0.01413; energy -152894.982839
O1 -0.00081 0.00042 0.00195
O2 0.00123 0.00142 -0.00244
O3 0.00004 0.00002 -0.00074
O4 -0.01137 -0.01843 0.00574
Al1 0.00185 0.00272 0.00145
Al2 0.00063 0.00174 -0.00083
Al3 -0.00089 -0.00235 0.00238
Al4 -0.00084 -0.00179 0.00037
Cr1 0.00018 0.00037 0.00079
Cr2 -0.00131 -0.00124 0.00018
Cr3 -0.00035 0.00299 0.01408
Cr4 0.00048 -0.00109 0.00020
Ga1 0.00047 -0.00333 -0.00208
Ga2 -0.00018 0.00225 0.00130
Ga3 0.00222 0.00087 -0.00271
Ga4 0.00911 -0.00603 0.07260
Br1 -0.00098 0.00053 0.00011
Br2 -0.00046 0.00052 -0.00025
Br3 -0.00001 -0.00045 -0.00048
Br4 0.00067 0.00126 0.00085
Br5 0.00000 -0.00047 0.00142
Br6 0.00133 0.00011 -0.00368
Br7 -0.00037 -0.00243 -0.00164
Br8 0.00014 -0.00029 0.00038
Br9 0.00047 -0.00159 -0.00151
Br10 -0.00166 0.00031 0.00055
Br11 0.00107 0.00130 -0.00001
Br12 -0.00014 0.00209 0.00141
Br13 0.00387 -0.00381 0.00554
Br14 -0.00213 0.00396 -0.00140
Br15 0.00239 -0.00013 -0.00040
Br16 -0.00090 -0.00047 -0.00045
Br17 0.00008 0.00151 0.00103
Br18 0.00059 -0.00091 0.00026
Br19 -0.00055 0.00030 -0.00024
Br20 0.00012 0.00183 0.00150
Br21 -0.00017 -0.00026 0.00067
Br22 0.00106 -0.00024 -0.00030
Br23 0.00395 0.00214 0.00058
Br24 -0.00049 0.00024 0.00106
Br25 -0.00177 0.00308 0.01095
Br26 -0.00672 0.01333 -0.11039
Br27 -0.00150 0.00049 0.00152
Br28 -0.00139 0.00093 -0.00007
Br29 0.00102 -0.00005 0.00030
Br30 -0.00078 -0.00083 0.00010
Br31 0.00129 -0.00101 0.00021
Br32 -0.00135 0.00068 -0.00039
Ag1 0.00100 0.00027 -0.00027
Ag2 -0.00023 0.00133 0.00111
Ag3 0.00125 -0.00055 -0.00078
Ag4 0.00085 -0.00127 0.00046

Br26 moved by -0.00053 -0.00501 -0.01413; energy -152894.982839
O1 -0.00116 0.00025 -0.00046
O2 0.00123 0.00098 -0.00125
O3 0.00041 0.00067 -0.00235
O4 0.01083 0.01659 -0.00734
Al1 -0.00235 -0.00366 -0.00060
Al2 0.00098 0.00128 0.00167
Al3 -0.00085 -0.00147 0.00046
Al4 -0.00084 -0.00216 0.00197
Cr1 0.00025 0.00105 -0.00006
Cr2 0.00149 -0.00122 0.00180
Cr3 -0.00112 0.00024 -0.01528
Cr4 -0.00061 -0.00164 0.00063
Ga1 0.00116 -0.00256 0.00010
Ga2 -0.00042 0.00295 0.00001
Ga3 0.00042 0.00219 0.00121
Ga4 -0.00825 0.01052 -0.06681
Br1 -0.00103 0.00073 -0.00069
Br2 0.00019 -0.00002 0.00006
Br3 -0.00016 0.00058 0.00000
Br4 -0.00064 0.00255 0.00264
Br5 -0.00002 -0.00051 0.00058
Br6 -0.00026 -0.00187 0.00356
Br7 -0.00015 -0.00256 -0.00145
Br8 0.00033 -0.00020 -0.00042
Br9 0.00017 -0.00149 -0.00099
Br10 -0.00174 0.00001 0.00109
Br11 0.00119 0.00130 -0.00019
Br12 -0.00005 0.00169 0.00089
Br13 -0.00232 0.00343 -0.00497
Br14 0.00034 -0.00472 0.00227
Br15 0.00181 -0.00020 -0.00119
Br16 -0.00105 -0.00027 -0.00074
Br17 -0.00067 0.00067 -0.00196
Br18 0.00069 0.00025 0.00039
Br19 -0.00084 -0.00010 0.00001
Br20 0.00037 0.00162 0.00154
Br21 -0.00035 0.00015 -0.00019
Br22 -0.00132 -0.00265 -0.00059
Br23 -0.00374 -0.00573 -0.00483
Br24 0.00135 -0.00085 -0.00047
Br25 0.00199 -0.00523 -0.01270
Br26 0.00365 -0.01046 0.10644
Br27 0.00267 0.00127 -0.00045
Br28 -0.00137 0.00085 -0.00030
Br29 0.00127 -0.00085 0.00063
Br30 -0.00046 -0.00107 0.00025
Br31 0.00177 -0.00020 -0.00026
Br32 -0.00170 0.00065 -0.00051
Ag1 0.00069 0.00028 0.00063
Ag2 -0.00100 -0.00144 -0.00112
Ag3 0.00123 -0.00063 0.00022
Ag4 -0.00201 0.00100 -0.00085

Br27 moved by 0.01500 0.00003 0.00002; energy -152894.982962
O1 -0.00119 -0.00204 -0.00364
O2 0.00080 0.00078 -0.00204
O3 0.00016 -0.00030 -0.00156
O4 0.00044 -0.00031 0.00028
Al1 -0.00035 -0.00017 -0.00035
Al2 0.00082 0.00191 0.00031
Al3 -0.00022 -0.00165 0.00191
Al4 -0.00178 -0.00073 0.00169
Cr1 0.00086 0.00132 0.00112
Cr2 0.05403 -0.03192 -0.00590
Cr3 -0.00221 0.00057 -0.00277
Cr4 -0.00099 -0.00041 0.00053
Ga1 0.00442 -0.00341 0.00065
Ga2 -0.00012 0.00302 0.00070
Ga3 0.00222 0.00104 0.00190
Ga4 0.00005 0.00209 0.00083
Br1 -0.00105 0.00036 -0.00027
Br2 -0.00038 0.00035 -0.00021
Br3 -0.00014 0.00007 -0.00005
Br4 0.00584 -0.00119 0.00582
Br5 0.00028 0.00012 0.00064
Br6 0.00059 -0.00081 0.00018
Br7 -0.00027 -0.00364 -0.00216
Br8 0.00023 -0.00033 0.00003
Br9 0.00036 -0.00170 -0.00127
Br10 -0.00184 -0.00002 0.00082
Br11 0.00152 0.00076 -0.00010
Br12 -0.00045 0.00190 0.00090
Br13 0.00083 0.00002 0.00035
Br14 -0.00042 -0.00077 0.00103
Br15 0.00032 -0.00125 -0.00169
Br16 -0.00064 -0.00058 -0.00064
Br17 0.00868 0.00158 -0.00487
Br18 0.00072 -0.00047 0.00060
Br19 -0.00069 -0.00005 -0.00029
Br20 0.00028 0.00165 0.00143
Br21 -0.00017 -0.00011 0.00025
Br22 -0.00064 -0.00214 -0.00132
Br23 0.00384 -0.00469 -0.00143
Br24 0.00058 -0.00037 -0.00021
Br25 0.00011 -0.00105 -0.00108
Br26 0.00338 0.00208 -0.00226
Br27 -0.08318 0.04309 -0.00186
Br28 0.00065 -0.00075 0.00147
Br29 0.00111 -0.00051 0.00047
Br30 -0.00032 -0.00054 0.00042
Br31 0.00153 -0.00080 -0.00006
Br32 -0.00173 0.00481 0.00157
Ag1 0.00092 0.00051 0.00032
Ag2 -0.00067 -0.00004 -0.00039
Ag3 0.00441 -0.00511 0.01044
Ag4 -0.00053 -0.00016 -0.00022

Br27 moved by -0.01500 -0.00003 -0.00002; energy -152894.982961
O1 -0.00084 0.00274 0.00506
O2 0.00166 0.00162 -0.00166
O3 0.00029 0.00099 -0.00152
O4 -0.00095 -0.00144 -0.00193
Al1 -0.00014 -0.00075 0.00115
Al2 0.00079 0.00111 0.00052
Al3 -0.00152 -0.00217 0.00093
Al4 0.00009 -0.00323 0.00064
Cr1 -0.00043 0.00012 -0.00038
Cr2 -0.05088 0.02714 0.00749
Cr3 0.00073 0.00272 0.00172
Cr4 0.00084 -0.00233 0.00030
Ga1 -0.00276 -0.00251 -0.00261
Ga2 -0.00048 0.00220 0.00060
Ga3 0.00046 0.00198 -0.00339
Ga4 0.00024 0.00384 0.00011
Br1 -0.00097 0.00090 -0.00031
Br2 0.00010 0.00015 0.00003
Br3 -0.00004 0.00006 -0.00042
Br4 -0.00575 0.00489 -0.00219
Br5 -0.00034 -0.00110 0.00141
Br6 0.00046 -0.00097 -0.00029
Br7 -0.00024 -0.00139 -0.00093
Br8 0.00024 -0.00016 -0.00007
Br9 0.00028 -0.00138 -0.00123
Br10 -0.00156 0.00034 0.00082
Br11 0.00075 0.00184 -0.00009
Br12 0.00025 0.00188 0.00139
Br13 0.00068 -0.00035 0.00016
Br14 -0.00137 0.00000 -0.00020
Br15 0.00381 0.00097 0.00009
Br16 -0.00131 -0.00016 -0.00054
Br17 -0.00892 0.00063 0.00382
Br18 0.00056 -0.00019 0.00005
Br19 -0.00070 0.00025 0.00005
Br20 0.00020 0.00180 0.00161
Br21 -0.00035 -0.00001 0.00023
Br22 0.00035 -0.00080 0.00041
Br23 -0.00338 0.00111 -0.00275
Br24 0.00027 -0.00023 0.00081
Br25 0.00016 -0.00124 -0.00098
Br26 -0.00612 -0.00078 0.00353
Br27 0.08099 -0.03888 0.00348
Br28 -0.00345 0.00256 -0.00185
Br29 0.00118 -0.00040 0.00046
Br30 -0.00090 -0.00135 -0.00007
Br31 0.00152 -0.00038 0.00000
Br32 -0.00131 -0.00347 -0.00248
Ag1 0.00078 0.00003 0.00004
Ag2 -0.00056 -0.00007 0.00037
Ag3 -0.00179 0.00395 -0.01122
Ag4 -0.00063 -0.00010 -0.00018

Br27 moved by 0.00153 0.01492 0.00000; energy -152894.983257
O1 -0.00465 0.00148 0.00482
O2 0.00146 0.00144 -0.00171
O3 0.00030 0.00085 -0.00171
O4 -0.00068 -0.00128 -0.00137
Al1 -0.00011 -0.00061 0.00079
Al2 0.00082 0.00093 0.00061
Al3 -0.00128 -0.00186 0.00109
Al4 -0.00027 -0.00294 0.00092
Cr1 0.00002 0.00037 -0.00028
Cr2 -0.02286 0.02643 0.00588
Cr3 -0.00011 0.00250 0.00112
Cr4 0.00111 -0.00196 0.00042
Ga1 0.00051 -0.00346 -0.00285
Ga2 -0.00033 0.00227 0.00080
Ga3 0.00119 0.00374 -0.00206
Ga4 0.00026 0.00349 0.00003
Br1 -0.00092 0.00099 -0.00043
Br2 -0.00003 0.00011 0.00003
Br3 -0.00010 0.00009 -0.00030
Br4 -0.00194 0.00213 0.00018
Br5 0.00119 -0.00121 -0.00012
Br6 0.00048 -0.00105 -0.00017
Br7 -0.00115 0.00341 -0.00112
Br8 0.00022 -0.00012 -0.00004
Br9 0.00026 -0.00141 -0.00127
Br10 -0.00159 0.00027 0.00079
Br11 0.00058 0.00174 -0.00010
Br12 -0.00014 0.00214 0.00142
Br13 0.00075 -0.00030 0.00033
Br14 -0.00123 -0.00043 0.00008
Br15 -0.00191 0.01007 0.00011
Br16 -0.00120 -0.00016 -0.00056
Br17 0.00352 -0.00069 -0.00123
Br18 0.00057 -0.00023 0.00015
Br19 -0.00075 0.00017 0.00008
Br20 0.00020 0.00176 0.00163
Br21 -0.00034 0.00009 0.00019
Br22 -0.00024 -0.00012 0.00168
Br23 -0.00281 -0.00157 -0.00264
Br24 0.00042 -0.00059 0.00045
Br25 0.00014 -0.00122 -0.00100
Br26 -0.00039 -0.00041 0.00027
Br27 0.03243 -0.04696 -0.00436
Br28 -0.00276 0.00156 -0.00112
Br29 0.00116 -0.00036 0.00046
Br30 -0.00016 -0.00048 0.00065
Br31 0.00159 -0.00051 0.00001
Br32 -0.00047 0.00254 0.00123
Ag1 0.00094 -0.00006 0.00017
Ag2 -0.00057 -0.00009 0.00027
Ag3 -0.00054 -0.00049 -0.00180
Ag4 -0.00060 -0.00003 -0.00036

Br27 moved by -0.00153 -0.01492 0.00000; energy -152894.983227
O1 0.00270 -0.00079 -0.00339
O2 0.00099 0.00097 -0.00198
O3 0.00015 -0.00017 -0.00138
O4 0.00016 -0.00047 -0.00030
Al1 -0.00038 -0.00032 0.00002
Al2 0.00079 0.00209 0.00023
Al3 -0.00046 -0.00196 0.00175
Al4 -0.00141 -0.00101 0.00142
Cr1 0.00042 0.00107 0.00102
Cr2 0.02399 -0.02931 -0.00394
Cr3 -0.00136 0.00079 -0.00216
Cr4 -0.00123 -0.00076 0.00042
Ga1 0.00115 -0.00247 0.00087
Ga2 -0.00027 0.00294 0.00051
Ga3 0.00146 -0.00070 0.00056
Ga4 0.00006 0.00245 0.00092
Br1 -0.00109 0.00027 -0.00015
Br2 -0.00025 0.00038 -0.00021
Br3 -0.00008 0.00003 -0.00017
Br4 0.00191 0.00167 0.00331
Br5 -0.00120 0.00023 0.00213
Br6 0.00058 -0.00073 0.00005
Br7 0.00060 -0.00817 -0.00197
Br8 0.00025 -0.00037 -0.00001
Br9 0.00037 -0.00167 -0.00123
Br10 -0.00181 0.00005 0.00085
Br11 0.00167 0.00086 -0.00009
Br12 -0.00006 0.00165 0.00087
Br13 0.00076 -0.00003 0.00018
Br14 -0.00057 -0.00034 0.00075
Br15 0.00626 -0.01081 -0.00170
Br16 -0.00075 -0.00058 -0.00062
Br17 -0.00409 0.00288 0.00031
Br18 0.00071 -0.00043 0.00049
Br19 -0.00065 0.00003 -0.00031
Br20 0.00028 0.00169 0.00141
Br21 -0.00019 -0.00020 0.00029
Br22 -0.00007 -0.00279 -0.00253
Br23 0.00319 -0.00192 -0.00154
Br24 0.00045 -0.00001 0.00015
Br25 0.00013 -0.00107 -0.00107
Br26 -0.00214 0.00175 0.00085
Br27 -0.03253 0.04930 0.00532
Br28 -0.00002 0.00022 0.00076
Br29 0.00113 -0.00055 0.00047
Br30 -0.00106 -0.00140 -0.00028
Br31 0.00146 -0.00068 -0.00006
Br32 -0.00259 -0.00117 -0.00215
Ag1 0.00076 0.00061 0.00020
Ag2 -0.00067 -0.00001 -0.00028
Ag3 0.00309 -0.00080 0.00148
Ag4 -0.00056 -0.00023 -0.00004

Br27 moved by 0.00053 0.00501 0.01413; energy -152894.983006
O1 -0.00962 0.00677 0.00384
O2 0.00152 0.00152 -0.00156
O3 0.00022 0.00043 -0.00182
O4 -0.00009 -0.00125 -0.00038
Al1 -0.00012 -0.00026 -0.00016
Al2 0.00081 0.00123 0.00066
Al3 -0.00168 -0.00219 0.00024
Al4 -0.00089 -0.00200 0.00126
Cr1 0.00025 -0.00008 0.00040
Cr2 -0.01472 0.01389 0.01940
Cr3 -0.00175 0.00361 0.00115
Cr4 0.00031 -0.00161 0.00062
Ga1 0.00174 -0.00520 -0.00014
Ga2 -0.00035 0.00244 0.00027
Ga3 0.00319 0.00220 -0.00092
Ga4 0.00015 0.00284 -0.00040
Br1 -0.00093 0.00080 -0.00042
Br2 -0.00004 0.00021 0.00022
Br3 -0.00018 0.00011 -0.00010
Br4 0.00630 -0.00210 0.00297
Br5 -0.00200 -0.00087 0.00484
Br6 0.00034 -0.00117 0.00014
Br7 -0.00064 -0.00110 -0.00198
Br8 0.00026 -0.00021 -0.00004
Br9 0.00036 -0.00158 -0.00111
Br10 -0.00164 0.00027 0.00086
Br11 0.00094 0.00145 -0.00015
Br12 -0.00034 0.00233 0.00111
Br13 0.00078 -0.00016 0.00026
Br14 -0.00041 -0.00079 0.00016
Br15 0.00083 0.00298 -0.00218
Br16 -0.00113 -0.00021 -0.00061
Br17 -0.00252 0.00066 -0.00085
Br18 0.00064 -0.00039 0.00045
Br19 -0.00077 0.00034 0.00036
Br20 0.00015 0.00177 0.00142
Br21 -0.00028 0.00007 0.00020
Br22 -0.00029 0.00147 0.00363
Br23 -0.00087 -0.00182 -0.00431
Br24 0.00012 -0.00031 0.00038
Br25 0.00009 -0.00100 -0.00088
Br26 -0.00345 0.00004 0.00164
Br27 0.00932 -0.01982 -0.07453
Br28 -0.00224 0.00175 0.00075
Br29 0.00118 -0.00038 0.00061
Br30 -0.00021 -0.00037 0.00080
Br31 0.00153 -0.00055 -0.00010
Br32 0.00017 0.00701 0.00300
Ag1 0.00097 0.00009 0.00030
Ag2 -0.00067 0.00011 -0.00012
Ag3 0.01625 -0.01081 0.04139
Ag4 -0.00055 -0.00017 -0.00055

Br27 moved by -0.00053 -0.00501 -0.01413; energy -152894.982970
O1 0.00785 -0.00625 -0.00255
O2 0.00094 0.00089 -0.00213
O3 0.00022 0.00023 -0.00128
O4 -0.00043 -0.00050 -0.00127
Al1 -0.00037 -0.00066 0.00095
Al2 0.00081 0.00181 0.00018
Al3 -0.00007 -0.00163 0.00258
Al4 -0.00081 -0.00188 0.00113
Cr1 0.00019 0.00149 0.00034
Cr2 0.01497 -0.01633 -0.01723
Cr3 0.00028 -0.00029 -0.00216
Cr4 -0.00043 -0.00112 0.00022
Ga1 -0.00007 -0.00075 -0.00184
Ga2 -0.00025 0.00277 0.00103
Ga3 -0.00053 0.00081 -0.00058
Ga4 0.00017 0.00309 0.00133
Br1 -0.00108 0.00046 -0.00017
Br2 -0.00024 0.00028 -0.00039
Br3 0.00000 0.00002 -0.00037
Br4 -0.00624 0.00582 0.00055
Br5 0.00203 -0.00008 -0.00293
Br6 0.00071 -0.00061 -0.00026
Br7 0.00011 -0.00389 -0.00111
Br8 0.00021 -0.00028 0.00000
Br9 0.00027 -0.00149 -0.00138
Br10 -0.00176 0.00005 0.00078
Br11 0.00132 0.00115 -0.00005
Br12 0.00015 0.00146 0.00118
Br13 0.00073 -0.00017 0.00026
Br14 -0.00137 0.00001 0.00066
Br15 0.00337 -0.00329 0.00061
Br16 -0.00080 -0.00055 -0.00058
Br17 0.00193 0.00154 -0.00004
Br18 0.00064 -0.00027 0.00021
Br19 -0.00063 -0.00014 -0.00058
Br20 0.00033 0.00168 0.00162
Br21 -0.00024 -0.00019 0.00029
Br22 -0.00004 -0.00427 -0.00436
Br23 0.00122 -0.00166 0.00013
Br24 0.00074 -0.00028 0.00021
Br25 0.00018 -0.00129 -0.00118
Br26 0.00087 0.00127 -0.00049
Br27 -0.00748 0.02106 0.07815
Br28 -0.00048 -0.00003 -0.00113
Br29 0.00111 -0.00052 0.00032
Br30 -0.00101 -0.00151 -0.00043
Br31 0.00152 -0.00065 0.00003
Br32 -0.00329 -0.00580 -0.00399
Ag1 0.00073 0.00046 0.00006
Ag2 -0.00056 -0.00021 0.00010
Ag3 -0.01481 0.01036 -0.04456
Ag4 -0.00062 -0.00009 0.00014

Br28 moved by 0.01500 0.00003 0.00002; energy -152894.983176
O1 -0.00088 0.00012 0.00120
O2 0.00134 0.00130 -0.00209
O3 -0.00171 0.00411 -0.00021
O4 -0.00032 -0.00107 -0.00057
Al1 -0.00022 -0.00037 -0.00005
Al2 0.00093 0.00098 0.00078
Al3 -0.00111 -0.00175 0.00186
Al4 0.01617 -0.02621 -0.01236
Cr1 0.00027 0.00066 0.00028
Cr2 -0.00081 -0.00192 0.00171
Cr3 -0.00084 0.00178 -0.00068
Cr4 0.00069 -0.00109 -0.00042
Ga1 -0.00040 -0.00207 -0.00105
Ga2 -0.00023 0.00239 0.00097
Ga3 0.00040 0.00200 -0.00323
Ga4 0.00014 0.00320 0.00041
Br1 -0.00109 0.00056 -0.00018
Br2 -0.00008 0.00018 -0.00020
Br3 -0.00015 0.00005 -0.00005
Br4 0.00013 0.00183 0.00180
Br5 0.00571 -0.00202 -0.00036
Br6 0.00050 -0.00090 0.00003
Br7 -0.00047 -0.00245 -0.00122
Br8 0.00052 0.00002 -0.00009
Br9 0.00021 -0.00146 -0.00129
Br10 -0.00174 0.00025 0.00075
Br11 0.00074 0.00129 -0.00037
Br12 0.00044 0.00109 0.00094
Br13 0.00075 -0.00024 0.00028
Br14 -0.00086 -0.00045 0.00048
Br15 0.00227 -0.00007 -0.00068
Br16 0.00585 -0.01098 -0.00315
Br17 0.00185 0.00303 -0.00142
Br18 0.00032 -0.00061 0.00090
Br19 -0.00042 -0.00096 -0.00159
Br20 0.00009 0.00167 0.00145
Br21 -0.00051 -0.00012 0.00024
Br22 -0.00012 -0.00152 -0.00067
Br23 0.00039 -0.00186 -0.00211
Br24 0.00118 0.00075 0.00087
Br25 0.00017 -0.00121 -0.00103
Br26 -0.00122 0.00060 0.00058
Br27 0.00264 -0.00072 0.00008
Br28 -0.05237 0.04784 0.00357
Br29 0.00109 -0.00043 0.00032
Br30 -0.00065 -0.00094 0.00013
Br31 -0.00019 -0.00164 -0.00166
Br32 -0.00024 -0.00160 -0.00013
Ag1 0.00145 0.00199 0.00040
Ag2 -0.00041 -0.00004 -0.00012
Ag3 0.02145 -0.01290 0.01702
Ag4 -0.00062 -0.00011 -0.00007

Br28 moved by -0.01500 -0.00003 -0.00002; energy -152894.983224
O1 -0.00109 0.00057 0.00028
O2 0.00112 0.00110 -0.00161
O3 0.00213 -0.00350 -0.00292
O4 -0.00020 -0.00068 -0.00109
Al1 -0.00028 -0.00056 0.00087
Al2 0.00071 0.00207 0.00004
Al3 -0.00065 -0.00206 0.00099
Al4 -0.01751 0.02225 0.01468
Cr1 0.00017 0.00076 0.00045
Cr2 0.00100 -0.00054 0.00032
Cr3 -0.00062 0.00150 -0.00035
Cr4 -0.00080 -0.00163 0.00128
Ga1 0.00203 -0.00385 -0.00092
Ga2 -0.00037 0.00282 0.00034
Ga3 0.00224 0.00106 0.00170
Ga4 0.00017 0.00274 0.00054
Br1 -0.00093 0.00069 -0.00040
Br2 -0.00019 0.00031 0.00001
Br3 -0.00002 0.00008 -0.00042
Br4 -0.00016 0.00195 0.00169
Br5 -0.00559 0.00103 0.00231
Br6 0.00055 -0.00088 -0.00015
Br7 -0.00005 -0.00254 -0.00186
Br8 -0.00005 -0.00050 0.00005
Br9 0.00042 -0.00162 -0.00121
Br10 -0.00165 0.00007 0.00089
Br11 0.00152 0.00130 0.00018
Br12 -0.00063 0.00269 0.00135
Br13 0.00076 -0.00010 0.00023
Br14 -0.00094 -0.00033 0.00034
Br15 0.00193 -0.00026 -0.00092
Br16 -0.00791 0.01045 0.00201
Br17 -0.00247 -0.00089 0.00057
Br18 0.00096 -0.00007 -0.00023
Br19 -0.00096 0.00114 0.00135
Br20 0.00039 0.00178 0.00158
Br21 -0.00001 0.00000 0.00024
Br22 -0.00017 -0.00141 -0.00024
Br23 -0.00006 -0.00161 -0.00207
Br24 -0.00032 -0.00137 -0.00028
Br25 0.00010 -0.00108 -0.00103
Br26 -0.00135 0.00073 0.00056
Br27 -0.00147 0.00246 0.00098
Br28 0.04815 -0.04504 -0.00478
Br29 0.00120 -0.00047 0.00060
Br30 -0.00059 -0.00096 0.00021
Br31 0.00326 0.00041 0.00156
Br32 -0.00280 0.00292 -0.00077
Ag1 0.00024 -0.00145 -0.00004
Ag2 -0.00082 -0.00006 0.00011
Ag3 -0.01784 0.01072 -0.01670
Ag4 -0.00055 -0.00015 -0.00033

Br28 moved by 0.00153 0.01492 0.00000; energy -152894.982730
O1 -0.00111 0.00095 0.00037
O2 0.00104 0.00093 -0.00081
O3 0.00451 0.01455 0.00681
O4 -0.00019 -0.00045 -0.00136
Al1 -0.00019 -0.00074 0.00083
Al2 -0.00186 -0.00224 0.00296
Al3 0.00026 -0.00207 0.00010
Al4 -0.02596 0.08570 0.05383
Cr1 -0.00023 0.00106 -0.00062
Cr2 0.00069 -0.00249 0.00116
Cr3 -0.00035 0.00125 0.00003
Cr4 -0.00190 -0.00214 -0.00404
Ga1 0.00280 -0.00480 -0.00076
Ga2 -0.00053 0.00292 -0.00004
Ga3 0.00132 0.00060 0.00037
Ga4 0.00029 0.00256 0.00071
Br1 -0.00021 0.00147 -0.00002
Br2 -0.00035 0.00033 0.00015
Br3 -0.00003 0.00006 -0.00045
Br4 -0.00031 0.00200 0.00141
Br5 -0.00270 0.00018 0.00133
Br6 0.00053 -0.00080 -0.00030
Br7 0.00009 -0.00252 -0.00129
Br8 0.00066 0.00000 -0.00048
Br9 0.00040 -0.00161 -0.00108
Br10 -0.00159 0.00003 0.00108
Br11 0.00110 0.00160 0.00030
Br12 -0.00084 0.00301 0.00145
Br13 0.00068 -0.00006 0.00020
Br14 -0.00107 -0.00023 0.00030
Br15 0.00217 0.00034 -0.00103
Br16 -0.00820 0.00574 0.00175
Br17 0.00055 0.00195 -0.00139
Br18 0.00044 0.00164 -0.00252
Br19 -0.00232 0.00195 0.00322
Br20 0.00073 0.00169 0.00236
Br21 -0.00037 0.00066 -0.00030
Br22 -0.00031 -0.00137 0.00025
Br23 -0.00031 -0.00155 -0.00219
Br24 0.00183 0.00241 0.00106
Br25 0.00007 -0.00102 -0.00107
Br26 -0.00140 0.00078 0.00058
Br27 -0.00087 0.00157 0.00118
Br28 0.04082 -0.11900 -0.06098
Br29 0.00121 -0.00054 0.00055
Br30 -0.00050 -0.00105 0.00034
Br31 0.00114 0.00010 0.00437
Br32 -0.00324 0.00546 -0.00080
Ag1 0.00082 -0.00135 0.00014
Ag2 -0.00083 -0.00010 0.00016
Ag3 -0.00589 0.00273 -0.00729
Ag4 -0.00051 -0.00010 -0.00054

Br28 moved by -0.00153 -0.01492 0.00000; energy -152894.982727
O1 -0.00086 -0.00026 0.00111
O2 0.00142 0.00148 -0.00289
O3 -0.00401 -0.01362 -0.00972
O4 -0.00032 -0.00131 -0.00031
Al1 -0.00031 -0.00019 -0.00003
Al2 0.00346 0.00526 -0.00210
Al3 -0.00202 -0.00174 0.00275
Al4 0.02243 -0.08570 -0.04807
Cr1 0.00067 0.00036 0.00135
Cr2 -0.00051 0.00002 0.00085
Cr3 -0.00111 0.00203 -0.00107
Cr4 0.00177 -0.00056 0.00484
Ga1 -0.00118 -0.00111 -0.00122
Ga2 -0.00007 0.00229 0.00134
Ga3 0.00132 0.00243 -0.00188
Ga4 0.00002 0.00338 0.00023
Br1 -0.00180 -0.00021 -0.00056
Br2 0.00008 0.00016 -0.00034
Br3 -0.00014 0.00006 -0.00003
Br4 0.00027 0.00178 0.00208
Br5 0.00268 -0.00114 0.00067
Br6 0.00053 -0.00098 0.00018
Br7 -0.00062 -0.00247 -0.00179
Br8 -0.00018 -0.00048 0.00043
Br9 0.00024 -0.00146 -0.00142
Br10 -0.00181 0.00029 0.00056
Br11 0.00115 0.00100 -0.00050
Br12 0.00066 0.00077 0.00084
Br13 0.00083 -0.00028 0.00031
Br14 -0.00073 -0.00054 0.00053
Br15 0.00203 -0.00067 -0.00056
Br16 0.00614 -0.00644 -0.00290
Br17 -0.00112 0.00024 0.00050
Br18 0.00084 -0.00228 0.00311
Br19 0.00096 -0.00179 -0.00352
Br20 -0.00025 0.00176 0.00068
Br21 -0.00015 -0.00078 0.00078
Br22 0.00001 -0.00157 -0.00116
Br23 0.00063 -0.00192 -0.00199
Br24 -0.00105 -0.00310 -0.00049
Br25 0.00021 -0.00127 -0.00099
Br26 -0.00116 0.00055 0.00057
Br27 0.00201 0.00021 -0.00013
Br28 -0.04195 0.11681 0.05705
Br29 0.00108 -0.00037 0.00037
Br30 -0.00074 -0.00085 0.00000
Br31 0.00191 -0.00134 -0.00445
Br32 0.00020 -0.00422 -0.00010
Ag1 0.00087 0.00189 0.00022
Ag2 -0.00040 0.00000 -0.00018
Ag3 0.00873 -0.00398 0.00688
Ag4 -0.00065 -0.00016 0.00014

Br28 moved by 0.00053 0.00501 0.01413; energy -152894.982699
O1 -0.00116 0.00071 -0.00024
O2 0.00121 0.00116 -0.00079
O3 0.00266 0.00951 -0.00038
O4 -0.00022 -0.00134 -0.00032
Al1 -0.00132 0.00014 0.00004
Al2 -0.00097 -0.00007 0.00329
Al3 -0.00016 -0.00201 0.00017
Al4 -0.02593 0.08440 0.06446
Cr1 -0.00023 0.00080 -0.00061
Cr2 0.00020 -0.00114 0.00175
Cr3 -0.00050 0.00174 -0.00058
Cr4 -0.00260 -0.00415 -0.00101
Ga1 0.00217 -0.00427 -0.00044
Ga2 -0.00052 0.00242 -0.00030
Ga3 0.00105 0.00077 0.00130
Ga4 0.00029 0.00308 0.00020
Br1 -0.00025 0.00146 -0.00063
Br2 -0.00024 0.00027 0.00022
Br3 0.00012 -0.00006 -0.00035
Br4 -0.00003 0.00187 0.00159
Br5 -0.00186 -0.00029 0.00132
Br6 0.00069 -0.00091 0.00020
Br7 0.00009 -0.00251 -0.00120
Br8 0.00050 -0.00045 -0.00051
Br9 0.00031 -0.00141 -0.00100
Br10 -0.00153 0.00015 0.00117
Br11 0.00086 0.00173 -0.00010
Br12 -0.00051 0.00254 0.00123
Br13 0.00073 -0.00023 0.00030
Br14 -0.00096 -0.00036 0.00052
Br15 0.00201 -0.00001 -0.00112
Br16 -0.00342 0.00211 -0.00157
Br17 -0.00130 0.00054 -0.00025
Br18 0.00116 -0.00226 0.00240
Br19 -0.00266 0.00339 0.00475
Br20 0.00078 0.00185 0.00215
Br21 -0.00032 0.00036 -0.00030
Br22 -0.00025 -0.00129 0.00028
Br23 0.00008 -0.00170 -0.00216
Br24 0.00167 0.00170 0.00057
Br25 0.00011 -0.00112 -0.00101
Br26 -0.00141 0.00067 0.00071
Br27 0.00165 0.00006 0.00201
Br28 0.01745 -0.09726 -0.09104
Br29 0.00113 -0.00044 0.00052
Br30 -0.00061 -0.00095 0.00038
Br31 0.00088 0.00579 0.01101
Br32 -0.00225 0.00284 -0.00077
Ag1 0.00098 -0.00045 0.00046
Ag2 -0.00036 0.00000 -0.00034
Ag3 0.01339 -0.00727 0.00471
Ag4 -0.00056 -0.00011 -0.00067

Br28 moved by -0.00053 -0.00501 -0.01413; energy -152894.982713
O1 -0.00081 -0.00002 0.00174
O2 0.00125 0.00125 -0.00291
O3 -0.00221 -0.00876 -0.00272
O4 -0.00030 -0.00040 -0.00137
Al1 0.00085 -0.00108 0.00078
Al2 0.00259 0.00311 -0.00245
Al3 -0.00160 -0.00181 0.00267
Al4 0.02255 -0.08367 -0.06005
Cr1 0.00066 0.00062 0.00135
Cr2 -0.00001 -0.00134 0.00025
Cr3 -0.00095 0.00154 -0.00044
Cr4 0.00245 0.00140 0.00187
Ga1 -0.00053 -0.00164 -0.00153
Ga2 -0.00008 0.00279 0.00161
Ga3 0.00162 0.00226 -0.00283
Ga4 0.00002 0.00286 0.00075
Br1 -0.00176 -0.00019 0.00004
Br2 -0.00003 0.00023 -0.00040
Br3 -0.00030 0.00018 -0.00013
Br4 -0.00001 0.00191 0.00189
Br5 0.00180 -0.00068 0.00069
Br6 0.00036 -0.00087 -0.00033
Br7 -0.00062 -0.00248 -0.00189
Br8 -0.00003 -0.00004 0.00047
Br9 0.00033 -0.00167 -0.00150
Br10 -0.00187 0.00017 0.00047
Br11 0.00139 0.00087 -0.00009
Br12 0.00032 0.00125 0.00106
Br13 0.00078 -0.00010 0.00021
Br14 -0.00083 -0.00041 0.00030
Br15 0.00220 -0.00031 -0.00047
Br16 0.00149 -0.00288 0.00036
Br17 0.00073 0.00164 -0.00064
Br18 0.00012 0.00165 -0.00179
Br19 0.00136 -0.00335 -0.00518
Br20 -0.00029 0.00160 0.00088
Br21 -0.00021 -0.00047 0.00078
Br22 -0.00004 -0.00165 -0.00119
Br23 0.00024 -0.00176 -0.00202
Br24 -0.00085 -0.00234 0.00004
Br25 0.00016 -0.00117 -0.00105
Br26 -0.00116 0.00066 0.00044
Br27 -0.00052 0.00171 -0.00094
Br28 -0.01853 0.09440 0.08876
Br29 0.00116 -0.00046 0.00040
Br30 -0.00062 -0.00095 -0.00003
Br31 0.00213 -0.00684 -0.01076
Br32 -0.00081 -0.00148 -0.00013
Ag1 0.00072 0.00099 -0.00009
Ag2 -0.00087 -0.00011 0.00033
Ag3 -0.01084 0.00597 -0.00548
Ag4 -0.00060 -0.00015 0.00026

Br29 moved by 0.01500 0.00003 0.00002; energy -152894.982481
O1 -0.00137 0.00020 0.00111
O2 0.01552 0.00705 0.00269
O3 0.00056 0.00053 -0.00149
O4 -0.00020 -0.00118 -0.00097
Al1 -0.00010 -0.00093 -0.00005
Al2 0.00006 0.00172 0.00032
Al3 -0.00288 -0.00552 0.00505
Al4 -0.00084 -0.00242 0.00112
Cr1 -0.00058 -0.00086 -0.00371
Cr2 0.00035 -0.00108 0.00088
Cr3 -0.00141 0.00163 -0.00021
Cr4 -0.00063 -0.00147 0.00049
Ga1 0.00083 -0.00265 -0.00119
Ga2 0.11713 -0.03823 0.03443
Ga3 0.00279 0.00088 -0.00170
Ga4 -0.00085 0.00423 0.00142
Br1 -0.00086 0.00070 -0.00028
Br2 0.00049 0.00124 -0.00100
Br3 -0.00029 0.00004 -0.00012
Br4 0.00004 0.00193 0.00168
Br5 -0.00019 -0.00037 0.00082
Br6 0.00103 -0.00053 -0.00013
Br7 0.00004 -0.00247 -0.00097
Br8 0.00066 -0.00048 -0.00026
Br9 0.00681 -0.00799 -0.00060
Br10 0.00159 -0.00111 0.00448
Br11 0.00120 0.00128 -0.00005
Br12 -0.00009 0.00183 0.00114
Br13 0.00144 -0.00100 0.00024
Br14 -0.00058 -0.00064 0.00032
Br15 0.00204 -0.00029 -0.00068
Br16 -0.00101 -0.00029 -0.00058
Br17 -0.00037 0.00114 -0.00020
Br18 0.00145 -0.00006 0.00017
Br19 0.00226 -0.00039 0.00009
Br20 0.00089 0.00144 0.00161
Br21 -0.00007 -0.00017 0.00037
Br22 0.00029 -0.00048 -0.00028
Br23 0.00014 -0.00171 -0.00209
Br24 -0.00018 -0.00041 0.00143
Br25 0.00142 -0.00290 -0.00122
Br26 -0.00118 0.00067 0.00043
Br27 0.00054 0.00089 0.00056
Br28 -0.00143 0.00096 -0.00022
Br29 -0.14598 0.03800 -0.04475
Br30 -0.00077 0.00017 0.00168
Br31 0.00154 -0.00036 0.00007
Br32 -0.00152 0.00061 -0.00043
Ag1 0.00092 0.00029 0.00017
Ag2 -0.00190 0.00066 -0.00005
Ag3 0.00113 -0.00057 -0.00034
Ag4 0.00213 0.00844 0.00079

Br29 moved by -0.01500 -0.00003 -0.00002; energy -152894.982409
O1 -0.00059 0.00049 0.00037
O2 -0.01345 -0.00478 -0.00653
O3 -0.00011 0.00015 -0.00160
O4 -0.00031 -0.00056 -0.00070
Al1 -0.00038 -0.00001 0.00087
Al2 0.00156 0.00130 0.00051
Al3 0.00112 0.00175 -0.00224
Al4 -0.00084 -0.00153 0.00121
Cr1 0.00097 0.00230 0.00448
Cr2 -0.00018 -0.00139 0.00113
Cr3 -0.00004 0.00165 -0.00082
Cr4 0.00050 -0.00126 0.00036
Ga1 0.00080 -0.00325 -0.00077
Ga2 -0.12488 0.04672 -0.03595
Ga3 -0.00015 0.00216 0.00021
Ga4 0.00117 0.00170 -0.00048
Br1 -0.00115 0.00056 -0.00030
Br2 -0.00075 -0.00076 0.00082
Br3 0.00012 0.00009 -0.00036
Br4 -0.00008 0.00185 0.00180
Br5 0.00018 -0.00061 0.00118
Br6 0.00003 -0.00125 0.00001
Br7 -0.00057 -0.00252 -0.00213
Br8 -0.00019 0.00000 0.00022
Br9 -0.00631 0.00509 -0.00187
Br10 -0.00502 0.00145 -0.00292
Br11 0.00105 0.00132 -0.00014
Br12 -0.00010 0.00196 0.00115
Br13 0.00007 0.00067 0.00027
Br14 -0.00122 -0.00013 0.00051
Br15 0.00217 -0.00003 -0.00092
Br16 -0.00094 -0.00045 -0.00060
Br17 -0.00019 0.00104 -0.00070
Br18 -0.00017 -0.00059 0.00048
Br19 -0.00354 0.00055 -0.00028
Br20 -0.00039 0.00200 0.00141
Br21 -0.00046 0.00006 0.00011
Br22 -0.00059 -0.00246 -0.00063
Br23 0.00018 -0.00176 -0.00209
Br24 0.00103 -0.00018 -0.00084
Br25 -0.00116 0.00063 -0.00085
Br26 -0.00138 0.00066 0.00072
Br27 0.00061 0.00086 0.00050
Br28 -0.00132 0.00081 -0.00014
Br29 0.15582 -0.04216 0.04866
Br30 -0.00044 -0.00207 -0.00131
Br31 0.00151 -0.00083 -0.00013
Br32 -0.00153 0.00072 -0.00047
Ag1 0.00078 0.00025 0.00020
Ag2 0.00067 -0.00077 0.00005
Ag3 0.00134 -0.00061 -0.00022
Ag4 -0.00324 -0.00883 -0.00123

Br29 moved by 0.00153 0.01492 0.00000; energy -152894.983290
O1 -0.00084 0.00045 0.00054
O2 0.00627 0.00002 -0.00023
O3 0.00010 0.00019 -0.00118
O4 0.00026 0.00036 -0.00060
Al1 -0.00056 -0.00198 0.00026
Al2 0.00155 0.00122 0.00006
Al3 -0.00251 -0.00099 0.00097
Al4 -0.00098 -0.00173 0.00077
Cr1 -0.00065 0.00346 -0.00103
Cr2 0.00017 -0.00167 0.00117
Cr3 -0.00137 0.00015 -0.00003
Cr4 -0.00029 -0.00085 0.00022
Ga1 0.00092 -0.00317 -0.00048
Ga2 -0.02382 0.01915 -0.00686
Ga3 0.00063 0.00193 -0.00054
Ga4 0.00066 0.00070 -0.00129
Br1 -0.00115 0.00054 -0.00015
Br2 0.00283 0.00147 -0.00099
Br3 -0.00017 0.00043 -0.00011
Br4 -0.00032 0.00210 0.00176
Br5 0.00018 -0.00064 0.00100
Br6 0.00159 0.00143 -0.00098
Br7 -0.00007 -0.00275 -0.00137
Br8 -0.00018 0.00007 0.00039
Br9 -0.00884 0.00460 -0.00051
Br10 -0.00480 -0.00099 -0.00216
Br11 0.00132 0.00114 -0.00004
Br12 -0.00017 0.00199 0.00103
Br13 0.00000 0.00107 0.00036
Br14 -0.00107 -0.00019 0.00051
Br15 0.00214 -0.00005 -0.00094
Br16 -0.00090 -0.00042 -0.00054
Br17 -0.00008 0.00118 -0.00046
Br18 0.00041 0.00023 0.00057
Br19 -0.00084 -0.00009 -0.00035
Br20 0.00061 0.00146 0.00158
Br21 -0.00043 0.00011 0.00018
Br22 -0.00008 -0.00165 -0.00007
Br23 0.00001 -0.00166 -0.00230
Br24 0.00040 0.00008 -0.00088
Br25 -0.00194 0.00360 -0.00040
Br26 -0.00095 0.00127 0.00076
Br27 0.00052 0.00098 0.00057
Br28 -0.00136 0.00081 -0.00015
Br29 0.02585 -0.04045 0.00624
Br30 0.00345 0.00059 0.00634
Br31 0.00158 -0.00073 0.00003
Br32 -0.00158 0.00071 -0.00055
Ag1 0.00089 0.00018 0.00022
Ag2 0.00054 -0.00121 0.00041
Ag3 0.00127 -0.00051 -0.00034
Ag4 0.00181 0.00809 -0.00042

Br29 moved by -0.00153 -0.01492 0.00000; energy -152894.983292
O1 -0.00112 0.00024 0.00095
O2 -0.00371 0.00246 -0.00346
O3 0.00034 0.00049 -0.00190
O4 -0.00078 -0.00211 -0.00107
Al1 0.00006 0.00106 0.00054
Al2 0.00007 0.00180 0.00077
Al3 0.00074 -0.00286 0.00194
Al4 -0.00070 -0.00222 0.00156
Cr1 0.00108 -0.00206 0.00173
Cr2 0.00001 -0.00079 0.00083
Cr3 -0.00010 0.00313 -0.00099
Cr4 0.00016 -0.00188 0.00061
Ga1 0.00071 -0.00273 -0.00149
Ga2 0.02325 -0.01437 0.00817
Ga3 0.00202 0.00111 -0.00097
Ga4 -0.00035 0.00525 0.00225
Br1 -0.00087 0.00072 -0.00043
Br2 -0.00318 -0.00101 0.00084
Br3 -0.00001 -0.00030 -0.00037
Br4 0.00028 0.00168 0.00173
Br5 -0.00019 -0.00034 0.00100
Br6 -0.00052 -0.00314 0.00083
Br7 -0.00045 -0.00224 -0.00170
Br8 0.00065 -0.00056 -0.00043
Br9 0.00936 -0.00762 -0.00195
Br10 0.00142 0.00128 0.00381
Br11 0.00093 0.00146 -0.00016
Br12 -0.00002 0.00179 0.00126
Br13 0.00152 -0.00142 0.00015
Br14 -0.00072 -0.00058 0.00032
Br15 0.00207 -0.00028 -0.00065
Br16 -0.00105 -0.00032 -0.00065
Br17 -0.00048 0.00100 -0.00044
Br18 0.00089 -0.00088 0.00009
Br19 -0.00052 0.00028 0.00010
Br20 -0.00013 0.00199 0.00146
Br21 -0.00009 -0.00023 0.00030
Br22 -0.00022 -0.00127 -0.00084
Br23 0.00031 -0.00181 -0.00189
Br24 0.00046 -0.00069 0.00150
Br25 0.00227 -0.00600 -0.00166
Br26 -0.00161 0.00007 0.00039
Br27 0.00064 0.00077 0.00048
Br28 -0.00140 0.00097 -0.00021
Br29 -0.02321 0.04103 -0.00514
Br30 -0.00475 -0.00251 -0.00612
Br31 0.00147 -0.00047 -0.00008
Br32 -0.00147 0.00063 -0.00035
Ag1 0.00081 0.00036 0.00014
Ag2 -0.00176 0.00110 -0.00042
Ag3 0.00121 -0.00067 -0.00022
Ag4 -0.00331 -0.00935 -0.00015

Br29 moved by 0.00053 0.00501 0.01413; energy -152894.983391
O1 -0.00102 0.00015 0.00111
O2 0.00540 0.00179 -0.00403
O3 0.00028 0.00039 -0.00107
O4 -0.00023 -0.00057 -0.00106
Al1 -0.00022 -0.00124 0.00089
Al2 0.00104 0.00127 -0.00032
Al3 -0.00117 -0.00243 0.00285
Al4 -0.00099 -0.00214 0.00059
Cr1 -0.00217 0.00010 0.00024
Cr2 0.00027 -0.00125 0.00085
Cr3 -0.00078 0.00123 -0.00035
Cr4 -0.00034 -0.00125 0.00025
Ga1 0.00083 -0.00277 -0.00121
Ga2 0.02706 -0.00508 0.01560
Ga3 0.00100 0.00196 -0.00188
Ga4 0.00038 0.00243 0.00040
Br1 -0.00100 0.00072 0.00001
Br2 0.00002 0.00052 -0.00038
Br3 -0.00011 0.00022 -0.00024
Br4 -0.00014 0.00195 0.00177
Br5 -0.00020 -0.00069 0.00169
Br6 0.00070 -0.00068 -0.00018
Br7 0.00004 -0.00255 -0.00134
Br8 0.00005 -0.00010 0.00026
Br9 -0.00496 0.00334 -0.00197
Br10 0.00323 -0.00203 0.00566
Br11 0.00128 0.00131 -0.00010
Br12 -0.00010 0.00187 0.00117
Br13 0.00049 0.00034 0.00021
Br14 -0.00098 -0.00030 0.00043
Br15 0.00203 -0.00022 -0.00067
Br16 -0.00094 -0.00034 -0.00052
Br17 -0.00014 0.00111 -0.00016
Br18 0.00057 0.00011 0.00036
Br19 0.00030 -0.00011 0.00019
Br20 0.00053 0.00149 0.00157
Br21 -0.00028 -0.00003 0.00040
Br22 0.00017 -0.00110 -0.00071
Br23 0.00011 -0.00169 -0.00216
Br24 0.00073 -0.00112 0.00160
Br25 -0.00024 0.00006 -0.00104
Br26 -0.00123 0.00080 0.00050
Br27 0.00056 0.00090 0.00069
Br28 -0.00151 0.00096 -0.00014
Br29 -0.03485 -0.00406 -0.02394
Br30 0.00259 0.00098 0.00505
Br31 0.00168 -0.00063 0.00002
Br32 -0.00152 0.00059 -0.00040
Ag1 0.00084 0.00026 -0.00002
Ag2 0.00017 -0.00065 0.00047
Ag3 0.00150 -0.00050 -0.00061
Ag4 0.00126 0.00667 -0.00031

Br29 moved by -0.00053 -0.00501 -0.01413; energy -152894.983383
O1 -0.00094 0.00053 0.00038
O2 -0.00290 0.00064 0.00037
O3 0.00017 0.00029 -0.00202
O4 -0.00029 -0.00117 -0.00061
Al1 -0.00026 0.00030 -0.00007
Al2 0.00058 0.00175 0.00115
Al3 -0.00061 -0.00138 0.00004
Al4 -0.00070 -0.00181 0.00173
Cr1 0.00261 0.00131 0.00047
Cr2 -0.00009 -0.00121 0.00116
Cr3 -0.00068 0.00205 -0.00068
Cr4 0.00021 -0.00148 0.00058
Ga1 0.00080 -0.00312 -0.00076
Ga2 -0.02729 0.01031 -0.01379
Ga3 0.00164 0.00109 0.00036
Ga4 -0.00007 0.00350 0.00055
Br1 -0.00102 0.00054 -0.00059
Br2 -0.00028 -0.00003 0.00018
Br3 -0.00007 -0.00010 -0.00024
Br4 0.00010 0.00183 0.00172
Br5 0.00018 -0.00029 0.00033
Br6 0.00035 -0.00110 0.00006
Br7 -0.00056 -0.00244 -0.00174
Br8 0.00042 -0.00039 -0.00030
Br9 0.00560 -0.00643 -0.00055
Br10 -0.00668 0.00239 -0.00408
Br11 0.00097 0.00129 -0.00009
Br12 -0.00009 0.00191 0.00113
Br13 0.00102 -0.00067 0.00030
Br14 -0.00081 -0.00047 0.00040
Br15 0.00218 -0.00011 -0.00092
Br16 -0.00101 -0.00040 -0.00067
Br17 -0.00042 0.00107 -0.00073
Br18 0.00072 -0.00076 0.00028
Br19 -0.00164 0.00029 -0.00043
Br20 -0.00004 0.00196 0.00147
Br21 -0.00024 -0.00009 0.00008
Br22 -0.00046 -0.00183 -0.00019
Br23 0.00022 -0.00178 -0.00203
Br24 0.00014 0.00050 -0.00097
Br25 0.00051 -0.00234 -0.00102
Br26 -0.00134 0.00053 0.00065
Br27 0.00059 0.00085 0.00037
Br28 -0.00125 0.00081 -0.00022
Br29 0.03688 0.00341 0.02436
Br30 -0.00390 -0.00293 -0.00480
Br31 0.00137 -0.00056 -0.00007
Br32 -0.00153 0.00074 -0.00050
Ag1 0.00086 0.00028 0.00038
Ag2 -0.00140 0.00054 -0.00048
Ag3 0.00098 -0.00068 0.00005
Ag4 -0.00249 -0.00716 0.00000

Br30 moved by 0.01500 0.00003 0.00002; energy -152894.982968
O1 -0.00147 -0.00015 0.00059
O2 0.00110 -0.00119 -0.00606
O3 0.00087 0.00091 -0.00049
O4 -0.00034 -0.00150 -0.00083
Al1 -0.00024 -0.00007 0.00030
Al2 0.00071 0.00179 -0.00036
Al3 0.00019 -0.00239 0.00388
Al4 -0.00089 -0.00284 0.00150
Cr1 0.05073 -0.02807 -0.00584
Cr2 0.00070 -0.00067 0.00175
Cr3 -0.00165 0.00262 -0.00038
Cr4 -0.00151 -0.00246 -0.00179
Ga1 0.00101 -0.00251 -0.00095
Ga2 0.00329 0.00218 0.00233
Ga3 0.00207 0.00187 -0.00016
Ga4 -0.00080 0.00414 0.00091
Br1 -0.00094 0.00072 -0.00007
Br2 0.00024 0.00077 -0.00040
Br3 -0.00008 -0.00003 -0.00019
Br4 -0.00005 0.00072 0.00111
Br5 -0.00029 -0.00038 0.00086
Br6 0.00048 -0.00118 -0.00005
Br7 0.00533 -0.00549 0.00233
Br8 0.00018 -0.00024 0.00017
Br9 -0.00003 -0.00153 -0.00150
Br10 -0.00343 -0.00081 -0.00007
Br11 0.00159 0.00094 0.00054
Br12 -0.00006 0.00172 0.00112
Br13 0.00107 -0.00037 0.00023
Br14 -0.00052 -0.00096 0.00041
Br15 0.00197 -0.00035 -0.00077
Br16 -0.00091 -0.00018 -0.00048
Br17 -0.00085 0.00047 -0.00140
Br18 0.00073 -0.00038 0.00034
Br19 -0.00052 0.00001 -0.00069
Br20 0.00353 -0.00100 0.00217
Br21 -0.00019 -0.00020 0.00052
Br22 0.00846 -0.00121 -0.00466
Br23 0.00020 -0.00181 -0.00219
Br24 0.00046 -0.00050 0.00007
Br25 0.00210 -0.00263 0.00075
Br26 -0.00124 0.00041 0.00050
Br27 0.00086 0.00129 0.00079
Br28 -0.00141 0.00101 -0.00022
Br29 0.00097 0.00370 0.00246
Br30 -0.08001 0.03911 -0.00306
Br31 0.00614 0.00092 -0.00284
Br32 -0.00157 0.00061 -0.00045
Ag1 0.00079 0.00028 -0.00020
Ag2 -0.00054 0.00020 0.00014
Ag3 0.00130 -0.00062 -0.00032
Ag4 0.00248 -0.00466 0.01066

Br30 moved by -0.01500 -0.00003 -0.00002; energy -152894.982971
O1 -0.00049 0.00083 0.00090
O2 0.00143 0.00358 0.00244
O3 -0.00043 -0.00022 -0.00262
O4 -0.00019 -0.00025 -0.00084
Al1 -0.00025 -0.00087 0.00052
Al2 0.00091 0.00123 0.00121
Al3 -0.00197 -0.00139 -0.00106
Al4 -0.00077 -0.00110 0.00084
Cr1 -0.05320 0.03182 0.00695
Cr2 -0.00052 -0.00180 0.00024
Cr3 0.00022 0.00066 -0.00065
Cr4 0.00141 -0.00029 0.00265
Ga1 0.00062 -0.00339 -0.00102
Ga2 -0.00391 0.00305 -0.00104
Ga3 0.00056 0.00118 -0.00135
Ga4 0.00112 0.00181 0.00004
Br1 -0.00107 0.00055 -0.00052
Br2 -0.00046 -0.00029 0.00018
Br3 -0.00009 0.00015 -0.00029
Br4 0.00000 0.00310 0.00238
Br5 0.00028 -0.00060 0.00114
Br6 0.00057 -0.00060 -0.00007
Br7 -0.00599 0.00058 -0.00555
Br8 0.00029 -0.00025 -0.00022
Br9 0.00067 -0.00155 -0.00099
Br10 0.00011 0.00108 0.00172
Br11 0.00065 0.00166 -0.00074
Br12 -0.00014 0.00206 0.00116
Br13 0.00044 0.00004 0.00028
Br14 -0.00129 0.00019 0.00042
Br15 0.00224 0.00003 -0.00082
Br16 -0.00104 -0.00057 -0.00070
Br17 0.00029 0.00172 0.00051
Br18 0.00055 -0.00028 0.00031
Br19 -0.00087 0.00019 0.00046
Br20 -0.00319 0.00457 0.00086
Br21 -0.00034 0.00008 -0.00004
Br22 -0.00908 -0.00175 0.00392
Br23 0.00012 -0.00166 -0.00199
Br24 0.00040 -0.00011 0.00052
Br25 -0.00179 0.00030 -0.00279
Br26 -0.00132 0.00091 0.00066
Br27 0.00028 0.00045 0.00026
Br28 -0.00135 0.00076 -0.00015
Br29 0.00131 -0.00461 -0.00153
Br30 0.08205 -0.04347 0.00286
Br31 -0.00292 -0.00208 0.00267
Br32 -0.00148 0.00073 -0.00046
Ag1 0.00091 0.00027 0.00057
Ag2 -0.00069 -0.00031 -0.00016
Ag3 0.00117 -0.00056 -0.00024
Ag4 -0.00378 0.00438 -0.01084

Br30 moved by 0.00153 0.01492 0.00000; energy -152894.983217
O1 -0.00070 0.00064 0.00084
O2 -0.00241 0.00239 0.00223
O3 -0.00017 -0.00005 -0.00206
O4 -0.00016 -0.00035 -0.00099
Al1 -0.00023 -0.00105 0.00058
Al2 0.00094 0.00137 0.00083
Al3 -0.00106 0.00030 0.00010
Al4 -0.00074 -0.00148 0.00075
Cr1 -0.02421 0.02964 0.00523
Cr2 -0.00008 -0.00153 0.00040
Cr3 0.00038 0.00103 -0.00053
Cr4 0.00059 -0.00051 0.00203
Ga1 0.00078 -0.00331 -0.00080
Ga2 -0.00067 0.00206 -0.00125
Ga3 0.00080 0.00151 -0.00117
Ga4 0.00074 0.00203 0.00025
Br1 -0.00106 0.00047 -0.00039
Br2 0.00098 -0.00049 -0.00125
Br3 -0.00011 0.00019 -0.00025
Br4 -0.00087 0.00765 0.00219
Br5 0.00014 -0.00062 0.00112
Br6 0.00062 -0.00052 -0.00019
Br7 -0.00212 -0.00228 -0.00307
Br8 0.00023 -0.00022 -0.00010
Br9 0.00028 -0.00130 -0.00097
Br10 -0.00591 0.01111 0.00155
Br11 0.00081 0.00125 -0.00044
Br12 -0.00015 0.00202 0.00112
Br13 0.00053 0.00003 0.00028
Br14 -0.00141 0.00005 0.00041
Br15 0.00220 -0.00004 -0.00086
Br16 -0.00098 -0.00051 -0.00052
Br17 -0.00033 0.00244 0.00189
Br18 0.00056 -0.00018 0.00028
Br19 -0.00072 -0.00021 0.00007
Br20 -0.00263 0.00185 0.00097
Br21 -0.00033 0.00004 0.00007
Br22 0.00349 -0.00328 -0.00118
Br23 0.00012 -0.00170 -0.00198
Br24 0.00036 -0.00018 0.00054
Br25 -0.00115 -0.00061 -0.00201
Br26 -0.00122 0.00080 0.00063
Br27 0.00100 0.00133 0.00098
Br28 -0.00137 0.00080 -0.00015
Br29 0.00225 0.00139 0.00219
Br30 0.03293 -0.05070 -0.00470
Br31 0.00243 -0.00161 -0.00041
Br32 -0.00151 0.00076 -0.00046
Ag1 0.00090 0.00024 0.00046
Ag2 -0.00053 -0.00040 -0.00003
Ag3 0.00121 -0.00049 -0.00042
Ag4 -0.00243 0.00021 -0.00180

Br30 moved by -0.00153 -0.01492 0.00000; energy -152894.983249
O1 -0.00127 0.00004 0.00065
O2 0.00485 0.00000 -0.00586
O3 0.00062 0.00073 -0.00103
O4 -0.00036 -0.00140 -0.00067
Al1 -0.00026 0.00012 0.00023
Al2 0.00068 0.00166 0.00001
Al3 -0.00069 -0.00411 0.00274
Al4 -0.00094 -0.00246 0.00157
Cr1 0.02365 -0.02776 -0.00444
Cr2 0.00025 -0.00094 0.00160
Cr3 -0.00185 0.00224 -0.00051
Cr4 -0.00071 -0.00223 -0.00119
Ga1 0.00086 -0.00259 -0.00116
Ga2 0.00005 0.00319 0.00257
Ga3 0.00184 0.00154 -0.00033
Ga4 -0.00042 0.00391 0.00069
Br1 -0.00096 0.00079 -0.00019
Br2 -0.00125 0.00099 0.00105
Br3 -0.00007 -0.00006 -0.00023
Br4 0.00086 -0.00410 0.00131
Br5 -0.00015 -0.00035 0.00088
Br6 0.00043 -0.00126 0.00007
Br7 0.00160 -0.00273 -0.00002
Br8 0.00024 -0.00027 0.00005
Br9 0.00036 -0.00178 -0.00153
Br10 0.00236 -0.01036 0.00008
Br11 0.00145 0.00135 0.00025
Br12 -0.00005 0.00176 0.00117
Br13 0.00098 -0.00037 0.00023
Br14 -0.00038 -0.00083 0.00041
Br15 0.00201 -0.00028 -0.00073
Br16 -0.00097 -0.00023 -0.00067
Br17 -0.00022 -0.00028 -0.00284
Br18 0.00072 -0.00048 0.00037
Br19 -0.00068 0.00041 -0.00030
Br20 0.00304 0.00163 0.00206
Br21 -0.00020 -0.00016 0.00041
Br22 -0.00377 0.00033 0.00030
Br23 0.00021 -0.00177 -0.00220
Br24 0.00050 -0.00043 0.00005
Br25 0.00145 -0.00169 -0.00005
Br26 -0.00134 0.00053 0.00052
Br27 0.00014 0.00040 0.00006
Br28 -0.00139 0.00097 -0.00021
Br29 0.00006 -0.00232 -0.00124
Br30 -0.03287 0.04816 0.00516
Br31 0.00059 0.00040 0.00038
Br32 -0.00154 0.00057 -0.00044
Ag1 0.00080 0.00031 -0.00010
Ag2 -0.00070 0.00029 0.00002
Ag3 0.00127 -0.00069 -0.00014
Ag4 0.00119 -0.00038 0.00117

Br30 moved by 0.00053 0.00501 0.01413; energy -152894.982976
O1 -0.00063 0.00073 0.00098
O2 -0.00729 0.00757 0.00134
O3 0.00038 -0.00004 -0.00110
O4 -0.00025 -0.00076 -0.00108
Al1 -0.00025 -0.00077 0.00063
Al2 0.00094 0.00170 -0.00012
Al3 0.00071 -0.00115 0.00150
Al4 -0.00092 -0.00208 0.00034
Cr1 -0.01455 0.01594 0.01848
Cr2 0.00018 -0.00190 0.00104
Cr3 -0.00039 0.00142 -0.00032
Cr4 -0.00102 0.00059 0.00202
Ga1 0.00075 -0.00313 -0.00137
Ga2 0.00060 0.00037 0.00153
Ga3 0.00036 0.00119 -0.00204
Ga4 0.00014 0.00284 0.00043
Br1 -0.00119 0.00036 -0.00009
Br2 -0.00233 -0.00004 0.00403
Br3 -0.00007 0.00011 -0.00025
Br4 -0.00037 0.00330 0.00131
Br5 0.00014 -0.00054 0.00131
Br6 0.00060 -0.00071 -0.00018
Br7 0.00589 -0.00646 -0.00029
Br8 0.00014 -0.00019 0.00011
Br9 0.00007 -0.00111 -0.00129
Br10 -0.00294 0.00325 -0.00069
Br11 0.00160 0.00091 -0.00034
Br12 -0.00005 0.00185 0.00128
Br13 0.00059 0.00001 0.00026
Br14 -0.00107 -0.00024 0.00037
Br15 0.00215 -0.00006 -0.00077
Br16 -0.00093 -0.00037 -0.00060
Br17 -0.00035 0.00404 0.00403
Br18 0.00062 -0.00020 0.00028
Br19 -0.00104 0.00007 0.00001
Br20 -0.00072 0.00160 -0.00069
Br21 -0.00026 -0.00011 0.00035
Br22 -0.00248 -0.00186 -0.00082
Br23 0.00007 -0.00170 -0.00219
Br24 0.00031 0.00000 0.00084
Br25 -0.00097 -0.00014 -0.00014
Br26 -0.00131 0.00073 0.00052
Br27 0.00094 0.00144 0.00113
Br28 -0.00142 0.00102 -0.00003
Br29 0.00295 0.00600 0.00392
Br30 0.00730 -0.02162 -0.07786
Br31 -0.00050 -0.00125 0.00098
Br32 -0.00149 0.00074 -0.00030
Ag1 0.00079 0.00042 0.00008
Ag2 -0.00050 -0.00024 0.00011
Ag3 0.00126 -0.00063 -0.00060
Ag4 0.01581 -0.01090 0.04398

Br30 moved by -0.00053 -0.00501 -0.01413; energy -152894.982992
O1 -0.00134 -0.00005 0.00050
O2 0.00955 -0.00501 -0.00484
O3 0.00007 0.00073 -0.00200
O4 -0.00026 -0.00097 -0.00057
Al1 -0.00025 -0.00018 0.00018
Al2 0.00068 0.00132 0.00098
Al3 -0.00247 -0.00262 0.00134
Al4 -0.00076 -0.00186 0.00201
Cr1 0.01492 -0.01455 -0.01790
Cr2 -0.00001 -0.00056 0.00096
Cr3 -0.00108 0.00186 -0.00072
Cr4 0.00091 -0.00336 -0.00120
Ga1 0.00088 -0.00277 -0.00059
Ga2 -0.00122 0.00489 -0.00021
Ga3 0.00229 0.00187 0.00057
Ga4 0.00018 0.00304 0.00045
Br1 -0.00082 0.00091 -0.00050
Br2 0.00201 0.00051 -0.00412
Br3 -0.00010 0.00002 -0.00022
Br4 0.00034 0.00048 0.00219
Br5 -0.00015 -0.00044 0.00069
Br6 0.00046 -0.00107 0.00006
Br7 -0.00652 0.00153 -0.00282
Br8 0.00033 -0.00029 -0.00015
Br9 0.00057 -0.00197 -0.00121
Br10 -0.00044 -0.00295 0.00230
Br11 0.00064 0.00170 0.00015
Br12 -0.00014 0.00194 0.00101
Br13 0.00091 -0.00033 0.00026
Br14 -0.00073 -0.00053 0.00046
Br15 0.00206 -0.00026 -0.00082
Br16 -0.00102 -0.00037 -0.00059
Br17 -0.00018 -0.00200 -0.00512
Br18 0.00066 -0.00046 0.00037
Br19 -0.00035 0.00011 -0.00024
Br20 0.00117 0.00187 0.00373
Br21 -0.00027 0.00000 0.00013
Br22 0.00221 -0.00109 -0.00010
Br23 0.00025 -0.00177 -0.00199
Br24 0.00056 -0.00062 -0.00026
Br25 0.00121 -0.00210 -0.00190
Br26 -0.00126 0.00060 0.00064
Br27 0.00019 0.00029 -0.00010
Br28 -0.00134 0.00075 -0.00034
Br29 -0.00058 -0.00677 -0.00291
Br30 -0.00924 0.02026 0.07567
Br31 0.00357 0.00007 -0.00104
Br32 -0.00156 0.00060 -0.00060
Ag1 0.00091 0.00012 0.00029
Ag2 -0.00073 0.00012 -0.00012
Ag3 0.00122 -0.00055 0.00005
Ag4 -0.01592 0.00992 -0.04179

Br31 moved by 0.01500 0.00003 0.00002; energy -152894.983236
O1 -0.00059 0.00093 0.00083
O2 0.00112 0.00094 -0.00134
O3 -0.00060 0.00531 -0.00853
O4 -0.00016 -0.00066 -0.00098
Al1 -0.00016 -0.00059 0.00022
Al2 0.00100 0.00250 0.00308
Al3 -0.00058 -0.00151 0.00145
Al4 0.00773 -0.00046 0.00027
Cr1 0.00041 0.00185 -0.00125
Cr2 -0.00023 -0.00207 0.00152
Cr3 -0.00097 0.00111 -0.00054
Cr4 0.02104 0.01556 -0.00483
Ga1 0.00037 -0.00354 -0.00092
Ga2 -0.00032 0.00249 0.00010
Ga3 0.00131 0.00110 -0.00125
Ga4 0.00020 0.00303 0.00119
Br1 0.00009 0.00351 -0.00252
Br2 -0.00023 0.00023 -0.00007
Br3 -0.00016 0.00002 -0.00006
Br4 -0.00004 0.00191 0.00169
Br5 0.00002 -0.00043 0.00107
Br6 0.00066 -0.00072 -0.00004
Br7 0.01056 0.00153 -0.00210
Br8 0.00062 -0.00060 -0.00055
Br9 0.00027 -0.00143 -0.00111
Br10 -0.00197 0.00005 0.00120
Br11 -0.00062 -0.00270 0.00001
Br12 0.00007 0.00197 0.00103
Br13 0.00068 -0.00011 0.00016
Br14 -0.00105 -0.00025 0.00043
Br15 0.00233 0.00022 -0.00088
Br16 0.00209 -0.00377 0.00603
Br17 0.00124 0.00304 0.00031
Br18 0.00058 -0.00033 0.00039
Br19 -0.00075 0.00009 -0.00004
Br20 0.00166 0.00302 0.00336
Br21 -0.00065 0.00010 -0.00021
Br22 0.00005 -0.00196 -0.00014
Br23 0.00016 -0.00172 -0.00207
Br24 0.00037 -0.00022 0.00038
Br25 0.00019 -0.00125 -0.00114
Br26 -0.00119 0.00085 0.00025
Br27 0.00058 0.00095 0.00050
Br28 -0.00311 0.00069 -0.00065
Br29 0.00116 -0.00040 0.00060
Br30 0.00383 -0.00050 -0.00226
Br31 -0.04705 -0.02928 0.00828
Br32 -0.00142 0.00098 -0.00050
Ag1 0.00120 0.00143 0.00030
Ag2 -0.00057 -0.00013 -0.00010
Ag3 0.00141 -0.00075 -0.00027
Ag4 -0.00057 -0.00002 -0.00032

Br31 moved by -0.01500 -0.00003 -0.00002; energy -152894.983193
O1 -0.00138 -0.00026 0.00065
O2 0.00133 0.00146 -0.00236
O3 0.00094 -0.00469 0.00548
O4 -0.00036 -0.00109 -0.00068
Al1 -0.00034 -0.00034 0.00058
Al2 0.00064 0.00055 -0.00225
Al3 -0.00115 -0.00231 0.00139
Al4 -0.00941 -0.00360 0.00255
Cr1 0.00004 -0.00042 0.00199
Cr2 0.00042 -0.00039 0.00048
Cr3 -0.00048 0.00218 -0.00050
Cr4 -0.02060 -0.01727 0.00556
Ga1 0.00127 -0.00237 -0.00105
Ga2 -0.00027 0.00272 0.00120
Ga3 0.00133 0.00195 -0.00024
Ga4 0.00011 0.00292 -0.00025
Br1 -0.00210 -0.00221 0.00191
Br2 -0.00005 0.00027 -0.00011
Br3 -0.00001 0.00011 -0.00041
Br4 0.00000 0.00187 0.00179
Br5 -0.00004 -0.00055 0.00093
Br6 0.00039 -0.00106 -0.00008
Br7 -0.01067 -0.00638 -0.00104
Br8 -0.00016 0.00011 0.00051
Br9 0.00036 -0.00164 -0.00138
Br10 -0.00143 0.00027 0.00044
Br11 0.00287 0.00526 -0.00020
Br12 -0.00026 0.00181 0.00126
Br13 0.00083 -0.00022 0.00036
Br14 -0.00075 -0.00052 0.00040
Br15 0.00188 -0.00055 -0.00071
Br16 -0.00406 0.00306 -0.00730
Br17 -0.00185 -0.00092 -0.00124
Br18 0.00070 -0.00033 0.00026
Br19 -0.00065 0.00011 -0.00019
Br20 -0.00117 0.00045 -0.00031
Br21 0.00013 -0.00022 0.00070
Br22 -0.00033 -0.00097 -0.00075
Br23 0.00016 -0.00175 -0.00211
Br24 0.00049 -0.00038 0.00021
Br25 0.00008 -0.00104 -0.00093
Br26 -0.00138 0.00049 0.00090
Br27 0.00057 0.00081 0.00055
Br28 0.00035 0.00110 0.00034
Br29 0.00113 -0.00051 0.00032
Br30 -0.00523 -0.00142 0.00272
Br31 0.04942 0.02710 -0.00876
Br32 -0.00163 0.00035 -0.00040
Ag1 0.00049 -0.00088 0.00006
Ag2 -0.00066 0.00002 0.00009
Ag3 0.00108 -0.00044 -0.00029
Ag4 -0.00059 -0.00024 -0.00008

Br31 moved by 0.00153 0.01492 0.00000; energy -152894.982968
O1 -0.00022 0.00160 0.00086
O2 0.00128 0.00079 -0.00146
O3 0.00599 0.00629 -0.01375
O4 -0.00003 -0.00053 -0.00112
Al1 -0.00057 -0.00042 0.00056
Al2 0.00115 0.00228 0.00419
Al3 -0.00047 -0.00166 0.00140
Al4 0.00003 0.01365 -0.02245
Cr1 -0.00065 0.00231 -0.00080
Cr2 -0.00001 -0.00292 0.00174
Cr3 -0.00085 0.00092 -0.00070
Cr4 0.01815 0.03644 -0.01079
Ga1 0.00037 -0.00453 -0.00118
Ga2 -0.00068 0.00308 0.00026
Ga3 0.00099 0.00075 -0.00160
Ga4 0.00032 0.00282 0.00102
Br1 0.00228 0.00422 -0.00345
Br2 -0.00024 0.00031 -0.00021
Br3 -0.00002 0.00000 -0.00032
Br4 -0.00018 0.00196 0.00168
Br5 0.00003 -0.00043 0.00116
Br6 0.00074 -0.00070 -0.00012
Br7 0.00214 -0.00344 -0.00133
Br8 0.00079 -0.00071 -0.00084
Br9 0.00040 -0.00166 -0.00118
Br10 -0.00183 -0.00014 0.00101
Br11 0.00011 0.01189 -0.00047
Br12 0.00002 0.00240 0.00112
Br13 0.00063 -0.00004 0.00016
Br14 -0.00110 -0.00023 0.00049
Br15 0.00247 0.00053 -0.00090
Br16 -0.00175 -0.00202 -0.00175
Br17 0.00162 0.00351 0.00041
Br18 0.00071 -0.00041 0.00035
Br19 -0.00093 0.00019 0.00007
Br20 0.00233 0.00288 0.00433
Br21 -0.00072 0.00025 -0.00042
Br22 -0.00030 -0.00173 -0.00057
Br23 -0.00011 -0.00147 -0.00197
Br24 0.00038 -0.00009 0.00044
Br25 0.00008 -0.00105 -0.00109
Br26 -0.00111 0.00330 -0.00081
Br27 0.00037 0.00099 0.00055
Br28 -0.00259 0.00170 0.00618
Br29 0.00138 -0.00060 0.00048
Br30 0.00134 -0.00205 -0.00043
Br31 -0.03235 -0.07827 0.04136
Br32 -0.00151 0.00130 -0.00052
Ag1 0.00125 0.00036 0.00074
Ag2 -0.00062 -0.00008 -0.00012
Ag3 0.00200 -0.00136 -0.00034
Ag4 -0.00055 -0.00021 0.00014

Br31 moved by -0.00153 -0.01492 0.00000; energy -152894.982995
O1 -0.00176 -0.00093 0.00062
O2 0.00118 0.00162 -0.00224
O3 -0.00552 -0.00567 0.01055
O4 -0.00050 -0.00123 -0.00053
Al1 0.00008 -0.00051 0.00024
Al2 0.00052 0.00079 -0.00335
Al3 -0.00127 -0.00216 0.00143
Al4 -0.00173 -0.01792 0.02483
Cr1 0.00110 -0.00093 0.00154
Cr2 0.00018 0.00047 0.00026
Cr3 -0.00060 0.00238 -0.00033
Cr4 -0.01635 -0.03647 0.01114
Ga1 0.00126 -0.00136 -0.00078
Ga2 0.00008 0.00213 0.00105
Ga3 0.00164 0.00230 0.00012
Ga4 -0.00001 0.00312 -0.00009
Br1 -0.00423 -0.00290 0.00280
Br2 -0.00003 0.00019 0.00003
Br3 -0.00015 0.00013 -0.00015
Br4 0.00015 0.00182 0.00181
Br5 -0.00004 -0.00055 0.00084
Br6 0.00031 -0.00109 0.00000
Br7 -0.00272 -0.00161 -0.00175
Br8 -0.00032 0.00022 0.00080
Br9 0.00023 -0.00142 -0.00132
Br10 -0.00157 0.00047 0.00063
Br11 0.00211 -0.00895 0.00026
Br12 -0.00021 0.00138 0.00116
Br13 0.00088 -0.00029 0.00035
Br14 -0.00069 -0.00055 0.00034
Br15 0.00173 -0.00086 -0.00070
Br16 -0.00017 0.00125 0.00062
Br17 -0.00225 -0.00139 -0.00135
Br18 0.00057 -0.00025 0.00031
Br19 -0.00047 0.00001 -0.00030
Br20 -0.00185 0.00059 -0.00127
Br21 0.00019 -0.00037 0.00091
Br22 0.00001 -0.00118 -0.00033
Br23 0.00044 -0.00200 -0.00221
Br24 0.00048 -0.00052 0.00016
Br25 0.00019 -0.00124 -0.00098
Br26 -0.00146 -0.00209 0.00203
Br27 0.00079 0.00076 0.00051
Br28 -0.00017 0.00010 -0.00654
Br29 0.00091 -0.00031 0.00044
Br30 -0.00257 0.00018 0.00076
Br31 0.03346 0.07453 -0.04090
Br32 -0.00154 0.00003 -0.00038
Ag1 0.00045 0.00021 -0.00038
Ag2 -0.00061 -0.00002 0.00010
Ag3 0.00049 0.00018 -0.00021
Ag4 -0.00061 -0.00006 -0.00054

Br31 moved by 0.00053 0.00501 0.01413; energy -152894.982822
O1 -0.00091 0.00063 0.00020
O2 0.00143 0.00130 -0.00081
O3 -0.00981 -0.01622 0.00514
O4 -0.00043 -0.00116 -0.00013
Al1 -0.00041 -0.00026 -0.00071
Al2 0.00296 0.00463 0.00162
Al3 -0.00023 -0.00247 -0.00026
Al4 0.00241 -0.01211 0.07204
Cr1 -0.00119 0.00079 -0.00024
Cr2 0.00000 -0.00167 0.00150
Cr3 -0.00024 0.00185 -0.00070
Cr4 0.00105 0.00116 0.01551
Ga1 0.00091 -0.00335 -0.00042
Ga2 -0.00065 0.00225 -0.00036
Ga3 0.00125 0.00105 0.00008
Ga4 0.00017 0.00313 -0.00021
Br1 -0.00013 0.00164 -0.00375
Br2 -0.00012 0.00027 0.00028
Br3 -0.00016 0.00003 0.00011
Br4 -0.00013 0.00195 0.00164
Br5 -0.00032 -0.00023 0.00086
Br6 0.00055 -0.00097 0.00029
Br7 0.00030 -0.00314 -0.00247
Br8 0.00018 -0.00073 -0.00024
Br9 0.00028 -0.00136 -0.00101
Br10 -0.00139 0.00018 0.00116
Br11 -0.00001 0.00548 -0.00198
Br12 0.00006 0.00185 0.00091
Br13 0.00080 -0.00025 0.00037
Br14 -0.00098 -0.00035 0.00049
Br15 0.00217 0.00004 -0.00105
Br16 0.00304 -0.00419 0.00467
Br17 0.00097 0.00242 -0.00030
Br18 0.00071 -0.00052 0.00072
Br19 -0.00135 0.00053 0.00056
Br20 0.00421 0.00567 0.00412
Br21 -0.00035 -0.00063 0.00019
Br22 0.00024 -0.00113 0.00076
Br23 0.00004 -0.00162 -0.00211
Br24 0.00056 -0.00013 0.00020
Br25 0.00012 -0.00110 -0.00094
Br26 -0.00147 0.00030 0.00079
Br27 0.00048 0.00095 0.00046
Br28 -0.00331 0.00544 0.01122
Br29 0.00132 -0.00046 0.00050
Br30 -0.00256 -0.00144 0.00111
Br31 -0.00125 0.01106 -0.10975
Br32 -0.00164 0.00107 -0.00060
Ag1 0.00122 0.00168 0.00119
Ag2 -0.00047 -0.00007 -0.00042
Ag3 0.00265 -0.00172 0.00042
Ag4 -0.00057 -0.00010 -0.00064

Br31 moved by -0.00053 -0.00501 -0.01413; energy -152894.982805
O1 -0.00105 0.00004 0.00128
O2 0.00103 0.00111 -0.00289
O3 0.01024 0.01696 -0.00826
O4 -0.00009 -0.00059 -0.00154
Al1 -0.00008 -0.00067 0.00152
Al2 -0.00134 -0.00160 -0.00082
Al3 -0.00152 -0.00136 0.00309
Al4 -0.00438 0.00971 -0.07474
Cr1 0.00162 0.00063 0.00100
Cr2 0.00018 -0.00079 0.00051
Cr3 -0.00122 0.00144 -0.00033
Cr4 -0.00119 -0.00385 -0.01452
Ga1 0.00073 -0.00255 -0.00155
Ga2 0.00006 0.00296 0.00167
Ga3 0.00139 0.00200 -0.00158
Ga4 0.00014 0.00282 0.00115
Br1 -0.00190 -0.00041 0.00317
Br2 -0.00015 0.00022 -0.00046
Br3 -0.00001 0.00010 -0.00059
Br4 0.00010 0.00183 0.00185
Br5 0.00031 -0.00075 0.00114
Br6 0.00050 -0.00081 -0.00041
Br7 -0.00089 -0.00188 -0.00061
Br8 0.00029 0.00024 0.00020
Br9 0.00035 -0.00172 -0.00149
Br10 -0.00200 0.00014 0.00048
Br11 0.00227 -0.00289 0.00175
Br12 -0.00025 0.00193 0.00138
Br13 0.00071 -0.00009 0.00014
Br14 -0.00082 -0.00042 0.00034
Br15 0.00203 -0.00037 -0.00054
Br16 -0.00502 0.00349 -0.00589
Br17 -0.00157 -0.00028 -0.00061
Br18 0.00057 -0.00014 -0.00007
Br19 -0.00004 -0.00033 -0.00079
Br20 -0.00361 -0.00210 -0.00102
Br21 -0.00017 0.00051 0.00029
Br22 -0.00051 -0.00179 -0.00163
Br23 0.00028 -0.00185 -0.00207
Br24 0.00031 -0.00048 0.00039
Br25 0.00015 -0.00119 -0.00112
Br26 -0.00110 0.00104 0.00036
Br27 0.00067 0.00080 0.00059
Br28 0.00059 -0.00377 -0.01186
Br29 0.00097 -0.00045 0.00042
Br30 0.00130 -0.00047 -0.00078
Br31 0.00461 -0.01386 0.11491
Br32 -0.00141 0.00026 -0.00030
Ag1 0.00047 -0.00114 -0.00083
Ag2 -0.00076 -0.00003 0.00041
Ag3 -0.00017 0.00054 -0.00099
Ag4 -0.00059 -0.00017 0.00023

Br32 moved by 0.01500 0.00003 0.00002; energy -152894.982408
O1 0.01364 0.00652 0.00607
O2 0.00082 0.00110 -0.00146
O3 0.00031 0.00004 -0.00169
O4 0.00009 -0.00068 -0.00078
Al1 -0.00103 -0.00025 0.00033
Al2 0.00096 0.00104 -0.00002
Al3 0.00060 -0.00258 0.00048
Al4 -0.00184 -0.00066 0.00208
Cr1 0.00049 0.00086 0.00025
Cr2 -0.00051 -0.00281 -0.00331
Cr3 -0.00128 0.00155 -0.00046
Cr4 -0.00075 -0.00137 0.00070
Ga1 0.12447 -0.04610 0.03459
Ga2 -0.00028 0.00290 0.00043
Ga3 -0.00080 -0.00216 0.00293
Ga4 0.00017 0.00251 0.00041
Br1 -0.00049 0.00096 -0.00035
Br2 -0.00030 0.00039 -0.00034
Br3 0.00035 -0.00019 -0.00050
Br4 0.00028 0.00192 0.00235
Br5 0.00058 0.00053 0.00008
Br6 0.00067 -0.00082 -0.00005
Br7 -0.00020 -0.00246 -0.00161
Br8 0.00003 -0.00026 0.00010
Br9 0.00032 -0.00160 -0.00126
Br10 -0.00176 0.00005 0.00093
Br11 0.00143 0.00105 -0.00019
Br12 0.00661 -0.00481 0.00171
Br13 0.00073 -0.00009 0.00027
Br14 -0.00082 -0.00040 0.00045
Br15 0.00541 -0.00141 0.00276
Br16 -0.00030 -0.00121 -0.00061
Br17 0.00017 0.00206 -0.00024
Br18 0.00084 -0.00045 0.00046
Br19 -0.00130 -0.00001 0.00098
Br20 0.00022 0.00176 0.00152
Br21 0.00053 0.00022 0.00008
Br22 -0.00025 -0.00142 -0.00021
Br23 0.00085 -0.00202 -0.00201
Br24 0.00344 -0.00090 0.00041
Br25 0.00006 -0.00107 -0.00107
Br26 -0.00129 0.00089 0.00068
Br27 0.00035 0.00197 0.00199
Br28 -0.00009 -0.00098 -0.00034
Br29 0.00115 -0.00050 0.00048
Br30 -0.00066 -0.00093 0.00021
Br31 0.00164 -0.00060 -0.00016
Br32 -0.15557 0.04125 -0.04780
Ag1 -0.00042 0.00099 0.00010
Ag2 -0.00054 -0.00003 -0.00001
Ag3 0.00399 0.00832 0.00088
Ag4 -0.00070 -0.00011 -0.00027

Br32 moved by -0.01500 -0.00003 -0.00002; energy -152894.982491
O1 -0.01522 -0.00571 -0.00444
O2 0.00163 0.00130 -0.00223
O3 0.00014 0.00064 -0.00139
O4 -0.00061 -0.00107 -0.00089
Al1 0.00054 -0.00068 0.00048
Al2 0.00065 0.00200 0.00085
Al3 -0.00234 -0.00123 0.00235
Al4 0.00016 -0.00327 0.00026
Cr1 -0.00006 0.00056 0.00048
Cr2 0.00073 0.00033 0.00528
Cr3 -0.00018 0.00172 -0.00058
Cr4 0.00062 -0.00136 0.00013
Ga1 -0.11565 0.03699 -0.03379
Ga2 -0.00031 0.00232 0.00088
Ga3 0.00347 0.00516 -0.00441
Ga4 0.00014 0.00343 0.00054
Br1 -0.00152 0.00030 -0.00023
Br2 0.00002 0.00010 0.00015
Br3 -0.00052 0.00032 0.00002
Br4 -0.00032 0.00186 0.00114
Br5 -0.00061 -0.00150 0.00191
Br6 0.00038 -0.00096 -0.00007
Br7 -0.00033 -0.00253 -0.00148
Br8 0.00045 -0.00023 -0.00014
Br9 0.00032 -0.00148 -0.00124
Br10 -0.00164 0.00027 0.00071
Br11 0.00083 0.00155 -0.00001
Br12 -0.00667 0.00841 0.00055
Br13 0.00078 -0.00024 0.00024
Br14 -0.00098 -0.00037 0.00038
Br15 -0.00116 0.00105 -0.00428
Br16 -0.00165 0.00047 -0.00057
Br17 -0.00073 0.00013 -0.00066
Br18 0.00044 -0.00022 0.00019
Br19 -0.00009 0.00020 -0.00120
Br20 0.00027 0.00169 0.00152
Br21 -0.00105 -0.00035 0.00040
Br22 -0.00005 -0.00151 -0.00069
Br23 -0.00055 -0.00144 -0.00216
Br24 -0.00269 0.00034 0.00014
Br25 0.00021 -0.00122 -0.00100
Br26 -0.00128 0.00044 0.00047
Br27 0.00076 -0.00022 -0.00096
Br28 -0.00265 0.00272 -0.00003
Br29 0.00114 -0.00040 0.00044
Br30 -0.00058 -0.00097 0.00014
Br31 0.00142 -0.00060 0.00010
Br32 0.14497 -0.03672 0.04397
Ag1 0.00211 -0.00044 0.00025
Ag2 -0.00069 -0.00007 0.00000
Ag3 -0.00156 -0.00937 -0.00140
Ag4 -0.00046 -0.00015 -0.00014

Br32 moved by 0.00153 0.01492 0.00000; energy -152894.983295
O1 0.00399 -0.00093 0.00253
O2 0.00139 0.00130 -0.00206
O3 0.00067 0.00155 -0.00130
O4 -0.00039 -0.00105 -0.00046
Al1 0.00052 -0.00075 0.00003
Al2 0.00052 -0.00001 0.00025
Al3 -0.00157 -0.00148 0.00166
Al4 -0.00029 -0.00434 -0.00056
Cr1 0.00030 0.00026 0.00054
Cr2 -0.00081 0.00152 -0.00042
Cr3 -0.00098 0.00217 -0.00072
Cr4 -0.00069 -0.00280 0.00096
Ga1 -0.02164 0.01342 -0.00803
Ga2 -0.00020 0.00240 0.00115
Ga3 -0.00039 0.00234 -0.00119
Ga4 0.00001 0.00323 0.00006
Br1 0.00000 0.00276 -0.00114
Br2 0.00002 0.00009 -0.00007
Br3 -0.00051 0.00038 0.00020
Br4 0.00019 0.00162 0.00193
Br5 0.00290 0.00085 0.00008
Br6 0.00038 -0.00098 0.00008
Br7 -0.00056 -0.00230 -0.00153
Br8 0.00016 0.00013 0.00012
Br9 0.00024 -0.00145 -0.00137
Br10 -0.00166 0.00027 0.00068
Br11 0.00096 0.00150 -0.00001
Br12 -0.00913 0.00795 0.00189
Br13 0.00083 -0.00023 0.00031
Br14 -0.00070 -0.00055 0.00047
Br15 -0.00101 -0.00127 -0.00376
Br16 -0.00169 0.00087 -0.00049
Br17 -0.00021 0.00089 -0.00007
Br18 0.00047 -0.00017 0.00027
Br19 -0.00066 0.00042 -0.00126
Br20 0.00009 0.00180 0.00131
Br21 -0.00049 0.00050 0.00047
Br22 0.00004 -0.00136 -0.00047
Br23 0.00054 -0.00201 -0.00202
Br24 0.00025 -0.00048 0.00007
Br25 0.00016 -0.00121 -0.00100
Br26 -0.00122 0.00053 0.00065
Br27 0.00469 0.00244 0.00684
Br28 -0.00354 0.00583 0.00037
Br29 0.00109 -0.00041 0.00037
Br30 -0.00068 -0.00084 0.00022
Br31 0.00185 0.00000 0.00016
Br32 0.02181 -0.04068 0.00406
Ag1 0.00196 -0.00089 0.00063
Ag2 -0.00058 -0.00014 0.00004
Ag3 0.00413 0.00935 -0.00016
Ag4 -0.00055 -0.00006 -0.00027

Br32 moved by -0.00153 -0.01492 0.00000; energy -152894.983288
O1 -0.00605 0.00153 -0.00106
O2 0.00107 0.00110 -0.00163
O3 -0.00022 -0.00086 -0.00179
O4 -0.00013 -0.00070 -0.00121
Al1 -0.00101 -0.00019 0.00079
Al2 0.00111 0.00303 0.00060
Al3 -0.00018 -0.00233 0.00118
Al4 -0.00139 0.00039 0.00287
Cr1 0.00014 0.00116 0.00019
Cr2 0.00099 -0.00396 0.00247
Cr3 -0.00048 0.00111 -0.00031
Cr4 0.00058 0.00007 -0.00013
Ga1 0.02322 -0.01889 0.00606
Ga2 -0.00039 0.00282 0.00016
Ga3 0.00306 0.00074 -0.00037
Ga4 0.00030 0.00271 0.00089
Br1 -0.00204 -0.00158 0.00060
Br2 -0.00030 0.00040 -0.00011
Br3 0.00033 -0.00026 -0.00067
Br4 -0.00023 0.00216 0.00155
Br5 -0.00285 -0.00178 0.00189
Br6 0.00067 -0.00079 -0.00020
Br7 0.00004 -0.00270 -0.00156
Br8 0.00031 -0.00061 -0.00016
Br9 0.00039 -0.00163 -0.00113
Br10 -0.00174 0.00005 0.00096
Br11 0.00129 0.00111 -0.00019
Br12 0.00905 -0.00423 0.00036
Br13 0.00068 -0.00010 0.00021
Br14 -0.00110 -0.00022 0.00035
Br15 0.00520 0.00097 0.00216
Br16 -0.00027 -0.00161 -0.00070
Br17 -0.00035 0.00128 -0.00082
Br18 0.00081 -0.00049 0.00038
Br19 -0.00073 -0.00022 0.00101
Br20 0.00040 0.00165 0.00173
Br21 -0.00005 -0.00062 0.00001
Br22 -0.00034 -0.00157 -0.00043
Br23 -0.00022 -0.00146 -0.00217
Br24 0.00059 -0.00012 0.00054
Br25 0.00011 -0.00108 -0.00107
Br26 -0.00135 0.00080 0.00049
Br27 -0.00347 -0.00066 -0.00566
Br28 0.00072 -0.00394 -0.00074
Br29 0.00120 -0.00049 0.00056
Br30 -0.00055 -0.00105 0.00013
Br31 0.00120 -0.00121 -0.00021
Br32 -0.02519 0.04048 -0.00516
Ag1 -0.00027 0.00143 -0.00027
Ag2 -0.00065 0.00003 -0.00005
Ag3 -0.00130 -0.00948 -0.00020
Ag4 -0.00061 -0.00020 -0.00014

Br32 moved by 0.00053 0.00501 0.01413; energy -152894.983383
O1 0.00334 0.00103 -0.00132
O2 0.00120 0.00100 -0.00146
O3 0.00024 0.00065 -0.00177
O4 -0.00020 -0.00082 -0.00036
Al1 0.00000 -0.00070 -0.00032
Al2 0.00084 0.00073 0.00090
Al3 -0.00121 -0.00149 0.00043
Al4 -0.00059 -0.00256 0.00108
Cr1 0.00040 0.00068 0.00022
Cr2 -0.00226 -0.00178 0.00079
Cr3 -0.00101 0.00175 -0.00069
Cr4 -0.00012 -0.00179 0.00059
Ga1 0.02723 -0.01035 0.01317
Ga2 -0.00028 0.00279 0.00043
Ga3 0.00099 0.00091 0.00063
Ga4 0.00001 0.00280 -0.00011
Br1 -0.00083 0.00085 -0.00041
Br2 -0.00035 0.00003 0.00064
Br3 -0.00028 0.00021 0.00005
Br4 0.00029 0.00184 0.00195
Br5 0.00013 -0.00013 0.00074
Br6 0.00053 -0.00080 0.00024
Br7 -0.00039 -0.00244 -0.00152
Br8 0.00022 -0.00008 -0.00002
Br9 0.00031 -0.00156 -0.00123
Br10 -0.00178 0.00012 0.00094
Br11 0.00105 0.00139 -0.00008
Br12 -0.00543 0.00683 0.00045
Br13 0.00079 -0.00014 0.00032
Br14 -0.00074 -0.00038 0.00041
Br15 0.00695 -0.00237 0.00387
Br16 -0.00124 0.00016 -0.00065
Br17 0.00003 0.00145 -0.00069
Br18 0.00062 -0.00030 0.00048
Br19 -0.00046 -0.00062 0.00103
Br20 0.00019 0.00177 0.00145
Br21 -0.00035 0.00038 0.00027
Br22 -0.00002 -0.00143 -0.00018
Br23 0.00045 -0.00197 -0.00204
Br24 0.00151 -0.00053 0.00062
Br25 0.00001 -0.00107 -0.00099
Br26 -0.00113 0.00063 0.00065
Br27 0.00388 0.00283 0.00560
Br28 -0.00179 0.00216 -0.00020
Br29 0.00114 -0.00053 0.00051
Br30 -0.00064 -0.00092 0.00034
Br31 0.00159 -0.00046 -0.00009
Br32 -0.03684 -0.00426 -0.02417
Ag1 0.00162 -0.00034 0.00067
Ag2 -0.00062 -0.00006 -0.00021
Ag3 0.00329 0.00696 -0.00042
Ag4 -0.00030 -0.00005 -0.00056

Br32 moved by -0.00053 -0.00501 -0.01413; energy -152894.983389
O1 -0.00535 -0.00037 0.00277
O2 0.00126 0.00140 -0.00223
O3 0.00020 0.00003 -0.00131
O4 -0.00033 -0.00093 -0.00131
Al1 -0.00049 -0.00023 0.00114
Al2 0.00077 0.00230 -0.00007
Al3 -0.00053 -0.00233 0.00242
Al4 -0.00109 -0.00139 0.00125
Cr1 0.00004 0.00074 0.00052
Cr2 0.00244 -0.00067 0.00124
Cr3 -0.00045 0.00153 -0.00033
Cr4 0.00000 -0.00094 0.00024
Ga1 -0.02596 0.00445 -0.01563
Ga2 -0.00031 0.00242 0.00088
Ga3 0.00169 0.00213 -0.00218
Ga4 0.00031 0.00315 0.00107
Br1 -0.00119 0.00042 -0.00017
Br2 0.00009 0.00047 -0.00084
Br3 0.00010 -0.00009 -0.00053
Br4 -0.00032 0.00194 0.00153
Br5 -0.00016 -0.00084 0.00127
Br6 0.00052 -0.00098 -0.00036
Br7 -0.00014 -0.00255 -0.00157
Br8 0.00026 -0.00041 -0.00002
Br9 0.00032 -0.00152 -0.00126
Br10 -0.00162 0.00020 0.00070
Br11 0.00121 0.00121 -0.00012
Br12 0.00524 -0.00304 0.00186
Br13 0.00072 -0.00019 0.00019
Br14 -0.00106 -0.00039 0.00042
Br15 -0.00269 0.00201 -0.00541
Br16 -0.00071 -0.00089 -0.00054
Br17 -0.00059 0.00073 -0.00021
Br18 0.00066 -0.00036 0.00016
Br19 -0.00094 0.00083 -0.00129
Br20 0.00029 0.00168 0.00158
Br21 -0.00018 -0.00051 0.00021
Br22 -0.00028 -0.00150 -0.00072
Br23 -0.00013 -0.00150 -0.00215
Br24 -0.00069 -0.00006 -0.00001
Br25 0.00027 -0.00122 -0.00108
Br26 -0.00144 0.00070 0.00050
Br27 -0.00266 -0.00102 -0.00445
Br28 -0.00097 -0.00039 -0.00017
Br29 0.00114 -0.00037 0.00041
Br30 -0.00060 -0.00097 0.00000
Br31 0.00147 -0.00074 0.00004
Br32 0.03404 0.00531 0.02376
Ag1 0.00008 0.00089 -0.00032
Ag2 -0.00061 -0.00005 0.00020
Ag3 -0.00074 -0.00789 -0.00023
Ag4 -0.00087 -0.00021 0.00016

Ag1 moved by 0.01500 0.00003 0.00002; energy -152894.983294
O1 -0.00010 0.00230 0.00177
O2 0.00118 0.00149 -0.00228
O3 0.00160 0.00174 -0.00312
O4 0.00000 -0.00082 -0.00051
Al1 -0.00135 -0.00046 0.00010
Al2 0.00953 -0.00391 0.00374
Al3 -0.00030 -0.00234 0.00203
Al4 -0.00545 -0.00460 -0.00038
Cr1 0.00055 0.00048 0.00063
Cr2 -0.00085 -0.00155 0.00004
Cr3 -0.00092 0.00178 -0.00063
Cr4 0.00254 -0.00264 0.00303
Ga1 0.00347 -0.01033 -0.00678
Ga2 -0.00044 0.00247 0.00070
Ga3 0.00050 0.00099 -0.00024
Ga4 0.00018 0.00294 -0.00056
Br1 -0.00216 0.00046 -0.00140
Br2 -0.00030 0.00057 -0.00056
Br3 0.00076 -0.00003 -0.00035
Br4 0.00021 0.00186 0.00198
Br5 0.00005 -0.00045 0.00093
Br6 0.00050 -0.00099 -0.00015
Br7 -0.00066 -0.00231 -0.00168
Br8 -0.00184 0.00070 0.00012
Br9 0.00029 -0.00147 -0.00126
Br10 -0.00168 0.00019 0.00083
Br11 0.00477 -0.00062 0.01807
Br12 0.01928 -0.00729 0.01686
Br13 0.00064 -0.00013 0.00054
Br14 -0.00085 -0.00041 0.00046
Br15 0.00223 0.00059 0.00043
Br16 0.00168 0.00215 0.00052
Br17 -0.00018 0.00115 -0.00039
Br18 0.00080 -0.00014 0.00062
Br19 -0.00081 0.00015 -0.00022
Br20 0.00001 0.00183 0.00128
Br21 0.00632 0.00586 -0.01252
Br22 -0.00022 -0.00145 -0.00066
Br23 0.00054 -0.00182 -0.00219
Br24 0.00074 -0.00035 0.00013
Br25 0.00032 -0.00133 -0.00070
Br26 -0.00123 0.00065 0.00074
Br27 0.00064 0.00096 0.00062
Br28 -0.00077 0.00079 -0.00004
Br29 0.00121 -0.00042 0.00044
Br30 -0.00068 -0.00089 0.00009
Br31 0.00188 -0.00023 0.00023
Br32 -0.00280 0.00192 -0.00003
Ag1 -0.03840 0.01402 -0.01979
Ag2 -0.00050 -0.00014 -0.00012
Ag3 0.00113 -0.00087 -0.00039
Ag4 -0.00108 -0.00007 -0.00001

Ag1 moved by -0.01500 -0.00003 -0.00002; energy -152894.983265
O1 -0.00186 -0.00160 -0.00027
O2 0.00128 0.00091 -0.00142
O3 -0.00110 -0.00113 0.00003
O4 -0.00052 -0.00093 -0.00116
Al1 0.00085 -0.00047 0.00071
Al2 -0.00783 0.00692 -0.00292
Al3 -0.00144 -0.00148 0.00082
Al4 0.00374 0.00063 0.00271
Cr1 -0.00012 0.00094 0.00011
Cr2 0.00103 -0.00091 0.00196
Cr3 -0.00054 0.00150 -0.00041
Cr4 -0.00265 -0.00011 -0.00217
Ga1 -0.00185 0.00443 0.00478
Ga2 -0.00016 0.00274 0.00062
Ga3 0.00213 0.00205 -0.00127
Ga4 0.00013 0.00300 0.00150
Br1 0.00016 0.00080 0.00082
Br2 0.00002 -0.00008 0.00038
Br3 -0.00093 0.00015 -0.00013
Br4 -0.00025 0.00192 0.00151
Br5 -0.00006 -0.00053 0.00107
Br6 0.00055 -0.00079 0.00003
Br7 0.00013 -0.00268 -0.00141
Br8 0.00232 -0.00118 -0.00016
Br9 0.00035 -0.00160 -0.00124
Br10 -0.00172 0.00013 0.00081
Br11 -0.00275 0.00317 -0.01808
Br12 -0.02070 0.01206 -0.01537
Br13 0.00087 -0.00021 -0.00003
Br14 -0.00095 -0.00036 0.00037
Br15 0.00197 -0.00091 -0.00201
Br16 -0.00357 -0.00291 -0.00167
Br17 -0.00038 0.00103 -0.00051
Br18 0.00048 -0.00052 0.00003
Br19 -0.00058 0.00004 -0.00002
Br20 0.00047 0.00162 0.00175
Br21 -0.00630 -0.00580 0.01229
Br22 -0.00008 -0.00148 -0.00025
Br23 -0.00022 -0.00165 -0.00199
Br24 0.00012 -0.00025 0.00046
Br25 -0.00005 -0.00096 -0.00137
Br26 -0.00133 0.00068 0.00041
Br27 0.00051 0.00079 0.00043
Br28 -0.00199 0.00098 -0.00033
Br29 0.00108 -0.00048 0.00049
Br30 -0.00056 -0.00101 0.00025
Br31 0.00117 -0.00097 -0.00029
Br32 -0.00027 -0.00057 -0.00087
Ag1 0.04084 -0.01449 0.02145
Ag2 -0.00073 0.00004 0.00011
Ag3 0.00134 -0.00032 -0.00017
Ag4 -0.00008 -0.00020 -0.00040

Ag1 moved by 0.00153 0.01492 0.00000; energy -152894.983426
O1 -0.00157 -0.00183 0.00025
O2 0.00124 0.00096 -0.00146
O3 0.00290 0.00320 -0.00081
O4 -0.00018 -0.00064 -0.00122
Al1 -0.00039 -0.00101 0.00092
Al2 0.00072 -0.00324 0.00335
Al3 -0.00130 -0.00136 0.00098
Al4 -0.01139 0.00354 -0.00236
Cr1 0.00019 0.00066 -0.00024
Cr2 0.00023 0.00043 0.00130
Cr3 -0.00048 0.00150 0.00057
Cr4 -0.00086 -0.00291 -0.00193
Ga1 -0.00129 0.00192 0.00174
Ga2 -0.00040 0.00277 0.00057
Ga3 0.00128 0.00379 -0.00091
Ga4 0.00013 0.00291 0.00006
Br1 -0.00079 0.00147 -0.00072
Br2 0.00003 -0.00003 0.00017
Br3 -0.00002 0.00033 -0.00059
Br4 -0.00005 0.00181 0.00156
Br5 0.00022 -0.00111 0.00117
Br6 0.00057 -0.00078 -0.00018
Br7 -0.00034 -0.00225 -0.00117
Br8 -0.00051 0.00081 -0.00006
Br9 0.00034 -0.00152 -0.00123
Br10 -0.00158 0.00007 0.00089
Br11 -0.00298 0.00164 -0.00863
Br12 -0.00989 0.00565 -0.00567
Br13 0.00076 -0.00008 0.00034
Br14 -0.00092 -0.00028 0.00034
Br15 0.00198 -0.00085 -0.00158
Br16 0.00832 0.00954 0.00419
Br17 -0.00088 0.00023 -0.00039
Br18 0.00069 0.00001 0.00000
Br19 -0.00058 -0.00007 -0.00013
Br20 0.00026 0.00183 0.00180
Br21 0.00242 0.00234 -0.00388
Br22 -0.00014 -0.00153 -0.00028
Br23 0.00039 -0.00204 -0.00310
Br24 0.00060 -0.00103 0.00025
Br25 0.00016 -0.00118 -0.00093
Br26 -0.00134 0.00065 0.00059
Br27 0.00082 0.00052 0.00046
Br28 0.00039 -0.00092 -0.00036
Br29 0.00117 -0.00054 0.00048
Br30 -0.00062 -0.00098 0.00034
Br31 0.00270 -0.00060 0.00145
Br32 -0.00095 -0.00043 -0.00065
Ag1 0.01131 -0.02148 0.01550
Ag2 -0.00071 -0.00032 0.00020
Ag3 0.00088 0.00036 -0.00050
Ag4 -0.00057 0.00007 -0.00051

Ag1 moved by -0.00153 -0.01492 0.00000; energy -152894.983411
O1 -0.00038 0.00252 0.00124
O2 0.00122 0.00145 -0.00223
O3 -0.00242 -0.00256 -0.00228
O4 -0.00034 -0.00111 -0.00046
Al1 -0.00012 0.00009 -0.00011
Al2 0.00088 0.00630 -0.00254
Al3 -0.00043 -0.00245 0.00187
Al4 0.00980 -0.00755 0.00472
Cr1 0.00024 0.00077 0.00098
Cr2 -0.00008 -0.00289 0.00071
Cr3 -0.00097 0.00178 -0.00157
Cr4 0.00071 0.00022 0.00277
Ga1 0.00290 -0.00785 -0.00377
Ga2 -0.00020 0.00244 0.00074
Ga3 0.00135 -0.00074 -0.00059
Ga4 0.00018 0.00303 0.00089
Br1 -0.00122 -0.00022 0.00015
Br2 -0.00031 0.00053 -0.00036
Br3 -0.00015 -0.00021 0.00011
Br4 0.00001 0.00197 0.00192
Br5 -0.00022 0.00014 0.00083
Br6 0.00049 -0.00100 0.00005
Br7 -0.00019 -0.00274 -0.00191
Br8 0.00099 -0.00130 0.00002
Br9 0.00030 -0.00156 -0.00127
Br10 -0.00181 0.00025 0.00075
Br11 0.00523 0.00114 0.00828
Br12 0.00940 -0.00176 0.00788
Br13 0.00074 -0.00025 0.00016
Br14 -0.00088 -0.00049 0.00049
Br15 0.00223 0.00053 0.00000
Br16 -0.01067 -0.01139 -0.00564
Br17 0.00032 0.00196 -0.00051
Br18 0.00060 -0.00067 0.00065
Br19 -0.00082 0.00027 -0.00011
Br20 0.00022 0.00162 0.00124
Br21 -0.00291 -0.00250 0.00440
Br22 -0.00016 -0.00141 -0.00063
Br23 -0.00007 -0.00143 -0.00112
Br24 0.00026 0.00042 0.00035
Br25 0.00011 -0.00111 -0.00114
Br26 -0.00123 0.00068 0.00055
Br27 0.00033 0.00123 0.00059
Br28 -0.00316 0.00270 -0.00001
Br29 0.00112 -0.00036 0.00044
Br30 -0.00062 -0.00092 0.00001
Br31 0.00034 -0.00059 -0.00152
Br32 -0.00211 0.00178 -0.00025
Ag1 -0.00899 0.02293 -0.01464
Ag2 -0.00052 0.00021 -0.00021
Ag3 0.00159 -0.00155 -0.00006
Ag4 -0.00060 -0.00033 0.00010

Ag1 moved by 0.00053 0.00501 0.01413; energy -152894.983246
O1 -0.00097 0.00004 0.00144
O2 0.00117 0.00141 -0.00272
O3 0.00098 0.00072 0.00267
O4 -0.00028 -0.00106 -0.00223
Al1 -0.00067 0.00049 0.00312
Al2 -0.00301 0.00437 -0.00526
Al3 -0.00098 -0.00214 0.00229
Al4 -0.00613 -0.00044 -0.00315
Cr1 0.00072 -0.00045 0.00056
Cr2 -0.00018 -0.00027 0.00066
Cr3 -0.00055 0.00223 0.00071
Cr4 0.00593 -0.00601 -0.00303
Ga1 0.00006 -0.00320 -0.00290
Ga2 -0.00027 0.00297 0.00206
Ga3 0.00146 0.00203 -0.00145
Ga4 0.00029 0.00294 0.00166
Br1 -0.00099 0.00052 0.00146
Br2 -0.00019 0.00034 -0.00030
Br3 0.00026 -0.00047 -0.00144
Br4 0.00005 0.00177 0.00164
Br5 0.00003 -0.00067 0.00115
Br6 0.00019 -0.00122 -0.00083
Br7 -0.00105 -0.00188 -0.00131
Br8 0.00064 -0.00071 0.00041
Br9 0.00047 -0.00186 -0.00158
Br10 -0.00180 0.00046 0.00022
Br11 0.01043 -0.00024 0.04009
Br12 0.01326 -0.00542 0.00767
Br13 0.00070 -0.00019 -0.00004
Br14 -0.00092 -0.00051 0.00009
Br15 0.00208 -0.00052 -0.00036
Br16 0.00330 0.00317 0.00104
Br17 -0.00053 0.00068 -0.00010
Br18 0.00081 -0.00050 -0.00043
Br19 -0.00059 0.00007 -0.00034
Br20 -0.00065 0.00237 0.00155
Br21 -0.00759 -0.00393 0.00937
Br22 -0.00001 -0.00123 -0.00077
Br23 0.00054 -0.00199 -0.00276
Br24 0.00032 -0.00031 0.00046
Br25 0.00004 -0.00104 -0.00137
Br26 -0.00140 0.00058 0.00017
Br27 0.00079 0.00073 0.00063
Br28 -0.00057 0.00022 0.00005
Br29 0.00114 -0.00044 0.00025
Br30 -0.00098 -0.00066 0.00003
Br31 0.00203 -0.00009 0.00129
Br32 -0.00140 0.00073 -0.00017
Ag1 -0.01586 0.00937 -0.05025
Ag2 -0.00076 0.00005 0.00058
Ag3 0.00101 -0.00046 -0.00060
Ag4 -0.00040 -0.00037 0.00009

Ag1 moved by -0.00053 -0.00501 -0.01413; energy -152894.983248
O1 -0.00100 0.00064 0.00005
O2 0.00128 0.00100 -0.00097
O3 -0.00053 -0.00004 -0.00577
O4 -0.00025 -0.00069 0.00057
Al1 0.00019 -0.00144 -0.00233
Al2 0.00462 -0.00136 0.00613
Al3 -0.00076 -0.00167 0.00054
Al4 0.00447 -0.00348 0.00550
Cr1 -0.00030 0.00188 0.00016
Cr2 0.00035 -0.00218 0.00135
Cr3 -0.00091 0.00105 -0.00173
Cr4 -0.00608 0.00329 0.00386
Ga1 0.00157 -0.00268 0.00094
Ga2 -0.00033 0.00224 -0.00076
Ga3 0.00117 0.00102 -0.00006
Ga4 0.00003 0.00300 -0.00071
Br1 -0.00102 0.00075 -0.00205
Br2 -0.00009 0.00016 0.00012
Br3 -0.00044 0.00059 0.00096
Br4 -0.00008 0.00201 0.00184
Br5 -0.00004 -0.00031 0.00085
Br6 0.00086 -0.00056 0.00071
Br7 0.00055 -0.00313 -0.00177
Br8 -0.00016 0.00022 -0.00045
Br9 0.00016 -0.00122 -0.00091
Br10 -0.00160 -0.00014 0.00142
Br11 -0.00716 0.00229 -0.03778
Br12 -0.01343 0.00923 -0.00520
Br13 0.00081 -0.00014 0.00055
Br14 -0.00088 -0.00026 0.00074
Br15 0.00212 0.00019 -0.00123
Br16 -0.00533 -0.00411 -0.00220
Br17 -0.00004 0.00150 -0.00080
Br18 0.00047 -0.00016 0.00108
Br19 -0.00080 0.00012 0.00011
Br20 0.00113 0.00108 0.00149
Br21 0.00747 0.00397 -0.00911
Br22 -0.00029 -0.00170 -0.00013
Br23 -0.00021 -0.00147 -0.00143
Br24 0.00054 -0.00029 0.00013
Br25 0.00023 -0.00125 -0.00069
Br26 -0.00117 0.00075 0.00098
Br27 0.00036 0.00102 0.00043
Br28 -0.00219 0.00155 -0.00041
Br29 0.00115 -0.00046 0.00067
Br30 -0.00025 -0.00124 0.00032
Br31 0.00101 -0.00112 -0.00135
Br32 -0.00165 0.00060 -0.00073
Ag1 0.01617 -0.00829 0.04810
Ag2 -0.00047 -0.00016 -0.00059
Ag3 0.00147 -0.00072 0.00004
Ag4 -0.00076 0.00011 -0.00050

Ag2 moved by 0.01500 0.00003 0.00002; energy -152894.983272
O1 -0.00099 0.00064 0.00032
O2 0.00210 0.00317 -0.00086
O3 0.00052 0.00043 -0.00118
O4 0.00111 0.00076 -0.00250
Al1 0.00854 -0.00591 0.00374
Al2 -0.00029 0.00151 0.00008
Al3 -0.00172 -0.00243 0.00195
Al4 -0.00084 -0.00202 0.00008
Cr1 -0.00074 0.00038 -0.00060
Cr2 0.00041 -0.00144 0.00128
Cr3 0.00186 0.00034 0.00217
Cr4 -0.00025 -0.00123 0.00031
Ga1 0.00066 -0.00309 -0.00096
Ga2 0.00241 -0.00481 -0.00512
Ga3 0.00187 0.00109 -0.00016
Ga4 -0.00455 0.00045 -0.00106
Br1 -0.00103 0.00054 -0.00036
Br2 -0.00008 0.00029 -0.00018
Br3 -0.00217 0.00097 -0.00011
Br4 -0.00041 0.00208 0.00161
Br5 -0.00020 -0.00018 0.00060
Br6 -0.00055 -0.00102 -0.00112
Br7 -0.00003 -0.00253 -0.00131
Br8 0.00107 -0.00034 -0.00012
Br9 0.02060 -0.01101 0.01495
Br10 -0.00158 0.00092 0.00206
Br11 0.00118 0.00128 -0.00005
Br12 -0.00013 0.00196 0.00114
Br13 0.00342 0.00216 0.00136
Br14 0.00221 -0.00272 0.01777
Br15 0.00213 -0.00013 -0.00079
Br16 -0.00113 -0.00032 -0.00029
Br17 -0.00036 0.00109 -0.00067
Br18 0.00702 0.00563 -0.01241
Br19 -0.00036 0.00001 -0.00030
Br20 0.00062 0.00165 0.00141
Br21 -0.00010 0.00013 0.00054
Br22 -0.00004 -0.00140 -0.00040
Br23 -0.00005 -0.00164 -0.00232
Br24 0.00033 -0.00025 0.00020
Br25 0.00067 -0.00121 -0.00088
Br26 -0.00091 0.00101 0.00085
Br27 0.00052 0.00093 0.00045
Br28 -0.00118 0.00065 0.00016
Br29 -0.00013 0.00083 0.00088
Br30 -0.00055 -0.00087 0.00027
Br31 0.00157 -0.00061 0.00013
Br32 -0.00145 0.00070 -0.00047
Ag1 0.00097 0.00017 0.00006
Ag2 -0.04003 0.01436 -0.01977
Ag3 0.00074 -0.00052 -0.00010
Ag4 -0.00067 -0.00043 -0.00030

Ag2 moved by -0.01500 -0.00003 -0.00002; energy -152894.983295
O1 -0.00097 0.00004 0.00117
O2 0.00035 -0.00078 -0.00284
O3 -0.00007 0.00025 -0.00191
O4 -0.00168 -0.00243 0.00083
Al1 -0.00911 0.00498 -0.00291
Al2 0.00192 0.00151 0.00075
Al3 -0.00001 -0.00138 0.00088
Al4 -0.00085 -0.00193 0.00226
Cr1 0.00118 0.00104 0.00134
Cr2 -0.00023 -0.00101 0.00073
Cr3 -0.00334 0.00296 -0.00324
Cr4 0.00012 -0.00150 0.00052
Ga1 0.00097 -0.00281 -0.00102
Ga2 -0.00299 0.01003 0.00647
Ga3 0.00076 0.00196 -0.00135
Ga4 0.00489 0.00551 0.00201
Br1 -0.00099 0.00072 -0.00022
Br2 -0.00020 0.00020 -0.00001
Br3 0.00200 -0.00084 -0.00037
Br4 0.00039 0.00169 0.00188
Br5 0.00019 -0.00080 0.00141
Br6 0.00158 -0.00075 0.00100
Br7 -0.00050 -0.00246 -0.00178
Br8 -0.00060 -0.00015 0.00008
Br9 -0.01872 0.00697 -0.01666
Br10 -0.00181 -0.00060 -0.00043
Br11 0.00107 0.00133 -0.00014
Br12 -0.00007 0.00182 0.00115
Br13 -0.00196 -0.00246 -0.00087
Br14 -0.00376 0.00198 -0.01705
Br15 0.00208 -0.00020 -0.00080
Br16 -0.00082 -0.00042 -0.00090
Br17 -0.00020 0.00109 -0.00022
Br18 -0.00629 -0.00647 0.01380
Br19 -0.00104 0.00018 0.00007
Br20 -0.00014 0.00180 0.00162
Br21 -0.00042 -0.00025 -0.00006
Br22 -0.00025 -0.00153 -0.00050
Br23 0.00037 -0.00182 -0.00186
Br24 0.00053 -0.00035 0.00040
Br25 -0.00040 -0.00108 -0.00119
Br26 -0.00166 0.00032 0.00030
Br27 0.00063 0.00082 0.00060
Br28 -0.00158 0.00113 -0.00053
Br29 0.00244 -0.00175 0.00004
Br30 -0.00069 -0.00103 0.00008
Br31 0.00148 -0.00059 -0.00018
Br32 -0.00160 0.00064 -0.00043
Ag1 0.00073 0.00038 0.00030
Ag2 0.03803 -0.01348 0.01835
Ag3 0.00174 -0.00066 -0.00046
Ag4 -0.00049 0.00017 -0.00010

Ag2 moved by 0.00153 0.01492 0.00000; energy -152894.983428
O1 -0.00098 0.00010 0.00115
O2 0.00072 -0.00093 -0.00233
O3 0.00030 0.00057 -0.00189
O4 0.00242 0.00199 -0.00030
Al1 -0.00040 -0.00536 0.00364
Al2 0.00069 0.00094 0.00086
Al3 -0.00098 0.00029 0.00127
Al4 -0.00085 -0.00200 0.00074
Cr1 0.00031 0.00239 0.00065
Cr2 0.00001 -0.00128 0.00037
Cr3 -0.00171 0.00018 -0.00302
Cr4 0.00021 -0.00151 0.00154
Ga1 0.00072 -0.00281 -0.00107
Ga2 -0.00242 0.00738 0.00332
Ga3 0.00085 0.00209 -0.00123
Ga4 -0.00991 0.00910 -0.00269
Br1 -0.00095 0.00074 -0.00039
Br2 0.00006 -0.00037 0.00007
Br3 -0.00081 0.00112 -0.00031
Br4 -0.00008 0.00211 0.00212
Br5 0.00020 -0.00077 0.00124
Br6 0.00080 0.00003 -0.00050
Br7 -0.00029 -0.00257 -0.00173
Br8 0.00030 0.00004 -0.00033
Br9 -0.00856 0.00159 -0.00738
Br10 -0.00181 -0.00050 0.00001
Br11 0.00110 0.00140 -0.00017
Br12 -0.00008 0.00192 0.00116
Br13 0.00969 0.00820 0.00476
Br14 -0.00519 0.00024 -0.00940
Br15 0.00223 -0.00024 -0.00072
Br16 -0.00099 -0.00028 -0.00049
Br17 -0.00026 0.00103 -0.00026
Br18 0.00361 0.00232 -0.00419
Br19 -0.00054 -0.00069 -0.00014
Br20 0.00049 0.00141 0.00047
Br21 -0.00022 0.00029 -0.00006
Br22 -0.00072 -0.00229 -0.00034
Br23 0.00021 -0.00164 -0.00178
Br24 0.00059 -0.00047 0.00029
Br25 0.00172 -0.00279 -0.00122
Br26 -0.00015 0.00062 0.00205
Br27 0.00058 0.00084 0.00071
Br28 -0.00135 0.00081 -0.00007
Br29 0.00174 -0.00156 0.00028
Br30 -0.00036 -0.00131 0.00011
Br31 0.00146 -0.00062 -0.00002
Br32 -0.00150 0.00058 -0.00043
Ag1 0.00077 0.00001 0.00037
Ag2 0.00898 -0.02077 0.01632
Ag3 0.00123 -0.00038 -0.00059
Ag4 -0.00089 0.00079 -0.00041

Ag2 moved by -0.00153 -0.01492 0.00000; energy -152894.983436
O1 -0.00098 0.00058 0.00033
O2 0.00172 0.00332 -0.00137
O3 0.00015 0.00012 -0.00119
O4 -0.00297 -0.00370 -0.00136
Al1 -0.00007 0.00438 -0.00280
Al2 0.00094 0.00208 -0.00002
Al3 -0.00075 -0.00410 0.00157
Al4 -0.00083 -0.00195 0.00158
Cr1 0.00015 -0.00097 0.00008
Cr2 0.00017 -0.00119 0.00163
Cr3 0.00027 0.00306 0.00198
Cr4 -0.00034 -0.00121 -0.00074
Ga1 0.00091 -0.00309 -0.00090
Ga2 0.00185 -0.00212 -0.00195
Ga3 0.00178 0.00096 -0.00028
Ga4 0.01012 -0.00307 0.00360
Br1 -0.00106 0.00051 -0.00019
Br2 -0.00034 0.00086 -0.00025
Br3 0.00063 -0.00099 -0.00016
Br4 0.00004 0.00168 0.00137
Br5 -0.00021 -0.00021 0.00077
Br6 0.00025 -0.00180 0.00038
Br7 -0.00023 -0.00242 -0.00135
Br8 0.00017 -0.00053 0.00030
Br9 0.00947 -0.00477 0.00494
Br10 -0.00159 0.00082 0.00162
Br11 0.00116 0.00119 -0.00003
Br12 -0.00011 0.00186 0.00113
Br13 -0.00780 -0.00762 -0.00400
Br14 0.00337 -0.00120 0.01036
Br15 0.00198 -0.00008 -0.00088
Br16 -0.00096 -0.00046 -0.00069
Br17 -0.00030 0.00115 -0.00064
Br18 -0.00237 -0.00293 0.00480
Br19 -0.00085 0.00089 -0.00010
Br20 -0.00001 0.00204 0.00260
Br21 -0.00030 -0.00040 0.00054
Br22 0.00042 -0.00064 -0.00056
Br23 0.00010 -0.00183 -0.00240
Br24 0.00027 -0.00013 0.00031
Br25 -0.00144 0.00049 -0.00084
Br26 -0.00241 0.00070 -0.00089
Br27 0.00057 0.00091 0.00035
Br28 -0.00141 0.00096 -0.00029
Br29 0.00057 0.00063 0.00064
Br30 -0.00088 -0.00059 0.00023
Br31 0.00160 -0.00058 -0.00003
Br32 -0.00155 0.00075 -0.00047
Ag1 0.00093 0.00054 -0.00001
Ag2 -0.01076 0.01992 -0.01677
Ag3 0.00124 -0.00079 0.00003
Ag4 -0.00028 -0.00105 0.00001

Ag2 moved by 0.00053 0.00501 0.01413; energy -152894.983240
O1 -0.00100 0.00059 -0.00014
O2 0.00128 0.00094 -0.00117
O3 0.00020 0.00014 -0.00295
O4 0.00062 -0.00049 0.00335
Al1 -0.00423 0.00244 -0.00519
Al2 0.00042 0.00246 0.00311
Al3 -0.00073 -0.00146 0.00072
Al4 -0.00073 -0.00198 0.00238
Cr1 -0.00011 0.00166 0.00003
Cr2 0.00058 -0.00239 0.00122
Cr3 0.00539 -0.00294 -0.00406
Cr4 0.00014 -0.00079 0.00165
Ga1 0.00081 -0.00262 0.00041
Ga2 -0.00106 0.00232 -0.00122
Ga3 0.00118 0.00125 0.00013
Ga4 -0.00508 0.00490 -0.00365
Br1 -0.00134 0.00033 -0.00103
Br2 -0.00012 0.00007 0.00005
Br3 0.00037 -0.00041 0.00017
Br4 -0.00085 0.00251 0.00197
Br5 -0.00006 -0.00039 0.00079
Br6 0.00058 -0.00100 0.00172
Br7 -0.00020 -0.00262 -0.00165
Br8 0.00057 -0.00077 -0.00121
Br9 0.01357 -0.00848 0.00475
Br10 -0.00171 -0.00015 0.00122
Br11 0.00109 0.00119 -0.00042
Br12 0.00005 0.00158 0.00081
Br13 0.00477 0.00237 0.00165
Br14 0.00714 -0.00284 0.03958
Br15 0.00202 0.00015 -0.00141
Br16 -0.00103 -0.00041 -0.00092
Br17 -0.00014 0.00132 -0.00078
Br18 -0.00803 -0.00456 0.01078
Br19 -0.00082 0.00011 0.00006
Br20 0.00065 0.00150 0.00082
Br21 -0.00010 -0.00023 -0.00051
Br22 -0.00038 -0.00185 -0.00010
Br23 -0.00072 -0.00109 -0.00203
Br24 0.00055 -0.00033 0.00009
Br25 0.00086 -0.00173 -0.00080
Br26 -0.00072 0.00113 0.00201
Br27 0.00022 0.00117 0.00038
Br28 -0.00148 0.00103 -0.00053
Br29 0.00129 -0.00042 0.00074
Br30 -0.00039 -0.00110 0.00027
Br31 0.00142 -0.00070 -0.00040
Br32 -0.00152 0.00068 -0.00066
Ag1 0.00071 0.00039 0.00076
Ag2 -0.01455 0.01035 -0.05029
Ag3 0.00143 -0.00084 0.00002
Ag4 -0.00078 -0.00002 -0.00052

Ag2 moved by -0.00053 -0.00501 -0.01413; energy -152894.983230
O1 -0.00096 0.00009 0.00162
O2 0.00118 0.00147 -0.00253
O3 0.00026 0.00055 -0.00014
O4 -0.00114 -0.00125 -0.00500
Al1 0.00375 -0.00335 0.00597
Al2 0.00118 0.00057 -0.00226
Al3 -0.00101 -0.00236 0.00212
Al4 -0.00096 -0.00197 -0.00005
Cr1 0.00055 -0.00025 0.00070
Cr2 -0.00040 -0.00008 0.00080
Cr3 -0.00683 0.00620 0.00303
Cr4 -0.00027 -0.00194 -0.00082
Ga1 0.00082 -0.00328 -0.00237
Ga2 0.00047 0.00288 0.00252
Ga3 0.00146 0.00179 -0.00162
Ga4 0.00537 0.00101 0.00458
Br1 -0.00067 0.00093 0.00044
Br2 -0.00015 0.00042 -0.00023
Br3 -0.00054 0.00054 -0.00064
Br4 0.00079 0.00128 0.00151
Br5 0.00005 -0.00059 0.00121
Br6 0.00047 -0.00079 -0.00183
Br7 -0.00032 -0.00237 -0.00143
Br8 -0.00009 0.00028 0.00117
Br9 -0.01296 0.00537 -0.00742
Br10 -0.00169 0.00047 0.00041
Br11 0.00117 0.00141 0.00023
Br12 -0.00024 0.00220 0.00148
Br13 -0.00318 -0.00253 -0.00116
Br14 -0.00991 0.00271 -0.04132
Br15 0.00218 -0.00048 -0.00018
Br16 -0.00092 -0.00033 -0.00027
Br17 -0.00042 0.00086 -0.00013
Br18 0.00886 0.00373 -0.00987
Br19 -0.00058 0.00009 -0.00030
Br20 -0.00017 0.00194 0.00222
Br21 -0.00042 0.00011 0.00099
Br22 0.00008 -0.00108 -0.00080
Br23 0.00104 -0.00238 -0.00216
Br24 0.00031 -0.00027 0.00051
Br25 -0.00058 -0.00055 -0.00127
Br26 -0.00183 0.00020 -0.00086
Br27 0.00093 0.00059 0.00067
Br28 -0.00128 0.00074 0.00017
Br29 0.00099 -0.00048 0.00019
Br30 -0.00085 -0.00079 0.00007
Br31 0.00164 -0.00050 0.00035
Br32 -0.00153 0.00065 -0.00024
Ag1 0.00098 0.00015 -0.00040
Ag2 0.01472 -0.01104 0.05281
Ag3 0.00105 -0.00034 -0.00057
Ag4 -0.00038 -0.00025 0.00011

Ag3 moved by 0.01500 0.00003 0.00002; energy -152894.983313
O1 0.00030 0.00210 -0.00076
O2 0.00149 0.00125 -0.00155
O3 0.00113 0.00254 -0.00035
O4 -0.00030 -0.00057 -0.00128
Al1 0.00032 -0.00092 0.00103
Al2 -0.00004 0.00092 0.00086
Al3 -0.00199 -0.00186 0.00118
Al4 0.00155 -0.00953 -0.00493
Cr1 0.00003 0.00086 0.00025
Cr2 0.00282 -0.00254 0.00387
Cr3 -0.00041 0.00139 -0.00024
Cr4 -0.00101 -0.00170 -0.00051
Ga1 -0.00403 -0.00563 -0.00266
Ga2 -0.00027 0.00256 -0.00034
Ga3 0.01065 -0.00365 0.00206
Ga4 0.00002 0.00282 0.00055
Br1 -0.00092 0.00068 -0.00024
Br2 0.00003 0.00042 0.00019
Br3 -0.00020 0.00012 -0.00035
Br4 -0.00024 0.00199 0.00148
Br5 0.00558 0.00554 -0.01114
Br6 0.00046 -0.00087 -0.00028
Br7 0.00011 -0.00257 -0.00162
Br8 0.00060 -0.00031 -0.00019
Br9 0.00051 -0.00173 -0.00090
Br10 -0.00165 0.00015 0.00098
Br11 0.00121 0.00139 0.00002
Br12 0.00045 0.00185 0.00132
Br13 0.00082 -0.00013 0.00023
Br14 -0.00097 -0.00032 0.00033
Br15 0.00249 0.00021 -0.00054
Br16 -0.00256 0.00116 -0.00012
Br17 -0.00138 0.00092 -0.00151
Br18 0.00049 -0.00001 -0.00014
Br19 0.00014 -0.00003 -0.00026
Br20 0.00047 0.00169 0.00174
Br21 -0.00020 0.00000 0.00016
Br22 -0.00017 -0.00157 -0.00055
Br23 -0.00026 -0.00153 -0.00223
Br24 -0.00149 0.00050 0.00043
Br25 0.00010 -0.00108 -0.00104
Br26 -0.00126 0.00070 0.00057
Br27 0.00355 -0.00129 0.01775
Br28 0.01766 -0.00799 0.01489
Br29 0.00104 -0.00041 0.00073
Br30 -0.00056 -0.00099 0.00020
Br31 0.00168 0.00014 0.00121
Br32 0.00129 0.00311 0.00074
Ag1 0.00074 -0.00007 0.00006
Ag2 -0.00112 -0.00001 0.00020
Ag3 -0.03621 0.01250 -0.01901
Ag4 -0.00047 -0.00021 -0.00030

Ag3 moved by -0.01500 -0.00003 -0.00002; energy -152894.983272
O1 -0.00221 -0.00149 0.00224
O2 0.00096 0.00115 -0.00214
O3 -0.00067 -0.00184 -0.00273
O4 -0.00022 -0.00118 -0.00039
Al1 -0.00081 -0.00001 -0.00021
Al2 0.00166 0.00210 -0.00002
Al3 0.00025 -0.00195 0.00167
Al4 -0.00324 0.00558 0.00723
Cr1 0.00041 0.00056 0.00047
Cr2 -0.00263 0.00006 -0.00182
Cr3 -0.00105 0.00189 -0.00079
Cr4 0.00088 -0.00103 0.00134
Ga1 0.00563 -0.00030 0.00068
Ga2 -0.00033 0.00266 0.00164
Ga3 -0.00791 0.00669 -0.00360
Ga4 0.00029 0.00311 0.00041
Br1 -0.00109 0.00058 -0.00034
Br2 -0.00030 0.00007 -0.00037
Br3 0.00002 0.00001 -0.00013
Br4 0.00021 0.00179 0.00200
Br5 -0.00509 -0.00633 0.01246
Br6 0.00059 -0.00091 0.00015
Br7 -0.00063 -0.00242 -0.00146
Br8 -0.00013 -0.00018 0.00015
Br9 0.00013 -0.00135 -0.00159
Br10 -0.00174 0.00017 0.00066
Br11 0.00105 0.00121 -0.00021
Br12 -0.00064 0.00193 0.00097
Br13 0.00069 -0.00020 0.00028
Br14 -0.00083 -0.00045 0.00050
Br15 0.00172 -0.00053 -0.00105
Br16 0.00060 -0.00189 -0.00106
Br17 0.00083 0.00126 0.00061
Br18 0.00079 -0.00066 0.00078
Br19 -0.00153 0.00022 0.00002
Br20 0.00002 0.00176 0.00129
Br21 -0.00032 -0.00011 0.00032
Br22 -0.00012 -0.00136 -0.00035
Br23 0.00058 -0.00193 -0.00196
Br24 0.00237 -0.00111 0.00016
Br25 0.00017 -0.00121 -0.00103
Br26 -0.00131 0.00063 0.00057
Br27 -0.00263 0.00300 -0.01658
Br28 -0.02162 0.01074 -0.01600
Br29 0.00125 -0.00049 0.00019
Br30 -0.00068 -0.00091 0.00014
Br31 0.00137 -0.00134 -0.00125
Br32 -0.00429 -0.00181 -0.00161
Ag1 0.00095 0.00062 0.00030
Ag2 -0.00012 -0.00010 -0.00021
Ag3 0.03943 -0.01468 0.01974
Ag4 -0.00069 -0.00005 -0.00010

Ag3 moved by 0.00153 0.01492 0.00000; energy -152894.983421
O1 0.00197 0.00315 0.00131
O2 0.00129 0.00142 -0.00220
O3 -0.00024 -0.00186 -0.00210
O4 -0.00023 -0.00111 -0.00043
Al1 -0.00072 0.00010 -0.00004
Al2 0.00071 0.00372 0.00031
Al3 -0.00096 -0.00249 0.00186
Al4 -0.00288 0.00309 0.00405
Cr1 0.00048 0.00058 0.00146
Cr2 -0.00085 -0.00270 -0.00146
Cr3 -0.00079 0.00159 -0.00113
Cr4 0.00005 0.00029 0.00064
Ga1 -0.00933 0.00302 -0.00420
Ga2 -0.00032 0.00257 0.00023
Ga3 0.00129 -0.00347 0.00243
Ga4 0.00005 0.00311 0.00039
Br1 -0.00156 -0.00015 -0.00018
Br2 -0.00010 0.00059 -0.00041
Br3 0.00006 -0.00013 -0.00028
Br4 0.00003 0.00199 0.00205
Br5 0.00286 0.00225 -0.00357
Br6 0.00055 -0.00095 0.00012
Br7 0.00000 -0.00279 -0.00255
Br8 0.00037 -0.00103 -0.00005
Br9 0.00035 -0.00159 -0.00115
Br10 -0.00176 0.00015 0.00084
Br11 0.00137 0.00094 -0.00016
Br12 0.00149 0.00027 0.00098
Br13 0.00078 -0.00025 0.00027
Br14 -0.00090 -0.00042 0.00059
Br15 0.00324 -0.00016 0.00062
Br16 -0.00026 -0.00165 -0.00081
Br17 -0.00004 0.00203 -0.00086
Br18 0.00082 -0.00063 0.00060
Br19 -0.00066 0.00039 -0.00044
Br20 0.00021 0.00166 0.00134
Br21 -0.00007 -0.00068 0.00040
Br22 -0.00010 -0.00135 -0.00054
Br23 0.00012 -0.00153 -0.00172
Br24 -0.00019 0.00065 0.00026
Br25 0.00015 -0.00111 -0.00102
Br26 -0.00116 0.00058 0.00064
Br27 -0.00360 0.00137 -0.00903
Br28 -0.01127 0.00455 -0.00682
Br29 0.00115 -0.00037 0.00055
Br30 -0.00064 -0.00085 0.00010
Br31 0.00139 -0.00127 -0.00082
Br32 0.00734 0.00895 0.00404
Ag1 0.00056 0.00122 -0.00003
Ag2 -0.00060 0.00015 -0.00032
Ag3 0.01120 -0.02142 0.01622
Ag4 -0.00067 -0.00039 -0.00001

Ag3 moved by -0.00153 -0.01492 0.00000; energy -152894.983430
O1 -0.00391 -0.00251 0.00017
O2 0.00116 0.00098 -0.00150
O3 0.00070 0.00255 -0.00098
O4 -0.00029 -0.00064 -0.00123
Al1 0.00023 -0.00103 0.00086
Al2 0.00090 -0.00070 0.00052
Al3 -0.00079 -0.00132 0.00098
Al4 0.00117 -0.00707 -0.00179
Cr1 -0.00004 0.00084 -0.00071
Cr2 0.00101 0.00028 0.00348
Cr3 -0.00067 0.00170 0.00011
Cr4 -0.00020 -0.00302 0.00020
Ga1 0.01106 -0.00901 0.00227
Ga2 -0.00028 0.00265 0.00109
Ga3 0.00133 0.00656 -0.00396
Ga4 0.00026 0.00283 0.00055
Br1 -0.00045 0.00142 -0.00041
Br2 -0.00017 -0.00010 0.00023
Br3 -0.00024 0.00026 -0.00020
Br4 -0.00006 0.00179 0.00143
Br5 -0.00282 -0.00327 0.00560
Br6 0.00050 -0.00083 -0.00024
Br7 -0.00052 -0.00220 -0.00056
Br8 0.00010 0.00054 0.00001
Br9 0.00029 -0.00149 -0.00135
Br10 -0.00164 0.00017 0.00080
Br11 0.00089 0.00166 -0.00003
Br12 -0.00169 0.00352 0.00131
Br13 0.00073 -0.00008 0.00024
Br14 -0.00090 -0.00036 0.00023
Br15 0.00095 -0.00016 -0.00222
Br16 -0.00170 0.00093 -0.00037
Br17 -0.00052 0.00015 -0.00003
Br18 0.00046 -0.00003 0.00005
Br19 -0.00073 -0.00020 0.00020
Br20 0.00027 0.00180 0.00169
Br21 -0.00045 0.00057 0.00008
Br22 -0.00019 -0.00158 -0.00036
Br23 0.00021 -0.00194 -0.00246
Br24 0.00106 -0.00126 0.00033
Br25 0.00012 -0.00118 -0.00105
Br26 -0.00140 0.00075 0.00051
Br27 0.00476 0.00058 0.00993
Br28 0.00821 -0.00266 0.00638
Br29 0.00114 -0.00054 0.00037
Br30 -0.00060 -0.00105 0.00025
Br31 0.00166 0.00008 0.00078
Br32 -0.01079 -0.00860 -0.00520
Ag1 0.00113 -0.00068 0.00039
Ag2 -0.00063 -0.00026 0.00031
Ag3 -0.00813 0.02103 -0.01628
Ag4 -0.00049 0.00013 -0.00040

Ag3 moved by 0.00053 0.00501 0.01413; energy -152894.983229
O1 -0.00015 0.00064 0.00493
O2 0.00120 0.00101 -0.00320
O3 0.00030 0.00010 -0.00085
O4 -0.00030 -0.00065 -0.00169
Al1 -0.00037 -0.00070 0.00126
Al2 0.00093 0.00198 -0.00027
Al3 -0.00127 -0.00097 0.00406
Al4 -0.00163 -0.00207 -0.00049
Cr1 0.00045 0.00131 0.00159
Cr2 0.00622 -0.00589 -0.00256
Cr3 -0.00028 0.00049 -0.00038
Cr4 -0.00037 -0.00042 0.00010
Ga1 -0.00441 -0.00101 -0.00502
Ga2 -0.00017 0.00260 0.00178
Ga3 -0.00278 0.00426 -0.00611
Ga4 0.00017 0.00331 0.00188
Br1 -0.00124 0.00025 0.00005
Br2 0.00002 0.00008 -0.00084
Br3 0.00003 0.00003 -0.00047
Br4 -0.00088 0.00253 0.00182
Br5 -0.00728 -0.00461 0.01039
Br6 0.00067 -0.00065 -0.00037
Br7 0.00015 -0.00270 -0.00220
Br8 0.00012 -0.00024 0.00015
Br9 0.00022 -0.00144 -0.00158
Br10 -0.00182 0.00007 0.00042
Br11 0.00136 0.00114 0.00001
Br12 0.00063 0.00130 0.00138
Br13 0.00076 -0.00015 0.00005
Br14 -0.00125 -0.00010 0.00027
Br15 0.00264 0.00030 0.00066
Br16 -0.00091 -0.00030 -0.00035
Br17 -0.00019 0.00105 0.00138
Br18 0.00060 -0.00024 0.00012
Br19 -0.00035 -0.00042 -0.00132
Br20 0.00029 0.00161 0.00142
Br21 -0.00025 -0.00025 0.00038
Br22 -0.00049 -0.00179 -0.00119
Br23 -0.00065 -0.00113 -0.00187
Br24 0.00078 -0.00065 0.00073
Br25 0.00028 -0.00147 -0.00138
Br26 -0.00138 0.00098 -0.00002
Br27 0.00982 -0.00189 0.04217
Br28 0.01129 -0.00625 0.00517
Br29 0.00109 -0.00047 0.00018
Br30 -0.00066 -0.00105 -0.00013
Br31 0.00148 -0.00089 0.00043
Br32 0.00255 0.00342 0.00101
Ag1 0.00065 0.00039 -0.00014
Ag2 -0.00044 -0.00029 0.00028
Ag3 -0.01447 0.00986 -0.05205
Ag4 -0.00072 -0.00003 0.00037

Ag3 moved by -0.00053 -0.00501 -0.01413; energy -152894.983253
O1 -0.00181 0.00004 -0.00346
O2 0.00125 0.00139 -0.00049
O3 0.00015 0.00057 -0.00224
O4 -0.00022 -0.00110 0.00003
Al1 -0.00012 -0.00023 -0.00046
Al2 0.00069 0.00105 0.00111
Al3 -0.00045 -0.00286 -0.00124
Al4 -0.00005 -0.00186 0.00283
Cr1 -0.00001 0.00011 -0.00085
Cr2 -0.00606 0.00344 0.00456
Cr3 -0.00118 0.00279 -0.00067
Cr4 0.00023 -0.00230 0.00074
Ga1 0.00607 -0.00487 0.00307
Ga2 -0.00042 0.00262 -0.00048
Ga3 0.00540 -0.00123 0.00464
Ga4 0.00015 0.00262 -0.00094
Br1 -0.00077 0.00101 -0.00063
Br2 -0.00031 0.00041 0.00066
Br3 -0.00020 0.00010 0.00000
Br4 0.00085 0.00125 0.00167
Br5 0.00767 0.00380 -0.00863
Br6 0.00038 -0.00113 0.00025
Br7 -0.00067 -0.00228 -0.00088
Br8 0.00035 -0.00025 -0.00019
Br9 0.00041 -0.00164 -0.00092
Br10 -0.00158 0.00025 0.00122
Br11 0.00090 0.00146 -0.00020
Br12 -0.00082 0.00248 0.00091
Br13 0.00075 -0.00018 0.00046
Br14 -0.00054 -0.00068 0.00056
Br15 0.00155 -0.00063 -0.00226
Br16 -0.00103 -0.00044 -0.00083
Br17 -0.00036 0.00114 -0.00229
Br18 0.00068 -0.00042 0.00053
Br19 -0.00105 0.00062 0.00109
Br20 0.00019 0.00185 0.00162
Br21 -0.00028 0.00013 0.00010
Br22 0.00019 -0.00114 0.00029
Br23 0.00100 -0.00236 -0.00231
Br24 0.00009 0.00005 -0.00014
Br25 -0.00001 -0.00082 -0.00069
Br26 -0.00118 0.00035 0.00117
Br27 -0.00768 0.00303 -0.03854
Br28 -0.01398 0.00803 -0.00535
Br29 0.00120 -0.00043 0.00074
Br30 -0.00058 -0.00085 0.00047
Br31 0.00157 -0.00031 -0.00048
Br32 -0.00569 -0.00228 -0.00189
Ag1 0.00105 0.00016 0.00050
Ag2 -0.00079 0.00019 -0.00030
Ag3 0.01554 -0.01045 0.04890
Ag4 -0.00044 -0.00024 -0.00077

Ag4 moved by 0.01500 0.00003 0.00002; energy -152894.983273
O1 -0.00071 0.00044 0.00105
O2 0.00257 0.00287 -0.00353
O3 0.00018 0.00063 -0.00196
O4 0.00059 0.00107 0.00016
Al1 -0.00107 -0.00100 0.00091
Al2 0.00137 0.00108 0.00100
Al3 0.00782 -0.00735 0.00489
Al4 -0.00097 -0.00211 0.00122
Cr1 0.00281 -0.00058 0.00300
Cr2 -0.00010 -0.00111 0.00090
Cr3 -0.00169 0.00130 -0.00148
Cr4 0.00025 -0.00159 0.00067
Ga1 0.00083 -0.00298 -0.00207
Ga2 -0.00500 0.00015 -0.00087
Ga3 0.00018 0.00153 -0.00101
Ga4 0.00286 -0.00436 -0.00531
Br1 -0.00108 0.00064 -0.00049
Br2 0.00630 0.00595 -0.01287
Br3 0.00025 -0.00001 -0.00041
Br4 0.00037 0.00180 0.00163
Br5 0.00018 -0.00034 0.00130
Br6 0.00063 -0.00083 0.00000
Br7 -0.00048 -0.00240 -0.00178
Br8 0.00013 -0.00019 -0.00012
Br9 0.00085 -0.00161 -0.00109
Br10 -0.00133 0.00050 0.00110
Br11 0.00107 0.00136 -0.00018
Br12 0.00009 0.00170 0.00149
Br13 -0.00051 0.00109 0.00068
Br14 -0.00083 -0.00030 0.00051
Br15 0.00215 -0.00017 -0.00062
Br16 -0.00090 -0.00034 -0.00062
Br17 -0.00031 0.00100 -0.00055
Br18 0.00069 -0.00028 0.00024
Br19 -0.00277 0.00101 -0.00001
Br20 -0.00015 0.00192 0.00138
Br21 -0.00041 0.00027 -0.00022
Br22 -0.00123 -0.00159 -0.00151
Br23 0.00039 -0.00176 -0.00186
Br24 0.00125 -0.00036 0.00027
Br25 0.02042 -0.01092 0.01523
Br26 -0.00115 0.00141 0.00181
Br27 0.00062 0.00085 0.00057
Br28 -0.00141 0.00096 -0.00019
Br29 0.00381 0.00188 0.00154
Br30 0.00262 -0.00307 0.01764
Br31 0.00153 -0.00057 -0.00002
Br32 -0.00164 0.00071 -0.00016
Ag1 0.00035 0.00034 0.00037
Ag2 -0.00070 -0.00035 -0.00011
Ag3 0.00135 -0.00069 -0.00040
Ag4 -0.04005 0.01442 -0.02012

Ag4 moved by -0.01500 -0.00003 -0.00002; energy -152894.983294
O1 -0.00126 0.00025 0.00043
O2 -0.00017 -0.00040 -0.00017
O3 0.00027 0.00005 -0.00112
O4 -0.00112 -0.00283 -0.00184
Al1 0.00058 0.00007 -0.00010
Al2 0.00025 0.00194 -0.00017
Al3 -0.00963 0.00355 -0.00203
Al4 -0.00071 -0.00184 0.00110
Cr1 -0.00239 0.00202 -0.00230
Cr2 0.00028 -0.00135 0.00111
Cr3 0.00023 0.00198 0.00045
Cr4 -0.00038 -0.00114 0.00016
Ga1 0.00080 -0.00292 0.00011
Ga2 0.00444 0.00509 0.00219
Ga3 0.00246 0.00151 -0.00050
Ga4 -0.00253 0.01030 0.00630
Br1 -0.00094 0.00062 -0.00008
Br2 -0.00713 -0.00563 0.01343
Br3 -0.00042 0.00014 -0.00006
Br4 -0.00041 0.00198 0.00185
Br5 -0.00019 -0.00064 0.00070
Br6 0.00042 -0.00095 -0.00012
Br7 -0.00005 -0.00259 -0.00130
Br8 0.00034 -0.00029 0.00009
Br9 -0.00022 -0.00147 -0.00141
Br10 -0.00207 -0.00018 0.00053
Br11 0.00119 0.00124 -0.00001
Br12 -0.00028 0.00208 0.00080
Br13 0.00204 -0.00144 -0.00018
Br14 -0.00097 -0.00047 0.00032
Br15 0.00205 -0.00015 -0.00097
Br16 -0.00105 -0.00040 -0.00056
Br17 -0.00025 0.00118 -0.00035
Br18 0.00059 -0.00038 0.00041
Br19 0.00137 -0.00081 -0.00023
Br20 0.00064 0.00153 0.00166
Br21 -0.00011 -0.00039 0.00070
Br22 0.00092 -0.00134 0.00061
Br23 -0.00007 -0.00171 -0.00233
Br24 -0.00039 -0.00024 0.00033
Br25 -0.01891 0.00766 -0.01651
Br26 -0.00141 -0.00008 -0.00068
Br27 0.00053 0.00090 0.00049
Br28 -0.00135 0.00082 -0.00018
Br29 -0.00157 -0.00274 -0.00064
Br30 -0.00361 0.00121 -0.01741
Br31 0.00152 -0.00063 -0.00003
Br32 -0.00141 0.00063 -0.00075
Ag1 0.00135 0.00021 -0.00001
Ag2 -0.00053 0.00025 0.00010
Ag3 0.00113 -0.00049 -0.00016
Ag4 0.03813 -0.01371 0.01832

Ag4 moved by 0.00153 0.01492 0.00000; energy -152894.983428
O1 -0.00090 0.00058 0.00036
O2 0.00393 0.00401 -0.00128
O3 0.00026 0.00011 -0.00115
O4 -0.00077 -0.00302 -0.00132
Al1 -0.00035 0.00176 0.00025
Al2 0.00034 0.00207 -0.00003
Al3 -0.00108 -0.00661 0.00456
Al4 -0.00095 -0.00184 0.00106
Cr1 -0.00070 -0.00080 -0.00215
Cr2 0.00037 -0.00137 0.00215
Cr3 -0.00064 0.00334 -0.00022
Cr4 -0.00013 -0.00141 -0.00019
Ga1 0.00079 -0.00299 -0.00141
Ga2 -0.01037 0.00869 -0.00262
Ga3 0.00121 0.00096 -0.00024
Ga4 -0.00199 0.00777 0.00320
Br1 -0.00098 0.00057 -0.00011
Br2 0.00260 0.00262 -0.00431
Br3 0.00007 -0.00072 -0.00027
Br4 0.00023 0.00155 0.00067
Br5 0.00001 -0.00016 0.00070
Br6 -0.00005 -0.00174 0.00006
Br7 -0.00021 -0.00240 -0.00123
Br8 0.00038 -0.00043 -0.00005
Br9 0.00191 -0.00317 -0.00142
Br10 -0.00056 0.00015 0.00232
Br11 0.00113 0.00127 0.00007
Br12 -0.00008 0.00185 0.00124
Br13 0.00136 -0.00128 0.00006
Br14 -0.00064 -0.00075 0.00035
Br15 0.00204 -0.00018 -0.00079
Br16 -0.00094 -0.00046 -0.00057
Br17 -0.00023 0.00120 -0.00053
Br18 0.00084 -0.00096 0.00049
Br19 -0.00141 0.00113 -0.00020
Br20 0.00018 0.00195 0.00189
Br21 -0.00009 -0.00035 0.00051
Br22 0.00013 -0.00057 -0.00087
Br23 0.00013 -0.00181 -0.00228
Br24 0.00045 -0.00007 -0.00006
Br25 -0.00884 0.00222 -0.00734
Br26 -0.00140 0.00001 -0.00024
Br27 0.00055 0.00098 0.00045
Br28 -0.00137 0.00092 -0.00017
Br29 0.01019 0.00809 0.00490
Br30 -0.00479 -0.00051 -0.00906
Br31 0.00164 -0.00068 0.00004
Br32 -0.00152 0.00074 -0.00036
Ag1 0.00086 0.00047 -0.00013
Ag2 -0.00092 0.00087 -0.00022
Ag3 0.00117 -0.00085 -0.00009
Ag4 0.00914 -0.02074 0.01559

Ag4 moved by -0.00153 -0.01492 0.00000; energy -152894.983438
O1 -0.00107 0.00010 0.00114
O2 -0.00150 -0.00157 -0.00242
O3 0.00019 0.00057 -0.00194
O4 0.00024 0.00126 -0.00035
Al1 -0.00014 -0.00268 0.00056
Al2 0.00127 0.00096 0.00087
Al3 -0.00064 0.00275 -0.00169
Al4 -0.00073 -0.00211 0.00127
Cr1 0.00116 0.00217 0.00286
Cr2 -0.00020 -0.00109 -0.00017
Cr3 -0.00080 -0.00006 -0.00081
Cr4 0.00000 -0.00133 0.00102
Ga1 0.00084 -0.00291 -0.00056
Ga2 0.00967 -0.00338 0.00389
Ga3 0.00143 0.00209 -0.00126
Ga4 0.00233 -0.00179 -0.00219
Br1 -0.00103 0.00069 -0.00047
Br2 -0.00291 -0.00208 0.00408
Br3 -0.00024 0.00085 -0.00021
Br4 -0.00027 0.00223 0.00285
Br5 -0.00002 -0.00081 0.00130
Br6 0.00110 -0.00004 -0.00018
Br7 -0.00033 -0.00259 -0.00185
Br8 0.00009 -0.00006 0.00001
Br9 -0.00127 0.00009 -0.00107
Br10 -0.00283 0.00017 -0.00067
Br11 0.00112 0.00133 -0.00027
Br12 -0.00011 0.00193 0.00105
Br13 0.00017 0.00093 0.00044
Br14 -0.00116 -0.00002 0.00047
Br15 0.00217 -0.00014 -0.00080
Br16 -0.00101 -0.00028 -0.00062
Br17 -0.00034 0.00098 -0.00036
Br18 0.00044 0.00030 0.00016
Br19 0.00001 -0.00092 -0.00003
Br20 0.00030 0.00151 0.00115
Br21 -0.00043 0.00023 -0.00002
Br22 -0.00043 -0.00235 -0.00004
Br23 0.00019 -0.00166 -0.00190
Br24 0.00041 -0.00053 0.00066
Br25 0.00940 -0.00462 0.00533
Br26 -0.00117 0.00132 0.00138
Br27 0.00060 0.00077 0.00060
Br28 -0.00139 0.00085 -0.00019
Br29 -0.00751 -0.00806 -0.00374
Br30 0.00354 -0.00157 0.00955
Br31 0.00142 -0.00052 -0.00009
Br32 -0.00153 0.00059 -0.00054
Ag1 0.00084 0.00007 0.00049
Ag2 -0.00031 -0.00097 0.00021
Ag3 0.00131 -0.00033 -0.00047
Ag4 -0.01088 0.01972 -0.01643

Ag4 moved by 0.00053 0.00501 0.01413; energy -152894.983236
O1 -0.00103 0.00015 -0.00062
O2 0.00207 0.00159 0.00234
O3 0.00019 0.00056 -0.00241
O4 -0.00021 -0.00115 -0.00015
Al1 -0.00013 0.00000 -0.00029
Al2 0.00069 0.00128 0.00128
Al3 -0.00483 0.00102 -0.00429
Al4 -0.00080 -0.00164 0.00253
Cr1 0.00629 -0.00393 -0.00309
Cr2 0.00030 -0.00066 0.00232
Cr3 -0.00104 0.00260 -0.00083
Cr4 0.00037 -0.00253 0.00057
Ga1 0.00095 -0.00297 0.00022
Ga2 -0.00543 0.00444 -0.00345
Ga3 0.00098 0.00249 0.00201
Ga4 -0.00061 0.00270 -0.00145
Br1 -0.00086 0.00087 -0.00061
Br2 -0.00883 -0.00380 0.01043
Br3 -0.00020 0.00006 -0.00006
Br4 0.00037 0.00164 0.00102
Br5 0.00012 -0.00062 0.00025
Br6 0.00030 -0.00129 0.00029
Br7 -0.00112 -0.00186 -0.00150
Br8 0.00035 -0.00028 -0.00025
Br9 0.00102 -0.00210 -0.00101
Br10 -0.00116 0.00064 0.00225
Br11 0.00077 0.00159 -0.00024
Br12 -0.00019 0.00200 0.00079
Br13 0.00089 -0.00013 0.00053
Br14 -0.00067 -0.00054 0.00051
Br15 0.00199 -0.00024 -0.00122
Br16 -0.00099 -0.00035 -0.00081
Br17 -0.00067 0.00079 -0.00128
Br18 0.00066 -0.00052 0.00047
Br19 -0.00024 -0.00039 0.00031
Br20 -0.00056 0.00234 0.00173
Br21 -0.00030 0.00003 0.00003
Br22 -0.00010 -0.00155 0.00133
Br23 0.00022 -0.00185 -0.00220
Br24 0.00079 -0.00086 -0.00083
Br25 0.01337 -0.00819 0.00508
Br26 -0.00130 0.00034 0.00100
Br27 0.00055 0.00076 0.00021
Br28 -0.00125 0.00056 -0.00053
Br29 0.00511 0.00211 0.00179
Br30 0.00757 -0.00291 0.03916
Br31 0.00145 -0.00030 -0.00055
Br32 -0.00158 0.00064 -0.00076
Ag1 0.00104 0.00003 0.00048
Ag2 -0.00081 0.00006 -0.00032
Ag3 0.00112 -0.00048 0.00029
Ag4 -0.01461 0.00984 -0.05046

Ag4 moved by -0.00053 -0.00501 -0.01413; energy -152894.983232
O1 -0.00093 0.00054 0.00210
O2 0.00037 0.00082 -0.00601
O3 0.00026 0.00012 -0.00069
O4 -0.00031 -0.00059 -0.00152
Al1 -0.00036 -0.00094 0.00110
Al2 0.00094 0.00174 -0.00044
Al3 0.00310 -0.00482 0.00710
Al4 -0.00088 -0.00231 -0.00020
Cr1 -0.00584 0.00534 0.00383
Cr2 -0.00013 -0.00180 -0.00031
Cr3 -0.00041 0.00068 -0.00021
Cr4 -0.00049 -0.00020 0.00027
Ga1 0.00068 -0.00293 -0.00218
Ga2 0.00481 0.00075 0.00474
Ga3 0.00163 0.00057 -0.00349
Ga4 0.00092 0.00322 0.00238
Br1 -0.00115 0.00040 0.00002
Br2 0.00810 0.00413 -0.01034
Br3 0.00002 0.00006 -0.00041
Br4 -0.00041 0.00213 0.00246
Br5 -0.00012 -0.00036 0.00175
Br6 0.00075 -0.00049 -0.00041
Br7 0.00059 -0.00313 -0.00160
Br8 0.00012 -0.00021 0.00021
Br9 -0.00039 -0.00097 -0.00149
Br10 -0.00223 -0.00032 -0.00060
Br11 0.00148 0.00102 0.00005
Br12 0.00000 0.00178 0.00150
Br13 0.00061 -0.00020 -0.00002
Br14 -0.00113 -0.00023 0.00031
Br15 0.00222 -0.00008 -0.00038
Br16 -0.00096 -0.00039 -0.00037
Br17 0.00010 0.00139 0.00038
Br18 0.00062 -0.00014 0.00018
Br19 -0.00116 0.00059 -0.00054
Br20 0.00102 0.00113 0.00130
Br21 -0.00022 -0.00015 0.00044
Br22 -0.00020 -0.00138 -0.00222
Br23 0.00011 -0.00162 -0.00198
Br24 0.00008 0.00025 0.00142
Br25 -0.01312 0.00586 -0.00733
Br26 -0.00126 0.00099 0.00015
Br27 0.00061 0.00099 0.00084
Br28 -0.00151 0.00121 0.00017
Br29 -0.00274 -0.00285 -0.00089
Br30 -0.00980 0.00162 -0.04138
Br31 0.00160 -0.00090 0.00050
Br32 -0.00147 0.00070 -0.00015
Ag1 0.00066 0.00051 -0.00011
Ag2 -0.00042 -0.00017 0.00031
Ag3 0.00136 -0.00070 -0.00085
Ag4 0.01487 -0.01066 0.05258
```

The force constants are Φ(iα, jβ) = −ΔF(jβ)/Δu(iα), with the forces at rest taken off. In the first cell the force on O1 changes by -0.21479 eV/Å along its shift, so its spring that way is 0.21479/0.015 = 14.319 eV/Å² from this one sense. The two senses are averaged, and symmetry supplies the other atoms.

An exact Φ is symmetric, and each row sums to zero over the atoms, since moving the whole crystal costs nothing. The raw one is asymmetric by 0.00039 eV/Å² in root mean square and 0.0072 at most, and its sums miss zero by up to 0.00046. Both faults were taken out. That repair, weighted by the masses and applied to a mode's eigenvector, measures the mode's noise, which is taken as no less than the root-mean-square asymmetry divided by the mode's mean mass, weighted by the squared displacements. For the lowest mode its size is 1.68e-05 eV/Å²/amu, which is worth 521.47 × √1.68e-05 = 2.1 cm⁻¹. A mode whose frequency is under its own noise can't be told from zero.

Each site's own block of Φ gives the springs that hold it when all other atoms stand still, and the frequencies at which it would rattle alone:

| Site | Atoms | Principal springs (eV/Å²) | Lone frequencies (cm⁻¹) |
| --- | --- | --- | --- |
| O1 | 1 | 3.41 15.76 30.02 | 241 518 714 |
| O2 | 1 | 4.08 14.93 33.03 | 263 504 749 |
| O3 | 1 | 4.70 14.14 35.97 | 283 490 782 |
| O4 | 1 | 4.08 14.77 33.12 | 263 501 750 |
| Al1 | 1 | 9.95 16.32 23.74 | 317 406 489 |
| Al2 | 1 | 10.15 16.56 23.39 | 320 409 486 |
| Al3 | 1 | 9.98 16.33 23.74 | 317 406 489 |
| Al4 | 1 | 11.10 14.75 24.21 | 334 386 494 |
| Cr1 | 1 | 10.74 12.39 18.29 | 237 255 309 |
| Cr2 | 1 | 10.52 12.42 18.66 | 235 255 312 |
| Cr3 | 1 | 10.69 12.46 18.20 | 236 255 309 |
| Cr4 | 1 | 11.06 12.43 17.66 | 240 255 304 |
| Ga1 | 1 | 9.22 14.13 20.69 | 190 235 284 |
| Ga2 | 1 | 9.47 14.42 20.18 | 192 237 281 |
| Ga3 | 1 | 8.36 15.80 19.87 | 181 248 278 |
| Ga4 | 1 | 9.47 14.36 20.23 | 192 237 281 |
| Br1 | 1 | 1.80 4.70 10.13 | 78 126 186 |
| Br2 | 1 | 0.97 3.01 11.20 | 57 101 195 |
| Br3 | 1 | 0.92 1.25 13.48 | 56 65 214 |
| Br4 | 1 | 2.05 6.64 6.99 | 84 150 154 |
| Br5 | 1 | 0.92 2.76 11.23 | 56 97 196 |
| Br6 | 1 | 1.78 4.56 10.03 | 78 125 185 |
| Br7 | 1 | 2.04 6.61 7.11 | 83 150 156 |
| Br8 | 1 | 0.93 1.24 13.63 | 56 65 215 |
| Br9 | 1 | 0.88 3.72 11.75 | 55 113 200 |
| Br10 | 1 | 1.79 4.58 10.10 | 78 125 185 |
| Br11 | 1 | 1.58 5.25 7.42 | 73 134 159 |
| Br12 | 1 | 0.85 3.80 11.63 | 54 114 199 |
| Br13 | 1 | 0.77 2.16 11.96 | 51 86 202 |
| Br14 | 1 | 1.54 5.36 7.38 | 73 135 158 |
| Br15 | 1 | 1.79 4.45 9.95 | 78 123 184 |
| Br16 | 1 | 0.83 2.46 11.93 | 53 91 202 |
| Br17 | 1 | 1.72 4.55 9.66 | 77 124 181 |
| Br18 | 1 | 0.99 3.01 11.21 | 58 101 195 |
| Br19 | 1 | 0.92 1.24 13.56 | 56 65 215 |
| Br20 | 1 | 2.03 6.59 7.24 | 83 150 157 |
| Br21 | 1 | 1.00 2.90 11.31 | 58 99 196 |
| Br22 | 1 | 1.77 4.56 10.07 | 78 125 185 |
| Br23 | 1 | 2.04 6.62 7.16 | 83 150 156 |
| Br24 | 1 | 0.81 1.18 13.55 | 52 63 215 |
| Br25 | 1 | 0.85 3.75 11.64 | 54 113 199 |
| Br26 | 1 | 1.81 4.57 10.10 | 78 125 185 |
| Br27 | 1 | 1.55 5.32 7.40 | 73 135 159 |
| Br28 | 1 | 0.94 3.78 11.82 | 57 113 201 |
| Br29 | 1 | 0.77 2.18 11.95 | 51 86 202 |
| Br30 | 1 | 1.56 5.35 7.41 | 73 135 159 |
| Br31 | 1 | 1.84 4.68 10.55 | 79 126 189 |
| Br32 | 1 | 0.76 2.22 11.83 | 51 87 201 |
| Ag1 | 1 | 0.97 1.77 5.32 | 49 67 116 |
| Ag2 | 1 | 0.83 1.89 5.38 | 46 69 116 |
| Ag3 | 1 | 0.89 1.79 5.32 | 47 67 116 |
| Ag4 | 1 | 0.83 1.89 5.36 | 46 69 116 |

#### The modes

Dividing Φ by the square roots of the two masses gives the dynamical matrix, whose eigenvalues are the squared frequencies. Three are the crystal's rigid translations, which leaves 153 optical modes. The matrix was first split by the point group's representations, so that each mode has a label however close two frequencies lie. By symmetry the optical modes are 153A, allowed in both Raman and infrared spectra.

For the highest mode the eigenvalue is 2.7699 eV/Å²/amu, and 521.47 × √2.7699 = 867.9 cm⁻¹. These are transverse frequencies, without the field of a long polar wave. The number of atoms that take part is the inverse of the sum of the squares of their shares of the kinetic energy.

| Mode | cm⁻¹ | THz | Symmetry | Allowed in | Atoms taking part | Kinetic energy and motion |
| --- | --- | --- | --- | --- | --- | --- |
| 1 | 11.0 | 0.33 | A | Raman and infrared | 28.5 | Br 88% |
| 2 | 16.3 | 0.49 | A | Raman and infrared | 24.9 | Br 61%, Ag 31% |
| 3 | 20.4 | 0.61 | A | Raman and infrared | 18.6 | Br 55%, Ag 40% |
| 4 | 21.2 | 0.63 | A | Raman and infrared | 21.6 | Br 61%, Ag 30% |
| 5 | 23.5 | 0.70 | A | Raman and infrared | 18.1 | Br 59%, Ag 33% |
| 6 | 23.9 | 0.72 | A | Raman and infrared | 20.6 | Br 64%, Ag 31% |
| 7 | 24.3 | 0.73 | A | Raman and infrared | 14.9 | Br 51%, Ag 44% |
| 8 | 24.8 | 0.74 | A | Raman and infrared | 22.0 | Br 72%, Ag 21% |
| 9 | 25.3 | 0.76 | A | Raman and infrared | 35.6 | Br 70% |
| 10 | 26.2 | 0.79 | A | Raman and infrared | 23.2 | Br 75%, Ag 20% |
| 11 | 27.4 | 0.82 | A | Raman and infrared | 25.2 | Br 65%, Ag 28% |
| 12 | 29.5 | 0.88 | A | Raman and infrared | 25.3 | Br 64%, Ag 28% |
| 13 | 30.3 | 0.91 | A | Raman and infrared | 26.9 | Br 70%, Ag 23% |
| 14 | 30.9 | 0.93 | A | Raman and infrared | 16.7 | Br 53%, Ag 42% |
| 15 | 34.7 | 1.04 | A | Raman and infrared | 33.6 | Br 76%, Ag 16% |
| 16 | 36.9 | 1.11 | A | Raman and infrared | 19.2 | Br 63%, Ag 30% |
| 17 | 37.2 | 1.11 | A | Raman and infrared | 19.7 | Br 78%, Ag 17% |
| 18 | 38.2 | 1.15 | A | Raman and infrared | 20.2 | Br 66%, Ag 27% |
| 19 | 38.7 | 1.16 | A | Raman and infrared | 19.7 | Br 76%, Ag 22% |
| 20 | 41.4 | 1.24 | A | Raman and infrared | 34.2 | Br 72% |
| 21 | 42.3 | 1.27 | A | Raman and infrared | 24.7 | Br 94% |
| 22 | 43.0 | 1.29 | A | Raman and infrared | 17.8 | Br 84% |
| 23 | 43.4 | 1.30 | A | Raman and infrared | 18.5 | Br 77%, Ag 20% |
| 24 | 45.9 | 1.38 | A | Raman and infrared | 17.7 | Br 92% |
| 25 | 46.3 | 1.39 | A | Raman and infrared | 19.3 | Br 90% |
| 26 | 47.0 | 1.41 | A | Raman and infrared | 15.6 | Br 91% |
| 27 | 48.2 | 1.44 | A | Raman and infrared | 10.1 | Br 85% |
| 28 | 48.4 | 1.45 | A | Raman and infrared | 13.5 | Br 84% |
| 29 | 48.9 | 1.47 | A | Raman and infrared | 19.0 | Br 85% |
| 30 | 49.4 | 1.48 | A | Raman and infrared | 9.7 | Br 85% |
| 31 | 49.9 | 1.50 | A | Raman and infrared | 21.4 | Br 71%, Ag 23% |
| 32 | 51.8 | 1.55 | A | Raman and infrared | 21.0 | Br 78%, Ag 18% |
| 33 | 52.3 | 1.57 | A | Raman and infrared | 13.7 | Br 84% |
| 34 | 53.9 | 1.62 | A | Raman and infrared | 23.9 | Br 78% |
| 35 | 55.0 | 1.65 | A | Raman and infrared | 26.4 | Br 68%, Ag 25% |
| 36 | 55.8 | 1.67 | A | Raman and infrared | 25.2 | Br 78%, Ag 19% |
| 37 | 56.2 | 1.68 | A | Raman and infrared | 22.6 | Br 81% |
| 38 | 56.7 | 1.70 | A | Raman and infrared | 23.4 | Br 88% |
| 39 | 58.8 | 1.76 | A | Raman and infrared | 14.3 | Br 91% |
| 40 | 62.1 | 1.86 | A | Raman and infrared | 25.7 | Br 81% |
| 41 | 64.9 | 1.94 | A | Raman and infrared | 26.5 | Br 80% |
| 42 | 65.8 | 1.97 | A | Raman and infrared | 19.0 | Br 78% |
| 43 | 67.6 | 2.03 | A | Raman and infrared | 20.2 | Br 75% |
| 44 | 72.7 | 2.18 | A | Raman and infrared | 23.2 | Br 69%, Ga 16% |
| 45 | 75.6 | 2.27 | A | Raman and infrared | 23.1 | Br 73%, Ga 16% |
| 46 | 76.4 | 2.29 | A | Raman and infrared | 26.2 | Br 73% |
| 47 | 77.6 | 2.33 | A | Raman and infrared | 20.6 | Br 71%, Ga 22% |
| 48 | 79.4 | 2.38 | A | Raman and infrared | 21.4 | Br 72% |
| 49 | 80.8 | 2.42 | A | Raman and infrared | 22.6 | Br 74% |
| 50 | 82.8 | 2.48 | A | Raman and infrared | 16.6 | Br 84% |
| 51 | 83.8 | 2.51 | A | Raman and infrared | 21.3 | Br 77% |
| 52 | 85.3 | 2.56 | A | Raman and infrared | 21.9 | Br 82% |
| 53 | 85.4 | 2.56 | A | Raman and infrared | 16.5 | Br 85% |
| 54 | 86.9 | 2.60 | A | Raman and infrared | 25.1 | Br 82% |
| 55 | 87.6 | 2.63 | A | Raman and infrared | 15.7 | Br 78% |
| 56 | 88.3 | 2.65 | A | Raman and infrared | 14.5 | Br 84% |
| 57 | 89.1 | 2.67 | A | Raman and infrared | 18.9 | Br 85% |
| 58 | 91.3 | 2.74 | A | Raman and infrared | 18.6 | Br 83% |
| 59 | 92.1 | 2.76 | A | Raman and infrared | 5.7 | Br 82% |
| 60 | 93.4 | 2.80 | A | Raman and infrared | 19.1 | Br 84% |
| 61 | 94.3 | 2.83 | A | Raman and infrared | 14.4 | Br 78% |
| 62 | 95.1 | 2.85 | A | Raman and infrared | 17.3 | Br 77% |
| 63 | 95.8 | 2.87 | A | Raman and infrared | 19.8 | Br 82% |
| 64 | 98.6 | 2.96 | A | Raman and infrared | 24.6 | Br 81% |
| 65 | 99.7 | 2.99 | A | Raman and infrared | 24.4 | Br 85% |
| 66 | 101.2 | 3.03 | A | Raman and infrared | 24.1 | Br 89% |
| 67 | 102.0 | 3.06 | A | Raman and infrared | 18.1 | Br 89% |
| 68 | 104.3 | 3.13 | A | Raman and infrared | 23.6 | Br 87% |
| 69 | 105.3 | 3.16 | A | Raman and infrared | 23.9 | Br 84% |
| 70 | 105.9 | 3.17 | A | Raman and infrared | 23.3 | Br 87% |
| 71 | 107.0 | 3.21 | A | Raman and infrared | 7.1 | Br 85% |
| 72 | 107.7 | 3.23 | A | Raman and infrared | 19.8 | Br 83% |
| 73 | 108.3 | 3.25 | A | Raman and infrared | 5.0 | Br 83% |
| 74 | 112.6 | 3.38 | A | Raman and infrared | 4.3 | Br 84% |
| 75 | 113.2 | 3.39 | A | Raman and infrared | 3.4 | Br 85% |
| 76 | 113.7 | 3.41 | A | Raman and infrared | 9.0 | Br 89% |
| 77 | 115.2 | 3.45 | A | Raman and infrared | 21.0 | Br 83% |
| 78 | 119.4 | 3.58 | A | Raman and infrared | 13.3 | Br 86% |
| 79 | 122.5 | 3.67 | A | Raman and infrared | 15.5 | Br 86% |
| 80 | 124.8 | 3.74 | A | Raman and infrared | 12.5 | Br 87% |
| 81 | 125.8 | 3.77 | A | Raman and infrared | 14.0 | Br 89% |
| 82 | 126.7 | 3.80 | A | Raman and infrared | 14.6 | Br 90% |
| 83 | 128.1 | 3.84 | A | Raman and infrared | 11.4 | Br 92% |
| 84 | 133.5 | 4.00 | A | Raman and infrared | 11.4 | Br 93% |
| 85 | 135.8 | 4.07 | A | Raman and infrared | 12.8 | Br 90% |
| 86 | 136.8 | 4.10 | A | Raman and infrared | 9.4 | Br 89% |
| 87 | 138.7 | 4.16 | A | Raman and infrared | 14.1 | Br 79%, Ga 16% |
| 88 | 141.5 | 4.24 | A | Raman and infrared | 13.5 | Br 88% |
| 89 | 144.3 | 4.33 | A | Raman and infrared | 16.9 | Br 80% |
| 90 | 145.6 | 4.37 | A | Raman and infrared | 12.9 | Br 85% |
| 91 | 148.2 | 4.44 | A | Raman and infrared | 12.2 | Br 83% |
| 92 | 151.7 | 4.55 | A | Raman and infrared | 10.5 | Br 91% |
| 93 | 152.4 | 4.57 | A | Raman and infrared | 13.5 | Br 82% |
| 94 | 156.5 | 4.69 | A | Raman and infrared | 8.4 | Br 83% |
| 95 | 157.1 | 4.71 | A | Raman and infrared | 7.5 | Br 92% |
| 96 | 158.7 | 4.76 | A | Raman and infrared | 9.4 | Br 95% |
| 97 | 158.8 | 4.76 | A | Raman and infrared | 10.0 | Br 85% |
| 98 | 167.5 | 5.02 | A | Raman and infrared | 6.2 | Br 63%, Ag 36% |
| 99 | 168.7 | 5.06 | A | Raman and infrared | 7.1 | Br 63%, Ag 35% |
| 100 | 170.4 | 5.11 | A | Raman and infrared | 5.9 | Br 75%, Ag 23% |
| 101 | 171.1 | 5.13 | A | Raman and infrared | 6.5 | Br 76%, Ag 22% |
| 102 | 183.6 | 5.50 | A | Raman and infrared | 9.9 | Br 73%, Ga 22% |
| 103 | 188.6 | 5.66 | A | Raman and infrared | 12.6 | Br 84% |
| 104 | 189.9 | 5.69 | A | Raman and infrared | 5.7 | Br 52%, Ga 25%, Cr 22% |
| 105 | 190.5 | 5.71 | A | Raman and infrared | 14.4 | Br 83% |
| 106 | 194.8 | 5.84 | A | Raman and infrared | 6.8 | Br 95% |
| 107 | 203.4 | 6.10 | A | Raman and infrared | 7.1 | Br 52%, Ga 23%, Cr 22% |
| 108 | 203.9 | 6.11 | A | Raman and infrared | 7.2 | Br 48%, Ga 24%, Cr 24% |
| 109 | 221.1 | 6.63 | A | Raman and infrared | 7.4 | Ga 39%, Br 39%, Cr 16% |
| 110 | 232.7 | 6.98 | A | Raman and infrared | 2.3 | Cr 67%, Al 17% |
| 111 | 235.8 | 7.07 | A | Raman and infrared | 7.0 | Br 38%, O 30%, Cr 24% |
| 112 | 238.9 | 7.16 | A | Raman and infrared | 10.4 | Cr 40%, Br 38% |
| 113 | 239.4 | 7.18 | A | Raman and infrared | 7.7 | Br 36%, Cr 28%, O 26% |
| 114 | 241.3 | 7.24 | A | Raman and infrared | 10.2 | Cr 44%, Br 37% |
| 115 | 250.0 | 7.50 | A | Raman and infrared | 5.3 | O 44%, Cr 33%, Br 22% |
| 116 | 250.1 | 7.50 | A | Raman and infrared | 9.5 | Cr 30%, Br 30%, O 29% |
| 117 | 254.3 | 7.62 | A | Raman and infrared | 12.9 | Br 34%, Cr 25%, O 23% |
| 118 | 255.0 | 7.65 | A | Raman and infrared | 8.1 | Cr 48%, Br 29%, O 17% |
| 119 | 259.4 | 7.78 | A | Raman and infrared | 3.7 | Cr 46%, O 32%, Br 20% |
| 120 | 260.3 | 7.80 | A | Raman and infrared | 5.6 | Cr 49%, Br 31% |
| 121 | 266.6 | 7.99 | A | Raman and infrared | 7.1 | Cr 41%, O 29%, Br 24% |
| 122 | 273.7 | 8.21 | A | Raman and infrared | 8.5 | Br 42%, Al 36% |
| 123 | 280.5 | 8.41 | A | Raman and infrared | 6.9 | Ga 41%, Br 30%, Cr 17% |
| 124 | 282.5 | 8.47 | A | Raman and infrared | 5.9 | Ga 41%, Br 29%, Cr 16% |
| 125 | 284.7 | 8.53 | A | Raman and infrared | 7.0 | Ga 35%, Cr 31%, Br 28% |
| 126 | 290.7 | 8.71 | A | Raman and infrared | 10.2 | Cr 36%, Br 24%, Ga 23% |
| 127 | 292.7 | 8.77 | A | Raman and infrared | 12.3 | Ga 32%, Br 30%, Cr 29% |
| 128 | 294.4 | 8.83 | A | Raman and infrared | 11.5 | Cr 31%, Br 28%, Ga 27% |
| 129 | 297.2 | 8.91 | A | Raman and infrared | 5.2 | Ga 42%, Br 28%, Cr 20% |
| 130 | 298.9 | 8.96 | A | Raman and infrared | 11.4 | Ga 31%, Cr 27%, Br 21% |
| 131 | 304.7 | 9.13 | A | Raman and infrared | 5.2 | O 38%, Cr 33%, Br 15% |
| 132 | 308.6 | 9.25 | A | Raman and infrared | 12.3 | Cr 30%, Ga 26%, O 22% |
| 133 | 317.8 | 9.53 | A | Raman and infrared | 3.1 | Ga 56%, Br 33% |
| 134 | 341.2 | 10.23 | A | Raman and infrared | 4.3 | Ga 54%, Cr 30% |
| 135 | 346.6 | 10.39 | A | Raman and infrared | 2.9 | Al 63%, Br 16% |
| 136 | 347.8 | 10.43 | A | Raman and infrared | 2.6 | Al 64%, Br 15% |
| 137 | 362.1 | 10.86 | A | Raman and infrared | 3.2 | Al 81%, Br 15% |
| 138 | 394.3 | 11.82 | A | Raman and infrared | 3.2 | Al 75% |
| 139 | 423.1 | 12.68 | A | Raman and infrared | 1.7 | Al 81%, Br 16% |
| 140 | 424.6 | 12.73 | A | Raman and infrared | 4.7 | Al 63% |
| 141 | 426.6 | 12.79 | A | Raman and infrared | 5.2 | Al 62% |
| 142 | 452.1 | 13.55 | A | Raman and infrared | 2.1 | Al 79% |
| 143 | 454.6 | 13.63 | A | Raman and infrared | 3.7 | Al 73% |
| 144 | 459.2 | 13.77 | A | Raman and infrared | 3.7 | Al 75% |
| 145 | 472.0 | 14.15 | A | Raman and infrared | 3.9 | Al 39%, O 38%, Cr 19% |
| 146 | 540.3 | 16.20 | A | Raman and infrared | 2.1 | O 81% |
| 147 | 543.6 | 16.30 | A | Raman and infrared | 1.8 | O 79% |
| 148 | 554.4 | 16.62 | A | Raman and infrared | 2.2 | O 82% |
| 149 | 575.4 | 17.25 | A | Raman and infrared | 3.5 | Al 50%, O 47% |
| 150 | 742.8 | 22.27 | A | Raman and infrared | 1.2 | O 92%; stretches Ga–O |
| 151 | 814.9 | 24.43 | A | Raman and infrared | 2.6 | O 81%, Al 17%; stretches Al–O and Ga–O |
| 152 | 818.3 | 24.53 | A | Raman and infrared | 2.6 | O 81%, Al 16%; stretches Al–O and Ga–O |
| 153 | 867.9 | 26.02 | A | Raman and infrared | 1.5 | O 79%, Al 20%; stretches Al–O |

The eigenvectors of the lowest and highest modes follow, weighted by mass and of unit length, with one partner of any degenerate set:

| Atom | 11 cm⁻¹ (A) | 16 cm⁻¹ (A) | 20 cm⁻¹ (A) | 818 cm⁻¹ (A) | 868 cm⁻¹ (A) |
| --- | --- | --- | --- | --- | --- |
| O1 | -0.012 0.005 0.001 | 0.042 -0.015 0.016 | 0.009 0.020 0.001 | -0.007 -0.008 0.003 | -0.008 -0.011 0.002 |
| O2 | -0.012 0.006 0.000 | -0.041 0.013 -0.017 | -0.003 -0.016 -0.004 | 0.321 0.378 -0.188 | 0.008 0.010 -0.004 |
| O3 | 0.012 -0.006 0.000 | -0.038 0.012 -0.018 | 0.005 0.016 0.005 | -0.010 -0.011 0.002 | 0.562 0.650 -0.235 |
| O4 | 0.013 -0.005 -0.001 | 0.041 -0.013 0.016 | -0.013 -0.018 0.001 | -0.439 -0.524 0.255 | -0.004 -0.005 0.006 |
| Al1 | 0.043 -0.041 -0.017 | 0.039 -0.015 0.011 | -0.046 0.007 0.007 | 0.172 0.205 -0.189 | 0.002 0.000 -0.004 |
| Al2 | 0.043 -0.043 -0.017 | -0.038 0.015 -0.012 | 0.034 -0.013 -0.007 | 0.001 0.006 -0.001 | -0.164 -0.193 0.172 |
| Al3 | -0.042 0.043 0.017 | -0.041 0.017 -0.012 | -0.034 0.014 0.007 | -0.125 -0.148 0.138 | -0.005 -0.002 0.003 |
| Al4 | -0.015 0.019 0.025 | -0.022 -0.009 -0.030 | -0.019 0.044 0.022 | 0.006 0.001 0.003 | -0.225 -0.245 -0.017 |
| Cr1 | -0.024 -0.031 0.011 | -0.110 0.032 -0.025 | -0.013 -0.037 -0.001 | -0.014 -0.019 0.009 | 0.000 -0.001 0.001 |
| Cr2 | -0.026 -0.032 0.011 | 0.110 -0.033 0.024 | 0.013 0.040 0.000 | 0.000 0.002 0.000 | 0.001 0.004 -0.001 |
| Cr3 | 0.025 0.032 -0.010 | 0.109 -0.034 0.024 | -0.023 -0.035 0.004 | 0.018 0.025 -0.012 | 0.000 0.001 -0.001 |
| Cr4 | 0.025 0.029 -0.011 | -0.108 0.032 -0.026 | 0.019 0.042 0.002 | 0.000 -0.001 0.001 | -0.020 -0.026 0.011 |
| Ga1 | 0.026 -0.034 -0.045 | 0.029 0.021 0.047 | -0.025 0.080 0.015 | 0.000 0.004 -0.001 | 0.002 0.004 0.001 |
| Ga2 | 0.025 -0.032 -0.045 | -0.030 -0.023 -0.049 | 0.035 -0.071 -0.030 | -0.054 -0.061 -0.004 | -0.001 -0.003 0.000 |
| Ga3 | -0.068 0.067 0.030 | 0.058 -0.025 0.016 | 0.075 -0.013 -0.007 | 0.002 0.000 -0.002 | 0.002 0.003 0.000 |
| Ga4 | -0.025 0.034 0.044 | 0.033 0.019 0.045 | 0.020 -0.078 -0.014 | 0.074 0.083 0.006 | 0.000 0.001 -0.002 |
| Br1 | 0.158 -0.082 -0.059 | -0.119 0.044 -0.009 | 0.110 -0.022 -0.035 | 0.000 0.000 0.000 | -0.007 -0.009 -0.011 |
| Br2 | -0.111 0.056 0.054 | -0.059 0.017 -0.049 | -0.131 -0.029 0.042 | -0.001 0.001 -0.001 | 0.000 0.000 0.000 |
| Br3 | 0.044 -0.130 -0.024 | 0.038 -0.010 -0.025 | -0.023 0.109 0.015 | -0.004 0.004 0.002 | 0.000 0.001 0.000 |
| Br4 | -0.066 -0.120 0.033 | 0.148 -0.025 0.026 | 0.022 0.028 0.002 | 0.000 -0.001 0.001 | 0.000 0.000 0.000 |
| Br5 | -0.114 0.048 0.054 | 0.044 -0.015 0.054 | 0.164 0.052 -0.047 | 0.000 0.000 0.000 | 0.000 0.000 0.000 |
| Br6 | 0.157 -0.076 -0.059 | 0.121 -0.045 0.010 | -0.113 0.019 0.023 | 0.006 0.008 0.011 | 0.000 0.000 0.001 |
| Br7 | -0.067 -0.122 0.034 | -0.147 0.023 -0.027 | -0.035 -0.030 0.001 | 0.001 0.001 0.000 | 0.000 0.001 -0.001 |
| Br8 | 0.043 -0.133 -0.025 | -0.033 0.019 0.021 | -0.007 -0.132 -0.017 | 0.001 -0.001 -0.001 | 0.002 -0.004 0.000 |
| Br9 | 0.058 0.021 -0.120 | 0.110 -0.030 0.038 | 0.038 -0.025 -0.097 | -0.001 -0.003 -0.001 | 0.000 0.001 0.000 |
| Br10 | 0.126 -0.159 -0.078 | -0.131 0.038 -0.033 | 0.086 -0.122 -0.046 | -0.001 -0.004 0.012 | 0.000 0.000 0.000 |
| Br11 | 0.122 0.180 -0.106 | -0.154 0.022 -0.105 | 0.083 0.132 -0.029 | -0.001 0.000 0.000 | 0.001 0.002 0.000 |
| Br12 | 0.060 0.019 -0.117 | -0.109 0.029 -0.037 | -0.042 0.033 0.076 | 0.000 -0.001 0.000 | 0.000 -0.001 0.000 |
| Br13 | -0.001 0.058 -0.007 | 0.034 0.101 0.151 | -0.030 -0.173 0.016 | 0.006 0.000 0.002 | 0.001 0.000 0.000 |
| Br14 | 0.120 0.185 -0.103 | 0.153 -0.026 0.102 | -0.078 -0.114 0.033 | 0.000 -0.002 -0.001 | 0.000 0.000 0.000 |
| Br15 | 0.125 -0.157 -0.077 | 0.129 -0.040 0.030 | -0.078 0.116 0.029 | 0.000 0.000 0.000 | 0.000 -0.001 0.000 |
| Br16 | 0.001 0.055 -0.011 | -0.033 -0.098 -0.157 | 0.009 0.154 0.011 | -0.001 0.001 -0.001 | 0.002 -0.001 0.001 |
| Br17 | -0.161 0.076 0.061 | 0.124 -0.048 0.007 | 0.108 -0.017 -0.018 | 0.000 0.000 0.000 | 0.000 -0.001 0.000 |
| Br18 | 0.116 -0.050 -0.053 | 0.050 -0.016 0.051 | -0.158 -0.048 0.046 | 0.002 -0.001 0.001 | 0.000 0.000 0.000 |
| Br19 | -0.042 0.131 0.025 | -0.037 0.025 0.022 | 0.009 0.140 0.017 | 0.003 -0.003 -0.002 | 0.001 0.000 0.000 |
| Br20 | 0.066 0.117 -0.034 | -0.146 0.027 -0.029 | 0.047 0.043 -0.002 | 0.000 0.000 0.000 | 0.001 0.002 -0.001 |
| Br21 | 0.117 -0.052 -0.052 | -0.049 0.019 -0.050 | 0.124 0.024 -0.045 | 0.000 -0.001 0.000 | 0.000 -0.001 0.000 |
| Br22 | -0.155 0.078 0.061 | -0.127 0.047 -0.008 | -0.112 0.031 0.030 | -0.004 -0.005 -0.008 | 0.000 0.000 0.000 |
| Br23 | 0.064 0.120 -0.032 | 0.146 -0.028 0.027 | -0.038 -0.026 0.005 | -0.002 -0.002 -0.001 | 0.000 0.000 0.000 |
| Br24 | -0.041 0.127 0.030 | 0.031 -0.011 -0.032 | 0.015 -0.123 -0.009 | 0.000 0.001 0.000 | 0.000 -0.001 0.000 |
| Br25 | -0.059 -0.022 0.121 | -0.106 0.027 -0.042 | 0.043 -0.027 -0.075 | 0.002 0.004 0.001 | 0.000 0.000 0.001 |
| Br26 | -0.127 0.158 0.078 | 0.134 -0.045 0.026 | 0.063 -0.109 -0.027 | 0.002 0.006 -0.016 | 0.000 0.000 0.001 |
| Br27 | -0.122 -0.185 0.104 | 0.157 -0.021 0.100 | 0.066 0.124 -0.037 | 0.000 0.000 0.000 | 0.000 -0.001 0.000 |
| Br28 | -0.059 -0.026 0.121 | 0.092 -0.030 0.039 | -0.050 0.026 0.096 | 0.000 0.001 0.000 | -0.002 0.002 0.003 |
| Br29 | 0.003 -0.054 0.005 | -0.032 -0.109 -0.157 | -0.012 -0.153 0.008 | -0.004 0.001 -0.001 | 0.000 0.000 0.000 |
| Br30 | -0.120 -0.181 0.106 | -0.159 0.017 -0.099 | -0.076 -0.130 0.032 | 0.000 0.002 0.000 | 0.000 0.000 0.000 |
| Br31 | -0.126 0.156 0.074 | -0.135 0.044 -0.033 | -0.072 0.125 0.052 | 0.000 0.001 -0.001 | -0.002 -0.005 0.015 |
| Br32 | 0.002 -0.059 0.005 | 0.032 0.105 0.151 | 0.027 0.175 -0.023 | 0.001 0.000 0.000 | 0.000 -0.001 0.000 |
| Ag1 | 0.064 0.038 -0.122 | -0.154 -0.134 -0.179 | 0.160 0.228 -0.053 | 0.000 0.001 0.000 | -0.002 -0.003 0.001 |
| Ag2 | 0.059 0.037 -0.124 | 0.159 0.141 0.179 | -0.209 -0.269 0.062 | 0.001 0.003 -0.002 | 0.000 0.000 0.000 |
| Ag3 | -0.057 -0.042 0.120 | 0.145 0.146 0.181 | 0.203 0.262 -0.076 | 0.000 0.000 0.000 | -0.002 0.002 0.000 |
| Ag4 | -0.055 -0.031 0.126 | -0.167 -0.153 -0.172 | -0.166 -0.236 0.057 | 0.000 -0.003 0.001 | 0.000 0.000 0.000 |

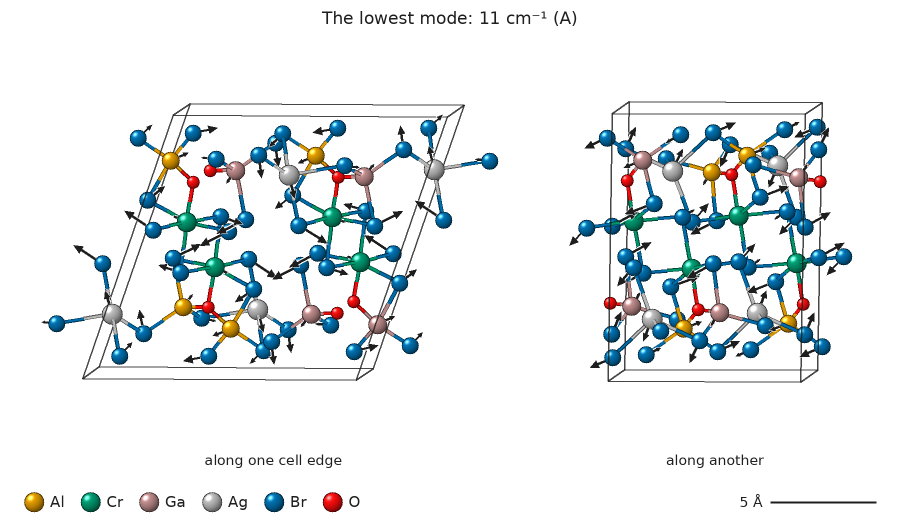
The lowest mode of ordering F1-20 (P1), at 11 cm⁻¹ (A). Its kinetic energy and motion: Br 88%. The arrows give the atoms' displacements, much enlarged and seen along two edges of the cell. Those under 15% of the largest are left out.

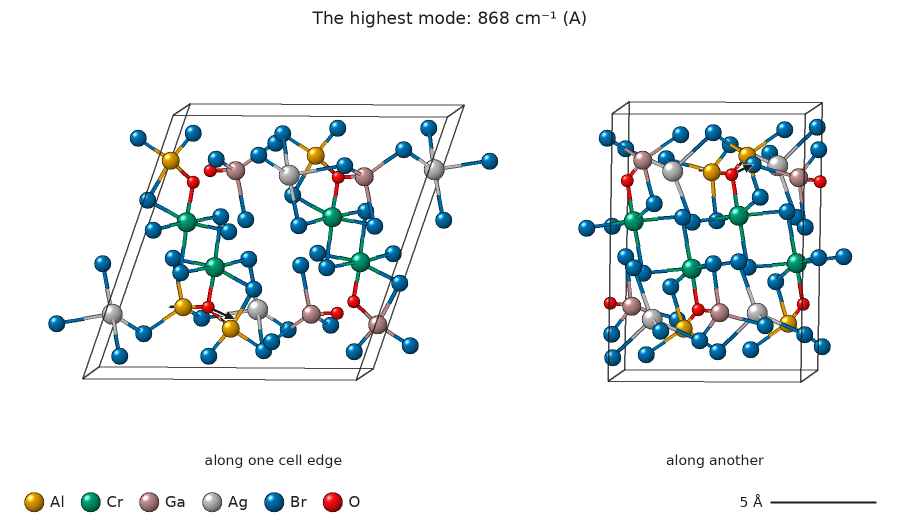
The highest mode of ordering F1-20 (P1), at 868 cm⁻¹ (A). Its kinetic energy and motion: O 79%, Al 20%; stretches Al–O. The arrows give the atoms' displacements, much enlarged and seen along two edges of the cell. Those under 15% of the largest are left out.

#### Convergence and error bars

To test the settings, a mode was frozen in, by 0.03 Å for the atom that moves most, in both senses. The table has its normal coordinate Q in Å √amu, and the returned forces projected on it, in eV/(Å √amu). The frequency is 521.47 times the root of (F₋ − F₊)/2Q.

| Mode | k-mesh | Cutoff (eV) | Q | F₊ | F₋ | cm⁻¹ |
| --- | --- | --- | --- | --- | --- | --- |
| 31 cm⁻¹ (A) | 3×3×3 | 500 | 0.87173 | -0.003065 | 0.003044 | 30.87 |
| 31 cm⁻¹ (A) | 5×4×4 | 500 | 0.87173 | -0.003065 | 0.003044 | 30.87 |
| 31 cm⁻¹ (A) | 3×3×3 | 650 | 0.87173 | -0.003066 | 0.003046 | 30.88 |
| 868 cm⁻¹ (A) | 3×3×3 | 500 | 0.13475 | -0.377700 | 0.372870 | 870.26 |
| 868 cm⁻¹ (A) | 5×4×4 | 500 | 0.13475 | -0.377700 | 0.372870 | 870.26 |
| 868 cm⁻¹ (A) | 3×3×3 | 650 | 0.13475 | -0.377721 | 0.372947 | 870.31 |

So the mode at 31 cm⁻¹ (A) moves by 0.00 for the finer mesh, 0.01 for the higher cutoff, 0.01 for freezing the mode in place of single atoms and 0.06 for the noise in the force constants, which add in quadrature to ±0.1 cm⁻¹.

So the mode at 868 cm⁻¹ (A) moves by 0.00 for the finer mesh, 0.06 for the higher cutoff, 2.37 for freezing the mode in place of single atoms and 0.05 for the noise in the force constants, which add in quadrature to ±2.4 cm⁻¹.

The error bars are numerical, and rounded up. They leave out the functional's own error, which is usually the larger, and all effects of temperature.

#### Against the learned potential

The search kept no frequencies for this cell, so they can't be compared.

```
Our DFT code, r²SCAN+rVV10+U with spin, the search for a lower electronic state: 52 atoms (P-1 at rest), 2×2×2 k-points, 500 eV, 19 s on one NVIDIA GB200 GPU
Our DFT code, r²SCAN+rVV10+U with spin, a relaxation of the cell and the atoms: 52 atoms (P-1 at rest), 3×3×3 k-points, 500 eV, 135 s on one NVIDIA GB200 GPU
Our DFT code, r²SCAN+rVV10+U with spin, the forces and stress at rest: 52 atoms (P-1 at rest), 3×3×3 k-points, 500 eV, 19 s on one NVIDIA GB200 GPU
Our DFT code, r²SCAN+rVV10+U with spin, the forces of a displaced cell: 52 atoms (P-1 at rest), 3×3×3 k-points, 500 eV, 18 s (median of 156 runs) on one NVIDIA GB200 GPU
Our DFT code, r²SCAN+rVV10+U with spin, the forces of a frozen mode: 52 atoms (P-1 at rest), 3×3×3 k-points, 500 eV, 19 s (median of 4 runs) on one NVIDIA GB200 GPU
Our DFT code, r²SCAN+rVV10+U with spin, the forces of a frozen mode: 52 atoms (P-1 at rest), 5×4×4 k-points, 500 eV, 44 s (median of 4 runs) on one NVIDIA GB200 GPU
Our DFT code, r²SCAN+rVV10+U with spin, the forces of a frozen mode: 52 atoms (P-1 at rest), 3×3×3 k-points, 650 eV, 25 s (median of 4 runs) on one NVIDIA GB200 GPU
Our DFT code, r²SCAN+rVV10+U with spin, the search for a lower electronic state: 52 atoms (P1 at rest), 2×2×2 k-points, 500 eV, 21 s on one NVIDIA GB200 GPU
Our DFT code, r²SCAN+rVV10+U with spin, a relaxation of the cell and the atoms: 52 atoms (P1 at rest), 3×3×3 k-points, 500 eV, 150 s on one NVIDIA GB200 GPU
Our DFT code, r²SCAN+rVV10+U with spin, the forces and stress at rest: 52 atoms (P1 at rest), 3×3×3 k-points, 500 eV, 19 s on one NVIDIA GB200 GPU
Our DFT code, r²SCAN+rVV10+U with spin, the forces of a displaced cell: 52 atoms (P1 at rest), 3×3×3 k-points, 500 eV, 18 s (median of 312 runs) on one NVIDIA GB200 GPU
Our DFT code, r²SCAN+rVV10+U with spin, the forces of a frozen mode: 52 atoms (P1 at rest), 3×3×3 k-points, 500 eV, 19 s (median of 4 runs) on one NVIDIA GB200 GPU
Our DFT code, r²SCAN+rVV10+U with spin, the forces of a frozen mode: 52 atoms (P1 at rest), 5×4×4 k-points, 500 eV, 44 s (median of 4 runs) on one NVIDIA GB200 GPU
Our DFT code, r²SCAN+rVV10+U with spin, the forces of a frozen mode: 52 atoms (P1 at rest), 3×3×3 k-points, 650 eV, 25 s (median of 4 runs) on one NVIDIA GB200 GPU
Our DFT code, r²SCAN+rVV10+U with spin, the search for a lower electronic state: 52 atoms (P1 at rest), 2×2×2 k-points, 500 eV, 20 s on one NVIDIA GB200 GPU
Our DFT code, r²SCAN+rVV10+U with spin, a relaxation of the cell and the atoms: 52 atoms (P1 at rest), 3×3×3 k-points, 500 eV, 3.1 min on one NVIDIA GB200 GPU
Our DFT code, r²SCAN+rVV10+U with spin, the forces and stress at rest: 52 atoms (P1 at rest), 3×3×3 k-points, 500 eV, 19 s on one NVIDIA GB200 GPU
Our DFT code, r²SCAN+rVV10+U with spin, the forces of a displaced cell: 52 atoms (P1 at rest), 3×3×3 k-points, 500 eV, 18 s (median of 312 runs) on one NVIDIA GB200 GPU
Our DFT code, r²SCAN+rVV10+U with spin, the forces of a frozen mode: 52 atoms (P1 at rest), 3×3×3 k-points, 500 eV, 19 s (median of 4 runs) on one NVIDIA GB200 GPU
Our DFT code, r²SCAN+rVV10+U with spin, the forces of a frozen mode: 52 atoms (P1 at rest), 5×4×4 k-points, 500 eV, 45 s (median of 4 runs) on one NVIDIA GB200 GPU
Our DFT code, r²SCAN+rVV10+U with spin, the forces of a frozen mode: 52 atoms (P1 at rest), 3×3×3 k-points, 650 eV, 26 s (median of 4 runs) on one NVIDIA GB200 GPU
```

### Limits

Only Γ was calculated, so these modes say nothing of distortions that enlarge the cell. They are harmonic, at 0 K.

## Permittivity and Born charges: polymorph F1 of AlCrGaAgBr8O

Polymorph F1 of AlCrGaAgBr8O has several orderings, and each that is calculated stands for those nearest to it. At 300 K, ordering F1-7 (P-1) stands for 50%, ordering F1-3 (P1) stands for 33% and ordering F1-20 (P1) stands for 14% of the polymorph. Orderings that stand for the other 3% weren't taken further.

### Ordering F1-7 (P-1)

#### The electrons' response

A steady field polarises the electrons while the nuclei stay where they are. Density-functional perturbation theory gives that response, local fields included, here in HSE06 in our DFT code, starting from a mesh of 3×2×2 k-points. The cell is the one that was relaxed for the vibrations, in r²SCAN+rVV10 with a Hubbard U of 3.67 eV on Cr, and the axes are its Cartesian ones. The gap in this run is 2.70 eV.

It printed the following, with the sites numbered from 0 in the order O1, O2, O3, O4, Al1, Al2, Al3, Al4, Cr1, Cr2, Cr3, Cr4, Ga1, Ga2, Ga3, Ga4, Br1, Br2, Br3, Br4, Br5, Br6, Br7, Br8, Br9, Br10, Br11, Br12, Br13, Br14, Br15, Br16, Br17, Br18, Br19, Br20, Br21, Br22, Br23, Br24, Br25, Br26, Br27, Br28, Br29, Br30, Br31, Br32, Ag1, Ag2, Ag3, Ag4.

```
  ε∞ (high-frequency dielectric tensor):
        3.338600    -0.233667     0.118779
       -0.233669     3.240266    -0.023913
        0.118781    -0.023914     3.185085
  Born effective charges Z* (e; rows j = field, columns β = displacement):
    site 0:
        -1.68168   -0.63786   -0.13661
        -0.71491   -1.91106    0.11084
        -0.07110    0.09503   -2.46333
    site 1:
        -1.68168   -0.63786   -0.13661
        -0.71492   -1.91107    0.11084
        -0.07110    0.09504   -2.46332
    site 2:
        -1.62120   -0.47973   -0.16285
        -0.55337   -1.82110    0.06329
        -0.11679    0.04979   -2.44730
    site 3:
        -1.62120   -0.47973   -0.16285
        -0.55337   -1.82110    0.06329
        -0.11679    0.04979   -2.44730
    site 4:
         2.34630   -0.58233   -0.02291
        -0.38819    1.92738   -0.13971
        -0.16837    0.05320    3.00389
    site 5:
         2.34630   -0.58233   -0.02291
        -0.38819    1.92738   -0.13971
        -0.16837    0.05320    3.00389
    site 6:
         2.33924   -0.33044    0.19657
        -0.25862    2.71630    0.63599
         0.36166    0.44062    2.37987
    site 7:
         2.33924   -0.33044    0.19657
        -0.25863    2.71630    0.63599
         0.36166    0.44062    2.37987
    site 8:
         2.65731   -0.05966    0.36471
        -0.20676    2.35723   -0.18710
         0.50563   -0.25289    2.34818
    site 9:
         2.65731   -0.05966    0.36471
        -0.20676    2.35723   -0.18710
         0.50563   -0.25289    2.34819
    site 10:
         2.65405   -0.06315    0.29973
        -0.18124    2.38298   -0.21673
         0.49229   -0.29114    2.20053
    site 11:
         2.65405   -0.06315    0.29972
        -0.18124    2.38298   -0.21673
         0.49229   -0.29114    2.20053
    site 12:
         2.41416   -0.24296    0.24923
        -0.16647    2.76883    0.64276
         0.32840    0.40084    2.38155
    site 13:
         2.41416   -0.24296    0.24922
        -0.16647    2.76884    0.64276
         0.32840    0.40084    2.38155
    site 14:
         2.37884   -0.52347   -0.10537
        -0.30298    1.96606   -0.20556
        -0.15983    0.02892    3.06038
    site 15:
         2.37884   -0.52348   -0.10538
        -0.30299    1.96605   -0.20556
        -0.15983    0.02892    3.06038
    site 16:
        -0.49807   -0.44380    0.03420
        -0.46986   -0.82626    0.16073
        -0.02744    0.05363   -1.02917
    site 17:
        -1.02445    0.37248   -0.10532
         0.34237   -0.56932    0.22651
        -0.11818    0.22077   -0.88071
    site 18:
        -0.95602    0.34202    0.29064
         0.28335   -0.59479   -0.19003
         0.38547   -0.30673   -0.92019
    site 19:
        -0.95633    0.44254   -0.31814
         0.46534   -0.46304   -0.07840
        -0.42459    0.01685   -0.91864
    site 20:
        -1.02444    0.37248   -0.10532
         0.34237   -0.56932    0.22651
        -0.11818    0.22077   -0.88071
    site 21:
        -0.49807   -0.44380    0.03419
        -0.46986   -0.82626    0.16073
        -0.02744    0.05362   -1.02917
    site 22:
        -0.95633    0.44254   -0.31814
         0.46535   -0.46304   -0.07840
        -0.42459    0.01685   -0.91863
    site 23:
        -0.95602    0.34202    0.29064
         0.28335   -0.59479   -0.19003
         0.38547   -0.30673   -0.92018
    site 24:
        -0.74906    0.50959    0.05649
         0.48960   -1.17442   -0.31208
         0.07640   -0.27166   -0.58795
    site 25:
        -0.48241   -0.47757   -0.12098
        -0.41449   -0.90350    0.01098
        -0.14730    0.08504   -0.97558
    site 26:
        -1.19808    0.65490   -0.11606
         0.62084   -0.76998   -0.01787
        -0.17457    0.07410   -0.57662
    site 27:
        -0.74906    0.50959    0.05649
         0.48960   -1.17442   -0.31208
         0.07640   -0.27166   -0.58795
    site 28:
        -1.01020    0.22647   -0.20485
         0.29497   -1.05884    0.01244
        -0.21521   -0.01020   -0.48949
    site 29:
        -1.19808    0.65490   -0.11607
         0.62084   -0.76998   -0.01787
        -0.17457    0.07410   -0.57662
    site 30:
        -0.48241   -0.47757   -0.12099
        -0.41450   -0.90350    0.01098
        -0.14730    0.08504   -0.97558
    site 31:
        -1.01020    0.22647   -0.20485
         0.29497   -1.05884    0.01244
        -0.21521   -0.01020   -0.48949
    site 32:
        -0.51204   -0.46758   -0.00238
        -0.49500   -0.84283    0.09814
        -0.05925    0.02097   -1.11313
    site 33:
        -1.01994    0.36067   -0.10766
         0.31669   -0.60601    0.22395
        -0.06607    0.19958   -0.89699
    site 34:
        -0.96770    0.37029    0.28302
         0.28549   -0.53444   -0.14690
         0.36286   -0.28950   -0.82992
    site 35:
        -0.93535    0.43805   -0.31234
         0.45759   -0.44001   -0.06903
        -0.41734    0.02806   -0.87966
    site 36:
        -1.01994    0.36067   -0.10765
         0.31669   -0.60601    0.22395
        -0.06607    0.19958   -0.89699
    site 37:
        -0.51204   -0.46758   -0.00238
        -0.49500   -0.84283    0.09813
        -0.05925    0.02096   -1.11313
    site 38:
        -0.93536    0.43805   -0.31234
         0.45760   -0.44001   -0.06903
        -0.41734    0.02806   -0.87965
    site 39:
        -0.96770    0.37029    0.28302
         0.28549   -0.53444   -0.14690
         0.36286   -0.28950   -0.82992
    site 40:
        -0.78402    0.52689    0.07858
         0.47826   -1.21466   -0.33966
         0.05935   -0.29030   -0.63996
    site 41:
        -0.46975   -0.47566   -0.13239
        -0.41989   -0.89579   -0.03127
        -0.13869    0.05391   -0.84532
    site 42:
        -1.19040    0.63847   -0.10510
         0.61941   -0.76526   -0.02915
        -0.13337    0.04886   -0.58143
    site 43:
        -0.78402    0.52689    0.07858
         0.47826   -1.21466   -0.33966
         0.05935   -0.29030   -0.63996
    site 44:
        -0.99477    0.24981   -0.21088
         0.28015   -1.01816    0.00649
        -0.21092   -0.00092   -0.45938
    site 45:
        -1.19040    0.63846   -0.10510
         0.61940   -0.76526   -0.02915
        -0.13337    0.04886   -0.58143
    site 46:
        -0.46975   -0.47566   -0.13239
        -0.41990   -0.89579   -0.03127
        -0.13869    0.05391   -0.84532
    site 47:
        -0.99477    0.24981   -0.21088
         0.28015   -1.01816    0.00649
        -0.21092   -0.00092   -0.45938
    site 48:
         1.12756   -0.16448    0.16868
        -0.18342    1.15189   -0.12691
         0.02840   -0.07137    1.08207
    site 49:
         1.12756   -0.16448    0.16868
        -0.18342    1.15189   -0.12691
         0.02840   -0.07137    1.08207
    site 50:
         1.13399   -0.18346    0.14201
        -0.17884    1.13880   -0.10173
         0.04855   -0.08548    1.07827
    site 51:
         1.13399   -0.18346    0.14200
        -0.17884    1.13880   -0.10173
         0.04855   -0.08548    1.07827
  Z* charge neutrality: 8.914e-4 e pre-enforcement
```

The principal values of the electronic permittivity ε∞ are 3.027, 3.177 and 3.559, with a mean of 3.255. Their square roots, 1.740, 1.782 and 1.887, are the refractive indices well below the gap and above the vibrations.

The log of the vibrations tells of the spins and the U.

With spin, this code has no perturbation theory for an electric field in r²SCAN, so that is in the hybrid HSE06, without a U, on the same structure and in the same spin order.

#### Born charges

A Born charge Z*(αβ) is the dipole along α that appears for each Å that the atom moves along β, which is also the force along β in a field along α. The charges have to sum to zero over the cell. Our DFT code's raw ones missed that by 0.00089 e, which it took off itself. The printed tensors come to the following in e, for one atom of each site:

| Site | Atoms | Mean | Principal values of the symmetric part |
| --- | --- | --- | --- |
| O1 | 2 | -2.019 | -2.49 -2.47 -1.09 |
| O3 | 2 | -1.963 | -2.47 -2.24 -1.18 |
| Al1 | 2 | 2.426 | 1.60 2.66 3.02 |
| Al3 | 2 | 2.478 | 1.72 2.59 3.12 |
| Cr1 | 2 | 2.454 | 2.00 2.31 3.05 |
| Cr3 | 2 | 2.413 | 1.91 2.35 2.98 |
| Ga1 | 2 | 2.522 | 1.81 2.62 3.13 |
| Ga3 | 2 | 2.468 | 1.70 2.62 3.09 |
| Br1 | 2 | -0.784 | -1.20 -0.98 -0.17 |
| Br2 | 2 | -0.825 | -1.32 -0.82 -0.33 |
| Br3 | 2 | -0.824 | -1.46 -0.60 -0.41 |
| Br4 | 2 | -0.779 | -1.42 -0.79 -0.13 |
| Br9 | 2 | -0.837 | -1.58 -0.57 -0.35 |
| Br10 | 2 | -0.787 | -1.19 -0.99 -0.18 |
| Br11 | 2 | -0.848 | -1.67 -0.57 -0.30 |
| Br13 | 2 | -0.853 | -1.32 -0.83 -0.40 |
| Br17 | 2 | -0.823 | -1.20 -1.11 -0.16 |
| Br18 | 2 | -0.841 | -1.30 -0.85 -0.37 |
| Br19 | 2 | -0.777 | -1.41 -0.57 -0.35 |
| Br20 | 2 | -0.752 | -1.39 -0.75 -0.12 |
| Br25 | 2 | -0.880 | -1.64 -0.62 -0.38 |
| Br26 | 2 | -0.737 | -1.19 -0.85 -0.17 |
| Br27 | 2 | -0.846 | -1.65 -0.59 -0.30 |
| Br29 | 2 | -0.824 | -1.30 -0.80 -0.37 |
| Ag1 | 2 | 1.121 | 0.97 1.02 1.38 |
| Ag3 | 2 | 1.117 | 0.96 1.02 1.38 |

The mean Born charges are -1.99 on O (nominally -2), +2.45 on Al (nominally +3), +2.43 on Cr (nominally +3), +2.49 on Ga (nominally +3), -0.81 on Br (nominally -1) and +1.12 on Ag (nominally +1). A Born charge differs from the ion's own charge because electrons shift along the bonds as their lengths change. The nominal charges are only those assumed for the formula, and needn't be the ions' own.

#### The lattice's part

In a slow field the ions move too, along the modes that were calculated for the vibrations at Γ. A mode with the mass-weighted eigenvector e has the dipole p(α) = Σ Z*(αβ) e(β)/√m, summed over the atoms, and adds 4π(e²/4πε₀) p(α) p(β)/(V ω²) to the permittivity, where e²/4πε₀ = 14.400 eV Å.

For the mode that adds most, at 31 cm⁻¹ (Au), |p|² is 0.01574 e²/amu, ω² is 0.00348 eV/Å²/amu and V is 1535.49 Å³. So it adds 4π × 14.400 × 0.01574/(1535.49 × 0.00348) = 0.533 to the trace, or 0.178 to the mean. All the real modes that carry a dipole follow.

| cm⁻¹ | Symmetry | Dipole p (e/√amu) | Δε xx | yy | zz | yz | xz | xy | Mean |
| --- | --- | --- | --- | --- | --- | --- | --- | --- | --- |
| 11.0 | Au | -0.0015 -0.0033 -0.0006 | 0.001 | 0.003 | 0.000 | 0.001 | 0.000 | 0.001 | 0.001 |
| 21.1 | Au | -0.0029 0.0067 0.0026 | 0.001 | 0.003 | 0.000 | 0.001 | -0.001 | -0.001 | 0.001 |
| 24.3 | Au | 0.0220 -0.0051 -0.0153 | 0.026 | 0.001 | 0.013 | 0.004 | -0.018 | -0.006 | 0.013 |
| 25.0 | Au | 0.0386 -0.0146 -0.0250 | 0.076 | 0.011 | 0.032 | 0.019 | -0.049 | -0.029 | 0.040 |
| 26.1 | Au | -0.0108 -0.0030 0.0125 | 0.006 | 0.000 | 0.007 | -0.002 | -0.006 | 0.002 | 0.004 |
| 27.5 | Au | -0.0089 -0.0429 0.0227 | 0.003 | 0.078 | 0.022 | -0.041 | -0.009 | 0.016 | 0.034 |
| 30.7 | Au | 0.0097 -0.1242 -0.0148 | 0.003 | 0.523 | 0.007 | 0.062 | -0.005 | -0.041 | 0.178 |
| 37.1 | Au | 0.0049 -0.0061 0.0201 | 0.001 | 0.001 | 0.009 | -0.003 | 0.002 | -0.001 | 0.004 |
| 38.8 | Au | -0.0365 -0.0302 -0.0814 | 0.028 | 0.019 | 0.141 | 0.052 | 0.063 | 0.023 | 0.063 |
| 43.0 | Au | -0.0006 -0.0036 -0.0047 | 0.000 | 0.000 | 0.000 | 0.000 | 0.000 | 0.000 | 0.000 |
| 46.0 | Au | 0.0257 0.0244 -0.0365 | 0.010 | 0.009 | 0.020 | -0.013 | -0.014 | 0.009 | 0.013 |
| 47.9 | Au | -0.0044 0.0018 0.0003 | 0.000 | 0.000 | 0.000 | 0.000 | 0.000 | 0.000 | 0.000 |
| 48.9 | Au | 0.0256 0.0010 -0.0133 | 0.009 | 0.000 | 0.002 | 0.000 | -0.005 | 0.000 | 0.004 |
| 49.8 | Au | -0.0340 0.0042 0.0218 | 0.015 | 0.000 | 0.006 | 0.001 | -0.010 | -0.002 | 0.007 |
| 51.6 | Au | 0.0361 -0.0102 -0.0189 | 0.016 | 0.001 | 0.004 | 0.002 | -0.008 | -0.004 | 0.007 |
| 52.5 | Au | 0.0684 -0.0006 -0.0229 | 0.054 | 0.000 | 0.006 | 0.000 | -0.018 | 0.000 | 0.020 |
| 55.6 | Au | 0.0654 -0.0863 0.0184 | 0.044 | 0.077 | 0.004 | -0.016 | 0.012 | -0.058 | 0.042 |
| 56.2 | Au | 0.0085 0.0035 -0.0157 | 0.001 | 0.000 | 0.002 | -0.001 | -0.001 | 0.000 | 0.001 |
| 65.0 | Au | 0.0218 0.0008 0.0003 | 0.004 | 0.000 | 0.000 | 0.000 | 0.000 | 0.000 | 0.001 |
| 66.8 | Au | -0.0219 -0.0126 -0.0843 | 0.003 | 0.001 | 0.051 | 0.008 | 0.013 | 0.002 | 0.019 |
| 74.4 | Au | 0.0044 0.0017 -0.0041 | 0.000 | 0.000 | 0.000 | 0.000 | 0.000 | 0.000 | 0.000 |
| 77.0 | Au | 0.0545 -0.0211 -0.0088 | 0.016 | 0.002 | 0.000 | 0.001 | -0.003 | -0.006 | 0.006 |
| 79.0 | Au | -0.0272 -0.0310 -0.0076 | 0.004 | 0.005 | 0.000 | 0.001 | 0.001 | 0.004 | 0.003 |
| 81.2 | Au | 0.0998 -0.0568 -0.0100 | 0.048 | 0.016 | 0.000 | 0.003 | -0.005 | -0.028 | 0.021 |
| 85.6 | Au | 0.0333 -0.1642 -0.0292 | 0.005 | 0.118 | 0.004 | 0.021 | -0.004 | -0.024 | 0.042 |
| 86.1 | Au | -0.0004 0.0612 0.0245 | 0.000 | 0.016 | 0.003 | 0.006 | 0.000 | 0.000 | 0.006 |
| 88.4 | Au | -0.0411 -0.1516 -0.0135 | 0.007 | 0.094 | 0.001 | 0.008 | 0.002 | 0.026 | 0.034 |
| 91.6 | Au | 0.0401 0.0057 0.0022 | 0.006 | 0.000 | 0.000 | 0.000 | 0.000 | 0.001 | 0.002 |
| 93.3 | Au | 0.0202 -0.0639 0.0047 | 0.001 | 0.015 | 0.000 | -0.001 | 0.000 | -0.005 | 0.006 |
| 96.0 | Au | -0.0443 0.0073 -0.0074 | 0.007 | 0.000 | 0.000 | 0.000 | 0.001 | -0.001 | 0.002 |
| 99.2 | Au | 0.0536 -0.0381 -0.0446 | 0.009 | 0.005 | 0.006 | 0.006 | -0.008 | -0.007 | 0.007 |
| 101.9 | Au | -0.0326 0.0613 0.0553 | 0.003 | 0.012 | 0.009 | 0.010 | -0.006 | -0.006 | 0.008 |
| 104.2 | Au | -0.0545 -0.1208 -0.0254 | 0.009 | 0.043 | 0.002 | 0.009 | 0.004 | 0.019 | 0.018 |
| 106.6 | Au | 0.0926 -0.0489 -0.1252 | 0.024 | 0.007 | 0.044 | 0.017 | -0.033 | -0.013 | 0.025 |
| 108.4 | Au | 0.0539 -0.0269 -0.0857 | 0.008 | 0.002 | 0.020 | 0.006 | -0.013 | -0.004 | 0.010 |
| 113.4 | Au | 0.0636 0.0211 -0.0357 | 0.010 | 0.001 | 0.003 | -0.002 | -0.006 | 0.003 | 0.005 |
| 114.6 | Au | -0.0304 -0.0295 0.0417 | 0.002 | 0.002 | 0.004 | -0.003 | -0.003 | 0.002 | 0.003 |
| 119.3 | Au | 0.0268 0.0263 0.0761 | 0.002 | 0.002 | 0.013 | 0.005 | 0.005 | 0.002 | 0.005 |
| 124.3 | Au | 0.0000 0.0859 -0.0303 | 0.000 | 0.015 | 0.002 | -0.005 | 0.000 | 0.000 | 0.006 |
| 128.0 | Au | -0.0921 0.1462 -0.0309 | 0.017 | 0.042 | 0.002 | -0.009 | 0.006 | -0.026 | 0.020 |
| 133.1 | Au | -0.0043 -0.0169 0.0987 | 0.000 | 0.001 | 0.018 | -0.003 | -0.001 | 0.000 | 0.006 |
| 138.2 | Au | -0.1445 -0.1338 0.0949 | 0.035 | 0.030 | 0.015 | -0.021 | -0.023 | 0.032 | 0.027 |
| 140.2 | Au | 0.0714 0.0317 0.2192 | 0.008 | 0.002 | 0.078 | 0.011 | 0.026 | 0.004 | 0.029 |
| 147.9 | Au | 0.0644 0.0396 0.0473 | 0.006 | 0.002 | 0.003 | 0.003 | 0.004 | 0.004 | 0.004 |
| 153.0 | Au | -0.0245 -0.1111 0.1413 | 0.001 | 0.017 | 0.027 | -0.021 | -0.005 | 0.004 | 0.015 |
| 156.6 | Au | 0.0432 0.0183 0.0340 | 0.002 | 0.000 | 0.002 | 0.001 | 0.002 | 0.001 | 0.001 |
| 158.3 | Au | 0.1692 0.0462 0.1373 | 0.037 | 0.003 | 0.024 | 0.008 | 0.030 | 0.010 | 0.021 |
| 168.3 | Au | -0.0019 -0.0362 0.0037 | 0.000 | 0.001 | 0.000 | 0.000 | 0.000 | 0.000 | 0.001 |
| 170.7 | Au | -0.1733 0.0738 -0.1338 | 0.033 | 0.006 | 0.020 | -0.011 | 0.026 | -0.014 | 0.020 |
| 183.4 | Au | 0.0741 -0.0043 0.0662 | 0.005 | 0.000 | 0.004 | 0.000 | 0.005 | 0.000 | 0.003 |
| 190.1 | Au | -0.0361 -0.0236 0.0409 | 0.001 | 0.000 | 0.001 | -0.001 | -0.001 | 0.001 | 0.001 |
| 194.4 | Au | -0.0474 0.0134 -0.0290 | 0.002 | 0.000 | 0.001 | 0.000 | 0.001 | -0.001 | 0.001 |
| 220.1 | Au | 0.0363 -0.0302 -0.1421 | 0.001 | 0.001 | 0.013 | 0.003 | -0.003 | -0.001 | 0.005 |
| 232.4 | Au | -0.1444 -0.2693 0.1087 | 0.012 | 0.043 | 0.007 | -0.017 | -0.009 | 0.023 | 0.021 |
| 235.7 | Au | 0.1630 0.2672 -0.1511 | 0.015 | 0.041 | 0.013 | -0.023 | -0.014 | 0.025 | 0.023 |
| 240.0 | Au | -0.1192 -0.3112 0.0677 | 0.008 | 0.054 | 0.003 | -0.012 | -0.004 | 0.021 | 0.021 |
| 251.0 | Au | -0.2401 -0.0934 -0.4403 | 0.029 | 0.004 | 0.099 | 0.021 | 0.054 | 0.011 | 0.044 |
| 258.7 | Au | 0.4148 -0.1477 0.2653 | 0.082 | 0.010 | 0.034 | -0.019 | 0.053 | -0.029 | 0.042 |
| 263.0 | Au | -0.1168 -0.0978 -0.3506 | 0.006 | 0.004 | 0.057 | 0.016 | 0.019 | 0.005 | 0.023 |
| 273.8 | Au | -0.2009 -0.3932 0.1605 | 0.017 | 0.066 | 0.011 | -0.027 | -0.014 | 0.034 | 0.031 |
| 283.4 | Au | -0.0794 -0.1390 0.0943 | 0.003 | 0.008 | 0.004 | -0.005 | -0.003 | 0.004 | 0.005 |
| 292.2 | Au | -0.1063 -0.0684 0.0561 | 0.004 | 0.002 | 0.001 | -0.001 | -0.002 | 0.003 | 0.002 |
| 296.8 | Au | 0.6221 -0.5451 -0.0274 | 0.141 | 0.108 | 0.000 | 0.005 | -0.006 | -0.123 | 0.083 |
| 303.1 | Au | -0.1623 0.1502 0.0020 | 0.009 | 0.008 | 0.000 | 0.000 | 0.000 | -0.009 | 0.006 |
| 317.7 | Au | -0.5787 0.4464 0.0736 | 0.106 | 0.063 | 0.002 | 0.010 | -0.014 | -0.082 | 0.057 |
| 340.7 | Au | 0.0598 -0.0669 -0.1689 | 0.001 | 0.001 | 0.008 | 0.003 | -0.003 | -0.001 | 0.003 |
| 355.8 | Au | 0.2244 0.0822 0.7336 | 0.013 | 0.002 | 0.136 | 0.015 | 0.042 | 0.005 | 0.050 |
| 394.1 | Au | 0.1407 -0.1097 -0.1199 | 0.004 | 0.002 | 0.003 | 0.003 | -0.003 | -0.003 | 0.003 |
| 421.2 | Au | 0.4244 -0.4859 0.0114 | 0.033 | 0.043 | 0.000 | -0.001 | 0.001 | -0.037 | 0.025 |
| 454.2 | Au | 0.7087 -0.5759 -0.1785 | 0.078 | 0.052 | 0.005 | 0.016 | -0.020 | -0.063 | 0.045 |
| 469.9 | Au | -0.2926 0.0785 -0.4092 | 0.012 | 0.001 | 0.024 | -0.005 | 0.017 | -0.003 | 0.013 |
| 550.2 | Au | 0.2680 0.2009 1.2004 | 0.008 | 0.004 | 0.153 | 0.026 | 0.034 | 0.006 | 0.055 |
| 569.7 | Au | -0.1434 -0.1957 -0.8857 | 0.002 | 0.004 | 0.077 | 0.017 | 0.013 | 0.003 | 0.028 |
| 742.0 | Au | -0.6078 -0.7531 0.2610 | 0.022 | 0.033 | 0.004 | -0.011 | -0.009 | 0.027 | 0.019 |
| 868.3 | Au | -0.6215 -0.7954 0.2656 | 0.016 | 0.027 | 0.003 | -0.009 | -0.007 | 0.021 | 0.015 |

With ε∞, the static permittivity is:

```
 4.572  -0.509   0.189
-0.509   5.010   0.093
 0.189   0.093   4.479
```

Its principal values are 4.12, 4.60 and 5.35, with a mean of 4.69, of which the lattice gives 31%. It is the value at fixed cell shape, harmonic and at 0 K.

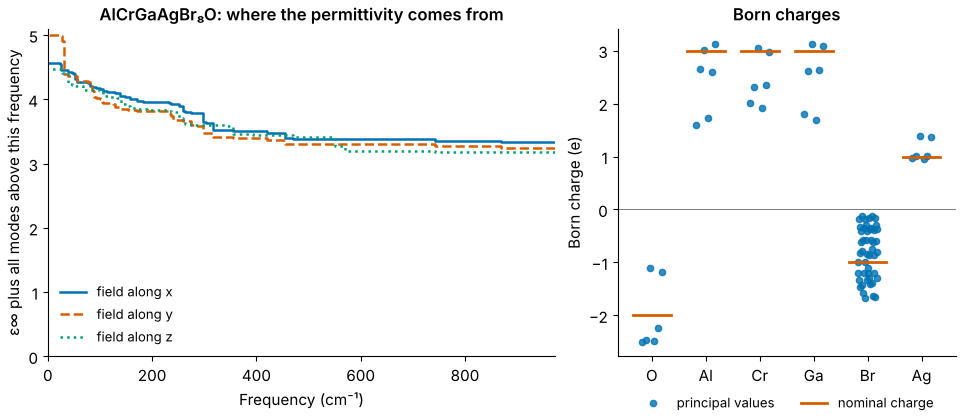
Left: the diagonal entries of the permittivity of ordering F1-7 (P-1), as ε∞ plus what each real polar mode adds, summed from the highest mode down, so that they reach the static values at zero frequency. Right: the three principal values of the Born charge of each site, by element.

#### Longitudinal modes

A long longitudinal wave of polarisation carries its own field, which stiffens it. For a wave along the unit vector q, the dynamical matrix gains 4π(e²/4πε₀) (q·p)(q·p)′/(V q·ε∞·q) between any two polar modes. The table has the polar modes' frequencies in cm⁻¹, in order, without that field and for waves along each axis. A row needn't be one mode throughout, since the field mixes them.

| No field | q along x | q along y | q along z |
| --- | --- | --- | --- |
| 11.0 | 11.0 | 11.0 | 11.0 |
| 21.1 | 21.1 | 21.1 | 21.1 |
| 24.3 | 24.4 | 24.3 | 24.4 |
| 25.0 | 25.2 | 25.0 | 25.1 |
| 26.1 | 26.1 | 26.1 | 26.1 |
| 27.5 | 27.5 | 27.7 | 27.6 |
| 30.7 | 30.8 | 32.5 | 30.8 |
| 37.1 | 37.1 | 37.1 | 37.1 |
| 38.8 | 38.9 | 38.9 | 39.4 |
| 43.0 | 43.0 | 43.0 | 43.0 |
| 46.0 | 46.1 | 46.1 | 46.1 |
| 47.9 | 47.9 | 47.9 | 47.9 |
| 48.9 | 49.0 | 48.9 | 49.0 |
| 49.8 | 49.9 | 49.8 | 49.9 |
| 51.6 | 51.7 | 51.6 | 51.7 |
| 52.5 | 52.8 | 52.5 | 52.5 |
| 55.6 | 55.9 | 56.1 | 55.6 |
| 56.2 | 56.2 | 56.2 | 56.2 |
| 65.0 | 65.0 | 65.0 | 65.0 |
| 66.8 | 66.8 | 66.8 | 67.2 |
| 74.4 | 74.4 | 74.4 | 74.4 |
| 77.0 | 77.1 | 77.0 | 77.0 |
| 79.0 | 79.1 | 79.1 | 79.0 |
| 81.2 | 81.7 | 81.4 | 81.2 |
| 85.6 | 85.6 | 86.0 | 85.6 |
| 86.1 | 86.1 | 86.6 | 86.1 |
| 88.4 | 88.5 | 89.8 | 88.5 |
| 91.6 | 91.6 | 91.6 | 91.6 |
| 93.3 | 93.3 | 93.5 | 93.3 |
| 96.0 | 96.1 | 96.0 | 96.0 |
| 99.2 | 99.3 | 99.3 | 99.3 |
| 101.9 | 102.0 | 102.1 | 102.0 |
| 104.2 | 104.3 | 104.8 | 104.2 |
| 106.6 | 106.9 | 106.7 | 107.1 |
| 108.4 | 108.5 | 108.4 | 108.7 |
| 113.4 | 113.6 | 113.5 | 113.5 |
| 114.6 | 114.6 | 114.6 | 114.7 |
| 119.3 | 119.3 | 119.3 | 119.5 |
| 124.3 | 124.3 | 124.5 | 124.3 |
| 128.0 | 128.2 | 128.7 | 128.0 |
| 133.1 | 133.1 | 133.1 | 133.4 |
| 138.2 | 138.7 | 138.7 | 138.3 |
| 140.2 | 140.4 | 140.2 | 141.6 |
| 147.9 | 148.0 | 147.9 | 148.0 |
| 153.0 | 153.1 | 153.4 | 153.6 |
| 156.6 | 156.7 | 156.6 | 156.7 |
| 158.3 | 159.0 | 158.4 | 158.9 |
| 168.3 | 168.3 | 168.3 | 168.3 |
| 170.7 | 171.4 | 170.8 | 171.1 |
| 183.4 | 183.5 | 183.4 | 183.5 |
| 190.1 | 190.2 | 190.2 | 190.2 |
| 194.4 | 194.4 | 194.4 | 194.4 |
| 220.1 | 220.1 | 220.1 | 220.4 |
| 232.4 | 232.7 | 233.2 | 232.6 |
| 235.7 | 236.1 | 236.7 | 236.1 |
| 240.0 | 240.2 | 242.1 | 240.0 |
| 251.0 | 251.6 | 251.1 | 253.3 |
| 258.7 | 261.0 | 259.1 | 259.7 |
| 263.0 | 263.4 | 263.1 | 266.0 |
| 273.8 | 274.4 | 276.0 | 274.4 |
| 283.4 | 283.5 | 283.7 | 283.6 |
| 292.2 | 292.2 | 292.2 | 292.2 |
| 296.8 | 301.1 | 300.9 | 296.8 |
| 303.1 | 304.0 | 304.0 | 303.1 |
| 317.7 | 324.1 | 321.8 | 317.8 |
| 340.7 | 340.7 | 340.8 | 340.9 |
| 355.8 | 356.6 | 355.9 | 363.0 |
| 394.1 | 394.4 | 394.3 | 394.3 |
| 421.2 | 423.1 | 423.9 | 421.2 |
| 454.2 | 459.7 | 458.3 | 454.5 |
| 469.9 | 471.4 | 470.0 | 471.5 |
| 550.2 | 550.9 | 550.6 | 558.6 |
| 569.7 | 569.9 | 570.0 | 582.4 |
| 742.0 | 744.5 | 745.8 | 742.6 |
| 868.3 | 870.5 | 872.1 | 868.7 |

The Lyddane–Sachs–Teller relation checks the bookkeeping: the product of the squared frequencies with the field, over that without it, has to equal ε(0)/ε∞ along q. Along x the product is 1.369, and 4.572/3.339 = 1.369. Along y the product is 1.546, and 5.010/3.240 = 1.546. Along z the product is 1.406, and 4.479/3.185 = 1.406.

Over all directions the highest polar vibration reaches 875 cm⁻¹, against 868 without the field.

#### Error bars

The response was calculated again on the same structure on a mesh of 2×2×2, to see how much rests on the k-points. That run printed:

```
  ε∞ (high-frequency dielectric tensor):
        3.329420    -0.233782     0.118584
       -0.233784     3.239317    -0.023891
        0.118585    -0.023893     3.184811
  Born effective charges Z* (e; rows j = field, columns β = displacement):
    site 0:
        -1.68152   -0.63746   -0.13684
        -0.71503   -1.91110    0.11085
        -0.07111    0.09500   -2.46330
    site 1:
        -1.68152   -0.63746   -0.13684
        -0.71503   -1.91110    0.11085
        -0.07111    0.09500   -2.46330
    site 2:
        -1.62131   -0.47969   -0.16299
        -0.55340   -1.82107    0.06329
        -0.11676    0.04980   -2.44730
    site 3:
        -1.62131   -0.47969   -0.16299
        -0.55340   -1.82107    0.06329
        -0.11676    0.04980   -2.44731
    site 4:
         2.34641   -0.58203   -0.02275
        -0.38815    1.92735   -0.13969
        -0.16836    0.05319    3.00382
    site 5:
         2.34641   -0.58203   -0.02275
        -0.38815    1.92736   -0.13969
        -0.16836    0.05319    3.00382
    site 6:
         2.33964   -0.33034    0.19701
        -0.25864    2.71615    0.63590
         0.36165    0.44061    2.37985
    site 7:
         2.33964   -0.33034    0.19701
        -0.25864    2.71615    0.63591
         0.36166    0.44061    2.37985
    site 8:
         2.65884   -0.06069    0.36412
        -0.20663    2.35721   -0.18702
         0.50561   -0.25287    2.34816
    site 9:
         2.65884   -0.06069    0.36412
        -0.20663    2.35721   -0.18702
         0.50561   -0.25287    2.34816
    site 10:
         2.65560   -0.06409    0.29913
        -0.18112    2.38291   -0.21663
         0.49224   -0.29112    2.20055
    site 11:
         2.65560   -0.06409    0.29913
        -0.18112    2.38291   -0.21663
         0.49224   -0.29112    2.20055
    site 12:
         2.41443   -0.24312    0.24947
        -0.16644    2.76868    0.64266
         0.32840    0.40088    2.38154
    site 13:
         2.41443   -0.24312    0.24947
        -0.16644    2.76868    0.64266
         0.32840    0.40088    2.38154
    site 14:
         2.37883   -0.52310   -0.10483
        -0.30295    1.96605   -0.20558
        -0.15977    0.02890    3.06029
    site 15:
         2.37883   -0.52310   -0.10483
        -0.30295    1.96605   -0.20558
        -0.15977    0.02890    3.06029
    site 16:
        -0.49813   -0.44332    0.03427
        -0.46988   -0.82617    0.16069
        -0.02747    0.05364   -1.02910
    site 17:
        -1.02447    0.37211   -0.10498
         0.34235   -0.56931    0.22651
        -0.11822    0.22075   -0.88082
    site 18:
        -0.95579    0.34182    0.29062
         0.28337   -0.59477   -0.19002
         0.38544   -0.30669   -0.92015
    site 19:
        -0.95665    0.44292   -0.31816
         0.46531   -0.46307   -0.07840
        -0.42457    0.01682   -0.91850
    site 20:
        -1.02447    0.37211   -0.10498
         0.34235   -0.56931    0.22651
        -0.11822    0.22075   -0.88082
    site 21:
        -0.49813   -0.44332    0.03427
        -0.46988   -0.82617    0.16069
        -0.02747    0.05364   -1.02910
    site 22:
        -0.95665    0.44292   -0.31816
         0.46531   -0.46307   -0.07841
        -0.42457    0.01682   -0.91850
    site 23:
        -0.95580    0.34182    0.29062
         0.28337   -0.59477   -0.19002
         0.38543   -0.30669   -0.92015
    site 24:
        -0.74903    0.50957    0.05623
         0.48965   -1.17433   -0.31206
         0.07637   -0.27154   -0.58795
    site 25:
        -0.48288   -0.47718   -0.12105
        -0.41470   -0.90345    0.01103
        -0.14726    0.08497   -0.97576
    site 26:
        -1.19889    0.65456   -0.11557
         0.62101   -0.77006   -0.01796
        -0.17473    0.07415   -0.57658
    site 27:
        -0.74903    0.50957    0.05623
         0.48965   -1.17433   -0.31206
         0.07637   -0.27154   -0.58795
    site 28:
        -1.01054    0.22640   -0.20516
         0.29495   -1.05880    0.01243
        -0.21510   -0.01024   -0.48947
    site 29:
        -1.19889    0.65456   -0.11557
         0.62101   -0.77006   -0.01796
        -0.17473    0.07415   -0.57658
    site 30:
        -0.48288   -0.47718   -0.12106
        -0.41470   -0.90345    0.01103
        -0.14726    0.08497   -0.97576
    site 31:
        -1.01054    0.22640   -0.20516
         0.29495   -1.05880    0.01243
        -0.21510   -0.01024   -0.48947
    site 32:
        -0.51207   -0.46706   -0.00229
        -0.49503   -0.84272    0.09813
        -0.05926    0.02101   -1.11302
    site 33:
        -1.02000    0.36058   -0.10747
         0.31667   -0.60600    0.22395
        -0.06605    0.19958   -0.89704
    site 34:
        -0.96730    0.37001    0.28292
         0.28554   -0.53446   -0.14689
         0.36285   -0.28940   -0.82986
    site 35:
        -0.93569    0.43849   -0.31231
         0.45755   -0.44005   -0.06903
        -0.41731    0.02802   -0.87953
    site 36:
        -1.02000    0.36058   -0.10747
         0.31667   -0.60600    0.22395
        -0.06605    0.19958   -0.89704
    site 37:
        -0.51207   -0.46706   -0.00229
        -0.49503   -0.84272    0.09813
        -0.05926    0.02101   -1.11302
    site 38:
        -0.93569    0.43848   -0.31232
         0.45755   -0.44005   -0.06903
        -0.41731    0.02802   -0.87953
    site 39:
        -0.96730    0.37001    0.28292
         0.28554   -0.53446   -0.14689
         0.36285   -0.28940   -0.82986
    site 40:
        -0.78397    0.52693    0.07839
         0.47831   -1.21463   -0.33967
         0.05933   -0.29020   -0.63995
    site 41:
        -0.47048   -0.47534   -0.13256
        -0.42011   -0.89574   -0.03119
        -0.13863    0.05384   -0.84548
    site 42:
        -1.19102    0.63816   -0.10468
         0.61959   -0.76532   -0.02924
        -0.13352    0.04892   -0.58140
    site 43:
        -0.78397    0.52693    0.07839
         0.47831   -1.21463   -0.33967
         0.05933   -0.29020   -0.63995
    site 44:
        -0.99569    0.24997   -0.21138
         0.28017   -1.01812    0.00650
        -0.21078   -0.00100   -0.45937
    site 45:
        -1.19102    0.63816   -0.10468
         0.61959   -0.76532   -0.02924
        -0.13352    0.04892   -0.58140
    site 46:
        -0.47048   -0.47534   -0.13256
        -0.42011   -0.89574   -0.03119
        -0.13863    0.05384   -0.84548
    site 47:
        -0.99569    0.24997   -0.21138
         0.28017   -1.01812    0.00650
        -0.21078   -0.00100   -0.45937
    site 48:
         1.12767   -0.16459    0.16883
        -0.18348    1.15196   -0.12687
         0.02844   -0.07146    1.08209
    site 49:
         1.12767   -0.16459    0.16883
        -0.18348    1.15196   -0.12687
         0.02844   -0.07146    1.08209
    site 50:
         1.13401   -0.18354    0.14203
        -0.17889    1.13887   -0.10168
         0.04859   -0.08555    1.07829
    site 51:
         1.13401   -0.18354    0.14203
        -0.17889    1.13887   -0.10168
         0.04859   -0.08555    1.07829
  Z* charge neutrality: 8.942e-4 e pre-enforcement
```

Its mean ε∞ is 3.2512, and its Born charges differ from the first run's by at most 0.002 e. Our DFT code warns that this run's mesh is coarse for a field.

The mean of ε∞ is 3.25 ± 0.01. Worked out again, it changes by 0.003 with the field's response from the other k-mesh.

The mean static permittivity is 4.69 ± 0.01. Worked out again, it changes by 0.004 with every frequency raised by 0.05%, as the tests moved the first frozen mode, with its noise added in quadrature; by 0.003 with the field's response from the other k-mesh. In quadrature those give 0.005.

The error bars are numerical, and rounded up. They leave out the functional's own error, which is usually the larger, and all effects of temperature.

### Ordering F1-3 (P1)

#### The electrons' response

A steady field polarises the electrons while the nuclei stay where they are. Density-functional perturbation theory gives that response, local fields included, here in HSE06 in our DFT code, starting from a mesh of 3×2×2 k-points. The cell is the one that was relaxed for the vibrations, in r²SCAN+rVV10 with a Hubbard U of 3.67 eV on Cr, and the axes are its Cartesian ones. The gap in this run is 2.69 eV.

It printed the following, with the sites numbered from 0 in the order O1, O2, O3, O4, Al1, Al2, Al3, Al4, Cr1, Cr2, Cr3, Cr4, Ga1, Ga2, Ga3, Ga4, Br1, Br2, Br3, Br4, Br5, Br6, Br7, Br8, Br9, Br10, Br11, Br12, Br13, Br14, Br15, Br16, Br17, Br18, Br19, Br20, Br21, Br22, Br23, Br24, Br25, Br26, Br27, Br28, Br29, Br30, Br31, Br32, Ag1, Ag2, Ag3, Ag4.

```
  ε∞ (high-frequency dielectric tensor):
        3.333063    -0.232986     0.113362
       -0.232988     3.233835    -0.028295
        0.113363    -0.028296     3.190196
  Born effective charges Z* (e; rows j = field, columns β = displacement):
    site 0:
        -1.67844   -0.62940   -0.13465
        -0.72157   -1.92691    0.11860
        -0.08424    0.09705   -2.43169
    site 1:
        -1.61786   -0.48295   -0.16982
        -0.56167   -1.81182    0.06441
        -0.11191    0.04249   -2.46888
    site 2:
        -1.64207   -0.55245   -0.14457
        -0.62658   -1.86192    0.09364
        -0.06047    0.09048   -2.45641
    site 3:
        -1.64160   -0.55394   -0.15320
        -0.62145   -1.86273    0.08111
        -0.06629    0.09841   -2.49539
    site 4:
         2.31478   -0.32121    0.21921
        -0.23500    2.71065    0.61940
         0.37118    0.44017    2.40498
    site 5:
         2.33175   -0.57488   -0.00754
        -0.36531    1.89758   -0.14154
        -0.14884    0.05484    3.03258
    site 6:
         2.35080   -0.28732    0.22757
        -0.21717    2.72986    0.63660
         0.33278    0.40246    2.32228
    site 7:
         2.34141   -0.28945    0.23973
        -0.22019    2.71431    0.65510
         0.32505    0.41421    2.38860
    site 8:
         2.64950   -0.06246    0.31335
        -0.18604    2.37996   -0.23122
         0.47225   -0.29345    2.20448
    site 9:
         2.65813   -0.05880    0.35738
        -0.19528    2.36350   -0.18289
         0.53293   -0.25783    2.34245
    site 10:
         2.64651   -0.06073    0.30480
        -0.19811    2.35597   -0.22268
         0.48696   -0.29694    2.30548
    site 11:
         2.65949   -0.06132    0.31253
        -0.20251    2.36968   -0.25291
         0.47853   -0.28298    2.28444
    site 12:
         2.36793   -0.54097   -0.03097
        -0.34913    1.95208   -0.13801
        -0.19365    0.03766    3.10617
    site 13:
         2.35489   -0.54318   -0.02793
        -0.33406    1.95040   -0.15230
        -0.15816    0.03895    3.04465
    site 14:
         2.42310   -0.26159    0.22530
        -0.16795    2.79257    0.65812
         0.33048    0.42051    2.36458
    site 15:
         2.38725   -0.53672   -0.11618
        -0.31559    1.99967   -0.21614
        -0.15548    0.00986    3.01433
    site 16:
        -0.50229   -0.45588    0.00967
        -0.48006   -0.81547    0.12439
        -0.05225    0.02806   -1.11068
    site 17:
        -1.00384    0.35736   -0.11760
         0.30170   -0.59039    0.22532
        -0.07701    0.20031   -0.91417
    site 18:
        -0.92287    0.35811    0.28546
         0.30267   -0.54710   -0.17791
         0.40388   -0.31581   -0.85936
    site 19:
        -0.95665    0.43852   -0.30979
         0.45944   -0.46178   -0.07892
        -0.42467    0.02275   -0.92400
    site 20:
        -1.03101    0.38294   -0.10139
         0.35291   -0.59291    0.23463
        -0.11420    0.22934   -0.86741
    site 21:
        -0.48850   -0.44856    0.00031
        -0.46969   -0.82042    0.10699
        -0.05484    0.02581   -1.13722
    site 22:
        -0.93125    0.43413   -0.31857
         0.46609   -0.43941   -0.06582
        -0.41547    0.02517   -0.88158
    site 23:
        -0.90976    0.35623    0.27235
         0.28024   -0.54726   -0.16068
         0.36207   -0.29904   -0.81750
    site 24:
        -0.77261    0.52310    0.06863
         0.46857   -1.21695   -0.32605
         0.06014   -0.28314   -0.65524
    site 25:
        -0.47415   -0.47629   -0.13350
        -0.42741   -0.89257   -0.02950
        -0.13112    0.05554   -0.85697
    site 26:
        -1.20005    0.64443   -0.11270
         0.62301   -0.76407   -0.02620
        -0.15107    0.05399   -0.58276
    site 27:
        -0.76108    0.51952    0.06923
         0.48977   -1.19945   -0.34249
         0.07553   -0.30930   -0.59454
    site 28:
        -1.02341    0.20813   -0.21740
         0.27978   -1.03573    0.00868
        -0.21651   -0.00757   -0.50791
    site 29:
        -1.20061    0.64831   -0.10841
         0.61356   -0.76640   -0.03374
        -0.14836    0.05127   -0.59272
    site 30:
        -0.48211   -0.47759   -0.11582
        -0.41239   -0.91765    0.00869
        -0.15486    0.08286   -0.97030
    site 31:
        -1.02273    0.21680   -0.21605
         0.28720   -1.05762    0.01666
        -0.21760   -0.00630   -0.49558
    site 32:
        -0.50959   -0.46803   -0.00403
        -0.49686   -0.85857    0.09972
        -0.05898    0.02170   -1.10425
    site 33:
        -1.02893    0.36953   -0.10801
         0.34040   -0.56166    0.21646
        -0.11363    0.21945   -0.87571
    site 34:
        -0.95910    0.33297    0.27472
         0.26807   -0.57539   -0.16295
         0.36471   -0.28864   -0.90252
    site 35:
        -0.94344    0.44259   -0.32170
         0.47133   -0.45293   -0.06319
        -0.41798    0.02038   -0.89897
    site 36:
        -1.03637    0.36922   -0.10792
         0.34765   -0.56739    0.21593
        -0.11444    0.21436   -0.86396
    site 37:
        -0.48378   -0.43485    0.03451
        -0.46562   -0.80313    0.16120
        -0.02407    0.05792   -1.02559
    site 38:
        -0.94934    0.43938   -0.30577
         0.45644   -0.44537   -0.06678
        -0.42562    0.03315   -0.90463
    site 39:
        -0.95722    0.37761    0.28903
         0.28971   -0.54284   -0.15311
         0.35589   -0.28165   -0.81414
    site 40:
        -0.77052    0.51325    0.06528
         0.47069   -1.20807   -0.32705
         0.06842   -0.27710   -0.66292
    site 41:
        -0.47830   -0.48169   -0.12108
        -0.42111   -0.91565   -0.01303
        -0.12442    0.07926   -0.87918
    site 42:
        -1.19181    0.64102   -0.10267
         0.60994   -0.76221   -0.02139
        -0.14690    0.06008   -0.56902
    site 43:
        -0.78840    0.52092    0.06687
         0.47698   -1.21128   -0.31485
         0.05576   -0.25051   -0.62075
    site 44:
        -0.99742    0.21709   -0.20730
         0.28155   -1.04307    0.01742
        -0.22246   -0.00192   -0.50226
    site 45:
        -1.19387    0.65127   -0.11752
         0.62805   -0.77165   -0.02393
        -0.16559    0.06907   -0.58853
    site 46:
        -0.48368   -0.48671   -0.11432
        -0.42833   -0.90575   -0.00046
        -0.11917    0.06959   -0.85520
    site 47:
        -1.00210    0.25265   -0.20732
         0.28208   -1.02618    0.00079
        -0.20670   -0.01010   -0.44837
    site 48:
         1.14276   -0.15281    0.15252
        -0.19031    1.14620   -0.10700
         0.04500   -0.06108    1.06492
    site 49:
         1.14377   -0.15667    0.15178
        -0.18164    1.13467   -0.10025
         0.05935   -0.07817    1.08917
    site 50:
         1.14230   -0.18882    0.14503
        -0.18381    1.14382   -0.11462
         0.04950   -0.09011    1.06046
    site 51:
         1.12240   -0.16979    0.16848
        -0.17301    1.13880   -0.11628
         0.04655   -0.07550    1.10675
  Z* charge neutrality: 8.450e-4 e pre-enforcement
```

The principal values of the electronic permittivity ε∞ are 3.028, 3.176 and 3.553, with a mean of 3.252. Their square roots, 1.740, 1.782 and 1.885, are the refractive indices well below the gap and above the vibrations.

The log of the vibrations tells of the spins and the U.

With spin, this code has no perturbation theory for an electric field in r²SCAN, so that is in the hybrid HSE06, without a U, on the same structure and in the same spin order.

#### Born charges

A Born charge Z*(αβ) is the dipole along α that appears for each Å that the atom moves along β, which is also the force along β in a field along α. The charges have to sum to zero over the cell. Our DFT code's raw ones missed that by 0.00085 e, which it took off itself. The printed tensors come to the following in e, for one atom of each site:

| Site | Atoms | Mean | Principal values of the symmetric part |
| --- | --- | --- | --- |
| O1 | 1 | -2.012 | -2.49 -2.45 -1.10 |
| O2 | 1 | -1.966 | -2.49 -2.24 -1.17 |
| O3 | 1 | -1.987 | -2.47 -2.35 -1.14 |
| O4 | 1 | -2.000 | -2.51 -2.35 -1.14 |
| Al1 | 1 | 2.477 | 1.73 2.59 3.11 |
| Al2 | 1 | 2.421 | 1.59 2.63 3.04 |
| Al3 | 1 | 2.468 | 1.74 2.58 3.09 |
| Al4 | 1 | 2.481 | 1.75 2.58 3.11 |
| Cr1 | 1 | 2.411 | 1.91 2.35 2.98 |
| Cr2 | 1 | 2.455 | 1.99 2.32 3.05 |
| Cr3 | 1 | 2.436 | 1.98 2.32 3.01 |
| Cr4 | 1 | 2.438 | 1.96 2.34 3.01 |
| Ga1 | 1 | 2.475 | 1.66 2.64 3.12 |
| Ga2 | 1 | 2.450 | 1.66 2.63 3.06 |
| Ga3 | 1 | 2.527 | 1.80 2.62 3.16 |
| Ga4 | 1 | 2.467 | 1.71 2.65 3.04 |
| Br1 | 1 | -0.809 | -1.19 -1.08 -0.16 |
| Br2 | 1 | -0.836 | -1.29 -0.85 -0.37 |
| Br3 | 1 | -0.776 | -1.43 -0.55 -0.35 |
| Br4 | 1 | -0.781 | -1.42 -0.79 -0.13 |
| Br5 | 1 | -0.830 | -1.34 -0.82 -0.34 |
| Br6 | 1 | -0.815 | -1.18 -1.10 -0.16 |
| Br7 | 1 | -0.751 | -1.39 -0.75 -0.11 |
| Br8 | 1 | -0.758 | -1.37 -0.55 -0.36 |
| Br9 | 1 | -0.882 | -1.63 -0.63 -0.39 |
| Br10 | 1 | -0.741 | -1.19 -0.87 -0.17 |
| Br11 | 1 | -0.849 | -1.66 -0.59 -0.30 |
| Br12 | 1 | -0.852 | -1.63 -0.58 -0.35 |
| Br13 | 1 | -0.856 | -1.30 -0.85 -0.42 |
| Br14 | 1 | -0.853 | -1.66 -0.60 -0.30 |
| Br15 | 1 | -0.790 | -1.20 -0.99 -0.18 |
| Br16 | 1 | -0.859 | -1.32 -0.85 -0.41 |
| Br17 | 1 | -0.824 | -1.21 -1.10 -0.17 |
| Br18 | 1 | -0.822 | -1.32 -0.82 -0.33 |
| Br19 | 1 | -0.812 | -1.42 -0.61 -0.40 |
| Br20 | 1 | -0.765 | -1.41 -0.77 -0.12 |
| Br21 | 1 | -0.823 | -1.32 -0.81 -0.34 |
| Br22 | 1 | -0.771 | -1.18 -0.97 -0.16 |
| Br23 | 1 | -0.766 | -1.41 -0.76 -0.13 |
| Br24 | 1 | -0.771 | -1.40 -0.56 -0.35 |
| Br25 | 1 | -0.881 | -1.62 -0.63 -0.39 |
| Br26 | 1 | -0.758 | -1.20 -0.90 -0.17 |
| Br27 | 1 | -0.841 | -1.65 -0.57 -0.30 |
| Br28 | 1 | -0.873 | -1.62 -0.61 -0.39 |
| Br29 | 1 | -0.848 | -1.30 -0.83 -0.41 |
| Br30 | 1 | -0.851 | -1.67 -0.59 -0.29 |
| Br31 | 1 | -0.748 | -1.20 -0.87 -0.17 |
| Br32 | 1 | -0.826 | -1.31 -0.81 -0.37 |
| Ag1 | 1 | 1.118 | 0.97 1.01 1.37 |
| Ag2 | 1 | 1.123 | 0.97 1.02 1.37 |
| Ag3 | 1 | 1.116 | 0.96 1.00 1.39 |
| Ag4 | 1 | 1.123 | 0.96 1.03 1.38 |

The mean Born charges are -1.99 on O (nominally -2), +2.46 on Al (nominally +3), +2.43 on Cr (nominally +3), +2.48 on Ga (nominally +3), -0.81 on Br (nominally -1) and +1.12 on Ag (nominally +1). A Born charge differs from the ion's own charge because electrons shift along the bonds as their lengths change. The nominal charges are only those assumed for the formula, and needn't be the ions' own.

#### The lattice's part

In a slow field the ions move too, along the modes that were calculated for the vibrations at Γ. A mode with the mass-weighted eigenvector e has the dipole p(α) = Σ Z*(αβ) e(β)/√m, summed over the atoms, and adds 4π(e²/4πε₀) p(α) p(β)/(V ω²) to the permittivity, where e²/4πε₀ = 14.400 eV Å.

For the mode that adds most, at 31 cm⁻¹ (A), |p|² is 0.01296 e²/amu, ω² is 0.00350 eV/Å²/amu and V is 1535.50 Å³. So it adds 4π × 14.400 × 0.01296/(1535.50 × 0.00350) = 0.437 to the trace, or 0.146 to the mean. All the real modes that carry a dipole follow.

| cm⁻¹ | Symmetry | Dipole p (e/√amu) | Δε xx | yy | zz | yz | xz | xy | Mean |
| --- | --- | --- | --- | --- | --- | --- | --- | --- | --- |
| 11.2 | A | -0.0008 0.0003 0.0006 | 0.000 | 0.000 | 0.000 | 0.000 | 0.000 | 0.000 | 0.000 |
| 16.4 | A | -0.0028 0.0016 0.0004 | 0.001 | 0.000 | 0.000 | 0.000 | 0.000 | -0.001 | 0.000 |
| 20.8 | A | -0.0010 -0.0010 0.0006 | 0.000 | 0.000 | 0.000 | 0.000 | 0.000 | 0.000 | 0.000 |
| 21.2 | A | -0.0032 0.0020 -0.0004 | 0.001 | 0.000 | 0.000 | 0.000 | 0.000 | 0.000 | 0.000 |
| 23.7 | A | -0.0070 0.0016 0.0034 | 0.003 | 0.000 | 0.001 | 0.000 | -0.001 | -0.001 | 0.001 |
| 24.0 | A | -0.0006 0.0043 -0.0016 | 0.000 | 0.001 | 0.000 | 0.000 | 0.000 | 0.000 | 0.000 |
| 24.7 | A | -0.0056 0.0084 0.0058 | 0.002 | 0.004 | 0.002 | 0.003 | -0.002 | -0.002 | 0.002 |
| 24.8 | A | -0.0469 0.0132 0.0312 | 0.114 | 0.009 | 0.050 | 0.021 | -0.076 | -0.032 | 0.058 |
| 25.4 | A | 0.0040 0.0016 -0.0068 | 0.001 | 0.000 | 0.002 | -0.001 | -0.001 | 0.000 | 0.001 |
| 26.1 | A | -0.0010 -0.0020 -0.0014 | 0.000 | 0.000 | 0.000 | 0.000 | 0.000 | 0.000 | 0.000 |
| 27.5 | A | -0.0099 -0.0371 0.0196 | 0.004 | 0.058 | 0.016 | -0.031 | -0.008 | 0.016 | 0.026 |
| 29.7 | A | 0.0018 -0.0138 -0.0028 | 0.000 | 0.007 | 0.000 | 0.001 | 0.000 | -0.001 | 0.002 |
| 30.6 | A | -0.0032 0.0431 0.0051 | 0.000 | 0.064 | 0.001 | 0.007 | -0.001 | -0.005 | 0.022 |
| 30.8 | A | -0.0071 0.1132 0.0094 | 0.002 | 0.432 | 0.003 | 0.036 | -0.002 | -0.027 | 0.146 |
| 34.7 | A | 0.0013 0.0079 0.0016 | 0.000 | 0.002 | 0.000 | 0.000 | 0.000 | 0.000 | 0.001 |
| 36.9 | A | 0.0041 0.0018 0.0055 | 0.000 | 0.000 | 0.001 | 0.000 | 0.001 | 0.000 | 0.000 |
| 37.0 | A | 0.0007 0.0021 0.0026 | 0.000 | 0.000 | 0.000 | 0.000 | 0.000 | 0.000 | 0.000 |
| 38.6 | A | 0.0144 0.0097 0.0323 | 0.004 | 0.002 | 0.023 | 0.007 | 0.010 | 0.003 | 0.010 |
| 38.7 | A | 0.0307 0.0269 0.0793 | 0.020 | 0.015 | 0.135 | 0.046 | 0.052 | 0.018 | 0.057 |
| 41.5 | A | -0.0008 0.0043 -0.0006 | 0.000 | 0.000 | 0.000 | 0.000 | 0.000 | 0.000 | 0.000 |
| 42.4 | A | 0.0024 0.0001 0.0011 | 0.000 | 0.000 | 0.000 | 0.000 | 0.000 | 0.000 | 0.000 |
| 42.9 | A | 0.0042 0.0013 0.0021 | 0.000 | 0.000 | 0.000 | 0.000 | 0.000 | 0.000 | 0.000 |
| 43.1 | A | -0.0020 0.0012 0.0041 | 0.000 | 0.000 | 0.000 | 0.000 | 0.000 | 0.000 | 0.000 |
| 45.9 | A | 0.0179 0.0174 -0.0230 | 0.005 | 0.005 | 0.008 | -0.006 | -0.006 | 0.005 | 0.006 |
| 46.2 | A | -0.0256 -0.0215 0.0276 | 0.010 | 0.007 | 0.011 | -0.009 | -0.011 | 0.008 | 0.009 |
| 46.7 | A | 0.0009 -0.0063 0.0046 | 0.000 | 0.001 | 0.000 | 0.000 | 0.000 | 0.000 | 0.000 |
| 47.7 | A | 0.0135 0.0013 -0.0054 | 0.003 | 0.000 | 0.000 | 0.000 | -0.001 | 0.000 | 0.001 |
| 48.1 | A | -0.0139 0.0008 0.0053 | 0.003 | 0.000 | 0.000 | 0.000 | -0.001 | 0.000 | 0.001 |
| 48.3 | A | -0.0091 0.0024 0.0069 | 0.001 | 0.000 | 0.001 | 0.000 | -0.001 | 0.000 | 0.001 |
| 49.1 | A | -0.0202 0.0026 0.0168 | 0.005 | 0.000 | 0.004 | 0.001 | -0.004 | -0.001 | 0.003 |
| 50.0 | A | -0.0116 0.0033 0.0082 | 0.002 | 0.000 | 0.001 | 0.000 | -0.001 | 0.000 | 0.001 |
| 51.6 | A | -0.0239 0.0005 0.0112 | 0.007 | 0.000 | 0.002 | 0.000 | -0.003 | 0.000 | 0.003 |
| 51.9 | A | 0.0742 -0.0021 -0.0308 | 0.066 | 0.000 | 0.011 | 0.001 | -0.027 | -0.002 | 0.026 |
| 53.4 | A | 0.0154 -0.0122 -0.0113 | 0.003 | 0.002 | 0.001 | 0.002 | -0.002 | -0.002 | 0.002 |
| 54.7 | A | 0.0313 -0.0336 0.0017 | 0.011 | 0.012 | 0.000 | -0.001 | 0.001 | -0.011 | 0.008 |
| 55.6 | A | -0.0566 0.0735 -0.0175 | 0.033 | 0.056 | 0.003 | -0.013 | 0.010 | -0.043 | 0.031 |
| 56.1 | A | 0.0130 -0.0193 0.0044 | 0.002 | 0.004 | 0.000 | -0.001 | 0.001 | -0.003 | 0.002 |
| 56.9 | A | -0.0006 0.0141 -0.0086 | 0.000 | 0.002 | 0.001 | -0.001 | 0.000 | 0.000 | 0.001 |
| 58.3 | A | -0.0061 -0.0014 -0.0062 | 0.000 | 0.000 | 0.000 | 0.000 | 0.000 | 0.000 | 0.000 |
| 62.4 | A | -0.0122 0.0022 -0.0043 | 0.001 | 0.000 | 0.000 | 0.000 | 0.000 | 0.000 | 0.000 |
| 65.1 | A | 0.0053 -0.0027 -0.0075 | 0.000 | 0.000 | 0.000 | 0.000 | 0.000 | 0.000 | 0.000 |
| 65.4 | A | -0.0087 0.0017 -0.0395 | 0.001 | 0.000 | 0.012 | -0.001 | 0.003 | 0.000 | 0.004 |
| 67.5 | A | 0.0166 0.0116 0.0723 | 0.002 | 0.001 | 0.037 | 0.006 | 0.008 | 0.001 | 0.013 |
| 73.6 | A | -0.0227 0.0067 -0.0028 | 0.003 | 0.000 | 0.000 | 0.000 | 0.000 | -0.001 | 0.001 |
| 76.6 | A | -0.0442 0.0145 0.0030 | 0.011 | 0.001 | 0.000 | 0.000 | -0.001 | -0.004 | 0.004 |
| 77.7 | A | 0.0203 0.0044 0.0041 | 0.002 | 0.000 | 0.000 | 0.000 | 0.000 | 0.000 | 0.001 |
| 78.7 | A | -0.0094 0.0089 0.0015 | 0.000 | 0.000 | 0.000 | 0.000 | 0.000 | 0.000 | 0.000 |
| 80.3 | A | -0.0189 0.0165 0.0051 | 0.002 | 0.001 | 0.000 | 0.000 | 0.000 | -0.002 | 0.001 |
| 81.3 | A | -0.0744 0.0237 0.0039 | 0.027 | 0.003 | 0.000 | 0.000 | -0.001 | -0.009 | 0.010 |
| 83.1 | A | -0.0342 0.0800 0.0189 | 0.005 | 0.030 | 0.002 | 0.007 | -0.003 | -0.013 | 0.012 |
| 83.8 | A | -0.0014 -0.0267 -0.0023 | 0.000 | 0.003 | 0.000 | 0.000 | 0.000 | 0.000 | 0.001 |
| 85.2 | A | 0.0239 -0.0143 0.0016 | 0.003 | 0.001 | 0.000 | 0.000 | 0.000 | -0.002 | 0.001 |
| 85.8 | A | -0.0132 0.0418 -0.0049 | 0.001 | 0.008 | 0.000 | -0.001 | 0.000 | -0.002 | 0.003 |
| 86.5 | A | 0.0553 -0.1380 -0.0130 | 0.013 | 0.082 | 0.001 | 0.008 | -0.003 | -0.033 | 0.032 |
| 87.7 | A | 0.0256 0.0981 0.0232 | 0.003 | 0.040 | 0.002 | 0.009 | 0.002 | 0.010 | 0.015 |
| 89.3 | A | -0.0413 -0.1031 -0.0144 | 0.007 | 0.043 | 0.001 | 0.006 | 0.002 | 0.017 | 0.017 |
| 90.5 | A | 0.0036 -0.0548 -0.0008 | 0.000 | 0.012 | 0.000 | 0.000 | 0.000 | -0.001 | 0.004 |
| 91.2 | A | 0.0243 -0.0019 0.0163 | 0.002 | 0.000 | 0.001 | 0.000 | 0.002 | 0.000 | 0.001 |
| 91.3 | A | 0.0323 0.0124 0.0056 | 0.004 | 0.001 | 0.000 | 0.000 | 0.001 | 0.002 | 0.002 |
| 93.5 | A | 0.0112 0.0019 0.0091 | 0.000 | 0.000 | 0.000 | 0.000 | 0.000 | 0.000 | 0.000 |
| 95.0 | A | -0.0802 -0.0933 -0.0352 | 0.023 | 0.031 | 0.004 | 0.012 | 0.010 | 0.027 | 0.019 |
| 95.8 | A | 0.0198 0.0258 0.0190 | 0.001 | 0.002 | 0.001 | 0.002 | 0.001 | 0.002 | 0.002 |
| 96.5 | A | -0.0094 0.0791 0.0054 | 0.000 | 0.022 | 0.000 | 0.001 | 0.000 | -0.003 | 0.007 |
| 97.9 | A | -0.0092 0.0344 0.0118 | 0.000 | 0.004 | 0.000 | 0.001 | 0.000 | -0.001 | 0.002 |
| 98.9 | A | -0.0481 0.0559 0.0475 | 0.008 | 0.010 | 0.007 | 0.009 | -0.007 | -0.009 | 0.008 |
| 101.0 | A | 0.0234 0.0047 0.0069 | 0.002 | 0.000 | 0.000 | 0.000 | 0.001 | 0.000 | 0.001 |
| 101.7 | A | 0.0032 0.0278 0.0117 | 0.000 | 0.002 | 0.000 | 0.001 | 0.000 | 0.000 | 0.001 |
| 104.0 | A | 0.0877 -0.0537 -0.1041 | 0.023 | 0.009 | 0.032 | 0.017 | -0.027 | -0.014 | 0.021 |
| 104.3 | A | -0.0061 -0.0051 0.0047 | 0.000 | 0.000 | 0.000 | 0.000 | 0.000 | 0.000 | 0.000 |
| 105.6 | A | 0.0027 0.0725 0.0453 | 0.000 | 0.015 | 0.006 | 0.009 | 0.000 | 0.001 | 0.007 |
| 107.1 | A | -0.0420 -0.0277 0.0168 | 0.005 | 0.002 | 0.001 | -0.001 | -0.002 | 0.003 | 0.003 |
| 107.7 | A | 0.0517 -0.0412 -0.0768 | 0.007 | 0.005 | 0.016 | 0.009 | -0.011 | -0.006 | 0.009 |
| 108.4 | A | 0.0373 -0.0181 -0.0687 | 0.004 | 0.001 | 0.013 | 0.003 | -0.007 | -0.002 | 0.006 |
| 108.9 | A | 0.0538 0.0215 -0.0351 | 0.008 | 0.001 | 0.003 | -0.002 | -0.005 | 0.003 | 0.004 |
| 110.3 | A | -0.0427 -0.0149 0.0250 | 0.005 | 0.001 | 0.002 | -0.001 | -0.003 | 0.002 | 0.002 |
| 114.2 | A | -0.0282 -0.0073 0.0222 | 0.002 | 0.000 | 0.001 | 0.000 | -0.002 | 0.001 | 0.001 |
| 114.3 | A | 0.0318 0.0241 -0.0321 | 0.002 | 0.001 | 0.003 | -0.002 | -0.002 | 0.002 | 0.002 |
| 118.9 | A | -0.0131 -0.0012 -0.0781 | 0.000 | 0.000 | 0.014 | 0.000 | 0.002 | 0.000 | 0.005 |
| 121.8 | A | 0.0162 -0.0321 -0.0141 | 0.001 | 0.002 | 0.000 | 0.001 | 0.000 | -0.001 | 0.001 |
| 124.4 | A | 0.0085 -0.0337 0.0075 | 0.000 | 0.002 | 0.000 | -0.001 | 0.000 | -0.001 | 0.001 |
| 126.4 | A | -0.0189 0.0718 -0.0254 | 0.001 | 0.010 | 0.001 | -0.004 | 0.001 | -0.003 | 0.004 |
| 126.7 | A | -0.0080 -0.0008 0.0052 | 0.000 | 0.000 | 0.000 | 0.000 | 0.000 | 0.000 | 0.000 |
| 128.5 | A | 0.0743 -0.1504 0.0257 | 0.011 | 0.044 | 0.001 | -0.007 | 0.004 | -0.022 | 0.019 |
| 133.3 | A | -0.0168 -0.0175 0.0011 | 0.001 | 0.001 | 0.000 | 0.000 | 0.000 | 0.001 | 0.000 |
| 136.5 | A | 0.0566 0.0271 0.0306 | 0.006 | 0.001 | 0.002 | 0.001 | 0.003 | 0.003 | 0.003 |
| 137.4 | A | -0.0251 -0.0468 0.1978 | 0.001 | 0.004 | 0.066 | -0.016 | -0.008 | 0.002 | 0.024 |
| 138.1 | A | -0.0867 -0.0920 0.0789 | 0.013 | 0.014 | 0.010 | -0.012 | -0.011 | 0.013 | 0.012 |
| 142.0 | A | -0.0602 -0.0115 -0.1766 | 0.006 | 0.000 | 0.050 | 0.003 | 0.017 | 0.001 | 0.019 |
| 144.6 | A | -0.0315 -0.0545 0.0486 | 0.002 | 0.005 | 0.004 | -0.004 | -0.002 | 0.003 | 0.003 |
| 146.5 | A | 0.0199 0.0210 0.0011 | 0.001 | 0.001 | 0.000 | 0.000 | 0.000 | 0.001 | 0.000 |
| 146.8 | A | -0.1146 -0.1209 0.0114 | 0.020 | 0.022 | 0.000 | -0.002 | -0.002 | 0.021 | 0.014 |
| 152.2 | A | -0.0142 -0.0319 0.0485 | 0.000 | 0.001 | 0.003 | -0.002 | -0.001 | 0.001 | 0.002 |
| 152.6 | A | 0.0024 0.0501 -0.0839 | 0.000 | 0.003 | 0.010 | -0.006 | 0.000 | 0.000 | 0.004 |
| 156.6 | A | -0.0427 0.0033 -0.0587 | 0.002 | 0.000 | 0.005 | 0.000 | 0.003 | 0.000 | 0.002 |
| 157.4 | A | -0.1118 -0.0070 -0.1233 | 0.016 | 0.000 | 0.020 | 0.001 | 0.018 | 0.001 | 0.012 |
| 158.4 | A | 0.0307 0.0187 0.0155 | 0.001 | 0.000 | 0.000 | 0.000 | 0.001 | 0.001 | 0.001 |
| 159.4 | A | 0.1183 0.0426 0.0844 | 0.018 | 0.002 | 0.009 | 0.005 | 0.013 | 0.006 | 0.010 |
| 167.3 | A | 0.0122 0.0036 0.0067 | 0.000 | 0.000 | 0.000 | 0.000 | 0.000 | 0.000 | 0.000 |
| 168.3 | A | -0.0175 -0.0019 -0.0090 | 0.000 | 0.000 | 0.000 | 0.000 | 0.000 | 0.000 | 0.000 |
| 170.1 | A | 0.0830 -0.0475 0.0660 | 0.008 | 0.002 | 0.005 | -0.003 | 0.006 | -0.004 | 0.005 |
| 170.7 | A | -0.1541 0.0599 -0.1147 | 0.026 | 0.004 | 0.014 | -0.008 | 0.019 | -0.010 | 0.015 |
| 183.4 | A | 0.0439 -0.0049 0.0428 | 0.002 | 0.000 | 0.002 | 0.000 | 0.002 | 0.000 | 0.001 |
| 188.9 | A | 0.0759 -0.0128 0.0305 | 0.005 | 0.000 | 0.001 | 0.000 | 0.002 | -0.001 | 0.002 |
| 189.2 | A | 0.0160 0.0068 0.0027 | 0.000 | 0.000 | 0.000 | 0.000 | 0.000 | 0.000 | 0.000 |
| 190.2 | A | 0.0190 0.0156 -0.0254 | 0.000 | 0.000 | 0.001 | 0.000 | 0.000 | 0.000 | 0.000 |
| 194.8 | A | -0.0333 0.0103 -0.0164 | 0.001 | 0.000 | 0.000 | 0.000 | 0.000 | 0.000 | 0.000 |
| 200.0 | A | 0.0251 0.0285 -0.1289 | 0.001 | 0.001 | 0.013 | -0.003 | -0.003 | 0.001 | 0.005 |
| 201.1 | A | -0.0052 -0.0085 0.0290 | 0.000 | 0.000 | 0.001 | 0.000 | 0.000 | 0.000 | 0.000 |
| 221.2 | A | -0.0348 0.0196 0.0927 | 0.001 | 0.000 | 0.006 | 0.001 | -0.002 | 0.000 | 0.002 |
| 233.4 | A | 0.1021 0.1939 -0.0917 | 0.006 | 0.022 | 0.005 | -0.010 | -0.006 | 0.012 | 0.011 |
| 235.6 | A | -0.1187 -0.2112 0.1010 | 0.008 | 0.026 | 0.006 | -0.012 | -0.007 | 0.014 | 0.013 |
| 238.5 | A | -0.0748 -0.2283 0.0381 | 0.003 | 0.029 | 0.001 | -0.005 | -0.002 | 0.010 | 0.011 |
| 240.8 | A | 0.0680 0.3644 -0.2297 | 0.003 | 0.073 | 0.029 | -0.046 | -0.009 | 0.014 | 0.035 |
| 242.1 | A | 0.0591 0.0877 0.0051 | 0.002 | 0.004 | 0.000 | 0.000 | 0.000 | 0.003 | 0.002 |
| 249.6 | A | -0.1199 0.0326 -0.1058 | 0.007 | 0.001 | 0.006 | -0.002 | 0.007 | -0.002 | 0.005 |
| 250.3 | A | -0.0533 -0.0431 -0.1396 | 0.001 | 0.001 | 0.010 | 0.003 | 0.004 | 0.001 | 0.004 |
| 253.0 | A | -0.2583 -0.0859 0.0115 | 0.033 | 0.004 | 0.000 | 0.000 | -0.001 | 0.011 | 0.012 |
| 254.0 | A | 0.0174 0.0046 -0.2403 | 0.000 | 0.000 | 0.029 | -0.001 | -0.002 | 0.000 | 0.010 |
| 256.2 | A | 0.2865 0.1223 0.2856 | 0.040 | 0.007 | 0.040 | 0.017 | 0.040 | 0.017 | 0.029 |
| 259.8 | A | 0.3144 -0.0481 0.3295 | 0.047 | 0.001 | 0.052 | -0.008 | 0.049 | -0.007 | 0.033 |
| 265.2 | A | 0.1653 0.1032 0.2541 | 0.012 | 0.005 | 0.029 | 0.012 | 0.019 | 0.008 | 0.016 |
| 272.7 | A | 0.1177 0.3011 0.1169 | 0.006 | 0.039 | 0.006 | 0.015 | 0.006 | 0.015 | 0.017 |
| 274.1 | A | 0.0198 0.0876 -0.2391 | 0.000 | 0.003 | 0.024 | -0.009 | -0.002 | 0.001 | 0.009 |
| 278.8 | A | 0.1199 0.1177 -0.0275 | 0.006 | 0.006 | 0.000 | -0.001 | -0.001 | 0.006 | 0.004 |
| 284.2 | A | 0.0688 0.0414 -0.0809 | 0.002 | 0.001 | 0.003 | -0.001 | -0.002 | 0.001 | 0.002 |
| 291.0 | A | -0.0754 -0.0212 0.0297 | 0.002 | 0.000 | 0.000 | 0.000 | -0.001 | 0.001 | 0.001 |
| 295.3 | A | 0.3284 -0.3100 0.0149 | 0.040 | 0.035 | 0.000 | -0.002 | 0.002 | -0.037 | 0.025 |
| 297.0 | A | 0.4488 -0.3457 0.0600 | 0.073 | 0.043 | 0.001 | -0.008 | 0.010 | -0.056 | 0.039 |
| 299.6 | A | -0.1714 0.1795 0.0370 | 0.010 | 0.011 | 0.000 | 0.002 | -0.002 | -0.011 | 0.007 |
| 306.3 | A | -0.2423 0.2164 -0.0632 | 0.020 | 0.016 | 0.001 | -0.005 | 0.005 | -0.018 | 0.012 |
| 317.0 | A | 0.3808 -0.2963 -0.0366 | 0.046 | 0.028 | 0.000 | 0.003 | -0.004 | -0.036 | 0.025 |
| 320.8 | A | -0.3777 0.2599 0.1204 | 0.044 | 0.021 | 0.005 | 0.010 | -0.014 | -0.031 | 0.023 |
| 322.0 | A | 0.2089 -0.1550 -0.1329 | 0.013 | 0.007 | 0.005 | 0.006 | -0.009 | -0.010 | 0.009 |
| 341.1 | A | -0.0273 -0.0138 -0.1676 | 0.000 | 0.000 | 0.008 | 0.001 | 0.001 | 0.000 | 0.003 |
| 356.6 | A | 0.0096 0.0088 0.4624 | 0.000 | 0.000 | 0.054 | 0.001 | 0.001 | 0.000 | 0.018 |
| 357.2 | A | 0.0786 0.0368 0.1378 | 0.002 | 0.000 | 0.005 | 0.001 | 0.003 | 0.001 | 0.002 |
| 364.0 | A | 0.0852 0.0765 0.4093 | 0.002 | 0.001 | 0.041 | 0.008 | 0.008 | 0.002 | 0.015 |
| 394.1 | A | 0.1848 -0.1533 -0.0770 | 0.007 | 0.005 | 0.001 | 0.002 | -0.003 | -0.006 | 0.004 |
| 415.6 | A | -0.4895 0.5283 0.0318 | 0.044 | 0.052 | 0.000 | 0.003 | -0.003 | -0.048 | 0.032 |
| 419.9 | A | 0.4952 -0.5059 -0.0554 | 0.045 | 0.047 | 0.001 | 0.005 | -0.005 | -0.046 | 0.031 |
| 426.6 | A | 0.1186 -0.1436 0.0232 | 0.002 | 0.004 | 0.000 | -0.001 | 0.000 | -0.003 | 0.002 |
| 436.2 | A | 0.0320 0.0244 0.1698 | 0.000 | 0.000 | 0.005 | 0.001 | 0.001 | 0.000 | 0.002 |
| 437.8 | A | 0.0128 -0.0123 -0.0203 | 0.000 | 0.000 | 0.000 | 0.000 | 0.000 | 0.000 | 0.000 |
| 452.4 | A | -0.4512 0.3413 0.0906 | 0.032 | 0.018 | 0.001 | 0.005 | -0.006 | -0.024 | 0.017 |
| 471.3 | A | -0.2044 0.0457 -0.3007 | 0.006 | 0.000 | 0.013 | -0.002 | 0.009 | -0.001 | 0.006 |
| 537.8 | A | -0.2277 -0.1420 -1.2357 | 0.006 | 0.002 | 0.169 | 0.019 | 0.031 | 0.004 | 0.059 |
| 543.0 | A | -0.0507 -0.0454 -0.3906 | 0.000 | 0.000 | 0.017 | 0.002 | 0.002 | 0.000 | 0.006 |
| 553.1 | A | -0.1455 -0.1144 -0.6054 | 0.002 | 0.001 | 0.038 | 0.007 | 0.009 | 0.002 | 0.014 |
| 574.7 | A | 0.0991 0.1272 0.5710 | 0.001 | 0.002 | 0.032 | 0.007 | 0.005 | 0.001 | 0.011 |
| 742.6 | A | 0.4310 0.5455 -0.1716 | 0.011 | 0.017 | 0.002 | -0.005 | -0.004 | 0.014 | 0.010 |
| 822.0 | A | -0.4547 -0.5763 0.0602 | 0.010 | 0.016 | 0.000 | -0.002 | -0.001 | 0.012 | 0.009 |
| 823.9 | A | -0.4712 -0.5946 0.0734 | 0.010 | 0.017 | 0.000 | -0.002 | -0.002 | 0.013 | 0.009 |
| 868.5 | A | 0.4291 0.5455 -0.1918 | 0.008 | 0.013 | 0.002 | -0.004 | -0.003 | 0.010 | 0.007 |

With ε∞, the static permittivity is:

```
 4.570  -0.497   0.178
-0.497   4.950   0.078
 0.178   0.078   4.495
```

Its principal values are 4.13, 4.59 and 5.29, with a mean of 4.67, of which the lattice gives 30%. It is the value at fixed cell shape, harmonic and at 0 K.

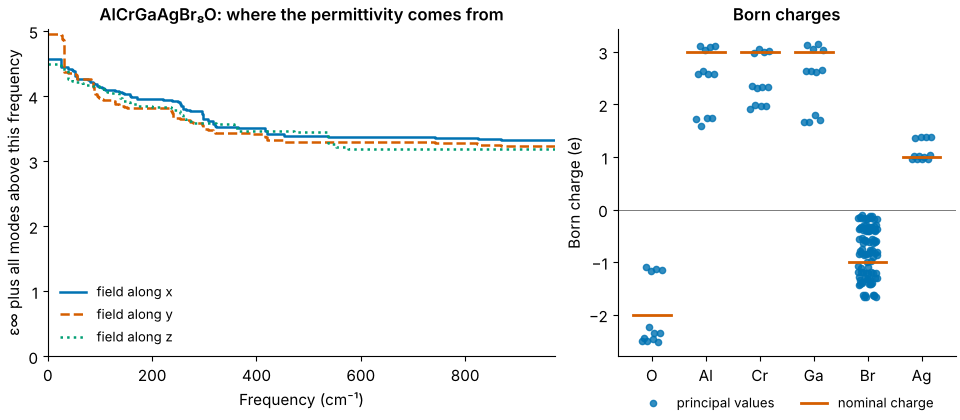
Left: the diagonal entries of the permittivity of ordering F1-3 (P1), as ε∞ plus what each real polar mode adds, summed from the highest mode down, so that they reach the static values at zero frequency. Right: the three principal values of the Born charge of each site, by element.

#### Longitudinal modes

A long longitudinal wave of polarisation carries its own field, which stiffens it. For a wave along the unit vector q, the dynamical matrix gains 4π(e²/4πε₀) (q·p)(q·p)′/(V q·ε∞·q) between any two polar modes. The table has the polar modes' frequencies in cm⁻¹, in order, without that field and for waves along each axis. A row needn't be one mode throughout, since the field mixes them.

| No field | q along x | q along y | q along z |
| --- | --- | --- | --- |
| 11.2 | 11.2 | 11.2 | 11.2 |
| 16.4 | 16.4 | 16.4 | 16.4 |
| 20.8 | 20.8 | 20.8 | 20.8 |
| 21.2 | 21.2 | 21.2 | 21.2 |
| 23.7 | 23.7 | 23.7 | 23.7 |
| 24.0 | 24.0 | 24.0 | 24.0 |
| 24.7 | 24.7 | 24.7 | 24.7 |
| 24.8 | 25.1 | 24.9 | 25.0 |
| 25.4 | 25.4 | 25.4 | 25.4 |
| 26.1 | 26.1 | 26.1 | 26.1 |
| 27.5 | 27.5 | 27.6 | 27.6 |
| 29.7 | 29.7 | 29.7 | 29.7 |
| 30.6 | 30.6 | 30.6 | 30.6 |
| 30.8 | 30.8 | 32.5 | 30.9 |
| 34.7 | 34.7 | 34.7 | 34.7 |
| 36.9 | 36.9 | 36.9 | 36.9 |
| 37.0 | 37.0 | 37.0 | 37.0 |
| 38.6 | 38.6 | 38.6 | 38.6 |
| 38.7 | 38.8 | 38.8 | 39.4 |
| 41.5 | 41.5 | 41.5 | 41.5 |
| 42.4 | 42.4 | 42.4 | 42.4 |
| 42.9 | 42.9 | 42.9 | 42.9 |
| 43.1 | 43.1 | 43.1 | 43.1 |
| 45.9 | 45.9 | 45.9 | 45.9 |
| 46.2 | 46.2 | 46.2 | 46.3 |
| 46.7 | 46.7 | 46.7 | 46.7 |
| 47.7 | 47.7 | 47.7 | 47.7 |
| 48.1 | 48.1 | 48.1 | 48.1 |
| 48.3 | 48.3 | 48.3 | 48.3 |
| 49.1 | 49.2 | 49.1 | 49.2 |
| 50.0 | 50.0 | 50.0 | 50.0 |
| 51.6 | 51.7 | 51.6 | 51.6 |
| 51.9 | 52.3 | 51.9 | 52.0 |
| 53.4 | 53.4 | 53.4 | 53.4 |
| 54.7 | 54.7 | 54.7 | 54.7 |
| 55.6 | 55.8 | 55.9 | 55.6 |
| 56.1 | 56.1 | 56.2 | 56.1 |
| 56.9 | 56.9 | 56.9 | 56.9 |
| 58.3 | 58.3 | 58.3 | 58.3 |
| 62.4 | 62.4 | 62.4 | 62.4 |
| 65.1 | 65.1 | 65.1 | 65.1 |
| 65.4 | 65.4 | 65.4 | 65.5 |
| 67.5 | 67.6 | 67.6 | 67.9 |
| 73.6 | 73.6 | 73.6 | 73.6 |
| 76.6 | 76.7 | 76.6 | 76.6 |
| 77.7 | 77.7 | 77.7 | 77.7 |
| 78.7 | 78.7 | 78.7 | 78.7 |
| 80.3 | 80.3 | 80.3 | 80.3 |
| 81.3 | 81.6 | 81.4 | 81.3 |
| 83.1 | 83.2 | 83.3 | 83.1 |
| 83.8 | 83.8 | 83.9 | 83.8 |
| 85.2 | 85.3 | 85.2 | 85.2 |
| 85.8 | 85.8 | 85.8 | 85.8 |
| 86.5 | 86.6 | 86.9 | 86.5 |
| 87.7 | 87.7 | 88.1 | 87.7 |
| 89.3 | 89.4 | 89.9 | 89.3 |
| 90.5 | 90.5 | 90.7 | 90.5 |
| 91.2 | 91.2 | 91.2 | 91.2 |
| 91.3 | 91.4 | 91.3 | 91.3 |
| 93.5 | 93.5 | 93.5 | 93.5 |
| 95.0 | 95.3 | 95.4 | 95.1 |
| 95.8 | 95.8 | 95.8 | 95.8 |
| 96.5 | 96.5 | 96.9 | 96.5 |
| 97.9 | 97.9 | 97.9 | 97.9 |
| 98.9 | 99.0 | 99.1 | 99.0 |
| 101.0 | 101.0 | 101.0 | 101.0 |
| 101.7 | 101.7 | 101.7 | 101.7 |
| 104.0 | 104.2 | 104.1 | 104.3 |
| 104.3 | 104.3 | 104.3 | 104.3 |
| 105.6 | 105.6 | 105.8 | 105.7 |
| 107.1 | 107.2 | 107.1 | 107.1 |
| 107.7 | 107.8 | 107.7 | 107.8 |
| 108.4 | 108.5 | 108.4 | 108.6 |
| 108.9 | 109.0 | 108.9 | 108.9 |
| 110.3 | 110.4 | 110.3 | 110.4 |
| 114.2 | 114.2 | 114.2 | 114.2 |
| 114.3 | 114.4 | 114.4 | 114.4 |
| 118.9 | 118.9 | 118.9 | 119.1 |
| 121.8 | 121.8 | 121.9 | 121.8 |
| 124.4 | 124.4 | 124.4 | 124.4 |
| 126.4 | 126.4 | 126.5 | 126.4 |
| 126.7 | 126.7 | 126.7 | 126.7 |
| 128.5 | 128.6 | 129.3 | 128.5 |
| 133.3 | 133.3 | 133.3 | 133.3 |
| 136.5 | 136.5 | 136.5 | 136.5 |
| 137.4 | 137.4 | 137.5 | 137.9 |
| 138.1 | 138.4 | 138.4 | 138.6 |
| 142.0 | 142.1 | 142.0 | 143.1 |
| 144.6 | 144.6 | 144.6 | 144.7 |
| 146.5 | 146.5 | 146.5 | 146.5 |
| 146.8 | 147.1 | 147.3 | 146.8 |
| 152.2 | 152.2 | 152.2 | 152.3 |
| 152.6 | 152.6 | 152.7 | 152.8 |
| 156.6 | 156.6 | 156.6 | 156.7 |
| 157.4 | 157.7 | 157.4 | 157.9 |
| 158.4 | 158.4 | 158.4 | 158.4 |
| 159.4 | 159.8 | 159.4 | 159.6 |
| 167.3 | 167.3 | 167.3 | 167.3 |
| 168.3 | 168.3 | 168.3 | 168.3 |
| 170.1 | 170.1 | 170.1 | 170.1 |
| 170.7 | 171.4 | 170.8 | 171.1 |
| 183.4 | 183.5 | 183.4 | 183.5 |
| 188.9 | 189.1 | 188.9 | 189.0 |
| 189.2 | 189.2 | 189.2 | 189.2 |
| 190.2 | 190.2 | 190.2 | 190.2 |
| 194.8 | 194.8 | 194.8 | 194.8 |
| 200.0 | 200.0 | 200.1 | 200.4 |
| 201.1 | 201.1 | 201.1 | 201.1 |
| 221.2 | 221.2 | 221.2 | 221.3 |
| 233.4 | 233.5 | 233.7 | 233.5 |
| 235.6 | 235.8 | 236.0 | 235.7 |
| 238.5 | 238.6 | 239.0 | 238.5 |
| 240.8 | 240.8 | 242.0 | 241.5 |
| 242.1 | 242.2 | 243.9 | 242.1 |
| 249.6 | 249.7 | 249.6 | 249.7 |
| 250.3 | 250.3 | 250.3 | 250.5 |
| 253.0 | 253.6 | 253.1 | 253.0 |
| 254.0 | 254.0 | 254.0 | 254.4 |
| 256.2 | 257.1 | 256.5 | 257.2 |
| 259.8 | 261.5 | 259.8 | 261.7 |
| 265.2 | 265.8 | 265.3 | 266.8 |
| 272.7 | 272.9 | 273.7 | 272.9 |
| 274.1 | 274.1 | 274.5 | 275.6 |
| 278.8 | 279.0 | 279.1 | 278.8 |
| 284.2 | 284.3 | 284.3 | 284.4 |
| 291.0 | 291.0 | 291.0 | 291.0 |
| 295.3 | 295.7 | 295.8 | 295.3 |
| 297.0 | 299.0 | 298.6 | 297.0 |
| 299.6 | 301.1 | 300.9 | 299.7 |
| 306.3 | 307.4 | 307.3 | 306.4 |
| 317.0 | 318.3 | 318.1 | 317.0 |
| 320.8 | 321.7 | 321.5 | 320.9 |
| 322.0 | 326.1 | 323.6 | 322.3 |
| 341.1 | 341.1 | 341.1 | 341.4 |
| 356.6 | 356.6 | 356.6 | 357.1 |
| 357.2 | 357.3 | 357.2 | 358.8 |
| 364.0 | 364.1 | 364.1 | 367.1 |
| 394.1 | 394.4 | 394.3 | 394.1 |
| 415.6 | 417.0 | 417.2 | 415.6 |
| 419.9 | 423.9 | 424.2 | 419.9 |
| 426.6 | 427.0 | 427.4 | 426.6 |
| 436.2 | 436.2 | 436.2 | 436.5 |
| 437.8 | 437.8 | 437.8 | 437.8 |
| 452.4 | 455.1 | 454.1 | 452.5 |
| 471.3 | 471.9 | 471.3 | 472.1 |
| 537.8 | 538.3 | 538.0 | 542.3 |
| 543.0 | 543.1 | 543.1 | 547.9 |
| 553.1 | 553.3 | 553.2 | 560.5 |
| 574.7 | 574.7 | 574.8 | 580.7 |
| 742.6 | 743.8 | 744.6 | 742.9 |
| 822.0 | 822.6 | 822.7 | 822.0 |
| 823.9 | 825.9 | 827.4 | 823.9 |
| 868.5 | 869.6 | 870.4 | 868.7 |

The Lyddane–Sachs–Teller relation checks the bookkeeping: the product of the squared frequencies with the field, over that without it, has to equal ε(0)/ε∞ along q. Along x the product is 1.371, and 4.570/3.333 = 1.371. Along y the product is 1.531, and 4.950/3.234 = 1.531. Along z the product is 1.409, and 4.495/3.190 = 1.409.

Over all directions the highest polar vibration reaches 872 cm⁻¹, against 869 without the field.

#### Error bars

The response was calculated again on the same structure on a mesh of 2×2×2, to see how much rests on the k-points. That run printed:

```
  ε∞ (high-frequency dielectric tensor):
        3.324198    -0.233165     0.113212
       -0.233167     3.232894    -0.028261
        0.113213    -0.028262     3.189923
  Born effective charges Z* (e; rows j = field, columns β = displacement):
    site 0:
        -1.67832   -0.62901   -0.13494
        -0.72168   -1.92695    0.11860
        -0.08424    0.09703   -2.43170
    site 1:
        -1.61795   -0.48290   -0.16988
        -0.56169   -1.81178    0.06442
        -0.11189    0.04249   -2.46886
    site 2:
        -1.64212   -0.55234   -0.14477
        -0.62661   -1.86188    0.09364
        -0.06047    0.09049   -2.45639
    site 3:
        -1.64162   -0.55373   -0.15334
        -0.62148   -1.86269    0.08115
        -0.06629    0.09841   -2.49536
    site 4:
         2.31513   -0.32111    0.21953
        -0.23500    2.71049    0.61930
         0.37117    0.44019    2.40497
    site 5:
         2.33186   -0.57454   -0.00749
        -0.36527    1.89756   -0.14152
        -0.14880    0.05480    3.03247
    site 6:
         2.35109   -0.28720    0.22801
        -0.21718    2.72969    0.63652
         0.33278    0.40248    2.32227
    site 7:
         2.34176   -0.28950    0.24000
        -0.22019    2.71413    0.65497
         0.32503    0.41423    2.38857
    site 8:
         2.65102   -0.06336    0.31276
        -0.18591    2.37989   -0.23115
         0.47219   -0.29342    2.20449
    site 9:
         2.65973   -0.05991    0.35685
        -0.19515    2.36348   -0.18280
         0.53291   -0.25783    2.34244
    site 10:
         2.64810   -0.06173    0.30424
        -0.19800    2.35593   -0.22259
         0.48692   -0.29692    2.30546
    site 11:
         2.66095   -0.06229    0.31203
        -0.20240    2.36960   -0.25280
         0.47849   -0.28297    2.28442
    site 12:
         2.36807   -0.54071   -0.03085
        -0.34910    1.95206   -0.13803
        -0.19361    0.03763    3.10607
    site 13:
         2.35503   -0.54285   -0.02776
        -0.33403    1.95037   -0.15228
        -0.15812    0.03892    3.04457
    site 14:
         2.42344   -0.26173    0.22569
        -0.16793    2.79243    0.65803
         0.33048    0.42052    2.36458
    site 15:
         2.38726   -0.53643   -0.11554
        -0.31555    1.99966   -0.21616
        -0.15545    0.00986    3.01430
    site 16:
        -0.50232   -0.45539    0.00974
        -0.48009   -0.81538    0.12435
        -0.05226    0.02808   -1.11061
    site 17:
        -1.00387    0.35726   -0.11731
         0.30168   -0.59039    0.22532
        -0.07699    0.20031   -0.91423
    site 18:
        -0.92273    0.35793    0.28539
         0.30269   -0.54710   -0.17788
         0.40386   -0.31573   -0.85932
    site 19:
        -0.95700    0.43894   -0.30982
         0.45939   -0.46181   -0.07892
        -0.42465    0.02273   -0.92387
    site 20:
        -1.03112    0.38260   -0.10116
         0.35289   -0.59290    0.23462
        -0.11422    0.22931   -0.86752
    site 21:
        -0.48859   -0.44805    0.00047
        -0.46973   -0.82032    0.10697
        -0.05486    0.02583   -1.13710
    site 22:
        -0.93159    0.43452   -0.31858
         0.46605   -0.43944   -0.06583
        -0.41544    0.02513   -0.88146
    site 23:
        -0.90960    0.35601    0.27226
         0.28027   -0.54724   -0.16065
         0.36205   -0.29896   -0.81745
    site 24:
        -0.77257    0.52315    0.06846
         0.46863   -1.21690   -0.32606
         0.06012   -0.28305   -0.65523
    site 25:
        -0.47484   -0.47596   -0.13361
        -0.42763   -0.89251   -0.02942
        -0.13105    0.05549   -0.85714
    site 26:
        -1.20070    0.64415   -0.11230
         0.62319   -0.76415   -0.02629
        -0.15122    0.05403   -0.58273
    site 27:
        -0.76102    0.51948    0.06898
         0.48981   -1.19936   -0.34248
         0.07550   -0.30919   -0.59452
    site 28:
        -1.02368    0.20810   -0.21765
         0.27975   -1.03569    0.00868
        -0.21639   -0.00764   -0.50788
    site 29:
        -1.20138    0.64796   -0.10793
         0.61374   -0.76647   -0.03382
        -0.14853    0.05133   -0.59268
    site 30:
        -0.48260   -0.47720   -0.11597
        -0.41260   -0.91760    0.00873
        -0.15482    0.08280   -0.97049
    site 31:
        -1.02300    0.21671   -0.21632
         0.28717   -1.05757    0.01665
        -0.21749   -0.00637   -0.49556
    site 32:
        -0.50963   -0.46747   -0.00398
        -0.49689   -0.85846    0.09971
        -0.05901    0.02174   -1.10417
    site 33:
        -1.02913    0.36930   -0.10769
         0.34039   -0.56166    0.21645
        -0.11365    0.21944   -0.87580
    site 34:
        -0.95888    0.33280    0.27470
         0.26809   -0.57539   -0.16294
         0.36466   -0.28857   -0.90244
    site 35:
        -0.94378    0.44298   -0.32171
         0.47130   -0.45296   -0.06320
        -0.41795    0.02034   -0.89885
    site 36:
        -1.03655    0.36902   -0.10764
         0.34763   -0.56738    0.21591
        -0.11446    0.21434   -0.86405
    site 37:
        -0.48389   -0.43443    0.03464
        -0.46566   -0.80304    0.16118
        -0.02409    0.05793   -1.02552
    site 38:
        -0.94967    0.43983   -0.30580
         0.45641   -0.44541   -0.06679
        -0.42559    0.03312   -0.90450
    site 39:
        -0.95683    0.37732    0.28893
         0.28976   -0.54286   -0.15310
         0.35588   -0.28159   -0.81414
    site 40:
        -0.77052    0.51339    0.06512
         0.47075   -1.20801   -0.32706
         0.06839   -0.27701   -0.66291
    site 41:
        -0.47888   -0.48131   -0.12120
        -0.42131   -0.91561   -0.01294
        -0.12435    0.07919   -0.87932
    site 42:
        -1.19250    0.64071   -0.10222
         0.61012   -0.76227   -0.02148
        -0.14706    0.06014   -0.56900
    site 43:
        -0.78834    0.52093    0.06666
         0.47703   -1.21124   -0.31486
         0.05574   -0.25042   -0.62074
    site 44:
        -0.99775    0.21702   -0.20759
         0.28153   -1.04303    0.01742
        -0.22235   -0.00198   -0.50224
    site 45:
        -1.19455    0.65095   -0.11712
         0.62823   -0.77172   -0.02401
        -0.16574    0.06912   -0.58849
    site 46:
        -0.48436   -0.48635   -0.11452
        -0.42854   -0.90569   -0.00039
        -0.11911    0.06953   -0.85537
    site 47:
        -1.00305    0.25281   -0.20784
         0.28210   -1.02613    0.00079
        -0.20656   -0.01016   -0.44836
    site 48:
         1.14287   -0.15289    0.15260
        -0.19036    1.14626   -0.10695
         0.04502   -0.06117    1.06494
    site 49:
         1.14383   -0.15670    0.15180
        -0.18170    1.13472   -0.10020
         0.05939   -0.07825    1.08919
    site 50:
         1.14231   -0.18888    0.14509
        -0.18387    1.14389   -0.11457
         0.04954   -0.09018    1.06048
    site 51:
         1.12250   -0.16987    0.16856
        -0.17308    1.13887   -0.11623
         0.04659   -0.07558    1.10676
  Z* charge neutrality: 8.508e-4 e pre-enforcement
```

Its mean ε∞ is 3.2490, and its Born charges differ from the first run's by at most 0.002 e. Our DFT code warns that this run's mesh is coarse for a field.

The mean of ε∞ is 3.25 ± 0.01. Worked out again, it changes by 0.003 with the field's response from the other k-mesh.

The mean static permittivity is 4.67 ± 0.01. Worked out again, it changes by 0.004 with every frequency raised by 0.05%, as the tests moved the first frozen mode, with its noise added in quadrature; by 0.003 with the field's response from the other k-mesh. In quadrature those give 0.005.

The error bars are numerical, and rounded up. They leave out the functional's own error, which is usually the larger, and all effects of temperature.

### Ordering F1-20 (P1)

#### The electrons' response

A steady field polarises the electrons while the nuclei stay where they are. Density-functional perturbation theory gives that response, local fields included, here in HSE06 in our DFT code, starting from a mesh of 3×2×2 k-points. The cell is the one that was relaxed for the vibrations, in r²SCAN+rVV10 with a Hubbard U of 3.67 eV on Cr, and the axes are its Cartesian ones. The gap in this run is 2.70 eV.

It printed the following, with the sites numbered from 0 in the order O1, O2, O3, O4, Al1, Al2, Al3, Al4, Cr1, Cr2, Cr3, Cr4, Ga1, Ga2, Ga3, Ga4, Br1, Br2, Br3, Br4, Br5, Br6, Br7, Br8, Br9, Br10, Br11, Br12, Br13, Br14, Br15, Br16, Br17, Br18, Br19, Br20, Br21, Br22, Br23, Br24, Br25, Br26, Br27, Br28, Br29, Br30, Br31, Br32, Ag1, Ag2, Ag3, Ag4.

```
  ε∞ (high-frequency dielectric tensor):
        3.343522    -0.236884     0.124279
       -0.236886     3.245756    -0.018235
        0.124281    -0.018237     3.179849
  Born effective charges Z* (e; rows j = field, columns β = displacement):
    site 0:
        -1.68289   -0.63997   -0.13687
        -0.71184   -1.91529    0.10223
        -0.07456    0.10525   -2.45584
    site 1:
        -1.66976   -0.57042   -0.14483
        -0.64748   -1.87176    0.09369
        -0.11562    0.04370   -2.44956
    site 2:
        -1.62260   -0.48496   -0.16304
        -0.55472   -1.81215    0.05620
        -0.10740    0.05015   -2.44640
    site 3:
        -1.66776   -0.56549   -0.14417
        -0.64267   -1.88579    0.09086
        -0.12869    0.05127   -2.44371
    site 4:
         2.37093   -0.56246   -0.10396
        -0.36312    1.94498   -0.19822
        -0.16727    0.04896    2.98435
    site 5:
         2.34032   -0.58066   -0.01722
        -0.38418    1.91891   -0.13315
        -0.16601    0.05904    3.00660
    site 6:
         2.35435   -0.55504   -0.08822
        -0.33876    1.91238   -0.20200
        -0.14228    0.05906    2.99042
    site 7:
         2.33540   -0.31905    0.20382
        -0.25518    2.70906    0.63132
         0.36564    0.41972    2.36476
    site 8:
         2.66875   -0.05334    0.35722
        -0.19234    2.38769   -0.18554
         0.49432   -0.25105    2.25849
    site 9:
         2.65637   -0.05954    0.35832
        -0.19608    2.35363   -0.16778
         0.52246   -0.25810    2.34993
    site 10:
         2.66452   -0.05315    0.34260
        -0.18171    2.38573   -0.16055
         0.52238   -0.25762    2.26522
    site 11:
         2.65737   -0.06380    0.30751
        -0.18066    2.38082   -0.22140
         0.48133   -0.28845    2.19649
    site 12:
         2.42272   -0.24425    0.24038
        -0.17630    2.76664    0.66202
         0.32645    0.39409    2.37807
    site 13:
         2.39814   -0.28300    0.21963
        -0.20897    2.74828    0.61616
         0.35892    0.43265    2.40720
    site 14:
         2.39232   -0.52889   -0.11550
        -0.32566    1.98874   -0.19703
        -0.18456    0.02271    3.05794
    site 15:
         2.40958   -0.29768    0.20220
        -0.22506    2.75630    0.64276
         0.35103    0.44880    2.42208
    site 16:
        -0.50341   -0.44420    0.03535
        -0.47090   -0.81477    0.16006
        -0.02723    0.05062   -1.02859
    site 17:
        -1.01107    0.35419   -0.10539
         0.31052   -0.59026    0.22665
        -0.07208    0.19394   -0.91143
    site 18:
        -1.01309    0.35134    0.30123
         0.28551   -0.58731   -0.18002
         0.37596   -0.30059   -0.92114
    site 19:
        -0.96006    0.44455   -0.31036
         0.45618   -0.46410   -0.08434
        -0.42489    0.01910   -0.92053
    site 20:
        -1.02934    0.37913   -0.10079
         0.34859   -0.58204    0.22785
        -0.10942    0.22584   -0.87140
    site 21:
        -0.51789   -0.46225    0.03067
        -0.48821   -0.86617    0.14540
        -0.03450    0.04394   -1.02986
    site 22:
        -0.94442    0.44051   -0.32662
         0.46567   -0.45500   -0.07555
        -0.42022    0.01613   -0.89436
    site 23:
        -0.95278    0.34543    0.28594
         0.28509   -0.59541   -0.18816
         0.38471   -0.30756   -0.91981
    site 24:
        -0.75515    0.52311    0.06377
         0.49991   -1.16143   -0.30868
         0.07581   -0.27627   -0.58441
    site 25:
        -0.47101   -0.46715   -0.14022
        -0.41169   -0.87409   -0.01785
        -0.15973    0.05931   -0.95133
    site 26:
        -1.19836    0.65224   -0.12043
         0.62342   -0.76755   -0.01571
        -0.17463    0.07619   -0.57545
    site 27:
        -0.74915    0.50470    0.06210
         0.48835   -1.17141   -0.32486
         0.07507   -0.27917   -0.57862
    site 28:
        -0.97845    0.26657   -0.20038
         0.29879   -1.03006    0.00421
        -0.20479   -0.00917   -0.44845
    site 29:
        -1.18968    0.64957   -0.10755
         0.61865   -0.77189   -0.01695
        -0.15827    0.06843   -0.57136
    site 30:
        -0.48146   -0.47795   -0.12371
        -0.41004   -0.91292    0.00709
        -0.15215    0.08998   -0.97318
    site 31:
        -1.00598    0.22546   -0.20431
         0.29532   -1.05718    0.01547
        -0.21696   -0.00525   -0.48824
    site 32:
        -0.51608   -0.46886   -0.00800
        -0.49376   -0.85456    0.08924
        -0.06341    0.01508   -1.12508
    site 33:
        -1.01760    0.36070   -0.09781
         0.31895   -0.60666    0.22925
        -0.06411    0.19875   -0.90034
    site 34:
        -1.01495    0.34275    0.28361
         0.26552   -0.57247   -0.15184
         0.34838   -0.28526   -0.89728
    site 35:
        -0.93335    0.44213   -0.31999
         0.46307   -0.44639   -0.07191
        -0.41309    0.01944   -0.87708
    site 36:
        -1.01804    0.36038   -0.11145
         0.31391   -0.60240    0.22247
        -0.06652    0.19924   -0.89897
    site 37:
        -0.51915   -0.46157    0.03680
        -0.49017   -0.84359    0.15332
        -0.03064    0.04690   -1.02036
    site 38:
        -0.95016    0.43858   -0.31089
         0.45123   -0.44999   -0.07903
        -0.42497    0.02665   -0.89877
    site 39:
        -0.96602    0.38240    0.29592
         0.30933   -0.54853   -0.17041
         0.39120   -0.30471   -0.85351
    site 40:
        -0.75944    0.52589    0.07442
         0.50212   -1.17251   -0.33577
         0.08261   -0.31106   -0.60062
    site 41:
        -0.46540   -0.46399   -0.13929
        -0.40324   -0.88834   -0.02749
        -0.17007    0.06359   -0.95570
    site 42:
        -1.19366    0.64100   -0.10460
         0.60911   -0.76171   -0.02429
        -0.14298    0.05754   -0.57216
    site 43:
        -0.78081    0.52080    0.07353
         0.47621   -1.20496   -0.32567
         0.05357   -0.26350   -0.61520
    site 44:
        -0.96729    0.26456   -0.20226
         0.29436   -1.02910    0.01373
        -0.21096    0.00105   -0.45350
    site 45:
        -1.18680    0.64452   -0.11200
         0.63164   -0.77310   -0.01970
        -0.14887    0.06215   -0.57859
    site 46:
        -0.47338   -0.47906   -0.13377
        -0.42395   -0.89046   -0.02698
        -0.13293    0.05470   -0.83947
    site 47:
        -1.00051    0.25010   -0.20646
         0.28453   -1.01814   -0.00044
        -0.20568   -0.00591   -0.45203
    site 48:
         1.12451   -0.16153    0.17283
        -0.18220    1.15142   -0.12492
         0.02480   -0.06646    1.08219
    site 49:
         1.12071   -0.19115    0.15312
        -0.17962    1.15290   -0.12692
         0.01826   -0.08657    1.08022
    site 50:
         1.13688   -0.18247    0.14675
        -0.18083    1.14230   -0.10767
         0.04364   -0.08950    1.06900
    site 51:
         1.11413   -0.18872    0.15241
        -0.17666    1.14973   -0.11914
         0.01896   -0.07777    1.08941
  Z* charge neutrality: 8.881e-4 e pre-enforcement
```

The principal values of the electronic permittivity ε∞ are 3.022, 3.180 and 3.567, with a mean of 3.256. Their square roots, 1.738, 1.783 and 1.889, are the refractive indices well below the gap and above the vibrations.

The log of the vibrations tells of the spins and the U.

With spin, this code has no perturbation theory for an electric field in r²SCAN, so that is in the hybrid HSE06, without a U, on the same structure and in the same spin order.

#### Born charges

A Born charge Z*(αβ) is the dipole along α that appears for each Å that the atom moves along β, which is also the force along β in a field along α. The charges have to sum to zero over the cell. Our DFT code's raw ones missed that by 0.00089 e, which it took off itself. The printed tensors come to the following in e, for one atom of each site:

| Site | Atoms | Mean | Principal values of the symmetric part |
| --- | --- | --- | --- |
| O1 | 1 | -2.018 | -2.49 -2.47 -1.10 |
| O2 | 1 | -1.997 | -2.48 -2.38 -1.14 |
| O3 | 1 | -1.960 | -2.47 -2.24 -1.17 |
| O4 | 1 | -1.999 | -2.47 -2.38 -1.15 |
| Al1 | 1 | 2.433 | 1.63 2.65 3.01 |
| Al2 | 1 | 2.422 | 1.60 2.65 3.02 |
| Al3 | 1 | 2.419 | 1.62 2.62 3.01 |
| Al4 | 1 | 2.470 | 1.72 2.59 3.10 |
| Cr1 | 1 | 2.438 | 1.95 2.35 3.02 |
| Cr2 | 1 | 2.453 | 2.00 2.31 3.05 |
| Cr3 | 1 | 2.438 | 1.96 2.35 3.01 |
| Cr4 | 1 | 2.412 | 1.91 2.35 2.98 |
| Ga1 | 1 | 2.522 | 1.81 2.62 3.14 |
| Ga2 | 1 | 2.518 | 1.79 2.63 3.13 |
| Ga3 | 1 | 2.480 | 1.70 2.65 3.09 |
| Ga4 | 1 | 2.529 | 1.79 2.64 3.16 |
| Br1 | 1 | -0.782 | -1.19 -0.98 -0.17 |
| Br2 | 1 | -0.838 | -1.29 -0.86 -0.37 |
| Br3 | 1 | -0.841 | -1.49 -0.63 -0.41 |
| Br4 | 1 | -0.782 | -1.42 -0.79 -0.13 |
| Br5 | 1 | -0.828 | -1.33 -0.82 -0.33 |
| Br6 | 1 | -0.805 | -1.23 -1.00 -0.18 |
| Br7 | 1 | -0.765 | -1.41 -0.77 -0.12 |
| Br8 | 1 | -0.823 | -1.46 -0.61 -0.40 |
| Br9 | 1 | -0.834 | -1.59 -0.57 -0.34 |
| Br10 | 1 | -0.765 | -1.18 -0.96 -0.16 |
| Br11 | 1 | -0.847 | -1.67 -0.57 -0.30 |
| Br12 | 1 | -0.833 | -1.58 -0.57 -0.35 |
| Br13 | 1 | -0.819 | -1.31 -0.78 -0.36 |
| Br14 | 1 | -0.844 | -1.66 -0.57 -0.30 |
| Br15 | 1 | -0.789 | -1.20 -0.99 -0.18 |
| Br16 | 1 | -0.850 | -1.32 -0.83 -0.40 |
| Br17 | 1 | -0.832 | -1.20 -1.12 -0.17 |
| Br18 | 1 | -0.842 | -1.29 -0.86 -0.37 |
| Br19 | 1 | -0.828 | -1.44 -0.64 -0.41 |
| Br20 | 1 | -0.752 | -1.39 -0.75 -0.11 |
| Br21 | 1 | -0.840 | -1.29 -0.85 -0.37 |
| Br22 | 1 | -0.794 | -1.22 -0.99 -0.17 |
| Br23 | 1 | -0.766 | -1.41 -0.77 -0.13 |
| Br24 | 1 | -0.789 | -1.45 -0.57 -0.35 |
| Br25 | 1 | -0.844 | -1.62 -0.58 -0.34 |
| Br26 | 1 | -0.770 | -1.18 -0.96 -0.17 |
| Br27 | 1 | -0.843 | -1.65 -0.57 -0.30 |
| Br28 | 1 | -0.867 | -1.61 -0.61 -0.38 |
| Br29 | 1 | -0.817 | -1.30 -0.78 -0.37 |
| Br30 | 1 | -0.846 | -1.66 -0.58 -0.30 |
| Br31 | 1 | -0.734 | -1.19 -0.85 -0.16 |
| Br32 | 1 | -0.824 | -1.30 -0.80 -0.37 |
| Ag1 | 1 | 1.119 | 0.96 1.02 1.37 |
| Ag2 | 1 | 1.118 | 0.95 1.02 1.38 |
| Ag3 | 1 | 1.116 | 0.96 1.01 1.38 |
| Ag4 | 1 | 1.118 | 0.95 1.03 1.38 |

The mean Born charges are -1.99 on O (nominally -2), +2.44 on Al (nominally +3), +2.44 on Cr (nominally +3), +2.51 on Ga (nominally +3), -0.81 on Br (nominally -1) and +1.12 on Ag (nominally +1). A Born charge differs from the ion's own charge because electrons shift along the bonds as their lengths change. The nominal charges are only those assumed for the formula, and needn't be the ions' own.

#### The lattice's part

In a slow field the ions move too, along the modes that were calculated for the vibrations at Γ. A mode with the mass-weighted eigenvector e has the dipole p(α) = Σ Z*(αβ) e(β)/√m, summed over the atoms, and adds 4π(e²/4πε₀) p(α) p(β)/(V ω²) to the permittivity, where e²/4πε₀ = 14.400 eV Å.

For the mode that adds most, at 31 cm⁻¹ (A), |p|² is 0.01579 e²/amu, ω² is 0.00350 eV/Å²/amu and V is 1535.03 Å³. So it adds 4π × 14.400 × 0.01579/(1535.03 × 0.00350) = 0.531 to the trace, or 0.177 to the mean. All the real modes that carry a dipole follow.

| cm⁻¹ | Symmetry | Dipole p (e/√amu) | Δε xx | yy | zz | yz | xz | xy | Mean |
| --- | --- | --- | --- | --- | --- | --- | --- | --- | --- |
| 11.0 | A | 0.0007 0.0017 0.0002 | 0.000 | 0.001 | 0.000 | 0.000 | 0.000 | 0.000 | 0.000 |
| 16.3 | A | -0.0028 0.0017 0.0006 | 0.001 | 0.000 | 0.000 | 0.000 | 0.000 | -0.001 | 0.000 |
| 20.4 | A | 0.0020 -0.0043 -0.0008 | 0.000 | 0.001 | 0.000 | 0.000 | 0.000 | -0.001 | 0.001 |
| 21.2 | A | 0.0017 -0.0039 -0.0013 | 0.000 | 0.001 | 0.000 | 0.000 | 0.000 | 0.000 | 0.000 |
| 23.5 | A | -0.0068 0.0008 0.0038 | 0.003 | 0.000 | 0.001 | 0.000 | -0.002 | 0.000 | 0.001 |
| 23.9 | A | 0.0032 -0.0012 -0.0018 | 0.001 | 0.000 | 0.000 | 0.000 | 0.000 | 0.000 | 0.000 |
| 24.3 | A | -0.0112 0.0031 0.0080 | 0.007 | 0.001 | 0.003 | 0.001 | -0.005 | -0.002 | 0.004 |
| 24.8 | A | 0.0390 -0.0166 -0.0246 | 0.079 | 0.014 | 0.031 | 0.021 | -0.050 | -0.034 | 0.042 |
| 25.3 | A | 0.0084 -0.0035 -0.0103 | 0.004 | 0.001 | 0.005 | 0.002 | -0.004 | -0.001 | 0.003 |
| 26.2 | A | 0.0053 0.0016 -0.0077 | 0.001 | 0.000 | 0.003 | -0.001 | -0.002 | 0.000 | 0.001 |
| 27.4 | A | -0.0108 -0.0492 0.0275 | 0.005 | 0.104 | 0.032 | -0.058 | -0.013 | 0.023 | 0.047 |
| 29.5 | A | -0.0004 0.0079 0.0023 | 0.000 | 0.002 | 0.000 | 0.001 | 0.000 | 0.000 | 0.001 |
| 30.3 | A | -0.0028 0.0274 0.0059 | 0.000 | 0.026 | 0.001 | 0.006 | -0.001 | -0.003 | 0.009 |
| 30.9 | A | 0.0102 -0.1238 -0.0188 | 0.004 | 0.516 | 0.012 | 0.079 | -0.006 | -0.043 | 0.177 |
| 34.7 | A | 0.0007 -0.0028 -0.0025 | 0.000 | 0.000 | 0.000 | 0.000 | 0.000 | 0.000 | 0.000 |
| 36.9 | A | -0.0031 0.0007 -0.0033 | 0.000 | 0.000 | 0.000 | 0.000 | 0.000 | 0.000 | 0.000 |
| 37.2 | A | -0.0024 0.0048 -0.0088 | 0.000 | 0.001 | 0.002 | -0.001 | 0.000 | 0.000 | 0.001 |
| 38.2 | A | -0.0113 -0.0103 -0.0266 | 0.003 | 0.002 | 0.016 | 0.006 | 0.007 | 0.003 | 0.007 |
| 38.7 | A | 0.0358 0.0258 0.0760 | 0.027 | 0.014 | 0.124 | 0.042 | 0.058 | 0.020 | 0.055 |
| 41.4 | A | 0.0011 -0.0037 0.0020 | 0.000 | 0.000 | 0.000 | 0.000 | 0.000 | 0.000 | 0.000 |
| 42.3 | A | -0.0025 -0.0004 -0.0007 | 0.000 | 0.000 | 0.000 | 0.000 | 0.000 | 0.000 | 0.000 |
| 43.0 | A | -0.0013 -0.0025 -0.0018 | 0.000 | 0.000 | 0.000 | 0.000 | 0.000 | 0.000 | 0.000 |
| 43.4 | A | 0.0050 0.0020 -0.0048 | 0.000 | 0.000 | 0.000 | 0.000 | 0.000 | 0.000 | 0.000 |
| 45.9 | A | -0.0165 -0.0153 0.0304 | 0.004 | 0.004 | 0.014 | -0.007 | -0.008 | 0.004 | 0.007 |
| 46.3 | A | -0.0133 -0.0135 0.0231 | 0.003 | 0.003 | 0.008 | -0.005 | -0.005 | 0.003 | 0.004 |
| 47.0 | A | 0.0030 0.0026 0.0009 | 0.000 | 0.000 | 0.000 | 0.000 | 0.000 | 0.000 | 0.000 |
| 48.2 | A | 0.0141 0.0006 -0.0062 | 0.003 | 0.000 | 0.001 | 0.000 | -0.001 | 0.000 | 0.001 |
| 48.4 | A | -0.0116 -0.0020 0.0050 | 0.002 | 0.000 | 0.000 | 0.000 | -0.001 | 0.000 | 0.001 |
| 48.9 | A | 0.0162 0.0005 -0.0073 | 0.004 | 0.000 | 0.001 | 0.000 | -0.002 | 0.000 | 0.001 |
| 49.4 | A | 0.0251 -0.0029 -0.0184 | 0.008 | 0.000 | 0.004 | 0.001 | -0.006 | -0.001 | 0.004 |
| 49.9 | A | -0.0096 0.0008 0.0054 | 0.001 | 0.000 | 0.000 | 0.000 | -0.001 | 0.000 | 0.001 |
| 51.8 | A | 0.0358 -0.0069 -0.0160 | 0.015 | 0.001 | 0.003 | 0.001 | -0.007 | -0.003 | 0.006 |
| 52.3 | A | -0.0722 0.0028 0.0244 | 0.061 | 0.000 | 0.007 | 0.001 | -0.021 | -0.002 | 0.023 |
| 53.9 | A | -0.0217 0.0152 0.0049 | 0.005 | 0.003 | 0.000 | 0.001 | -0.001 | -0.004 | 0.003 |
| 55.0 | A | -0.0148 0.0148 -0.0031 | 0.002 | 0.002 | 0.000 | 0.000 | 0.000 | -0.002 | 0.002 |
| 55.8 | A | 0.0630 -0.0790 0.0162 | 0.041 | 0.064 | 0.003 | -0.013 | 0.011 | -0.051 | 0.036 |
| 56.2 | A | 0.0052 -0.0173 0.0117 | 0.000 | 0.003 | 0.001 | -0.002 | 0.001 | -0.001 | 0.002 |
| 56.7 | A | -0.0107 0.0274 -0.0092 | 0.001 | 0.007 | 0.001 | -0.002 | 0.001 | -0.003 | 0.003 |
| 58.8 | A | 0.0074 -0.0005 -0.0013 | 0.001 | 0.000 | 0.000 | 0.000 | 0.000 | 0.000 | 0.000 |
| 62.1 | A | 0.0038 -0.0015 0.0078 | 0.000 | 0.000 | 0.001 | 0.000 | 0.000 | 0.000 | 0.000 |
| 64.9 | A | -0.0097 0.0007 0.0057 | 0.001 | 0.000 | 0.000 | 0.000 | 0.000 | 0.000 | 0.000 |
| 65.8 | A | 0.0139 0.0042 0.0365 | 0.001 | 0.000 | 0.010 | 0.001 | 0.004 | 0.000 | 0.004 |
| 67.6 | A | 0.0216 0.0180 0.0753 | 0.003 | 0.002 | 0.040 | 0.010 | 0.011 | 0.003 | 0.015 |
| 72.7 | A | 0.0042 -0.0075 -0.0033 | 0.000 | 0.000 | 0.000 | 0.000 | 0.000 | 0.000 | 0.000 |
| 75.6 | A | -0.0652 0.0126 0.0116 | 0.024 | 0.001 | 0.001 | 0.001 | -0.004 | -0.005 | 0.009 |
| 76.4 | A | 0.0380 -0.0035 -0.0023 | 0.008 | 0.000 | 0.000 | 0.000 | 0.000 | -0.001 | 0.003 |
| 77.6 | A | -0.0109 0.0214 0.0101 | 0.001 | 0.002 | 0.001 | 0.001 | -0.001 | -0.001 | 0.001 |
| 79.4 | A | -0.0382 0.0730 0.0227 | 0.007 | 0.027 | 0.003 | 0.008 | -0.004 | -0.014 | 0.012 |
| 80.8 | A | -0.0416 0.0515 0.0140 | 0.008 | 0.013 | 0.001 | 0.004 | -0.003 | -0.010 | 0.007 |
| 82.8 | A | -0.0569 0.1013 0.0199 | 0.015 | 0.048 | 0.002 | 0.009 | -0.005 | -0.027 | 0.022 |
| 83.8 | A | 0.0087 -0.0589 -0.0138 | 0.000 | 0.016 | 0.001 | 0.004 | -0.001 | -0.002 | 0.006 |
| 85.3 | A | 0.0142 0.0328 0.0148 | 0.001 | 0.005 | 0.001 | 0.002 | 0.001 | 0.002 | 0.002 |
| 85.4 | A | 0.0323 -0.0689 -0.0123 | 0.005 | 0.021 | 0.001 | 0.004 | -0.002 | -0.010 | 0.009 |
| 86.9 | A | 0.0226 0.0379 0.0067 | 0.002 | 0.006 | 0.000 | 0.001 | 0.001 | 0.004 | 0.003 |
| 87.6 | A | 0.0251 0.1142 0.0129 | 0.003 | 0.054 | 0.001 | 0.006 | 0.001 | 0.012 | 0.019 |
| 88.3 | A | 0.0146 -0.0582 -0.0112 | 0.001 | 0.014 | 0.001 | 0.003 | -0.001 | -0.004 | 0.005 |
| 89.1 | A | -0.0145 -0.0567 -0.0037 | 0.001 | 0.013 | 0.000 | 0.001 | 0.000 | 0.003 | 0.005 |
| 91.3 | A | -0.0051 0.0230 0.0130 | 0.000 | 0.002 | 0.001 | 0.001 | 0.000 | 0.000 | 0.001 |
| 92.1 | A | -0.0374 0.0090 0.0027 | 0.005 | 0.000 | 0.000 | 0.000 | 0.000 | -0.001 | 0.002 |
| 93.4 | A | 0.0468 0.0305 -0.0038 | 0.008 | 0.003 | 0.000 | 0.000 | -0.001 | 0.005 | 0.004 |
| 94.3 | A | -0.0521 -0.0660 0.0235 | 0.010 | 0.016 | 0.002 | -0.006 | -0.004 | 0.012 | 0.009 |
| 95.1 | A | 0.0398 0.0826 -0.0203 | 0.006 | 0.024 | 0.001 | -0.006 | -0.003 | 0.012 | 0.010 |
| 95.8 | A | 0.0177 -0.0536 0.0034 | 0.001 | 0.010 | 0.000 | -0.001 | 0.000 | -0.003 | 0.004 |
| 98.6 | A | 0.0097 0.0429 0.0077 | 0.000 | 0.006 | 0.000 | 0.001 | 0.000 | 0.001 | 0.002 |
| 99.7 | A | -0.0322 0.0500 0.0133 | 0.003 | 0.008 | 0.001 | 0.002 | -0.001 | -0.005 | 0.004 |
| 101.2 | A | -0.0058 0.0514 0.0260 | 0.000 | 0.008 | 0.002 | 0.004 | 0.000 | -0.001 | 0.004 |
| 102.0 | A | 0.0231 -0.0038 -0.0362 | 0.002 | 0.000 | 0.004 | 0.000 | -0.003 | 0.000 | 0.002 |
| 104.3 | A | -0.0292 0.0168 0.0418 | 0.003 | 0.001 | 0.005 | 0.002 | -0.004 | -0.001 | 0.003 |
| 105.3 | A | 0.0218 -0.1183 -0.0861 | 0.001 | 0.040 | 0.021 | 0.029 | -0.005 | -0.007 | 0.021 |
| 105.9 | A | -0.0536 -0.0085 0.0509 | 0.008 | 0.000 | 0.007 | -0.001 | -0.008 | 0.001 | 0.005 |
| 107.0 | A | -0.0648 0.0189 0.0870 | 0.012 | 0.001 | 0.021 | 0.005 | -0.016 | -0.003 | 0.011 |
| 107.7 | A | -0.0349 -0.0067 0.0121 | 0.003 | 0.000 | 0.000 | 0.000 | -0.001 | 0.001 | 0.001 |
| 108.3 | A | -0.0260 0.0051 0.0374 | 0.002 | 0.000 | 0.004 | 0.001 | -0.003 | 0.000 | 0.002 |
| 112.6 | A | 0.0115 -0.0212 -0.0460 | 0.000 | 0.001 | 0.005 | 0.002 | -0.001 | -0.001 | 0.002 |
| 113.2 | A | -0.0583 -0.0089 0.0744 | 0.009 | 0.000 | 0.014 | -0.002 | -0.011 | 0.001 | 0.008 |
| 113.7 | A | -0.0441 -0.0131 0.0358 | 0.005 | 0.000 | 0.003 | -0.001 | -0.004 | 0.001 | 0.003 |
| 115.2 | A | 0.0098 0.0109 -0.0199 | 0.000 | 0.000 | 0.001 | -0.001 | 0.000 | 0.000 | 0.000 |
| 119.4 | A | -0.0393 -0.0373 -0.0646 | 0.003 | 0.003 | 0.009 | 0.005 | 0.006 | 0.003 | 0.005 |
| 122.5 | A | 0.0173 -0.0499 -0.0022 | 0.001 | 0.005 | 0.000 | 0.000 | 0.000 | -0.002 | 0.002 |
| 124.8 | A | 0.0005 0.0423 -0.0148 | 0.000 | 0.004 | 0.000 | -0.001 | 0.000 | 0.000 | 0.001 |
| 125.8 | A | -0.0171 0.0386 -0.0084 | 0.001 | 0.003 | 0.000 | -0.001 | 0.000 | -0.001 | 0.001 |
| 126.7 | A | -0.0342 0.0467 -0.0030 | 0.002 | 0.004 | 0.000 | 0.000 | 0.000 | -0.003 | 0.002 |
| 128.1 | A | -0.0872 0.1316 -0.0197 | 0.015 | 0.034 | 0.001 | -0.005 | 0.003 | -0.022 | 0.016 |
| 133.5 | A | 0.0003 0.0066 -0.0501 | 0.000 | 0.000 | 0.005 | -0.001 | 0.000 | 0.000 | 0.002 |
| 135.8 | A | 0.0118 0.0205 -0.0143 | 0.000 | 0.001 | 0.000 | -0.001 | 0.000 | 0.000 | 0.000 |
| 136.8 | A | -0.0193 -0.0015 -0.1177 | 0.001 | 0.000 | 0.024 | 0.000 | 0.004 | 0.000 | 0.008 |
| 138.7 | A | -0.1201 -0.1092 0.0446 | 0.024 | 0.020 | 0.003 | -0.008 | -0.009 | 0.022 | 0.016 |
| 141.5 | A | -0.0995 -0.0543 -0.1738 | 0.016 | 0.005 | 0.048 | 0.015 | 0.028 | 0.009 | 0.023 |
| 144.3 | A | 0.1128 0.1130 -0.0396 | 0.020 | 0.020 | 0.002 | -0.007 | -0.007 | 0.020 | 0.014 |
| 145.6 | A | 0.0216 0.0601 -0.1403 | 0.001 | 0.005 | 0.030 | -0.013 | -0.005 | 0.002 | 0.012 |
| 148.2 | A | -0.0075 0.0003 -0.0065 | 0.000 | 0.000 | 0.000 | 0.000 | 0.000 | 0.000 | 0.000 |
| 151.7 | A | 0.0117 0.0192 -0.0171 | 0.000 | 0.001 | 0.000 | 0.000 | 0.000 | 0.000 | 0.000 |
| 152.4 | A | 0.0241 0.0707 -0.0863 | 0.001 | 0.007 | 0.010 | -0.008 | -0.003 | 0.002 | 0.006 |
| 156.5 | A | -0.0881 0.0090 -0.1205 | 0.010 | 0.000 | 0.019 | -0.001 | 0.014 | -0.001 | 0.010 |
| 157.1 | A | -0.0497 0.0087 -0.0673 | 0.003 | 0.000 | 0.006 | -0.001 | 0.004 | -0.001 | 0.003 |
| 158.7 | A | -0.0330 -0.0099 -0.0247 | 0.001 | 0.000 | 0.001 | 0.000 | 0.001 | 0.000 | 0.001 |
| 158.8 | A | 0.1240 0.0460 0.0953 | 0.020 | 0.003 | 0.012 | 0.006 | 0.015 | 0.007 | 0.011 |
| 167.5 | A | -0.0145 0.0123 -0.0027 | 0.000 | 0.000 | 0.000 | 0.000 | 0.000 | 0.000 | 0.000 |
| 168.7 | A | -0.0126 -0.0154 -0.0005 | 0.000 | 0.000 | 0.000 | 0.000 | 0.000 | 0.000 | 0.000 |
| 170.4 | A | 0.0925 -0.0561 0.0789 | 0.009 | 0.003 | 0.007 | -0.005 | 0.008 | -0.006 | 0.007 |
| 171.1 | A | 0.1400 -0.0603 0.1115 | 0.021 | 0.004 | 0.014 | -0.007 | 0.017 | -0.009 | 0.013 |
| 183.6 | A | 0.0537 -0.0046 0.0465 | 0.003 | 0.000 | 0.002 | 0.000 | 0.002 | 0.000 | 0.002 |
| 188.6 | A | 0.0065 -0.0032 -0.0004 | 0.000 | 0.000 | 0.000 | 0.000 | 0.000 | 0.000 | 0.000 |
| 189.9 | A | -0.0368 -0.0132 0.0213 | 0.001 | 0.000 | 0.000 | 0.000 | -0.001 | 0.000 | 0.001 |
| 190.5 | A | -0.0454 0.0144 -0.0364 | 0.002 | 0.000 | 0.001 | 0.000 | 0.001 | -0.001 | 0.001 |
| 194.8 | A | -0.0314 0.0047 -0.0217 | 0.001 | 0.000 | 0.000 | 0.000 | 0.001 | 0.000 | 0.000 |
| 203.4 | A | -0.0063 -0.0048 -0.0069 | 0.000 | 0.000 | 0.000 | 0.000 | 0.000 | 0.000 | 0.000 |
| 203.9 | A | -0.0437 -0.0762 -0.0489 | 0.001 | 0.004 | 0.002 | 0.003 | 0.002 | 0.003 | 0.003 |
| 221.1 | A | 0.0278 -0.0299 -0.0946 | 0.001 | 0.001 | 0.006 | 0.002 | -0.002 | -0.001 | 0.002 |
| 232.7 | A | -0.1093 -0.2010 0.0904 | 0.007 | 0.024 | 0.005 | -0.011 | -0.006 | 0.013 | 0.012 |
| 235.8 | A | 0.0529 0.0805 -0.0738 | 0.002 | 0.004 | 0.003 | -0.003 | -0.002 | 0.002 | 0.003 |
| 238.9 | A | -0.2547 -0.2960 0.0548 | 0.036 | 0.049 | 0.002 | -0.009 | -0.008 | 0.042 | 0.029 |
| 239.4 | A | -0.1733 -0.3148 0.0471 | 0.017 | 0.055 | 0.001 | -0.008 | -0.005 | 0.031 | 0.024 |
| 241.3 | A | -0.0505 -0.0730 0.0255 | 0.001 | 0.003 | 0.000 | -0.001 | -0.001 | 0.002 | 0.002 |
| 250.0 | A | 0.1964 -0.0568 0.1479 | 0.020 | 0.002 | 0.011 | -0.004 | 0.015 | -0.006 | 0.011 |
| 250.1 | A | 0.1013 0.0336 0.2256 | 0.005 | 0.001 | 0.026 | 0.004 | 0.012 | 0.002 | 0.011 |
| 254.3 | A | 0.1253 0.2062 0.2107 | 0.008 | 0.021 | 0.022 | 0.022 | 0.013 | 0.013 | 0.017 |
| 255.0 | A | -0.0610 0.1590 -0.1890 | 0.002 | 0.012 | 0.018 | -0.015 | 0.006 | -0.005 | 0.011 |
| 259.4 | A | -0.2381 0.0639 -0.1091 | 0.027 | 0.002 | 0.006 | -0.003 | 0.012 | -0.007 | 0.012 |
| 260.3 | A | 0.1540 -0.1379 0.3501 | 0.011 | 0.009 | 0.058 | -0.023 | 0.026 | -0.010 | 0.026 |
| 266.6 | A | -0.0712 0.0336 -0.2560 | 0.002 | 0.001 | 0.030 | -0.004 | 0.008 | -0.001 | 0.011 |
| 273.7 | A | 0.1378 0.2975 -0.1670 | 0.008 | 0.038 | 0.012 | -0.021 | -0.010 | 0.018 | 0.019 |
| 280.5 | A | 0.0395 -0.1150 -0.1077 | 0.001 | 0.005 | 0.005 | 0.005 | -0.002 | -0.002 | 0.004 |
| 282.5 | A | -0.1010 0.1523 0.3237 | 0.004 | 0.009 | 0.042 | 0.020 | -0.013 | -0.006 | 0.018 |
| 284.7 | A | 0.0858 -0.0143 -0.1543 | 0.003 | 0.000 | 0.009 | 0.001 | -0.005 | 0.000 | 0.004 |
| 290.7 | A | 0.0206 0.0636 0.0986 | 0.000 | 0.002 | 0.004 | 0.002 | 0.001 | 0.000 | 0.002 |
| 292.7 | A | 0.0807 0.0468 -0.0903 | 0.002 | 0.001 | 0.003 | -0.002 | -0.003 | 0.001 | 0.002 |
| 294.4 | A | 0.1130 -0.0794 0.0187 | 0.005 | 0.002 | 0.000 | -0.001 | 0.001 | -0.003 | 0.002 |
| 297.2 | A | 0.2494 -0.2078 0.0149 | 0.023 | 0.016 | 0.000 | -0.001 | 0.001 | -0.019 | 0.013 |
| 298.9 | A | -0.6748 0.5747 -0.0379 | 0.163 | 0.119 | 0.001 | -0.008 | 0.009 | -0.139 | 0.094 |
| 304.7 | A | 0.2426 -0.1891 0.0331 | 0.020 | 0.012 | 0.000 | -0.002 | 0.003 | -0.016 | 0.011 |
| 308.6 | A | 0.1028 -0.0887 0.0135 | 0.004 | 0.003 | 0.000 | 0.000 | 0.000 | -0.003 | 0.002 |
| 317.8 | A | -0.3860 0.2704 0.0220 | 0.047 | 0.023 | 0.000 | 0.002 | -0.003 | -0.033 | 0.024 |
| 341.2 | A | 0.0046 0.0471 0.1537 | 0.000 | 0.001 | 0.007 | 0.002 | 0.000 | 0.000 | 0.002 |
| 346.6 | A | 0.1269 0.0862 0.3017 | 0.004 | 0.002 | 0.024 | 0.007 | 0.010 | 0.003 | 0.010 |
| 347.8 | A | 0.1710 0.1316 0.4004 | 0.008 | 0.005 | 0.042 | 0.014 | 0.018 | 0.006 | 0.018 |
| 362.1 | A | -0.1023 -0.0308 -0.4041 | 0.003 | 0.000 | 0.040 | 0.003 | 0.010 | 0.001 | 0.014 |
| 394.3 | A | -0.1105 0.0789 0.0846 | 0.003 | 0.001 | 0.001 | 0.001 | -0.002 | -0.002 | 0.002 |
| 423.1 | A | 0.3449 -0.3732 0.0099 | 0.021 | 0.025 | 0.000 | -0.001 | 0.001 | -0.023 | 0.015 |
| 424.6 | A | -0.3833 0.2287 -0.1239 | 0.026 | 0.009 | 0.003 | -0.005 | 0.008 | -0.016 | 0.013 |
| 426.6 | A | 0.0476 -0.0720 -0.0199 | 0.000 | 0.001 | 0.000 | 0.000 | 0.000 | -0.001 | 0.000 |
| 452.1 | A | 0.4235 -0.3349 -0.0940 | 0.028 | 0.018 | 0.001 | 0.005 | -0.006 | -0.022 | 0.016 |
| 454.6 | A | 0.6041 -0.4391 -0.1322 | 0.057 | 0.030 | 0.003 | 0.009 | -0.012 | -0.041 | 0.030 |
| 459.2 | A | 0.0876 -0.0832 -0.0171 | 0.001 | 0.001 | 0.000 | 0.000 | 0.000 | -0.001 | 0.001 |
| 472.0 | A | 0.1792 -0.0316 0.2915 | 0.005 | 0.000 | 0.012 | -0.001 | 0.008 | -0.001 | 0.006 |
| 540.3 | A | 0.2309 0.2164 0.9682 | 0.006 | 0.005 | 0.103 | 0.023 | 0.025 | 0.005 | 0.038 |
| 543.6 | A | -0.2405 -0.2306 -0.9974 | 0.006 | 0.006 | 0.108 | 0.025 | 0.026 | 0.006 | 0.040 |
| 554.4 | A | 0.0016 -0.0513 0.0057 | 0.000 | 0.000 | 0.000 | 0.000 | 0.000 | 0.000 | 0.000 |
| 575.4 | A | -0.0871 -0.1032 -0.5852 | 0.001 | 0.001 | 0.033 | 0.006 | 0.005 | 0.001 | 0.012 |
| 742.8 | A | 0.4318 0.5350 -0.1825 | 0.011 | 0.017 | 0.002 | -0.006 | -0.005 | 0.013 | 0.010 |
| 814.9 | A | 0.5769 0.7235 -0.4394 | 0.016 | 0.025 | 0.009 | -0.015 | -0.012 | 0.020 | 0.017 |
| 818.3 | A | 0.1033 0.1341 -0.0687 | 0.001 | 0.001 | 0.000 | 0.000 | 0.000 | 0.001 | 0.001 |
| 867.9 | A | -0.4408 -0.5579 0.1938 | 0.008 | 0.013 | 0.002 | -0.005 | -0.004 | 0.010 | 0.008 |

With ε∞, the static permittivity is:

```
 4.571  -0.519   0.199
-0.519   5.064   0.112
 0.199   0.112   4.463
```

Its principal values are 4.10, 4.61 and 5.39, with a mean of 4.70, of which the lattice gives 31%. It is the value at fixed cell shape, harmonic and at 0 K.

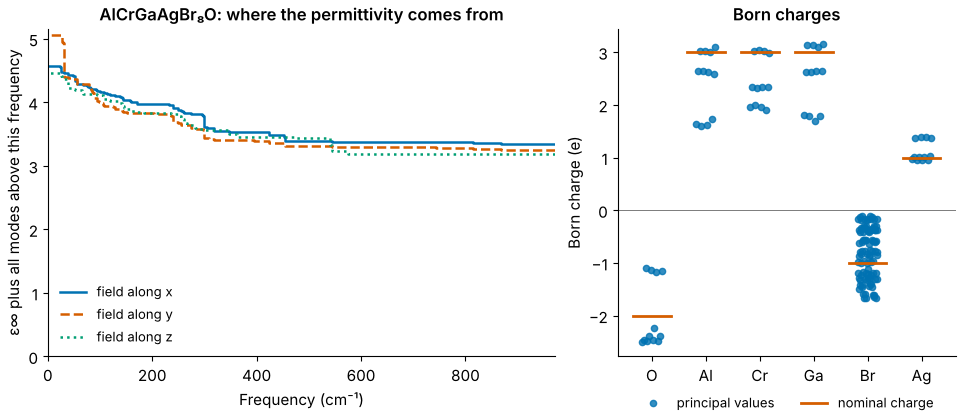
Left: the diagonal entries of the permittivity of ordering F1-20 (P1), as ε∞ plus what each real polar mode adds, summed from the highest mode down, so that they reach the static values at zero frequency. Right: the three principal values of the Born charge of each site, by element.

#### Longitudinal modes

A long longitudinal wave of polarisation carries its own field, which stiffens it. For a wave along the unit vector q, the dynamical matrix gains 4π(e²/4πε₀) (q·p)(q·p)′/(V q·ε∞·q) between any two polar modes. The table has the polar modes' frequencies in cm⁻¹, in order, without that field and for waves along each axis. A row needn't be one mode throughout, since the field mixes them.

| No field | q along x | q along y | q along z |
| --- | --- | --- | --- |
| 11.0 | 11.0 | 11.0 | 11.0 |
| 16.3 | 16.3 | 16.3 | 16.3 |
| 20.4 | 20.4 | 20.5 | 20.4 |
| 21.2 | 21.2 | 21.2 | 21.2 |
| 23.5 | 23.5 | 23.5 | 23.5 |
| 23.9 | 23.9 | 23.9 | 23.9 |
| 24.3 | 24.3 | 24.3 | 24.3 |
| 24.8 | 25.1 | 24.9 | 24.9 |
| 25.3 | 25.3 | 25.3 | 25.3 |
| 26.2 | 26.2 | 26.2 | 26.3 |
| 27.4 | 27.4 | 27.6 | 27.5 |
| 29.5 | 29.5 | 29.5 | 29.5 |
| 30.3 | 30.3 | 30.3 | 30.3 |
| 30.9 | 30.9 | 32.7 | 30.9 |
| 34.7 | 34.7 | 34.7 | 34.7 |
| 36.9 | 36.9 | 36.9 | 36.9 |
| 37.2 | 37.2 | 37.2 | 37.2 |
| 38.2 | 38.3 | 38.3 | 38.3 |
| 38.7 | 38.8 | 38.8 | 39.3 |
| 41.4 | 41.4 | 41.4 | 41.4 |
| 42.3 | 42.3 | 42.3 | 42.3 |
| 43.0 | 43.0 | 43.0 | 43.0 |
| 43.4 | 43.4 | 43.4 | 43.4 |
| 45.9 | 45.9 | 45.9 | 45.9 |
| 46.3 | 46.3 | 46.3 | 46.4 |
| 47.0 | 47.0 | 47.0 | 47.0 |
| 48.2 | 48.2 | 48.2 | 48.2 |
| 48.4 | 48.4 | 48.4 | 48.4 |
| 48.9 | 48.9 | 48.9 | 48.9 |
| 49.4 | 49.4 | 49.4 | 49.4 |
| 49.9 | 49.9 | 49.9 | 49.9 |
| 51.8 | 51.8 | 51.8 | 51.8 |
| 52.3 | 52.7 | 52.3 | 52.3 |
| 53.9 | 53.9 | 53.9 | 53.9 |
| 55.0 | 55.0 | 55.0 | 55.0 |
| 55.8 | 56.1 | 56.1 | 55.8 |
| 56.2 | 56.2 | 56.3 | 56.2 |
| 56.7 | 56.7 | 56.8 | 56.7 |
| 58.8 | 58.8 | 58.8 | 58.8 |
| 62.1 | 62.1 | 62.1 | 62.1 |
| 64.9 | 64.9 | 64.9 | 64.9 |
| 65.8 | 65.8 | 65.8 | 65.8 |
| 67.6 | 67.6 | 67.6 | 67.9 |
| 72.7 | 72.7 | 72.7 | 72.7 |
| 75.6 | 75.7 | 75.6 | 75.6 |
| 76.4 | 76.5 | 76.4 | 76.4 |
| 77.6 | 77.6 | 77.6 | 77.6 |
| 79.4 | 79.5 | 79.6 | 79.4 |
| 80.8 | 80.9 | 80.9 | 80.9 |
| 82.8 | 82.9 | 83.1 | 82.8 |
| 83.8 | 83.8 | 84.0 | 83.8 |
| 85.3 | 85.3 | 85.3 | 85.3 |
| 85.4 | 85.5 | 85.6 | 85.4 |
| 86.9 | 86.9 | 86.9 | 86.9 |
| 87.6 | 87.6 | 88.0 | 87.6 |
| 88.3 | 88.3 | 88.6 | 88.3 |
| 89.1 | 89.1 | 89.4 | 89.1 |
| 91.3 | 91.3 | 91.3 | 91.3 |
| 92.1 | 92.2 | 92.1 | 92.1 |
| 93.4 | 93.5 | 93.4 | 93.4 |
| 94.3 | 94.5 | 94.5 | 94.4 |
| 95.1 | 95.2 | 95.4 | 95.1 |
| 95.8 | 95.9 | 96.1 | 95.8 |
| 98.6 | 98.6 | 98.7 | 98.6 |
| 99.7 | 99.7 | 99.8 | 99.7 |
| 101.2 | 101.2 | 101.3 | 101.2 |
| 102.0 | 102.0 | 102.0 | 102.0 |
| 104.3 | 104.3 | 104.3 | 104.3 |
| 105.3 | 105.4 | 105.8 | 105.5 |
| 105.9 | 106.0 | 106.0 | 106.0 |
| 107.0 | 107.2 | 107.0 | 107.3 |
| 107.7 | 107.8 | 107.7 | 107.7 |
| 108.3 | 108.3 | 108.3 | 108.3 |
| 112.6 | 112.6 | 112.7 | 112.7 |
| 113.2 | 113.3 | 113.2 | 113.3 |
| 113.7 | 113.8 | 113.7 | 113.8 |
| 115.2 | 115.2 | 115.2 | 115.2 |
| 119.4 | 119.4 | 119.4 | 119.5 |
| 122.5 | 122.5 | 122.6 | 122.5 |
| 124.8 | 124.8 | 124.9 | 124.8 |
| 125.8 | 125.8 | 125.9 | 125.8 |
| 126.7 | 126.8 | 126.8 | 126.7 |
| 128.1 | 128.4 | 128.7 | 128.1 |
| 133.5 | 133.5 | 133.5 | 133.5 |
| 135.8 | 135.8 | 135.8 | 135.8 |
| 136.8 | 136.8 | 136.8 | 137.2 |
| 138.7 | 139.1 | 139.1 | 138.8 |
| 141.5 | 141.7 | 141.5 | 142.2 |
| 144.3 | 144.7 | 144.7 | 144.3 |
| 145.6 | 145.7 | 145.8 | 146.3 |
| 148.2 | 148.2 | 148.2 | 148.2 |
| 151.7 | 151.7 | 151.7 | 151.7 |
| 152.4 | 152.4 | 152.6 | 152.6 |
| 156.5 | 156.7 | 156.5 | 156.8 |
| 157.1 | 157.2 | 157.1 | 157.3 |
| 158.7 | 158.7 | 158.7 | 158.7 |
| 158.8 | 159.3 | 158.9 | 159.2 |
| 167.5 | 167.5 | 167.5 | 167.5 |
| 168.7 | 168.7 | 168.7 | 168.7 |
| 170.4 | 170.5 | 170.4 | 170.5 |
| 171.1 | 171.7 | 171.2 | 171.5 |
| 183.6 | 183.7 | 183.6 | 183.6 |
| 188.6 | 188.6 | 188.6 | 188.6 |
| 189.9 | 189.9 | 189.9 | 189.9 |
| 190.5 | 190.6 | 190.5 | 190.6 |
| 194.8 | 194.8 | 194.8 | 194.8 |
| 203.4 | 203.4 | 203.4 | 203.4 |
| 203.9 | 204.0 | 204.0 | 204.0 |
| 221.1 | 221.1 | 221.1 | 221.2 |
| 232.7 | 232.8 | 233.1 | 232.8 |
| 235.8 | 235.8 | 235.8 | 235.9 |
| 238.9 | 239.2 | 239.1 | 239.0 |
| 239.4 | 240.4 | 241.2 | 239.4 |
| 241.3 | 241.4 | 242.4 | 241.3 |
| 250.0 | 250.1 | 250.1 | 250.1 |
| 250.1 | 250.7 | 250.2 | 250.8 |
| 254.3 | 254.5 | 254.6 | 254.6 |
| 255.0 | 255.1 | 255.8 | 255.7 |
| 259.4 | 259.9 | 259.5 | 259.5 |
| 260.3 | 261.1 | 260.7 | 262.2 |
| 266.6 | 266.7 | 266.6 | 268.0 |
| 273.7 | 274.0 | 275.0 | 274.2 |
| 280.5 | 280.6 | 280.7 | 280.7 |
| 282.5 | 282.6 | 282.9 | 283.9 |
| 284.7 | 284.8 | 284.7 | 285.8 |
| 290.7 | 290.7 | 290.7 | 290.9 |
| 292.7 | 292.7 | 292.7 | 292.9 |
| 294.4 | 294.5 | 294.5 | 294.4 |
| 297.2 | 297.4 | 297.4 | 297.2 |
| 298.9 | 303.3 | 303.2 | 298.9 |
| 304.7 | 307.3 | 306.7 | 304.7 |
| 308.6 | 309.2 | 309.0 | 308.6 |
| 317.8 | 321.5 | 319.7 | 317.8 |
| 341.2 | 341.2 | 341.3 | 341.4 |
| 346.6 | 346.8 | 346.7 | 346.9 |
| 347.8 | 348.4 | 348.1 | 350.5 |
| 362.1 | 362.3 | 362.1 | 364.8 |
| 394.3 | 394.5 | 394.4 | 394.4 |
| 423.1 | 423.6 | 423.9 | 423.1 |
| 424.6 | 426.4 | 425.8 | 424.8 |
| 426.6 | 426.9 | 426.7 | 426.6 |
| 452.1 | 452.8 | 452.7 | 452.2 |
| 454.6 | 459.0 | 457.6 | 454.8 |
| 459.2 | 460.8 | 459.5 | 459.2 |
| 472.0 | 472.6 | 472.0 | 472.7 |
| 540.3 | 540.8 | 540.7 | 541.8 |
| 543.6 | 544.3 | 544.2 | 554.4 |
| 554.4 | 554.4 | 554.4 | 558.0 |
| 575.4 | 575.5 | 575.5 | 581.3 |
| 742.8 | 744.1 | 744.7 | 743.1 |
| 814.9 | 816.9 | 817.7 | 816.2 |
| 818.3 | 818.4 | 818.9 | 818.3 |
| 867.9 | 869.0 | 869.8 | 868.1 |

The Lyddane–Sachs–Teller relation checks the bookkeeping: the product of the squared frequencies with the field, over that without it, has to equal ε(0)/ε∞ along q. Along x the product is 1.367, and 4.571/3.344 = 1.367. Along y the product is 1.560, and 5.064/3.246 = 1.560. Along z the product is 1.403, and 4.463/3.180 = 1.403.

Over all directions the highest polar vibration reaches 872 cm⁻¹, against 868 without the field.

#### Error bars

The response was calculated again on the same structure on a mesh of 2×2×2, to see how much rests on the k-points. That run printed:

```
  ε∞ (high-frequency dielectric tensor):
        3.334122    -0.236923     0.124041
       -0.236925     3.244800    -0.018228
        0.124042    -0.018230     3.179578
  Born effective charges Z* (e; rows j = field, columns β = displacement):
    site 0:
        -1.68273   -0.63953   -0.13711
        -0.71195   -1.91533    0.10225
        -0.07457    0.10522   -2.45583
    site 1:
        -1.66964   -0.57022   -0.14498
        -0.64757   -1.87179    0.09366
        -0.11561    0.04367   -2.44954
    site 2:
        -1.62271   -0.48494   -0.16314
        -0.55475   -1.81212    0.05620
        -0.10737    0.05015   -2.44640
    site 3:
        -1.66766   -0.56523   -0.14437
        -0.64276   -1.88582    0.09083
        -0.12867    0.05123   -2.44372
    site 4:
         2.37087   -0.56214   -0.10335
        -0.36307    1.94495   -0.19822
        -0.16725    0.04895    2.98429
    site 5:
         2.34040   -0.58029   -0.01712
        -0.38413    1.91888   -0.13312
        -0.16600    0.05903    3.00653
    site 6:
         2.35427   -0.55461   -0.08771
        -0.33871    1.91237   -0.20198
        -0.14223    0.05902    2.99034
    site 7:
         2.33576   -0.31891    0.20423
        -0.25520    2.70890    0.63123
         0.36564    0.41971    2.36474
    site 8:
         2.67024   -0.05426    0.35658
        -0.19220    2.38765   -0.18547
         0.49428   -0.25102    2.25850
    site 9:
         2.65796   -0.06061    0.35771
        -0.19596    2.35362   -0.16770
         0.52244   -0.25809    2.34992
    site 10:
         2.66613   -0.05414    0.34195
        -0.18158    2.38572   -0.16047
         0.52234   -0.25760    2.26523
    site 11:
         2.65886   -0.06470    0.30690
        -0.18054    2.38075   -0.22131
         0.48128   -0.28843    2.19651
    site 12:
         2.42305   -0.24446    0.24065
        -0.17628    2.76649    0.66191
         0.32644    0.39410    2.37805
    site 13:
         2.39847   -0.28302    0.21993
        -0.20896    2.74813    0.61609
         0.35892    0.43267    2.40719
    site 14:
         2.39228   -0.52855   -0.11491
        -0.32562    1.98873   -0.19707
        -0.18453    0.02272    3.05788
    site 15:
         2.40999   -0.29779    0.20255
        -0.22505    2.75616    0.64268
         0.35102    0.44879    2.42205
    site 16:
        -0.50344   -0.44375    0.03543
        -0.47092   -0.81468    0.16002
        -0.02726    0.05064   -1.02853
    site 17:
        -1.01097    0.35398   -0.10520
         0.31048   -0.59026    0.22665
        -0.07206    0.19394   -0.91151
    site 18:
        -1.01259    0.35109    0.30118
         0.28554   -0.58732   -0.18001
         0.37592   -0.30054   -0.92111
    site 19:
        -0.96038    0.44496   -0.31038
         0.45614   -0.46414   -0.08434
        -0.42488    0.01907   -0.92040
    site 20:
        -1.02937    0.37875   -0.10045
         0.34858   -0.58203    0.22786
        -0.10944    0.22582   -0.87151
    site 21:
        -0.51792   -0.46172    0.03071
        -0.48823   -0.86607    0.14538
        -0.03454    0.04397   -1.02978
    site 22:
        -0.94474    0.44088   -0.32658
         0.46563   -0.45503   -0.07555
        -0.42020    0.01609   -0.89424
    site 23:
        -0.95254    0.34522    0.28591
         0.28511   -0.59540   -0.18815
         0.38468   -0.30752   -0.91977
    site 24:
        -0.75513    0.52305    0.06349
         0.49997   -1.16137   -0.30866
         0.07579   -0.27615   -0.58441
    site 25:
        -0.47162   -0.46681   -0.14025
        -0.41191   -0.87405   -0.01779
        -0.15969    0.05925   -0.95153
    site 26:
        -1.19910    0.65192   -0.11998
         0.62359   -0.76764   -0.01580
        -0.17478    0.07624   -0.57541
    site 27:
        -0.74913    0.50471    0.06184
         0.48840   -1.17131   -0.32484
         0.07503   -0.27904   -0.57861
    site 28:
        -0.97943    0.26672   -0.20092
         0.29881   -1.03001    0.00420
        -0.20466   -0.00922   -0.44844
    site 29:
        -1.19050    0.64922   -0.10700
         0.61882   -0.77196   -0.01704
        -0.15843    0.06848   -0.57133
    site 30:
        -0.48191   -0.47757   -0.12382
        -0.41024   -0.91288    0.00714
        -0.15210    0.08991   -0.97336
    site 31:
        -1.00632    0.22538   -0.20462
         0.29530   -1.05713    0.01545
        -0.21686   -0.00530   -0.48822
    site 32:
        -0.51611   -0.46830   -0.00790
        -0.49378   -0.85446    0.08924
        -0.06342    0.01512   -1.12498
    site 33:
        -1.01757    0.36050   -0.09772
         0.31891   -0.60665    0.22926
        -0.06409    0.19876   -0.90041
    site 34:
        -1.01443    0.34249    0.28354
         0.26556   -0.57249   -0.15183
         0.34832   -0.28518   -0.89720
    site 35:
        -0.93369    0.44253   -0.31997
         0.46304   -0.44642   -0.07191
        -0.41306    0.01939   -0.87697
    site 36:
        -1.01804    0.36028   -0.11119
         0.31388   -0.60239    0.22247
        -0.06649    0.19924   -0.89902
    site 37:
        -0.51917   -0.46110    0.03685
        -0.49019   -0.84349    0.15330
        -0.03067    0.04694   -1.02029
    site 38:
        -0.95048    0.43902   -0.31085
         0.45119   -0.45003   -0.07902
        -0.42496    0.02662   -0.89863
    site 39:
        -0.96563    0.38212    0.29582
         0.30937   -0.54855   -0.17039
         0.39119   -0.30465   -0.85349
    site 40:
        -0.75944    0.52589    0.07416
         0.50218   -1.17244   -0.33576
         0.08258   -0.31092   -0.60061
    site 41:
        -0.46599   -0.46365   -0.13938
        -0.40346   -0.88831   -0.02743
        -0.17003    0.06350   -0.95588
    site 42:
        -1.19436    0.64066   -0.10412
         0.60929   -0.76177   -0.02438
        -0.14315    0.05761   -0.57213
    site 43:
        -0.78075    0.52082    0.07332
         0.47626   -1.20493   -0.32568
         0.05355   -0.26339   -0.61519
    site 44:
        -0.96825    0.26467   -0.20280
         0.29437   -1.02905    0.01373
        -0.21083    0.00099   -0.45348
    site 45:
        -1.18746    0.64423   -0.11156
         0.63182   -0.77317   -0.01979
        -0.14901    0.06220   -0.57857
    site 46:
        -0.47412   -0.47875   -0.13393
        -0.42417   -0.89041   -0.02690
        -0.13286    0.05464   -0.83964
    site 47:
        -1.00145    0.25030   -0.20697
         0.28455   -1.01811   -0.00043
        -0.20553   -0.00597   -0.45201
    site 48:
         1.12463   -0.16164    0.17295
        -0.18226    1.15149   -0.12488
         0.02483   -0.06655    1.08221
    site 49:
         1.12075   -0.19129    0.15329
        -0.17968    1.15297   -0.12688
         0.01830   -0.08665    1.08024
    site 50:
         1.13689   -0.18254    0.14677
        -0.18089    1.14237   -0.10763
         0.04368   -0.08958    1.06902
    site 51:
         1.11420   -0.18888    0.15255
        -0.17672    1.14981   -0.11910
         0.01900   -0.07785    1.08944
  Z* charge neutrality: 8.904e-4 e pre-enforcement
```

Its mean ε∞ is 3.2528, and its Born charges differ from the first run's by at most 0.002 e. Our DFT code warns that this run's mesh is coarse for a field.

The mean of ε∞ is 3.26 ± 0.01. Worked out again, it changes by 0.004 with the field's response from the other k-mesh.

The mean static permittivity is 4.70 ± 0.01. Worked out again, it changes by 0.003 with every frequency raised by 0.03%, as the tests moved the first frozen mode, with its noise added in quadrature; by 0.003 with the field's response from the other k-mesh. In quadrature those give 0.005.

The error bars are numerical, and rounded up. They leave out the functional's own error, which is usually the larger, and all effects of temperature.

Weighted over these orderings, which stand for 97% of the polymorph, the mean of ε∞ is 3.25 ± 0.01, with a spread among them of 0.00, and that of the static permittivity is 4.7 ± 0.1, with a spread among them of 0.0.

```
Our DFT code, HSE06 with spin, ε∞ and the Born charges: 52 atoms (P-1 at rest), 2×2×2 k-points, 500 eV, 7.9 min on one NVIDIA GB200 GPU
Our DFT code, HSE06 with spin, ε∞ and the Born charges on the finer mesh: 52 atoms (P-1 at rest), 3×2×2 k-points, 500 eV, 10.0 min on one NVIDIA GB200 GPU
Our DFT code, HSE06 with spin, ε∞ and the Born charges: 52 atoms (P1 at rest), 2×2×2 k-points, 500 eV, 8.1 min on one NVIDIA GB200 GPU
Our DFT code, HSE06 with spin, ε∞ and the Born charges on the finer mesh: 52 atoms (P1 at rest), 3×2×2 k-points, 500 eV, 9.9 min on one NVIDIA GB200 GPU
Our DFT code, HSE06 with spin, ε∞ and the Born charges: 52 atoms (P1 at rest), 2×2×2 k-points, 500 eV, 8.1 min on one NVIDIA GB200 GPU
Our DFT code, HSE06 with spin, ε∞ and the Born charges on the finer mesh: 52 atoms (P1 at rest), 3×2×2 k-points, 500 eV, 10.0 min on one NVIDIA GB200 GPU
```

### Limits

The static value is harmonic, at 0 K and fixed cell shape, and leaves out any conduction by ions or electrons.

## Piezoelectricity, polarisation and second harmonics: polymorph F1 of AlCrGaAgBr8O

Polymorph F1 of AlCrGaAgBr8O has several orderings, and each that is calculated stands for those nearest to it. At 300 K, ordering F1-7 (P-1) stands for 50%, ordering F1-3 (P1) stands for 33% and ordering F1-20 (P1) stands for 14% of the polymorph. Orderings that stand for the other 3% weren't taken further.

### Ordering F1-3 (P1)

#### Strained cells

The point group 1 has no inversion centre, so a strain can polarise the crystal. The relaxed cell was strained in each of the six ways, in both senses, with the atoms held at their fractional places. Each cell gave its polarisation as a Berry phase, its stress and its forces, in r²SCAN+rVV10 with a Hubbard U of 3.67 eV on Cr in our DFT code, on a mesh of 4×3×3 k-points. Shears are engineering strains, and a positive stress is a tension. The phases are along the cell's three vectors, in cycles, and only their changes mean anything. For each cell our DFT code printed the axis, the mesh, and the electronic, ionic and total phases, and returned the stress in GPa, as xx, yy, zz, yz, xz and xy, and the forces in eV/Å:

```
strain xx +1%
b1 4×3×3 -0.92968281 222.92477132 221.99508851
b2 4×3×3 -0.97242681 228.97492246 228.00249565
b3 4×3×3 -0.44577551 216.41911069 215.97333518
stress 0.7765 0.3396 0.2461 -0.0171 0.0068 -0.1150
O1 -0.03692 -0.03340 -0.02658
O2 0.04317 0.03446 0.02859
O3 -0.05037 -0.04442 -0.02485
O4 0.05005 0.04400 0.02465
Al1 0.04032 -0.13532 0.05083
Al2 -0.00326 0.05294 0.05528
Al3 -0.03736 0.13287 -0.04944
Al4 0.03998 -0.13275 0.04878
Cr1 0.01852 -0.00145 0.00615
Cr2 -0.01964 0.00182 -0.00859
Cr3 0.01807 -0.00056 0.00740
Cr4 -0.01967 0.00199 -0.00785
Ga1 -0.00284 0.04571 0.06065
Ga2 0.00198 -0.04569 -0.05915
Ga3 -0.05283 0.12448 -0.04551
Ga4 0.00348 -0.04661 -0.05793
Br1 -0.05620 -0.03770 -0.01175
Br2 -0.03665 0.06132 -0.06028
Br3 0.12824 -0.06720 -0.07815
Br4 0.08372 -0.03430 -0.01900
Br5 0.04193 -0.06564 0.06097
Br6 0.05437 0.03686 0.01231
Br7 -0.08082 0.03338 0.01852
Br8 -0.12693 0.06811 0.07773
Br9 -0.02008 -0.00153 -0.03381
Br10 -0.02911 -0.02677 0.00946
Br11 0.09388 -0.04708 -0.01718
Br12 0.01950 0.00369 0.03558
Br13 -0.20012 0.04109 -0.05962
Br14 -0.09457 0.04646 0.01719
Br15 0.02619 0.02720 -0.01085
Br16 0.19876 -0.04095 0.05974
Br17 -0.05337 -0.03623 -0.01175
Br18 -0.04435 0.06641 -0.06115
Br19 0.12902 -0.06403 -0.08009
Br20 0.08140 -0.03388 -0.01901
Br21 0.04438 -0.06611 0.06106
Br22 0.05791 0.03995 0.01226
Br23 -0.08224 0.03386 0.01948
Br24 -0.12730 0.06735 0.07946
Br25 -0.02089 -0.00125 -0.03518
Br26 -0.02699 -0.02646 0.00848
Br27 0.09531 -0.04707 -0.01742
Br28 0.01967 0.00247 0.03438
Br29 -0.20255 0.04336 -0.05975
Br30 -0.09431 0.04712 0.01709
Br31 0.02817 0.02636 -0.00961
Br32 0.20033 -0.04723 0.05839
Ag1 -0.00329 0.00606 -0.02805
Ag2 0.00327 -0.00645 0.02754
Ag3 -0.00410 0.00713 -0.02866
Ag4 0.00518 -0.00636 0.02925

strain xx -1%
b1 4×3×3 -0.92998104 222.92477132 221.99479028
b2 4×3×3 -0.97205733 228.97492246 228.00286514
b3 4×3×3 -0.44570583 216.41911069 215.97340486
stress -0.8271 -0.3649 -0.2634 0.0209 -0.0061 0.1294
O1 0.04210 0.03647 0.02986
O2 -0.04604 -0.03776 -0.02998
O3 0.05400 0.04767 0.02690
O4 -0.05378 -0.04827 -0.02734
Al1 -0.05215 0.14556 -0.05720
Al2 0.00590 -0.05672 -0.06190
Al3 0.04958 -0.14344 0.05511
Al4 -0.05230 0.14478 -0.05415
Cr1 -0.02009 0.00079 -0.00441
Cr2 0.02154 -0.00328 0.00811
Cr3 -0.01929 0.00169 -0.00645
Cr4 0.02107 -0.00200 0.00645
Ga1 0.00685 -0.04855 -0.06641
Ga2 -0.00476 0.04912 0.06450
Ga3 0.06449 -0.13632 0.04954
Ga4 -0.00651 0.04922 0.06336
Br1 0.05761 0.03851 0.01143
Br2 0.03588 -0.06364 0.06384
Br3 -0.13418 0.07200 0.08348
Br4 -0.09197 0.03724 0.01985
Br5 -0.04132 0.06888 -0.06428
Br6 -0.05567 -0.03810 -0.01143
Br7 0.08873 -0.03671 -0.01888
Br8 0.13216 -0.07311 -0.08287
Br9 0.02253 -0.00090 0.03627
Br10 0.03167 0.02807 -0.00933
Br11 -0.10162 0.05240 0.01767
Br12 -0.02145 -0.00105 -0.03718
Br13 0.21555 -0.04691 0.06532
Br14 0.10291 -0.05134 -0.01748
Br15 -0.02790 -0.02830 0.01041
Br16 -0.21345 0.04605 -0.06529
Br17 0.05479 0.03770 0.01083
Br18 0.04410 -0.06981 0.06454
Br19 -0.13433 0.06864 0.08575
Br20 -0.08950 0.03734 0.01962
Br21 -0.04414 0.06924 -0.06452
Br22 -0.05951 -0.04045 -0.01138
Br23 0.09044 -0.03670 -0.01995
Br24 0.13206 -0.07180 -0.08454
Br25 0.02350 -0.00104 0.03741
Br26 0.02862 0.02756 -0.00793
Br27 -0.10377 0.05213 0.01717
Br28 -0.02270 -0.00007 -0.03696
Br29 0.21769 -0.04840 0.06549
Br30 0.10199 -0.05219 -0.01810
Br31 -0.03070 -0.02759 0.00925
Br32 -0.21649 0.05335 -0.06411
Ag1 0.00390 -0.00878 0.03138
Ag2 -0.00410 0.00938 -0.03203
Ag3 0.00402 -0.00925 0.03349
Ag4 -0.00600 0.00871 -0.03298

strain yy +1%
b1 4×3×3 -0.93000597 222.92477132 221.99476535
b2 4×3×3 -0.97229007 228.97492246 228.00263239
b3 4×3×3 -0.44570944 216.41911069 215.97340126
stress 0.3399 0.6641 0.2598 0.0126 -0.0108 0.0214
O1 -0.02896 -0.00945 -0.03946
O2 0.03213 0.00997 0.04090
O3 -0.04492 -0.03077 -0.03418
O4 0.04502 0.03014 0.03512
Al1 -0.11322 -0.03832 0.05336
Al2 0.06619 0.04445 -0.03111
Al3 0.11710 0.04314 -0.05051
Al4 -0.11755 -0.04569 0.04789
Cr1 0.01797 0.00327 0.02563
Cr2 -0.01763 -0.00413 -0.02912
Cr3 0.01695 0.00438 0.02823
Cr4 -0.01836 -0.00423 -0.02825
Ga1 0.05760 0.03652 -0.02543
Ga2 -0.05429 -0.03496 0.02297
Ga3 0.10038 0.02958 -0.04403
Ga4 -0.05784 -0.03620 0.02801
Br1 -0.04666 -0.11828 -0.01719
Br2 -0.04668 0.07494 -0.04429
Br3 0.04035 -0.03557 -0.02589
Br4 0.02908 -0.04189 -0.01217
Br5 0.04913 -0.07283 0.04199
Br6 0.04603 0.11961 0.01785
Br7 -0.02889 0.04281 0.01226
Br8 -0.04189 0.03701 0.02750
Br9 0.01919 -0.11610 -0.07807
Br10 -0.02856 -0.08402 0.03350
Br11 0.03460 -0.04483 -0.01480
Br12 -0.02076 0.10852 0.07735
Br13 -0.04535 -0.01025 -0.01305
Br14 -0.03357 0.04315 0.01608
Br15 0.02709 0.08259 -0.03548
Br16 0.04598 0.01134 0.01336
Br17 -0.04560 -0.11792 -0.01739
Br18 -0.04866 0.07358 -0.04279
Br19 0.03714 -0.03324 -0.02411
Br20 0.02907 -0.04259 -0.01188
Br21 0.04889 -0.07344 0.04251
Br22 0.04909 0.12277 0.01690
Br23 -0.02888 0.04103 0.01205
Br24 -0.03979 0.03500 0.02584
Br25 0.01909 -0.11277 -0.07778
Br26 -0.02833 -0.08432 0.03444
Br27 0.03394 -0.04263 -0.01585
Br28 -0.02045 0.11540 0.07878
Br29 -0.04678 -0.00718 -0.01280
Br30 -0.03403 0.04495 0.01483
Br31 0.02811 0.08231 -0.03339
Br32 0.04862 0.00530 0.01238
Ag1 -0.01189 -0.01720 -0.00999
Ag2 0.01105 0.01619 0.00846
Ag3 -0.01127 -0.01414 -0.00741
Ag4 0.01102 0.01498 0.00818

strain yy -1%
b1 4×3×3 -0.92965532 222.92477132 221.99511601
b2 4×3×3 -0.97219072 228.97492246 228.00273175
b3 4×3×3 -0.44576472 216.41911069 215.97334597
stress -0.3645 -0.7061 -0.2757 -0.0123 0.0134 -0.0277
O1 0.03375 0.01147 0.04508
O2 -0.03455 -0.01215 -0.04451
O3 0.04900 0.03327 0.03829
O4 -0.04923 -0.03358 -0.04006
Al1 0.12180 0.03648 -0.06026
Al2 -0.07104 -0.04649 0.03135
Al3 -0.12561 -0.04239 0.05653
Al4 0.12622 0.04670 -0.05355
Cr1 -0.02014 -0.00531 -0.02497
Cr2 0.02011 0.00419 0.02967
Cr3 -0.01876 -0.00453 -0.02835
Cr4 0.02036 0.00558 0.02787
Ga1 -0.06073 -0.03795 0.02687
Ga2 0.05816 0.03680 -0.02448
Ga3 -0.10921 -0.02956 0.04828
Ga4 0.06185 0.03729 -0.02963
Br1 0.04905 0.12413 0.01617
Br2 0.04919 -0.07605 0.04627
Br3 -0.04161 0.03594 0.02638
Br4 -0.03073 0.04199 0.01203
Br5 -0.05141 0.07422 -0.04335
Br6 -0.04842 -0.12623 -0.01621
Br7 0.03049 -0.04349 -0.01167
Br8 0.04270 -0.03755 -0.02803
Br9 -0.02214 0.12292 0.08479
Br10 0.03203 0.09091 -0.03402
Br11 -0.03689 0.04666 0.01538
Br12 0.02427 -0.11453 -0.08301
Br13 0.04754 0.01430 0.01404
Br14 0.03627 -0.04443 -0.01648
Br15 -0.02999 -0.08944 0.03579
Br16 -0.04763 -0.01630 -0.01423
Br17 0.04812 0.12466 0.01569
Br18 0.05118 -0.07518 0.04428
Br19 -0.03808 0.03363 0.02500
Br20 -0.03089 0.04332 0.01148
Br21 -0.05148 0.07482 -0.04405
Br22 -0.05177 -0.12829 -0.01532
Br23 0.03055 -0.04103 -0.01151
Br24 0.04006 -0.03506 -0.02608
Br25 -0.02197 0.11941 0.08403
Br26 0.03109 0.09115 -0.03460
Br27 -0.03670 0.04402 0.01565
Br28 0.02297 -0.12197 -0.08554
Br29 0.04860 0.01193 0.01375
Br30 0.03621 -0.04655 -0.01594
Br31 -0.03158 -0.08911 0.03372
Br32 -0.05125 -0.00924 -0.01332
Ag1 0.01363 0.02143 0.01074
Ag2 -0.01290 -0.02008 -0.01041
Ag3 0.01208 0.01853 0.00946
Ag4 -0.01259 -0.01927 -0.00907

strain zz +1%
b1 4×3×3 -0.92985194 222.92477132 221.99491939
b2 4×3×3 -0.97194729 228.97492246 228.00297517
b3 4×3×3 -0.44595704 216.41911069 215.97315366
stress 0.2470 0.2595 0.8683 0.0148 0.0508 -0.0128
O1 0.04831 0.05653 0.12496
O2 -0.04820 -0.05639 -0.09241
O3 0.05044 0.05839 0.11311
O4 -0.04956 -0.05765 -0.11315
Al1 -0.02913 0.03511 -0.09272
Al2 0.01046 0.02642 -0.09386
Al3 0.02851 -0.03439 0.09037
Al4 -0.02947 0.03746 -0.08991
Cr1 -0.00342 0.00155 0.06386
Cr2 -0.00285 -0.01005 -0.09127
Cr3 0.00071 0.00608 0.07603
Cr4 -0.00039 -0.00673 -0.08035
Ga1 0.01082 0.02627 -0.09624
Ga2 -0.01168 -0.02673 0.09721
Ga3 0.04236 -0.02843 0.08460
Ga4 -0.01116 -0.02900 0.09510
Br1 -0.03733 -0.05060 -0.07996
Br2 -0.02324 0.04766 -0.07614
Br3 0.05848 -0.03286 -0.04877
Br4 -0.01219 -0.02800 -0.14145
Br5 0.02412 -0.04534 0.07043
Br6 0.03707 0.04992 0.08179
Br7 0.01289 0.02919 0.14490
Br8 -0.05844 0.03398 0.04890
Br9 0.00226 -0.04819 -0.05365
Br10 -0.00026 -0.04181 0.18267
Br11 -0.01800 0.00414 -0.08644
Br12 -0.00370 0.04773 0.05802
Br13 -0.02702 -0.00312 -0.02288
Br14 0.01685 -0.00473 0.08806
Br15 -0.00294 0.04104 -0.17535
Br16 0.02739 0.00224 0.02312
Br17 -0.03689 -0.04936 -0.08078
Br18 -0.02519 0.04500 -0.07012
Br19 0.06126 -0.03208 -0.05271
Br20 -0.01256 -0.02919 -0.14165
Br21 0.02544 -0.04460 0.06948
Br22 0.03667 0.04860 0.07678
Br23 0.01237 0.02872 0.14511
Br24 -0.05930 0.03371 0.05032
Br25 0.00266 -0.04886 -0.05542
Br26 -0.00050 -0.04307 0.18020
Br27 -0.01648 0.00666 -0.09009
Br28 -0.00288 0.04830 0.05434
Br29 -0.02713 -0.00227 -0.02276
Br30 0.01619 -0.00549 0.08616
Br31 0.00134 0.04154 -0.18131
Br32 0.02413 0.00160 0.02112
Ag1 0.03342 -0.01039 0.05308
Ag2 -0.03335 0.01185 -0.05482
Ag3 0.03295 -0.01201 0.05591
Ag4 -0.03387 0.01164 -0.05146

strain zz -1%
b1 4×3×3 -0.92981389 222.92477132 221.99495744
b2 4×3×3 -0.97252116 228.97492246 228.00240130
b3 4×3×3 -0.44552848 216.41911069 215.97358221
stress -0.2624 -0.2760 -0.9451 -0.0175 -0.0611 0.0123
O1 -0.05308 -0.06313 -0.14384
O2 0.05460 0.06195 0.11095
O3 -0.05643 -0.06497 -0.13196
O4 0.05528 0.06286 0.13145
Al1 0.02961 -0.04100 0.10765
Al2 -0.00956 -0.02568 0.09961
Al3 -0.02859 0.03953 -0.10588
Al4 0.02979 -0.04138 0.10546
Cr1 0.00261 -0.00309 -0.06790
Cr2 0.00462 0.01018 0.09905
Cr3 -0.00174 -0.00629 -0.08165
Cr4 0.00144 0.00832 0.08582
Ga1 -0.00825 -0.02479 0.10406
Ga2 0.01024 0.02608 -0.10518
Ga3 -0.04430 0.03280 -0.10118
Ga4 0.00970 0.02770 -0.10332
Br1 0.03987 0.05493 0.08563
Br2 0.02335 -0.04828 0.07823
Br3 -0.06106 0.03400 0.04899
Br4 0.01532 0.02983 0.15721
Br5 -0.02384 0.04621 -0.07202
Br6 -0.03959 -0.05478 -0.08708
Br7 -0.01614 -0.03165 -0.16044
Br8 0.06054 -0.03543 -0.04908
Br9 -0.00318 0.05007 0.05450
Br10 -0.00029 0.04586 -0.20113
Br11 0.02155 -0.00537 0.09585
Br12 0.00506 -0.04931 -0.05843
Br13 0.02818 0.00321 0.02281
Br14 -0.01976 0.00650 -0.09741
Br15 0.00464 -0.04474 0.19343
Br16 -0.02797 -0.00302 -0.02290
Br17 0.03952 0.05438 0.08593
Br18 0.02526 -0.04603 0.07176
Br19 -0.06369 0.03341 0.05339
Br20 0.01565 0.03169 0.15718
Br21 -0.02557 0.04535 -0.07114
Br22 -0.03922 -0.05218 -0.08117
Br23 -0.01544 -0.03051 -0.16082
Br24 0.06097 -0.03468 -0.05031
Br25 -0.00358 0.05096 0.05607
Br26 -0.00077 0.04709 -0.19803
Br27 0.01926 -0.00851 0.09913
Br28 0.00337 -0.05021 -0.05532
Br29 0.02791 0.00327 0.02272
Br30 -0.01966 0.00723 -0.09608
Br31 -0.00094 -0.04549 0.19950
Br32 -0.02563 -0.00205 -0.02114
Ag1 -0.03853 0.01119 -0.06130
Ag2 0.03824 -0.01266 0.06194
Ag3 -0.03881 0.01378 -0.06296
Ag4 0.03902 -0.01313 0.05936

strain yz +2%
b1 4×3×3 -0.93062444 222.92477132 221.99414688
b2 4×3×3 -0.97249921 228.97492246 228.00242325
b3 4×3×3 -0.44559654 216.41911069 215.97351416
stress -0.0482 0.0123 0.0160 0.5458 -0.0245 -0.0416
O1 -0.06103 -0.05914 0.12124
O2 0.07203 0.07629 -0.11830
O3 -0.05706 -0.05536 0.10788
O4 0.05926 0.05734 -0.10438
Al1 -0.08695 0.10241 0.07788
Al2 -0.27992 -0.05526 0.07032
Al3 0.08880 -0.09899 -0.07890
Al4 -0.08952 0.09497 0.08194
Cr1 0.04353 0.04850 -0.01090
Cr2 -0.03707 -0.04681 0.00049
Cr3 0.04132 0.04818 -0.00298
Cr4 -0.04107 -0.04805 0.00071
Ga1 -0.25960 -0.02261 0.06214
Ga2 0.26116 0.01905 -0.06456
Ga3 0.09030 -0.10151 -0.08135
Ga4 0.25850 0.02282 -0.06929
Br1 -0.01499 -0.02398 -0.11137
Br2 0.06224 -0.09689 0.10046
Br3 0.07994 -0.06026 -0.07127
Br4 0.00667 -0.03960 -0.07549
Br5 -0.06290 0.09489 -0.09549
Br6 0.01575 0.02444 0.11123
Br7 -0.00616 0.04012 0.07839
Br8 -0.08144 0.06307 0.07387
Br9 0.05620 -0.15558 -0.10233
Br10 0.02370 0.08202 -0.10626
Br11 0.01246 -0.01878 -0.01052
Br12 -0.06033 0.15309 0.10349
Br13 0.01319 -0.01723 0.01128
Br14 -0.01330 0.02093 0.00810
Br15 -0.01933 -0.07627 0.09657
Br16 -0.01311 0.01762 -0.01148
Br17 -0.01543 -0.02333 -0.10777
Br18 0.06391 -0.09636 0.09542
Br19 0.07903 -0.05593 -0.07107
Br20 0.00524 -0.03891 -0.07844
Br21 -0.06392 0.09541 -0.09449
Br22 0.01996 0.02859 0.11955
Br23 -0.00673 0.03993 0.07606
Br24 -0.07886 0.05967 0.07227
Br25 0.05652 -0.15457 -0.10375
Br26 0.02306 0.08267 -0.10711
Br27 0.01376 -0.02008 -0.00512
Br28 -0.05711 0.15630 0.10380
Br29 0.01556 -0.01695 0.01221
Br30 -0.01347 0.01866 0.00696
Br31 -0.02450 -0.08121 0.10418
Br32 -0.01772 0.01636 -0.01401
Ag1 -0.00601 -0.01346 0.01121
Ag2 0.00748 0.01223 -0.00890
Ag3 -0.00872 -0.00934 0.00631
Ag4 0.00670 0.01088 -0.00843

strain yz -2%
b1 4×3×3 -0.92904709 222.92477132 221.99572424
b2 4×3×3 -0.97197291 228.97492246 228.00294956
b3 4×3×3 -0.44590681 216.41911069 215.97320388
stress 0.0276 -0.0375 -0.0487 -0.5491 0.0281 0.0409
O1 0.05458 0.04720 -0.11558
O2 -0.06227 -0.06339 0.11546
O3 0.04925 0.04299 -0.10438
O4 -0.05169 -0.04610 0.10029
Al1 0.09097 -0.11776 -0.08367
Al2 0.27210 0.05374 -0.06086
Al3 -0.09273 0.11335 0.08443
Al4 0.09361 -0.10800 -0.08700
Cr1 -0.04333 -0.04787 0.00773
Cr2 0.03699 0.04378 0.00346
Cr3 -0.04106 -0.04575 -0.00110
Cr4 0.04086 0.04701 0.00289
Ga1 0.25403 0.02047 -0.05101
Ga2 -0.25478 -0.01632 0.05324
Ga3 -0.09557 0.11506 0.08614
Ga4 -0.25161 -0.02046 0.05741
Br1 0.01970 0.03226 0.11842
Br2 -0.05622 0.09089 -0.09749
Br3 -0.08485 0.06226 0.07316
Br4 -0.00702 0.03989 0.07863
Br5 0.05745 -0.08886 0.09336
Br6 -0.02033 -0.03311 -0.11767
Br7 0.00646 -0.04102 -0.08123
Br8 0.08606 -0.06560 -0.07587
Br9 -0.05999 0.16958 0.10879
Br10 -0.02099 -0.08113 0.10121
Br11 -0.01286 0.01859 0.01060
Br12 0.06506 -0.16692 -0.10962
Br13 -0.01190 0.01726 -0.01080
Br14 0.01416 -0.02033 -0.00821
Br15 0.01733 0.07523 -0.09219
Br16 0.01245 -0.01833 0.01120
Br17 0.02004 0.03206 0.11402
Br18 -0.05815 0.09019 -0.09316
Br19 -0.08341 0.05779 0.07340
Br20 -0.00570 0.03986 0.08157
Br21 0.05809 -0.08955 0.09222
Br22 -0.02565 -0.03732 -0.12619
Br23 0.00721 -0.04016 -0.07880
Br24 0.08277 -0.06140 -0.07388
Br25 -0.06030 0.16876 0.11004
Br26 -0.02112 -0.08175 0.10228
Br27 -0.01460 0.01971 0.00488
Br28 0.06062 -0.17042 -0.11053
Br29 -0.01461 0.01780 -0.01169
Br30 0.01366 -0.01815 -0.00778
Br31 0.02169 0.08034 -0.09961
Br32 0.01603 -0.01654 0.01354
Ag1 0.00726 0.01285 -0.01125
Ag2 -0.00878 -0.01143 0.00795
Ag3 0.00892 0.00933 -0.00524
Ag4 -0.00784 -0.01060 0.00845

strain xz +2%
b1 4×3×3 -0.92957505 222.92477132 221.99519627
b2 4×3×3 -0.97286011 228.97492246 228.00206236
b3 4×3×3 -0.44570446 216.41911069 215.97340623
stress -0.0034 -0.0342 0.0979 -0.0243 0.5453 -0.0314
O1 -0.03886 -0.06824 0.11122
O2 0.05316 0.06923 -0.10471
O3 -0.03673 -0.05679 0.09796
O4 0.03677 0.05894 -0.09636
Al1 0.08494 -0.09164 -0.05126
Al2 0.09769 -0.26988 -0.00613
Al3 -0.08373 0.09488 0.04798
Al4 0.08205 -0.09530 -0.05021
Cr1 0.01943 0.04714 -0.01133
Cr2 -0.02103 -0.04421 0.00034
Cr3 0.02030 0.04612 -0.00411
Cr4 -0.02088 -0.04572 0.00466
Ga1 0.12704 -0.25169 -0.01652
Ga2 -0.12261 0.25296 0.01318
Ga3 -0.08026 0.10204 0.05613
Ga4 -0.12264 0.25107 0.01345
Br1 -0.02088 -0.01747 -0.09280
Br2 -0.11255 0.05775 -0.04810
Br3 -0.17530 0.08182 0.13355
Br4 -0.05692 0.00951 -0.01140
Br5 0.11207 -0.05580 0.04642
Br6 0.02177 0.01809 0.09301
Br7 0.05641 -0.00878 0.01417
Br8 0.17226 -0.08337 -0.13304
Br9 -0.05472 0.05429 0.00609
Br10 0.03667 0.02407 -0.01052
Br11 -0.03966 0.01383 -0.01030
Br12 0.05700 -0.05760 -0.00753
Br13 -0.11804 0.00960 -0.06682
Br14 0.03974 -0.01413 0.00816
Br15 -0.03242 -0.01865 -0.00247
Br16 0.11827 -0.00970 0.06708
Br17 -0.02137 -0.01745 -0.09083
Br18 -0.11313 0.05669 -0.04974
Br19 -0.17426 0.07786 0.13805
Br20 -0.05603 0.00778 -0.01374
Br21 0.11247 -0.05673 0.05124
Br22 0.02363 0.02242 0.09850
Br23 0.05869 -0.00923 0.01325
Br24 0.17467 -0.08143 -0.13508
Br25 -0.05729 0.05537 0.00556
Br26 0.03324 0.02316 -0.00805
Br27 -0.03975 0.01566 -0.00751
Br28 0.05533 -0.05530 -0.00709
Br29 -0.11822 0.01194 -0.06649
Br30 0.03929 -0.01398 0.00649
Br31 -0.03603 -0.02428 0.01129
Br32 0.11626 -0.01324 0.06378
Ag1 -0.02873 -0.01118 0.04930
Ag2 0.03081 0.01140 -0.05153
Ag3 -0.03348 -0.01172 0.05338
Ag4 0.03554 0.00988 -0.05060

strain xz -2%
b1 4×3×3 -0.93008151 222.92477132 221.99468982
b2 4×3×3 -0.97161423 228.97492246 228.00330824
b3 4×3×3 -0.44579666 216.41911069 215.97331403
stress -0.0290 0.0140 -0.1251 0.0283 -0.5441 0.0386
O1 0.03177 0.05950 -0.10951
O2 -0.04289 -0.06010 0.10499
O3 0.02790 0.04823 -0.09752
O4 -0.02831 -0.05155 0.09560
Al1 -0.09270 0.09201 0.04993
Al2 -0.09332 0.26238 0.00162
Al3 0.09173 -0.09588 -0.04696
Al4 -0.08982 0.09773 0.04951
Cr1 -0.01998 -0.04852 0.01043
Cr2 0.02163 0.04333 0.00160
Cr3 -0.02064 -0.04582 0.00231
Cr4 0.02118 0.04658 -0.00332
Ga1 -0.12192 0.24497 0.01376
Ga2 0.11886 -0.24551 -0.01110
Ga3 0.08726 -0.10322 -0.05678
Ga4 0.11839 -0.24403 -0.01127
Br1 0.02304 0.02084 0.09791
Br2 0.11255 -0.06444 0.05766
Br3 0.16104 -0.07427 -0.12622
Br4 0.05714 -0.00876 0.01433
Br5 -0.11238 0.06309 -0.05506
Br6 -0.02364 -0.02178 -0.09747
Br7 -0.05680 0.00759 -0.01668
Br8 -0.15872 0.07553 0.12586
Br9 0.05737 -0.05658 -0.00307
Br10 -0.03798 -0.02221 0.01105
Br11 0.03928 -0.01331 0.01484
Br12 -0.05941 0.06013 0.00489
Br13 0.12478 -0.01203 0.06756
Br14 -0.03850 0.01401 -0.01224
Br15 0.03420 0.01687 0.00195
Br16 -0.12453 0.01146 -0.06775
Br17 0.02338 0.02126 0.09515
Br18 0.11402 -0.06421 0.05833
Br19 0.16010 -0.07047 -0.12982
Br20 0.05624 -0.00642 0.01651
Br21 -0.11361 0.06395 -0.05981
Br22 -0.02637 -0.02603 -0.10315
Br23 -0.05897 0.00855 -0.01578
Br24 -0.16138 0.07408 0.12768
Br25 0.06017 -0.05747 -0.00266
Br26 -0.03540 -0.02155 0.00907
Br27 0.03836 -0.01536 0.01089
Br28 -0.05856 0.05751 0.00387
Br29 0.12456 -0.01353 0.06731
Br30 -0.03871 0.01375 -0.01125
Br31 0.03733 0.02249 -0.01209
Br32 -0.12309 0.01536 -0.06445
Ag1 0.02607 0.00830 -0.04955
Ag2 -0.02821 -0.00840 0.05048
Ag3 0.03000 0.00949 -0.05163
Ag4 -0.03252 -0.00756 0.05001

strain xy +2%
b1 4×3×3 -0.93025432 222.92477132 221.99451700
b2 4×3×3 -0.97225996 228.97492246 228.00266250
b3 4×3×3 -0.44581505 216.41911069 215.97329565
stress -0.2724 0.0244 -0.0358 -0.0391 -0.0340 0.7425
O1 -0.05867 -0.05567 -0.06037
O2 0.06183 0.06221 0.06270
O3 -0.08624 -0.09064 -0.05264
O4 0.08696 0.08961 0.05467
Al1 -0.29325 -0.27230 -0.12129
Al2 0.12296 0.14657 -0.30373
Al3 0.29013 0.27884 0.12780
Al4 -0.29068 -0.27743 -0.12754
Cr1 -0.00088 0.04292 0.07518
Cr2 0.00169 -0.04212 -0.08028
Cr3 0.00010 0.04266 0.07777
Cr4 0.00049 -0.04611 -0.07911
Ga1 0.10278 0.12285 -0.29025
Ga2 -0.10258 -0.11627 0.29208
Ga3 0.26827 0.23752 0.14014
Ga4 -0.10274 -0.12392 0.29478
Br1 -0.09399 -0.10403 -0.02396
Br2 0.13299 -0.11864 0.08103
Br3 -0.15321 0.09063 0.09018
Br4 -0.09132 0.07905 0.00768
Br5 -0.13940 0.12066 -0.07940
Br6 0.09286 0.10293 0.02493
Br7 0.09040 -0.07832 -0.00575
Br8 0.15440 -0.09401 -0.09260
Br9 -0.00562 0.07022 0.07877
Br10 -0.07080 -0.06368 0.02155
Br11 -0.12282 0.10464 0.01200
Br12 0.00897 -0.07060 -0.08283
Br13 0.11297 -0.08481 0.02644
Br14 0.12144 -0.10295 -0.01338
Br15 0.06831 0.06114 -0.02622
Br16 -0.11233 0.08472 -0.02680
Br17 -0.09155 -0.10137 -0.02474
Br18 0.14146 -0.12073 0.07980
Br19 -0.14733 0.08507 0.09033
Br20 -0.09167 0.08017 0.00634
Br21 -0.14098 0.12093 -0.07982
Br22 0.09896 0.10983 0.02418
Br23 0.09051 -0.07845 -0.00640
Br24 0.15232 -0.08958 -0.09115
Br25 -0.00439 0.06969 0.07952
Br26 -0.06940 -0.06191 0.02137
Br27 -0.12196 0.10243 0.01421
Br28 0.00768 -0.07362 -0.08015
Br29 0.11683 -0.08652 0.02856
Br30 0.12282 -0.10371 -0.01270
Br31 0.06883 0.06245 -0.02257
Br32 -0.12379 0.08845 -0.02979
Ag1 0.03258 -0.02878 0.01845
Ag2 -0.03228 0.02791 -0.01665
Ag3 0.03192 -0.02411 0.01648
Ag4 -0.03359 0.02618 -0.01688

strain xy -2%
b1 4×3×3 -0.92938960 222.92477132 221.99538172
b2 4×3×3 -0.97220878 228.97492246 228.00271369
b3 4×3×3 -0.44567610 216.41911069 215.97343459
stress 0.2164 -0.0741 0.0145 0.0433 0.0359 -0.7484
O1 0.07221 0.06757 0.06910
O2 -0.07366 -0.07449 -0.06937
O3 0.09977 0.10433 0.05955
O4 -0.10054 -0.10431 -0.06252
Al1 0.30959 0.29584 0.11649
Al2 -0.13147 -0.15253 0.30100
Al3 -0.30641 -0.30319 -0.12420
Al4 0.30701 0.30346 0.12453
Cr1 -0.00345 -0.04535 -0.07650
Cr2 0.00258 0.04230 0.08271
Cr3 -0.00380 -0.04311 -0.07973
Cr4 0.00362 0.04778 0.08052
Ga1 -0.10914 -0.12767 0.28670
Ga2 0.10961 0.12165 -0.28851
Ga3 -0.28239 -0.26038 -0.13783
Ga4 0.10993 0.12809 -0.29163
Br1 0.09843 0.11386 0.02297
Br2 -0.12545 0.11087 -0.07286
Br3 0.14342 -0.08538 -0.08379
Br4 0.07978 -0.07131 -0.00614
Br5 0.13098 -0.11188 0.07126
Br6 -0.09709 -0.11338 -0.02335
Br7 -0.07909 0.06992 0.00474
Br8 -0.14485 0.08824 0.08601
Br9 0.00777 -0.06963 -0.07380
Br10 0.07727 0.07340 -0.02331
Br11 0.10879 -0.09535 -0.00962
Br12 -0.01034 0.06961 0.07813
Br13 -0.10481 0.08475 -0.02450
Br14 -0.10709 0.09445 0.01105
Br15 -0.07380 -0.07050 0.02797
Br16 0.10477 -0.08537 0.02498
Br17 0.09592 0.11195 0.02305
Br18 -0.13267 0.11179 -0.07151
Br19 0.13892 -0.08054 -0.08428
Br20 0.08009 -0.07154 -0.00510
Br21 0.13211 -0.11221 0.07149
Br22 -0.10362 -0.11958 -0.02251
Br23 -0.07904 0.07087 0.00528
Br24 -0.14372 0.08467 0.08501
Br25 0.00654 -0.06884 -0.07473
Br26 0.07490 0.07126 -0.02272
Br27 0.10761 -0.09392 -0.01231
Br28 -0.00996 0.07266 0.07509
Br29 -0.10865 0.08720 -0.02643
Br30 -0.10889 0.09473 0.00981
Br31 -0.07523 -0.07198 0.02415
Br32 0.11328 -0.08822 0.02709
Ag1 -0.02840 0.02737 -0.01546
Ag2 0.02787 -0.02623 0.01249
Ag3 -0.02857 0.02345 -0.01227
Ag4 0.02935 -0.02524 0.01375
```

A change of one cycle is a polarisation of one electron's charge times that vector over the volume. For the strain xz the phases change by 0.00051, -0.00125, 0.00009 over 4%. Multiplying by the unstrained vectors, dividing by 1535.50 Å³ and by the strain, and taking 1 e/Å² as 16.022 C/m² gives 0.001, -0.004, 0.000 C/m² along x, y and z. Here and below a 3×6 matrix has the polarisation along x, y and z as rows and the strains xx, yy, zz, yz, xz and xy as columns. With the atoms held, and averaged over the symmetry, the piezoelectric tensor e in C/m² is:

```
 0.001  -0.002   0.000  -0.004   0.001  -0.002
-0.003  -0.001   0.003  -0.001  -0.004   0.000
 0.000   0.000  -0.003   0.001   0.000   0.000
```

Real atoms don't stay put. The strain's forces on them, Λ, shift them by Φ⁻¹Λ, where Φ is the force constants, and the Born charges turn those shifts into a polarisation. The shifts, in Å for a strain of 1, are the following for one atom of each site, along x, y and z:

| Site | xx | yy | zz | yz | xz | xy |
| --- | --- | --- | --- | --- | --- | --- |
| O1 | 0.78 -0.42 0.28 | 0.68 0.08 -0.27 | 1.73 -0.07 1.28 | 0.03 0.24 0.01 | 0.93 0.39 0.88 | -0.33 -0.08 0.01 |
| O2 | -0.76 0.37 -0.25 | -0.60 -0.07 0.17 | -1.51 -0.12 -1.34 | -0.11 -0.16 -0.05 | -0.89 -0.45 -0.91 | 0.48 0.00 -0.03 |
| O3 | 0.73 -0.40 0.24 | 0.60 0.06 -0.18 | 1.55 0.08 1.29 | 0.08 0.19 0.10 | 0.90 0.42 0.89 | -0.52 0.00 0.02 |
| O4 | -0.79 0.43 -0.28 | -0.72 -0.08 0.25 | -1.63 -0.01 -1.25 | -0.10 -0.18 -0.06 | -0.88 -0.44 -0.87 | 0.46 0.04 -0.01 |
| Al1 | -2.16 0.64 -0.26 | -0.98 -0.94 0.18 | -1.75 0.07 0.20 | -0.40 0.08 -0.58 | -0.84 -0.54 -1.63 | 0.49 -1.10 -0.50 |
| Al2 | 0.53 0.05 -0.18 | -0.50 0.85 0.09 | -0.93 -0.51 -2.12 | -0.29 -0.35 0.66 | -0.90 -0.46 -0.04 | 1.01 0.37 -0.09 |
| Al3 | 2.07 -0.61 0.23 | 0.93 0.98 -0.12 | 1.74 -0.03 -0.18 | 0.38 -0.04 0.61 | 0.83 0.53 1.60 | -0.51 1.07 0.45 |
| Al4 | -1.92 0.47 -0.49 | -1.06 -1.00 0.26 | -1.73 0.02 0.14 | -0.47 0.10 -0.51 | -0.93 -0.44 -1.50 | 0.57 -1.12 -0.56 |
| Cr1 | -0.33 0.22 -0.28 | -0.25 -0.07 0.15 | -0.40 0.23 0.33 | 0.19 0.18 0.16 | -0.60 -0.26 -0.55 | 0.38 -0.02 -0.05 |
| Cr2 | 0.43 -0.05 0.24 | 0.27 0.07 -0.22 | 0.50 -0.15 -0.36 | -0.26 -0.24 -0.15 | 0.53 0.14 0.58 | -0.30 0.06 0.00 |
| Cr3 | -0.42 0.06 -0.24 | -0.35 -0.08 0.20 | -0.47 0.15 0.42 | 0.21 0.26 0.12 | -0.54 -0.18 -0.54 | 0.42 -0.10 0.00 |
| Cr4 | 0.29 -0.26 0.27 | 0.32 0.06 -0.17 | 0.41 -0.22 -0.32 | -0.20 -0.19 -0.11 | 0.58 0.24 0.54 | -0.51 0.01 0.04 |
| Ga1 | 0.28 0.45 -0.03 | -0.49 0.76 0.09 | -1.04 -0.31 -1.99 | -0.32 -0.44 0.61 | -0.66 -0.68 -0.03 | 0.90 0.54 -0.05 |
| Ga2 | -0.54 -0.12 0.16 | 0.41 -0.86 -0.10 | 0.88 0.51 2.13 | 0.35 0.36 -0.62 | 0.83 0.51 0.00 | -1.04 -0.36 0.14 |
| Ga3 | 2.01 -0.48 0.52 | 1.17 0.92 -0.33 | 1.79 -0.01 -0.15 | 0.52 -0.14 0.42 | 0.92 0.47 1.51 | -0.56 1.23 0.60 |
| Ga4 | -0.30 -0.41 0.05 | 0.51 -0.75 -0.09 | 1.03 0.30 2.04 | 0.35 0.45 -0.63 | 0.73 0.64 0.07 | -0.85 -0.50 0.06 |
| Br1 | -1.78 0.32 0.12 | 1.78 -2.71 -0.10 | 0.31 0.26 0.67 | -0.60 0.39 -1.32 | 0.99 0.05 -0.55 | -2.03 -0.22 -0.06 |
| Br2 | 0.11 0.67 -0.29 | -0.27 1.94 -0.51 | -0.25 0.37 -2.95 | 0.13 -0.15 1.77 | -1.02 -0.10 -0.85 | 1.67 -0.12 0.22 |
| Br3 | 1.01 -0.55 -0.37 | -0.68 -1.29 0.83 | -0.29 -0.71 -1.60 | -0.33 -0.64 -0.15 | -0.96 -0.91 1.32 | -0.01 0.73 -0.16 |
| Br4 | 1.70 0.47 -0.12 | 0.62 0.29 -0.43 | -0.99 -0.35 -2.19 | -0.24 -0.65 -0.53 | -0.65 -0.25 0.51 | -0.52 0.33 -0.04 |
| Br5 | 0.37 -0.95 0.08 | 0.36 -1.75 0.58 | 0.30 -0.79 2.63 | -0.07 0.25 -1.74 | 0.73 0.16 0.95 | -1.45 0.10 -0.25 |
| Br6 | 1.05 0.02 0.16 | -1.89 2.72 0.03 | -0.65 -0.07 -0.44 | 0.83 -0.50 1.25 | -0.61 -0.26 0.46 | 1.70 0.36 0.23 |
| Br7 | -1.37 0.06 -0.01 | -0.65 -0.25 0.38 | 1.12 0.63 2.10 | 0.09 0.45 0.58 | 0.44 -0.07 -0.41 | 0.63 -0.13 -0.03 |
| Br8 | -1.09 1.09 0.51 | 0.56 1.01 -0.76 | 0.20 1.02 1.75 | 0.32 0.51 0.14 | 1.00 0.54 -1.33 | -0.05 -0.43 0.23 |
| Br9 | -2.76 1.14 -1.46 | -1.38 -2.24 -0.56 | -2.89 -1.44 0.88 | 0.06 -0.53 -1.13 | -2.13 -0.85 -1.18 | 2.02 -0.49 0.19 |
| Br10 | -1.32 0.21 -0.49 | 1.08 -2.66 -0.16 | -0.70 1.09 2.62 | -0.27 0.65 -0.89 | -0.25 -0.41 -1.49 | -1.24 -0.21 -0.24 |
| Br11 | 1.53 -1.11 0.77 | 1.45 0.63 -0.75 | -0.25 -0.77 -0.66 | -0.12 -0.32 -0.21 | 0.70 0.52 1.46 | -1.53 0.41 0.45 |
| Br12 | 2.47 -1.17 1.99 | 1.50 2.16 0.40 | 2.89 1.32 -0.41 | -0.03 0.49 0.89 | 2.39 0.92 0.92 | -2.21 0.37 0.09 |
| Br13 | -4.24 0.57 0.68 | -1.17 -0.37 1.02 | -2.06 -0.24 0.36 | -0.33 -0.19 -0.45 | -1.12 -0.36 -2.81 | 1.21 -2.35 -1.92 |
| Br14 | -2.10 0.24 -0.39 | -1.47 -0.73 0.88 | 0.01 0.37 1.08 | 0.30 0.65 0.16 | -0.44 -0.11 -1.71 | 1.24 -0.80 -0.25 |
| Br15 | 0.60 0.52 0.89 | -1.12 2.66 0.06 | 0.33 -0.66 -2.45 | 0.41 -0.87 0.70 | 0.52 0.02 1.25 | 1.00 0.50 0.34 |
| Br16 | 4.30 -0.78 -0.75 | 1.01 0.34 -0.72 | 2.01 0.19 -0.23 | 0.28 0.27 0.48 | 1.10 0.51 2.75 | -1.24 2.20 1.94 |
| Br17 | -1.09 0.01 -0.13 | 1.83 -2.72 0.01 | 0.61 0.10 0.47 | -0.84 0.50 -1.25 | 0.65 0.20 -0.39 | -1.58 -0.39 -0.21 |
| Br18 | -0.42 0.99 -0.03 | -0.30 1.82 -0.55 | -0.44 0.61 -2.63 | 0.14 -0.21 1.70 | -0.65 -0.20 -0.92 | 1.49 -0.04 0.32 |
| Br19 | 1.19 -1.17 -0.46 | -0.45 -0.69 0.74 | -0.24 -0.86 -1.94 | -0.27 -0.48 -0.07 | -1.00 -0.32 1.27 | 0.10 0.52 -0.22 |
| Br20 | 1.31 -0.13 0.00 | 0.75 0.28 -0.41 | -1.13 -0.64 -2.08 | -0.11 -0.47 -0.54 | -0.46 0.06 0.40 | -0.79 0.09 0.03 |
| Br21 | 0.04 -0.73 0.22 | 0.21 -1.95 0.51 | 0.29 -0.37 2.82 | -0.10 0.16 -1.67 | 0.99 0.17 0.86 | -1.69 0.19 -0.18 |
| Br22 | 1.77 -0.37 -0.13 | -1.76 2.72 0.07 | -0.33 -0.28 -0.75 | 0.64 -0.43 1.40 | -1.05 -0.04 0.56 | 1.94 0.23 0.13 |
| Br23 | -1.67 -0.44 0.11 | -0.70 -0.33 0.42 | 1.02 0.36 2.25 | 0.17 0.63 0.49 | 0.60 0.17 -0.44 | 0.64 -0.37 0.05 |
| Br24 | -0.98 0.63 0.43 | 0.66 1.18 -0.78 | 0.34 0.82 1.66 | 0.38 0.61 0.19 | 1.05 0.87 -1.23 | 0.07 -0.61 0.11 |
| Br25 | -2.41 1.20 -1.98 | -1.36 -2.23 -0.48 | -2.89 -1.37 0.55 | -0.01 -0.58 -0.94 | -2.32 -0.89 -0.88 | 2.06 -0.36 -0.10 |
| Br26 | -0.59 -0.53 -0.87 | 1.04 -2.70 -0.08 | -0.36 0.69 2.46 | -0.47 0.89 -0.79 | -0.61 -0.02 -1.28 | -0.89 -0.53 -0.37 |
| Br27 | 2.09 -0.27 0.39 | 1.38 0.72 -0.91 | -0.01 -0.41 -1.05 | -0.33 -0.61 -0.22 | 0.44 0.10 1.72 | -1.11 0.76 0.28 |
| Br28 | 2.67 -1.14 1.47 | 1.16 2.21 0.62 | 2.83 1.42 -0.78 | -0.08 0.57 1.15 | 2.09 0.80 1.19 | -1.89 0.46 -0.20 |
| Br29 | -4.33 0.90 0.66 | -1.07 -0.25 0.90 | -1.99 -0.14 0.22 | -0.29 -0.24 -0.45 | -1.11 -0.53 -2.77 | 1.20 -2.34 -2.04 |
| Br30 | -1.54 1.10 -0.76 | -1.38 -0.65 0.79 | 0.26 0.78 0.63 | 0.12 0.32 0.28 | -0.73 -0.56 -1.48 | 1.38 -0.43 -0.53 |
| Br31 | 1.20 -0.21 0.44 | -1.00 2.65 0.19 | 0.68 -1.06 -2.60 | 0.24 -0.65 0.91 | 0.23 0.39 1.47 | 1.10 0.21 0.21 |
| Br32 | 4.29 -0.60 -0.61 | 1.29 0.25 -1.17 | 2.11 0.19 -0.49 | 0.39 0.15 0.29 | 1.18 0.43 2.65 | -1.24 2.42 2.00 |
| Ag1 | 2.38 -0.08 0.68 | -1.34 -2.74 -0.49 | 0.71 0.21 1.64 | 0.77 -0.36 -0.67 | 0.26 0.67 2.58 | -0.58 1.69 0.33 |
| Ag2 | -2.50 -0.04 -0.38 | 1.35 2.76 0.70 | -0.65 -0.20 -1.32 | -0.79 0.40 0.70 | -0.10 -0.57 -2.83 | 0.48 -1.81 -0.18 |
| Ag3 | 2.41 0.08 0.40 | -1.40 -2.95 -0.88 | 0.59 0.18 1.41 | 0.80 -0.50 -0.84 | 0.16 0.67 2.81 | -0.42 1.84 0.28 |
| Ag4 | -2.20 0.10 -0.74 | 1.42 2.95 0.69 | -0.64 -0.16 -1.74 | -0.76 0.39 0.79 | -0.31 -0.71 -2.58 | 0.48 -1.79 -0.48 |

They add this to e, in C/m²:

```
 0.002   0.003  -0.001   0.006   0.000   0.000
 0.002   0.001   0.001   0.001   0.004   0.002
 0.001   0.000   0.008   0.000  -0.002   0.002
```

So the whole tensor is:

```
 0.003   0.001  -0.001   0.002   0.001  -0.002
 0.000   0.000   0.004  -0.001   0.000   0.002
 0.001   0.000   0.005   0.001  -0.002   0.001
```

Its largest entry has a size of 0.01 ± 0.01 C/m². None of the tests changes it in these digits.

The same shifts lower the elastic constants by ΛᵀΦ⁻¹Λ/V, from a mean of 79.8 GPa for C₁₁, C₂₂ and C₃₃ with the atoms held to 17.4. At zero field, in GPa, they are:

```
18.4   8.2   8.5  -2.4  -0.2  -1.0
 8.2  18.6   7.6   0.6  -0.2  -0.4
 8.5   7.6  15.2   0.3   0.2  -1.4
-2.4   0.6   0.3   8.6  -2.3   0.6
-0.2  -0.2   0.2  -2.3   5.2  -1.1
-1.0  -0.4  -1.4   0.6  -1.1   5.9
```

The response to a stress is d = e C⁻¹, in pC/N:

```
 0.31   0.02  -0.26   0.36   0.21  -0.36
-0.18  -0.05   0.41  -0.18  -0.06   0.40
-0.12  -0.15   0.52  -0.07  -0.32   0.22
```

Over all directions, the largest longitudinal coefficient, the charge on two faces for a force across them, is 0.6 ± 0.1 pC/N, along (-0.26, 0.06, 0.96). Worked out again, it changes by 0.01 with every frequency raised by 0.05%, as the tests moved the first frozen mode, with its noise added in quadrature. The strained cells' mesh, cutoff and step weren't tested, and aren't in these error bars. In Kelvin's form, which doubles the shear constants, the lowest eigenvalue of the elastic constants is 6.4 GPa.

The log of the vibrations tells of the spins and the U.

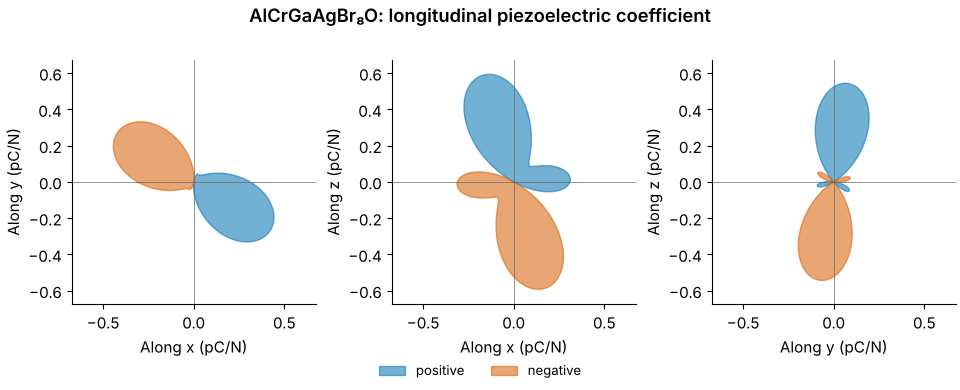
The longitudinal piezoelectric coefficient of ordering F1-3 (P1) in the three Cartesian planes. The distance from the centre is its size along that direction, and the colour its sign. A plane that looks empty has almost none.

#### Polarisation

The point group 1 is polar. A polarisation has a meaning only against a non-polar reference, and the nearest centrosymmetric arrangement that was found in this cell needs an atom to move by 2.87 Å, so none is given.

#### Second harmonics

The second-harmonic coefficients weren't calculated, since third-order perturbation theory was used only without spin.

### Ordering F1-20 (P1)

#### Strained cells

The point group 1 has no inversion centre, so a strain can polarise the crystal. The relaxed cell was strained in each of the six ways, in both senses, with the atoms held at their fractional places. Each cell gave its polarisation as a Berry phase, its stress and its forces, in r²SCAN+rVV10 with a Hubbard U of 3.67 eV on Cr in our DFT code, on a mesh of 4×3×3 k-points. Shears are engineering strains, and a positive stress is a tension. The phases are along the cell's three vectors, in cycles, and only their changes mean anything. For each cell our DFT code printed the axis, the mesh, and the electronic, ionic and total phases, and returned the stress in GPa, as xx, yy, zz, yz, xz and xy, and the forces in eV/Å:

```
strain xx +1%
b1 4×3×3 -0.99077552 219.00895596 218.01818044
b2 4×3×3 0.92035671 229.09674861 230.01710532
b3 4×3×3 0.67613073 221.31491221 221.99104295
stress 0.7726 0.3381 0.2480 -0.0178 0.0020 -0.1153
O1 -0.03800 -0.03223 -0.02668
O2 0.02865 0.02288 0.02801
O3 -0.04078 -0.03289 -0.03040
O4 0.02651 0.02048 0.02911
Al1 -0.00247 0.05111 0.05460
Al2 0.00219 -0.05055 -0.05430
Al3 -0.00280 0.05082 0.05495
Al4 -0.04268 0.13136 -0.04961
Cr1 0.02127 -0.00094 0.00694
Cr2 -0.02026 0.00134 -0.00712
Cr3 0.01857 0.00112 0.00590
Cr4 -0.01916 -0.00042 -0.00480
Ga1 -0.05314 0.12117 -0.04545
Ga2 0.05370 -0.12005 0.04859
Ga3 0.00480 -0.04418 -0.05866
Ga4 0.05675 -0.11940 0.04762
Br1 -0.05965 -0.03938 -0.01316
Br2 -0.03562 0.06089 -0.06117
Br3 0.12630 -0.06275 -0.08081
Br4 0.08309 -0.03213 -0.01782
Br5 0.04239 -0.06654 0.06211
Br6 0.05590 0.03786 0.01297
Br7 -0.08149 0.03129 0.01723
Br8 -0.12649 0.06357 0.08006
Br9 -0.01894 -0.00543 -0.03691
Br10 -0.03064 -0.02761 0.01275
Br11 0.09471 -0.04634 -0.01759
Br12 0.01930 0.00491 0.03709
Br13 -0.20222 0.04780 -0.05806
Br14 -0.09559 0.04676 0.01746
Br15 0.02842 0.02723 -0.01145
Br16 0.20130 -0.04279 0.05857
Br17 -0.05366 -0.03554 -0.01228
Br18 -0.03484 0.06134 -0.05977
Br19 0.12545 -0.06404 -0.07995
Br20 0.08054 -0.03165 -0.01726
Br21 0.03695 -0.06207 0.05992
Br22 0.05671 0.03791 0.01183
Br23 -0.08228 0.03176 0.01704
Br24 -0.12566 0.06657 0.07907
Br25 -0.01888 -0.00516 -0.03681
Br26 -0.02840 -0.02720 0.01127
Br27 0.09624 -0.04659 -0.01643
Br28 0.01784 0.00323 0.03411
Br29 -0.20008 0.04757 -0.05791
Br30 -0.09494 0.04701 0.01708
Br31 0.03105 0.02645 -0.00960
Br32 0.19882 -0.04660 0.05723
Ag1 -0.00329 0.00623 -0.02881
Ag2 0.00313 -0.00636 0.03044
Ag3 -0.00165 0.00648 -0.02907
Ag4 0.00301 -0.00628 0.02989

strain xx -1%
b1 4×3×3 -0.99068177 219.00895596 218.01827419
b2 4×3×3 0.92000282 229.09674861 230.01675144
b3 4×3×3 0.67610207 221.31491221 221.99101428
stress -0.8246 -0.3653 -0.2676 0.0225 -0.0020 0.1297
O1 0.04022 0.03700 0.03043
O2 -0.03073 -0.02456 -0.03376
O3 0.04539 0.03755 0.02933
O4 -0.03147 -0.02624 -0.03282
Al1 0.00490 -0.05497 -0.05879
Al2 -0.00337 0.05657 0.05999
Al3 0.00389 -0.05764 -0.05704
Al4 0.05178 -0.14638 0.05710
Cr1 -0.02167 0.00264 -0.00583
Cr2 0.02115 -0.00408 0.00874
Cr3 -0.02068 0.00234 -0.00655
Cr4 0.01970 -0.00257 0.00530
Ga1 0.06567 -0.13863 0.04834
Ga2 -0.06493 0.13689 -0.05234
Ga3 -0.00485 0.05005 0.06250
Ga4 -0.06740 0.13689 -0.05169
Br1 0.05954 0.04144 0.01180
Br2 0.03415 -0.06319 0.06430
Br3 -0.13090 0.06687 0.08549
Br4 -0.09125 0.03948 0.02205
Br5 -0.04185 0.06903 -0.06372
Br6 -0.05664 -0.04037 -0.01241
Br7 0.08891 -0.03978 -0.02100
Br8 0.13136 -0.06809 -0.08520
Br9 0.02279 0.00014 0.03661
Br10 0.02932 0.02894 -0.01093
Br11 -0.09978 0.05389 0.01770
Br12 -0.02259 0.00105 -0.03699
Br13 0.21923 -0.05435 0.06432
Br14 0.10123 -0.05250 -0.01698
Br15 -0.02610 -0.02853 0.00961
Br16 -0.21821 0.04760 -0.06542
Br17 0.05498 0.03851 0.01080
Br18 0.03494 -0.06485 0.06371
Br19 -0.13115 0.06828 0.08476
Br20 -0.08792 0.03858 0.02101
Br21 -0.03630 0.06478 -0.06269
Br22 -0.05886 -0.04162 -0.01200
Br23 0.09070 -0.03877 -0.02194
Br24 0.13137 -0.07163 -0.08382
Br25 0.02230 0.00071 0.03694
Br26 0.02777 0.02952 -0.00987
Br27 -0.10257 0.05330 0.01784
Br28 -0.02376 0.00090 -0.03644
Br29 0.21763 -0.05466 0.06456
Br30 0.10108 -0.05390 -0.01706
Br31 -0.03015 -0.02863 0.00916
Br32 -0.21717 0.05407 -0.06382
Ag1 0.00569 -0.00814 0.03291
Ag2 -0.00516 0.00873 -0.03426
Ag3 0.00473 -0.01014 0.03212
Ag4 -0.00493 0.00845 -0.03408

strain yy +1%
b1 4×3×3 -0.99041497 219.00895596 218.01854099
b2 4×3×3 0.92034342 229.09674861 230.01709204
b3 4×3×3 0.67606124 221.31491221 221.99097345
stress 0.3386 0.6569 0.2598 0.0086 -0.0102 0.0197
O1 -0.03002 -0.00814 -0.04021
O2 0.01713 -0.00874 0.04369
O3 -0.03112 -0.00968 -0.04312
O4 0.01566 -0.01132 0.04617
Al1 0.06891 0.04606 -0.03468
Al2 -0.06647 -0.04301 0.02965
Al3 0.06480 0.04330 -0.03227
Al4 0.11211 0.03679 -0.05288
Cr1 0.01984 0.00636 0.02619
Cr2 -0.01809 -0.00540 -0.02794
Cr3 0.01803 0.00753 0.02532
Cr4 -0.01901 -0.00625 -0.02400
Ga1 0.10104 0.02709 -0.04460
Ga2 -0.09775 -0.02089 0.05004
Ga3 -0.05727 -0.03509 0.02759
Ga4 -0.09770 -0.02442 0.04705
Br1 -0.04974 -0.12033 -0.01653
Br2 -0.04678 0.07325 -0.04377
Br3 0.03482 -0.03269 -0.02320
Br4 0.02956 -0.03978 -0.00985
Br5 0.04924 -0.07369 0.04302
Br6 0.04805 0.11955 0.01699
Br7 -0.02960 0.04104 0.01012
Br8 -0.03704 0.03368 0.02453
Br9 0.02381 -0.11398 -0.07961
Br10 -0.02955 -0.08277 0.03553
Br11 0.03561 -0.04412 -0.01519
Br12 -0.02181 0.11037 0.07934
Br13 -0.04863 -0.00467 -0.01188
Br14 -0.03481 0.04208 0.01581
Br15 0.02926 0.08287 -0.03625
Br16 0.04600 0.00948 0.01237
Br17 -0.04559 -0.11671 -0.01746
Br18 -0.04670 0.07451 -0.04392
Br19 0.03581 -0.03356 -0.02407
Br20 0.02946 -0.04090 -0.01009
Br21 0.04752 -0.07653 0.04506
Br22 0.04828 0.11854 0.01670
Br23 -0.02887 0.03948 0.00976
Br24 -0.03908 0.03436 0.02538
Br25 0.02231 -0.10984 -0.07852
Br26 -0.02914 -0.08448 0.03645
Br27 0.03496 -0.04152 -0.01518
Br28 -0.02129 0.11619 0.07972
Br29 -0.04858 -0.00498 -0.01155
Br30 -0.03510 0.04295 0.01450
Br31 0.03066 0.08400 -0.03381
Br32 0.04757 0.00676 0.01171
Ag1 -0.01060 -0.01609 -0.00922
Ag2 0.00955 0.01420 0.00790
Ag3 -0.00990 -0.01483 -0.00866
Ag4 0.01027 0.01397 0.00787

strain yy -1%
b1 4×3×3 -0.99103436 219.00895596 218.01792160
b2 4×3×3 0.92001160 229.09674861 230.01676021
b3 4×3×3 0.67616691 221.31491221 221.99107912
stress -0.3648 -0.7002 -0.2779 -0.0071 0.0120 -0.0258
O1 0.03187 0.01189 0.04636
O2 -0.01816 0.00801 -0.05178
O3 0.03540 0.01340 0.04436
O4 -0.01964 0.00654 -0.05247
Al1 -0.07417 -0.04838 0.03744
Al2 0.07277 0.04730 -0.03065
Al3 -0.07096 -0.04836 0.03696
Al4 -0.12365 -0.04009 0.06087
Cr1 -0.02081 -0.00632 -0.02611
Cr2 0.01955 0.00422 0.03060
Cr3 -0.02085 -0.00570 -0.02698
Cr4 0.02025 0.00472 0.02553
Ga1 -0.10912 -0.03286 0.04775
Ga2 0.10672 0.02552 -0.05413
Ga3 0.06441 0.03948 -0.03086
Ga4 0.10761 0.03020 -0.05132
Br1 0.05065 0.12728 0.01446
Br2 0.04866 -0.07427 0.04520
Br3 -0.03510 0.03282 0.02300
Br4 -0.03123 0.04431 0.01301
Br5 -0.05161 0.07436 -0.04268
Br6 -0.04992 -0.12716 -0.01567
Br7 0.03080 -0.04688 -0.01287
Br8 0.03765 -0.03406 -0.02491
Br9 -0.02573 0.11757 0.08338
Br10 0.02917 0.08971 -0.03443
Br11 -0.03533 0.04820 0.01543
Br12 0.02404 -0.11300 -0.08325
Br13 0.05187 0.00818 0.01331
Br14 0.03485 -0.04416 -0.01540
Br15 -0.02810 -0.08991 0.03516
Br16 -0.04957 -0.01472 -0.01452
Br17 0.04799 0.12494 0.01520
Br18 0.05021 -0.07673 0.04632
Br19 -0.03737 0.03368 0.02418
Br20 -0.03064 0.04516 0.01280
Br21 -0.05030 0.07807 -0.04635
Br22 -0.05151 -0.12710 -0.01620
Br23 0.03076 -0.04367 -0.01366
Br24 0.04030 -0.03504 -0.02523
Br25 -0.02446 0.11396 0.08262
Br26 0.02967 0.09264 -0.03583
Br27 -0.03564 0.04450 0.01666
Br28 0.02073 -0.12102 -0.08634
Br29 0.05263 0.00797 0.01335
Br30 0.03577 -0.04624 -0.01453
Br31 -0.03067 -0.09179 0.03407
Br32 -0.05242 -0.00945 -0.01357
Ag1 0.01400 0.02099 0.01055
Ag2 -0.01235 -0.01821 -0.00878
Ag3 0.01406 0.01771 0.00904
Ag4 -0.01305 -0.01819 -0.00911

strain zz +1%
b1 4×3×3 -0.99072513 219.00895596 218.01823083
b2 4×3×3 0.92005096 229.09674861 230.01679958
b3 4×3×3 0.67599568 221.31491221 221.99090789
stress 0.2492 0.2598 0.8721 0.0121 0.0484 -0.0128
O1 0.04677 0.05747 0.12624
O2 -0.04733 -0.05660 -0.10889
O3 0.04911 0.05651 0.09263
O4 -0.04759 -0.05632 -0.10820
Al1 0.00911 0.02950 -0.09100
Al2 -0.00798 -0.02682 0.09298
Al3 0.01218 0.02757 -0.09184
Al4 0.02831 -0.03780 0.09180
Cr1 0.00067 0.00644 0.08240
Cr2 -0.00356 -0.01056 -0.09137
Cr3 -0.00010 0.00571 0.07766
Cr4 0.00290 -0.00303 -0.06433
Ga1 0.04312 -0.03196 0.08250
Ga2 -0.04158 0.03041 -0.08567
Ga3 -0.00942 -0.02741 0.09418
Ga4 -0.04259 0.03273 -0.08542
Br1 -0.03806 -0.04751 -0.07671
Br2 -0.02344 0.04773 -0.07725
Br3 0.06208 -0.03159 -0.05480
Br4 -0.01213 -0.02621 -0.13949
Br5 0.02418 -0.04570 0.07127
Br6 0.03719 0.04674 0.07684
Br7 0.01260 0.02686 0.14039
Br8 -0.06174 0.03237 0.05361
Br9 0.00571 -0.05022 -0.05866
Br10 0.00073 -0.03951 0.17981
Br11 -0.01586 0.00566 -0.08625
Br12 -0.00506 0.05071 0.06045
Br13 -0.02387 -0.00137 -0.02118
Br14 0.01465 -0.00741 0.09097
Br15 -0.00081 0.04087 -0.17532
Br16 0.02604 0.00192 0.02193
Br17 -0.03712 -0.04855 -0.08097
Br18 -0.02178 0.04749 -0.07492
Br19 0.06037 -0.03236 -0.05331
Br20 -0.01263 -0.02779 -0.14281
Br21 0.02273 -0.04727 0.07415
Br22 0.03627 0.04686 0.07514
Br23 0.01281 0.02676 0.14313
Br24 -0.05845 0.03299 0.04970
Br25 0.00549 -0.04965 -0.06023
Br26 0.00274 -0.04059 0.17814
Br27 -0.01559 0.00718 -0.08865
Br28 -0.00449 0.04948 0.05589
Br29 -0.02361 -0.00171 -0.02137
Br30 0.01547 -0.00766 0.08860
Br31 0.00183 0.04129 -0.18212
Br32 0.02275 0.00261 0.02056
Ag1 0.03462 -0.01035 0.05068
Ag2 -0.03499 0.01269 -0.05310
Ag3 0.03432 -0.01257 0.05477
Ag4 -0.03492 0.01195 -0.05258

strain zz -1%
b1 4×3×3 -0.99072849 219.00895596 218.01822747
b2 4×3×3 0.92030216 229.09674861 230.01705078
b3 4×3×3 0.67622975 221.31491221 221.99114197
stress -0.2663 -0.2780 -0.9516 -0.0136 -0.0595 0.0126
O1 -0.05445 -0.06233 -0.14479
O2 0.05495 0.06390 0.12455
O3 -0.05374 -0.06062 -0.11376
O4 0.05217 0.05914 0.12597
Al1 -0.00842 -0.02927 0.09939
Al2 0.00831 0.02853 -0.09957
Al3 -0.01300 -0.03030 0.10222
Al4 -0.03170 0.03887 -0.10547
Cr1 -0.00040 -0.00590 -0.08899
Cr2 0.00431 0.00943 0.10133
Cr3 -0.00163 -0.00313 -0.08566
Cr4 -0.00305 0.00095 0.07067
Ga1 -0.04425 0.03073 -0.10008
Ga2 0.04362 -0.02973 0.10302
Ga3 0.01100 0.02937 -0.10406
Ga4 0.04571 -0.03163 0.10213
Br1 0.03891 0.05257 0.08063
Br2 0.02288 -0.04833 0.07888
Br3 -0.06399 0.03251 0.05445
Br4 0.01524 0.03246 0.15865
Br5 -0.02397 0.04583 -0.07115
Br6 -0.03897 -0.05230 -0.08153
Br7 -0.01634 -0.03446 -0.15911
Br8 0.06390 -0.03366 -0.05373
Br9 -0.00538 0.04929 0.05700
Br10 -0.00562 0.04324 -0.19686
Br11 0.02192 -0.00480 0.09522
Br12 0.00517 -0.04909 -0.05918
Br13 0.02603 0.00148 0.02174
Br14 -0.02013 0.00869 -0.09981
Br15 0.00655 -0.04475 0.19197
Br16 -0.02855 -0.00314 -0.02302
Br17 0.03965 0.05506 0.08560
Br18 0.02274 -0.04923 0.07731
Br19 -0.06345 0.03339 0.05316
Br20 0.01631 0.03385 0.16175
Br21 -0.02301 0.04821 -0.07533
Br22 -0.03935 -0.05357 -0.08043
Br23 -0.01566 -0.03276 -0.16329
Br24 0.06105 -0.03453 -0.04926
Br25 -0.00555 0.04951 0.05916
Br26 -0.00692 0.04555 -0.19543
Br27 0.02048 -0.00738 0.09931
Br28 0.00198 -0.04964 -0.05675
Br29 0.02655 0.00124 0.02236
Br30 -0.02045 0.00777 -0.09776
Br31 0.00218 -0.04622 0.20024
Br32 -0.02646 -0.00173 -0.02151
Ag1 -0.03798 0.01211 -0.05812
Ag2 0.03882 -0.01431 0.06120
Ag3 -0.03687 0.01277 -0.06351
Ag4 0.03886 -0.01365 0.06025

strain yz +2%
b1 4×3×3 -0.99075261 219.00895596 218.01820335
b2 4×3×3 0.92003815 229.09674861 230.01678676
b3 4×3×3 0.67584319 221.31491221 221.99075540
stress -0.0514 0.0022 0.0085 0.5503 -0.0257 -0.0429
O1 -0.06399 -0.06085 0.12206
O2 0.07830 0.08372 -0.13976
O3 -0.07228 -0.07760 0.11745
O4 0.07840 0.08392 -0.13410
Al1 -0.28030 -0.06022 0.08080
Al2 0.28217 0.05425 -0.07495
Al3 -0.28198 -0.05972 0.08052
Al4 0.08602 -0.10470 -0.07961
Cr1 0.03950 0.04635 -0.00624
Cr2 -0.03731 -0.04659 0.00127
Cr3 0.03826 0.04710 -0.00922
Cr4 -0.04323 -0.04967 0.01162
Ga1 0.09202 -0.10329 -0.08358
Ga2 -0.09338 0.10855 0.07941
Ga3 0.26116 0.02517 -0.07032
Ga4 -0.09213 0.10520 0.08266
Br1 -0.02097 -0.02707 -0.11750
Br2 0.06171 -0.09558 0.10059
Br3 0.07708 -0.05364 -0.07039
Br4 0.00614 -0.03642 -0.07465
Br5 -0.06337 0.09470 -0.09454
Br6 0.02220 0.02879 0.11355
Br7 -0.00569 0.03614 0.07720
Br8 -0.07975 0.05646 0.07223
Br9 0.06263 -0.15557 -0.10713
Br10 0.01830 0.07718 -0.09600
Br11 0.01372 -0.01717 -0.01012
Br12 -0.06213 0.15591 0.10675
Br13 0.01947 -0.01633 0.01482
Br14 -0.01537 0.01954 0.00504
Br15 -0.01735 -0.07700 0.09615
Br16 -0.01532 0.01712 -0.01248
Br17 -0.01565 -0.02265 -0.10732
Br18 0.06189 -0.09823 0.10129
Br19 0.07796 -0.05523 -0.07175
Br20 0.00569 -0.03747 -0.07776
Br21 -0.06214 0.09819 -0.09926
Br22 0.02071 0.02831 0.11539
Br23 -0.00670 0.03769 0.07409
Br24 -0.07876 0.05823 0.07179
Br25 0.06225 -0.15396 -0.10616
Br26 0.01744 0.07921 -0.09972
Br27 0.01467 -0.01973 -0.00490
Br28 -0.05938 0.15841 0.10418
Br29 0.02090 -0.01636 0.01519
Br30 -0.01478 0.01744 0.00589
Br31 -0.02189 -0.08313 0.10674
Br32 -0.01839 0.01628 -0.01404
Ag1 -0.00539 -0.01230 0.01086
Ag2 0.00864 0.00848 -0.00511
Ag3 -0.00690 -0.01037 0.00603
Ag4 0.00729 0.00848 -0.00698

strain yz -2%
b1 4×3×3 -0.99069724 219.00895596 218.01825872
b2 4×3×3 0.92031969 229.09674861 230.01706830
b3 4×3×3 0.67640311 221.31491221 221.99131533
stress 0.0290 -0.0293 -0.0430 -0.5528 0.0286 0.0425
O1 0.05461 0.05060 -0.11595
O2 -0.06747 -0.06976 0.13145
O3 0.06435 0.06617 -0.11709
O4 -0.07064 -0.07418 0.12787
Al1 0.27176 0.05764 -0.06825
Al2 -0.27309 -0.05021 0.06486
Al3 0.27225 0.05442 -0.06596
Al4 -0.09311 0.11529 0.08685
Cr1 -0.03766 -0.04316 0.00298
Cr2 0.03620 0.04233 0.00481
Cr3 -0.03834 -0.04194 0.00427
Cr4 0.04202 0.04551 -0.00630
Ga1 -0.09662 0.11125 0.08750
Ga2 0.09884 -0.11737 -0.08395
Ga3 -0.25115 -0.01944 0.05691
Ga4 0.09863 -0.11340 -0.08741
Br1 0.02490 0.03708 0.12352
Br2 -0.05633 0.08973 -0.09808
Br3 -0.08073 0.05485 0.07154
Br4 -0.00655 0.04117 0.08116
Br5 0.05784 -0.08945 0.09411
Br6 -0.02692 -0.03913 -0.12019
Br7 0.00549 -0.04221 -0.08345
Br8 0.08388 -0.05826 -0.07406
Br9 -0.06592 0.16701 0.11131
Br10 -0.01947 -0.07611 0.09327
Br11 -0.01144 0.01915 0.01001
Br12 0.06566 -0.16663 -0.11137
Br13 -0.01705 0.01617 -0.01380
Br14 0.01346 -0.01983 -0.00470
Br15 0.01944 0.07577 -0.09319
Br16 0.01267 -0.01821 0.01080
Br17 0.02011 0.03278 0.11290
Br18 -0.05508 0.09106 -0.09800
Br19 -0.08298 0.05677 0.07324
Br20 -0.00560 0.04202 0.08395
Br21 0.05606 -0.09177 0.09716
Br22 -0.02686 -0.04005 -0.12288
Br23 0.00737 -0.04215 -0.08121
Br24 0.08360 -0.06047 -0.07296
Br25 -0.06584 0.16603 0.11089
Br26 -0.01788 -0.07689 0.09614
Br27 -0.01342 0.02101 0.00633
Br28 0.05985 -0.17078 -0.11090
Br29 -0.01773 0.01563 -0.01382
Br30 0.01345 -0.01884 -0.00577
Br31 0.02266 0.08128 -0.10204
Br32 0.01446 -0.01514 0.01265
Ag1 0.00831 0.01243 -0.01028
Ag2 -0.01085 -0.00821 0.00517
Ag3 0.01044 0.00876 -0.00660
Ag4 -0.00957 -0.00833 0.00653

strain xz +2%
b1 4×3×3 -0.99105380 219.00895596 218.01790216
b2 4×3×3 0.91997697 229.09674861 230.01672558
b3 4×3×3 0.67644581 221.31491221 221.99135802
stress -0.0128 -0.0332 0.0926 -0.0246 0.5498 -0.0343
O1 -0.04079 -0.06853 0.11037
O2 0.05883 0.08108 -0.12299
O3 -0.05270 -0.06912 0.10337
O4 0.05664 0.08076 -0.11995
Al1 0.09678 -0.26999 -0.00624
Al2 -0.09620 0.27194 0.00916
Al3 0.09281 -0.27293 0.00197
Al4 -0.08481 0.09011 0.05394
Cr1 0.02040 0.04491 -0.00685
Cr2 -0.02104 -0.04423 0.00186
Cr3 0.01875 0.04606 -0.00634
Cr4 -0.01969 -0.04881 0.01249
Ga1 -0.07881 0.10120 0.05736
Ga2 0.08315 -0.10045 -0.05758
Ga3 -0.12193 0.25342 0.01323
Ga4 0.08128 -0.09989 -0.06097
Br1 -0.02540 -0.02190 -0.09953
Br2 -0.11283 0.05766 -0.04718
Br3 -0.17534 0.07610 0.13940
Br4 -0.05762 0.01071 -0.01022
Br5 0.11230 -0.05693 0.04780
Br6 0.02673 0.02310 0.09653
Br7 0.05531 -0.01024 0.01239
Br8 0.17506 -0.07826 -0.13860
Br9 -0.05777 0.05923 0.00876
Br10 0.03370 0.01996 -0.00047
Br11 -0.03787 0.01516 -0.00704
Br12 0.05823 -0.05788 -0.00743
Br13 -0.11553 0.01407 -0.06347
Br14 0.03829 -0.01615 0.00515
Br15 -0.03008 -0.01890 -0.00330
Br16 0.11576 -0.01065 0.06529
Br17 -0.02179 -0.01713 -0.09166
Br18 -0.11036 0.05654 -0.04500
Br19 -0.17248 0.07779 0.13722
Br20 -0.05699 0.00965 -0.01298
Br21 0.11040 -0.05770 0.04890
Br22 0.02450 0.02171 0.09595
Br23 0.05862 -0.01142 0.01115
Br24 0.17555 -0.08185 -0.13403
Br25 -0.05818 0.05929 0.00885
Br26 0.03167 0.01922 0.00285
Br27 -0.03825 0.01623 -0.00701
Br28 0.05344 -0.05500 -0.00762
Br29 -0.11554 0.01465 -0.06352
Br30 0.03820 -0.01596 0.00728
Br31 -0.03473 -0.02455 0.01019
Br32 0.11382 -0.01226 0.06268
Ag1 -0.03204 -0.01039 0.04865
Ag2 0.03495 0.01200 -0.05240
Ag3 -0.03102 -0.01223 0.05215
Ag4 0.03464 0.01079 -0.05258

strain xz -2%
b1 4×3×3 -0.99039465 219.00895596 218.01856131
b2 4×3×3 0.92037449 229.09674861 230.01712310
b3 4×3×3 0.67579110 221.31491221 221.99070332
stress -0.0207 0.0111 -0.1223 0.0296 -0.5488 0.0414
O1 0.03087 0.06157 -0.10825
O2 -0.04788 -0.07025 0.11848
O3 0.04429 0.06145 -0.10614
O4 -0.04889 -0.07420 0.11784
Al1 -0.09227 0.26190 0.00433
Al2 0.09295 -0.26205 -0.00566
Al3 -0.09021 0.26194 -0.00150
Al4 0.08950 -0.09521 -0.05138
Cr1 -0.01932 -0.04372 0.00563
Cr2 0.02062 0.04206 0.00220
Cr3 -0.01970 -0.04307 0.00328
Cr4 0.01924 0.04655 -0.00928
Ga1 0.08642 -0.10795 -0.05901
Ga2 -0.09015 0.10644 0.05856
Ga3 0.12068 -0.24325 -0.01269
Ga4 -0.08723 0.10647 0.06169
Br1 0.02651 0.02707 0.10380
Br2 0.11213 -0.06433 0.05645
Br3 0.16165 -0.06908 -0.13182
Br4 0.05794 -0.00547 0.01644
Br5 -0.11276 0.06351 -0.05470
Br6 -0.02849 -0.02851 -0.10142
Br7 -0.05619 0.00381 -0.01829
Br8 -0.16123 0.07084 0.13073
Br9 0.06197 -0.06417 -0.00803
Br10 -0.03867 -0.01793 0.00239
Br11 0.04001 -0.01244 0.01114
Br12 -0.06203 0.06367 0.00638
Br13 0.12296 -0.01656 0.06469
Br14 -0.03958 0.01521 -0.00837
Br15 0.03601 0.01696 0.00133
Br16 -0.12363 0.01197 -0.06725
Br17 0.02368 0.02247 0.09544
Br18 0.11105 -0.06439 0.05486
Br19 0.15794 -0.07070 -0.12972
Br20 0.05790 -0.00479 0.01879
Br21 -0.11067 0.06474 -0.05731
Br22 -0.02778 -0.02845 -0.10156
Br23 -0.05871 0.00658 -0.01808
Br24 -0.16145 0.07393 0.12703
Br25 0.06204 -0.06341 -0.00761
Br26 -0.03593 -0.01621 -0.00137
Br27 0.03900 -0.01429 0.01211
Br28 -0.05961 0.05897 0.00457
Br29 0.12388 -0.01776 0.06523
Br30 -0.03913 0.01391 -0.01103
Br31 0.03961 0.02181 -0.01103
Br32 -0.12269 0.01566 -0.06425
Ag1 0.03092 0.00834 -0.04783
Ag2 -0.03342 -0.00952 0.05128
Ag3 0.03080 0.00842 -0.05218
Ag4 -0.03294 -0.00853 0.05108

strain xy +2%
b1 4×3×3 -0.99057646 219.00895596 218.01837950
b2 4×3×3 0.92052604 229.09674861 230.01727466
b3 4×3×3 0.67604231 221.31491221 221.99095452
stress -0.2737 0.0199 -0.0374 -0.0400 -0.0373 0.7404
O1 -0.05913 -0.05393 -0.06094
O2 0.03257 0.02861 0.06684
O3 -0.05936 -0.06099 -0.06463
O4 0.03143 0.02554 0.06984
Al1 0.11896 0.15337 -0.30443
Al2 -0.12059 -0.14792 0.30337
Al3 0.12076 0.14363 -0.30596
Al4 0.28941 0.27028 0.12323
Cr1 -0.00023 0.04618 0.07694
Cr2 0.00143 -0.04339 -0.07916
Cr3 0.00008 0.04428 0.07492
Cr4 0.00007 -0.04677 -0.07379
Ga1 0.26740 0.23444 0.14051
Ga2 -0.26430 -0.23083 -0.13717
Ga3 -0.10081 -0.12441 0.29400
Ga4 -0.26359 -0.23003 -0.13712
Br1 -0.09959 -0.10814 -0.02431
Br2 0.13138 -0.11819 0.08109
Br3 -0.14479 0.07995 0.08768
Br4 -0.09145 0.08256 0.00874
Br5 -0.13985 0.12076 -0.07897
Br6 0.09595 0.10447 0.02533
Br7 0.09116 -0.08296 -0.00791
Br8 0.14678 -0.08426 -0.08993
Br9 -0.00978 0.07480 0.08382
Br10 -0.07194 -0.06345 0.02734
Br11 -0.12249 0.10603 0.01166
Br12 0.00733 -0.06948 -0.08355
Br13 0.12675 -0.09007 0.03104
Br14 0.12135 -0.10311 -0.01378
Br15 0.07069 0.06138 -0.02671
Br16 -0.11696 0.08663 -0.02844
Br17 -0.09143 -0.10036 -0.02505
Br18 0.13384 -0.12073 0.08087
Br19 -0.14754 0.08387 0.09033
Br20 -0.09052 0.08105 0.00677
Br21 -0.13435 0.12114 -0.08043
Br22 0.09677 0.10570 0.02446
Br23 0.09068 -0.08052 -0.00869
Br24 0.15258 -0.08909 -0.09040
Br25 -0.00963 0.07207 0.08372
Br26 -0.07149 -0.06278 0.02583
Br27 -0.12176 0.10360 0.01465
Br28 0.00589 -0.07102 -0.08050
Br29 0.12712 -0.09106 0.03191
Br30 0.12339 -0.10465 -0.01273
Br31 0.07264 0.06394 -0.02167
Br32 -0.12480 0.08968 -0.02966
Ag1 0.03453 -0.02717 0.01862
Ag2 -0.03398 0.02315 -0.01607
Ag3 0.03356 -0.02613 0.01617
Ag4 -0.03412 0.02433 -0.01768

strain xy -2%
b1 4×3×3 -0.99090422 219.00895596 218.01805174
b2 4×3×3 0.91982382 229.09674861 230.01657243
b3 4×3×3 0.67618098 221.31491221 221.99109319
stress 0.2162 -0.0713 0.0135 0.0453 0.0382 -0.7464
O1 0.06963 0.06751 0.07021
O2 -0.04201 -0.03793 -0.07819
O3 0.07276 0.07470 0.06892
O4 -0.04362 -0.03892 -0.07946
Al1 -0.12795 -0.15911 0.30431
Al2 0.13061 0.15596 -0.30136
Al3 -0.13046 -0.15242 0.30772
Al4 -0.30850 -0.29862 -0.11731
Cr1 -0.00288 -0.04653 -0.07872
Cr2 0.00180 0.04232 0.08365
Cr3 -0.00474 -0.04278 -0.07846
Cr4 0.00328 0.04562 0.07723
Ga1 -0.28058 -0.26291 -0.13932
Ga2 0.27829 0.25803 0.13420
Ga3 0.11107 0.13184 -0.29249
Ga4 0.27839 0.25813 0.13413
Br1 0.10263 0.11929 0.02225
Br2 -0.12460 0.11051 -0.07343
Br3 0.13747 -0.07592 -0.08283
Br4 0.07989 -0.07033 -0.00389
Br5 0.13139 -0.11264 0.07247
Br6 -0.09966 -0.11598 -0.02408
Br7 -0.08020 0.06922 0.00350
Br8 -0.13877 0.07969 0.08435
Br9 0.01257 -0.07591 -0.08104
Br10 0.07446 0.07324 -0.02768
Br11 0.11098 -0.09444 -0.00969
Br12 -0.00999 0.07176 0.08046
Br13 -0.11528 0.08944 -0.02775
Br14 -0.10968 0.09387 0.01217
Br15 -0.07213 -0.07094 0.02705
Br16 0.10712 -0.08762 0.02519
Br17 0.09573 0.11242 0.02286
Br18 -0.12535 0.11162 -0.07229
Br19 0.13862 -0.07961 -0.08508
Br20 0.07962 -0.06897 -0.00242
Br21 0.12653 -0.11270 0.07296
Br22 -0.10198 -0.11835 -0.02395
Br23 -0.07894 0.06874 0.00311
Br24 -0.14305 0.08363 0.08468
Br25 0.01220 -0.07248 -0.08044
Br26 0.07470 0.07350 -0.02658
Br27 0.10949 -0.09342 -0.01106
Br28 -0.01134 0.07198 0.07559
Br29 -0.11482 0.08976 -0.02816
Br30 -0.11104 0.09396 0.01075
Br31 -0.07565 -0.07456 0.02315
Br32 0.11204 -0.08809 0.02607
Ag1 -0.02865 0.02667 -0.01499
Ag2 0.02869 -0.02236 0.01300
Ag3 -0.02688 0.02380 -0.01356
Ag4 0.02880 -0.02365 0.01421
```

A change of one cycle is a polarisation of one electron's charge times that vector over the volume. For the strain yy the phases change by 0.00062, 0.00033, -0.00011 over 2%. Multiplying by the unstrained vectors, dividing by 1535.03 Å³ and by the strain, and taking 1 e/Å² as 16.022 C/m² gives 0.003, 0.002, -0.001 C/m² along x, y and z. Here and below a 3×6 matrix has the polarisation along x, y and z as rows and the strains xx, yy, zz, yz, xz and xy as columns. With the atoms held, and averaged over the symmetry, the piezoelectric tensor e in C/m² is:

```
 0.000   0.003   0.000   0.000  -0.002   0.001
 0.002   0.002  -0.002  -0.002  -0.001   0.002
 0.000  -0.001  -0.002  -0.002   0.002   0.000
```

Real atoms don't stay put. The strain's forces on them, Λ, shift them by Φ⁻¹Λ, where Φ is the force constants, and the Born charges turn those shifts into a polarisation. The shifts, in Å for a strain of 1, are the following for one atom of each site, along x, y and z:

| Site | xx | yy | zz | yz | xz | xy |
| --- | --- | --- | --- | --- | --- | --- |
| O1 | 0.80 -0.44 0.24 | 0.74 0.05 -0.27 | 1.81 -0.12 1.26 | -0.02 0.19 0.04 | 0.92 0.40 0.86 | -0.35 -0.10 -0.01 |
| O2 | -0.76 0.41 -0.16 | -0.64 -0.06 0.19 | -1.61 -0.07 -1.32 | -0.03 -0.14 -0.08 | -0.90 -0.43 -0.89 | 0.46 0.04 -0.01 |
| O3 | 0.72 -0.37 0.29 | 0.63 0.09 -0.21 | 1.52 0.07 1.26 | 0.11 0.09 0.05 | 0.97 0.43 0.88 | -0.52 0.02 0.00 |
| O4 | -0.78 0.42 -0.31 | -0.77 -0.11 0.30 | -1.64 0.02 -1.23 | -0.10 -0.12 -0.01 | -0.96 -0.42 -0.85 | 0.42 0.03 0.02 |
| Al1 | 0.29 0.35 -0.11 | -0.64 0.69 0.11 | -1.16 -0.22 -1.93 | -0.27 -0.39 0.64 | -0.83 -0.61 -0.06 | 0.86 0.47 -0.04 |
| Al2 | -0.53 -0.03 0.26 | 0.53 -0.82 -0.11 | 0.96 0.46 2.06 | 0.31 0.27 -0.67 | 0.99 0.44 0.01 | -1.04 -0.33 0.11 |
| Al3 | 0.51 0.04 -0.15 | -0.51 0.81 0.09 | -1.02 -0.48 -2.14 | -0.25 -0.30 0.64 | -0.96 -0.43 -0.05 | 1.03 0.35 -0.10 |
| Al4 | 2.14 -0.64 0.25 | 0.97 1.00 -0.22 | 1.76 -0.10 -0.29 | 0.36 -0.11 0.59 | 0.91 0.52 1.58 | -0.50 1.09 0.42 |
| Cr1 | -0.34 0.31 -0.21 | -0.32 -0.06 0.15 | -0.45 0.25 0.31 | 0.23 0.18 0.12 | -0.55 -0.27 -0.55 | 0.42 -0.02 -0.04 |
| Cr2 | 0.42 -0.07 0.21 | 0.35 0.06 -0.22 | 0.57 -0.21 -0.38 | -0.30 -0.27 -0.12 | 0.51 0.15 0.56 | -0.32 0.06 -0.01 |
| Cr3 | -0.41 0.07 -0.28 | -0.29 -0.13 0.23 | -0.40 0.10 0.46 | 0.20 0.30 0.14 | -0.58 -0.16 -0.53 | 0.40 -0.10 0.00 |
| Cr4 | 0.23 -0.25 0.33 | 0.25 0.09 -0.17 | 0.35 -0.25 -0.39 | -0.17 -0.24 -0.16 | 0.66 0.25 0.52 | -0.47 0.00 0.04 |
| Ga1 | 1.98 -0.47 0.47 | 1.14 0.96 -0.32 | 1.81 0.00 -0.19 | 0.46 -0.17 0.48 | 0.96 0.45 1.45 | -0.56 1.20 0.59 |
| Ga2 | -2.23 0.67 -0.14 | -1.06 -0.95 0.20 | -1.83 0.06 0.32 | -0.39 0.13 -0.63 | -0.85 -0.54 -1.60 | 0.51 -1.15 -0.53 |
| Ga3 | -0.20 -0.47 0.02 | 0.55 -0.80 -0.10 | 1.13 0.24 2.02 | 0.30 0.39 -0.62 | 0.75 0.63 0.06 | -0.91 -0.49 0.04 |
| Ga4 | -2.04 0.50 -0.53 | -1.21 -1.00 0.39 | -1.78 0.05 0.25 | -0.51 0.20 -0.47 | -1.01 -0.44 -1.46 | 0.57 -1.23 -0.56 |
| Br1 | -1.96 0.43 0.25 | 1.74 -2.69 -0.08 | 0.25 0.29 0.70 | -0.60 0.35 -1.39 | 1.10 0.04 -0.59 | -1.98 -0.26 -0.07 |
| Br2 | 0.11 0.66 -0.26 | -0.25 1.92 -0.52 | -0.36 0.41 -2.94 | 0.14 -0.12 1.75 | -1.15 -0.07 -0.79 | 1.72 -0.11 0.23 |
| Br3 | 1.05 -0.68 -0.43 | -0.69 -1.09 0.81 | -0.43 -0.42 -1.85 | -0.26 -0.53 -0.09 | -1.12 -0.77 1.19 | -0.02 0.67 -0.17 |
| Br4 | 1.68 0.44 -0.14 | 0.71 0.28 -0.43 | -0.94 -0.39 -2.22 | -0.28 -0.63 -0.52 | -0.70 -0.25 0.49 | -0.54 0.36 -0.07 |
| Br5 | 0.48 -1.05 -0.05 | 0.42 -1.79 0.53 | 0.43 -0.80 2.64 | -0.10 0.19 -1.74 | 0.78 0.14 0.88 | -1.56 0.09 -0.24 |
| Br6 | 1.18 -0.03 0.06 | -1.81 2.66 0.00 | -0.63 -0.12 -0.44 | 0.84 -0.47 1.28 | -0.69 -0.25 0.45 | 1.66 0.39 0.20 |
| Br7 | -1.34 0.19 0.04 | -0.75 -0.23 0.39 | 1.13 0.67 2.07 | 0.13 0.40 0.56 | 0.52 -0.06 -0.42 | 0.68 -0.16 -0.02 |
| Br8 | -1.09 1.22 0.63 | 0.51 0.76 -0.75 | 0.29 0.82 1.92 | 0.25 0.36 0.04 | 1.14 0.35 -1.25 | -0.13 -0.46 0.21 |
| Br9 | -2.69 1.18 -1.34 | -1.11 -2.16 -0.46 | -2.85 -1.42 0.87 | 0.26 -0.38 -1.21 | -2.28 -0.86 -1.20 | 2.07 -0.37 0.11 |
| Br10 | -1.40 0.38 -0.34 | 1.05 -2.66 -0.16 | -0.72 1.12 2.73 | -0.23 0.65 -0.92 | -0.14 -0.46 -1.44 | -1.23 -0.21 -0.24 |
| Br11 | 1.35 -1.24 0.81 | 1.36 0.65 -0.85 | -0.37 -0.85 -0.77 | -0.09 -0.36 -0.30 | 0.80 0.56 1.45 | -1.48 0.41 0.48 |
| Br12 | 2.40 -1.20 1.96 | 1.29 2.11 0.45 | 2.84 1.30 -0.42 | -0.13 0.44 0.96 | 2.49 0.90 0.90 | -2.21 0.32 0.11 |
| Br13 | -4.28 0.65 0.54 | -1.33 -0.35 1.26 | -2.07 -0.06 0.61 | -0.38 -0.13 -0.38 | -1.24 -0.38 -2.64 | 1.24 -2.36 -1.84 |
| Br14 | -2.03 0.33 -0.45 | -1.41 -0.80 0.95 | 0.09 0.31 1.28 | 0.28 0.68 0.22 | -0.47 -0.08 -1.70 | 1.22 -0.81 -0.20 |
| Br15 | 0.60 0.50 0.85 | -1.13 2.72 0.07 | 0.33 -0.68 -2.49 | 0.40 -0.92 0.74 | 0.53 0.02 1.20 | 1.00 0.48 0.34 |
| Br16 | 4.32 -0.90 -0.70 | 1.09 0.36 -0.98 | 2.05 0.08 -0.48 | 0.26 0.24 0.50 | 1.19 0.53 2.71 | -1.21 2.26 1.89 |
| Br17 | -1.12 0.01 -0.14 | 1.92 -2.76 -0.03 | 0.71 0.03 0.47 | -0.90 0.48 -1.24 | 0.63 0.23 -0.41 | -1.64 -0.37 -0.23 |
| Br18 | -0.23 0.94 -0.12 | -0.41 1.76 -0.54 | -0.50 0.82 -2.51 | 0.12 -0.25 1.73 | -0.80 -0.12 -0.88 | 1.44 -0.08 0.30 |
| Br19 | 1.04 -1.31 -0.50 | -0.48 -0.77 0.76 | -0.33 -0.85 -1.96 | -0.20 -0.34 -0.11 | -1.08 -0.22 1.14 | 0.06 0.40 -0.21 |
| Br20 | 1.21 -0.13 0.09 | 0.66 0.24 -0.40 | -1.22 -0.68 -2.16 | -0.07 -0.46 -0.59 | -0.38 0.09 0.37 | -0.76 0.07 0.02 |
| Br21 | -0.09 -0.70 0.26 | 0.33 -1.91 0.49 | 0.30 -0.45 2.77 | -0.08 0.13 -1.76 | 1.11 0.06 0.79 | -1.69 0.21 -0.17 |
| Br22 | 1.88 -0.38 -0.16 | -1.74 2.69 0.07 | -0.36 -0.28 -0.78 | 0.66 -0.40 1.39 | -1.06 -0.04 0.55 | 2.00 0.21 0.11 |
| Br23 | -1.66 -0.45 0.08 | -0.64 -0.35 0.43 | 1.09 0.29 2.30 | 0.16 0.64 0.53 | 0.60 0.21 -0.45 | 0.64 -0.35 0.04 |
| Br24 | -0.81 0.58 0.51 | 0.69 1.15 -0.83 | 0.39 0.74 1.58 | 0.29 0.47 0.21 | 1.09 0.78 -1.16 | 0.02 -0.54 0.07 |
| Br25 | -2.49 1.16 -1.97 | -1.40 -2.15 -0.40 | -2.93 -1.27 0.43 | 0.17 -0.40 -0.91 | -2.46 -0.92 -0.84 | 2.13 -0.34 -0.10 |
| Br26 | -0.63 -0.46 -0.91 | 1.18 -2.80 -0.03 | -0.24 0.60 2.52 | -0.52 0.96 -0.73 | -0.64 0.00 -1.19 | -0.89 -0.53 -0.32 |
| Br27 | 2.08 -0.29 0.37 | 1.50 0.78 -0.92 | 0.07 -0.43 -1.08 | -0.40 -0.67 -0.22 | 0.41 0.11 1.67 | -1.15 0.72 0.28 |
| Br28 | 2.80 -1.10 1.41 | 1.27 2.18 0.63 | 2.91 1.32 -0.81 | -0.18 0.48 1.14 | 2.15 0.80 1.17 | -1.92 0.49 -0.24 |
| Br29 | -4.39 0.86 0.70 | -1.15 -0.33 0.88 | -2.05 -0.11 0.33 | -0.29 -0.18 -0.42 | -1.16 -0.52 -2.57 | 1.27 -2.22 -2.01 |
| Br30 | -1.50 1.28 -0.81 | -1.46 -0.67 0.70 | 0.25 0.82 0.68 | 0.15 0.30 0.29 | -0.70 -0.60 -1.41 | 1.46 -0.39 -0.44 |
| Br31 | 1.30 -0.31 0.45 | -1.12 2.74 0.12 | 0.65 -1.10 -2.70 | 0.29 -0.71 0.90 | 0.30 0.41 1.45 | 1.12 0.19 0.16 |
| Br32 | 4.26 -0.56 -0.64 | 1.30 0.39 -1.17 | 2.17 0.25 -0.56 | 0.32 0.09 0.35 | 1.21 0.38 2.55 | -1.24 2.37 1.96 |
| Ag1 | 2.26 -0.13 0.71 | -1.32 -2.78 -0.73 | 0.68 0.10 1.52 | 0.78 -0.37 -0.78 | 0.40 0.70 2.54 | -0.57 1.71 0.40 |
| Ag2 | -2.35 -0.05 -0.46 | 1.40 2.95 0.95 | -0.62 0.01 -1.04 | -0.79 0.47 0.81 | -0.26 -0.60 -2.75 | 0.47 -1.76 -0.15 |
| Ag3 | 2.57 0.11 0.34 | -1.30 -2.79 -0.85 | 0.70 0.23 1.39 | 0.76 -0.52 -0.84 | 0.20 0.61 2.73 | -0.51 1.79 0.30 |
| Ag4 | -2.31 0.01 -0.80 | 1.37 2.92 0.60 | -0.74 -0.10 -1.66 | -0.71 0.45 0.82 | -0.38 -0.67 -2.42 | 0.57 -1.66 -0.40 |

They add this to e, in C/m²:

```
-0.007  -0.007  -0.003   0.001   0.000  -0.001
-0.003  -0.001   0.002   0.002   0.002  -0.005
-0.001   0.000   0.008   0.000  -0.002   0.001
```

So the whole tensor is:

```
-0.008  -0.004  -0.003   0.001  -0.002   0.000
-0.001   0.001   0.000   0.000   0.001  -0.003
-0.001  -0.001   0.006  -0.002   0.000   0.001
```

Its largest entry has a size of 0.01 ± 0.01 C/m². None of the tests changes it in these digits.

The same shifts lower the elastic constants by ΛᵀΦ⁻¹Λ/V, from a mean of 79.6 GPa for C₁₁, C₂₂ and C₃₃ with the atoms held to 17.4. At zero field, in GPa, they are:

```
18.4   8.3   8.6  -2.4  -0.3  -1.0
 8.3  18.4   7.6   0.7   0.0  -0.4
 8.6   7.6  15.3   0.2   0.3  -1.4
-2.4   0.7   0.2   8.5  -2.2   0.6
-0.3   0.0   0.3  -2.2   5.2  -1.1
-1.0  -0.4  -1.4   0.6  -1.1   5.9
```

The response to a stress is d = e C⁻¹, in pC/N:

```
-0.47  -0.01   0.06  -0.17  -0.42  -0.04
-0.06   0.09  -0.07   0.05   0.12  -0.44
-0.36  -0.16   0.71  -0.46  -0.26   0.26
```

Over all directions, the largest longitudinal coefficient, the charge on two faces for a force across them, is 0.8 ± 0.1 pC/N, along (-0.07, -0.20, 0.98). Worked out again, it changes by 0.01 with every frequency raised by 0.03%, as the tests moved the first frozen mode, with its noise added in quadrature. The strained cells' mesh, cutoff and step weren't tested, and aren't in these error bars. In Kelvin's form, which doubles the shear constants, the lowest eigenvalue of the elastic constants is 6.3 GPa.

The log of the vibrations tells of the spins and the U.

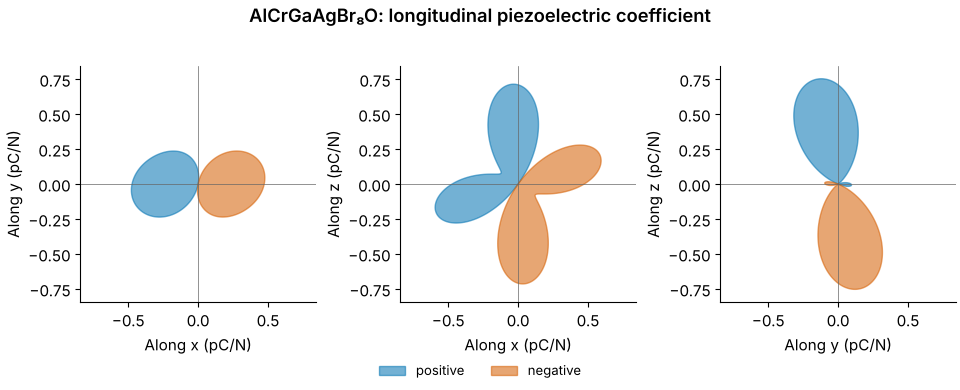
The longitudinal piezoelectric coefficient of ordering F1-20 (P1) in the three Cartesian planes. The distance from the centre is its size along that direction, and the colour its sign. A plane that looks empty has almost none.

#### Polarisation

The point group 1 is polar. A polarisation has a meaning only against a non-polar reference, and the nearest centrosymmetric arrangement that was found in this cell needs an atom to move by 2.66 Å, so none is given.

#### Second harmonics

The second-harmonic coefficients weren't calculated, since third-order perturbation theory was used only without spin.

These values belong to single orderings and aren't averaged. A disordered crystal that holds each ordering and its inverse equally has no net piezoelectricity, polarisation or second harmonic.

The error bars are numerical, and rounded up. They leave out the functional's own error, which is usually the larger, and all effects of temperature.

```
Our DFT code, r²SCAN+rVV10+U with spin, the stress and forces of a strained cell: 52 atoms (P1 at rest), 4×3×3 k-points, 500 eV, 66 s (median of 12 runs) on one NVIDIA GB200 GPU
Our DFT code, r²SCAN+rVV10+U with spin, the stress and forces of a strained cell: 52 atoms (P1 at rest), 4×3×3 k-points, 500 eV, 70 s (median of 12 runs) on one NVIDIA GB200 GPU
```

### Limits

All values are at 0 K, for a single domain.
